# Simulated properties of Tl4Bi3Sb13, polymorph F2 (part 1 of 2)

Tl4Bi3Sb13 is treated as an alloy, with no charges. A structure search gave the polymorphs and their orderings their names. “The learned potential” is the interatomic potential of that search. Our DFT code, like VASP, is a plane-wave DFT code. These logs supplement a report on the compound, whose other calculations supply the inputs that aren't derived here.

F2-184, one ordering of polymorph F2, as partly relaxed in r²SCAN+rVV10 with no U, in fractional coordinates:
Cm; a 22.426, b 4.396, c 39.562, α 90.0, β 99.6, γ 90.0
Tl 2a 0.613 0.500 0.062
Tl 2a 0.048 0.000 0.874
Tl 2a 0.714 0.000 0.026
Tl 2a 0.683 0.000 0.121
Tl 2a 0.436 0.500 0.983
Tl 2a 0.390 0.500 0.874
Tl 2a 0.269 0.500 0.952
Tl 2a 0.868 0.000 0.110
Tl 2a 0.833 0.500 0.015
Tl 2a 0.227 0.000 0.871
Tl 2a 0.145 0.000 0.962
Tl 2a 0.006 0.500 0.928
Bi 2a 0.357 0.000 0.926
Bi 2a 0.098 0.000 0.416
Bi 2a 0.103 0.500 0.612
Bi 2a 0.971 0.500 0.063
Bi 2a 0.764 0.500 0.084
Bi 2a 0.559 0.000 0.010
Bi 2a 0.091 0.500 0.216
Bi 2a 0.929 0.000 0.216
Bi 2a 0.942 0.500 0.812
Sb 2a 0.184 0.500 0.514
Sb 2a 0.764 0.000 0.414
Sb 2a 0.679 0.500 0.317
Sb 2a 0.269 0.000 0.611
Sb 2a 0.355 0.500 0.711
Sb 2a 0.807 0.500 0.377
Sb 2a 0.227 0.000 0.475
Sb 2a 0.812 0.000 0.573
Sb 2a 0.232 0.500 0.672
Sb 2a 0.316 0.000 0.771
Sb 2a 0.639 0.500 0.178
Sb 2a 0.016 0.000 0.514
Sb 2a 0.011 0.500 0.318
Sb 2a 0.189 0.000 0.711
Sb 2a 0.017 0.000 0.112
Sb 2a 0.142 0.500 0.375
Sb 2a 0.060 0.500 0.477
Sb 2a 0.147 0.000 0.572
Sb 2a 0.065 0.000 0.673
Sb 2a 0.150 0.500 0.768
Sb 2a 0.967 0.500 0.173
Sb 2a 0.850 0.500 0.513
Sb 2a 0.930 0.500 0.415
Sb 2a 0.845 0.000 0.317
Sb 2a 0.934 0.000 0.612
Sb 2a 0.020 0.500 0.711
Sb 2a 0.972 0.000 0.376
Sb 2a 0.894 0.000 0.475
Sb 2a 0.976 0.500 0.573
Sb 2a 0.897 0.500 0.672
Sb 2a 0.983 0.000 0.769
Sb 2a 0.801 0.000 0.182
Sb 2a 0.145 0.500 0.903
Sb 2a 0.759 0.500 0.220
Sb 2a 0.272 0.500 0.809
Sb 2a 0.722 0.000 0.278
Sb 2a 0.106 0.000 0.805
Sb 2a 0.055 0.000 0.280
Sb 2a 0.889 0.500 0.278
Tl has 6 to 11 neighbours at 3.11–3.90 Å (uncounted ones from 3.79); Bi has 4 to 9 neighbours at 2.98–3.66 Å; Sb has 3 to 8 neighbours at 2.89–3.56 Å (uncounted ones from 3.58).

F2-48, an ordering of polymorph F2, as partly relaxed in r²SCAN+rVV10 with no U, in fractional coordinates:
Cm; a 22.410, b 4.354, c 39.612, α 90.0, β 99.4, γ 90.0
Tl 2a 0.023 0.000 0.119
Tl 2a 0.987 0.500 0.056
Tl 2a 0.034 0.000 0.874
Tl 2a 0.721 0.000 0.039
Tl 2a 0.662 0.000 0.118
Tl 2a 0.438 0.500 0.983
Tl 2a 0.384 0.500 0.871
Tl 2a 0.279 0.500 0.959
Tl 2a 0.228 0.000 0.873
Tl 2a 0.159 0.000 0.964
Tl 2a 0.778 0.500 0.110
Tl 2a 0.579 0.000 0.000
Bi 2a 0.766 0.000 0.415
Bi 2a 0.608 0.500 0.061
Bi 2a 0.098 0.000 0.415
Bi 2a 0.970 0.500 0.177
Bi 2a 0.876 0.000 0.085
Bi 2a 0.837 0.500 0.030
Bi 2a 0.141 0.500 0.904
Bi 2a 0.993 0.500 0.928
Bi 2a 0.105 0.000 0.807
Sb 2a 0.184 0.500 0.516
Sb 2a 0.679 0.500 0.316
Sb 2a 0.268 0.000 0.612
Sb 2a 0.352 0.500 0.710
Sb 2a 0.355 0.000 0.924
Sb 2a 0.811 0.500 0.375
Sb 2a 0.228 0.000 0.478
Sb 2a 0.812 0.000 0.574
Sb 2a 0.230 0.500 0.670
Sb 2a 0.315 0.000 0.770
Sb 2a 0.642 0.500 0.180
Sb 2a 0.017 0.000 0.515
Sb 2a 0.014 0.500 0.316
Sb 2a 0.102 0.500 0.613
Sb 2a 0.186 0.000 0.709
Sb 2a 0.142 0.500 0.374
Sb 2a 0.062 0.500 0.477
Sb 2a 0.145 0.000 0.574
Sb 2a 0.063 0.000 0.671
Sb 2a 0.148 0.500 0.765
Sb 2a 0.851 0.500 0.515
Sb 2a 0.931 0.500 0.414
Sb 2a 0.847 0.000 0.316
Sb 2a 0.935 0.000 0.612
Sb 2a 0.019 0.500 0.710
Sb 2a 0.974 0.000 0.375
Sb 2a 0.895 0.000 0.476
Sb 2a 0.979 0.500 0.574
Sb 2a 0.896 0.500 0.672
Sb 2a 0.978 0.000 0.768
Sb 2a 0.806 0.000 0.182
Sb 2a 0.763 0.500 0.221
Sb 2a 0.268 0.500 0.807
Sb 2a 0.724 0.000 0.278
Sb 2a 0.095 0.500 0.218
Sb 2a 0.057 0.000 0.277
Sb 2a 0.928 0.000 0.219
Sb 2a 0.937 0.500 0.808
Sb 2a 0.891 0.500 0.278
Tl has 6 to 12 neighbours at 3.16–3.98 Å (uncounted ones from 3.76); Bi has 5 to 9 neighbours at 2.97–3.74 Å; Sb has 3 to 8 neighbours at 2.89–3.50 Å (uncounted ones from 3.49).

A calculation below may use another cell or other axes, or relax the structure again.

## Charges and bonding of Tl4Bi3Sb13 in polymorph F2

Values are weighted means over 2 orderings of this polymorph, ordering F2-184 (Cm) (58%) and ordering F2-48 (Cm) (41%), which together stand for 100% of its weight at 300 K. Each one's share includes the orderings that it stands for, which have no DFT of their own.

Bader's analysis divides space at the surfaces across which the electron density has no gradient, so that each nucleus has a basin. The basins were found in the density of all electrons, rebuilt from the projector-augmented waves, with the weights of Yu and Trinkle in critic2. The smooth valence density was then added up in them, since a grid can't resolve the cusps at the nuclei.

### Ordering F2-184 (Cm)

The cell has 60 atoms, and these vectors in Å, which fix the axes x, y and z and all fractional coordinates: a₁ = (0.0000, -4.3955, 0.0000); a₂ = (-11.2128, 2.1978, 0.0000); a₃ = (-4.6078, 2.1978, -39.0072). The density is that of r²SCAN+rVV10 in VASP at 600 eV, on a 6×2×1 mesh of k-points, and is tabulated on a grid of 64×180×576 points.

```
       N       E                     dE             d eps       ncg     rms          rms(c)
DAV:   1    -0.327360148704E+04   -0.32736E+04   -0.84427E+02 15480   0.688E+02    0.550E+01
DAV:   2    -0.196278158624E+05   -0.16354E+05   -0.16611E+05 14880   0.803E+02    0.598E+02
DAV:   3    -0.286575516638E+04    0.16762E+05   -0.42383E+04 16365   0.240E+03    0.205E+02
DAV:   4     0.112867718112E+04    0.39944E+04   -0.20460E+04 12780   0.213E+03    0.140E+02
DAV:   5    -0.226782553014E+03   -0.13555E+04   -0.22827E+04 16635   0.102E+03    0.694E+01
DAV:   6    -0.141555758135E+04   -0.11888E+04   -0.12429E+04 16710   0.598E+02    0.375E+01
DAV:   7    -0.198889491412E+04   -0.57334E+03   -0.56811E+03 15180   0.566E+02    0.318E+01
DAV:   8    -0.212346075571E+04   -0.13457E+03   -0.21677E+03 14925   0.388E+02    0.290E+01
DAV:   9    -0.213325546502E+04   -0.97947E+01   -0.80816E+02 16650   0.203E+02    0.259E+01
DAV:  10    -0.215737373684E+04   -0.24118E+02   -0.16178E+02 16500   0.763E+01    0.218E+01
DAV:  11    -0.215672367123E+04    0.65007E+00   -0.40511E+01 15660   0.245E+01    0.199E+01
DAV:  12    -0.215331227928E+04    0.34114E+01   -0.84310E+00 16380   0.955E+00    0.181E+01
DAV:  13    -0.214647228306E+04    0.68400E+01   -0.10156E+01 16005   0.188E+01    0.149E+01
DAV:  14    -0.214244411270E+04    0.40282E+01   -0.10681E+01 15060   0.231E+01    0.117E+01
DAV:  15    -0.214356450977E+04   -0.11204E+01   -0.12212E+01 15195   0.177E+01    0.109E+01
DAV:  16    -0.214350303649E+04    0.61473E-01   -0.26605E+00 15585   0.576E+00    0.107E+01
DAV:  17    -0.214354013797E+04   -0.37101E-01   -0.21185E-01 16620   0.157E+00    0.107E+01
DAV:  18    -0.214379902947E+04   -0.25889E+00   -0.10623E-01 16320   0.151E+00    0.108E+01
DAV:  19    -0.214360185440E+04    0.19718E+00   -0.58373E-02 15615   0.169E+00    0.107E+01
DAV:  20    -0.214263378754E+04    0.96807E+00   -0.18607E+00 14025   0.153E+01    0.101E+01
DAV:  21    -0.214215538903E+04    0.47840E+00   -0.42523E+00 15390   0.265E+01    0.111E+01
DAV:  22    -0.214259872205E+04   -0.44333E+00   -0.34703E+00 14505   0.170E+01    0.917E+00
DAV:  23    -0.214252915887E+04    0.69563E-01   -0.10234E+00 15360   0.101E+01    0.798E+00
DAV:  24    -0.214201531801E+04    0.51384E+00   -0.32033E-01 15090   0.397E+00    0.740E+00
DAV:  25    -0.214089538492E+04    0.11199E+01   -0.75016E-01 13275   0.727E+00    0.573E+00
DAV:  26    -0.214008916714E+04    0.80622E+00   -0.15834E+00 15225   0.982E+00    0.416E+00
DAV:  27    -0.214006308328E+04    0.26084E-01   -0.38116E-01 15105   0.493E+00    0.410E+00
DAV:  28    -0.214008057142E+04   -0.17488E-01   -0.40584E-02 15735   0.149E+00    0.408E+00
DAV:  29    -0.214014214286E+04   -0.61571E-01   -0.13388E-02 15255   0.158E+00    0.405E+00
DAV:  30    -0.214011248945E+04    0.29653E-01   -0.66330E-03 16320   0.113E+00    0.405E+00
DAV:  31    -0.214027004128E+04   -0.15755E+00   -0.60981E-02 13950   0.499E+00    0.420E+00
DAV:  32    -0.214024597326E+04    0.24068E-01   -0.12519E-02 16065   0.224E+00    0.412E+00
DAV:  33    -0.214021880490E+04    0.27168E-01   -0.16155E-02 14865   0.268E+00    0.401E+00
DAV:  34    -0.213992955062E+04    0.28925E+00   -0.43149E-01 15315   0.128E+01    0.375E+00
DAV:  35    -0.213958989453E+04    0.33966E+00   -0.78912E-01 16305   0.105E+01    0.385E+00
DAV:  36    -0.213959342443E+04   -0.35299E-02   -0.20122E-01 15870   0.262E+00    0.373E+00
DAV:  37    -0.213959789897E+04   -0.44745E-02   -0.17248E-02 16770   0.662E-01    0.372E+00
DAV:  38    -0.213956867151E+04    0.29227E-01   -0.73131E-03 15990   0.660E-01    0.371E+00
DAV:  39    -0.213941281142E+04    0.15586E+00   -0.70646E-02 14220   0.441E+00    0.315E+00
DAV:  40    -0.213922210527E+04    0.19071E+00   -0.22098E-01 15240   0.870E+00    0.224E+00
DAV:  41    -0.213920712302E+04    0.14982E-01   -0.81713E-02 14520   0.285E+00    0.218E+00
DAV:  42    -0.213919296100E+04    0.14162E-01   -0.23907E-02 14940   0.337E+00    0.201E+00
DAV:  43    -0.213918506121E+04    0.78998E-02   -0.13033E-02 16005   0.968E-01    0.196E+00
DAV:  44    -0.213917761673E+04    0.74445E-02   -0.23409E-03 15120   0.496E-01    0.193E+00
DAV:  45    -0.213914437899E+04    0.33238E-01   -0.74543E-03 15750   0.121E+00    0.186E+00
DAV:  46    -0.213899338752E+04    0.15099E+00   -0.27251E-01 13695   0.774E+00    0.150E+00
DAV:  47    -0.213895701693E+04    0.36371E-01   -0.39504E-01 14370   0.103E+01    0.163E+00
DAV:  48    -0.213895194891E+04    0.50680E-02   -0.15127E-01 15945   0.630E+00    0.141E+00
DAV:  49    -0.213893289305E+04    0.19056E-01   -0.42808E-02 14610   0.638E+00    0.102E+00
DAV:  50    -0.213893351039E+04   -0.61734E-03   -0.15688E-01 15765   0.124E+01    0.937E-01
DAV:  51    -0.213893810890E+04   -0.45985E-02   -0.80271E-02 15165   0.299E+00    0.848E-01
DAV:  52    -0.213894348029E+04   -0.53714E-02   -0.26128E-02 14790   0.480E+00    0.919E-01
DAV:  53    -0.213893565533E+04    0.78250E-02   -0.14434E-02 15180   0.340E+00    0.687E-01
DAV:  54    -0.213893298038E+04    0.26750E-02   -0.95458E-03 16305   0.234E+00    0.525E-01
DAV:  55    -0.213893404800E+04   -0.10676E-02   -0.50756E-03 14520   0.102E+00    0.506E-01
DAV:  56    -0.213893414146E+04   -0.93453E-04   -0.10597E-03 12930   0.439E-01    0.488E-01
DAV:  57    -0.213892988436E+04    0.42571E-02   -0.16006E-02 14010   0.295E+00    0.256E-01
DAV:  58    -0.213892954068E+04    0.34368E-03   -0.15503E-02 16290   0.359E+00    0.285E-01
DAV:  59    -0.213893020058E+04   -0.65990E-03   -0.75298E-03 15900   0.813E-01    0.274E-01
DAV:  60    -0.213893036598E+04   -0.16540E-03   -0.13207E-03 13920   0.372E-01    0.268E-01
DAV:  61    -0.213893012300E+04    0.24298E-03   -0.81967E-04 15090   0.842E-01    0.220E-01
DAV:  62    -0.213893268353E+04   -0.25605E-02   -0.65688E-03 13830   0.395E+00    0.405E-01
DAV:  63    -0.213893335505E+04   -0.67152E-03   -0.52749E-03 15975   0.523E-01    0.437E-01
DAV:  64    -0.213893284094E+04    0.51411E-03   -0.45391E-04 11550   0.317E-01    0.416E-01
DAV:  65    -0.213893144928E+04    0.13917E-02   -0.11874E-03 14910   0.995E-01    0.319E-01
DAV:  66    -0.213893112826E+04    0.32102E-03   -0.12734E-03 15960   0.608E-01    0.270E-01
DAV:  67    -0.213893131348E+04   -0.18522E-03   -0.54142E-04 13680   0.415E-01    0.274E-01
DAV:  68    -0.213893099729E+04    0.31619E-03   -0.19810E-04 10590   0.403E-01    0.236E-01
DAV:  69    -0.213893019412E+04    0.80317E-03   -0.81090E-04 15075   0.954E-01    0.165E-01
DAV:  70    -0.213892999802E+04    0.19609E-03   -0.13269E-03 14610   0.413E-01    0.129E-01
DAV:  71    -0.213892997836E+04    0.19659E-04   -0.28787E-04  9900   0.161E-01    0.119E-01
DAV:  72    -0.213892980918E+04    0.16918E-03   -0.53407E-04 14040   0.776E-01    0.816E-02
DAV:  73    -0.213892985460E+04   -0.45412E-04   -0.61324E-04 14745   0.200E-01    0.716E-02
DAV:  74    -0.213892986521E+04   -0.10610E-04   -0.22917E-05  5160   0.102E-01
   1 F= -.21389299E+04 E0= -.21388926E+04  d E =-.744780E-01
```

This is critic2's table, with the atoms in order of atomic number. Volumes are in bohr³, each of 0.14818 Å³. The last column has the valence electrons in each basin, and the columns cp, ncp and mult, which label the sites, aren't used. Nor are Pop and Lap, the sums of the whole density and its Laplacian, which the cusps spoil.

```
* Integrated atomic properties
# Integrable properties 1 to 4
# Id   cp   ncp   Name  Z   mult     Volume            Pop             Lap          electrons
  1    1    1      Sb   51  --   2.08439068E+02  4.98695432E+01 -2.81516508E-02  1.49825557E+01
  2    2    2      Sb   51  --   2.12188351E+02  4.95158332E+01 -1.68272395E-01  1.49938986E+01
  3    3    3      Sb   51  --   2.08308251E+02  4.87086156E+01 -7.24478349E-02  1.49731323E+01
  4    4    4      Sb   51  --   2.12460879E+02  5.02151651E+01 -9.49947248E-02  1.50012010E+01
  5    5    5      Sb   51  --   2.11980890E+02  4.89723054E+01 -1.17913448E-01  1.49976569E+01
  6    6    6      Sb   51  --   2.11201672E+02  4.99032106E+01  4.42491224E-02  1.50126066E+01
  7    7    7      Sb   51  --   2.14682412E+02  4.94533312E+01  2.02583628E-03  1.50400399E+01
  8    8    8      Sb   51  --   2.10686103E+02  5.11130128E+01 -1.25284896E-01  1.50022853E+01
  9    9    9      Sb   51  --   2.14109757E+02  4.92995721E+01  8.76276526E-02  1.50250844E+01
  10   10   10     Sb   51  --   2.15817636E+02  4.95849815E+01 -6.34880673E-02  1.50094068E+01
  11   11   11     Sb   51  --   2.23453801E+02  4.98818208E+01  6.55426515E-01  1.51281396E+01
  12   12   12     Sb   51  --   2.10116925E+02  5.04536814E+01  8.82144532E-02  1.49811121E+01
  13   13   13     Sb   51  --   2.09517887E+02  5.05281232E+01 -1.18747742E-01  1.49754345E+01
  14   14   14     Sb   51  --   2.08544257E+02  4.96545985E+01  9.15453009E-02  1.49992928E+01
  15   15   15     Sb   51  --   2.28335029E+02  4.96077891E+01  2.41913929E-01  1.51496290E+01
  16   16   16     Sb   51  --   2.14517877E+02  5.10096673E+01  1.89634809E-01  1.50785766E+01
  17   17   17     Sb   51  --   2.16648993E+02  4.92346192E+01 -1.80429267E-01  1.50568000E+01
  18   18   18     Sb   51  --   2.14419145E+02  4.90626653E+01  8.76814692E-02  1.50764686E+01
  19   19   19     Sb   51  --   2.16696758E+02  5.23408830E+01  3.75565916E-01  1.50557315E+01
  20   20   20     Sb   51  --   2.06293366E+02  4.89734807E+01 -2.63569503E-02  1.49631192E+01
  21   21   21     Sb   51  --   2.34781576E+02  4.97388491E+01 -3.22443101E-01  1.51340400E+01
  22   22   22     Sb   51  --   2.10271568E+02  4.90819333E+01  1.04703267E-01  1.49849060E+01
  23   23   23     Sb   51  --   2.12397708E+02  4.94938147E+01  1.28331075E-01  1.49936118E+01
  24   24   24     Sb   51  --   2.09546337E+02  4.93851959E+01  2.64344265E-01  1.49678491E+01
  25   25   25     Sb   51  --   2.13303859E+02  4.91847701E+01 -9.37684831E-02  1.50021226E+01
  26   26   26     Sb   51  --   2.07495232E+02  4.90680444E+01  1.25686134E-01  1.49842253E+01
  27   27   27     Sb   51  --   2.13540445E+02  5.17568012E+01 -1.57207887E-01  1.50486468E+01
  28   28   28     Sb   51  --   2.12900915E+02  5.08750345E+01  5.00831455E-02  1.50020696E+01
  29   29   29     Sb   51  --   2.13574390E+02  4.92254759E+01  2.82168909E-02  1.50406238E+01
  30   30   30     Sb   51  --   2.12629078E+02  4.92594283E+01 -1.97129533E-01  1.49905240E+01
  31   31   31     Sb   51  --   2.11731137E+02  4.96723459E+01  3.77385029E-01  1.50574354E+01
  32   32   32     Sb   51  --   2.34585307E+02  4.91593773E+01 -1.56509238E-01  1.51403317E+01
  33   33   33     Sb   51  --   2.28931896E+02  5.04813325E+01 -2.71460796E-01  1.54680764E+01
  34   34   34     Sb   51  --   2.08673563E+02  4.89457001E+01  2.09417802E-02  1.49875038E+01
  35   35   35     Sb   51  --   2.28566849E+02  5.00079914E+01 -1.62113858E-01  1.50858107E+01
  36   36   36     Sb   51  --   2.13386957E+02  5.02878482E+01 -7.26564062E-03  1.50398260E+01
  37   37   37     Sb   51  --   2.26973551E+02  4.98254204E+01 -4.51551477E-01  1.50616498E+01
  38   38   38     Sb   51  --   2.20866322E+02  4.90168875E+01 -1.39322300E-01  1.50919442E+01
  39   39   39     Sb   51  --   2.16989939E+02  4.94871585E+01 -1.03951771E-01  1.50469102E+01
  40   40   40     Tl   81  --   1.92905166E+02  7.70470203E+01 -7.33896198E-01  1.49158260E+01
  41   41   41     Tl   81  --   2.06070694E+02  8.26526059E+01 -4.75312100E-01  1.48761128E+01
  42   42   42     Tl   81  --   2.00962725E+02  7.55003809E+01  2.57476631E-04  1.49136427E+01
  43   43   43     Tl   81  --   2.03285922E+02  7.45380121E+01  1.36497722E-01  1.47725370E+01
  44   44   44     Tl   81  --   2.15935612E+02  8.26238113E+01  1.05380200E+00  1.48574369E+01
  45   45   45     Tl   81  --   2.20009452E+02  8.07379289E+01 -6.62865626E-01  1.48505049E+01
  46   46   46     Tl   81  --   2.01720924E+02  7.68200241E+01 -3.98231234E-01  1.49412337E+01
  47   47   47     Tl   81  --   2.20161728E+02  7.35793761E+01  1.46460178E-02  1.47904539E+01
  48   48   48     Tl   81  --   2.21251897E+02  7.84783922E+01 -2.93389343E-01  1.48683032E+01
  49   49   49     Tl   81  --   2.13847639E+02  7.52213647E+01  4.40176076E-01  1.47922853E+01
  50   50   50     Tl   81  --   2.09554426E+02  7.74112103E+01  1.17170044E+00  1.48242155E+01
  51   51   51     Tl   81  --   2.14071648E+02  7.82801920E+01  4.16626533E-01  1.48987982E+01
  52   52   52     Bi   83  --   2.31528708E+02  7.85612201E+01  1.09352077E+00  1.73356677E+01
  53   53   53     Bi   83  --   2.17365430E+02  7.58691814E+01  1.30424293E-02  1.68361427E+01
  54   54   54     Bi   83  --   2.17678193E+02  7.76107753E+01 -6.86610790E-02  1.68419402E+01
  55   55   55     Bi   83  --   2.36454094E+02  7.89302048E+01 -3.24558185E-01  1.69780513E+01
  56   56   56     Bi   83  --   2.39764285E+02  8.56712054E+01 -1.25698445E-01  1.73126821E+01
  57   57   57     Bi   83  --   2.30541269E+02  7.83013601E+01 -8.62084677E-01  1.71933661E+01
  58   58   58     Bi   83  --   2.20791007E+02  7.94890626E+01  2.19948245E-01  1.68108580E+01
  59   59   59     Bi   83  --   2.20007477E+02  7.58447767E+01 -9.07743186E-02  1.68392637E+01
  60   60   60     Bi   83  --   2.40232235E+02  7.73601315E+01 -4.29512030E-01  1.69203956E+01
------------------------------------------------------------------------------------------------
  Sum                            1.29737062E+04  3.58186455E+03  1.22252763E-11  9.17999996E+02
```

critic2 took 13.9 s, reading the grids included, with 16 threads (AMD EPYC).

The basins hold 918.000 of the cell's 918 valence electrons, and fill 1922.50 of its 1922.50 Å³. An atom's charge is the valence count that the calculation gives it, less the electrons N in its basin. Its radius is that of a sphere of the basin's volume.

| Site | Atoms | Fractional position | Valence | N | Charge (e) | Volume (Å³) | Radius (Å) |
| --- | --- | --- | --- | --- | --- | --- | --- |
| Tl1 | 1 | 0.887 0.836 0.938 | 15 | 14.916 | +0.084 | 28.59 | 1.90 |
| Tl2 | 1 | 0.952 0.777 0.126 | 15 | 14.876 | +0.124 | 30.54 | 1.94 |
| Tl3 | 1 | 0.286 0.598 0.974 | 15 | 14.914 | +0.086 | 29.78 | 1.92 |
| Tl4 | 1 | 0.317 0.754 0.879 | 15 | 14.773 | +0.227 | 30.12 | 1.93 |
| Tl5 | 1 | 0.064 0.111 0.017 | 15 | 14.857 | +0.143 | 32.00 | 1.97 |
| Tl6 | 1 | 0.110 0.095 0.126 | 15 | 14.851 | +0.149 | 32.60 | 1.98 |
| Tl7 | 1 | 0.231 0.413 0.048 | 15 | 14.941 | +0.059 | 29.89 | 1.93 |
| Tl8 | 1 | 0.132 0.375 0.890 | 15 | 14.790 | +0.210 | 32.62 | 1.98 |
| Tl9 | 1 | 0.667 0.350 0.985 | 15 | 14.868 | +0.132 | 32.79 | 1.99 |
| Tl10 | 1 | 0.773 0.418 0.129 | 15 | 14.792 | +0.208 | 31.69 | 1.96 |
| Tl11 | 1 | 0.855 0.672 0.038 | 15 | 14.824 | +0.176 | 31.05 | 1.95 |
| Tl12 | 1 | 0.494 0.916 0.072 | 15 | 14.899 | +0.101 | 31.72 | 1.96 |
| Bi1 | 1 | 0.643 0.213 0.074 | 17 | 17.336 | -0.336 | 34.31 | 2.02 |
| Bi2 | 1 | 0.902 0.219 0.584 | 17 | 16.836 | +0.164 | 32.21 | 1.97 |
| Bi3 | 1 | 0.397 0.407 0.388 | 17 | 16.842 | +0.158 | 32.26 | 1.97 |
| Bi4 | 1 | 0.529 0.121 0.937 | 17 | 16.978 | +0.022 | 35.04 | 2.03 |
| Bi5 | 1 | 0.736 0.556 0.916 | 17 | 17.313 | -0.313 | 35.53 | 2.04 |
| Bi6 | 1 | 0.441 0.892 0.990 | 17 | 17.193 | -0.193 | 34.16 | 2.01 |
| Bi7 | 1 | 0.409 0.034 0.784 | 17 | 16.811 | +0.189 | 32.72 | 1.98 |
| Bi8 | 1 | 0.071 0.358 0.784 | 17 | 16.839 | +0.161 | 32.60 | 1.98 |
| Bi9 | 1 | 0.558 0.927 0.188 | 17 | 16.920 | +0.080 | 35.60 | 2.04 |
| Sb1 | 1 | 0.316 0.146 0.486 | 15 | 14.983 | +0.017 | 30.89 | 1.95 |
| Sb2 | 1 | 0.236 0.887 0.586 | 15 | 14.994 | +0.006 | 31.44 | 1.96 |
| Sb3 | 1 | 0.821 0.958 0.683 | 15 | 14.973 | +0.027 | 30.87 | 1.95 |
| Sb4 | 1 | 0.731 0.074 0.389 | 15 | 15.001 | -0.001 | 31.48 | 1.96 |
| Sb5 | 1 | 0.145 0.002 0.289 | 15 | 14.998 | +0.002 | 31.41 | 1.96 |
| Sb6 | 1 | 0.693 0.762 0.623 | 15 | 15.013 | -0.013 | 31.30 | 1.95 |
| Sb7 | 1 | 0.773 0.022 0.525 | 15 | 15.040 | -0.040 | 31.81 | 1.97 |
| Sb8 | 1 | 0.188 0.949 0.427 | 15 | 15.002 | -0.002 | 31.22 | 1.95 |
| Sb9 | 1 | 0.268 0.209 0.328 | 15 | 15.025 | -0.025 | 31.73 | 1.96 |
| Sb10 | 1 | 0.684 0.139 0.229 | 15 | 15.009 | -0.009 | 31.98 | 1.97 |
| Sb11 | 1 | 0.861 0.899 0.822 | 15 | 15.128 | -0.128 | 33.11 | 1.99 |
| Sb12 | 1 | 0.984 0.483 0.486 | 15 | 14.981 | +0.019 | 31.14 | 1.95 |
| Sb13 | 1 | 0.489 0.296 0.682 | 15 | 14.975 | +0.025 | 31.05 | 1.95 |
| Sb14 | 1 | 0.811 0.333 0.289 | 15 | 14.999 | +0.001 | 30.90 | 1.95 |
| Sb15 | 1 | 0.983 0.077 0.888 | 15 | 15.150 | -0.150 | 33.84 | 2.01 |
| Sb16 | 1 | 0.358 0.090 0.625 | 15 | 15.079 | -0.079 | 31.79 | 1.97 |
| Sb17 | 1 | 0.440 0.357 0.523 | 15 | 15.057 | -0.057 | 32.10 | 1.97 |
| Sb18 | 1 | 0.853 0.278 0.428 | 15 | 15.076 | -0.076 | 31.77 | 1.96 |
| Sb19 | 1 | 0.935 0.543 0.327 | 15 | 15.056 | -0.056 | 32.11 | 1.97 |
| Sb20 | 1 | 0.350 0.468 0.232 | 15 | 14.963 | +0.037 | 30.57 | 1.94 |
| Sb21 | 1 | 0.533 0.239 0.827 | 15 | 15.134 | -0.134 | 34.79 | 2.03 |
| Sb22 | 1 | 0.650 0.813 0.487 | 15 | 14.985 | +0.015 | 31.16 | 1.95 |
| Sb23 | 1 | 0.570 0.555 0.585 | 15 | 14.994 | +0.006 | 31.47 | 1.96 |
| Sb24 | 1 | 0.155 0.626 0.683 | 15 | 14.968 | +0.032 | 31.05 | 1.95 |
| Sb25 | 1 | 0.066 0.743 0.388 | 15 | 15.002 | -0.002 | 31.61 | 1.96 |
| Sb26 | 1 | 0.480 0.671 0.289 | 15 | 14.984 | +0.016 | 30.75 | 1.94 |
| Sb27 | 1 | 0.028 0.433 0.624 | 15 | 15.049 | -0.049 | 31.64 | 1.96 |
| Sb28 | 1 | 0.106 0.688 0.525 | 15 | 15.002 | -0.002 | 31.55 | 1.96 |
| Sb29 | 1 | 0.524 0.621 0.427 | 15 | 15.041 | -0.041 | 31.65 | 1.96 |
| Sb30 | 1 | 0.603 0.878 0.328 | 15 | 14.991 | +0.009 | 31.51 | 1.96 |
| Sb31 | 1 | 0.017 0.803 0.231 | 15 | 15.057 | -0.057 | 31.38 | 1.96 |
| Sb32 | 1 | 0.199 0.580 0.818 | 15 | 15.140 | -0.140 | 34.76 | 2.02 |
| Sb33 | 1 | 0.355 0.612 0.097 | 15 | 15.468 | -0.468 | 33.92 | 2.01 |
| Sb34 | 1 | 0.741 0.702 0.780 | 15 | 14.988 | +0.012 | 30.92 | 1.95 |
| Sb35 | 1 | 0.228 0.266 0.191 | 15 | 15.086 | -0.086 | 33.87 | 2.01 |
| Sb36 | 1 | 0.278 0.834 0.722 | 15 | 15.040 | -0.040 | 31.62 | 1.96 |
| Sb37 | 1 | 0.894 0.593 0.195 | 15 | 15.062 | -0.062 | 33.63 | 2.00 |
| Sb38 | 1 | 0.945 0.170 0.720 | 15 | 15.092 | -0.092 | 32.73 | 1.98 |
| Sb39 | 1 | 0.611 0.501 0.722 | 15 | 15.047 | -0.047 | 32.15 | 1.97 |

For an error bar the charges were found again in r²SCAN with lighter settings: 500 eV, a 6×2×1 mesh, a grid of 54×144×480 points and no rVV10.

```
* Integrated atomic properties
# Integrable properties 1 to 4
# Id   cp   ncp   Name  Z   mult     Volume            Pop             Lap          electrons
  1    1    1      Sb   51  --   2.08573169E+02  4.99358385E+01 -2.67943196E-01  1.49833261E+01
  2    2    2      Sb   51  --   2.12386217E+02  5.02469377E+01  3.80622803E-01  1.49949341E+01
  3    3    3      Sb   51  --   2.08467753E+02  5.12152800E+01 -1.50580874E-01  1.49747966E+01
  4    4    4      Sb   51  --   2.12533158E+02  4.73708135E+01 -5.72561503E-02  1.50010116E+01
  5    5    5      Sb   51  --   2.11980023E+02  5.00825052E+01 -4.02104398E-01  1.49975221E+01
  6    6    6      Sb   51  --   2.10993524E+02  4.85739608E+01 -8.69616925E-02  1.50113633E+01
  7    7    7      Sb   51  --   2.14515484E+02  5.04490619E+01 -3.57046560E-01  1.50392782E+01
  8    8    8      Sb   51  --   2.10604997E+02  4.95797498E+01  1.38775121E-01  1.50021702E+01
  9    9    9      Sb   51  --   2.14061473E+02  4.91980444E+01  7.36704589E-02  1.50251629E+01
  10   10   10     Sb   51  --   2.15770017E+02  5.18707631E+01  1.50025715E-01  1.50091848E+01
  11   11   11     Sb   51  --   2.23470241E+02  4.80807719E+01 -2.15915115E-01  1.51285265E+01
  12   12   12     Sb   51  --   2.10213877E+02  4.99019718E+01  2.34188520E-03  1.49811052E+01
  13   13   13     Sb   51  --   2.09657721E+02  4.74794363E+01 -4.52617208E-01  1.49771024E+01
  14   14   14     Sb   51  --   2.08576539E+02  5.36627307E+01  9.65576114E-02  1.49992802E+01
  15   15   15     Sb   51  --   2.28040652E+02  5.11731563E+01 -5.29618408E+00  1.51493139E+01
  16   16   16     Sb   51  --   2.14337957E+02  5.09638023E+01 -6.20890431E-02  1.50785643E+01
  17   17   17     Sb   51  --   2.16473194E+02  4.89016887E+01 -8.89462966E-02  1.50563819E+01
  18   18   18     Sb   51  --   2.14283249E+02  5.03067969E+01 -7.54442295E-02  1.50757186E+01
  19   19   19     Sb   51  --   2.16632201E+02  4.90669871E+01 -8.01451909E-02  1.50559469E+01
  20   20   20     Sb   51  --   2.06374401E+02  4.87745923E+01 -9.74630937E-03  1.49635193E+01
  21   21   21     Sb   51  --   2.35108301E+02  4.99706935E+01 -8.17642364E-01  1.51373054E+01
  22   22   22     Sb   51  --   2.10373927E+02  4.97486626E+01  2.33331692E-01  1.49849210E+01
  23   23   23     Sb   51  --   2.12604087E+02  5.72457657E+01  3.52512040E-01  1.49948863E+01
  24   24   24     Sb   51  --   2.09676202E+02  5.02775665E+01  1.54860168E-01  1.49691503E+01
  25   25   25     Sb   51  --   2.13391260E+02  4.88316202E+01 -4.32141500E-02  1.50018630E+01
  26   26   26     Sb   51  --   2.07515144E+02  4.91271166E+01 -1.80410155E-01  1.49848101E+01
  27   27   27     Sb   51  --   2.13358837E+02  4.79618734E+01 -1.49250612E-01  1.50478765E+01
  28   28   28     Sb   51  --   2.12772951E+02  5.19011415E+01 -1.31214414E-01  1.50014601E+01
  29   29   29     Sb   51  --   2.13459250E+02  4.93646622E+01 -2.53023250E-02  1.50404365E+01
  30   30   30     Sb   51  --   2.12614690E+02  4.78568947E+01  1.13230034E-01  1.49911613E+01
  31   31   31     Sb   51  --   2.11710529E+02  5.08650132E+01 -1.93760249E-01  1.50566083E+01
  32   32   32     Sb   51  --   2.34443388E+02  4.93781871E+01 -3.01059757E-01  1.51407946E+01
  33   33   33     Sb   51  --   2.29322198E+02  5.26977351E+01  1.09155925E+00  1.54785107E+01
  34   34   34     Sb   51  --   2.08805257E+02  4.99151100E+01  8.66099033E-02  1.49883054E+01
  35   35   35     Sb   51  --   2.28515075E+02  4.80989088E+01 -3.07965742E-01  1.50866301E+01
  36   36   36     Sb   51  --   2.13284096E+02  4.96083261E+01 -5.42407777E-02  1.50384125E+01
  37   37   37     Sb   51  --   2.26819724E+02  4.80678572E+01  2.65332818E-01  1.50612285E+01
  38   38   38     Sb   51  --   2.20704961E+02  4.87043382E+01  1.34837812E-01  1.50901239E+01
  39   39   39     Sb   51  --   2.16888656E+02  5.00699151E+01  4.22174964E-01  1.50457496E+01
  40   40   40     Tl   81  --   1.92695177E+02  7.98035649E+01  7.27444066E-01  1.49123345E+01
  41   41   41     Tl   81  --   2.05999560E+02  7.37745086E+01  2.68494806E-01  1.48732385E+01
  42   42   42     Tl   81  --   2.01005360E+02  7.57265902E+01 -2.52621336E-01  1.49129085E+01
  43   43   43     Tl   81  --   2.03405861E+02  7.73771759E+01 -1.06669072E+00  1.47728948E+01
  44   44   44     Tl   81  --   2.15996110E+02  7.76073645E+01  1.34481986E+00  1.48554642E+01
  45   45   45     Tl   81  --   2.19956750E+02  7.81549539E+01 -1.29836418E-02  1.48477439E+01
  46   46   46     Tl   81  --   2.01429948E+02  7.38354380E+01 -6.78130395E-01  1.49367143E+01
  47   47   47     Tl   81  --   2.19805490E+02  1.12464100E+02  4.13663165E+00  1.47876040E+01
  48   48   48     Tl   81  --   2.20914734E+02  7.92456701E+01 -7.00398050E-01  1.48643075E+01
  49   49   49     Tl   81  --   2.13690730E+02  8.76306806E+01  1.09122274E+00  1.47885661E+01
  50   50   50     Tl   81  --   2.09625846E+02  8.53840063E+01 -1.75763301E+00  1.48212963E+01
  51   51   51     Tl   81  --   2.13880734E+02  7.58814337E+01  5.56139334E-01  1.48954902E+01
  52   52   52     Bi   83  --   2.31843024E+02  7.67892853E+01 -9.42239360E-01  1.73443600E+01
  53   53   53     Bi   83  --   2.17616326E+02  7.58725608E+01  1.85014115E-01  1.68354484E+01
  54   54   54     Bi   83  --   2.17826701E+02  7.58483368E+01  1.53307896E-01  1.68418807E+01
  55   55   55     Bi   83  --   2.36797557E+02  7.58947123E+01  1.37134578E-02  1.69811351E+01
  56   56   56     Bi   83  --   2.40122322E+02  7.69368878E+01  2.07214467E+00  1.73172686E+01
  57   57   57     Bi   83  --   2.30623950E+02  7.70328223E+01 -5.93700153E-01  1.71978019E+01
  58   58   58     Bi   83  --   2.20727465E+02  1.07151393E+02  6.67572422E-01  1.68095868E+01
  59   59   59     Bi   83  --   2.20019116E+02  7.82557291E+01  2.57597072E-01  1.68383188E+01
  60   60   60     Bi   83  --   2.40409078E+02  7.56893750E+01  6.40893183E-01  1.69211961E+01
------------------------------------------------------------------------------------------------
  Sum                            1.29737062E+04  3.64288287E+03  9.43689571E-14  9.18000002E+02
```

critic2 took 10.1 s, reading the grids included, with 16 threads (Intel(R) Xeon(R) Processor).

The error bar is the size of the change in each element's mean. It covers the settings, but neither the functional nor the choice of how to divide space. The runs have the same k-points, so it doesn't cover those either.

| Element | First run (e) | Lighter settings (e) | ± |
| --- | --- | --- | --- |
| Tl | +0.142 | +0.144 | 0.003 |
| Bi | -0.008 | -0.010 | 0.002 |
| Sb | -0.042 | -0.042 | 0.000 |

Hirshfeld's rule divides space otherwise. It shares the density at each point among the atoms in proportion to their free, neutral densities, and usually gives smaller charges. Here it was applied to the smooth valence density of the first run.

```
* Integrated atomic properties
# Integrable properties 1 to 4
# Id   cp   ncp   Name  Z   mult     Volume            Pop             Lap          electrons
  1    1    1      Sb   51  --   2.09636014E+02  4.98827266E+01  8.36546264E-03  1.49957956E+01
  2    2    2      Sb   51  --   2.12326952E+02  4.95194073E+01  2.13407552E-03  1.49975091E+01
  3    3    3      Sb   51  --   2.09999832E+02  4.87280433E+01  1.17610562E-02  1.49925740E+01
  4    4    4      Sb   51  --   2.12277784E+02  5.02138684E+01 -1.18944194E-03  1.49999765E+01
  5    5    5      Sb   51  --   2.11975538E+02  4.89719750E+01 -2.27206842E-03  1.49973263E+01
  6    6    6      Sb   51  --   2.10616145E+02  4.98933975E+01 -7.05489800E-03  1.50027736E+01
  7    7    7      Sb   51  --   2.12419919E+02  4.94234718E+01 -1.18337213E-02  1.50101010E+01
  8    8    8      Sb   51  --   2.10627852E+02  5.11112704E+01 -1.73657591E-03  1.50005678E+01
  9    9    9      Sb   51  --   2.12494135E+02  4.92796318E+01 -5.50624221E-03  1.50050717E+01
  10   10   10     Sb   51  --   2.15141078E+02  4.95755669E+01  1.10672118E-02  1.49999111E+01
  11   11   11     Sb   51  --   2.17380949E+02  4.98020649E+01  5.73984492E-02  1.50468949E+01
  12   12   12     Sb   51  --   2.10951756E+02  5.04650758E+01  5.67212089E-03  1.49925614E+01
  13   13   13     Sb   51  --   2.10882875E+02  5.05446666E+01  8.24396811E-03  1.49919956E+01
  14   14   14     Sb   51  --   2.08931702E+02  4.96563071E+01  1.84477560E-04  1.50010017E+01
  15   15   15     Sb   51  --   2.21405959E+02  4.95122505E+01  8.09672433E-02  1.50519428E+01
  16   16   16     Sb   51  --   2.10750961E+02  5.09615556E+01  2.33501533E-02  1.50299039E+01
  17   17   17     Sb   51  --   2.13081153E+02  4.91909179E+01 -1.72963905E-02  1.50130087E+01
  18   18   18     Sb   51  --   2.10748165E+02  4.90154574E+01  2.35795536E-02  1.50287232E+01
  19   19   19     Sb   51  --   2.13128001E+02  5.22980429E+01 -1.61395057E-02  1.50127942E+01
  20   20   20     Sb   51  --   2.08725473E+02  4.89947867E+01  4.56308752E-03  1.49845359E+01
  21   21   21     Sb   51  --   2.26091845E+02  4.96484079E+01  2.86682818E-02  1.50427172E+01
  22   22   22     Sb   51  --   2.11060421E+02  4.90921934E+01  6.95902718E-03  1.49951722E+01
  23   23   23     Sb   51  --   2.12659183E+02  4.94977832E+01  2.83034876E-03  1.49976377E+01
  24   24   24     Sb   51  --   2.10990308E+02  4.94070268E+01  1.39167978E-02  1.49897049E+01
  25   25   25     Sb   51  --   2.13080226E+02  4.91828770E+01 -2.28726259E-03  1.50002862E+01
  26   26   26     Sb   51  --   2.08479200E+02  4.90784872E+01  5.16607767E-03  1.49947292E+01
  27   27   27     Sb   51  --   2.11192235E+02  5.17249574E+01  3.96187202E-03  1.50165072E+01
  28   28   28     Sb   51  --   2.12710808E+02  5.08737288E+01 -1.74186105E-03  1.50007121E+01
  29   29   29     Sb   51  --   2.11576730E+02  4.91987643E+01  8.77912839E-03  1.50136597E+01
  30   30   30     Sb   51  --   2.12937944E+02  4.92653131E+01  3.41607781E-03  1.49963556E+01
  31   31   31     Sb   51  --   2.09910419E+02  4.96353692E+01  2.44023428E-02  1.50201368E+01
  32   32   32     Sb   51  --   2.25181888E+02  4.90530067E+01  2.25147739E-02  1.50324041E+01
  33   33   33     Sb   51  --   2.11225232E+02  5.02116775E+01  2.17496289E-01  1.51903725E+01
  34   34   34     Sb   51  --   2.10360911E+02  4.89535379E+01 -4.66944569E-03  1.49954115E+01
  35   35   35     Sb   51  --   2.23189052E+02  4.99431151E+01  2.31531031E-02  1.50198638E+01
  36   36   36     Sb   51  --   2.11204822E+02  5.02584607E+01 -1.50775443E-02  1.50104570E+01
  37   37   37     Sb   51  --   2.21948483E+02  4.97732885E+01  4.20704129E-02  1.50080228E+01
  38   38   38     Sb   51  --   2.15031877E+02  4.89441643E+01 -3.25155801E-02  1.50192483E+01
  39   39   39     Sb   51  --   2.13873138E+02  4.94514862E+01 -1.50031819E-02  1.50112482E+01
  40   40   40     Tl   81  --   1.97538553E+02  7.71005989E+01 -1.66208031E-01  1.49741009E+01
  41   41   41     Tl   81  --   2.12984273E+02  8.27418245E+01 -1.12169338E-01  1.49688608E+01
  42   42   42     Tl   81  --   2.05014614E+02  7.55557251E+01 -5.79628574E-02  1.49713227E+01
  43   43   43     Tl   81  --   2.14290400E+02  7.46824234E+01 -4.76870112E-02  1.49200277E+01
  44   44   44     Tl   81  --   2.19530617E+02  8.27002640E+01 -4.18544511E-02  1.49358654E+01
  45   45   45     Tl   81  --   2.25985479E+02  8.08238827E+01 -8.49774761E-02  1.49398342E+01
  46   46   46     Tl   81  --   2.03835658E+02  7.68519510E+01 -1.25630097E-01  1.49766110E+01
  47   47   47     Tl   81  --   2.29769075E+02  7.37038423E+01 -7.87435414E-02  1.49183027E+01
  48   48   48     Tl   81  --   2.25120122E+02  7.85508660E+01 -1.34653851E-02  1.49422417E+01
  49   49   49     Tl   81  --   2.23640856E+02  7.53564868E+01 -9.76868780E-02  1.49309793E+01
  50   50   50     Tl   81  --   2.14429757E+02  7.75109512E+01 -5.80704449E-02  1.49263505E+01
  51   51   51     Tl   81  --   2.16434015E+02  7.83363888E+01 -5.34451632E-02  1.49570851E+01
  52   52   52     Bi   83  --   2.22050802E+02  7.83890307E+01  1.87666611E-01  1.71562026E+01
  53   53   53     Bi   83  --   2.26360615E+02  7.59852919E+01 -2.00971728E-02  1.69530381E+01
  54   54   54     Bi   83  --   2.26448649E+02  7.77230694E+01 -2.29700724E-02  1.69550055E+01
  55   55   55     Bi   83  --   2.36158078E+02  7.89275460E+01 -9.67101199E-03  1.69749244E+01
  56   56   56     Bi   83  --   2.29349315E+02  8.55135405E+01  1.83387825E-01  1.71482596E+01
  57   57   57     Bi   83  --   2.24619043E+02  7.81980392E+01  1.60348252E-01  1.70846773E+01
  58   58   58     Bi   83  --   2.30993614E+02  7.96177717E+01 -1.27903967E-02  1.69403174E+01
  59   59   59     Bi   83  --   2.29925602E+02  7.59567255E+01 -2.34674973E-02  1.69519331E+01
  60   60   60     Bi   83  --   2.43020110E+02  7.74041961E+01 -1.08035341E-02  1.69644396E+01
------------------------------------------------------------------------------------------------
  Sum                            1.29737062E+04  3.58186455E+03  2.50259659E-09  9.17999996E+02
```

critic2 took 21.6 s, reading the grids included, with 16 threads (AMD EPYC).

| Element | Valence | Mean N | Hirshfeld charge (e) | Bader charge (e) |
| --- | --- | --- | --- | --- |
| Tl | 15 | 14.947 | +0.053 | +0.142 |
| Bi | 17 | 17.014 | -0.014 | -0.008 |
| Sb | 15 | 15.013 | -0.013 | -0.042 |

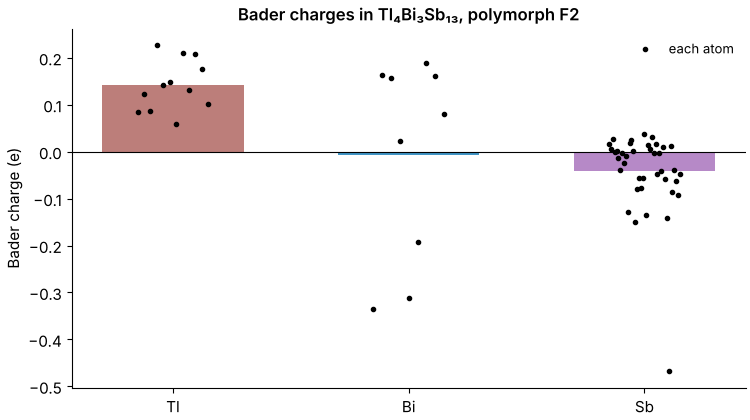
Ordering F2-184 (Cm). The Bader charge of each atom (dots) and each element's mean (bars).

Neighbours are pairs with no third atom in the sphere that they span, and within 1.2 times either atom's nearest distance, with each distance scaled by the two covalent radii. A contact with under a fifth of the density of the densest one between the same elements is left out, as is one whose line dips twice. Along each pair's straight line the density of all electrons was interpolated, and its least value found. That lies close to the bond critical point of an unbent bond. It is low where closed shells touch, and higher where electrons are shared. Its place divides the distance into two radii.

| Pair | Distance (Å) | In the cell | Least density (e/Å³) | First radius (Å) | Second radius (Å) |
| --- | --- | --- | --- | --- | --- |
| Bi4–Bi6 | 3.116 | 1 | 0.267 | 1.56 | 1.56 |
| Sb31–Sb37 | 2.895 | 1 | 0.363 | 1.45 | 1.45 |
| Sb16–Sb2 | 2.902 | 1 | 0.360 | 1.45 | 1.45 |
| Sb18–Sb4 | 2.906 | 1 | 0.358 | 1.45 | 1.45 |
| Sb20–Sb37 | 2.906 | 2 | 0.357 | 1.45 | 1.45 |
| Sb25–Sb8 | 2.907 | 1 | 0.359 | 1.45 | 1.45 |
| Sb23–Sb6 | 2.910 | 1 | 0.358 | 1.46 | 1.46 |
| Sb32–Sb34 | 2.913 | 2 | 0.353 | 1.46 | 1.46 |
| Sb5–Sb9 | 2.915 | 1 | 0.353 | 1.46 | 1.46 |
| Sb3–Sb38 | 2.916 | 1 | 0.353 | 1.46 | 1.46 |
| Sb2–Sb6 | 2.917 | 2 | 0.353 | 1.46 | 1.46 |
| Sb11–Sb34 | 2.917 | 1 | 0.351 | 1.46 | 1.46 |
| Sb23–Sb27 | 2.917 | 2 | 0.352 | 1.46 | 1.46 |
| Sb4–Sb8 | 2.918 | 2 | 0.352 | 1.46 | 1.46 |
| Sb12–Sb28 | 2.918 | 1 | 0.354 | 1.46 | 1.46 |
| Sb12–Sb17 | 2.919 | 2 | 0.351 | 1.46 | 1.46 |
| Sb1–Sb17 | 2.920 | 1 | 0.353 | 1.46 | 1.46 |
| Sb22–Sb7 | 2.920 | 1 | 0.351 | 1.46 | 1.46 |
| Sb25–Sb29 | 2.920 | 2 | 0.351 | 1.46 | 1.46 |
| Sb13–Sb38 | 2.922 | 2 | 0.350 | 1.46 | 1.46 |
| Sb26–Sb30 | 2.922 | 1 | 0.352 | 1.46 | 1.46 |
| Sb13–Sb39 | 2.923 | 1 | 0.350 | 1.46 | 1.46 |
| Sb14–Sb19 | 2.923 | 1 | 0.351 | 1.46 | 1.46 |
| Sb24–Sb39 | 2.923 | 2 | 0.350 | 1.46 | 1.46 |
| Sb22–Sb28 | 2.924 | 2 | 0.350 | 1.46 | 1.46 |
| Sb10–Sb35 | 2.925 | 2 | 0.349 | 1.46 | 1.46 |
| Sb14–Sb9 | 2.925 | 2 | 0.349 | 1.46 | 1.46 |
| Sb30–Sb5 | 2.925 | 2 | 0.349 | 1.46 | 1.46 |
| Sb1–Sb7 | 2.926 | 2 | 0.348 | 1.46 | 1.46 |
| Sb3–Sb36 | 2.926 | 2 | 0.348 | 1.46 | 1.46 |
| Sb24–Sb36 | 2.926 | 1 | 0.349 | 1.46 | 1.46 |
| Sb19–Sb26 | 2.929 | 2 | 0.346 | 1.46 | 1.46 |
| Sb20–Sb35 | 2.931 | 1 | 0.346 | 1.47 | 1.47 |
| Sb31–Sb5 | 3.362 | 1 | 0.161 | 1.68 | 1.68 |
| Sb22–Sb29 | 3.369 | 1 | 0.162 | 1.68 | 1.68 |
| Sb14–Sb20 | 3.372 | 2 | 0.160 | 1.69 | 1.69 |
| Sb26–Sb31 | 3.372 | 2 | 0.160 | 1.69 | 1.69 |
| Sb20–Sb26 | 3.374 | 1 | 0.159 | 1.69 | 1.69 |
| Sb24–Sb27 | 3.379 | 1 | 0.160 | 1.69 | 1.69 |
| Sb1–Sb18 | 3.385 | 2 | 0.157 | 1.69 | 1.69 |
| Sb34–Sb36 | 3.390 | 2 | 0.154 | 1.70 | 1.70 |
| Sb16–Sb3 | 3.393 | 2 | 0.155 | 1.70 | 1.70 |
| Sb34–Sb39 | 3.399 | 1 | 0.153 | 1.70 | 1.70 |
| Sb3–Sb6 | 3.402 | 1 | 0.152 | 1.70 | 1.70 |
| Sb1–Sb8 | 3.405 | 1 | 0.152 | 1.70 | 1.70 |
| Sb13–Sb16 | 3.405 | 1 | 0.150 | 1.70 | 1.70 |
| Sb10–Sb14 | 3.406 | 1 | 0.153 | 1.70 | 1.70 |
| Sb12–Sb18 | 3.409 | 1 | 0.149 | 1.70 | 1.70 |
| Sb13–Sb27 | 3.412 | 2 | 0.149 | 1.71 | 1.71 |
| Sb12–Sb29 | 3.425 | 2 | 0.146 | 1.71 | 1.71 |
| Sb30–Sb4 | 3.432 | 1 | 0.145 | 1.72 | 1.72 |
| Sb24–Sb6 | 3.442 | 2 | 0.143 | 1.72 | 1.72 |
| Sb22–Sb8 | 3.443 | 2 | 0.143 | 1.72 | 1.72 |
| Sb23–Sb28 | 3.444 | 2 | 0.142 | 1.72 | 1.72 |
| Sb11–Sb15 | 3.446 | 1 | 0.142 | 1.72 | 1.72 |
| Sb2–Sb28 | 3.449 | 1 | 0.141 | 1.72 | 1.72 |
| Sb25–Sb30 | 3.453 | 2 | 0.140 | 1.73 | 1.73 |
| Sb10–Sb5 | 3.464 | 2 | 0.138 | 1.73 | 1.73 |
| Sb2–Sb7 | 3.465 | 2 | 0.138 | 1.73 | 1.73 |
| Sb4–Sb9 | 3.467 | 2 | 0.137 | 1.73 | 1.73 |
| Sb17–Sb23 | 3.476 | 1 | 0.135 | 1.74 | 1.74 |
| Sb19–Sb25 | 3.478 | 1 | 0.135 | 1.74 | 1.74 |
| Bi8–Sb32 | 2.978 | 1 | 0.328 | 1.49 | 1.49 |
| Bi3–Sb18 | 2.983 | 2 | 0.328 | 1.49 | 1.49 |
| Bi2–Sb16 | 2.984 | 2 | 0.328 | 1.49 | 1.49 |
| Bi7–Sb11 | 2.984 | 2 | 0.328 | 1.49 | 1.49 |
| Bi4–Sb15 | 2.990 | 2 | 0.318 | 1.52 | 1.47 |
| Bi3–Sb29 | 2.994 | 1 | 0.324 | 1.50 | 1.50 |
| Bi2–Sb27 | 2.997 | 1 | 0.323 | 1.50 | 1.50 |
| Bi8–Sb21 | 3.002 | 2 | 0.318 | 1.53 | 1.47 |
| Bi9–Sb31 | 3.006 | 2 | 0.318 | 1.50 | 1.50 |
| Bi9–Sb10 | 3.009 | 1 | 0.318 | 1.50 | 1.50 |
| Bi7–Sb21 | 3.012 | 1 | 0.314 | 1.51 | 1.51 |
| Bi2–Sb7 | 3.410 | 1 | 0.152 | 1.71 | 1.71 |
| Bi3–Sb9 | 3.426 | 1 | 0.148 | 1.71 | 1.71 |
| Bi8–Sb38 | 3.450 | 1 | 0.142 | 1.73 | 1.73 |
| Bi3–Sb19 | 3.467 | 2 | 0.139 | 1.73 | 1.73 |
| Bi2–Sb17 | 3.474 | 2 | 0.137 | 1.74 | 1.74 |
| Bi7–Sb36 | 3.494 | 1 | 0.133 | 1.75 | 1.75 |
| Bi8–Sb39 | 3.526 | 2 | 0.126 | 1.76 | 1.76 |
| Bi7–Sb38 | 3.537 | 2 | 0.124 | 1.77 | 1.77 |
| Tl7–Sb33 | 3.115 | 1 | 0.221 | 1.53 | 1.59 |
| Tl1–Sb15 | 3.143 | 1 | 0.218 | 1.54 | 1.60 |
| Tl2–Sb33 | 3.167 | 2 | 0.205 | 1.55 | 1.62 |
| Tl2–Sb37 | 3.197 | 1 | 0.191 | 1.57 | 1.63 |
| Tl11–Sb33 | 3.231 | 2 | 0.186 | 1.58 | 1.65 |
| Tl10–Sb33 | 3.237 | 2 | 0.183 | 1.59 | 1.65 |
| Tl4–Sb32 | 3.259 | 1 | 0.170 | 1.56 | 1.69 |
| Tl8–Sb15 | 3.345 | 1 | 0.155 | 1.64 | 1.71 |
| Tl6–Sb35 | 3.374 | 1 | 0.141 | 1.65 | 1.72 |
| Tl8–Sb32 | 3.406 | 1 | 0.132 | 1.63 | 1.77 |
| Tl4–Sb11 | 3.410 | 2 | 0.134 | 1.67 | 1.74 |
| Tl10–Sb37 | 3.427 | 1 | 0.128 | 1.68 | 1.75 |
| Tl12–Sb33 | 3.442 | 1 | 0.130 | 1.69 | 1.76 |
| Tl10–Sb35 | 3.555 | 2 | 0.105 | 1.74 | 1.81 |
| Tl8–Sb21 | 3.752 | 2 | 0.075 | 1.80 | 1.95 |
| Tl1–Bi6 | 3.125 | 2 | 0.228 | 1.53 | 1.59 |
| Tl6–Bi1 | 3.178 | 2 | 0.206 | 1.56 | 1.62 |
| Tl7–Bi1 | 3.221 | 2 | 0.193 | 1.58 | 1.64 |
| Tl8–Bi5 | 3.236 | 2 | 0.185 | 1.59 | 1.65 |
| Tl3–Bi5 | 3.239 | 2 | 0.190 | 1.59 | 1.65 |
| Tl12–Bi6 | 3.242 | 1 | 0.178 | 1.59 | 1.65 |
| Tl4–Bi5 | 3.323 | 2 | 0.163 | 1.60 | 1.73 |
| Tl12–Bi1 | 3.337 | 1 | 0.153 | 1.64 | 1.70 |
| Tl10–Bi1 | 3.341 | 1 | 0.158 | 1.64 | 1.70 |
| Tl1–Bi5 | 3.355 | 1 | 0.155 | 1.64 | 1.71 |
| Tl9–Bi5 | 3.360 | 1 | 0.155 | 1.65 | 1.71 |
| Tl9–Bi4 | 3.362 | 1 | 0.151 | 1.61 | 1.75 |
| Tl5–Bi1 | 3.425 | 2 | 0.140 | 1.64 | 1.78 |
| Tl3–Bi6 | 3.442 | 1 | 0.135 | 1.69 | 1.76 |
| Tl5–Bi6 | 3.543 | 2 | 0.113 | 1.74 | 1.81 |
| Tl9–Bi1 | 3.644 | 1 | 0.097 | 1.79 | 1.86 |
| Tl11–Bi6 | 3.652 | 2 | 0.091 | 1.79 | 1.86 |
| Tl6–Bi9 | 3.657 | 2 | 0.091 | 1.79 | 1.87 |
| Tl2–Bi9 | 3.819 | 2 | 0.070 | 1.87 | 1.95 |
| Tl5–Bi4 | 3.827 | 2 | 0.070 | 1.88 | 1.95 |
| Tl12–Tl2 | 3.329 | 2 | 0.131 | 1.66 | 1.66 |
| Tl1–Tl4 | 3.381 | 2 | 0.120 | 1.69 | 1.69 |
| Tl3–Tl7 | 3.384 | 1 | 0.129 | 1.69 | 1.69 |
| Tl7–Tl9 | 3.454 | 2 | 0.109 | 1.73 | 1.73 |
| Tl11–Tl3 | 3.513 | 2 | 0.101 | 1.76 | 1.76 |
| Tl3–Tl9 | 3.529 | 2 | 0.094 | 1.76 | 1.76 |
| Tl2–Tl6 | 3.562 | 1 | 0.094 | 1.82 | 1.75 |
| Tl5–Tl9 | 3.575 | 2 | 0.088 | 1.79 | 1.79 |
| Tl1–Tl3 | 3.612 | 2 | 0.085 | 1.81 | 1.81 |
| Tl11–Tl7 | 3.621 | 2 | 0.083 | 1.81 | 1.81 |
| Tl12–Tl5 | 3.624 | 2 | 0.080 | 1.81 | 1.81 |
| Tl5–Tl7 | 3.741 | 1 | 0.069 | 1.87 | 1.87 |
| Tl12–Tl6 | 3.791 | 2 | 0.065 | 1.90 | 1.90 |
| Tl11–Tl2 | 3.805 | 1 | 0.065 | 1.90 | 1.90 |
| Tl10–Tl7 | 3.865 | 2 | 0.062 | 1.93 | 1.93 |
| Tl11–Tl12 | 3.869 | 2 | 0.058 | 1.93 | 1.93 |
| Tl3–Tl4 | 3.903 | 1 | 0.058 | 1.95 | 1.95 |

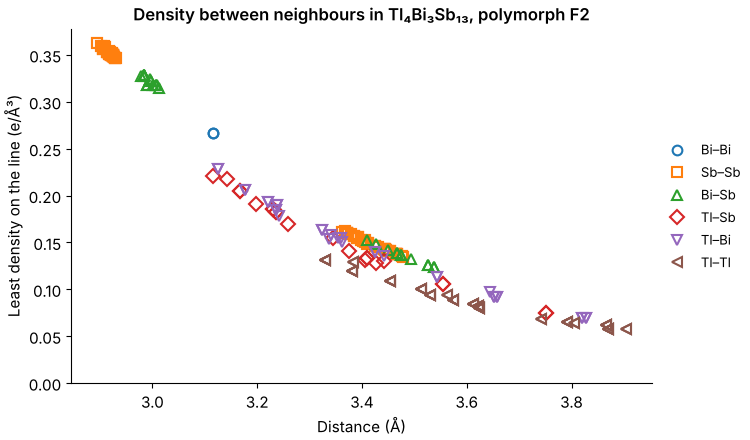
Ordering F2-184 (Cm). The least electron density on the straight line between each pair of neighbours, against their distance.

This is the density in e/Å³ along the densest contact of each pair of elements, against the share of the way from the first atom to the second.

| Share | Bi–Bi, 3.12 Å | Sb–Sb, 2.89 Å | Bi–Sb, 2.98 Å | Tl–Sb, 3.11 Å | Tl–Bi, 3.12 Å | Tl–Tl, 3.33 Å |
| --- | --- | --- | --- | --- | --- | --- |
| 0.15 | 17.5 | 19.6 | 19.8 | 16.5 | 16.3 | 13.6 |
| 0.20 | 6.3 | 6.82 | 7.56 | 6.41 | 6.33 | 4.89 |
| 0.25 | 2.27 | 2.28 | 2.79 | 2.44 | 2.4 | 1.8 |
| 0.30 | 0.99 | 0.984 | 1.2 | 1.03 | 1.02 | 0.76 |
| 0.35 | 0.547 | 0.588 | 0.65 | 0.519 | 0.519 | 0.376 |
| 0.40 | 0.367 | 0.441 | 0.438 | 0.317 | 0.32 | 0.218 |
| 0.45 | 0.29 | 0.379 | 0.352 | 0.238 | 0.243 | 0.151 |
| 0.50 | 0.267 | 0.363 | 0.328 | 0.222 | 0.229 | 0.131 |
| 0.55 | 0.285 | 0.381 | 0.345 | 0.245 | 0.26 | 0.15 |
| 0.60 | 0.358 | 0.445 | 0.406 | 0.308 | 0.346 | 0.217 |
| 0.65 | 0.535 | 0.586 | 0.536 | 0.433 | 0.535 | 0.376 |
| 0.70 | 0.977 | 0.987 | 0.877 | 0.72 | 0.981 | 0.759 |
| 0.75 | 2.27 | 2.28 | 1.97 | 1.59 | 2.25 | 1.8 |
| 0.80 | 6.31 | 6.82 | 5.93 | 4.83 | 6.23 | 4.89 |
| 0.85 | 17.5 | 19.6 | 18 | 15.8 | 17.4 | 13.6 |

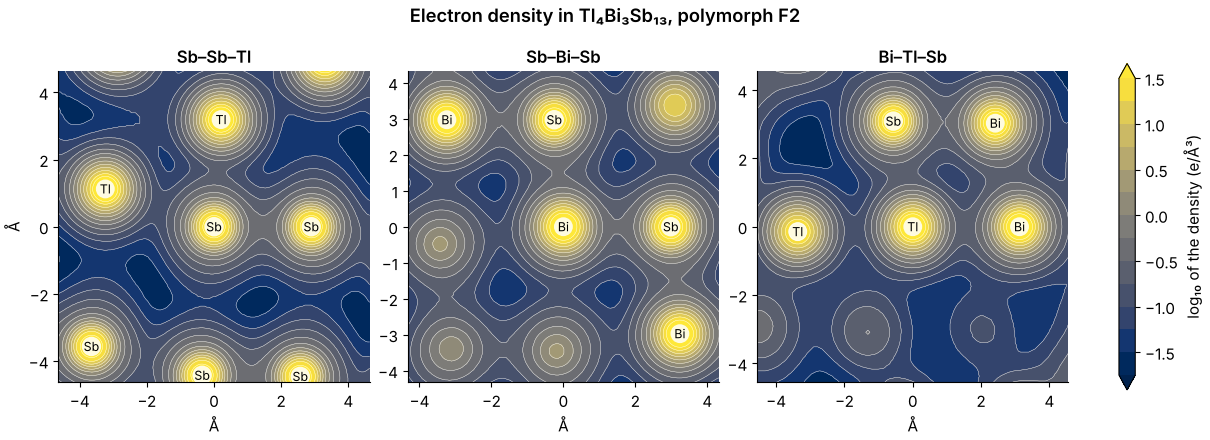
Ordering F2-184 (Cm). The density of all electrons in planes through Sb–Sb–Tl, Sb–Bi–Sb and Bi–Tl–Sb, with contours a quarter of a decade apart. Atoms within 0.35 Å of a plane are labelled.

The electron localisation function, ELF, is near 1 where electrons pair, 0.5 in a uniform gas, and near 0 between closed shells. It was found from the smooth valence orbitals on a grid of 28×70×240 points, so it is only qualitative near a nucleus, and means nothing inside the cores. These are its values along the same lines.

| Share | Bi–Bi | Sb–Sb | Bi–Sb | Tl–Sb | Tl–Bi | Tl–Tl |
| --- | --- | --- | --- | --- | --- | --- |
| 0.25 | 0.35 | 0.31 | 0.31 | 0.24 | 0.25 | 0.31 |
| 0.30 | 0.45 | 0.43 | 0.43 | 0.36 | 0.37 | 0.40 |
| 0.35 | 0.42 | 0.47 | 0.42 | 0.35 | 0.35 | 0.36 |
| 0.40 | 0.43 | 0.53 | 0.42 | 0.28 | 0.29 | 0.28 |
| 0.45 | 0.48 | 0.64 | 0.52 | 0.29 | 0.30 | 0.20 |
| 0.50 | 0.49 | 0.69 | 0.61 | 0.37 | 0.36 | 0.16 |
| 0.55 | 0.45 | 0.65 | 0.63 | 0.47 | 0.42 | 0.20 |
| 0.60 | 0.39 | 0.54 | 0.56 | 0.49 | 0.42 | 0.28 |
| 0.65 | 0.39 | 0.48 | 0.49 | 0.45 | 0.44 | 0.36 |
| 0.70 | 0.43 | 0.44 | 0.46 | 0.45 | 0.47 | 0.40 |
| 0.75 | 0.34 | 0.31 | 0.34 | 0.37 | 0.36 | 0.31 |

| Pair | Mean ELF where the density is least |
| --- | --- |
| Bi–Bi | 0.49 |
| Sb–Sb | 0.52 |
| Bi–Sb | 0.47 |
| Tl–Sb | 0.26 |
| Tl–Bi | 0.23 |
| Tl–Tl | 0.11 |

Its maxima above 0.6 that lie over 0.45 Å from every nucleus mark bonding pairs, lone pairs, or the closed outer shell of an anion or a cation. One this close to a heavy atom can lie inside its core. In a void with almost no density the function is unreliable. This is the highest beside each site.

| Nearest site | ELF | Fractional position | Distance (Å) | Next nearest | Its distance (Å) |
| --- | --- | --- | --- | --- | --- |
| Sb35 | 0.71 | 0.214 0.286 0.154 | 1.43 | Tl6 | 2.53 |
| Sb21 | 0.70 | 0.571 0.286 0.858 | 1.39 | Tl8 | 2.76 |
| Sb25 | 0.70 | 0.143 0.843 0.408 | 1.45 | Sb8 | 1.46 |
| Sb23 | 0.70 | 0.643 0.657 0.604 | 1.44 | Sb6 | 1.48 |
| Sb12 | 0.70 | 0.036 0.586 0.504 | 1.44 | Sb28 | 1.48 |
| Sb26 | 0.70 | 0.536 0.771 0.308 | 1.43 | Sb30 | 1.49 |
| Sb17 | 0.69 | 0.393 0.257 0.504 | 1.43 | Sb1 | 1.50 |
| Sb36 | 0.69 | 0.214 0.729 0.704 | 1.44 | Sb24 | 1.48 |
| Sb8 | 0.69 | 0.964 0.014 0.408 | 1.45 | Sb4 | 1.47 |
| Sb4 | 0.69 | 0.464 0.014 0.408 | 1.45 | Sb8 | 1.47 |
| Sb2 | 0.69 | 0.964 0.829 0.604 | 1.44 | Sb6 | 1.48 |
| Sb13 | 0.69 | 0.536 0.400 0.700 | 1.43 | Sb39 | 1.49 |
| Sb22 | 0.69 | 0.893 0.757 0.504 | 1.45 | Sb28 | 1.48 |
| Sb39 | 0.69 | 0.393 0.571 0.704 | 1.45 | Sb24 | 1.48 |
| Sb10 | 0.69 | 0.464 0.200 0.208 | 1.44 | Sb35 | 1.49 |
| Sb30 | 0.69 | 0.357 0.929 0.308 | 1.45 | Sb5 | 1.48 |
| Sb32 | 0.69 | 0.464 0.643 0.800 | 1.43 | Sb34 | 1.48 |
| Sb9 | 0.69 | 0.536 0.271 0.308 | 1.45 | Sb14 | 1.47 |
| Sb38 | 0.69 | 0.214 0.229 0.700 | 1.46 | Sb13 | 1.46 |
| Sb14 | 0.69 | 0.036 0.271 0.308 | 1.44 | Sb9 | 1.48 |
| Sb34 | 0.69 | 0.964 0.643 0.800 | 1.44 | Sb32 | 1.48 |
| Sb31 | 0.69 | 0.964 0.700 0.212 | 1.44 | Sb37 | 1.46 |
| Sb7 | 0.69 | 0.036 0.086 0.504 | 1.46 | Sb1 | 1.46 |
| Sb28 | 0.69 | 0.357 0.757 0.504 | 1.45 | Sb22 | 1.49 |
| Sb29 | 0.69 | 0.786 0.686 0.408 | 1.43 | Sb25 | 1.50 |
| Sb19 | 0.69 | 0.214 0.600 0.308 | 1.46 | Sb26 | 1.48 |
| Sb27 | 0.69 | 0.786 0.486 0.604 | 1.46 | Sb23 | 1.46 |
| Sb37 | 0.69 | 0.143 0.543 0.212 | 1.44 | Sb20 | 1.49 |
| Sb5 | 0.68 | 0.214 0.100 0.308 | 1.41 | Sb9 | 1.51 |
| Sb3 | 0.68 | 0.536 0.900 0.700 | 1.45 | Sb36 | 1.48 |
| Sb11 | 0.67 | 0.857 0.829 0.854 | 1.40 | Tl4 | 2.45 |
| Sb6 | 0.67 | 0.714 0.743 0.658 | 1.36 | Sb24 | 2.64 |
| Sb18 | 0.65 | 0.857 0.257 0.462 | 1.35 | Sb1 | 2.63 |
| Sb24 | 0.65 | 0.143 0.657 0.650 | 1.32 | Sb6 | 2.61 |
| Sb20 | 0.65 | 0.357 0.443 0.267 | 1.36 | Sb14 | 2.61 |
| Sb16 | 0.65 | 0.357 0.071 0.658 | 1.31 | Sb3 | 2.64 |
| Sb1 | 0.64 | 0.286 0.157 0.450 | 1.42 | Sb8 | 2.61 |
| Sb15 | 0.64 | 0.000 0.114 0.854 | 1.35 | Sb21 | 2.69 |
| Sb33 | 0.62 | 0.357 0.571 0.133 | 1.43 | Tl10 | 2.79 |

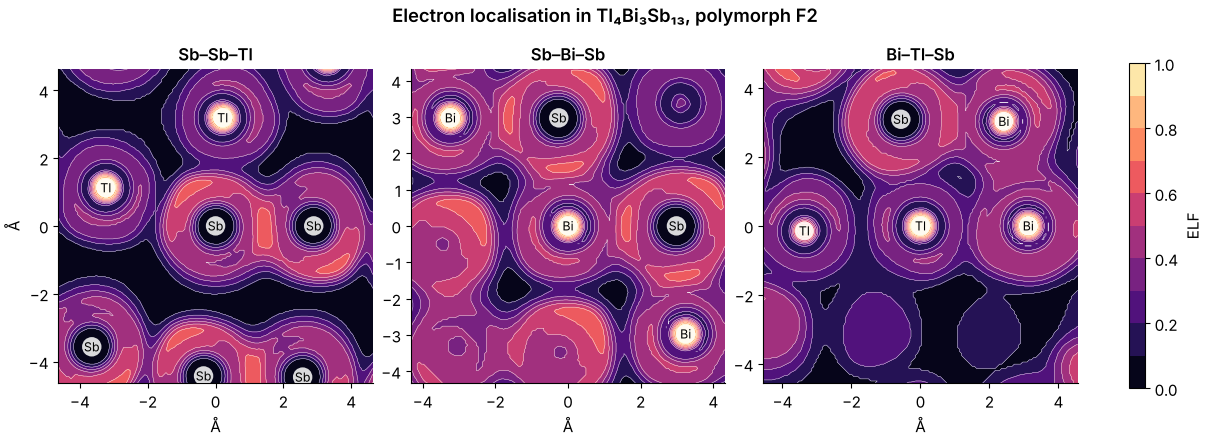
Ordering F2-184 (Cm). The electron localisation function of the valence electrons in planes through Sb–Sb–Tl, Sb–Bi–Sb and Bi–Tl–Sb. Atoms within 0.35 Å of a plane are labelled, and values inside their cores mean nothing. Any specks or ragged edges where the density is low are numerical noise.

VASP averages an electron's electrostatic energy in the smooth density over a small sphere round each nucleus. Between atoms of one element, a lower energy tends to bind the core electrons more tightly. It isn't a core level, which also feels exchange and correlation, and the true shape of the atom's own shells inside its sphere. So calculated core levels can split by more or less. These are VASP's values in eV, with the atoms in order of atomic number.

```
 average (electrostatic) potential at core
       1 -88.6511       2 -88.6354       3 -88.6619       4 -88.6332       5 -88.6798
       6 -88.6278       7 -88.6020       8 -88.6308       9 -88.6450      10 -88.6701
      11 -88.3950      12 -88.6878      13 -88.6972      14 -88.6737      15 -88.3021
      16 -88.5102      17 -88.6167      18 -88.5144      19 -88.6253      20 -88.7430
      21 -88.3950      22 -88.6623      23 -88.6425      24 -88.6943      25 -88.6424
      26 -88.7011      27 -88.5817      28 -88.6398      29 -88.5931      30 -88.6730
      31 -88.5942      32 -88.4657      33 -87.7586      34 -88.6141      35 -88.6178
      36 -88.5965      37 -88.5867      38 -88.6152      39 -88.6176      40 -55.2533
      41 -55.2228      42 -55.2360      43 -55.2801      44 -55.3134      45 -55.3055
      46 -55.2281      47 -55.2569      48 -55.3921      49 -55.1039      50 -55.2164
      51 -55.3265      52 -62.1815      53 -62.9145      54 -62.9174      55 -62.8333
      56 -62.1757      57 -62.4705      58 -62.9447      59 -62.9131      60 -62.9151
```

| Site | Energy at the core (eV) | Below the element's mean (eV) | Madelung potential of the Bader charges (V) |
| --- | --- | --- | --- |
| Tl1 | -55.253 | -0.01 | -0.09 |
| Tl2 | -55.223 | -0.04 | -0.82 |
| Tl3 | -55.236 | -0.03 | +0.27 |
| Tl4 | -55.280 | +0.02 | -1.30 |
| Tl5 | -55.313 | +0.05 | -0.18 |
| Tl6 | -55.306 | +0.04 | -0.52 |
| Tl7 | -55.228 | -0.03 | -0.22 |
| Tl8 | -55.257 | 0.00 | -1.12 |
| Tl9 | -55.392 | +0.13 | +0.26 |
| Tl10 | -55.104 | -0.16 | -1.94 |
| Tl11 | -55.216 | -0.04 | -0.92 |
| Tl12 | -55.327 | +0.07 | -0.08 |
| Bi1 | -62.181 | -0.51 | +2.65 |
| Bi2 | -62.914 | +0.22 | -1.18 |
| Bi3 | -62.917 | +0.22 | -1.11 |
| Bi4 | -62.833 | +0.14 | +0.38 |
| Bi5 | -62.176 | -0.52 | +2.75 |
| Bi6 | -62.471 | -0.23 | +2.04 |
| Bi7 | -62.945 | +0.25 | -1.27 |
| Bi8 | -62.913 | +0.22 | -1.12 |
| Bi9 | -62.915 | +0.22 | -0.09 |
| Sb1 | -88.651 | +0.06 | -0.52 |
| Sb2 | -88.635 | +0.05 | -0.42 |
| Sb3 | -88.662 | +0.07 | -0.60 |
| Sb4 | -88.633 | +0.05 | -0.31 |
| Sb5 | -88.680 | +0.09 | -0.26 |
| Sb6 | -88.628 | +0.04 | -0.27 |
| Sb7 | -88.602 | +0.01 | +0.01 |
| Sb8 | -88.631 | +0.04 | -0.33 |
| Sb9 | -88.645 | +0.06 | -0.03 |
| Sb10 | -88.670 | +0.08 | -0.05 |
| Sb11 | -88.395 | -0.19 | +1.05 |
| Sb12 | -88.688 | +0.10 | -0.48 |
| Sb13 | -88.697 | +0.11 | -0.55 |
| Sb14 | -88.674 | +0.09 | – |
| Sb15 | -88.302 | -0.28 | +1.13 |
| Sb16 | -88.510 | -0.08 | +0.43 |
| Sb17 | -88.617 | +0.03 | +0.22 |
| Sb18 | -88.514 | -0.07 | +0.43 |
| Sb19 | -88.625 | +0.04 | +0.24 |
| Sb20 | -88.743 | +0.16 | -0.66 |
| Sb21 | -88.395 | -0.19 | +1.11 |
| Sb22 | -88.662 | +0.08 | -0.47 |
| Sb23 | -88.642 | +0.06 | -0.39 |
| Sb24 | -88.694 | +0.11 | -0.62 |
| Sb25 | -88.642 | +0.06 | -0.29 |
| Sb26 | -88.701 | +0.11 | -0.44 |
| Sb27 | -88.582 | -0.01 | +0.13 |
| Sb28 | -88.640 | +0.05 | -0.30 |
| Sb29 | -88.593 | +0.01 | +0.10 |
| Sb30 | -88.673 | +0.09 | -0.32 |
| Sb31 | -88.594 | +0.01 | +0.33 |
| Sb32 | -88.466 | -0.12 | +0.88 |
| Sb33 | -87.759 | -0.83 | +2.86 |
| Sb34 | -88.614 | +0.03 | -0.56 |
| Sb35 | -88.618 | +0.03 | +0.59 |
| Sb36 | -88.597 | +0.01 | +0.03 |
| Sb37 | -88.587 | 0.00 | +0.13 |
| Sb38 | -88.615 | +0.03 | +0.58 |
| Sb39 | -88.618 | +0.03 | +0.15 |

The Madelung potentials are Ewald sums over point charges at the other nuclei. A higher one binds electrons more tightly, but it leaves out the atom's own charge and the shapes of its neighbours, so it need not follow small shifts. Their energy, E = ½ Σ qV, is -0.05 eV per atom with the Bader charges.

### Ordering F2-48 (Cm)

The cell has 60 atoms, and these vectors in Å, which fix the axes x, y and z and all fractional coordinates: a₁ = (0.0000, -4.3536, 0.0000); a₂ = (-11.2052, 2.1768, 0.0000); a₃ = (-4.7486, 2.1768, -39.0820). The density is that of r²SCAN+rVV10 in VASP at 600 eV, on a 6×2×1 mesh of k-points, and is tabulated on a grid of 64×180×576 points.

```
       N       E                     dE             d eps       ncg     rms          rms(c)
DAV:   1    -0.214993935638E+04   -0.21499E+04   -0.44665E+01 13590   0.114E+02    0.949E+00
DAV:   2    -0.300658894998E+04   -0.85665E+03   -0.74557E+02 16500   0.312E+02    0.486E+01
DAV:   3    -0.214540425969E+04    0.86118E+03   -0.56035E+02 16020   0.129E+02    0.124E+01
DAV:   4    -0.213690494733E+04    0.84993E+01   -0.12563E+02 16680   0.539E+01    0.636E+00
DAV:   5    -0.213431479710E+04    0.25902E+01   -0.54500E+01 16290   0.319E+01    0.371E+00
DAV:   6    -0.213714304151E+04   -0.28282E+01   -0.34866E+01 16260   0.226E+01    0.233E+00
DAV:   7    -0.213865863938E+04   -0.15156E+01   -0.10144E+01 16035   0.112E+01    0.181E+00
DAV:   8    -0.213908899320E+04   -0.43035E+00   -0.44736E+00 15705   0.988E+00    0.148E+00
DAV:   9    -0.213912359643E+04   -0.34603E-01   -0.10605E+00 16170   0.103E+01    0.886E-01
DAV:  10    -0.213911758848E+04    0.60079E-02   -0.42662E-01 15930   0.637E+00    0.537E-01
DAV:  11    -0.213910379567E+04    0.13793E-01   -0.18567E-01 15540   0.559E+00    0.330E-01
DAV:  12    -0.213910254355E+04    0.12521E-02   -0.83956E-02 16710   0.348E+00    0.225E-01
DAV:  13    -0.213910301967E+04   -0.47612E-03   -0.35353E-02 16305   0.218E+00    0.138E-01
DAV:  14    -0.213910452689E+04   -0.15072E-02   -0.16410E-02 15480   0.160E+00    0.777E-02
DAV:  15    -0.213910489857E+04   -0.37168E-03   -0.56187E-03 14955   0.122E+00    0.644E-02
DAV:  16    -0.213910508513E+04   -0.18656E-03   -0.24530E-03 14175   0.468E-01    0.447E-02
DAV:  17    -0.213910509360E+04   -0.84695E-05   -0.80449E-04 10800   0.403E-01    0.272E-02
DAV:  18    -0.213910509939E+04   -0.57956E-05   -0.37353E-04 10950   0.240E-01    0.132E-02
DAV:  19    -0.213910511538E+04   -0.15986E-04   -0.19816E-04 10050   0.271E-01    0.132E-02
DAV:  20    -0.213910512276E+04   -0.73845E-05   -0.70815E-05  7965   0.804E-02
   1 F= -.21391051E+04 E0= -.21390823E+04  d E =-.456248E-01
```

This is critic2's table, with the atoms in order of atomic number. Volumes are in bohr³, each of 0.14818 Å³. The last column has the valence electrons in each basin, and the columns cp, ncp and mult, which label the sites, aren't used. Nor are Pop and Lap, the sums of the whole density and its Laplacian, which the cusps spoil.

```
* Integrated atomic properties
# Integrable properties 1 to 4
# Id   cp   ncp   Name  Z   mult     Volume            Pop             Lap          electrons
  1    1    1      Sb   51  --   2.06726101E+02  4.95731627E+01 -1.63003924E-01  1.49829987E+01
  2    2    2      Sb   51  --   2.07524626E+02  4.93636479E+01 -9.17434562E-01  1.49788832E+01
  3    3    3      Sb   51  --   2.07628113E+02  4.91000742E+01 -1.71068474E-01  1.49939254E+01
  4    4    4      Sb   51  --   2.08193180E+02  4.93983384E+01  1.58794520E-01  1.49983250E+01
  5    5    5      Sb   51  --   2.27814428E+02  5.00589198E+01 -5.32745992E+00  1.54417841E+01
  6    6    6      Sb   51  --   2.12053738E+02  4.99135617E+01 -4.00054094E-01  1.50686036E+01
  7    7    7      Sb   51  --   2.17981490E+02  4.97556124E+01 -1.12077281E-01  1.50733569E+01
  8    8    8      Sb   51  --   2.08335676E+02  4.95364653E+01  1.19421145E+00  1.50044298E+01
  9    9    9      Sb   51  --   2.07644177E+02  5.04307951E+01 -4.56177921E-02  1.50100985E+01
  10   10   10     Sb   51  --   2.09843715E+02  5.02356204E+01 -2.70552880E-02  1.49731305E+01
  11   11   11     Sb   51  --   2.15651789E+02  5.25741869E+01 -2.20892099E-01  1.50818895E+01
  12   12   12     Sb   51  --   2.08240774E+02  4.94847727E+01  2.50833554E-01  1.49794812E+01
  13   13   13     Sb   51  --   2.09361476E+02  6.27418484E+01 -5.49173253E-01  1.49906272E+01
  14   14   14     Sb   51  --   2.07298979E+02  4.92088250E+01 -4.87633158E-02  1.49934795E+01
  15   15   15     Sb   51  --   2.05603253E+02  4.96319664E+01  1.87922272E-02  1.49885485E+01
  16   16   16     Sb   51  --   2.15309003E+02  4.94129901E+01  4.54033005E+00  1.51018005E+01
  17   17   17     Sb   51  --   2.16754242E+02  5.25210888E+01  2.86948729E-01  1.50476968E+01
  18   18   18     Sb   51  --   2.07922710E+02  4.96233978E+01  1.18416437E-01  1.50116691E+01
  19   19   19     Sb   51  --   2.08154043E+02  4.94735730E+01 -3.06470113E-02  1.50017602E+01
  20   20   20     Sb   51  --   2.09460606E+02  4.92714219E+01  6.31926130E-02  1.50540842E+01
  21   21   21     Sb   51  --   2.09323808E+02  4.88634269E+01 -5.63291720E-01  1.49960873E+01
  22   22   22     Sb   51  --   2.14169296E+02  4.90156082E+01 -7.00088314E-01  1.50108086E+01
  23   23   23     Sb   51  --   2.05648718E+02  5.31082273E+01 -6.03818434E-01  1.49773193E+01
  24   24   24     Sb   51  --   2.08726953E+02  4.97058588E+01 -1.75205549E-01  1.49961688E+01
  25   25   25     Sb   51  --   2.07234466E+02  5.32790926E+01 -2.05648363E-01  1.50013471E+01
  26   26   26     Sb   51  --   2.11446794E+02  5.08236728E+01  4.08294338E-01  1.50332069E+01
  27   27   27     Sb   51  --   2.15061208E+02  4.92421507E+01 -3.75480591E+00  1.50181846E+01
  28   28   28     Sb   51  --   2.09155812E+02  4.98409216E+01 -1.58680964E-01  1.50062981E+01
  29   29   29     Sb   51  --   2.08969543E+02  4.95230429E+01 -3.43984048E-02  1.49969570E+01
  30   30   30     Sb   51  --   2.09505140E+02  4.93510000E+01  6.50744825E-02  1.50216854E+01
  31   31   31     Sb   51  --   2.32218327E+02  4.88916808E+01 -1.95734459E-01  1.51002049E+01
  32   32   32     Sb   51  --   2.03573914E+02  5.24334262E+01  3.47342584E-01  1.49595062E+01
  33   33   33     Sb   51  --   2.27886763E+02  5.59888166E+01  6.08383094E-01  1.50917666E+01
  34   34   34     Sb   51  --   2.07778476E+02  4.95159542E+01 -2.77941563E-01  1.50187010E+01
  35   35   35     Sb   51  --   2.12052875E+02  5.41738681E+01 -6.28395322E-02  1.50090319E+01
  36   36   36     Sb   51  --   2.08864846E+02  4.89920449E+01 -4.76272788E-02  1.50012677E+01
  37   37   37     Sb   51  --   2.13031993E+02  4.91374943E+01  9.01755667E-01  1.50499925E+01
  38   38   38     Sb   51  --   2.31918607E+02  5.21777066E+01 -7.91089974E-01  1.50626880E+01
  39   39   39     Sb   51  --   2.06799862E+02  5.84283239E+01 -1.58220435E-01  1.50072425E+01
  40   40   40     Tl   81  --   2.11398780E+02  7.42970410E+01 -7.45520853E-01  1.49346547E+01
  41   41   41     Tl   81  --   2.04328510E+02  8.04638059E+01  5.81782690E+00  1.49144926E+01
  42   42   42     Tl   81  --   2.06134184E+02  8.52917900E+01  2.15699246E+00  1.48832093E+01
  43   43   43     Tl   81  --   2.04471334E+02  7.52740842E+01 -1.30024469E+00  1.48685967E+01
  44   44   44     Tl   81  --   2.02740841E+02  8.09658046E+01  1.59644504E+00  1.48847348E+01
  45   45   45     Tl   81  --   2.13311288E+02  2.05147013E+02  1.68587704E+01  1.47867767E+01
  46   46   46     Tl   81  --   2.08508741E+02  7.38500492E+01  5.63793183E-01  1.47731640E+01
  47   47   47     Tl   81  --   2.07429055E+02  8.37778019E+01 -8.94776642E+00  1.48778104E+01
  48   48   48     Tl   81  --   2.19415560E+02  7.54367408E+01 -1.34098354E-01  1.48169434E+01
  49   49   49     Tl   81  --   2.09767333E+02  7.82204241E+01  3.71706628E+00  1.48831412E+01
  50   50   50     Tl   81  --   2.11483409E+02  7.64048889E+01  4.94400368E-01  1.48257516E+01
  51   51   51     Tl   81  --   1.97062365E+02  9.02891896E+01  2.79329538E+00  1.49352335E+01
  52   52   52     Bi   83  --   2.18607356E+02  2.34145688E+02  1.14154162E+00  1.68545346E+01
  53   53   53     Bi   83  --   2.27161920E+02  1.28335255E+02 -6.76671845E+00  1.72769920E+01
  54   54   54     Bi   83  --   2.18604940E+02  8.01617738E+01 -5.87759026E-02  1.68522930E+01
  55   55   55     Bi   83  --   2.46668320E+02  8.70849157E+01  1.40924838E+00  1.69180703E+01
  56   56   56     Bi   83  --   2.48315167E+02  1.15752888E+02 -1.44508889E+00  1.71503848E+01
  57   57   57     Bi   83  --   2.33093793E+02  8.00732045E+01 -2.43842534E+00  1.71136053E+01
  58   58   58     Bi   83  --   2.45379663E+02  8.20979776E+01 -7.69806284E-01  1.73338065E+01
  59   59   59     Bi   83  --   2.35525063E+02  7.57492976E+01 -6.62052339E+00  1.70946179E+01
  60   60   60     Bi   83  --   2.35785944E+02  7.71459560E+01 -5.42143268E-01  1.68861572E+01
------------------------------------------------------------------------------------------------
  Sum                            1.28660631E+04  4.02376818E+03  7.84283749E-12  9.18000007E+02
```

critic2 took 16.3 s, reading the grids included, with 16 threads (AMD EPYC).

The basins hold 918.000 of the cell's 918 valence electrons, and fill 1906.55 of its 1906.55 Å³. An atom's charge is the valence count that the calculation gives it, less the electrons N in its basin. Its radius is that of a sphere of the basin's volume.

| Site | Atoms | Fractional position | Valence | N | Charge (e) | Volume (Å³) | Radius (Å) |
| --- | --- | --- | --- | --- | --- | --- | --- |
| Tl1 | 1 | 0.977 0.073 0.881 | 15 | 14.935 | +0.065 | 31.33 | 1.96 |
| Tl2 | 1 | 0.513 0.081 0.944 | 15 | 14.915 | +0.085 | 30.28 | 1.93 |
| Tl3 | 1 | 0.966 0.805 0.126 | 15 | 14.883 | +0.117 | 30.55 | 1.94 |
| Tl4 | 1 | 0.279 0.596 0.961 | 15 | 14.869 | +0.131 | 30.30 | 1.93 |
| Tl5 | 1 | 0.338 0.794 0.882 | 15 | 14.885 | +0.115 | 30.04 | 1.93 |
| Tl6 | 1 | 0.062 0.106 0.017 | 15 | 14.787 | +0.213 | 31.61 | 1.96 |
| Tl7 | 1 | 0.116 0.102 0.129 | 15 | 14.773 | +0.227 | 30.90 | 1.95 |
| Tl8 | 1 | 0.221 0.401 0.041 | 15 | 14.878 | +0.122 | 30.74 | 1.94 |
| Tl9 | 1 | 0.772 0.417 0.127 | 15 | 14.817 | +0.183 | 32.51 | 1.98 |
| Tl10 | 1 | 0.841 0.646 0.036 | 15 | 14.883 | +0.117 | 31.08 | 1.95 |
| Tl11 | 1 | 0.722 0.555 0.890 | 15 | 14.826 | +0.174 | 31.34 | 1.96 |
| Tl12 | 1 | 0.421 0.843 0.000 | 15 | 14.935 | +0.065 | 29.20 | 1.91 |
| Bi1 | 1 | 0.234 0.883 0.585 | 17 | 16.855 | +0.145 | 32.39 | 1.98 |
| Bi2 | 1 | 0.892 0.845 0.939 | 17 | 17.277 | -0.277 | 33.66 | 2.00 |
| Bi3 | 1 | 0.902 0.218 0.585 | 17 | 16.852 | +0.148 | 32.39 | 1.98 |
| Bi4 | 1 | 0.530 0.237 0.823 | 17 | 16.918 | +0.082 | 36.55 | 2.06 |
| Bi5 | 1 | 0.124 0.333 0.915 | 17 | 17.150 | -0.150 | 36.80 | 2.06 |
| Bi6 | 1 | 0.663 0.356 0.970 | 17 | 17.114 | -0.114 | 34.54 | 2.02 |
| Bi7 | 1 | 0.359 0.622 0.096 | 17 | 17.334 | -0.334 | 36.36 | 2.06 |
| Bi8 | 1 | 0.507 0.942 0.072 | 17 | 17.095 | -0.095 | 34.90 | 2.03 |
| Bi9 | 1 | 0.895 0.597 0.193 | 17 | 16.886 | +0.114 | 34.94 | 2.03 |
| Sb1 | 1 | 0.316 0.148 0.484 | 15 | 14.983 | +0.017 | 30.63 | 1.94 |
| Sb2 | 1 | 0.821 0.957 0.684 | 15 | 14.979 | +0.021 | 30.75 | 1.94 |
| Sb3 | 1 | 0.732 0.075 0.388 | 15 | 14.994 | +0.006 | 30.77 | 1.94 |
| Sb4 | 1 | 0.148 0.006 0.290 | 15 | 14.998 | +0.002 | 30.85 | 1.95 |
| Sb5 | 1 | 0.645 0.213 0.076 | 15 | 15.442 | -0.442 | 33.76 | 2.00 |
| Sb6 | 1 | 0.689 0.753 0.625 | 15 | 15.069 | -0.069 | 31.42 | 1.96 |
| Sb7 | 1 | 0.772 0.022 0.522 | 15 | 15.073 | -0.073 | 32.30 | 1.98 |
| Sb8 | 1 | 0.188 0.949 0.426 | 15 | 15.004 | -0.004 | 30.87 | 1.95 |
| Sb9 | 1 | 0.270 0.211 0.330 | 15 | 15.010 | -0.010 | 30.77 | 1.94 |
| Sb10 | 1 | 0.685 0.140 0.230 | 15 | 14.973 | +0.027 | 31.10 | 1.95 |
| Sb11 | 1 | 0.858 0.896 0.820 | 15 | 15.082 | -0.082 | 31.96 | 1.97 |
| Sb12 | 1 | 0.983 0.481 0.485 | 15 | 14.979 | +0.021 | 30.86 | 1.95 |
| Sb13 | 1 | 0.486 0.288 0.684 | 15 | 14.991 | +0.009 | 31.02 | 1.95 |
| Sb14 | 1 | 0.398 0.409 0.387 | 15 | 14.993 | +0.007 | 30.72 | 1.94 |
| Sb15 | 1 | 0.814 0.337 0.291 | 15 | 14.989 | +0.011 | 30.47 | 1.94 |
| Sb16 | 1 | 0.358 0.090 0.626 | 15 | 15.102 | -0.102 | 31.91 | 1.97 |
| Sb17 | 1 | 0.439 0.354 0.523 | 15 | 15.048 | -0.048 | 32.12 | 1.97 |
| Sb18 | 1 | 0.855 0.283 0.426 | 15 | 15.012 | -0.012 | 30.81 | 1.94 |
| Sb19 | 1 | 0.937 0.546 0.329 | 15 | 15.002 | -0.002 | 30.85 | 1.95 |
| Sb20 | 1 | 0.352 0.469 0.235 | 15 | 15.054 | -0.054 | 31.04 | 1.95 |
| Sb21 | 1 | 0.649 0.812 0.485 | 15 | 14.996 | +0.004 | 31.02 | 1.95 |
| Sb22 | 1 | 0.569 0.551 0.586 | 15 | 15.011 | -0.011 | 31.74 | 1.96 |
| Sb23 | 1 | 0.153 0.623 0.684 | 15 | 14.977 | +0.023 | 30.47 | 1.94 |
| Sb24 | 1 | 0.065 0.743 0.388 | 15 | 14.996 | +0.004 | 30.93 | 1.95 |
| Sb25 | 1 | 0.481 0.672 0.290 | 15 | 15.001 | -0.001 | 30.71 | 1.94 |
| Sb26 | 1 | 0.026 0.428 0.625 | 15 | 15.033 | -0.033 | 31.33 | 1.96 |
| Sb27 | 1 | 0.105 0.686 0.524 | 15 | 15.018 | -0.018 | 31.87 | 1.97 |
| Sb28 | 1 | 0.521 0.616 0.426 | 15 | 15.006 | -0.006 | 30.99 | 1.95 |
| Sb29 | 1 | 0.604 0.879 0.328 | 15 | 14.997 | +0.003 | 30.97 | 1.95 |
| Sb30 | 1 | 0.022 0.812 0.232 | 15 | 15.022 | -0.022 | 31.05 | 1.95 |
| Sb31 | 1 | 0.194 0.570 0.818 | 15 | 15.100 | -0.100 | 34.41 | 2.02 |
| Sb32 | 1 | 0.737 0.694 0.779 | 15 | 14.960 | +0.040 | 30.17 | 1.93 |
| Sb33 | 1 | 0.232 0.271 0.193 | 15 | 15.092 | -0.092 | 33.77 | 2.01 |
| Sb34 | 1 | 0.276 0.830 0.722 | 15 | 15.019 | -0.019 | 30.79 | 1.94 |
| Sb35 | 1 | 0.405 0.028 0.782 | 15 | 15.009 | -0.009 | 31.42 | 1.96 |
| Sb36 | 1 | 0.943 0.162 0.723 | 15 | 15.001 | -0.001 | 30.95 | 1.95 |
| Sb37 | 1 | 0.072 0.364 0.781 | 15 | 15.050 | -0.050 | 31.57 | 1.96 |
| Sb38 | 1 | 0.563 0.933 0.192 | 15 | 15.063 | -0.063 | 34.37 | 2.02 |
| Sb39 | 1 | 0.609 0.496 0.722 | 15 | 15.007 | -0.007 | 30.64 | 1.94 |

For an error bar the charges were found again in r²SCAN with lighter settings: 500 eV, a 6×2×1 mesh, a grid of 54×144×480 points and no rVV10.

```
* Integrated atomic properties
# Integrable properties 1 to 4
# Id   cp   ncp   Name  Z   mult     Volume            Pop             Lap          electrons
  1    1    1      Sb   51  --   2.06793016E+02  4.89537893E+01 -1.45664820E-01  1.49837966E+01
  2    2    2      Sb   51  --   2.07534083E+02  4.86339034E+01 -1.18997434E+00  1.49795569E+01
  3    3    3      Sb   51  --   2.07661817E+02  4.88044755E+01 -8.47685861E-01  1.49942398E+01
  4    4    4      Sb   51  --   2.08193588E+02  5.11699773E+01  1.14839839E-01  1.49982103E+01
  5    5    5      Sb   51  --   2.28047767E+02  4.91449542E+01  3.55874928E-01  1.54493216E+01
  6    6    6      Sb   51  --   2.11970567E+02  4.93408764E+01  5.32826404E-01  1.50671830E+01
  7    7    7      Sb   51  --   2.17908940E+02  4.97278007E+01  1.12072824E+00  1.50724278E+01
  8    8    8      Sb   51  --   2.08285178E+02  4.88880929E+01  2.76025737E-01  1.50036626E+01
  9    9    9      Sb   51  --   2.07634697E+02  4.84042352E+01  2.76664823E-02  1.50103870E+01
  10   10   10     Sb   51  --   2.09838191E+02  4.98152779E+01 -3.63451926E-01  1.49734205E+01
  11   11   11     Sb   51  --   2.15728509E+02  4.90319160E+01 -1.24961838E-01  1.50832895E+01
  12   12   12     Sb   51  --   2.08296246E+02  5.04375856E+01 -2.49221887E+00  1.49803785E+01
  13   13   13     Sb   51  --   2.09365181E+02  4.84289125E+01  3.87950348E-02  1.49913770E+01
  14   14   14     Sb   51  --   2.07336608E+02  4.98487316E+01  1.64433270E-02  1.49939185E+01
  15   15   15     Sb   51  --   2.05606412E+02  4.98018162E+01  1.36581724E-01  1.49882395E+01
  16   16   16     Sb   51  --   2.15224171E+02  4.90360014E+01  1.66662563E-01  1.51003090E+01
  17   17   17     Sb   51  --   2.16681794E+02  5.14873112E+01  1.84533382E-02  1.50465616E+01
  18   18   18     Sb   51  --   2.07874876E+02  4.93764452E+01  4.03486425E-01  1.50108298E+01
  19   19   19     Sb   51  --   2.08139032E+02  4.86168448E+01  2.83629425E-01  1.50016750E+01
  20   20   20     Sb   51  --   2.09556369E+02  4.87212775E+01 -1.50347766E-01  1.50550764E+01
  21   21   21     Sb   51  --   2.09371954E+02  1.49341324E+02 -2.41898671E+00  1.49968078E+01
  22   22   22     Sb   51  --   2.14253423E+02  4.80097217E+01  1.95578115E-01  1.50119493E+01
  23   23   23     Sb   51  --   2.05696530E+02  4.91603120E+01  1.06441439E-01  1.49782690E+01
  24   24   24     Sb   51  --   2.08765737E+02  4.99984851E+01 -2.11152623E-01  1.49966992E+01
  25   25   25     Sb   51  --   2.07231143E+02  5.01379894E+01  3.23556811E-01  1.50014436E+01
  26   26   26     Sb   51  --   2.11367386E+02  4.88600471E+01  1.81896350E-01  1.50319755E+01
  27   27   27     Sb   51  --   2.15002197E+02  4.84830983E+01  1.03247582E+00  1.50171704E+01
  28   28   28     Sb   51  --   2.09101387E+02  4.95541358E+01  2.75534263E+00  1.50055075E+01
  29   29   29     Sb   51  --   2.08954176E+02  4.75196939E+01  6.26812150E-01  1.49969635E+01
  30   30   30     Sb   51  --   2.09550518E+02  4.91969849E+01 -1.49471446E-01  1.50223886E+01
  31   31   31     Sb   51  --   2.32269565E+02  4.97705517E+01 -4.22995035E-01  1.51009964E+01
  32   32   32     Sb   51  --   2.03556009E+02  5.88619278E+01  3.80854857E-01  1.49593696E+01
  33   33   33     Sb   51  --   2.27822338E+02  4.86072953E+01 -5.35947155E-01  1.50915786E+01
  34   34   34     Sb   51  --   2.07781911E+02  4.88247340E+01 -4.70978823E-03  1.50186726E+01
  35   35   35     Sb   51  --   2.11980963E+02  5.50135927E+01 -3.81536670E-02  1.50088226E+01
  36   36   36     Sb   51  --   2.08874773E+02  5.02943967E+01 -1.04092593E-02  1.50010749E+01
  37   37   37     Sb   51  --   2.12949176E+02  4.96068788E+01  2.27891185E-01  1.50498532E+01
  38   38   38     Sb   51  --   2.32071760E+02  4.82979485E+01 -2.44960999E-01  1.50627750E+01
  39   39   39     Sb   51  --   2.06806476E+02  4.86967850E+01 -6.30132443E-03  1.50070307E+01
  40   40   40     Tl   81  --   2.11289023E+02  7.62466367E+01 -4.38666148E-01  1.49321218E+01
  41   41   41     Tl   81  --   2.04233073E+02  7.48799816E+01  1.83102070E+00  1.49125985E+01
  42   42   42     Tl   81  --   2.06028742E+02  7.87882799E+01  2.47830516E-01  1.48809201E+01
  43   43   43     Tl   81  --   2.04207802E+02  9.96264310E+01 -5.52818330E+00  1.48654844E+01
  44   44   44     Tl   81  --   2.02778985E+02  7.39822632E+01 -1.72774672E+00  1.48830682E+01
  45   45   45     Tl   81  --   2.13355804E+02  7.48928597E+01  2.97497759E-01  1.47849517E+01
  46   46   46     Tl   81  --   2.08490558E+02  8.01062126E+01 -7.48417010E-01  1.47700672E+01
  47   47   47     Tl   81  --   2.07185275E+02  7.98597765E+01 -4.97514793E-01  1.48742683E+01
  48   48   48     Tl   81  --   2.19189630E+02  8.28444294E+01 -1.27996415E-01  1.48129972E+01
  49   49   49     Tl   81  --   2.09816998E+02  7.76051587E+01  2.21414742E+00  1.48806295E+01
  50   50   50     Tl   81  --   2.11439703E+02  1.00995585E+02 -4.26699052E-01  1.48228425E+01
  51   51   51     Tl   81  --   1.96901644E+02  7.58929250E+01  1.01458602E+00  1.49327345E+01
  52   52   52     Bi   83  --   2.18700573E+02  7.77195181E+01 -8.30160250E-02  1.68557845E+01
  53   53   53     Bi   83  --   2.27507298E+02  7.70712692E+01 -2.45578898E-01  1.72843642E+01
  54   54   54     Bi   83  --   2.18723759E+02  7.58721900E+01 -2.81772779E-01  1.68536940E+01
  55   55   55     Bi   83  --   2.46810243E+02  7.96854664E+01  2.67071459E+00  1.69190863E+01
  56   56   56     Bi   83  --   2.48214547E+02  8.10734742E+01 -1.24150628E+00  1.71523037E+01
  57   57   57     Bi   83  --   2.33264549E+02  7.96063460E+01  1.50081188E+00  1.71161539E+01
  58   58   58     Bi   83  --   2.45768528E+02  7.62106064E+01 -4.99354983E-02  1.73416524E+01
  59   59   59     Bi   83  --   2.35454308E+02  7.58909614E+01  1.30170419E+00  1.70966074E+01
  60   60   60     Bi   83  --   2.35617580E+02  7.94916367E+01  3.53250449E-01  1.68844793E+01
------------------------------------------------------------------------------------------------
  Sum                            1.28660631E+04  3.71424814E+03 -3.03199132E-11  9.18000018E+02
```

critic2 took 10.2 s, reading the grids included, with 16 threads (AMD EPYC).

The error bar is the size of the change in each element's mean. It covers the settings, but neither the functional nor the choice of how to divide space. The runs have the same k-points, so it doesn't cover those either.

| Element | First run (e) | Lighter settings (e) | ± |
| --- | --- | --- | --- |
| Tl | +0.135 | +0.137 | 0.003 |
| Bi | -0.053 | -0.056 | 0.003 |
| Sb | -0.029 | -0.029 | 0.000 |

Hirshfeld's rule divides space otherwise. It shares the density at each point among the atoms in proportion to their free, neutral densities, and usually gives smaller charges. Here it was applied to the smooth valence density of the first run.

```
* Integrated atomic properties
# Integrable properties 1 to 4
# Id   cp   ncp   Name  Z   mult     Volume            Pop             Lap          electrons
  1    1    1      Sb   51  --   2.07884175E+02  4.95862979E+01  7.10805957E-03  1.49961580E+01
  2    2    2      Sb   51  --   2.08460807E+02  4.93759782E+01  7.80567984E-03  1.49912321E+01
  3    3    3      Sb   51  --   2.07933308E+02  4.91049674E+01  2.78327324E-03  1.49988311E+01
  4    4    4      Sb   51  --   2.08283378E+02  4.93982725E+01  2.08116801E-04  1.49982678E+01
  5    5    5      Sb   51  --   2.10636152E+02  4.97889191E+01  1.51215597E-01  1.51655278E+01
  6    6    6      Sb   51  --   2.08839397E+02  4.98711205E+01  2.37714977E-02  1.50256237E+01
  7    7    7      Sb   51  --   2.13183839E+02  4.96983729E+01 -2.20343150E-02  1.50160449E+01
  8    8    8      Sb   51  --   2.08198233E+02  4.95340819E+01 -1.29161850E-03  1.50020459E+01
  9    9    9      Sb   51  --   2.07323792E+02  5.04244494E+01 -4.30800902E-03  1.50037386E+01
  10   10   10     Sb   51  --   2.11199226E+02  5.02478624E+01  2.85596670E-03  1.49854954E+01
  11   11   11     Sb   51  --   2.12054534E+02  5.25206752E+01  6.51000724E-02  1.50266247E+01
  12   12   12     Sb   51  --   2.09345473E+02  4.94984460E+01  9.22112783E-03  1.49931664E+01
  13   13   13     Sb   51  --   2.09631186E+02  6.27470332E+01 -4.63529890E-03  1.49958240E+01
  14   14   14     Sb   51  --   2.07618394E+02  4.92134704E+01  2.31032952E-03  1.49981440E+01
  15   15   15     Sb   51  --   2.06323726E+02  4.96407543E+01  6.16790029E-03  1.49973538E+01
  16   16   16     Sb   51  --   2.10325075E+02  4.93488661E+01  4.07227022E-02  1.50368892E+01
  17   17   17     Sb   51  --   2.13550538E+02  5.24835431E+01 -1.43895159E-02  1.50100991E+01
  18   18   18     Sb   51  --   2.07439240E+02  4.96157506E+01 -5.63360464E-03  1.50040090E+01
  19   19   19     Sb   51  --   2.07960596E+02  4.94720953E+01 -7.74698183E-04  1.50002756E+01
  20   20   20     Sb   51  --   2.07788208E+02  4.92385153E+01  2.79769254E-02  1.50207205E+01
  21   21   21     Sb   51  --   2.09703041E+02  4.88670161E+01  2.80278320E-04  1.49996908E+01
  22   22   22     Sb   51  --   2.13379210E+02  4.90078956E+01 -7.92252624E-03  1.50031452E+01
  23   23   23     Sb   51  --   2.06881453E+02  5.31238756E+01  1.18352809E-02  1.49929801E+01
  24   24   24     Sb   51  --   2.08837602E+02  4.97077300E+01  1.74300334E-03  1.49980530E+01
  25   25   25     Sb   51  --   2.07188706E+02  5.32769021E+01 -5.88945382E-03  1.49991772E+01
  26   26   26     Sb   51  --   2.09865666E+02  5.08018217E+01  1.43118888E-02  1.50111026E+01
  27   27   27     Sb   51  --   2.13667073E+02  4.92263513E+01 -4.68349972E-03  1.50023606E+01
  28   28   28     Sb   51  --   2.08820924E+02  4.98361678E+01 -3.05619331E-03  1.50015385E+01
  29   29   29     Sb   51  --   2.08942243E+02  4.95241326E+01  1.30147223E-03  1.49980421E+01
  30   30   30     Sb   51  --   2.09353077E+02  4.93353734E+01  1.18694798E-02  1.50058984E+01
  31   31   31     Sb   51  --   2.25244782E+02  4.88176737E+01 -1.02171362E-02  1.50255812E+01
  32   32   32     Sb   51  --   2.06223487E+02  5.24578477E+01  7.48248145E-03  1.49840401E+01
  33   33   33     Sb   51  --   2.22111651E+02  5.59195383E+01  1.60181108E-02  1.50213998E+01
  34   34   34     Sb   51  --   2.06912224E+02  4.95017110E+01 -9.00167456E-03  1.50044637E+01
  35   35   35     Sb   51  --   2.11359866E+02  5.41638633E+01  9.17385112E-03  1.49989395E+01
  36   36   36     Sb   51  --   2.08780316E+02  4.89893101E+01  7.32879385E-04  1.49985560E+01
  37   37   37     Sb   51  --   2.11563473E+02  4.91071066E+01  2.85750328E-02  1.50191728E+01
  38   38   38     Sb   51  --   2.26109076E+02  5.21244653E+01 -1.53231313E-03  1.50089948E+01
  39   39   39     Sb   51  --   2.06748021E+02  5.84234833E+01 -5.07553491E-03  1.50024124E+01
  40   40   40     Tl   81  --   2.14634751E+02  7.43389106E+01 -1.12346017E-01  1.49795038E+01
  41   41   41     Tl   81  --   2.08242853E+02  8.05212252E+01 -5.73388477E-02  1.49738481E+01
  42   42   42     Tl   81  --   2.13089046E+02  8.53699856E+01 -1.26661159E-01  1.49654468E+01
  43   43   43     Tl   81  --   2.09367694E+02  7.53526302E+01 -3.35742910E-02  1.49489261E+01
  44   44   44     Tl   81  --   2.07576677E+02  8.10378932E+01 -9.56528991E-02  1.49599278E+01
  45   45   45     Tl   81  --   2.20975905E+02  2.05273060E+02 -1.24805576E-02  1.49146765E+01
  46   46   46     Tl   81  --   2.19567965E+02  7.39994100E+01 -8.51117868E-02  1.49261144E+01
  47   47   47     Tl   81  --   2.12299158E+02  8.38501921E+01 -1.03012496E-01  1.49530348E+01
  48   48   48     Tl   81  --   2.27364169E+02  7.55465579E+01 -9.13986032E-02  1.49301793E+01
  49   49   49     Tl   81  --   2.13574179E+02  7.82896323E+01 -3.48757844E-02  1.49543179E+01
  50   50   50     Tl   81  --   2.19782800E+02  7.65161395E+01 -2.18388584E-02  1.49389764E+01
  51   51   51     Tl   81  --   2.01251859E+02  9.03281147E+01 -8.95734046E-02  1.49771503E+01
  52   52   52     Bi   83  --   2.26611324E+02  2.34247896E+02 -1.90245026E-02  1.69575331E+01
  53   53   53     Bi   83  --   2.18586640E+02  1.28191051E+02  1.97051607E-01  1.71261652E+01
  54   54   54     Bi   83  --   2.26873245E+02  8.02660807E+01 -3.02981528E-02  1.69573875E+01
  55   55   55     Bi   83  --   2.49243008E+02  8.71332254E+01 -1.19738086E-02  1.69663709E+01
  56   56   56     Bi   83  --   2.40288636E+02  1.15656025E+02  5.66927191E-02  1.70509821E+01
  57   57   57     Bi   83  --   2.28737209E+02  8.00000440E+01  6.73678901E-02  1.70381096E+01
  58   58   58     Bi   83  --   2.31843450E+02  8.19129360E+01  1.17647563E-01  1.71430505E+01
  59   59   59     Bi   83  --   2.29969720E+02  7.57000694E+01  1.13907160E-01  1.70416179E+01
  60   60   60     Bi   83  --   2.40511629E+02  7.72153600E+01  2.23686078E-02  1.69550677E+01
------------------------------------------------------------------------------------------------
  Sum                            1.28660631E+04  4.02376818E+03 -7.59673343E-09  9.18000007E+02
```

critic2 took 23.2 s, reading the grids included, with 16 threads (AMD EPYC).

| Element | Valence | Mean N | Hirshfeld charge (e) | Bader charge (e) |
| --- | --- | --- | --- | --- |
| Tl | 15 | 14.952 | +0.048 | +0.135 |
| Bi | 17 | 17.026 | -0.026 | -0.053 |
| Sb | 15 | 15.009 | -0.009 | -0.029 |

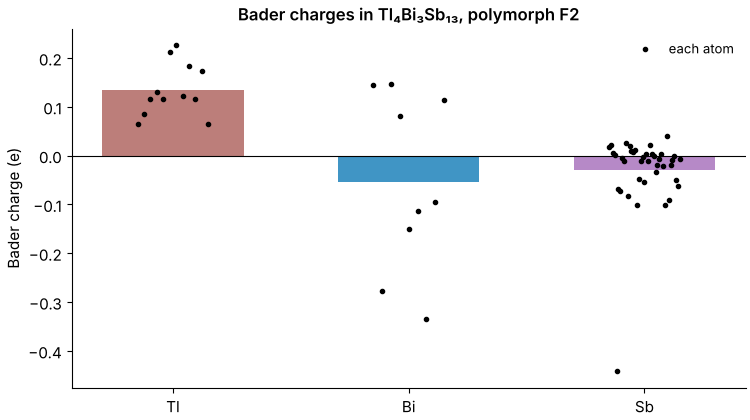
Ordering F2-48 (Cm). The Bader charge of each atom (dots) and each element's mean (bars).

Neighbours are pairs with no third atom in the sphere that they span, and within 1.2 times either atom's nearest distance, with each distance scaled by the two covalent radii. A contact with under a fifth of the density of the densest one between the same elements is left out, as is one whose line dips twice. Along each pair's straight line the density of all electrons was interpolated, and its least value found. That lies close to the bond critical point of an unbent bond. It is low where closed shells touch, and higher where electrons are shared. Its place divides the distance into two radii.

| Pair | Distance (Å) | In the cell | Least density (e/Å³) | First radius (Å) | Second radius (Å) |
| --- | --- | --- | --- | --- | --- |
| Bi1–Sb6 | 2.971 | 2 | 0.334 | 1.49 | 1.49 |
| Bi3–Sb16 | 2.972 | 2 | 0.332 | 1.49 | 1.49 |
| Bi9–Sb20 | 2.976 | 2 | 0.331 | 1.49 | 1.49 |
| Bi1–Sb16 | 2.977 | 1 | 0.331 | 1.49 | 1.49 |
| Bi3–Sb26 | 2.981 | 1 | 0.331 | 1.49 | 1.49 |
| Bi4–Sb37 | 2.994 | 2 | 0.322 | 1.50 | 1.50 |
| Bi9–Sb30 | 3.007 | 1 | 0.319 | 1.50 | 1.50 |
| Bi4–Sb35 | 3.009 | 1 | 0.320 | 1.50 | 1.50 |
| Bi8–Sb5 | 3.062 | 1 | 0.264 | 1.53 | 1.53 |
| Bi1–Sb27 | 3.455 | 1 | 0.141 | 1.73 | 1.73 |
| Bi3–Sb17 | 3.481 | 2 | 0.136 | 1.74 | 1.74 |
| Bi3–Sb7 | 3.486 | 1 | 0.135 | 1.74 | 1.74 |
| Bi1–Sb7 | 3.504 | 2 | 0.131 | 1.75 | 1.75 |
| Sb31–Sb37 | 2.887 | 1 | 0.366 | 1.44 | 1.44 |
| Sb22–Sb6 | 2.888 | 1 | 0.368 | 1.44 | 1.44 |
| Sb22–Sb26 | 2.908 | 2 | 0.356 | 1.45 | 1.45 |
| Sb18–Sb3 | 2.910 | 1 | 0.358 | 1.46 | 1.46 |
| Sb20–Sb33 | 2.910 | 1 | 0.354 | 1.46 | 1.46 |
| Sb12–Sb17 | 2.912 | 2 | 0.355 | 1.46 | 1.46 |
| Sb15–Sb9 | 2.912 | 2 | 0.355 | 1.46 | 1.46 |
| Sb25–Sb29 | 2.912 | 1 | 0.356 | 1.46 | 1.46 |
| Sb10–Sb38 | 2.913 | 1 | 0.356 | 1.46 | 1.46 |
| Sb24–Sb28 | 2.913 | 2 | 0.355 | 1.46 | 1.46 |
| Sb1–Sb7 | 2.914 | 2 | 0.354 | 1.46 | 1.46 |
| Sb2–Sb36 | 2.914 | 1 | 0.356 | 1.46 | 1.46 |
| Sb3–Sb8 | 2.914 | 2 | 0.354 | 1.46 | 1.46 |
| Sb14–Sb18 | 2.914 | 2 | 0.354 | 1.46 | 1.46 |
| Sb11–Sb32 | 2.915 | 1 | 0.354 | 1.46 | 1.46 |
| Sb29–Sb4 | 2.915 | 2 | 0.354 | 1.46 | 1.46 |
| Sb1–Sb17 | 2.916 | 1 | 0.355 | 1.46 | 1.46 |
| Sb13–Sb39 | 2.916 | 1 | 0.354 | 1.46 | 1.46 |
| Sb15–Sb19 | 2.916 | 1 | 0.355 | 1.46 | 1.46 |
| Sb21–Sb7 | 2.916 | 1 | 0.353 | 1.46 | 1.46 |
| Sb24–Sb8 | 2.916 | 1 | 0.354 | 1.46 | 1.46 |
| Sb12–Sb27 | 2.917 | 1 | 0.353 | 1.46 | 1.46 |
| Sb14–Sb28 | 2.917 | 1 | 0.353 | 1.46 | 1.46 |
| Sb2–Sb34 | 2.918 | 2 | 0.352 | 1.46 | 1.46 |
| Sb19–Sb25 | 2.918 | 2 | 0.353 | 1.46 | 1.46 |
| Sb21–Sb27 | 2.919 | 2 | 0.352 | 1.46 | 1.46 |
| Sb23–Sb34 | 2.919 | 1 | 0.353 | 1.46 | 1.46 |
| Sb23–Sb39 | 2.920 | 2 | 0.351 | 1.46 | 1.46 |
| Sb4–Sb9 | 2.922 | 1 | 0.350 | 1.46 | 1.46 |
| Sb10–Sb33 | 2.925 | 2 | 0.349 | 1.46 | 1.46 |
| Sb30–Sb38 | 2.925 | 2 | 0.348 | 1.46 | 1.46 |
| Sb31–Sb32 | 2.925 | 2 | 0.349 | 1.46 | 1.46 |
| Sb13–Sb36 | 2.928 | 2 | 0.348 | 1.46 | 1.46 |
| Sb11–Sb35 | 2.941 | 2 | 0.340 | 1.47 | 1.47 |
| Sb15–Sb20 | 3.337 | 2 | 0.170 | 1.67 | 1.67 |
| Sb20–Sb25 | 3.337 | 1 | 0.166 | 1.67 | 1.67 |
| Sb30–Sb4 | 3.341 | 1 | 0.169 | 1.67 | 1.67 |
| Sb32–Sb39 | 3.346 | 1 | 0.167 | 1.67 | 1.67 |
| Sb32–Sb34 | 3.352 | 2 | 0.165 | 1.68 | 1.68 |
| Sb14–Sb9 | 3.363 | 1 | 0.162 | 1.68 | 1.68 |
| Sb23–Sb26 | 3.370 | 1 | 0.161 | 1.69 | 1.69 |
| Sb1–Sb8 | 3.371 | 1 | 0.160 | 1.69 | 1.69 |
| Sb23–Sb6 | 3.371 | 2 | 0.161 | 1.69 | 1.69 |
| Sb13–Sb16 | 3.374 | 1 | 0.159 | 1.69 | 1.69 |
| Sb16–Sb2 | 3.379 | 2 | 0.158 | 1.69 | 1.69 |
| Sb37–Sb39 | 3.381 | 2 | 0.159 | 1.69 | 1.69 |
| Sb35–Sb36 | 3.386 | 2 | 0.157 | 1.69 | 1.69 |
| Sb1–Sb18 | 3.388 | 2 | 0.156 | 1.69 | 1.69 |
| Sb19–Sb24 | 3.390 | 1 | 0.155 | 1.70 | 1.70 |
| Sb3–Sb9 | 3.392 | 2 | 0.155 | 1.70 | 1.70 |
| Sb36–Sb37 | 3.394 | 1 | 0.152 | 1.70 | 1.70 |
| Sb12–Sb18 | 3.398 | 1 | 0.153 | 1.70 | 1.70 |
| Sb25–Sb30 | 3.398 | 2 | 0.153 | 1.70 | 1.70 |
| Sb14–Sb19 | 3.401 | 2 | 0.153 | 1.70 | 1.70 |
| Sb21–Sb28 | 3.404 | 1 | 0.152 | 1.70 | 1.70 |
| Sb12–Sb28 | 3.408 | 2 | 0.151 | 1.70 | 1.70 |
| Sb21–Sb8 | 3.409 | 2 | 0.151 | 1.70 | 1.70 |
| Sb29–Sb3 | 3.412 | 1 | 0.150 | 1.71 | 1.71 |
| Sb24–Sb29 | 3.414 | 2 | 0.149 | 1.71 | 1.71 |
| Sb10–Sb4 | 3.418 | 2 | 0.149 | 1.71 | 1.71 |
| Sb34–Sb35 | 3.418 | 1 | 0.148 | 1.71 | 1.71 |
| Sb13–Sb26 | 3.425 | 2 | 0.146 | 1.71 | 1.71 |
| Sb2–Sb6 | 3.441 | 1 | 0.141 | 1.72 | 1.72 |
| Sb10–Sb15 | 3.444 | 1 | 0.143 | 1.72 | 1.72 |
| Sb22–Sb27 | 3.485 | 2 | 0.134 | 1.74 | 1.74 |
| Bi5–Bi6 | 3.103 | 2 | 0.274 | 1.55 | 1.55 |
| Bi7–Bi8 | 3.599 | 1 | 0.118 | 1.84 | 1.76 |
| Tl12–Bi8 | 3.175 | 1 | 0.207 | 1.56 | 1.62 |
| Tl1–Bi2 | 3.217 | 1 | 0.192 | 1.58 | 1.64 |
| Tl10–Bi7 | 3.218 | 2 | 0.195 | 1.58 | 1.64 |
| Tl5–Bi2 | 3.221 | 2 | 0.193 | 1.58 | 1.64 |
| Tl12–Bi2 | 3.236 | 2 | 0.190 | 1.59 | 1.65 |
| Tl9–Bi7 | 3.292 | 2 | 0.171 | 1.61 | 1.68 |
| Tl3–Bi8 | 3.293 | 2 | 0.168 | 1.61 | 1.68 |
| Tl3–Bi7 | 3.305 | 2 | 0.165 | 1.62 | 1.69 |
| Tl3–Bi9 | 3.306 | 1 | 0.160 | 1.62 | 1.69 |
| Tl1–Bi5 | 3.347 | 1 | 0.158 | 1.64 | 1.71 |
| Tl2–Bi6 | 3.355 | 1 | 0.150 | 1.64 | 1.71 |
| Tl11–Bi5 | 3.362 | 2 | 0.151 | 1.65 | 1.71 |
| Tl6–Bi8 | 3.435 | 2 | 0.131 | 1.68 | 1.75 |
| Tl4–Bi6 | 3.449 | 2 | 0.131 | 1.69 | 1.76 |
| Tl2–Bi2 | 3.454 | 2 | 0.133 | 1.69 | 1.76 |
| Tl9–Bi9 | 3.472 | 1 | 0.119 | 1.70 | 1.77 |
| Tl8–Bi7 | 3.492 | 1 | 0.127 | 1.71 | 1.78 |
| Tl1–Bi4 | 3.510 | 2 | 0.114 | 1.72 | 1.79 |
| Tl4–Bi2 | 3.555 | 2 | 0.114 | 1.74 | 1.81 |
| Tl8–Bi6 | 3.626 | 2 | 0.093 | 1.78 | 1.85 |
| Tl4–Bi5 | 3.636 | 1 | 0.097 | 1.78 | 1.85 |
| Tl11–Bi6 | 3.638 | 1 | 0.098 | 1.75 | 1.89 |
| Tl2–Bi5 | 3.641 | 2 | 0.100 | 1.75 | 1.89 |
| Tl7–Bi8 | 3.738 | 2 | 0.086 | 1.79 | 1.94 |
| Tl6–Bi6 | 3.845 | 2 | 0.070 | 1.85 | 2.00 |
| Tl11–Bi2 | 3.976 | 1 | 0.067 | 1.91 | 2.07 |
| Tl7–Sb5 | 3.165 | 2 | 0.204 | 1.55 | 1.61 |
| Tl8–Sb5 | 3.216 | 2 | 0.189 | 1.58 | 1.64 |
| Tl9–Sb5 | 3.221 | 1 | 0.183 | 1.58 | 1.64 |
| Tl1–Sb11 | 3.314 | 1 | 0.155 | 1.62 | 1.69 |
| Tl7–Sb33 | 3.325 | 1 | 0.152 | 1.63 | 1.70 |
| Tl5–Sb11 | 3.382 | 2 | 0.142 | 1.66 | 1.72 |
| Tl6–Sb5 | 3.494 | 2 | 0.121 | 1.68 | 1.82 |
| Tl11–Sb31 | 3.546 | 2 | 0.105 | 1.74 | 1.81 |
| Tl9–Sb33 | 3.611 | 2 | 0.098 | 1.77 | 1.84 |
| Tl7–Sb38 | 3.654 | 2 | 0.089 | 1.79 | 1.86 |
| Tl3–Sb38 | 3.798 | 2 | 0.071 | 1.86 | 1.94 |
| Tl12–Tl2 | 3.234 | 1 | 0.152 | 1.62 | 1.62 |
| Tl10–Tl12 | 3.299 | 2 | 0.141 | 1.65 | 1.65 |
| Tl1–Tl2 | 3.320 | 2 | 0.132 | 1.66 | 1.66 |
| Tl12–Tl4 | 3.324 | 1 | 0.129 | 1.66 | 1.66 |
| Tl3–Tl7 | 3.344 | 1 | 0.127 | 1.67 | 1.67 |
| Tl11–Tl5 | 3.440 | 2 | 0.110 | 1.72 | 1.72 |
| Tl10–Tl8 | 3.489 | 2 | 0.100 | 1.74 | 1.74 |
| Tl6–Tl8 | 3.541 | 1 | 0.087 | 1.77 | 1.77 |
| Tl4–Tl5 | 3.582 | 1 | 0.086 | 1.79 | 1.79 |
| Tl11–Tl4 | 3.612 | 2 | 0.080 | 1.81 | 1.81 |
| Tl4–Tl8 | 3.626 | 1 | 0.084 | 1.81 | 1.81 |
| Tl2–Tl6 | 3.640 | 2 | 0.079 | 1.82 | 1.82 |
| Tl10–Tl4 | 3.765 | 2 | 0.069 | 1.88 | 1.88 |
| Tl12–Tl6 | 3.791 | 2 | 0.064 | 1.90 | 1.90 |
| Tl1–Tl5 | 3.806 | 2 | 0.066 | 1.90 | 1.90 |

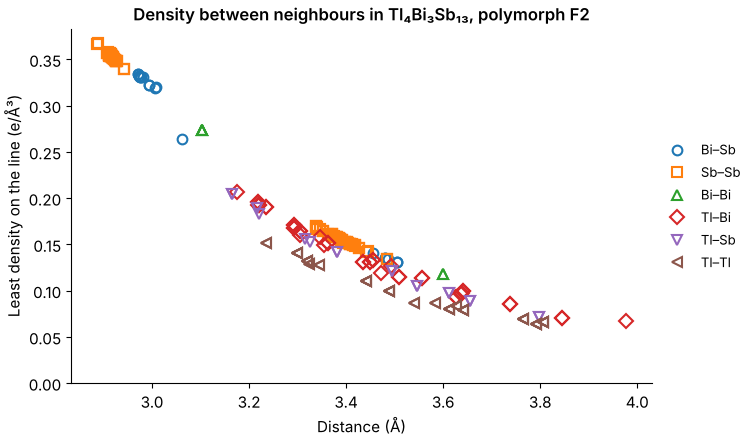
Ordering F2-48 (Cm). The least electron density on the straight line between each pair of neighbours, against their distance.

This is the density in e/Å³ along the densest contact of each pair of elements, against the share of the way from the first atom to the second.

| Share | Bi–Sb, 2.97 Å | Sb–Sb, 2.89 Å | Bi–Bi, 3.10 Å | Tl–Bi, 3.18 Å | Tl–Sb, 3.16 Å | Tl–Tl, 3.23 Å |
| --- | --- | --- | --- | --- | --- | --- |
| 0.15 | 20 | 19.7 | 17.7 | 15.6 | 15.8 | 14.8 |
| 0.20 | 7.69 | 6.89 | 6.42 | 5.93 | 6.03 | 5.51 |
| 0.25 | 2.85 | 2.31 | 2.31 | 2.24 | 2.27 | 2.06 |
| 0.30 | 1.22 | 0.994 | 0.999 | 0.955 | 0.956 | 0.874 |
| 0.35 | 0.664 | 0.594 | 0.55 | 0.486 | 0.477 | 0.434 |
| 0.40 | 0.448 | 0.447 | 0.37 | 0.297 | 0.289 | 0.252 |
| 0.45 | 0.359 | 0.385 | 0.295 | 0.222 | 0.217 | 0.174 |
| 0.50 | 0.334 | 0.368 | 0.274 | 0.207 | 0.205 | 0.152 |
| 0.55 | 0.35 | 0.386 | 0.294 | 0.236 | 0.231 | 0.171 |
| 0.60 | 0.411 | 0.449 | 0.368 | 0.318 | 0.295 | 0.245 |
| 0.65 | 0.546 | 0.59 | 0.547 | 0.498 | 0.418 | 0.426 |
| 0.70 | 0.892 | 0.997 | 0.998 | 0.915 | 0.686 | 0.864 |
| 0.75 | 2.01 | 2.31 | 2.31 | 2.09 | 1.48 | 2.06 |
| 0.80 | 6.05 | 6.89 | 6.42 | 5.81 | 4.47 | 5.52 |
| 0.85 | 18.2 | 19.7 | 17.7 | 16.6 | 15 | 14.8 |

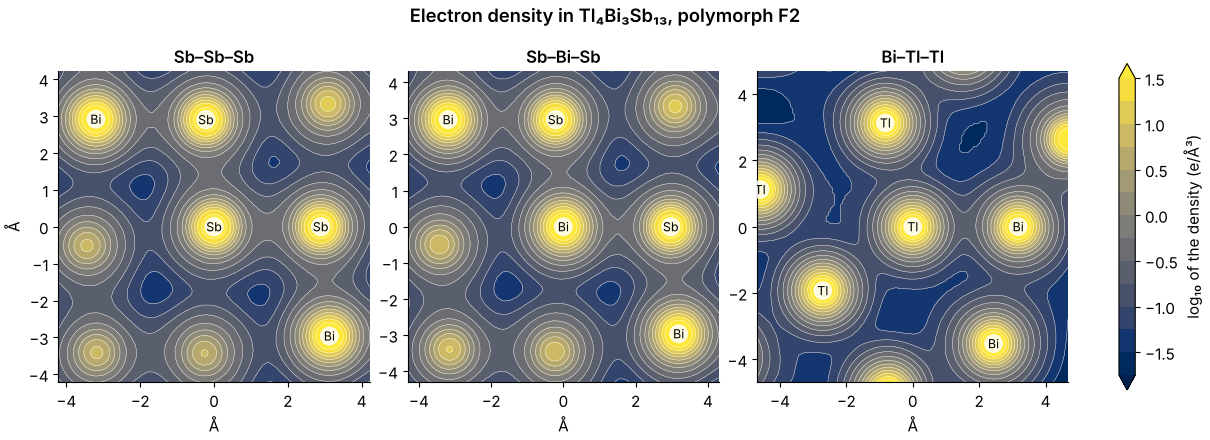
Ordering F2-48 (Cm). The density of all electrons in planes through Sb–Sb–Sb, Sb–Bi–Sb and Bi–Tl–Tl, with contours a quarter of a decade apart. Atoms within 0.35 Å of a plane are labelled.

The electron localisation function, ELF, is near 1 where electrons pair, 0.5 in a uniform gas, and near 0 between closed shells. It was found from the smooth valence orbitals on a grid of 28×70×240 points, so it is only qualitative near a nucleus, and means nothing inside the cores. These are its values along the same lines.

| Share | Bi–Sb | Sb–Sb | Bi–Bi | Tl–Bi | Tl–Sb | Tl–Tl |
| --- | --- | --- | --- | --- | --- | --- |
| 0.25 | 0.31 | 0.30 | 0.34 | 0.27 | 0.26 | 0.28 |
| 0.30 | 0.43 | 0.43 | 0.44 | 0.38 | 0.37 | 0.39 |
| 0.35 | 0.43 | 0.47 | 0.41 | 0.36 | 0.34 | 0.37 |
| 0.40 | 0.42 | 0.53 | 0.41 | 0.29 | 0.26 | 0.28 |
| 0.45 | 0.52 | 0.65 | 0.48 | 0.28 | 0.27 | 0.21 |
| 0.50 | 0.61 | 0.70 | 0.50 | 0.32 | 0.36 | 0.17 |
| 0.55 | 0.62 | 0.65 | 0.47 | 0.39 | 0.49 | 0.19 |
| 0.60 | 0.55 | 0.54 | 0.41 | 0.42 | 0.53 | 0.26 |
| 0.65 | 0.49 | 0.48 | 0.40 | 0.43 | 0.49 | 0.35 |
| 0.70 | 0.45 | 0.43 | 0.44 | 0.47 | 0.48 | 0.38 |
| 0.75 | 0.34 | 0.31 | 0.34 | 0.38 | 0.41 | 0.28 |

| Pair | Mean ELF where the density is least |
| --- | --- |
| Bi–Sb | 0.49 |
| Sb–Sb | 0.52 |
| Bi–Bi | 0.40 |
| Tl–Bi | 0.22 |
| Tl–Sb | 0.22 |
| Tl–Tl | 0.12 |

Its maxima above 0.6 that lie over 0.45 Å from every nucleus mark bonding pairs, lone pairs, or the closed outer shell of an anion or a cation. One this close to a heavy atom can lie inside its core. In a void with almost no density the function is unreliable. This is the highest beside each site.

| Nearest site | ELF | Fractional position | Distance (Å) | Next nearest | Its distance (Å) |
| --- | --- | --- | --- | --- | --- |
| Sb38 | 0.72 | 0.536 0.914 0.158 | 1.38 | Tl3 | 2.86 |
| Sb33 | 0.71 | 0.250 0.314 0.158 | 1.39 | Tl9 | 2.64 |
| Sb2 | 0.70 | 0.893 0.057 0.704 | 1.45 | Sb36 | 1.47 |
| Sb15 | 0.70 | 0.893 0.443 0.308 | 1.44 | Sb19 | 1.49 |
| Sb6 | 0.70 | 0.643 0.657 0.604 | 1.44 | Sb22 | 1.45 |
| Sb31 | 0.69 | 0.214 0.543 0.854 | 1.40 | Tl11 | 2.55 |
| Sb3 | 0.69 | 0.786 0.186 0.404 | 1.46 | Sb18 | 1.47 |
| Sb27 | 0.69 | 0.036 0.586 0.504 | 1.44 | Sb12 | 1.47 |
| Sb10 | 0.69 | 0.964 0.200 0.212 | 1.45 | Sb33 | 1.48 |
| Sb8 | 0.69 | 0.143 0.843 0.408 | 1.46 | Sb24 | 1.46 |
| Sb21 | 0.69 | 0.714 0.914 0.504 | 1.44 | Sb7 | 1.48 |
| Sb1 | 0.69 | 0.393 0.257 0.500 | 1.44 | Sb17 | 1.49 |
| Sb36 | 0.69 | 0.214 0.229 0.704 | 1.46 | Sb13 | 1.47 |
| Sb13 | 0.69 | 0.714 0.229 0.704 | 1.45 | Sb36 | 1.47 |
| Sb29 | 0.69 | 0.536 0.771 0.312 | 1.42 | Sb25 | 1.50 |
| Sb30 | 0.69 | 0.286 0.871 0.212 | 1.43 | Sb38 | 1.49 |
| Sb25 | 0.69 | 0.714 0.614 0.308 | 1.42 | Sb19 | 1.50 |
| Sb17 | 0.69 | 0.714 0.414 0.504 | 1.45 | Sb12 | 1.46 |
| Sb14 | 0.69 | 0.464 0.514 0.404 | 1.42 | Sb28 | 1.50 |
| Sb34 | 0.69 | 0.214 0.729 0.704 | 1.41 | Sb23 | 1.51 |
| Sb23 | 0.69 | 0.893 0.557 0.704 | 1.45 | Sb39 | 1.47 |
| Sb26 | 0.69 | 0.286 0.486 0.604 | 1.43 | Sb22 | 1.48 |
| Sb28 | 0.69 | 0.786 0.671 0.404 | 1.46 | Sb24 | 1.47 |
| Sb24 | 0.69 | 0.286 0.671 0.404 | 1.45 | Sb28 | 1.48 |
| Sb32 | 0.69 | 0.786 0.800 0.796 | 1.42 | Sb11 | 1.51 |
| Sb22 | 0.69 | 0.786 0.486 0.604 | 1.42 | Sb26 | 1.49 |
| Sb9 | 0.69 | 0.036 0.271 0.312 | 1.43 | Sb15 | 1.49 |
| Sb39 | 0.69 | 0.393 0.557 0.700 | 1.46 | Sb23 | 1.47 |
| Sb7 | 0.68 | 0.036 0.086 0.504 | 1.41 | Sb1 | 1.50 |
| Sb35 | 0.68 | 0.143 0.957 0.800 | 1.44 | Sb11 | 1.50 |
| Sb12 | 0.66 | 0.964 0.500 0.450 | 1.36 | Sb28 | 2.62 |
| Sb19 | 0.65 | 0.929 0.529 0.362 | 1.32 | Sb14 | 2.62 |
| Sb4 | 0.65 | 0.143 0.029 0.254 | 1.41 | Sb10 | 2.62 |
| Sb18 | 0.65 | 0.857 0.271 0.462 | 1.44 | Sb12 | 2.60 |
| Sb11 | 0.64 | 0.857 0.857 0.854 | 1.38 | Tl5 | 2.50 |
| Sb37 | 0.64 | 0.071 0.371 0.746 | 1.37 | Sb36 | 2.61 |
| Sb20 | 0.63 | 0.607 0.529 0.217 | 1.37 | Bi9 | 1.61 |
| Sb16 | 0.62 | 0.286 0.986 0.608 | 1.43 | Bi1 | 1.56 |
| Sb5 | 0.60 | 0.500 0.243 0.046 | 1.35 | Tl8 | 2.34 |

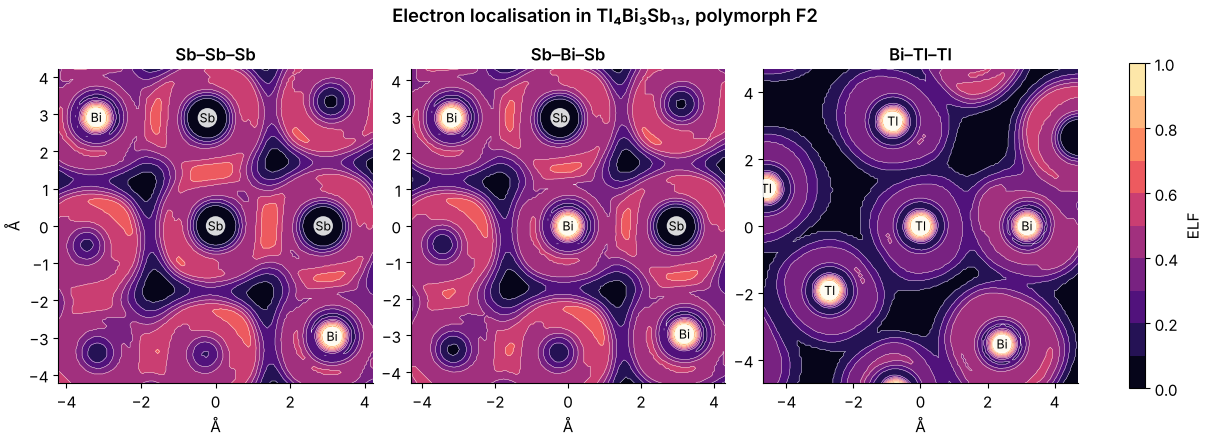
Ordering F2-48 (Cm). The electron localisation function of the valence electrons in planes through Sb–Sb–Sb, Sb–Bi–Sb and Bi–Tl–Tl. Atoms within 0.35 Å of a plane are labelled, and values inside their cores mean nothing. Any specks or ragged edges where the density is low are numerical noise.

VASP averages an electron's electrostatic energy in the smooth density over a small sphere round each nucleus. Between atoms of one element, a lower energy tends to bind the core electrons more tightly. It isn't a core level, which also feels exchange and correlation, and the true shape of the atom's own shells inside its sphere. So calculated core levels can split by more or less. These are VASP's values in eV, with the atoms in order of atomic number.

```
 average (electrostatic) potential at core
       1 -88.6479       2 -88.5536       3 -88.5999       4 -88.6153       5 -87.8643
       6 -88.4291       7 -88.5665       8 -88.5947       9 -88.5717      10 -88.6678
      11 -88.4967      12 -88.6605      13 -88.5319      14 -88.6118      15 -88.5902
      16 -88.3944      17 -88.5813      18 -88.5936      19 -88.5942      20 -88.5087
      21 -88.6198      22 -88.5239      23 -88.5422      24 -88.6175      25 -88.6015
      26 -88.4921      27 -88.5948      28 -88.6084      29 -88.6119      30 -88.5790
      31 -88.4598      32 -88.6274      33 -88.5541      34 -88.5267      35 -88.5484
      36 -88.5431      37 -88.4702      38 -88.5235      39 -88.5116      40 -55.2118
      41 -55.1640      42 -55.0808      43 -55.2194      44 -55.2118      45 -55.2041
      46 -55.1467      47 -55.1653      48 -55.1548      49 -55.2069      50 -55.2976
      51 -55.2391      52 -62.8177      53 -62.1592      54 -62.8224      55 -62.7913
      56 -62.4856      57 -62.5309      58 -62.0797      59 -62.4456      60 -62.8294
```

| Site | Energy at the core (eV) | Below the element's mean (eV) | Madelung potential of the Bader charges (V) |
| --- | --- | --- | --- |
| Tl1 | -55.212 | +0.02 | +0.11 |
| Tl2 | -55.164 | -0.03 | -0.09 |
| Tl3 | -55.081 | -0.11 | -1.07 |
| Tl4 | -55.219 | +0.03 | -0.04 |
| Tl5 | -55.212 | +0.02 | -0.10 |
| Tl6 | -55.204 | +0.01 | -1.37 |
| Tl7 | -55.147 | -0.05 | -1.97 |
| Tl8 | -55.165 | -0.03 | -1.17 |
| Tl9 | -55.155 | -0.04 | -1.76 |
| Tl10 | -55.207 | +0.02 | -0.66 |
| Tl11 | -55.298 | +0.11 | -0.29 |
| Tl12 | -55.239 | +0.05 | +0.01 |
| Bi1 | -62.818 | +0.27 | -0.82 |
| Bi2 | -62.159 | -0.39 | +2.49 |
| Bi3 | -62.822 | +0.27 | -0.81 |
| Bi4 | -62.791 | +0.24 | -0.15 |
| Bi5 | -62.486 | -0.07 | +1.45 |
| Bi6 | -62.531 | -0.02 | +1.11 |
| Bi7 | -62.080 | -0.47 | +1.86 |
| Bi8 | -62.446 | -0.11 | +0.35 |
| Bi9 | -62.829 | +0.28 | -0.77 |
| Sb1 | -88.648 | +0.10 | -0.35 |
| Sb2 | -88.554 | +0.01 | -0.25 |
| Sb3 | -88.600 | +0.06 | -0.31 |
| Sb4 | -88.615 | +0.07 | -0.32 |
| Sb5 | -87.864 | -0.68 | +2.42 |
| Sb6 | -88.429 | -0.12 | +0.58 |
| Sb7 | -88.567 | +0.02 | +0.57 |
| Sb8 | -88.595 | +0.05 | -0.20 |
| Sb9 | -88.572 | +0.03 | -0.22 |
| Sb10 | -88.668 | +0.12 | -0.58 |
| Sb11 | -88.497 | -0.05 | +0.89 |
| Sb12 | -88.660 | +0.12 | -0.35 |
| Sb13 | -88.532 | -0.01 | -0.17 |
| Sb14 | -88.612 | +0.07 | -0.31 |
| Sb15 | -88.590 | +0.05 | -0.43 |
| Sb16 | -88.394 | -0.15 | +0.98 |
| Sb17 | -88.581 | +0.04 | +0.35 |
| Sb18 | -88.594 | +0.05 | -0.15 |
| Sb19 | -88.594 | +0.05 | -0.27 |
| Sb20 | -88.509 | -0.04 | +0.18 |
| Sb21 | -88.620 | +0.08 | -0.24 |
| Sb22 | -88.524 | -0.02 | -0.05 |
| Sb23 | -88.542 | 0.00 | -0.30 |
| Sb24 | -88.618 | +0.07 | -0.27 |
| Sb25 | -88.602 | +0.06 | -0.29 |
| Sb26 | -88.492 | -0.05 | +0.22 |
| Sb27 | -88.595 | +0.05 | +0.06 |
| Sb28 | -88.608 | +0.06 | -0.17 |
| Sb29 | -88.612 | +0.07 | -0.29 |
| Sb30 | -88.579 | +0.03 | -0.06 |
| Sb31 | -88.460 | -0.08 | +0.97 |
| Sb32 | -88.627 | +0.08 | -0.37 |
| Sb33 | -88.554 | +0.01 | +0.46 |
| Sb34 | -88.527 | -0.02 | +0.09 |
| Sb35 | -88.548 | 0.00 | +0.13 |
| Sb36 | -88.543 | 0.00 | -0.04 |
| Sb37 | -88.470 | -0.07 | +0.40 |
| Sb38 | -88.523 | -0.02 | +0.36 |
| Sb39 | -88.512 | -0.03 | -0.06 |

The Madelung potentials are Ewald sums over point charges at the other nuclei. A higher one binds electrons more tightly, but it leaves out the atom's own charge and the shapes of its neighbours, so it need not follow small shifts. Their energy, E = ½ Σ qV, is -0.04 eV per atom with the Bader charges.

### Means over the orderings

The weights are scaled to add to one: 0.586 and 0.414. The spread is the weighted standard deviation.

| Element | Bader charge (e) | Spread between orderings (e) | Volume (Å³) |
| --- | --- | --- | --- |
| Tl | +0.139 | 0.003 | 30.99 |
| Bi | -0.027 | 0.023 | 34.20 |
| Sb | -0.037 | 0.006 | 31.70 |

| Pair | Distance (Å) | Least density (e/Å³) | Orderings that have it |
| --- | --- | --- | --- |
| Bi–Bi | 3.179 | 0.248 | F2-184 (Cm) and F2-48 (Cm) |
| Sb–Sb | 3.151 | 0.257 | F2-184 (Cm) and F2-48 (Cm) |
| Bi–Sb | 3.175 | 0.253 | F2-184 (Cm) and F2-48 (Cm) |
| Tl–Sb | 3.394 | 0.146 | F2-184 (Cm) and F2-48 (Cm) |
| Tl–Bi | 3.436 | 0.142 | F2-184 (Cm) and F2-48 (Cm) |
| Tl–Tl | 3.582 | 0.092 | F2-184 (Cm) and F2-48 (Cm) |

## Vibrations at the zone centre, in DFT: polymorph F2 of Tl4Bi3Sb13

Polymorph F2 of Tl4Bi3Sb13 has several orderings, and each that is calculated stands for those nearest to it. At 300 K, ordering F2-184 (P1) stands for 58% and ordering F2-48 (P1) stands for 41% of the polymorph. Such shares take in the orderings that have had no DFT themselves, which hold 32% of the polymorph, and for which a calculated one is only a stand-in.

### Ordering F2-184 (P1)

#### The relaxed cell

Frequencies are curvatures of the energy at its minimum, and a low one moves a lot with a small error in the structure. So the cell and the atoms were relaxed again with the settings that give the forces: r²SCAN+rVV10 in our DFT code, with projector-augmented waves up to 500 eV and a mesh of 8×3×1 k-points through Γ. All the runs here are without spin polarisation or spin–orbit coupling, so what follows holds for the unpolarised crystal only. Our DFT code's steps follow, between which the energy can also shift slightly as the basis follows the cell. The aim was forces under 0.004 eV/Å and stresses under 0.01 GPa.

| Step | Energy above the lowest (meV/atom) | Largest force component (eV/Å) | Pressure (GPa) |
| --- | --- | --- | --- |
| 1 | 1.229 | 0.0999 | -0.236 |
| 2 | 0.665 | 0.0915 | 0.103 |
| 3 | 0.249 | 0.0441 | 0.040 |
| 4 | 0.151 | 0.0300 | -0.018 |
| 5 | 0.031 | 0.0252 | 0.007 |
| 6 | 0.028 | 0.0428 | -0.007 |
| 7 | 0.003 | 0.0083 | -0.002 |
| 8 | 0.001 | 0.0079 | 0.000 |
| 9 | 0.001 | 0.0060 | -0.002 |
| 10 | 0.000 | 0.0016 | 0.001 |
| 11 | 0.017 | 0.0016 | 0.000 |

The volume went from 32.042 to 31.760 Å³ per atom. The total energy at rest is -8375.3729 eV per atom, which compares only with runs of the same build and settings. The space group is P1 and the point group 1. The primitive cell that it returned, averaged over that symmetry, has these vectors, as rows in Å. They fix the Cartesian axes x, y and z of every tensor below:

```
  0.0003   -4.3540   -0.0004
-11.2238    2.1777    0.0264
 -4.5213    2.1739  -38.9849
```

| Atom | Fractional coordinates in the primitive cell |
| --- | --- |
| Sb1 | 0.31535 0.14660 0.48551 |
| Sb2 | 0.23448 0.88745 0.58417 |
| Sb3 | 0.81945 0.95965 0.68122 |
| Sb4 | 0.73156 0.07299 0.38848 |
| Sb5 | 0.14511 -0.00061 0.28946 |
| Sb6 | 0.69115 0.76239 0.62269 |
| Sb7 | 0.77225 0.02086 0.52435 |
| Sb8 | 0.18813 0.94741 0.42689 |
| Sb9 | 0.26793 0.20538 0.32863 |
| Sb10 | 0.68446 0.13623 0.22982 |
| Sb11 | 0.85873 0.89791 0.82369 |
| Sb12 | 0.98351 0.48299 0.48484 |
| Sb13 | 0.48700 0.29615 0.68098 |
| Sb14 | 0.81153 0.33102 0.28988 |
| Sb15 | 0.98320 0.08588 0.88696 |
| Sb16 | 0.35620 0.09047 0.62411 |
| Sb17 | 0.43959 0.35686 0.52312 |
| Sb18 | 0.85291 0.27637 0.42820 |
| Sb19 | 0.93590 0.54191 0.32752 |
| Sb20 | 0.35017 0.46457 0.23342 |
| Sb21 | 0.53147 0.24165 0.82542 |
| Sb22 | 0.64884 0.81295 0.48594 |
| Sb23 | 0.56861 0.55559 0.58427 |
| Sb24 | 0.15341 0.62813 0.68168 |
| Sb25 | 0.06533 0.74188 0.38795 |
| Sb26 | 0.48001 0.66928 0.28907 |
| Sb27 | 0.02704 0.43258 0.62324 |
| Sb28 | 0.10594 0.68763 0.52469 |
| Sb29 | 0.52354 0.61899 0.42701 |
| Sb30 | 0.60248 0.87515 0.32849 |
| Sb31 | 0.01801 0.80018 0.23251 |
| Sb32 | 0.19634 0.57982 0.81601 |
| Sb33 | 0.35758 0.61149 0.09918 |
| Sb34 | 0.74097 0.70624 0.77868 |
| Sb35 | 0.22947 0.26417 0.19172 |
| Sb36 | 0.27708 0.83578 0.72038 |
| Sb37 | 0.89389 0.58990 0.19555 |
| Sb38 | 0.94262 0.16898 0.71910 |
| Sb39 | 0.60984 0.50306 0.72040 |
| Tl1 | 0.88764 0.83991 0.93466 |
| Tl2 | 0.95643 0.77898 0.12774 |
| Tl3 | 0.28986 0.60316 0.97680 |
| Tl4 | 0.30868 0.73701 0.87995 |
| Tl5 | 0.06445 0.10767 0.01812 |
| Tl6 | 0.11134 0.09358 0.12680 |
| Tl7 | 0.23431 0.41836 0.04887 |
| Tl8 | 0.13315 0.37877 0.88701 |
| Tl9 | 0.66486 0.34478 0.98741 |
| Tl10 | 0.77681 0.41810 0.13035 |
| Tl11 | 0.86404 0.68438 0.03951 |
| Tl12 | 0.49838 0.91762 0.07112 |
| Bi1 | 0.64770 0.21690 0.07552 |
| Bi2 | 0.90080 0.22025 0.58332 |
| Bi3 | 0.39707 0.40618 0.38730 |
| Bi4 | 0.52936 0.12812 0.93611 |
| Bi5 | 0.73349 0.54823 0.91927 |
| Bi6 | 0.44205 0.89651 0.98900 |
| Bi7 | 0.40621 0.03245 0.78396 |
| Bi8 | 0.06721 0.35758 0.78073 |
| Bi9 | 0.55828 0.92427 0.18898 |

On the 8×3×1 k-mesh, r²SCAN+rVV10 gives this structure no gap. The levels are filled as a metal's, with a Gaussian smearing of 0.1 eV, and the frequencies can depend on both that width and the mesh. The response to an electric field wasn't calculated, as that is done here only for gaps above 0.3 eV.

#### Displaced cells and force constants

Each atom that symmetry doesn't relate to an earlier one was moved by 0.015 Å, in as many directions as its site's symmetry needs, and in both senses unless symmetry turns one into the other. That takes 360 cells, where there would be 360 without symmetry. Our DFT code returned these energies in eV (at zero smearing) and forces along x, y and z in eV/Å, with the shifts in Å:

```
at rest; energy -502522.374434
Sb1 -0.00052 0.00002 0.00024
Sb2 -0.00076 0.00000 -0.00006
Sb3 -0.00053 0.00005 -0.00014
Sb4 -0.00061 -0.00004 0.00009
Sb5 -0.00100 0.00000 -0.00044
Sb6 0.00044 0.00003 0.00004
Sb7 0.00040 0.00001 -0.00026
Sb8 0.00050 -0.00001 -0.00011
Sb9 0.00028 0.00004 0.00032
Sb10 0.00014 -0.00004 -0.00102
Sb11 -0.00009 0.00007 0.00008
Sb12 -0.00081 -0.00005 0.00039
Sb13 -0.00039 0.00007 0.00025
Sb14 -0.00024 -0.00007 -0.00020
Sb15 -0.00104 0.00037 -0.00023
Sb16 0.00025 -0.00003 0.00040
Sb17 0.00073 0.00000 -0.00034
Sb18 0.00068 -0.00002 0.00034
Sb19 0.00103 -0.00005 0.00012
Sb20 0.00125 0.00005 -0.00156
Sb21 -0.00028 -0.00007 0.00018
Sb22 -0.00067 0.00001 0.00043
Sb23 -0.00044 0.00004 -0.00005
Sb24 -0.00056 0.00000 0.00021
Sb25 -0.00044 -0.00002 -0.00012
Sb26 -0.00073 0.00003 -0.00001
Sb27 0.00065 -0.00005 0.00019
Sb28 0.00067 -0.00003 -0.00036
Sb29 0.00072 0.00004 0.00011
Sb30 0.00057 -0.00001 0.00008
Sb31 0.00037 -0.00008 -0.00077
Sb32 0.00035 0.00002 0.00003
Sb33 0.00057 -0.00003 0.00092
Sb34 -0.00038 0.00011 0.00031
Sb35 -0.00005 -0.00005 0.00086
Sb36 -0.00010 -0.00006 -0.00010
Sb37 -0.00012 -0.00003 0.00134
Sb38 0.00030 -0.00002 -0.00014
Sb39 0.00011 0.00009 -0.00006
Tl1 0.00007 0.00000 0.00055
Tl2 -0.00006 -0.00001 -0.00035
Tl3 0.00020 -0.00006 -0.00051
Tl4 -0.00014 -0.00008 -0.00014
Tl5 -0.00046 -0.00028 0.00045
Tl6 0.00018 0.00003 0.00069
Tl7 -0.00006 -0.00012 0.00002
Tl8 0.00001 -0.00023 0.00007
Tl9 -0.00080 -0.00006 0.00129
Tl10 -0.00003 0.00004 -0.00014
Tl11 -0.00037 0.00004 -0.00025
Tl12 0.00072 -0.00019 -0.00049
Bi1 0.00014 0.00003 -0.00071
Bi2 -0.00047 0.00004 -0.00036
Bi3 -0.00038 0.00003 -0.00008
Bi4 0.00026 0.00021 -0.00047
Bi5 -0.00012 0.00012 -0.00033
Bi6 0.00030 -0.00001 -0.00029
Bi7 0.00024 0.00008 -0.00005
Bi8 -0.00013 0.00001 -0.00045
Bi9 0.00066 0.00011 0.00059

Sb1 moved by 0.00000 -0.01500 0.00000; energy -502522.373897
Sb1 -0.00126 0.06765 0.00085
Sb2 -0.00074 -0.00836 -0.00014
Sb3 -0.00058 -0.00066 -0.00014
Sb4 -0.00061 -0.00052 0.00004
Sb5 -0.00099 -0.00062 -0.00044
Sb6 0.00046 0.00413 0.00006
Sb7 0.00096 -0.05065 -0.00091
Sb8 0.00054 0.00047 0.00002
Sb9 0.00028 0.00020 0.00037
Sb10 0.00019 0.00027 -0.00102
Sb11 -0.00008 0.00023 0.00013
Sb12 -0.00083 0.00008 0.00034
Sb13 -0.00037 -0.00065 0.00021
Sb14 -0.00028 -0.00081 -0.00018
Sb15 -0.00102 0.00038 -0.00024
Sb16 0.00026 0.00057 0.00039
Sb17 0.00091 -0.00785 -0.00029
Sb18 0.00070 0.00318 0.00047
Sb19 0.00105 0.00266 0.00023
Sb20 0.00129 0.00039 -0.00162
Sb21 -0.00027 0.00006 0.00022
Sb22 -0.00072 0.00005 0.00034
Sb23 -0.00042 -0.00201 -0.00012
Sb24 -0.00054 -0.00097 0.00018
Sb25 -0.00046 -0.00207 -0.00021
Sb26 -0.00071 -0.00137 0.00002
Sb27 0.00059 0.00163 0.00027
Sb28 0.00065 0.00132 -0.00027
Sb29 0.00075 0.00065 0.00016
Sb30 0.00057 0.00071 0.00009
Sb31 0.00037 0.00038 -0.00076
Sb32 0.00037 0.00025 0.00000
Sb33 0.00059 -0.00001 0.00086
Sb34 -0.00042 -0.00026 0.00032
Sb35 -0.00002 -0.00036 0.00090
Sb36 -0.00011 0.00072 -0.00013
Sb37 -0.00013 -0.00043 0.00135
Sb38 0.00034 0.00051 -0.00011
Sb39 0.00008 0.00047 -0.00003
Tl1 0.00010 0.00001 0.00057
Tl2 -0.00004 -0.00006 -0.00031
Tl3 0.00016 -0.00004 -0.00053
Tl4 -0.00010 -0.00008 -0.00017
Tl5 -0.00043 -0.00028 0.00045
Tl6 0.00015 0.00008 0.00069
Tl7 -0.00005 -0.00013 0.00003
Tl8 0.00002 -0.00020 0.00003
Tl9 -0.00082 -0.00009 0.00132
Tl10 -0.00007 0.00009 -0.00011
Tl11 -0.00035 0.00003 -0.00026
Tl12 0.00071 -0.00018 -0.00048
Bi1 0.00012 -0.00001 -0.00079
Bi2 -0.00046 -0.00034 -0.00040
Bi3 -0.00040 -0.00808 -0.00022
Bi4 0.00018 0.00017 -0.00050
Bi5 -0.00013 0.00009 -0.00029
Bi6 0.00030 -0.00001 -0.00025
Bi7 0.00023 -0.00010 -0.00006
Bi8 -0.00012 -0.00011 -0.00047
Bi9 0.00059 -0.00011 0.00058

Sb1 moved by 0.00000 0.01500 0.00000; energy -502522.373954
Sb1 -0.00132 -0.06763 0.00134
Sb2 -0.00079 0.00834 0.00009
Sb3 -0.00046 0.00076 -0.00013
Sb4 -0.00055 0.00045 0.00021
Sb5 -0.00102 0.00062 -0.00043
Sb6 0.00039 -0.00408 -0.00003
Sb7 0.00136 0.05067 -0.00152
Sb8 0.00048 -0.00049 -0.00032
Sb9 0.00028 -0.00011 0.00027
Sb10 0.00010 -0.00035 -0.00101
Sb11 -0.00010 -0.00009 0.00003
Sb12 -0.00087 -0.00018 0.00041
Sb13 -0.00041 0.00079 0.00030
Sb14 -0.00021 0.00066 -0.00020
Sb15 -0.00104 0.00035 -0.00024
Sb16 0.00022 -0.00062 0.00039
Sb17 0.00075 0.00785 -0.00029
Sb18 0.00056 -0.00321 0.00035
Sb19 0.00104 -0.00275 -0.00002
Sb20 0.00120 -0.00029 -0.00150
Sb21 -0.00029 -0.00021 0.00014
Sb22 -0.00067 -0.00002 0.00049
Sb23 -0.00043 0.00210 0.00005
Sb24 -0.00058 0.00097 0.00025
Sb25 -0.00047 0.00202 -0.00001
Sb26 -0.00076 0.00143 -0.00003
Sb27 0.00075 -0.00173 0.00012
Sb28 0.00069 -0.00138 -0.00042
Sb29 0.00068 -0.00058 0.00005
Sb30 0.00058 -0.00072 0.00006
Sb31 0.00039 -0.00054 -0.00079
Sb32 0.00032 -0.00020 0.00006
Sb33 0.00057 -0.00005 0.00097
Sb34 -0.00032 0.00048 0.00030
Sb35 -0.00007 0.00025 0.00082
Sb36 -0.00009 -0.00083 -0.00006
Sb37 -0.00012 0.00038 0.00134
Sb38 0.00027 -0.00054 -0.00017
Sb39 0.00013 -0.00030 -0.00008
Tl1 0.00004 -0.00002 0.00054
Tl2 -0.00010 0.00003 -0.00039
Tl3 0.00024 -0.00008 -0.00049
Tl4 -0.00019 -0.00007 -0.00011
Tl5 -0.00049 -0.00029 0.00046
Tl6 0.00022 -0.00002 0.00069
Tl7 -0.00007 -0.00012 0.00001
Tl8 -0.00001 -0.00025 0.00011
Tl9 -0.00078 -0.00002 0.00126
Tl10 0.00000 -0.00001 -0.00017
Tl11 -0.00040 0.00006 -0.00025
Tl12 0.00071 -0.00020 -0.00049
Bi1 0.00016 0.00007 -0.00064
Bi2 -0.00046 0.00043 -0.00035
Bi3 -0.00043 0.00814 0.00007
Bi4 0.00034 0.00024 -0.00044
Bi5 -0.00010 0.00016 -0.00038
Bi6 0.00029 -0.00001 -0.00033
Bi7 0.00025 0.00026 -0.00003
Bi8 -0.00015 0.00013 -0.00044
Bi9 0.00073 0.00033 0.00061

Sb1 moved by -0.01473 0.00286 0.00003; energy -502522.373777
Sb1 0.08567 -0.01254 -0.00362
Sb2 -0.00597 0.00157 0.00441
Sb3 -0.00127 0.00015 -0.00080
Sb4 0.00091 0.00009 -0.00045
Sb5 -0.00192 0.00011 -0.00045
Sb6 0.00512 -0.00070 -0.00049
Sb7 -0.02639 0.00920 0.02103
Sb8 0.00125 -0.00011 -0.00082
Sb9 0.00088 0.00003 0.00058
Sb10 0.00047 -0.00003 -0.00092
Sb11 0.00012 0.00007 0.00012
Sb12 -0.00874 -0.00016 0.00318
Sb13 -0.00138 0.00017 0.00023
Sb14 -0.00099 0.00005 0.00010
Sb15 -0.00103 0.00034 -0.00027
Sb16 0.00105 -0.00012 0.00094
Sb17 -0.03447 0.00158 -0.02264
Sb18 0.00115 -0.00050 0.00211
Sb19 0.00345 -0.00062 -0.00001
Sb20 0.00181 -0.00004 -0.00150
Sb21 -0.00009 -0.00005 0.00017
Sb22 -0.00848 -0.00001 0.00301
Sb23 -0.00648 0.00044 -0.00389
Sb24 -0.00133 0.00022 0.00075
Sb25 -0.00697 0.00032 -0.00154
Sb26 -0.00171 0.00029 -0.00012
Sb27 0.00086 -0.00043 0.00022
Sb28 0.00306 -0.00030 -0.00132
Sb29 0.00321 -0.00002 -0.00040
Sb30 0.00090 -0.00013 -0.00019
Sb31 0.00056 -0.00018 -0.00101
Sb32 0.00033 -0.00001 -0.00004
Sb33 0.00053 -0.00003 0.00104
Sb34 -0.00044 0.00013 0.00027
Sb35 -0.00051 -0.00006 0.00070
Sb36 0.00026 -0.00018 -0.00001
Sb37 -0.00032 0.00014 0.00139
Sb38 0.00100 -0.00011 0.00008
Sb39 0.00078 0.00003 -0.00032
Tl1 0.00009 -0.00004 0.00059
Tl2 -0.00004 -0.00002 -0.00036
Tl3 0.00025 -0.00008 -0.00058
Tl4 -0.00013 -0.00007 -0.00011
Tl5 -0.00045 -0.00029 0.00046
Tl6 0.00031 0.00001 0.00077
Tl7 -0.00009 -0.00009 0.00000
Tl8 -0.00001 -0.00023 0.00007
Tl9 -0.00087 -0.00006 0.00134
Tl10 0.00006 0.00004 -0.00015
Tl11 -0.00043 0.00002 -0.00024
Tl12 0.00084 -0.00016 -0.00051
Bi1 -0.00004 0.00004 -0.00084
Bi2 0.00136 0.00013 -0.00116
Bi3 -0.00592 0.00161 0.00228
Bi4 0.00023 0.00019 -0.00054
Bi5 -0.00013 0.00012 -0.00031
Bi6 0.00022 0.00003 -0.00025
Bi7 -0.00001 0.00013 -0.00009
Bi8 -0.00046 0.00003 -0.00046
Bi9 0.00033 0.00011 0.00061

Sb1 moved by 0.01473 -0.00286 -0.00003; energy -502522.373795
Sb1 -0.08498 0.01315 0.00601
Sb2 0.00443 -0.00158 -0.00445
Sb3 0.00022 -0.00005 0.00053
Sb4 -0.00214 -0.00018 0.00063
Sb5 -0.00008 -0.00011 -0.00042
Sb6 -0.00424 0.00075 0.00052
Sb7 0.02739 -0.00975 -0.02223
Sb8 -0.00007 0.00010 0.00071
Sb9 -0.00033 0.00006 0.00007
Sb10 -0.00019 -0.00005 -0.00112
Sb11 -0.00029 0.00008 0.00004
Sb12 0.00694 0.00007 -0.00252
Sb13 0.00060 -0.00004 0.00028
Sb14 0.00052 -0.00019 -0.00048
Sb15 -0.00104 0.00040 -0.00020
Sb16 -0.00059 0.00007 -0.00013
Sb17 0.03390 -0.00162 0.02065
Sb18 0.00013 0.00052 -0.00145
Sb19 -0.00141 0.00053 0.00022
Sb20 0.00068 0.00013 -0.00162
Sb21 -0.00047 -0.00010 0.00018
Sb22 0.00730 0.00000 -0.00227
Sb23 0.00563 -0.00035 0.00384
Sb24 0.00021 -0.00023 -0.00031
Sb25 0.00619 -0.00038 0.00135
Sb26 0.00026 -0.00023 0.00010
Sb27 0.00045 0.00033 0.00015
Sb28 -0.00173 0.00026 0.00068
Sb29 -0.00177 0.00010 0.00059
Sb30 0.00024 0.00011 0.00035
Sb31 0.00019 0.00001 -0.00052
Sb32 0.00037 0.00006 0.00009
Sb33 0.00062 -0.00003 0.00080
Sb34 -0.00032 0.00009 0.00035
Sb35 0.00042 -0.00005 0.00101
Sb36 -0.00047 0.00006 -0.00019
Sb37 0.00007 -0.00020 0.00131
Sb38 -0.00040 0.00008 -0.00037
Sb39 -0.00056 0.00015 0.00020
Tl1 0.00005 0.00003 0.00053
Tl2 -0.00009 0.00000 -0.00035
Tl3 0.00015 -0.00004 -0.00043
Tl4 -0.00016 -0.00009 -0.00017
Tl5 -0.00048 -0.00028 0.00045
Tl6 0.00006 0.00006 0.00061
Tl7 -0.00004 -0.00015 0.00004
Tl8 0.00003 -0.00023 0.00008
Tl9 -0.00074 -0.00005 0.00124
Tl10 -0.00013 0.00004 -0.00013
Tl11 -0.00032 0.00006 -0.00026
Tl12 0.00059 -0.00021 -0.00047
Bi1 0.00033 0.00002 -0.00058
Bi2 -0.00231 -0.00004 0.00041
Bi3 0.00514 -0.00153 -0.00238
Bi4 0.00029 0.00022 -0.00040
Bi5 -0.00010 0.00012 -0.00035
Bi6 0.00037 -0.00005 -0.00033
Bi7 0.00049 0.00003 0.00000
Bi8 0.00021 -0.00001 -0.00044
Bi9 0.00099 0.00011 0.00058

Sb1 moved by -0.00173 0.00083 -0.01488; energy -502522.373774
Sb1 0.00491 -0.00406 0.08668
Sb2 0.00040 0.00036 -0.00366
Sb3 -0.00026 0.00015 -0.00089
Sb4 -0.00141 -0.00005 -0.00206
Sb5 -0.00114 -0.00003 -0.00073
Sb6 0.00026 -0.00019 0.00167
Sb7 0.01966 0.00321 -0.05033
Sb8 -0.00018 0.00006 -0.00064
Sb9 0.00069 0.00005 0.00058
Sb10 0.00021 0.00001 -0.00083
Sb11 0.00006 0.00010 0.00027
Sb12 0.00108 -0.00014 0.00789
Sb13 -0.00056 0.00007 -0.00004
Sb14 -0.00092 -0.00007 -0.00080
Sb15 -0.00099 0.00032 -0.00033
Sb16 0.00068 -0.00007 0.00173
Sb17 -0.02627 0.00046 -0.02932
Sb18 0.00254 -0.00007 -0.00356
Sb19 0.00111 -0.00011 0.00282
Sb20 0.00141 0.00004 -0.00117
Sb21 -0.00017 -0.00009 0.00013
Sb22 0.00152 -0.00001 0.00810
Sb23 -0.00225 0.00012 -0.00236
Sb24 -0.00097 0.00012 -0.00047
Sb25 -0.00534 -0.00005 -0.00267
Sb26 -0.00017 0.00001 -0.00100
Sb27 0.00092 -0.00009 0.00126
Sb28 -0.00017 -0.00006 -0.00360
Sb29 0.00075 0.00013 -0.00131
Sb30 0.00040 -0.00002 0.00038
Sb31 0.00027 -0.00003 -0.00037
Sb32 0.00023 0.00000 0.00009
Sb33 0.00055 0.00000 0.00087
Sb34 -0.00030 0.00018 0.00006
Sb35 -0.00014 -0.00006 0.00066
Sb36 -0.00002 -0.00015 0.00024
Sb37 -0.00027 -0.00001 0.00118
Sb38 0.00040 -0.00004 0.00022
Sb39 0.00006 -0.00001 0.00009
Tl1 0.00011 0.00000 0.00063
Tl2 -0.00002 -0.00003 -0.00029
Tl3 0.00023 -0.00005 -0.00052
Tl4 -0.00013 -0.00010 -0.00014
Tl5 -0.00041 -0.00032 0.00045
Tl6 0.00022 0.00003 0.00078
Tl7 -0.00009 -0.00008 0.00009
Tl8 0.00000 -0.00016 0.00004
Tl9 -0.00086 -0.00003 0.00132
Tl10 0.00003 0.00003 -0.00008
Tl11 -0.00041 0.00001 -0.00025
Tl12 0.00071 -0.00019 -0.00044
Bi1 0.00008 0.00005 -0.00084
Bi2 -0.00116 0.00006 -0.00287
Bi3 0.00412 0.00031 -0.00519
Bi4 0.00013 0.00016 -0.00047
Bi5 -0.00015 0.00004 -0.00037
Bi6 0.00029 0.00005 -0.00032
Bi7 0.00016 0.00007 -0.00014
Bi8 -0.00022 0.00007 -0.00052
Bi9 0.00077 0.00008 0.00037

Sb1 moved by 0.00173 -0.00083 0.01488; energy -502522.373796
Sb1 -0.00564 0.00392 -0.08563
Sb2 -0.00196 -0.00037 0.00364
Sb3 -0.00079 -0.00005 0.00062
Sb4 0.00024 -0.00004 0.00239
Sb5 -0.00087 0.00003 -0.00015
Sb6 0.00062 0.00024 -0.00166
Sb7 -0.01808 -0.00299 0.04928
Sb8 0.00127 -0.00007 0.00048
Sb9 -0.00014 0.00004 0.00005
Sb10 0.00007 -0.00009 -0.00122
Sb11 -0.00024 0.00005 -0.00012
Sb12 -0.00264 0.00004 -0.00710
Sb13 -0.00022 0.00007 0.00055
Sb14 0.00045 -0.00008 0.00043
Sb15 -0.00108 0.00042 -0.00014
Sb16 -0.00020 0.00003 -0.00094
Sb17 0.02661 -0.00047 0.02817
Sb18 -0.00128 0.00003 0.00428
Sb19 0.00095 0.00002 -0.00265
Sb20 0.00108 0.00006 -0.00196
Sb21 -0.00039 -0.00006 0.00023
Sb22 -0.00288 0.00003 -0.00721
Sb23 0.00142 -0.00003 0.00232
Sb24 -0.00016 -0.00013 0.00092
Sb25 0.00454 0.00000 0.00250
Sb26 -0.00128 0.00004 0.00100
Sb27 0.00039 -0.00001 -0.00089
Sb28 0.00150 0.00001 0.00288
Sb29 0.00068 -0.00005 0.00151
Sb30 0.00073 0.00000 -0.00025
Sb31 0.00048 -0.00013 -0.00118
Sb32 0.00046 0.00004 -0.00005
Sb33 0.00060 -0.00006 0.00097
Sb34 -0.00046 0.00004 0.00057
Sb35 0.00005 -0.00004 0.00105
Sb36 -0.00019 0.00003 -0.00045
Sb37 0.00002 -0.00005 0.00153
Sb38 0.00021 0.00001 -0.00051
Sb39 0.00015 0.00019 -0.00021
Tl1 0.00003 -0.00001 0.00048
Tl2 -0.00011 0.00001 -0.00042
Tl3 0.00017 -0.00006 -0.00050
Tl4 -0.00016 -0.00005 -0.00014
Tl5 -0.00051 -0.00025 0.00046
Tl6 0.00015 0.00003 0.00060
Tl7 -0.00004 -0.00016 -0.00005
Tl8 0.00002 -0.00030 0.00011
Tl9 -0.00074 -0.00009 0.00126
Tl10 -0.00010 0.00005 -0.00020
Tl11 -0.00034 0.00008 -0.00026
Tl12 0.00072 -0.00019 -0.00055
Bi1 0.00021 0.00001 -0.00058
Bi2 0.00019 0.00003 0.00207
Bi3 -0.00496 -0.00027 0.00518
Bi4 0.00039 0.00025 -0.00048
Bi5 -0.00008 0.00021 -0.00029
Bi6 0.00029 -0.00008 -0.00027
Bi7 0.00032 0.00008 0.00005
Bi8 -0.00004 -0.00005 -0.00038
Bi9 0.00055 0.00013 0.00082

Sb2 moved by 0.00000 -0.01500 0.00000; energy -502522.373894
Sb1 -0.00057 -0.00833 0.00015
Sb2 -0.00172 0.07002 0.00069
Sb3 -0.00050 -0.00057 -0.00021
Sb4 -0.00061 -0.00063 0.00009
Sb5 -0.00101 -0.00025 -0.00042
Sb6 0.00125 -0.05399 -0.00086
Sb7 0.00044 0.00463 -0.00012
Sb8 0.00049 0.00005 -0.00008
Sb9 0.00025 0.00024 0.00032
Sb10 0.00016 0.00005 -0.00101
Sb11 0.00000 0.00037 0.00009
Sb12 -0.00083 -0.00207 0.00034
Sb13 -0.00039 -0.00209 0.00022
Sb14 -0.00025 -0.00033 -0.00022
Sb15 -0.00108 0.00040 -0.00023
Sb16 0.00041 -0.00724 0.00050
Sb17 0.00076 0.00063 -0.00024
Sb18 0.00067 0.00242 0.00040
Sb19 0.00105 0.00025 0.00019
Sb20 0.00125 0.00015 -0.00157
Sb21 -0.00030 0.00028 0.00016
Sb22 -0.00063 -0.00033 0.00042
Sb23 -0.00051 -0.00018 -0.00011
Sb24 -0.00054 -0.00830 0.00021
Sb25 -0.00045 -0.00066 -0.00014
Sb26 -0.00073 -0.00014 0.00002
Sb27 0.00068 0.00137 0.00025
Sb28 0.00069 0.00049 -0.00027
Sb29 0.00072 0.00080 0.00007
Sb30 0.00060 0.00026 0.00008
Sb31 0.00039 -0.00001 -0.00076
Sb32 0.00034 0.00050 0.00000
Sb33 0.00056 -0.00002 0.00090
Sb34 -0.00040 -0.00070 0.00029
Sb35 -0.00004 -0.00018 0.00086
Sb36 -0.00017 0.00048 -0.00008
Sb37 -0.00014 -0.00012 0.00129
Sb38 0.00029 0.00145 -0.00011
Sb39 0.00016 0.00431 -0.00007
Tl1 0.00008 -0.00006 0.00057
Tl2 -0.00005 -0.00002 -0.00034
Tl3 0.00021 -0.00002 -0.00051
Tl4 -0.00013 -0.00011 -0.00014
Tl5 -0.00044 -0.00031 0.00045
Tl6 0.00019 0.00007 0.00067
Tl7 -0.00004 -0.00011 0.00003
Tl8 0.00001 -0.00020 0.00009
Tl9 -0.00084 -0.00007 0.00131
Tl10 -0.00006 0.00004 -0.00014
Tl11 -0.00036 0.00002 -0.00026
Tl12 0.00074 -0.00019 -0.00047
Bi1 0.00010 -0.00001 -0.00070
Bi2 -0.00049 -0.00022 -0.00046
Bi3 -0.00033 -0.00096 -0.00008
Bi4 0.00028 0.00011 -0.00046
Bi5 -0.00014 0.00011 -0.00033
Bi6 0.00028 0.00001 -0.00026
Bi7 0.00025 -0.00034 -0.00004
Bi8 -0.00013 -0.00081 -0.00046
Bi9 0.00064 0.00007 0.00054

Sb2 moved by 0.00000 0.01500 0.00000; energy -502522.373922
Sb1 -0.00055 0.00837 0.00034
Sb2 -0.00148 -0.07003 0.00106
Sb3 -0.00055 0.00067 -0.00011
Sb4 -0.00061 0.00055 0.00011
Sb5 -0.00099 0.00025 -0.00045
Sb6 0.00120 0.05404 -0.00107
Sb7 0.00033 -0.00461 -0.00035
Sb8 0.00053 -0.00006 -0.00014
Sb9 0.00031 -0.00015 0.00032
Sb10 0.00013 -0.00013 -0.00103
Sb11 -0.00017 -0.00023 0.00007
Sb12 -0.00083 0.00197 0.00046
Sb13 -0.00034 0.00223 0.00031
Sb14 -0.00024 0.00019 -0.00017
Sb15 -0.00098 0.00034 -0.00024
Sb16 0.00030 0.00719 0.00039
Sb17 0.00069 -0.00063 -0.00044
Sb18 0.00070 -0.00245 0.00025
Sb19 0.00102 -0.00034 0.00004
Sb20 0.00125 -0.00006 -0.00155
Sb21 -0.00025 -0.00043 0.00020
Sb22 -0.00067 0.00035 0.00050
Sb23 -0.00040 0.00027 0.00000
Sb24 -0.00059 0.00829 0.00029
Sb25 -0.00044 0.00061 -0.00009
Sb26 -0.00073 0.00020 -0.00004
Sb27 0.00063 -0.00147 0.00015
Sb28 0.00067 -0.00055 -0.00052
Sb29 0.00073 -0.00072 0.00013
Sb30 0.00054 -0.00028 0.00008
Sb31 0.00036 -0.00015 -0.00077
Sb32 0.00035 -0.00045 0.00007
Sb33 0.00059 -0.00004 0.00094
Sb34 -0.00032 0.00093 0.00033
Sb35 -0.00005 0.00008 0.00086
Sb36 -0.00004 -0.00060 -0.00013
Sb37 -0.00012 0.00007 0.00140
Sb38 0.00035 -0.00148 -0.00016
Sb39 0.00004 -0.00414 -0.00008
Tl1 0.00006 0.00005 0.00054
Tl2 -0.00008 0.00000 -0.00037
Tl3 0.00019 -0.00009 -0.00050
Tl4 -0.00016 -0.00005 -0.00014
Tl5 -0.00048 -0.00025 0.00046
Tl6 0.00018 0.00000 0.00071
Tl7 -0.00008 -0.00013 0.00001
Tl8 0.00000 -0.00026 0.00006
Tl9 -0.00076 -0.00005 0.00128
Tl10 -0.00002 0.00004 -0.00014
Tl11 -0.00038 0.00007 -0.00025
Tl12 0.00069 -0.00018 -0.00050
Bi1 0.00019 0.00008 -0.00072
Bi2 -0.00053 0.00031 -0.00030
Bi3 -0.00044 0.00102 -0.00008
Bi4 0.00024 0.00031 -0.00048
Bi5 -0.00009 0.00013 -0.00034
Bi6 0.00031 -0.00003 -0.00032
Bi7 0.00023 0.00049 -0.00005
Bi8 -0.00014 0.00083 -0.00044
Bi9 0.00069 0.00015 0.00065

Sb2 moved by -0.01473 0.00286 0.00003; energy -502522.373807
Sb1 -0.00572 0.00164 0.00207
Sb2 0.08665 -0.01314 -0.00329
Sb3 0.00102 0.00017 -0.00114
Sb4 -0.00124 0.00006 0.00032
Sb5 -0.00139 0.00001 -0.00051
Sb6 -0.02751 0.01007 0.02355
Sb7 0.00162 -0.00084 0.00097
Sb8 0.00117 -0.00009 0.00016
Sb9 0.00068 0.00000 0.00043
Sb10 0.00015 -0.00002 -0.00105
Sb11 0.00038 0.00008 0.00034
Sb12 -0.00723 0.00029 -0.00095
Sb13 -0.00730 0.00047 -0.00396
Sb14 -0.00028 0.00007 -0.00012
Sb15 -0.00122 0.00039 -0.00041
Sb16 -0.03506 0.00138 -0.02379
Sb17 0.00314 -0.00009 -0.00101
Sb18 0.00293 -0.00052 0.00029
Sb19 0.00120 -0.00019 0.00004
Sb20 0.00133 -0.00002 -0.00153
Sb21 0.00034 -0.00009 -0.00004
Sb22 0.00103 0.00017 0.00030
Sb23 -0.00805 0.00014 0.00271
Sb24 -0.00571 0.00157 0.00462
Sb25 -0.00141 0.00011 -0.00006
Sb26 -0.00103 0.00008 0.00000
Sb27 0.00269 -0.00037 -0.00066
Sb28 0.00149 -0.00019 -0.00072
Sb29 0.00094 -0.00011 -0.00021
Sb30 0.00082 -0.00001 0.00008
Sb31 0.00054 -0.00015 -0.00075
Sb32 0.00050 -0.00012 0.00035
Sb33 0.00067 -0.00004 0.00100
Sb34 -0.00095 0.00021 -0.00036
Sb35 -0.00016 -0.00011 0.00090
Sb36 0.00081 -0.00020 0.00067
Sb37 -0.00025 0.00006 0.00138
Sb38 0.00036 -0.00033 -0.00001
Sb39 0.00499 -0.00061 -0.00070
Tl1 0.00003 0.00001 0.00056
Tl2 -0.00008 -0.00004 -0.00040
Tl3 0.00016 -0.00008 -0.00061
Tl4 -0.00024 -0.00006 -0.00015
Tl5 -0.00051 -0.00026 0.00057
Tl6 0.00026 0.00003 0.00069
Tl7 -0.00007 -0.00012 -0.00004
Tl8 0.00006 -0.00028 0.00005
Tl9 -0.00080 -0.00010 0.00129
Tl10 0.00006 0.00005 -0.00017
Tl11 -0.00041 0.00004 -0.00024
Tl12 0.00072 -0.00017 -0.00052
Bi1 0.00003 0.00008 -0.00074
Bi2 -0.00882 0.00007 0.00181
Bi3 -0.00108 0.00029 -0.00028
Bi4 0.00036 0.00020 -0.00038
Bi5 -0.00006 0.00016 -0.00028
Bi6 0.00029 -0.00002 -0.00036
Bi7 -0.00057 0.00014 -0.00012
Bi8 -0.00085 0.00018 -0.00005
Bi9 0.00059 0.00015 0.00052

Sb2 moved by 0.01473 -0.00286 -0.00003; energy -502522.373744
Sb1 0.00468 -0.00159 -0.00152
Sb2 -0.08654 0.01376 0.00523
Sb3 -0.00210 -0.00007 0.00083
Sb4 0.00003 -0.00014 -0.00012
Sb5 -0.00061 -0.00001 -0.00037
Sb6 0.02856 -0.01062 -0.02420
Sb7 -0.00087 0.00090 -0.00152
Sb8 -0.00018 0.00008 -0.00039
Sb9 -0.00012 0.00009 0.00021
Sb10 0.00013 -0.00006 -0.00098
Sb11 -0.00055 0.00006 -0.00019
Sb12 0.00571 -0.00039 0.00178
Sb13 0.00656 -0.00033 0.00451
Sb14 -0.00020 -0.00021 -0.00027
Sb15 -0.00084 0.00035 -0.00005
Sb16 0.03363 -0.00148 0.02314
Sb17 -0.00168 0.00009 0.00033
Sb18 -0.00160 0.00048 0.00037
Sb19 0.00087 0.00010 0.00020
Sb20 0.00117 0.00011 -0.00159
Sb21 -0.00089 -0.00005 0.00039
Sb22 -0.00238 -0.00015 0.00057
Sb23 0.00732 -0.00009 -0.00291
Sb24 0.00458 -0.00158 -0.00411
Sb25 0.00052 -0.00017 -0.00017
Sb26 -0.00042 -0.00002 -0.00003
Sb27 -0.00139 0.00027 0.00111
Sb28 0.00000 0.00013 0.00011
Sb29 0.00050 0.00019 0.00042
Sb30 0.00031 0.00000 0.00008
Sb31 0.00021 -0.00001 -0.00078
Sb32 0.00019 0.00017 -0.00031
Sb33 0.00048 -0.00003 0.00084
Sb34 0.00021 0.00002 0.00099
Sb35 0.00007 0.00001 0.00081
Sb36 -0.00105 0.00008 -0.00086
Sb37 0.00000 -0.00011 0.00131
Sb38 0.00025 0.00030 -0.00030
Sb39 -0.00477 0.00078 0.00055
Tl1 0.00012 -0.00001 0.00056
Tl2 -0.00006 0.00002 -0.00030
Tl3 0.00024 -0.00003 -0.00041
Tl4 -0.00005 -0.00010 -0.00013
Tl5 -0.00042 -0.00031 0.00034
Tl6 0.00011 0.00003 0.00070
Tl7 -0.00006 -0.00012 0.00008
Tl8 -0.00004 -0.00017 0.00010
Tl9 -0.00080 -0.00001 0.00129
Tl10 -0.00013 0.00002 -0.00012
Tl11 -0.00034 0.00004 -0.00026
Tl12 0.00071 -0.00020 -0.00046
Bi1 0.00025 -0.00002 -0.00068
Bi2 0.00771 0.00002 -0.00261
Bi3 0.00032 -0.00023 0.00013
Bi4 0.00016 0.00021 -0.00057
Bi5 -0.00017 0.00009 -0.00038
Bi6 0.00030 0.00000 -0.00023
Bi7 0.00105 0.00001 0.00004
Bi8 0.00059 -0.00016 -0.00083
Bi9 0.00073 0.00007 0.00067

Sb2 moved by -0.00173 0.00083 -0.01488; energy -502522.373791
Sb1 0.00328 0.00036 -0.00365
Sb2 0.00547 -0.00417 0.08689
Sb3 -0.00083 0.00007 -0.00281
Sb4 -0.00139 -0.00002 -0.00050
Sb5 -0.00117 0.00001 -0.00062
Sb6 0.02158 0.00322 -0.05148
Sb7 0.00128 -0.00014 -0.00283
Sb8 0.00080 -0.00002 0.00000
Sb9 0.00051 -0.00002 0.00056
Sb10 0.00017 -0.00005 -0.00099
Sb11 0.00008 0.00003 0.00030
Sb12 -0.00569 -0.00004 -0.00193
Sb13 -0.00287 0.00011 -0.00266
Sb14 -0.00032 0.00001 -0.00024
Sb15 -0.00105 0.00034 -0.00036
Sb16 -0.02729 0.00045 -0.02985
Sb17 0.00096 0.00004 -0.00140
Sb18 0.00095 -0.00009 0.00298
Sb19 0.00098 -0.00004 0.00036
Sb20 0.00129 -0.00001 -0.00151
Sb21 -0.00018 -0.00015 0.00035
Sb22 -0.00111 0.00004 -0.00116
Sb23 0.00082 0.00009 0.00689
Sb24 0.00054 0.00037 -0.00347
Sb25 -0.00063 -0.00001 -0.00033
Sb26 -0.00070 0.00003 -0.00011
Sb27 -0.00058 -0.00010 -0.00292
Sb28 0.00044 0.00004 -0.00036
Sb29 0.00063 -0.00002 0.00040
Sb30 0.00068 0.00000 0.00026
Sb31 0.00047 -0.00004 -0.00063
Sb32 0.00036 -0.00005 0.00027
Sb33 0.00053 0.00001 0.00090
Sb34 -0.00009 0.00017 -0.00050
Sb35 -0.00009 -0.00006 0.00083
Sb36 0.00034 -0.00004 0.00133
Sb37 -0.00021 -0.00002 0.00129
Sb38 0.00056 -0.00004 0.00107
Sb39 0.00029 -0.00013 0.00170
Tl1 0.00011 0.00007 0.00054
Tl2 -0.00007 -0.00001 -0.00036
Tl3 0.00017 -0.00003 -0.00057
Tl4 -0.00021 -0.00005 -0.00022
Tl5 -0.00051 -0.00028 0.00050
Tl6 0.00024 0.00006 0.00069
Tl7 -0.00006 -0.00014 0.00003
Tl8 0.00002 -0.00020 0.00006
Tl9 -0.00077 -0.00004 0.00131
Tl10 -0.00002 0.00003 -0.00010
Tl11 -0.00038 0.00003 -0.00027
Tl12 0.00072 -0.00017 -0.00045
Bi1 0.00014 0.00009 -0.00068
Bi2 0.00135 -0.00001 0.00650
Bi3 -0.00002 0.00007 -0.00092
Bi4 0.00026 0.00022 -0.00045
Bi5 -0.00017 0.00004 -0.00031
Bi6 0.00029 -0.00004 -0.00035
Bi7 0.00013 0.00009 -0.00025
Bi8 -0.00069 0.00015 -0.00123
Bi9 0.00064 0.00006 0.00050

Sb2 moved by 0.00173 -0.00083 0.01488; energy -502522.373774
Sb1 -0.00439 -0.00034 0.00427
Sb2 -0.00655 0.00398 -0.08616
Sb3 -0.00028 0.00004 0.00245
Sb4 0.00019 -0.00006 0.00070
Sb5 -0.00083 0.00000 -0.00025
Sb6 -0.01993 -0.00296 0.05103
Sb7 -0.00052 0.00015 0.00230
Sb8 0.00020 0.00000 -0.00024
Sb9 0.00005 0.00011 0.00007
Sb10 0.00012 -0.00002 -0.00105
Sb11 -0.00025 0.00012 -0.00015
Sb12 0.00417 -0.00006 0.00279
Sb13 0.00216 0.00002 0.00322
Sb14 -0.00017 -0.00015 -0.00014
Sb15 -0.00102 0.00039 -0.00011
Sb16 0.02652 -0.00050 0.03002
Sb17 0.00050 -0.00004 0.00072
Sb18 0.00040 0.00006 -0.00237
Sb19 0.00109 -0.00004 -0.00013
Sb20 0.00122 0.00011 -0.00161
Sb21 -0.00037 0.00000 0.00000
Sb22 -0.00018 -0.00002 0.00216
Sb23 -0.00172 -0.00001 -0.00696
Sb24 -0.00170 -0.00038 0.00401
Sb25 -0.00027 -0.00004 0.00010
Sb26 -0.00076 0.00003 0.00009
Sb27 0.00187 0.00000 0.00330
Sb28 0.00094 -0.00009 -0.00032
Sb29 0.00080 0.00010 -0.00021
Sb30 0.00046 -0.00001 -0.00011
Sb31 0.00028 -0.00012 -0.00091
Sb32 0.00033 0.00010 -0.00024
Sb33 0.00061 -0.00007 0.00094
Sb34 -0.00065 0.00006 0.00113
Sb35 0.00000 -0.00004 0.00088
Sb36 -0.00056 -0.00008 -0.00153
Sb37 -0.00004 -0.00004 0.00140
Sb38 0.00006 0.00001 -0.00138
Sb39 -0.00007 0.00031 -0.00187
Tl1 0.00004 -0.00008 0.00058
Tl2 -0.00006 -0.00001 -0.00035
Tl3 0.00022 -0.00008 -0.00044
Tl4 -0.00007 -0.00010 -0.00006
Tl5 -0.00042 -0.00029 0.00041
Tl6 0.00013 0.00001 0.00070
Tl7 -0.00006 -0.00010 0.00001
Tl8 0.00000 -0.00026 0.00009
Tl9 -0.00083 -0.00007 0.00127
Tl10 -0.00005 0.00005 -0.00018
Tl11 -0.00037 0.00006 -0.00024
Tl12 0.00071 -0.00020 -0.00053
Bi1 0.00014 -0.00002 -0.00074
Bi2 -0.00223 0.00010 -0.00721
Bi3 -0.00075 -0.00001 0.00077
Bi4 0.00025 0.00020 -0.00050
Bi5 -0.00007 0.00021 -0.00035
Bi6 0.00029 0.00002 -0.00024
Bi7 0.00034 0.00007 0.00016
Bi8 0.00042 -0.00013 0.00036
Bi9 0.00068 0.00016 0.00069

Sb3 moved by 0.00000 -0.01500 0.00000; energy -502522.373876
Sb1 -0.00056 -0.00070 0.00032
Sb2 -0.00073 -0.00062 -0.00005
Sb3 -0.00135 0.06816 0.00060
Sb4 -0.00060 -0.00034 0.00008
Sb5 -0.00099 -0.00008 -0.00046
Sb6 0.00044 0.00042 0.00010
Sb7 0.00043 0.00015 -0.00024
Sb8 0.00052 0.00027 -0.00007
Sb9 0.00026 0.00014 0.00030
Sb10 0.00015 -0.00003 -0.00102
Sb11 -0.00016 0.00050 0.00012
Sb12 -0.00075 -0.00141 0.00044
Sb13 -0.00041 0.00007 0.00022
Sb14 -0.00026 -0.00017 -0.00023
Sb15 -0.00100 0.00013 -0.00023
Sb16 0.00018 0.00271 0.00056
Sb17 0.00073 0.00261 -0.00030
Sb18 0.00071 0.00026 0.00029
Sb19 0.00107 0.00007 0.00009
Sb20 0.00126 0.00008 -0.00159
Sb21 -0.00029 0.00130 0.00026
Sb22 -0.00066 -0.00068 0.00039
Sb23 -0.00045 -0.00219 -0.00014
Sb24 -0.00057 -0.00014 0.00013
Sb25 -0.00044 -0.00022 -0.00014
Sb26 -0.00076 -0.00009 0.00008
Sb27 0.00062 0.00071 0.00029
Sb28 0.00062 0.00079 -0.00036
Sb29 0.00074 0.00043 0.00010
Sb30 0.00054 0.00008 0.00009
Sb31 0.00042 -0.00001 -0.00082
Sb32 0.00037 0.00422 -0.00005
Sb33 0.00059 -0.00002 0.00092
Sb34 -0.00029 -0.00931 0.00039
Sb35 0.00000 -0.00008 0.00085
Sb36 0.00058 -0.05057 -0.00111
Sb37 -0.00015 -0.00010 0.00134
Sb38 0.00053 -0.00697 -0.00006
Sb39 0.00000 0.00125 -0.00007
Tl1 0.00006 -0.00010 0.00055
Tl2 -0.00012 -0.00001 -0.00031
Tl3 0.00020 0.00003 -0.00057
Tl4 -0.00012 -0.00008 -0.00016
Tl5 -0.00047 -0.00032 0.00042
Tl6 0.00024 0.00004 0.00066
Tl7 -0.00004 -0.00012 0.00006
Tl8 -0.00001 -0.00011 0.00008
Tl9 -0.00081 -0.00016 0.00124
Tl10 -0.00004 0.00002 -0.00012
Tl11 -0.00036 -0.00002 -0.00028
Tl12 0.00074 -0.00017 -0.00052
Bi1 0.00008 0.00005 -0.00066
Bi2 -0.00047 -0.00790 -0.00046
Bi3 -0.00040 -0.00027 0.00000
Bi4 0.00025 0.00039 -0.00050
Bi5 -0.00010 0.00005 -0.00023
Bi6 0.00028 -0.00002 -0.00025
Bi7 0.00027 -0.00007 -0.00010
Bi8 -0.00007 -0.00192 -0.00047
Bi9 0.00055 0.00006 0.00062

Sb3 moved by 0.00000 0.01500 0.00000; energy -502522.373967
Sb1 -0.00048 0.00073 0.00018
Sb2 -0.00073 0.00062 -0.00001
Sb3 -0.00125 -0.06807 0.00084
Sb4 -0.00061 0.00026 0.00010
Sb5 -0.00101 0.00008 -0.00041
Sb6 0.00047 -0.00037 -0.00009
Sb7 0.00038 -0.00013 -0.00029
Sb8 0.00049 -0.00028 -0.00015
Sb9 0.00030 -0.00005 0.00034
Sb10 0.00013 -0.00005 -0.00102
Sb11 -0.00002 -0.00036 0.00004
Sb12 -0.00087 0.00131 0.00035
Sb13 -0.00047 0.00006 0.00025
Sb14 -0.00022 0.00003 -0.00017
Sb15 -0.00106 0.00061 -0.00025
Sb16 0.00020 -0.00276 0.00039
Sb17 0.00074 -0.00261 -0.00040
Sb18 0.00065 -0.00030 0.00039
Sb19 0.00100 -0.00015 0.00015
Sb20 0.00125 0.00001 -0.00152
Sb21 -0.00023 -0.00145 0.00012
Sb22 -0.00068 0.00071 0.00048
Sb23 -0.00047 0.00228 0.00008
Sb24 -0.00057 0.00013 0.00027
Sb25 -0.00045 0.00017 -0.00010
Sb26 -0.00070 0.00015 -0.00011
Sb27 0.00067 -0.00081 0.00009
Sb28 0.00073 -0.00084 -0.00037
Sb29 0.00070 -0.00035 0.00010
Sb30 0.00059 -0.00010 0.00007
Sb31 0.00032 -0.00015 -0.00071
Sb32 0.00031 -0.00417 0.00006
Sb33 0.00056 -0.00004 0.00091
Sb34 -0.00046 0.00954 0.00028
Sb35 -0.00009 -0.00002 0.00086
Sb36 0.00071 0.05045 -0.00102
Sb37 -0.00010 0.00004 0.00135
Sb38 0.00028 0.00695 -0.00014
Sb39 0.00022 -0.00108 -0.00002
Tl1 0.00009 0.00009 0.00057
Tl2 -0.00001 -0.00002 -0.00039
Tl3 0.00020 -0.00015 -0.00044
Tl4 -0.00015 -0.00007 -0.00010
Tl5 -0.00045 -0.00025 0.00049
Tl6 0.00013 0.00003 0.00072
Tl7 -0.00008 -0.00012 -0.00002
Tl8 0.00001 -0.00034 0.00008
Tl9 -0.00079 0.00004 0.00134
Tl10 -0.00002 0.00005 -0.00016
Tl11 -0.00039 0.00011 -0.00022
Tl12 0.00068 -0.00021 -0.00046
Bi1 0.00020 0.00001 -0.00077
Bi2 -0.00054 0.00799 -0.00026
Bi3 -0.00037 0.00033 -0.00017
Bi4 0.00027 0.00003 -0.00045
Bi5 -0.00013 0.00019 -0.00047
Bi6 0.00031 0.00000 -0.00033
Bi7 0.00022 0.00023 -0.00002
Bi8 -0.00017 0.00194 -0.00041
Bi9 0.00077 0.00016 0.00056

Sb3 moved by -0.01473 0.00286 0.00003; energy -502522.373852
Sb1 -0.00126 0.00009 0.00058
Sb2 0.00080 0.00013 -0.00051
Sb3 0.08351 -0.01268 -0.00542
Sb4 -0.00099 0.00007 0.00005
Sb5 -0.00111 0.00001 -0.00055
Sb6 0.00154 -0.00006 -0.00081
Sb7 0.00101 -0.00003 0.00008
Sb8 0.00076 -0.00008 -0.00010
Sb9 0.00037 -0.00001 0.00032
Sb10 0.00009 -0.00001 -0.00107
Sb11 0.00065 -0.00006 0.00083
Sb12 -0.00161 0.00023 0.00018
Sb13 -0.00835 0.00008 0.00327
Sb14 -0.00029 -0.00003 -0.00012
Sb15 -0.00135 0.00034 0.00004
Sb16 0.00085 -0.00053 0.00220
Sb17 0.00311 -0.00050 -0.00048
Sb18 0.00116 -0.00006 0.00039
Sb19 0.00110 -0.00003 0.00012
Sb20 0.00125 0.00001 -0.00149
Sb21 -0.00044 -0.00033 -0.00021
Sb22 -0.00168 0.00024 0.00036
Sb23 -0.00736 0.00050 -0.00122
Sb24 -0.00863 -0.00004 0.00298
Sb25 -0.00072 -0.00003 -0.00017
Sb26 -0.00082 0.00003 0.00007
Sb27 0.00339 -0.00020 -0.00035
Sb28 0.00109 -0.00025 -0.00065
Sb29 0.00087 -0.00006 -0.00002
Sb30 0.00069 -0.00001 0.00009
Sb31 0.00051 -0.00012 -0.00078
Sb32 0.00574 -0.00069 -0.00052
Sb33 0.00063 -0.00003 0.00101
Sb34 -0.00616 0.00190 0.00523
Sb35 -0.00009 -0.00006 0.00082
Sb36 -0.02592 0.00931 0.02048
Sb37 -0.00014 0.00005 0.00124
Sb38 -0.03370 0.00132 -0.02144
Sb39 0.00256 -0.00014 -0.00111
Tl1 0.00007 -0.00003 0.00019
Tl2 -0.00002 0.00000 -0.00037
Tl3 0.00025 -0.00006 -0.00055
Tl4 0.00005 -0.00005 -0.00033
Tl5 -0.00051 -0.00028 0.00030
Tl6 0.00019 0.00003 0.00070
Tl7 -0.00015 -0.00015 -0.00002
Tl8 -0.00021 -0.00023 0.00028
Tl9 -0.00095 0.00001 0.00149
Tl10 -0.00008 0.00003 -0.00013
Tl11 -0.00042 0.00004 -0.00029
Tl12 0.00081 -0.00021 -0.00046
Bi1 0.00025 0.00005 -0.00069
Bi2 -0.00600 0.00159 0.00210
Bi3 -0.00046 0.00007 -0.00003
Bi4 0.00001 0.00019 -0.00056
Bi5 -0.00028 0.00008 -0.00070
Bi6 0.00044 0.00002 0.00003
Bi7 0.00234 0.00014 -0.00029
Bi8 -0.00700 0.00038 -0.00463
Bi9 0.00064 0.00009 0.00067

Sb3 moved by 0.01473 -0.00286 -0.00003; energy -502522.373751
Sb1 0.00023 -0.00006 -0.00009
Sb2 -0.00234 -0.00015 0.00037
Sb3 -0.08282 0.01335 0.00706
Sb4 -0.00023 -0.00015 0.00013
Sb5 -0.00089 -0.00001 -0.00033
Sb6 -0.00049 0.00010 0.00101
Sb7 -0.00022 0.00005 -0.00060
Sb8 0.00024 0.00007 -0.00013
Sb9 0.00019 0.00009 0.00032
Sb10 0.00020 -0.00007 -0.00096
Sb11 -0.00085 0.00021 -0.00067
Sb12 0.00000 -0.00033 0.00061
Sb13 0.00738 0.00007 -0.00289
Sb14 -0.00019 -0.00011 -0.00027
Sb15 -0.00071 0.00040 -0.00049
Sb16 -0.00043 0.00054 -0.00141
Sb17 -0.00168 0.00050 -0.00022
Sb18 0.00019 0.00002 0.00029
Sb19 0.00096 -0.00006 0.00012
Sb20 0.00125 0.00008 -0.00163
Sb21 -0.00011 0.00018 0.00056
Sb22 0.00035 -0.00022 0.00051
Sb23 0.00659 -0.00042 0.00118
Sb24 0.00768 -0.00001 -0.00268
Sb25 -0.00016 -0.00002 -0.00008
Sb26 -0.00064 0.00003 -0.00009
Sb27 -0.00210 0.00010 0.00072
Sb28 0.00025 0.00019 -0.00006
Sb29 0.00057 0.00013 0.00023
Sb30 0.00044 -0.00001 0.00007
Sb31 0.00024 -0.00004 -0.00076
Sb32 -0.00506 0.00073 0.00051
Sb33 0.00051 -0.00003 0.00083
Sb34 0.00537 -0.00167 -0.00454
Sb35 -0.00001 -0.00004 0.00089
Sb36 0.02589 -0.00999 -0.02135
Sb37 -0.00011 -0.00010 0.00145
Sb38 0.03228 -0.00139 0.01980
Sb39 -0.00233 0.00032 0.00109
Tl1 0.00008 0.00003 0.00093
Tl2 -0.00011 -0.00003 -0.00034
Tl3 0.00015 -0.00005 -0.00046
Tl4 -0.00034 -0.00011 0.00005
Tl5 -0.00041 -0.00029 0.00062
Tl6 0.00017 0.00003 0.00069
Tl7 0.00002 -0.00009 0.00006
Tl8 0.00023 -0.00022 -0.00011
Tl9 -0.00065 -0.00013 0.00109
Tl10 0.00001 0.00004 -0.00016
Tl11 -0.00033 0.00005 -0.00022
Tl12 0.00062 -0.00016 -0.00052
Bi1 0.00003 0.00001 -0.00073
Bi2 0.00505 -0.00148 -0.00276
Bi3 -0.00031 -0.00002 -0.00013
Bi4 0.00051 0.00022 -0.00040
Bi5 0.00005 0.00016 0.00004
Bi6 0.00015 -0.00004 -0.00062
Bi7 -0.00187 0.00001 0.00017
Bi8 0.00681 -0.00037 0.00379
Bi9 0.00068 0.00013 0.00052

Sb3 moved by -0.00173 0.00083 -0.01488; energy -502522.373840
Sb1 -0.00128 0.00004 -0.00039
Sb2 -0.00156 -0.00002 -0.00255
Sb3 0.00322 -0.00393 0.08511
Sb4 -0.00068 -0.00002 -0.00004
Sb5 -0.00099 0.00003 -0.00054
Sb6 0.00007 0.00010 -0.00055
Sb7 0.00085 0.00003 0.00004
Sb8 0.00061 -0.00001 0.00006
Sb9 0.00029 0.00001 0.00040
Sb10 0.00013 -0.00003 -0.00099
Sb11 0.00011 0.00009 0.00134
Sb12 -0.00029 0.00002 -0.00052
Sb13 0.00136 -0.00001 0.00787
Sb14 -0.00025 -0.00006 -0.00023
Sb15 -0.00094 0.00039 -0.00017
Sb16 0.00222 -0.00008 -0.00321
Sb17 0.00087 -0.00013 0.00238
Sb18 0.00087 -0.00007 0.00067
Sb19 0.00107 -0.00010 0.00020
Sb20 0.00132 0.00004 -0.00147
Sb21 -0.00011 -0.00009 0.00128
Sb22 -0.00073 0.00006 0.00018
Sb23 -0.00568 0.00012 -0.00246
Sb24 0.00190 -0.00008 0.00788
Sb25 -0.00037 0.00000 -0.00030
Sb26 -0.00080 0.00006 -0.00013
Sb27 0.00063 -0.00001 -0.00136
Sb28 0.00061 -0.00011 0.00001
Sb29 0.00061 0.00002 0.00042
Sb30 0.00060 -0.00004 0.00025
Sb31 0.00042 -0.00013 -0.00071
Sb32 0.00003 -0.00017 0.00145
Sb33 0.00059 -0.00004 0.00098
Sb34 0.00189 0.00068 -0.00403
Sb35 -0.00008 -0.00004 0.00078
Sb36 0.01926 0.00276 -0.05038
Sb37 -0.00016 0.00002 0.00126
Sb38 -0.02673 0.00045 -0.02802
Sb39 -0.00087 0.00009 -0.00358
Tl1 0.00027 -0.00005 0.00050
Tl2 -0.00007 0.00002 -0.00032
Tl3 0.00023 -0.00002 -0.00046
Tl4 0.00003 -0.00011 -0.00037
Tl5 -0.00045 -0.00030 0.00038
Tl6 0.00021 0.00000 0.00069
Tl7 -0.00007 -0.00016 0.00010
Tl8 -0.00012 -0.00023 -0.00023
Tl9 -0.00097 -0.00003 0.00116
Tl10 -0.00003 0.00003 -0.00006
Tl11 -0.00033 0.00004 -0.00028
Tl12 0.00072 -0.00024 -0.00049
Bi1 0.00017 0.00006 -0.00079
Bi2 0.00404 0.00045 -0.00549
Bi3 -0.00044 0.00010 -0.00030
Bi4 0.00023 0.00021 -0.00025
Bi5 -0.00031 0.00010 -0.00052
Bi6 0.00034 0.00002 -0.00041
Bi7 0.00003 0.00004 -0.00142
Bi8 -0.00214 0.00009 -0.00290
Bi9 0.00061 0.00013 0.00056

Sb3 moved by 0.00173 -0.00083 0.01488; energy -502522.373752
Sb1 0.00025 -0.00001 0.00089
Sb2 0.00009 0.00001 0.00258
Sb3 -0.00399 0.00387 -0.08479
Sb4 -0.00054 -0.00007 0.00023
Sb5 -0.00101 -0.00003 -0.00034
Sb6 0.00089 -0.00005 0.00070
Sb7 -0.00005 -0.00001 -0.00058
Sb8 0.00039 0.00000 -0.00029
Sb9 0.00027 0.00008 0.00024
Sb10 0.00016 -0.00005 -0.00104
Sb11 -0.00030 0.00005 -0.00119
Sb12 -0.00132 -0.00012 0.00133
Sb13 -0.00209 0.00014 -0.00735
Sb14 -0.00023 -0.00009 -0.00016
Sb15 -0.00112 0.00035 -0.00029
Sb16 -0.00182 0.00001 0.00405
Sb17 0.00058 0.00013 -0.00312
Sb18 0.00049 0.00004 0.00000
Sb19 0.00100 0.00001 0.00003
Sb20 0.00118 0.00005 -0.00164
Sb21 -0.00043 -0.00006 -0.00093
Sb22 -0.00061 -0.00003 0.00068
Sb23 0.00489 -0.00003 0.00245
Sb24 -0.00303 0.00007 -0.00743
Sb25 -0.00052 -0.00006 0.00006
Sb26 -0.00065 0.00000 0.00010
Sb27 0.00066 -0.00009 0.00172
Sb28 0.00071 0.00006 -0.00075
Sb29 0.00083 0.00006 -0.00021
Sb30 0.00053 0.00002 -0.00009
Sb31 0.00032 -0.00003 -0.00082
Sb32 0.00065 0.00021 -0.00150
Sb33 0.00056 -0.00002 0.00085
Sb34 -0.00269 -0.00045 0.00477
Sb35 -0.00001 -0.00006 0.00093
Sb36 -0.01868 -0.00269 0.04961
Sb37 -0.00009 -0.00007 0.00143
Sb38 0.02619 -0.00048 0.02721
Sb39 0.00107 0.00009 0.00346
Tl1 -0.00012 0.00004 0.00061
Tl2 -0.00006 -0.00004 -0.00039
Tl3 0.00017 -0.00010 -0.00054
Tl4 -0.00031 -0.00005 0.00011
Tl5 -0.00047 -0.00027 0.00053
Tl6 0.00016 0.00007 0.00070
Tl7 -0.00005 -0.00008 -0.00006
Tl8 0.00012 -0.00022 0.00039
Tl9 -0.00063 -0.00008 0.00142
Tl10 -0.00004 0.00005 -0.00022
Tl11 -0.00042 0.00005 -0.00022
Tl12 0.00070 -0.00013 -0.00048
Bi1 0.00011 0.00000 -0.00063
Bi2 -0.00506 -0.00038 0.00492
Bi3 -0.00033 -0.00004 0.00015
Bi4 0.00029 0.00020 -0.00069
Bi5 0.00007 0.00014 -0.00015
Bi6 0.00024 -0.00004 -0.00018
Bi7 0.00042 0.00012 0.00127
Bi8 0.00196 -0.00006 0.00207
Bi9 0.00071 0.00009 0.00063

Sb4 moved by 0.00000 -0.01500 0.00000; energy -502522.373864
Sb1 -0.00048 -0.00047 0.00018
Sb2 -0.00076 -0.00060 -0.00007
Sb3 -0.00048 -0.00025 -0.00013
Sb4 -0.00138 0.07041 0.00080
Sb5 -0.00094 -0.00028 -0.00046
Sb6 0.00040 0.00058 -0.00001
Sb7 0.00036 0.00036 -0.00029
Sb8 0.00112 -0.05369 -0.00082
Sb9 0.00024 0.00448 0.00048
Sb10 0.00015 -0.00001 -0.00100
Sb11 -0.00004 0.00009 0.00013
Sb12 -0.00083 -0.00222 0.00034
Sb13 -0.00044 -0.00012 0.00026
Sb14 -0.00024 -0.00864 -0.00024
Sb15 -0.00101 0.00040 -0.00028
Sb16 0.00027 0.00037 0.00045
Sb17 0.00069 0.00155 -0.00029
Sb18 0.00091 -0.00739 0.00045
Sb19 0.00102 0.00047 0.00017
Sb20 0.00124 0.00277 -0.00163
Sb21 -0.00027 -0.00003 0.00019
Sb22 -0.00062 -0.00847 0.00031
Sb23 -0.00042 -0.00103 -0.00009
Sb24 -0.00056 -0.00023 0.00029
Sb25 -0.00048 -0.00029 -0.00018
Sb26 -0.00074 -0.00177 0.00001
Sb27 0.00062 0.00041 0.00018
Sb28 0.00069 0.00419 -0.00032
Sb29 0.00072 0.00136 0.00013
Sb30 0.00055 0.00050 0.00009
Sb31 0.00037 0.00063 -0.00082
Sb32 0.00031 0.00012 0.00000
Sb33 0.00055 -0.00010 0.00095
Sb34 -0.00039 -0.00001 0.00031
Sb35 -0.00004 -0.00073 0.00089
Sb36 -0.00013 0.00016 -0.00010
Sb37 -0.00012 -0.00129 0.00144
Sb38 0.00029 0.00011 -0.00016
Sb39 0.00018 0.00023 -0.00007
Tl1 0.00007 0.00001 0.00062
Tl2 -0.00005 -0.00006 -0.00037
Tl3 0.00019 -0.00004 -0.00049
Tl4 -0.00014 -0.00005 -0.00015
Tl5 -0.00048 -0.00030 0.00049
Tl6 0.00019 0.00007 0.00071
Tl7 -0.00006 -0.00011 0.00004
Tl8 0.00001 -0.00023 0.00005
Tl9 -0.00085 -0.00007 0.00129
Tl10 -0.00004 0.00013 -0.00015
Tl11 -0.00036 -0.00002 -0.00026
Tl12 0.00074 -0.00018 -0.00054
Bi1 0.00016 0.00002 -0.00072
Bi2 -0.00041 -0.00051 -0.00042
Bi3 -0.00046 -0.00016 -0.00013
Bi4 0.00027 0.00016 -0.00050
Bi5 -0.00010 0.00011 -0.00030
Bi6 0.00025 0.00005 -0.00030
Bi7 0.00023 0.00004 -0.00006
Bi8 -0.00010 -0.00006 -0.00046
Bi9 0.00064 -0.00037 0.00059

Sb4 moved by 0.00000 0.01500 0.00000; energy -502522.373943
Sb1 -0.00056 0.00050 0.00025
Sb2 -0.00074 0.00059 -0.00005
Sb3 -0.00059 0.00035 -0.00014
Sb4 -0.00152 -0.07050 0.00124
Sb5 -0.00102 0.00028 -0.00036
Sb6 0.00047 -0.00052 0.00008
Sb7 0.00043 -0.00034 -0.00025
Sb8 0.00147 0.05367 -0.00142
Sb9 0.00029 -0.00439 0.00022
Sb10 0.00015 -0.00007 -0.00103
Sb11 -0.00014 0.00005 0.00003
Sb12 -0.00074 0.00212 0.00047
Sb13 -0.00033 0.00025 0.00025
Sb14 -0.00033 0.00851 -0.00014
Sb15 -0.00106 0.00034 -0.00019
Sb16 0.00024 -0.00042 0.00035
Sb17 0.00081 -0.00155 -0.00038
Sb18 0.00066 0.00736 0.00033
Sb19 0.00103 -0.00056 0.00006
Sb20 0.00127 -0.00268 -0.00150
Sb21 -0.00029 -0.00012 0.00017
Sb22 -0.00073 0.00849 0.00063
Sb23 -0.00047 0.00111 0.00001
Sb24 -0.00055 0.00022 0.00014
Sb25 -0.00044 0.00024 -0.00007
Sb26 -0.00076 0.00183 -0.00001
Sb27 0.00068 -0.00051 0.00020
Sb28 0.00063 -0.00425 -0.00044
Sb29 0.00072 -0.00129 0.00009
Sb30 0.00061 -0.00051 0.00000
Sb31 0.00040 -0.00080 -0.00073
Sb32 0.00038 -0.00007 0.00006
Sb33 0.00060 0.00004 0.00089
Sb34 -0.00036 0.00024 0.00031
Sb35 -0.00006 0.00063 0.00084
Sb36 -0.00007 -0.00028 -0.00010
Sb37 -0.00014 0.00124 0.00126
Sb38 0.00032 -0.00014 -0.00013
Sb39 0.00004 -0.00006 -0.00005
Tl1 0.00008 -0.00002 0.00049
Tl2 -0.00008 0.00003 -0.00034
Tl3 0.00021 -0.00008 -0.00052
Tl4 -0.00015 -0.00010 -0.00013
Tl5 -0.00044 -0.00027 0.00042
Tl6 0.00018 0.00000 0.00068
Tl7 -0.00006 -0.00013 0.00000
Tl8 0.00000 -0.00022 0.00009
Tl9 -0.00076 -0.00004 0.00129
Tl10 -0.00002 -0.00005 -0.00014
Tl11 -0.00039 0.00011 -0.00025
Tl12 0.00069 -0.00019 -0.00043
Bi1 0.00012 0.00004 -0.00070
Bi2 -0.00053 0.00059 -0.00030
Bi3 -0.00038 0.00022 -0.00006
Bi4 0.00024 0.00026 -0.00044
Bi5 -0.00013 0.00013 -0.00037
Bi6 0.00034 -0.00007 -0.00029
Bi7 0.00025 0.00012 -0.00003
Bi8 -0.00016 0.00008 -0.00044
Bi9 0.00068 0.00059 0.00060

Sb4 moved by -0.01473 0.00286 0.00003; energy -502522.373817
Sb1 0.00098 0.00008 -0.00076
Sb2 -0.00139 0.00011 -0.00077
Sb3 -0.00092 0.00011 -0.00016
Sb4 0.08772 -0.01308 -0.00331
Sb5 0.00077 0.00005 -0.00049
Sb6 0.00075 -0.00010 0.00032
Sb7 0.00139 -0.00006 0.00056
Sb8 -0.02744 0.00974 0.02339
Sb9 0.00132 -0.00075 0.00149
Sb10 0.00066 -0.00002 -0.00091
Sb11 0.00001 0.00009 0.00003
Sb12 -0.00765 0.00037 -0.00381
Sb13 -0.00078 0.00011 0.00034
Sb14 -0.00530 0.00157 0.00166
Sb15 -0.00104 0.00037 -0.00023
Sb16 0.00088 -0.00006 0.00050
Sb17 0.00090 -0.00035 -0.00026
Sb18 -0.03513 0.00150 -0.02400
Sb19 0.00344 -0.00018 -0.00050
Sb20 0.00354 -0.00043 -0.00153
Sb21 -0.00026 -0.00007 0.00023
Sb22 -0.00591 0.00167 0.00489
Sb23 -0.00113 0.00029 0.00052
Sb24 -0.00059 0.00007 0.00010
Sb25 -0.00826 0.00004 0.00251
Sb26 -0.00710 0.00035 -0.00129
Sb27 0.00127 -0.00019 -0.00009
Sb28 0.00542 -0.00082 -0.00095
Sb29 0.00275 -0.00021 -0.00073
Sb30 0.00121 -0.00008 -0.00034
Sb31 0.00075 -0.00024 -0.00117
Sb32 0.00045 0.00000 0.00014
Sb33 0.00057 -0.00005 0.00098
Sb34 -0.00045 0.00010 0.00034
Sb35 -0.00083 0.00000 0.00096
Sb36 0.00027 -0.00014 -0.00007
Sb37 -0.00111 0.00024 0.00125
Sb38 0.00054 -0.00007 -0.00017
Sb39 0.00007 0.00010 -0.00003
Tl1 0.00005 -0.00005 0.00049
Tl2 -0.00012 0.00001 -0.00031
Tl3 0.00020 -0.00008 -0.00063
Tl4 -0.00014 -0.00004 -0.00014
Tl5 -0.00048 -0.00029 0.00045
Tl6 0.00028 0.00009 0.00070
Tl7 -0.00009 -0.00013 0.00003
Tl8 -0.00006 -0.00024 0.00009
Tl9 -0.00081 -0.00001 0.00123
Tl10 0.00020 0.00005 -0.00018
Tl11 -0.00038 0.00006 -0.00021
Tl12 0.00074 -0.00017 -0.00053
Bi1 -0.00003 -0.00001 -0.00066
Bi2 -0.00148 0.00017 -0.00040
Bi3 -0.00855 0.00002 0.00221
Bi4 0.00026 0.00018 -0.00043
Bi5 -0.00013 0.00015 -0.00026
Bi6 0.00031 -0.00001 -0.00036
Bi7 0.00012 0.00012 -0.00004
Bi8 -0.00021 0.00003 -0.00052
Bi9 -0.00008 0.00016 0.00088

Sb4 moved by 0.01473 -0.00286 -0.00003; energy -502522.373721
Sb1 -0.00204 -0.00005 0.00121
Sb2 -0.00012 -0.00012 0.00064
Sb3 -0.00015 -0.00001 -0.00010
Sb4 -0.08728 0.01362 0.00557
Sb5 -0.00277 -0.00005 -0.00038
Sb6 0.00011 0.00015 -0.00025
Sb7 -0.00062 0.00008 -0.00108
Sb8 0.02863 -0.01035 -0.02435
Sb9 -0.00081 0.00088 -0.00088
Sb10 -0.00040 -0.00005 -0.00112
Sb11 -0.00019 0.00006 0.00013
Sb12 0.00608 -0.00048 0.00464
Sb13 0.00000 0.00003 0.00017
Sb14 0.00481 -0.00169 -0.00199
Sb15 -0.00103 0.00037 -0.00023
Sb16 -0.00038 0.00001 0.00030
Sb17 0.00057 0.00035 -0.00043
Sb18 0.03453 -0.00159 0.02323
Sb19 -0.00137 0.00010 0.00072
Sb20 -0.00106 0.00052 -0.00161
Sb21 -0.00030 -0.00008 0.00013
Sb22 0.00456 -0.00165 -0.00394
Sb23 0.00024 -0.00021 -0.00059
Sb24 -0.00052 -0.00008 0.00032
Sb25 0.00751 -0.00012 -0.00286
Sb26 0.00574 -0.00029 0.00132
Sb27 0.00003 0.00009 0.00048
Sb28 -0.00408 0.00076 0.00020
Sb29 -0.00131 0.00029 0.00099
Sb30 0.00008 0.00006 0.00061
Sb31 0.00000 0.00008 -0.00037
Sb32 0.00025 0.00005 -0.00009
Sb33 0.00058 -0.00001 0.00087
Sb34 -0.00031 0.00013 0.00028
Sb35 0.00076 -0.00010 0.00075
Sb36 -0.00047 0.00002 -0.00013
Sb37 0.00087 -0.00029 0.00146
Sb38 0.00006 0.00005 -0.00012
Sb39 0.00014 0.00007 -0.00008
Tl1 0.00009 0.00005 0.00062
Tl2 -0.00002 -0.00003 -0.00040
Tl3 0.00020 -0.00003 -0.00039
Tl4 -0.00015 -0.00011 -0.00015
Tl5 -0.00045 -0.00027 0.00045
Tl6 0.00009 -0.00002 0.00069
Tl7 -0.00004 -0.00012 0.00001
Tl8 0.00007 -0.00021 0.00006
Tl9 -0.00080 -0.00010 0.00135
Tl10 -0.00027 0.00003 -0.00010
Tl11 -0.00036 0.00003 -0.00030
Tl12 0.00069 -0.00020 -0.00044
Bi1 0.00032 0.00008 -0.00076
Bi2 0.00054 -0.00009 -0.00032
Bi3 0.00761 0.00004 -0.00245
Bi4 0.00025 0.00023 -0.00051
Bi5 -0.00011 0.00009 -0.00040
Bi6 0.00028 -0.00001 -0.00023
Bi7 0.00035 0.00004 -0.00006
Bi8 -0.00005 -0.00001 -0.00038
Bi9 0.00139 0.00006 0.00032

Sb4 moved by -0.00173 0.00083 -0.01488; energy -502522.373813
Sb1 -0.00094 -0.00004 -0.00208
Sb2 -0.00061 0.00002 -0.00077
Sb3 -0.00062 0.00006 -0.00027
Sb4 0.00553 -0.00425 0.08650
Sb5 -0.00130 -0.00008 -0.00178
Sb6 0.00064 -0.00004 0.00021
Sb7 0.00104 0.00000 0.00112
Sb8 0.02157 0.00329 -0.05141
Sb9 0.00110 -0.00008 -0.00204
Sb10 0.00043 0.00006 -0.00091
Sb11 -0.00008 0.00006 0.00004
Sb12 -0.00311 0.00001 -0.00260
Sb13 -0.00045 0.00009 0.00017
Sb14 0.00382 0.00031 -0.00431
Sb15 -0.00109 0.00028 -0.00019
Sb16 0.00047 -0.00002 0.00074
Sb17 0.00086 -0.00002 0.00083
Sb18 -0.02672 0.00048 -0.02990
Sb19 0.00112 -0.00003 -0.00113
Sb20 0.00140 -0.00009 0.00128
Sb21 -0.00026 -0.00006 0.00027
Sb22 0.00034 0.00038 -0.00339
Sb23 -0.00067 0.00012 -0.00062
Sb24 -0.00055 0.00004 0.00010
Sb25 0.00078 -0.00004 0.00685
Sb26 -0.00569 0.00009 -0.00222
Sb27 0.00044 -0.00011 0.00029
Sb28 0.00080 -0.00019 0.00130
Sb29 -0.00056 0.00002 -0.00292
Sb30 0.00033 0.00006 -0.00002
Sb31 0.00017 -0.00013 -0.00052
Sb32 0.00037 0.00002 0.00009
Sb33 0.00068 -0.00008 0.00100
Sb34 -0.00029 0.00007 0.00030
Sb35 -0.00064 -0.00013 0.00021
Sb36 0.00004 -0.00003 0.00008
Sb37 0.00049 0.00003 0.00042
Sb38 0.00033 -0.00004 -0.00019
Sb39 0.00004 0.00008 0.00001
Tl1 0.00003 -0.00003 0.00050
Tl2 -0.00017 0.00002 -0.00004
Tl3 0.00014 -0.00006 -0.00061
Tl4 -0.00013 -0.00007 -0.00020
Tl5 -0.00047 -0.00029 0.00049
Tl6 0.00020 0.00007 0.00079
Tl7 -0.00012 -0.00014 0.00002
Tl8 -0.00001 -0.00024 0.00012
Tl9 -0.00088 -0.00005 0.00121
Tl10 -0.00008 0.00009 0.00002
Tl11 -0.00034 0.00005 -0.00035
Tl12 0.00078 -0.00025 -0.00046
Bi1 0.00014 0.00005 -0.00069
Bi2 -0.00067 0.00007 -0.00074
Bi3 0.00127 -0.00002 0.00677
Bi4 0.00033 0.00029 -0.00052
Bi5 -0.00007 0.00021 -0.00030
Bi6 0.00028 -0.00002 -0.00024
Bi7 0.00013 0.00011 -0.00013
Bi8 -0.00012 0.00001 -0.00054
Bi9 0.00058 0.00008 0.00040

Sb4 moved by 0.00173 -0.00083 0.01488; energy -502522.373759
Sb1 -0.00015 0.00008 0.00247
Sb2 -0.00090 -0.00002 0.00065
Sb3 -0.00044 0.00004 0.00000
Sb4 -0.00630 0.00398 -0.08547
Sb5 -0.00066 0.00008 0.00103
Sb6 0.00022 0.00009 -0.00016
Sb7 -0.00026 0.00002 -0.00165
Sb8 -0.01979 -0.00309 0.05066
Sb9 -0.00057 0.00016 0.00267
Sb10 -0.00016 -0.00014 -0.00114
Sb11 -0.00009 0.00008 0.00012
Sb12 0.00157 -0.00011 0.00344
Sb13 -0.00034 0.00005 0.00034
Sb14 -0.00438 -0.00047 0.00407
Sb15 -0.00098 0.00046 -0.00027
Sb16 0.00004 -0.00003 0.00006
Sb17 0.00061 0.00003 -0.00152
Sb18 0.02682 -0.00052 0.02997
Sb19 0.00094 -0.00006 0.00136
Sb20 0.00110 0.00018 -0.00448
Sb21 -0.00030 -0.00009 0.00008
Sb22 -0.00172 -0.00036 0.00436
Sb23 -0.00022 -0.00003 0.00056
Sb24 -0.00056 -0.00005 0.00033
Sb25 -0.00169 -0.00001 -0.00707
Sb26 0.00433 -0.00003 0.00227
Sb27 0.00086 0.00001 0.00009
Sb28 0.00055 0.00013 -0.00207
Sb29 0.00200 0.00006 0.00312
Sb30 0.00084 -0.00008 0.00022
Sb31 0.00056 -0.00003 -0.00104
Sb32 0.00033 0.00003 -0.00004
Sb33 0.00047 0.00002 0.00084
Sb34 -0.00047 0.00016 0.00033
Sb35 0.00057 0.00003 0.00152
Sb36 -0.00023 -0.00009 -0.00027
Sb37 -0.00074 -0.00009 0.00230
Sb38 0.00027 0.00001 -0.00010
Sb39 0.00018 0.00009 -0.00012
Tl1 0.00012 0.00003 0.00061
Tl2 0.00004 -0.00005 -0.00068
Tl3 0.00026 -0.00005 -0.00041
Tl4 -0.00016 -0.00008 -0.00009
Tl5 -0.00045 -0.00028 0.00042
Tl6 0.00016 -0.00001 0.00059
Tl7 0.00000 -0.00011 0.00002
Tl8 0.00002 -0.00021 0.00003
Tl9 -0.00072 -0.00006 0.00137
Tl10 0.00002 -0.00002 -0.00031
Tl11 -0.00041 0.00003 -0.00016
Tl12 0.00066 -0.00013 -0.00052
Bi1 0.00015 0.00001 -0.00073
Bi2 -0.00028 0.00002 0.00001
Bi3 -0.00198 0.00007 -0.00692
Bi4 0.00019 0.00013 -0.00042
Bi5 -0.00017 0.00003 -0.00036
Bi6 0.00031 0.00000 -0.00035
Bi7 0.00035 0.00004 0.00004
Bi8 -0.00014 0.00001 -0.00036
Bi9 0.00073 0.00014 0.00080

Sb5 moved by 0.00000 -0.01500 0.00000; energy -502522.373895
Sb1 -0.00053 -0.00061 0.00018
Sb2 -0.00080 -0.00025 -0.00007
Sb3 -0.00054 -0.00003 -0.00011
Sb4 -0.00061 -0.00032 -0.00002
Sb5 -0.00178 0.06813 0.00049
Sb6 0.00043 0.00019 0.00004
Sb7 0.00052 0.00045 -0.00020
Sb8 0.00051 0.00030 -0.00006
Sb9 0.00041 -0.00709 0.00045
Sb10 0.00012 0.00519 -0.00096
Sb11 0.00000 0.00009 0.00010
Sb12 -0.00087 -0.00145 0.00038
Sb13 -0.00040 -0.00001 0.00022
Sb14 -0.00026 -0.00017 -0.00031
Sb15 -0.00111 0.00032 -0.00027
Sb16 0.00030 0.00008 0.00040
Sb17 0.00072 0.00058 -0.00039
Sb18 0.00070 0.00136 0.00046
Sb19 0.00108 0.00083 0.00022
Sb20 0.00124 0.00085 -0.00152
Sb21 -0.00025 -0.00003 0.00025
Sb22 -0.00073 -0.00056 0.00032
Sb23 -0.00041 -0.00027 -0.00005
Sb24 -0.00060 -0.00008 0.00020
Sb25 -0.00049 -0.00887 -0.00014
Sb26 -0.00084 -0.00010 -0.00008
Sb27 0.00069 0.00018 0.00023
Sb28 0.00067 0.00069 -0.00033
Sb29 0.00082 0.00465 0.00013
Sb30 0.00139 -0.05197 -0.00087
Sb31 0.00033 0.00026 -0.00075
Sb32 0.00034 0.00005 0.00003
Sb33 0.00055 -0.00011 0.00088
Sb34 -0.00042 0.00008 0.00028
Sb35 -0.00005 -0.00897 0.00089
Sb36 -0.00005 -0.00001 -0.00005
Sb37 -0.00006 -0.00156 0.00131
Sb38 0.00029 0.00007 -0.00018
Sb39 0.00015 0.00016 0.00001
Tl1 0.00011 0.00006 0.00056
Tl2 -0.00004 -0.00006 -0.00034
Tl3 0.00020 -0.00003 -0.00051
Tl4 -0.00016 -0.00008 -0.00012
Tl5 -0.00044 -0.00023 0.00045
Tl6 0.00016 0.00008 0.00068
Tl7 -0.00008 -0.00012 0.00006
Tl8 0.00001 -0.00024 0.00005
Tl9 -0.00089 -0.00013 0.00129
Tl10 -0.00006 0.00069 -0.00016
Tl11 -0.00033 0.00002 -0.00026
Tl12 0.00071 -0.00019 -0.00049
Bi1 0.00017 -0.00009 -0.00077
Bi2 -0.00056 -0.00011 -0.00035
Bi3 -0.00042 -0.00172 -0.00023
Bi4 0.00034 0.00025 -0.00045
Bi5 -0.00018 0.00010 -0.00038
Bi6 0.00029 0.00000 -0.00024
Bi7 0.00019 0.00006 -0.00008
Bi8 -0.00012 -0.00006 -0.00046
Bi9 0.00060 -0.00024 0.00064

Sb5 moved by 0.00000 0.01500 0.00000; energy -502522.373949
Sb1 -0.00052 0.00064 0.00031
Sb2 -0.00073 0.00025 -0.00006
Sb3 -0.00053 0.00013 -0.00016
Sb4 -0.00060 0.00024 0.00017
Sb5 -0.00183 -0.06813 0.00047
Sb6 0.00044 -0.00014 0.00004
Sb7 0.00030 -0.00043 -0.00032
Sb8 0.00047 -0.00031 -0.00019
Sb9 0.00038 0.00718 0.00029
Sb10 0.00012 -0.00527 -0.00098
Sb11 -0.00017 0.00005 0.00006
Sb12 -0.00075 0.00135 0.00042
Sb13 -0.00038 0.00015 0.00029
Sb14 -0.00032 0.00003 -0.00012
Sb15 -0.00097 0.00042 -0.00020
Sb16 0.00020 -0.00013 0.00041
Sb17 0.00074 -0.00058 -0.00029
Sb18 0.00069 -0.00139 0.00022
Sb19 0.00101 -0.00092 0.00006
Sb20 0.00124 -0.00076 -0.00160
Sb21 -0.00031 -0.00012 0.00010
Sb22 -0.00058 0.00058 0.00054
Sb23 -0.00047 0.00036 -0.00004
Sb24 -0.00051 0.00008 0.00022
Sb25 -0.00040 0.00882 -0.00002
Sb26 -0.00065 0.00016 0.00002
Sb27 0.00061 -0.00028 0.00016
Sb28 0.00067 -0.00075 -0.00039
Sb29 0.00060 -0.00458 0.00003
Sb30 0.00127 0.05196 -0.00095
Sb31 0.00043 -0.00042 -0.00086
Sb32 0.00036 0.00000 0.00002
Sb33 0.00061 0.00005 0.00096
Sb34 -0.00033 0.00015 0.00035
Sb35 -0.00010 0.00886 0.00081
Sb36 -0.00015 -0.00012 -0.00014
Sb37 -0.00023 0.00150 0.00137
Sb38 0.00032 -0.00010 -0.00010
Sb39 0.00006 0.00002 -0.00012
Tl1 0.00004 -0.00007 0.00054
Tl2 -0.00010 0.00004 -0.00037
Tl3 0.00020 -0.00008 -0.00050
Tl4 -0.00013 -0.00007 -0.00017
Tl5 -0.00049 -0.00034 0.00046
Tl6 0.00023 -0.00002 0.00070
Tl7 -0.00004 -0.00012 -0.00002
Tl8 0.00000 -0.00021 0.00009
Tl9 -0.00072 0.00001 0.00129
Tl10 -0.00002 -0.00062 -0.00012
Tl11 -0.00042 0.00006 -0.00025
Tl12 0.00073 -0.00019 -0.00048
Bi1 0.00012 0.00016 -0.00065
Bi2 -0.00039 0.00019 -0.00038
Bi3 -0.00033 0.00177 0.00008
Bi4 0.00018 0.00016 -0.00049
Bi5 -0.00005 0.00015 -0.00029
Bi6 0.00030 -0.00002 -0.00035
Bi7 0.00028 0.00010 -0.00001
Bi8 -0.00014 0.00008 -0.00045
Bi9 0.00074 0.00046 0.00061

Sb5 moved by -0.01473 0.00286 0.00003; energy -502522.373843
Sb1 -0.00144 0.00015 0.00023
Sb2 -0.00115 0.00004 -0.00018
Sb3 -0.00064 0.00008 -0.00012
Sb4 0.00116 0.00005 -0.00042
Sb5 0.08310 -0.01264 -0.00470
Sb6 0.00071 -0.00004 0.00013
Sb7 0.00112 -0.00004 -0.00011
Sb8 0.00141 -0.00009 0.00041
Sb9 -0.03255 0.00141 -0.02188
Sb10 0.00172 -0.00102 -0.00018
Sb11 -0.00003 0.00004 0.00006
Sb12 -0.00171 0.00027 0.00093
Sb13 -0.00057 0.00007 0.00017
Sb14 -0.00835 -0.00011 0.00272
Sb15 -0.00110 0.00032 -0.00023
Sb16 0.00050 -0.00006 0.00047
Sb17 0.00150 -0.00016 -0.00065
Sb18 0.00072 -0.00034 0.00043
Sb19 0.00326 -0.00028 -0.00131
Sb20 0.00380 -0.00004 -0.00196
Sb21 -0.00016 -0.00005 0.00009
Sb22 -0.00156 0.00007 -0.00032
Sb23 -0.00051 0.00011 -0.00010
Sb24 -0.00071 0.00004 0.00023
Sb25 -0.00546 0.00165 0.00453
Sb26 -0.00901 -0.00002 0.00306
Sb27 0.00077 -0.00008 0.00014
Sb28 0.00101 -0.00017 -0.00006
Sb29 0.00592 -0.00080 -0.00024
Sb30 -0.02652 0.00961 0.02266
Sb31 0.00186 -0.00012 -0.00206
Sb32 0.00047 -0.00001 0.00006
Sb33 0.00080 -0.00003 0.00083
Sb34 -0.00058 0.00010 0.00034
Sb35 -0.00529 0.00168 0.00265
Sb36 0.00009 -0.00004 -0.00011
Sb37 -0.00764 0.00018 -0.00043
Sb38 0.00032 -0.00006 -0.00014
Sb39 0.00030 0.00006 -0.00002
Tl1 0.00007 0.00007 0.00048
Tl2 -0.00002 -0.00004 -0.00044
Tl3 0.00028 -0.00003 -0.00048
Tl4 -0.00025 -0.00004 -0.00023
Tl5 -0.00063 -0.00028 0.00034
Tl6 0.00037 -0.00001 0.00053
Tl7 0.00018 -0.00014 0.00022
Tl8 0.00003 -0.00024 0.00002
Tl9 -0.00070 -0.00005 0.00105
Tl10 0.00099 -0.00009 -0.00009
Tl11 -0.00049 0.00002 -0.00024
Tl12 0.00057 -0.00012 -0.00046
Bi1 0.00018 0.00012 -0.00009
Bi2 -0.00082 0.00009 -0.00033
Bi3 -0.00722 0.00042 -0.00415
Bi4 0.00026 0.00021 -0.00043
Bi5 -0.00029 0.00007 -0.00019
Bi6 0.00037 -0.00006 -0.00026
Bi7 0.00021 0.00007 -0.00003
Bi8 -0.00017 0.00006 -0.00042
Bi9 0.00152 0.00022 0.00031

Sb5 moved by 0.01473 -0.00286 -0.00003; energy -502522.373757
Sb1 0.00040 -0.00012 0.00026
Sb2 -0.00037 -0.00004 0.00006
Sb3 -0.00043 0.00002 -0.00015
Sb4 -0.00240 -0.00013 0.00057
Sb5 -0.08348 0.01325 0.00578
Sb6 0.00016 0.00009 -0.00005
Sb7 -0.00031 0.00006 -0.00042
Sb8 -0.00044 0.00007 -0.00063
Sb9 0.03119 -0.00137 0.02115
Sb10 -0.00148 0.00097 -0.00191
Sb11 -0.00015 0.00010 0.00010
Sb12 0.00009 -0.00037 -0.00013
Sb13 -0.00021 0.00007 0.00034
Sb14 0.00767 -0.00003 -0.00321
Sb15 -0.00097 0.00042 -0.00024
Sb16 0.00000 0.00001 0.00033
Sb17 -0.00003 0.00016 -0.00002
Sb18 0.00064 0.00031 0.00022
Sb19 -0.00118 0.00019 0.00165
Sb20 -0.00130 0.00013 -0.00117
Sb21 -0.00039 -0.00010 0.00026
Sb22 0.00024 -0.00005 0.00119
Sb23 -0.00036 -0.00002 0.00001
Sb24 -0.00039 -0.00004 0.00020
Sb25 0.00455 -0.00171 -0.00469
Sb26 0.00771 0.00004 -0.00324
Sb27 0.00053 -0.00002 0.00024
Sb28 0.00031 0.00012 -0.00066
Sb29 -0.00447 0.00088 0.00042
Sb30 0.02783 -0.01020 -0.02320
Sb31 -0.00092 -0.00005 0.00070
Sb32 0.00022 0.00006 -0.00001
Sb33 0.00034 -0.00004 0.00101
Sb34 -0.00018 0.00013 0.00028
Sb35 0.00517 -0.00175 -0.00087
Sb36 -0.00029 -0.00008 -0.00009
Sb37 0.00750 -0.00024 0.00317
Sb38 0.00028 0.00003 -0.00015
Sb39 -0.00008 0.00011 -0.00009
Tl1 0.00007 -0.00007 0.00063
Tl2 -0.00011 0.00002 -0.00026
Tl3 0.00012 -0.00008 -0.00054
Tl4 -0.00004 -0.00011 -0.00005
Tl5 -0.00029 -0.00028 0.00057
Tl6 -0.00002 0.00007 0.00085
Tl7 -0.00031 -0.00010 -0.00019
Tl8 -0.00002 -0.00022 0.00013
Tl9 -0.00091 -0.00006 0.00153
Tl10 -0.00106 0.00016 -0.00020
Tl11 -0.00026 0.00007 -0.00027
Tl12 0.00086 -0.00026 -0.00052
Bi1 0.00010 -0.00006 -0.00133
Bi2 -0.00012 -0.00001 -0.00040
Bi3 0.00650 -0.00037 0.00403
Bi4 0.00025 0.00021 -0.00051
Bi5 0.00006 0.00018 -0.00047
Bi6 0.00022 0.00004 -0.00033
Bi7 0.00027 0.00008 -0.00006
Bi8 -0.00009 -0.00005 -0.00048
Bi9 -0.00021 -0.00001 0.00090

Sb5 moved by -0.00173 0.00083 -0.01488; energy -502522.373806
Sb1 -0.00065 0.00005 -0.00005
Sb2 -0.00088 0.00002 -0.00025
Sb3 -0.00067 0.00003 -0.00022
Sb4 -0.00049 -0.00006 -0.00140
Sb5 0.00382 -0.00385 0.08394
Sb6 0.00055 0.00000 0.00024
Sb7 0.00067 0.00000 0.00010
Sb8 0.00129 -0.00002 0.00116
Sb9 -0.02587 0.00053 -0.02820
Sb10 0.00042 -0.00034 -0.00296
Sb11 -0.00001 0.00004 0.00007
Sb12 -0.00106 0.00007 -0.00038
Sb13 -0.00037 0.00005 0.00015
Sb14 0.00156 -0.00019 0.00748
Sb15 -0.00101 0.00039 -0.00025
Sb16 0.00026 -0.00004 0.00044
Sb17 0.00058 -0.00009 -0.00011
Sb18 0.00081 -0.00006 0.00145
Sb19 0.00035 -0.00009 -0.00347
Sb20 0.00096 0.00011 -0.00293
Sb21 -0.00026 -0.00007 0.00018
Sb22 -0.00059 0.00002 -0.00037
Sb23 -0.00038 0.00007 -0.00018
Sb24 -0.00048 0.00004 0.00015
Sb25 0.00085 0.00041 -0.00399
Sb26 0.00049 0.00001 0.00760
Sb27 0.00061 -0.00002 0.00028
Sb28 0.00086 -0.00008 -0.00011
Sb29 0.00091 -0.00015 0.00205
Sb30 0.02122 0.00301 -0.05141
Sb31 0.00049 0.00001 -0.00215
Sb32 0.00035 0.00005 0.00002
Sb33 0.00078 -0.00004 0.00133
Sb34 -0.00043 0.00007 0.00034
Sb35 0.00361 0.00047 -0.00309
Sb36 0.00000 -0.00002 -0.00007
Sb37 -0.00570 -0.00011 -0.00133
Sb38 0.00029 -0.00002 -0.00008
Sb39 0.00008 0.00007 0.00000
Tl1 0.00019 0.00005 0.00052
Tl2 -0.00004 -0.00006 -0.00034
Tl3 0.00022 -0.00007 -0.00065
Tl4 -0.00020 -0.00006 -0.00015
Tl5 -0.00057 -0.00026 0.00034
Tl6 0.00030 0.00007 0.00116
Tl7 -0.00007 -0.00012 -0.00006
Tl8 -0.00008 -0.00024 0.00015
Tl9 -0.00092 -0.00010 0.00119
Tl10 -0.00002 0.00005 0.00093
Tl11 -0.00035 0.00002 -0.00026
Tl12 0.00065 -0.00015 -0.00054
Bi1 0.00023 0.00003 -0.00074
Bi2 -0.00054 0.00007 -0.00052
Bi3 -0.00295 0.00007 -0.00296
Bi4 0.00020 0.00021 -0.00048
Bi5 -0.00006 0.00009 -0.00024
Bi6 0.00054 -0.00003 -0.00017
Bi7 0.00018 0.00008 -0.00006
Bi8 -0.00010 0.00002 -0.00050
Bi9 0.00041 0.00007 -0.00062

Sb5 moved by 0.00173 -0.00083 0.01488; energy -502522.373798
Sb1 -0.00040 -0.00001 0.00053
Sb2 -0.00065 -0.00003 0.00013
Sb3 -0.00040 0.00007 -0.00005
Sb4 -0.00077 -0.00001 0.00151
Sb5 -0.00549 0.00367 -0.08405
Sb6 0.00032 0.00005 -0.00017
Sb7 0.00013 0.00002 -0.00063
Sb8 -0.00031 0.00001 -0.00139
Sb9 0.02526 -0.00044 0.02827
Sb10 -0.00017 0.00026 0.00090
Sb11 -0.00016 0.00011 0.00008
Sb12 -0.00057 -0.00018 0.00119
Sb13 -0.00041 0.00009 0.00036
Sb14 -0.00200 0.00005 -0.00786
Sb15 -0.00106 0.00035 -0.00022
Sb16 0.00024 -0.00001 0.00036
Sb17 0.00089 0.00010 -0.00058
Sb18 0.00057 0.00003 -0.00079
Sb19 0.00171 0.00000 0.00372
Sb20 0.00154 -0.00002 -0.00020
Sb21 -0.00029 -0.00008 0.00018
Sb22 -0.00072 0.00001 0.00124
Sb23 -0.00049 0.00002 0.00009
Sb24 -0.00063 -0.00004 0.00028
Sb25 -0.00179 -0.00046 0.00386
Sb26 -0.00196 0.00004 -0.00761
Sb27 0.00069 -0.00008 0.00010
Sb28 0.00047 0.00003 -0.00063
Sb29 0.00053 0.00023 -0.00190
Sb30 -0.01931 -0.00283 0.05099
Sb31 0.00033 -0.00017 0.00069
Sb32 0.00035 0.00000 0.00003
Sb33 0.00036 -0.00003 0.00051
Sb34 -0.00032 0.00016 0.00028
Sb35 -0.00377 -0.00059 0.00495
Sb36 -0.00020 -0.00010 -0.00013
Sb37 0.00555 0.00005 0.00411
Sb38 0.00031 -0.00001 -0.00021
Sb39 0.00013 0.00011 -0.00012
Tl1 -0.00005 -0.00005 0.00059
Tl2 -0.00010 0.00004 -0.00038
Tl3 0.00018 -0.00004 -0.00037
Tl4 -0.00008 -0.00009 -0.00014
Tl5 -0.00035 -0.00031 0.00057
Tl6 0.00006 -0.00001 0.00020
Tl7 -0.00005 -0.00012 0.00010
Tl8 0.00010 -0.00021 -0.00001
Tl9 -0.00068 -0.00001 0.00139
Tl10 -0.00004 0.00002 -0.00124
Tl11 -0.00040 0.00006 -0.00024
Tl12 0.00079 -0.00023 -0.00044
Bi1 0.00005 0.00004 -0.00068
Bi2 -0.00041 0.00001 -0.00021
Bi3 0.00226 -0.00001 0.00285
Bi4 0.00032 0.00020 -0.00047
Bi5 -0.00017 0.00015 -0.00043
Bi6 0.00004 0.00000 -0.00042
Bi7 0.00030 0.00007 -0.00003
Bi8 -0.00016 0.00000 -0.00040
Bi9 0.00095 0.00014 0.00193

Sb6 moved by 0.00000 -0.01500 0.00000; energy -502522.373909
Sb1 -0.00046 0.00412 0.00026
Sb2 -0.00149 -0.05402 0.00104
Sb3 -0.00055 0.00044 0.00000
Sb4 -0.00064 0.00051 0.00006
Sb5 -0.00103 0.00016 -0.00045
Sb6 0.00113 0.07198 -0.00093
Sb7 0.00034 -0.00811 -0.00039
Sb8 0.00052 -0.00053 -0.00007
Sb9 0.00034 -0.00021 0.00037
Sb10 0.00011 -0.00011 -0.00101
Sb11 -0.00006 -0.00039 0.00011
Sb12 -0.00085 0.00146 0.00046
Sb13 -0.00036 0.00080 0.00032
Sb14 -0.00021 0.00007 -0.00020
Sb15 -0.00105 0.00047 -0.00026
Sb16 0.00019 -0.00051 0.00029
Sb17 0.00069 -0.00181 -0.00047
Sb18 0.00067 -0.00110 0.00031
Sb19 0.00102 -0.00017 0.00013
Sb20 0.00125 -0.00002 -0.00152
Sb21 -0.00025 -0.00113 0.00019
Sb22 -0.00068 0.00025 0.00044
Sb23 -0.00044 -0.00729 -0.00002
Sb24 -0.00052 0.00430 0.00024
Sb25 -0.00045 0.00039 -0.00012
Sb26 -0.00073 0.00013 -0.00003
Sb27 0.00067 -0.00064 0.00012
Sb28 0.00071 -0.00035 -0.00040
Sb29 0.00074 -0.00059 0.00009
Sb30 0.00056 -0.00024 0.00007
Sb31 0.00040 -0.00015 -0.00076
Sb32 0.00034 -0.00064 0.00001
Sb33 0.00056 -0.00003 0.00094
Sb34 -0.00040 0.00032 0.00035
Sb35 -0.00006 0.00003 0.00083
Sb36 -0.00011 -0.00023 -0.00018
Sb37 -0.00012 0.00000 0.00133
Sb38 0.00033 -0.00180 -0.00020
Sb39 0.00017 -0.00873 -0.00006
Tl1 0.00008 0.00002 0.00054
Tl2 -0.00008 0.00000 -0.00035
Tl3 0.00021 -0.00006 -0.00049
Tl4 -0.00012 -0.00005 -0.00013
Tl5 -0.00046 -0.00026 0.00047
Tl6 0.00020 0.00003 0.00071
Tl7 -0.00007 -0.00014 -0.00001
Tl8 0.00000 -0.00023 0.00008
Tl9 -0.00079 -0.00004 0.00129
Tl10 -0.00002 0.00003 -0.00015
Tl11 -0.00039 0.00004 -0.00027
Tl12 0.00070 -0.00019 -0.00048
Bi1 0.00015 0.00004 -0.00072
Bi2 -0.00048 0.00076 -0.00025
Bi3 -0.00043 0.00039 -0.00012
Bi4 0.00027 0.00027 -0.00049
Bi5 -0.00012 0.00004 -0.00035
Bi6 0.00031 -0.00004 -0.00028
Bi7 0.00024 0.00058 -0.00003
Bi8 -0.00019 0.00202 -0.00047
Bi9 0.00068 0.00011 0.00062

Sb6 moved by 0.00000 0.01500 0.00000; energy -502522.373877
Sb1 -0.00057 -0.00409 0.00025
Sb2 -0.00162 0.05401 0.00086
Sb3 -0.00053 -0.00034 -0.00020
Sb4 -0.00059 -0.00059 0.00013
Sb5 -0.00097 -0.00016 -0.00043
Sb6 0.00138 -0.07192 -0.00083
Sb7 0.00047 0.00813 -0.00020
Sb8 0.00046 0.00051 -0.00016
Sb9 0.00022 0.00030 0.00027
Sb10 0.00017 0.00003 -0.00103
Sb11 -0.00011 0.00053 0.00005
Sb12 -0.00079 -0.00156 0.00032
Sb13 -0.00039 -0.00067 0.00020
Sb14 -0.00027 -0.00021 -0.00020
Sb15 -0.00102 0.00027 -0.00019
Sb16 0.00032 0.00045 0.00051
Sb17 0.00074 0.00181 -0.00022
Sb18 0.00069 0.00106 0.00037
Sb19 0.00104 0.00008 0.00011
Sb20 0.00125 0.00011 -0.00159
Sb21 -0.00030 0.00098 0.00015
Sb22 -0.00064 -0.00023 0.00044
Sb23 -0.00067 0.00738 -0.00017
Sb24 -0.00053 -0.00431 0.00008
Sb25 -0.00045 -0.00044 -0.00012
Sb26 -0.00072 -0.00007 0.00000
Sb27 0.00071 0.00054 0.00028
Sb28 0.00062 0.00029 -0.00028
Sb29 0.00071 0.00066 0.00012
Sb30 0.00058 0.00022 0.00009
Sb31 0.00034 -0.00002 -0.00077
Sb32 0.00035 0.00068 0.00002
Sb33 0.00058 -0.00004 0.00090
Sb34 -0.00036 -0.00009 0.00028
Sb35 -0.00003 -0.00013 0.00088
Sb36 -0.00013 0.00010 -0.00007
Sb37 -0.00013 -0.00005 0.00136
Sb38 0.00031 0.00176 -0.00010
Sb39 0.00012 0.00891 -0.00007
Tl1 0.00007 -0.00002 0.00057
Tl2 -0.00005 -0.00003 -0.00036
Tl3 0.00019 -0.00005 -0.00053
Tl4 -0.00017 -0.00011 -0.00015
Tl5 -0.00046 -0.00031 0.00043
Tl6 0.00017 0.00003 0.00068
Tl7 -0.00006 -0.00011 0.00005
Tl8 0.00001 -0.00022 0.00007
Tl9 -0.00082 -0.00007 0.00129
Tl10 -0.00005 0.00004 -0.00013
Tl11 -0.00035 0.00004 -0.00024
Tl12 0.00073 -0.00019 -0.00050
Bi1 0.00013 0.00002 -0.00070
Bi2 -0.00047 -0.00067 -0.00050
Bi3 -0.00033 -0.00033 -0.00005
Bi4 0.00024 0.00015 -0.00046
Bi5 -0.00012 0.00021 -0.00031
Bi6 0.00028 0.00002 -0.00031
Bi7 0.00024 -0.00042 -0.00005
Bi8 -0.00008 -0.00200 -0.00041
Bi9 0.00064 0.00011 0.00057

Sb6 moved by -0.01473 0.00286 0.00003; energy -502522.373723
Sb1 0.00415 -0.00073 -0.00047
Sb2 -0.02889 0.01060 0.02420
Sb3 0.00039 -0.00004 -0.00075
Sb4 -0.00029 -0.00018 0.00027
Sb5 -0.00072 -0.00004 -0.00035
Sb6 0.08945 -0.01411 -0.00535
Sb7 -0.00478 0.00160 0.00371
Sb8 -0.00014 0.00008 -0.00066
Sb9 0.00014 0.00014 0.00026
Sb10 0.00010 -0.00007 -0.00099
Sb11 -0.00063 0.00014 0.00013
Sb12 -0.00068 -0.00040 0.00046
Sb13 0.00212 -0.00010 -0.00038
Sb14 -0.00020 -0.00011 -0.00027
Sb15 -0.00104 0.00034 -0.00047
Sb16 -0.00831 0.00012 0.00315
Sb17 -0.00523 0.00033 -0.00388
Sb18 -0.00020 0.00024 0.00082
Sb19 0.00075 0.00000 0.00020
Sb20 0.00109 0.00007 -0.00166
Sb21 -0.00118 0.00005 0.00013
Sb22 0.00028 -0.00006 0.00100
Sb23 -0.03525 0.00156 -0.02284
Sb24 0.00057 -0.00082 0.00168
Sb25 0.00009 -0.00008 0.00001
Sb26 -0.00049 0.00001 -0.00006
Sb27 -0.00752 0.00003 0.00248
Sb28 0.00207 0.00006 -0.00090
Sb29 -0.00017 0.00018 0.00012
Sb30 0.00026 0.00000 0.00007
Sb31 0.00023 -0.00002 -0.00076
Sb32 -0.00060 0.00016 0.00018
Sb33 0.00050 0.00003 0.00083
Sb34 0.00021 0.00008 0.00033
Sb35 0.00013 -0.00005 0.00093
Sb36 0.00103 0.00004 -0.00038
Sb37 -0.00010 -0.00008 0.00145
Sb38 -0.00663 0.00034 -0.00205
Sb39 -0.00534 0.00168 0.00174
Tl1 0.00002 0.00007 0.00069
Tl2 -0.00001 -0.00005 -0.00041
Tl3 0.00017 -0.00007 -0.00048
Tl4 -0.00010 -0.00011 -0.00016
Tl5 -0.00042 -0.00032 0.00051
Tl6 0.00014 0.00002 0.00067
Tl7 -0.00004 -0.00013 0.00008
Tl8 0.00029 -0.00021 0.00015
Tl9 -0.00076 -0.00006 0.00126
Tl10 -0.00009 0.00004 -0.00019
Tl11 -0.00032 0.00005 -0.00022
Tl12 0.00062 -0.00020 -0.00047
Bi1 0.00016 0.00002 -0.00065
Bi2 0.00115 -0.00012 -0.00141
Bi3 0.00021 -0.00009 -0.00033
Bi4 0.00025 0.00022 -0.00043
Bi5 -0.00018 0.00016 -0.00022
Bi6 0.00033 -0.00001 -0.00044
Bi7 0.00039 -0.00003 -0.00030
Bi8 0.00227 -0.00033 -0.00011
Bi9 0.00075 0.00014 0.00055

Sb6 moved by 0.01473 -0.00286 -0.00003; energy -502522.373779
Sb1 -0.00521 0.00076 0.00098
Sb2 0.02720 -0.01001 -0.02360
Sb3 -0.00164 0.00014 0.00034
Sb4 -0.00092 0.00010 -0.00008
Sb5 -0.00128 0.00004 -0.00052
Sb6 -0.09030 0.01354 0.00342
Sb7 0.00561 -0.00158 -0.00432
Sb8 0.00114 -0.00010 0.00044
Sb9 0.00043 -0.00005 0.00039
Sb10 0.00019 0.00000 -0.00105
Sb11 0.00045 0.00000 0.00001
Sb12 -0.00094 0.00029 0.00034
Sb13 -0.00290 0.00024 0.00090
Sb14 -0.00028 -0.00003 -0.00013
Sb15 -0.00103 0.00040 0.00000
Sb16 0.00864 -0.00013 -0.00225
Sb17 0.00667 -0.00032 0.00317
Sb18 0.00157 -0.00027 -0.00015
Sb19 0.00132 -0.00009 0.00004
Sb20 0.00140 0.00002 -0.00146
Sb21 0.00061 -0.00020 0.00022
Sb22 -0.00158 0.00008 -0.00014
Sb23 0.03640 -0.00142 0.02419
Sb24 -0.00163 0.00077 -0.00123
Sb25 -0.00098 0.00003 -0.00025
Sb26 -0.00097 0.00005 0.00004
Sb27 0.00901 -0.00014 -0.00201
Sb28 -0.00072 -0.00011 0.00022
Sb29 0.00162 -0.00010 0.00009
Sb30 0.00087 -0.00002 0.00009
Sb31 0.00052 -0.00014 -0.00077
Sb32 0.00128 -0.00011 -0.00013
Sb33 0.00065 -0.00009 0.00101
Sb34 -0.00094 0.00015 0.00029
Sb35 -0.00022 -0.00005 0.00078
Sb36 -0.00122 -0.00016 0.00018
Sb37 -0.00015 0.00002 0.00124
Sb38 0.00713 -0.00037 0.00170
Sb39 0.00556 -0.00154 -0.00193
Tl1 0.00013 -0.00008 0.00043
Tl2 -0.00012 0.00002 -0.00030
Tl3 0.00022 -0.00004 -0.00054
Tl4 -0.00019 -0.00004 -0.00013
Tl5 -0.00051 -0.00025 0.00040
Tl6 0.00023 0.00004 0.00071
Tl7 -0.00008 -0.00011 -0.00004
Tl8 -0.00028 -0.00024 0.00000
Tl9 -0.00084 -0.00006 0.00132
Tl10 0.00002 0.00003 -0.00009
Tl11 -0.00042 0.00004 -0.00029
Tl12 0.00081 -0.00018 -0.00051
Bi1 0.00012 0.00004 -0.00076
Bi2 -0.00210 0.00020 0.00063
Bi3 -0.00098 0.00015 0.00017
Bi4 0.00027 0.00020 -0.00052
Bi5 -0.00005 0.00009 -0.00044
Bi6 0.00026 -0.00001 -0.00015
Bi7 0.00008 0.00019 0.00021
Bi8 -0.00251 0.00036 -0.00076
Bi9 0.00057 0.00008 0.00063

Sb6 moved by -0.00173 0.00083 -0.01488; energy -502522.373750
Sb1 -0.00048 -0.00016 0.00191
Sb2 0.01958 0.00299 -0.05106
Sb3 -0.00136 0.00012 -0.00075
Sb4 -0.00029 -0.00012 0.00027
Sb5 -0.00088 -0.00001 -0.00023
Sb6 0.00654 -0.00393 0.08584
Sb7 0.00159 0.00038 -0.00392
Sb8 0.00059 0.00002 -0.00067
Sb9 0.00027 0.00012 0.00016
Sb10 0.00022 -0.00003 -0.00104
Sb11 -0.00011 0.00010 -0.00008
Sb12 -0.00070 -0.00007 0.00153
Sb13 -0.00052 0.00012 -0.00112
Sb14 -0.00032 -0.00011 -0.00013
Sb15 -0.00108 0.00032 -0.00005
Sb16 0.00104 -0.00008 0.00724
Sb17 -0.00161 0.00000 -0.00288
Sb18 0.00033 0.00009 -0.00043
Sb19 0.00101 -0.00005 0.00005
Sb20 0.00127 0.00005 -0.00167
Sb21 0.00004 0.00000 -0.00076
Sb22 0.00015 0.00000 0.00168
Sb23 -0.02726 0.00052 -0.02937
Sb24 0.00113 -0.00015 -0.00255
Sb25 -0.00026 -0.00001 0.00023
Sb26 -0.00066 0.00006 -0.00006
Sb27 0.00235 -0.00010 0.00703
Sb28 0.00043 -0.00008 -0.00191
Sb29 0.00058 0.00006 -0.00019
Sb30 0.00044 0.00000 -0.00007
Sb31 0.00019 -0.00010 -0.00084
Sb32 -0.00036 -0.00003 -0.00054
Sb33 0.00062 -0.00002 0.00092
Sb34 -0.00008 0.00015 0.00050
Sb35 -0.00001 -0.00007 0.00091
Sb36 -0.00049 -0.00010 -0.00125
Sb37 -0.00012 -0.00004 0.00144
Sb38 -0.00479 0.00000 -0.00277
Sb39 0.00402 0.00059 -0.00417
Tl1 0.00009 0.00006 0.00064
Tl2 -0.00008 -0.00008 -0.00037
Tl3 0.00013 -0.00003 -0.00043
Tl4 -0.00011 -0.00010 -0.00006
Tl5 -0.00046 -0.00029 0.00052
Tl6 0.00018 0.00000 0.00069
Tl7 -0.00003 -0.00016 -0.00005
Tl8 0.00002 -0.00027 0.00007
Tl9 -0.00073 -0.00008 0.00128
Tl10 -0.00004 0.00006 -0.00019
Tl11 -0.00037 0.00005 -0.00022
Tl12 0.00070 -0.00015 -0.00057
Bi1 0.00008 0.00004 -0.00076
Bi2 -0.00124 0.00008 -0.00369
Bi3 -0.00057 -0.00001 0.00010
Bi4 0.00030 0.00022 -0.00047
Bi5 -0.00011 0.00020 -0.00022
Bi6 0.00023 -0.00003 -0.00045
Bi7 -0.00006 0.00004 0.00018
Bi8 0.00037 -0.00017 0.00217
Bi9 0.00070 0.00018 0.00061

Sb6 moved by 0.00173 -0.00083 0.01488; energy -502522.373820
Sb1 -0.00057 0.00020 -0.00137
Sb2 -0.02188 -0.00321 0.05145
Sb3 0.00021 -0.00002 0.00042
Sb4 -0.00093 0.00004 -0.00007
Sb5 -0.00113 0.00001 -0.00065
Sb6 -0.00604 0.00417 -0.08646
Sb7 -0.00073 -0.00036 0.00329
Sb8 0.00040 -0.00003 0.00044
Sb9 0.00030 -0.00004 0.00048
Sb10 0.00007 -0.00004 -0.00100
Sb11 -0.00006 0.00004 0.00023
Sb12 -0.00093 -0.00003 -0.00073
Sb13 -0.00025 0.00002 0.00163
Sb14 -0.00016 -0.00003 -0.00026
Sb15 -0.00099 0.00042 -0.00040
Sb16 -0.00052 0.00004 -0.00648
Sb17 0.00303 0.00000 0.00216
Sb18 0.00104 -0.00013 0.00108
Sb19 0.00106 -0.00004 0.00019
Sb20 0.00123 0.00004 -0.00145
Sb21 -0.00059 -0.00015 0.00109
Sb22 -0.00146 0.00002 -0.00082
Sb23 0.02759 -0.00043 0.02984
Sb24 -0.00218 0.00015 0.00297
Sb25 -0.00063 -0.00004 -0.00048
Sb26 -0.00080 0.00000 0.00003
Sb27 -0.00112 0.00001 -0.00667
Sb28 0.00095 0.00002 0.00127
Sb29 0.00088 0.00001 0.00040
Sb30 0.00070 -0.00002 0.00023
Sb31 0.00056 -0.00006 -0.00069
Sb32 0.00105 0.00007 0.00058
Sb33 0.00053 -0.00005 0.00092
Sb34 -0.00066 0.00008 0.00013
Sb35 -0.00009 -0.00003 0.00080
Sb36 0.00025 -0.00002 0.00094
Sb37 -0.00013 -0.00002 0.00125
Sb38 0.00530 -0.00003 0.00240
Sb39 -0.00373 -0.00040 0.00391
Tl1 0.00006 -0.00007 0.00047
Tl2 -0.00005 0.00005 -0.00034
Tl3 0.00027 -0.00009 -0.00058
Tl4 -0.00017 -0.00005 -0.00023
Tl5 -0.00046 -0.00028 0.00039
Tl6 0.00019 0.00007 0.00070
Tl7 -0.00009 -0.00008 0.00009
Tl8 -0.00001 -0.00019 0.00008
Tl9 -0.00087 -0.00003 0.00129
Tl10 -0.00003 0.00001 -0.00010
Tl11 -0.00038 0.00003 -0.00029
Tl12 0.00073 -0.00022 -0.00041
Bi1 0.00020 0.00003 -0.00066
Bi2 0.00031 0.00000 0.00297
Bi3 -0.00020 0.00007 -0.00026
Bi4 0.00022 0.00020 -0.00047
Bi5 -0.00013 0.00005 -0.00044
Bi6 0.00036 0.00001 -0.00014
Bi7 0.00054 0.00011 -0.00026
Bi8 -0.00062 0.00018 -0.00301
Bi9 0.00062 0.00004 0.00058

Sb7 moved by 0.00000 -0.01500 0.00000; energy -502522.373953
Sb1 -0.00146 -0.05065 0.00151
Sb2 -0.00072 0.00461 0.00001
Sb3 -0.00055 0.00019 -0.00010
Sb4 -0.00061 0.00031 0.00011
Sb5 -0.00097 0.00044 -0.00043
Sb6 0.00051 -0.00809 -0.00006
Sb7 0.00126 0.06766 -0.00145
Sb8 0.00053 -0.00024 -0.00012
Sb9 0.00021 -0.00075 0.00028
Sb10 0.00013 -0.00031 -0.00103
Sb11 -0.00011 -0.00015 0.00008
Sb12 -0.00083 0.00108 0.00043
Sb13 -0.00040 0.00091 0.00029
Sb14 -0.00023 0.00071 -0.00021
Sb15 -0.00107 0.00035 -0.00028
Sb16 0.00021 -0.00035 0.00030
Sb17 0.00070 0.00021 -0.00037
Sb18 0.00071 -0.00957 0.00017
Sb19 0.00106 -0.00146 0.00002
Sb20 0.00124 -0.00038 -0.00151
Sb21 -0.00032 -0.00023 0.00017
Sb22 -0.00070 -0.00749 0.00047
Sb23 -0.00044 0.00083 0.00004
Sb24 -0.00058 0.00213 0.00021
Sb25 -0.00054 0.00156 -0.00003
Sb26 -0.00076 0.00065 -0.00008
Sb27 0.00073 -0.00217 0.00011
Sb28 0.00072 -0.00021 -0.00042
Sb29 0.00069 -0.00190 0.00002
Sb30 0.00059 -0.00062 0.00005
Sb31 0.00035 -0.00033 -0.00077
Sb32 0.00040 -0.00035 0.00006
Sb33 0.00055 -0.00009 0.00094
Sb34 -0.00034 0.00042 0.00030
Sb35 -0.00012 0.00018 0.00088
Sb36 -0.00010 -0.00087 -0.00010
Sb37 -0.00005 0.00017 0.00136
Sb38 0.00036 -0.00072 -0.00017
Sb39 0.00008 -0.00092 -0.00003
Tl1 0.00006 -0.00002 0.00049
Tl2 -0.00007 -0.00001 -0.00038
Tl3 0.00019 -0.00010 -0.00051
Tl4 -0.00015 -0.00004 -0.00012
Tl5 -0.00050 -0.00029 0.00044
Tl6 0.00020 0.00000 0.00067
Tl7 -0.00008 -0.00011 0.00000
Tl8 0.00001 -0.00025 0.00014
Tl9 -0.00076 -0.00004 0.00127
Tl10 -0.00004 0.00003 -0.00017
Tl11 -0.00036 0.00006 -0.00025
Tl12 0.00072 -0.00018 -0.00048
Bi1 0.00019 0.00003 -0.00062
Bi2 -0.00048 0.00107 -0.00018
Bi3 -0.00037 0.00420 0.00004
Bi4 0.00031 0.00028 -0.00044
Bi5 -0.00011 0.00008 -0.00035
Bi6 0.00030 -0.00004 -0.00033
Bi7 0.00026 0.00028 -0.00003
Bi8 -0.00017 0.00025 -0.00044
Bi9 0.00068 0.00024 0.00063

Sb7 moved by 0.00000 0.01500 0.00000; energy -502522.373897
Sb1 -0.00111 0.05067 0.00089
Sb2 -0.00075 -0.00463 -0.00021
Sb3 -0.00052 -0.00009 -0.00017
Sb4 -0.00060 -0.00039 0.00010
Sb5 -0.00104 -0.00044 -0.00045
Sb6 0.00042 0.00814 0.00012
Sb7 0.00112 -0.06763 -0.00088
Sb8 0.00046 0.00023 -0.00007
Sb9 0.00033 0.00084 0.00035
Sb10 0.00015 0.00023 -0.00101
Sb11 -0.00007 0.00030 0.00007
Sb12 -0.00078 -0.00118 0.00033
Sb13 -0.00039 -0.00077 0.00023
Sb14 -0.00026 -0.00086 -0.00018
Sb15 -0.00100 0.00039 -0.00019
Sb16 0.00026 0.00030 0.00046
Sb17 0.00079 -0.00021 -0.00027
Sb18 0.00064 0.00954 0.00046
Sb19 0.00100 0.00137 0.00021
Sb20 0.00125 0.00047 -0.00161
Sb21 -0.00023 0.00009 0.00018
Sb22 -0.00084 0.00752 0.00031
Sb23 -0.00042 -0.00074 -0.00012
Sb24 -0.00056 -0.00214 0.00023
Sb25 -0.00038 -0.00161 -0.00022
Sb26 -0.00069 -0.00059 0.00005
Sb27 0.00061 0.00207 0.00027
Sb28 0.00069 0.00015 -0.00028
Sb29 0.00071 0.00198 0.00017
Sb30 0.00055 0.00060 0.00011
Sb31 0.00040 0.00017 -0.00076
Sb32 0.00030 0.00040 -0.00001
Sb33 0.00060 0.00002 0.00091
Sb34 -0.00041 -0.00019 0.00033
Sb35 0.00003 -0.00028 0.00084
Sb36 -0.00010 0.00075 -0.00011
Sb37 -0.00020 -0.00022 0.00132
Sb38 0.00025 0.00068 -0.00012
Sb39 0.00014 0.00109 -0.00009
Tl1 0.00008 0.00002 0.00061
Tl2 -0.00007 -0.00001 -0.00033
Tl3 0.00021 -0.00002 -0.00051
Tl4 -0.00014 -0.00011 -0.00016
Tl5 -0.00042 -0.00028 0.00046
Tl6 0.00016 0.00006 0.00071
Tl7 -0.00005 -0.00014 0.00004
Tl8 0.00000 -0.00020 0.00001
Tl9 -0.00085 -0.00007 0.00131
Tl10 -0.00003 0.00004 -0.00011
Tl11 -0.00038 0.00002 -0.00026
Tl12 0.00071 -0.00020 -0.00049
Bi1 0.00010 0.00003 -0.00079
Bi2 -0.00045 -0.00098 -0.00046
Bi3 -0.00038 -0.00414 -0.00018
Bi4 0.00021 0.00013 -0.00050
Bi5 -0.00012 0.00016 -0.00031
Bi6 0.00029 0.00002 -0.00025
Bi7 0.00022 -0.00012 -0.00007
Bi8 -0.00010 -0.00023 -0.00045
Bi9 0.00064 -0.00002 0.00055

Sb7 moved by -0.01473 0.00286 0.00003; energy -502522.373780
Sb1 -0.02752 0.00975 0.02243
Sb2 0.00052 -0.00085 0.00069
Sb3 0.00010 0.00004 0.00023
Sb4 0.00041 -0.00014 0.00061
Sb5 -0.00027 0.00002 -0.00025
Sb6 -0.00479 0.00150 0.00178
Sb7 0.08489 -0.01309 -0.00277
Sb8 0.00169 0.00005 -0.00068
Sb9 -0.00062 0.00022 -0.00035
Sb10 -0.00029 -0.00004 -0.00111
Sb11 -0.00043 0.00010 -0.00009
Sb12 0.00208 -0.00028 -0.00074
Sb13 0.00008 -0.00013 0.00005
Sb14 0.00012 -0.00031 0.00001
Sb15 -0.00097 0.00039 -0.00027
Sb16 0.00193 0.00007 -0.00026
Sb17 -0.00589 -0.00002 0.00305
Sb18 -0.00517 0.00188 0.00523
Sb19 -0.00001 0.00034 0.00055
Sb20 0.00114 0.00017 -0.00163
Sb21 -0.00057 -0.00012 0.00013
Sb22 -0.03236 0.00149 -0.02020
Sb23 0.00184 -0.00011 -0.00082
Sb24 0.00216 -0.00037 0.00073
Sb25 -0.00029 -0.00038 0.00021
Sb26 0.00010 -0.00014 -0.00023
Sb27 -0.00697 0.00037 -0.00178
Sb28 -0.00704 0.00002 0.00175
Sb29 -0.00649 0.00042 -0.00443
Sb30 -0.00039 0.00007 0.00010
Sb31 -0.00002 -0.00001 -0.00072
Sb32 0.00004 0.00012 0.00018
Sb33 0.00061 0.00003 0.00084
Sb34 0.00014 0.00009 0.00041
Sb35 0.00034 -0.00004 0.00098
Sb36 -0.00114 0.00005 -0.00009
Sb37 -0.00018 -0.00010 0.00140
Sb38 -0.00065 0.00018 -0.00014
Sb39 -0.00094 0.00024 -0.00030
Tl1 0.00004 0.00008 0.00061
Tl2 -0.00001 -0.00004 -0.00036
Tl3 0.00022 -0.00001 -0.00051
Tl4 -0.00018 -0.00016 -0.00011
Tl5 -0.00047 -0.00028 0.00048
Tl6 0.00006 -0.00004 0.00065
Tl7 -0.00003 -0.00015 0.00002
Tl8 0.00010 -0.00023 0.00008
Tl9 -0.00076 -0.00006 0.00131
Tl10 -0.00006 0.00003 -0.00012
Tl11 -0.00045 0.00002 -0.00029
Tl12 0.00066 -0.00019 -0.00046
Bi1 0.00020 0.00010 -0.00066
Bi2 -0.00097 -0.00015 -0.00339
Bi3 0.00451 -0.00080 -0.00068
Bi4 0.00032 0.00020 -0.00043
Bi5 -0.00014 0.00009 -0.00034
Bi6 0.00030 -0.00004 -0.00036
Bi7 0.00056 0.00003 0.00006
Bi8 0.00003 0.00002 -0.00053
Bi9 0.00089 0.00009 0.00055

Sb7 moved by 0.01473 -0.00286 -0.00003; energy -502522.373793
Sb1 0.02627 -0.00916 -0.02126
Sb2 -0.00198 0.00081 -0.00078
Sb3 -0.00115 0.00005 -0.00050
Sb4 -0.00159 0.00006 -0.00043
Sb5 -0.00173 -0.00002 -0.00062
Sb6 0.00566 -0.00147 -0.00177
Sb7 -0.08570 0.01253 0.00038
Sb8 -0.00068 -0.00006 0.00049
Sb9 0.00117 -0.00012 0.00099
Sb10 0.00057 -0.00004 -0.00093
Sb11 0.00025 0.00004 0.00024
Sb12 -0.00369 0.00018 0.00146
Sb13 -0.00086 0.00026 0.00046
Sb14 -0.00060 0.00017 -0.00040
Sb15 -0.00110 0.00035 -0.00019
Sb16 -0.00140 -0.00011 0.00106
Sb17 0.00723 0.00005 -0.00359
Sb18 0.00655 -0.00190 -0.00464
Sb19 0.00209 -0.00042 -0.00033
Sb20 0.00136 -0.00008 -0.00148
Sb21 0.00001 -0.00003 0.00022
Sb22 0.03298 -0.00143 0.02239
Sb23 -0.00272 0.00020 0.00074
Sb24 -0.00324 0.00037 -0.00028
Sb25 -0.00059 0.00032 -0.00043
Sb26 -0.00156 0.00020 0.00021
Sb27 0.00815 -0.00047 0.00211
Sb28 0.00856 -0.00008 -0.00236
Sb29 0.00789 -0.00034 0.00460
Sb30 0.00152 -0.00008 0.00005
Sb31 0.00077 -0.00015 -0.00082
Sb32 0.00065 -0.00007 -0.00013
Sb33 0.00054 -0.00009 0.00100
Sb34 -0.00089 0.00014 0.00022
Sb35 -0.00044 -0.00007 0.00074
Sb36 0.00093 -0.00017 -0.00012
Sb37 -0.00006 0.00004 0.00129
Sb38 0.00125 -0.00021 -0.00016
Sb39 0.00115 -0.00007 0.00018
Tl1 0.00011 -0.00008 0.00050
Tl2 -0.00012 0.00001 -0.00035
Tl3 0.00018 -0.00010 -0.00051
Tl4 -0.00011 0.00001 -0.00017
Tl5 -0.00046 -0.00029 0.00043
Tl6 0.00031 0.00010 0.00074
Tl7 -0.00010 -0.00009 0.00001
Tl8 -0.00009 -0.00022 0.00007
Tl9 -0.00084 -0.00005 0.00127
Tl10 -0.00001 0.00005 -0.00017
Tl11 -0.00030 0.00006 -0.00021
Tl12 0.00077 -0.00019 -0.00052
Bi1 0.00008 -0.00004 -0.00075
Bi2 -0.00019 0.00023 0.00248
Bi3 -0.00529 0.00085 0.00055
Bi4 0.00020 0.00021 -0.00052
Bi5 -0.00009 0.00016 -0.00032
Bi6 0.00029 0.00002 -0.00023
Bi7 -0.00008 0.00013 -0.00015
Bi8 -0.00029 0.00000 -0.00037
Bi9 0.00043 0.00013 0.00064

Sb7 moved by -0.00173 0.00083 -0.01488; energy -502522.373784
Sb1 0.01775 0.00300 -0.04928
Sb2 0.00069 -0.00014 -0.00268
Sb3 -0.00011 0.00007 0.00019
Sb4 0.00034 -0.00008 0.00145
Sb5 -0.00075 0.00005 -0.00007
Sb6 0.00388 0.00038 -0.00391
Sb7 0.00883 -0.00392 0.08493
Sb8 0.00037 -0.00003 -0.00138
Sb9 0.00036 0.00015 -0.00045
Sb10 -0.00002 -0.00004 -0.00124
Sb11 -0.00021 0.00010 -0.00012
Sb12 -0.00126 -0.00005 -0.00301
Sb13 -0.00048 0.00005 0.00063
Sb14 -0.00005 -0.00016 0.00012
Sb15 -0.00100 0.00045 -0.00015
Sb16 0.00000 -0.00004 -0.00125
Sb17 0.00232 -0.00007 0.00697
Sb18 0.00217 0.00041 -0.00430
Sb19 0.00073 -0.00001 -0.00084
Sb20 0.00134 0.00008 -0.00183
Sb21 -0.00033 -0.00004 0.00000
Sb22 -0.02555 0.00046 -0.02733
Sb23 -0.00063 0.00006 -0.00124
Sb24 0.00013 -0.00010 0.00297
Sb25 -0.00043 -0.00004 0.00121
Sb26 -0.00099 0.00001 0.00029
Sb27 -0.00493 -0.00005 -0.00278
Sb28 0.00218 -0.00007 0.00654
Sb29 -0.00220 0.00009 -0.00289
Sb30 0.00043 -0.00002 -0.00020
Sb31 0.00037 -0.00013 -0.00101
Sb32 0.00033 0.00004 -0.00012
Sb33 0.00061 -0.00005 0.00094
Sb34 -0.00018 0.00008 0.00074
Sb35 0.00008 -0.00004 0.00113
Sb36 -0.00095 -0.00007 -0.00094
Sb37 -0.00021 0.00001 0.00142
Sb38 0.00027 -0.00001 -0.00038
Sb39 0.00026 0.00018 -0.00092
Tl1 0.00005 -0.00001 0.00055
Tl2 -0.00007 -0.00006 -0.00036
Tl3 0.00020 -0.00005 -0.00049
Tl4 -0.00017 -0.00011 -0.00008
Tl5 -0.00051 -0.00024 0.00048
Tl6 0.00014 -0.00003 0.00069
Tl7 -0.00001 -0.00015 -0.00006
Tl8 0.00006 -0.00033 0.00015
Tl9 -0.00077 -0.00009 0.00129
Tl10 0.00001 0.00006 -0.00022
Tl11 -0.00042 0.00006 -0.00025
Tl12 0.00072 -0.00018 -0.00058
Bi1 0.00015 0.00007 -0.00064
Bi2 -0.00349 0.00012 -0.00279
Bi3 -0.00040 -0.00013 0.00174
Bi4 0.00028 0.00019 -0.00050
Bi5 -0.00019 0.00017 -0.00038
Bi6 0.00028 -0.00005 -0.00035
Bi7 0.00044 0.00010 0.00017
Bi8 -0.00019 -0.00002 -0.00026
Bi9 0.00073 0.00016 0.00069

Sb7 moved by 0.00173 -0.00083 0.01488; energy -502522.373792
Sb1 -0.01955 -0.00317 0.05028
Sb2 -0.00216 0.00013 0.00256
Sb3 -0.00095 0.00003 -0.00044
Sb4 -0.00154 0.00000 -0.00125
Sb5 -0.00126 -0.00005 -0.00081
Sb6 -0.00295 -0.00032 0.00383
Sb7 -0.00825 0.00412 -0.08609
Sb8 0.00067 0.00002 0.00124
Sb9 0.00018 -0.00006 0.00108
Sb10 0.00030 -0.00004 -0.00080
Sb11 0.00003 0.00004 0.00027
Sb12 -0.00034 -0.00005 0.00380
Sb13 -0.00028 0.00009 -0.00010
Sb14 -0.00042 0.00001 -0.00050
Sb15 -0.00107 0.00029 -0.00031
Sb16 0.00046 -0.00001 0.00192
Sb17 -0.00085 0.00007 -0.00766
Sb18 -0.00076 -0.00045 0.00486
Sb19 0.00136 -0.00008 0.00105
Sb20 0.00117 0.00001 -0.00129
Sb21 -0.00023 -0.00011 0.00035
Sb22 0.02537 -0.00044 0.02871
Sb23 -0.00025 0.00003 0.00117
Sb24 -0.00122 0.00009 -0.00247
Sb25 -0.00046 -0.00001 -0.00143
Sb26 -0.00047 0.00005 -0.00031
Sb27 0.00613 -0.00005 0.00308
Sb28 -0.00090 0.00002 -0.00728
Sb29 0.00358 -0.00002 0.00305
Sb30 0.00072 0.00001 0.00036
Sb31 0.00038 -0.00004 -0.00053
Sb32 0.00036 0.00000 0.00016
Sb33 0.00055 -0.00002 0.00090
Sb34 -0.00057 0.00015 -0.00009
Sb35 -0.00018 -0.00006 0.00059
Sb36 0.00073 -0.00005 0.00072
Sb37 -0.00004 -0.00006 0.00128
Sb38 0.00034 -0.00002 0.00008
Sb39 -0.00005 0.00000 0.00078
Tl1 0.00009 0.00001 0.00056
Tl2 -0.00006 0.00003 -0.00035
Tl3 0.00020 -0.00007 -0.00053
Tl4 -0.00012 -0.00005 -0.00021
Tl5 -0.00041 -0.00033 0.00043
Tl6 0.00023 0.00009 0.00070
Tl7 -0.00012 -0.00009 0.00010
Tl8 -0.00005 -0.00013 -0.00001
Tl9 -0.00083 -0.00002 0.00128
Tl10 -0.00007 0.00002 -0.00006
Tl11 -0.00033 0.00003 -0.00026
Tl12 0.00071 -0.00019 -0.00040
Bi1 0.00013 0.00000 -0.00078
Bi2 0.00239 -0.00003 0.00197
Bi3 -0.00038 0.00018 -0.00184
Bi4 0.00024 0.00023 -0.00044
Bi5 -0.00005 0.00008 -0.00028
Bi6 0.00031 0.00003 -0.00023
Bi7 0.00004 0.00005 -0.00026
Bi8 -0.00007 0.00004 -0.00064
Bi9 0.00059 0.00006 0.00050

Sb8 moved by 0.00000 -0.01500 0.00000; energy -502522.373923
Sb1 -0.00055 0.00050 0.00037
Sb2 -0.00084 0.00005 -0.00006
Sb3 -0.00056 0.00033 -0.00012
Sb4 -0.00158 -0.05372 0.00134
Sb5 -0.00102 0.00031 -0.00043
Sb6 0.00043 -0.00050 0.00002
Sb7 0.00040 -0.00023 -0.00033
Sb8 0.00134 0.07136 -0.00126
Sb9 0.00034 -0.00818 0.00017
Sb10 0.00006 -0.00057 -0.00101
Sb11 -0.00009 0.00004 0.00005
Sb12 -0.00074 0.00077 0.00047
Sb13 -0.00041 0.00042 0.00029
Sb14 -0.00024 0.00417 -0.00012
Sb15 -0.00110 0.00039 -0.00019
Sb16 0.00030 -0.00059 0.00038
Sb17 0.00078 -0.00212 -0.00039
Sb18 0.00066 -0.00039 0.00033
Sb19 0.00099 -0.00180 0.00002
Sb20 0.00128 -0.00126 -0.00157
Sb21 -0.00029 -0.00018 0.00014
Sb22 -0.00062 0.00434 0.00048
Sb23 -0.00047 0.00229 0.00003
Sb24 -0.00055 0.00013 0.00016
Sb25 -0.00051 -0.00739 -0.00011
Sb26 -0.00079 0.00146 0.00000
Sb27 0.00073 -0.00118 0.00020
Sb28 0.00079 -0.00850 -0.00046
Sb29 0.00075 -0.00062 0.00008
Sb30 0.00059 -0.00036 0.00010
Sb31 0.00042 -0.00075 -0.00075
Sb32 0.00039 -0.00009 0.00006
Sb33 0.00064 -0.00011 0.00096
Sb34 -0.00039 0.00020 0.00029
Sb35 -0.00003 0.00052 0.00082
Sb36 -0.00006 -0.00031 -0.00005
Sb37 -0.00020 0.00049 0.00133
Sb38 0.00033 -0.00021 -0.00015
Sb39 0.00008 -0.00016 -0.00005
Tl1 0.00006 -0.00002 0.00052
Tl2 -0.00011 -0.00001 -0.00039
Tl3 0.00022 -0.00008 -0.00052
Tl4 -0.00017 -0.00011 -0.00012
Tl5 -0.00046 -0.00028 0.00046
Tl6 0.00023 -0.00003 0.00065
Tl7 -0.00008 -0.00010 0.00001
Tl8 0.00001 -0.00022 0.00010
Tl9 -0.00078 -0.00008 0.00127
Tl10 -0.00002 0.00000 -0.00017
Tl11 -0.00037 0.00010 -0.00026
Tl12 0.00071 -0.00018 -0.00047
Bi1 0.00012 0.00001 -0.00063
Bi2 -0.00053 0.00072 -0.00035
Bi3 -0.00037 0.00072 -0.00004
Bi4 0.00027 0.00021 -0.00046
Bi5 -0.00011 0.00014 -0.00039
Bi6 0.00029 -0.00002 -0.00029
Bi7 0.00024 0.00012 -0.00003
Bi8 -0.00015 0.00010 -0.00045
Bi9 0.00073 0.00045 0.00057

Sb8 moved by 0.00000 0.01500 0.00000; energy -502522.373871
Sb1 -0.00052 -0.00046 0.00018
Sb2 -0.00069 -0.00006 -0.00007
Sb3 -0.00051 -0.00023 -0.00015
Sb4 -0.00122 0.05364 0.00086
Sb5 -0.00097 -0.00031 -0.00043
Sb6 0.00044 0.00055 0.00003
Sb7 0.00037 0.00024 -0.00025
Sb8 0.00131 -0.07137 -0.00079
Sb9 0.00023 0.00827 0.00041
Sb10 0.00019 0.00049 -0.00104
Sb11 -0.00008 0.00011 0.00010
Sb12 -0.00084 -0.00087 0.00033
Sb13 -0.00037 -0.00029 0.00023
Sb14 -0.00023 -0.00432 -0.00024
Sb15 -0.00097 0.00035 -0.00028
Sb16 0.00020 0.00054 0.00041
Sb17 0.00071 0.00213 -0.00030
Sb18 0.00071 0.00036 0.00036
Sb19 0.00104 0.00171 0.00021
Sb20 0.00122 0.00135 -0.00154
Sb21 -0.00026 0.00003 0.00022
Sb22 -0.00066 -0.00432 0.00030
Sb23 -0.00042 -0.00220 -0.00009
Sb24 -0.00056 -0.00013 0.00027
Sb25 -0.00060 0.00734 -0.00022
Sb26 -0.00070 -0.00140 -0.00003
Sb27 0.00058 0.00108 0.00018
Sb28 0.00062 0.00845 -0.00028
Sb29 0.00077 0.00070 0.00015
Sb30 0.00053 0.00035 0.00010
Sb31 0.00033 0.00058 -0.00078
Sb32 0.00031 0.00014 -0.00001
Sb33 0.00051 0.00004 0.00090
Sb34 -0.00037 0.00003 0.00034
Sb35 -0.00005 -0.00063 0.00088
Sb36 -0.00014 0.00018 -0.00014
Sb37 -0.00005 -0.00054 0.00135
Sb38 0.00028 0.00018 -0.00014
Sb39 0.00014 0.00034 -0.00007
Tl1 0.00009 0.00002 0.00059
Tl2 -0.00002 -0.00002 -0.00032
Tl3 0.00018 -0.00003 -0.00050
Tl4 -0.00012 -0.00005 -0.00017
Tl5 -0.00046 -0.00029 0.00045
Tl6 0.00014 0.00009 0.00073
Tl7 -0.00004 -0.00014 0.00003
Tl8 0.00000 -0.00023 0.00005
Tl9 -0.00082 -0.00004 0.00131
Tl10 -0.00005 0.00007 -0.00011
Tl11 -0.00037 -0.00001 -0.00025
Tl12 0.00073 -0.00019 -0.00050
Bi1 0.00017 0.00006 -0.00078
Bi2 -0.00042 -0.00063 -0.00037
Bi3 -0.00040 -0.00066 -0.00015
Bi4 0.00024 0.00021 -0.00048
Bi5 -0.00013 0.00011 -0.00027
Bi6 0.00030 0.00000 -0.00029
Bi7 0.00023 0.00003 -0.00006
Bi8 -0.00012 -0.00008 -0.00045
Bi9 0.00058 -0.00023 0.00061

Sb8 moved by -0.01473 0.00286 0.00003; energy -502522.373740
Sb1 0.00006 -0.00004 -0.00063
Sb2 -0.00007 -0.00003 0.00015
Sb3 -0.00027 0.00001 -0.00006
Sb4 -0.02873 0.01031 0.02424
Sb5 -0.00005 -0.00004 0.00024
Sb6 -0.00020 0.00016 0.00021
Sb7 0.00160 0.00009 -0.00054
Sb8 0.08897 -0.01388 -0.00564
Sb9 -0.00481 0.00167 0.00446
Sb10 -0.00043 0.00000 -0.00159
Sb11 -0.00014 0.00007 0.00005
Sb12 0.00171 -0.00015 -0.00018
Sb13 -0.00017 0.00003 0.00017
Sb14 0.00444 -0.00087 -0.00082
Sb15 -0.00109 0.00037 -0.00031
Sb16 -0.00061 0.00007 0.00044
Sb17 -0.00594 0.00037 -0.00155
Sb18 -0.00788 0.00007 0.00290
Sb19 -0.00513 0.00039 -0.00346
Sb20 0.00039 0.00032 -0.00117
Sb21 -0.00041 -0.00007 0.00023
Sb22 0.00052 -0.00081 0.00196
Sb23 0.00158 -0.00042 -0.00004
Sb24 -0.00014 -0.00007 0.00028
Sb25 -0.03486 0.00143 -0.02285
Sb26 -0.00050 -0.00029 -0.00008
Sb27 -0.00024 0.00019 0.00004
Sb28 -0.00459 0.00162 0.00131
Sb29 -0.00763 0.00006 0.00230
Sb30 0.00206 0.00002 -0.00048
Sb31 -0.00074 0.00007 -0.00060
Sb32 0.00033 0.00002 0.00001
Sb33 0.00055 -0.00003 0.00089
Sb34 -0.00046 0.00011 0.00028
Sb35 0.00029 -0.00016 0.00110
Sb36 -0.00048 -0.00001 -0.00017
Sb37 0.00067 -0.00018 0.00113
Sb38 -0.00005 0.00001 -0.00023
Sb39 0.00005 0.00015 0.00003
Tl1 0.00004 0.00001 0.00056
Tl2 -0.00012 0.00002 -0.00033
Tl3 0.00016 -0.00005 -0.00042
Tl4 -0.00016 -0.00009 -0.00016
Tl5 -0.00052 -0.00031 0.00046
Tl6 0.00007 0.00005 0.00067
Tl7 0.00006 -0.00015 -0.00007
Tl8 0.00005 -0.00025 0.00010
Tl9 -0.00075 -0.00003 0.00122
Tl10 -0.00015 0.00005 -0.00013
Tl11 -0.00034 0.00004 -0.00027
Tl12 0.00064 -0.00024 -0.00051
Bi1 0.00022 0.00006 -0.00054
Bi2 0.00006 -0.00008 -0.00043
Bi3 0.00114 -0.00012 -0.00121
Bi4 0.00033 0.00028 -0.00042
Bi5 -0.00010 0.00019 -0.00028
Bi6 0.00030 -0.00005 -0.00031
Bi7 0.00037 0.00004 -0.00003
Bi8 -0.00004 0.00001 -0.00039
Bi9 0.00114 0.00008 0.00050

Sb8 moved by 0.01473 -0.00286 -0.00003; energy -502522.373771
Sb1 -0.00128 0.00008 0.00098
Sb2 -0.00144 0.00003 -0.00028
Sb3 -0.00080 0.00009 -0.00021
Sb4 0.02734 -0.00979 -0.02333
Sb5 -0.00191 0.00004 -0.00113
Sb6 0.00106 -0.00010 -0.00014
Sb7 -0.00078 -0.00007 0.00001
Sb8 -0.08965 0.01325 0.00338
Sb9 0.00539 -0.00158 -0.00391
Sb10 0.00070 -0.00008 -0.00045
Sb11 -0.00004 0.00007 0.00010
Sb12 -0.00332 0.00005 0.00099
Sb13 -0.00061 0.00011 0.00034
Sb14 -0.00494 0.00073 0.00047
Sb15 -0.00099 0.00037 -0.00016
Sb16 0.00110 -0.00012 0.00036
Sb17 0.00731 -0.00036 0.00083
Sb18 0.00907 -0.00007 -0.00212
Sb19 0.00717 -0.00047 0.00366
Sb20 0.00212 -0.00023 -0.00197
Sb21 -0.00014 -0.00008 0.00012
Sb22 -0.00181 0.00079 -0.00107
Sb23 -0.00244 0.00051 -0.00002
Sb24 -0.00096 0.00007 0.00014
Sb25 0.03597 -0.00143 0.02405
Sb26 -0.00096 0.00034 0.00008
Sb27 0.00154 -0.00029 0.00033
Sb28 0.00593 -0.00171 -0.00209
Sb29 0.00927 0.00000 -0.00201
Sb30 -0.00091 -0.00003 0.00067
Sb31 0.00149 -0.00023 -0.00093
Sb32 0.00037 0.00003 0.00005
Sb33 0.00060 -0.00003 0.00096
Sb34 -0.00030 0.00012 0.00035
Sb35 -0.00037 0.00006 0.00062
Sb36 0.00028 -0.00012 -0.00003
Sb37 -0.00093 0.00012 0.00155
Sb38 0.00065 -0.00004 -0.00006
Sb39 0.00016 0.00002 -0.00014
Tl1 0.00011 -0.00002 0.00055
Tl2 -0.00002 -0.00005 -0.00039
Tl3 0.00024 -0.00006 -0.00060
Tl4 -0.00013 -0.00006 -0.00013
Tl5 -0.00041 -0.00026 0.00045
Tl6 0.00030 0.00001 0.00071
Tl7 -0.00018 -0.00009 0.00011
Tl8 -0.00003 -0.00020 0.00005
Tl9 -0.00085 -0.00008 0.00136
Tl10 0.00008 0.00002 -0.00016
Tl11 -0.00040 0.00005 -0.00023
Tl12 0.00079 -0.00013 -0.00047
Bi1 0.00006 0.00000 -0.00087
Bi2 -0.00100 0.00017 -0.00029
Bi3 -0.00192 0.00017 0.00099
Bi4 0.00018 0.00014 -0.00053
Bi5 -0.00013 0.00005 -0.00037
Bi6 0.00029 0.00003 -0.00028
Bi7 0.00011 0.00011 -0.00006
Bi8 -0.00022 0.00001 -0.00051
Bi9 0.00018 0.00014 0.00069

Sb8 moved by -0.00173 0.00083 -0.01488; energy -502522.373786
Sb1 -0.00122 0.00016 -0.00035
Sb2 -0.00039 0.00002 0.00005
Sb3 -0.00048 0.00008 0.00005
Sb4 0.01978 0.00311 -0.05069
Sb5 -0.00034 0.00005 0.00086
Sb6 -0.00020 0.00010 -0.00044
Sb7 -0.00009 0.00000 -0.00160
Sb8 0.00636 -0.00410 0.08549
Sb9 0.00163 0.00036 -0.00350
Sb10 0.00026 -0.00006 -0.00169
Sb11 -0.00009 0.00005 -0.00001
Sb12 -0.00102 0.00000 -0.00088
Sb13 -0.00041 0.00011 0.00053
Sb14 -0.00033 -0.00018 0.00155
Sb15 -0.00104 0.00039 -0.00018
Sb16 0.00017 -0.00002 0.00018
Sb17 -0.00418 0.00000 -0.00278
Sb18 0.00152 -0.00008 0.00720
Sb19 -0.00137 0.00002 -0.00237
Sb20 0.00094 0.00010 -0.00252
Sb21 -0.00037 -0.00007 0.00009
Sb22 0.00107 -0.00020 -0.00229
Sb23 -0.00013 -0.00005 0.00249
Sb24 -0.00036 -0.00010 0.00047
Sb25 -0.02763 0.00045 -0.02993
Sb26 -0.00044 -0.00002 0.00109
Sb27 0.00095 -0.00004 -0.00059
Sb28 0.00453 0.00033 -0.00443
Sb29 0.00260 -0.00003 0.00700
Sb30 0.00039 -0.00004 -0.00147
Sb31 0.00026 -0.00005 -0.00097
Sb32 0.00042 0.00001 0.00003
Sb33 0.00063 -0.00001 0.00090
Sb34 -0.00046 0.00015 0.00034
Sb35 0.00019 -0.00004 0.00125
Sb36 -0.00020 -0.00010 -0.00030
Sb37 -0.00023 -0.00008 0.00160
Sb38 0.00032 -0.00002 -0.00031
Sb39 0.00003 0.00015 -0.00013
Tl1 0.00004 0.00004 0.00055
Tl2 -0.00003 -0.00001 -0.00055
Tl3 0.00015 -0.00002 -0.00044
Tl4 -0.00018 -0.00005 -0.00017
Tl5 -0.00045 -0.00028 0.00041
Tl6 0.00001 0.00008 0.00053
Tl7 -0.00008 -0.00019 -0.00001
Tl8 0.00006 -0.00022 0.00003
Tl9 -0.00073 -0.00005 0.00122
Tl10 -0.00013 -0.00002 -0.00022
Tl11 -0.00035 0.00003 -0.00020
Tl12 0.00074 -0.00018 -0.00048
Bi1 0.00034 0.00003 -0.00070
Bi2 -0.00068 0.00001 0.00009
Bi3 -0.00121 0.00006 -0.00340
Bi4 0.00028 0.00018 -0.00038
Bi5 -0.00015 0.00010 -0.00028
Bi6 0.00029 -0.00004 -0.00023
Bi7 0.00031 0.00006 0.00008
Bi8 -0.00007 -0.00002 -0.00037
Bi9 0.00073 0.00012 0.00081

Sb8 moved by 0.00173 -0.00083 0.01488; energy -502522.373786
Sb1 0.00011 -0.00013 0.00078
Sb2 -0.00113 -0.00003 -0.00017
Sb3 -0.00059 0.00002 -0.00032
Sb4 -0.02177 -0.00340 0.05140
Sb5 -0.00164 -0.00005 -0.00174
Sb6 0.00105 -0.00005 0.00050
Sb7 0.00084 0.00002 0.00095
Sb8 -0.00575 0.00427 -0.08644
Sb9 -0.00103 -0.00028 0.00403
Sb10 0.00000 -0.00002 -0.00035
Sb11 -0.00009 0.00010 0.00016
Sb12 -0.00059 -0.00010 0.00168
Sb13 -0.00037 0.00002 -0.00001
Sb14 -0.00017 0.00004 -0.00188
Sb15 -0.00103 0.00035 -0.00028
Sb16 0.00033 -0.00003 0.00062
Sb17 0.00556 0.00000 0.00204
Sb18 -0.00014 0.00005 -0.00656
Sb19 0.00338 -0.00011 0.00256
Sb20 0.00157 0.00000 -0.00063
Sb21 -0.00018 -0.00008 0.00026
Sb22 -0.00234 0.00023 0.00315
Sb23 -0.00074 0.00014 -0.00252
Sb24 -0.00075 0.00009 -0.00003
Sb25 0.02797 -0.00050 0.03026
Sb26 -0.00103 0.00008 -0.00110
Sb27 0.00035 -0.00006 0.00095
Sb28 -0.00313 -0.00037 0.00357
Sb29 -0.00123 0.00011 -0.00682
Sb30 0.00078 0.00002 0.00171
Sb31 0.00050 -0.00011 -0.00056
Sb32 0.00028 0.00004 0.00003
Sb33 0.00052 -0.00006 0.00095
Sb34 -0.00029 0.00008 0.00029
Sb35 -0.00028 -0.00006 0.00048
Sb36 0.00000 -0.00003 0.00010
Sb37 -0.00002 0.00002 0.00110
Sb38 0.00028 -0.00001 0.00002
Sb39 0.00018 0.00003 0.00001
Tl1 0.00011 -0.00004 0.00057
Tl2 -0.00010 -0.00002 -0.00017
Tl3 0.00025 -0.00009 -0.00058
Tl4 -0.00011 -0.00010 -0.00012
Tl5 -0.00048 -0.00029 0.00050
Tl6 0.00036 -0.00001 0.00084
Tl7 -0.00005 -0.00006 0.00005
Tl8 -0.00005 -0.00024 0.00011
Tl9 -0.00088 -0.00007 0.00135
Tl10 0.00006 0.00009 -0.00006
Tl11 -0.00039 0.00005 -0.00030
Tl12 0.00069 -0.00020 -0.00050
Bi1 -0.00006 0.00004 -0.00071
Bi2 -0.00025 0.00007 -0.00079
Bi3 0.00045 0.00000 0.00325
Bi4 0.00023 0.00023 -0.00056
Bi5 -0.00009 0.00014 -0.00038
Bi6 0.00030 0.00002 -0.00035
Bi7 0.00017 0.00009 -0.00017
Bi8 -0.00019 0.00004 -0.00053
Bi9 0.00059 0.00010 0.00039

Sb9 moved by 0.00000 -0.01500 0.00000; energy -502522.373970
Sb1 -0.00051 0.00017 0.00025
Sb2 -0.00077 0.00019 -0.00011
Sb3 -0.00057 0.00015 -0.00017
Sb4 -0.00055 0.00440 0.00018
Sb5 -0.00107 -0.00713 -0.00039
Sb6 0.00048 -0.00023 0.00010
Sb7 0.00042 -0.00078 -0.00021
Sb8 0.00059 -0.00824 -0.00026
Sb9 0.00103 0.06712 -0.00072
Sb10 0.00018 -0.00035 -0.00103
Sb11 -0.00010 0.00004 0.00002
Sb12 -0.00081 0.00085 0.00038
Sb13 -0.00036 0.00013 0.00026
Sb14 -0.00101 -0.05041 0.00074
Sb15 -0.00102 0.00034 -0.00021
Sb16 0.00024 -0.00026 0.00039
Sb17 0.00077 -0.00077 -0.00034
Sb18 0.00064 -0.00033 0.00031
Sb19 0.00094 0.00032 0.00005
Sb20 0.00132 -0.01013 -0.00149
Sb21 -0.00031 -0.00010 0.00015
Sb22 -0.00077 0.00219 0.00050
Sb23 -0.00046 0.00027 -0.00002
Sb24 -0.00053 0.00006 0.00014
Sb25 -0.00048 0.00090 -0.00001
Sb26 -0.00079 0.00084 -0.00006
Sb27 0.00064 -0.00020 0.00019
Sb28 0.00071 -0.00097 -0.00036
Sb29 0.00079 -0.00216 0.00010
Sb30 0.00067 -0.00036 0.00007
Sb31 0.00041 -0.00204 -0.00082
Sb32 0.00036 -0.00004 0.00007
Sb33 0.00058 -0.00028 0.00091
Sb34 -0.00036 0.00016 0.00031
Sb35 -0.00013 0.00044 0.00085
Sb36 -0.00013 -0.00019 -0.00010
Sb37 -0.00009 0.00444 0.00132
Sb38 0.00031 -0.00009 -0.00014
Sb39 0.00007 0.00005 -0.00006
Tl1 0.00008 -0.00004 0.00052
Tl2 -0.00005 0.00017 -0.00033
Tl3 0.00021 -0.00009 -0.00054
Tl4 -0.00015 -0.00012 -0.00014
Tl5 -0.00047 -0.00033 0.00039
Tl6 0.00020 -0.00005 0.00071
Tl7 -0.00004 -0.00008 -0.00003
Tl8 0.00000 -0.00019 0.00010
Tl9 -0.00073 -0.00001 0.00129
Tl10 -0.00004 -0.00013 -0.00015
Tl11 -0.00038 0.00016 -0.00024
Tl12 0.00066 -0.00029 -0.00045
Bi1 0.00009 0.00001 -0.00066
Bi2 -0.00048 0.00033 -0.00035
Bi3 -0.00038 0.00114 0.00010
Bi4 0.00025 0.00019 -0.00045
Bi5 -0.00018 0.00008 -0.00039
Bi6 0.00039 -0.00004 -0.00026
Bi7 0.00026 0.00009 -0.00001
Bi8 -0.00015 0.00005 -0.00045
Bi9 0.00062 0.00115 0.00057

Sb9 moved by 0.00000 0.01500 0.00000; energy -502522.373888
Sb1 -0.00054 -0.00014 0.00023
Sb2 -0.00076 -0.00020 -0.00001
Sb3 -0.00050 -0.00005 -0.00011
Sb4 -0.00061 -0.00448 -0.00007
Sb5 -0.00113 0.00714 -0.00057
Sb6 0.00039 0.00028 -0.00002
Sb7 0.00038 0.00080 -0.00033
Sb8 0.00047 0.00822 0.00002
Sb9 0.00111 -0.06703 -0.00046
Sb10 0.00009 0.00027 -0.00097
Sb11 -0.00007 0.00010 0.00014
Sb12 -0.00082 -0.00095 0.00042
Sb13 -0.00042 0.00001 0.00025
Sb14 -0.00101 0.05027 0.00082
Sb15 -0.00104 0.00040 -0.00026
Sb16 0.00026 0.00021 0.00041
Sb17 0.00070 0.00078 -0.00033
Sb18 0.00068 0.00030 0.00033
Sb19 0.00114 -0.00041 0.00022
Sb20 0.00120 0.01022 -0.00168
Sb21 -0.00024 -0.00005 0.00020
Sb22 -0.00059 -0.00216 0.00039
Sb23 -0.00042 -0.00018 -0.00007
Sb24 -0.00058 -0.00006 0.00028
Sb25 -0.00039 -0.00095 -0.00023
Sb26 -0.00067 -0.00078 -0.00002
Sb27 0.00066 0.00010 0.00019
Sb28 0.00064 0.00092 -0.00037
Sb29 0.00069 0.00223 0.00010
Sb30 0.00055 0.00034 0.00012
Sb31 0.00029 0.00188 -0.00074
Sb32 0.00034 0.00009 -0.00002
Sb33 0.00058 0.00022 0.00096
Sb34 -0.00041 0.00007 0.00031
Sb35 0.00006 -0.00054 0.00088
Sb36 -0.00008 0.00007 -0.00010
Sb37 -0.00015 -0.00450 0.00141
Sb38 0.00029 0.00006 -0.00015
Sb39 0.00015 0.00013 -0.00006
Tl1 0.00007 0.00003 0.00059
Tl2 -0.00008 -0.00020 -0.00040
Tl3 0.00019 -0.00003 -0.00048
Tl4 -0.00013 -0.00004 -0.00015
Tl5 -0.00045 -0.00024 0.00052
Tl6 0.00018 0.00012 0.00066
Tl7 -0.00008 -0.00017 0.00006
Tl8 0.00001 -0.00026 0.00005
Tl9 -0.00087 -0.00010 0.00128
Tl10 -0.00003 0.00020 -0.00013
Tl11 -0.00037 -0.00008 -0.00028
Tl12 0.00078 -0.00008 -0.00053
Bi1 0.00019 0.00005 -0.00075
Bi2 -0.00045 -0.00025 -0.00037
Bi3 -0.00038 -0.00108 -0.00018
Bi4 0.00027 0.00023 -0.00049
Bi5 -0.00005 0.00016 -0.00027
Bi6 0.00019 0.00002 -0.00033
Bi7 0.00022 0.00006 -0.00008
Bi8 -0.00011 -0.00003 -0.00044
Bi9 0.00067 -0.00093 0.00061

Sb9 moved by -0.01473 0.00286 0.00003; energy -502522.373784
Sb1 0.00009 -0.00001 0.00058
Sb2 -0.00036 -0.00007 0.00013
Sb3 -0.00044 0.00001 -0.00013
Sb4 0.00047 -0.00093 0.00080
Sb5 -0.03192 0.00140 -0.02133
Sb6 0.00029 0.00014 0.00003
Sb7 -0.00052 0.00011 -0.00009
Sb8 -0.00460 0.00160 0.00180
Sb9 0.08424 -0.01306 -0.00227
Sb10 0.00139 0.00004 -0.00161
Sb11 -0.00022 0.00012 0.00009
Sb12 -0.00032 -0.00029 0.00016
Sb13 -0.00013 0.00004 0.00026
Sb14 -0.02723 0.00985 0.02229
Sb15 -0.00097 0.00040 -0.00031
Sb16 -0.00017 0.00004 0.00027
Sb17 -0.00039 0.00023 -0.00032
Sb18 0.00243 0.00005 -0.00028
Sb19 -0.00550 -0.00009 0.00326
Sb20 -0.00503 0.00196 0.00312
Sb21 -0.00030 -0.00009 0.00017
Sb22 0.00196 -0.00041 0.00080
Sb23 -0.00024 -0.00003 -0.00013
Sb24 -0.00050 -0.00006 0.00033
Sb25 0.00171 -0.00017 -0.00096
Sb26 0.00198 -0.00010 -0.00137
Sb27 0.00033 -0.00002 0.00019
Sb28 -0.00015 0.00019 -0.00066
Sb29 -0.00676 0.00045 -0.00181
Sb30 -0.00737 0.00000 0.00213
Sb31 -0.00753 0.00026 -0.00465
Sb32 0.00033 0.00006 0.00004
Sb33 0.00035 0.00001 0.00063
Sb34 -0.00026 0.00010 0.00029
Sb35 0.00106 -0.00013 0.00159
Sb36 -0.00025 -0.00005 -0.00003
Sb37 0.00554 -0.00080 0.00086
Sb38 0.00014 0.00005 -0.00024
Sb39 0.00000 0.00011 -0.00009
Tl1 -0.00003 -0.00007 0.00054
Tl2 -0.00036 -0.00006 0.00005
Tl3 0.00012 -0.00010 -0.00042
Tl4 -0.00012 -0.00010 -0.00011
Tl5 -0.00053 -0.00029 0.00070
Tl6 0.00009 0.00005 0.00059
Tl7 0.00009 -0.00015 -0.00013
Tl8 0.00002 -0.00025 0.00014
Tl9 -0.00059 -0.00003 0.00127
Tl10 -0.00024 0.00003 -0.00029
Tl11 -0.00029 0.00007 -0.00029
Tl12 0.00057 -0.00022 -0.00060
Bi1 -0.00016 0.00004 -0.00043
Bi2 -0.00012 -0.00001 -0.00032
Bi3 -0.00107 -0.00026 -0.00309
Bi4 0.00034 0.00029 -0.00047
Bi5 -0.00012 0.00020 -0.00036
Bi6 0.00017 0.00001 -0.00039
Bi7 0.00025 0.00005 -0.00009
Bi8 -0.00008 -0.00004 -0.00038
Bi9 0.00092 -0.00006 0.00057

Sb9 moved by 0.01473 -0.00286 -0.00003; energy -502522.373797
Sb1 -0.00112 0.00004 -0.00010
Sb2 -0.00115 0.00006 -0.00025
Sb3 -0.00063 0.00009 -0.00014
Sb4 -0.00163 0.00081 -0.00057
Sb5 0.03183 -0.00135 0.02180
Sb6 0.00058 -0.00009 0.00004
Sb7 0.00131 -0.00009 -0.00045
Sb8 0.00561 -0.00164 -0.00209
Sb9 -0.08525 0.01256 0.00103
Sb10 -0.00109 -0.00012 -0.00039
Sb11 0.00004 0.00002 0.00007
Sb12 -0.00129 0.00019 0.00063
Sb13 -0.00064 0.00009 0.00025
Sb14 0.02654 -0.00942 -0.02199
Sb15 -0.00110 0.00034 -0.00016
Sb16 0.00067 -0.00009 0.00053
Sb17 0.00185 -0.00023 -0.00036
Sb18 -0.00104 -0.00008 0.00095
Sb19 0.00745 0.00003 -0.00289
Sb20 0.00754 -0.00186 -0.00632
Sb21 -0.00025 -0.00006 0.00019
Sb22 -0.00327 0.00044 0.00009
Sb23 -0.00064 0.00012 0.00004
Sb24 -0.00061 0.00006 0.00010
Sb25 -0.00261 0.00012 0.00072
Sb26 -0.00342 0.00015 0.00127
Sb27 0.00096 -0.00008 0.00020
Sb28 0.00148 -0.00024 -0.00007
Sb29 0.00809 -0.00038 0.00198
Sb30 0.00868 -0.00002 -0.00187
Sb31 0.00823 -0.00042 0.00307
Sb32 0.00037 -0.00001 0.00001
Sb33 0.00081 -0.00007 0.00122
Sb34 -0.00050 0.00013 0.00033
Sb35 -0.00112 0.00003 0.00012
Sb36 0.00005 -0.00008 -0.00016
Sb37 -0.00579 0.00074 0.00188
Sb38 0.00046 -0.00007 -0.00005
Sb39 0.00022 0.00006 -0.00002
Tl1 0.00017 0.00007 0.00057
Tl2 0.00023 0.00003 -0.00078
Tl3 0.00028 -0.00001 -0.00060
Tl4 -0.00017 -0.00005 -0.00017
Tl5 -0.00040 -0.00028 0.00021
Tl6 0.00028 0.00001 0.00078
Tl7 -0.00022 -0.00009 0.00016
Tl8 0.00000 -0.00021 0.00000
Tl9 -0.00101 -0.00008 0.00130
Tl10 0.00016 0.00004 0.00000
Tl11 -0.00046 0.00001 -0.00021
Tl12 0.00086 -0.00015 -0.00038
Bi1 0.00044 0.00002 -0.00097
Bi2 -0.00081 0.00010 -0.00041
Bi3 0.00008 0.00031 0.00273
Bi4 0.00018 0.00013 -0.00047
Bi5 -0.00012 0.00004 -0.00031
Bi6 0.00042 -0.00003 -0.00020
Bi7 0.00023 0.00010 0.00000
Bi8 -0.00018 0.00006 -0.00052
Bi9 0.00041 0.00028 0.00063

Sb9 moved by -0.00173 0.00083 -0.01488; energy -502522.373789
Sb1 -0.00018 0.00006 0.00053
Sb2 -0.00060 -0.00002 0.00020
Sb3 -0.00052 0.00002 -0.00006
Sb4 0.00075 -0.00015 -0.00232
Sb5 -0.02592 0.00048 -0.02840
Sb6 0.00036 0.00010 -0.00012
Sb7 -0.00040 0.00001 -0.00094
Sb8 0.00413 0.00034 -0.00422
Sb9 0.00858 -0.00372 0.08540
Sb10 -0.00040 -0.00008 -0.00284
Sb11 -0.00013 0.00009 0.00011
Sb12 -0.00097 -0.00008 0.00082
Sb13 -0.00037 0.00006 0.00038
Sb14 0.01825 0.00268 -0.04920
Sb15 -0.00088 0.00050 -0.00027
Sb16 0.00015 0.00000 0.00021
Sb17 0.00069 0.00001 -0.00067
Sb18 0.00043 -0.00001 -0.00142
Sb19 0.00252 -0.00003 0.00749
Sb20 0.00312 0.00051 -0.00697
Sb21 -0.00035 -0.00009 0.00015
Sb22 -0.00002 -0.00003 0.00322
Sb23 -0.00057 0.00005 0.00018
Sb24 -0.00053 -0.00006 0.00030
Sb25 -0.00072 0.00002 -0.00132
Sb26 -0.00112 -0.00004 -0.00373
Sb27 0.00073 -0.00005 0.00008
Sb28 0.00097 -0.00002 -0.00116
Sb29 -0.00477 0.00004 -0.00290
Sb30 0.00215 -0.00010 0.00694
Sb31 -0.00276 0.00000 -0.00367
Sb32 0.00033 0.00003 0.00000
Sb33 0.00042 0.00004 0.00032
Sb34 -0.00034 0.00013 0.00034
Sb35 0.00040 -0.00003 0.00231
Sb36 -0.00015 -0.00007 -0.00020
Sb37 -0.00010 -0.00011 0.00386
Sb38 0.00033 0.00001 -0.00020
Sb39 0.00005 0.00013 -0.00013
Tl1 0.00007 -0.00005 0.00056
Tl2 -0.00025 0.00000 -0.00068
Tl3 0.00014 -0.00006 -0.00041
Tl4 -0.00007 -0.00006 -0.00011
Tl5 -0.00057 -0.00029 0.00060
Tl6 0.00020 0.00003 0.00044
Tl7 0.00015 -0.00012 -0.00004
Tl8 0.00004 -0.00024 0.00008
Tl9 -0.00053 -0.00004 0.00129
Tl10 0.00017 -0.00006 -0.00042
Tl11 -0.00046 -0.00001 -0.00008
Tl12 0.00078 -0.00015 -0.00069
Bi1 -0.00001 -0.00005 -0.00052
Bi2 -0.00036 0.00004 -0.00012
Bi3 -0.00328 0.00005 -0.00226
Bi4 0.00006 0.00014 -0.00042
Bi5 -0.00027 0.00015 -0.00033
Bi6 0.00038 0.00000 -0.00061
Bi7 0.00029 0.00006 0.00000
Bi8 -0.00014 -0.00003 -0.00045
Bi9 0.00112 0.00007 0.00206

Sb9 moved by 0.00173 -0.00083 0.01488; energy -502522.373787
Sb1 -0.00085 -0.00002 -0.00003
Sb2 -0.00092 0.00001 -0.00031
Sb3 -0.00054 0.00008 -0.00021
Sb4 -0.00193 0.00008 0.00251
Sb5 0.02511 -0.00047 0.02808
Sb6 0.00051 -0.00004 0.00019
Sb7 0.00119 0.00001 0.00040
Sb8 -0.00306 -0.00034 0.00384
Sb9 -0.00828 0.00398 -0.08546
Sb10 0.00071 -0.00001 0.00088
Sb11 -0.00005 0.00005 0.00005
Sb12 -0.00063 -0.00002 -0.00001
Sb13 -0.00040 0.00008 0.00013
Sb14 -0.01950 -0.00302 0.04935
Sb15 -0.00119 0.00024 -0.00020
Sb16 0.00035 -0.00005 0.00059
Sb17 0.00078 -0.00001 -0.00001
Sb18 0.00090 -0.00002 0.00196
Sb19 -0.00045 -0.00005 -0.00726
Sb20 -0.00055 -0.00042 0.00372
Sb21 -0.00020 -0.00006 0.00020
Sb22 -0.00130 0.00005 -0.00228
Sb23 -0.00031 0.00004 -0.00027
Sb24 -0.00058 0.00005 0.00012
Sb25 -0.00017 -0.00007 0.00109
Sb26 -0.00033 0.00009 0.00371
Sb27 0.00057 -0.00005 0.00030
Sb28 0.00037 -0.00003 0.00042
Sb29 0.00611 0.00004 0.00303
Sb30 -0.00108 0.00008 -0.00680
Sb31 0.00344 -0.00016 0.00207
Sb32 0.00037 0.00002 0.00005
Sb33 0.00074 -0.00011 0.00153
Sb34 -0.00041 0.00010 0.00028
Sb35 -0.00047 -0.00008 -0.00060
Sb36 -0.00005 -0.00005 0.00000
Sb37 -0.00016 0.00005 -0.00107
Sb38 0.00027 -0.00004 -0.00009
Sb39 0.00016 0.00004 0.00001
Tl1 0.00008 0.00004 0.00056
Tl2 0.00013 -0.00002 -0.00005
Tl3 0.00026 -0.00005 -0.00061
Tl4 -0.00022 -0.00009 -0.00018
Tl5 -0.00036 -0.00028 0.00031
Tl6 0.00017 0.00004 0.00094
Tl7 -0.00029 -0.00012 0.00007
Tl8 -0.00003 -0.00021 0.00006
Tl9 -0.00107 -0.00007 0.00129
Tl10 -0.00025 0.00013 0.00013
Tl11 -0.00028 0.00010 -0.00043
Tl12 0.00065 -0.00022 -0.00029
Bi1 0.00029 0.00011 -0.00090
Bi2 -0.00057 0.00005 -0.00060
Bi3 0.00237 0.00000 0.00200
Bi4 0.00046 0.00027 -0.00052
Bi5 0.00004 0.00010 -0.00033
Bi6 0.00021 -0.00003 0.00002
Bi7 0.00019 0.00010 -0.00009
Bi8 -0.00012 0.00005 -0.00045
Bi9 0.00020 0.00015 -0.00085

Sb10 moved by 0.00000 -0.01500 0.00000; energy -502522.373958
Sb1 -0.00045 0.00033 0.00031
Sb2 -0.00072 0.00009 -0.00008
Sb3 -0.00050 0.00006 -0.00013
Sb4 -0.00059 -0.00001 0.00019
Sb5 -0.00098 0.00523 -0.00046
Sb6 0.00039 -0.00004 0.00004
Sb7 0.00035 -0.00026 -0.00027
Sb8 0.00044 -0.00054 -0.00017
Sb9 0.00029 -0.00026 0.00024
Sb10 0.00077 0.06497 -0.00190
Sb11 -0.00011 0.00008 0.00006
Sb12 -0.00076 0.00030 0.00044
Sb13 -0.00038 0.00007 0.00029
Sb14 -0.00024 -0.00014 -0.00006
Sb15 -0.00103 0.00035 -0.00020
Sb16 0.00021 -0.00006 0.00038
Sb17 0.00069 -0.00014 -0.00036
Sb18 0.00064 -0.00062 0.00028
Sb19 0.00102 -0.00208 0.00009
Sb20 0.00125 -0.00025 -0.00155
Sb21 -0.00026 -0.00006 0.00014
Sb22 -0.00063 0.00015 0.00050
Sb23 -0.00041 0.00013 0.00000
Sb24 -0.00057 -0.00001 0.00018
Sb25 -0.00044 0.00223 -0.00012
Sb26 -0.00064 0.00099 0.00002
Sb27 0.00067 -0.00012 0.00016
Sb28 0.00064 -0.00032 -0.00038
Sb29 0.00070 -0.00108 0.00011
Sb30 0.00057 -0.00809 0.00002
Sb31 0.00033 -0.00031 -0.00070
Sb32 0.00033 0.00000 0.00001
Sb33 0.00062 -0.00054 0.00096
Sb34 -0.00037 0.00012 0.00033
Sb35 -0.00083 -0.05135 0.00170
Sb36 -0.00010 -0.00009 -0.00012
Sb37 -0.00027 -0.00047 0.00137
Sb38 0.00028 -0.00004 -0.00015
Sb39 0.00008 0.00010 -0.00008
Tl1 0.00002 -0.00015 0.00055
Tl2 -0.00012 0.00018 -0.00040
Tl3 0.00020 -0.00010 -0.00048
Tl4 -0.00013 -0.00002 -0.00014
Tl5 -0.00047 -0.00038 0.00050
Tl6 0.00020 -0.00044 0.00070
Tl7 -0.00007 -0.00018 0.00001
Tl8 0.00000 -0.00023 0.00005
Tl9 -0.00076 -0.00004 0.00126
Tl10 0.00003 -0.00249 -0.00023
Tl11 -0.00036 0.00006 -0.00025
Tl12 0.00074 0.00005 -0.00047
Bi1 0.00006 -0.00004 -0.00063
Bi2 -0.00047 0.00006 -0.00037
Bi3 -0.00036 0.00071 -0.00009
Bi4 0.00022 0.00025 -0.00050
Bi5 0.00000 0.00015 -0.00029
Bi6 0.00027 -0.00007 -0.00038
Bi7 0.00023 0.00005 -0.00002
Bi8 -0.00011 0.00001 -0.00043
Bi9 0.00090 -0.00568 0.00050

Sb10 moved by 0.00000 0.01500 0.00000; energy -502522.373933
Sb1 -0.00059 -0.00029 0.00018
Sb2 -0.00080 -0.00010 -0.00005
Sb3 -0.00056 0.00004 -0.00014
Sb4 -0.00063 -0.00007 -0.00001
Sb5 -0.00098 -0.00523 -0.00044
Sb6 0.00048 0.00009 0.00003
Sb7 0.00046 0.00028 -0.00025
Sb8 0.00056 0.00053 -0.00008
Sb9 0.00024 0.00035 0.00035
Sb10 0.00115 -0.06504 -0.00188
Sb11 -0.00006 0.00007 0.00009
Sb12 -0.00085 -0.00040 0.00036
Sb13 -0.00040 0.00007 0.00022
Sb14 -0.00027 0.00000 -0.00027
Sb15 -0.00104 0.00038 -0.00027
Sb16 0.00029 0.00001 0.00042
Sb17 0.00077 0.00014 -0.00032
Sb18 0.00073 0.00059 0.00039
Sb19 0.00108 0.00199 0.00014
Sb20 0.00130 0.00034 -0.00150
Sb21 -0.00029 -0.00009 0.00021
Sb22 -0.00071 -0.00012 0.00037
Sb23 -0.00046 -0.00004 -0.00008
Sb24 -0.00055 0.00001 0.00024
Sb25 -0.00046 -0.00228 -0.00010
Sb26 -0.00080 -0.00094 -0.00005
Sb27 0.00063 0.00002 0.00023
Sb28 0.00070 0.00026 -0.00034
Sb29 0.00075 0.00115 0.00010
Sb30 0.00062 0.00807 0.00013
Sb31 0.00048 0.00016 -0.00077
Sb32 0.00037 0.00005 0.00004
Sb33 0.00048 0.00048 0.00092
Sb34 -0.00038 0.00011 0.00029
Sb35 -0.00080 0.05124 0.00188
Sb36 -0.00011 -0.00004 -0.00008
Sb37 -0.00004 0.00042 0.00126
Sb38 0.00033 0.00001 -0.00014
Sb39 0.00013 0.00007 -0.00004
Tl1 0.00012 0.00015 0.00055
Tl2 -0.00001 -0.00020 -0.00033
Tl3 0.00019 -0.00001 -0.00054
Tl4 -0.00015 -0.00013 -0.00015
Tl5 -0.00046 -0.00019 0.00039
Tl6 0.00014 0.00051 0.00064
Tl7 -0.00005 -0.00006 0.00003
Tl8 0.00001 -0.00023 0.00009
Tl9 -0.00085 -0.00007 0.00130
Tl10 -0.00004 0.00256 -0.00010
Tl11 -0.00038 0.00003 -0.00028
Tl12 0.00070 -0.00042 -0.00051
Bi1 0.00022 0.00010 -0.00075
Bi2 -0.00047 0.00003 -0.00036
Bi3 -0.00042 -0.00065 -0.00007
Bi4 0.00029 0.00017 -0.00044
Bi5 -0.00023 0.00009 -0.00036
Bi6 0.00032 0.00005 -0.00020
Bi7 0.00025 0.00010 -0.00007
Bi8 -0.00015 0.00001 -0.00047
Bi9 0.00022 0.00590 0.00057

Sb10 moved by -0.01473 0.00286 0.00003; energy -502522.373807
Sb1 -0.00020 0.00000 0.00026
Sb2 -0.00076 -0.00001 -0.00004
Sb3 -0.00060 0.00006 -0.00015
Sb4 -0.00008 -0.00005 0.00030
Sb5 0.00063 -0.00101 -0.00030
Sb6 0.00039 0.00001 0.00012
Sb7 -0.00002 0.00005 -0.00037
Sb8 -0.00007 0.00003 0.00009
Sb9 0.00153 0.00015 -0.00035
Sb10 0.08131 -0.01290 -0.00874
Sb11 -0.00018 0.00008 0.00008
Sb12 -0.00065 -0.00011 0.00030
Sb13 -0.00022 0.00010 0.00031
Sb14 0.00067 -0.00014 -0.00009
Sb15 -0.00100 0.00044 -0.00022
Sb16 0.00005 -0.00004 0.00025
Sb17 0.00035 -0.00004 -0.00034
Sb18 -0.00014 0.00010 0.00040
Sb19 -0.00564 0.00029 -0.00144
Sb20 -0.00678 0.00005 0.00117
Sb21 -0.00029 -0.00009 0.00021
Sb22 -0.00018 0.00003 0.00061
Sb23 -0.00038 0.00005 -0.00002
Sb24 -0.00046 0.00000 0.00023
Sb25 0.00179 -0.00047 -0.00015
Sb26 0.00168 -0.00009 -0.00052
Sb27 0.00054 -0.00004 0.00021
Sb28 0.00059 0.00001 -0.00036
Sb29 -0.00030 0.00027 -0.00012
Sb30 -0.00463 0.00152 0.00182
Sb31 -0.00650 -0.00006 0.00293
Sb32 0.00027 0.00006 0.00007
Sb33 0.00112 0.00009 0.00125
Sb34 -0.00032 0.00012 0.00030
Sb35 -0.03003 0.01015 0.02537
Sb36 -0.00021 -0.00006 -0.00014
Sb37 0.00005 0.00006 0.00021
Sb38 0.00024 -0.00004 -0.00016
Sb39 0.00007 0.00006 -0.00007
Tl1 -0.00012 0.00004 0.00062
Tl2 -0.00190 -0.00004 -0.00263
Tl3 0.00010 -0.00003 -0.00032
Tl4 -0.00018 -0.00014 -0.00008
Tl5 -0.00055 -0.00030 0.00043
Tl6 0.00119 0.00007 -0.00003
Tl7 0.00008 -0.00009 -0.00020
Tl8 0.00013 -0.00024 0.00007
Tl9 -0.00068 -0.00008 0.00128
Tl10 -0.00199 0.00056 0.00117
Tl11 -0.00033 0.00002 -0.00034
Tl12 0.00082 -0.00025 -0.00064
Bi1 0.00012 0.00006 -0.00036
Bi2 -0.00021 0.00006 -0.00031
Bi3 0.00006 -0.00007 -0.00008
Bi4 0.00036 0.00015 -0.00042
Bi5 -0.00030 0.00016 -0.00066
Bi6 0.00036 0.00002 0.00006
Bi7 0.00028 0.00008 0.00000
Bi8 -0.00009 0.00003 -0.00050
Bi9 -0.02880 0.00132 -0.01998

Sb10 moved by 0.01473 -0.00286 -0.00003; energy -502522.373817
Sb1 -0.00085 0.00003 0.00022
Sb2 -0.00077 0.00000 -0.00009
Sb3 -0.00047 0.00004 -0.00013
Sb4 -0.00112 -0.00003 -0.00012
Sb5 -0.00257 0.00098 -0.00053
Sb6 0.00048 0.00004 -0.00004
Sb7 0.00082 -0.00003 -0.00016
Sb8 0.00106 -0.00004 -0.00032
Sb9 -0.00096 -0.00006 0.00100
Sb10 -0.08229 0.01222 0.00487
Sb11 0.00000 0.00006 0.00007
Sb12 -0.00096 0.00001 0.00048
Sb13 -0.00056 0.00003 0.00019
Sb14 -0.00134 0.00000 -0.00042
Sb15 -0.00107 0.00029 -0.00025
Sb16 0.00045 -0.00001 0.00055
Sb17 0.00111 0.00004 -0.00034
Sb18 0.00150 -0.00013 0.00027
Sb19 0.00762 -0.00037 0.00164
Sb20 0.00913 0.00007 -0.00416
Sb21 -0.00026 -0.00006 0.00014
Sb22 -0.00114 -0.00001 0.00026
Sb23 -0.00050 0.00003 -0.00007
Sb24 -0.00065 0.00000 0.00019
Sb25 -0.00266 0.00042 -0.00006
Sb26 -0.00314 0.00014 0.00052
Sb27 0.00076 -0.00006 0.00017
Sb28 0.00074 -0.00006 -0.00036
Sb29 0.00173 -0.00020 0.00031
Sb30 0.00578 -0.00156 -0.00172
Sb31 0.00741 -0.00011 -0.00441
Sb32 0.00043 -0.00001 -0.00002
Sb33 0.00008 -0.00015 0.00062
Sb34 -0.00044 0.00010 0.00033
Sb35 0.02971 -0.00966 -0.02293
Sb36 0.00001 -0.00007 -0.00005
Sb37 -0.00033 -0.00013 0.00238
Sb38 0.00037 0.00001 -0.00013
Sb39 0.00014 0.00011 -0.00004
Tl1 0.00027 -0.00004 0.00050
Tl2 0.00173 0.00002 0.00188
Tl3 0.00030 -0.00009 -0.00070
Tl4 -0.00011 -0.00001 -0.00020
Tl5 -0.00038 -0.00027 0.00047
Tl6 -0.00082 0.00000 0.00140
Tl7 -0.00021 -0.00015 0.00023
Tl8 -0.00012 -0.00021 0.00007
Tl9 -0.00093 -0.00003 0.00129
Tl10 0.00194 -0.00048 -0.00149
Tl11 -0.00042 0.00006 -0.00016
Tl12 0.00062 -0.00013 -0.00034
Bi1 0.00016 0.00000 -0.00105
Bi2 -0.00073 0.00003 -0.00042
Bi3 -0.00084 0.00012 -0.00009
Bi4 0.00016 0.00027 -0.00053
Bi5 0.00007 0.00008 0.00001
Bi6 0.00022 -0.00004 -0.00065
Bi7 0.00020 0.00008 -0.00009
Bi8 -0.00017 -0.00001 -0.00040
Bi9 0.03181 -0.00107 0.02242

Sb10 moved by -0.00173 0.00083 -0.01488; energy -502522.373832
Sb1 -0.00039 0.00000 0.00043
Sb2 -0.00080 0.00000 -0.00002
Sb3 -0.00060 0.00005 -0.00011
Sb4 -0.00044 -0.00003 0.00023
Sb5 0.00008 -0.00027 -0.00244
Sb6 0.00047 0.00004 0.00002
Sb7 0.00026 0.00001 -0.00049
Sb8 -0.00014 0.00003 -0.00070
Sb9 -0.00022 0.00004 -0.00161
Sb10 0.00293 -0.00359 0.07868
Sb11 -0.00022 0.00010 -0.00001
Sb12 -0.00094 -0.00005 0.00068
Sb13 -0.00036 0.00011 0.00024
Sb14 -0.00021 -0.00005 -0.00042
Sb15 -0.00110 0.00038 0.00000
Sb16 0.00022 -0.00002 0.00033
Sb17 0.00074 0.00003 -0.00050
Sb18 0.00057 0.00001 0.00016
Sb19 -0.00419 0.00003 -0.00232
Sb20 0.00314 0.00006 0.00598
Sb21 -0.00021 -0.00008 0.00019
Sb22 -0.00050 -0.00001 0.00079
Sb23 -0.00041 0.00003 0.00001
Sb24 -0.00052 -0.00003 0.00031
Sb25 -0.00006 -0.00017 0.00238
Sb26 -0.00112 0.00004 -0.00118
Sb27 0.00057 -0.00008 0.00007
Sb28 0.00059 -0.00001 -0.00053
Sb29 0.00096 0.00009 -0.00088
Sb30 0.00401 0.00043 -0.00395
Sb31 0.00224 -0.00013 0.00656
Sb32 0.00048 0.00003 0.00009
Sb33 0.00078 -0.00001 -0.00002
Sb34 -0.00050 0.00014 0.00030
Sb35 0.02125 0.00272 -0.04898
Sb36 -0.00008 -0.00007 -0.00016
Sb37 -0.00184 -0.00004 -0.00193
Sb38 0.00024 -0.00002 -0.00018
Sb39 0.00019 0.00008 -0.00004
Tl1 -0.00011 0.00003 0.00073
Tl2 -0.00077 0.00004 -0.00215
Tl3 0.00016 -0.00002 -0.00019
Tl4 -0.00029 -0.00016 -0.00014
Tl5 -0.00055 -0.00028 0.00047
Tl6 0.00086 -0.00003 -0.00096
Tl7 0.00021 -0.00021 0.00025
Tl8 0.00026 -0.00028 -0.00009
Tl9 -0.00050 -0.00003 0.00129
Tl10 0.00061 0.00012 -0.00194
Tl11 -0.00056 0.00010 -0.00004
Tl12 0.00046 -0.00024 -0.00056
Bi1 0.00064 0.00013 -0.00039
Bi2 -0.00041 0.00004 -0.00019
Bi3 -0.00047 -0.00002 0.00045
Bi4 0.00029 0.00023 -0.00041
Bi5 -0.00034 0.00021 -0.00068
Bi6 0.00016 -0.00008 -0.00032
Bi7 0.00030 0.00006 -0.00001
Bi8 -0.00014 0.00004 -0.00042
Bi9 -0.02468 0.00051 -0.02564

Sb10 moved by 0.00173 -0.00083 0.01488; energy -502522.373834
Sb1 -0.00066 0.00003 0.00006
Sb2 -0.00073 -0.00001 -0.00010
Sb3 -0.00047 0.00005 -0.00016
Sb4 -0.00077 -0.00006 -0.00003
Sb5 -0.00203 0.00028 0.00160
Sb6 0.00040 0.00001 0.00005
Sb7 0.00054 0.00001 -0.00004
Sb8 0.00113 -0.00004 0.00046
Sb9 0.00073 0.00006 0.00212
Sb10 -0.00287 0.00368 -0.08135
Sb11 0.00004 0.00005 0.00017
Sb12 -0.00068 -0.00005 0.00011
Sb13 -0.00042 0.00003 0.00027
Sb14 -0.00034 -0.00010 -0.00003
Sb15 -0.00098 0.00036 -0.00047
Sb16 0.00028 -0.00003 0.00047
Sb17 0.00072 -0.00003 -0.00017
Sb18 0.00079 -0.00005 0.00051
Sb19 0.00617 -0.00012 0.00248
Sb20 -0.00061 0.00004 -0.00917
Sb21 -0.00034 -0.00007 0.00017
Sb22 -0.00083 0.00003 0.00010
Sb23 -0.00047 0.00005 -0.00009
Sb24 -0.00059 0.00003 0.00011
Sb25 -0.00082 0.00012 -0.00256
Sb26 -0.00034 0.00001 0.00118
Sb27 0.00073 -0.00002 0.00031
Sb28 0.00074 -0.00005 -0.00020
Sb29 0.00048 -0.00002 0.00106
Sb30 -0.00281 -0.00043 0.00395
Sb31 -0.00155 -0.00003 -0.00814
Sb32 0.00023 0.00002 -0.00004
Sb33 0.00040 -0.00006 0.00188
Sb34 -0.00026 0.00009 0.00032
Sb35 -0.02214 -0.00303 0.05119
Sb36 -0.00012 -0.00006 -0.00003
Sb37 0.00159 -0.00002 0.00466
Sb38 0.00037 -0.00001 -0.00011
Sb39 0.00003 0.00009 -0.00007
Tl1 0.00025 -0.00003 0.00038
Tl2 0.00060 -0.00006 0.00140
Tl3 0.00024 -0.00010 -0.00083
Tl4 0.00000 0.00000 -0.00014
Tl5 -0.00038 -0.00029 0.00044
Tl6 -0.00051 0.00009 0.00234
Tl7 -0.00032 -0.00003 -0.00021
Tl8 -0.00025 -0.00018 0.00023
Tl9 -0.00111 -0.00009 0.00128
Tl10 -0.00063 -0.00004 0.00161
Tl11 -0.00018 -0.00002 -0.00048
Tl12 0.00097 -0.00014 -0.00043
Bi1 -0.00037 -0.00007 -0.00101
Bi2 -0.00053 0.00005 -0.00053
Bi3 -0.00028 0.00007 -0.00060
Bi4 0.00023 0.00019 -0.00053
Bi5 0.00012 0.00003 0.00002
Bi6 0.00041 0.00006 -0.00027
Bi7 0.00018 0.00010 -0.00008
Bi8 -0.00012 -0.00002 -0.00049
Bi9 0.02713 -0.00029 0.02744

Sb11 moved by 0.00000 -0.01500 0.00000; energy -502522.373894
Sb1 -0.00049 0.00017 0.00027
Sb2 -0.00070 0.00030 -0.00010
Sb3 -0.00057 0.00048 -0.00008
Sb4 -0.00059 -0.00002 0.00008
Sb5 -0.00103 0.00002 -0.00047
Sb6 0.00042 -0.00043 0.00004
Sb7 0.00039 -0.00022 -0.00024
Sb8 0.00049 -0.00004 -0.00014
Sb9 0.00033 0.00001 0.00033
Sb10 0.00016 -0.00003 -0.00100
Sb11 0.00070 0.07315 -0.00091
Sb12 -0.00078 0.00015 0.00033
Sb13 -0.00028 0.00365 0.00027
Sb14 -0.00026 -0.00006 -0.00020
Sb15 -0.00103 -0.00129 -0.00020
Sb16 0.00022 -0.00071 0.00038
Sb17 0.00071 -0.00024 -0.00032
Sb18 0.00068 -0.00013 0.00033
Sb19 0.00105 -0.00005 0.00009
Sb20 0.00126 0.00000 -0.00155
Sb21 -0.00036 0.00031 0.00008
Sb22 -0.00068 0.00010 0.00045
Sb23 -0.00043 0.00039 -0.00003
Sb24 -0.00055 0.00093 0.00016
Sb25 -0.00043 0.00002 -0.00013
Sb26 -0.00073 0.00005 -0.00001
Sb27 0.00065 -0.00102 0.00023
Sb28 0.00063 -0.00017 -0.00035
Sb29 0.00073 -0.00005 0.00015
Sb30 0.00055 -0.00002 0.00008
Sb31 0.00041 -0.00008 -0.00076
Sb32 0.00041 -0.00057 0.00004
Sb33 0.00054 0.00024 0.00092
Sb34 -0.00038 -0.00645 0.00032
Sb35 -0.00008 -0.00001 0.00087
Sb36 -0.00008 -0.00034 -0.00010
Sb37 -0.00010 0.00003 0.00128
Sb38 0.00028 -0.00716 -0.00014
Sb39 0.00004 -0.00128 -0.00008
Tl1 0.00010 0.00068 0.00049
Tl2 -0.00004 -0.00013 -0.00029
Tl3 0.00013 0.00009 -0.00049
Tl4 -0.00021 -0.00345 -0.00006
Tl5 -0.00042 -0.00023 0.00036
Tl6 0.00013 -0.00010 0.00066
Tl7 -0.00004 -0.00024 0.00002
Tl8 0.00003 -0.00027 0.00011
Tl9 -0.00078 -0.00008 0.00123
Tl10 -0.00004 0.00007 -0.00013
Tl11 -0.00034 -0.00003 -0.00026
Tl12 0.00072 -0.00024 -0.00042
Bi1 0.00017 0.00016 -0.00069
Bi2 -0.00047 0.00049 -0.00040
Bi3 -0.00044 0.00010 -0.00005
Bi4 0.00020 0.00117 -0.00047
Bi5 -0.00014 -0.00065 -0.00036
Bi6 0.00033 -0.00032 -0.00029
Bi7 -0.00051 -0.05632 0.00101
Bi8 -0.00011 -0.00045 -0.00044
Bi9 0.00065 0.00009 0.00060

Sb11 moved by 0.00000 0.01500 0.00000; energy -502522.373876
Sb1 -0.00055 -0.00014 0.00021
Sb2 -0.00083 -0.00031 -0.00002
Sb3 -0.00047 -0.00038 -0.00018
Sb4 -0.00063 -0.00006 0.00011
Sb5 -0.00097 -0.00002 -0.00041
Sb6 0.00045 0.00049 0.00003
Sb7 0.00042 0.00024 -0.00028
Sb8 0.00051 0.00003 -0.00009
Sb9 0.00024 0.00007 0.00031
Sb10 0.00013 -0.00004 -0.00104
Sb11 0.00074 -0.07302 -0.00072
Sb12 -0.00083 -0.00025 0.00045
Sb13 -0.00048 -0.00351 0.00025
Sb14 -0.00023 -0.00008 -0.00019
Sb15 -0.00100 0.00203 -0.00021
Sb16 0.00027 0.00066 0.00042
Sb17 0.00075 0.00024 -0.00035
Sb18 0.00067 0.00009 0.00035
Sb19 0.00102 -0.00004 0.00016
Sb20 0.00125 0.00009 -0.00157
Sb21 -0.00019 -0.00046 0.00027
Sb22 -0.00066 -0.00008 0.00041
Sb23 -0.00045 -0.00031 -0.00006
Sb24 -0.00059 -0.00093 0.00025
Sb25 -0.00046 -0.00008 -0.00012
Sb26 -0.00072 0.00001 -0.00002
Sb27 0.00066 0.00092 0.00016
Sb28 0.00071 0.00011 -0.00037
Sb29 0.00071 0.00013 0.00006
Sb30 0.00059 0.00000 0.00008
Sb31 0.00034 -0.00008 -0.00077
Sb32 0.00036 0.00062 0.00004
Sb33 0.00061 -0.00031 0.00091
Sb34 -0.00055 0.00667 0.00021
Sb35 -0.00001 -0.00009 0.00084
Sb36 -0.00013 0.00022 -0.00007
Sb37 -0.00015 -0.00008 0.00141
Sb38 0.00031 0.00713 -0.00020
Sb39 0.00014 0.00146 -0.00006
Tl1 0.00003 -0.00069 0.00062
Tl2 -0.00008 0.00011 -0.00042
Tl3 0.00025 -0.00020 -0.00055
Tl4 0.00005 0.00330 -0.00037
Tl5 -0.00051 -0.00034 0.00055
Tl6 0.00024 0.00017 0.00074
Tl7 -0.00008 0.00000 0.00002
Tl8 0.00003 -0.00018 0.00005
Tl9 -0.00080 -0.00004 0.00133
Tl10 -0.00003 0.00000 -0.00015
Tl11 -0.00042 0.00012 -0.00024
Tl12 0.00071 -0.00014 -0.00056
Bi1 0.00011 -0.00009 -0.00072
Bi2 -0.00047 -0.00040 -0.00032
Bi3 -0.00033 -0.00004 -0.00011
Bi4 0.00028 -0.00076 -0.00051
Bi5 -0.00014 0.00089 -0.00025
Bi6 0.00027 0.00030 -0.00030
Bi7 -0.00061 0.05648 0.00090
Bi8 -0.00014 0.00047 -0.00048
Bi9 0.00068 0.00013 0.00058

Sb11 moved by -0.01473 0.00286 0.00003; energy -502522.373849
Sb1 -0.00032 0.00000 0.00036
Sb2 -0.00029 0.00003 0.00006
Sb3 0.00023 -0.00010 -0.00003
Sb4 -0.00050 0.00001 0.00009
Sb5 -0.00092 0.00008 -0.00036
Sb6 -0.00010 0.00014 0.00007
Sb7 0.00006 0.00003 -0.00034
Sb8 0.00046 -0.00001 -0.00010
Sb9 0.00014 0.00004 0.00029
Sb10 0.00005 -0.00006 -0.00114
Sb11 0.07573 -0.01416 -0.01390
Sb12 -0.00072 0.00004 0.00028
Sb13 0.00427 -0.00054 -0.00010
Sb14 -0.00019 -0.00007 -0.00020
Sb15 -0.00244 0.00079 0.00191
Sb16 -0.00056 0.00010 0.00000
Sb17 0.00050 0.00001 -0.00034
Sb18 0.00062 -0.00006 0.00032
Sb19 0.00101 -0.00005 -0.00001
Sb20 0.00118 0.00001 -0.00157
Sb21 -0.00618 -0.00010 0.00264
Sb22 -0.00042 -0.00004 0.00052
Sb23 0.00028 -0.00009 -0.00016
Sb24 -0.00070 -0.00016 0.00076
Sb25 -0.00041 0.00001 -0.00012
Sb26 -0.00062 0.00007 0.00003
Sb27 -0.00021 0.00005 0.00043
Sb28 0.00048 -0.00004 -0.00041
Sb29 0.00051 0.00003 0.00001
Sb30 0.00055 -0.00011 0.00003
Sb31 0.00033 -0.00009 -0.00076
Sb32 -0.00644 0.00008 0.00008
Sb33 0.00072 -0.00011 0.00081
Sb34 -0.02709 0.00160 -0.02067
Sb35 0.00021 -0.00006 0.00095
Sb36 0.00141 -0.00004 0.00029
Sb37 -0.00012 0.00001 0.00136
Sb38 -0.00376 0.00134 0.00323
Sb39 -0.00622 0.00037 -0.00379
Tl1 -0.00014 -0.00004 -0.00020
Tl2 -0.00009 0.00008 -0.00028
Tl3 0.00038 -0.00006 -0.00037
Tl4 -0.00045 0.00043 0.00518
Tl5 -0.00047 -0.00021 0.00080
Tl6 0.00000 0.00002 0.00043
Tl7 -0.00006 -0.00017 -0.00003
Tl8 -0.00072 -0.00019 0.00031
Tl9 -0.00035 -0.00013 0.00185
Tl10 -0.00006 0.00001 0.00005
Tl11 -0.00047 0.00004 -0.00024
Tl12 0.00078 -0.00021 -0.00064
Bi1 0.00038 -0.00008 -0.00079
Bi2 -0.00019 -0.00001 -0.00024
Bi3 -0.00027 0.00001 0.00006
Bi4 0.00044 -0.00003 -0.00404
Bi5 -0.00023 0.00026 -0.00127
Bi6 -0.00058 0.00000 0.00085
Bi7 -0.02973 0.01117 0.02863
Bi8 0.00079 0.00006 -0.00132
Bi9 0.00055 0.00013 0.00075

Sb11 moved by 0.01473 -0.00286 -0.00003; energy -502522.373851
Sb1 -0.00073 0.00004 0.00012
Sb2 -0.00123 -0.00003 -0.00018
Sb3 -0.00126 0.00020 -0.00024
Sb4 -0.00071 -0.00009 0.00010
Sb5 -0.00108 -0.00008 -0.00052
Sb6 0.00097 -0.00009 0.00000
Sb7 0.00075 -0.00001 -0.00018
Sb8 0.00055 0.00000 -0.00013
Sb9 0.00042 0.00005 0.00035
Sb10 0.00024 -0.00002 -0.00090
Sb11 -0.07707 0.01370 0.01196
Sb12 -0.00088 -0.00014 0.00051
Sb13 -0.00506 0.00068 0.00064
Sb14 -0.00029 -0.00007 -0.00019
Sb15 0.00027 -0.00003 -0.00243
Sb16 0.00105 -0.00014 0.00081
Sb17 0.00096 -0.00001 -0.00033
Sb18 0.00074 0.00003 0.00035
Sb19 0.00106 -0.00004 0.00025
Sb20 0.00132 0.00008 -0.00156
Sb21 0.00554 -0.00003 -0.00214
Sb22 -0.00092 0.00006 0.00035
Sb23 -0.00116 0.00018 0.00007
Sb24 -0.00042 0.00015 -0.00032
Sb25 -0.00048 -0.00006 -0.00012
Sb26 -0.00083 -0.00001 -0.00005
Sb27 0.00153 -0.00015 -0.00005
Sb28 0.00085 -0.00002 -0.00032
Sb29 0.00093 0.00005 0.00020
Sb30 0.00059 0.00009 0.00012
Sb31 0.00042 -0.00007 -0.00077
Sb32 0.00730 -0.00004 0.00009
Sb33 0.00042 0.00005 0.00103
Sb34 0.02783 -0.00133 0.02262
Sb35 -0.00030 -0.00004 0.00076
Sb36 -0.00160 -0.00008 -0.00046
Sb37 -0.00013 -0.00007 0.00133
Sb38 0.00438 -0.00136 -0.00361
Sb39 0.00641 -0.00019 0.00364
Tl1 0.00028 0.00003 0.00134
Tl2 -0.00004 -0.00010 -0.00042
Tl3 0.00003 -0.00006 -0.00065
Tl4 0.00010 -0.00064 -0.00549
Tl5 -0.00045 -0.00036 0.00013
Tl6 0.00037 0.00004 0.00095
Tl7 -0.00006 -0.00008 0.00006
Tl8 0.00074 -0.00026 -0.00016
Tl9 -0.00124 0.00002 0.00075
Tl10 -0.00001 0.00007 -0.00033
Tl11 -0.00027 0.00005 -0.00027
Tl12 0.00066 -0.00017 -0.00034
Bi1 -0.00009 0.00014 -0.00063
Bi2 -0.00074 0.00009 -0.00048
Bi3 -0.00050 0.00005 -0.00023
Bi4 0.00005 0.00043 0.00299
Bi5 0.00004 -0.00001 0.00057
Bi6 0.00114 -0.00002 -0.00142
Bi7 0.02992 -0.01041 -0.02792
Bi8 -0.00104 -0.00005 0.00036
Bi9 0.00077 0.00009 0.00044

Sb11 moved by -0.00173 0.00083 -0.01488; energy -502522.373849
Sb1 -0.00045 0.00006 0.00045
Sb2 -0.00044 0.00000 0.00015
Sb3 0.00034 0.00006 0.00105
Sb4 -0.00064 0.00001 0.00006
Sb5 -0.00100 0.00003 -0.00043
Sb6 0.00044 0.00008 -0.00012
Sb7 0.00020 0.00002 -0.00045
Sb8 0.00047 -0.00003 -0.00019
Sb9 0.00026 -0.00002 0.00034
Sb10 0.00014 -0.00006 -0.00113
Sb11 -0.00439 -0.00399 0.07379
Sb12 -0.00083 0.00000 0.00048
Sb13 0.00022 -0.00015 0.00224
Sb14 -0.00029 -0.00004 -0.00022
Sb15 -0.00238 0.00062 0.00449
Sb16 0.00012 -0.00001 -0.00040
Sb17 0.00085 0.00000 -0.00051
Sb18 0.00073 -0.00007 0.00037
Sb19 0.00090 -0.00006 0.00008
Sb20 0.00128 -0.00001 -0.00149
Sb21 0.00036 -0.00015 0.00710
Sb22 -0.00063 0.00003 0.00045
Sb23 -0.00042 0.00004 0.00024
Sb24 -0.00043 -0.00010 0.00158
Sb25 -0.00039 -0.00001 0.00004
Sb26 -0.00055 0.00008 -0.00009
Sb27 0.00026 0.00003 -0.00073
Sb28 0.00059 -0.00007 -0.00048
Sb29 0.00071 -0.00002 -0.00003
Sb30 0.00063 -0.00005 0.00002
Sb31 0.00032 -0.00009 -0.00061
Sb32 0.00234 0.00009 0.00694
Sb33 0.00033 -0.00004 0.00088
Sb34 -0.02347 0.00057 -0.02911
Sb35 0.00004 0.00000 0.00078
Sb36 0.00006 -0.00018 -0.00092
Sb37 -0.00025 -0.00002 0.00126
Sb38 0.00160 0.00039 -0.00302
Sb39 -0.00362 0.00020 -0.00387
Tl1 0.00052 -0.00008 -0.00134
Tl2 0.00010 0.00007 -0.00045
Tl3 0.00016 -0.00001 -0.00059
Tl4 0.00489 0.00014 -0.00278
Tl5 -0.00035 -0.00027 0.00050
Tl6 -0.00011 0.00001 0.00082
Tl7 0.00003 -0.00023 0.00008
Tl8 -0.00043 -0.00032 0.00039
Tl9 -0.00042 -0.00008 0.00134
Tl10 0.00012 -0.00003 0.00012
Tl11 -0.00030 0.00007 -0.00022
Tl12 0.00048 -0.00029 -0.00029
Bi1 0.00018 0.00008 -0.00061
Bi2 -0.00026 -0.00007 0.00004
Bi3 -0.00031 0.00008 -0.00003
Bi4 0.00170 0.00013 -0.00323
Bi5 -0.00162 0.00038 -0.00017
Bi6 -0.00059 -0.00007 -0.00014
Bi7 0.02401 0.00318 -0.04896
Bi8 -0.00151 0.00001 -0.00409
Bi9 0.00069 0.00013 0.00065

Sb11 moved by 0.00173 -0.00083 0.01488; energy -502522.373913
Sb1 -0.00060 -0.00003 0.00004
Sb2 -0.00108 -0.00001 -0.00027
Sb3 -0.00137 0.00004 -0.00133
Sb4 -0.00058 -0.00009 0.00013
Sb5 -0.00100 -0.00003 -0.00045
Sb6 0.00043 -0.00003 0.00019
Sb7 0.00061 -0.00001 -0.00008
Sb8 0.00053 0.00002 -0.00004
Sb9 0.00030 0.00011 0.00030
Sb10 0.00015 -0.00002 -0.00091
Sb11 0.00353 0.00430 -0.07504
Sb12 -0.00078 -0.00010 0.00030
Sb13 -0.00099 0.00029 -0.00168
Sb14 -0.00020 -0.00010 -0.00017
Sb15 0.00027 0.00013 -0.00481
Sb16 0.00036 -0.00004 0.00121
Sb17 0.00062 0.00000 -0.00017
Sb18 0.00063 0.00003 0.00032
Sb19 0.00117 -0.00003 0.00016
Sb20 0.00123 0.00010 -0.00163
Sb21 -0.00092 0.00000 -0.00677
Sb22 -0.00070 -0.00001 0.00042
Sb23 -0.00046 0.00005 -0.00032
Sb24 -0.00069 0.00009 -0.00114
Sb25 -0.00050 -0.00004 -0.00028
Sb26 -0.00090 -0.00002 0.00007
Sb27 0.00106 -0.00013 0.00110
Sb28 0.00075 0.00002 -0.00024
Sb29 0.00074 0.00010 0.00024
Sb30 0.00051 0.00003 0.00014
Sb31 0.00043 -0.00007 -0.00091
Sb32 -0.00170 -0.00004 -0.00690
Sb33 0.00081 -0.00002 0.00096
Sb34 0.02410 -0.00034 0.03068
Sb35 -0.00013 -0.00010 0.00093
Sb36 -0.00020 0.00005 0.00078
Sb37 0.00000 -0.00003 0.00143
Sb38 -0.00095 -0.00042 0.00262
Sb39 0.00375 -0.00003 0.00369
Tl1 -0.00034 0.00007 0.00237
Tl2 -0.00023 -0.00009 -0.00026
Tl3 0.00023 -0.00010 -0.00044
Tl4 -0.00512 -0.00027 0.00253
Tl5 -0.00058 -0.00029 0.00041
Tl6 0.00047 0.00006 0.00057
Tl7 -0.00015 -0.00002 -0.00004
Tl8 0.00042 -0.00013 -0.00023
Tl9 -0.00116 -0.00004 0.00125
Tl10 -0.00019 0.00010 -0.00039
Tl11 -0.00045 0.00002 -0.00029
Tl12 0.00095 -0.00009 -0.00067
Bi1 0.00010 -0.00002 -0.00081
Bi2 -0.00068 0.00015 -0.00075
Bi3 -0.00046 -0.00002 -0.00013
Bi4 -0.00116 0.00028 0.00218
Bi5 0.00138 -0.00014 -0.00051
Bi6 0.00115 0.00004 -0.00044
Bi7 -0.02429 -0.00321 0.04943
Bi8 0.00127 0.00000 0.00319
Bi9 0.00063 0.00009 0.00054

Sb12 moved by 0.00000 -0.01500 0.00000; energy -502522.373895
Sb1 -0.00063 0.00014 0.00015
Sb2 -0.00079 -0.00202 -0.00015
Sb3 -0.00052 -0.00131 -0.00014
Sb4 -0.00062 -0.00221 0.00004
Sb5 -0.00095 -0.00140 -0.00040
Sb6 0.00040 0.00154 0.00012
Sb7 0.00040 0.00114 -0.00017
Sb8 0.00055 0.00082 -0.00003
Sb9 0.00022 0.00095 0.00035
Sb10 0.00015 0.00031 -0.00101
Sb11 0.00004 0.00028 0.00013
Sb12 -0.00173 0.06703 0.00116
Sb13 -0.00044 -0.00060 0.00023
Sb14 -0.00020 -0.00080 -0.00028
Sb15 -0.00107 0.00034 -0.00031
Sb16 0.00033 0.00448 0.00042
Sb17 0.00154 -0.05118 -0.00121
Sb18 0.00069 0.00046 0.00043
Sb19 0.00101 0.00004 0.00013
Sb20 0.00124 0.00044 -0.00153
Sb21 -0.00028 0.00008 0.00021
Sb22 -0.00071 -0.00021 0.00032
Sb23 -0.00040 -0.00018 -0.00012
Sb24 -0.00051 -0.00064 0.00017
Sb25 -0.00050 -0.00961 -0.00015
Sb26 -0.00078 -0.00053 0.00009
Sb27 0.00063 0.00035 0.00021
Sb28 0.00088 -0.00767 -0.00025
Sb29 0.00078 0.00554 0.00016
Sb30 0.00056 0.00271 0.00007
Sb31 0.00044 0.00022 -0.00088
Sb32 0.00033 0.00014 -0.00002
Sb33 0.00057 0.00000 0.00090
Sb34 -0.00044 -0.00006 0.00032
Sb35 -0.00003 -0.00026 0.00089
Sb36 -0.00015 0.00051 -0.00015
Sb37 -0.00011 -0.00034 0.00131
Sb38 0.00028 0.00065 -0.00020
Sb39 0.00018 0.00051 -0.00001
Tl1 0.00009 -0.00007 0.00060
Tl2 -0.00006 -0.00005 -0.00036
Tl3 0.00021 -0.00004 -0.00047
Tl4 -0.00018 -0.00005 -0.00012
Tl5 -0.00046 -0.00032 0.00043
Tl6 0.00018 0.00003 0.00062
Tl7 -0.00006 -0.00008 0.00005
Tl8 0.00000 -0.00025 0.00011
Tl9 -0.00085 -0.00009 0.00127
Tl10 -0.00004 0.00001 -0.00015
Tl11 -0.00032 -0.00002 -0.00026
Tl12 0.00073 -0.00013 -0.00050
Bi1 0.00015 0.00005 -0.00066
Bi2 -0.00050 -0.00802 -0.00041
Bi3 -0.00034 -0.00045 -0.00008
Bi4 0.00032 0.00023 -0.00042
Bi5 -0.00018 0.00012 -0.00041
Bi6 0.00029 0.00001 -0.00024
Bi7 0.00024 -0.00017 -0.00001
Bi8 -0.00012 -0.00021 -0.00046
Bi9 0.00056 -0.00019 0.00068

Sb12 moved by 0.00000 0.01500 0.00000; energy -502522.373964
Sb1 -0.00045 -0.00011 0.00030
Sb2 -0.00070 0.00201 0.00004
Sb3 -0.00056 0.00141 -0.00012
Sb4 -0.00064 0.00213 0.00016
Sb5 -0.00106 0.00140 -0.00048
Sb6 0.00051 -0.00149 -0.00003
Sb7 0.00044 -0.00112 -0.00030
Sb8 0.00044 -0.00083 -0.00020
Sb9 0.00036 -0.00086 0.00029
Sb10 0.00014 -0.00039 -0.00104
Sb11 -0.00022 -0.00013 0.00003
Sb12 -0.00149 -0.06714 0.00142
Sb13 -0.00030 0.00073 0.00027
Sb14 -0.00029 0.00066 -0.00010
Sb15 -0.00100 0.00039 -0.00016
Sb16 0.00016 -0.00453 0.00035
Sb17 0.00148 0.05118 -0.00142
Sb18 0.00069 -0.00050 0.00018
Sb19 0.00106 -0.00014 0.00012
Sb20 0.00126 -0.00035 -0.00158
Sb21 -0.00027 -0.00023 0.00015
Sb22 -0.00073 0.00023 0.00049
Sb23 -0.00047 0.00027 -0.00002
Sb24 -0.00060 0.00063 0.00025
Sb25 -0.00046 0.00956 -0.00008
Sb26 -0.00067 0.00059 -0.00010
Sb27 0.00065 -0.00045 0.00015
Sb28 0.00067 0.00762 -0.00037
Sb29 0.00062 -0.00546 0.00012
Sb30 0.00059 -0.00273 0.00006
Sb31 0.00031 -0.00038 -0.00066
Sb32 0.00037 -0.00009 0.00007
Sb33 0.00059 -0.00006 0.00095
Sb34 -0.00031 0.00029 0.00030
Sb35 -0.00007 0.00016 0.00082
Sb36 -0.00006 -0.00064 -0.00004
Sb37 -0.00012 0.00029 0.00138
Sb38 0.00032 -0.00068 -0.00009
Sb39 0.00004 -0.00034 -0.00010
Tl1 0.00005 0.00006 0.00052
Tl2 -0.00007 0.00002 -0.00035
Tl3 0.00019 -0.00007 -0.00055
Tl4 -0.00011 -0.00011 -0.00015
Tl5 -0.00046 -0.00025 0.00048
Tl6 0.00019 0.00003 0.00077
Tl7 -0.00007 -0.00016 -0.00002
Tl8 0.00002 -0.00021 0.00004
Tl9 -0.00075 -0.00002 0.00131
Tl10 -0.00003 0.00007 -0.00013
Tl11 -0.00043 0.00011 -0.00024
Tl12 0.00070 -0.00025 -0.00049
Bi1 0.00014 0.00001 -0.00076
Bi2 -0.00048 0.00810 -0.00023
Bi3 -0.00039 0.00051 -0.00004
Bi4 0.00019 0.00018 -0.00052
Bi5 -0.00004 0.00012 -0.00027
Bi6 0.00030 -0.00003 -0.00035
Bi7 0.00024 0.00032 -0.00008
Bi8 -0.00014 0.00023 -0.00044
Bi9 0.00076 0.00041 0.00051

Sb12 moved by -0.01473 0.00286 0.00003; energy -502522.373851
Sb1 -0.00826 -0.00001 0.00291
Sb2 -0.00721 0.00038 -0.00415
Sb3 -0.00134 0.00036 0.00049
Sb4 -0.00743 0.00032 -0.00139
Sb5 -0.00192 0.00021 -0.00058
Sb6 0.00057 -0.00029 0.00011
Sb7 0.00328 -0.00022 -0.00101
Sb8 0.00301 -0.00012 -0.00063
Sb9 0.00078 -0.00012 0.00008
Sb10 0.00031 -0.00006 -0.00117
Sb11 -0.00003 0.00006 0.00004
Sb12 0.08267 -0.01264 -0.00406
Sb13 -0.00121 0.00013 -0.00024
Sb14 -0.00109 0.00011 -0.00015
Sb15 -0.00098 0.00033 -0.00002
Sb16 0.00528 -0.00082 -0.00036
Sb17 -0.02626 0.00943 0.02220
Sb18 0.00253 -0.00009 -0.00002
Sb19 0.00172 -0.00011 0.00025
Sb20 0.00152 0.00000 -0.00157
Sb21 -0.00011 -0.00006 0.00011
Sb22 -0.00940 0.00000 0.00269
Sb23 0.00111 0.00008 -0.00053
Sb24 -0.00166 0.00009 0.00017
Sb25 -0.00628 0.00178 0.00183
Sb26 -0.00155 0.00006 0.00019
Sb27 0.00168 -0.00014 0.00085
Sb28 -0.03248 0.00150 -0.02303
Sb29 0.00226 -0.00090 0.00154
Sb30 0.00297 -0.00048 0.00007
Sb31 0.00091 -0.00009 -0.00067
Sb32 0.00067 -0.00002 0.00000
Sb33 0.00057 -0.00004 0.00094
Sb34 -0.00074 0.00014 0.00043
Sb35 -0.00034 -0.00011 0.00092
Sb36 0.00069 -0.00022 -0.00040
Sb37 -0.00046 0.00006 0.00127
Sb38 0.00073 -0.00015 0.00011
Sb39 0.00072 0.00011 -0.00004
Tl1 0.00006 0.00006 0.00048
Tl2 -0.00010 0.00001 -0.00034
Tl3 0.00020 -0.00008 -0.00051
Tl4 -0.00015 -0.00007 -0.00014
Tl5 -0.00048 -0.00029 0.00045
Tl6 0.00026 0.00007 0.00070
Tl7 -0.00005 -0.00016 0.00007
Tl8 0.00001 -0.00022 0.00003
Tl9 -0.00083 -0.00001 0.00130
Tl10 0.00003 0.00001 -0.00012
Tl11 -0.00034 0.00006 -0.00028
Tl12 0.00075 -0.00019 -0.00046
Bi1 0.00014 0.00008 -0.00077
Bi2 -0.00613 0.00158 0.00414
Bi3 0.00101 0.00015 -0.00070
Bi4 0.00013 0.00018 -0.00055
Bi5 -0.00016 0.00007 -0.00035
Bi6 0.00028 -0.00001 -0.00032
Bi7 0.00021 0.00011 -0.00005
Bi8 -0.00050 0.00004 -0.00046
Bi9 0.00042 0.00014 0.00073

Sb12 moved by 0.01473 -0.00286 -0.00003; energy -502522.373759
Sb1 0.00737 0.00000 -0.00257
Sb2 0.00572 -0.00039 0.00406
Sb3 0.00026 -0.00027 -0.00073
Sb4 0.00632 -0.00041 0.00162
Sb5 -0.00007 -0.00021 -0.00028
Sb6 0.00030 0.00035 -0.00005
Sb7 -0.00249 0.00025 0.00057
Sb8 -0.00202 0.00010 0.00039
Sb9 -0.00022 0.00021 0.00055
Sb10 -0.00002 -0.00002 -0.00087
Sb11 -0.00015 0.00009 0.00012
Sb12 -0.08270 0.01314 0.00685
Sb13 0.00044 0.00000 0.00075
Sb14 0.00061 -0.00026 -0.00023
Sb15 -0.00109 0.00041 -0.00045
Sb16 -0.00477 0.00077 0.00112
Sb17 0.02793 -0.01002 -0.02357
Sb18 -0.00102 0.00006 0.00080
Sb19 0.00033 0.00002 0.00000
Sb20 0.00098 0.00009 -0.00155
Sb21 -0.00045 -0.00009 0.00025
Sb22 0.00787 0.00003 -0.00195
Sb23 -0.00200 0.00000 0.00040
Sb24 0.00055 -0.00009 0.00026
Sb25 0.00539 -0.00180 -0.00200
Sb26 0.00011 -0.00001 -0.00020
Sb27 -0.00042 0.00004 -0.00046
Sb28 0.03194 -0.00159 0.02097
Sb29 -0.00087 0.00102 -0.00136
Sb30 -0.00186 0.00046 0.00005
Sb31 -0.00017 -0.00007 -0.00086
Sb32 0.00002 0.00007 0.00005
Sb33 0.00059 -0.00002 0.00090
Sb34 -0.00001 0.00009 0.00020
Sb35 0.00025 0.00001 0.00080
Sb36 -0.00089 0.00010 0.00020
Sb37 0.00022 -0.00012 0.00142
Sb38 -0.00014 0.00012 -0.00040
Sb39 -0.00050 0.00006 -0.00008
Tl1 0.00008 -0.00006 0.00063
Tl2 -0.00003 -0.00003 -0.00036
Tl3 0.00020 -0.00003 -0.00051
Tl4 -0.00014 -0.00009 -0.00014
Tl5 -0.00045 -0.00027 0.00047
Tl6 0.00011 0.00000 0.00069
Tl7 -0.00008 -0.00008 -0.00003
Tl8 0.00000 -0.00023 0.00011
Tl9 -0.00077 -0.00011 0.00128
Tl10 -0.00009 0.00006 -0.00016
Tl11 -0.00041 0.00003 -0.00023
Tl12 0.00069 -0.00019 -0.00052
Bi1 0.00014 -0.00002 -0.00065
Bi2 0.00518 -0.00149 -0.00478
Bi3 -0.00179 -0.00010 0.00053
Bi4 0.00039 0.00023 -0.00040
Bi5 -0.00007 0.00017 -0.00032
Bi6 0.00031 -0.00001 -0.00026
Bi7 0.00027 0.00004 -0.00004
Bi8 0.00025 -0.00002 -0.00043
Bi9 0.00090 0.00007 0.00047

Sb12 moved by -0.00173 0.00083 -0.01488; energy -502522.373785
Sb1 0.00145 -0.00003 0.00773
Sb2 -0.00289 0.00005 -0.00272
Sb3 -0.00085 0.00017 -0.00094
Sb4 -0.00567 0.00001 -0.00257
Sb5 -0.00058 0.00005 -0.00130
Sb6 0.00053 0.00001 0.00116
Sb7 -0.00037 -0.00001 -0.00363
Sb8 0.00021 0.00002 -0.00139
Sb9 0.00009 -0.00003 0.00072
Sb10 0.00008 -0.00002 -0.00074
Sb11 -0.00021 0.00001 0.00017
Sb12 0.00375 -0.00400 0.08639
Sb13 -0.00010 0.00013 -0.00044
Sb14 -0.00034 -0.00005 -0.00050
Sb15 -0.00098 0.00040 -0.00022
Sb16 0.00017 -0.00027 0.00235
Sb17 0.02136 0.00303 -0.05035
Sb18 0.00055 0.00005 0.00013
Sb19 0.00128 -0.00010 0.00041
Sb20 0.00128 0.00004 -0.00139
Sb21 -0.00024 -0.00004 0.00034
Sb22 0.00124 -0.00004 0.00781
Sb23 -0.00069 0.00002 -0.00148
Sb24 -0.00070 0.00002 -0.00006
Sb25 0.00351 0.00045 -0.00452
Sb26 -0.00134 0.00011 -0.00056
Sb27 0.00127 -0.00006 0.00140
Sb28 -0.02648 0.00046 -0.03067
Sb29 0.00210 -0.00020 -0.00339
Sb30 0.00086 -0.00016 0.00267
Sb31 0.00054 -0.00015 -0.00040
Sb32 0.00034 0.00002 -0.00002
Sb33 0.00066 -0.00001 0.00099
Sb34 -0.00034 0.00012 0.00026
Sb35 0.00000 -0.00003 0.00070
Sb36 -0.00023 -0.00013 0.00015
Sb37 -0.00022 0.00000 0.00120
Sb38 0.00050 -0.00012 0.00009
Sb39 0.00016 0.00007 0.00020
Tl1 0.00010 0.00001 0.00051
Tl2 -0.00010 0.00000 -0.00037
Tl3 0.00015 -0.00004 -0.00056
Tl4 -0.00011 -0.00008 -0.00015
Tl5 -0.00050 -0.00026 0.00050
Tl6 0.00022 0.00003 0.00075
Tl7 -0.00007 -0.00016 -0.00001
Tl8 -0.00009 -0.00023 0.00013
Tl9 -0.00082 -0.00009 0.00121
Tl10 -0.00006 0.00003 -0.00006
Tl11 -0.00033 0.00002 -0.00022
Tl12 0.00070 -0.00019 -0.00048
Bi1 0.00012 -0.00002 -0.00070
Bi2 0.00061 0.00047 -0.00438
Bi3 -0.00084 0.00004 -0.00227
Bi4 0.00029 0.00022 -0.00051
Bi5 -0.00004 0.00016 -0.00035
Bi6 0.00038 0.00000 -0.00027
Bi7 0.00029 0.00016 -0.00017
Bi8 -0.00020 0.00002 -0.00056
Bi9 0.00064 0.00014 0.00041

Sb12 moved by 0.00173 -0.00083 0.01488; energy -502522.373796
Sb1 -0.00251 0.00005 -0.00723
Sb2 0.00141 -0.00005 0.00264
Sb3 -0.00024 -0.00007 0.00070
Sb4 0.00453 -0.00009 0.00283
Sb5 -0.00142 -0.00005 0.00044
Sb6 0.00035 0.00005 -0.00110
Sb7 0.00117 0.00003 0.00311
Sb8 0.00079 -0.00003 0.00115
Sb9 0.00046 0.00012 -0.00011
Sb10 0.00021 -0.00006 -0.00130
Sb11 0.00004 0.00014 -0.00002
Sb12 -0.00495 0.00372 -0.08486
Sb13 -0.00065 0.00000 0.00095
Sb14 -0.00015 -0.00010 0.00012
Sb15 -0.00109 0.00034 -0.00025
Sb16 0.00035 0.00022 -0.00162
Sb17 -0.01914 -0.00282 0.04917
Sb18 0.00089 -0.00009 0.00058
Sb19 0.00078 0.00001 -0.00018
Sb20 0.00122 0.00005 -0.00173
Sb21 -0.00031 -0.00011 0.00002
Sb22 -0.00252 0.00006 -0.00694
Sb23 -0.00022 0.00007 0.00131
Sb24 -0.00042 -0.00002 0.00048
Sb25 -0.00446 -0.00052 0.00444
Sb26 -0.00010 -0.00005 0.00055
Sb27 0.00000 -0.00004 -0.00102
Sb28 0.02662 -0.00051 0.02937
Sb29 -0.00074 0.00027 0.00361
Sb30 0.00027 0.00015 -0.00257
Sb31 0.00020 -0.00001 -0.00115
Sb32 0.00036 0.00003 0.00007
Sb33 0.00049 -0.00006 0.00085
Sb34 -0.00042 0.00010 0.00037
Sb35 -0.00010 -0.00007 0.00101
Sb36 0.00004 0.00001 -0.00035
Sb37 -0.00003 -0.00006 0.00150
Sb38 0.00010 0.00009 -0.00040
Sb39 0.00006 0.00011 -0.00031
Tl1 0.00005 -0.00002 0.00060
Tl2 -0.00003 -0.00002 -0.00034
Tl3 0.00025 -0.00007 -0.00046
Tl4 -0.00017 -0.00007 -0.00013
Tl5 -0.00042 -0.00031 0.00041
Tl6 0.00014 0.00003 0.00063
Tl7 -0.00006 -0.00008 0.00005
Tl8 0.00010 -0.00022 0.00001
Tl9 -0.00078 -0.00002 0.00136
Tl10 -0.00001 0.00005 -0.00022
Tl11 -0.00042 0.00006 -0.00029
Tl12 0.00074 -0.00018 -0.00049
Bi1 0.00017 0.00009 -0.00072
Bi2 -0.00161 -0.00039 0.00376
Bi3 0.00012 0.00002 0.00224
Bi4 0.00023 0.00020 -0.00043
Bi5 -0.00019 0.00009 -0.00031
Bi6 0.00021 -0.00002 -0.00032
Bi7 0.00019 -0.00001 0.00008
Bi8 -0.00006 0.00001 -0.00034
Bi9 0.00069 0.00008 0.00079

Sb13 moved by 0.00000 -0.01500 0.00000; energy -502522.373916
Sb1 -0.00056 -0.00070 0.00021
Sb2 -0.00080 -0.00217 -0.00013
Sb3 -0.00055 0.00006 -0.00023
Sb4 -0.00061 -0.00023 0.00011
Sb5 -0.00102 -0.00008 -0.00047
Sb6 0.00041 0.00076 0.00013
Sb7 0.00038 0.00085 -0.00023
Sb8 0.00053 0.00035 -0.00006
Sb9 0.00027 0.00010 0.00032
Sb10 0.00018 -0.00004 -0.00098
Sb11 -0.00002 0.00365 0.00002
Sb12 -0.00087 -0.00072 0.00043
Sb13 -0.00110 0.06605 0.00096
Sb14 -0.00026 -0.00014 -0.00023
Sb15 -0.00105 0.00003 -0.00026
Sb16 0.00024 0.00048 0.00042
Sb17 0.00074 0.00016 -0.00028
Sb18 0.00070 0.00034 0.00037
Sb19 0.00105 0.00006 0.00016
Sb20 0.00125 0.00009 -0.00156
Sb21 -0.00036 0.00061 0.00018
Sb22 -0.00058 -0.00130 0.00043
Sb23 -0.00039 -0.00965 -0.00016
Sb24 -0.00063 -0.00004 0.00024
Sb25 -0.00047 -0.00037 -0.00012
Sb26 -0.00073 -0.00008 -0.00001
Sb27 0.00058 0.00566 0.00029
Sb28 0.00066 0.00272 -0.00028
Sb29 0.00073 0.00030 0.00003
Sb30 0.00058 0.00011 0.00008
Sb31 0.00037 -0.00003 -0.00075
Sb32 0.00033 0.00101 0.00005
Sb33 0.00056 0.00000 0.00095
Sb34 -0.00031 -0.00187 0.00034
Sb35 -0.00007 -0.00005 0.00087
Sb36 -0.00014 0.00110 -0.00007
Sb37 -0.00011 -0.00005 0.00132
Sb38 0.00099 -0.05141 -0.00098
Sb39 0.00029 -0.00731 -0.00002
Tl1 0.00009 -0.00016 0.00060
Tl2 -0.00007 -0.00001 -0.00036
Tl3 0.00022 -0.00012 -0.00051
Tl4 -0.00016 -0.00036 -0.00019
Tl5 -0.00045 -0.00037 0.00046
Tl6 0.00021 0.00004 0.00073
Tl7 -0.00006 -0.00012 0.00001
Tl8 0.00005 -0.00020 0.00005
Tl9 -0.00083 -0.00005 0.00131
Tl10 -0.00003 0.00000 -0.00016
Tl11 -0.00038 0.00002 -0.00025
Tl12 0.00074 -0.00019 -0.00050
Bi1 0.00007 0.00003 -0.00073
Bi2 -0.00043 -0.00053 -0.00042
Bi3 -0.00038 -0.00021 -0.00009
Bi4 0.00026 0.00043 -0.00045
Bi5 -0.00011 0.00021 -0.00028
Bi6 0.00025 0.00005 -0.00025
Bi7 0.00026 -0.00613 0.00001
Bi8 -0.00011 -0.00066 -0.00053
Bi9 0.00063 0.00006 0.00052

Sb13 moved by 0.00000 0.01500 0.00000; energy -502522.373964
Sb1 -0.00049 0.00074 0.00029
Sb2 -0.00077 0.00216 0.00002
Sb3 -0.00056 0.00004 -0.00008
Sb4 -0.00062 0.00015 0.00008
Sb5 -0.00098 0.00008 -0.00042
Sb6 0.00046 -0.00071 -0.00006
Sb7 0.00045 -0.00083 -0.00029
Sb8 0.00048 -0.00036 -0.00018
Sb9 0.00030 -0.00002 0.00033
Sb10 0.00011 -0.00004 -0.00106
Sb11 -0.00017 -0.00351 0.00008
Sb12 -0.00074 0.00061 0.00037
Sb13 -0.00129 -0.06593 0.00130
Sb14 -0.00022 -0.00001 -0.00015
Sb15 -0.00103 0.00071 -0.00019
Sb16 0.00027 -0.00054 0.00032
Sb17 0.00073 -0.00016 -0.00038
Sb18 0.00066 -0.00038 0.00031
Sb19 0.00102 -0.00015 0.00009
Sb20 0.00125 0.00000 -0.00155
Sb21 -0.00021 -0.00076 0.00016
Sb22 -0.00077 0.00133 0.00043
Sb23 -0.00056 0.00974 0.00008
Sb24 -0.00058 0.00003 0.00013
Sb25 -0.00042 0.00032 -0.00012
Sb26 -0.00072 0.00014 -0.00001
Sb27 0.00068 -0.00576 0.00016
Sb28 0.00069 -0.00278 -0.00046
Sb29 0.00071 -0.00023 0.00018
Sb30 0.00055 -0.00012 0.00008
Sb31 0.00038 -0.00013 -0.00078
Sb32 0.00041 -0.00097 0.00002
Sb33 0.00059 -0.00006 0.00090
Sb34 -0.00040 0.00210 0.00030
Sb35 -0.00002 -0.00005 0.00084
Sb36 -0.00002 -0.00122 -0.00006
Sb37 -0.00014 0.00000 0.00136
Sb38 0.00117 0.05138 -0.00122
Sb39 0.00012 0.00749 0.00000
Tl1 0.00005 0.00015 0.00051
Tl2 -0.00006 -0.00001 -0.00035
Tl3 0.00017 0.00001 -0.00051
Tl4 -0.00015 0.00021 -0.00008
Tl5 -0.00048 -0.00020 0.00045
Tl6 0.00015 0.00003 0.00066
Tl7 -0.00007 -0.00013 0.00002
Tl8 -0.00004 -0.00025 0.00011
Tl9 -0.00077 -0.00006 0.00128
Tl10 -0.00004 0.00007 -0.00012
Tl11 -0.00037 0.00007 -0.00025
Tl12 0.00069 -0.00019 -0.00047
Bi1 0.00022 0.00003 -0.00069
Bi2 -0.00047 0.00062 -0.00025
Bi3 -0.00038 0.00027 -0.00008
Bi4 0.00026 -0.00002 -0.00049
Bi5 -0.00011 0.00003 -0.00042
Bi6 0.00035 -0.00008 -0.00034
Bi7 0.00019 0.00628 -0.00003
Bi8 -0.00013 0.00068 -0.00039
Bi9 0.00070 0.00016 0.00067

Sb13 moved by -0.01473 0.00286 0.00003; energy -502522.373799
Sb1 -0.00150 0.00018 0.00020
Sb2 -0.00763 0.00038 -0.00170
Sb3 -0.00832 0.00006 0.00241
Sb4 -0.00101 -0.00006 0.00008
Sb5 -0.00118 0.00000 -0.00039
Sb6 0.00295 -0.00010 -0.00041
Sb7 0.00088 -0.00016 -0.00042
Sb8 0.00072 -0.00010 -0.00017
Sb9 0.00054 0.00006 0.00031
Sb10 0.00031 -0.00003 -0.00101
Sb11 0.00458 -0.00051 0.00011
Sb12 -0.00162 0.00000 0.00075
Sb13 0.08198 -0.01211 -0.00418
Sb14 -0.00041 -0.00004 -0.00022
Sb15 -0.00143 0.00038 -0.00110
Sb16 0.00199 -0.00018 0.00032
Sb17 0.00156 -0.00002 -0.00027
Sb18 0.00095 -0.00006 0.00038
Sb19 0.00112 -0.00008 0.00007
Sb20 0.00132 0.00005 -0.00162
Sb21 0.00042 -0.00023 0.00088
Sb22 -0.00163 0.00035 0.00021
Sb23 -0.00642 0.00202 0.00197
Sb24 -0.00870 -0.00011 0.00242
Sb25 -0.00060 0.00005 -0.00001
Sb26 -0.00090 0.00001 0.00002
Sb27 0.00242 -0.00118 0.00131
Sb28 0.00303 -0.00063 -0.00046
Sb29 0.00132 0.00000 0.00021
Sb30 0.00073 0.00001 0.00011
Sb31 0.00053 -0.00011 -0.00077
Sb32 0.00018 -0.00023 0.00027
Sb33 0.00062 -0.00007 0.00093
Sb34 -0.00723 0.00046 -0.00410
Sb35 -0.00021 -0.00010 0.00095
Sb36 0.00242 -0.00031 -0.00132
Sb37 -0.00026 -0.00002 0.00135
Sb38 -0.02803 0.00932 0.02263
Sb39 -0.03117 0.00161 -0.02150
Tl1 0.00018 0.00010 0.00064
Tl2 -0.00011 -0.00001 -0.00035
Tl3 0.00025 0.00001 -0.00046
Tl4 -0.00054 -0.00003 0.00007
Tl5 -0.00046 -0.00026 0.00051
Tl6 0.00026 0.00006 0.00069
Tl7 -0.00006 -0.00011 0.00011
Tl8 -0.00002 -0.00022 -0.00006
Tl9 -0.00086 -0.00011 0.00118
Tl10 -0.00001 0.00005 -0.00011
Tl11 -0.00031 0.00001 -0.00029
Tl12 0.00071 -0.00017 -0.00056
Bi1 0.00014 0.00007 -0.00080
Bi2 0.00092 0.00020 -0.00109
Bi3 -0.00073 0.00009 -0.00017
Bi4 -0.00001 0.00014 -0.00009
Bi5 -0.00011 0.00010 -0.00033
Bi6 0.00032 -0.00004 -0.00044
Bi7 -0.00427 0.00132 0.00367
Bi8 0.00183 0.00017 -0.00096
Bi9 0.00057 0.00012 0.00064

Sb13 moved by 0.01473 -0.00286 -0.00003; energy -502522.373830
Sb1 0.00046 -0.00015 0.00029
Sb2 0.00622 -0.00039 0.00163
Sb3 0.00740 0.00000 -0.00283
Sb4 -0.00021 -0.00002 0.00011
Sb5 -0.00082 0.00000 -0.00048
Sb6 -0.00208 0.00015 0.00047
Sb7 -0.00007 0.00017 -0.00010
Sb8 0.00029 0.00008 -0.00006
Sb9 0.00002 0.00003 0.00033
Sb10 -0.00002 -0.00005 -0.00102
Sb11 -0.00476 0.00066 -0.00001
Sb12 0.00003 -0.00011 0.00004
Sb13 -0.08126 0.01284 0.00663
Sb14 -0.00007 -0.00010 -0.00017
Sb15 -0.00062 0.00036 0.00066
Sb16 -0.00132 0.00013 0.00058
Sb17 -0.00012 0.00002 -0.00040
Sb18 0.00041 0.00002 0.00030
Sb19 0.00094 -0.00001 0.00017
Sb20 0.00118 0.00004 -0.00150
Sb21 -0.00102 0.00008 -0.00053
Sb22 0.00030 -0.00033 0.00067
Sb23 0.00553 -0.00190 -0.00198
Sb24 0.00739 0.00011 -0.00212
Sb25 -0.00028 -0.00010 -0.00023
Sb26 -0.00055 0.00004 -0.00005
Sb27 -0.00117 0.00112 -0.00098
Sb28 -0.00172 0.00057 -0.00029
Sb29 0.00011 0.00008 0.00000
Sb30 0.00040 -0.00003 0.00005
Sb31 0.00022 -0.00005 -0.00076
Sb32 0.00052 0.00027 -0.00022
Sb33 0.00053 0.00000 0.00091
Sb34 0.00652 -0.00024 0.00476
Sb35 0.00012 0.00000 0.00077
Sb36 -0.00263 0.00020 0.00122
Sb37 0.00001 -0.00004 0.00134
Sb38 0.02889 -0.00995 -0.02362
Sb39 0.02952 -0.00147 0.02010
Tl1 -0.00004 -0.00011 0.00048
Tl2 -0.00002 -0.00001 -0.00036
Tl3 0.00015 -0.00012 -0.00056
Tl4 0.00024 -0.00013 -0.00034
Tl5 -0.00046 -0.00031 0.00040
Tl6 0.00010 0.00000 0.00070
Tl7 -0.00007 -0.00014 -0.00007
Tl8 0.00004 -0.00023 0.00022
Tl9 -0.00074 0.00000 0.00140
Tl10 -0.00006 0.00003 -0.00017
Tl11 -0.00044 0.00007 -0.00022
Tl12 0.00072 -0.00020 -0.00042
Bi1 0.00014 0.00000 -0.00062
Bi2 -0.00187 -0.00012 0.00036
Bi3 -0.00003 -0.00003 0.00001
Bi4 0.00052 0.00027 -0.00088
Bi5 -0.00012 0.00015 -0.00034
Bi6 0.00026 0.00002 -0.00014
Bi7 0.00474 -0.00117 -0.00369
Bi8 -0.00209 -0.00015 0.00004
Bi9 0.00075 0.00010 0.00055

Sb13 moved by -0.00173 0.00083 -0.01488; energy -502522.373796
Sb1 -0.00067 0.00002 -0.00006
Sb2 -0.00582 0.00007 -0.00267
Sb3 0.00167 0.00003 0.00743
Sb4 -0.00057 -0.00003 0.00000
Sb5 -0.00111 -0.00003 -0.00053
Sb6 0.00009 0.00005 -0.00133
Sb7 0.00025 -0.00001 0.00010
Sb8 0.00045 0.00000 0.00016
Sb9 0.00032 0.00005 0.00044
Sb10 0.00023 0.00000 -0.00105
Sb11 0.00009 -0.00011 0.00205
Sb12 -0.00140 -0.00004 -0.00020
Sb13 0.00404 -0.00384 0.08563
Sb14 -0.00025 -0.00009 -0.00026
Sb15 -0.00143 0.00024 -0.00122
Sb16 -0.00002 0.00004 0.00020
Sb17 0.00085 0.00002 -0.00010
Sb18 0.00071 0.00001 0.00052
Sb19 0.00103 -0.00003 0.00015
Sb20 0.00123 0.00006 -0.00154
Sb21 0.00003 -0.00007 0.00143
Sb22 -0.00023 0.00002 -0.00037
Sb23 0.00344 0.00048 -0.00428
Sb24 0.00142 -0.00008 0.00771
Sb25 -0.00047 -0.00002 -0.00030
Sb26 -0.00075 0.00000 -0.00003
Sb27 0.00222 -0.00030 -0.00347
Sb28 0.00094 -0.00015 0.00214
Sb29 0.00083 0.00003 0.00040
Sb30 0.00062 0.00000 0.00014
Sb31 0.00044 -0.00005 -0.00068
Sb32 0.00046 -0.00005 0.00103
Sb33 0.00064 -0.00001 0.00084
Sb34 -0.00258 0.00022 -0.00252
Sb35 -0.00010 -0.00008 0.00090
Sb36 -0.00100 -0.00016 -0.00363
Sb37 -0.00017 -0.00003 0.00138
Sb38 0.02095 0.00299 -0.05035
Sb39 -0.02592 0.00061 -0.02927
Tl1 -0.00004 0.00002 0.00050
Tl2 -0.00012 -0.00009 -0.00036
Tl3 0.00008 -0.00007 -0.00061
Tl4 -0.00041 -0.00006 -0.00029
Tl5 -0.00054 -0.00026 0.00048
Tl6 0.00022 0.00004 0.00062
Tl7 -0.00010 -0.00011 -0.00001
Tl8 -0.00013 -0.00024 0.00000
Tl9 -0.00081 -0.00005 0.00131
Tl10 -0.00007 0.00008 -0.00012
Tl11 -0.00032 0.00006 -0.00019
Tl12 0.00072 -0.00015 -0.00057
Bi1 0.00020 0.00007 -0.00071
Bi2 -0.00088 0.00003 -0.00258
Bi3 -0.00048 0.00001 -0.00020
Bi4 0.00029 0.00032 -0.00007
Bi5 0.00025 0.00010 -0.00046
Bi6 0.00057 -0.00005 -0.00023
Bi7 0.00127 0.00045 -0.00306
Bi8 -0.00080 0.00005 -0.00280
Bi9 0.00065 0.00009 0.00057

Sb13 moved by 0.00173 -0.00083 0.01488; energy -502522.373795
Sb1 -0.00038 0.00002 0.00054
Sb2 0.00438 -0.00008 0.00262
Sb3 -0.00275 0.00006 -0.00769
Sb4 -0.00065 -0.00005 0.00019
Sb5 -0.00089 0.00003 -0.00034
Sb6 0.00077 0.00000 0.00138
Sb7 0.00055 0.00003 -0.00064
Sb8 0.00055 -0.00002 -0.00039
Sb9 0.00024 0.00004 0.00020
Sb10 0.00006 -0.00007 -0.00099
Sb11 -0.00027 0.00025 -0.00197
Sb12 -0.00020 -0.00006 0.00100
Sb13 -0.00447 0.00380 -0.08445
Sb14 -0.00024 -0.00005 -0.00013
Sb15 -0.00063 0.00051 0.00077
Sb16 0.00061 -0.00008 0.00064
Sb17 0.00061 -0.00002 -0.00058
Sb18 0.00065 -0.00005 0.00015
Sb19 0.00104 -0.00006 0.00009
Sb20 0.00127 0.00003 -0.00157
Sb21 -0.00061 -0.00007 -0.00108
Sb22 -0.00111 0.00000 0.00125
Sb23 -0.00438 -0.00041 0.00435
Sb24 -0.00248 0.00007 -0.00728
Sb25 -0.00042 -0.00003 0.00006
Sb26 -0.00070 0.00006 0.00000
Sb27 -0.00101 0.00020 0.00386
Sb28 0.00039 0.00010 -0.00292
Sb29 0.00061 0.00005 -0.00021
Sb30 0.00051 -0.00002 0.00002
Sb31 0.00031 -0.00011 -0.00085
Sb32 0.00023 0.00009 -0.00099
Sb33 0.00051 -0.00005 0.00100
Sb34 0.00190 0.00001 0.00320
Sb35 0.00000 -0.00002 0.00081
Sb36 0.00079 0.00004 0.00344
Sb37 -0.00007 -0.00003 0.00131
Sb38 -0.01958 -0.00282 0.04957
Sb39 0.02496 -0.00044 0.02861
Tl1 0.00019 -0.00003 0.00061
Tl2 -0.00001 0.00006 -0.00035
Tl3 0.00031 -0.00004 -0.00041
Tl4 0.00010 -0.00010 0.00003
Tl5 -0.00039 -0.00031 0.00043
Tl6 0.00015 0.00003 0.00077
Tl7 -0.00003 -0.00013 0.00005
Tl8 0.00015 -0.00022 0.00015
Tl9 -0.00079 -0.00006 0.00127
Tl10 0.00000 0.00000 -0.00017
Tl11 -0.00043 0.00003 -0.00032
Tl12 0.00071 -0.00023 -0.00041
Bi1 0.00008 -0.00001 -0.00071
Bi2 -0.00002 0.00006 0.00199
Bi3 -0.00028 0.00004 0.00004
Bi4 0.00023 0.00010 -0.00089
Bi5 -0.00047 0.00015 -0.00021
Bi6 0.00001 0.00003 -0.00037
Bi7 -0.00083 -0.00030 0.00306
Bi8 0.00052 -0.00003 0.00184
Bi9 0.00067 0.00013 0.00062

Sb14 moved by 0.00000 -0.01500 0.00000; energy -502522.373891
Sb1 -0.00053 -0.00072 0.00021
Sb2 -0.00067 -0.00027 -0.00001
Sb3 -0.00051 -0.00005 -0.00013
Sb4 -0.00062 -0.00862 0.00005
Sb5 -0.00108 -0.00010 -0.00058
Sb6 0.00042 0.00017 0.00001
Sb7 0.00031 0.00079 -0.00029
Sb8 0.00050 0.00424 -0.00001
Sb9 0.00109 -0.05030 -0.00059
Sb10 0.00008 -0.00011 -0.00102
Sb11 -0.00008 0.00008 0.00011
Sb12 -0.00076 -0.00078 0.00037
Sb13 -0.00037 0.00000 0.00023
Sb14 -0.00100 0.06877 0.00074
Sb15 -0.00104 0.00036 -0.00022
Sb16 0.00021 0.00016 0.00043
Sb17 0.00072 0.00054 -0.00029
Sb18 0.00064 0.00064 0.00032
Sb19 0.00117 -0.00782 0.00027
Sb20 0.00123 0.00414 -0.00149
Sb21 -0.00026 -0.00007 0.00016
Sb22 -0.00057 -0.00108 0.00035
Sb23 -0.00043 -0.00009 -0.00006
Sb24 -0.00053 -0.00001 0.00026
Sb25 -0.00038 -0.00202 -0.00028
Sb26 -0.00079 0.00055 -0.00010
Sb27 0.00059 0.00007 0.00020
Sb28 0.00057 0.00036 -0.00037
Sb29 0.00065 0.00170 0.00020
Sb30 0.00053 0.00118 0.00014
Sb31 0.00035 0.00047 -0.00072
Sb32 0.00034 0.00006 0.00000
Sb33 0.00058 -0.00016 0.00087
Sb34 -0.00039 0.00007 0.00033
Sb35 -0.00005 -0.00061 0.00073
Sb36 -0.00013 0.00003 -0.00012
Sb37 -0.00010 -0.00937 0.00146
Sb38 0.00028 0.00000 -0.00013
Sb39 0.00014 0.00010 -0.00005
Tl1 0.00010 0.00003 0.00057
Tl2 -0.00005 -0.00050 -0.00038
Tl3 0.00023 -0.00006 -0.00046
Tl4 -0.00010 -0.00010 -0.00016
Tl5 -0.00046 -0.00024 0.00046
Tl6 0.00018 0.00020 0.00069
Tl7 -0.00006 -0.00018 0.00008
Tl8 -0.00001 -0.00021 0.00003
Tl9 -0.00086 -0.00013 0.00134
Tl10 -0.00005 0.00030 -0.00005
Tl11 -0.00044 -0.00005 -0.00027
Tl12 0.00078 -0.00017 -0.00052
Bi1 0.00020 -0.00002 -0.00078
Bi2 -0.00040 -0.00020 -0.00037
Bi3 -0.00029 -0.00051 -0.00020
Bi4 0.00025 0.00020 -0.00048
Bi5 -0.00010 0.00019 -0.00027
Bi6 0.00018 0.00007 -0.00039
Bi7 0.00026 0.00010 -0.00005
Bi8 -0.00012 0.00002 -0.00043
Bi9 0.00063 -0.00105 0.00069

Sb14 moved by 0.00000 0.01500 0.00000; energy -502522.373943
Sb1 -0.00049 0.00075 0.00028
Sb2 -0.00085 0.00026 -0.00012
Sb3 -0.00055 0.00015 -0.00014
Sb4 -0.00061 0.00853 0.00021
Sb5 -0.00097 0.00010 -0.00034
Sb6 0.00045 -0.00011 0.00007
Sb7 0.00050 -0.00077 -0.00023
Sb8 0.00048 -0.00425 -0.00026
Sb9 0.00099 0.05039 -0.00069
Sb10 0.00024 0.00003 -0.00108
Sb11 -0.00009 0.00006 0.00004
Sb12 -0.00085 0.00068 0.00042
Sb13 -0.00041 0.00013 0.00028
Sb14 -0.00104 -0.06891 0.00054
Sb15 -0.00102 0.00038 -0.00025
Sb16 0.00028 -0.00021 0.00037
Sb17 0.00075 -0.00053 -0.00038
Sb18 0.00071 -0.00067 0.00033
Sb19 0.00109 0.00774 0.00007
Sb20 0.00116 -0.00405 -0.00144
Sb21 -0.00029 -0.00008 0.00019
Sb22 -0.00078 0.00110 0.00052
Sb23 -0.00046 0.00018 -0.00004
Sb24 -0.00058 0.00001 0.00016
Sb25 -0.00048 0.00197 0.00005
Sb26 -0.00076 -0.00049 0.00003
Sb27 0.00071 -0.00017 0.00019
Sb28 0.00076 -0.00041 -0.00036
Sb29 0.00083 -0.00162 0.00003
Sb30 0.00062 -0.00120 0.00005
Sb31 0.00039 -0.00064 -0.00083
Sb32 0.00036 -0.00001 0.00006
Sb33 0.00059 0.00009 0.00096
Sb34 -0.00037 0.00016 0.00029
Sb35 0.00000 0.00051 0.00105
Sb36 -0.00007 -0.00015 -0.00008
Sb37 -0.00021 0.00932 0.00123
Sb38 0.00032 -0.00003 -0.00015
Sb39 0.00007 0.00008 -0.00007
Tl1 0.00005 -0.00003 0.00054
Tl2 -0.00010 0.00048 -0.00034
Tl3 0.00017 -0.00005 -0.00056
Tl4 -0.00019 -0.00006 -0.00013
Tl5 -0.00047 -0.00032 0.00045
Tl6 0.00019 -0.00014 0.00070
Tl7 -0.00006 -0.00006 -0.00003
Tl8 0.00002 -0.00024 0.00012
Tl9 -0.00075 0.00002 0.00125
Tl10 0.00000 -0.00022 -0.00023
Tl11 -0.00032 0.00013 -0.00025
Tl12 0.00063 -0.00021 -0.00046
Bi1 0.00008 0.00009 -0.00065
Bi2 -0.00054 0.00029 -0.00036
Bi3 -0.00046 0.00056 0.00000
Bi4 0.00026 0.00022 -0.00045
Bi5 -0.00013 0.00006 -0.00039
Bi6 0.00042 -0.00009 -0.00020
Bi7 0.00023 0.00005 -0.00004
Bi8 -0.00014 0.00000 -0.00047
Bi9 0.00067 0.00127 0.00052

Sb14 moved by -0.01473 0.00286 0.00003; energy -502522.373804
Sb1 -0.00127 0.00012 -0.00034
Sb2 -0.00082 0.00004 -0.00014
Sb3 -0.00059 0.00005 -0.00014
Sb4 -0.00566 0.00163 0.00481
Sb5 -0.00892 0.00003 0.00220
Sb6 0.00048 0.00003 -0.00004
Sb7 0.00078 -0.00012 -0.00012
Sb8 0.00519 -0.00082 -0.00079
Sb9 -0.02651 0.00934 0.02188
Sb10 0.00125 -0.00002 -0.00101
Sb11 -0.00004 0.00005 0.00002
Sb12 -0.00166 0.00013 0.00041
Sb13 -0.00057 0.00006 0.00028
Sb14 0.08431 -0.01287 -0.00663
Sb15 -0.00097 0.00037 -0.00021
Sb16 0.00056 -0.00007 0.00046
Sb17 0.00146 -0.00011 -0.00022
Sb18 0.00138 -0.00011 0.00071
Sb19 -0.03299 0.00149 -0.02155
Sb20 0.00196 -0.00074 0.00098
Sb21 -0.00030 -0.00008 0.00015
Sb22 -0.00152 0.00026 0.00092
Sb23 -0.00074 0.00007 0.00005
Sb24 -0.00062 0.00001 0.00014
Sb25 -0.00659 0.00038 -0.00400
Sb26 -0.00799 -0.00015 0.00335
Sb27 0.00085 -0.00007 0.00020
Sb28 0.00125 -0.00013 -0.00061
Sb29 0.00099 -0.00036 0.00025
Sb30 0.00262 -0.00028 -0.00113
Sb31 0.00294 -0.00016 -0.00163
Sb32 0.00040 0.00002 0.00001
Sb33 0.00005 -0.00001 0.00102
Sb34 -0.00035 0.00011 0.00037
Sb35 0.00087 0.00005 0.00006
Sb36 0.00006 -0.00010 -0.00005
Sb37 -0.00574 0.00178 0.00390
Sb38 0.00046 0.00000 -0.00013
Sb39 0.00004 0.00012 -0.00008
Tl1 0.00019 0.00003 0.00049
Tl2 0.00061 0.00006 -0.00003
Tl3 0.00017 -0.00006 -0.00074
Tl4 -0.00014 -0.00005 -0.00018
Tl5 -0.00054 -0.00026 0.00031
Tl6 0.00018 0.00003 0.00090
Tl7 -0.00022 -0.00007 0.00022
Tl8 -0.00006 -0.00021 0.00009
Tl9 -0.00087 -0.00007 0.00128
Tl10 0.00009 -0.00003 -0.00031
Tl11 -0.00029 0.00009 -0.00026
Tl12 0.00066 -0.00019 -0.00051
Bi1 0.00025 -0.00001 -0.00077
Bi2 -0.00083 0.00009 -0.00043
Bi3 0.00151 0.00014 -0.00078
Bi4 0.00004 0.00014 -0.00046
Bi5 -0.00007 0.00004 -0.00017
Bi6 0.00056 -0.00001 -0.00028
Bi7 0.00018 0.00011 -0.00006
Bi8 -0.00020 -0.00002 -0.00048
Bi9 -0.00525 0.00030 -0.00114

Sb14 moved by 0.01473 -0.00286 -0.00003; energy -502522.373790
Sb1 0.00024 -0.00009 0.00082
Sb2 -0.00070 -0.00005 0.00002
Sb3 -0.00048 0.00005 -0.00013
Sb4 0.00442 -0.00172 -0.00454
Sb5 0.00707 -0.00006 -0.00320
Sb6 0.00039 0.00002 0.00011
Sb7 0.00002 0.00014 -0.00041
Sb8 -0.00418 0.00081 0.00052
Sb9 0.02728 -0.00984 -0.02194
Sb10 -0.00080 -0.00007 -0.00090
Sb11 -0.00013 0.00009 0.00014
Sb12 0.00004 -0.00023 0.00038
Sb13 -0.00021 0.00008 0.00023
Sb14 -0.08311 0.01331 0.00814
Sb15 -0.00109 0.00037 -0.00026
Sb16 -0.00006 0.00002 0.00034
Sb17 0.00000 0.00011 -0.00046
Sb18 -0.00006 0.00008 -0.00002
Sb19 0.03307 -0.00162 0.02051
Sb20 0.00049 0.00090 -0.00412
Sb21 -0.00026 -0.00007 0.00020
Sb22 0.00018 -0.00024 -0.00004
Sb23 -0.00014 0.00002 -0.00013
Sb24 -0.00048 -0.00001 0.00029
Sb25 0.00572 -0.00043 0.00380
Sb26 0.00635 0.00021 -0.00350
Sb27 0.00045 -0.00003 0.00019
Sb28 0.00009 0.00007 -0.00010
Sb29 0.00046 0.00044 -0.00006
Sb30 -0.00147 0.00026 0.00137
Sb31 -0.00219 0.00000 0.00008
Sb32 0.00030 0.00003 0.00004
Sb33 0.00113 -0.00005 0.00084
Sb34 -0.00041 0.00012 0.00025
Sb35 -0.00097 -0.00016 0.00164
Sb36 -0.00026 -0.00003 -0.00014
Sb37 0.00545 -0.00181 -0.00113
Sb38 0.00014 -0.00002 -0.00016
Sb39 0.00017 0.00005 -0.00003
Tl1 -0.00004 -0.00004 0.00062
Tl2 -0.00075 -0.00009 -0.00071
Tl3 0.00023 -0.00005 -0.00028
Tl4 -0.00015 -0.00010 -0.00011
Tl5 -0.00039 -0.00031 0.00060
Tl6 0.00021 0.00003 0.00048
Tl7 0.00009 -0.00017 -0.00018
Tl8 0.00008 -0.00025 0.00006
Tl9 -0.00073 -0.00004 0.00129
Tl10 -0.00017 0.00010 0.00004
Tl11 -0.00046 -0.00001 -0.00025
Tl12 0.00077 -0.00019 -0.00047
Bi1 0.00003 0.00007 -0.00066
Bi2 -0.00011 0.00000 -0.00029
Bi3 -0.00228 -0.00008 0.00059
Bi4 0.00048 0.00028 -0.00048
Bi5 -0.00016 0.00020 -0.00050
Bi6 0.00003 -0.00001 -0.00031
Bi7 0.00030 0.00005 -0.00003
Bi8 -0.00006 0.00004 -0.00042
Bi9 0.00665 -0.00008 0.00238

Sb14 moved by -0.00173 0.00083 -0.01488; energy -502522.373797
Sb1 -0.00030 0.00006 -0.00047
Sb2 -0.00070 -0.00002 -0.00013
Sb3 -0.00047 0.00002 -0.00018
Sb4 0.00061 0.00039 -0.00370
Sb5 0.00104 -0.00008 0.00721
Sb6 0.00037 0.00002 0.00010
Sb7 0.00065 -0.00005 0.00003
Sb8 0.00042 -0.00018 0.00157
Sb9 0.01977 0.00289 -0.04926
Sb10 0.00048 0.00007 -0.00121
Sb11 -0.00008 0.00006 0.00005
Sb12 -0.00089 -0.00010 0.00008
Sb13 -0.00045 0.00003 0.00020
Sb14 0.00246 -0.00387 0.08412
Sb15 -0.00112 0.00031 -0.00020
Sb16 0.00032 0.00002 0.00050
Sb17 0.00082 0.00008 0.00007
Sb18 0.00118 -0.00008 0.00168
Sb19 -0.02426 0.00039 -0.02798
Sb20 0.00330 -0.00020 -0.00518
Sb21 -0.00022 -0.00010 0.00020
Sb22 -0.00110 0.00006 -0.00033
Sb23 -0.00046 0.00003 -0.00014
Sb24 -0.00062 0.00002 0.00011
Sb25 -0.00241 0.00005 -0.00248
Sb26 0.00067 0.00001 0.00783
Sb27 0.00070 -0.00002 0.00025
Sb28 0.00055 -0.00007 -0.00023
Sb29 0.00099 0.00005 0.00123
Sb30 -0.00051 0.00000 -0.00335
Sb31 0.00009 -0.00008 -0.00270
Sb32 0.00040 0.00004 0.00001
Sb33 0.00024 -0.00007 0.00085
Sb34 -0.00036 0.00009 0.00028
Sb35 -0.00017 -0.00004 -0.00073
Sb36 -0.00006 -0.00005 0.00002
Sb37 0.00441 0.00044 -0.00423
Sb38 0.00038 0.00000 -0.00012
Sb39 0.00014 0.00006 -0.00008
Tl1 0.00012 -0.00006 0.00053
Tl2 0.00003 -0.00003 0.00107
Tl3 0.00011 -0.00005 -0.00058
Tl4 -0.00014 -0.00001 -0.00022
Tl5 -0.00031 -0.00027 0.00043
Tl6 0.00002 0.00008 0.00106
Tl7 -0.00015 -0.00008 0.00002
Tl8 -0.00008 -0.00017 0.00010
Tl9 -0.00089 -0.00007 0.00140
Tl10 0.00003 0.00003 0.00017
Tl11 -0.00034 0.00004 -0.00009
Tl12 0.00065 -0.00016 -0.00021
Bi1 0.00009 -0.00004 -0.00089
Bi2 -0.00061 0.00002 -0.00057
Bi3 -0.00103 -0.00002 -0.00256
Bi4 0.00026 0.00024 -0.00058
Bi5 0.00014 0.00007 -0.00029
Bi6 0.00013 0.00004 -0.00034
Bi7 0.00016 0.00011 -0.00012
Bi8 -0.00018 -0.00001 -0.00040
Bi9 -0.00383 0.00014 -0.00158

Sb14 moved by 0.00173 -0.00083 0.01488; energy -502522.373810
Sb1 -0.00072 -0.00003 0.00096
Sb2 -0.00083 0.00001 0.00001
Sb3 -0.00060 0.00008 -0.00009
Sb4 -0.00187 -0.00047 0.00401
Sb5 -0.00308 0.00008 -0.00807
Sb6 0.00050 0.00003 -0.00003
Sb7 0.00015 0.00007 -0.00058
Sb8 0.00059 0.00017 -0.00186
Sb9 -0.01841 -0.00260 0.04935
Sb10 -0.00014 -0.00015 -0.00077
Sb11 -0.00009 0.00008 0.00011
Sb12 -0.00073 -0.00001 0.00071
Sb13 -0.00033 0.00011 0.00031
Sb14 -0.00265 0.00356 -0.08387
Sb15 -0.00094 0.00043 -0.00027
Sb16 0.00018 -0.00007 0.00030
Sb17 0.00064 -0.00008 -0.00074
Sb18 0.00016 0.00004 -0.00100
Sb19 0.02523 -0.00048 0.02774
Sb20 -0.00086 0.00028 0.00206
Sb21 -0.00034 -0.00005 0.00016
Sb22 -0.00026 -0.00004 0.00122
Sb23 -0.00042 0.00005 0.00006
Sb24 -0.00049 -0.00002 0.00031
Sb25 0.00157 -0.00010 0.00228
Sb26 -0.00208 0.00005 -0.00784
Sb27 0.00060 -0.00008 0.00014
Sb28 0.00079 0.00001 -0.00049
Sb29 0.00047 0.00002 -0.00104
Sb30 0.00164 -0.00002 0.00351
Sb31 0.00066 -0.00008 0.00114
Sb32 0.00030 0.00001 0.00004
Sb33 0.00093 0.00001 0.00101
Sb34 -0.00040 0.00014 0.00034
Sb35 0.00013 -0.00007 0.00259
Sb36 -0.00014 -0.00007 -0.00022
Sb37 -0.00476 -0.00051 0.00710
Sb38 0.00023 -0.00003 -0.00017
Sb39 0.00008 0.00012 -0.00004
Tl1 0.00003 0.00005 0.00058
Tl2 -0.00016 0.00000 -0.00183
Tl3 0.00029 -0.00006 -0.00043
Tl4 -0.00015 -0.00014 -0.00006
Tl5 -0.00063 -0.00030 0.00048
Tl6 0.00035 -0.00002 0.00030
Tl7 0.00002 -0.00016 0.00001
Tl8 0.00009 -0.00029 0.00005
Tl9 -0.00070 -0.00005 0.00118
Tl10 -0.00009 0.00005 -0.00046
Tl11 -0.00042 0.00004 -0.00042
Tl12 0.00079 -0.00022 -0.00079
Bi1 0.00020 0.00010 -0.00052
Bi2 -0.00033 0.00007 -0.00016
Bi3 0.00023 0.00008 0.00233
Bi4 0.00026 0.00017 -0.00036
Bi5 -0.00038 0.00018 -0.00037
Bi6 0.00046 -0.00007 -0.00025
Bi7 0.00032 0.00004 0.00003
Bi8 -0.00008 0.00003 -0.00051
Bi9 0.00522 0.00007 0.00285

Sb15 moved by 0.00000 -0.01500 0.00000; energy -502522.374044
Sb1 -0.00055 0.00003 0.00020
Sb2 -0.00074 0.00003 -0.00009
Sb3 -0.00062 -0.00019 -0.00012
Sb4 -0.00061 -0.00001 0.00000
Sb5 -0.00106 -0.00005 -0.00042
Sb6 0.00043 0.00012 -0.00001
Sb7 0.00042 -0.00002 -0.00018
Sb8 0.00051 0.00001 -0.00009
Sb9 0.00031 0.00001 0.00045
Sb10 0.00022 -0.00006 -0.00101
Sb11 0.00006 -0.00158 0.00026
Sb12 -0.00085 -0.00008 0.00043
Sb13 -0.00044 -0.00028 0.00011
Sb14 -0.00024 -0.00008 -0.00026
Sb15 -0.00122 0.05375 0.00034
Sb16 0.00038 0.00008 0.00046
Sb17 0.00079 0.00000 -0.00037
Sb18 0.00071 -0.00004 0.00035
Sb19 0.00100 0.00002 0.00014
Sb20 0.00128 0.00002 -0.00144
Sb21 -0.00026 0.00411 0.00012
Sb22 -0.00074 -0.00009 0.00040
Sb23 -0.00044 -0.00018 -0.00007
Sb24 -0.00054 -0.00086 0.00017
Sb25 -0.00047 -0.00009 -0.00006
Sb26 -0.00076 -0.00001 -0.00011
Sb27 0.00066 0.00001 0.00031
Sb28 0.00069 0.00001 -0.00036
Sb29 0.00082 0.00003 0.00011
Sb30 0.00066 -0.00006 0.00008
Sb31 0.00035 0.00007 -0.00074
Sb32 0.00040 0.00008 0.00000
Sb33 0.00062 -0.00022 0.00087
Sb34 -0.00057 -0.00039 0.00018
Sb35 -0.00007 -0.00013 0.00084
Sb36 -0.00003 0.00031 -0.00006
Sb37 -0.00010 -0.00004 0.00126
Sb38 0.00031 -0.00040 -0.00016
Sb39 0.00017 0.00172 0.00006
Tl1 0.00030 0.00322 0.00055
Tl2 -0.00002 0.00012 -0.00030
Tl3 0.00015 0.00030 -0.00059
Tl4 -0.00011 -0.00033 -0.00018
Tl5 -0.00048 -0.00101 0.00055
Tl6 0.00018 -0.00008 0.00057
Tl7 -0.00008 -0.00029 -0.00007
Tl8 -0.00005 0.00095 0.00012
Tl9 -0.00096 0.00013 0.00152
Tl10 -0.00007 0.00016 -0.00017
Tl11 -0.00048 0.00013 -0.00027
Tl12 0.00075 -0.00066 -0.00043
Bi1 0.00018 0.00196 -0.00071
Bi2 -0.00060 -0.00009 -0.00038
Bi3 -0.00045 0.00004 -0.00012
Bi4 0.00019 -0.05498 -0.00100
Bi5 0.00003 0.00023 -0.00034
Bi6 0.00038 -0.00010 -0.00028
Bi7 0.00019 -0.00010 -0.00007
Bi8 -0.00013 -0.00517 -0.00052
Bi9 0.00059 0.00001 0.00053

Sb15 moved by 0.00000 0.01500 0.00000; energy -502522.374031
Sb1 -0.00049 0.00000 0.00028
Sb2 -0.00079 -0.00004 -0.00003
Sb3 -0.00046 0.00029 -0.00015
Sb4 -0.00061 -0.00007 0.00018
Sb5 -0.00094 0.00005 -0.00047
Sb6 0.00045 -0.00007 0.00007
Sb7 0.00039 0.00003 -0.00034
Sb8 0.00050 -0.00003 -0.00014
Sb9 0.00026 0.00008 0.00019
Sb10 0.00007 -0.00002 -0.00102
Sb11 -0.00014 0.00173 -0.00004
Sb12 -0.00076 -0.00003 0.00036
Sb13 -0.00034 0.00041 0.00041
Sb14 -0.00024 -0.00006 -0.00014
Sb15 -0.00006 -0.05303 0.00138
Sb16 0.00012 -0.00013 0.00034
Sb17 0.00067 0.00000 -0.00031
Sb18 0.00064 0.00001 0.00033
Sb19 0.00106 -0.00011 0.00011
Sb20 0.00122 0.00007 -0.00167
Sb21 -0.00028 -0.00425 0.00014
Sb22 -0.00060 0.00011 0.00046
Sb23 -0.00043 0.00027 -0.00002
Sb24 -0.00058 0.00085 0.00026
Sb25 -0.00041 0.00004 -0.00018
Sb26 -0.00070 0.00007 0.00008
Sb27 0.00064 -0.00012 0.00007
Sb28 0.00065 -0.00006 -0.00036
Sb29 0.00062 0.00005 0.00010
Sb30 0.00047 0.00004 0.00009
Sb31 0.00040 -0.00023 -0.00080
Sb32 0.00032 -0.00003 0.00005
Sb33 0.00051 0.00015 0.00098
Sb34 -0.00027 0.00062 0.00041
Sb35 -0.00003 0.00002 0.00087
Sb36 -0.00017 -0.00044 -0.00014
Sb37 -0.00014 -0.00002 0.00143
Sb38 0.00029 0.00037 -0.00013
Sb39 0.00009 -0.00155 -0.00019
Tl1 -0.00030 -0.00321 0.00068
Tl2 -0.00011 -0.00014 -0.00041
Tl3 0.00025 -0.00042 -0.00041
Tl4 -0.00021 0.00018 -0.00010
Tl5 -0.00046 0.00045 0.00039
Tl6 0.00018 0.00015 0.00083
Tl7 -0.00002 0.00005 0.00011
Tl8 0.00014 -0.00140 0.00001
Tl9 -0.00062 -0.00024 0.00105
Tl10 0.00001 -0.00008 -0.00012
Tl11 -0.00026 -0.00004 -0.00024
Tl12 0.00070 0.00029 -0.00054
Bi1 0.00007 -0.00189 -0.00074
Bi2 -0.00035 0.00018 -0.00035
Bi3 -0.00032 0.00002 -0.00005
Bi4 -0.00042 0.05539 -0.00230
Bi5 -0.00022 0.00001 -0.00035
Bi6 0.00016 0.00008 -0.00036
Bi7 0.00033 0.00025 0.00004
Bi8 -0.00017 0.00519 -0.00032
Bi9 0.00072 0.00021 0.00066

Sb15 moved by -0.01473 0.00286 0.00003; energy -502522.374289
Sb1 -0.00050 0.00002 0.00029
Sb2 -0.00097 -0.00006 -0.00005
Sb3 -0.00083 0.00012 -0.00001
Sb4 -0.00061 -0.00002 0.00006
Sb5 -0.00107 -0.00006 -0.00041
Sb6 0.00042 -0.00001 0.00000
Sb7 0.00046 -0.00002 -0.00025
Sb8 0.00044 -0.00008 -0.00012
Sb9 0.00034 0.00006 0.00045
Sb10 0.00017 -0.00003 -0.00108
Sb11 -0.00144 0.00037 -0.00105
Sb12 -0.00075 -0.00008 0.00044
Sb13 -0.00078 0.00013 -0.00006
Sb14 -0.00019 -0.00008 -0.00028
Sb15 0.03336 -0.01050 0.01078
Sb16 0.00056 -0.00004 0.00043
Sb17 0.00081 0.00001 -0.00029
Sb18 0.00058 0.00000 0.00035
Sb19 0.00098 -0.00002 0.00021
Sb20 0.00142 0.00006 -0.00141
Sb21 -0.00107 -0.00094 0.00432
Sb22 -0.00075 0.00013 0.00032
Sb23 -0.00055 0.00014 -0.00015
Sb24 -0.00086 0.00018 -0.00027
Sb25 -0.00039 -0.00003 -0.00011
Sb26 -0.00079 0.00004 -0.00009
Sb27 0.00070 -0.00005 0.00039
Sb28 0.00064 -0.00004 -0.00036
Sb29 0.00078 0.00004 0.00016
Sb30 0.00063 0.00002 0.00012
Sb31 0.00038 -0.00011 -0.00082
Sb32 0.00134 0.00003 -0.00037
Sb33 0.00078 -0.00009 0.00020
Sb34 -0.00412 0.00018 -0.00077
Sb35 -0.00019 -0.00002 0.00080
Sb36 -0.00009 -0.00013 -0.00041
Sb37 -0.00007 -0.00007 0.00112
Sb38 0.00080 0.00000 0.00038
Sb39 0.00125 -0.00030 0.00038
Tl1 -0.01297 -0.00039 0.01200
Tl2 0.00017 -0.00008 -0.00060
Tl3 0.00008 -0.00023 -0.00045
Tl4 -0.00160 -0.00001 -0.00033
Tl5 -0.00003 0.00004 0.00045
Tl6 -0.00034 0.00003 0.00012
Tl7 -0.00016 -0.00005 0.00009
Tl8 -0.01508 -0.00060 -0.00085
Tl9 -0.00128 0.00000 0.00213
Tl10 -0.00038 0.00008 -0.00028
Tl11 -0.00097 0.00006 0.00109
Tl12 0.00134 -0.00004 0.00007
Bi1 0.00087 -0.00015 -0.00122
Bi2 -0.00048 0.00012 -0.00039
Bi3 -0.00041 0.00000 -0.00019
Bi4 -0.00809 0.01108 -0.02131
Bi5 0.00702 0.00011 -0.00040
Bi6 0.00104 -0.00015 -0.00253
Bi7 0.00181 0.00013 -0.00057
Bi8 -0.00183 0.00114 -0.00043
Bi9 0.00050 0.00012 0.00076

Sb15 moved by 0.01473 -0.00286 -0.00003; energy -502522.374035
Sb1 -0.00054 0.00001 0.00019
Sb2 -0.00056 0.00006 -0.00007
Sb3 -0.00023 -0.00002 -0.00026
Sb4 -0.00061 -0.00006 0.00013
Sb5 -0.00093 0.00006 -0.00047
Sb6 0.00044 0.00006 0.00007
Sb7 0.00035 0.00004 -0.00027
Sb8 0.00056 0.00006 -0.00011
Sb9 0.00022 0.00003 0.00020
Sb10 0.00012 -0.00005 -0.00095
Sb11 0.00133 -0.00023 0.00134
Sb12 -0.00086 -0.00002 0.00035
Sb13 0.00000 0.00002 0.00058
Sb14 -0.00030 -0.00006 -0.00012
Sb15 -0.03548 0.01097 -0.01062
Sb16 -0.00007 -0.00001 0.00037
Sb17 0.00065 0.00000 -0.00038
Sb18 0.00078 -0.00004 0.00033
Sb19 0.00109 -0.00007 0.00003
Sb20 0.00109 0.00003 -0.00171
Sb21 0.00054 0.00078 -0.00386
Sb22 -0.00059 -0.00011 0.00054
Sb23 -0.00034 -0.00006 0.00007
Sb24 -0.00025 -0.00018 0.00069
Sb25 -0.00050 -0.00002 -0.00014
Sb26 -0.00066 0.00001 0.00006
Sb27 0.00061 -0.00006 0.00000
Sb28 0.00070 -0.00001 -0.00035
Sb29 0.00067 0.00004 0.00005
Sb30 0.00050 -0.00004 0.00005
Sb31 0.00036 -0.00005 -0.00071
Sb32 -0.00061 0.00002 0.00038
Sb33 0.00038 0.00002 0.00163
Sb34 0.00340 0.00004 0.00143
Sb35 0.00010 -0.00009 0.00091
Sb36 -0.00011 0.00000 0.00021
Sb37 -0.00018 0.00001 0.00157
Sb38 -0.00018 -0.00004 -0.00067
Sb39 -0.00104 0.00046 -0.00052
Tl1 0.01370 0.00041 -0.01148
Tl2 -0.00030 0.00005 -0.00011
Tl3 0.00032 0.00013 -0.00063
Tl4 0.00137 -0.00015 0.00006
Tl5 -0.00090 -0.00061 0.00046
Tl6 0.00072 0.00004 0.00127
Tl7 0.00004 -0.00020 -0.00001
Tl8 0.01416 0.00012 0.00093
Tl9 -0.00031 -0.00012 0.00041
Tl10 0.00030 -0.00001 0.00003
Tl11 0.00017 0.00003 -0.00160
Tl12 0.00010 -0.00033 -0.00106
Bi1 -0.00054 0.00021 -0.00017
Bi2 -0.00046 -0.00004 -0.00034
Bi3 -0.00035 0.00006 0.00002
Bi4 0.00871 -0.01042 0.02008
Bi5 -0.00717 0.00013 -0.00018
Bi6 -0.00040 0.00015 0.00197
Bi7 -0.00137 0.00003 0.00046
Bi8 0.00154 -0.00108 -0.00044
Bi9 0.00081 0.00010 0.00043

Sb15 moved by -0.00173 0.00083 -0.01488; energy -502522.374004
Sb1 -0.00055 0.00002 0.00016
Sb2 -0.00097 0.00000 -0.00016
Sb3 -0.00030 0.00008 -0.00009
Sb4 -0.00062 -0.00008 0.00013
Sb5 -0.00101 -0.00004 -0.00046
Sb6 0.00020 -0.00001 0.00023
Sb7 0.00036 -0.00004 -0.00018
Sb8 0.00043 0.00003 -0.00005
Sb9 0.00022 0.00007 0.00030
Sb10 0.00017 0.00000 -0.00079
Sb11 0.00193 0.00017 0.00429
Sb12 -0.00060 -0.00013 0.00039
Sb13 -0.00131 0.00005 -0.00065
Sb14 -0.00021 -0.00006 -0.00017
Sb15 0.01417 -0.00330 0.07408
Sb16 0.00050 0.00000 0.00063
Sb17 0.00069 0.00005 -0.00021
Sb18 0.00055 0.00003 0.00028
Sb19 0.00099 -0.00001 0.00014
Sb20 0.00104 0.00008 -0.00163
Sb21 -0.00173 -0.00027 0.00492
Sb22 -0.00070 0.00001 0.00020
Sb23 -0.00048 0.00006 -0.00050
Sb24 -0.00049 0.00010 -0.00126
Sb25 -0.00035 -0.00005 -0.00018
Sb26 -0.00067 -0.00002 0.00007
Sb27 0.00086 -0.00001 0.00087
Sb28 0.00064 -0.00001 -0.00022
Sb29 0.00073 0.00008 0.00021
Sb30 0.00053 0.00004 0.00017
Sb31 0.00037 -0.00005 -0.00078
Sb32 0.00008 0.00004 -0.00149
Sb33 0.00113 0.00006 0.00049
Sb34 -0.00590 0.00005 -0.00387
Sb35 -0.00026 -0.00007 0.00087
Sb36 -0.00068 -0.00002 0.00016
Sb37 0.00019 -0.00009 0.00114
Sb38 0.00106 0.00001 0.00023
Sb39 0.00097 -0.00010 0.00328
Tl1 0.01150 -0.00030 -0.00788
Tl2 -0.00005 -0.00013 -0.00008
Tl3 -0.00122 -0.00006 -0.00147
Tl4 0.00067 -0.00001 -0.00097
Tl5 -0.00075 -0.00025 -0.00162
Tl6 0.00071 0.00009 0.00070
Tl7 -0.00086 -0.00008 -0.00050
Tl8 -0.00331 -0.00039 0.00206
Tl9 -0.00258 -0.00008 0.00032
Tl10 -0.00071 0.00008 -0.00063
Tl11 -0.00051 0.00000 0.00037
Tl12 0.00129 -0.00014 -0.00040
Bi1 0.00029 -0.00009 0.00029
Bi2 -0.00029 0.00006 -0.00059
Bi3 -0.00032 -0.00001 -0.00014
Bi4 -0.02348 0.00398 -0.05428
Bi5 -0.00107 0.00017 0.00020
Bi6 0.00674 0.00005 -0.00636
Bi7 0.00023 0.00004 -0.00307
Bi8 0.00189 0.00030 -0.00658
Bi9 0.00086 0.00009 0.00011

Sb15 moved by 0.00173 -0.00083 0.01488; energy -502522.373739
Sb1 -0.00049 0.00001 0.00033
Sb2 -0.00055 0.00000 0.00004
Sb3 -0.00077 0.00002 -0.00017
Sb4 -0.00060 0.00000 0.00006
Sb5 -0.00100 0.00005 -0.00042
Sb6 0.00068 0.00007 -0.00017
Sb7 0.00045 0.00005 -0.00035
Sb8 0.00058 -0.00004 -0.00018
Sb9 0.00035 0.00002 0.00034
Sb10 0.00012 -0.00008 -0.00124
Sb11 -0.00216 -0.00003 -0.00421
Sb12 -0.00101 0.00003 0.00040
Sb13 0.00057 0.00008 0.00121
Sb14 -0.00028 -0.00008 -0.00022
Sb15 -0.01572 0.00378 -0.07244
Sb16 -0.00002 -0.00005 0.00017
Sb17 0.00077 -0.00005 -0.00046
Sb18 0.00080 -0.00006 0.00040
Sb19 0.00108 -0.00008 0.00010
Sb20 0.00147 0.00001 -0.00149
Sb21 0.00127 0.00013 -0.00481
Sb22 -0.00063 0.00002 0.00067
Sb23 -0.00040 0.00003 0.00043
Sb24 -0.00062 -0.00011 0.00173
Sb25 -0.00054 0.00000 -0.00006
Sb26 -0.00077 0.00008 -0.00010
Sb27 0.00043 -0.00009 -0.00050
Sb28 0.00069 -0.00005 -0.00050
Sb29 0.00071 -0.00001 0.00000
Sb30 0.00061 -0.00006 -0.00001
Sb31 0.00038 -0.00012 -0.00075
Sb32 0.00063 0.00001 0.00157
Sb33 0.00003 -0.00012 0.00135
Sb34 0.00532 0.00018 0.00462
Sb35 0.00016 -0.00004 0.00084
Sb36 0.00048 -0.00010 -0.00037
Sb37 -0.00043 0.00004 0.00154
Sb38 -0.00048 -0.00004 -0.00054
Sb39 -0.00078 0.00028 -0.00352
Tl1 -0.01110 0.00029 0.00891
Tl2 -0.00009 0.00010 -0.00061
Tl3 0.00162 -0.00006 0.00046
Tl4 -0.00097 -0.00014 0.00069
Tl5 -0.00017 -0.00031 0.00258
Tl6 -0.00034 -0.00002 0.00069
Tl7 0.00074 -0.00016 0.00054
Tl8 0.00337 -0.00007 -0.00194
Tl9 0.00104 -0.00003 0.00232
Tl10 0.00064 0.00000 0.00035
Tl11 -0.00025 0.00009 -0.00088
Tl12 0.00017 -0.00023 -0.00059
Bi1 -0.00001 0.00015 -0.00173
Bi2 -0.00065 0.00003 -0.00014
Bi3 -0.00044 0.00006 -0.00003
Bi4 0.02301 -0.00330 0.05116
Bi5 0.00084 0.00007 -0.00085
Bi6 -0.00620 -0.00007 0.00577
Bi7 0.00028 0.00011 0.00311
Bi8 -0.00224 -0.00030 0.00586
Bi9 0.00045 0.00013 0.00108

Sb16 moved by 0.00000 -0.01500 0.00000; energy -502522.373899
Sb1 -0.00050 0.00061 0.00023
Sb2 -0.00081 -0.00722 -0.00004
Sb3 -0.00049 0.00279 -0.00013
Sb4 -0.00057 0.00036 0.00011
Sb5 -0.00102 0.00011 -0.00045
Sb6 0.00051 -0.00045 -0.00005
Sb7 0.00043 -0.00032 -0.00028
Sb8 0.00049 -0.00057 -0.00014
Sb9 0.00030 -0.00020 0.00033
Sb10 0.00013 -0.00007 -0.00101
Sb11 -0.00009 -0.00061 0.00004
Sb12 -0.00073 0.00446 0.00041
Sb13 -0.00046 0.00058 0.00038
Sb14 -0.00025 0.00011 -0.00014
Sb15 -0.00104 0.00047 -0.00020
Sb16 0.00103 0.07502 -0.00053
Sb17 0.00071 -0.00872 -0.00043
Sb18 0.00062 -0.00080 0.00034
Sb19 0.00103 -0.00035 0.00014
Sb20 0.00124 -0.00006 -0.00153
Sb21 -0.00026 -0.00057 0.00011
Sb22 -0.00073 0.00140 0.00048
Sb23 -0.00045 0.00092 0.00004
Sb24 -0.00058 0.00095 0.00031
Sb25 -0.00044 0.00046 -0.00014
Sb26 -0.00065 0.00025 -0.00011
Sb27 0.00058 -0.00001 0.00008
Sb28 0.00063 -0.00183 -0.00046
Sb29 0.00071 -0.00112 0.00013
Sb30 0.00054 -0.00016 0.00008
Sb31 0.00034 -0.00019 -0.00069
Sb32 0.00038 -0.00124 0.00010
Sb33 0.00056 -0.00008 0.00094
Sb34 -0.00046 0.00284 0.00025
Sb35 -0.00004 -0.00002 0.00084
Sb36 -0.00004 -0.00960 -0.00015
Sb37 -0.00014 0.00006 0.00136
Sb38 0.00035 -0.00101 -0.00017
Sb39 0.00021 -0.00217 -0.00007
Tl1 0.00007 0.00004 0.00054
Tl2 -0.00003 -0.00001 -0.00037
Tl3 0.00020 -0.00012 -0.00048
Tl4 -0.00016 -0.00002 -0.00012
Tl5 -0.00046 -0.00025 0.00046
Tl6 0.00015 0.00004 0.00072
Tl7 -0.00009 -0.00008 -0.00001
Tl8 0.00000 -0.00029 0.00009
Tl9 -0.00079 -0.00001 0.00128
Tl10 -0.00001 0.00006 -0.00014
Tl11 -0.00038 0.00010 -0.00024
Tl12 0.00066 -0.00020 -0.00049
Bi1 0.00021 0.00000 -0.00075
Bi2 -0.00125 -0.05502 0.00074
Bi3 -0.00040 0.00059 -0.00015
Bi4 0.00026 0.00010 -0.00044
Bi5 -0.00013 -0.00001 -0.00039
Bi6 0.00032 0.00001 -0.00033
Bi7 0.00024 0.00028 -0.00001
Bi8 -0.00019 0.00063 -0.00047
Bi9 0.00075 0.00015 0.00057

Sb16 moved by 0.00000 0.01500 0.00000; energy -502522.373840
Sb1 -0.00053 -0.00058 0.00027
Sb2 -0.00093 0.00721 -0.00018
Sb3 -0.00047 -0.00269 -0.00034
Sb4 -0.00065 -0.00044 0.00007
Sb5 -0.00098 -0.00011 -0.00043
Sb6 0.00044 0.00051 0.00014
Sb7 0.00037 0.00033 -0.00021
Sb8 0.00052 0.00056 -0.00009
Sb9 0.00026 0.00028 0.00031
Sb10 0.00016 -0.00001 -0.00103
Sb11 -0.00007 0.00075 0.00009
Sb12 -0.00086 -0.00456 0.00041
Sb13 -0.00034 -0.00044 0.00019
Sb14 -0.00023 -0.00025 -0.00025
Sb15 -0.00104 0.00027 -0.00027
Sb16 0.00105 -0.07508 -0.00040
Sb17 0.00073 0.00872 -0.00029
Sb18 0.00072 0.00076 0.00034
Sb19 0.00103 0.00026 0.00010
Sb20 0.00126 0.00016 -0.00159
Sb21 -0.00029 0.00042 0.00023
Sb22 -0.00064 -0.00138 0.00037
Sb23 -0.00043 -0.00083 -0.00014
Sb24 -0.00051 -0.00096 0.00012
Sb25 -0.00044 -0.00051 -0.00010
Sb26 -0.00080 -0.00019 0.00008
Sb27 0.00073 -0.00009 0.00030
Sb28 0.00067 0.00178 -0.00028
Sb29 0.00074 0.00120 0.00008
Sb30 0.00060 0.00015 0.00008
Sb31 0.00041 0.00003 -0.00084
Sb32 0.00033 0.00128 -0.00004
Sb33 0.00059 0.00002 0.00090
Sb34 -0.00031 -0.00261 0.00040
Sb35 -0.00006 -0.00009 0.00087
Sb36 -0.00009 0.00948 -0.00009
Sb37 -0.00011 -0.00012 0.00133
Sb38 0.00023 0.00098 -0.00017
Sb39 0.00004 0.00234 -0.00005
Tl1 0.00007 -0.00004 0.00057
Tl2 -0.00010 -0.00001 -0.00034
Tl3 0.00019 0.00000 -0.00055
Tl4 -0.00013 -0.00014 -0.00016
Tl5 -0.00046 -0.00032 0.00045
Tl6 0.00022 0.00003 0.00067
Tl7 -0.00004 -0.00016 0.00005
Tl8 0.00001 -0.00017 0.00006
Tl9 -0.00081 -0.00011 0.00129
Tl10 -0.00006 0.00001 -0.00014
Tl11 -0.00037 -0.00002 -0.00027
Tl12 0.00077 -0.00018 -0.00049
Bi1 0.00008 0.00007 -0.00066
Bi2 -0.00124 0.05511 0.00057
Bi3 -0.00037 -0.00053 -0.00001
Bi4 0.00025 0.00031 -0.00050
Bi5 -0.00010 0.00025 -0.00026
Bi6 0.00027 -0.00003 -0.00025
Bi7 0.00023 -0.00012 -0.00008
Bi8 -0.00009 -0.00061 -0.00042
Bi9 0.00058 0.00007 0.00062

Sb16 moved by -0.01473 0.00286 0.00003; energy -502522.373776
Sb1 0.00032 -0.00008 0.00058
Sb2 -0.03413 0.00145 -0.02194
Sb3 0.00014 -0.00051 0.00178
Sb4 0.00001 -0.00010 0.00023
Sb5 -0.00074 0.00003 -0.00046
Sb6 -0.00796 0.00004 0.00185
Sb7 0.00207 0.00005 -0.00065
Sb8 -0.00034 0.00015 -0.00009
Sb9 -0.00014 0.00008 0.00027
Sb10 -0.00006 -0.00007 -0.00103
Sb11 -0.00090 0.00018 0.00005
Sb12 0.00422 -0.00083 -0.00026
Sb13 0.00120 -0.00004 -0.00033
Sb14 0.00006 -0.00014 -0.00017
Sb15 -0.00070 0.00047 -0.00001
Sb16 0.08309 -0.01462 -0.00721
Sb17 -0.00469 0.00166 0.00435
Sb18 -0.00003 0.00008 -0.00014
Sb19 0.00092 -0.00001 0.00009
Sb20 0.00120 0.00006 -0.00148
Sb21 -0.00089 -0.00003 0.00033
Sb22 -0.00054 -0.00034 0.00061
Sb23 0.00189 -0.00021 -0.00084
Sb24 0.00193 -0.00019 -0.00031
Sb25 0.00023 -0.00011 -0.00046
Sb26 -0.00063 0.00006 -0.00007
Sb27 -0.00604 0.00000 0.00233
Sb28 -0.00558 0.00037 -0.00429
Sb29 -0.00018 0.00026 0.00062
Sb30 0.00023 -0.00004 0.00017
Sb31 0.00025 -0.00007 -0.00081
Sb32 -0.00091 0.00030 -0.00029
Sb33 0.00053 -0.00004 0.00091
Sb34 0.00217 -0.00038 0.00022
Sb35 0.00010 0.00003 0.00078
Sb36 -0.00581 0.00176 0.00233
Sb37 0.00001 -0.00007 0.00136
Sb38 0.00107 0.00025 -0.00075
Sb39 -0.00681 0.00050 -0.00140
Tl1 0.00005 -0.00008 0.00059
Tl2 -0.00004 0.00003 -0.00033
Tl3 0.00022 -0.00002 -0.00046
Tl4 0.00006 -0.00010 -0.00009
Tl5 -0.00045 -0.00027 0.00041
Tl6 0.00010 0.00003 0.00074
Tl7 -0.00001 -0.00014 0.00000
Tl8 -0.00002 -0.00019 0.00011
Tl9 -0.00074 -0.00008 0.00127
Tl10 -0.00005 0.00001 -0.00015
Tl11 -0.00043 0.00004 -0.00025
Tl12 0.00072 -0.00026 -0.00049
Bi1 0.00013 -0.00004 -0.00063
Bi2 -0.02634 0.01082 0.02425
Bi3 -0.00002 -0.00006 0.00014
Bi4 0.00026 0.00020 -0.00065
Bi5 -0.00027 0.00018 -0.00029
Bi6 0.00023 0.00004 -0.00030
Bi7 0.00076 0.00002 0.00012
Bi8 0.00058 -0.00017 -0.00041
Bi9 0.00070 0.00011 0.00058

Sb16 moved by 0.01473 -0.00286 -0.00003; energy -502522.373816
Sb1 -0.00133 0.00011 -0.00011
Sb2 0.03456 -0.00141 0.02325
Sb3 -0.00115 0.00055 -0.00205
Sb4 -0.00123 0.00002 -0.00004
Sb5 -0.00126 -0.00002 -0.00042
Sb6 0.00903 -0.00001 -0.00166
Sb7 -0.00124 -0.00003 0.00017
Sb8 0.00134 -0.00017 -0.00014
Sb9 0.00071 0.00001 0.00037
Sb10 0.00035 -0.00001 -0.00101
Sb11 0.00071 -0.00003 0.00009
Sb12 -0.00584 0.00072 0.00109
Sb13 -0.00213 0.00018 0.00072
Sb14 -0.00055 0.00000 -0.00022
Sb15 -0.00137 0.00027 -0.00044
Sb16 -0.08431 0.01398 0.00595
Sb17 0.00616 -0.00164 -0.00509
Sb18 0.00138 -0.00011 0.00082
Sb19 0.00115 -0.00008 0.00015
Sb20 0.00130 0.00003 -0.00163
Sb21 0.00034 -0.00012 0.00002
Sb22 -0.00080 0.00036 0.00027
Sb23 -0.00276 0.00029 0.00068
Sb24 -0.00303 0.00018 0.00075
Sb25 -0.00112 0.00005 0.00022
Sb26 -0.00082 0.00000 0.00004
Sb27 0.00719 -0.00007 -0.00184
Sb28 0.00688 -0.00042 0.00353
Sb29 0.00163 -0.00018 -0.00042
Sb30 0.00091 0.00002 -0.00002
Sb31 0.00050 -0.00009 -0.00073
Sb32 0.00161 -0.00025 0.00033
Sb33 0.00062 -0.00002 0.00093
Sb34 -0.00289 0.00061 0.00044
Sb35 -0.00019 -0.00014 0.00093
Sb36 0.00561 -0.00192 -0.00258
Sb37 -0.00026 0.00001 0.00132
Sb38 -0.00047 -0.00027 0.00047
Sb39 0.00690 -0.00032 0.00124
Tl1 0.00010 0.00008 0.00052
Tl2 -0.00008 -0.00006 -0.00037
Tl3 0.00018 -0.00009 -0.00057
Tl4 -0.00034 -0.00005 -0.00019
Tl5 -0.00047 -0.00030 0.00050
Tl6 0.00026 0.00004 0.00064
Tl7 -0.00011 -0.00011 0.00004
Tl8 0.00003 -0.00026 0.00004
Tl9 -0.00086 -0.00003 0.00131
Tl10 -0.00002 0.00006 -0.00014
Tl11 -0.00032 0.00005 -0.00026
Tl12 0.00071 -0.00012 -0.00049
Bi1 0.00015 0.00010 -0.00078
Bi2 0.02523 -0.01016 -0.02427
Bi3 -0.00074 0.00011 -0.00031
Bi4 0.00025 0.00021 -0.00030
Bi5 0.00004 0.00007 -0.00037
Bi6 0.00036 -0.00006 -0.00028
Bi7 -0.00027 0.00014 -0.00021
Bi8 -0.00085 0.00019 -0.00048
Bi9 0.00062 0.00011 0.00060

Sb16 moved by -0.00173 0.00083 -0.01488; energy -502522.373758
Sb1 0.00013 -0.00001 0.00155
Sb2 -0.02791 0.00046 -0.02959
Sb3 0.00143 -0.00001 -0.00377
Sb4 -0.00043 -0.00001 0.00044
Sb5 -0.00090 0.00000 -0.00041
Sb6 0.00213 -0.00007 0.00677
Sb7 -0.00007 -0.00006 -0.00178
Sb8 0.00044 0.00001 -0.00034
Sb9 0.00010 0.00005 0.00014
Sb10 -0.00004 -0.00006 -0.00107
Sb11 -0.00060 0.00009 -0.00070
Sb12 -0.00096 -0.00025 0.00241
Sb13 -0.00034 0.00009 -0.00004
Sb14 -0.00014 -0.00006 -0.00011
Sb15 -0.00095 0.00044 0.00003
Sb16 0.00338 -0.00417 0.08677
Sb17 0.00196 0.00042 -0.00466
Sb18 0.00078 -0.00001 -0.00047
Sb19 0.00107 -0.00001 -0.00007
Sb20 0.00122 0.00004 -0.00158
Sb21 -0.00020 -0.00009 0.00000
Sb22 -0.00072 -0.00004 0.00150
Sb23 -0.00120 -0.00005 -0.00307
Sb24 -0.00090 0.00009 -0.00094
Sb25 -0.00069 -0.00008 0.00013
Sb26 -0.00077 0.00002 0.00014
Sb27 0.00281 -0.00004 0.00705
Sb28 -0.00142 0.00006 -0.00301
Sb29 0.00037 0.00015 -0.00085
Sb30 0.00050 0.00001 -0.00006
Sb31 0.00035 -0.00008 -0.00097
Sb32 0.00084 0.00015 -0.00095
Sb33 0.00054 -0.00003 0.00090
Sb34 -0.00044 -0.00008 0.00321
Sb35 0.00008 -0.00001 0.00088
Sb36 0.00429 0.00051 -0.00530
Sb37 -0.00007 -0.00006 0.00137
Sb38 -0.00032 0.00005 -0.00250
Sb39 -0.00457 0.00010 -0.00271
Tl1 0.00003 -0.00005 0.00057
Tl2 -0.00003 -0.00001 -0.00035
Tl3 0.00024 -0.00007 -0.00052
Tl4 -0.00011 -0.00005 0.00015
Tl5 -0.00047 -0.00026 0.00046
Tl6 0.00013 0.00003 0.00066
Tl7 -0.00007 -0.00012 0.00000
Tl8 -0.00004 -0.00018 0.00022
Tl9 -0.00071 -0.00002 0.00141
Tl10 -0.00004 0.00003 -0.00018
Tl11 -0.00037 0.00006 -0.00026
Tl12 0.00072 -0.00017 -0.00047
Bi1 0.00011 -0.00001 -0.00066
Bi2 0.02078 0.00306 -0.04905
Bi3 -0.00018 -0.00005 0.00025
Bi4 0.00027 0.00015 -0.00071
Bi5 -0.00009 0.00011 -0.00047
Bi6 0.00017 -0.00003 -0.00022
Bi7 0.00061 0.00007 0.00025
Bi8 -0.00040 -0.00006 -0.00012
Bi9 0.00067 0.00011 0.00071

Sb16 moved by 0.00173 -0.00083 0.01488; energy -502522.373808
Sb1 -0.00115 0.00005 -0.00107
Sb2 0.02765 -0.00046 0.03008
Sb3 -0.00240 0.00013 0.00346
Sb4 -0.00079 -0.00007 -0.00025
Sb5 -0.00110 0.00001 -0.00046
Sb6 -0.00132 0.00012 -0.00673
Sb7 0.00091 0.00007 0.00134
Sb8 0.00057 -0.00003 0.00011
Sb9 0.00047 0.00004 0.00050
Sb10 0.00032 -0.00002 -0.00096
Sb11 0.00042 0.00006 0.00082
Sb12 -0.00066 0.00015 -0.00158
Sb13 -0.00050 0.00005 0.00050
Sb14 -0.00035 -0.00008 -0.00028
Sb15 -0.00112 0.00030 -0.00048
Sb16 -0.00330 0.00428 -0.08677
Sb17 -0.00045 -0.00042 0.00389
Sb18 0.00056 -0.00003 0.00115
Sb19 0.00100 -0.00008 0.00031
Sb20 0.00128 0.00005 -0.00153
Sb21 -0.00035 -0.00006 0.00036
Sb22 -0.00064 0.00006 -0.00063
Sb23 0.00034 0.00014 0.00299
Sb24 -0.00020 -0.00010 0.00138
Sb25 -0.00020 0.00002 -0.00037
Sb26 -0.00068 0.00004 -0.00016
Sb27 -0.00152 -0.00006 -0.00672
Sb28 0.00270 -0.00011 0.00225
Sb29 0.00108 -0.00007 0.00104
Sb30 0.00063 -0.00003 0.00021
Sb31 0.00039 -0.00008 -0.00057
Sb32 -0.00014 -0.00010 0.00098
Sb33 0.00061 -0.00003 0.00094
Sb34 -0.00031 0.00030 -0.00251
Sb35 -0.00017 -0.00009 0.00083
Sb36 -0.00442 -0.00061 0.00495
Sb37 -0.00018 0.00001 0.00132
Sb38 0.00087 -0.00008 0.00206
Sb39 0.00469 0.00008 0.00252
Tl1 0.00011 0.00004 0.00054
Tl2 -0.00010 -0.00001 -0.00035
Tl3 0.00016 -0.00004 -0.00050
Tl4 -0.00018 -0.00011 -0.00042
Tl5 -0.00045 -0.00031 0.00044
Tl6 0.00024 0.00004 0.00073
Tl7 -0.00005 -0.00012 0.00003
Tl8 0.00005 -0.00028 -0.00007
Tl9 -0.00089 -0.00009 0.00117
Tl10 -0.00003 0.00004 -0.00010
Tl11 -0.00038 0.00002 -0.00024
Tl12 0.00071 -0.00020 -0.00051
Bi1 0.00017 0.00007 -0.00075
Bi2 -0.02253 -0.00318 0.04895
Bi3 -0.00058 0.00010 -0.00040
Bi4 0.00025 0.00027 -0.00023
Bi5 -0.00014 0.00013 -0.00019
Bi6 0.00041 0.00001 -0.00037
Bi7 -0.00012 0.00008 -0.00033
Bi8 0.00015 0.00008 -0.00076
Bi9 0.00065 0.00011 0.00048

Sb17 moved by 0.00000 -0.01500 0.00000; energy -502522.373922
Sb1 -0.00051 -0.00783 0.00021
Sb2 -0.00073 0.00063 0.00001
Sb3 -0.00055 0.00266 -0.00010
Sb4 -0.00068 0.00151 0.00016
Sb5 -0.00105 0.00058 -0.00049
Sb6 0.00044 -0.00178 -0.00007
Sb7 0.00045 0.00022 -0.00030
Sb8 0.00045 -0.00213 -0.00024
Sb9 0.00037 -0.00073 0.00028
Sb10 0.00008 -0.00018 -0.00099
Sb11 -0.00013 -0.00017 0.00007
Sb12 -0.00162 -0.05123 0.00146
Sb13 -0.00038 0.00023 0.00028
Sb14 -0.00026 0.00046 -0.00008
Sb15 -0.00103 0.00037 -0.00018
Sb16 0.00028 -0.00874 0.00031
Sb17 0.00139 0.07184 -0.00129
Sb18 0.00070 -0.00090 0.00035
Sb19 0.00098 -0.00071 0.00015
Sb20 0.00132 -0.00028 -0.00156
Sb21 -0.00028 -0.00024 0.00015
Sb22 -0.00070 0.00105 0.00051
Sb23 -0.00041 0.00041 0.00014
Sb24 -0.00059 0.00071 0.00022
Sb25 -0.00037 0.00494 -0.00009
Sb26 -0.00070 0.00065 -0.00017
Sb27 0.00064 -0.00010 0.00015
Sb28 0.00063 -0.00032 -0.00041
Sb29 0.00070 -0.00980 0.00001
Sb30 0.00060 -0.00135 0.00008
Sb31 0.00032 -0.00053 -0.00063
Sb32 0.00035 -0.00023 0.00004
Sb33 0.00059 -0.00011 0.00097
Sb34 -0.00036 0.00045 0.00032
Sb35 -0.00009 0.00003 0.00078
Sb36 -0.00006 -0.00135 -0.00005
Sb37 -0.00015 0.00022 0.00143
Sb38 0.00030 -0.00080 -0.00014
Sb39 0.00012 -0.00052 -0.00009
Tl1 0.00006 0.00005 0.00054
Tl2 -0.00007 0.00004 -0.00037
Tl3 0.00022 -0.00008 -0.00051
Tl4 -0.00014 -0.00010 -0.00016
Tl5 -0.00045 -0.00029 0.00046
Tl6 0.00020 0.00002 0.00073
Tl7 -0.00008 -0.00012 -0.00002
Tl8 0.00002 -0.00022 0.00005
Tl9 -0.00078 -0.00001 0.00127
Tl10 -0.00001 0.00005 -0.00015
Tl11 -0.00042 0.00009 -0.00026
Tl12 0.00069 -0.00021 -0.00047
Bi1 0.00014 -0.00003 -0.00073
Bi2 -0.00037 0.00245 -0.00034
Bi3 -0.00040 0.00037 -0.00013
Bi4 0.00023 0.00016 -0.00049
Bi5 -0.00009 0.00013 -0.00032
Bi6 0.00028 -0.00001 -0.00034
Bi7 0.00025 0.00028 -0.00005
Bi8 -0.00015 0.00024 -0.00041
Bi9 0.00081 0.00028 0.00051

Sb17 moved by 0.00000 0.01500 0.00000; energy -502522.373864
Sb1 -0.00073 0.00786 0.00018
Sb2 -0.00078 -0.00063 -0.00014
Sb3 -0.00055 -0.00256 -0.00013
Sb4 -0.00057 -0.00159 0.00002
Sb5 -0.00095 -0.00058 -0.00038
Sb6 0.00047 0.00184 0.00014
Sb7 0.00044 -0.00020 -0.00018
Sb8 0.00053 0.00212 -0.00001
Sb9 0.00020 0.00082 0.00036
Sb10 0.00021 0.00010 -0.00105
Sb11 -0.00005 0.00031 0.00008
Sb12 -0.00157 0.05113 0.00127
Sb13 -0.00040 -0.00009 0.00022
Sb14 -0.00024 -0.00061 -0.00031
Sb15 -0.00104 0.00037 -0.00029
Sb16 0.00030 0.00869 0.00044
Sb17 0.00163 -0.07183 -0.00108
Sb18 0.00067 0.00086 0.00038
Sb19 0.00107 0.00062 0.00009
Sb20 0.00117 0.00037 -0.00156
Sb21 -0.00027 0.00009 0.00020
Sb22 -0.00065 -0.00103 0.00032
Sb23 -0.00048 -0.00032 -0.00017
Sb24 -0.00052 -0.00072 0.00021
Sb25 -0.00050 -0.00499 -0.00012
Sb26 -0.00075 -0.00059 0.00014
Sb27 0.00062 0.00000 0.00020
Sb28 0.00075 0.00026 -0.00029
Sb29 0.00075 0.00987 0.00011
Sb30 0.00054 0.00134 0.00007
Sb31 0.00042 0.00037 -0.00089
Sb32 0.00034 0.00028 0.00001
Sb33 0.00057 0.00005 0.00087
Sb34 -0.00040 -0.00022 0.00031
Sb35 0.00000 -0.00013 0.00093
Sb36 -0.00013 0.00123 -0.00016
Sb37 -0.00010 -0.00028 0.00126
Sb38 0.00030 0.00078 -0.00016
Sb39 0.00010 0.00070 -0.00002
Tl1 0.00009 -0.00005 0.00056
Tl2 -0.00007 -0.00006 -0.00034
Tl3 0.00018 -0.00003 -0.00051
Tl4 -0.00015 -0.00005 -0.00012
Tl5 -0.00048 -0.00027 0.00045
Tl6 0.00016 0.00004 0.00066
Tl7 -0.00004 -0.00013 0.00005
Tl8 0.00000 -0.00023 0.00010
Tl9 -0.00082 -0.00010 0.00130
Tl10 -0.00006 0.00002 -0.00013
Tl11 -0.00033 -0.00001 -0.00024
Tl12 0.00074 -0.00016 -0.00051
Bi1 0.00015 0.00009 -0.00067
Bi2 -0.00049 -0.00236 -0.00052
Bi3 -0.00035 -0.00031 -0.00001
Bi4 0.00029 0.00025 -0.00045
Bi5 -0.00015 0.00012 -0.00035
Bi6 0.00031 -0.00002 -0.00024
Bi7 0.00023 -0.00012 -0.00004
Bi8 -0.00012 -0.00022 -0.00049
Bi9 0.00052 -0.00007 0.00067

Sb17 moved by -0.01473 0.00286 0.00003; energy -502522.373769
Sb1 -0.03371 0.00161 -0.02125
Sb2 0.00165 -0.00009 -0.00012
Sb3 0.00187 -0.00045 -0.00026
Sb4 -0.00045 -0.00040 0.00019
Sb5 -0.00023 -0.00012 -0.00067
Sb6 -0.00555 0.00035 -0.00157
Sb7 -0.00608 -0.00008 0.00212
Sb8 -0.00613 0.00043 -0.00415
Sb9 -0.00085 0.00023 0.00041
Sb10 -0.00023 -0.00005 -0.00097
Sb11 -0.00032 0.00010 0.00022
Sb12 -0.02799 0.01001 0.02403
Sb13 0.00046 0.00004 0.00027
Sb14 0.00048 -0.00019 -0.00021
Sb15 -0.00095 0.00043 -0.00029
Sb16 -0.00517 0.00161 0.00221
Sb17 0.08364 -0.01408 -0.00913
Sb18 0.00169 0.00014 -0.00048
Sb19 0.00025 0.00002 -0.00031
Sb20 0.00079 0.00014 -0.00148
Sb21 -0.00061 -0.00010 0.00015
Sb22 0.00158 -0.00021 -0.00081
Sb23 0.00085 -0.00004 0.00016
Sb24 -0.00027 -0.00015 0.00004
Sb25 0.00458 -0.00087 -0.00074
Sb26 -0.00024 0.00000 0.00009
Sb27 0.00220 0.00002 0.00027
Sb28 -0.00725 0.00007 0.00238
Sb29 -0.00509 0.00186 0.00442
Sb30 -0.00044 0.00023 0.00061
Sb31 0.00013 -0.00004 -0.00073
Sb32 0.00002 0.00006 -0.00006
Sb33 0.00058 0.00001 0.00098
Sb34 -0.00018 0.00007 0.00004
Sb35 0.00020 -0.00002 0.00075
Sb36 -0.00114 0.00021 -0.00018
Sb37 0.00019 -0.00015 0.00137
Sb38 -0.00065 0.00014 0.00011
Sb39 -0.00077 0.00017 0.00003
Tl1 0.00000 0.00003 0.00061
Tl2 -0.00007 -0.00005 -0.00043
Tl3 0.00015 -0.00003 -0.00052
Tl4 -0.00004 -0.00009 -0.00007
Tl5 -0.00045 -0.00027 0.00048
Tl6 0.00010 0.00003 0.00069
Tl7 -0.00009 -0.00016 -0.00004
Tl8 -0.00001 -0.00024 0.00014
Tl9 -0.00080 -0.00009 0.00127
Tl10 -0.00007 0.00003 -0.00015
Tl11 -0.00040 0.00005 -0.00019
Tl12 0.00066 -0.00022 -0.00050
Bi1 0.00022 0.00000 -0.00063
Bi2 0.00121 -0.00042 0.00251
Bi3 0.00057 -0.00001 0.00048
Bi4 0.00023 0.00023 -0.00057
Bi5 -0.00004 0.00017 -0.00039
Bi6 0.00029 -0.00003 -0.00030
Bi7 0.00058 0.00004 -0.00001
Bi8 0.00028 -0.00003 -0.00030
Bi9 0.00080 0.00017 0.00051

Sb17 moved by 0.01473 -0.00286 -0.00003; energy -502522.373823
Sb1 0.03467 -0.00153 0.02305
Sb2 -0.00318 0.00008 0.00000
Sb3 -0.00292 0.00055 0.00002
Sb4 -0.00078 0.00032 0.00002
Sb5 -0.00178 0.00012 -0.00020
Sb6 0.00634 -0.00029 0.00160
Sb7 0.00707 0.00009 -0.00253
Sb8 0.00711 -0.00045 0.00389
Sb9 0.00142 -0.00014 0.00022
Sb10 0.00052 -0.00003 -0.00107
Sb11 0.00014 0.00004 -0.00007
Sb12 0.02618 -0.00953 -0.02253
Sb13 -0.00122 0.00010 0.00024
Sb14 -0.00097 0.00005 -0.00018
Sb15 -0.00112 0.00031 -0.00017
Sb16 0.00569 -0.00169 -0.00147
Sb17 -0.08389 0.01350 0.00646
Sb18 -0.00032 -0.00017 0.00119
Sb19 0.00181 -0.00011 0.00055
Sb20 0.00171 -0.00005 -0.00164
Sb21 0.00005 -0.00005 0.00021
Sb22 -0.00293 0.00023 0.00159
Sb23 -0.00185 0.00013 -0.00033
Sb24 -0.00084 0.00014 0.00039
Sb25 -0.00549 0.00082 0.00054
Sb26 -0.00120 0.00006 -0.00011
Sb27 -0.00090 -0.00012 0.00012
Sb28 0.00845 -0.00010 -0.00298
Sb29 0.00656 -0.00178 -0.00430
Sb30 0.00159 -0.00024 -0.00048
Sb31 0.00061 -0.00011 -0.00080
Sb32 0.00067 -0.00001 0.00011
Sb33 0.00057 -0.00007 0.00087
Sb34 -0.00057 0.00016 0.00059
Sb35 -0.00029 -0.00008 0.00097
Sb36 0.00093 -0.00033 -0.00002
Sb37 -0.00044 0.00010 0.00132
Sb38 0.00124 -0.00017 -0.00041
Sb39 0.00098 0.00001 -0.00015
Tl1 0.00015 -0.00003 0.00050
Tl2 -0.00007 0.00002 -0.00028
Tl3 0.00025 -0.00008 -0.00050
Tl4 -0.00025 -0.00006 -0.00021
Tl5 -0.00048 -0.00030 0.00043
Tl6 0.00027 0.00003 0.00070
Tl7 -0.00003 -0.00008 0.00008
Tl8 0.00002 -0.00021 0.00001
Tl9 -0.00080 -0.00003 0.00131
Tl10 0.00000 0.00005 -0.00013
Tl11 -0.00035 0.00003 -0.00032
Tl12 0.00078 -0.00016 -0.00048
Bi1 0.00006 0.00007 -0.00079
Bi2 -0.00213 0.00044 -0.00320
Bi3 -0.00131 0.00007 -0.00066
Bi4 0.00029 0.00019 -0.00037
Bi5 -0.00019 0.00008 -0.00028
Bi6 0.00030 0.00001 -0.00029
Bi7 -0.00010 0.00012 -0.00008
Bi8 -0.00053 0.00004 -0.00060
Bi9 0.00053 0.00004 0.00068

Sb17 moved by -0.00173 0.00083 -0.01488; energy -502522.373790
Sb1 -0.02590 0.00046 -0.02833
Sb2 -0.00114 0.00006 -0.00105
Sb3 -0.00037 -0.00005 0.00265
Sb4 -0.00050 -0.00009 0.00128
Sb5 -0.00124 -0.00008 -0.00019
Sb6 -0.00389 0.00000 -0.00230
Sb7 0.00297 -0.00006 0.00694
Sb8 -0.00152 0.00007 -0.00288
Sb9 0.00017 0.00009 0.00000
Sb10 0.00010 -0.00006 -0.00118
Sb11 -0.00012 0.00010 -0.00008
Sb12 0.01866 0.00280 -0.04909
Sb13 -0.00021 0.00011 0.00049
Sb14 -0.00003 -0.00006 0.00019
Sb15 -0.00098 0.00035 -0.00012
Sb16 0.00440 0.00039 -0.00429
Sb17 0.00263 -0.00401 0.08467
Sb18 0.00013 0.00002 -0.00207
Sb19 0.00120 0.00003 -0.00060
Sb20 0.00115 0.00005 -0.00175
Sb21 -0.00025 -0.00009 -0.00004
Sb22 -0.00186 0.00000 -0.00291
Sb23 -0.00049 0.00015 0.00008
Sb24 -0.00088 -0.00002 0.00057
Sb25 -0.00050 -0.00028 0.00161
Sb26 -0.00046 -0.00007 0.00030
Sb27 0.00051 -0.00009 -0.00074
Sb28 0.00201 -0.00003 0.00681
Sb29 0.00197 0.00052 -0.00390
Sb30 0.00025 0.00011 -0.00076
Sb31 0.00036 0.00003 -0.00117
Sb32 0.00044 -0.00001 -0.00015
Sb33 0.00052 -0.00001 0.00087
Sb34 -0.00053 0.00016 0.00058
Sb35 0.00000 -0.00006 0.00090
Sb36 0.00036 -0.00004 -0.00107
Sb37 -0.00001 -0.00008 0.00156
Sb38 -0.00024 0.00003 -0.00072
Sb39 0.00013 0.00007 -0.00034
Tl1 0.00005 0.00006 0.00058
Tl2 0.00000 -0.00004 -0.00043
Tl3 0.00024 -0.00004 -0.00044
Tl4 -0.00014 -0.00006 -0.00007
Tl5 -0.00045 -0.00027 0.00048
Tl6 0.00015 0.00003 0.00063
Tl7 -0.00011 -0.00018 0.00006
Tl8 0.00004 -0.00021 0.00005
Tl9 -0.00076 -0.00002 0.00140
Tl10 -0.00010 0.00001 -0.00016
Tl11 -0.00037 0.00008 -0.00030
Tl12 0.00077 -0.00017 -0.00047
Bi1 0.00020 0.00008 -0.00083
Bi2 0.00255 -0.00001 -0.00489
Bi3 0.00014 -0.00002 0.00115
Bi4 0.00025 0.00022 -0.00049
Bi5 -0.00018 0.00006 -0.00042
Bi6 0.00019 -0.00007 -0.00031
Bi7 0.00034 0.00002 0.00018
Bi8 -0.00018 0.00002 -0.00025
Bi9 0.00056 0.00012 0.00079

Sb17 moved by 0.00173 -0.00083 0.01488; energy -502522.373799
Sb1 0.02598 -0.00042 0.02928
Sb2 -0.00038 -0.00007 0.00093
Sb3 -0.00069 0.00014 -0.00285
Sb4 -0.00073 0.00001 -0.00107
Sb5 -0.00077 0.00008 -0.00068
Sb6 0.00468 0.00006 0.00230
Sb7 -0.00221 0.00008 -0.00746
Sb8 0.00246 -0.00008 0.00260
Sb9 0.00040 0.00000 0.00064
Sb10 0.00019 -0.00002 -0.00086
Sb11 -0.00006 0.00005 0.00022
Sb12 -0.02105 -0.00310 0.05034
Sb13 -0.00056 0.00003 0.00002
Sb14 -0.00046 -0.00008 -0.00058
Sb15 -0.00109 0.00039 -0.00034
Sb16 -0.00382 -0.00043 0.00494
Sb17 -0.00160 0.00418 -0.08598
Sb18 0.00128 -0.00006 0.00284
Sb19 0.00086 -0.00012 0.00084
Sb20 0.00135 0.00004 -0.00137
Sb21 -0.00030 -0.00006 0.00039
Sb22 0.00053 0.00002 0.00377
Sb23 -0.00041 -0.00007 -0.00019
Sb24 -0.00022 0.00001 -0.00012
Sb25 -0.00040 0.00023 -0.00179
Sb26 -0.00099 0.00013 -0.00031
Sb27 0.00075 -0.00001 0.00102
Sb28 -0.00066 -0.00002 -0.00755
Sb29 -0.00048 -0.00044 0.00400
Sb30 0.00090 -0.00013 0.00089
Sb31 0.00039 -0.00019 -0.00036
Sb32 0.00026 0.00006 0.00020
Sb33 0.00064 -0.00005 0.00097
Sb34 -0.00022 0.00007 0.00005
Sb35 -0.00010 -0.00005 0.00082
Sb36 -0.00056 -0.00008 0.00085
Sb37 -0.00024 0.00002 0.00114
Sb38 0.00083 -0.00006 0.00042
Sb39 0.00009 0.00010 0.00022
Tl1 0.00010 -0.00006 0.00053
Tl2 -0.00013 0.00001 -0.00028
Tl3 0.00016 -0.00007 -0.00057
Tl4 -0.00015 -0.00009 -0.00021
Tl5 -0.00048 -0.00030 0.00043
Tl6 0.00022 0.00004 0.00075
Tl7 -0.00001 -0.00007 -0.00002
Tl8 -0.00003 -0.00024 0.00010
Tl9 -0.00085 -0.00009 0.00118
Tl10 0.00003 0.00007 -0.00013
Tl11 -0.00038 0.00000 -0.00021
Tl12 0.00066 -0.00020 -0.00051
Bi1 0.00008 -0.00001 -0.00058
Bi2 -0.00340 0.00011 0.00416
Bi3 -0.00089 0.00007 -0.00131
Bi4 0.00027 0.00020 -0.00045
Bi5 -0.00005 0.00019 -0.00024
Bi6 0.00040 0.00005 -0.00028
Bi7 0.00014 0.00013 -0.00026
Bi8 -0.00008 0.00000 -0.00064
Bi9 0.00076 0.00010 0.00041

Sb18 moved by 0.00000 -0.01500 0.00000; energy -502522.373906
Sb1 -0.00036 0.00321 0.00026
Sb2 -0.00080 0.00243 0.00001
Sb3 -0.00052 0.00033 -0.00017
Sb4 -0.00058 -0.00741 0.00012
Sb5 -0.00108 0.00138 -0.00040
Sb6 0.00049 -0.00105 0.00008
Sb7 0.00051 -0.00955 -0.00038
Sb8 0.00055 -0.00038 -0.00020
Sb9 0.00028 -0.00027 0.00032
Sb10 0.00014 -0.00064 -0.00102
Sb11 -0.00015 -0.00004 0.00003
Sb12 -0.00080 0.00043 0.00052
Sb13 -0.00036 0.00043 0.00030
Sb14 -0.00020 0.00059 -0.00021
Sb15 -0.00102 0.00034 -0.00019
Sb16 0.00020 -0.00080 0.00036
Sb17 0.00070 -0.00088 -0.00037
Sb18 0.00143 0.07389 -0.00083
Sb19 0.00104 -0.00903 -0.00009
Sb20 0.00113 -0.00076 -0.00153
Sb21 -0.00029 -0.00014 0.00010
Sb22 -0.00068 0.00090 0.00053
Sb23 -0.00051 0.00087 -0.00007
Sb24 -0.00054 0.00024 0.00023
Sb25 -0.00048 0.00087 -0.00008
Sb26 -0.00066 0.00467 0.00005
Sb27 0.00071 -0.00081 0.00015
Sb28 0.00069 -0.00227 -0.00046
Sb29 0.00066 0.00015 0.00009
Sb30 0.00051 -0.00177 0.00000
Sb31 0.00044 -0.00138 -0.00079
Sb32 0.00038 -0.00010 0.00007
Sb33 0.00053 -0.00014 0.00093
Sb34 -0.00030 0.00023 0.00032
Sb35 -0.00001 0.00041 0.00084
Sb36 -0.00014 -0.00043 -0.00005
Sb37 -0.00014 0.00052 0.00127
Sb38 0.00034 -0.00036 -0.00014
Sb39 0.00007 -0.00006 -0.00012
Tl1 0.00004 -0.00002 0.00050
Tl2 -0.00006 0.00007 -0.00037
Tl3 0.00019 -0.00009 -0.00052
Tl4 -0.00016 -0.00007 -0.00011
Tl5 -0.00047 -0.00028 0.00043
Tl6 0.00021 0.00000 0.00072
Tl7 -0.00008 -0.00014 0.00002
Tl8 0.00001 -0.00023 0.00012
Tl9 -0.00077 -0.00003 0.00127
Tl10 0.00000 -0.00007 -0.00014
Tl11 -0.00039 0.00007 -0.00023
Tl12 0.00071 -0.00022 -0.00047
Bi1 0.00016 0.00005 -0.00068
Bi2 -0.00048 0.00032 -0.00034
Bi3 -0.00129 -0.05417 0.00131
Bi4 0.00030 0.00023 -0.00046
Bi5 -0.00013 0.00014 -0.00034
Bi6 0.00032 -0.00001 -0.00033
Bi7 0.00026 0.00015 -0.00002
Bi8 -0.00018 0.00006 -0.00043
Bi9 0.00066 0.00062 0.00060

Sb18 moved by 0.00000 0.01500 0.00000; energy -502522.373850
Sb1 -0.00057 -0.00318 0.00003
Sb2 -0.00073 -0.00244 -0.00011
Sb3 -0.00055 -0.00023 -0.00009
Sb4 -0.00086 0.00733 -0.00002
Sb5 -0.00095 -0.00138 -0.00049
Sb6 0.00039 0.00110 -0.00001
Sb7 0.00037 0.00957 -0.00017
Sb8 0.00054 0.00037 -0.00002
Sb9 0.00027 0.00036 0.00035
Sb10 0.00015 0.00056 -0.00101
Sb11 -0.00002 0.00018 0.00012
Sb12 -0.00083 -0.00053 0.00033
Sb13 -0.00042 -0.00029 0.00021
Sb14 -0.00027 -0.00073 -0.00016
Sb15 -0.00105 0.00040 -0.00028
Sb16 0.00030 0.00075 0.00042
Sb17 0.00073 0.00088 -0.00035
Sb18 0.00148 -0.07391 -0.00020
Sb19 0.00101 0.00894 0.00029
Sb20 0.00134 0.00085 -0.00159
Sb21 -0.00027 -0.00001 0.00025
Sb22 -0.00064 -0.00088 0.00034
Sb23 -0.00039 -0.00079 -0.00002
Sb24 -0.00057 -0.00025 0.00020
Sb25 -0.00040 -0.00092 -0.00018
Sb26 -0.00076 -0.00461 -0.00006
Sb27 0.00060 0.00071 0.00023
Sb28 0.00068 0.00221 -0.00027
Sb29 0.00078 -0.00008 0.00012
Sb30 0.00059 0.00176 0.00014
Sb31 0.00031 0.00122 -0.00074
Sb32 0.00032 0.00015 -0.00001
Sb33 0.00063 0.00008 0.00092
Sb34 -0.00045 0.00000 0.00031
Sb35 -0.00008 -0.00051 0.00087
Sb36 -0.00006 0.00031 -0.00014
Sb37 -0.00011 -0.00058 0.00142
Sb38 0.00027 0.00033 -0.00014
Sb39 0.00014 0.00023 0.00000
Tl1 0.00010 0.00001 0.00061
Tl2 -0.00007 -0.00010 -0.00035
Tl3 0.00020 -0.00002 -0.00050
Tl4 -0.00013 -0.00008 -0.00018
Tl5 -0.00045 -0.00029 0.00047
Tl6 0.00016 0.00006 0.00066
Tl7 -0.00005 -0.00010 0.00002
Tl8 0.00000 -0.00022 0.00002
Tl9 -0.00083 -0.00009 0.00130
Tl10 -0.00007 0.00015 -0.00014
Tl11 -0.00036 0.00001 -0.00028
Tl12 0.00071 -0.00016 -0.00050
Bi1 0.00012 0.00002 -0.00073
Bi2 -0.00047 -0.00023 -0.00039
Bi3 -0.00099 0.05422 0.00053
Bi4 0.00022 0.00019 -0.00048
Bi5 -0.00010 0.00010 -0.00031
Bi6 0.00027 -0.00001 -0.00026
Bi7 0.00021 0.00001 -0.00007
Bi8 -0.00008 -0.00004 -0.00047
Bi9 0.00067 -0.00040 0.00059

Sb18 moved by -0.01473 0.00286 0.00003; energy -502522.373774
Sb1 0.00002 -0.00055 0.00207
Sb2 0.00152 -0.00048 -0.00006
Sb3 -0.00005 0.00002 0.00001
Sb4 -0.03446 0.00151 -0.02159
Sb5 -0.00095 -0.00026 -0.00033
Sb6 -0.00047 0.00022 -0.00023
Sb7 -0.00547 0.00185 0.00187
Sb8 -0.00788 0.00003 0.00175
Sb9 0.00203 0.00008 -0.00009
Sb10 -0.00068 0.00003 -0.00104
Sb11 -0.00013 0.00010 0.00015
Sb12 0.00089 -0.00014 -0.00005
Sb13 -0.00012 0.00002 0.00024
Sb14 0.00048 -0.00023 0.00022
Sb15 -0.00113 0.00041 -0.00035
Sb16 -0.00046 0.00007 0.00059
Sb17 0.00174 0.00019 -0.00101
Sb18 0.08339 -0.01440 -0.00646
Sb19 -0.00446 0.00183 0.00498
Sb20 0.00055 0.00018 -0.00201
Sb21 -0.00035 -0.00009 0.00011
Sb22 0.00183 -0.00012 -0.00020
Sb23 0.00000 -0.00011 -0.00026
Sb24 -0.00035 -0.00005 0.00015
Sb25 0.00186 -0.00021 -0.00082
Sb26 0.00445 -0.00089 -0.00089
Sb27 -0.00027 0.00014 0.00023
Sb28 -0.00596 0.00035 -0.00171
Sb29 -0.00574 0.00000 0.00234
Sb30 -0.00562 0.00031 -0.00396
Sb31 -0.00060 0.00025 -0.00005
Sb32 0.00013 0.00006 0.00008
Sb33 0.00054 0.00002 0.00083
Sb34 -0.00025 0.00013 0.00021
Sb35 0.00042 -0.00005 0.00095
Sb36 -0.00033 0.00003 -0.00003
Sb37 0.00013 -0.00019 0.00168
Sb38 -0.00014 0.00007 -0.00026
Sb39 -0.00010 0.00005 -0.00002
Tl1 0.00008 -0.00003 0.00060
Tl2 -0.00001 -0.00004 -0.00038
Tl3 0.00025 -0.00002 -0.00046
Tl4 -0.00012 -0.00010 -0.00014
Tl5 -0.00037 -0.00031 0.00046
Tl6 0.00000 -0.00002 0.00068
Tl7 -0.00010 -0.00011 0.00004
Tl8 0.00006 -0.00019 0.00007
Tl9 -0.00078 -0.00008 0.00133
Tl10 -0.00002 0.00006 -0.00018
Tl11 -0.00046 0.00002 -0.00027
Tl12 0.00063 -0.00017 -0.00043
Bi1 0.00018 0.00005 -0.00077
Bi2 0.00020 -0.00003 -0.00018
Bi3 -0.02574 0.01043 0.02387
Bi4 0.00026 0.00022 -0.00037
Bi5 -0.00008 0.00009 -0.00035
Bi6 0.00030 -0.00002 -0.00029
Bi7 0.00026 0.00003 -0.00006
Bi8 0.00004 0.00001 -0.00038
Bi9 0.00141 0.00001 0.00020

Sb18 moved by 0.01473 -0.00286 -0.00003; energy -502522.373820
Sb1 -0.00099 0.00052 -0.00158
Sb2 -0.00302 0.00048 -0.00004
Sb3 -0.00102 0.00008 -0.00027
Sb4 0.03521 -0.00154 0.02322
Sb5 -0.00106 0.00026 -0.00054
Sb6 0.00133 -0.00017 0.00029
Sb7 0.00628 -0.00186 -0.00246
Sb8 0.00909 -0.00006 -0.00187
Sb9 -0.00144 0.00001 0.00077
Sb10 0.00098 -0.00011 -0.00100
Sb11 -0.00004 0.00004 0.00001
Sb12 -0.00266 0.00004 0.00074
Sb13 -0.00066 0.00011 0.00027
Sb14 -0.00094 0.00009 -0.00062
Sb15 -0.00094 0.00033 -0.00012
Sb16 0.00095 -0.00012 0.00020
Sb17 -0.00028 -0.00018 0.00035
Sb18 -0.08377 0.01379 0.00509
Sb19 0.00654 -0.00191 -0.00482
Sb20 0.00194 -0.00008 -0.00111
Sb21 -0.00020 -0.00006 0.00024
Sb22 -0.00317 0.00014 0.00108
Sb23 -0.00088 0.00020 0.00017
Sb24 -0.00076 0.00005 0.00028
Sb25 -0.00275 0.00015 0.00051
Sb26 -0.00591 0.00094 0.00091
Sb27 0.00156 -0.00024 0.00015
Sb28 0.00719 -0.00041 0.00095
Sb29 0.00704 0.00011 -0.00203
Sb30 0.00672 -0.00032 0.00408
Sb31 0.00135 -0.00041 -0.00151
Sb32 0.00057 -0.00001 -0.00003
Sb33 0.00061 -0.00008 0.00102
Sb34 -0.00050 0.00010 0.00042
Sb35 -0.00052 -0.00006 0.00077
Sb36 0.00013 -0.00015 -0.00017
Sb37 -0.00037 0.00013 0.00102
Sb38 0.00074 -0.00009 -0.00003
Sb39 0.00031 0.00013 -0.00010
Tl1 0.00007 0.00002 0.00051
Tl2 -0.00012 0.00002 -0.00033
Tl3 0.00015 -0.00009 -0.00056
Tl4 -0.00017 -0.00005 -0.00014
Tl5 -0.00056 -0.00026 0.00045
Tl6 0.00038 0.00009 0.00070
Tl7 -0.00002 -0.00014 0.00000
Tl8 -0.00005 -0.00027 0.00008
Tl9 -0.00082 -0.00003 0.00125
Tl10 -0.00005 0.00001 -0.00011
Tl11 -0.00029 0.00006 -0.00024
Tl12 0.00080 -0.00021 -0.00054
Bi1 0.00010 0.00001 -0.00065
Bi2 -0.00112 0.00012 -0.00055
Bi3 0.02481 -0.00980 -0.02333
Bi4 0.00026 0.00020 -0.00057
Bi5 -0.00015 0.00015 -0.00031
Bi6 0.00029 -0.00001 -0.00029
Bi7 0.00022 0.00012 -0.00003
Bi8 -0.00030 0.00001 -0.00052
Bi9 -0.00010 0.00020 0.00099

Sb18 moved by -0.00173 0.00083 -0.01488; energy -502522.373768
Sb1 0.00138 -0.00009 -0.00370
Sb2 -0.00051 -0.00007 0.00265
Sb3 -0.00043 -0.00001 0.00022
Sb4 -0.02797 0.00045 -0.02940
Sb5 -0.00087 0.00004 0.00069
Sb6 0.00081 0.00006 -0.00082
Sb7 0.00470 0.00041 -0.00524
Sb8 0.00202 0.00000 0.00667
Sb9 -0.00013 0.00005 -0.00131
Sb10 0.00011 -0.00007 -0.00120
Sb11 -0.00011 0.00006 0.00011
Sb12 -0.00103 0.00005 0.00015
Sb13 -0.00031 0.00008 0.00043
Sb14 0.00022 -0.00012 0.00115
Sb15 -0.00103 0.00038 -0.00031
Sb16 -0.00032 0.00001 -0.00034
Sb17 -0.00003 0.00004 -0.00285
Sb18 0.00457 -0.00434 0.08682
Sb19 0.00255 0.00039 -0.00452
Sb20 0.00146 0.00010 -0.00238
Sb21 -0.00029 -0.00006 0.00016
Sb22 -0.00096 0.00001 -0.00093
Sb23 -0.00065 -0.00003 0.00027
Sb24 -0.00060 -0.00001 0.00048
Sb25 -0.00120 -0.00001 -0.00319
Sb26 -0.00097 -0.00018 0.00222
Sb27 0.00061 -0.00003 -0.00011
Sb28 -0.00385 0.00002 -0.00298
Sb29 0.00290 -0.00006 0.00701
Sb30 -0.00161 0.00000 -0.00262
Sb31 -0.00003 -0.00002 -0.00187
Sb32 0.00029 0.00003 -0.00010
Sb33 0.00047 -0.00005 0.00086
Sb34 -0.00034 0.00008 0.00041
Sb35 0.00001 -0.00003 0.00111
Sb36 -0.00016 0.00001 -0.00033
Sb37 -0.00008 -0.00007 0.00177
Sb38 0.00023 -0.00001 -0.00032
Sb39 0.00014 0.00011 -0.00015
Tl1 0.00005 -0.00001 0.00056
Tl2 -0.00005 -0.00002 -0.00044
Tl3 0.00025 -0.00007 -0.00044
Tl4 -0.00011 -0.00010 -0.00012
Tl5 -0.00051 -0.00031 0.00042
Tl6 0.00025 0.00000 0.00063
Tl7 0.00002 -0.00012 -0.00004
Tl8 0.00001 -0.00025 0.00011
Tl9 -0.00075 -0.00007 0.00136
Tl10 -0.00004 0.00007 -0.00026
Tl11 -0.00038 0.00005 -0.00025
Tl12 0.00070 -0.00019 -0.00064
Bi1 0.00002 0.00002 -0.00065
Bi2 -0.00008 0.00002 0.00008
Bi3 0.02045 0.00322 -0.04827
Bi4 0.00027 0.00023 -0.00048
Bi5 -0.00013 0.00018 -0.00035
Bi6 0.00029 -0.00002 -0.00027
Bi7 0.00025 0.00007 -0.00001
Bi8 -0.00008 -0.00001 -0.00037
Bi9 0.00063 0.00014 0.00092

Sb18 moved by 0.00173 -0.00083 0.01488; energy -502522.373795
Sb1 -0.00233 0.00014 0.00413
Sb2 -0.00101 0.00006 -0.00271
Sb3 -0.00063 0.00011 -0.00047
Sb4 0.02801 -0.00052 0.03019
Sb5 -0.00115 -0.00004 -0.00156
Sb6 0.00006 0.00000 0.00087
Sb7 -0.00382 -0.00038 0.00456
Sb8 -0.00108 -0.00001 -0.00692
Sb9 0.00072 0.00004 0.00203
Sb10 0.00019 -0.00001 -0.00084
Sb11 -0.00007 0.00008 0.00004
Sb12 -0.00066 -0.00015 0.00059
Sb13 -0.00047 0.00005 0.00008
Sb14 -0.00068 -0.00003 -0.00154
Sb15 -0.00104 0.00036 -0.00016
Sb16 0.00081 -0.00006 0.00112
Sb17 0.00144 -0.00003 0.00203
Sb18 -0.00362 0.00448 -0.08694
Sb19 -0.00042 -0.00048 0.00465
Sb20 0.00102 -0.00001 -0.00074
Sb21 -0.00027 -0.00009 0.00019
Sb22 -0.00038 0.00001 0.00180
Sb23 -0.00022 0.00011 -0.00034
Sb24 -0.00051 0.00000 -0.00005
Sb25 0.00033 -0.00004 0.00295
Sb26 -0.00050 0.00024 -0.00219
Sb27 0.00069 -0.00007 0.00049
Sb28 0.00511 -0.00007 0.00219
Sb29 -0.00147 0.00014 -0.00685
Sb30 0.00269 -0.00001 0.00273
Sb31 0.00081 -0.00014 0.00031
Sb32 0.00042 0.00002 0.00015
Sb33 0.00069 -0.00002 0.00098
Sb34 -0.00042 0.00015 0.00022
Sb35 -0.00010 -0.00007 0.00060
Sb36 -0.00004 -0.00013 0.00013
Sb37 -0.00016 0.00001 0.00094
Sb38 0.00038 -0.00002 0.00002
Sb39 0.00007 0.00006 0.00003
Tl1 0.00009 0.00000 0.00055
Tl2 -0.00008 -0.00001 -0.00027
Tl3 0.00015 -0.00005 -0.00058
Tl4 -0.00017 -0.00006 -0.00017
Tl5 -0.00042 -0.00026 0.00049
Tl6 0.00012 0.00006 0.00075
Tl7 -0.00015 -0.00012 0.00008
Tl8 0.00001 -0.00020 0.00004
Tl9 -0.00085 -0.00004 0.00122
Tl10 -0.00003 0.00000 -0.00002
Tl11 -0.00036 0.00003 -0.00025
Tl12 0.00073 -0.00019 -0.00034
Bi1 0.00026 0.00005 -0.00076
Bi2 -0.00085 0.00006 -0.00079
Bi3 -0.02203 -0.00338 0.04873
Bi4 0.00025 0.00019 -0.00046
Bi5 -0.00010 0.00007 -0.00031
Bi6 0.00030 0.00000 -0.00032
Bi7 0.00023 0.00008 -0.00008
Bi8 -0.00018 0.00003 -0.00053
Bi9 0.00068 0.00008 0.00028

Sb19 moved by 0.00000 -0.01500 0.00000; energy -502522.373919
Sb1 -0.00059 0.00272 0.00035
Sb2 -0.00086 0.00029 -0.00003
Sb3 -0.00050 0.00016 -0.00019
Sb4 -0.00065 0.00047 0.00015
Sb5 -0.00108 0.00088 -0.00045
Sb6 0.00046 -0.00010 0.00002
Sb7 0.00052 -0.00141 -0.00032
Sb8 0.00062 -0.00176 -0.00016
Sb9 0.00033 0.00041 0.00037
Sb10 0.00007 -0.00207 -0.00106
Sb11 -0.00009 0.00006 0.00006
Sb12 -0.00085 0.00004 0.00034
Sb13 -0.00041 0.00017 0.00028
Sb14 -0.00026 -0.00785 -0.00025
Sb15 -0.00101 0.00043 -0.00020
Sb16 0.00022 -0.00033 0.00042
Sb17 0.00067 -0.00066 -0.00030
Sb18 0.00088 -0.00901 0.00023
Sb19 0.00189 0.07037 -0.00100
Sb20 0.00129 -0.00072 -0.00147
Sb21 -0.00025 -0.00010 0.00014
Sb22 -0.00071 0.00076 0.00046
Sb23 -0.00044 0.00033 -0.00004
Sb24 -0.00059 0.00001 0.00020
Sb25 -0.00046 0.00022 -0.00002
Sb26 -0.00175 -0.04876 0.00111
Sb27 0.00074 -0.00032 0.00019
Sb28 0.00073 -0.00070 -0.00034
Sb29 0.00062 -0.00006 0.00007
Sb30 0.00064 -0.00022 0.00011
Sb31 0.00050 -0.01023 -0.00088
Sb32 0.00037 -0.00001 0.00009
Sb33 0.00063 -0.00018 0.00095
Sb34 -0.00033 0.00008 0.00028
Sb35 -0.00017 0.00131 0.00084
Sb36 -0.00013 -0.00014 -0.00003
Sb37 -0.00022 0.00011 0.00137
Sb38 0.00034 -0.00018 -0.00018
Sb39 0.00009 0.00007 -0.00011
Tl1 0.00004 0.00002 0.00054
Tl2 -0.00010 0.00008 -0.00046
Tl3 0.00017 -0.00011 -0.00052
Tl4 -0.00019 -0.00006 -0.00008
Tl5 -0.00046 -0.00028 0.00049
Tl6 0.00022 -0.00044 0.00065
Tl7 -0.00013 0.00000 0.00005
Tl8 -0.00001 -0.00020 0.00012
Tl9 -0.00077 0.00002 0.00122
Tl10 -0.00002 -0.00015 -0.00018
Tl11 -0.00035 0.00007 -0.00024
Tl12 0.00074 -0.00021 -0.00047
Bi1 0.00015 -0.00020 -0.00060
Bi2 -0.00045 0.00026 -0.00039
Bi3 -0.00037 0.00223 -0.00007
Bi4 0.00032 0.00010 -0.00050
Bi5 -0.00013 0.00012 -0.00044
Bi6 0.00025 -0.00001 -0.00030
Bi7 0.00023 0.00011 -0.00001
Bi8 -0.00018 0.00004 -0.00042
Bi9 0.00078 0.00454 0.00066

Sb19 moved by 0.00000 0.01500 0.00000; energy -502522.373888
Sb1 -0.00047 -0.00269 0.00017
Sb2 -0.00067 -0.00030 -0.00008
Sb3 -0.00057 -0.00006 -0.00008
Sb4 -0.00057 -0.00055 0.00004
Sb5 -0.00094 -0.00087 -0.00048
Sb6 0.00042 0.00015 0.00005
Sb7 0.00030 0.00142 -0.00021
Sb8 0.00043 0.00175 -0.00008
Sb9 0.00031 -0.00032 0.00032
Sb10 0.00018 0.00199 -0.00100
Sb11 -0.00009 0.00008 0.00009
Sb12 -0.00076 -0.00014 0.00043
Sb13 -0.00037 -0.00004 0.00023
Sb14 -0.00041 0.00771 -0.00023
Sb15 -0.00107 0.00031 -0.00027
Sb16 0.00028 0.00028 0.00038
Sb17 0.00079 0.00067 -0.00038
Sb18 0.00056 0.00897 0.00040
Sb19 0.00168 -0.07045 -0.00038
Sb20 0.00119 0.00082 -0.00160
Sb21 -0.00031 -0.00005 0.00021
Sb22 -0.00065 -0.00074 0.00041
Sb23 -0.00044 -0.00024 -0.00005
Sb24 -0.00052 -0.00001 0.00022
Sb25 -0.00044 -0.00027 -0.00017
Sb26 -0.00122 0.04880 0.00074
Sb27 0.00056 0.00022 0.00020
Sb28 0.00061 0.00065 -0.00038
Sb29 0.00078 0.00013 0.00011
Sb30 0.00053 0.00020 0.00008
Sb31 0.00027 0.01007 -0.00069
Sb32 0.00033 0.00005 -0.00003
Sb33 0.00055 0.00012 0.00091
Sb34 -0.00042 0.00015 0.00035
Sb35 0.00006 -0.00141 0.00086
Sb36 -0.00006 0.00002 -0.00016
Sb37 -0.00003 -0.00017 0.00133
Sb38 0.00027 0.00015 -0.00011
Sb39 0.00012 0.00011 -0.00001
Tl1 0.00010 -0.00002 0.00056
Tl2 -0.00005 -0.00010 -0.00028
Tl3 0.00023 -0.00001 -0.00050
Tl4 -0.00009 -0.00010 -0.00020
Tl5 -0.00046 -0.00028 0.00042
Tl6 0.00015 0.00050 0.00072
Tl7 0.00000 -0.00024 -0.00001
Tl8 0.00002 -0.00025 0.00003
Tl9 -0.00083 -0.00014 0.00135
Tl10 -0.00005 0.00022 -0.00010
Tl11 -0.00039 0.00002 -0.00026
Tl12 0.00068 -0.00017 -0.00051
Bi1 0.00013 0.00027 -0.00080
Bi2 -0.00049 -0.00017 -0.00034
Bi3 -0.00030 -0.00218 -0.00025
Bi4 0.00020 0.00032 -0.00044
Bi5 -0.00010 0.00013 -0.00022
Bi6 0.00034 -0.00001 -0.00028
Bi7 0.00024 0.00005 -0.00008
Bi8 -0.00009 -0.00002 -0.00048
Bi9 0.00055 -0.00432 0.00056

Sb19 moved by -0.01473 0.00286 0.00003; energy -502522.373809
Sb1 0.00193 -0.00049 0.00003
Sb2 -0.00058 -0.00005 -0.00014
Sb3 -0.00047 0.00006 -0.00010
Sb4 0.00180 -0.00015 -0.00010
Sb5 0.00124 -0.00014 -0.00140
Sb6 0.00014 0.00004 0.00005
Sb7 -0.00067 0.00031 -0.00044
Sb8 -0.00572 0.00030 -0.00176
Sb9 -0.00613 -0.00012 0.00258
Sb10 -0.00650 0.00032 -0.00538
Sb11 -0.00011 0.00009 -0.00005
Sb12 -0.00009 -0.00009 0.00056
Sb13 -0.00029 0.00006 0.00023
Sb14 -0.03230 0.00147 -0.02016
Sb15 -0.00111 0.00033 -0.00028
Sb16 0.00014 0.00003 0.00044
Sb17 -0.00005 0.00008 -0.00009
Sb18 -0.00485 0.00170 0.00245
Sb19 0.08153 -0.01363 -0.00900
Sb20 0.00292 0.00023 -0.00223
Sb21 -0.00034 -0.00005 0.00016
Sb22 -0.00037 -0.00013 0.00030
Sb23 -0.00012 -0.00001 0.00001
Sb24 -0.00034 -0.00006 0.00028
Sb25 0.00114 -0.00008 0.00041
Sb26 -0.02730 0.00940 0.02170
Sb27 0.00020 0.00002 0.00010
Sb28 -0.00028 0.00012 -0.00043
Sb29 0.00216 0.00011 0.00006
Sb30 -0.00652 0.00000 0.00292
Sb31 -0.00606 0.00196 0.00486
Sb32 0.00020 -0.00001 0.00008
Sb33 0.00056 0.00003 0.00114
Sb34 -0.00026 0.00015 0.00031
Sb35 -0.00017 -0.00035 0.00121
Sb36 -0.00025 -0.00003 -0.00011
Sb37 0.00074 -0.00012 0.00195
Sb38 0.00010 -0.00003 -0.00018
Sb39 0.00004 0.00011 -0.00011
Tl1 0.00001 -0.00001 0.00065
Tl2 -0.00004 0.00000 -0.00065
Tl3 0.00023 0.00000 -0.00055
Tl4 -0.00015 -0.00010 -0.00007
Tl5 -0.00034 -0.00032 0.00042
Tl6 -0.00050 0.00010 0.00089
Tl7 -0.00020 -0.00017 -0.00008
Tl8 0.00009 -0.00021 0.00006
Tl9 -0.00082 -0.00003 0.00122
Tl10 0.00003 0.00006 -0.00027
Tl11 -0.00048 -0.00001 -0.00024
Tl12 0.00068 -0.00014 -0.00029
Bi1 0.00037 0.00011 -0.00091
Bi2 -0.00004 0.00001 -0.00028
Bi3 0.00140 -0.00038 0.00249
Bi4 0.00039 0.00029 -0.00032
Bi5 -0.00017 0.00009 -0.00034
Bi6 0.00018 -0.00005 -0.00027
Bi7 0.00024 0.00004 0.00001
Bi8 -0.00007 0.00004 -0.00042
Bi9 0.00520 -0.00071 -0.00088

Sb19 moved by 0.01473 -0.00286 -0.00003; energy -502522.373818
Sb1 -0.00296 0.00053 0.00049
Sb2 -0.00094 0.00004 0.00002
Sb3 -0.00060 0.00004 -0.00017
Sb4 -0.00302 0.00007 0.00030
Sb5 -0.00325 0.00013 0.00044
Sb6 0.00073 0.00001 0.00002
Sb7 0.00147 -0.00029 -0.00009
Sb8 0.00663 -0.00031 0.00149
Sb9 0.00687 0.00021 -0.00181
Sb10 0.00676 -0.00040 0.00331
Sb11 -0.00007 0.00006 0.00020
Sb12 -0.00150 -0.00001 0.00022
Sb13 -0.00048 0.00007 0.00027
Sb14 0.03377 -0.00157 0.02104
Sb15 -0.00097 0.00041 -0.00018
Sb16 0.00036 -0.00008 0.00036
Sb17 0.00149 -0.00008 -0.00059
Sb18 0.00622 -0.00176 -0.00183
Sb19 -0.08110 0.01298 0.00728
Sb20 -0.00041 -0.00014 -0.00087
Sb21 -0.00021 -0.00010 0.00019
Sb22 -0.00097 0.00015 0.00056
Sb23 -0.00076 0.00010 -0.00009
Sb24 -0.00078 0.00005 0.00015
Sb25 -0.00216 0.00004 -0.00073
Sb26 0.02560 -0.00877 -0.02099
Sb27 0.00110 -0.00012 0.00029
Sb28 0.00162 -0.00018 -0.00029
Sb29 -0.00072 -0.00003 0.00015
Sb30 0.00751 0.00001 -0.00264
Sb31 0.00685 -0.00212 -0.00649
Sb32 0.00050 0.00006 -0.00002
Sb33 0.00061 -0.00009 0.00071
Sb34 -0.00049 0.00008 0.00031
Sb35 0.00007 0.00024 0.00053
Sb36 0.00005 -0.00009 -0.00009
Sb37 -0.00095 0.00006 0.00073
Sb38 0.00051 0.00000 -0.00011
Sb39 0.00018 0.00006 0.00000
Tl1 0.00013 0.00000 0.00046
Tl2 -0.00011 -0.00003 -0.00007
Tl3 0.00017 -0.00011 -0.00047
Tl4 -0.00014 -0.00005 -0.00021
Tl5 -0.00058 -0.00024 0.00049
Tl6 0.00087 -0.00004 0.00048
Tl7 0.00007 -0.00008 0.00012
Tl8 -0.00008 -0.00024 0.00009
Tl9 -0.00079 -0.00008 0.00136
Tl10 -0.00011 0.00001 -0.00001
Tl11 -0.00026 0.00010 -0.00026
Tl12 0.00075 -0.00024 -0.00069
Bi1 -0.00010 -0.00004 -0.00051
Bi2 -0.00089 0.00007 -0.00044
Bi3 -0.00214 0.00037 -0.00263
Bi4 0.00012 0.00013 -0.00063
Bi5 -0.00006 0.00016 -0.00032
Bi6 0.00040 0.00003 -0.00032
Bi7 0.00023 0.00012 -0.00010
Bi8 -0.00020 -0.00002 -0.00048
Bi9 -0.00389 0.00093 0.00213

Sb19 moved by -0.00173 0.00083 -0.01488; energy -502522.373816
Sb1 -0.00032 -0.00001 0.00300
Sb2 -0.00081 0.00005 0.00019
Sb3 -0.00054 0.00002 -0.00004
Sb4 -0.00093 -0.00002 -0.00109
Sb5 -0.00222 0.00003 -0.00398
Sb6 0.00048 0.00004 -0.00004
Sb7 0.00070 -0.00001 -0.00129
Sb8 -0.00389 -0.00001 -0.00239
Sb9 0.00261 -0.00007 0.00759
Sb10 -0.00223 0.00004 -0.00378
Sb11 -0.00023 0.00004 0.00003
Sb12 -0.00059 -0.00005 0.00070
Sb13 -0.00042 0.00010 0.00029
Sb14 -0.02485 0.00046 -0.02777
Sb15 -0.00095 0.00038 -0.00023
Sb16 0.00021 0.00001 0.00022
Sb17 0.00020 0.00006 -0.00098
Sb18 0.00497 0.00030 -0.00465
Sb19 0.00226 -0.00416 0.08315
Sb20 0.00073 0.00009 -0.00408
Sb21 -0.00027 -0.00008 0.00014
Sb22 -0.00090 -0.00004 0.00084
Sb23 -0.00042 0.00003 0.00012
Sb24 -0.00044 -0.00001 0.00039
Sb25 -0.00030 0.00006 0.00005
Sb26 0.01754 0.00282 -0.04677
Sb27 0.00052 -0.00005 -0.00004
Sb28 0.00064 -0.00001 -0.00066
Sb29 0.00029 0.00006 -0.00133
Sb30 0.00222 -0.00006 0.00716
Sb31 0.00270 0.00049 -0.00636
Sb32 0.00039 0.00002 0.00011
Sb33 0.00054 -0.00006 0.00101
Sb34 -0.00034 0.00015 0.00032
Sb35 0.00045 -0.00010 0.00245
Sb36 -0.00014 -0.00007 -0.00027
Sb37 0.00009 -0.00007 0.00243
Sb38 0.00029 -0.00003 -0.00020
Sb39 0.00006 0.00005 -0.00009
Tl1 -0.00011 0.00000 0.00063
Tl2 -0.00003 0.00001 -0.00070
Tl3 0.00020 -0.00001 -0.00041
Tl4 -0.00026 -0.00012 -0.00019
Tl5 -0.00053 -0.00028 0.00059
Tl6 -0.00010 0.00006 -0.00003
Tl7 -0.00015 -0.00020 -0.00006
Tl8 0.00015 -0.00025 0.00002
Tl9 -0.00071 -0.00006 0.00145
Tl10 -0.00010 0.00009 -0.00031
Tl11 -0.00043 0.00006 -0.00041
Tl12 0.00084 -0.00026 -0.00085
Bi1 0.00054 0.00008 -0.00079
Bi2 -0.00027 -0.00001 -0.00001
Bi3 0.00260 0.00004 -0.00442
Bi4 0.00033 0.00021 -0.00034
Bi5 -0.00010 0.00020 -0.00049
Bi6 0.00019 -0.00004 -0.00012
Bi7 0.00033 0.00011 0.00001
Bi8 -0.00014 0.00007 -0.00048
Bi9 0.00064 -0.00010 0.00280

Sb19 moved by 0.00173 -0.00083 0.01488; energy -502522.373803
Sb1 -0.00072 0.00004 -0.00245
Sb2 -0.00072 -0.00006 -0.00030
Sb3 -0.00053 0.00008 -0.00022
Sb4 -0.00029 -0.00006 0.00129
Sb5 0.00022 -0.00003 0.00309
Sb6 0.00039 0.00001 0.00011
Sb7 0.00011 0.00003 0.00074
Sb8 0.00481 -0.00001 0.00209
Sb9 -0.00208 0.00017 -0.00695
Sb10 0.00245 -0.00012 0.00168
Sb11 0.00005 0.00010 0.00012
Sb12 -0.00101 -0.00005 0.00010
Sb13 -0.00036 0.00004 0.00022
Sb14 0.02546 -0.00060 0.02784
Sb15 -0.00112 0.00036 -0.00024
Sb16 0.00029 -0.00006 0.00058
Sb17 0.00125 -0.00006 0.00029
Sb18 -0.00353 -0.00032 0.00517
Sb19 -0.00060 0.00423 -0.08354
Sb20 0.00181 0.00000 0.00104
Sb21 -0.00029 -0.00007 0.00022
Sb22 -0.00043 0.00006 0.00005
Sb23 -0.00045 0.00006 -0.00020
Sb24 -0.00067 0.00000 0.00003
Sb25 -0.00062 -0.00011 -0.00032
Sb26 -0.01974 -0.00295 0.04724
Sb27 0.00078 -0.00005 0.00042
Sb28 0.00070 -0.00004 -0.00007
Sb29 0.00110 0.00002 0.00142
Sb30 -0.00107 0.00005 -0.00703
Sb31 -0.00189 -0.00066 0.00470
Sb32 0.00031 0.00003 -0.00005
Sb33 0.00062 0.00000 0.00084
Sb34 -0.00042 0.00008 0.00031
Sb35 -0.00053 0.00000 -0.00071
Sb36 -0.00006 -0.00005 0.00007
Sb37 -0.00032 0.00001 0.00028
Sb38 0.00032 0.00001 -0.00009
Sb39 0.00016 0.00013 -0.00002
Tl1 0.00026 0.00000 0.00048
Tl2 -0.00011 -0.00004 -0.00003
Tl3 0.00020 -0.00011 -0.00061
Tl4 -0.00003 -0.00004 -0.00010
Tl5 -0.00039 -0.00029 0.00032
Tl6 0.00048 0.00001 0.00140
Tl7 0.00003 -0.00004 0.00009
Tl8 -0.00014 -0.00021 0.00012
Tl9 -0.00089 -0.00006 0.00113
Tl10 0.00004 -0.00002 0.00002
Tl11 -0.00032 0.00003 -0.00009
Tl12 0.00059 -0.00012 -0.00013
Bi1 -0.00027 -0.00002 -0.00062
Bi2 -0.00066 0.00009 -0.00071
Bi3 -0.00327 0.00004 0.00425
Bi4 0.00019 0.00020 -0.00060
Bi5 -0.00013 0.00004 -0.00017
Bi6 0.00039 0.00002 -0.00046
Bi7 0.00015 0.00004 -0.00010
Bi8 -0.00012 -0.00005 -0.00042
Bi9 0.00066 0.00032 -0.00152

Sb20 moved by 0.00000 -0.01500 0.00000; energy -502522.373906
Sb1 -0.00055 0.00036 0.00026
Sb2 -0.00081 0.00010 -0.00011
Sb3 -0.00056 0.00009 -0.00014
Sb4 -0.00057 0.00268 0.00011
Sb5 -0.00091 0.00080 -0.00034
Sb6 0.00045 -0.00004 0.00004
Sb7 0.00045 -0.00042 -0.00025
Sb8 0.00053 -0.00131 -0.00014
Sb9 0.00029 -0.01013 0.00022
Sb10 0.00012 -0.00033 -0.00099
Sb11 -0.00013 0.00003 0.00002
Sb12 -0.00077 0.00034 0.00041
Sb13 -0.00037 0.00011 0.00027
Sb14 -0.00023 0.00403 -0.00029
Sb15 -0.00102 0.00034 -0.00020
Sb16 0.00024 -0.00013 0.00039
Sb17 0.00076 -0.00032 -0.00035
Sb18 0.00066 -0.00082 0.00035
Sb19 0.00105 -0.00082 0.00010
Sb20 0.00198 0.07247 -0.00254
Sb21 -0.00030 -0.00005 0.00016
Sb22 -0.00071 0.00040 0.00053
Sb23 -0.00047 0.00012 -0.00006
Sb24 -0.00055 -0.00001 0.00019
Sb25 -0.00049 0.00079 -0.00010
Sb26 -0.00070 0.00044 0.00011
Sb27 0.00068 -0.00013 0.00018
Sb28 0.00070 -0.00019 -0.00033
Sb29 0.00074 -0.00071 0.00004
Sb30 0.00055 -0.00206 0.00003
Sb31 0.00031 0.00021 -0.00088
Sb32 0.00038 0.00000 0.00004
Sb33 0.00057 -0.00036 0.00097
Sb34 -0.00035 0.00017 0.00032
Sb35 0.00014 -0.00642 0.00090
Sb36 -0.00008 -0.00009 -0.00008
Sb37 -0.00101 -0.05921 0.00235
Sb38 0.00034 -0.00003 -0.00014
Sb39 0.00003 0.00007 -0.00010
Tl1 0.00005 -0.00008 0.00059
Tl2 -0.00008 0.00118 -0.00037
Tl3 0.00019 -0.00006 -0.00055
Tl4 -0.00017 -0.00017 -0.00016
Tl5 -0.00046 -0.00029 0.00044
Tl6 0.00021 -0.00054 0.00067
Tl7 -0.00002 -0.00009 -0.00003
Tl8 0.00003 -0.00020 0.00014
Tl9 -0.00076 -0.00005 0.00130
Tl10 -0.00003 -0.00052 -0.00019
Tl11 -0.00031 0.00023 -0.00023
Tl12 0.00067 -0.00061 -0.00049
Bi1 0.00005 0.00043 -0.00064
Bi2 -0.00051 0.00016 -0.00035
Bi3 -0.00044 0.00041 -0.00003
Bi4 0.00024 0.00008 -0.00050
Bi5 -0.00013 0.00009 -0.00035
Bi6 0.00038 0.00007 -0.00027
Bi7 0.00025 0.00005 -0.00005
Bi8 -0.00014 -0.00001 -0.00045
Bi9 0.00064 -0.00006 0.00056

Sb20 moved by 0.00000 0.01500 0.00000; energy -502522.373873
Sb1 -0.00050 -0.00032 0.00023
Sb2 -0.00072 -0.00011 -0.00001
Sb3 -0.00051 0.00001 -0.00013
Sb4 -0.00066 -0.00276 0.00009
Sb5 -0.00105 -0.00080 -0.00053
Sb6 0.00042 0.00009 0.00003
Sb7 0.00036 0.00044 -0.00027
Sb8 0.00048 0.00129 -0.00009
Sb9 0.00033 0.01022 0.00042
Sb10 0.00026 0.00026 -0.00099
Sb11 -0.00005 0.00011 0.00013
Sb12 -0.00083 -0.00044 0.00038
Sb13 -0.00040 0.00002 0.00024
Sb14 -0.00015 -0.00417 -0.00027
Sb15 -0.00104 0.00040 -0.00027
Sb16 0.00026 0.00008 0.00041
Sb17 0.00069 0.00033 -0.00032
Sb18 0.00070 0.00079 0.00032
Sb19 0.00097 0.00073 0.00010
Sb20 0.00213 -0.07238 -0.00228
Sb21 -0.00025 -0.00010 0.00019
Sb22 -0.00064 -0.00038 0.00034
Sb23 -0.00041 -0.00003 -0.00003
Sb24 -0.00056 0.00001 0.00023
Sb25 -0.00041 -0.00084 -0.00014
Sb26 -0.00077 -0.00038 -0.00008
Sb27 0.00062 0.00003 0.00020
Sb28 0.00064 0.00014 -0.00039
Sb29 0.00071 0.00078 0.00017
Sb30 0.00063 0.00205 0.00012
Sb31 0.00046 -0.00037 -0.00063
Sb32 0.00032 0.00005 0.00001
Sb33 0.00062 0.00029 0.00094
Sb34 -0.00041 0.00006 0.00030
Sb35 -0.00044 0.00632 0.00070
Sb36 -0.00012 -0.00004 -0.00012
Sb37 -0.00087 0.05916 0.00232
Sb38 0.00026 0.00000 -0.00015
Sb39 0.00018 0.00010 -0.00001
Tl1 0.00009 0.00007 0.00053
Tl2 -0.00004 -0.00121 -0.00040
Tl3 0.00021 -0.00005 -0.00048
Tl4 -0.00012 0.00002 -0.00012
Tl5 -0.00047 -0.00027 0.00046
Tl6 0.00015 0.00060 0.00068
Tl7 -0.00010 -0.00015 0.00006
Tl8 -0.00002 -0.00026 0.00001
Tl9 -0.00084 -0.00006 0.00127
Tl10 -0.00005 0.00059 -0.00010
Tl11 -0.00044 -0.00014 -0.00028
Tl12 0.00076 0.00024 -0.00050
Bi1 0.00024 -0.00036 -0.00075
Bi2 -0.00043 -0.00007 -0.00038
Bi3 -0.00033 -0.00036 -0.00015
Bi4 0.00028 0.00033 -0.00043
Bi5 -0.00010 0.00015 -0.00031
Bi6 0.00022 -0.00009 -0.00031
Bi7 0.00023 0.00010 -0.00004
Bi8 -0.00011 0.00003 -0.00045
Bi9 0.00064 0.00028 0.00053

Sb20 moved by -0.01473 0.00286 0.00003; energy -502522.373784
Sb1 0.00006 0.00000 0.00034
Sb2 -0.00067 -0.00003 -0.00003
Sb3 -0.00053 0.00005 -0.00007
Sb4 0.00169 -0.00057 -0.00001
Sb5 0.00154 -0.00015 -0.00103
Sb6 0.00028 0.00004 0.00007
Sb7 0.00028 0.00008 -0.00017
Sb8 -0.00037 0.00027 -0.00033
Sb9 -0.00599 0.00203 0.00286
Sb10 -0.00769 -0.00001 0.00181
Sb11 -0.00015 0.00009 0.00012
Sb12 -0.00054 -0.00014 0.00039
Sb13 -0.00032 0.00006 0.00022
Sb14 0.00053 -0.00085 0.00180
Sb15 -0.00087 0.00041 -0.00047
Sb16 0.00019 -0.00002 0.00038
Sb17 0.00028 0.00014 -0.00038
Sb18 -0.00004 0.00003 0.00063
Sb19 0.00270 0.00015 -0.00059
Sb20 0.08139 -0.01412 -0.01074
Sb21 -0.00032 -0.00010 0.00017
Sb22 -0.00049 -0.00005 0.00037
Sb23 -0.00025 0.00003 0.00000
Sb24 -0.00049 0.00000 0.00021
Sb25 0.00001 -0.00016 -0.00036
Sb26 -0.00010 -0.00010 -0.00062
Sb27 0.00058 -0.00003 0.00016
Sb28 0.00041 -0.00007 -0.00042
Sb29 -0.00018 0.00025 0.00011
Sb30 -0.00642 0.00037 -0.00130
Sb31 -0.00750 -0.00006 0.00169
Sb32 0.00040 0.00002 -0.00002
Sb33 0.00039 0.00004 0.00054
Sb34 -0.00041 0.00011 0.00028
Sb35 -0.02822 0.00124 -0.01883
Sb36 -0.00010 -0.00007 -0.00013
Sb37 -0.02734 0.01149 0.02674
Sb38 0.00020 0.00002 -0.00014
Sb39 0.00009 0.00008 -0.00004
Tl1 -0.00002 0.00005 0.00064
Tl2 -0.00170 -0.00029 0.00069
Tl3 0.00000 -0.00011 -0.00061
Tl4 -0.00012 -0.00006 -0.00018
Tl5 -0.00060 -0.00026 0.00039
Tl6 -0.00212 0.00012 -0.00133
Tl7 0.00030 -0.00022 -0.00034
Tl8 -0.00025 -0.00025 0.00019
Tl9 -0.00055 -0.00003 0.00123
Tl10 0.00136 0.00014 -0.00048
Tl11 -0.00038 0.00007 -0.00010
Tl12 0.00020 -0.00007 -0.00045
Bi1 -0.00016 -0.00009 -0.00035
Bi2 -0.00044 0.00000 -0.00040
Bi3 0.00041 -0.00010 0.00017
Bi4 0.00056 0.00030 -0.00038
Bi5 0.00005 0.00022 -0.00024
Bi6 0.00025 -0.00008 0.00004
Bi7 0.00025 0.00007 -0.00005
Bi8 -0.00010 -0.00004 -0.00043
Bi9 0.00102 0.00015 -0.00119

Sb20 moved by 0.01473 -0.00286 -0.00003; energy -502522.373850
Sb1 -0.00109 0.00004 0.00015
Sb2 -0.00085 0.00002 -0.00009
Sb3 -0.00054 0.00005 -0.00020
Sb4 -0.00289 0.00049 0.00024
Sb5 -0.00354 0.00016 0.00017
Sb6 0.00059 0.00001 0.00000
Sb7 0.00052 -0.00006 -0.00036
Sb8 0.00136 -0.00029 0.00008
Sb9 0.00656 -0.00197 -0.00229
Sb10 0.00820 -0.00008 -0.00371
Sb11 -0.00003 0.00006 0.00003
Sb12 -0.00107 0.00004 0.00040
Sb13 -0.00046 0.00007 0.00029
Sb14 -0.00097 0.00064 -0.00218
Sb15 -0.00120 0.00033 0.00000
Sb16 0.00030 -0.00003 0.00042
Sb17 0.00118 -0.00013 -0.00030
Sb18 0.00138 -0.00006 0.00004
Sb19 -0.00063 -0.00023 0.00084
Sb20 -0.08025 0.01361 0.00574
Sb21 -0.00023 -0.00005 0.00018
Sb22 -0.00085 0.00007 0.00050
Sb23 -0.00063 0.00005 -0.00009
Sb24 -0.00062 -0.00001 0.00021
Sb25 -0.00091 0.00011 0.00012
Sb26 -0.00156 0.00015 0.00046
Sb27 0.00072 -0.00007 0.00023
Sb28 0.00092 0.00002 -0.00030
Sb29 0.00162 -0.00017 0.00010
Sb30 0.00745 -0.00039 0.00141
Sb31 0.00808 -0.00006 -0.00311
Sb32 0.00030 0.00002 0.00007
Sb33 0.00079 -0.00010 0.00132
Sb34 -0.00035 0.00012 0.00035
Sb35 0.02987 -0.00131 0.02190
Sb36 -0.00010 -0.00005 -0.00007
Sb37 0.02687 -0.01093 -0.02333
Sb38 0.00041 -0.00005 -0.00015
Sb39 0.00012 0.00010 -0.00007
Tl1 0.00016 -0.00005 0.00047
Tl2 0.00158 0.00027 -0.00147
Tl3 0.00040 -0.00001 -0.00042
Tl4 -0.00016 -0.00010 -0.00010
Tl5 -0.00034 -0.00030 0.00052
Tl6 0.00249 -0.00005 0.00265
Tl7 -0.00042 -0.00001 0.00037
Tl8 0.00026 -0.00020 -0.00005
Tl9 -0.00105 -0.00008 0.00134
Tl10 -0.00142 -0.00006 0.00018
Tl11 -0.00036 0.00001 -0.00040
Tl12 0.00122 -0.00030 -0.00054
Bi1 0.00043 0.00015 -0.00103
Bi2 -0.00049 0.00008 -0.00033
Bi3 -0.00115 0.00015 -0.00033
Bi4 -0.00004 0.00012 -0.00056
Bi5 -0.00029 0.00002 -0.00042
Bi6 0.00034 0.00006 -0.00062
Bi7 0.00022 0.00009 -0.00004
Bi8 -0.00016 0.00006 -0.00047
Bi9 0.00031 0.00006 0.00226

Sb20 moved by -0.00173 0.00083 -0.01488; energy -502522.373727
Sb1 -0.00040 -0.00006 0.00065
Sb2 -0.00072 -0.00002 -0.00001
Sb3 -0.00047 0.00002 -0.00005
Sb4 -0.00031 -0.00026 0.00299
Sb5 -0.00109 0.00000 -0.00181
Sb6 0.00032 0.00006 -0.00006
Sb7 0.00032 0.00008 -0.00052
Sb8 0.00079 0.00006 -0.00114
Sb9 0.00435 0.00072 -0.00536
Sb10 0.00189 -0.00005 0.00654
Sb11 -0.00010 0.00009 0.00016
Sb12 -0.00078 -0.00005 0.00057
Sb13 -0.00044 0.00006 0.00027
Sb14 0.00246 -0.00031 -0.00388
Sb15 -0.00083 0.00049 -0.00034
Sb16 0.00032 0.00001 0.00036
Sb17 0.00076 0.00003 -0.00054
Sb18 0.00014 0.00005 -0.00040
Sb19 0.00051 0.00007 -0.00251
Sb20 0.00235 -0.00402 0.08367
Sb21 -0.00029 -0.00007 0.00008
Sb22 -0.00070 0.00000 0.00081
Sb23 -0.00048 0.00001 0.00005
Sb24 -0.00060 -0.00008 0.00021
Sb25 -0.00051 -0.00010 0.00030
Sb26 -0.00155 -0.00001 0.00010
Sb27 0.00076 -0.00002 0.00015
Sb28 0.00067 0.00000 -0.00050
Sb29 0.00068 0.00008 -0.00029
Sb30 -0.00471 0.00007 -0.00293
Sb31 0.00214 -0.00002 0.00650
Sb32 0.00044 -0.00001 0.00003
Sb33 0.00004 0.00005 0.00012
Sb34 -0.00040 0.00012 0.00035
Sb35 -0.02614 0.00039 -0.02797
Sb36 -0.00008 -0.00001 -0.00012
Sb37 0.02300 0.00322 -0.04644
Sb38 0.00029 0.00001 -0.00019
Sb39 0.00002 0.00018 -0.00011
Tl1 0.00028 0.00009 0.00053
Tl2 -0.00044 -0.00006 -0.00139
Tl3 0.00016 -0.00005 -0.00062
Tl4 -0.00003 -0.00012 -0.00016
Tl5 -0.00079 -0.00026 0.00034
Tl6 -0.00061 0.00001 -0.00047
Tl7 0.00032 -0.00024 0.00013
Tl8 -0.00010 -0.00026 0.00000
Tl9 -0.00069 -0.00011 0.00109
Tl10 -0.00003 0.00004 -0.00222
Tl11 -0.00035 0.00006 0.00007
Tl12 0.00051 -0.00019 -0.00106
Bi1 0.00050 0.00001 -0.00031
Bi2 -0.00050 0.00001 -0.00027
Bi3 0.00005 -0.00003 0.00044
Bi4 -0.00010 0.00018 -0.00052
Bi5 -0.00032 0.00019 0.00003
Bi6 0.00069 -0.00006 -0.00040
Bi7 0.00025 0.00002 0.00003
Bi8 -0.00012 -0.00004 -0.00046
Bi9 -0.00035 0.00005 -0.00344

Sb20 moved by 0.00173 -0.00083 0.01488; energy -502522.373860
Sb1 -0.00064 0.00009 -0.00014
Sb2 -0.00080 0.00002 -0.00011
Sb3 -0.00060 0.00008 -0.00022
Sb4 -0.00090 0.00018 -0.00273
Sb5 -0.00089 0.00000 0.00096
Sb6 0.00055 -0.00001 0.00013
Sb7 0.00049 -0.00006 -0.00002
Sb8 0.00020 -0.00007 0.00089
Sb9 -0.00373 -0.00061 0.00582
Sb10 -0.00167 -0.00002 -0.00863
Sb11 -0.00008 0.00006 -0.00001
Sb12 -0.00083 -0.00005 0.00022
Sb13 -0.00034 0.00007 0.00024
Sb14 -0.00284 0.00018 0.00349
Sb15 -0.00123 0.00025 -0.00012
Sb16 0.00017 -0.00006 0.00043
Sb17 0.00070 -0.00003 -0.00014
Sb18 0.00120 -0.00008 0.00106
Sb19 0.00149 -0.00015 0.00261
Sb20 -0.00028 0.00428 -0.08750
Sb21 -0.00026 -0.00008 0.00027
Sb22 -0.00064 0.00002 0.00007
Sb23 -0.00040 0.00008 -0.00014
Sb24 -0.00051 0.00007 0.00022
Sb25 -0.00037 0.00005 -0.00052
Sb26 -0.00002 0.00006 -0.00018
Sb27 0.00054 -0.00008 0.00023
Sb28 0.00066 -0.00005 -0.00022
Sb29 0.00077 0.00000 0.00050
Sb30 0.00577 -0.00009 0.00300
Sb31 -0.00139 -0.00013 -0.00811
Sb32 0.00026 0.00006 0.00003
Sb33 0.00114 -0.00011 0.00174
Sb34 -0.00035 0.00011 0.00027
Sb35 0.02731 -0.00049 0.03046
Sb36 -0.00012 -0.00011 -0.00008
Sb37 -0.02405 -0.00349 0.04968
Sb38 0.00032 -0.00004 -0.00010
Sb39 0.00019 0.00000 -0.00001
Tl1 -0.00013 -0.00009 0.00058
Tl2 0.00035 0.00003 0.00059
Tl3 0.00026 -0.00007 -0.00040
Tl4 -0.00024 -0.00003 -0.00012
Tl5 -0.00014 -0.00031 0.00058
Tl6 0.00096 0.00005 0.00179
Tl7 -0.00044 0.00000 -0.00009
Tl8 0.00011 -0.00019 0.00014
Tl9 -0.00092 -0.00001 0.00149
Tl10 -0.00001 0.00004 0.00195
Tl11 -0.00040 0.00002 -0.00059
Tl12 0.00092 -0.00018 0.00006
Bi1 -0.00022 0.00006 -0.00108
Bi2 -0.00044 0.00008 -0.00045
Bi3 -0.00080 0.00009 -0.00058
Bi4 0.00061 0.00024 -0.00042
Bi5 0.00008 0.00006 -0.00069
Bi6 -0.00010 0.00004 -0.00018
Bi7 0.00022 0.00013 -0.00012
Bi8 -0.00014 0.00006 -0.00043
Bi9 0.00167 0.00016 0.00467

Sb21 moved by 0.00000 -0.01500 0.00000; energy -502522.373969
Sb1 -0.00047 0.00015 0.00023
Sb2 -0.00071 0.00035 -0.00013
Sb3 -0.00054 0.00142 -0.00008
Sb4 -0.00059 0.00001 0.00010
Sb5 -0.00097 0.00005 -0.00044
Sb6 0.00036 -0.00103 0.00006
Sb7 0.00033 -0.00015 -0.00023
Sb8 0.00049 -0.00011 -0.00011
Sb9 0.00026 0.00002 0.00031
Sb10 0.00013 -0.00002 -0.00102
Sb11 -0.00002 0.00046 0.00005
Sb12 -0.00076 0.00010 0.00043
Sb13 -0.00040 0.00076 0.00030
Sb14 -0.00025 -0.00007 -0.00022
Sb15 -0.00107 0.00455 -0.00012
Sb16 0.00020 -0.00052 0.00037
Sb17 0.00068 -0.00017 -0.00035
Sb18 0.00065 -0.00008 0.00035
Sb19 0.00106 -0.00007 0.00011
Sb20 0.00123 0.00007 -0.00155
Sb21 0.00027 0.06174 -0.00074
Sb22 -0.00062 0.00023 0.00046
Sb23 -0.00045 0.00075 -0.00002
Sb24 -0.00048 0.00382 0.00021
Sb25 -0.00041 0.00007 -0.00013
Sb26 -0.00069 0.00008 0.00003
Sb27 0.00067 -0.00077 0.00015
Sb28 0.00067 -0.00036 -0.00039
Sb29 0.00067 -0.00003 0.00007
Sb30 0.00052 -0.00005 0.00008
Sb31 0.00037 -0.00013 -0.00079
Sb32 0.00030 0.00003 0.00002
Sb33 0.00055 -0.00004 0.00092
Sb34 -0.00039 0.00068 0.00027
Sb35 -0.00002 -0.00006 0.00088
Sb36 -0.00014 -0.00149 -0.00012
Sb37 -0.00015 -0.00006 0.00132
Sb38 0.00034 0.00029 -0.00019
Sb39 0.00003 -0.00856 -0.00004
Tl1 0.00015 0.00027 0.00062
Tl2 -0.00009 -0.00011 -0.00037
Tl3 0.00023 -0.00007 -0.00052
Tl4 -0.00016 -0.00022 -0.00013
Tl5 -0.00053 0.00007 0.00047
Tl6 0.00020 0.00006 0.00072
Tl7 -0.00001 0.00010 0.00004
Tl8 0.00002 -0.00187 0.00004
Tl9 -0.00084 -0.00014 0.00131
Tl10 -0.00002 0.00002 -0.00017
Tl11 -0.00029 0.00009 -0.00024
Tl12 0.00066 -0.00019 -0.00052
Bi1 0.00014 -0.00016 -0.00074
Bi2 -0.00041 0.00033 -0.00035
Bi3 -0.00036 0.00007 -0.00006
Bi4 0.00015 -0.00329 -0.00057
Bi5 -0.00013 0.00089 -0.00034
Bi6 0.00033 -0.00109 -0.00030
Bi7 0.00016 -0.00546 -0.00006
Bi8 -0.00054 -0.05127 0.00051
Bi9 0.00071 0.00014 0.00063

Sb21 moved by 0.00000 0.01500 0.00000; energy -502522.373972
Sb1 -0.00057 -0.00011 0.00026
Sb2 -0.00081 -0.00036 0.00000
Sb3 -0.00055 -0.00132 -0.00019
Sb4 -0.00063 -0.00009 0.00008
Sb5 -0.00103 -0.00004 -0.00044
Sb6 0.00052 0.00108 0.00001
Sb7 0.00048 0.00017 -0.00029
Sb8 0.00051 0.00010 -0.00012
Sb9 0.00030 0.00007 0.00034
Sb10 0.00015 -0.00006 -0.00101
Sb11 -0.00010 -0.00031 0.00016
Sb12 -0.00085 -0.00020 0.00036
Sb13 -0.00036 -0.00062 0.00022
Sb14 -0.00024 -0.00007 -0.00017
Sb15 -0.00094 -0.00381 -0.00020
Sb16 0.00030 0.00047 0.00043
Sb17 0.00078 0.00017 -0.00032
Sb18 0.00070 0.00004 0.00033
Sb19 0.00101 -0.00002 0.00013
Sb20 0.00127 0.00003 -0.00156
Sb21 0.00056 -0.06188 -0.00100
Sb22 -0.00071 -0.00021 0.00040
Sb23 -0.00042 -0.00067 -0.00007
Sb24 -0.00061 -0.00383 0.00024
Sb25 -0.00048 -0.00012 -0.00011
Sb26 -0.00076 -0.00002 -0.00006
Sb27 0.00061 0.00067 0.00023
Sb28 0.00066 0.00031 -0.00033
Sb29 0.00077 0.00010 0.00015
Sb30 0.00062 0.00003 0.00008
Sb31 0.00038 -0.00003 -0.00074
Sb32 0.00040 0.00002 0.00006
Sb33 0.00059 -0.00002 0.00094
Sb34 -0.00037 -0.00045 0.00032
Sb35 -0.00007 -0.00004 0.00084
Sb36 -0.00011 0.00137 -0.00011
Sb37 -0.00011 0.00000 0.00136
Sb38 0.00027 -0.00032 -0.00008
Sb39 0.00018 0.00874 -0.00013
Tl1 0.00005 -0.00028 0.00049
Tl2 -0.00004 0.00008 -0.00033
Tl3 0.00018 -0.00005 -0.00049
Tl4 -0.00013 0.00006 -0.00014
Tl5 -0.00039 -0.00064 0.00044
Tl6 0.00017 0.00001 0.00067
Tl7 -0.00011 -0.00034 -0.00002
Tl8 -0.00008 0.00142 0.00005
Tl9 -0.00076 0.00003 0.00129
Tl10 -0.00004 0.00005 -0.00011
Tl11 -0.00045 0.00000 -0.00027
Tl12 0.00076 -0.00018 -0.00047
Bi1 0.00014 0.00023 -0.00069
Bi2 -0.00053 -0.00024 -0.00038
Bi3 -0.00040 -0.00001 -0.00011
Bi4 0.00029 0.00371 -0.00039
Bi5 -0.00012 -0.00064 -0.00034
Bi6 0.00025 0.00106 -0.00030
Bi7 0.00018 0.00562 -0.00009
Bi8 -0.00093 0.05129 0.00066
Bi9 0.00061 0.00008 0.00056

Sb21 moved by -0.01473 0.00286 0.00003; energy -502522.373976
Sb1 -0.00034 0.00000 0.00033
Sb2 -0.00016 -0.00010 -0.00002
Sb3 -0.00071 -0.00024 0.00004
Sb4 -0.00059 -0.00004 0.00011
Sb5 -0.00088 0.00003 -0.00044
Sb6 -0.00043 0.00025 0.00044
Sb7 0.00012 0.00000 -0.00029
Sb8 0.00037 0.00000 -0.00019
Sb9 0.00025 0.00001 0.00025
Sb10 0.00013 -0.00003 -0.00095
Sb11 -0.00590 -0.00008 0.00143
Sb12 -0.00064 -0.00008 0.00040
Sb13 0.00033 -0.00014 0.00047
Sb14 -0.00026 -0.00006 -0.00013
Sb15 -0.00186 -0.00041 -0.00161
Sb16 -0.00035 0.00008 0.00055
Sb17 0.00041 0.00003 -0.00027
Sb18 0.00061 -0.00001 0.00034
Sb19 0.00097 -0.00001 0.00014
Sb20 0.00120 0.00002 -0.00157
Sb21 0.06721 -0.01225 -0.00295
Sb22 -0.00052 0.00004 0.00039
Sb23 -0.00037 -0.00012 -0.00013
Sb24 0.00372 -0.00069 -0.00013
Sb25 -0.00034 -0.00003 -0.00010
Sb26 -0.00069 -0.00001 -0.00001
Sb27 -0.00016 0.00011 -0.00039
Sb28 0.00052 0.00002 -0.00034
Sb29 0.00056 0.00003 0.00011
Sb30 0.00048 -0.00003 0.00011
Sb31 0.00032 -0.00003 -0.00073
Sb32 -0.00280 0.00008 0.00386
Sb33 0.00072 -0.00006 0.00094
Sb34 0.00093 -0.00003 -0.00053
Sb35 -0.00001 -0.00004 0.00083
Sb36 -0.00622 0.00023 -0.00393
Sb37 0.00004 -0.00001 0.00120
Sb38 0.00166 -0.00002 -0.00011
Sb39 -0.00434 0.00176 0.00324
Tl1 -0.00101 -0.00014 0.00047
Tl2 0.00002 0.00004 -0.00038
Tl3 0.00019 -0.00013 -0.00065
Tl4 -0.00019 -0.00005 -0.00029
Tl5 -0.00039 -0.00036 0.00001
Tl6 0.00017 0.00010 0.00071
Tl7 -0.00005 -0.00016 0.00000
Tl8 -0.00001 0.00000 -0.00059
Tl9 -0.00135 -0.00008 0.00136
Tl10 -0.00016 0.00006 -0.00028
Tl11 -0.00040 0.00006 -0.00013
Tl12 0.00081 -0.00025 -0.00021
Bi1 -0.00008 0.00000 -0.00059
Bi2 0.00008 0.00001 -0.00036
Bi3 -0.00022 0.00005 -0.00004
Bi4 0.00096 0.00089 0.00269
Bi5 -0.00033 0.00012 -0.00135
Bi6 0.00116 0.00028 -0.00054
Bi7 -0.03131 0.00128 -0.02313
Bi8 -0.02153 0.01004 0.02252
Bi9 0.00064 0.00007 0.00045

Sb21 moved by 0.01473 -0.00286 -0.00003; energy -502522.373847
Sb1 -0.00071 0.00003 0.00016
Sb2 -0.00137 0.00009 -0.00010
Sb3 -0.00037 0.00034 -0.00029
Sb4 -0.00063 -0.00004 0.00008
Sb5 -0.00112 -0.00002 -0.00044
Sb6 0.00131 -0.00020 -0.00039
Sb7 0.00069 0.00002 -0.00024
Sb8 0.00064 -0.00001 -0.00003
Sb9 0.00031 0.00007 0.00039
Sb10 0.00015 -0.00005 -0.00109
Sb11 0.00587 0.00022 -0.00118
Sb12 -0.00097 -0.00002 0.00039
Sb13 -0.00108 0.00027 0.00003
Sb14 -0.00023 -0.00009 -0.00026
Sb15 -0.00025 0.00116 0.00121
Sb16 0.00085 -0.00013 0.00024
Sb17 0.00105 -0.00003 -0.00041
Sb18 0.00075 -0.00002 0.00034
Sb19 0.00110 -0.00008 0.00010
Sb20 0.00130 0.00007 -0.00155
Sb21 -0.06953 0.01158 0.00142
Sb22 -0.00082 -0.00001 0.00047
Sb23 -0.00050 0.00021 0.00004
Sb24 -0.00485 0.00068 0.00058
Sb25 -0.00055 -0.00003 -0.00014
Sb26 -0.00076 0.00007 -0.00001
Sb27 0.00145 -0.00021 0.00078
Sb28 0.00081 -0.00008 -0.00037
Sb29 0.00089 0.00005 0.00010
Sb30 0.00065 0.00002 0.00005
Sb31 0.00043 -0.00013 -0.00081
Sb32 0.00347 -0.00001 -0.00370
Sb33 0.00043 0.00000 0.00090
Sb34 -0.00170 0.00025 0.00114
Sb35 -0.00008 -0.00006 0.00088
Sb36 0.00601 -0.00035 0.00368
Sb37 -0.00029 -0.00005 0.00148
Sb38 -0.00104 -0.00001 -0.00015
Sb39 0.00457 -0.00159 -0.00344
Tl1 0.00115 0.00014 0.00063
Tl2 -0.00016 -0.00006 -0.00033
Tl3 0.00020 0.00001 -0.00037
Tl4 -0.00010 -0.00011 0.00003
Tl5 -0.00054 -0.00021 0.00090
Tl6 0.00020 -0.00004 0.00069
Tl7 -0.00007 -0.00008 0.00003
Tl8 0.00001 -0.00045 0.00070
Tl9 -0.00024 -0.00003 0.00123
Tl10 0.00009 0.00001 0.00000
Tl11 -0.00035 0.00002 -0.00037
Tl12 0.00063 -0.00012 -0.00077
Bi1 0.00036 0.00006 -0.00084
Bi2 -0.00102 0.00008 -0.00036
Bi3 -0.00054 0.00001 -0.00013
Bi4 -0.00047 -0.00050 -0.00371
Bi5 0.00009 0.00012 0.00069
Bi6 -0.00057 -0.00030 -0.00004
Bi7 0.03350 -0.00108 0.02435
Bi8 0.02127 -0.00955 -0.02292
Bi9 0.00069 0.00015 0.00075

Sb21 moved by -0.00173 0.00083 -0.01488; energy -502522.373833
Sb1 -0.00050 0.00005 0.00020
Sb2 -0.00092 -0.00004 0.00015
Sb3 -0.00094 0.00004 0.00104
Sb4 -0.00056 -0.00003 0.00019
Sb5 -0.00106 0.00008 -0.00043
Sb6 0.00030 0.00011 -0.00084
Sb7 0.00033 0.00001 -0.00044
Sb8 0.00053 -0.00004 -0.00022
Sb9 0.00026 0.00002 0.00029
Sb10 0.00017 -0.00007 -0.00101
Sb11 0.00161 -0.00005 0.00687
Sb12 -0.00086 -0.00003 0.00056
Sb13 0.00042 0.00003 0.00145
Sb14 -0.00027 -0.00008 -0.00016
Sb15 0.00304 0.00013 0.00409
Sb16 0.00033 -0.00006 0.00022
Sb17 0.00066 -0.00002 -0.00054
Sb18 0.00059 -0.00009 0.00033
Sb19 0.00100 -0.00008 0.00008
Sb20 0.00124 0.00003 -0.00165
Sb21 0.00563 -0.00329 0.07519
Sb22 -0.00068 0.00007 0.00065
Sb23 -0.00042 0.00004 0.00044
Sb24 -0.00083 -0.00022 0.00254
Sb25 -0.00044 -0.00001 -0.00009
Sb26 -0.00065 0.00008 -0.00001
Sb27 0.00051 -0.00001 -0.00065
Sb28 0.00081 -0.00007 -0.00050
Sb29 0.00073 0.00002 0.00005
Sb30 0.00055 -0.00005 0.00000
Sb31 0.00045 -0.00014 -0.00077
Sb32 0.00311 0.00005 0.00711
Sb33 0.00060 -0.00013 0.00101
Sb34 -0.00138 0.00012 -0.00297
Sb35 -0.00008 -0.00003 0.00094
Sb36 -0.00269 -0.00001 -0.00286
Sb37 -0.00013 0.00005 0.00134
Sb38 0.00043 -0.00005 -0.00035
Sb39 0.00172 0.00060 -0.00547
Tl1 0.00136 0.00007 -0.00024
Tl2 -0.00009 0.00004 -0.00029
Tl3 0.00057 -0.00005 -0.00023
Tl4 -0.00076 -0.00011 0.00062
Tl5 -0.00019 -0.00026 0.00085
Tl6 0.00021 0.00003 0.00061
Tl7 0.00001 -0.00012 -0.00010
Tl8 -0.00315 -0.00023 -0.00094
Tl9 -0.00058 -0.00003 0.00179
Tl10 -0.00002 0.00005 -0.00019
Tl11 -0.00048 0.00006 -0.00019
Tl12 0.00072 -0.00017 -0.00062
Bi1 0.00006 0.00001 -0.00078
Bi2 -0.00049 0.00005 -0.00002
Bi3 -0.00037 0.00011 -0.00004
Bi4 -0.00081 0.00037 -0.00591
Bi5 -0.00049 0.00011 -0.00139
Bi6 -0.00069 -0.00006 0.00032
Bi7 -0.02636 0.00038 -0.02717
Bi8 0.01828 0.00269 -0.05253
Bi9 0.00063 0.00013 0.00067

Sb21 moved by 0.00173 -0.00083 0.01488; energy -502522.373892
Sb1 -0.00054 -0.00002 0.00028
Sb2 -0.00061 0.00003 -0.00027
Sb3 -0.00015 0.00006 -0.00130
Sb4 -0.00066 -0.00005 0.00000
Sb5 -0.00094 -0.00007 -0.00045
Sb6 0.00059 -0.00006 0.00090
Sb7 0.00048 0.00001 -0.00009
Sb8 0.00047 0.00003 -0.00001
Sb9 0.00030 0.00007 0.00035
Sb10 0.00012 -0.00001 -0.00103
Sb11 -0.00183 0.00020 -0.00675
Sb12 -0.00076 -0.00007 0.00023
Sb13 -0.00118 0.00011 -0.00095
Sb14 -0.00022 -0.00006 -0.00023
Sb15 -0.00506 0.00060 -0.00435
Sb16 0.00017 0.00000 0.00058
Sb17 0.00080 0.00002 -0.00014
Sb18 0.00077 0.00006 0.00035
Sb19 0.00106 -0.00001 0.00016
Sb20 0.00126 0.00006 -0.00146
Sb21 -0.00637 0.00335 -0.07645
Sb22 -0.00066 -0.00005 0.00022
Sb23 -0.00046 0.00005 -0.00051
Sb24 -0.00029 0.00021 -0.00207
Sb25 -0.00045 -0.00004 -0.00015
Sb26 -0.00080 -0.00002 -0.00002
Sb27 0.00077 -0.00009 0.00103
Sb28 0.00052 0.00001 -0.00021
Sb29 0.00071 0.00006 0.00016
Sb30 0.00059 0.00003 0.00015
Sb31 0.00030 -0.00002 -0.00076
Sb32 -0.00240 0.00000 -0.00708
Sb33 0.00055 0.00006 0.00083
Sb34 0.00064 0.00010 0.00360
Sb35 -0.00001 -0.00008 0.00078
Sb36 0.00242 -0.00011 0.00262
Sb37 -0.00012 -0.00010 0.00135
Sb38 0.00017 0.00002 0.00009
Sb39 -0.00143 -0.00042 0.00523
Tl1 -0.00119 -0.00008 0.00136
Tl2 -0.00004 -0.00007 -0.00042
Tl3 -0.00017 -0.00006 -0.00079
Tl4 0.00046 -0.00005 -0.00089
Tl5 -0.00073 -0.00031 0.00007
Tl6 0.00015 0.00004 0.00079
Tl7 -0.00013 -0.00012 0.00013
Tl8 0.00310 -0.00021 0.00109
Tl9 -0.00102 -0.00009 0.00079
Tl10 -0.00005 0.00002 -0.00009
Tl11 -0.00027 0.00002 -0.00031
Tl12 0.00071 -0.00021 -0.00037
Bi1 0.00022 0.00005 -0.00066
Bi2 -0.00046 0.00003 -0.00071
Bi3 -0.00040 -0.00005 -0.00013
Bi4 0.00130 0.00005 0.00480
Bi5 0.00024 0.00013 0.00073
Bi6 0.00126 0.00004 -0.00092
Bi7 0.02799 -0.00022 0.02771
Bi8 -0.01944 -0.00288 0.05267
Bi9 0.00069 0.00009 0.00052

Sb22 moved by 0.00000 -0.01500 0.00000; energy -502522.373876
Sb1 -0.00057 0.00005 0.00021
Sb2 -0.00066 -0.00034 -0.00009
Sb3 -0.00044 -0.00065 -0.00014
Sb4 -0.00060 -0.00852 -0.00001
Sb5 -0.00105 -0.00057 -0.00046
Sb6 0.00040 0.00027 0.00003
Sb7 0.00055 -0.00749 -0.00018
Sb8 0.00050 0.00433 -0.00005
Sb9 0.00028 0.00222 0.00039
Sb10 0.00019 0.00009 -0.00103
Sb11 -0.00011 0.00016 0.00011
Sb12 -0.00088 -0.00027 0.00033
Sb13 -0.00030 -0.00125 0.00018
Sb14 -0.00021 -0.00116 -0.00020
Sb15 -0.00093 0.00027 -0.00026
Sb16 0.00018 0.00136 0.00044
Sb17 0.00072 0.00104 -0.00028
Sb18 0.00071 0.00087 0.00038
Sb19 0.00104 0.00071 0.00011
Sb20 0.00127 0.00044 -0.00155
Sb21 -0.00021 0.00014 0.00024
Sb22 -0.00137 0.06895 0.00105
Sb23 -0.00042 -0.00871 -0.00019
Sb24 -0.00062 -0.00055 0.00026
Sb25 -0.00041 -0.00051 -0.00018
Sb26 -0.00074 -0.00065 0.00005
Sb27 0.00062 0.00449 0.00030
Sb28 0.00121 -0.05205 -0.00095
Sb29 0.00076 0.00035 0.00018
Sb30 0.00056 0.00008 0.00013
Sb31 0.00040 0.00023 -0.00078
Sb32 0.00022 0.00021 -0.00001
Sb33 0.00058 -0.00004 0.00091
Sb34 -0.00034 -0.00015 0.00033
Sb35 -0.00006 -0.00029 0.00087
Sb36 -0.00008 0.00040 -0.00010
Sb37 -0.00014 -0.00024 0.00133
Sb38 0.00018 0.00059 -0.00014
Sb39 0.00013 0.00070 -0.00011
Tl1 0.00009 0.00001 0.00064
Tl2 -0.00007 0.00000 -0.00036
Tl3 0.00022 -0.00003 -0.00048
Tl4 -0.00015 -0.00008 -0.00019
Tl5 -0.00047 -0.00031 0.00048
Tl6 0.00015 0.00003 0.00070
Tl7 -0.00004 -0.00012 0.00002
Tl8 -0.00003 -0.00023 0.00001
Tl9 -0.00082 -0.00007 0.00129
Tl10 -0.00004 0.00003 -0.00013
Tl11 -0.00038 0.00000 -0.00026
Tl12 0.00072 -0.00018 -0.00052
Bi1 0.00016 0.00006 -0.00076
Bi2 -0.00042 -0.00177 -0.00045
Bi3 -0.00043 -0.00170 -0.00013
Bi4 0.00027 0.00020 -0.00050
Bi5 -0.00009 0.00007 -0.00025
Bi6 0.00026 0.00006 -0.00030
Bi7 0.00020 -0.00007 -0.00010
Bi8 -0.00009 -0.00027 -0.00043
Bi9 0.00061 -0.00014 0.00062

Sb22 moved by 0.00000 0.01500 0.00000; energy -502522.373955
Sb1 -0.00056 -0.00002 0.00025
Sb2 -0.00085 0.00034 -0.00008
Sb3 -0.00063 0.00075 -0.00013
Sb4 -0.00069 0.00844 0.00020
Sb5 -0.00095 0.00057 -0.00041
Sb6 0.00045 -0.00021 0.00002
Sb7 0.00048 0.00751 -0.00024
Sb8 0.00044 -0.00433 -0.00010
Sb9 0.00030 -0.00213 0.00022
Sb10 0.00010 -0.00017 -0.00100
Sb11 -0.00006 -0.00002 0.00005
Sb12 -0.00077 0.00017 0.00044
Sb13 -0.00048 0.00138 0.00034
Sb14 -0.00029 0.00102 -0.00018
Sb15 -0.00114 0.00047 -0.00022
Sb16 0.00035 -0.00142 0.00037
Sb17 0.00076 -0.00104 -0.00037
Sb18 0.00063 -0.00091 0.00029
Sb19 0.00104 -0.00079 0.00012
Sb20 0.00124 -0.00035 -0.00158
Sb21 -0.00035 -0.00029 0.00012
Sb22 -0.00158 -0.06894 0.00161
Sb23 -0.00046 0.00879 0.00018
Sb24 -0.00047 0.00054 0.00017
Sb25 -0.00043 0.00046 0.00000
Sb26 -0.00073 0.00071 -0.00007
Sb27 0.00066 -0.00459 0.00004
Sb28 0.00167 0.05201 -0.00172
Sb29 0.00071 -0.00027 -0.00003
Sb30 0.00058 -0.00010 0.00003
Sb31 0.00036 -0.00039 -0.00075
Sb32 0.00047 -0.00016 0.00006
Sb33 0.00057 -0.00003 0.00092
Sb34 -0.00041 0.00038 0.00030
Sb35 -0.00004 0.00019 0.00084
Sb36 -0.00012 -0.00053 -0.00009
Sb37 -0.00011 0.00018 0.00136
Sb38 0.00043 -0.00062 -0.00015
Sb39 0.00009 -0.00052 0.00000
Tl1 0.00005 -0.00001 0.00046
Tl2 -0.00006 -0.00003 -0.00035
Tl3 0.00018 -0.00008 -0.00054
Tl4 -0.00013 -0.00007 -0.00010
Tl5 -0.00046 -0.00026 0.00043
Tl6 0.00022 0.00003 0.00069
Tl7 -0.00008 -0.00013 0.00001
Tl8 0.00004 -0.00023 0.00014
Tl9 -0.00078 -0.00004 0.00128
Tl10 -0.00003 0.00005 -0.00015
Tl11 -0.00037 0.00008 -0.00025
Tl12 0.00072 -0.00019 -0.00045
Bi1 0.00013 0.00000 -0.00067
Bi2 -0.00049 0.00185 -0.00025
Bi3 -0.00038 0.00176 -0.00002
Bi4 0.00025 0.00021 -0.00043
Bi5 -0.00015 0.00017 -0.00042
Bi6 0.00033 -0.00008 -0.00029
Bi7 0.00027 0.00022 0.00001
Bi8 -0.00017 0.00029 -0.00048
Bi9 0.00072 0.00036 0.00058

Sb22 moved by -0.01473 0.00286 0.00003; energy -502522.373827
Sb1 -0.00851 -0.00001 0.00327
Sb2 0.00092 0.00008 -0.00074
Sb3 -0.00157 0.00019 -0.00008
Sb4 -0.00585 0.00165 0.00179
Sb5 -0.00190 0.00003 -0.00026
Sb6 0.00135 -0.00004 0.00072
Sb7 -0.03324 0.00148 -0.02229
Sb8 0.00163 -0.00079 0.00143
Sb9 0.00287 -0.00046 0.00061
Sb10 0.00062 -0.00002 -0.00091
Sb11 0.00017 0.00005 0.00008
Sb12 -0.00935 -0.00001 0.00317
Sb13 -0.00136 0.00041 0.00083
Sb14 -0.00108 0.00024 -0.00050
Sb15 -0.00115 0.00032 -0.00025
Sb16 0.00039 -0.00033 0.00032
Sb17 0.00299 -0.00021 -0.00174
Sb18 0.00317 -0.00021 -0.00025
Sb19 0.00133 -0.00021 -0.00015
Sb20 0.00142 -0.00006 -0.00162
Sb21 -0.00014 -0.00007 0.00014
Sb22 0.08493 -0.01271 -0.00427
Sb23 -0.00552 0.00177 0.00473
Sb24 -0.00130 0.00010 -0.00059
Sb25 0.00114 0.00012 -0.00074
Sb26 -0.00174 0.00014 0.00009
Sb27 0.00584 -0.00094 -0.00027
Sb28 -0.02670 0.00935 0.02195
Sb29 0.00072 -0.00001 -0.00086
Sb30 0.00130 0.00002 0.00029
Sb31 0.00083 -0.00012 -0.00074
Sb32 0.00062 -0.00001 0.00017
Sb33 0.00061 -0.00007 0.00089
Sb34 -0.00081 0.00016 0.00024
Sb35 -0.00024 -0.00003 0.00099
Sb36 0.00071 -0.00014 0.00008
Sb37 -0.00049 -0.00001 0.00129
Sb38 0.00104 -0.00021 -0.00051
Sb39 0.00048 -0.00005 0.00019
Tl1 0.00011 -0.00004 0.00047
Tl2 -0.00010 0.00001 -0.00034
Tl3 0.00017 -0.00007 -0.00053
Tl4 -0.00024 0.00000 -0.00021
Tl5 -0.00045 -0.00028 0.00042
Tl6 0.00024 0.00010 0.00063
Tl7 -0.00009 -0.00010 0.00008
Tl8 -0.00005 -0.00021 0.00003
Tl9 -0.00079 -0.00005 0.00119
Tl10 -0.00001 0.00006 -0.00015
Tl11 -0.00029 0.00007 -0.00025
Tl12 0.00066 -0.00017 -0.00050
Bi1 0.00009 -0.00004 -0.00066
Bi2 -0.00725 0.00039 -0.00446
Bi3 -0.00665 0.00034 -0.00144
Bi4 0.00028 0.00018 -0.00038
Bi5 -0.00013 0.00013 -0.00019
Bi6 0.00033 -0.00002 -0.00027
Bi7 -0.00009 0.00013 -0.00003
Bi8 -0.00019 0.00005 -0.00047
Bi9 0.00030 0.00014 0.00056

Sb22 moved by 0.01473 -0.00286 -0.00003; energy -502522.373753
Sb1 0.00727 0.00005 -0.00289
Sb2 -0.00246 -0.00009 0.00057
Sb3 0.00050 -0.00010 -0.00019
Sb4 0.00462 -0.00170 -0.00153
Sb5 -0.00009 -0.00003 -0.00061
Sb6 -0.00051 0.00009 -0.00065
Sb7 0.03208 -0.00150 0.02042
Sb8 -0.00069 0.00082 -0.00169
Sb9 -0.00233 0.00054 0.00001
Sb10 -0.00034 -0.00006 -0.00113
Sb11 -0.00034 0.00010 0.00008
Sb12 0.00789 -0.00012 -0.00253
Sb13 0.00057 -0.00027 -0.00030
Sb14 0.00060 -0.00038 0.00012
Sb15 -0.00092 0.00041 -0.00021
Sb16 0.00012 0.00029 0.00046
Sb17 -0.00152 0.00022 0.00115
Sb18 -0.00181 0.00017 0.00091
Sb19 0.00074 0.00013 0.00038
Sb20 0.00108 0.00016 -0.00150
Sb21 -0.00043 -0.00008 0.00022
Sb22 -0.08462 0.01333 0.00708
Sb23 0.00462 -0.00169 -0.00474
Sb24 0.00020 -0.00011 0.00101
Sb25 -0.00204 -0.00018 0.00050
Sb26 0.00029 -0.00008 -0.00011
Sb27 -0.00454 0.00084 0.00061
Sb28 0.02824 -0.00998 -0.02337
Sb29 0.00092 0.00008 0.00122
Sb30 -0.00019 -0.00004 -0.00012
Sb31 -0.00008 -0.00004 -0.00080
Sb32 0.00008 0.00006 -0.00012
Sb33 0.00054 0.00000 0.00095
Sb34 0.00005 0.00006 0.00039
Sb35 0.00015 -0.00007 0.00072
Sb36 -0.00091 0.00002 -0.00028
Sb37 0.00025 -0.00005 0.00140
Sb38 -0.00044 0.00018 0.00022
Sb39 -0.00028 0.00023 -0.00031
Tl1 0.00004 0.00003 0.00064
Tl2 -0.00003 -0.00003 -0.00037
Tl3 0.00023 -0.00005 -0.00049
Tl4 -0.00006 -0.00016 -0.00007
Tl5 -0.00048 -0.00029 0.00048
Tl6 0.00013 -0.00003 0.00075
Tl7 -0.00004 -0.00014 -0.00004
Tl8 0.00007 -0.00025 0.00012
Tl9 -0.00081 -0.00007 0.00139
Tl10 -0.00006 0.00001 -0.00013
Tl11 -0.00045 0.00001 -0.00026
Tl12 0.00077 -0.00021 -0.00048
Bi1 0.00019 0.00011 -0.00076
Bi2 0.00636 -0.00031 0.00378
Bi3 0.00596 -0.00029 0.00132
Bi4 0.00023 0.00024 -0.00057
Bi5 -0.00010 0.00011 -0.00047
Bi6 0.00026 0.00000 -0.00032
Bi7 0.00057 0.00003 -0.00005
Bi8 -0.00006 -0.00003 -0.00043
Bi9 0.00101 0.00008 0.00063

Sb22 moved by -0.00173 0.00083 -0.01488; energy -502522.373814
Sb1 0.00125 -0.00007 0.00795
Sb2 -0.00074 -0.00003 -0.00183
Sb3 -0.00075 0.00004 -0.00037
Sb4 0.00316 0.00027 -0.00403
Sb5 -0.00188 -0.00008 -0.00113
Sb6 0.00112 0.00001 0.00130
Sb7 -0.02556 0.00051 -0.02855
Sb8 0.00215 -0.00016 -0.00282
Sb9 0.00095 -0.00003 0.00303
Sb10 0.00038 0.00002 -0.00069
Sb11 0.00003 0.00008 0.00008
Sb12 0.00052 -0.00013 0.00784
Sb13 -0.00075 0.00015 -0.00045
Sb14 0.00013 -0.00009 -0.00105
Sb15 -0.00117 0.00034 -0.00046
Sb16 0.00046 -0.00005 0.00143
Sb17 -0.00021 0.00004 -0.00371
Sb18 0.00034 0.00003 -0.00103
Sb19 0.00093 -0.00006 0.00049
Sb20 0.00123 0.00011 -0.00119
Sb21 -0.00030 -0.00005 0.00039
Sb22 0.00382 -0.00417 0.08540
Sb23 0.00066 0.00046 -0.00368
Sb24 -0.00038 0.00006 -0.00062
Sb25 -0.00066 -0.00011 -0.00224
Sb26 -0.00090 0.00003 -0.00030
Sb27 0.00086 -0.00022 0.00193
Sb28 0.02100 0.00325 -0.05171
Sb29 -0.00033 0.00019 -0.00084
Sb30 0.00093 0.00010 0.00026
Sb31 0.00048 -0.00006 -0.00054
Sb32 0.00040 0.00004 0.00014
Sb33 0.00054 -0.00006 0.00086
Sb34 -0.00048 0.00009 0.00015
Sb35 -0.00023 -0.00012 0.00069
Sb36 0.00022 -0.00004 0.00038
Sb37 -0.00008 -0.00007 0.00118
Sb38 0.00020 -0.00007 -0.00007
Sb39 0.00029 0.00001 0.00016
Tl1 0.00009 -0.00007 0.00047
Tl2 -0.00008 0.00001 -0.00024
Tl3 0.00017 -0.00008 -0.00054
Tl4 -0.00018 -0.00007 -0.00015
Tl5 -0.00048 -0.00030 0.00050
Tl6 0.00025 0.00007 0.00075
Tl7 -0.00008 -0.00007 0.00001
Tl8 -0.00001 -0.00024 0.00008
Tl9 -0.00081 -0.00005 0.00127
Tl10 -0.00006 0.00009 -0.00014
Tl11 -0.00034 0.00006 -0.00023
Tl12 0.00070 -0.00020 -0.00050
Bi1 0.00010 -0.00001 -0.00065
Bi2 -0.00281 0.00007 -0.00322
Bi3 -0.00530 0.00001 -0.00233
Bi4 0.00033 0.00026 -0.00046
Bi5 -0.00007 0.00015 -0.00027
Bi6 0.00035 0.00000 -0.00027
Bi7 0.00008 0.00008 -0.00018
Bi8 -0.00013 0.00005 -0.00060
Bi9 0.00061 0.00007 0.00036

Sb22 moved by 0.00173 -0.00083 0.01488; energy -502522.373781
Sb1 -0.00224 0.00010 -0.00746
Sb2 -0.00083 0.00002 0.00162
Sb3 -0.00033 0.00005 0.00010
Sb4 -0.00444 -0.00037 0.00437
Sb5 -0.00010 0.00009 0.00027
Sb6 -0.00027 0.00004 -0.00123
Sb7 0.02521 -0.00049 0.02750
Sb8 -0.00121 0.00014 0.00260
Sb9 -0.00041 0.00012 -0.00246
Sb10 -0.00011 -0.00010 -0.00137
Sb11 -0.00021 0.00006 0.00007
Sb12 -0.00215 0.00002 -0.00704
Sb13 -0.00004 -0.00001 0.00098
Sb14 -0.00061 -0.00006 0.00069
Sb15 -0.00090 0.00040 -0.00001
Sb16 0.00006 0.00000 -0.00065
Sb17 0.00166 -0.00004 0.00303
Sb18 0.00102 -0.00006 0.00169
Sb19 0.00112 -0.00002 -0.00027
Sb20 0.00128 -0.00002 -0.00194
Sb21 -0.00026 -0.00010 -0.00004
Sb22 -0.00484 0.00401 -0.08386
Sb23 -0.00159 -0.00037 0.00370
Sb24 -0.00070 -0.00007 0.00105
Sb25 -0.00018 0.00006 0.00214
Sb26 -0.00055 0.00003 0.00028
Sb27 0.00043 0.00012 -0.00160
Sb28 -0.01890 -0.00310 0.05047
Sb29 0.00186 -0.00011 0.00113
Sb30 0.00019 -0.00011 -0.00012
Sb31 0.00027 -0.00010 -0.00100
Sb32 0.00030 0.00001 -0.00009
Sb33 0.00061 0.00000 0.00099
Sb34 -0.00027 0.00014 0.00048
Sb35 0.00014 0.00002 0.00103
Sb36 -0.00042 -0.00008 -0.00058
Sb37 -0.00017 0.00002 0.00151
Sb38 0.00041 0.00004 -0.00023
Sb39 -0.00008 0.00016 -0.00029
Tl1 0.00006 0.00006 0.00064
Tl2 -0.00005 -0.00004 -0.00047
Tl3 0.00023 -0.00003 -0.00048
Tl4 -0.00011 -0.00009 -0.00013
Tl5 -0.00044 -0.00027 0.00041
Tl6 0.00012 0.00000 0.00064
Tl7 -0.00005 -0.00017 0.00003
Tl8 0.00003 -0.00021 0.00006
Tl9 -0.00079 -0.00006 0.00131
Tl10 0.00000 -0.00001 -0.00015
Tl11 -0.00041 0.00003 -0.00027
Tl12 0.00073 -0.00018 -0.00048
Bi1 0.00018 0.00008 -0.00077
Bi2 0.00194 0.00002 0.00255
Bi3 0.00461 0.00005 0.00224
Bi4 0.00018 0.00016 -0.00049
Bi5 -0.00016 0.00010 -0.00039
Bi6 0.00023 -0.00002 -0.00032
Bi7 0.00040 0.00007 0.00010
Bi8 -0.00013 -0.00003 -0.00030
Bi9 0.00071 0.00014 0.00083

Sb23 moved by 0.00000 -0.01500 0.00000; energy -502522.373867
Sb1 -0.00054 -0.00204 0.00021
Sb2 -0.00073 -0.00023 -0.00005
Sb3 -0.00048 -0.00219 -0.00017
Sb4 -0.00057 -0.00111 0.00010
Sb5 -0.00100 -0.00031 -0.00043
Sb6 0.00064 -0.00731 0.00014
Sb7 0.00040 0.00080 -0.00020
Sb8 0.00047 0.00224 -0.00009
Sb9 0.00025 0.00027 0.00034
Sb10 0.00017 0.00005 -0.00103
Sb11 -0.00015 0.00042 0.00010
Sb12 -0.00079 -0.00027 0.00038
Sb13 -0.00029 -0.00963 0.00020
Sb14 -0.00025 -0.00020 -0.00021
Sb15 -0.00098 0.00015 -0.00025
Sb16 0.00016 0.00085 0.00037
Sb17 0.00073 0.00037 -0.00023
Sb18 0.00069 0.00081 0.00031
Sb19 0.00104 0.00024 0.00012
Sb20 0.00126 0.00012 -0.00159
Sb21 -0.00031 0.00063 0.00022
Sb22 -0.00064 -0.00874 0.00036
Sb23 -0.00115 0.06926 0.00043
Sb24 -0.00051 -0.00055 0.00018
Sb25 -0.00044 -0.00071 -0.00012
Sb26 -0.00072 -0.00028 0.00003
Sb27 0.00111 -0.05202 -0.00039
Sb28 0.00065 0.00484 -0.00023
Sb29 0.00071 0.00015 0.00011
Sb30 0.00057 0.00024 0.00008
Sb31 0.00038 0.00006 -0.00078
Sb32 0.00031 0.00039 0.00001
Sb33 0.00058 -0.00004 0.00093
Sb34 -0.00032 -0.00054 0.00031
Sb35 -0.00003 -0.00009 0.00087
Sb36 -0.00016 0.00159 -0.00006
Sb37 -0.00016 -0.00011 0.00129
Sb38 0.00029 0.00503 -0.00007
Sb39 0.00003 0.00069 -0.00006
Tl1 0.00010 -0.00006 0.00059
Tl2 -0.00006 -0.00001 -0.00034
Tl3 0.00020 -0.00006 -0.00052
Tl4 -0.00012 -0.00007 -0.00018
Tl5 -0.00048 -0.00029 0.00045
Tl6 0.00018 0.00000 0.00072
Tl7 -0.00004 -0.00010 0.00002
Tl8 0.00003 -0.00023 0.00001
Tl9 -0.00083 -0.00007 0.00129
Tl10 -0.00004 0.00003 -0.00010
Tl11 -0.00038 0.00001 -0.00028
Tl12 0.00071 -0.00017 -0.00053
Bi1 0.00014 0.00005 -0.00076
Bi2 -0.00046 -0.00019 -0.00042
Bi3 -0.00036 -0.00055 -0.00005
Bi4 0.00020 0.00030 -0.00047
Bi5 -0.00008 0.00010 -0.00021
Bi6 0.00027 0.00007 -0.00031
Bi7 0.00028 -0.00087 -0.00014
Bi8 -0.00012 -0.00067 -0.00050
Bi9 0.00060 -0.00002 0.00061

Sb23 moved by 0.00000 0.01500 0.00000; energy -502522.373963
Sb1 -0.00054 0.00207 0.00029
Sb2 -0.00088 0.00022 -0.00011
Sb3 -0.00055 0.00229 -0.00007
Sb4 -0.00067 0.00103 0.00009
Sb5 -0.00100 0.00032 -0.00045
Sb6 0.00045 0.00737 0.00002
Sb7 0.00040 -0.00078 -0.00032
Sb8 0.00055 -0.00225 -0.00016
Sb9 0.00032 -0.00018 0.00030
Sb10 0.00011 -0.00013 -0.00101
Sb11 -0.00002 -0.00028 0.00005
Sb12 -0.00078 0.00017 0.00045
Sb13 -0.00051 0.00976 0.00040
Sb14 -0.00025 0.00006 -0.00018
Sb15 -0.00110 0.00059 -0.00023
Sb16 0.00034 -0.00090 0.00044
Sb17 0.00076 -0.00036 -0.00050
Sb18 0.00069 -0.00085 0.00036
Sb19 0.00103 -0.00033 0.00012
Sb20 0.00125 -0.00003 -0.00152
Sb21 -0.00024 -0.00078 0.00014
Sb22 -0.00077 0.00876 0.00052
Sb23 -0.00131 -0.06919 0.00134
Sb24 -0.00059 0.00054 0.00020
Sb25 -0.00044 0.00065 -0.00011
Sb26 -0.00074 0.00033 -0.00006
Sb27 0.00171 0.05193 -0.00124
Sb28 0.00063 -0.00488 -0.00043
Sb29 0.00074 -0.00007 0.00011
Sb30 0.00056 -0.00026 0.00008
Sb31 0.00037 -0.00022 -0.00075
Sb32 0.00039 -0.00034 0.00004
Sb33 0.00056 -0.00002 0.00092
Sb34 -0.00043 0.00077 0.00032
Sb35 -0.00007 -0.00001 0.00084
Sb36 -0.00001 -0.00171 -0.00012
Sb37 -0.00009 0.00005 0.00140
Sb38 0.00031 -0.00506 -0.00028
Sb39 0.00016 -0.00051 -0.00008
Tl1 0.00005 0.00005 0.00052
Tl2 -0.00007 -0.00002 -0.00036
Tl3 0.00020 -0.00006 -0.00050
Tl4 -0.00017 -0.00009 -0.00010
Tl5 -0.00044 -0.00027 0.00046
Tl6 0.00019 0.00006 0.00067
Tl7 -0.00009 -0.00014 0.00001
Tl8 -0.00002 -0.00022 0.00015
Tl9 -0.00078 -0.00004 0.00129
Tl10 -0.00003 0.00005 -0.00019
Tl11 -0.00037 0.00007 -0.00022
Tl12 0.00073 -0.00020 -0.00045
Bi1 0.00014 0.00002 -0.00067
Bi2 -0.00053 0.00027 -0.00032
Bi3 -0.00041 0.00061 -0.00011
Bi4 0.00033 0.00012 -0.00047
Bi5 -0.00015 0.00014 -0.00046
Bi6 0.00032 -0.00009 -0.00028
Bi7 0.00019 0.00103 0.00006
Bi8 -0.00013 0.00069 -0.00039
Bi9 0.00073 0.00023 0.00058

Sb23 moved by -0.01473 0.00286 0.00003; energy -502522.373774
Sb1 -0.00652 0.00041 -0.00084
Sb2 -0.00857 -0.00001 0.00201
Sb3 -0.00750 0.00049 -0.00452
Sb4 -0.00130 0.00019 -0.00004
Sb5 -0.00107 0.00009 -0.00037
Sb6 -0.03641 0.00151 -0.02362
Sb7 0.00268 -0.00015 -0.00073
Sb8 0.00250 -0.00046 -0.00007
Sb9 0.00048 -0.00002 0.00017
Sb10 0.00020 -0.00003 -0.00099
Sb11 0.00064 0.00002 0.00001
Sb12 0.00075 0.00002 -0.00001
Sb13 -0.00637 0.00199 0.00489
Sb14 -0.00054 -0.00003 -0.00017
Sb15 -0.00115 0.00040 -0.00026
Sb16 0.00258 -0.00020 -0.00059
Sb17 0.00215 -0.00004 -0.00052
Sb18 0.00110 -0.00023 0.00008
Sb19 0.00135 -0.00010 0.00010
Sb20 0.00143 0.00000 -0.00161
Sb21 -0.00022 -0.00023 0.00017
Sb22 -0.00576 0.00171 0.00219
Sb23 0.08650 -0.01276 -0.00380
Sb24 0.00106 0.00013 -0.00031
Sb25 -0.00118 0.00011 0.00015
Sb26 -0.00113 0.00006 0.00000
Sb27 -0.02633 0.00930 0.02318
Sb28 0.00146 -0.00086 0.00091
Sb29 0.00137 -0.00002 0.00030
Sb30 0.00091 -0.00004 0.00014
Sb31 0.00049 -0.00012 -0.00085
Sb32 0.00096 0.00000 0.00032
Sb33 0.00062 -0.00009 0.00088
Sb34 -0.00145 0.00020 0.00019
Sb35 -0.00017 -0.00005 0.00092
Sb36 0.00002 -0.00044 -0.00035
Sb37 -0.00021 0.00005 0.00130
Sb38 0.00545 -0.00101 -0.00053
Sb39 0.00112 -0.00001 0.00072
Tl1 0.00009 -0.00004 0.00047
Tl2 -0.00014 0.00000 -0.00032
Tl3 0.00025 -0.00003 -0.00054
Tl4 -0.00026 -0.00004 -0.00019
Tl5 -0.00048 -0.00028 0.00037
Tl6 0.00026 0.00005 0.00074
Tl7 0.00000 -0.00010 0.00007
Tl8 0.00001 -0.00020 0.00001
Tl9 -0.00089 -0.00006 0.00124
Tl10 -0.00004 0.00004 -0.00009
Tl11 -0.00033 0.00003 -0.00028
Tl12 0.00074 -0.00018 -0.00050
Bi1 0.00009 0.00003 -0.00078
Bi2 -0.00788 0.00006 0.00217
Bi3 -0.00121 0.00017 -0.00007
Bi4 0.00012 0.00016 -0.00043
Bi5 -0.00016 0.00011 -0.00024
Bi6 0.00039 -0.00001 -0.00023
Bi7 -0.00026 0.00031 0.00050
Bi8 -0.00077 0.00010 -0.00105
Bi9 0.00054 0.00008 0.00072

Sb23 moved by 0.01473 -0.00286 -0.00003; energy -502522.373788
Sb1 0.00557 -0.00038 0.00136
Sb2 0.00686 0.00001 -0.00223
Sb3 0.00648 -0.00039 0.00430
Sb4 0.00009 -0.00027 0.00024
Sb5 -0.00093 -0.00009 -0.00050
Sb6 0.03523 -0.00151 0.02226
Sb7 -0.00188 0.00017 0.00019
Sb8 -0.00152 0.00044 -0.00019
Sb9 0.00008 0.00011 0.00047
Sb10 0.00008 -0.00005 -0.00105
Sb11 -0.00082 0.00013 0.00015
Sb12 -0.00237 -0.00013 0.00080
Sb13 0.00558 -0.00186 -0.00430
Sb14 0.00006 -0.00011 -0.00022
Sb15 -0.00091 0.00033 -0.00020
Sb16 -0.00210 0.00016 0.00145
Sb17 -0.00057 0.00003 -0.00007
Sb18 0.00025 0.00020 0.00060
Sb19 0.00071 0.00001 0.00014
Sb20 0.00107 0.00009 -0.00150
Sb21 -0.00035 0.00008 0.00017
Sb22 0.00442 -0.00166 -0.00126
Sb23 -0.08549 0.01344 0.00578
Sb24 -0.00218 -0.00014 0.00070
Sb25 0.00031 -0.00016 -0.00038
Sb26 -0.00032 0.00000 -0.00002
Sb27 0.02775 -0.00997 -0.02350
Sb28 -0.00018 0.00085 -0.00167
Sb29 0.00005 0.00009 -0.00009
Sb30 0.00022 0.00002 0.00002
Sb31 0.00025 -0.00004 -0.00068
Sb32 -0.00026 0.00004 -0.00027
Sb33 0.00053 0.00002 0.00096
Sb34 0.00071 0.00002 0.00043
Sb35 0.00008 -0.00005 0.00079
Sb36 -0.00022 0.00032 0.00015
Sb37 -0.00003 -0.00010 0.00139
Sb38 -0.00485 0.00098 0.00019
Sb39 -0.00094 0.00019 -0.00082
Tl1 0.00006 0.00004 0.00064
Tl2 0.00001 -0.00003 -0.00039
Tl3 0.00015 -0.00008 -0.00048
Tl4 -0.00003 -0.00011 -0.00009
Tl5 -0.00045 -0.00029 0.00054
Tl6 0.00011 0.00002 0.00064
Tl7 -0.00013 -0.00014 -0.00003
Tl8 0.00001 -0.00025 0.00014
Tl9 -0.00071 -0.00005 0.00134
Tl10 -0.00003 0.00003 -0.00019
Tl11 -0.00042 0.00005 -0.00022
Tl12 0.00069 -0.00020 -0.00048
Bi1 0.00020 0.00004 -0.00064
Bi2 0.00708 0.00000 -0.00299
Bi3 0.00044 -0.00012 -0.00009
Bi4 0.00040 0.00026 -0.00051
Bi5 -0.00008 0.00013 -0.00043
Bi6 0.00020 -0.00001 -0.00036
Bi7 0.00073 -0.00016 -0.00058
Bi8 0.00054 -0.00008 0.00016
Bi9 0.00079 0.00014 0.00047

Sb23 moved by -0.00173 0.00083 -0.01488; energy -502522.373838
Sb1 -0.00511 0.00005 -0.00175
Sb2 0.00121 -0.00006 0.00679
Sb3 -0.00256 0.00007 -0.00293
Sb4 -0.00014 -0.00003 -0.00057
Sb5 -0.00106 0.00002 -0.00055
Sb6 -0.02818 0.00052 -0.02977
Sb7 -0.00010 0.00004 -0.00144
Sb8 0.00074 -0.00007 0.00236
Sb9 0.00022 0.00005 0.00053
Sb10 0.00018 0.00000 -0.00097
Sb11 -0.00011 0.00007 0.00036
Sb12 -0.00108 -0.00009 -0.00093
Sb13 0.00084 0.00050 -0.00370
Sb14 -0.00019 -0.00007 -0.00030
Sb15 -0.00117 0.00035 -0.00069
Sb16 -0.00023 0.00001 -0.00267
Sb17 0.00118 0.00014 -0.00024
Sb18 0.00051 -0.00010 0.00063
Sb19 0.00112 -0.00005 0.00027
Sb20 0.00132 0.00002 -0.00148
Sb21 -0.00035 -0.00009 0.00065
Sb22 0.00344 0.00031 -0.00354
Sb23 0.00511 -0.00433 0.08575
Sb24 -0.00121 0.00000 -0.00231
Sb25 -0.00114 -0.00004 -0.00072
Sb26 -0.00086 0.00003 -0.00014
Sb27 0.02073 0.00332 -0.05060
Sb28 0.00203 -0.00016 -0.00309
Sb29 0.00103 0.00007 0.00032
Sb30 0.00069 -0.00002 0.00032
Sb31 0.00039 -0.00007 -0.00070
Sb32 0.00048 0.00003 0.00036
Sb33 0.00059 -0.00007 0.00086
Sb34 -0.00049 0.00009 0.00010
Sb35 -0.00014 -0.00010 0.00078
Sb36 0.00014 -0.00006 0.00098
Sb37 -0.00013 0.00002 0.00129
Sb38 0.00031 -0.00021 0.00126
Sb39 0.00043 0.00006 0.00136
Tl1 0.00000 -0.00008 0.00049
Tl2 -0.00009 0.00003 -0.00029
Tl3 0.00021 -0.00009 -0.00056
Tl4 -0.00023 -0.00007 -0.00019
Tl5 -0.00047 -0.00028 0.00046
Tl6 0.00022 0.00004 0.00070
Tl7 -0.00012 -0.00006 0.00006
Tl8 0.00016 -0.00026 0.00014
Tl9 -0.00081 -0.00004 0.00128
Tl10 -0.00007 0.00008 -0.00011
Tl11 -0.00035 0.00004 -0.00027
Tl12 0.00076 -0.00023 -0.00049
Bi1 0.00013 0.00006 -0.00068
Bi2 0.00127 -0.00003 0.00634
Bi3 -0.00045 0.00009 -0.00038
Bi4 0.00029 0.00022 -0.00025
Bi5 -0.00017 0.00012 -0.00043
Bi6 0.00051 0.00002 -0.00025
Bi7 0.00001 0.00017 -0.00072
Bi8 0.00009 0.00008 -0.00125
Bi9 0.00069 0.00005 0.00054

Sb23 moved by 0.00173 -0.00083 0.01488; energy -502522.373745
Sb1 0.00416 -0.00001 0.00229
Sb2 -0.00267 0.00004 -0.00690
Sb3 0.00156 0.00003 0.00273
Sb4 -0.00108 -0.00005 0.00078
Sb5 -0.00094 -0.00001 -0.00032
Sb6 0.02783 -0.00047 0.02930
Sb7 0.00091 -0.00003 0.00090
Sb8 0.00025 0.00006 -0.00266
Sb9 0.00034 0.00003 0.00010
Sb10 0.00010 -0.00008 -0.00107
Sb11 -0.00006 0.00008 -0.00021
Sb12 -0.00049 -0.00002 0.00184
Sb13 -0.00167 -0.00036 0.00432
Sb14 -0.00029 -0.00007 -0.00009
Sb15 -0.00090 0.00038 0.00023
Sb16 0.00072 -0.00006 0.00345
Sb17 0.00030 -0.00014 -0.00041
Sb18 0.00084 0.00006 0.00003
Sb19 0.00094 -0.00004 -0.00003
Sb20 0.00119 0.00007 -0.00164
Sb21 -0.00021 -0.00006 -0.00032
Sb22 -0.00485 -0.00030 0.00455
Sb23 -0.00556 0.00423 -0.08503
Sb24 0.00007 -0.00001 0.00264
Sb25 0.00027 -0.00001 0.00049
Sb26 -0.00059 0.00002 0.00011
Sb27 -0.01865 -0.00321 0.05044
Sb28 -0.00074 0.00010 0.00236
Sb29 0.00040 0.00001 -0.00013
Sb30 0.00044 0.00001 -0.00018
Sb31 0.00035 -0.00009 -0.00083
Sb32 0.00022 0.00002 -0.00031
Sb33 0.00056 0.00001 0.00099
Sb34 -0.00027 0.00014 0.00053
Sb35 0.00005 0.00000 0.00093
Sb36 -0.00033 -0.00006 -0.00119
Sb37 -0.00011 -0.00008 0.00141
Sb38 0.00030 0.00018 -0.00163
Sb39 -0.00024 0.00012 -0.00148
Tl1 0.00014 0.00007 0.00063
Tl2 -0.00004 -0.00006 -0.00042
Tl3 0.00018 -0.00002 -0.00045
Tl4 -0.00006 -0.00008 -0.00009
Tl5 -0.00045 -0.00029 0.00045
Tl6 0.00014 0.00002 0.00069
Tl7 -0.00001 -0.00018 -0.00002
Tl8 -0.00014 -0.00019 0.00001
Tl9 -0.00080 -0.00008 0.00130
Tl10 0.00001 -0.00001 -0.00017
Tl11 -0.00039 0.00004 -0.00024
Tl12 0.00067 -0.00014 -0.00049
Bi1 0.00015 0.00001 -0.00075
Bi2 -0.00223 0.00011 -0.00704
Bi3 -0.00032 -0.00004 0.00022
Bi4 0.00023 0.00020 -0.00070
Bi5 -0.00006 0.00013 -0.00023
Bi6 0.00008 -0.00005 -0.00034
Bi7 0.00045 -0.00001 0.00066
Bi8 -0.00032 -0.00006 0.00037
Bi9 0.00063 0.00017 0.00064

Sb24 moved by 0.00000 -0.01500 0.00000; energy -502522.373908
Sb1 -0.00049 -0.00095 0.00031
Sb2 -0.00080 -0.00830 -0.00015
Sb3 -0.00062 -0.00008 -0.00024
Sb4 -0.00058 -0.00027 0.00012
Sb5 -0.00097 -0.00008 -0.00041
Sb6 0.00043 0.00433 0.00016
Sb7 0.00045 0.00214 -0.00025
Sb8 0.00046 0.00012 -0.00020
Sb9 0.00023 0.00010 0.00027
Sb10 0.00014 -0.00005 -0.00105
Sb11 -0.00005 0.00100 0.00004
Sb12 -0.00084 -0.00069 0.00038
Sb13 -0.00053 0.00003 0.00018
Sb14 -0.00024 -0.00008 -0.00018
Sb15 -0.00102 -0.00049 -0.00018
Sb16 0.00024 0.00093 0.00054
Sb17 0.00072 0.00072 -0.00032
Sb18 0.00068 0.00023 0.00035
Sb19 0.00098 -0.00004 0.00012
Sb20 0.00125 0.00003 -0.00164
Sb21 -0.00023 0.00375 0.00016
Sb22 -0.00067 -0.00054 0.00048
Sb23 -0.00038 -0.00050 -0.00005
Sb24 -0.00150 0.06893 0.00118
Sb25 -0.00044 -0.00026 -0.00009
Sb26 -0.00072 -0.00001 -0.00001
Sb27 0.00066 0.00015 0.00025
Sb28 0.00065 0.00003 -0.00032
Sb29 0.00077 0.00029 0.00011
Sb30 0.00058 0.00006 0.00007
Sb31 0.00034 -0.00006 -0.00077
Sb32 0.00031 0.00011 0.00005
Sb33 0.00056 -0.00005 0.00091
Sb34 -0.00035 -0.00060 0.00026
Sb35 -0.00003 -0.00009 0.00090
Sb36 0.00006 -0.00752 -0.00004
Sb37 -0.00011 0.00000 0.00137
Sb38 0.00035 0.00043 -0.00011
Sb39 0.00104 -0.05236 -0.00122
Tl1 0.00005 -0.00008 0.00056
Tl2 -0.00005 0.00002 -0.00038
Tl3 0.00020 -0.00012 -0.00053
Tl4 -0.00016 -0.00013 -0.00013
Tl5 -0.00048 -0.00036 0.00045
Tl6 0.00015 0.00006 0.00068
Tl7 -0.00006 -0.00013 0.00003
Tl8 0.00004 -0.00024 0.00001
Tl9 -0.00081 -0.00006 0.00130
Tl10 -0.00006 0.00002 -0.00014
Tl11 -0.00036 0.00004 -0.00025
Tl12 0.00075 -0.00020 -0.00050
Bi1 0.00015 0.00002 -0.00069
Bi2 -0.00050 -0.00163 -0.00046
Bi3 -0.00034 -0.00004 -0.00007
Bi4 0.00024 0.00030 -0.00050
Bi5 -0.00014 0.00026 -0.00025
Bi6 0.00029 0.00008 -0.00025
Bi7 0.00027 -0.00136 -0.00002
Bi8 -0.00019 -0.00695 -0.00044
Bi9 0.00069 0.00011 0.00058

Sb24 moved by 0.00000 0.01500 0.00000; energy -502522.373924
Sb1 -0.00057 0.00099 0.00018
Sb2 -0.00079 0.00829 0.00002
Sb3 -0.00054 0.00018 -0.00008
Sb4 -0.00064 0.00019 0.00007
Sb5 -0.00103 0.00008 -0.00047
Sb6 0.00038 -0.00428 -0.00001
Sb7 0.00038 -0.00213 -0.00029
Sb8 0.00055 -0.00014 -0.00004
Sb9 0.00033 -0.00002 0.00037
Sb10 0.00015 -0.00003 -0.00099
Sb11 -0.00009 -0.00086 0.00013
Sb12 -0.00078 0.00059 0.00041
Sb13 -0.00028 0.00011 0.00031
Sb14 -0.00026 -0.00006 -0.00021
Sb15 -0.00106 0.00122 -0.00030
Sb16 0.00024 -0.00098 0.00025
Sb17 0.00075 -0.00072 -0.00036
Sb18 0.00068 -0.00026 0.00032
Sb19 0.00109 -0.00006 0.00012
Sb20 0.00125 0.00006 -0.00148
Sb21 -0.00032 -0.00390 0.00018
Sb22 -0.00066 0.00056 0.00040
Sb23 -0.00045 0.00059 0.00001
Sb24 -0.00123 -0.06893 0.00106
Sb25 -0.00045 0.00021 -0.00015
Sb26 -0.00074 0.00007 -0.00001
Sb27 0.00066 -0.00025 0.00007
Sb28 0.00070 -0.00009 -0.00040
Sb29 0.00068 -0.00022 0.00011
Sb30 0.00056 -0.00008 0.00009
Sb31 0.00041 -0.00010 -0.00076
Sb32 0.00038 -0.00006 -0.00001
Sb33 0.00058 -0.00001 0.00092
Sb34 -0.00038 0.00083 0.00032
Sb35 -0.00006 -0.00002 0.00081
Sb36 -0.00005 0.00740 -0.00006
Sb37 -0.00014 -0.00006 0.00131
Sb38 0.00028 -0.00046 -0.00013
Sb39 0.00072 0.05254 -0.00085
Tl1 0.00009 0.00008 0.00055
Tl2 -0.00008 -0.00004 -0.00032
Tl3 0.00020 0.00001 -0.00049
Tl4 -0.00013 -0.00003 -0.00014
Tl5 -0.00045 -0.00021 0.00046
Tl6 0.00022 0.00001 0.00071
Tl7 -0.00006 -0.00011 0.00001
Tl8 -0.00002 -0.00022 0.00016
Tl9 -0.00079 -0.00005 0.00128
Tl10 -0.00002 0.00005 -0.00015
Tl11 -0.00039 0.00004 -0.00025
Tl12 0.00069 -0.00018 -0.00048
Bi1 0.00013 0.00004 -0.00073
Bi2 -0.00049 0.00172 -0.00025
Bi3 -0.00042 0.00010 -0.00010
Bi4 0.00028 0.00011 -0.00045
Bi5 -0.00010 -0.00002 -0.00042
Bi6 0.00030 -0.00010 -0.00033
Bi7 0.00024 0.00152 -0.00005
Bi8 -0.00012 0.00697 -0.00043
Bi9 0.00063 0.00011 0.00061

Sb24 moved by -0.01473 0.00286 0.00003; energy -502522.373801
Sb1 -0.00129 0.00022 -0.00007
Sb2 -0.00591 0.00161 0.00170
Sb3 -0.00877 0.00008 0.00319
Sb4 -0.00065 0.00000 0.00009
Sb5 -0.00117 -0.00003 -0.00035
Sb6 0.00150 -0.00077 0.00152
Sb7 0.00308 -0.00041 0.00007
Sb8 0.00092 -0.00003 0.00004
Sb9 0.00035 0.00006 0.00035
Sb10 0.00024 -0.00005 -0.00099
Sb11 -0.00022 -0.00009 0.00022
Sb12 -0.00189 0.00011 0.00039
Sb13 -0.00834 0.00003 0.00304
Sb14 -0.00031 -0.00005 -0.00026
Sb15 -0.00134 0.00055 -0.00013
Sb16 0.00273 -0.00024 -0.00027
Sb17 0.00102 -0.00017 -0.00070
Sb18 0.00088 -0.00005 0.00027
Sb19 0.00126 -0.00008 0.00021
Sb20 0.00132 0.00005 -0.00159
Sb21 0.00400 -0.00074 -0.00062
Sb22 -0.00142 0.00004 0.00067
Sb23 0.00117 0.00019 -0.00086
Sb24 0.08410 -0.01296 -0.00485
Sb25 -0.00089 0.00006 -0.00024
Sb26 -0.00079 0.00004 -0.00010
Sb27 0.00060 -0.00015 -0.00056
Sb28 0.00129 -0.00007 -0.00014
Sb29 0.00112 0.00000 0.00020
Sb30 0.00062 0.00000 0.00004
Sb31 0.00033 -0.00011 -0.00073
Sb32 0.00082 -0.00006 0.00065
Sb33 0.00064 -0.00005 0.00097
Sb34 0.00169 0.00024 -0.00066
Sb35 -0.00008 -0.00005 0.00089
Sb36 -0.03361 0.00135 -0.02213
Sb37 -0.00025 -0.00003 0.00133
Sb38 0.00224 -0.00006 -0.00112
Sb39 -0.02731 0.00997 0.02311
Tl1 0.00004 0.00000 0.00058
Tl2 -0.00010 -0.00006 -0.00036
Tl3 0.00006 -0.00010 -0.00064
Tl4 -0.00021 -0.00005 -0.00024
Tl5 -0.00051 -0.00026 0.00054
Tl6 0.00026 0.00002 0.00075
Tl7 0.00000 -0.00008 0.00002
Tl8 -0.00012 -0.00022 -0.00027
Tl9 -0.00078 -0.00004 0.00118
Tl10 0.00009 0.00006 -0.00012
Tl11 -0.00037 0.00007 -0.00029
Tl12 0.00072 -0.00011 -0.00049
Bi1 -0.00002 0.00006 -0.00088
Bi2 -0.00681 0.00037 -0.00187
Bi3 -0.00076 0.00001 -0.00010
Bi4 0.00035 0.00015 -0.00065
Bi5 0.00005 0.00010 0.00020
Bi6 0.00023 -0.00004 -0.00041
Bi7 -0.00524 0.00031 -0.00370
Bi8 -0.00522 0.00129 0.00365
Bi9 0.00065 0.00014 0.00055

Sb24 moved by 0.01473 -0.00286 -0.00003; energy -502522.373791
Sb1 0.00026 -0.00019 0.00057
Sb2 0.00438 -0.00159 -0.00176
Sb3 0.00752 0.00003 -0.00358
Sb4 -0.00057 -0.00008 0.00009
Sb5 -0.00083 0.00003 -0.00053
Sb6 -0.00069 0.00086 -0.00148
Sb7 -0.00230 0.00042 -0.00062
Sb8 0.00008 0.00001 -0.00028
Sb9 0.00022 0.00003 0.00029
Sb10 0.00004 -0.00003 -0.00104
Sb11 0.00006 0.00023 -0.00008
Sb12 0.00029 -0.00022 0.00040
Sb13 0.00771 0.00007 -0.00268
Sb14 -0.00018 -0.00009 -0.00013
Sb15 -0.00074 0.00018 -0.00031
Sb16 -0.00223 0.00019 0.00105
Sb17 0.00045 0.00017 0.00003
Sb18 0.00047 0.00001 0.00041
Sb19 0.00081 -0.00001 0.00003
Sb20 0.00118 0.00004 -0.00152
Sb21 -0.00457 0.00059 0.00092
Sb22 0.00010 -0.00002 0.00020
Sb23 -0.00207 -0.00010 0.00076
Sb24 -0.08362 0.01355 0.00722
Sb25 0.00000 -0.00011 0.00000
Sb26 -0.00067 0.00002 0.00007
Sb27 0.00092 0.00005 0.00109
Sb28 0.00003 0.00002 -0.00057
Sb29 0.00032 0.00008 0.00001
Sb30 0.00051 -0.00002 0.00012
Sb31 0.00041 -0.00005 -0.00080
Sb32 -0.00015 0.00010 -0.00058
Sb33 0.00051 -0.00001 0.00088
Sb34 -0.00246 -0.00001 0.00125
Sb35 -0.00002 -0.00005 0.00082
Sb36 0.03146 -0.00151 0.02061
Sb37 0.00001 -0.00002 0.00136
Sb38 -0.00163 0.00004 0.00093
Sb39 0.02774 -0.01038 -0.02393
Tl1 0.00010 -0.00001 0.00054
Tl2 -0.00003 0.00003 -0.00034
Tl3 0.00034 -0.00001 -0.00038
Tl4 -0.00008 -0.00011 -0.00003
Tl5 -0.00041 -0.00031 0.00037
Tl6 0.00011 0.00005 0.00063
Tl7 -0.00013 -0.00016 0.00002
Tl8 0.00015 -0.00023 0.00043
Tl9 -0.00082 -0.00007 0.00140
Tl10 -0.00016 0.00001 -0.00017
Tl11 -0.00038 0.00002 -0.00022
Tl12 0.00072 -0.00026 -0.00049
Bi1 0.00030 0.00000 -0.00053
Bi2 0.00596 -0.00029 0.00119
Bi3 -0.00001 0.00004 -0.00007
Bi4 0.00016 0.00027 -0.00031
Bi5 -0.00029 0.00014 -0.00087
Bi6 0.00036 0.00002 -0.00017
Bi7 0.00575 -0.00015 0.00365
Bi8 0.00493 -0.00128 -0.00447
Bi9 0.00067 0.00008 0.00063

Sb24 moved by -0.00173 0.00083 -0.01488; energy -502522.373811
Sb1 -0.00009 0.00003 -0.00055
Sb2 0.00300 0.00041 -0.00404
Sb3 0.00141 -0.00001 0.00758
Sb4 -0.00071 0.00004 0.00000
Sb5 -0.00101 -0.00001 -0.00050
Sb6 0.00201 -0.00014 -0.00272
Sb7 0.00122 -0.00012 0.00241
Sb8 0.00061 -0.00007 0.00014
Sb9 0.00039 -0.00003 0.00040
Sb10 0.00017 -0.00007 -0.00092
Sb11 0.00044 -0.00002 0.00139
Sb12 -0.00098 -0.00005 0.00013
Sb13 0.00099 0.00012 0.00783
Sb14 -0.00032 -0.00002 -0.00029
Sb15 -0.00157 0.00037 -0.00165
Sb16 0.00002 0.00002 -0.00079
Sb17 0.00058 -0.00004 -0.00003
Sb18 0.00064 -0.00001 0.00060
Sb19 0.00112 -0.00006 0.00030
Sb20 0.00125 0.00003 -0.00157
Sb21 -0.00014 -0.00030 0.00240
Sb22 -0.00155 0.00007 -0.00028
Sb23 -0.00075 0.00007 -0.00248
Sb24 0.00353 -0.00387 0.08565
Sb25 -0.00056 -0.00002 -0.00037
Sb26 -0.00070 0.00004 -0.00008
Sb27 -0.00040 -0.00002 -0.00067
Sb28 0.00091 -0.00003 -0.00016
Sb29 0.00090 0.00005 0.00042
Sb30 0.00051 0.00000 0.00013
Sb31 0.00031 -0.00008 -0.00076
Sb32 0.00093 0.00007 0.00106
Sb33 0.00044 -0.00001 0.00089
Sb34 -0.00049 0.00012 -0.00239
Sb35 -0.00005 0.00000 0.00082
Sb36 -0.02600 0.00040 -0.02824
Sb37 -0.00012 -0.00006 0.00138
Sb38 -0.00074 -0.00011 -0.00380
Sb39 0.02096 0.00292 -0.05135
Tl1 -0.00014 -0.00001 0.00053
Tl2 -0.00003 0.00000 -0.00035
Tl3 0.00015 -0.00014 -0.00069
Tl4 -0.00005 -0.00004 -0.00036
Tl5 -0.00049 -0.00029 0.00053
Tl6 0.00023 0.00006 0.00074
Tl7 -0.00010 -0.00005 0.00006
Tl8 0.00031 -0.00015 -0.00003
Tl9 -0.00078 -0.00004 0.00128
Tl10 0.00003 0.00003 -0.00022
Tl11 -0.00029 0.00008 -0.00023
Tl12 0.00066 -0.00022 -0.00046
Bi1 0.00011 0.00000 -0.00072
Bi2 -0.00550 0.00011 -0.00279
Bi3 -0.00042 0.00003 -0.00023
Bi4 0.00036 0.00014 -0.00046
Bi5 -0.00011 0.00012 -0.00001
Bi6 0.00041 0.00005 -0.00019
Bi7 -0.00178 0.00018 -0.00243
Bi8 0.00057 0.00042 -0.00434
Bi9 0.00068 0.00012 0.00047

Sb24 moved by 0.00173 -0.00083 0.01488; energy -502522.373780
Sb1 -0.00095 0.00000 0.00105
Sb2 -0.00458 -0.00043 0.00406
Sb3 -0.00241 0.00011 -0.00785
Sb4 -0.00051 -0.00012 0.00020
Sb5 -0.00099 0.00002 -0.00038
Sb6 -0.00120 0.00018 0.00280
Sb7 -0.00044 0.00014 -0.00300
Sb8 0.00039 0.00006 -0.00038
Sb9 0.00017 0.00012 0.00024
Sb10 0.00012 -0.00001 -0.00112
Sb11 -0.00060 0.00017 -0.00124
Sb12 -0.00063 -0.00005 0.00066
Sb13 -0.00178 0.00001 -0.00730
Sb14 -0.00017 -0.00013 -0.00010
Sb15 -0.00051 0.00037 0.00121
Sb16 0.00048 -0.00007 0.00157
Sb17 0.00087 0.00004 -0.00067
Sb18 0.00072 -0.00002 0.00007
Sb19 0.00094 -0.00003 -0.00006
Sb20 0.00125 0.00006 -0.00155
Sb21 -0.00042 0.00015 -0.00212
Sb22 0.00023 -0.00005 0.00116
Sb23 -0.00009 0.00002 0.00254
Sb24 -0.00433 0.00369 -0.08454
Sb25 -0.00033 -0.00003 0.00014
Sb26 -0.00075 0.00002 0.00006
Sb27 0.00179 -0.00008 0.00113
Sb28 0.00042 -0.00002 -0.00058
Sb29 0.00054 0.00002 -0.00022
Sb30 0.00063 -0.00001 0.00003
Sb31 0.00044 -0.00008 -0.00078
Sb32 -0.00024 -0.00002 -0.00102
Sb33 0.00071 -0.00005 0.00095
Sb34 -0.00031 0.00012 0.00293
Sb35 -0.00004 -0.00011 0.00089
Sb36 0.02464 -0.00053 0.02750
Sb37 -0.00013 0.00000 0.00131
Sb38 0.00134 0.00009 0.00352
Sb39 -0.01996 -0.00254 0.05071
Tl1 0.00028 0.00000 0.00058
Tl2 -0.00009 -0.00002 -0.00036
Tl3 0.00025 0.00002 -0.00033
Tl4 -0.00024 -0.00012 0.00008
Tl5 -0.00043 -0.00027 0.00038
Tl6 0.00014 0.00000 0.00065
Tl7 -0.00003 -0.00019 -0.00003
Tl8 -0.00028 -0.00031 0.00019
Tl9 -0.00082 -0.00008 0.00130
Tl10 -0.00010 0.00005 -0.00006
Tl11 -0.00046 0.00001 -0.00027
Tl12 0.00077 -0.00016 -0.00052
Bi1 0.00017 0.00006 -0.00070
Bi2 0.00464 -0.00002 0.00214
Bi3 -0.00034 0.00003 0.00006
Bi4 0.00016 0.00027 -0.00050
Bi5 -0.00013 0.00013 -0.00065
Bi6 0.00017 -0.00007 -0.00040
Bi7 0.00231 -0.00003 0.00239
Bi8 -0.00089 -0.00040 0.00353
Bi9 0.00064 0.00010 0.00072

Sb25 moved by 0.00000 -0.01500 0.00000; energy -502522.373877
Sb1 -0.00055 -0.00203 0.00012
Sb2 -0.00074 -0.00064 -0.00009
Sb3 -0.00057 -0.00014 -0.00011
Sb4 -0.00062 -0.00031 0.00004
Sb5 -0.00104 -0.00884 -0.00049
Sb6 0.00047 0.00044 0.00007
Sb7 0.00038 0.00159 -0.00017
Sb8 0.00063 -0.00737 0.00000
Sb9 0.00031 0.00097 0.00041
Sb10 0.00013 0.00221 -0.00104
Sb11 -0.00004 0.00012 0.00009
Sb12 -0.00085 -0.00964 0.00040
Sb13 -0.00038 -0.00028 0.00024
Sb14 -0.00024 -0.00206 -0.00022
Sb15 -0.00105 0.00031 -0.00026
Sb16 0.00026 0.00046 0.00038
Sb17 0.00083 0.00496 -0.00035
Sb18 0.00067 0.00088 0.00041
Sb19 0.00103 0.00020 0.00019
Sb20 0.00128 0.00086 -0.00159
Sb21 -0.00026 0.00002 0.00020
Sb22 -0.00061 -0.00048 0.00029
Sb23 -0.00042 -0.00064 -0.00010
Sb24 -0.00052 -0.00024 0.00020
Sb25 -0.00120 0.06969 0.00065
Sb26 -0.00071 -0.00007 0.00002
Sb27 0.00058 0.00068 0.00018
Sb28 0.00060 0.00052 -0.00033
Sb29 0.00146 -0.05212 -0.00078
Sb30 0.00054 0.00458 0.00018
Sb31 0.00039 0.00012 -0.00080
Sb32 0.00038 0.00005 0.00002
Sb33 0.00057 -0.00003 0.00088
Sb34 -0.00041 0.00005 0.00029
Sb35 -0.00005 -0.00132 0.00087
Sb36 -0.00013 0.00008 -0.00009
Sb37 -0.00015 -0.00068 0.00137
Sb38 0.00032 0.00024 -0.00017
Sb39 0.00014 0.00026 0.00002
Tl1 0.00010 0.00000 0.00058
Tl2 -0.00003 -0.00007 -0.00034
Tl3 0.00020 -0.00004 -0.00047
Tl4 -0.00015 -0.00006 -0.00012
Tl5 -0.00045 -0.00029 0.00043
Tl6 0.00019 0.00008 0.00069
Tl7 -0.00009 -0.00011 0.00003
Tl8 0.00004 -0.00024 0.00007
Tl9 -0.00087 -0.00008 0.00130
Tl10 -0.00007 0.00007 -0.00012
Tl11 -0.00033 0.00001 -0.00026
Tl12 0.00071 -0.00015 -0.00048
Bi1 0.00017 0.00008 -0.00078
Bi2 -0.00048 -0.00112 -0.00036
Bi3 -0.00043 -0.00025 -0.00017
Bi4 0.00026 0.00025 -0.00044
Bi5 -0.00020 0.00007 -0.00038
Bi6 0.00030 0.00003 -0.00027
Bi7 0.00025 0.00000 -0.00004
Bi8 -0.00014 -0.00009 -0.00045
Bi9 0.00060 -0.00051 0.00068

Sb25 moved by 0.00000 0.01500 0.00000; energy -502522.373942
Sb1 -0.00047 0.00206 0.00039
Sb2 -0.00078 0.00063 -0.00004
Sb3 -0.00050 0.00024 -0.00016
Sb4 -0.00068 0.00023 0.00011
Sb5 -0.00104 0.00885 -0.00038
Sb6 0.00041 -0.00039 0.00001
Sb7 0.00047 -0.00157 -0.00034
Sb8 0.00058 0.00736 -0.00013
Sb9 0.00024 -0.00088 0.00023
Sb10 0.00016 -0.00229 -0.00101
Sb11 -0.00013 0.00002 0.00006
Sb12 -0.00078 0.00953 0.00048
Sb13 -0.00039 0.00041 0.00027
Sb14 -0.00029 0.00192 -0.00015
Sb15 -0.00102 0.00043 -0.00021
Sb16 0.00023 -0.00051 0.00043
Sb17 0.00063 -0.00496 -0.00037
Sb18 0.00069 -0.00091 0.00028
Sb19 0.00106 -0.00029 0.00000
Sb20 0.00124 -0.00077 -0.00152
Sb21 -0.00030 -0.00017 0.00016
Sb22 -0.00072 0.00050 0.00053
Sb23 -0.00043 0.00072 0.00001
Sb24 -0.00059 0.00023 0.00023
Sb25 -0.00128 -0.06975 0.00096
Sb26 -0.00070 0.00013 0.00000
Sb27 0.00072 -0.00078 0.00021
Sb28 0.00071 -0.00057 -0.00042
Sb29 0.00151 0.05220 -0.00103
Sb30 0.00055 -0.00460 0.00005
Sb31 0.00037 -0.00028 -0.00073
Sb32 0.00032 0.00000 0.00004
Sb33 0.00058 -0.00003 0.00097
Sb34 -0.00034 0.00017 0.00033
Sb35 -0.00005 0.00121 0.00083
Sb36 -0.00007 -0.00020 -0.00010
Sb37 -0.00011 0.00062 0.00132
Sb38 0.00029 -0.00027 -0.00012
Sb39 0.00007 -0.00009 -0.00013
Tl1 0.00004 0.00000 0.00052
Tl2 -0.00010 0.00004 -0.00037
Tl3 0.00020 -0.00007 -0.00055
Tl4 -0.00013 -0.00009 -0.00016
Tl5 -0.00048 -0.00028 0.00048
Tl6 0.00019 -0.00002 0.00069
Tl7 -0.00003 -0.00013 0.00000
Tl8 -0.00002 -0.00022 0.00008
Tl9 -0.00074 -0.00004 0.00128
Tl10 0.00000 0.00000 -0.00017
Tl11 -0.00041 0.00007 -0.00024
Tl12 0.00072 -0.00023 -0.00049
Bi1 0.00011 -0.00002 -0.00064
Bi2 -0.00047 0.00120 -0.00036
Bi3 -0.00038 0.00031 -0.00001
Bi4 0.00026 0.00016 -0.00050
Bi5 -0.00002 0.00017 -0.00029
Bi6 0.00030 -0.00005 -0.00031
Bi7 0.00022 0.00015 -0.00005
Bi8 -0.00012 0.00011 -0.00045
Bi9 0.00072 0.00073 0.00053

Sb25 moved by -0.01473 0.00286 0.00003; energy -502522.373799
Sb1 -0.00708 0.00041 -0.00383
Sb2 -0.00173 0.00011 -0.00012
Sb3 -0.00080 0.00009 -0.00003
Sb4 -0.00860 0.00000 0.00217
Sb5 -0.00602 0.00166 0.00151
Sb6 0.00097 -0.00005 0.00015
Sb7 0.00055 -0.00037 -0.00029
Sb8 -0.03591 0.00141 -0.02419
Sb9 0.00243 -0.00018 -0.00023
Sb10 0.00237 -0.00046 -0.00091
Sb11 -0.00006 0.00008 0.00012
Sb12 -0.00663 0.00175 0.00508
Sb13 -0.00056 0.00011 0.00024
Sb14 -0.00634 0.00036 -0.00142
Sb15 -0.00098 0.00035 -0.00014
Sb16 0.00092 -0.00012 0.00009
Sb17 0.00576 -0.00088 -0.00099
Sb18 0.00297 -0.00022 -0.00067
Sb19 0.00274 -0.00010 0.00011
Sb20 0.00170 -0.00015 -0.00168
Sb21 -0.00017 -0.00006 0.00016
Sb22 0.00091 0.00012 0.00002
Sb23 -0.00118 0.00018 -0.00064
Sb24 -0.00101 0.00005 0.00015
Sb25 0.08596 -0.01297 -0.00404
Sb26 0.00080 0.00002 -0.00061
Sb27 0.00109 -0.00021 0.00038
Sb28 0.00161 -0.00013 0.00028
Sb29 -0.02638 0.00966 0.02321
Sb30 0.00145 -0.00078 0.00143
Sb31 0.00079 -0.00013 -0.00065
Sb32 0.00042 0.00002 -0.00005
Sb33 0.00060 -0.00004 0.00078
Sb34 -0.00052 0.00011 0.00034
Sb35 -0.00114 0.00020 0.00054
Sb36 0.00014 -0.00011 -0.00010
Sb37 -0.00076 0.00015 0.00146
Sb38 0.00044 -0.00006 -0.00017
Sb39 0.00038 0.00009 -0.00006
Tl1 0.00012 0.00002 0.00049
Tl2 -0.00013 -0.00004 -0.00034
Tl3 0.00025 -0.00006 -0.00049
Tl4 -0.00013 -0.00007 -0.00015
Tl5 -0.00046 -0.00027 0.00040
Tl6 0.00042 -0.00001 0.00081
Tl7 -0.00003 -0.00010 0.00022
Tl8 -0.00003 -0.00020 -0.00003
Tl9 -0.00080 -0.00008 0.00127
Tl10 -0.00002 -0.00002 -0.00009
Tl11 -0.00033 0.00006 -0.00029
Tl12 0.00071 -0.00015 -0.00045
Bi1 -0.00002 0.00003 -0.00082
Bi2 -0.00127 0.00027 0.00015
Bi3 -0.00761 0.00009 0.00271
Bi4 0.00014 0.00017 -0.00057
Bi5 -0.00014 0.00009 -0.00017
Bi6 0.00031 0.00001 -0.00035
Bi7 0.00019 0.00011 -0.00009
Bi8 -0.00026 -0.00001 -0.00042
Bi9 -0.00001 0.00025 0.00083

Sb25 moved by 0.01473 -0.00286 -0.00003; energy -502522.373768
Sb1 0.00607 -0.00038 0.00436
Sb2 0.00021 -0.00012 0.00000
Sb3 -0.00026 0.00001 -0.00024
Sb4 0.00719 -0.00007 -0.00208
Sb5 0.00402 -0.00163 -0.00231
Sb6 -0.00010 0.00010 -0.00008
Sb7 0.00026 0.00039 -0.00025
Sb8 0.03491 -0.00148 0.02253
Sb9 -0.00187 0.00026 0.00085
Sb10 -0.00210 0.00038 -0.00115
Sb11 -0.00012 0.00006 0.00003
Sb12 0.00501 -0.00186 -0.00420
Sb13 -0.00022 0.00003 0.00026
Sb14 0.00595 -0.00050 0.00107
Sb15 -0.00109 0.00038 -0.00033
Sb16 -0.00042 0.00007 0.00072
Sb17 -0.00430 0.00088 0.00028
Sb18 -0.00163 0.00020 0.00140
Sb19 -0.00055 0.00001 0.00021
Sb20 0.00080 0.00024 -0.00144
Sb21 -0.00039 -0.00009 0.00019
Sb22 -0.00226 -0.00009 0.00080
Sb23 0.00031 -0.00009 0.00055
Sb24 -0.00010 -0.00005 0.00027
Sb25 -0.08500 0.01351 0.00587
Sb26 -0.00227 0.00004 0.00060
Sb27 0.00020 0.00011 0.00000
Sb28 -0.00031 0.00007 -0.00099
Sb29 0.02793 -0.01016 -0.02370
Sb30 -0.00037 0.00081 -0.00131
Sb31 -0.00005 -0.00003 -0.00089
Sb32 0.00028 0.00003 0.00010
Sb33 0.00055 -0.00002 0.00107
Sb34 -0.00023 0.00011 0.00028
Sb35 0.00105 -0.00030 0.00120
Sb36 -0.00034 -0.00001 -0.00009
Sb37 0.00051 -0.00021 0.00124
Sb38 0.00016 0.00003 -0.00012
Sb39 -0.00016 0.00009 -0.00006
Tl1 0.00002 -0.00002 0.00062
Tl2 0.00000 0.00001 -0.00037
Tl3 0.00015 -0.00005 -0.00053
Tl4 -0.00015 -0.00009 -0.00013
Tl5 -0.00047 -0.00030 0.00051
Tl6 -0.00006 0.00008 0.00057
Tl7 -0.00010 -0.00014 -0.00018
Tl8 0.00004 -0.00026 0.00017
Tl9 -0.00080 -0.00003 0.00131
Tl10 -0.00004 0.00010 -0.00019
Tl11 -0.00042 0.00003 -0.00021
Tl12 0.00072 -0.00022 -0.00054
Bi1 0.00030 0.00004 -0.00060
Bi2 0.00032 -0.00019 -0.00086
Bi3 0.00698 -0.00006 -0.00298
Bi4 0.00038 0.00025 -0.00037
Bi5 -0.00009 0.00015 -0.00049
Bi6 0.00028 -0.00003 -0.00024
Bi7 0.00029 0.00005 0.00000
Bi8 0.00000 0.00003 -0.00048
Bi9 0.00134 -0.00003 0.00038

Sb25 moved by -0.00173 0.00083 -0.01488; energy -502522.373794
Sb1 -0.00274 0.00003 -0.00262
Sb2 -0.00083 0.00001 -0.00029
Sb3 -0.00062 0.00004 -0.00030
Sb4 0.00121 -0.00009 0.00700
Sb5 0.00301 0.00042 -0.00460
Sb6 0.00063 0.00000 0.00039
Sb7 0.00078 0.00001 0.00101
Sb8 -0.02801 0.00046 -0.03048
Sb9 -0.00030 0.00010 -0.00086
Sb10 0.00036 -0.00017 0.00143
Sb11 -0.00009 0.00007 0.00024
Sb12 0.00040 0.00044 -0.00370
Sb13 -0.00029 0.00009 0.00006
Sb14 -0.00490 -0.00012 -0.00223
Sb15 -0.00100 0.00043 -0.00028
Sb16 -0.00002 -0.00007 0.00065
Sb17 0.00068 -0.00025 0.00133
Sb18 0.00027 -0.00002 -0.00278
Sb19 0.00182 0.00002 0.00024
Sb20 0.00106 0.00002 -0.00114
Sb21 -0.00025 -0.00009 0.00020
Sb22 -0.00115 -0.00005 -0.00178
Sb23 -0.00025 0.00008 -0.00075
Sb24 -0.00073 0.00004 -0.00003
Sb25 0.00495 -0.00413 0.08579
Sb26 -0.00114 0.00003 -0.00148
Sb27 0.00096 -0.00010 0.00058
Sb28 0.00115 -0.00006 0.00104
Sb29 0.02098 0.00320 -0.05072
Sb30 0.00176 -0.00013 -0.00232
Sb31 0.00079 -0.00009 -0.00035
Sb32 0.00036 0.00005 0.00000
Sb33 0.00052 -0.00006 0.00078
Sb34 -0.00051 0.00007 0.00023
Sb35 0.00033 0.00009 -0.00023
Sb36 -0.00004 -0.00003 -0.00005
Sb37 -0.00014 0.00002 0.00108
Sb38 0.00025 -0.00006 0.00002
Sb39 0.00021 0.00009 0.00007
Tl1 0.00011 -0.00003 0.00054
Tl2 -0.00013 -0.00001 -0.00021
Tl3 0.00018 -0.00010 -0.00054
Tl4 -0.00012 -0.00008 -0.00018
Tl5 -0.00049 -0.00028 0.00041
Tl6 0.00035 0.00003 0.00100
Tl7 0.00005 -0.00007 0.00001
Tl8 -0.00009 -0.00020 0.00008
Tl9 -0.00082 -0.00010 0.00125
Tl10 -0.00008 0.00002 0.00004
Tl11 -0.00039 0.00002 -0.00016
Tl12 0.00070 -0.00017 -0.00049
Bi1 0.00000 -0.00004 -0.00074
Bi2 -0.00091 0.00015 -0.00120
Bi3 0.00126 0.00002 0.00667
Bi4 0.00016 0.00011 -0.00051
Bi5 -0.00004 0.00015 -0.00023
Bi6 0.00042 0.00010 -0.00034
Bi7 0.00024 0.00013 -0.00015
Bi8 -0.00009 0.00000 -0.00046
Bi9 0.00019 0.00010 0.00009

Sb25 moved by 0.00173 -0.00083 0.01488; energy -502522.373787
Sb1 0.00176 0.00000 0.00316
Sb2 -0.00070 -0.00001 0.00017
Sb3 -0.00046 0.00006 0.00003
Sb4 -0.00237 0.00000 -0.00679
Sb5 -0.00508 -0.00043 0.00388
Sb6 0.00025 0.00005 -0.00031
Sb7 0.00004 0.00001 -0.00155
Sb8 0.02778 -0.00048 0.02968
Sb9 0.00086 -0.00001 0.00148
Sb10 -0.00008 0.00010 -0.00354
Sb11 -0.00009 0.00008 -0.00009
Sb12 -0.00207 -0.00054 0.00461
Sb13 -0.00048 0.00005 0.00045
Sb14 0.00450 -0.00002 0.00191
Sb15 -0.00107 0.00031 -0.00019
Sb16 0.00052 0.00002 0.00014
Sb17 0.00079 0.00025 -0.00207
Sb18 0.00108 -0.00001 0.00345
Sb19 0.00025 -0.00011 0.00002
Sb20 0.00144 0.00007 -0.00200
Sb21 -0.00031 -0.00006 0.00015
Sb22 -0.00022 0.00008 0.00255
Sb23 -0.00061 0.00001 0.00066
Sb24 -0.00038 -0.00005 0.00046
Sb25 -0.00539 0.00390 -0.08518
Sb26 -0.00027 0.00003 0.00158
Sb27 0.00034 0.00000 -0.00021
Sb28 0.00016 0.00001 -0.00176
Sb29 -0.01876 -0.00292 0.05037
Sb30 -0.00066 0.00011 0.00246
Sb31 -0.00005 -0.00007 -0.00120
Sb32 0.00034 0.00000 0.00006
Sb33 0.00064 -0.00001 0.00106
Sb34 -0.00025 0.00016 0.00039
Sb35 -0.00042 -0.00019 0.00198
Sb36 -0.00016 -0.00010 -0.00015
Sb37 -0.00012 -0.00008 0.00161
Sb38 0.00035 0.00003 -0.00032
Sb39 0.00001 0.00009 -0.00019
Tl1 0.00003 0.00003 0.00057
Tl2 -0.00001 -0.00001 -0.00050
Tl3 0.00022 -0.00001 -0.00048
Tl4 -0.00017 -0.00007 -0.00010
Tl5 -0.00043 -0.00028 0.00050
Tl6 0.00001 0.00003 0.00037
Tl7 -0.00018 -0.00017 0.00003
Tl8 0.00010 -0.00026 0.00007
Tl9 -0.00078 -0.00001 0.00133
Tl10 0.00002 0.00006 -0.00033
Tl11 -0.00036 0.00006 -0.00034
Tl12 0.00073 -0.00020 -0.00050
Bi1 0.00028 0.00011 -0.00068
Bi2 -0.00004 -0.00006 0.00050
Bi3 -0.00205 0.00003 -0.00681
Bi4 0.00036 0.00031 -0.00043
Bi5 -0.00020 0.00009 -0.00044
Bi6 0.00016 -0.00013 -0.00024
Bi7 0.00024 0.00002 0.00006
Bi8 -0.00017 0.00002 -0.00044
Bi9 0.00113 0.00012 0.00112

Sb26 moved by 0.00000 -0.01500 0.00000; energy -502522.373913
Sb1 -0.00053 -0.00138 0.00015
Sb2 -0.00075 -0.00017 -0.00008
Sb3 -0.00055 -0.00007 -0.00011
Sb4 -0.00062 -0.00184 0.00006
Sb5 -0.00111 -0.00013 -0.00049
Sb6 0.00043 0.00012 0.00007
Sb7 0.00035 0.00063 -0.00024
Sb8 0.00048 0.00142 -0.00007
Sb9 0.00032 0.00085 0.00032
Sb10 0.00020 0.00093 -0.00097
Sb11 -0.00004 0.00009 0.00012
Sb12 -0.00086 -0.00061 0.00045
Sb13 -0.00042 -0.00004 0.00023
Sb14 -0.00034 0.00045 -0.00020
Sb15 -0.00103 0.00033 -0.00029
Sb16 0.00033 0.00019 0.00040
Sb17 0.00082 0.00062 -0.00041
Sb18 0.00064 0.00462 0.00037
Sb19 0.00160 -0.04882 -0.00063
Sb20 0.00121 0.00046 -0.00160
Sb21 -0.00031 -0.00003 0.00023
Sb22 -0.00069 -0.00067 0.00039
Sb23 -0.00047 -0.00026 -0.00005
Sb24 -0.00055 -0.00004 0.00022
Sb25 -0.00047 -0.00013 -0.00015
Sb26 -0.00133 0.06584 0.00074
Sb27 0.00061 0.00018 0.00025
Sb28 0.00071 0.00050 -0.00037
Sb29 0.00084 0.00042 0.00004
Sb30 0.00076 -0.00740 0.00016
Sb31 0.00037 0.00373 -0.00064
Sb32 0.00032 0.00005 -0.00004
Sb33 0.00059 -0.00014 0.00094
Sb34 -0.00044 0.00014 0.00032
Sb35 0.00005 -0.00183 0.00090
Sb36 -0.00007 0.00000 -0.00017
Sb37 -0.00009 -0.00110 0.00127
Sb38 0.00030 0.00014 -0.00014
Sb39 0.00017 0.00010 -0.00001
Tl1 0.00008 -0.00003 0.00059
Tl2 -0.00008 -0.00005 -0.00028
Tl3 0.00022 0.00002 -0.00054
Tl4 -0.00012 -0.00007 -0.00017
Tl5 -0.00051 -0.00031 0.00044
Tl6 0.00018 0.00088 0.00074
Tl7 -0.00004 -0.00016 0.00000
Tl8 0.00000 -0.00023 0.00006
Tl9 -0.00083 -0.00025 0.00128
Tl10 -0.00003 0.00018 -0.00013
Tl11 -0.00038 0.00006 -0.00029
Tl12 0.00068 -0.00003 -0.00052
Bi1 0.00018 0.00024 -0.00079
Bi2 -0.00050 -0.00020 -0.00034
Bi3 -0.00040 -0.00834 -0.00008
Bi4 0.00023 0.00031 -0.00046
Bi5 -0.00009 0.00006 -0.00021
Bi6 0.00033 -0.00003 -0.00024
Bi7 0.00021 0.00003 -0.00006
Bi8 -0.00008 -0.00006 -0.00049
Bi9 0.00054 -0.00918 0.00053

Sb26 moved by 0.00000 0.01500 0.00000; energy -502522.373964
Sb1 -0.00052 0.00141 0.00034
Sb2 -0.00078 0.00017 -0.00005
Sb3 -0.00052 0.00017 -0.00016
Sb4 -0.00058 0.00176 0.00014
Sb5 -0.00100 0.00013 -0.00046
Sb6 0.00044 -0.00007 0.00000
Sb7 0.00045 -0.00061 -0.00028
Sb8 0.00057 -0.00144 -0.00014
Sb9 0.00027 -0.00076 0.00037
Sb10 0.00006 -0.00100 -0.00109
Sb11 -0.00014 0.00005 0.00003
Sb12 -0.00072 0.00051 0.00034
Sb13 -0.00035 0.00018 0.00028
Sb14 -0.00018 -0.00059 -0.00023
Sb15 -0.00105 0.00041 -0.00018
Sb16 0.00017 -0.00024 0.00040
Sb17 0.00064 -0.00062 -0.00026
Sb18 0.00071 -0.00466 0.00027
Sb19 0.00201 0.04875 -0.00104
Sb20 0.00130 -0.00037 -0.00159
Sb21 -0.00024 -0.00012 0.00012
Sb22 -0.00066 0.00069 0.00047
Sb23 -0.00041 0.00035 -0.00004
Sb24 -0.00056 0.00003 0.00020
Sb25 -0.00041 0.00008 -0.00014
Sb26 -0.00168 -0.06580 0.00090
Sb27 0.00070 -0.00028 0.00014
Sb28 0.00064 -0.00055 -0.00034
Sb29 0.00059 -0.00034 0.00016
Sb30 0.00058 0.00738 0.00009
Sb31 0.00031 -0.00388 -0.00071
Sb32 0.00038 0.00000 0.00010
Sb33 0.00057 0.00008 0.00090
Sb34 -0.00031 0.00009 0.00030
Sb35 -0.00016 0.00172 0.00083
Sb36 -0.00013 -0.00012 -0.00003
Sb37 -0.00014 0.00104 0.00147
Sb38 0.00030 -0.00017 -0.00015
Sb39 0.00005 0.00008 -0.00010
Tl1 0.00006 0.00002 0.00052
Tl2 -0.00006 0.00003 -0.00044
Tl3 0.00018 -0.00014 -0.00048
Tl4 -0.00016 -0.00008 -0.00011
Tl5 -0.00041 -0.00026 0.00047
Tl6 0.00019 -0.00082 0.00064
Tl7 -0.00010 -0.00008 0.00004
Tl8 0.00002 -0.00022 0.00008
Tl9 -0.00078 0.00013 0.00131
Tl10 -0.00004 -0.00011 -0.00015
Tl11 -0.00037 0.00002 -0.00022
Tl12 0.00075 -0.00034 -0.00046
Bi1 0.00012 -0.00017 -0.00065
Bi2 -0.00044 0.00028 -0.00039
Bi3 -0.00041 0.00839 0.00000
Bi4 0.00028 0.00011 -0.00048
Bi5 -0.00014 0.00019 -0.00046
Bi6 0.00026 0.00001 -0.00035
Bi7 0.00027 0.00013 -0.00004
Bi8 -0.00018 0.00008 -0.00042
Bi9 0.00075 0.00939 0.00070

Sb26 moved by -0.01473 0.00286 0.00003; energy -502522.373818
Sb1 -0.00150 0.00030 0.00094
Sb2 -0.00107 0.00003 0.00001
Sb3 -0.00063 0.00004 -0.00020
Sb4 -0.00702 0.00031 -0.00409
Sb5 -0.00946 -0.00006 0.00166
Sb6 0.00068 0.00001 0.00007
Sb7 0.00124 -0.00014 -0.00062
Sb8 0.00073 -0.00032 0.00014
Sb9 0.00295 -0.00016 -0.00033
Sb10 0.00255 -0.00014 -0.00169
Sb11 0.00001 0.00006 0.00023
Sb12 -0.00163 0.00000 -0.00014
Sb13 -0.00056 0.00009 0.00026
Sb14 -0.00733 -0.00020 0.00191
Sb15 -0.00111 0.00035 -0.00017
Sb16 0.00034 0.00000 0.00035
Sb17 0.00119 -0.00009 -0.00012
Sb18 0.00588 -0.00085 -0.00053
Sb19 -0.02531 0.00870 0.02136
Sb20 0.00209 0.00000 -0.00233
Sb21 -0.00023 -0.00005 0.00024
Sb22 -0.00168 0.00013 0.00039
Sb23 -0.00084 0.00011 -0.00013
Sb24 -0.00062 0.00001 0.00024
Sb25 0.00108 -0.00001 -0.00074
Sb26 0.08408 -0.01205 -0.00209
Sb27 0.00091 -0.00013 0.00019
Sb28 0.00129 -0.00009 -0.00024
Sb29 0.00170 -0.00003 0.00064
Sb30 -0.03300 0.00154 -0.02247
Sb31 0.00172 -0.00082 0.00024
Sb32 0.00039 0.00004 -0.00001
Sb33 0.00052 -0.00005 0.00102
Sb34 -0.00048 0.00008 0.00022
Sb35 -0.00683 0.00017 -0.00163
Sb36 -0.00012 -0.00008 -0.00009
Sb37 0.00029 0.00022 0.00066
Sb38 0.00049 -0.00006 -0.00011
Sb39 0.00021 0.00010 0.00003
Tl1 0.00010 -0.00008 0.00052
Tl2 -0.00012 0.00001 -0.00056
Tl3 0.00024 -0.00011 -0.00032
Tl4 -0.00018 -0.00003 -0.00010
Tl5 -0.00024 -0.00033 0.00062
Tl6 0.00118 -0.00004 0.00064
Tl7 -0.00022 -0.00011 -0.00006
Tl8 0.00003 -0.00024 0.00004
Tl9 -0.00095 0.00001 0.00162
Tl10 -0.00005 0.00007 0.00006
Tl11 -0.00039 0.00004 -0.00028
Tl12 0.00116 -0.00027 -0.00059
Bi1 -0.00023 0.00000 -0.00133
Bi2 -0.00057 0.00005 -0.00036
Bi3 -0.00631 0.00166 0.00478
Bi4 0.00029 0.00019 -0.00057
Bi5 0.00002 0.00017 -0.00056
Bi6 0.00004 0.00002 -0.00019
Bi7 0.00030 0.00011 -0.00005
Bi8 -0.00020 0.00004 -0.00048
Bi9 -0.00484 0.00190 0.00419

Sb26 moved by 0.01473 -0.00286 -0.00003; energy -502522.373774
Sb1 0.00045 -0.00027 -0.00043
Sb2 -0.00045 -0.00003 -0.00013
Sb3 -0.00044 0.00006 -0.00007
Sb4 0.00582 -0.00039 0.00431
Sb5 0.00727 0.00008 -0.00266
Sb6 0.00019 0.00005 0.00000
Sb7 -0.00043 0.00016 0.00010
Sb8 0.00028 0.00031 -0.00038
Sb9 -0.00241 0.00027 0.00106
Sb10 -0.00227 0.00007 -0.00035
Sb11 -0.00018 0.00008 -0.00007
Sb12 0.00003 -0.00011 0.00092
Sb13 -0.00022 0.00005 0.00025
Sb14 0.00699 0.00002 -0.00243
Sb15 -0.00096 0.00039 -0.00030
Sb16 0.00015 -0.00005 0.00046
Sb17 0.00026 0.00009 -0.00056
Sb18 -0.00451 0.00082 0.00116
Sb19 0.02760 -0.00936 -0.02179
Sb20 0.00061 0.00009 -0.00066
Sb21 -0.00032 -0.00010 0.00012
Sb22 0.00034 -0.00011 0.00048
Sb23 -0.00004 -0.00002 0.00004
Sb24 -0.00050 -0.00002 0.00018
Sb25 -0.00199 -0.00004 0.00046
Sb26 -0.08395 0.01268 0.00397
Sb27 0.00040 0.00003 0.00020
Sb28 0.00005 0.00003 -0.00048
Sb29 -0.00029 0.00010 -0.00042
Sb30 0.03222 -0.00159 0.02129
Sb31 -0.00106 0.00073 -0.00176
Sb32 0.00031 0.00001 0.00007
Sb33 0.00064 -0.00001 0.00082
Sb34 -0.00027 0.00015 0.00040
Sb35 0.00685 -0.00028 0.00340
Sb36 -0.00007 -0.00004 -0.00010
Sb37 -0.00053 -0.00029 0.00202
Sb38 0.00011 0.00003 -0.00018
Sb39 0.00001 0.00007 -0.00014
Tl1 0.00004 0.00008 0.00059
Tl2 -0.00004 -0.00004 -0.00015
Tl3 0.00016 -0.00001 -0.00070
Tl4 -0.00010 -0.00013 -0.00018
Tl5 -0.00069 -0.00024 0.00029
Tl6 -0.00080 0.00010 0.00073
Tl7 0.00009 -0.00014 0.00010
Tl8 -0.00002 -0.00022 0.00011
Tl9 -0.00065 -0.00012 0.00096
Tl10 -0.00001 0.00001 -0.00034
Tl11 -0.00035 0.00005 -0.00022
Tl12 0.00026 -0.00010 -0.00039
Bi1 0.00050 0.00007 -0.00007
Bi2 -0.00037 0.00003 -0.00037
Bi3 0.00553 -0.00160 -0.00486
Bi4 0.00022 0.00022 -0.00037
Bi5 -0.00025 0.00007 -0.00010
Bi6 0.00055 -0.00004 -0.00040
Bi7 0.00018 0.00005 -0.00004
Bi8 -0.00006 -0.00002 -0.00042
Bi9 0.00614 -0.00165 -0.00294

Sb26 moved by -0.00173 0.00083 -0.01488; energy -502522.373800
Sb1 -0.00075 0.00013 -0.00065
Sb2 -0.00078 0.00004 -0.00015
Sb3 -0.00044 0.00014 -0.00027
Sb4 -0.00266 0.00007 -0.00247
Sb5 0.00124 -0.00005 0.00705
Sb6 0.00041 0.00000 0.00000
Sb7 0.00027 -0.00009 0.00001
Sb8 0.00046 -0.00007 0.00102
Sb9 -0.00075 -0.00002 -0.00332
Sb10 -0.00010 -0.00005 -0.00222
Sb11 -0.00003 0.00007 0.00001
Sb12 -0.00068 0.00007 -0.00025
Sb13 -0.00037 0.00007 0.00024
Sb14 0.00237 -0.00017 0.00750
Sb15 -0.00114 0.00027 -0.00013
Sb16 0.00018 -0.00012 0.00054
Sb17 0.00085 -0.00018 -0.00003
Sb18 0.00040 -0.00021 0.00252
Sb19 0.01980 0.00291 -0.04713
Sb20 0.00086 0.00012 -0.00143
Sb21 -0.00026 -0.00003 0.00019
Sb22 -0.00068 0.00010 0.00013
Sb23 -0.00047 0.00010 -0.00018
Sb24 -0.00065 0.00000 0.00015
Sb25 -0.00090 -0.00001 -0.00169
Sb26 0.00641 -0.00376 0.08479
Sb27 0.00067 -0.00008 0.00034
Sb28 0.00073 -0.00006 -0.00005
Sb29 0.00136 -0.00009 0.00142
Sb30 -0.02652 0.00047 -0.02941
Sb31 0.00088 -0.00039 -0.00305
Sb32 0.00020 -0.00002 0.00003
Sb33 0.00079 0.00000 0.00069
Sb34 -0.00032 0.00013 0.00030
Sb35 -0.00522 -0.00008 -0.00303
Sb36 -0.00018 -0.00012 -0.00002
Sb37 -0.00072 0.00002 -0.00142
Sb38 0.00032 -0.00005 -0.00014
Sb39 0.00016 0.00008 -0.00004
Tl1 0.00008 0.00000 0.00049
Tl2 -0.00007 0.00001 0.00005
Tl3 0.00024 -0.00007 -0.00060
Tl4 -0.00003 -0.00006 -0.00003
Tl5 -0.00045 -0.00035 0.00037
Tl6 0.00023 0.00000 0.00211
Tl7 -0.00003 -0.00007 0.00009
Tl8 -0.00003 -0.00021 0.00014
Tl9 -0.00080 0.00002 0.00102
Tl10 0.00006 0.00001 0.00039
Tl11 -0.00045 -0.00001 -0.00010
Tl12 0.00060 -0.00014 -0.00019
Bi1 -0.00002 0.00003 -0.00056
Bi2 -0.00044 0.00017 -0.00055
Bi3 0.00104 0.00048 -0.00487
Bi4 0.00030 0.00023 -0.00052
Bi5 -0.00012 0.00007 -0.00026
Bi6 0.00026 -0.00001 -0.00061
Bi7 0.00018 0.00007 -0.00002
Bi8 -0.00012 0.00006 -0.00045
Bi9 0.00482 0.00063 -0.00576

Sb26 moved by 0.00173 -0.00083 0.01488; energy -502522.373791
Sb1 -0.00031 -0.00009 0.00116
Sb2 -0.00075 -0.00005 0.00003
Sb3 -0.00062 -0.00005 0.00000
Sb4 0.00148 -0.00015 0.00270
Sb5 -0.00318 0.00005 -0.00793
Sb6 0.00046 0.00005 0.00007
Sb7 0.00054 0.00011 -0.00055
Sb8 0.00056 0.00006 -0.00126
Sb9 0.00131 0.00012 0.00397
Sb10 0.00038 -0.00003 0.00018
Sb11 -0.00014 0.00007 0.00015
Sb12 -0.00091 -0.00017 0.00103
Sb13 -0.00041 0.00006 0.00027
Sb14 -0.00288 0.00002 -0.00787
Sb15 -0.00094 0.00047 -0.00034
Sb16 0.00031 0.00008 0.00025
Sb17 0.00061 0.00019 -0.00067
Sb18 0.00098 0.00018 -0.00191
Sb19 -0.01699 -0.00280 0.04683
Sb20 0.00174 -0.00003 -0.00164
Sb21 -0.00029 -0.00012 0.00017
Sb22 -0.00067 -0.00008 0.00074
Sb23 -0.00041 -0.00002 0.00009
Sb24 -0.00046 -0.00001 0.00027
Sb25 -0.00003 -0.00004 0.00137
Sb26 -0.00749 0.00365 -0.08416
Sb27 0.00064 -0.00002 0.00005
Sb28 0.00062 0.00001 -0.00067
Sb29 0.00006 0.00017 -0.00121
Sb30 0.02648 -0.00049 0.02899
Sb31 -0.00023 0.00021 0.00155
Sb32 0.00050 0.00007 0.00002
Sb33 0.00037 -0.00007 0.00117
Sb34 -0.00043 0.00010 0.00033
Sb35 0.00522 -0.00003 0.00484
Sb36 -0.00002 0.00000 -0.00018
Sb37 0.00053 -0.00009 0.00427
Sb38 0.00028 0.00003 -0.00015
Sb39 0.00006 0.00010 -0.00008
Tl1 0.00007 -0.00001 0.00062
Tl2 -0.00006 -0.00003 -0.00078
Tl3 0.00016 -0.00004 -0.00042
Tl4 -0.00025 -0.00010 -0.00026
Tl5 -0.00048 -0.00021 0.00054
Tl6 0.00014 0.00006 -0.00077
Tl7 -0.00010 -0.00017 -0.00006
Tl8 0.00005 -0.00024 0.00001
Tl9 -0.00081 -0.00014 0.00156
Tl10 -0.00013 0.00007 -0.00069
Tl11 -0.00030 0.00009 -0.00041
Tl12 0.00083 -0.00023 -0.00080
Bi1 0.00030 0.00004 -0.00086
Bi2 -0.00050 -0.00009 -0.00017
Bi3 -0.00188 -0.00043 0.00482
Bi4 0.00022 0.00018 -0.00043
Bi5 -0.00011 0.00017 -0.00040
Bi6 0.00033 -0.00001 0.00003
Bi7 0.00030 0.00008 -0.00007
Bi8 -0.00015 -0.00004 -0.00045
Bi9 -0.00357 -0.00042 0.00712

Sb27 moved by 0.00000 -0.01500 0.00000; energy -502522.373963
Sb1 -0.00060 0.00169 0.00029
Sb2 -0.00082 0.00141 -0.00005
Sb3 -0.00054 0.00081 -0.00004
Sb4 -0.00066 0.00042 0.00007
Sb5 -0.00099 0.00023 -0.00040
Sb6 0.00042 -0.00057 -0.00003
Sb7 0.00040 -0.00211 -0.00039
Sb8 0.00053 -0.00114 -0.00017
Sb9 0.00028 -0.00010 0.00031
Sb10 0.00014 -0.00011 -0.00106
Sb11 -0.00018 -0.00090 0.00011
Sb12 -0.00081 0.00035 0.00042
Sb13 -0.00043 0.00577 0.00028
Sb14 -0.00024 0.00005 -0.00016
Sb15 -0.00102 0.00044 -0.00018
Sb16 0.00033 0.00001 0.00042
Sb17 0.00079 -0.00005 -0.00037
Sb18 0.00072 -0.00078 0.00031
Sb19 0.00104 -0.00032 0.00010
Sb20 0.00126 -0.00003 -0.00153
Sb21 -0.00025 -0.00079 0.00017
Sb22 -0.00068 0.00455 0.00054
Sb23 -0.00148 -0.05194 0.00138
Sb24 -0.00062 0.00019 0.00029
Sb25 -0.00046 0.00070 -0.00013
Sb26 -0.00076 0.00026 -0.00003
Sb27 0.00172 0.06784 -0.00102
Sb28 0.00075 -0.00910 -0.00055
Sb29 0.00067 -0.00063 0.00013
Sb30 0.00061 -0.00034 0.00008
Sb31 0.00034 -0.00023 -0.00076
Sb32 0.00039 -0.00052 0.00006
Sb33 0.00059 -0.00007 0.00088
Sb34 -0.00035 0.00090 0.00028
Sb35 -0.00008 -0.00002 0.00084
Sb36 0.00001 -0.00198 -0.00010
Sb37 -0.00009 0.00001 0.00140
Sb38 0.00035 -0.00999 -0.00024
Sb39 0.00009 -0.00052 -0.00017
Tl1 0.00003 0.00002 0.00051
Tl2 -0.00007 -0.00001 -0.00036
Tl3 0.00017 -0.00005 -0.00053
Tl4 -0.00016 -0.00003 -0.00008
Tl5 -0.00045 -0.00027 0.00046
Tl6 0.00017 0.00004 0.00066
Tl7 -0.00008 -0.00013 0.00003
Tl8 -0.00002 -0.00024 0.00015
Tl9 -0.00076 -0.00007 0.00128
Tl10 -0.00003 0.00007 -0.00017
Tl11 -0.00035 0.00009 -0.00022
Tl12 0.00073 -0.00023 -0.00045
Bi1 0.00015 0.00004 -0.00068
Bi2 -0.00058 -0.00579 -0.00036
Bi3 -0.00040 0.00046 -0.00009
Bi4 0.00030 0.00018 -0.00047
Bi5 -0.00009 0.00013 -0.00043
Bi6 0.00029 -0.00009 -0.00035
Bi7 0.00019 0.00198 -0.00011
Bi8 -0.00014 0.00029 -0.00036
Bi9 0.00070 0.00022 0.00062

Sb27 moved by 0.00000 0.01500 0.00000; energy -502522.373887
Sb1 -0.00048 -0.00166 0.00018
Sb2 -0.00072 -0.00142 -0.00011
Sb3 -0.00052 -0.00071 -0.00021
Sb4 -0.00055 -0.00050 0.00012
Sb5 -0.00102 -0.00022 -0.00048
Sb6 0.00048 0.00062 0.00013
Sb7 0.00037 0.00213 -0.00015
Sb8 0.00048 0.00112 -0.00006
Sb9 0.00028 0.00019 0.00033
Sb10 0.00015 0.00003 -0.00099
Sb11 0.00000 0.00104 0.00004
Sb12 -0.00078 -0.00045 0.00039
Sb13 -0.00030 -0.00564 0.00013
Sb14 -0.00024 -0.00019 -0.00023
Sb15 -0.00106 0.00031 -0.00027
Sb16 0.00024 -0.00006 0.00041
Sb17 0.00066 0.00005 -0.00027
Sb18 0.00063 0.00074 0.00036
Sb19 0.00102 0.00023 0.00014
Sb20 0.00124 0.00012 -0.00158
Sb21 -0.00031 0.00064 0.00017
Sb22 -0.00063 -0.00453 0.00037
Sb23 -0.00095 0.05202 0.00055
Sb24 -0.00050 -0.00020 0.00020
Sb25 -0.00042 -0.00075 -0.00011
Sb26 -0.00069 -0.00020 0.00000
Sb27 0.00121 -0.06792 -0.00040
Sb28 0.00060 0.00904 -0.00025
Sb29 0.00075 0.00070 0.00008
Sb30 0.00052 0.00033 0.00007
Sb31 0.00040 0.00007 -0.00076
Sb32 0.00032 0.00057 -0.00001
Sb33 0.00055 0.00001 0.00097
Sb34 -0.00042 -0.00067 0.00035
Sb35 -0.00001 -0.00008 0.00088
Sb36 -0.00017 0.00186 -0.00011
Sb37 -0.00017 -0.00006 0.00128
Sb38 0.00032 0.00997 -0.00007
Sb39 0.00008 0.00069 0.00000
Tl1 0.00011 -0.00003 0.00060
Tl2 -0.00006 -0.00001 -0.00035
Tl3 0.00023 -0.00007 -0.00049
Tl4 -0.00013 -0.00013 -0.00020
Tl5 -0.00048 -0.00030 0.00044
Tl6 0.00019 0.00002 0.00072
Tl7 -0.00004 -0.00011 0.00001
Tl8 0.00004 -0.00022 0.00000
Tl9 -0.00084 -0.00004 0.00130
Tl10 -0.00003 0.00001 -0.00012
Tl11 -0.00040 0.00000 -0.00029
Tl12 0.00070 -0.00015 -0.00053
Bi1 0.00014 0.00002 -0.00073
Bi2 -0.00058 0.00588 -0.00047
Bi3 -0.00038 -0.00040 -0.00008
Bi4 0.00022 0.00024 -0.00047
Bi5 -0.00014 0.00011 -0.00023
Bi6 0.00030 0.00007 -0.00023
Bi7 0.00028 -0.00183 0.00003
Bi8 -0.00013 -0.00027 -0.00053
Bi9 0.00063 0.00000 0.00056

Sb27 moved by -0.01473 0.00286 0.00003; energy -502522.373788
Sb1 -0.00032 -0.00038 0.00047
Sb2 0.00128 -0.00025 -0.00154
Sb3 0.00221 -0.00012 -0.00047
Sb4 0.00001 -0.00016 -0.00018
Sb5 -0.00087 0.00000 -0.00050
Sb6 -0.00791 0.00014 0.00276
Sb7 -0.00716 0.00047 -0.00484
Sb8 -0.00037 0.00028 0.00029
Sb9 -0.00003 0.00006 0.00044
Sb10 0.00003 0.00000 -0.00108
Sb11 -0.00095 0.00025 -0.00023
Sb12 0.00026 -0.00013 0.00089
Sb13 0.00144 -0.00109 0.00166
Sb14 -0.00005 -0.00015 -0.00018
Sb15 -0.00099 0.00037 -0.00003
Sb16 -0.00630 -0.00011 0.00333
Sb17 0.00228 0.00002 -0.00060
Sb18 -0.00023 0.00018 0.00041
Sb19 0.00059 0.00009 0.00005
Sb20 0.00119 0.00009 -0.00144
Sb21 -0.00109 0.00009 0.00013
Sb22 0.00451 -0.00087 0.00004
Sb23 -0.02755 0.00994 0.02296
Sb24 -0.00081 -0.00004 -0.00095
Sb25 -0.00001 -0.00023 0.00014
Sb26 -0.00047 -0.00006 -0.00002
Sb27 0.08552 -0.01303 -0.00442
Sb28 -0.00439 0.00177 0.00405
Sb29 -0.00020 0.00017 -0.00058
Sb30 0.00048 0.00005 0.00004
Sb31 0.00024 -0.00004 -0.00073
Sb32 -0.00046 0.00013 -0.00005
Sb33 0.00056 0.00002 0.00091
Sb34 -0.00020 -0.00001 0.00034
Sb35 -0.00005 -0.00006 0.00080
Sb36 -0.00748 0.00030 -0.00216
Sb37 0.00001 -0.00004 0.00132
Sb38 -0.00547 0.00194 0.00145
Sb39 0.00138 0.00022 -0.00058
Tl1 0.00007 0.00000 0.00064
Tl2 -0.00008 -0.00002 -0.00034
Tl3 0.00024 -0.00006 -0.00045
Tl4 -0.00023 -0.00012 0.00004
Tl5 -0.00044 -0.00032 0.00048
Tl6 0.00009 -0.00001 0.00060
Tl7 -0.00009 -0.00013 -0.00007
Tl8 0.00004 -0.00027 0.00012
Tl9 -0.00080 -0.00003 0.00137
Tl10 -0.00008 0.00003 -0.00015
Tl11 -0.00041 0.00003 -0.00023
Tl12 0.00073 -0.00018 -0.00050
Bi1 0.00027 0.00007 -0.00061
Bi2 -0.03240 0.00121 -0.02189
Bi3 0.00026 -0.00008 -0.00003
Bi4 0.00028 0.00026 -0.00047
Bi5 0.00008 0.00008 -0.00062
Bi6 0.00019 -0.00004 -0.00027
Bi7 0.00235 -0.00031 0.00018
Bi8 0.00053 -0.00002 -0.00027
Bi9 0.00077 0.00008 0.00058

Sb27 moved by 0.01473 -0.00286 -0.00003; energy -502522.373781
Sb1 -0.00073 0.00041 0.00002
Sb2 -0.00282 0.00024 0.00135
Sb3 -0.00327 0.00022 0.00022
Sb4 -0.00124 0.00007 0.00037
Sb5 -0.00113 0.00001 -0.00038
Sb6 0.00862 -0.00005 -0.00259
Sb7 0.00795 -0.00045 0.00429
Sb8 0.00139 -0.00029 -0.00054
Sb9 0.00060 0.00003 0.00020
Sb10 0.00025 -0.00007 -0.00096
Sb11 0.00077 -0.00011 0.00036
Sb12 -0.00184 0.00003 -0.00011
Sb13 -0.00216 0.00119 -0.00110
Sb14 -0.00043 0.00001 -0.00022
Sb15 -0.00108 0.00037 -0.00043
Sb16 0.00697 0.00005 -0.00245
Sb17 -0.00081 -0.00002 -0.00003
Sb18 0.00159 -0.00022 0.00027
Sb19 0.00147 -0.00018 0.00019
Sb20 0.00131 0.00000 -0.00167
Sb21 0.00052 -0.00024 0.00020
Sb22 -0.00587 0.00090 0.00086
Sb23 0.02655 -0.00927 -0.02235
Sb24 -0.00051 0.00004 0.00120
Sb25 -0.00087 0.00018 -0.00037
Sb26 -0.00098 0.00012 0.00000
Sb27 -0.08568 0.01232 0.00298
Sb28 0.00575 -0.00183 -0.00485
Sb29 0.00163 -0.00009 0.00079
Sb30 0.00065 -0.00007 0.00012
Sb31 0.00050 -0.00012 -0.00080
Sb32 0.00116 -0.00008 0.00009
Sb33 0.00059 -0.00008 0.00094
Sb34 -0.00055 0.00024 0.00030
Sb35 -0.00004 -0.00004 0.00091
Sb36 0.00718 -0.00042 0.00192
Sb37 -0.00025 -0.00002 0.00136
Sb38 0.00611 -0.00200 -0.00183
Sb39 -0.00116 -0.00004 0.00047
Tl1 0.00008 0.00000 0.00046
Tl2 -0.00005 -0.00001 -0.00037
Tl3 0.00015 -0.00005 -0.00057
Tl4 -0.00006 -0.00003 -0.00032
Tl5 -0.00049 -0.00025 0.00042
Tl6 0.00027 0.00008 0.00079
Tl7 -0.00003 -0.00011 0.00011
Tl8 -0.00003 -0.00019 0.00004
Tl9 -0.00080 -0.00008 0.00121
Tl10 0.00001 0.00004 -0.00013
Tl11 -0.00033 0.00005 -0.00027
Tl12 0.00070 -0.00020 -0.00048
Bi1 0.00001 0.00000 -0.00081
Bi2 0.03320 -0.00108 0.02244
Bi3 -0.00103 0.00014 -0.00013
Bi4 0.00024 0.00015 -0.00047
Bi5 -0.00031 0.00016 -0.00004
Bi6 0.00040 0.00001 -0.00032
Bi7 -0.00185 0.00047 -0.00024
Bi8 -0.00078 0.00004 -0.00063
Bi9 0.00055 0.00014 0.00060

Sb27 moved by -0.00173 0.00083 -0.01488; energy -502522.373785
Sb1 -0.00045 -0.00001 0.00135
Sb2 -0.00141 -0.00003 -0.00323
Sb3 -0.00073 0.00010 -0.00165
Sb4 -0.00083 -0.00008 0.00020
Sb5 -0.00103 0.00003 -0.00035
Sb6 0.00175 -0.00002 0.00692
Sb7 -0.00250 0.00005 -0.00352
Sb8 0.00026 0.00008 -0.00083
Sb9 0.00024 0.00005 0.00022
Sb10 0.00014 -0.00007 -0.00115
Sb11 0.00006 0.00016 -0.00092
Sb12 0.00000 -0.00004 0.00159
Sb13 0.00102 -0.00018 -0.00339
Sb14 -0.00022 -0.00008 -0.00014
Sb15 -0.00080 0.00049 0.00047
Sb16 0.00155 -0.00014 0.00737
Sb17 0.00099 -0.00002 -0.00122
Sb18 0.00061 -0.00001 0.00004
Sb19 0.00088 -0.00003 -0.00011
Sb20 0.00121 0.00005 -0.00158
Sb21 -0.00098 -0.00007 -0.00061
Sb22 -0.00048 -0.00012 0.00223
Sb23 0.01956 0.00320 -0.05036
Sb24 -0.00144 0.00008 -0.00076
Sb25 -0.00020 -0.00009 0.00029
Sb26 -0.00069 0.00006 0.00013
Sb27 0.00695 -0.00399 0.08522
Sb28 0.00184 0.00034 -0.00423
Sb29 0.00075 0.00005 -0.00065
Sb30 0.00066 0.00001 -0.00009
Sb31 0.00045 -0.00010 -0.00086
Sb32 0.00032 0.00006 -0.00027
Sb33 0.00061 -0.00002 0.00092
Sb34 -0.00063 0.00008 0.00088
Sb35 -0.00009 -0.00004 0.00090
Sb36 -0.00566 -0.00006 -0.00293
Sb37 -0.00006 -0.00005 0.00138
Sb38 0.00395 0.00051 -0.00432
Sb39 -0.00023 0.00007 -0.00194
Tl1 0.00017 -0.00001 0.00057
Tl2 -0.00006 0.00002 -0.00039
Tl3 0.00027 0.00000 -0.00037
Tl4 -0.00014 -0.00009 0.00003
Tl5 -0.00041 -0.00030 0.00041
Tl6 0.00017 0.00005 0.00068
Tl7 -0.00003 -0.00015 0.00000
Tl8 0.00011 -0.00027 0.00009
Tl9 -0.00078 -0.00007 0.00130
Tl10 -0.00009 -0.00001 -0.00018
Tl11 -0.00043 0.00002 -0.00030
Tl12 0.00074 -0.00022 -0.00050
Bi1 0.00015 0.00005 -0.00059
Bi2 -0.02663 0.00044 -0.02755
Bi3 -0.00013 0.00002 0.00027
Bi4 0.00018 0.00017 -0.00062
Bi5 -0.00033 0.00010 -0.00054
Bi6 0.00016 -0.00001 -0.00031
Bi7 0.00070 -0.00009 0.00230
Bi8 0.00035 0.00001 0.00000
Bi9 0.00065 0.00013 0.00070

Sb27 moved by 0.00173 -0.00083 0.01488; energy -502522.373798
Sb1 -0.00060 0.00004 -0.00085
Sb2 -0.00011 0.00002 0.00312
Sb3 -0.00033 0.00000 0.00139
Sb4 -0.00039 0.00000 0.00000
Sb5 -0.00097 -0.00003 -0.00053
Sb6 -0.00085 0.00008 -0.00688
Sb7 0.00324 -0.00003 0.00295
Sb8 0.00076 -0.00009 0.00058
Sb9 0.00033 0.00004 0.00042
Sb10 0.00014 -0.00001 -0.00089
Sb11 -0.00024 -0.00002 0.00104
Sb12 -0.00159 -0.00006 -0.00080
Sb13 -0.00173 0.00033 0.00389
Sb14 -0.00027 -0.00006 -0.00025
Sb15 -0.00126 0.00025 -0.00091
Sb16 -0.00110 0.00009 -0.00659
Sb17 0.00050 0.00002 0.00062
Sb18 0.00076 -0.00003 0.00064
Sb19 0.00118 -0.00006 0.00035
Sb20 0.00130 0.00005 -0.00153
Sb21 0.00041 -0.00008 0.00094
Sb22 -0.00087 0.00014 -0.00131
Sb23 -0.02122 -0.00333 0.05084
Sb24 0.00022 -0.00009 0.00109
Sb25 -0.00069 0.00004 -0.00051
Sb26 -0.00076 0.00000 -0.00016
Sb27 -0.00589 0.00408 -0.08547
Sb28 -0.00046 -0.00040 0.00341
Sb29 0.00067 0.00002 0.00085
Sb30 0.00047 -0.00003 0.00025
Sb31 0.00030 -0.00006 -0.00067
Sb32 0.00038 -0.00001 0.00032
Sb33 0.00054 -0.00005 0.00093
Sb34 -0.00010 0.00015 -0.00022
Sb35 0.00000 -0.00006 0.00081
Sb36 0.00536 -0.00007 0.00266
Sb37 -0.00019 -0.00001 0.00131
Sb38 -0.00328 -0.00053 0.00388
Sb39 0.00039 0.00011 0.00169
Tl1 -0.00002 0.00000 0.00054
Tl2 -0.00007 -0.00005 -0.00032
Tl3 0.00012 -0.00011 -0.00065
Tl4 -0.00015 -0.00006 -0.00031
Tl5 -0.00051 -0.00026 0.00049
Tl6 0.00020 0.00002 0.00070
Tl7 -0.00010 -0.00009 0.00003
Tl8 -0.00010 -0.00018 0.00006
Tl9 -0.00082 -0.00004 0.00127
Tl10 0.00002 0.00008 -0.00011
Tl11 -0.00032 0.00007 -0.00021
Tl12 0.00069 -0.00016 -0.00048
Bi1 0.00013 0.00002 -0.00083
Bi2 0.02678 -0.00034 0.02734
Bi3 -0.00064 0.00004 -0.00044
Bi4 0.00034 0.00024 -0.00032
Bi5 0.00010 0.00015 -0.00012
Bi6 0.00043 -0.00001 -0.00028
Bi7 -0.00021 0.00024 -0.00233
Bi8 -0.00060 0.00001 -0.00088
Bi9 0.00067 0.00009 0.00049

Sb28 moved by 0.00000 -0.01500 0.00000; energy -502522.373956
Sb1 -0.00055 0.00136 0.00027
Sb2 -0.00083 0.00052 0.00007
Sb3 -0.00061 0.00087 -0.00017
Sb4 -0.00058 0.00418 0.00019
Sb5 -0.00101 0.00072 -0.00046
Sb6 0.00044 -0.00029 -0.00006
Sb7 0.00044 -0.00017 -0.00031
Sb8 0.00055 -0.00848 -0.00027
Sb9 0.00032 -0.00090 0.00027
Sb10 0.00012 -0.00033 -0.00101
Sb11 -0.00012 -0.00007 0.00003
Sb12 -0.00081 -0.00769 0.00039
Sb13 -0.00047 0.00282 0.00030
Sb14 -0.00027 0.00031 -0.00021
Sb15 -0.00105 0.00040 -0.00021
Sb16 0.00032 -0.00183 0.00037
Sb17 0.00080 -0.00029 -0.00034
Sb18 0.00061 -0.00226 0.00025
Sb19 0.00105 -0.00072 0.00010
Sb20 0.00118 -0.00012 -0.00153
Sb21 -0.00029 -0.00041 0.00012
Sb22 -0.00168 -0.05203 0.00173
Sb23 -0.00034 0.00490 0.00005
Sb24 -0.00059 0.00006 0.00021
Sb25 -0.00043 0.00052 -0.00012
Sb26 -0.00069 0.00055 -0.00003
Sb27 0.00076 -0.00912 0.00004
Sb28 0.00150 0.06918 -0.00157
Sb29 0.00074 -0.00044 0.00014
Sb30 0.00049 -0.00080 0.00006
Sb31 0.00039 -0.00040 -0.00076
Sb32 0.00042 -0.00023 0.00008
Sb33 0.00056 -0.00005 0.00094
Sb34 -0.00036 0.00041 0.00031
Sb35 0.00004 0.00013 0.00086
Sb36 -0.00005 -0.00071 -0.00008
Sb37 -0.00014 0.00005 0.00135
Sb38 0.00037 -0.00145 -0.00015
Sb39 0.00010 -0.00067 -0.00008
Tl1 0.00003 0.00001 0.00049
Tl2 -0.00007 -0.00004 -0.00036
Tl3 0.00018 -0.00007 -0.00056
Tl4 -0.00015 -0.00009 -0.00011
Tl5 -0.00046 -0.00025 0.00045
Tl6 0.00021 0.00004 0.00070
Tl7 -0.00009 -0.00013 0.00002
Tl8 0.00001 -0.00021 0.00010
Tl9 -0.00077 -0.00006 0.00128
Tl10 0.00000 0.00004 -0.00017
Tl11 -0.00037 0.00009 -0.00022
Tl12 0.00071 -0.00023 -0.00047
Bi1 0.00012 -0.00002 -0.00070
Bi2 -0.00051 0.00076 -0.00026
Bi3 -0.00046 0.00139 -0.00006
Bi4 0.00024 0.00022 -0.00047
Bi5 -0.00013 0.00016 -0.00038
Bi6 0.00033 -0.00007 -0.00027
Bi7 0.00024 0.00035 0.00003
Bi8 -0.00013 0.00025 -0.00043
Bi9 0.00070 0.00033 0.00061

Sb28 moved by 0.00000 0.01500 0.00000; energy -502522.373872
Sb1 -0.00050 -0.00133 0.00019
Sb2 -0.00071 -0.00052 -0.00013
Sb3 -0.00048 -0.00077 -0.00010
Sb4 -0.00061 -0.00426 0.00004
Sb5 -0.00100 -0.00072 -0.00042
Sb6 0.00039 0.00034 0.00008
Sb7 0.00040 0.00019 -0.00020
Sb8 0.00045 0.00847 -0.00002
Sb9 0.00025 0.00099 0.00037
Sb10 0.00016 0.00025 -0.00103
Sb11 -0.00005 0.00021 0.00012
Sb12 -0.00099 0.00759 0.00029
Sb13 -0.00032 -0.00268 0.00023
Sb14 -0.00021 -0.00045 -0.00018
Sb15 -0.00103 0.00034 -0.00025
Sb16 0.00021 0.00178 0.00041
Sb17 0.00074 0.00029 -0.00029
Sb18 0.00070 0.00222 0.00040
Sb19 0.00101 0.00063 0.00015
Sb20 0.00133 0.00021 -0.00158
Sb21 -0.00026 0.00026 0.00023
Sb22 -0.00119 0.05204 0.00109
Sb23 -0.00048 -0.00482 -0.00021
Sb24 -0.00053 -0.00006 0.00020
Sb25 -0.00044 -0.00057 -0.00010
Sb26 -0.00077 -0.00049 0.00000
Sb27 0.00061 0.00902 0.00032
Sb28 0.00142 -0.06922 -0.00095
Sb29 0.00068 0.00051 0.00011
Sb30 0.00062 0.00078 0.00009
Sb31 0.00036 0.00024 -0.00077
Sb32 0.00028 0.00027 -0.00003
Sb33 0.00058 -0.00001 0.00091
Sb34 -0.00040 -0.00018 0.00031
Sb35 -0.00012 -0.00023 0.00084
Sb36 -0.00014 0.00059 -0.00012
Sb37 -0.00011 -0.00011 0.00133
Sb38 0.00024 0.00142 -0.00015
Sb39 0.00012 0.00085 -0.00005
Tl1 0.00012 -0.00001 0.00062
Tl2 -0.00006 0.00001 -0.00034
Tl3 0.00022 -0.00005 -0.00046
Tl4 -0.00013 -0.00006 -0.00017
Tl5 -0.00046 -0.00031 0.00045
Tl6 0.00015 0.00002 0.00069
Tl7 -0.00004 -0.00011 0.00001
Tl8 0.00000 -0.00024 0.00005
Tl9 -0.00083 -0.00005 0.00129
Tl10 -0.00006 0.00004 -0.00012
Tl11 -0.00038 0.00000 -0.00029
Tl12 0.00072 -0.00015 -0.00050
Bi1 0.00016 0.00008 -0.00072
Bi2 -0.00042 -0.00068 -0.00045
Bi3 -0.00035 -0.00133 -0.00011
Bi4 0.00027 0.00019 -0.00047
Bi5 -0.00010 0.00009 -0.00028
Bi6 0.00025 0.00005 -0.00031
Bi7 0.00024 -0.00020 -0.00011
Bi8 -0.00013 -0.00023 -0.00047
Bi9 0.00062 -0.00010 0.00058

Sb28 moved by -0.01473 0.00286 0.00003; energy -502522.373768
Sb1 0.00187 -0.00026 -0.00090
Sb2 -0.00008 -0.00009 -0.00047
Sb3 -0.00011 -0.00016 -0.00023
Sb4 0.00413 -0.00082 -0.00033
Sb5 -0.00065 -0.00013 -0.00028
Sb6 0.00184 0.00014 -0.00036
Sb7 -0.00747 0.00007 0.00222
Sb8 -0.00474 0.00169 0.00428
Sb9 -0.00053 0.00026 0.00072
Sb10 0.00007 -0.00001 -0.00109
Sb11 -0.00027 0.00006 0.00003
Sb12 -0.03208 0.00153 -0.02142
Sb13 0.00201 -0.00047 0.00025
Sb14 0.00032 -0.00023 -0.00038
Sb15 -0.00106 0.00038 -0.00025
Sb16 -0.00603 0.00030 -0.00093
Sb17 -0.00705 -0.00001 0.00193
Sb18 -0.00591 0.00042 -0.00333
Sb19 0.00010 0.00014 0.00020
Sb20 0.00102 0.00011 -0.00153
Sb21 -0.00042 0.00000 0.00035
Sb22 -0.02823 0.00998 0.02376
Sb23 0.00040 -0.00090 0.00123
Sb24 0.00009 -0.00004 0.00037
Sb25 0.00052 -0.00018 0.00025
Sb26 -0.00011 -0.00004 -0.00003
Sb27 -0.00442 0.00174 0.00192
Sb28 0.08386 -0.01346 -0.00619
Sb29 0.00221 0.00015 -0.00038
Sb30 -0.00012 0.00011 -0.00045
Sb31 -0.00005 -0.00002 -0.00074
Sb32 -0.00006 0.00007 -0.00015
Sb33 0.00048 -0.00005 0.00082
Sb34 -0.00018 0.00009 0.00042
Sb35 -0.00007 0.00000 0.00078
Sb36 -0.00102 0.00011 -0.00006
Sb37 0.00012 -0.00009 0.00135
Sb38 -0.00077 0.00029 -0.00050
Sb39 -0.00062 0.00018 0.00019
Tl1 0.00014 -0.00005 0.00061
Tl2 -0.00004 0.00003 -0.00029
Tl3 0.00020 -0.00006 -0.00043
Tl4 -0.00010 -0.00010 -0.00016
Tl5 -0.00047 -0.00031 0.00045
Tl6 0.00009 0.00002 0.00072
Tl7 -0.00005 -0.00010 0.00001
Tl8 0.00003 -0.00021 0.00009
Tl9 -0.00077 -0.00005 0.00129
Tl10 -0.00010 0.00003 -0.00016
Tl11 -0.00036 0.00003 -0.00026
Tl12 0.00074 -0.00021 -0.00051
Bi1 0.00019 0.00004 -0.00068
Bi2 0.00172 -0.00010 -0.00077
Bi3 -0.00018 -0.00028 -0.00002
Bi4 0.00024 0.00025 -0.00047
Bi5 -0.00012 0.00012 -0.00034
Bi6 0.00028 0.00001 -0.00027
Bi7 0.00034 0.00003 -0.00014
Bi8 0.00034 -0.00003 -0.00033
Bi9 0.00089 0.00008 0.00062

Sb28 moved by 0.01473 -0.00286 -0.00003; energy -502522.373822
Sb1 -0.00292 0.00029 0.00131
Sb2 -0.00160 0.00009 0.00024
Sb3 -0.00096 0.00026 -0.00004
Sb4 -0.00537 0.00074 0.00055
Sb5 -0.00135 0.00014 -0.00060
Sb6 -0.00096 -0.00008 0.00044
Sb7 0.00813 -0.00002 -0.00262
Sb8 0.00576 -0.00170 -0.00459
Sb9 0.00110 -0.00017 -0.00009
Sb10 0.00022 -0.00007 -0.00095
Sb11 0.00009 0.00009 0.00012
Sb12 0.03234 -0.00159 0.02356
Sb13 -0.00277 0.00061 0.00028
Sb14 -0.00081 0.00009 -0.00001
Sb15 -0.00101 0.00036 -0.00021
Sb16 0.00644 -0.00035 0.00168
Sb17 0.00869 0.00000 -0.00251
Sb18 0.00724 -0.00045 0.00397
Sb19 0.00198 -0.00023 0.00003
Sb20 0.00148 -0.00001 -0.00159
Sb21 -0.00014 -0.00015 0.00001
Sb22 0.02671 -0.00938 -0.02220
Sb23 -0.00122 0.00094 -0.00128
Sb24 -0.00118 0.00003 0.00004
Sb25 -0.00138 0.00013 -0.00049
Sb26 -0.00135 0.00009 0.00001
Sb27 0.00573 -0.00186 -0.00160
Sb28 -0.08411 0.01281 0.00350
Sb29 -0.00076 -0.00008 0.00063
Sb30 0.00125 -0.00012 0.00062
Sb31 0.00079 -0.00014 -0.00080
Sb32 0.00076 -0.00002 0.00021
Sb33 0.00067 -0.00002 0.00102
Sb34 -0.00057 0.00013 0.00021
Sb35 -0.00002 -0.00010 0.00094
Sb36 0.00081 -0.00024 -0.00014
Sb37 -0.00037 0.00003 0.00133
Sb38 0.00137 -0.00032 0.00019
Sb39 0.00082 0.00000 -0.00031
Tl1 0.00001 0.00005 0.00050
Tl2 -0.00009 -0.00006 -0.00041
Tl3 0.00019 -0.00005 -0.00060
Tl4 -0.00019 -0.00005 -0.00013
Tl5 -0.00045 -0.00026 0.00046
Tl6 0.00028 0.00005 0.00066
Tl7 -0.00007 -0.00014 0.00003
Tl8 -0.00002 -0.00025 0.00006
Tl9 -0.00083 -0.00006 0.00128
Tl10 0.00003 0.00005 -0.00012
Tl11 -0.00038 0.00005 -0.00024
Tl12 0.00069 -0.00016 -0.00047
Bi1 0.00009 0.00002 -0.00074
Bi2 -0.00266 0.00018 0.00006
Bi3 -0.00059 0.00034 -0.00013
Bi4 0.00027 0.00017 -0.00048
Bi5 -0.00011 0.00012 -0.00031
Bi6 0.00031 -0.00003 -0.00032
Bi7 0.00014 0.00012 0.00006
Bi8 -0.00060 0.00005 -0.00057
Bi9 0.00043 0.00014 0.00057

Sb28 moved by -0.00173 0.00083 -0.01488; energy -502522.373793
Sb1 -0.00123 0.00001 -0.00301
Sb2 -0.00109 0.00009 -0.00009
Sb3 -0.00077 0.00000 0.00028
Sb4 -0.00062 -0.00021 0.00182
Sb5 -0.00065 -0.00001 -0.00018
Sb6 -0.00001 -0.00001 -0.00160
Sb7 0.00158 -0.00004 0.00668
Sb8 0.00160 0.00038 -0.00385
Sb9 -0.00010 0.00010 -0.00040
Sb10 0.00013 -0.00005 -0.00119
Sb11 -0.00015 0.00008 -0.00004
Sb12 -0.02626 0.00045 -0.02940
Sb13 -0.00017 0.00000 0.00282
Sb14 -0.00044 -0.00011 -0.00005
Sb15 -0.00104 0.00037 -0.00009
Sb16 -0.00450 -0.00002 -0.00197
Sb17 0.00249 -0.00005 0.00678
Sb18 -0.00149 0.00001 -0.00254
Sb19 0.00086 0.00002 -0.00016
Sb20 0.00118 0.00009 -0.00169
Sb21 -0.00028 -0.00008 0.00004
Sb22 0.01858 0.00315 -0.05036
Sb23 0.00100 -0.00012 -0.00277
Sb24 -0.00025 0.00003 0.00043
Sb25 0.00033 -0.00002 0.00125
Sb26 -0.00054 -0.00001 0.00028
Sb27 0.00454 0.00032 -0.00402
Sb28 0.00554 -0.00408 0.08485
Sb29 0.00033 0.00002 -0.00159
Sb30 0.00070 0.00002 -0.00062
Sb31 0.00021 -0.00009 -0.00093
Sb32 0.00027 0.00003 -0.00011
Sb33 0.00053 -0.00003 0.00084
Sb34 -0.00038 0.00014 0.00047
Sb35 -0.00005 -0.00001 0.00100
Sb36 -0.00010 -0.00007 -0.00037
Sb37 -0.00001 -0.00007 0.00128
Sb38 0.00062 0.00002 -0.00104
Sb39 -0.00044 0.00010 -0.00065
Tl1 0.00010 -0.00003 0.00061
Tl2 -0.00007 0.00001 -0.00035
Tl3 0.00019 -0.00005 -0.00046
Tl4 -0.00011 -0.00007 -0.00015
Tl5 -0.00041 -0.00029 0.00041
Tl6 0.00013 0.00003 0.00064
Tl7 -0.00003 -0.00011 0.00006
Tl8 0.00002 -0.00020 -0.00002
Tl9 -0.00081 -0.00006 0.00128
Tl10 -0.00001 0.00000 -0.00017
Tl11 -0.00037 0.00003 -0.00021
Tl12 0.00069 -0.00016 -0.00051
Bi1 0.00018 -0.00003 -0.00076
Bi2 -0.00046 0.00008 -0.00116
Bi3 -0.00025 -0.00004 0.00091
Bi4 0.00026 0.00021 -0.00049
Bi5 -0.00010 0.00015 -0.00026
Bi6 0.00024 -0.00001 -0.00029
Bi7 0.00017 0.00008 0.00014
Bi8 0.00007 -0.00003 -0.00011
Bi9 0.00071 0.00014 0.00080

Sb28 moved by 0.00173 -0.00083 0.01488; energy -502522.373787
Sb1 0.00020 0.00002 0.00350
Sb2 -0.00048 -0.00010 -0.00007
Sb3 -0.00028 0.00009 -0.00052
Sb4 -0.00061 0.00013 -0.00158
Sb5 -0.00135 0.00001 -0.00068
Sb6 0.00083 0.00006 0.00154
Sb7 -0.00075 0.00007 -0.00723
Sb8 -0.00055 -0.00040 0.00351
Sb9 0.00068 -0.00002 0.00102
Sb10 0.00016 -0.00003 -0.00085
Sb11 -0.00002 0.00006 0.00019
Sb12 0.02586 -0.00054 0.03076
Sb13 -0.00060 0.00013 -0.00225
Sb14 -0.00005 -0.00004 -0.00033
Sb15 -0.00103 0.00037 -0.00037
Sb16 0.00491 -0.00003 0.00269
Sb17 -0.00108 0.00006 -0.00747
Sb18 0.00279 -0.00005 0.00317
Sb19 0.00121 -0.00011 0.00040
Sb20 0.00133 0.00001 -0.00143
Sb21 -0.00027 -0.00006 0.00030
Sb22 -0.02069 -0.00333 0.05175
Sb23 -0.00182 0.00021 0.00269
Sb24 -0.00085 -0.00004 0.00001
Sb25 -0.00119 -0.00003 -0.00149
Sb26 -0.00092 0.00006 -0.00030
Sb27 -0.00318 -0.00040 0.00425
Sb28 -0.00461 0.00421 -0.08635
Sb29 0.00114 0.00005 0.00189
Sb30 0.00042 -0.00004 0.00077
Sb31 0.00054 -0.00007 -0.00060
Sb32 0.00043 0.00002 0.00016
Sb33 0.00062 -0.00003 0.00101
Sb34 -0.00038 0.00009 0.00017
Sb35 -0.00004 -0.00009 0.00072
Sb36 -0.00009 -0.00005 0.00018
Sb37 -0.00024 0.00001 0.00141
Sb38 -0.00002 -0.00005 0.00073
Sb39 0.00064 0.00008 0.00051
Tl1 0.00005 0.00003 0.00050
Tl2 -0.00005 -0.00003 -0.00035
Tl3 0.00021 -0.00006 -0.00056
Tl4 -0.00017 -0.00009 -0.00014
Tl5 -0.00051 -0.00028 0.00050
Tl6 0.00024 0.00003 0.00074
Tl7 -0.00009 -0.00013 -0.00002
Tl8 0.00000 -0.00025 0.00017
Tl9 -0.00079 -0.00006 0.00129
Tl10 -0.00005 0.00007 -0.00012
Tl11 -0.00037 0.00006 -0.00030
Tl12 0.00075 -0.00021 -0.00046
Bi1 0.00010 0.00009 -0.00066
Bi2 -0.00048 0.00001 0.00045
Bi3 -0.00054 0.00010 -0.00106
Bi4 0.00025 0.00020 -0.00045
Bi5 -0.00013 0.00010 -0.00040
Bi6 0.00035 -0.00001 -0.00030
Bi7 0.00030 0.00008 -0.00023
Bi8 -0.00032 0.00005 -0.00078
Bi9 0.00061 0.00008 0.00039

Sb29 moved by 0.00000 -0.01500 0.00000; energy -502522.373966
Sb1 -0.00046 0.00063 0.00036
Sb2 -0.00077 0.00076 -0.00008
Sb3 -0.00056 0.00044 -0.00013
Sb4 -0.00062 0.00129 0.00013
Sb5 -0.00095 0.00462 -0.00036
Sb6 0.00046 -0.00060 0.00002
Sb7 0.00043 -0.00193 -0.00032
Sb8 0.00042 -0.00067 -0.00019
Sb9 0.00026 -0.00215 0.00019
Sb10 0.00017 -0.00115 -0.00103
Sb11 -0.00012 -0.00001 0.00001
Sb12 -0.00068 0.00545 0.00041
Sb13 -0.00038 0.00033 0.00026
Sb14 -0.00034 0.00159 -0.00008
Sb15 -0.00104 0.00036 -0.00019
Sb16 0.00026 -0.00119 0.00044
Sb17 0.00071 -0.00983 -0.00040
Sb18 0.00068 0.00010 0.00027
Sb19 0.00108 -0.00014 0.00015
Sb20 0.00132 -0.00070 -0.00156
Sb21 -0.00030 -0.00014 0.00015
Sb22 -0.00066 0.00032 0.00063
Sb23 -0.00047 0.00015 -0.00001
Sb24 -0.00055 0.00025 0.00024
Sb25 -0.00124 -0.05219 0.00106
Sb26 -0.00071 0.00041 -0.00012
Sb27 0.00065 -0.00071 0.00016
Sb28 0.00067 -0.00050 -0.00044
Sb29 0.00143 0.06792 -0.00098
Sb30 0.00059 -0.00888 -0.00002
Sb31 0.00023 -0.00091 -0.00070
Sb32 0.00036 -0.00005 0.00004
Sb33 0.00058 -0.00004 0.00095
Sb34 -0.00036 0.00017 0.00033
Sb35 -0.00014 0.00042 0.00080
Sb36 -0.00008 -0.00027 -0.00011
Sb37 -0.00003 0.00045 0.00140
Sb38 0.00032 -0.00043 -0.00009
Sb39 0.00007 -0.00013 -0.00006
Tl1 0.00008 0.00001 0.00052
Tl2 -0.00006 0.00004 -0.00034
Tl3 0.00018 -0.00010 -0.00053
Tl4 -0.00010 -0.00009 -0.00016
Tl5 -0.00046 -0.00028 0.00045
Tl6 0.00017 -0.00003 0.00076
Tl7 -0.00005 -0.00012 -0.00002
Tl8 0.00001 -0.00020 0.00006
Tl9 -0.00077 -0.00001 0.00131
Tl10 -0.00005 0.00006 -0.00015
Tl11 -0.00045 0.00010 -0.00024
Tl12 0.00070 -0.00027 -0.00047
Bi1 0.00013 -0.00009 -0.00072
Bi2 -0.00047 0.00243 -0.00035
Bi3 -0.00042 -0.00577 -0.00008
Bi4 0.00021 0.00019 -0.00049
Bi5 -0.00005 0.00015 -0.00028
Bi6 0.00030 -0.00006 -0.00034
Bi7 0.00024 0.00018 -0.00006
Bi8 -0.00015 0.00010 -0.00046
Bi9 0.00076 0.00073 0.00047

Sb29 moved by 0.00000 0.01500 0.00000; energy -502522.373880
Sb1 -0.00058 -0.00060 0.00013
Sb2 -0.00076 -0.00076 -0.00004
Sb3 -0.00052 -0.00034 -0.00014
Sb4 -0.00062 -0.00137 0.00002
Sb5 -0.00103 -0.00462 -0.00048
Sb6 0.00042 0.00065 0.00005
Sb7 0.00042 0.00195 -0.00021
Sb8 0.00061 0.00065 0.00000
Sb9 0.00027 0.00224 0.00043
Sb10 0.00013 0.00107 -0.00102
Sb11 -0.00006 0.00016 0.00014
Sb12 -0.00086 -0.00555 0.00029
Sb13 -0.00039 -0.00020 0.00025
Sb14 -0.00018 -0.00173 -0.00031
Sb15 -0.00103 0.00038 -0.00028
Sb16 0.00025 0.00114 0.00035
Sb17 0.00081 0.00984 -0.00029
Sb18 0.00075 -0.00013 0.00044
Sb19 0.00097 0.00005 0.00013
Sb20 0.00118 0.00079 -0.00154
Sb21 -0.00026 -0.00001 0.00020
Sb22 -0.00069 -0.00030 0.00030
Sb23 -0.00040 -0.00006 -0.00009
Sb24 -0.00056 -0.00026 0.00018
Sb25 -0.00119 0.05213 0.00071
Sb26 -0.00073 -0.00035 0.00011
Sb27 0.00064 0.00061 0.00021
Sb28 0.00062 0.00045 -0.00034
Sb29 0.00163 -0.06784 -0.00063
Sb30 0.00056 0.00887 0.00010
Sb31 0.00049 0.00075 -0.00083
Sb32 0.00034 0.00010 0.00001
Sb33 0.00057 -0.00002 0.00091
Sb34 -0.00040 0.00005 0.00029
Sb35 0.00004 -0.00053 0.00092
Sb36 -0.00011 0.00014 -0.00009
Sb37 -0.00022 -0.00051 0.00128
Sb38 0.00028 0.00040 -0.00019
Sb39 0.00015 0.00031 -0.00005
Tl1 0.00007 -0.00001 0.00060
Tl2 -0.00007 -0.00006 -0.00038
Tl3 0.00021 -0.00002 -0.00050
Tl4 -0.00019 -0.00006 -0.00013
Tl5 -0.00047 -0.00029 0.00046
Tl6 0.00019 0.00010 0.00062
Tl7 -0.00007 -0.00012 0.00005
Tl8 0.00001 -0.00025 0.00009
Tl9 -0.00083 -0.00011 0.00127
Tl10 -0.00002 0.00001 -0.00014
Tl11 -0.00030 -0.00002 -0.00026
Tl12 0.00073 -0.00010 -0.00051
Bi1 0.00015 0.00015 -0.00068
Bi2 -0.00049 -0.00234 -0.00035
Bi3 -0.00057 0.00583 -0.00019
Bi4 0.00031 0.00022 -0.00045
Bi5 -0.00018 0.00009 -0.00038
Bi6 0.00029 0.00004 -0.00024
Bi7 0.00024 -0.00003 -0.00003
Bi8 -0.00011 -0.00008 -0.00044
Bi9 0.00057 -0.00051 0.00071

Sb29 moved by -0.01473 0.00286 0.00003; energy -502522.373759
Sb1 0.00196 -0.00007 -0.00002
Sb2 -0.00055 -0.00015 -0.00017
Sb3 -0.00038 -0.00001 -0.00026
Sb4 0.00142 -0.00030 -0.00144
Sb5 0.00420 -0.00077 -0.00085
Sb6 -0.00047 0.00016 -0.00001
Sb7 -0.00683 0.00037 -0.00230
Sb8 -0.00801 0.00013 0.00282
Sb9 -0.00715 0.00051 -0.00419
Sb10 -0.00087 0.00015 -0.00067
Sb11 -0.00029 0.00010 0.00010
Sb12 0.00079 -0.00104 0.00164
Sb13 0.00022 0.00003 0.00030
Sb14 0.00002 -0.00048 0.00001
Sb15 -0.00096 0.00046 -0.00023
Sb16 -0.00067 0.00018 0.00014
Sb17 -0.00508 0.00183 0.00153
Sb18 -0.00563 -0.00010 0.00327
Sb19 0.00245 -0.00010 -0.00043
Sb20 0.00034 0.00020 -0.00150
Sb21 -0.00045 -0.00012 0.00021
Sb22 -0.00087 -0.00002 -0.00076
Sb23 0.00023 0.00001 0.00018
Sb24 -0.00015 -0.00001 0.00034
Sb25 -0.02766 0.01018 0.02313
Sb26 0.00031 0.00008 0.00054
Sb27 -0.00028 0.00004 0.00034
Sb28 0.00216 0.00009 -0.00092
Sb29 0.08584 -0.01328 -0.00431
Sb30 -0.00451 0.00163 0.00435
Sb31 -0.00047 -0.00003 -0.00134
Sb32 0.00020 0.00008 -0.00007
Sb33 0.00055 0.00000 0.00098
Sb34 -0.00014 0.00012 0.00038
Sb35 0.00078 -0.00008 0.00053
Sb36 -0.00056 -0.00007 -0.00017
Sb37 0.00047 -0.00010 0.00145
Sb38 0.00007 0.00011 -0.00002
Sb39 -0.00037 0.00009 -0.00016
Tl1 0.00001 -0.00001 0.00063
Tl2 -0.00009 -0.00006 -0.00043
Tl3 0.00013 -0.00003 -0.00053
Tl4 -0.00009 -0.00013 -0.00006
Tl5 -0.00049 -0.00024 0.00050
Tl6 0.00015 0.00001 0.00068
Tl7 -0.00007 -0.00013 -0.00012
Tl8 0.00001 -0.00025 0.00017
Tl9 -0.00075 -0.00008 0.00135
Tl10 -0.00015 0.00002 -0.00014
Tl11 -0.00038 0.00002 -0.00021
Tl12 0.00073 -0.00018 -0.00051
Bi1 0.00018 0.00001 -0.00073
Bi2 0.00204 -0.00038 -0.00017
Bi3 -0.03280 0.00121 -0.02191
Bi4 0.00036 0.00020 -0.00051
Bi5 -0.00010 0.00012 -0.00051
Bi6 0.00027 0.00002 -0.00028
Bi7 0.00037 0.00006 0.00001
Bi8 0.00001 -0.00002 -0.00047
Bi9 0.00102 0.00002 0.00085

Sb29 moved by 0.01473 -0.00286 -0.00003; energy -502522.373804
Sb1 -0.00301 0.00010 0.00052
Sb2 -0.00098 0.00015 0.00004
Sb3 -0.00069 0.00011 -0.00001
Sb4 -0.00265 0.00021 0.00157
Sb5 -0.00622 0.00077 0.00001
Sb6 0.00133 -0.00011 0.00008
Sb7 0.00754 -0.00035 0.00173
Sb8 0.00885 -0.00010 -0.00294
Sb9 0.00770 -0.00042 0.00480
Sb10 0.00117 -0.00023 -0.00139
Sb11 0.00011 0.00005 0.00005
Sb12 -0.00234 0.00090 -0.00080
Sb13 -0.00099 0.00011 0.00022
Sb14 -0.00051 0.00033 -0.00039
Sb15 -0.00111 0.00027 -0.00023
Sb16 0.00116 -0.00023 0.00065
Sb17 0.00657 -0.00186 -0.00228
Sb18 0.00715 0.00006 -0.00253
Sb19 -0.00037 0.00001 0.00070
Sb20 0.00216 -0.00011 -0.00162
Sb21 -0.00011 -0.00003 0.00014
Sb22 -0.00067 0.00005 0.00145
Sb23 -0.00109 0.00008 -0.00027
Sb24 -0.00096 0.00000 0.00009
Sb25 0.02665 -0.00964 -0.02267
Sb26 -0.00173 -0.00002 -0.00057
Sb27 0.00157 -0.00013 0.00004
Sb28 -0.00081 -0.00015 0.00020
Sb29 -0.08588 0.01276 0.00270
Sb30 0.00567 -0.00165 -0.00428
Sb31 0.00120 -0.00013 -0.00019
Sb32 0.00050 -0.00003 0.00012
Sb33 0.00061 -0.00006 0.00087
Sb34 -0.00061 0.00010 0.00025
Sb35 -0.00088 -0.00002 0.00118
Sb36 0.00036 -0.00005 -0.00002
Sb37 -0.00072 0.00004 0.00124
Sb38 0.00054 -0.00013 -0.00027
Sb39 0.00058 0.00008 0.00005
Tl1 0.00014 0.00000 0.00048
Tl2 -0.00004 0.00003 -0.00029
Tl3 0.00027 -0.00008 -0.00049
Tl4 -0.00020 -0.00002 -0.00022
Tl5 -0.00043 -0.00032 0.00041
Tl6 0.00022 0.00006 0.00070
Tl7 -0.00005 -0.00011 0.00015
Tl8 0.00000 -0.00020 -0.00002
Tl9 -0.00086 -0.00004 0.00123
Tl10 0.00008 0.00006 -0.00015
Tl11 -0.00036 0.00006 -0.00029
Tl12 0.00070 -0.00019 -0.00047
Bi1 0.00010 0.00005 -0.00068
Bi2 -0.00296 0.00047 -0.00053
Bi3 0.03379 -0.00110 0.02302
Bi4 0.00016 0.00022 -0.00043
Bi5 -0.00013 0.00012 -0.00015
Bi6 0.00032 -0.00004 -0.00031
Bi7 0.00010 0.00010 -0.00010
Bi8 -0.00027 0.00004 -0.00043
Bi9 0.00031 0.00020 0.00035

Sb29 moved by -0.00173 0.00083 -0.01488; energy -502522.373767
Sb1 -0.00073 0.00004 -0.00114
Sb2 -0.00105 -0.00008 0.00028
Sb3 -0.00064 0.00003 0.00019
Sb4 -0.00124 -0.00010 -0.00300
Sb5 -0.00071 -0.00019 0.00155
Sb6 0.00034 0.00005 -0.00026
Sb7 -0.00507 0.00004 -0.00297
Sb8 0.00172 -0.00001 0.00687
Sb9 -0.00254 0.00017 -0.00297
Sb10 -0.00019 0.00002 -0.00193
Sb11 -0.00020 0.00012 -0.00004
Sb12 0.00087 -0.00032 -0.00313
Sb13 -0.00023 -0.00002 0.00056
Sb14 -0.00004 -0.00009 0.00095
Sb15 -0.00097 0.00039 -0.00014
Sb16 0.00067 0.00007 -0.00065
Sb17 0.00447 0.00050 -0.00465
Sb18 0.00213 -0.00005 0.00734
Sb19 0.00116 -0.00007 -0.00128
Sb20 0.00113 0.00003 -0.00195
Sb21 -0.00030 -0.00012 0.00012
Sb22 -0.00177 0.00010 -0.00061
Sb23 -0.00016 0.00004 0.00019
Sb24 -0.00041 -0.00001 0.00054
Sb25 0.01958 0.00288 -0.05045
Sb26 -0.00007 -0.00004 0.00131
Sb27 -0.00016 0.00001 -0.00047
Sb28 0.00031 0.00002 -0.00217
Sb29 0.00729 -0.00382 0.08531
Sb30 0.00171 0.00041 -0.00387
Sb31 0.00036 0.00005 -0.00169
Sb32 0.00037 0.00005 -0.00007
Sb33 0.00054 -0.00003 0.00092
Sb34 -0.00035 0.00011 0.00043
Sb35 -0.00003 -0.00007 0.00121
Sb36 -0.00017 -0.00005 -0.00036
Sb37 0.00001 -0.00002 0.00170
Sb38 0.00022 0.00011 -0.00029
Sb39 0.00000 0.00012 -0.00023
Tl1 0.00002 0.00000 0.00065
Tl2 -0.00004 -0.00005 -0.00050
Tl3 0.00025 -0.00007 -0.00048
Tl4 -0.00016 -0.00011 -0.00005
Tl5 -0.00046 -0.00026 0.00051
Tl6 0.00018 0.00002 0.00054
Tl7 -0.00010 -0.00012 0.00003
Tl8 0.00012 -0.00023 0.00007
Tl9 -0.00074 -0.00003 0.00139
Tl10 0.00001 0.00001 -0.00028
Tl11 -0.00044 0.00008 -0.00035
Tl12 0.00078 -0.00018 -0.00048
Bi1 0.00016 0.00012 -0.00073
Bi2 0.00006 -0.00012 0.00243
Bi3 -0.02676 0.00039 -0.02726
Bi4 0.00027 0.00019 -0.00052
Bi5 -0.00020 0.00010 -0.00053
Bi6 0.00017 -0.00005 -0.00031
Bi7 0.00035 0.00000 0.00005
Bi8 -0.00013 0.00000 -0.00042
Bi9 0.00083 0.00006 0.00112

Sb29 moved by 0.00173 -0.00083 0.01488; energy -502522.373812
Sb1 -0.00031 -0.00001 0.00163
Sb2 -0.00046 0.00007 -0.00038
Sb3 -0.00043 0.00007 -0.00045
Sb4 0.00003 0.00001 0.00320
Sb5 -0.00129 0.00019 -0.00237
Sb6 0.00053 0.00001 0.00033
Sb7 0.00578 -0.00002 0.00238
Sb8 -0.00069 0.00000 -0.00713
Sb9 0.00304 -0.00008 0.00356
Sb10 0.00049 -0.00010 -0.00013
Sb11 0.00002 0.00002 0.00019
Sb12 -0.00241 0.00023 0.00392
Sb13 -0.00055 0.00016 -0.00003
Sb14 -0.00046 -0.00005 -0.00132
Sb15 -0.00110 0.00035 -0.00033
Sb16 -0.00017 -0.00012 0.00143
Sb17 -0.00294 -0.00048 0.00383
Sb18 -0.00082 0.00002 -0.00669
Sb19 0.00094 -0.00002 0.00159
Sb20 0.00137 0.00007 -0.00117
Sb21 -0.00026 -0.00003 0.00023
Sb22 0.00032 -0.00008 0.00138
Sb23 -0.00071 0.00005 -0.00027
Sb24 -0.00070 0.00001 -0.00011
Sb25 -0.02127 -0.00315 0.05078
Sb26 -0.00136 0.00009 -0.00134
Sb27 0.00144 -0.00011 0.00083
Sb28 0.00098 -0.00007 0.00132
Sb29 -0.00607 0.00408 -0.08573
Sb30 -0.00054 -0.00043 0.00392
Sb31 0.00036 -0.00021 0.00014
Sb32 0.00033 -0.00001 0.00013
Sb33 0.00062 -0.00003 0.00093
Sb34 -0.00040 0.00011 0.00020
Sb35 -0.00006 -0.00003 0.00051
Sb36 -0.00003 -0.00008 0.00016
Sb37 -0.00026 -0.00003 0.00099
Sb38 0.00038 -0.00014 -0.00001
Sb39 0.00021 0.00006 0.00011
Tl1 0.00012 -0.00001 0.00045
Tl2 -0.00009 0.00003 -0.00021
Tl3 0.00015 -0.00005 -0.00054
Tl4 -0.00012 -0.00005 -0.00023
Tl5 -0.00047 -0.00031 0.00040
Tl6 0.00019 0.00005 0.00084
Tl7 -0.00002 -0.00012 0.00001
Tl8 -0.00011 -0.00022 0.00008
Tl9 -0.00086 -0.00008 0.00119
Tl10 -0.00007 0.00007 0.00000
Tl11 -0.00031 0.00000 -0.00016
Tl12 0.00066 -0.00019 -0.00050
Bi1 0.00011 -0.00006 -0.00068
Bi2 -0.00099 0.00020 -0.00309
Bi3 0.02708 -0.00032 0.02760
Bi4 0.00025 0.00022 -0.00042
Bi5 -0.00003 0.00015 -0.00013
Bi6 0.00042 0.00003 -0.00028
Bi7 0.00013 0.00016 -0.00014
Bi8 -0.00013 0.00002 -0.00048
Bi9 0.00050 0.00016 0.00009

Sb30 moved by 0.00000 -0.01500 0.00000; energy -502522.373950
Sb1 -0.00052 0.00073 0.00028
Sb2 -0.00072 0.00026 -0.00005
Sb3 -0.00052 0.00014 -0.00016
Sb4 -0.00060 0.00046 0.00022
Sb5 -0.00175 -0.05197 0.00058
Sb6 0.00040 -0.00020 0.00004
Sb7 0.00037 -0.00060 -0.00031
Sb8 0.00044 -0.00036 -0.00018
Sb9 0.00025 -0.00031 0.00023
Sb10 0.00015 -0.00812 -0.00106
Sb11 -0.00019 0.00006 0.00004
Sb12 -0.00076 0.00267 0.00039
Sb13 -0.00034 0.00019 0.00027
Sb14 -0.00029 0.00112 -0.00013
Sb15 -0.00102 0.00032 -0.00019
Sb16 0.00019 -0.00018 0.00042
Sb17 0.00071 -0.00135 -0.00029
Sb18 0.00067 -0.00178 0.00024
Sb19 0.00102 -0.00025 0.00008
Sb20 0.00122 -0.00201 -0.00159
Sb21 -0.00031 -0.00012 0.00014
Sb22 -0.00062 0.00010 0.00053
Sb23 -0.00042 0.00030 -0.00004
Sb24 -0.00053 0.00007 0.00022
Sb25 -0.00033 0.00456 -0.00003
Sb26 -0.00067 -0.00736 -0.00001
Sb27 0.00065 -0.00039 0.00020
Sb28 0.00063 -0.00082 -0.00038
Sb29 0.00070 -0.00884 0.00003
Sb30 0.00120 0.06879 -0.00099
Sb31 0.00039 -0.00094 -0.00070
Sb32 0.00034 -0.00003 0.00003
Sb33 0.00055 -0.00002 0.00092
Sb34 -0.00031 0.00016 0.00036
Sb35 0.00006 0.00419 0.00084
Sb36 -0.00013 -0.00013 -0.00014
Sb37 -0.00020 0.00116 0.00131
Sb38 0.00029 -0.00016 -0.00011
Sb39 0.00002 -0.00001 -0.00012
Tl1 0.00004 -0.00003 0.00053
Tl2 -0.00007 0.00009 -0.00034
Tl3 0.00018 -0.00010 -0.00052
Tl4 -0.00012 -0.00008 -0.00017
Tl5 -0.00045 -0.00030 0.00042
Tl6 0.00016 -0.00003 0.00070
Tl7 -0.00001 -0.00010 0.00000
Tl8 0.00000 -0.00022 0.00008
Tl9 -0.00073 -0.00005 0.00132
Tl10 0.00001 -0.00028 -0.00011
Tl11 -0.00043 0.00008 -0.00024
Tl12 0.00072 -0.00027 -0.00045
Bi1 0.00010 -0.00025 -0.00069
Bi2 -0.00042 0.00034 -0.00036
Bi3 -0.00036 0.00068 0.00003
Bi4 0.00019 0.00022 -0.00048
Bi5 -0.00002 0.00021 -0.00027
Bi6 0.00031 -0.00002 -0.00034
Bi7 0.00028 0.00009 -0.00004
Bi8 -0.00013 0.00007 -0.00045
Bi9 0.00069 0.00064 0.00055

Sb30 moved by 0.00000 0.01500 0.00000; energy -502522.373882
Sb1 -0.00055 -0.00070 0.00022
Sb2 -0.00081 -0.00027 -0.00008
Sb3 -0.00056 -0.00004 -0.00011
Sb4 -0.00064 -0.00054 0.00003
Sb5 -0.00177 0.05197 0.00051
Sb6 0.00047 0.00026 0.00004
Sb7 0.00045 0.00062 -0.00022
Sb8 0.00052 0.00035 -0.00009
Sb9 0.00036 0.00039 0.00044
Sb10 0.00014 0.00804 -0.00104
Sb11 0.00002 0.00008 0.00011
Sb12 -0.00086 -0.00277 0.00042
Sb13 -0.00043 -0.00005 0.00024
Sb14 -0.00020 -0.00126 -0.00029
Sb15 -0.00106 0.00042 -0.00028
Sb16 0.00031 0.00013 0.00038
Sb17 0.00075 0.00135 -0.00038
Sb18 0.00072 0.00175 0.00042
Sb19 0.00112 0.00016 0.00020
Sb20 0.00124 0.00210 -0.00153
Sb21 -0.00024 -0.00003 0.00021
Sb22 -0.00072 -0.00008 0.00032
Sb23 -0.00045 -0.00021 -0.00004
Sb24 -0.00058 -0.00007 0.00020
Sb25 -0.00049 -0.00461 -0.00028
Sb26 -0.00099 0.00742 -0.00012
Sb27 0.00065 0.00028 0.00019
Sb28 0.00070 0.00076 -0.00035
Sb29 0.00080 0.00891 0.00016
Sb30 0.00151 -0.06881 -0.00066
Sb31 0.00034 0.00078 -0.00079
Sb32 0.00036 0.00008 0.00003
Sb33 0.00059 -0.00004 0.00095
Sb34 -0.00044 0.00007 0.00026
Sb35 -0.00014 -0.00429 0.00091
Sb36 -0.00007 0.00000 -0.00006
Sb37 -0.00008 -0.00121 0.00137
Sb38 0.00032 0.00013 -0.00018
Sb39 0.00019 0.00019 0.00000
Tl1 0.00010 0.00003 0.00057
Tl2 -0.00005 -0.00011 -0.00037
Tl3 0.00021 -0.00001 -0.00050
Tl4 -0.00016 -0.00007 -0.00011
Tl5 -0.00048 -0.00027 0.00048
Tl6 0.00019 0.00010 0.00067
Tl7 -0.00011 -0.00014 0.00002
Tl8 0.00001 -0.00023 0.00007
Tl9 -0.00088 -0.00006 0.00125
Tl10 -0.00007 0.00036 -0.00019
Tl11 -0.00032 0.00000 -0.00027
Tl12 0.00071 -0.00010 -0.00052
Bi1 0.00019 0.00032 -0.00070
Bi2 -0.00052 -0.00025 -0.00036
Bi3 -0.00040 -0.00062 -0.00019
Bi4 0.00032 0.00019 -0.00046
Bi5 -0.00021 0.00003 -0.00039
Bi6 0.00027 0.00000 -0.00024
Bi7 0.00019 0.00007 -0.00005
Bi8 -0.00014 -0.00005 -0.00045
Bi9 0.00065 -0.00042 0.00065

Sb30 moved by -0.01473 0.00286 0.00003; energy -502522.373762
Sb1 -0.00020 -0.00012 0.00004
Sb2 -0.00051 -0.00003 0.00001
Sb3 -0.00042 0.00001 -0.00011
Sb4 -0.00014 -0.00017 -0.00030
Sb5 -0.02825 0.01024 0.02323
Sb6 0.00013 0.00006 -0.00005
Sb7 -0.00054 0.00015 -0.00029
Sb8 0.00200 0.00009 -0.00046
Sb9 -0.00779 0.00018 0.00291
Sb10 -0.00504 0.00148 0.00294
Sb11 -0.00009 0.00006 0.00014
Sb12 0.00161 -0.00058 0.00041
Sb13 -0.00023 0.00006 0.00029
Sb14 0.00179 -0.00035 -0.00154
Sb15 -0.00096 0.00047 -0.00029
Sb16 -0.00009 -0.00003 0.00037
Sb17 -0.00028 0.00028 -0.00055
Sb18 -0.00553 0.00028 -0.00108
Sb19 -0.00587 0.00004 0.00261
Sb20 -0.00572 0.00040 -0.00595
Sb21 -0.00037 -0.00012 0.00017
Sb22 0.00007 -0.00002 0.00069
Sb23 -0.00009 0.00000 0.00004
Sb24 -0.00050 -0.00001 0.00015
Sb25 0.00048 -0.00092 0.00097
Sb26 -0.03241 0.00155 -0.02173
Sb27 0.00058 0.00006 0.00030
Sb28 -0.00002 0.00006 -0.00014
Sb29 -0.00436 0.00173 0.00180
Sb30 0.08337 -0.01355 -0.00527
Sb31 0.00196 0.00010 -0.00156
Sb32 0.00030 0.00007 -0.00002
Sb33 0.00046 0.00003 0.00091
Sb34 -0.00040 0.00012 0.00031
Sb35 0.00483 -0.00074 0.00072
Sb36 -0.00024 -0.00002 -0.00015
Sb37 -0.00029 -0.00030 0.00152
Sb38 0.00021 0.00004 -0.00006
Sb39 0.00002 0.00005 -0.00003
Tl1 0.00008 0.00004 0.00058
Tl2 -0.00011 -0.00006 -0.00062
Tl3 0.00007 -0.00002 -0.00047
Tl4 -0.00009 -0.00012 -0.00019
Tl5 -0.00047 -0.00025 0.00042
Tl6 0.00002 0.00000 0.00048
Tl7 0.00004 -0.00016 -0.00011
Tl8 -0.00003 -0.00022 0.00011
Tl9 -0.00081 -0.00011 0.00134
Tl10 -0.00033 0.00010 0.00004
Tl11 -0.00031 0.00005 -0.00020
Tl12 0.00061 -0.00017 -0.00048
Bi1 0.00009 0.00005 -0.00078
Bi2 -0.00025 -0.00002 -0.00041
Bi3 0.00175 -0.00011 -0.00037
Bi4 0.00027 0.00016 -0.00050
Bi5 -0.00011 0.00010 -0.00034
Bi6 0.00041 -0.00002 -0.00023
Bi7 0.00027 0.00008 -0.00003
Bi8 -0.00005 -0.00002 -0.00046
Bi9 0.00146 0.00000 0.00131

Sb30 moved by 0.01473 -0.00286 -0.00003; energy -502522.373833
Sb1 -0.00085 0.00015 0.00045
Sb2 -0.00101 0.00002 -0.00014
Sb3 -0.00065 0.00009 -0.00016
Sb4 -0.00124 0.00009 0.00038
Sb5 0.02608 -0.00967 -0.02341
Sb6 0.00074 -0.00001 0.00013
Sb7 0.00135 -0.00013 -0.00024
Sb8 -0.00099 -0.00010 0.00024
Sb9 0.00821 -0.00006 -0.00215
Sb10 0.00536 -0.00156 -0.00505
Sb11 -0.00008 0.00009 0.00001
Sb12 -0.00320 0.00048 0.00040
Sb13 -0.00055 0.00008 0.00022
Sb14 -0.00230 0.00020 0.00107
Sb15 -0.00112 0.00027 -0.00018
Sb16 0.00058 -0.00002 0.00043
Sb17 0.00174 -0.00028 -0.00013
Sb18 0.00680 -0.00032 0.00171
Sb19 0.00812 -0.00014 -0.00227
Sb20 0.00818 -0.00030 0.00279
Sb21 -0.00019 -0.00003 0.00018
Sb22 -0.00139 0.00004 0.00017
Sb23 -0.00078 0.00009 -0.00013
Sb24 -0.00061 0.00000 0.00028
Sb25 -0.00131 0.00083 -0.00117
Sb26 0.03284 -0.00144 0.02305
Sb27 0.00072 -0.00016 0.00009
Sb28 0.00135 -0.00011 -0.00058
Sb29 0.00581 -0.00168 -0.00165
Sb30 -0.08384 0.01295 0.00347
Sb31 -0.00120 -0.00026 0.00006
Sb32 0.00040 -0.00003 0.00007
Sb33 0.00069 -0.00009 0.00095
Sb34 -0.00036 0.00011 0.00032
Sb35 -0.00493 0.00063 0.00104
Sb36 0.00004 -0.00011 -0.00004
Sb37 0.00004 0.00024 0.00118
Sb38 0.00040 -0.00007 -0.00023
Sb39 0.00020 0.00013 -0.00008
Tl1 0.00006 -0.00004 0.00053
Tl2 -0.00003 0.00003 -0.00010
Tl3 0.00033 -0.00009 -0.00055
Tl4 -0.00020 -0.00003 -0.00010
Tl5 -0.00046 -0.00032 0.00049
Tl6 0.00035 0.00007 0.00089
Tl7 -0.00017 -0.00008 0.00014
Tl8 0.00004 -0.00024 0.00004
Tl9 -0.00079 -0.00001 0.00123
Tl10 0.00026 -0.00002 -0.00034
Tl11 -0.00044 0.00003 -0.00031
Tl12 0.00082 -0.00021 -0.00050
Bi1 0.00019 0.00001 -0.00063
Bi2 -0.00070 0.00011 -0.00031
Bi3 -0.00252 0.00016 0.00022
Bi4 0.00025 0.00026 -0.00044
Bi5 -0.00012 0.00014 -0.00032
Bi6 0.00018 -0.00001 -0.00036
Bi7 0.00020 0.00007 -0.00006
Bi8 -0.00021 0.00004 -0.00044
Bi9 -0.00010 0.00022 -0.00013

Sb30 moved by -0.00173 0.00083 -0.01488; energy -502522.373755
Sb1 -0.00075 -0.00001 0.00057
Sb2 -0.00074 -0.00002 0.00013
Sb3 -0.00051 0.00005 0.00004
Sb4 -0.00105 -0.00003 -0.00003
Sb5 0.01847 0.00283 -0.05131
Sb6 0.00039 0.00003 -0.00012
Sb7 0.00031 0.00001 -0.00055
Sb8 0.00007 0.00002 -0.00174
Sb9 0.00139 0.00005 0.00724
Sb10 0.00133 0.00035 -0.00477
Sb11 -0.00013 0.00007 0.00003
Sb12 -0.00050 -0.00020 0.00305
Sb13 -0.00035 0.00006 0.00032
Sb14 -0.00126 -0.00010 -0.00363
Sb15 -0.00099 0.00038 -0.00015
Sb16 0.00031 -0.00002 0.00025
Sb17 0.00116 0.00009 -0.00126
Sb18 -0.00417 0.00001 -0.00207
Sb19 0.00301 -0.00001 0.00717
Sb20 -0.00098 0.00011 -0.00491
Sb21 -0.00026 -0.00008 0.00010
Sb22 -0.00036 0.00006 0.00063
Sb23 -0.00034 0.00003 0.00021
Sb24 -0.00059 -0.00001 0.00026
Sb25 0.00107 -0.00021 -0.00254
Sb26 -0.02612 0.00049 -0.02899
Sb27 0.00061 -0.00002 0.00003
Sb28 0.00004 0.00000 -0.00097
Sb29 0.00450 0.00048 -0.00417
Sb30 0.00593 -0.00392 0.08518
Sb31 -0.00033 -0.00009 -0.00340
Sb32 0.00040 0.00002 0.00002
Sb33 0.00041 0.00001 0.00072
Sb34 -0.00043 0.00017 0.00033
Sb35 -0.00008 -0.00024 0.00326
Sb36 -0.00011 -0.00007 -0.00017
Sb37 -0.00003 -0.00007 0.00257
Sb38 0.00021 0.00002 -0.00024
Sb39 0.00016 0.00008 -0.00009
Tl1 0.00007 0.00004 0.00064
Tl2 0.00011 -0.00003 -0.00073
Tl3 0.00029 -0.00003 -0.00041
Tl4 -0.00018 -0.00010 -0.00014
Tl5 -0.00038 -0.00029 0.00045
Tl6 -0.00001 -0.00001 0.00032
Tl7 -0.00011 -0.00014 0.00010
Tl8 0.00011 -0.00024 -0.00007
Tl9 -0.00073 -0.00004 0.00151
Tl10 -0.00010 0.00006 -0.00047
Tl11 -0.00032 0.00008 -0.00027
Tl12 0.00075 -0.00017 -0.00041
Bi1 0.00021 0.00007 -0.00120
Bi2 -0.00053 0.00002 -0.00003
Bi3 -0.00032 0.00007 -0.00071
Bi4 0.00024 0.00024 -0.00058
Bi5 -0.00024 0.00006 -0.00037
Bi6 0.00013 -0.00005 -0.00021
Bi7 0.00028 0.00003 -0.00001
Bi8 -0.00013 -0.00001 -0.00039
Bi9 0.00115 0.00013 0.00199

Sb30 moved by 0.00173 -0.00083 0.01488; energy -502522.373826
Sb1 -0.00028 0.00004 -0.00007
Sb2 -0.00079 0.00001 -0.00025
Sb3 -0.00056 0.00005 -0.00031
Sb4 -0.00023 -0.00006 0.00018
Sb5 -0.02127 -0.00303 0.05099
Sb6 0.00048 0.00002 0.00019
Sb7 0.00050 0.00001 0.00002
Sb8 0.00089 -0.00003 0.00138
Sb9 -0.00080 0.00005 -0.00663
Sb10 -0.00099 -0.00043 0.00262
Sb11 -0.00005 0.00007 0.00012
Sb12 -0.00110 0.00009 -0.00219
Sb13 -0.00043 0.00008 0.00020
Sb14 0.00078 -0.00005 0.00325
Sb15 -0.00108 0.00036 -0.00031
Sb16 0.00019 -0.00003 0.00055
Sb17 0.00030 -0.00008 0.00056
Sb18 0.00544 -0.00004 0.00267
Sb19 -0.00100 -0.00008 -0.00694
Sb20 0.00342 -0.00002 0.00173
Sb21 -0.00030 -0.00007 0.00025
Sb22 -0.00097 -0.00003 0.00024
Sb23 -0.00054 0.00006 -0.00029
Sb24 -0.00052 0.00001 0.00016
Sb25 -0.00191 0.00017 0.00231
Sb26 0.02585 -0.00042 0.02952
Sb27 0.00069 -0.00008 0.00035
Sb28 0.00128 -0.00005 0.00024
Sb29 -0.00299 -0.00039 0.00423
Sb30 -0.00516 0.00408 -0.08583
Sb31 0.00112 -0.00008 0.00195
Sb32 0.00031 0.00003 0.00003
Sb33 0.00074 -0.00007 0.00114
Sb34 -0.00033 0.00006 0.00030
Sb35 -0.00002 0.00014 -0.00148
Sb36 -0.00009 -0.00006 -0.00003
Sb37 -0.00022 0.00001 0.00014
Sb38 0.00039 -0.00005 -0.00005
Sb39 0.00006 0.00010 -0.00002
Tl1 0.00007 -0.00004 0.00047
Tl2 -0.00025 0.00001 0.00002
Tl3 0.00011 -0.00008 -0.00060
Tl4 -0.00010 -0.00006 -0.00015
Tl5 -0.00055 -0.00027 0.00046
Tl6 0.00038 0.00007 0.00104
Tl7 -0.00001 -0.00010 -0.00007
Tl8 -0.00009 -0.00021 0.00021
Tl9 -0.00087 -0.00007 0.00107
Tl10 0.00003 0.00002 0.00017
Tl11 -0.00042 0.00000 -0.00025
Tl12 0.00069 -0.00021 -0.00057
Bi1 0.00007 -0.00001 -0.00020
Bi2 -0.00042 0.00007 -0.00069
Bi3 -0.00045 -0.00001 0.00056
Bi4 0.00028 0.00017 -0.00037
Bi5 0.00001 0.00018 -0.00029
Bi6 0.00045 0.00002 -0.00038
Bi7 0.00019 0.00013 -0.00008
Bi8 -0.00013 0.00003 -0.00051
Bi9 0.00019 0.00008 -0.00078

Sb31 moved by 0.00000 -0.01500 0.00000; energy -502522.373970
Sb1 -0.00053 0.00048 0.00033
Sb2 -0.00082 0.00007 -0.00001
Sb3 -0.00057 0.00012 -0.00018
Sb4 -0.00064 0.00067 0.00009
Sb5 -0.00099 0.00034 -0.00030
Sb6 0.00049 -0.00004 0.00001
Sb7 0.00043 -0.00024 -0.00032
Sb8 0.00053 -0.00067 -0.00012
Sb9 0.00027 -0.00191 0.00029
Sb10 0.00013 -0.00028 -0.00107
Sb11 -0.00010 0.00007 0.00007
Sb12 -0.00076 0.00025 0.00033
Sb13 -0.00041 0.00012 0.00029
Sb14 -0.00021 0.00048 -0.00017
Sb15 -0.00104 0.00052 -0.00019
Sb16 0.00024 -0.00014 0.00039
Sb17 0.00068 -0.00045 -0.00025
Sb18 0.00077 -0.00132 0.00031
Sb19 0.00118 -0.01019 0.00012
Sb20 0.00135 0.00034 -0.00149
Sb21 -0.00023 -0.00012 0.00011
Sb22 -0.00065 0.00032 0.00047
Sb23 -0.00045 0.00019 -0.00003
Sb24 -0.00059 0.00002 0.00022
Sb25 -0.00045 0.00018 -0.00012
Sb26 -0.00071 0.00383 -0.00020
Sb27 0.00066 -0.00020 0.00016
Sb28 0.00067 -0.00035 -0.00039
Sb29 0.00062 -0.00079 0.00020
Sb30 0.00056 -0.00087 0.00000
Sb31 0.00095 0.06433 -0.00166
Sb32 0.00040 0.00001 0.00009
Sb33 0.00064 -0.00040 0.00096
Sb34 -0.00038 0.00007 0.00029
Sb35 -0.00029 0.00001 0.00082
Sb36 -0.00010 -0.00010 -0.00004
Sb37 -0.00012 -0.00649 0.00127
Sb38 0.00034 -0.00015 -0.00011
Sb39 0.00014 0.00007 -0.00011
Tl1 0.00013 0.00005 0.00055
Tl2 -0.00011 0.00003 -0.00041
Tl3 0.00017 -0.00017 -0.00048
Tl4 -0.00018 -0.00004 -0.00012
Tl5 -0.00044 -0.00038 0.00048
Tl6 0.00021 -0.00240 0.00063
Tl7 -0.00011 0.00002 0.00002
Tl8 0.00003 -0.00021 0.00007
Tl9 -0.00079 0.00020 0.00126
Tl10 -0.00002 -0.00004 -0.00015
Tl11 -0.00041 0.00003 -0.00023
Tl12 0.00071 -0.00023 -0.00047
Bi1 0.00021 -0.00069 -0.00065
Bi2 -0.00043 0.00017 -0.00040
Bi3 -0.00039 0.00272 -0.00010
Bi4 0.00024 -0.00003 -0.00045
Bi5 -0.00013 0.00019 -0.00042
Bi6 0.00023 -0.00005 -0.00035
Bi7 0.00025 0.00011 -0.00002
Bi8 -0.00021 0.00009 -0.00043
Bi9 0.00006 -0.04715 0.00165

Sb31 moved by 0.00000 0.01500 0.00000; energy -502522.373928
Sb1 -0.00052 -0.00044 0.00017
Sb2 -0.00071 -0.00008 -0.00012
Sb3 -0.00050 -0.00002 -0.00009
Sb4 -0.00060 -0.00076 0.00011
Sb5 -0.00104 -0.00034 -0.00052
Sb6 0.00039 0.00009 0.00007
Sb7 0.00038 0.00026 -0.00020
Sb8 0.00049 0.00066 -0.00011
Sb9 0.00035 0.00200 0.00034
Sb10 0.00016 0.00020 -0.00096
Sb11 -0.00007 0.00007 0.00008
Sb12 -0.00085 -0.00035 0.00046
Sb13 -0.00037 0.00002 0.00022
Sb14 -0.00027 -0.00063 -0.00021
Sb15 -0.00104 0.00022 -0.00028
Sb16 0.00026 0.00009 0.00041
Sb17 0.00078 0.00045 -0.00043
Sb18 0.00061 0.00128 0.00036
Sb19 0.00096 0.01010 0.00012
Sb20 0.00123 -0.00024 -0.00162
Sb21 -0.00032 -0.00003 0.00025
Sb22 -0.00069 -0.00030 0.00039
Sb23 -0.00043 -0.00010 -0.00006
Sb24 -0.00053 -0.00002 0.00020
Sb25 -0.00044 -0.00023 -0.00013
Sb26 -0.00062 -0.00378 -0.00003
Sb27 0.00064 0.00010 0.00023
Sb28 0.00067 0.00030 -0.00033
Sb29 0.00082 0.00087 0.00001
Sb30 0.00054 0.00085 0.00011
Sb31 0.00111 -0.06448 -0.00142
Sb32 0.00031 0.00004 -0.00004
Sb33 0.00055 0.00034 0.00089
Sb34 -0.00038 0.00016 0.00034
Sb35 0.00018 -0.00011 0.00084
Sb36 -0.00009 -0.00002 -0.00015
Sb37 -0.00038 0.00643 0.00132
Sb38 0.00027 0.00012 -0.00018
Sb39 0.00008 0.00011 -0.00001
Tl1 0.00002 -0.00006 0.00055
Tl2 -0.00007 -0.00005 -0.00034
Tl3 0.00023 0.00006 -0.00055
Tl4 -0.00010 -0.00012 -0.00017
Tl5 -0.00049 -0.00019 0.00043
Tl6 0.00018 0.00246 0.00073
Tl7 -0.00001 -0.00027 0.00001
Tl8 -0.00002 -0.00025 0.00008
Tl9 -0.00081 -0.00032 0.00131
Tl10 -0.00005 0.00012 -0.00014
Tl11 -0.00034 0.00005 -0.00027
Tl12 0.00072 -0.00014 -0.00051
Bi1 0.00003 0.00076 -0.00074
Bi2 -0.00051 -0.00009 -0.00032
Bi3 -0.00039 -0.00267 -0.00004
Bi4 0.00028 0.00045 -0.00049
Bi5 -0.00011 0.00005 -0.00023
Bi6 0.00036 0.00003 -0.00024
Bi7 0.00023 0.00005 -0.00007
Bi8 -0.00005 -0.00007 -0.00047
Bi9 -0.00001 0.04737 0.00145

Sb31 moved by -0.01473 0.00286 0.00003; energy -502522.373811
Sb1 -0.00034 -0.00008 0.00010
Sb2 -0.00059 0.00000 0.00000
Sb3 -0.00039 0.00009 -0.00009
Sb4 -0.00024 -0.00019 -0.00014
Sb5 0.00028 -0.00011 -0.00061
Sb6 0.00029 0.00007 -0.00012
Sb7 0.00000 0.00003 -0.00021
Sb8 -0.00060 0.00016 -0.00010
Sb9 -0.00763 0.00047 -0.00185
Sb10 -0.00689 -0.00005 0.00172
Sb11 -0.00012 0.00011 0.00003
Sb12 -0.00026 -0.00005 0.00052
Sb13 -0.00023 0.00006 0.00029
Sb14 0.00231 -0.00019 -0.00077
Sb15 -0.00103 0.00031 -0.00025
Sb16 0.00012 -0.00004 0.00040
Sb17 0.00049 0.00004 -0.00034
Sb18 -0.00030 0.00029 0.00004
Sb19 -0.00541 0.00198 0.00313
Sb20 -0.00646 -0.00009 0.00112
Sb21 -0.00034 -0.00007 0.00027
Sb22 -0.00021 -0.00003 0.00048
Sb23 -0.00032 0.00002 -0.00004
Sb24 -0.00060 -0.00004 0.00015
Sb25 -0.00001 -0.00005 0.00024
Sb26 0.00073 -0.00070 0.00041
Sb27 0.00051 -0.00005 0.00029
Sb28 0.00025 0.00005 -0.00047
Sb29 -0.00013 0.00007 0.00018
Sb30 0.00216 0.00018 -0.00080
Sb31 0.07912 -0.01267 -0.00217
Sb32 0.00018 0.00000 -0.00002
Sb33 -0.00066 0.00004 0.00055
Sb34 -0.00021 0.00016 0.00033
Sb35 0.00134 -0.00007 -0.00046
Sb36 -0.00020 -0.00011 -0.00004
Sb37 -0.03427 0.00133 -0.01938
Sb38 0.00015 0.00003 -0.00018
Sb39 0.00003 0.00011 -0.00012
Tl1 0.00007 -0.00002 0.00073
Tl2 0.00159 0.00002 -0.00032
Tl3 0.00018 -0.00003 -0.00051
Tl4 0.00001 -0.00013 -0.00004
Tl5 -0.00015 -0.00027 0.00062
Tl6 -0.00123 0.00046 0.00232
Tl7 -0.00017 -0.00009 0.00010
Tl8 -0.00003 -0.00020 0.00011
Tl9 -0.00087 -0.00009 0.00113
Tl10 -0.00212 0.00000 -0.00206
Tl11 -0.00049 0.00004 -0.00019
Tl12 0.00071 -0.00017 -0.00016
Bi1 -0.00017 0.00018 -0.00143
Bi2 -0.00037 0.00005 -0.00038
Bi3 0.00251 -0.00053 -0.00019
Bi4 0.00037 0.00029 -0.00048
Bi5 -0.00012 0.00010 -0.00022
Bi6 0.00007 0.00000 -0.00071
Bi7 0.00021 0.00005 -0.00010
Bi8 -0.00007 0.00000 -0.00038
Bi9 -0.02043 0.00933 0.02009

Sb31 moved by 0.01473 -0.00286 -0.00003; energy -502522.373843
Sb1 -0.00071 0.00011 0.00038
Sb2 -0.00094 0.00000 -0.00013
Sb3 -0.00069 0.00001 -0.00018
Sb4 -0.00100 0.00011 0.00033
Sb5 -0.00248 0.00012 -0.00041
Sb6 0.00058 -0.00002 0.00019
Sb7 0.00081 -0.00001 -0.00031
Sb8 0.00161 -0.00018 -0.00013
Sb9 0.00808 -0.00039 0.00244
Sb10 0.00704 0.00001 -0.00363
Sb11 -0.00005 0.00004 0.00012
Sb12 -0.00135 -0.00005 0.00027
Sb13 -0.00055 0.00008 0.00021
Sb14 -0.00281 0.00005 0.00039
Sb15 -0.00104 0.00042 -0.00021
Sb16 0.00038 -0.00002 0.00040
Sb17 0.00097 -0.00004 -0.00033
Sb18 0.00166 -0.00033 0.00063
Sb19 0.00750 -0.00211 -0.00295
Sb20 0.00917 0.00017 -0.00411
Sb21 -0.00021 -0.00007 0.00008
Sb22 -0.00112 0.00005 0.00039
Sb23 -0.00056 0.00006 -0.00005
Sb24 -0.00051 0.00004 0.00027
Sb25 -0.00086 0.00000 -0.00049
Sb26 -0.00209 0.00069 -0.00042
Sb27 0.00079 -0.00005 0.00010
Sb28 0.00109 -0.00011 -0.00025
Sb29 0.00155 0.00001 0.00003
Sb30 -0.00101 -0.00019 0.00097
Sb31 -0.08030 0.01201 -0.00121
Sb32 0.00053 0.00004 0.00007
Sb33 0.00180 -0.00010 0.00129
Sb34 -0.00055 0.00007 0.00030
Sb35 -0.00144 -0.00005 0.00206
Sb36 0.00001 -0.00002 -0.00015
Sb37 0.03623 -0.00133 0.02346
Sb38 0.00045 -0.00006 -0.00011
Sb39 0.00019 0.00006 0.00001
Tl1 0.00008 0.00001 0.00038
Tl2 -0.00174 -0.00005 -0.00041
Tl3 0.00022 -0.00008 -0.00050
Tl4 -0.00030 -0.00002 -0.00024
Tl5 -0.00077 -0.00030 0.00029
Tl6 0.00163 -0.00039 -0.00099
Tl7 0.00004 -0.00015 -0.00006
Tl8 0.00004 -0.00025 0.00003
Tl9 -0.00073 -0.00002 0.00145
Tl10 0.00201 0.00007 0.00176
Tl11 -0.00026 0.00004 -0.00032
Tl12 0.00073 -0.00021 -0.00083
Bi1 0.00046 -0.00011 0.00001
Bi2 -0.00057 0.00004 -0.00035
Bi3 -0.00325 0.00060 0.00005
Bi4 0.00014 0.00012 -0.00047
Bi5 -0.00010 0.00014 -0.00045
Bi6 0.00052 -0.00002 0.00012
Bi7 0.00027 0.00011 0.00001
Bi8 -0.00019 0.00002 -0.00052
Bi9 0.02161 -0.00862 -0.01829

Sb31 moved by -0.00173 0.00083 -0.01488; energy -502522.373785
Sb1 -0.00074 0.00000 0.00066
Sb2 -0.00072 0.00000 0.00009
Sb3 -0.00054 0.00000 -0.00007
Sb4 -0.00097 -0.00013 0.00038
Sb5 -0.00229 0.00003 -0.00176
Sb6 0.00042 0.00003 -0.00005
Sb7 0.00040 0.00002 -0.00050
Sb8 0.00054 0.00005 -0.00034
Sb9 -0.00459 0.00012 -0.00238
Sb10 0.00306 0.00000 0.00618
Sb11 -0.00008 0.00008 0.00022
Sb12 -0.00066 -0.00017 0.00077
Sb13 -0.00037 0.00008 0.00034
Sb14 -0.00080 -0.00005 -0.00207
Sb15 -0.00108 0.00039 -0.00024
Sb16 0.00021 0.00005 0.00020
Sb17 0.00076 0.00015 -0.00075
Sb18 0.00130 0.00004 -0.00088
Sb19 0.00602 0.00045 -0.00580
Sb20 0.00273 -0.00010 0.00574
Sb21 -0.00025 -0.00010 0.00018
Sb22 -0.00059 -0.00002 0.00067
Sb23 -0.00051 0.00003 0.00003
Sb24 -0.00053 -0.00001 0.00021
Sb25 -0.00028 -0.00007 0.00034
Sb26 0.00049 -0.00013 -0.00239
Sb27 0.00067 -0.00004 0.00011
Sb28 0.00065 0.00000 -0.00054
Sb29 0.00005 0.00014 -0.00075
Sb30 -0.00009 0.00009 -0.00268
Sb31 0.00929 -0.00371 0.08467
Sb32 0.00039 0.00005 -0.00003
Sb33 -0.00035 -0.00003 0.00044
Sb34 -0.00043 0.00013 0.00033
Sb35 -0.00122 -0.00007 -0.00256
Sb36 -0.00015 -0.00006 -0.00016
Sb37 -0.02798 0.00044 -0.02412
Sb38 0.00036 0.00000 -0.00019
Sb39 0.00008 0.00010 -0.00008
Tl1 0.00008 0.00000 0.00069
Tl2 -0.00108 0.00006 -0.00397
Tl3 0.00022 -0.00006 -0.00020
Tl4 -0.00017 -0.00011 -0.00018
Tl5 -0.00006 -0.00033 0.00068
Tl6 0.00180 0.00014 -0.00147
Tl7 -0.00022 -0.00015 -0.00005
Tl8 0.00001 -0.00016 -0.00009
Tl9 -0.00092 -0.00009 0.00186
Tl10 -0.00074 0.00004 -0.00160
Tl11 -0.00035 0.00006 -0.00038
Tl12 0.00093 -0.00027 -0.00099
Bi1 -0.00083 0.00009 -0.00162
Bi2 -0.00043 -0.00007 -0.00011
Bi3 -0.00018 -0.00012 0.00309
Bi4 0.00019 0.00024 -0.00045
Bi5 0.00016 0.00014 -0.00071
Bi6 -0.00014 0.00001 -0.00026
Bi7 0.00028 0.00009 -0.00005
Bi8 -0.00016 -0.00002 -0.00043
Bi9 0.01944 0.00273 -0.04696

Sb31 moved by 0.00173 -0.00083 0.01488; energy -502522.373782
Sb1 -0.00031 0.00003 -0.00017
Sb2 -0.00080 -0.00001 -0.00021
Sb3 -0.00053 0.00010 -0.00019
Sb4 -0.00024 0.00004 -0.00017
Sb5 0.00016 -0.00003 0.00078
Sb6 0.00045 0.00002 0.00013
Sb7 0.00040 0.00000 -0.00002
Sb8 0.00047 -0.00006 0.00011
Sb9 0.00508 -0.00003 0.00296
Sb10 -0.00278 -0.00007 -0.00829
Sb11 -0.00009 0.00006 -0.00007
Sb12 -0.00094 0.00006 0.00003
Sb13 -0.00041 0.00005 0.00017
Sb14 0.00032 -0.00009 0.00170
Sb15 -0.00099 0.00035 -0.00022
Sb16 0.00029 -0.00010 0.00059
Sb17 0.00070 -0.00015 0.00006
Sb18 0.00006 -0.00007 0.00154
Sb19 -0.00387 -0.00052 0.00588
Sb20 -0.00028 0.00020 -0.00891
Sb21 -0.00031 -0.00005 0.00017
Sb22 -0.00075 0.00004 0.00020
Sb23 -0.00037 0.00006 -0.00012
Sb24 -0.00059 0.00001 0.00021
Sb25 -0.00060 0.00002 -0.00057
Sb26 -0.00187 0.00021 0.00234
Sb27 0.00063 -0.00006 0.00028
Sb28 0.00069 -0.00005 -0.00018
Sb29 0.00138 -0.00006 0.00093
Sb30 0.00117 -0.00010 0.00268
Sb31 -0.00875 0.00370 -0.08701
Sb32 0.00031 0.00000 0.00008
Sb33 0.00152 -0.00003 0.00139
Sb34 -0.00033 0.00010 0.00030
Sb35 0.00114 -0.00004 0.00427
Sb36 -0.00005 -0.00006 -0.00004
Sb37 0.02898 -0.00049 0.02730
Sb38 0.00025 -0.00003 -0.00010
Sb39 0.00013 0.00008 -0.00003
Tl1 0.00006 -0.00001 0.00041
Tl2 0.00093 -0.00008 0.00332
Tl3 0.00018 -0.00005 -0.00082
Tl4 -0.00012 -0.00004 -0.00011
Tl5 -0.00086 -0.00023 0.00024
Tl6 -0.00139 -0.00008 0.00278
Tl7 0.00010 -0.00009 0.00009
Tl8 0.00000 -0.00030 0.00023
Tl9 -0.00068 -0.00002 0.00072
Tl10 0.00062 0.00003 0.00129
Tl11 -0.00039 0.00002 -0.00012
Tl12 0.00051 -0.00011 0.00000
Bi1 0.00113 -0.00003 0.00023
Bi2 -0.00051 0.00016 -0.00061
Bi3 -0.00058 0.00017 -0.00319
Bi4 0.00032 0.00017 -0.00050
Bi5 -0.00039 0.00010 0.00005
Bi6 0.00072 -0.00003 -0.00032
Bi7 0.00019 0.00007 -0.00004
Bi8 -0.00011 0.00004 -0.00047
Bi9 -0.01901 -0.00272 0.04905

Sb32 moved by 0.00000 -0.01500 0.00000; energy -502522.373908
Sb1 -0.00051 0.00024 0.00023
Sb2 -0.00081 0.00047 -0.00011
Sb3 -0.00044 0.00425 -0.00010
Sb4 -0.00062 0.00005 0.00009
Sb5 -0.00104 0.00002 -0.00041
Sb6 0.00044 -0.00063 -0.00005
Sb7 0.00042 -0.00036 -0.00027
Sb8 0.00047 -0.00012 -0.00013
Sb9 0.00030 -0.00002 0.00032
Sb10 0.00017 -0.00007 -0.00102
Sb11 -0.00013 -0.00053 0.00012
Sb12 -0.00083 0.00007 0.00040
Sb13 -0.00046 0.00106 0.00024
Sb14 -0.00024 -0.00003 -0.00018
Sb15 -0.00101 0.00042 -0.00020
Sb16 0.00029 -0.00128 0.00045
Sb17 0.00072 -0.00025 -0.00038
Sb18 0.00069 -0.00014 0.00034
Sb19 0.00099 -0.00008 0.00011
Sb20 0.00125 0.00002 -0.00160
Sb21 -0.00022 -0.00007 0.00022
Sb22 -0.00067 0.00020 0.00045
Sb23 -0.00039 0.00041 -0.00003
Sb24 -0.00061 0.00008 0.00028
Sb25 -0.00044 0.00000 -0.00010
Sb26 -0.00070 0.00005 -0.00006
Sb27 0.00066 -0.00059 0.00020
Sb28 0.00067 -0.00028 -0.00036
Sb29 0.00076 -0.00004 0.00013
Sb30 0.00061 -0.00006 0.00007
Sb31 0.00035 -0.00010 -0.00074
Sb32 0.00125 0.07264 -0.00097
Sb33 0.00065 -0.00003 0.00093
Sb34 -0.00124 -0.06025 0.00131
Sb35 -0.00006 0.00000 0.00087
Sb36 -0.00007 -0.00874 -0.00007
Sb37 -0.00018 0.00003 0.00137
Sb38 0.00023 -0.00126 -0.00022
Sb39 0.00015 -0.00069 -0.00004
Tl1 0.00007 0.00048 0.00058
Tl2 -0.00005 -0.00003 -0.00035
Tl3 0.00020 0.00015 -0.00056
Tl4 -0.00011 0.00097 -0.00008
Tl5 -0.00045 -0.00008 0.00046
Tl6 0.00017 -0.00001 0.00074
Tl7 -0.00008 -0.00014 0.00006
Tl8 0.00001 0.00021 0.00006
Tl9 -0.00076 -0.00005 0.00131
Tl10 -0.00002 0.00001 -0.00013
Tl11 -0.00043 -0.00001 -0.00023
Tl12 0.00069 -0.00014 -0.00050
Bi1 0.00017 0.00011 -0.00077
Bi2 -0.00049 0.00053 -0.00036
Bi3 -0.00038 0.00008 -0.00009
Bi4 0.00016 0.00018 -0.00048
Bi5 -0.00011 -0.00208 -0.00038
Bi6 0.00029 0.00025 -0.00037
Bi7 0.00023 -0.00061 -0.00009
Bi8 -0.00021 -0.00435 -0.00049
Bi9 0.00072 0.00013 0.00055

Sb32 moved by 0.00000 0.01500 0.00000; energy -502522.373869
Sb1 -0.00053 -0.00021 0.00025
Sb2 -0.00071 -0.00048 -0.00002
Sb3 -0.00062 -0.00415 -0.00016
Sb4 -0.00060 -0.00013 0.00009
Sb5 -0.00097 -0.00002 -0.00047
Sb6 0.00042 0.00068 0.00012
Sb7 0.00038 0.00038 -0.00026
Sb8 0.00053 0.00011 -0.00010
Sb9 0.00026 0.00011 0.00032
Sb10 0.00011 -0.00001 -0.00102
Sb11 -0.00002 0.00067 0.00004
Sb12 -0.00078 -0.00017 0.00039
Sb13 -0.00033 -0.00092 0.00026
Sb14 -0.00025 -0.00011 -0.00021
Sb15 -0.00104 0.00032 -0.00024
Sb16 0.00021 0.00123 0.00035
Sb17 0.00075 0.00025 -0.00029
Sb18 0.00066 0.00010 0.00034
Sb19 0.00107 -0.00002 0.00013
Sb20 0.00126 0.00007 -0.00152
Sb21 -0.00031 -0.00008 0.00017
Sb22 -0.00067 -0.00017 0.00041
Sb23 -0.00049 -0.00032 -0.00006
Sb24 -0.00048 -0.00009 0.00016
Sb25 -0.00044 -0.00005 -0.00015
Sb26 -0.00075 0.00000 0.00003
Sb27 0.00065 0.00049 0.00019
Sb28 0.00067 0.00022 -0.00035
Sb29 0.00068 0.00011 0.00009
Sb30 0.00053 0.00004 0.00009
Sb31 0.00040 -0.00006 -0.00079
Sb32 0.00130 -0.07259 -0.00111
Sb33 0.00050 -0.00004 0.00091
Sb34 -0.00124 0.06048 0.00137
Sb35 -0.00003 -0.00011 0.00085
Sb36 -0.00012 0.00862 -0.00020
Sb37 -0.00008 -0.00008 0.00132
Sb38 0.00034 0.00123 -0.00009
Sb39 0.00008 0.00087 -0.00005
Tl1 0.00006 -0.00048 0.00052
Tl2 -0.00008 0.00001 -0.00036
Tl3 0.00020 -0.00027 -0.00047
Tl4 -0.00012 -0.00112 -0.00005
Tl5 -0.00048 -0.00049 0.00045
Tl6 0.00020 0.00008 0.00065
Tl7 -0.00005 -0.00011 -0.00001
Tl8 0.00001 -0.00066 0.00011
Tl9 -0.00084 -0.00006 0.00127
Tl10 -0.00006 0.00006 -0.00016
Tl11 -0.00032 0.00010 -0.00027
Tl12 0.00074 -0.00024 -0.00048
Bi1 0.00012 -0.00004 -0.00065
Bi2 -0.00044 -0.00045 -0.00037
Bi3 -0.00038 -0.00003 -0.00008
Bi4 0.00036 0.00023 -0.00047
Bi5 -0.00014 0.00232 -0.00028
Bi6 0.00030 -0.00027 -0.00022
Bi7 0.00025 0.00076 -0.00003
Bi8 -0.00031 0.00437 -0.00049
Bi9 0.00060 0.00009 0.00063

Sb32 moved by -0.01473 0.00286 0.00003; energy -502522.373699
Sb1 -0.00054 0.00000 0.00013
Sb2 -0.00059 -0.00010 -0.00006
Sb3 0.00484 -0.00073 -0.00105
Sb4 -0.00051 -0.00009 0.00010
Sb5 -0.00087 -0.00001 -0.00046
Sb6 -0.00051 0.00015 -0.00053
Sb7 0.00010 0.00013 -0.00024
Sb8 0.00049 0.00005 -0.00004
Sb9 0.00026 0.00006 0.00030
Sb10 0.00005 -0.00006 -0.00089
Sb11 -0.00698 0.00022 0.00289
Sb12 -0.00048 -0.00009 0.00034
Sb13 -0.00056 -0.00016 0.00039
Sb14 -0.00019 -0.00009 -0.00016
Sb15 -0.00006 0.00040 -0.00060
Sb16 -0.00100 0.00024 0.00101
Sb17 0.00041 0.00005 -0.00020
Sb18 0.00046 0.00003 0.00030
Sb19 0.00090 -0.00002 0.00018
Sb20 0.00131 0.00008 -0.00147
Sb21 -0.00337 -0.00013 0.00327
Sb22 -0.00043 -0.00015 0.00044
Sb23 0.00015 -0.00006 0.00001
Sb24 -0.00005 -0.00006 0.00072
Sb25 -0.00037 0.00000 -0.00012
Sb26 -0.00070 0.00000 -0.00016
Sb27 -0.00015 0.00008 0.00026
Sb28 0.00027 0.00009 -0.00039
Sb29 0.00057 0.00006 0.00014
Sb30 0.00051 -0.00001 0.00013
Sb31 0.00021 -0.00003 -0.00071
Sb32 0.09329 -0.01418 -0.00412
Sb33 0.00041 0.00000 0.00090
Sb34 -0.03170 0.01193 0.02775
Sb35 -0.00010 -0.00004 0.00066
Sb36 -0.00489 0.00163 0.00422
Sb37 -0.00011 -0.00008 0.00141
Sb38 -0.00689 0.00023 -0.00454
Sb39 0.00018 0.00026 -0.00067
Tl1 0.00070 -0.00010 0.00301
Tl2 -0.00011 -0.00002 -0.00048
Tl3 0.00017 -0.00006 -0.00054
Tl4 -0.00664 -0.00032 -0.00973
Tl5 -0.00022 -0.00036 0.00084
Tl6 0.00017 0.00000 0.00087
Tl7 0.00004 -0.00008 0.00008
Tl8 -0.00106 -0.00026 0.00560
Tl9 -0.00050 -0.00009 0.00086
Tl10 -0.00002 0.00003 -0.00020
Tl11 -0.00044 0.00004 -0.00020
Tl12 0.00060 -0.00018 -0.00045
Bi1 -0.00009 0.00012 -0.00052
Bi2 0.00019 -0.00012 -0.00057
Bi3 -0.00031 -0.00001 -0.00015
Bi4 0.00068 0.00020 -0.00021
Bi5 -0.00044 0.00043 0.00112
Bi6 -0.00062 -0.00008 -0.00243
Bi7 -0.00004 0.00020 -0.00211
Bi8 -0.03627 0.00095 -0.02437
Bi9 0.00085 0.00007 0.00044

Sb32 moved by 0.01473 -0.00286 -0.00003; energy -502522.373746
Sb1 -0.00050 0.00004 0.00035
Sb2 -0.00092 0.00009 -0.00006
Sb3 -0.00594 0.00081 0.00083
Sb4 -0.00071 0.00001 0.00008
Sb5 -0.00113 0.00002 -0.00042
Sb6 0.00137 -0.00009 0.00061
Sb7 0.00071 -0.00011 -0.00028
Sb8 0.00051 -0.00007 -0.00019
Sb9 0.00030 0.00002 0.00034
Sb10 0.00023 -0.00002 -0.00115
Sb11 0.00672 -0.00005 -0.00266
Sb12 -0.00113 -0.00001 0.00044
Sb13 -0.00023 0.00029 0.00013
Sb14 -0.00029 -0.00005 -0.00024
Sb15 -0.00202 0.00034 0.00016
Sb16 0.00152 -0.00029 -0.00023
Sb17 0.00105 -0.00005 -0.00047
Sb18 0.00090 -0.00007 0.00038
Sb19 0.00117 -0.00007 0.00007
Sb20 0.00119 0.00001 -0.00165
Sb21 0.00293 -0.00003 -0.00286
Sb22 -0.00091 0.00017 0.00042
Sb23 -0.00103 0.00015 -0.00010
Sb24 -0.00103 0.00005 -0.00030
Sb25 -0.00052 -0.00005 -0.00012
Sb26 -0.00075 0.00006 0.00013
Sb27 0.00146 -0.00018 0.00013
Sb28 0.00107 -0.00014 -0.00033
Sb29 0.00088 0.00001 0.00008
Sb30 0.00062 -0.00001 0.00003
Sb31 0.00053 -0.00013 -0.00082
Sb32 -0.09429 0.01353 0.00247
Sb33 0.00074 -0.00006 0.00094
Sb34 0.03075 -0.01110 -0.02636
Sb35 0.00000 -0.00006 0.00106
Sb36 0.00474 -0.00174 -0.00451
Sb37 -0.00014 0.00002 0.00128
Sb38 0.00751 -0.00027 0.00421
Sb39 0.00005 -0.00009 0.00059
Tl1 -0.00055 0.00009 -0.00186
Tl2 -0.00002 -0.00001 -0.00023
Tl3 0.00022 -0.00006 -0.00050
Tl4 0.00612 0.00015 0.00909
Tl5 -0.00071 -0.00021 0.00007
Tl6 0.00020 0.00006 0.00052
Tl7 -0.00016 -0.00016 -0.00004
Tl8 0.00107 -0.00019 -0.00556
Tl9 -0.00109 -0.00003 0.00171
Tl10 -0.00005 0.00005 -0.00008
Tl11 -0.00031 0.00005 -0.00031
Tl12 0.00082 -0.00020 -0.00053
Bi1 0.00037 -0.00005 -0.00089
Bi2 -0.00114 0.00021 -0.00016
Bi3 -0.00046 0.00006 -0.00002
Bi4 -0.00017 0.00021 -0.00075
Bi5 0.00021 -0.00019 -0.00173
Bi6 0.00120 0.00006 0.00184
Bi7 0.00050 -0.00004 0.00197
Bi8 0.03804 -0.00086 0.02476
Bi9 0.00048 0.00015 0.00075

Sb32 moved by -0.00173 0.00083 -0.01488; energy -502522.373701
Sb1 -0.00059 -0.00002 0.00031
Sb2 -0.00041 -0.00007 0.00016
Sb3 -0.00044 -0.00024 0.00132
Sb4 -0.00049 -0.00008 0.00014
Sb5 -0.00095 0.00000 -0.00045
Sb6 0.00047 0.00006 -0.00061
Sb7 0.00053 0.00007 -0.00042
Sb8 0.00049 0.00004 -0.00010
Sb9 0.00030 0.00009 0.00029
Sb10 0.00017 -0.00006 -0.00094
Sb11 -0.00087 0.00011 0.00732
Sb12 -0.00080 -0.00010 0.00034
Sb13 -0.00017 0.00002 0.00126
Sb14 -0.00026 -0.00010 -0.00020
Sb15 -0.00132 0.00034 -0.00175
Sb16 -0.00019 0.00012 -0.00047
Sb17 0.00062 0.00003 -0.00048
Sb18 0.00072 0.00004 0.00021
Sb19 0.00108 0.00002 0.00021
Sb20 0.00122 0.00006 -0.00154
Sb21 0.00318 -0.00010 0.00720
Sb22 -0.00051 -0.00005 0.00053
Sb23 -0.00007 0.00000 0.00026
Sb24 0.00015 0.00002 0.00124
Sb25 -0.00051 -0.00003 -0.00014
Sb26 -0.00078 -0.00004 -0.00003
Sb27 0.00049 0.00002 -0.00008
Sb28 0.00045 0.00005 -0.00047
Sb29 0.00061 0.00006 0.00002
Sb30 0.00052 -0.00001 0.00009
Sb31 0.00032 -0.00001 -0.00081
Sb32 0.00825 -0.00383 0.08709
Sb33 0.00045 -0.00006 0.00101
Sb34 0.02254 0.00335 -0.04919
Sb35 -0.00006 -0.00004 0.00079
Sb36 0.00187 0.00045 -0.00446
Sb37 -0.00001 -0.00004 0.00134
Sb38 -0.00331 0.00005 -0.00312
Sb39 -0.00028 0.00009 -0.00207
Tl1 -0.00004 -0.00003 0.00264
Tl2 -0.00011 -0.00003 -0.00023
Tl3 0.00001 -0.00008 -0.00059
Tl4 -0.01065 -0.00014 -0.01141
Tl5 -0.00033 -0.00024 0.00064
Tl6 0.00026 0.00001 0.00080
Tl7 0.00005 -0.00007 0.00002
Tl8 0.00522 -0.00029 -0.00538
Tl9 -0.00061 -0.00010 0.00115
Tl10 0.00010 0.00005 -0.00019
Tl11 -0.00044 0.00007 -0.00031
Tl12 0.00054 -0.00015 -0.00051
Bi1 -0.00006 0.00005 -0.00054
Bi2 -0.00076 -0.00004 -0.00021
Bi3 -0.00041 -0.00005 -0.00007
Bi4 0.00042 0.00019 -0.00093
Bi5 0.00025 0.00029 -0.00012
Bi6 -0.00051 -0.00007 -0.00112
Bi7 -0.00069 0.00017 -0.00417
Bi8 -0.02523 0.00018 -0.02375
Bi9 0.00058 0.00007 0.00049

Sb32 moved by 0.00173 -0.00083 0.01488; energy -502522.373849
Sb1 -0.00045 0.00005 0.00018
Sb2 -0.00111 0.00006 -0.00027
Sb3 -0.00063 0.00033 -0.00152
Sb4 -0.00073 0.00000 0.00004
Sb5 -0.00105 0.00000 -0.00043
Sb6 0.00038 -0.00001 0.00068
Sb7 0.00027 -0.00005 -0.00011
Sb8 0.00051 -0.00006 -0.00012
Sb9 0.00026 0.00000 0.00035
Sb10 0.00012 -0.00002 -0.00109
Sb11 0.00071 0.00004 -0.00717
Sb12 -0.00081 0.00000 0.00044
Sb13 -0.00063 0.00012 -0.00073
Sb14 -0.00023 -0.00004 -0.00019
Sb15 -0.00077 0.00040 0.00132
Sb16 0.00071 -0.00017 0.00123
Sb17 0.00085 -0.00003 -0.00019
Sb18 0.00064 -0.00007 0.00047
Sb19 0.00099 -0.00011 0.00004
Sb20 0.00129 0.00003 -0.00157
Sb21 -0.00375 -0.00005 -0.00682
Sb22 -0.00084 0.00007 0.00034
Sb23 -0.00081 0.00008 -0.00035
Sb24 -0.00123 -0.00003 -0.00081
Sb25 -0.00038 -0.00002 -0.00010
Sb26 -0.00068 0.00010 0.00000
Sb27 0.00081 -0.00012 0.00047
Sb28 0.00088 -0.00011 -0.00025
Sb29 0.00084 0.00001 0.00019
Sb30 0.00062 -0.00001 0.00007
Sb31 0.00043 -0.00015 -0.00072
Sb32 -0.00749 0.00409 -0.08730
Sb33 0.00070 0.00000 0.00083
Sb34 -0.02407 -0.00333 0.05020
Sb35 -0.00003 -0.00006 0.00092
Sb36 -0.00200 -0.00057 0.00412
Sb37 -0.00025 -0.00002 0.00135
Sb38 0.00381 -0.00008 0.00276
Sb39 0.00054 0.00008 0.00204
Tl1 0.00020 0.00003 -0.00147
Tl2 -0.00002 0.00001 -0.00048
Tl3 0.00038 -0.00004 -0.00043
Tl4 0.00988 -0.00003 0.01071
Tl5 -0.00059 -0.00033 0.00027
Tl6 0.00010 0.00005 0.00059
Tl7 -0.00018 -0.00017 0.00002
Tl8 -0.00502 -0.00016 0.00543
Tl9 -0.00098 -0.00001 0.00143
Tl10 -0.00017 0.00003 -0.00009
Tl11 -0.00031 0.00002 -0.00019
Tl12 0.00088 -0.00023 -0.00047
Bi1 0.00034 0.00002 -0.00088
Bi2 -0.00018 0.00012 -0.00051
Bi3 -0.00036 0.00010 -0.00009
Bi4 0.00011 0.00022 -0.00005
Bi5 -0.00047 -0.00004 -0.00053
Bi6 0.00108 0.00005 0.00052
Bi7 0.00116 -0.00001 0.00405
Bi8 0.02600 -0.00016 0.02322
Bi9 0.00074 0.00015 0.00069

Sb33 moved by 0.00000 -0.01500 0.00000; energy -502522.374100
Sb1 -0.00052 0.00004 0.00027
Sb2 -0.00076 0.00001 -0.00002
Sb3 -0.00053 0.00006 -0.00014
Sb4 -0.00065 -0.00011 0.00005
Sb5 -0.00101 -0.00008 -0.00044
Sb6 0.00050 0.00003 0.00005
Sb7 0.00046 -0.00005 -0.00029
Sb8 0.00048 -0.00008 -0.00009
Sb9 0.00027 -0.00020 0.00038
Sb10 0.00017 -0.00055 -0.00104
Sb11 -0.00012 0.00035 0.00008
Sb12 -0.00081 -0.00002 0.00042
Sb13 -0.00042 0.00010 0.00028
Sb14 -0.00025 -0.00020 -0.00024
Sb15 -0.00113 0.00018 -0.00014
Sb16 0.00023 -0.00008 0.00040
Sb17 0.00076 -0.00008 -0.00033
Sb18 0.00071 -0.00013 0.00032
Sb19 0.00106 -0.00020 0.00008
Sb20 0.00127 -0.00028 -0.00151
Sb21 -0.00031 -0.00008 0.00009
Sb22 -0.00071 0.00001 0.00041
Sb23 -0.00050 0.00003 -0.00008
Sb24 -0.00058 -0.00002 0.00023
Sb25 -0.00046 -0.00003 -0.00014
Sb26 -0.00077 -0.00008 0.00001
Sb27 0.00069 -0.00009 0.00020
Sb28 0.00065 -0.00005 -0.00036
Sb29 0.00075 0.00003 0.00010
Sb30 0.00063 0.00000 0.00011
Sb31 0.00037 -0.00045 -0.00080
Sb32 0.00038 0.00003 -0.00001
Sb33 0.00064 0.04596 0.00085
Sb34 -0.00043 0.00021 0.00036
Sb35 -0.00009 -0.00046 0.00079
Sb36 -0.00010 -0.00014 -0.00017
Sb37 -0.00012 -0.00220 0.00132
Sb38 0.00033 -0.00003 -0.00010
Sb39 0.00012 0.00010 -0.00007
Tl1 0.00013 -0.00031 0.00061
Tl2 -0.00025 -0.01951 -0.00047
Tl3 0.00031 -0.00032 -0.00054
Tl4 -0.00001 -0.00014 -0.00018
Tl5 -0.00061 -0.00030 0.00041
Tl6 0.00020 -0.00027 0.00066
Tl7 -0.00011 0.00124 -0.00011
Tl8 -0.00013 -0.00008 0.00011
Tl9 -0.00080 -0.00059 0.00139
Tl10 0.00022 -0.01203 -0.00025
Tl11 -0.00046 -0.01311 0.00028
Tl12 0.00051 0.00178 -0.00058
Bi1 0.00027 0.00120 -0.00052
Bi2 -0.00047 0.00008 -0.00040
Bi3 -0.00040 0.00002 -0.00006
Bi4 0.00039 -0.00125 -0.00062
Bi5 -0.00016 -0.00029 -0.00018
Bi6 0.00034 0.00171 -0.00046
Bi7 0.00027 0.00001 -0.00006
Bi8 -0.00011 -0.00001 -0.00050
Bi9 0.00068 0.00071 0.00065

Sb33 moved by 0.00000 0.01500 0.00000; energy -502522.374078
Sb1 -0.00052 0.00000 0.00021
Sb2 -0.00076 -0.00002 -0.00010
Sb3 -0.00053 0.00004 -0.00013
Sb4 -0.00057 0.00003 0.00014
Sb5 -0.00099 0.00008 -0.00042
Sb6 0.00037 0.00002 0.00003
Sb7 0.00035 0.00006 -0.00024
Sb8 0.00052 0.00007 -0.00014
Sb9 0.00029 0.00029 0.00025
Sb10 0.00012 0.00047 -0.00103
Sb11 -0.00006 -0.00020 0.00006
Sb12 -0.00080 -0.00008 0.00037
Sb13 -0.00036 0.00004 0.00023
Sb14 -0.00023 0.00006 -0.00015
Sb15 -0.00095 0.00056 -0.00032
Sb16 0.00027 0.00003 0.00040
Sb17 0.00071 0.00008 -0.00034
Sb18 0.00065 0.00009 0.00036
Sb19 0.00101 0.00010 0.00016
Sb20 0.00125 0.00037 -0.00163
Sb21 -0.00024 -0.00007 0.00027
Sb22 -0.00063 0.00002 0.00046
Sb23 -0.00038 0.00006 -0.00001
Sb24 -0.00053 0.00002 0.00019
Sb25 -0.00043 -0.00002 -0.00010
Sb26 -0.00069 0.00014 -0.00005
Sb27 0.00061 -0.00001 0.00018
Sb28 0.00069 -0.00001 -0.00036
Sb29 0.00069 0.00005 0.00011
Sb30 0.00051 -0.00002 0.00004
Sb31 0.00036 0.00029 -0.00075
Sb32 0.00032 0.00002 0.00006
Sb33 0.00087 -0.04603 0.00125
Sb34 -0.00033 0.00002 0.00026
Sb35 -0.00004 0.00036 0.00097
Sb36 -0.00010 0.00002 -0.00003
Sb37 -0.00012 0.00214 0.00134
Sb38 0.00027 0.00000 -0.00019
Sb39 0.00010 0.00008 -0.00004
Tl1 0.00002 0.00030 0.00049
Tl2 -0.00080 0.01948 -0.00070
Tl3 0.00011 0.00021 -0.00048
Tl4 -0.00027 -0.00002 -0.00011
Tl5 -0.00030 -0.00027 0.00051
Tl6 0.00018 0.00033 0.00071
Tl7 -0.00006 -0.00149 0.00011
Tl8 0.00013 -0.00038 0.00001
Tl9 -0.00080 0.00047 0.00123
Tl10 0.00042 0.01210 -0.00043
Tl11 -0.00045 0.01320 -0.00003
Tl12 0.00092 -0.00215 -0.00041
Bi1 0.00005 -0.00114 -0.00093
Bi2 -0.00046 0.00001 -0.00033
Bi3 -0.00037 0.00003 -0.00010
Bi4 0.00010 0.00166 -0.00031
Bi5 -0.00008 0.00054 -0.00044
Bi6 0.00025 -0.00173 -0.00021
Bi7 0.00021 0.00015 -0.00003
Bi8 -0.00014 0.00003 -0.00041
Bi9 0.00066 -0.00049 0.00056

Sb33 moved by -0.01473 0.00286 0.00003; energy -502522.374140
Sb1 -0.00057 0.00002 0.00022
Sb2 -0.00067 -0.00002 -0.00012
Sb3 -0.00047 0.00007 -0.00013
Sb4 -0.00061 -0.00005 0.00021
Sb5 -0.00077 -0.00001 -0.00025
Sb6 0.00035 0.00002 0.00008
Sb7 0.00043 -0.00001 -0.00023
Sb8 0.00049 0.00007 -0.00006
Sb9 0.00005 0.00009 0.00017
Sb10 0.00068 0.00012 -0.00089
Sb11 0.00007 -0.00002 -0.00018
Sb12 -0.00081 -0.00006 0.00047
Sb13 -0.00034 0.00005 0.00031
Sb14 -0.00078 -0.00005 -0.00047
Sb15 -0.00082 0.00046 0.00027
Sb16 0.00021 -0.00003 0.00037
Sb17 0.00073 0.00003 -0.00040
Sb18 0.00063 -0.00004 0.00024
Sb19 0.00101 0.00002 0.00010
Sb20 0.00105 0.00008 -0.00208
Sb21 -0.00013 -0.00009 0.00020
Sb22 -0.00062 0.00002 0.00039
Sb23 -0.00038 0.00006 -0.00003
Sb24 -0.00049 -0.00001 0.00006
Sb25 -0.00042 -0.00003 -0.00018
Sb26 -0.00078 0.00006 0.00020
Sb27 0.00063 -0.00002 0.00023
Sb28 0.00057 -0.00003 -0.00039
Sb29 0.00068 0.00005 0.00007
Sb30 0.00044 -0.00003 -0.00008
Sb31 -0.00086 0.00003 -0.00155
Sb32 0.00020 0.00010 -0.00007
Sb33 0.04519 -0.00898 0.00831
Sb34 -0.00025 0.00009 0.00032
Sb35 0.00008 0.00001 -0.00064
Sb36 -0.00010 -0.00003 0.00000
Sb37 -0.00091 0.00029 0.00142
Sb38 0.00027 0.00001 -0.00027
Sb39 -0.00005 0.00009 -0.00002
Tl1 0.00014 0.00008 -0.00008
Tl2 -0.01538 0.00407 -0.01000
Tl3 -0.00030 -0.00015 0.00041
Tl4 -0.00032 -0.00011 0.00016
Tl5 0.00041 -0.00015 0.00013
Tl6 0.00181 0.00007 -0.00044
Tl7 -0.01265 -0.00012 -0.01430
Tl8 -0.00029 -0.00026 0.00038
Tl9 0.00018 0.00001 0.00361
Tl10 -0.00964 0.00212 0.00817
Tl11 0.00156 0.00258 0.00433
Tl12 -0.00467 -0.00071 0.00129
Bi1 -0.00468 -0.00010 0.00081
Bi2 -0.00057 0.00005 -0.00037
Bi3 -0.00053 0.00004 -0.00009
Bi4 0.00053 0.00037 -0.00071
Bi5 -0.00092 0.00008 -0.00055
Bi6 0.00158 -0.00022 0.00075
Bi7 0.00011 0.00009 -0.00003
Bi8 -0.00025 -0.00002 -0.00055
Bi9 0.00098 -0.00002 0.00148

Sb33 moved by 0.01473 -0.00286 -0.00003; energy -502522.374045
Sb1 -0.00048 0.00001 0.00026
Sb2 -0.00085 0.00001 0.00000
Sb3 -0.00060 0.00003 -0.00014
Sb4 -0.00061 -0.00003 -0.00002
Sb5 -0.00123 0.00002 -0.00061
Sb6 0.00053 0.00003 -0.00001
Sb7 0.00038 0.00003 -0.00029
Sb8 0.00051 -0.00009 -0.00017
Sb9 0.00051 -0.00001 0.00046
Sb10 -0.00038 -0.00021 -0.00116
Sb11 -0.00023 0.00016 0.00034
Sb12 -0.00079 -0.00004 0.00031
Sb13 -0.00044 0.00009 0.00020
Sb14 0.00030 -0.00009 0.00007
Sb15 -0.00128 0.00027 -0.00074
Sb16 0.00029 -0.00002 0.00043
Sb17 0.00073 -0.00002 -0.00027
Sb18 0.00073 0.00001 0.00044
Sb19 0.00106 -0.00011 0.00015
Sb20 0.00147 0.00000 -0.00102
Sb21 -0.00043 -0.00006 0.00015
Sb22 -0.00071 0.00000 0.00047
Sb23 -0.00050 0.00003 -0.00006
Sb24 -0.00063 0.00000 0.00036
Sb25 -0.00047 -0.00002 -0.00006
Sb26 -0.00068 0.00000 -0.00022
Sb27 0.00067 -0.00008 0.00016
Sb28 0.00076 -0.00002 -0.00033
Sb29 0.00076 0.00003 0.00014
Sb30 0.00070 0.00002 0.00023
Sb31 0.00159 -0.00019 0.00001
Sb32 0.00051 -0.00005 0.00013
Sb33 -0.04417 0.00877 -0.00655
Sb34 -0.00051 0.00014 0.00031
Sb35 -0.00019 -0.00010 0.00240
Sb36 -0.00010 -0.00010 -0.00020
Sb37 0.00066 -0.00034 0.00125
Sb38 0.00034 -0.00004 -0.00002
Sb39 0.00027 0.00009 -0.00009
Tl1 0.00003 -0.00009 0.00119
Tl2 0.01459 -0.00376 0.00884
Tl3 0.00073 0.00004 -0.00142
Tl4 0.00003 -0.00005 -0.00045
Tl5 -0.00133 -0.00042 0.00077
Tl6 -0.00141 0.00000 0.00185
Tl7 0.01312 -0.00009 0.01497
Tl8 0.00032 -0.00020 -0.00023
Tl9 -0.00181 -0.00012 -0.00106
Tl10 0.00998 -0.00230 -0.00875
Tl11 -0.00231 -0.00244 -0.00475
Tl12 0.00574 0.00031 -0.00211
Bi1 0.00503 0.00016 -0.00224
Bi2 -0.00037 0.00003 -0.00036
Bi3 -0.00024 0.00002 -0.00008
Bi4 -0.00003 0.00006 -0.00024
Bi5 0.00069 0.00017 -0.00015
Bi6 -0.00096 0.00019 -0.00138
Bi7 0.00037 0.00007 -0.00006
Bi8 -0.00001 0.00003 -0.00034
Bi9 0.00036 0.00024 -0.00027

Sb33 moved by -0.00173 0.00083 -0.01488; energy -502522.374032
Sb1 -0.00042 -0.00004 0.00017
Sb2 -0.00067 -0.00002 -0.00010
Sb3 -0.00044 0.00006 -0.00008
Sb4 -0.00055 -0.00001 0.00019
Sb5 -0.00107 -0.00003 0.00000
Sb6 0.00033 0.00004 0.00005
Sb7 0.00033 0.00002 -0.00023
Sb8 0.00047 0.00004 -0.00013
Sb9 -0.00005 0.00004 -0.00028
Sb10 0.00052 0.00002 -0.00199
Sb11 -0.00018 0.00006 0.00001
Sb12 -0.00079 -0.00008 0.00047
Sb13 -0.00037 0.00009 0.00018
Sb14 -0.00024 -0.00011 -0.00030
Sb15 -0.00174 0.00033 -0.00052
Sb16 0.00024 -0.00001 0.00038
Sb17 0.00079 0.00005 -0.00040
Sb18 0.00057 -0.00001 0.00028
Sb19 0.00124 -0.00001 0.00018
Sb20 0.00083 0.00007 -0.00243
Sb21 -0.00024 -0.00009 0.00026
Sb22 -0.00070 0.00001 0.00037
Sb23 -0.00047 0.00005 -0.00010
Sb24 -0.00050 -0.00001 0.00016
Sb25 -0.00060 -0.00007 -0.00025
Sb26 -0.00062 0.00005 -0.00025
Sb27 0.00063 -0.00009 0.00019
Sb28 0.00056 -0.00001 -0.00044
Sb29 0.00078 0.00006 0.00009
Sb30 0.00053 -0.00003 -0.00015
Sb31 -0.00015 -0.00002 -0.00130
Sb32 0.00032 0.00004 0.00011
Sb33 0.01322 -0.00281 0.04079
Sb34 -0.00020 0.00009 0.00047
Sb35 -0.00078 0.00004 0.00178
Sb36 -0.00010 -0.00002 -0.00008
Sb37 0.00113 0.00000 0.00066
Sb38 0.00027 -0.00002 -0.00020
Sb39 -0.00002 0.00007 -0.00001
Tl1 0.00026 0.00004 -0.00030
Tl2 -0.00793 0.00134 -0.00412
Tl3 -0.00015 -0.00020 0.00173
Tl4 -0.00010 -0.00006 0.00014
Tl5 -0.00045 -0.00032 0.00012
Tl6 0.00071 0.00008 -0.00073
Tl7 -0.01582 -0.00020 -0.01272
Tl8 0.00005 -0.00005 -0.00032
Tl9 0.00059 -0.00001 0.00307
Tl10 0.00418 0.00080 -0.00512
Tl11 0.00385 0.00096 -0.01701
Tl12 0.00220 -0.00035 -0.00162
Bi1 0.00083 -0.00013 0.00077
Bi2 -0.00046 0.00004 -0.00035
Bi3 -0.00020 0.00002 0.00001
Bi4 0.00023 0.00038 -0.00042
Bi5 -0.00065 0.00005 -0.00188
Bi6 0.00055 -0.00028 0.00112
Bi7 0.00035 0.00002 0.00000
Bi8 -0.00032 0.00006 -0.00031
Bi9 0.00041 0.00005 0.00040

Sb33 moved by 0.00173 -0.00083 0.01488; energy -502522.374205
Sb1 -0.00063 0.00007 0.00031
Sb2 -0.00085 0.00002 -0.00003
Sb3 -0.00063 0.00004 -0.00019
Sb4 -0.00067 -0.00007 0.00001
Sb5 -0.00093 0.00004 -0.00089
Sb6 0.00054 0.00001 0.00002
Sb7 0.00048 0.00000 -0.00030
Sb8 0.00054 -0.00005 -0.00010
Sb9 0.00062 0.00005 0.00090
Sb10 -0.00024 -0.00010 -0.00005
Sb11 0.00000 0.00009 0.00013
Sb12 -0.00082 -0.00002 0.00032
Sb13 -0.00041 0.00005 0.00033
Sb14 -0.00026 -0.00003 -0.00006
Sb15 -0.00033 0.00041 0.00006
Sb16 0.00026 -0.00004 0.00042
Sb17 0.00067 -0.00006 -0.00027
Sb18 0.00078 -0.00003 0.00040
Sb19 0.00081 -0.00008 0.00006
Sb20 0.00168 0.00002 -0.00077
Sb21 -0.00032 -0.00006 0.00008
Sb22 -0.00064 0.00002 0.00050
Sb23 -0.00041 0.00004 0.00001
Sb24 -0.00061 0.00000 0.00026
Sb25 -0.00030 0.00002 0.00001
Sb26 -0.00082 0.00000 0.00022
Sb27 0.00068 -0.00001 0.00019
Sb28 0.00078 -0.00004 -0.00028
Sb29 0.00067 0.00002 0.00012
Sb30 0.00061 0.00001 0.00030
Sb31 0.00088 -0.00014 -0.00025
Sb32 0.00039 0.00000 -0.00006
Sb33 -0.01237 0.00271 -0.03987
Sb34 -0.00056 0.00014 0.00015
Sb35 0.00069 -0.00015 -0.00006
Sb36 -0.00010 -0.00011 -0.00011
Sb37 -0.00136 -0.00005 0.00200
Sb38 0.00034 -0.00001 -0.00010
Sb39 0.00024 0.00010 -0.00011
Tl1 -0.00010 -0.00004 0.00141
Tl2 0.00748 -0.00130 0.00342
Tl3 0.00061 0.00009 -0.00275
Tl4 -0.00018 -0.00009 -0.00043
Tl5 -0.00049 -0.00025 0.00080
Tl6 -0.00031 -0.00001 0.00210
Tl7 0.01644 -0.00003 0.01319
Tl8 -0.00004 -0.00040 0.00047
Tl9 -0.00222 -0.00011 -0.00050
Tl10 -0.00411 -0.00069 0.00489
Tl11 -0.00486 -0.00096 0.01710
Tl12 -0.00077 -0.00003 0.00060
Bi1 -0.00057 0.00020 -0.00221
Bi2 -0.00048 0.00004 -0.00038
Bi3 -0.00055 0.00003 -0.00018
Bi4 0.00025 0.00003 -0.00051
Bi5 0.00038 0.00020 0.00125
Bi6 0.00006 0.00026 -0.00175
Bi7 0.00012 0.00013 -0.00008
Bi8 0.00006 -0.00003 -0.00057
Bi9 0.00093 0.00016 0.00084

Sb34 moved by 0.00000 -0.01500 0.00000; energy -502522.373896
Sb1 -0.00057 -0.00035 0.00030
Sb2 -0.00082 -0.00082 -0.00004
Sb3 -0.00058 -0.00938 -0.00010
Sb4 -0.00065 -0.00016 0.00005
Sb5 -0.00102 -0.00003 -0.00048
Sb6 0.00045 0.00023 0.00009
Sb7 0.00044 0.00031 -0.00029
Sb8 0.00052 0.00008 -0.00007
Sb9 0.00028 0.00009 0.00034
Sb10 0.00015 -0.00003 -0.00099
Sb11 0.00021 -0.00649 0.00018
Sb12 -0.00082 -0.00023 0.00039
Sb13 -0.00044 -0.00192 0.00026
Sb14 -0.00025 -0.00012 -0.00022
Sb15 -0.00103 -0.00013 -0.00029
Sb16 0.00028 0.00270 0.00035
Sb17 0.00076 0.00034 -0.00027
Sb18 0.00071 0.00010 0.00031
Sb19 0.00106 -0.00008 0.00015
Sb20 0.00126 0.00010 -0.00155
Sb21 -0.00030 0.00049 0.00025
Sb22 -0.00067 -0.00026 0.00039
Sb23 -0.00048 -0.00062 -0.00010
Sb24 -0.00055 -0.00072 0.00021
Sb25 -0.00046 -0.00009 -0.00017
Sb26 -0.00076 0.00006 0.00001
Sb27 0.00068 0.00073 0.00020
Sb28 0.00071 0.00027 -0.00032
Sb29 0.00074 0.00010 0.00011
Sb30 0.00058 0.00003 0.00013
Sb31 0.00041 -0.00013 -0.00076
Sb32 0.00120 -0.06034 -0.00100
Sb33 0.00056 0.00006 0.00090
Sb34 -0.00135 0.07189 0.00120
Sb35 -0.00006 -0.00013 0.00084
Sb36 -0.00015 0.00428 -0.00011
Sb37 -0.00010 -0.00006 0.00131
Sb38 0.00034 0.00077 -0.00016
Sb39 0.00012 0.00060 -0.00006
Tl1 0.00009 -0.00002 0.00051
Tl2 -0.00009 -0.00001 -0.00033
Tl3 0.00021 -0.00006 -0.00052
Tl4 -0.00010 -0.00019 -0.00010
Tl5 -0.00046 -0.00046 0.00051
Tl6 0.00022 0.00011 0.00069
Tl7 -0.00010 -0.00015 -0.00001
Tl8 -0.00004 0.00048 0.00008
Tl9 -0.00086 -0.00005 0.00133
Tl10 -0.00006 0.00002 -0.00015
Tl11 -0.00037 0.00002 -0.00025
Tl12 0.00078 -0.00020 -0.00051
Bi1 0.00011 0.00003 -0.00067
Bi2 -0.00044 -0.00110 -0.00036
Bi3 -0.00041 -0.00002 -0.00008
Bi4 0.00034 0.00040 -0.00044
Bi5 -0.00008 -0.00001 -0.00038
Bi6 0.00031 -0.00017 -0.00022
Bi7 0.00016 0.00030 -0.00005
Bi8 -0.00021 -0.00027 -0.00055
Bi9 0.00060 0.00016 0.00054

Sb34 moved by 0.00000 0.01500 0.00000; energy -502522.373894
Sb1 -0.00047 0.00039 0.00018
Sb2 -0.00070 0.00081 -0.00007
Sb3 -0.00056 0.00947 -0.00018
Sb4 -0.00057 0.00008 0.00014
Sb5 -0.00098 0.00004 -0.00040
Sb6 0.00044 -0.00018 0.00000
Sb7 0.00037 -0.00030 -0.00024
Sb8 0.00049 -0.00009 -0.00015
Sb9 0.00029 0.00000 0.00030
Sb10 0.00013 -0.00005 -0.00104
Sb11 -0.00022 0.00663 0.00005
Sb12 -0.00079 0.00013 0.00039
Sb13 -0.00038 0.00205 0.00026
Sb14 -0.00023 -0.00003 -0.00017
Sb15 -0.00098 0.00087 -0.00010
Sb16 0.00024 -0.00275 0.00043
Sb17 0.00071 -0.00034 -0.00040
Sb18 0.00064 -0.00013 0.00037
Sb19 0.00100 -0.00001 0.00009
Sb20 0.00125 -0.00001 -0.00157
Sb21 -0.00023 -0.00064 0.00016
Sb22 -0.00067 0.00028 0.00047
Sb23 -0.00041 0.00070 0.00002
Sb24 -0.00051 0.00071 0.00028
Sb25 -0.00043 0.00004 -0.00007
Sb26 -0.00069 0.00000 -0.00003
Sb27 0.00063 -0.00083 0.00018
Sb28 0.00063 -0.00032 -0.00040
Sb29 0.00070 -0.00002 0.00011
Sb30 0.00055 -0.00005 0.00003
Sb31 0.00033 -0.00004 -0.00077
Sb32 0.00116 0.06039 -0.00098
Sb33 0.00058 -0.00012 0.00093
Sb34 -0.00110 -0.07167 0.00123
Sb35 -0.00002 0.00003 0.00087
Sb36 -0.00010 -0.00441 0.00002
Sb37 -0.00016 0.00001 0.00138
Sb38 0.00025 -0.00081 -0.00015
Sb39 0.00011 -0.00043 -0.00011
Tl1 0.00006 0.00001 0.00058
Tl2 -0.00004 -0.00002 -0.00037
Tl3 0.00020 -0.00006 -0.00049
Tl4 -0.00015 0.00003 -0.00013
Tl5 -0.00047 -0.00011 0.00041
Tl6 0.00015 -0.00005 0.00069
Tl7 -0.00002 -0.00009 0.00005
Tl8 0.00002 -0.00093 0.00009
Tl9 -0.00074 -0.00007 0.00126
Tl10 -0.00002 0.00006 -0.00013
Tl11 -0.00038 0.00006 -0.00025
Tl12 0.00065 -0.00018 -0.00047
Bi1 0.00017 0.00003 -0.00076
Bi2 -0.00051 0.00119 -0.00035
Bi3 -0.00036 0.00008 -0.00009
Bi4 0.00019 0.00002 -0.00053
Bi5 -0.00017 0.00025 -0.00035
Bi6 0.00028 0.00014 -0.00035
Bi7 0.00024 -0.00015 -0.00009
Bi8 -0.00011 0.00029 -0.00040
Bi9 0.00073 0.00006 0.00065

Sb34 moved by -0.01473 0.00286 0.00003; energy -502522.373827
Sb1 -0.00058 0.00003 0.00032
Sb2 -0.00133 0.00011 0.00028
Sb3 -0.00629 0.00194 0.00284
Sb4 -0.00068 -0.00003 0.00020
Sb5 -0.00120 -0.00003 -0.00047
Sb6 0.00099 -0.00003 0.00025
Sb7 0.00091 -0.00001 -0.00012
Sb8 0.00042 -0.00004 -0.00020
Sb9 0.00041 0.00006 0.00034
Sb10 0.00020 -0.00003 -0.00115
Sb11 -0.02833 0.00139 -0.02089
Sb12 -0.00118 -0.00008 0.00048
Sb13 -0.00718 0.00049 -0.00114
Sb14 -0.00021 -0.00007 -0.00018
Sb15 -0.00482 0.00032 -0.00528
Sb16 0.00274 -0.00062 0.00002
Sb17 0.00093 -0.00004 -0.00053
Sb18 0.00081 0.00003 0.00037
Sb19 0.00115 0.00001 0.00014
Sb20 0.00123 0.00007 -0.00158
Sb21 0.00104 -0.00018 -0.00094
Sb22 -0.00109 0.00010 0.00039
Sb23 -0.00150 0.00022 -0.00001
Sb24 0.00153 0.00015 -0.00010
Sb25 -0.00059 -0.00005 -0.00023
Sb26 -0.00084 -0.00004 0.00005
Sb27 0.00082 -0.00017 -0.00009
Sb28 0.00086 -0.00006 -0.00039
Sb29 0.00096 0.00005 0.00010
Sb30 0.00056 0.00004 0.00003
Sb31 0.00053 -0.00007 -0.00084
Sb32 -0.03077 0.01120 0.02647
Sb33 0.00070 -0.00010 0.00109
Sb34 0.08064 -0.01336 -0.00692
Sb35 -0.00017 -0.00006 0.00101
Sb36 0.00121 -0.00089 0.00102
Sb37 -0.00020 -0.00003 0.00138
Sb38 0.00254 -0.00018 -0.00089
Sb39 0.00136 -0.00010 0.00042
Tl1 0.00024 0.00001 0.00107
Tl2 -0.00012 -0.00004 -0.00043
Tl3 0.00016 -0.00004 -0.00035
Tl4 0.00136 0.00001 -0.00055
Tl5 -0.00058 -0.00025 0.00036
Tl6 0.00031 0.00005 0.00064
Tl7 -0.00006 -0.00003 -0.00008
Tl8 -0.00092 -0.00030 0.00101
Tl9 -0.00088 -0.00002 0.00132
Tl10 0.00006 0.00008 -0.00026
Tl11 -0.00047 0.00002 -0.00037
Tl12 0.00076 -0.00015 -0.00053
Bi1 0.00016 0.00003 -0.00071
Bi2 -0.00123 0.00028 -0.00043
Bi3 -0.00051 -0.00002 -0.00004
Bi4 -0.00026 0.00020 0.00066
Bi5 -0.00029 0.00006 -0.00001
Bi6 0.00040 0.00004 -0.00028
Bi7 -0.00768 -0.00002 0.00116
Bi8 -0.00665 0.00008 0.00188
Bi9 0.00062 0.00009 0.00069

Sb34 moved by 0.01473 -0.00286 -0.00003; energy -502522.373815
Sb1 -0.00046 0.00000 0.00017
Sb2 -0.00018 -0.00012 -0.00040
Sb3 0.00522 -0.00181 -0.00304
Sb4 -0.00054 -0.00005 -0.00001
Sb5 -0.00080 0.00004 -0.00041
Sb6 -0.00015 0.00009 -0.00018
Sb7 -0.00012 0.00003 -0.00041
Sb8 0.00058 0.00002 -0.00003
Sb9 0.00016 0.00003 0.00031
Sb10 0.00009 -0.00005 -0.00089
Sb11 0.02663 -0.00128 0.01971
Sb12 -0.00043 -0.00002 0.00031
Sb13 0.00652 -0.00036 0.00169
Sb14 -0.00027 -0.00007 -0.00022
Sb15 0.00277 0.00042 0.00490
Sb16 -0.00227 0.00056 0.00074
Sb17 0.00054 0.00004 -0.00015
Sb18 0.00055 -0.00007 0.00031
Sb19 0.00092 -0.00010 0.00010
Sb20 0.00127 0.00002 -0.00153
Sb21 -0.00160 0.00005 0.00137
Sb22 -0.00024 -0.00008 0.00048
Sb23 0.00063 -0.00014 -0.00007
Sb24 -0.00264 -0.00016 0.00053
Sb25 -0.00030 0.00000 -0.00001
Sb26 -0.00062 0.00010 -0.00007
Sb27 0.00048 0.00006 0.00048
Sb28 0.00047 0.00001 -0.00033
Sb29 0.00048 0.00003 0.00011
Sb30 0.00058 -0.00006 0.00013
Sb31 0.00021 -0.00009 -0.00069
Sb32 0.03168 -0.01179 -0.02715
Sb33 0.00046 0.00004 0.00075
Sb34 -0.08021 0.01422 0.00952
Sb35 0.00008 -0.00005 0.00070
Sb36 -0.00147 0.00082 -0.00126
Sb37 -0.00005 -0.00002 0.00131
Sb38 -0.00195 0.00016 0.00059
Sb39 -0.00098 0.00027 -0.00045
Tl1 -0.00010 -0.00002 0.00003
Tl2 -0.00001 0.00001 -0.00028
Tl3 0.00023 -0.00007 -0.00068
Tl4 -0.00163 -0.00017 0.00028
Tl5 -0.00034 -0.00032 0.00055
Tl6 0.00005 0.00002 0.00075
Tl7 -0.00007 -0.00021 0.00013
Tl8 0.00090 -0.00016 -0.00083
Tl9 -0.00072 -0.00009 0.00126
Tl10 -0.00013 -0.00001 -0.00002
Tl11 -0.00028 0.00007 -0.00013
Tl12 0.00067 -0.00022 -0.00044
Bi1 0.00013 0.00004 -0.00071
Bi2 0.00031 -0.00019 -0.00028
Bi3 -0.00025 0.00008 -0.00013
Bi4 0.00077 0.00021 -0.00167
Bi5 0.00005 0.00018 -0.00064
Bi6 0.00017 -0.00007 -0.00029
Bi7 0.00800 0.00018 -0.00137
Bi8 0.00651 -0.00009 -0.00290
Bi9 0.00070 0.00013 0.00049

Sb34 moved by -0.00173 0.00083 -0.01488; energy -502522.373732
Sb1 -0.00057 0.00004 0.00000
Sb2 -0.00151 0.00001 -0.00075
Sb3 0.00370 0.00063 -0.00468
Sb4 -0.00059 -0.00004 0.00009
Sb5 -0.00100 -0.00004 -0.00041
Sb6 0.00053 0.00005 0.00024
Sb7 0.00056 -0.00002 0.00015
Sb8 0.00045 -0.00004 -0.00010
Sb9 0.00028 0.00004 0.00035
Sb10 0.00014 -0.00002 -0.00104
Sb11 -0.02593 0.00050 -0.03011
Sb12 -0.00073 -0.00004 0.00033
Sb13 -0.00563 0.00020 -0.00222
Sb14 -0.00018 -0.00005 -0.00023
Sb15 -0.00259 0.00027 -0.00490
Sb16 0.00042 -0.00025 0.00319
Sb17 0.00048 -0.00001 -0.00007
Sb18 0.00059 -0.00001 0.00045
Sb19 0.00104 -0.00007 0.00012
Sb20 0.00122 0.00006 -0.00152
Sb21 -0.00098 -0.00013 -0.00316
Sb22 -0.00079 0.00005 0.00028
Sb23 -0.00068 0.00008 -0.00023
Sb24 -0.00126 0.00000 -0.00230
Sb25 -0.00043 -0.00004 -0.00022
Sb26 -0.00083 0.00003 -0.00001
Sb27 0.00067 -0.00012 0.00069
Sb28 0.00079 -0.00004 -0.00023
Sb29 0.00082 0.00005 0.00022
Sb30 0.00057 0.00004 0.00009
Sb31 0.00040 -0.00010 -0.00076
Sb32 0.02429 0.00345 -0.04993
Sb33 0.00060 0.00001 0.00110
Sb34 0.00121 -0.00398 0.08842
Sb35 0.00001 -0.00007 0.00093
Sb36 0.00123 -0.00035 -0.00371
Sb37 -0.00014 -0.00006 0.00136
Sb38 -0.00019 -0.00002 -0.00177
Sb39 0.00105 0.00004 0.00105
Tl1 -0.00021 0.00005 0.00122
Tl2 -0.00019 -0.00008 -0.00024
Tl3 0.00015 -0.00002 -0.00026
Tl4 0.00101 -0.00006 -0.00264
Tl5 -0.00056 -0.00032 0.00038
Tl6 0.00024 0.00000 0.00052
Tl7 0.00011 -0.00006 0.00002
Tl8 -0.00071 -0.00022 -0.00151
Tl9 -0.00093 0.00002 0.00096
Tl10 -0.00003 0.00004 -0.00017
Tl11 -0.00051 -0.00001 -0.00060
Tl12 0.00079 -0.00014 -0.00066
Bi1 0.00023 0.00004 -0.00071
Bi2 -0.00007 0.00011 -0.00146
Bi3 -0.00040 0.00003 -0.00021
Bi4 -0.00081 0.00024 -0.00025
Bi5 -0.00034 0.00006 0.00015
Bi6 0.00002 0.00005 0.00017
Bi7 0.00147 0.00003 0.00732
Bi8 0.00310 0.00005 0.00671
Bi9 0.00062 0.00015 0.00058

Sb34 moved by 0.00173 -0.00083 0.01488; energy -502522.373823
Sb1 -0.00047 -0.00001 0.00049
Sb2 0.00000 -0.00002 0.00064
Sb3 -0.00483 -0.00055 0.00457
Sb4 -0.00063 -0.00004 0.00010
Sb5 -0.00100 0.00004 -0.00046
Sb6 0.00034 0.00000 -0.00018
Sb7 0.00024 0.00004 -0.00069
Sb8 0.00055 0.00003 -0.00013
Sb9 0.00029 0.00005 0.00029
Sb10 0.00015 -0.00006 -0.00099
Sb11 0.02437 -0.00036 0.02937
Sb12 -0.00088 -0.00006 0.00045
Sb13 0.00494 -0.00007 0.00280
Sb14 -0.00031 -0.00009 -0.00016
Sb15 0.00058 0.00047 0.00452
Sb16 0.00007 0.00021 -0.00246
Sb17 0.00099 0.00001 -0.00061
Sb18 0.00077 -0.00003 0.00023
Sb19 0.00103 -0.00002 0.00012
Sb20 0.00129 0.00003 -0.00160
Sb21 0.00042 -0.00002 0.00350
Sb22 -0.00054 -0.00003 0.00059
Sb23 -0.00019 0.00001 0.00016
Sb24 0.00020 -0.00002 0.00287
Sb25 -0.00046 -0.00001 -0.00003
Sb26 -0.00062 0.00003 -0.00002
Sb27 0.00061 0.00002 -0.00034
Sb28 0.00054 -0.00001 -0.00049
Sb29 0.00062 0.00002 0.00000
Sb30 0.00056 -0.00006 0.00007
Sb31 0.00035 -0.00006 -0.00077
Sb32 -0.02281 -0.00318 0.04952
Sb33 0.00055 -0.00007 0.00074
Sb34 -0.00143 0.00403 -0.08691
Sb35 -0.00010 -0.00003 0.00078
Sb36 -0.00150 0.00022 0.00353
Sb37 -0.00010 0.00000 0.00133
Sb38 0.00078 -0.00001 0.00146
Sb39 -0.00080 0.00014 -0.00114
Tl1 0.00036 -0.00006 -0.00011
Tl2 0.00006 0.00006 -0.00046
Tl3 0.00025 -0.00010 -0.00075
Tl4 -0.00129 -0.00009 0.00236
Tl5 -0.00036 -0.00024 0.00054
Tl6 0.00012 0.00006 0.00087
Tl7 -0.00023 -0.00018 0.00002
Tl8 0.00066 -0.00023 0.00170
Tl9 -0.00067 -0.00014 0.00163
Tl10 -0.00004 0.00004 -0.00012
Tl11 -0.00024 0.00009 0.00010
Tl12 0.00064 -0.00024 -0.00032
Bi1 0.00005 0.00003 -0.00071
Bi2 -0.00087 -0.00003 0.00076
Bi3 -0.00036 0.00003 0.00004
Bi4 0.00131 0.00018 -0.00078
Bi5 0.00011 0.00019 -0.00083
Bi6 0.00055 -0.00007 -0.00073
Bi7 -0.00093 0.00012 -0.00737
Bi8 -0.00338 -0.00004 -0.00756
Bi9 0.00070 0.00007 0.00061

Sb35 moved by 0.00000 -0.01500 0.00000; energy -502522.373947
Sb1 -0.00059 -0.00029 0.00022
Sb2 -0.00085 -0.00013 -0.00007
Sb3 -0.00055 0.00002 -0.00013
Sb4 -0.00068 -0.00072 -0.00001
Sb5 -0.00100 -0.00891 -0.00036
Sb6 0.00045 0.00010 0.00002
Sb7 0.00047 0.00024 -0.00025
Sb8 0.00050 0.00057 -0.00007
Sb9 0.00029 0.00053 0.00036
Sb10 0.00108 -0.05133 -0.00195
Sb11 -0.00009 0.00011 0.00013
Sb12 -0.00091 -0.00026 0.00041
Sb13 -0.00044 0.00007 0.00023
Sb14 -0.00025 -0.00063 -0.00023
Sb15 -0.00102 0.00029 -0.00026
Sb16 0.00034 0.00001 0.00043
Sb17 0.00078 0.00008 -0.00034
Sb18 0.00077 0.00044 0.00038
Sb19 0.00102 0.00131 0.00016
Sb20 0.00142 -0.00632 -0.00142
Sb21 -0.00027 -0.00008 0.00020
Sb22 -0.00069 -0.00023 0.00035
Sb23 -0.00045 0.00000 -0.00010
Sb24 -0.00056 -0.00004 0.00027
Sb25 -0.00044 -0.00129 -0.00005
Sb26 -0.00083 -0.00175 -0.00012
Sb27 0.00065 -0.00002 0.00021
Sb28 0.00075 0.00015 -0.00032
Sb29 0.00078 0.00051 0.00010
Sb30 0.00069 0.00423 0.00009
Sb31 0.00038 -0.00002 -0.00076
Sb32 0.00037 0.00008 0.00003
Sb33 0.00060 -0.00044 0.00098
Sb34 -0.00040 0.00003 0.00029
Sb35 -0.00091 0.06373 0.00192
Sb36 -0.00011 0.00000 -0.00010
Sb37 -0.00006 0.00033 0.00125
Sb38 0.00031 0.00001 -0.00016
Sb39 0.00016 0.00008 -0.00003
Tl1 0.00011 0.00015 0.00057
Tl2 -0.00008 -0.00010 -0.00040
Tl3 0.00016 -0.00005 -0.00050
Tl4 -0.00018 -0.00008 -0.00014
Tl5 -0.00046 -0.00006 0.00046
Tl6 0.00010 0.00124 0.00058
Tl7 -0.00008 -0.00016 0.00005
Tl8 0.00002 -0.00024 0.00005
Tl9 -0.00082 -0.00012 0.00132
Tl10 0.00000 -0.00079 -0.00020
Tl11 -0.00039 -0.00008 -0.00025
Tl12 0.00071 -0.00035 -0.00049
Bi1 0.00015 -0.00023 -0.00074
Bi2 -0.00048 0.00001 -0.00036
Bi3 -0.00042 -0.00046 -0.00014
Bi4 0.00025 0.00025 -0.00049
Bi5 -0.00023 0.00013 -0.00041
Bi6 0.00034 0.00003 -0.00019
Bi7 0.00028 0.00010 -0.00006
Bi8 -0.00014 0.00000 -0.00049
Bi9 0.00045 0.00036 0.00056

Sb35 moved by 0.00000 0.01500 0.00000; energy -502522.373963
Sb1 -0.00046 0.00032 0.00026
Sb2 -0.00068 0.00012 -0.00005
Sb3 -0.00052 0.00008 -0.00015
Sb4 -0.00052 0.00064 0.00020
Sb5 -0.00103 0.00892 -0.00042
Sb6 0.00042 -0.00005 0.00005
Sb7 0.00034 -0.00022 -0.00028
Sb8 0.00050 -0.00058 -0.00016
Sb9 0.00026 -0.00044 0.00026
Sb10 0.00079 0.05126 -0.00199
Sb11 -0.00008 0.00003 0.00003
Sb12 -0.00071 0.00016 0.00038
Sb13 -0.00034 0.00007 0.00028
Sb14 -0.00024 0.00049 -0.00020
Sb15 -0.00106 0.00045 -0.00022
Sb16 0.00015 -0.00006 0.00036
Sb17 0.00069 -0.00008 -0.00033
Sb18 0.00059 -0.00048 0.00030
Sb19 0.00109 -0.00141 0.00010
Sb20 0.00129 0.00642 -0.00158
Sb21 -0.00029 -0.00007 0.00015
Sb22 -0.00064 0.00025 0.00052
Sb23 -0.00044 0.00009 0.00001
Sb24 -0.00055 0.00003 0.00015
Sb25 -0.00046 0.00124 -0.00018
Sb26 -0.00060 0.00181 0.00010
Sb27 0.00066 -0.00008 0.00018
Sb28 0.00058 -0.00021 -0.00040
Sb29 0.00066 -0.00044 0.00011
Sb30 0.00044 -0.00425 0.00003
Sb31 0.00038 -0.00014 -0.00073
Sb32 0.00033 -0.00003 0.00002
Sb33 0.00064 0.00038 0.00083
Sb34 -0.00035 0.00019 0.00034
Sb35 -0.00087 -0.06384 0.00175
Sb36 -0.00010 -0.00013 -0.00010
Sb37 -0.00027 -0.00039 0.00133
Sb38 0.00030 -0.00004 -0.00013
Sb39 0.00005 0.00009 -0.00008
Tl1 0.00004 -0.00016 0.00054
Tl2 -0.00009 0.00007 -0.00034
Tl3 0.00024 -0.00007 -0.00051
Tl4 -0.00010 -0.00007 -0.00014
Tl5 -0.00046 -0.00051 0.00046
Tl6 0.00026 -0.00117 0.00068
Tl7 -0.00002 -0.00008 -0.00002
Tl8 -0.00001 -0.00021 0.00010
Tl9 -0.00079 0.00001 0.00127
Tl10 -0.00008 0.00087 -0.00002
Tl11 -0.00035 0.00017 -0.00026
Tl12 0.00073 -0.00003 -0.00047
Bi1 0.00008 0.00030 -0.00067
Bi2 -0.00046 0.00008 -0.00037
Bi3 -0.00035 0.00052 -0.00003
Bi4 0.00028 0.00016 -0.00045
Bi5 -0.00001 0.00011 -0.00025
Bi6 0.00024 -0.00005 -0.00040
Bi7 0.00020 0.00006 -0.00003
Bi8 -0.00012 0.00002 -0.00041
Bi9 0.00082 -0.00014 0.00057

Sb35 moved by -0.01473 0.00286 0.00003; energy -502522.373865
Sb1 -0.00097 0.00010 0.00021
Sb2 -0.00086 0.00002 -0.00009
Sb3 -0.00056 0.00009 -0.00016
Sb4 -0.00138 0.00010 -0.00039
Sb5 -0.00622 0.00172 0.00387
Sb6 0.00060 -0.00001 0.00006
Sb7 0.00077 -0.00010 -0.00018
Sb8 0.00082 -0.00011 0.00007
Sb9 0.00133 -0.00014 0.00061
Sb10 -0.02964 0.00942 0.02367
Sb11 0.00016 0.00003 0.00012
Sb12 -0.00108 0.00001 0.00048
Sb13 -0.00055 0.00004 0.00023
Sb14 0.00066 0.00001 -0.00046
Sb15 -0.00119 0.00037 -0.00042
Sb16 0.00038 -0.00002 0.00050
Sb17 0.00096 -0.00006 -0.00032
Sb18 0.00114 -0.00007 0.00033
Sb19 0.00090 -0.00042 0.00060
Sb20 -0.02861 0.00151 -0.02525
Sb21 -0.00024 -0.00005 0.00014
Sb22 -0.00086 0.00005 0.00028
Sb23 -0.00056 0.00007 -0.00011
Sb24 -0.00058 0.00002 0.00020
Sb25 -0.00155 0.00021 0.00037
Sb26 -0.00751 0.00047 -0.00433
Sb27 0.00064 -0.00009 0.00015
Sb28 0.00064 0.00002 -0.00037
Sb29 0.00152 -0.00014 0.00002
Sb30 0.00545 -0.00071 -0.00054
Sb31 0.00171 -0.00032 -0.00206
Sb32 0.00029 0.00000 0.00002
Sb33 0.00070 0.00002 0.00017
Sb34 -0.00050 0.00011 0.00038
Sb35 0.07903 -0.01191 -0.00131
Sb36 -0.00001 -0.00009 -0.00009
Sb37 -0.00588 -0.00016 0.00277
Sb38 0.00031 -0.00005 -0.00018
Sb39 0.00018 0.00011 -0.00001
Tl1 0.00036 -0.00009 0.00043
Tl2 0.00017 0.00007 -0.00027
Tl3 0.00066 -0.00006 -0.00050
Tl4 -0.00011 -0.00002 -0.00012
Tl5 -0.00020 -0.00036 0.00011
Tl6 -0.00235 -0.00026 -0.00466
Tl7 0.00031 -0.00010 0.00064
Tl8 -0.00001 -0.00022 0.00007
Tl9 -0.00088 -0.00003 0.00087
Tl10 0.00026 0.00023 0.00314
Tl11 -0.00042 0.00001 0.00022
Tl12 0.00099 -0.00017 -0.00044
Bi1 -0.00212 0.00016 -0.00006
Bi2 -0.00062 0.00008 -0.00035
Bi3 -0.00105 0.00019 -0.00020
Bi4 0.00004 0.00014 -0.00042
Bi5 -0.00044 0.00014 -0.00001
Bi6 0.00007 0.00000 -0.00092
Bi7 0.00016 0.00009 0.00000
Bi8 -0.00014 0.00006 -0.00045
Bi9 -0.00412 0.00009 0.00395

Sb35 moved by 0.01473 -0.00286 -0.00003; energy -502522.373812
Sb1 -0.00008 -0.00006 0.00028
Sb2 -0.00066 -0.00003 -0.00004
Sb3 -0.00050 0.00000 -0.00011
Sb4 0.00018 -0.00018 0.00057
Sb5 0.00422 -0.00172 -0.00465
Sb6 0.00027 0.00006 0.00001
Sb7 0.00004 0.00012 -0.00034
Sb8 0.00017 0.00009 -0.00030
Sb9 -0.00081 0.00023 0.00004
Sb10 0.03015 -0.01008 -0.02643
Sb11 -0.00034 0.00012 0.00003
Sb12 -0.00053 -0.00011 0.00031
Sb13 -0.00023 0.00009 0.00028
Sb14 -0.00117 -0.00015 0.00004
Sb15 -0.00088 0.00037 -0.00004
Sb16 0.00012 -0.00003 0.00030
Sb17 0.00050 0.00006 -0.00035
Sb18 0.00022 0.00004 0.00034
Sb19 0.00117 0.00033 -0.00037
Sb20 0.02941 -0.00147 0.02080
Sb21 -0.00032 -0.00010 0.00022
Sb22 -0.00048 -0.00003 0.00058
Sb23 -0.00032 0.00002 0.00002
Sb24 -0.00053 -0.00002 0.00022
Sb25 0.00065 -0.00027 -0.00060
Sb26 0.00609 -0.00041 0.00434
Sb27 0.00066 -0.00001 0.00024
Sb28 0.00069 -0.00007 -0.00035
Sb29 -0.00008 0.00022 0.00019
Sb30 -0.00429 0.00070 0.00067
Sb31 -0.00098 0.00016 0.00060
Sb32 0.00040 0.00005 0.00004
Sb33 0.00043 -0.00009 0.00170
Sb34 -0.00025 0.00012 0.00024
Sb35 -0.07762 0.01243 0.00505
Sb36 -0.00019 -0.00003 -0.00011
Sb37 0.00548 0.00010 -0.00023
Sb38 0.00029 0.00002 -0.00011
Sb39 0.00003 0.00007 -0.00010
Tl1 -0.00022 0.00009 0.00068
Tl2 -0.00030 -0.00009 -0.00045
Tl3 -0.00027 -0.00006 -0.00052
Tl4 -0.00018 -0.00013 -0.00017
Tl5 -0.00072 -0.00020 0.00080
Tl6 0.00288 0.00033 0.00624
Tl7 -0.00043 -0.00014 -0.00060
Tl8 0.00003 -0.00024 0.00007
Tl9 -0.00073 -0.00008 0.00172
Tl10 -0.00031 -0.00012 -0.00343
Tl11 -0.00033 0.00008 -0.00074
Tl12 0.00044 -0.00021 -0.00054
Bi1 0.00240 -0.00010 -0.00137
Bi2 -0.00032 0.00000 -0.00038
Bi3 0.00027 -0.00014 0.00004
Bi4 0.00048 0.00027 -0.00053
Bi5 0.00022 0.00011 -0.00066
Bi6 0.00051 -0.00002 0.00034
Bi7 0.00032 0.00007 -0.00009
Bi8 -0.00013 -0.00004 -0.00045
Bi9 0.00546 0.00011 -0.00293

Sb35 moved by -0.00173 0.00083 -0.01488; energy -502522.373857
Sb1 -0.00072 0.00008 0.00007
Sb2 -0.00073 0.00000 -0.00009
Sb3 -0.00057 0.00005 -0.00021
Sb4 -0.00058 0.00003 -0.00063
Sb5 0.00014 0.00054 -0.00410
Sb6 0.00053 -0.00001 0.00008
Sb7 0.00057 0.00001 0.00000
Sb8 0.00077 -0.00007 0.00025
Sb9 0.00113 -0.00001 0.00172
Sb10 0.02126 0.00281 -0.05123
Sb11 0.00004 0.00008 -0.00001
Sb12 -0.00077 0.00000 0.00024
Sb13 -0.00031 0.00008 0.00029
Sb14 -0.00099 -0.00020 -0.00184
Sb15 -0.00111 0.00036 -0.00023
Sb16 0.00018 -0.00004 0.00044
Sb17 0.00063 -0.00008 -0.00028
Sb18 0.00082 -0.00006 0.00058
Sb19 0.00136 -0.00015 0.00170
Sb20 -0.02340 0.00053 -0.03146
Sb21 -0.00030 -0.00005 0.00025
Sb22 -0.00055 0.00004 0.00023
Sb23 -0.00038 0.00006 -0.00013
Sb24 -0.00051 0.00005 0.00017
Sb25 -0.00091 0.00007 -0.00111
Sb26 -0.00401 0.00017 -0.00412
Sb27 0.00059 -0.00008 0.00024
Sb28 0.00058 -0.00002 -0.00021
Sb29 0.00048 -0.00006 0.00048
Sb30 0.00097 -0.00027 0.00235
Sb31 -0.00076 -0.00012 -0.00418
Sb32 0.00014 0.00003 -0.00001
Sb33 -0.00096 -0.00010 0.00191
Sb34 -0.00023 0.00011 0.00038
Sb35 0.00631 -0.00360 0.08315
Sb36 -0.00011 -0.00005 -0.00011
Sb37 0.00257 -0.00010 0.00865
Sb38 0.00030 -0.00007 -0.00010
Sb39 0.00003 0.00005 -0.00003
Tl1 0.00009 -0.00007 0.00033
Tl2 0.00070 0.00001 0.00053
Tl3 0.00041 -0.00011 -0.00060
Tl4 -0.00009 -0.00007 -0.00003
Tl5 -0.00071 -0.00036 0.00021
Tl6 -0.00405 -0.00007 -0.00508
Tl7 0.00007 0.00000 0.00004
Tl8 -0.00004 -0.00019 0.00020
Tl9 -0.00094 -0.00005 0.00105
Tl10 0.00230 0.00009 -0.00357
Tl11 -0.00029 0.00002 -0.00081
Tl12 0.00112 -0.00020 -0.00026
Bi1 -0.00079 0.00012 0.00094
Bi2 -0.00051 0.00006 -0.00047
Bi3 -0.00044 0.00014 -0.00041
Bi4 0.00004 0.00012 -0.00061
Bi5 0.00002 0.00011 -0.00033
Bi6 0.00034 0.00009 -0.00073
Bi7 0.00015 0.00011 -0.00010
Bi8 -0.00011 0.00007 -0.00053
Bi9 0.00123 0.00016 0.00718

Sb35 moved by 0.00173 -0.00083 0.01488; energy -502522.373777
Sb1 -0.00032 -0.00005 0.00042
Sb2 -0.00080 -0.00001 -0.00003
Sb3 -0.00049 0.00005 -0.00006
Sb4 -0.00061 -0.00011 0.00081
Sb5 -0.00220 -0.00054 0.00336
Sb6 0.00034 0.00006 -0.00001
Sb7 0.00024 0.00001 -0.00053
Sb8 0.00022 0.00005 -0.00050
Sb9 -0.00060 0.00010 -0.00108
Sb10 -0.02026 -0.00270 0.04874
Sb11 -0.00021 0.00006 0.00016
Sb12 -0.00085 -0.00010 0.00055
Sb13 -0.00047 0.00006 0.00023
Sb14 0.00046 0.00006 0.00136
Sb15 -0.00096 0.00038 -0.00023
Sb16 0.00032 -0.00001 0.00036
Sb17 0.00083 0.00009 -0.00039
Sb18 0.00054 0.00002 0.00010
Sb19 0.00070 0.00006 -0.00149
Sb20 0.02463 -0.00044 0.02759
Sb21 -0.00026 -0.00010 0.00010
Sb22 -0.00079 -0.00002 0.00063
Sb23 -0.00050 0.00002 0.00004
Sb24 -0.00060 -0.00005 0.00025
Sb25 0.00001 -0.00011 0.00090
Sb26 0.00266 -0.00011 0.00416
Sb27 0.00072 -0.00003 0.00014
Sb28 0.00075 -0.00004 -0.00051
Sb29 0.00097 0.00013 -0.00028
Sb30 0.00017 0.00025 -0.00227
Sb31 0.00150 -0.00004 0.00266
Sb32 0.00056 0.00002 0.00007
Sb33 0.00211 0.00004 -0.00010
Sb34 -0.00052 0.00012 0.00025
Sb35 -0.00603 0.00330 -0.08042
Sb36 -0.00009 -0.00008 -0.00008
Sb37 -0.00280 0.00003 -0.00594
Sb38 0.00031 0.00004 -0.00019
Sb39 0.00019 0.00013 -0.00009
Tl1 0.00005 0.00006 0.00078
Tl2 -0.00085 -0.00004 -0.00127
Tl3 -0.00001 0.00000 -0.00041
Tl4 -0.00020 -0.00008 -0.00026
Tl5 -0.00022 -0.00020 0.00069
Tl6 0.00465 0.00014 0.00665
Tl7 -0.00018 -0.00024 0.00000
Tl8 0.00006 -0.00026 -0.00006
Tl9 -0.00066 -0.00007 0.00153
Tl10 -0.00240 -0.00003 0.00326
Tl11 -0.00046 0.00007 0.00032
Tl12 0.00028 -0.00018 -0.00073
Bi1 0.00111 -0.00006 -0.00233
Bi2 -0.00043 0.00002 -0.00026
Bi3 -0.00034 -0.00009 0.00024
Bi4 0.00047 0.00030 -0.00034
Bi5 -0.00027 0.00014 -0.00033
Bi6 0.00026 -0.00012 0.00015
Bi7 0.00033 0.00004 0.00001
Bi8 -0.00016 -0.00005 -0.00037
Bi9 0.00009 0.00006 -0.00597

Sb36 moved by 0.00000 -0.01500 0.00000; energy -502522.373954
Sb1 -0.00050 0.00079 0.00019
Sb2 -0.00079 0.00054 0.00000
Sb3 -0.00125 -0.05046 0.00075
Sb4 -0.00065 0.00018 0.00014
Sb5 -0.00097 0.00006 -0.00040
Sb6 0.00050 -0.00014 0.00000
Sb7 0.00034 -0.00080 -0.00032
Sb8 0.00051 -0.00025 -0.00016
Sb9 0.00027 -0.00009 0.00030
Sb10 0.00014 -0.00006 -0.00102
Sb11 -0.00014 -0.00021 -0.00008
Sb12 -0.00085 0.00052 0.00036
Sb13 -0.00043 0.00123 0.00021
Sb14 -0.00026 0.00002 -0.00018
Sb15 -0.00103 0.00075 -0.00017
Sb16 0.00027 -0.00957 0.00041
Sb17 0.00076 -0.00129 -0.00040
Sb18 0.00070 -0.00039 0.00039
Sb19 0.00104 -0.00013 0.00010
Sb20 0.00124 0.00002 -0.00150
Sb21 -0.00025 -0.00150 0.00014
Sb22 -0.00067 0.00048 0.00047
Sb23 -0.00052 0.00169 0.00005
Sb24 -0.00063 -0.00747 0.00023
Sb25 -0.00047 0.00011 -0.00008
Sb26 -0.00074 0.00009 -0.00007
Sb27 0.00063 -0.00197 0.00008
Sb28 0.00072 -0.00068 -0.00041
Sb29 0.00068 -0.00017 0.00012
Sb30 0.00060 -0.00007 0.00007
Sb31 0.00032 -0.00012 -0.00076
Sb32 0.00041 -0.00866 0.00006
Sb33 0.00059 -0.00011 0.00096
Sb34 -0.00038 0.00446 0.00018
Sb35 -0.00006 0.00001 0.00088
Sb36 0.00071 0.06846 -0.00090
Sb37 -0.00010 -0.00003 0.00138
Sb38 0.00023 0.00011 -0.00013
Sb39 0.00021 -0.00015 -0.00004
Tl1 0.00006 -0.00002 0.00059
Tl2 -0.00004 -0.00004 -0.00038
Tl3 0.00019 -0.00006 -0.00046
Tl4 -0.00022 0.00013 -0.00012
Tl5 -0.00046 -0.00020 0.00046
Tl6 0.00015 -0.00001 0.00067
Tl7 -0.00008 -0.00008 0.00001
Tl8 0.00001 -0.00057 0.00011
Tl9 -0.00075 -0.00004 0.00129
Tl10 -0.00002 0.00005 -0.00018
Tl11 -0.00036 0.00011 -0.00023
Tl12 0.00069 -0.00019 -0.00047
Bi1 0.00018 0.00002 -0.00074
Bi2 -0.00045 0.00411 -0.00027
Bi3 -0.00034 0.00020 -0.00011
Bi4 0.00028 -0.00004 -0.00046
Bi5 -0.00014 -0.00019 -0.00042
Bi6 0.00027 0.00005 -0.00038
Bi7 0.00021 0.00076 0.00003
Bi8 -0.00011 0.00063 -0.00035
Bi9 0.00073 0.00015 0.00060

Sb36 moved by 0.00000 0.01500 0.00000; energy -502522.373884
Sb1 -0.00054 -0.00076 0.00029
Sb2 -0.00072 -0.00054 -0.00011
Sb3 -0.00132 0.05056 0.00091
Sb4 -0.00057 -0.00026 0.00005
Sb5 -0.00104 -0.00005 -0.00048
Sb6 0.00036 0.00019 0.00011
Sb7 0.00044 0.00082 -0.00021
Sb8 0.00049 0.00024 -0.00006
Sb9 0.00029 0.00017 0.00034
Sb10 0.00014 -0.00002 -0.00101
Sb11 -0.00007 0.00035 0.00017
Sb12 -0.00075 -0.00063 0.00042
Sb13 -0.00036 -0.00109 0.00027
Sb14 -0.00023 -0.00016 -0.00021
Sb15 -0.00105 -0.00001 -0.00029
Sb16 0.00023 0.00952 0.00035
Sb17 0.00071 0.00129 -0.00029
Sb18 0.00065 0.00035 0.00030
Sb19 0.00102 0.00004 0.00014
Sb20 0.00127 0.00007 -0.00161
Sb21 -0.00028 0.00136 0.00020
Sb22 -0.00068 -0.00046 0.00039
Sb23 -0.00039 -0.00160 -0.00015
Sb24 -0.00066 0.00746 0.00012
Sb25 -0.00042 -0.00016 -0.00017
Sb26 -0.00072 -0.00003 0.00004
Sb27 0.00063 0.00187 0.00028
Sb28 0.00062 0.00062 -0.00030
Sb29 0.00077 0.00024 0.00010
Sb30 0.00053 0.00006 0.00009
Sb31 0.00043 -0.00004 -0.00077
Sb32 0.00035 0.00871 0.00000
Sb33 0.00056 0.00005 0.00088
Sb34 -0.00032 -0.00423 0.00027
Sb35 -0.00003 -0.00012 0.00083
Sb36 0.00062 -0.06857 -0.00108
Sb37 -0.00015 -0.00003 0.00131
Sb38 0.00040 -0.00014 -0.00013
Sb39 0.00010 0.00032 -0.00003
Tl1 0.00009 0.00002 0.00051
Tl2 -0.00008 0.00002 -0.00032
Tl3 0.00021 -0.00006 -0.00056
Tl4 -0.00009 -0.00028 -0.00017
Tl5 -0.00046 -0.00037 0.00045
Tl6 0.00022 0.00007 0.00071
Tl7 -0.00005 -0.00016 0.00003
Tl8 0.00002 0.00011 0.00004
Tl9 -0.00085 -0.00008 0.00128
Tl10 -0.00005 0.00003 -0.00010
Tl11 -0.00038 -0.00003 -0.00027
Tl12 0.00074 -0.00019 -0.00051
Bi1 0.00010 0.00004 -0.00067
Bi2 -0.00047 -0.00403 -0.00042
Bi3 -0.00043 -0.00014 -0.00006
Bi4 0.00024 0.00045 -0.00047
Bi5 -0.00011 0.00044 -0.00022
Bi6 0.00032 -0.00008 -0.00020
Bi7 0.00026 -0.00061 -0.00005
Bi8 -0.00013 -0.00061 -0.00054
Bi9 0.00059 0.00007 0.00059

Sb36 moved by -0.01473 0.00286 0.00003; energy -502522.373787
Sb1 -0.00016 -0.00014 0.00029
Sb2 0.00018 -0.00017 0.00026
Sb3 -0.02653 0.00988 0.02211
Sb4 -0.00024 -0.00012 0.00017
Sb5 -0.00081 0.00004 -0.00037
Sb6 0.00155 0.00007 -0.00042
Sb7 -0.00063 0.00017 -0.00096
Sb8 0.00013 0.00008 -0.00016
Sb9 0.00013 0.00004 0.00029
Sb10 0.00003 -0.00003 -0.00098
Sb11 0.00143 0.00015 0.00004
Sb12 -0.00001 -0.00021 0.00017
Sb13 0.00213 -0.00021 -0.00095
Sb14 -0.00009 -0.00012 -0.00018
Sb15 -0.00101 0.00037 -0.00081
Sb16 -0.00544 0.00182 0.00533
Sb17 -0.00029 0.00028 0.00024
Sb18 0.00044 0.00001 0.00030
Sb19 0.00088 -0.00006 0.00010
Sb20 0.00126 0.00007 -0.00154
Sb21 -0.00644 0.00018 -0.00165
Sb22 0.00014 -0.00006 0.00065
Sb23 -0.00032 -0.00034 0.00016
Sb24 -0.03210 0.00149 -0.02036
Sb25 -0.00021 -0.00008 -0.00009
Sb26 -0.00074 0.00005 -0.00008
Sb27 -0.00668 0.00041 -0.00440
Sb28 -0.00025 0.00014 -0.00025
Sb29 0.00027 0.00009 0.00009
Sb30 0.00042 -0.00002 0.00009
Sb31 0.00028 -0.00008 -0.00080
Sb32 -0.00445 0.00169 0.00247
Sb33 0.00057 -0.00002 0.00092
Sb34 0.00099 -0.00076 0.00155
Sb35 0.00005 -0.00007 0.00083
Sb36 0.08124 -0.01335 -0.00558
Sb37 0.00000 -0.00004 0.00140
Sb38 -0.00599 -0.00001 0.00291
Sb39 -0.00734 0.00006 0.00190
Tl1 -0.00017 -0.00002 0.00065
Tl2 -0.00002 0.00002 -0.00031
Tl3 0.00031 0.00000 -0.00057
Tl4 0.00005 -0.00012 -0.00013
Tl5 -0.00037 -0.00034 0.00049
Tl6 0.00007 0.00003 0.00063
Tl7 -0.00003 -0.00015 0.00003
Tl8 0.00081 -0.00023 0.00042
Tl9 -0.00076 -0.00004 0.00126
Tl10 -0.00009 0.00003 -0.00016
Tl11 -0.00052 0.00003 -0.00034
Tl12 0.00076 -0.00023 -0.00057
Bi1 0.00015 0.00004 -0.00051
Bi2 0.00443 -0.00072 -0.00090
Bi3 -0.00027 0.00010 -0.00015
Bi4 -0.00005 0.00030 -0.00074
Bi5 -0.00057 0.00017 -0.00007
Bi6 0.00016 -0.00003 -0.00004
Bi7 0.00123 -0.00005 -0.00103
Bi8 0.00188 -0.00009 -0.00113
Bi9 0.00062 0.00011 0.00051

Sb36 moved by 0.01473 -0.00286 -0.00003; energy -502522.373831
Sb1 -0.00088 0.00017 0.00019
Sb2 -0.00167 0.00016 -0.00038
Sb3 0.02531 -0.00922 -0.02171
Sb4 -0.00099 0.00004 0.00001
Sb5 -0.00119 -0.00004 -0.00051
Sb6 -0.00068 -0.00002 0.00054
Sb7 0.00142 -0.00015 0.00044
Sb8 0.00087 -0.00009 -0.00007
Sb9 0.00043 0.00004 0.00035
Sb10 0.00025 -0.00005 -0.00105
Sb11 -0.00161 0.00000 0.00008
Sb12 -0.00160 0.00010 0.00062
Sb13 -0.00290 0.00034 0.00139
Sb14 -0.00040 -0.00002 -0.00021
Sb15 -0.00105 0.00038 0.00037
Sb16 0.00596 -0.00186 -0.00462
Sb17 0.00177 -0.00027 -0.00093
Sb18 0.00092 -0.00004 0.00038
Sb19 0.00119 -0.00003 0.00014
Sb20 0.00124 0.00002 -0.00157
Sb21 0.00580 -0.00033 0.00196
Sb22 -0.00148 0.00008 0.00022
Sb23 -0.00056 0.00043 -0.00023
Sb24 0.03295 -0.00145 0.02212
Sb25 -0.00068 0.00003 -0.00015
Sb26 -0.00071 0.00001 0.00005
Sb27 0.00795 -0.00051 0.00474
Sb28 0.00158 -0.00020 -0.00047
Sb29 0.00117 -0.00002 0.00012
Sb30 0.00072 0.00000 0.00007
Sb31 0.00047 -0.00008 -0.00073
Sb32 0.00519 -0.00167 -0.00250
Sb33 0.00058 -0.00005 0.00093
Sb34 -0.00170 0.00094 -0.00088
Sb35 -0.00014 -0.00004 0.00088
Sb36 -0.08321 0.01265 0.00346
Sb37 -0.00025 -0.00001 0.00129
Sb38 0.00650 0.00002 -0.00307
Sb39 0.00773 0.00010 -0.00191
Tl1 0.00032 0.00001 0.00046
Tl2 -0.00011 -0.00004 -0.00040
Tl3 0.00009 -0.00012 -0.00045
Tl4 -0.00033 -0.00003 -0.00015
Tl5 -0.00056 -0.00023 0.00041
Tl6 0.00030 0.00004 0.00075
Tl7 -0.00009 -0.00009 0.00001
Tl8 -0.00080 -0.00022 -0.00025
Tl9 -0.00084 -0.00007 0.00132
Tl10 0.00002 0.00005 -0.00013
Tl11 -0.00022 0.00005 -0.00017
Tl12 0.00067 -0.00015 -0.00040
Bi1 0.00013 0.00002 -0.00091
Bi2 -0.00538 0.00080 0.00021
Bi3 -0.00050 -0.00004 -0.00001
Bi4 0.00056 0.00011 -0.00022
Bi5 0.00032 0.00008 -0.00060
Bi6 0.00043 0.00001 -0.00054
Bi7 -0.00087 0.00021 0.00084
Bi8 -0.00216 0.00011 0.00023
Bi9 0.00070 0.00011 0.00067

Sb36 moved by -0.00173 0.00083 -0.01488; energy -502522.373804
Sb1 -0.00039 -0.00007 0.00059
Sb2 0.00014 -0.00002 0.00132
Sb3 0.01704 0.00269 -0.04973
Sb4 -0.00054 -0.00006 0.00028
Sb5 -0.00098 0.00005 -0.00040
Sb6 0.00029 -0.00002 -0.00104
Sb7 0.00029 0.00006 -0.00118
Sb8 0.00040 0.00005 -0.00031
Sb9 0.00033 0.00005 0.00021
Sb10 0.00008 -0.00005 -0.00108
Sb11 0.00046 0.00007 -0.00088
Sb12 -0.00103 -0.00014 0.00065
Sb13 -0.00138 -0.00001 -0.00328
Sb14 -0.00018 -0.00010 -0.00008
Sb15 -0.00133 0.00040 0.00002
Sb16 0.00207 0.00048 -0.00449
Sb17 0.00055 0.00013 -0.00122
Sb18 0.00073 0.00004 0.00009
Sb19 0.00102 0.00002 -0.00005
Sb20 0.00123 0.00007 -0.00157
Sb21 -0.00489 0.00000 -0.00237
Sb22 -0.00040 -0.00002 0.00091
Sb23 -0.00067 -0.00003 0.00110
Sb24 -0.02543 0.00043 -0.02737
Sb25 -0.00042 -0.00003 -0.00007
Sb26 -0.00074 -0.00004 0.00006
Sb27 -0.00231 0.00007 -0.00293
Sb28 0.00060 0.00004 -0.00062
Sb29 0.00059 0.00004 -0.00015
Sb30 0.00049 -0.00005 0.00002
Sb31 0.00043 -0.00003 -0.00084
Sb32 0.00423 0.00058 -0.00456
Sb33 0.00066 -0.00009 0.00092
Sb34 0.00095 -0.00019 -0.00330
Sb35 -0.00002 -0.00006 0.00084
Sb36 0.00500 -0.00368 0.08389
Sb37 -0.00009 -0.00001 0.00132
Sb38 0.00216 -0.00004 0.00702
Sb39 0.00202 0.00007 0.00686
Tl1 0.00002 0.00000 0.00039
Tl2 -0.00005 0.00005 -0.00042
Tl3 0.00034 -0.00005 -0.00053
Tl4 -0.00005 -0.00005 0.00042
Tl5 -0.00042 -0.00027 0.00041
Tl6 0.00011 0.00003 0.00079
Tl7 -0.00010 -0.00016 -0.00001
Tl8 0.00020 -0.00026 0.00107
Tl9 -0.00071 -0.00007 0.00143
Tl10 -0.00011 0.00003 -0.00010
Tl11 -0.00055 0.00004 -0.00017
Tl12 0.00080 -0.00023 -0.00046
Bi1 0.00019 0.00006 -0.00058
Bi2 -0.00045 -0.00017 0.00175
Bi3 -0.00042 0.00001 0.00010
Bi4 0.00039 0.00026 -0.00057
Bi5 -0.00032 0.00006 -0.00044
Bi6 0.00024 -0.00003 -0.00019
Bi7 -0.00065 0.00007 -0.00051
Bi8 -0.00003 0.00001 -0.00160
Bi9 0.00064 0.00004 0.00067

Sb36 moved by 0.00173 -0.00083 0.01488; energy -502522.373795
Sb1 -0.00065 0.00010 -0.00009
Sb2 -0.00164 0.00001 -0.00143
Sb3 -0.01889 -0.00280 0.05002
Sb4 -0.00069 -0.00002 -0.00009
Sb5 -0.00102 -0.00004 -0.00048
Sb6 0.00062 0.00007 0.00120
Sb7 0.00049 -0.00004 0.00065
Sb8 0.00061 -0.00007 0.00008
Sb9 0.00023 0.00004 0.00043
Sb10 0.00020 -0.00002 -0.00096
Sb11 -0.00065 0.00007 0.00092
Sb12 -0.00059 0.00004 0.00014
Sb13 0.00060 0.00014 0.00377
Sb14 -0.00031 -0.00004 -0.00031
Sb15 -0.00073 0.00034 -0.00045
Sb16 -0.00151 -0.00053 0.00517
Sb17 0.00094 -0.00013 0.00052
Sb18 0.00063 -0.00008 0.00058
Sb19 0.00105 -0.00011 0.00029
Sb20 0.00128 0.00002 -0.00154
Sb21 0.00424 -0.00015 0.00264
Sb22 -0.00095 0.00004 -0.00005
Sb23 -0.00022 0.00011 -0.00117
Sb24 0.02548 -0.00043 0.02834
Sb25 -0.00047 -0.00002 -0.00017
Sb26 -0.00072 0.00010 -0.00008
Sb27 0.00354 -0.00017 0.00325
Sb28 0.00074 -0.00009 -0.00010
Sb29 0.00085 0.00003 0.00036
Sb30 0.00065 0.00003 0.00014
Sb31 0.00032 -0.00013 -0.00070
Sb32 -0.00346 -0.00052 0.00445
Sb33 0.00049 0.00003 0.00092
Sb34 -0.00164 0.00042 0.00393
Sb35 -0.00007 -0.00005 0.00087
Sb36 -0.00555 0.00373 -0.08486
Sb37 -0.00015 -0.00005 0.00137
Sb38 -0.00153 0.00002 -0.00732
Sb39 -0.00186 0.00011 -0.00698
Tl1 0.00013 0.00000 0.00072
Tl2 -0.00008 -0.00007 -0.00029
Tl3 0.00006 -0.00007 -0.00049
Tl4 -0.00024 -0.00011 -0.00068
Tl5 -0.00050 -0.00030 0.00050
Tl6 0.00026 0.00004 0.00060
Tl7 -0.00003 -0.00008 0.00005
Tl8 -0.00020 -0.00019 -0.00089
Tl9 -0.00089 -0.00004 0.00115
Tl10 0.00004 0.00004 -0.00018
Tl11 -0.00019 0.00004 -0.00034
Tl12 0.00063 -0.00014 -0.00051
Bi1 0.00009 0.00001 -0.00083
Bi2 -0.00051 0.00025 -0.00241
Bi3 -0.00034 0.00005 -0.00026
Bi4 0.00013 0.00015 -0.00038
Bi5 0.00008 0.00018 -0.00025
Bi6 0.00035 0.00001 -0.00039
Bi7 0.00107 0.00008 0.00038
Bi8 -0.00023 0.00001 0.00071
Bi9 0.00068 0.00018 0.00052

Sb37 moved by 0.00000 -0.01500 0.00000; energy -502522.373862
Sb1 -0.00042 -0.00039 0.00023
Sb2 -0.00069 -0.00010 -0.00006
Sb3 -0.00047 -0.00002 -0.00010
Sb4 -0.00059 -0.00130 0.00008
Sb5 -0.00106 -0.00153 -0.00059
Sb6 0.00039 0.00005 0.00003
Sb7 0.00037 0.00021 -0.00021
Sb8 0.00044 0.00051 -0.00012
Sb9 0.00035 0.00451 0.00047
Sb10 0.00014 -0.00048 -0.00103
Sb11 -0.00003 0.00013 0.00008
Sb12 -0.00077 -0.00037 0.00040
Sb13 -0.00038 0.00004 0.00025
Sb14 -0.00024 -0.00942 -0.00020
Sb15 -0.00108 0.00036 -0.00030
Sb16 0.00022 0.00006 0.00037
Sb17 0.00065 0.00025 -0.00036
Sb18 0.00062 0.00054 0.00033
Sb19 0.00095 0.00010 0.00008
Sb20 0.00201 -0.05914 -0.00248
Sb21 -0.00027 -0.00010 0.00025
Sb22 -0.00069 -0.00020 0.00037
Sb23 -0.00038 -0.00004 -0.00001
Sb24 -0.00055 0.00003 0.00018
Sb25 -0.00039 -0.00068 -0.00012
Sb26 -0.00068 -0.00104 -0.00005
Sb27 0.00065 -0.00001 0.00017
Sb28 0.00062 0.00005 -0.00039
Sb29 0.00075 0.00052 0.00014
Sb30 0.00054 0.00118 0.00012
Sb31 0.00059 -0.00654 -0.00062
Sb32 0.00031 0.00008 0.00002
Sb33 0.00049 -0.00220 0.00084
Sb34 -0.00039 0.00008 0.00028
Sb35 -0.00012 0.00030 0.00079
Sb36 -0.00011 -0.00006 -0.00007
Sb37 -0.00101 0.07309 0.00227
Sb38 0.00024 0.00000 -0.00019
Sb39 0.00012 0.00006 0.00001
Tl1 0.00005 0.00012 0.00051
Tl2 -0.00009 0.00049 -0.00034
Tl3 0.00023 -0.00018 -0.00045
Tl4 -0.00011 -0.00005 -0.00013
Tl5 -0.00046 -0.00019 0.00049
Tl6 0.00021 0.00007 0.00067
Tl7 -0.00003 -0.00025 0.00002
Tl8 -0.00004 -0.00037 0.00008
Tl9 -0.00080 0.00004 0.00131
Tl10 -0.00006 0.00121 -0.00012
Tl11 -0.00033 0.00010 -0.00026
Tl12 0.00069 0.00011 -0.00048
Bi1 0.00014 -0.00046 -0.00072
Bi2 -0.00048 -0.00007 -0.00034
Bi3 -0.00037 -0.00061 -0.00013
Bi4 0.00039 0.00025 -0.00043
Bi5 -0.00013 0.00028 -0.00035
Bi6 0.00026 0.00002 -0.00032
Bi7 0.00020 0.00006 -0.00006
Bi8 -0.00008 0.00005 -0.00046
Bi9 0.00067 0.00087 0.00063

Sb37 moved by 0.00000 0.01500 0.00000; energy -502522.373910
Sb1 -0.00061 0.00042 0.00026
Sb2 -0.00083 0.00009 -0.00006
Sb3 -0.00060 0.00012 -0.00017
Sb4 -0.00064 0.00122 0.00011
Sb5 -0.00090 0.00153 -0.00028
Sb6 0.00048 0.00000 0.00004
Sb7 0.00043 -0.00018 -0.00031
Sb8 0.00055 -0.00052 -0.00010
Sb9 0.00019 -0.00442 0.00015
Sb10 0.00012 0.00041 -0.00096
Sb11 -0.00014 0.00002 0.00007
Sb12 -0.00083 0.00026 0.00038
Sb13 -0.00039 0.00009 0.00026
Sb14 -0.00027 0.00927 -0.00010
Sb15 -0.00099 0.00038 -0.00018
Sb16 0.00027 -0.00012 0.00043
Sb17 0.00081 -0.00025 -0.00031
Sb18 0.00073 -0.00057 0.00034
Sb19 0.00108 -0.00019 0.00014
Sb20 0.00213 0.05923 -0.00265
Sb21 -0.00029 -0.00005 0.00010
Sb22 -0.00065 0.00022 0.00049
Sb23 -0.00050 0.00013 -0.00009
Sb24 -0.00056 -0.00004 0.00024
Sb25 -0.00050 0.00063 -0.00013
Sb26 -0.00078 0.00110 -0.00003
Sb27 0.00065 -0.00008 0.00022
Sb28 0.00071 -0.00011 -0.00033
Sb29 0.00070 -0.00044 0.00008
Sb30 0.00062 -0.00119 0.00005
Sb31 0.00039 0.00638 -0.00081
Sb32 0.00039 -0.00003 0.00003
Sb33 0.00069 0.00214 0.00100
Sb34 -0.00036 0.00015 0.00035
Sb35 0.00001 -0.00041 0.00086
Sb36 -0.00009 -0.00006 -0.00012
Sb37 -0.00105 -0.07315 0.00249
Sb38 0.00036 -0.00003 -0.00009
Sb39 0.00008 0.00012 -0.00012
Tl1 0.00010 -0.00012 0.00059
Tl2 -0.00004 -0.00051 -0.00044
Tl3 0.00016 0.00006 -0.00058
Tl4 -0.00017 -0.00010 -0.00015
Tl5 -0.00047 -0.00038 0.00041
Tl6 0.00015 0.00000 0.00070
Tl7 -0.00009 0.00001 0.00002
Tl8 0.00004 -0.00009 0.00007
Tl9 -0.00081 -0.00015 0.00126
Tl10 -0.00005 -0.00114 -0.00025
Tl11 -0.00042 -0.00002 -0.00025
Tl12 0.00072 -0.00049 -0.00048
Bi1 0.00014 0.00052 -0.00068
Bi2 -0.00045 0.00016 -0.00039
Bi3 -0.00037 0.00067 -0.00003
Bi4 0.00012 0.00017 -0.00050
Bi5 -0.00010 -0.00004 -0.00031
Bi6 0.00035 -0.00004 -0.00026
Bi7 0.00028 0.00010 -0.00003
Bi8 -0.00018 -0.00003 -0.00044
Bi9 0.00067 -0.00065 0.00049

Sb37 moved by -0.01473 0.00286 0.00003; energy -502522.373809
Sb1 -0.00073 0.00009 0.00012
Sb2 -0.00090 0.00000 -0.00014
Sb3 -0.00056 0.00004 -0.00018
Sb4 -0.00160 0.00021 0.00083
Sb5 -0.00853 0.00038 -0.00505
Sb6 0.00047 0.00002 0.00004
Sb7 0.00036 0.00005 -0.00035
Sb8 0.00130 -0.00018 -0.00032
Sb9 0.00594 -0.00077 -0.00037
Sb10 0.00030 -0.00007 -0.00270
Sb11 -0.00009 0.00008 -0.00004
Sb12 -0.00115 0.00002 0.00034
Sb13 -0.00052 0.00009 0.00022
Sb14 -0.00584 0.00175 0.00507
Sb15 -0.00097 0.00039 0.00008
Sb16 0.00038 -0.00006 0.00044
Sb17 0.00106 -0.00007 -0.00026
Sb18 0.00093 -0.00014 0.00035
Sb19 0.00185 -0.00016 0.00023
Sb20 -0.02573 0.01096 0.02458
Sb21 -0.00012 -0.00009 0.00014
Sb22 -0.00104 0.00004 0.00053
Sb23 -0.00055 0.00002 -0.00005
Sb24 -0.00068 0.00000 0.00024
Sb25 -0.00110 0.00008 -0.00006
Sb26 -0.00032 0.00026 -0.00069
Sb27 0.00079 -0.00002 0.00025
Sb28 0.00092 -0.00005 -0.00027
Sb29 0.00133 0.00004 0.00017
Sb30 0.00041 -0.00029 0.00017
Sb31 -0.03599 0.00124 -0.02553
Sb32 0.00036 -0.00003 0.00014
Sb33 -0.00017 0.00039 0.00222
Sb34 -0.00045 0.00015 0.00031
Sb35 -0.00567 -0.00003 0.00407
Sb36 0.00003 -0.00003 -0.00008
Sb37 0.08676 -0.01359 -0.00962
Sb38 0.00041 -0.00004 -0.00011
Sb39 0.00020 0.00005 -0.00007
Tl1 -0.00017 0.00008 0.00061
Tl2 -0.00423 -0.00021 0.00955
Tl3 0.00017 -0.00006 -0.00043
Tl4 -0.00026 -0.00014 -0.00026
Tl5 -0.00107 -0.00029 0.00037
Tl6 0.00003 0.00001 0.00067
Tl7 -0.00035 0.00000 -0.00020
Tl8 0.00012 -0.00016 -0.00010
Tl9 -0.00078 -0.00016 0.00147
Tl10 -0.00181 -0.00015 -0.00511
Tl11 -0.00051 0.00001 -0.00092
Tl12 0.00128 -0.00018 -0.00129
Bi1 0.00130 0.00007 -0.00045
Bi2 -0.00056 0.00008 -0.00039
Bi3 -0.00141 0.00017 -0.00057
Bi4 0.00027 0.00018 -0.00034
Bi5 -0.00021 0.00005 -0.00031
Bi6 0.00045 -0.00007 0.00015
Bi7 0.00019 0.00008 -0.00007
Bi8 -0.00021 0.00004 -0.00048
Bi9 -0.00337 -0.00006 0.00345

Sb37 moved by 0.01473 -0.00286 -0.00003; energy -502522.373749
Sb1 -0.00031 -0.00006 0.00036
Sb2 -0.00062 -0.00001 0.00001
Sb3 -0.00050 0.00006 -0.00009
Sb4 0.00037 -0.00029 -0.00062
Sb5 0.00656 -0.00037 0.00424
Sb6 0.00040 0.00003 0.00003
Sb7 0.00044 -0.00003 -0.00017
Sb8 -0.00030 0.00017 0.00008
Sb9 -0.00537 0.00087 0.00096
Sb10 -0.00002 -0.00001 0.00073
Sb11 -0.00009 0.00006 0.00020
Sb12 -0.00046 -0.00012 0.00045
Sb13 -0.00026 0.00005 0.00029
Sb14 0.00533 -0.00191 -0.00535
Sb15 -0.00111 0.00034 -0.00055
Sb16 0.00011 0.00001 0.00036
Sb17 0.00040 0.00007 -0.00042
Sb18 0.00042 0.00011 0.00033
Sb19 0.00017 0.00008 0.00003
Sb20 0.02848 -0.01145 -0.02846
Sb21 -0.00044 -0.00006 0.00021
Sb22 -0.00030 -0.00001 0.00033
Sb23 -0.00033 0.00007 -0.00004
Sb24 -0.00043 -0.00001 0.00019
Sb25 0.00020 -0.00013 -0.00018
Sb26 -0.00113 -0.00020 0.00062
Sb27 0.00051 -0.00008 0.00014
Sb28 0.00042 0.00000 -0.00045
Sb29 0.00011 0.00004 0.00004
Sb30 0.00074 0.00028 -0.00004
Sb31 0.03452 -0.00147 0.02260
Sb32 0.00034 0.00008 -0.00009
Sb33 0.00135 -0.00045 -0.00046
Sb34 -0.00031 0.00008 0.00031
Sb35 0.00561 -0.00010 -0.00255
Sb36 -0.00024 -0.00009 -0.00011
Sb37 -0.08497 0.01421 0.01431
Sb38 0.00019 0.00001 -0.00018
Sb39 0.00001 0.00013 -0.00005
Tl1 0.00031 -0.00008 0.00050
Tl2 0.00401 0.00017 -0.01007
Tl3 0.00023 -0.00005 -0.00059
Tl4 -0.00002 -0.00001 -0.00003
Tl5 0.00015 -0.00027 0.00054
Tl6 0.00034 0.00006 0.00068
Tl7 0.00022 -0.00024 0.00026
Tl8 -0.00011 -0.00030 0.00024
Tl9 -0.00083 0.00004 0.00110
Tl10 0.00183 0.00023 0.00504
Tl11 -0.00024 0.00008 0.00045
Tl12 0.00017 -0.00020 0.00030
Bi1 -0.00101 0.00000 -0.00097
Bi2 -0.00038 0.00001 -0.00034
Bi3 0.00066 -0.00012 0.00040
Bi4 0.00025 0.00023 -0.00061
Bi5 -0.00003 0.00019 -0.00035
Bi6 0.00012 0.00005 -0.00074
Bi7 0.00029 0.00008 -0.00002
Bi8 -0.00005 -0.00002 -0.00042
Bi9 0.00454 0.00028 -0.00237

Sb37 moved by -0.00173 0.00083 -0.01488; energy -502522.373813
Sb1 -0.00051 0.00004 0.00005
Sb2 -0.00075 -0.00005 -0.00013
Sb3 -0.00065 0.00005 -0.00021
Sb4 -0.00083 0.00012 -0.00073
Sb5 -0.00367 0.00007 -0.00345
Sb6 0.00054 0.00001 0.00012
Sb7 0.00046 0.00003 -0.00022
Sb8 0.00038 -0.00005 0.00013
Sb9 0.00043 -0.00024 0.00271
Sb10 -0.00092 0.00003 -0.00440
Sb11 -0.00008 0.00001 -0.00002
Sb12 -0.00093 -0.00007 0.00025
Sb13 -0.00040 0.00005 0.00028
Sb14 0.00162 0.00057 -0.00546
Sb15 -0.00127 0.00029 -0.00036
Sb16 0.00029 -0.00002 0.00043
Sb17 0.00082 0.00007 -0.00012
Sb18 0.00103 -0.00012 0.00070
Sb19 0.00174 -0.00005 0.00113
Sb20 0.02365 0.00343 -0.04972
Sb21 -0.00040 -0.00009 0.00018
Sb22 -0.00078 0.00001 0.00029
Sb23 -0.00052 -0.00001 -0.00010
Sb24 -0.00058 0.00003 0.00026
Sb25 -0.00041 0.00003 -0.00039
Sb26 -0.00142 0.00000 -0.00291
Sb27 0.00066 0.00001 0.00024
Sb28 0.00071 -0.00002 -0.00041
Sb29 0.00092 0.00009 0.00046
Sb30 0.00073 -0.00011 0.00126
Sb31 -0.02606 0.00027 -0.02706
Sb32 0.00043 0.00004 0.00003
Sb33 0.00057 0.00008 0.00038
Sb34 -0.00036 0.00009 0.00033
Sb35 0.00079 -0.00010 0.00839
Sb36 -0.00002 -0.00002 -0.00013
Sb37 -0.00164 -0.00428 0.08905
Sb38 0.00038 0.00000 -0.00012
Sb39 0.00014 0.00002 -0.00010
Tl1 0.00019 0.00001 0.00042
Tl2 0.00988 -0.00002 -0.01079
Tl3 -0.00033 -0.00010 -0.00072
Tl4 -0.00006 -0.00001 -0.00021
Tl5 -0.00045 -0.00024 0.00006
Tl6 -0.00086 0.00011 0.00137
Tl7 -0.00040 -0.00004 -0.00030
Tl8 0.00000 -0.00025 0.00025
Tl9 -0.00123 -0.00003 0.00122
Tl10 -0.00599 0.00005 -0.00546
Tl11 -0.00040 0.00003 -0.00070
Tl12 0.00050 -0.00022 0.00024
Bi1 0.00202 0.00001 -0.00049
Bi2 -0.00050 0.00002 -0.00048
Bi3 -0.00052 0.00003 -0.00085
Bi4 0.00018 0.00029 -0.00026
Bi5 0.00028 0.00006 -0.00014
Bi6 0.00070 -0.00002 -0.00057
Bi7 0.00023 0.00010 -0.00011
Bi8 -0.00014 -0.00001 -0.00046
Bi9 0.00283 0.00005 0.00740

Sb37 moved by 0.00173 -0.00083 0.01488; energy -502522.373752
Sb1 -0.00053 -0.00001 0.00044
Sb2 -0.00077 0.00004 0.00001
Sb3 -0.00042 0.00005 -0.00006
Sb4 -0.00041 -0.00020 0.00095
Sb5 0.00176 -0.00006 0.00265
Sb6 0.00033 0.00004 -0.00005
Sb7 0.00034 -0.00001 -0.00031
Sb8 0.00062 0.00004 -0.00037
Sb9 0.00014 0.00033 -0.00217
Sb10 0.00122 -0.00010 0.00233
Sb11 -0.00009 0.00013 0.00019
Sb12 -0.00068 -0.00004 0.00054
Sb13 -0.00038 0.00008 0.00023
Sb14 -0.00217 -0.00071 0.00522
Sb15 -0.00080 0.00045 -0.00010
Sb16 0.00021 -0.00003 0.00037
Sb17 0.00065 -0.00007 -0.00056
Sb18 0.00032 0.00009 -0.00005
Sb19 0.00029 -0.00004 -0.00090
Sb20 -0.02036 -0.00314 0.04605
Sb21 -0.00015 -0.00006 0.00017
Sb22 -0.00057 0.00002 0.00058
Sb23 -0.00037 0.00010 0.00001
Sb24 -0.00053 -0.00003 0.00017
Sb25 -0.00049 -0.00008 0.00015
Sb26 -0.00009 0.00006 0.00278
Sb27 0.00064 -0.00011 0.00015
Sb28 0.00062 -0.00003 -0.00030
Sb29 0.00053 -0.00001 -0.00025
Sb30 0.00043 0.00009 -0.00115
Sb31 0.02560 -0.00043 0.02499
Sb32 0.00028 0.00001 0.00003
Sb33 0.00058 -0.00014 0.00141
Sb34 -0.00040 0.00014 0.00030
Sb35 -0.00094 -0.00001 -0.00662
Sb36 -0.00018 -0.00010 -0.00006
Sb37 0.00207 0.00403 -0.08565
Sb38 0.00023 -0.00003 -0.00018
Sb39 0.00008 0.00015 -0.00002
Tl1 -0.00005 -0.00002 0.00068
Tl2 -0.01040 0.00000 0.01038
Tl3 0.00075 -0.00001 -0.00029
Tl4 -0.00022 -0.00014 -0.00009
Tl5 -0.00046 -0.00033 0.00087
Tl6 0.00124 -0.00004 -0.00002
Tl7 0.00027 -0.00021 0.00036
Tl8 0.00001 -0.00020 -0.00012
Tl9 -0.00037 -0.00009 0.00137
Tl10 0.00618 0.00002 0.00536
Tl11 -0.00034 0.00005 0.00023
Tl12 0.00094 -0.00016 -0.00126
Bi1 -0.00177 0.00005 -0.00098
Bi2 -0.00044 0.00006 -0.00025
Bi3 -0.00022 0.00003 0.00069
Bi4 0.00033 0.00013 -0.00069
Bi5 -0.00052 0.00019 -0.00052
Bi6 -0.00013 0.00000 -0.00003
Bi7 0.00025 0.00006 0.00003
Bi8 -0.00012 0.00003 -0.00044
Bi9 -0.00151 0.00017 -0.00617

Sb38 moved by 0.00000 -0.01500 0.00000; energy -502522.373968
Sb1 -0.00052 0.00055 0.00025
Sb2 -0.00082 0.00146 -0.00001
Sb3 -0.00061 -0.00691 -0.00010
Sb4 -0.00065 0.00008 0.00008
Sb5 -0.00103 0.00009 -0.00044
Sb6 0.00044 -0.00175 -0.00005
Sb7 0.00047 -0.00069 -0.00030
Sb8 0.00049 -0.00020 -0.00013
Sb9 0.00033 -0.00003 0.00034
Sb10 0.00012 -0.00006 -0.00103
Sb11 -0.00008 -0.00707 0.00007
Sb12 -0.00081 0.00062 0.00032
Sb13 -0.00134 -0.05133 0.00129
Sb14 -0.00023 -0.00005 -0.00018
Sb15 -0.00109 -0.00002 -0.00021
Sb16 0.00033 -0.00102 0.00042
Sb17 0.00072 -0.00079 -0.00034
Sb18 0.00069 -0.00037 0.00033
Sb19 0.00099 -0.00021 0.00010
Sb20 0.00128 0.00003 -0.00154
Sb21 -0.00024 0.00023 0.00013
Sb22 -0.00074 0.00062 0.00042
Sb23 -0.00047 0.00508 0.00006
Sb24 -0.00052 0.00044 0.00012
Sb25 -0.00044 0.00023 -0.00015
Sb26 -0.00074 0.00018 -0.00004
Sb27 0.00073 -0.01003 0.00011
Sb28 0.00070 -0.00146 -0.00041
Sb29 0.00076 -0.00037 0.00020
Sb30 0.00060 -0.00015 0.00010
Sb31 0.00039 -0.00021 -0.00076
Sb32 0.00037 -0.00122 0.00002
Sb33 0.00060 -0.00004 0.00092
Sb34 -0.00039 0.00090 0.00035
Sb35 -0.00008 -0.00003 0.00081
Sb36 -0.00006 0.00007 -0.00010
Sb37 -0.00015 -0.00002 0.00136
Sb38 0.00110 0.06808 -0.00116
Sb39 0.00008 0.00032 -0.00002
Tl1 0.00007 0.00008 0.00052
Tl2 -0.00005 -0.00001 -0.00035
Tl3 0.00016 -0.00007 -0.00053
Tl4 -0.00013 0.00049 -0.00007
Tl5 -0.00045 -0.00024 0.00046
Tl6 0.00017 0.00003 0.00068
Tl7 -0.00008 -0.00016 0.00002
Tl8 0.00001 -0.00025 0.00015
Tl9 -0.00075 0.00002 0.00127
Tl10 -0.00001 0.00006 -0.00012
Tl11 -0.00039 0.00009 -0.00021
Tl12 0.00070 -0.00026 -0.00048
Bi1 0.00018 0.00003 -0.00070
Bi2 -0.00050 0.00039 -0.00031
Bi3 -0.00040 0.00026 -0.00007
Bi4 0.00027 0.00017 -0.00049
Bi5 -0.00011 -0.00004 -0.00046
Bi6 0.00032 -0.00004 -0.00028
Bi7 0.00022 0.00342 -0.00008
Bi8 -0.00012 0.00089 -0.00034
Bi9 0.00070 0.00021 0.00061

Sb38 moved by 0.00000 0.01500 0.00000; energy -502522.373879
Sb1 -0.00053 -0.00051 0.00024
Sb2 -0.00074 -0.00147 -0.00013
Sb3 -0.00067 0.00701 -0.00026
Sb4 -0.00057 -0.00016 0.00011
Sb5 -0.00098 -0.00008 -0.00044
Sb6 0.00041 0.00181 0.00011
Sb7 0.00035 0.00071 -0.00022
Sb8 0.00051 0.00018 -0.00009
Sb9 0.00023 0.00012 0.00031
Sb10 0.00017 -0.00002 -0.00101
Sb11 -0.00005 0.00721 0.00004
Sb12 -0.00079 -0.00072 0.00046
Sb13 -0.00103 0.05146 0.00114
Sb14 -0.00025 -0.00009 -0.00021
Sb15 -0.00098 0.00076 -0.00024
Sb16 0.00019 0.00097 0.00042
Sb17 0.00072 0.00079 -0.00034
Sb18 0.00066 0.00033 0.00035
Sb19 0.00107 0.00012 0.00015
Sb20 0.00121 0.00006 -0.00158
Sb21 -0.00035 -0.00038 0.00018
Sb22 -0.00059 -0.00060 0.00044
Sb23 -0.00040 -0.00500 -0.00012
Sb24 -0.00060 -0.00045 0.00027
Sb25 -0.00045 -0.00028 -0.00010
Sb26 -0.00071 -0.00012 0.00002
Sb27 0.00059 0.00993 0.00019
Sb28 0.00064 0.00141 -0.00031
Sb29 0.00068 0.00045 0.00001
Sb30 0.00054 0.00013 0.00005
Sb31 0.00036 0.00005 -0.00076
Sb32 0.00035 0.00127 0.00003
Sb33 0.00055 -0.00002 0.00093
Sb34 -0.00035 -0.00068 0.00027
Sb35 -0.00001 -0.00007 0.00091
Sb36 -0.00008 -0.00019 -0.00005
Sb37 -0.00010 -0.00004 0.00132
Sb38 0.00112 -0.06810 -0.00096
Sb39 0.00016 -0.00015 -0.00007
Tl1 0.00007 -0.00008 0.00059
Tl2 -0.00008 -0.00002 -0.00036
Tl3 0.00024 -0.00004 -0.00049
Tl4 -0.00016 -0.00064 -0.00020
Tl5 -0.00048 -0.00032 0.00045
Tl6 0.00019 0.00004 0.00070
Tl7 -0.00005 -0.00008 0.00001
Tl8 0.00002 -0.00020 0.00001
Tl9 -0.00084 -0.00013 0.00130
Tl10 -0.00006 0.00001 -0.00016
Tl11 -0.00036 0.00000 -0.00029
Tl12 0.00073 -0.00012 -0.00050
Bi1 0.00011 0.00004 -0.00071
Bi2 -0.00043 -0.00030 -0.00039
Bi3 -0.00037 -0.00020 -0.00010
Bi4 0.00025 0.00024 -0.00046
Bi5 -0.00012 0.00028 -0.00020
Bi6 0.00027 0.00002 -0.00031
Bi7 0.00028 -0.00327 -0.00006
Bi8 -0.00010 -0.00087 -0.00045
Bi9 0.00063 0.00001 0.00058

Sb38 moved by -0.01473 0.00286 0.00003; energy -502522.373770
Sb1 0.00018 -0.00005 0.00025
Sb2 -0.00071 -0.00031 0.00017
Sb3 -0.03252 0.00152 -0.02178
Sb4 -0.00037 -0.00008 0.00010
Sb5 -0.00098 -0.00003 -0.00045
Sb6 -0.00646 0.00038 -0.00415
Sb7 -0.00055 0.00020 -0.00018
Sb8 0.00016 0.00006 -0.00005
Sb9 0.00012 0.00007 0.00037
Sb10 0.00008 -0.00006 -0.00107
Sb11 -0.00415 0.00140 0.00178
Sb12 -0.00037 -0.00020 0.00056
Sb13 -0.02896 0.01005 0.02406
Sb14 -0.00009 -0.00010 -0.00014
Sb15 -0.00053 0.00045 0.00048
Sb16 0.00102 0.00022 -0.00026
Sb17 -0.00022 0.00015 -0.00075
Sb18 0.00024 0.00008 0.00032
Sb19 0.00085 0.00002 0.00014
Sb20 0.00115 0.00008 -0.00156
Sb21 0.00108 -0.00010 0.00015
Sb22 0.00006 -0.00023 0.00024
Sb23 0.00471 -0.00093 -0.00064
Sb24 0.00137 -0.00006 -0.00105
Sb25 -0.00031 -0.00006 -0.00018
Sb26 -0.00053 0.00000 -0.00001
Sb27 -0.00513 0.00187 0.00441
Sb28 -0.00039 0.00031 0.00008
Sb29 0.00048 0.00014 0.00004
Sb30 0.00046 0.00000 0.00000
Sb31 0.00023 -0.00002 -0.00069
Sb32 -0.00691 0.00021 -0.00268
Sb33 0.00054 0.00000 0.00090
Sb34 0.00188 0.00000 -0.00043
Sb35 -0.00003 -0.00005 0.00086
Sb36 -0.00628 -0.00017 0.00249
Sb37 -0.00002 -0.00009 0.00140
Sb38 0.08456 -0.01329 -0.00385
Sb39 -0.00669 0.00005 0.00307
Tl1 0.00039 0.00002 0.00119
Tl2 -0.00013 -0.00003 -0.00034
Tl3 0.00024 -0.00011 -0.00020
Tl4 0.00044 -0.00019 0.00004
Tl5 -0.00047 -0.00032 0.00051
Tl6 0.00016 0.00000 0.00066
Tl7 -0.00001 -0.00009 0.00000
Tl8 -0.00026 -0.00024 0.00020
Tl9 -0.00079 -0.00006 0.00127
Tl10 0.00001 0.00003 -0.00025
Tl11 -0.00039 0.00003 -0.00022
Tl12 0.00062 -0.00012 -0.00053
Bi1 0.00014 0.00005 -0.00073
Bi2 0.00052 -0.00010 0.00017
Bi3 -0.00013 -0.00008 0.00000
Bi4 0.00011 0.00025 -0.00060
Bi5 0.00003 0.00016 -0.00060
Bi6 0.00015 -0.00004 -0.00033
Bi7 0.00194 -0.00059 0.00067
Bi8 -0.00032 -0.00013 -0.00338
Bi9 0.00078 0.00011 0.00055

Sb38 moved by 0.01473 -0.00286 -0.00003; energy -502522.373806
Sb1 -0.00123 0.00009 0.00023
Sb2 -0.00082 0.00030 -0.00028
Sb3 0.03342 -0.00138 0.02285
Sb4 -0.00085 0.00000 0.00009
Sb5 -0.00103 0.00003 -0.00043
Sb6 0.00731 -0.00032 0.00419
Sb7 0.00136 -0.00018 -0.00035
Sb8 0.00084 -0.00007 -0.00018
Sb9 0.00045 0.00002 0.00028
Sb10 0.00021 -0.00002 -0.00096
Sb11 0.00400 -0.00128 -0.00169
Sb12 -0.00124 0.00009 0.00023
Sb13 0.02794 -0.00934 -0.02285
Sb14 -0.00040 -0.00004 -0.00025
Sb15 -0.00153 0.00029 -0.00092
Sb16 -0.00051 -0.00027 0.00109
Sb17 0.00167 -0.00015 0.00008
Sb18 0.00112 -0.00012 0.00036
Sb19 0.00122 -0.00011 0.00011
Sb20 0.00135 0.00001 -0.00155
Sb21 -0.00161 -0.00005 0.00018
Sb22 -0.00141 0.00025 0.00062
Sb23 -0.00560 0.00101 0.00059
Sb24 -0.00249 0.00005 0.00140
Sb25 -0.00058 0.00001 -0.00006
Sb26 -0.00092 0.00006 -0.00002
Sb27 0.00646 -0.00196 -0.00412
Sb28 0.00174 -0.00036 -0.00082
Sb29 0.00096 -0.00006 0.00018
Sb30 0.00067 -0.00002 0.00016
Sb31 0.00052 -0.00014 -0.00084
Sb32 0.00752 -0.00016 0.00268
Sb33 0.00060 -0.00006 0.00095
Sb34 -0.00263 0.00022 0.00106
Sb35 -0.00007 -0.00005 0.00085
Sb36 0.00624 0.00004 -0.00258
Sb37 -0.00023 0.00003 0.00129
Sb38 -0.08553 0.01266 0.00165
Sb39 0.00680 0.00016 -0.00305
Tl1 -0.00023 -0.00002 -0.00006
Tl2 0.00000 0.00001 -0.00037
Tl3 0.00016 0.00000 -0.00082
Tl4 -0.00074 0.00004 -0.00031
Tl5 -0.00046 -0.00025 0.00040
Tl6 0.00020 0.00006 0.00072
Tl7 -0.00011 -0.00015 0.00004
Tl8 0.00027 -0.00022 -0.00005
Tl9 -0.00081 -0.00006 0.00131
Tl10 -0.00008 0.00005 -0.00004
Tl11 -0.00035 0.00005 -0.00029
Tl12 0.00082 -0.00026 -0.00045
Bi1 0.00014 0.00001 -0.00069
Bi2 -0.00143 0.00019 -0.00090
Bi3 -0.00064 0.00014 -0.00017
Bi4 0.00040 0.00017 -0.00036
Bi5 -0.00025 0.00008 -0.00006
Bi6 0.00044 0.00002 -0.00026
Bi7 -0.00145 0.00072 -0.00071
Bi8 -0.00016 0.00015 0.00228
Bi9 0.00054 0.00011 0.00063

Sb38 moved by -0.00173 0.00083 -0.01488; energy -502522.373742
Sb1 -0.00021 0.00002 0.00058
Sb2 -0.00061 -0.00006 0.00118
Sb3 -0.02470 0.00049 -0.02770
Sb4 -0.00061 -0.00006 0.00005
Sb5 -0.00101 -0.00005 -0.00038
Sb6 -0.00231 0.00008 -0.00284
Sb7 0.00030 0.00003 -0.00048
Sb8 0.00038 0.00001 -0.00026
Sb9 0.00017 0.00006 0.00028
Sb10 0.00012 -0.00005 -0.00106
Sb11 0.00292 0.00050 -0.00301
Sb12 -0.00050 -0.00014 0.00064
Sb13 0.01917 0.00293 -0.04945
Sb14 -0.00021 -0.00006 -0.00016
Sb15 -0.00044 0.00038 0.00019
Sb16 -0.00026 0.00004 -0.00184
Sb17 0.00087 0.00006 -0.00099
Sb18 0.00051 0.00001 0.00018
Sb19 0.00097 -0.00007 0.00007
Sb20 0.00124 0.00006 -0.00160
Sb21 -0.00012 -0.00014 -0.00010
Sb22 -0.00095 -0.00003 0.00054
Sb23 -0.00018 -0.00013 0.00141
Sb24 -0.00137 -0.00001 -0.00347
Sb25 -0.00046 -0.00007 0.00005
Sb26 -0.00067 0.00003 -0.00001
Sb27 0.00163 0.00042 -0.00366
Sb28 0.00020 0.00006 -0.00116
Sb29 0.00083 0.00011 -0.00006
Sb30 0.00064 0.00003 -0.00004
Sb31 0.00033 -0.00004 -0.00080
Sb32 -0.00499 0.00003 -0.00275
Sb33 0.00045 0.00001 0.00089
Sb34 -0.00086 0.00007 -0.00131
Sb35 -0.00008 -0.00006 0.00090
Sb36 0.00218 -0.00008 0.00702
Sb37 -0.00009 -0.00009 0.00138
Sb38 0.00755 -0.00380 0.08407
Sb39 0.00158 0.00002 0.00758
Tl1 0.00010 0.00001 0.00122
Tl2 -0.00003 -0.00001 -0.00032
Tl3 0.00017 -0.00004 -0.00036
Tl4 0.00001 -0.00013 0.00107
Tl5 -0.00044 -0.00030 0.00054
Tl6 0.00021 0.00007 0.00065
Tl7 0.00002 -0.00010 0.00001
Tl8 -0.00025 -0.00021 0.00014
Tl9 -0.00066 -0.00009 0.00121
Tl10 0.00002 -0.00001 -0.00021
Tl11 -0.00043 0.00001 -0.00034
Tl12 0.00065 -0.00018 -0.00053
Bi1 0.00012 0.00001 -0.00066
Bi2 0.00016 0.00001 0.00073
Bi3 -0.00026 0.00005 0.00004
Bi4 -0.00002 0.00018 -0.00073
Bi5 -0.00012 0.00018 -0.00006
Bi6 0.00003 0.00001 -0.00048
Bi7 0.00175 -0.00011 -0.00253
Bi8 -0.00311 0.00005 -0.00383
Bi9 0.00069 0.00013 0.00061

Sb38 moved by 0.00173 -0.00083 0.01488; energy -502522.373849
Sb1 -0.00084 0.00001 -0.00010
Sb2 -0.00093 0.00005 -0.00128
Sb3 0.02478 -0.00039 0.02793
Sb4 -0.00061 -0.00002 0.00014
Sb5 -0.00100 0.00005 -0.00050
Sb6 0.00312 -0.00002 0.00286
Sb7 0.00052 -0.00001 -0.00004
Sb8 0.00063 -0.00002 0.00003
Sb9 0.00040 0.00003 0.00036
Sb10 0.00017 -0.00003 -0.00098
Sb11 -0.00303 -0.00034 0.00302
Sb12 -0.00110 0.00004 0.00016
Sb13 -0.02072 -0.00299 0.05040
Sb14 -0.00027 -0.00008 -0.00023
Sb15 -0.00162 0.00036 -0.00061
Sb16 0.00081 -0.00009 0.00274
Sb17 0.00057 -0.00006 0.00031
Sb18 0.00085 -0.00004 0.00050
Sb19 0.00109 -0.00003 0.00017
Sb20 0.00126 0.00003 -0.00151
Sb21 -0.00046 -0.00001 0.00036
Sb22 -0.00039 0.00006 0.00033
Sb23 -0.00071 0.00022 -0.00143
Sb24 0.00027 0.00000 0.00389
Sb25 -0.00043 0.00002 -0.00029
Sb26 -0.00078 0.00003 -0.00002
Sb27 -0.00027 -0.00052 0.00392
Sb28 0.00115 -0.00011 0.00041
Sb29 0.00062 -0.00004 0.00027
Sb30 0.00049 -0.00005 0.00020
Sb31 0.00042 -0.00012 -0.00073
Sb32 0.00558 0.00002 0.00273
Sb33 0.00069 -0.00008 0.00096
Sb34 0.00011 0.00016 0.00194
Sb35 -0.00001 -0.00004 0.00081
Sb36 -0.00243 -0.00004 -0.00721
Sb37 -0.00016 0.00003 0.00131
Sb38 -0.00717 0.00395 -0.08501
Sb39 -0.00135 0.00016 -0.00770
Tl1 0.00005 -0.00002 -0.00009
Tl2 -0.00010 -0.00002 -0.00039
Tl3 0.00022 -0.00007 -0.00066
Tl4 -0.00030 -0.00003 -0.00133
Tl5 -0.00048 -0.00027 0.00037
Tl6 0.00016 0.00000 0.00074
Tl7 -0.00014 -0.00015 0.00003
Tl8 0.00027 -0.00024 0.00002
Tl9 -0.00093 -0.00003 0.00136
Tl10 -0.00009 0.00008 -0.00007
Tl11 -0.00032 0.00008 -0.00017
Tl12 0.00078 -0.00019 -0.00045
Bi1 0.00015 0.00006 -0.00076
Bi2 -0.00108 0.00007 -0.00145
Bi3 -0.00051 0.00001 -0.00020
Bi4 0.00053 0.00023 -0.00023
Bi5 -0.00011 0.00007 -0.00058
Bi6 0.00055 -0.00003 -0.00011
Bi7 -0.00126 0.00027 0.00248
Bi8 0.00272 -0.00004 0.00282
Bi9 0.00063 0.00010 0.00058

Sb39 moved by 0.00000 -0.01500 0.00000; energy -502522.373903
Sb1 -0.00050 0.00040 0.00016
Sb2 -0.00064 0.00422 -0.00004
Sb3 -0.00055 0.00122 -0.00009
Sb4 -0.00057 0.00010 0.00009
Sb5 -0.00101 0.00007 -0.00045
Sb6 0.00037 -0.00880 0.00001
Sb7 0.00037 -0.00100 -0.00023
Sb8 0.00052 -0.00026 -0.00007
Sb9 0.00030 0.00000 0.00036
Sb10 0.00012 -0.00003 -0.00102
Sb11 -0.00005 -0.00130 0.00012
Sb12 -0.00070 0.00038 0.00038
Sb13 -0.00034 -0.00733 0.00030
Sb14 -0.00021 -0.00006 -0.00023
Sb15 -0.00111 0.00200 -0.00031
Sb16 0.00021 -0.00228 0.00028
Sb17 0.00069 -0.00061 -0.00038
Sb18 0.00061 -0.00016 0.00037
Sb19 0.00105 -0.00007 0.00008
Sb20 0.00124 0.00003 -0.00147
Sb21 -0.00022 -0.00872 0.00017
Sb22 -0.00069 0.00062 0.00039
Sb23 -0.00041 0.00064 -0.00003
Sb24 -0.00114 -0.05245 0.00101
Sb25 -0.00041 0.00015 -0.00011
Sb26 -0.00071 0.00004 -0.00002
Sb27 0.00066 -0.00066 0.00016
Sb28 0.00060 -0.00079 -0.00039
Sb29 0.00068 -0.00019 0.00013
Sb30 0.00051 -0.00011 0.00007
Sb31 0.00039 -0.00010 -0.00076
Sb32 0.00037 -0.00076 -0.00004
Sb33 0.00057 -0.00002 0.00091
Sb34 -0.00047 0.00063 0.00033
Sb35 -0.00002 -0.00005 0.00081
Sb36 -0.00015 -0.00030 -0.00011
Sb37 -0.00017 -0.00006 0.00128
Sb38 0.00033 0.00022 -0.00017
Sb39 0.00069 0.07071 -0.00069
Tl1 0.00008 0.00013 0.00056
Tl2 -0.00009 -0.00004 -0.00031
Tl3 0.00020 0.00005 -0.00053
Tl4 -0.00013 -0.00008 -0.00015
Tl5 -0.00048 -0.00020 0.00044
Tl6 0.00020 0.00002 0.00070
Tl7 -0.00005 -0.00011 0.00002
Tl8 0.00000 -0.00013 0.00012
Tl9 -0.00076 -0.00010 0.00128
Tl10 -0.00003 0.00006 -0.00009
Tl11 -0.00037 0.00004 -0.00028
Tl12 0.00066 -0.00016 -0.00051
Bi1 0.00020 -0.00003 -0.00071
Bi2 -0.00053 0.00131 -0.00028
Bi3 -0.00041 0.00007 -0.00009
Bi4 0.00024 -0.00023 -0.00049
Bi5 -0.00011 -0.00007 -0.00034
Bi6 0.00033 -0.00018 -0.00029
Bi7 0.00023 0.00085 0.00000
Bi8 -0.00005 0.00333 -0.00048
Bi9 0.00066 0.00011 0.00062

Sb39 moved by 0.00000 0.01500 0.00000; energy -502522.373904
Sb1 -0.00053 -0.00037 0.00032
Sb2 -0.00086 -0.00423 -0.00004
Sb3 -0.00053 -0.00111 -0.00022
Sb4 -0.00065 -0.00019 0.00009
Sb5 -0.00099 -0.00007 -0.00043
Sb6 0.00051 0.00885 -0.00001
Sb7 0.00045 0.00102 -0.00030
Sb8 0.00048 0.00024 -0.00016
Sb9 0.00026 0.00009 0.00028
Sb10 0.00017 -0.00005 -0.00102
Sb11 -0.00009 0.00144 0.00004
Sb12 -0.00092 -0.00048 0.00040
Sb13 -0.00062 0.00747 0.00011
Sb14 -0.00028 -0.00008 -0.00016
Sb15 -0.00098 -0.00127 -0.00013
Sb16 0.00025 0.00223 0.00050
Sb17 0.00077 0.00061 -0.00029
Sb18 0.00075 0.00013 0.00031
Sb19 0.00101 -0.00002 0.00017
Sb20 0.00126 0.00006 -0.00165
Sb21 -0.00028 0.00857 0.00012
Sb22 -0.00064 -0.00060 0.00047
Sb23 -0.00044 -0.00056 -0.00004
Sb24 -0.00152 0.05245 0.00141
Sb25 -0.00048 -0.00020 -0.00013
Sb26 -0.00074 0.00002 -0.00001
Sb27 0.00063 0.00056 0.00027
Sb28 0.00071 0.00073 -0.00034
Sb29 0.00076 0.00026 0.00009
Sb30 0.00062 0.00009 0.00009
Sb31 0.00035 -0.00006 -0.00077
Sb32 0.00032 0.00080 0.00004
Sb33 0.00057 -0.00004 0.00094
Sb34 -0.00030 -0.00040 0.00035
Sb35 -0.00007 -0.00005 0.00090
Sb36 -0.00002 0.00017 -0.00006
Sb37 -0.00008 0.00000 0.00140
Sb38 0.00035 -0.00025 -0.00006
Sb39 0.00112 -0.07053 -0.00121
Tl1 0.00007 -0.00014 0.00056
Tl2 -0.00004 0.00001 -0.00039
Tl3 0.00020 -0.00017 -0.00050
Tl4 -0.00016 -0.00007 -0.00014
Tl5 -0.00045 -0.00037 0.00047
Tl6 0.00016 0.00004 0.00068
Tl7 -0.00007 -0.00014 0.00002
Tl8 0.00001 -0.00032 0.00003
Tl9 -0.00085 -0.00002 0.00130
Tl10 -0.00003 0.00002 -0.00019
Tl11 -0.00037 0.00004 -0.00023
Tl12 0.00077 -0.00022 -0.00048
Bi1 0.00008 0.00009 -0.00071
Bi2 -0.00045 -0.00122 -0.00046
Bi3 -0.00036 -0.00001 -0.00008
Bi4 0.00025 0.00065 -0.00047
Bi5 -0.00014 0.00032 -0.00031
Bi6 0.00026 0.00016 -0.00029
Bi7 0.00028 -0.00069 -0.00007
Bi8 -0.00017 -0.00331 -0.00053
Bi9 0.00066 0.00011 0.00056

Sb39 moved by -0.01473 0.00286 0.00003; energy -502522.373858
Sb1 0.00014 -0.00008 0.00013
Sb2 0.00410 -0.00075 -0.00043
Sb3 0.00189 -0.00028 -0.00143
Sb4 -0.00064 0.00000 0.00003
Sb5 -0.00080 0.00003 -0.00048
Sb6 -0.00497 0.00173 0.00447
Sb7 -0.00063 0.00017 0.00000
Sb8 0.00044 0.00001 -0.00019
Sb9 0.00016 0.00001 0.00027
Sb10 0.00011 -0.00007 -0.00094
Sb11 -0.00646 0.00028 -0.00288
Sb12 -0.00021 -0.00006 0.00037
Sb13 -0.02981 0.00157 -0.02072
Sb14 -0.00031 -0.00004 -0.00015
Sb15 0.00013 0.00010 0.00054
Sb16 -0.00661 0.00050 -0.00338
Sb17 -0.00013 0.00013 -0.00021
Sb18 0.00048 -0.00002 0.00039
Sb19 0.00096 -0.00005 0.00009
Sb20 0.00122 -0.00003 -0.00166
Sb21 -0.00474 0.00149 0.00223
Sb22 -0.00027 -0.00009 0.00058
Sb23 0.00059 -0.00013 0.00016
Sb24 -0.02818 0.01044 0.02417
Sb25 -0.00018 -0.00003 -0.00005
Sb26 -0.00062 0.00009 0.00003
Sb27 0.00192 0.00007 -0.00023
Sb28 -0.00005 0.00011 -0.00081
Sb29 0.00025 0.00004 0.00005
Sb30 0.00047 -0.00007 0.00014
Sb31 0.00029 -0.00004 -0.00078
Sb32 0.00042 0.00021 -0.00036
Sb33 0.00041 -0.00002 0.00081
Sb34 0.00073 0.00002 0.00104
Sb35 0.00003 0.00000 0.00078
Sb36 -0.00768 0.00005 0.00276
Sb37 -0.00002 0.00000 0.00138
Sb38 -0.00636 -0.00010 0.00214
Sb39 0.07961 -0.01387 -0.00945
Tl1 0.00002 -0.00006 0.00034
Tl2 0.00001 0.00003 -0.00038
Tl3 0.00015 -0.00008 -0.00074
Tl4 -0.00027 -0.00011 0.00013
Tl5 -0.00038 -0.00027 0.00050
Tl6 0.00013 0.00006 0.00073
Tl7 -0.00011 -0.00015 -0.00001
Tl8 0.00026 -0.00020 0.00011
Tl9 -0.00067 -0.00013 0.00137
Tl10 -0.00017 0.00002 -0.00012
Tl11 -0.00032 0.00005 -0.00014
Tl12 0.00072 -0.00027 -0.00037
Bi1 0.00012 -0.00003 -0.00060
Bi2 -0.00017 -0.00022 -0.00010
Bi3 -0.00015 0.00003 -0.00005
Bi4 0.00064 0.00028 -0.00068
Bi5 -0.00010 0.00023 -0.00038
Bi6 0.00022 0.00009 -0.00053
Bi7 0.00228 -0.00003 -0.00027
Bi8 0.00141 -0.00063 0.00224
Bi9 0.00069 0.00009 0.00056

Sb39 moved by 0.01473 -0.00286 -0.00003; energy -502522.373785
Sb1 -0.00119 0.00011 0.00035
Sb2 -0.00564 0.00074 0.00034
Sb3 -0.00296 0.00038 0.00107
Sb4 -0.00058 -0.00008 0.00016
Sb5 -0.00120 -0.00003 -0.00040
Sb6 0.00587 -0.00168 -0.00448
Sb7 0.00145 -0.00015 -0.00054
Sb8 0.00057 -0.00003 -0.00004
Sb9 0.00041 0.00008 0.00037
Sb10 0.00018 -0.00001 -0.00110
Sb11 0.00619 -0.00013 0.00295
Sb12 -0.00141 -0.00004 0.00041
Sb13 0.03090 -0.00140 0.02252
Sb14 -0.00018 -0.00010 -0.00024
Sb15 -0.00220 0.00064 -0.00096
Sb16 0.00708 -0.00054 0.00414
Sb17 0.00160 -0.00012 -0.00047
Sb18 0.00088 -0.00001 0.00028
Sb19 0.00111 -0.00004 0.00015
Sb20 0.00128 0.00012 -0.00146
Sb21 0.00422 -0.00166 -0.00193
Sb22 -0.00106 0.00011 0.00028
Sb23 -0.00144 0.00022 -0.00025
Sb24 0.02687 -0.00986 -0.02304
Sb25 -0.00071 -0.00002 -0.00019
Sb26 -0.00084 -0.00003 -0.00005
Sb27 -0.00061 -0.00017 0.00065
Sb28 0.00137 -0.00016 0.00009
Sb29 0.00120 0.00003 0.00016
Sb30 0.00066 0.00005 0.00002
Sb31 0.00045 -0.00012 -0.00075
Sb32 0.00028 -0.00016 0.00044
Sb33 0.00073 -0.00004 0.00103
Sb34 -0.00164 0.00021 -0.00052
Sb35 -0.00013 -0.00011 0.00093
Sb36 0.00735 -0.00014 -0.00281
Sb37 -0.00023 -0.00005 0.00131
Sb38 0.00714 0.00007 -0.00230
Sb39 -0.08094 0.01345 0.00738
Tl1 0.00013 0.00005 0.00077
Tl2 -0.00013 -0.00005 -0.00032
Tl3 0.00025 -0.00003 -0.00028
Tl4 -0.00004 -0.00004 -0.00041
Tl5 -0.00055 -0.00030 0.00042
Tl6 0.00024 0.00001 0.00066
Tl7 -0.00002 -0.00009 0.00004
Tl8 -0.00023 -0.00025 0.00005
Tl9 -0.00092 0.00001 0.00121
Tl10 0.00010 0.00006 -0.00017
Tl11 -0.00042 0.00004 -0.00037
Tl12 0.00072 -0.00010 -0.00060
Bi1 0.00016 0.00010 -0.00081
Bi2 -0.00078 0.00031 -0.00061
Bi3 -0.00062 0.00003 -0.00012
Bi4 -0.00011 0.00013 -0.00029
Bi5 -0.00013 0.00002 -0.00027
Bi6 0.00036 -0.00011 -0.00006
Bi7 -0.00181 0.00019 0.00018
Bi8 -0.00166 0.00061 -0.00313
Bi9 0.00063 0.00013 0.00062

Sb39 moved by -0.00173 0.00083 -0.01488; energy -502522.373815
Sb1 -0.00070 0.00002 0.00041
Sb2 -0.00082 -0.00023 0.00178
Sb3 -0.00137 -0.00005 -0.00368
Sb4 -0.00059 -0.00005 0.00015
Sb5 -0.00093 0.00007 -0.00039
Sb6 0.00167 0.00052 -0.00375
Sb7 0.00005 0.00009 -0.00106
Sb8 0.00058 0.00001 -0.00020
Sb9 0.00023 0.00004 0.00025
Sb10 0.00012 -0.00006 -0.00099
Sb11 -0.00463 0.00013 -0.00367
Sb12 -0.00071 -0.00002 0.00064
Sb13 -0.02445 0.00048 -0.02852
Sb14 -0.00028 -0.00006 -0.00021
Sb15 -0.00040 0.00041 0.00326
Sb16 -0.00192 0.00010 -0.00252
Sb17 0.00072 0.00000 -0.00061
Sb18 0.00069 -0.00008 0.00025
Sb19 0.00096 -0.00010 0.00009
Sb20 0.00125 -0.00001 -0.00162
Sb21 0.00259 0.00045 -0.00541
Sb22 -0.00037 -0.00008 0.00065
Sb23 0.00048 0.00001 0.00131
Sb24 0.01944 0.00264 -0.05056
Sb25 -0.00040 0.00004 0.00002
Sb26 -0.00062 0.00008 0.00001
Sb27 0.00026 -0.00010 -0.00157
Sb28 0.00083 0.00000 -0.00102
Sb29 0.00056 0.00004 -0.00006
Sb30 0.00057 -0.00007 0.00005
Sb31 0.00029 -0.00013 -0.00079
Sb32 -0.00031 0.00008 -0.00207
Sb33 0.00059 -0.00005 0.00096
Sb34 0.00020 0.00011 0.00144
Sb35 0.00001 -0.00002 0.00087
Sb36 0.00097 -0.00004 0.00691
Sb37 -0.00011 0.00004 0.00131
Sb38 0.00261 -0.00001 0.00740
Sb39 0.00106 -0.00350 0.08401
Tl1 0.00032 -0.00004 0.00040
Tl2 -0.00004 -0.00002 -0.00036
Tl3 0.00026 -0.00013 -0.00046
Tl4 -0.00035 -0.00013 0.00021
Tl5 -0.00031 -0.00026 0.00061
Tl6 0.00010 0.00000 0.00072
Tl7 0.00000 -0.00017 0.00001
Tl8 -0.00015 -0.00027 0.00008
Tl9 -0.00079 -0.00009 0.00145
Tl10 0.00004 0.00005 -0.00011
Tl11 -0.00037 0.00007 -0.00017
Tl12 0.00067 -0.00015 -0.00043
Bi1 -0.00004 0.00003 -0.00090
Bi2 -0.00048 0.00001 0.00071
Bi3 -0.00035 0.00008 -0.00009
Bi4 -0.00005 0.00018 -0.00159
Bi5 -0.00005 0.00028 -0.00059
Bi6 0.00012 -0.00006 -0.00047
Bi7 0.00026 0.00006 -0.00045
Bi8 0.00243 -0.00026 -0.00223
Bi9 0.00068 0.00013 0.00058

Sb39 moved by 0.00173 -0.00083 0.01488; energy -502522.373789
Sb1 -0.00034 0.00001 0.00008
Sb2 -0.00071 0.00022 -0.00185
Sb3 0.00031 0.00015 0.00340
Sb4 -0.00063 -0.00003 0.00004
Sb5 -0.00107 -0.00006 -0.00049
Sb6 -0.00075 -0.00047 0.00372
Sb7 0.00077 -0.00007 0.00052
Sb8 0.00042 -0.00003 -0.00003
Sb9 0.00033 0.00005 0.00039
Sb10 0.00017 -0.00002 -0.00105
Sb11 0.00438 0.00002 0.00371
Sb12 -0.00091 -0.00008 0.00014
Sb13 0.02482 -0.00034 0.02957
Sb14 -0.00021 -0.00008 -0.00018
Sb15 -0.00165 0.00033 -0.00363
Sb16 0.00236 -0.00015 0.00327
Sb17 0.00075 0.00000 -0.00006
Sb18 0.00067 0.00004 0.00043
Sb19 0.00111 0.00001 0.00015
Sb20 0.00125 0.00010 -0.00149
Sb21 -0.00309 -0.00058 0.00559
Sb22 -0.00096 0.00010 0.00023
Sb23 -0.00133 0.00007 -0.00139
Sb24 -0.02131 -0.00285 0.05149
Sb25 -0.00049 -0.00009 -0.00026
Sb26 -0.00083 -0.00002 -0.00003
Sb27 0.00107 0.00000 0.00204
Sb28 0.00049 -0.00005 0.00030
Sb29 0.00088 0.00004 0.00027
Sb30 0.00057 0.00005 0.00011
Sb31 0.00046 -0.00003 -0.00075
Sb32 0.00096 -0.00002 0.00199
Sb33 0.00056 -0.00002 0.00089
Sb34 -0.00099 0.00011 -0.00083
Sb35 -0.00010 -0.00008 0.00084
Sb36 -0.00115 -0.00008 -0.00713
Sb37 -0.00014 -0.00010 0.00138
Sb38 -0.00204 -0.00002 -0.00769
Sb39 -0.00124 0.00386 -0.08489
Tl1 -0.00017 0.00003 0.00071
Tl2 -0.00009 -0.00001 -0.00035
Tl3 0.00014 0.00002 -0.00056
Tl4 0.00006 -0.00002 -0.00048
Tl5 -0.00061 -0.00031 0.00030
Tl6 0.00027 0.00007 0.00067
Tl7 -0.00012 -0.00008 0.00003
Tl8 0.00016 -0.00018 0.00008
Tl9 -0.00081 -0.00002 0.00113
Tl10 -0.00011 0.00003 -0.00017
Tl11 -0.00038 0.00002 -0.00033
Tl12 0.00076 -0.00023 -0.00055
Bi1 0.00032 0.00004 -0.00052
Bi2 -0.00048 0.00007 -0.00142
Bi3 -0.00041 -0.00002 -0.00007
Bi4 0.00056 0.00023 0.00061
Bi5 -0.00018 -0.00003 -0.00008
Bi6 0.00046 0.00004 -0.00012
Bi7 0.00022 0.00010 0.00038
Bi8 -0.00262 0.00029 0.00136
Bi9 0.00064 0.00009 0.00061

Tl1 moved by 0.00000 -0.01500 0.00000; energy -502522.374222
Sb1 -0.00055 0.00003 0.00025
Sb2 -0.00076 -0.00006 0.00001
Sb3 -0.00058 -0.00005 -0.00018
Sb4 -0.00066 -0.00003 0.00007
Sb5 -0.00092 0.00007 -0.00040
Sb6 0.00052 0.00004 0.00009
Sb7 0.00048 -0.00001 -0.00028
Sb8 0.00051 -0.00002 -0.00007
Sb9 0.00021 0.00001 0.00029
Sb10 0.00015 -0.00019 -0.00100
Sb11 0.00002 0.00076 0.00003
Sb12 -0.00075 -0.00012 0.00040
Sb13 -0.00031 -0.00009 0.00026
Sb14 -0.00020 -0.00004 -0.00026
Sb15 -0.00074 0.00358 -0.00042
Sb16 0.00017 0.00001 0.00037
Sb17 0.00077 0.00005 -0.00028
Sb18 0.00065 -0.00003 0.00034
Sb19 0.00103 -0.00003 0.00012
Sb20 0.00129 -0.00003 -0.00147
Sb21 -0.00037 0.00020 0.00028
Sb22 -0.00071 0.00002 0.00037
Sb23 -0.00049 -0.00001 -0.00012
Sb24 -0.00056 -0.00008 0.00020
Sb25 -0.00042 -0.00003 -0.00015
Sb26 -0.00081 0.00000 0.00000
Sb27 0.00065 -0.00002 0.00019
Sb28 0.00062 -0.00002 -0.00038
Sb29 0.00072 0.00005 0.00011
Sb30 0.00060 -0.00004 0.00012
Sb31 0.00037 -0.00003 -0.00076
Sb32 0.00035 0.00051 0.00001
Sb33 0.00061 -0.00034 0.00094
Sb34 -0.00037 0.00010 0.00036
Sb35 -0.00011 0.00010 0.00080
Sb36 -0.00012 -0.00008 -0.00009
Sb37 -0.00003 0.00009 0.00135
Sb38 0.00034 0.00006 -0.00013
Sb39 0.00008 0.00022 -0.00008
Tl1 0.00020 0.03659 0.00146
Tl2 -0.00006 0.00005 -0.00041
Tl3 0.00031 -0.00417 -0.00043
Tl4 -0.00002 -0.00877 0.00006
Tl5 -0.00041 -0.00080 0.00046
Tl6 0.00023 0.00058 0.00063
Tl7 -0.00004 -0.00005 0.00012
Tl8 -0.00003 -0.00050 0.00009
Tl9 -0.00081 0.00060 0.00109
Tl10 -0.00006 -0.00012 -0.00018
Tl11 -0.00052 -0.00014 -0.00028
Tl12 0.00079 -0.00012 -0.00049
Bi1 0.00001 -0.00133 -0.00055
Bi2 -0.00049 0.00000 -0.00039
Bi3 -0.00034 0.00004 -0.00007
Bi4 0.00027 -0.00243 -0.00053
Bi5 -0.00028 0.00204 -0.00042
Bi6 -0.00009 -0.02554 -0.00113
Bi7 0.00028 -0.00010 -0.00005
Bi8 -0.00017 -0.00031 -0.00041
Bi9 0.00056 -0.00010 0.00053

Tl1 moved by 0.00000 0.01500 0.00000; energy -502522.374099
Sb1 -0.00049 0.00000 0.00023
Sb2 -0.00076 0.00005 -0.00013
Sb3 -0.00048 0.00015 -0.00009
Sb4 -0.00056 -0.00005 0.00012
Sb5 -0.00109 -0.00006 -0.00048
Sb6 0.00035 0.00001 -0.00002
Sb7 0.00032 0.00003 -0.00024
Sb8 0.00049 0.00001 -0.00015
Sb9 0.00036 0.00008 0.00036
Sb10 0.00013 0.00011 -0.00104
Sb11 -0.00017 -0.00062 0.00012
Sb12 -0.00086 0.00002 0.00039
Sb13 -0.00047 0.00022 0.00024
Sb14 -0.00028 -0.00010 -0.00014
Sb15 -0.00118 -0.00285 -0.00013
Sb16 0.00032 -0.00006 0.00043
Sb17 0.00069 -0.00005 -0.00040
Sb18 0.00070 0.00000 0.00035
Sb19 0.00103 -0.00006 0.00012
Sb20 0.00121 0.00012 -0.00163
Sb21 -0.00019 -0.00035 0.00007
Sb22 -0.00063 0.00000 0.00049
Sb23 -0.00039 0.00010 0.00003
Sb24 -0.00055 0.00008 0.00022
Sb25 -0.00047 -0.00002 -0.00009
Sb26 -0.00064 0.00005 -0.00003
Sb27 0.00064 -0.00008 0.00020
Sb28 0.00072 -0.00004 -0.00034
Sb29 0.00073 0.00003 0.00010
Sb30 0.00053 0.00002 0.00004
Sb31 0.00038 -0.00013 -0.00078
Sb32 0.00035 -0.00046 0.00002
Sb33 0.00055 0.00027 0.00090
Sb34 -0.00040 0.00013 0.00026
Sb35 0.00002 -0.00020 0.00091
Sb36 -0.00008 -0.00004 -0.00010
Sb37 -0.00023 -0.00015 0.00134
Sb38 0.00026 -0.00009 -0.00016
Sb39 0.00015 -0.00005 -0.00003
Tl1 0.00009 -0.03659 0.00072
Tl2 -0.00008 -0.00008 -0.00031
Tl3 0.00025 0.00405 -0.00063
Tl4 -0.00003 0.00861 -0.00006
Tl5 -0.00052 0.00023 0.00041
Tl6 0.00014 -0.00052 0.00076
Tl7 -0.00007 -0.00020 -0.00007
Tl8 0.00001 0.00004 0.00004
Tl9 -0.00080 -0.00072 0.00146
Tl10 0.00000 0.00019 -0.00010
Tl11 -0.00022 0.00023 -0.00023
Tl12 0.00062 -0.00025 -0.00049
Bi1 0.00026 0.00140 -0.00089
Bi2 -0.00045 0.00008 -0.00034
Bi3 -0.00043 0.00002 -0.00011
Bi4 0.00017 0.00285 -0.00042
Bi5 -0.00003 -0.00179 -0.00023
Bi6 0.00019 0.02551 -0.00060
Bi7 0.00020 0.00026 -0.00005
Bi8 -0.00008 0.00033 -0.00048
Bi9 0.00077 0.00032 0.00066

Tl1 moved by -0.01473 0.00286 0.00003; energy -502522.374099
Sb1 -0.00049 0.00004 0.00028
Sb2 -0.00080 0.00001 -0.00004
Sb3 -0.00053 0.00005 0.00007
Sb4 -0.00062 -0.00005 0.00005
Sb5 -0.00101 0.00002 -0.00033
Sb6 0.00037 0.00003 0.00004
Sb7 0.00035 0.00000 -0.00027
Sb8 0.00046 -0.00002 -0.00015
Sb9 0.00020 0.00005 0.00034
Sb10 -0.00006 -0.00006 -0.00118
Sb11 -0.00030 -0.00003 0.00054
Sb12 -0.00082 -0.00002 0.00042
Sb13 -0.00029 0.00012 0.00012
Sb14 -0.00013 -0.00005 -0.00015
Sb15 -0.01464 0.00003 0.01287
Sb16 0.00023 -0.00003 0.00037
Sb17 0.00064 -0.00002 -0.00037
Sb18 0.00069 -0.00004 0.00032
Sb19 0.00097 -0.00008 -0.00006
Sb20 0.00115 0.00004 -0.00136
Sb21 -0.00133 -0.00008 0.00155
Sb22 -0.00062 0.00003 0.00045
Sb23 -0.00041 0.00008 -0.00010
Sb24 -0.00059 -0.00001 0.00001
Sb25 -0.00040 0.00001 -0.00008
Sb26 -0.00068 0.00005 -0.00001
Sb27 0.00064 -0.00009 0.00029
Sb28 0.00073 -0.00007 -0.00034
Sb29 0.00066 0.00004 0.00006
Sb30 0.00057 -0.00003 0.00007
Sb31 0.00038 -0.00004 -0.00076
Sb32 0.00096 -0.00006 -0.00017
Sb33 0.00062 0.00008 0.00109
Sb34 -0.00021 0.00013 0.00000
Sb35 0.00026 -0.00005 0.00086
Sb36 -0.00034 -0.00007 -0.00013
Sb37 -0.00039 -0.00008 0.00149
Sb38 0.00060 -0.00003 -0.00016
Sb39 0.00006 0.00007 0.00019
Tl1 0.04129 -0.00695 0.00248
Tl2 -0.00004 -0.00008 -0.00064
Tl3 -0.00345 0.00082 0.00454
Tl4 -0.00044 0.00158 -0.00923
Tl5 -0.00033 -0.00009 0.00070
Tl6 -0.00019 -0.00006 0.00063
Tl7 0.00026 -0.00031 -0.00015
Tl8 -0.00390 -0.00015 -0.00045
Tl9 -0.00142 -0.00020 0.00231
Tl10 0.00041 0.00005 0.00000
Tl11 0.00012 0.00008 -0.00017
Tl12 0.00024 -0.00018 -0.00053
Bi1 -0.00062 0.00014 -0.00096
Bi2 -0.00037 0.00006 -0.00036
Bi3 -0.00035 0.00004 0.00003
Bi4 -0.00706 0.00062 -0.00165
Bi5 -0.01079 -0.00025 -0.00278
Bi6 0.00002 0.00473 -0.00953
Bi7 0.00044 0.00008 0.00005
Bi8 -0.00045 0.00007 -0.00069
Bi9 0.00077 0.00014 0.00060

Tl1 moved by 0.01473 -0.00286 -0.00003; energy -502522.374141
Sb1 -0.00055 -0.00001 0.00021
Sb2 -0.00072 -0.00002 -0.00009
Sb3 -0.00053 0.00005 -0.00034
Sb4 -0.00060 -0.00003 0.00013
Sb5 -0.00099 -0.00002 -0.00055
Sb6 0.00050 0.00003 0.00003
Sb7 0.00046 0.00001 -0.00025
Sb8 0.00054 0.00001 -0.00007
Sb9 0.00037 0.00003 0.00031
Sb10 0.00035 -0.00002 -0.00086
Sb11 0.00014 0.00017 -0.00039
Sb12 -0.00079 -0.00008 0.00036
Sb13 -0.00049 0.00002 0.00038
Sb14 -0.00036 -0.00009 -0.00024
Sb15 0.01200 0.00067 -0.01271
Sb16 0.00026 -0.00002 0.00043
Sb17 0.00082 0.00003 -0.00031
Sb18 0.00067 0.00001 0.00036
Sb19 0.00110 -0.00001 0.00030
Sb20 0.00135 0.00005 -0.00175
Sb21 0.00077 -0.00008 -0.00120
Sb22 -0.00072 -0.00001 0.00041
Sb23 -0.00047 0.00001 0.00001
Sb24 -0.00052 0.00000 0.00041
Sb25 -0.00050 -0.00006 -0.00016
Sb26 -0.00078 0.00001 -0.00001
Sb27 0.00066 -0.00001 0.00010
Sb28 0.00061 0.00002 -0.00038
Sb29 0.00079 0.00003 0.00015
Sb30 0.00057 0.00002 0.00009
Sb31 0.00037 -0.00012 -0.00078
Sb32 -0.00028 0.00011 0.00021
Sb33 0.00050 -0.00014 0.00075
Sb34 -0.00055 0.00010 0.00063
Sb35 -0.00036 -0.00006 0.00086
Sb36 0.00015 -0.00005 -0.00007
Sb37 0.00014 0.00002 0.00121
Sb38 0.00000 0.00000 -0.00014
Sb39 0.00015 0.00011 -0.00031
Tl1 -0.04122 0.00688 -0.00207
Tl2 -0.00009 0.00005 -0.00006
Tl3 0.00394 -0.00098 -0.00570
Tl4 0.00010 -0.00182 0.00910
Tl5 -0.00060 -0.00048 0.00020
Tl6 0.00056 0.00013 0.00077
Tl7 -0.00037 0.00007 0.00019
Tl8 0.00392 -0.00030 0.00061
Tl9 -0.00018 0.00009 0.00024
Tl10 -0.00047 0.00003 -0.00027
Tl11 -0.00087 0.00001 -0.00035
Tl12 0.00117 -0.00020 -0.00045
Bi1 0.00091 -0.00008 -0.00045
Bi2 -0.00057 0.00002 -0.00036
Bi3 -0.00041 0.00002 -0.00020
Bi4 0.00740 -0.00017 0.00067
Bi5 0.01125 0.00052 0.00226
Bi6 0.00069 -0.00458 0.00890
Bi7 0.00004 0.00008 -0.00014
Bi8 0.00018 -0.00005 -0.00020
Bi9 0.00055 0.00008 0.00059

Tl1 moved by -0.00173 0.00083 -0.01488; energy -502522.374105
Sb1 -0.00048 0.00004 0.00031
Sb2 -0.00076 0.00002 -0.00008
Sb3 -0.00090 0.00005 -0.00012
Sb4 -0.00066 0.00002 0.00005
Sb5 -0.00107 0.00001 -0.00045
Sb6 0.00055 0.00001 0.00010
Sb7 0.00044 -0.00005 -0.00027
Sb8 0.00049 -0.00005 -0.00013
Sb9 0.00025 0.00001 0.00033
Sb10 0.00018 -0.00004 -0.00087
Sb11 -0.00090 -0.00002 -0.00161
Sb12 -0.00088 0.00000 0.00036
Sb13 -0.00030 0.00012 0.00018
Sb14 -0.00030 -0.00006 -0.00021
Sb15 0.00907 0.00016 -0.00848
Sb16 0.00028 -0.00004 0.00041
Sb17 0.00077 -0.00001 -0.00033
Sb18 0.00071 -0.00008 0.00034
Sb19 0.00112 -0.00006 0.00016
Sb20 0.00133 0.00008 -0.00157
Sb21 -0.00047 -0.00002 -0.00045
Sb22 -0.00073 0.00010 0.00037
Sb23 -0.00051 0.00008 -0.00010
Sb24 -0.00054 0.00001 0.00016
Sb25 -0.00050 0.00001 -0.00012
Sb26 -0.00075 0.00006 -0.00008
Sb27 0.00073 -0.00010 0.00021
Sb28 0.00072 -0.00010 -0.00031
Sb29 0.00078 0.00000 0.00019
Sb30 0.00059 -0.00003 0.00016
Sb31 0.00054 -0.00008 -0.00064
Sb32 0.00288 0.00003 0.00175
Sb33 -0.00005 0.00005 0.00015
Sb34 0.00015 0.00008 0.00088
Sb35 -0.00014 -0.00005 0.00064
Sb36 -0.00002 -0.00002 -0.00028
Sb37 -0.00011 -0.00008 0.00122
Sb38 0.00096 -0.00005 0.00043
Sb39 -0.00011 0.00008 -0.00015
Tl1 0.00757 -0.00170 0.04265
Tl2 0.00048 -0.00009 -0.00007
Tl3 0.00467 0.00019 -0.00014
Tl4 -0.00827 0.00050 -0.00936
Tl5 -0.00053 -0.00021 0.00013
Tl6 -0.00015 0.00001 0.00060
Tl7 0.00077 -0.00013 -0.00024
Tl8 0.00001 -0.00018 -0.00014
Tl9 -0.00093 -0.00013 0.00245
Tl10 -0.00018 0.00003 -0.00016
Tl11 -0.00013 0.00010 -0.00118
Tl12 0.00111 -0.00019 -0.00036
Bi1 -0.00046 0.00003 -0.00049
Bi2 -0.00055 0.00010 -0.00035
Bi3 -0.00035 0.00007 -0.00008
Bi4 -0.00001 0.00035 0.00160
Bi5 -0.00382 -0.00011 -0.00272
Bi6 -0.01135 0.00104 -0.02357
Bi7 0.00081 0.00008 -0.00016
Bi8 -0.00170 0.00003 -0.00101
Bi9 0.00063 0.00013 0.00049

Tl1 moved by 0.00173 -0.00083 0.01488; energy -502522.374136
Sb1 -0.00056 0.00000 0.00017
Sb2 -0.00076 -0.00002 -0.00005
Sb3 -0.00016 0.00005 -0.00014
Sb4 -0.00056 -0.00010 0.00014
Sb5 -0.00093 -0.00001 -0.00043
Sb6 0.00032 0.00004 -0.00003
Sb7 0.00037 0.00007 -0.00025
Sb8 0.00051 0.00003 -0.00009
Sb9 0.00032 0.00008 0.00032
Sb10 0.00011 -0.00004 -0.00117
Sb11 0.00075 0.00017 0.00182
Sb12 -0.00073 -0.00010 0.00043
Sb13 -0.00049 0.00002 0.00033
Sb14 -0.00019 -0.00009 -0.00019
Sb15 -0.01144 0.00058 0.00805
Sb16 0.00022 -0.00001 0.00039
Sb17 0.00069 0.00002 -0.00034
Sb18 0.00064 0.00004 0.00034
Sb19 0.00095 -0.00003 0.00008
Sb20 0.00117 0.00002 -0.00154
Sb21 -0.00009 -0.00013 0.00081
Sb22 -0.00061 -0.00008 0.00049
Sb23 -0.00037 0.00000 0.00002
Sb24 -0.00057 -0.00001 0.00026
Sb25 -0.00039 -0.00006 -0.00013
Sb26 -0.00071 -0.00001 0.00005
Sb27 0.00057 0.00000 0.00018
Sb28 0.00062 0.00005 -0.00041
Sb29 0.00066 0.00008 0.00002
Sb30 0.00054 0.00002 0.00000
Sb31 0.00020 -0.00008 -0.00089
Sb32 -0.00221 0.00002 -0.00175
Sb33 0.00119 -0.00012 0.00168
Sb34 -0.00092 0.00015 -0.00025
Sb35 0.00004 -0.00006 0.00106
Sb36 -0.00018 -0.00010 0.00009
Sb37 -0.00014 0.00002 0.00147
Sb38 -0.00036 0.00003 -0.00073
Sb39 0.00033 0.00009 0.00004
Tl1 -0.00703 0.00160 -0.04107
Tl2 -0.00061 0.00006 -0.00063
Tl3 -0.00419 -0.00030 -0.00080
Tl4 0.00830 -0.00070 0.00921
Tl5 -0.00041 -0.00036 0.00076
Tl6 0.00051 0.00005 0.00083
Tl7 -0.00084 -0.00010 0.00027
Tl8 -0.00006 -0.00028 0.00024
Tl9 -0.00067 0.00001 0.00011
Tl10 0.00012 0.00005 -0.00011
Tl11 -0.00060 -0.00002 0.00062
Tl12 0.00029 -0.00018 -0.00062
Bi1 0.00073 0.00004 -0.00093
Bi2 -0.00040 -0.00001 -0.00038
Bi3 -0.00041 -0.00002 -0.00009
Bi4 0.00054 0.00006 -0.00251
Bi5 0.00361 0.00035 0.00211
Bi6 0.01150 -0.00094 0.02226
Bi7 -0.00035 0.00008 0.00006
Bi8 0.00147 -0.00001 0.00011
Bi9 0.00069 0.00009 0.00071

Tl2 moved by 0.00000 -0.01500 0.00000; energy -502522.374211
Sb1 -0.00054 -0.00003 0.00022
Sb2 -0.00079 -0.00001 -0.00006
Sb3 -0.00052 0.00005 -0.00011
Sb4 -0.00060 -0.00009 0.00013
Sb5 -0.00104 -0.00005 -0.00049
Sb6 0.00041 0.00004 -0.00002
Sb7 0.00038 0.00001 -0.00030
Sb8 0.00053 0.00000 -0.00011
Sb9 0.00027 0.00023 0.00034
Sb10 0.00012 0.00015 -0.00097
Sb11 -0.00002 -0.00005 0.00015
Sb12 -0.00079 -0.00008 0.00040
Sb13 -0.00039 0.00007 0.00018
Sb14 -0.00026 -0.00056 -0.00024
Sb15 -0.00108 0.00050 -0.00034
Sb16 0.00030 -0.00002 0.00040
Sb17 0.00071 0.00005 -0.00035
Sb18 0.00066 0.00007 0.00034
Sb19 0.00106 0.00005 0.00015
Sb20 0.00120 0.00124 -0.00153
Sb21 -0.00025 -0.00017 0.00022
Sb22 -0.00064 0.00003 0.00045
Sb23 -0.00042 0.00005 0.00000
Sb24 -0.00060 0.00003 0.00022
Sb25 -0.00048 -0.00008 -0.00012
Sb26 -0.00071 -0.00001 0.00000
Sb27 0.00065 -0.00005 0.00023
Sb28 0.00071 -0.00005 -0.00034
Sb29 0.00069 0.00009 0.00007
Sb30 0.00054 0.00009 0.00007
Sb31 0.00042 -0.00004 -0.00069
Sb32 0.00034 0.00001 0.00001
Sb33 0.00126 -0.01953 0.00138
Sb34 -0.00040 0.00012 0.00025
Sb35 0.00001 -0.00014 0.00086
Sb36 -0.00008 -0.00009 -0.00004
Sb37 -0.00025 0.00047 0.00142
Sb38 0.00028 -0.00001 -0.00014
Sb39 0.00014 0.00006 -0.00007
Tl1 0.00002 0.00006 0.00048
Tl2 -0.00061 0.02775 -0.00074
Tl3 0.00011 0.00045 -0.00058
Tl4 -0.00016 0.00014 -0.00013
Tl5 -0.00057 -0.00011 0.00062
Tl6 0.00024 0.00073 0.00052
Tl7 -0.00006 0.00044 -0.00005
Tl8 -0.00004 -0.00027 0.00007
Tl9 -0.00096 0.00039 0.00125
Tl10 -0.00007 -0.00044 -0.00024
Tl11 -0.00027 0.00019 -0.00029
Tl12 0.00066 -0.00892 -0.00050
Bi1 0.00035 0.00036 -0.00053
Bi2 -0.00047 0.00004 -0.00032
Bi3 -0.00037 -0.00007 -0.00011
Bi4 0.00030 0.00080 -0.00041
Bi5 -0.00003 -0.00071 -0.00043
Bi6 0.00047 -0.00140 -0.00013
Bi7 0.00019 0.00010 -0.00008
Bi8 -0.00014 0.00003 -0.00040
Bi9 0.00058 -0.00189 0.00046

Tl2 moved by 0.00000 0.01500 0.00000; energy -502522.374240
Sb1 -0.00050 0.00006 0.00026
Sb2 -0.00073 0.00001 -0.00007
Sb3 -0.00055 0.00005 -0.00017
Sb4 -0.00062 0.00001 0.00006
Sb5 -0.00096 0.00005 -0.00039
Sb6 0.00047 0.00001 0.00010
Sb7 0.00043 0.00001 -0.00022
Sb8 0.00047 -0.00001 -0.00011
Sb9 0.00029 -0.00014 0.00030
Sb10 0.00012 -0.00023 -0.00109
Sb11 -0.00016 0.00019 0.00001
Sb12 -0.00082 -0.00002 0.00039
Sb13 -0.00039 0.00007 0.00033
Sb14 -0.00022 0.00042 -0.00015
Sb15 -0.00100 0.00024 -0.00013
Sb16 0.00020 -0.00003 0.00041
Sb17 0.00076 -0.00005 -0.00032
Sb18 0.00069 -0.00010 0.00034
Sb19 0.00100 -0.00014 0.00009
Sb20 0.00131 -0.00115 -0.00159
Sb21 -0.00031 0.00002 0.00013
Sb22 -0.00069 0.00000 0.00041
Sb23 -0.00046 0.00004 -0.00009
Sb24 -0.00051 -0.00003 0.00020
Sb25 -0.00041 0.00003 -0.00012
Sb26 -0.00074 0.00007 -0.00003
Sb27 0.00066 -0.00005 0.00016
Sb28 0.00063 0.00000 -0.00037
Sb29 0.00076 -0.00001 0.00014
Sb30 0.00059 -0.00011 0.00009
Sb31 0.00033 -0.00012 -0.00083
Sb32 0.00036 0.00004 0.00005
Sb33 0.00085 0.01947 0.00094
Sb34 -0.00035 0.00011 0.00038
Sb35 -0.00012 0.00004 0.00084
Sb36 -0.00012 -0.00003 -0.00015
Sb37 -0.00006 -0.00053 0.00136
Sb38 0.00032 -0.00002 -0.00015
Sb39 0.00007 0.00011 -0.00005
Tl1 0.00013 -0.00007 0.00062
Tl2 -0.00014 -0.02778 -0.00076
Tl3 0.00031 -0.00057 -0.00043
Tl4 -0.00012 -0.00029 -0.00017
Tl5 -0.00036 -0.00046 0.00030
Tl6 0.00018 -0.00066 0.00082
Tl7 -0.00005 -0.00068 0.00011
Tl8 0.00006 -0.00019 0.00006
Tl9 -0.00064 -0.00051 0.00133
Tl10 -0.00002 0.00052 -0.00004
Tl11 -0.00048 -0.00010 -0.00026
Tl12 0.00052 0.00855 -0.00010
Bi1 -0.00005 -0.00030 -0.00087
Bi2 -0.00047 0.00004 -0.00041
Bi3 -0.00040 0.00013 -0.00006
Bi4 0.00020 -0.00039 -0.00054
Bi5 -0.00021 0.00095 -0.00022
Bi6 0.00011 0.00138 -0.00049
Bi7 0.00029 0.00005 -0.00001
Bi8 -0.00012 -0.00001 -0.00050
Bi9 0.00072 0.00211 0.00067

Tl2 moved by -0.01473 0.00286 0.00003; energy -502522.374124
Sb1 -0.00048 0.00005 0.00029
Sb2 -0.00076 0.00001 -0.00006
Sb3 -0.00050 0.00000 -0.00015
Sb4 -0.00066 -0.00002 -0.00001
Sb5 -0.00094 0.00004 -0.00041
Sb6 0.00049 0.00001 0.00003
Sb7 0.00046 0.00001 -0.00026
Sb8 0.00044 -0.00005 -0.00007
Sb9 -0.00001 0.00003 0.00016
Sb10 -0.00169 -0.00013 -0.00149
Sb11 -0.00012 0.00011 0.00024
Sb12 -0.00085 -0.00004 0.00036
Sb13 -0.00044 0.00006 0.00022
Sb14 0.00044 0.00005 -0.00018
Sb15 -0.00079 0.00039 -0.00022
Sb16 0.00026 0.00001 0.00044
Sb17 0.00074 -0.00001 -0.00026
Sb18 0.00074 -0.00003 0.00034
Sb19 0.00106 -0.00009 0.00015
Sb20 -0.00038 -0.00020 -0.00177
Sb21 -0.00020 -0.00008 0.00013
Sb22 -0.00071 0.00000 0.00042
Sb23 -0.00052 0.00005 -0.00007
Sb24 -0.00058 0.00001 0.00024
Sb25 -0.00050 0.00002 -0.00017
Sb26 -0.00077 0.00002 -0.00001
Sb27 0.00064 -0.00005 0.00020
Sb28 0.00069 -0.00003 -0.00037
Sb29 0.00070 0.00003 0.00014
Sb30 0.00054 -0.00004 0.00026
Sb31 0.00203 -0.00011 -0.00196
Sb32 0.00031 0.00004 -0.00001
Sb33 -0.01409 0.00378 -0.00477
Sb34 -0.00043 0.00009 0.00020
Sb35 0.00019 -0.00003 0.00160
Sb36 -0.00006 -0.00004 -0.00009
Sb37 -0.00420 -0.00014 0.01173
Sb38 0.00025 0.00000 -0.00010
Sb39 0.00017 0.00007 -0.00004
Tl1 0.00011 -0.00001 0.00111
Tl2 0.03593 -0.00541 -0.00032
Tl3 0.00053 -0.00008 -0.00088
Tl4 -0.00028 -0.00017 -0.00034
Tl5 -0.00001 -0.00031 0.00005
Tl6 -0.00720 -0.00016 0.00153
Tl7 -0.00193 -0.00033 -0.00072
Tl8 -0.00017 -0.00028 0.00013
Tl9 -0.00138 -0.00017 0.00085
Tl10 -0.00572 0.00008 0.00135
Tl11 -0.00038 -0.00002 -0.00613
Tl12 0.00033 0.00157 0.00611
Bi1 0.00006 -0.00003 -0.00139
Bi2 -0.00046 0.00002 -0.00042
Bi3 -0.00019 0.00004 0.00004
Bi4 0.00010 0.00010 -0.00078
Bi5 0.00030 0.00044 -0.00031
Bi6 0.00005 0.00030 -0.00163
Bi7 0.00015 0.00010 -0.00009
Bi8 -0.00001 0.00000 -0.00057
Bi9 -0.00032 0.00051 -0.00222

Tl2 moved by 0.01473 -0.00286 -0.00003; energy -502522.374193
Sb1 -0.00056 -0.00002 0.00020
Sb2 -0.00076 -0.00002 -0.00006
Sb3 -0.00057 0.00010 -0.00012
Sb4 -0.00056 -0.00006 0.00020
Sb5 -0.00106 -0.00004 -0.00047
Sb6 0.00038 0.00005 0.00005
Sb7 0.00035 0.00001 -0.00026
Sb8 0.00057 0.00004 -0.00015
Sb9 0.00057 0.00006 0.00048
Sb10 0.00196 0.00005 -0.00054
Sb11 -0.00005 0.00003 -0.00008
Sb12 -0.00077 -0.00006 0.00043
Sb13 -0.00034 0.00007 0.00028
Sb14 -0.00093 -0.00019 -0.00021
Sb15 -0.00129 0.00035 -0.00025
Sb16 0.00023 -0.00006 0.00037
Sb17 0.00073 0.00001 -0.00041
Sb18 0.00062 -0.00001 0.00033
Sb19 0.00101 0.00000 0.00009
Sb20 0.00289 0.00029 -0.00136
Sb21 -0.00036 -0.00007 0.00022
Sb22 -0.00062 0.00002 0.00044
Sb23 -0.00036 0.00004 -0.00002
Sb24 -0.00053 -0.00001 0.00018
Sb25 -0.00039 -0.00007 -0.00007
Sb26 -0.00068 0.00003 0.00000
Sb27 0.00066 -0.00005 0.00019
Sb28 0.00065 -0.00003 -0.00034
Sb29 0.00074 0.00005 0.00007
Sb30 0.00060 0.00002 -0.00011
Sb31 -0.00126 -0.00005 0.00042
Sb32 0.00040 0.00001 0.00006
Sb33 0.01584 -0.00419 0.00706
Sb34 -0.00032 0.00014 0.00042
Sb35 -0.00026 -0.00007 0.00013
Sb36 -0.00014 -0.00009 -0.00010
Sb37 0.00401 0.00010 -0.00933
Sb38 0.00036 -0.00003 -0.00019
Sb39 0.00005 0.00011 -0.00008
Tl1 0.00004 0.00000 0.00000
Tl2 -0.03663 0.00562 -0.00060
Tl3 -0.00012 -0.00004 -0.00014
Tl4 -0.00001 0.00002 0.00005
Tl5 -0.00091 -0.00025 0.00087
Tl6 0.00722 0.00020 -0.00010
Tl7 0.00180 0.00008 0.00074
Tl8 0.00019 -0.00017 0.00000
Tl9 -0.00022 0.00005 0.00172
Tl10 0.00582 0.00000 -0.00163
Tl11 -0.00038 0.00011 0.00569
Tl12 0.00114 -0.00187 -0.00703
Bi1 0.00021 0.00010 -0.00008
Bi2 -0.00048 0.00007 -0.00031
Bi3 -0.00058 0.00002 -0.00020
Bi4 0.00040 0.00031 -0.00015
Bi5 -0.00054 -0.00019 -0.00035
Bi6 0.00055 -0.00032 0.00102
Bi7 0.00033 0.00005 0.00000
Bi8 -0.00025 0.00002 -0.00033
Bi9 0.00165 -0.00026 0.00337

Tl2 moved by -0.00173 0.00083 -0.01488; energy -502522.374141
Sb1 -0.00051 0.00006 0.00031
Sb2 -0.00081 0.00002 -0.00006
Sb3 -0.00054 0.00008 -0.00010
Sb4 -0.00058 -0.00005 0.00040
Sb5 -0.00108 0.00002 -0.00040
Sb6 0.00039 0.00003 0.00003
Sb7 0.00040 -0.00002 -0.00027
Sb8 0.00052 -0.00005 -0.00030
Sb9 0.00067 0.00007 -0.00007
Sb10 -0.00238 -0.00009 -0.00261
Sb11 -0.00001 0.00014 -0.00001
Sb12 -0.00080 -0.00006 0.00037
Sb13 -0.00039 0.00006 0.00025
Sb14 0.00019 -0.00006 0.00123
Sb15 -0.00124 0.00042 0.00007
Sb16 0.00027 -0.00004 0.00040
Sb17 0.00065 -0.00002 -0.00039
Sb18 0.00066 -0.00003 0.00026
Sb19 0.00072 -0.00014 -0.00018
Sb20 0.00216 -0.00001 -0.00272
Sb21 -0.00030 -0.00009 0.00024
Sb22 -0.00066 0.00001 0.00054
Sb23 -0.00041 0.00006 0.00001
Sb24 -0.00057 -0.00003 0.00022
Sb25 -0.00043 -0.00001 0.00002
Sb26 -0.00092 0.00011 0.00043
Sb27 0.00066 -0.00006 0.00015
Sb28 0.00073 -0.00003 -0.00037
Sb29 0.00065 0.00006 -0.00002
Sb30 0.00030 0.00000 -0.00025
Sb31 0.00059 -0.00012 -0.00462
Sb32 0.00022 0.00003 0.00016
Sb33 -0.01054 0.00116 -0.00247
Sb34 -0.00046 0.00013 0.00042
Sb35 0.00006 -0.00007 0.00183
Sb36 -0.00006 -0.00009 -0.00017
Sb37 0.00953 -0.00001 -0.00937
Sb38 0.00031 -0.00001 -0.00011
Sb39 0.00009 0.00012 -0.00005
Tl1 -0.00022 -0.00005 0.00094
Tl2 0.00414 -0.00153 0.03467
Tl3 0.00103 -0.00022 0.00007
Tl4 -0.00055 -0.00015 -0.00014
Tl5 -0.00012 -0.00034 0.00050
Tl6 -0.00117 0.00004 0.00241
Tl7 -0.00112 -0.00010 -0.00176
Tl8 0.00032 -0.00031 -0.00018
Tl9 -0.00079 -0.00002 0.00144
Tl10 -0.00207 0.00012 0.00154
Tl11 -0.00252 -0.00001 -0.00810
Tl12 0.00824 0.00020 -0.00830
Bi1 -0.00047 0.00009 -0.00136
Bi2 -0.00045 0.00003 -0.00033
Bi3 -0.00037 0.00006 0.00000
Bi4 0.00070 0.00012 -0.00082
Bi5 0.00004 0.00026 -0.00100
Bi6 -0.00026 0.00010 -0.00074
Bi7 0.00017 0.00003 -0.00007
Bi8 -0.00011 -0.00001 -0.00060
Bi9 -0.00151 0.00019 -0.00096

Tl2 moved by 0.00173 -0.00083 0.01488; energy -502522.374197
Sb1 -0.00053 -0.00003 0.00017
Sb2 -0.00072 -0.00002 -0.00006
Sb3 -0.00053 0.00002 -0.00017
Sb4 -0.00064 -0.00003 -0.00021
Sb5 -0.00092 -0.00002 -0.00048
Sb6 0.00048 0.00002 0.00005
Sb7 0.00041 0.00003 -0.00025
Sb8 0.00049 0.00003 0.00007
Sb9 -0.00011 0.00001 0.00071
Sb10 0.00262 0.00001 0.00054
Sb11 -0.00016 0.00000 0.00016
Sb12 -0.00081 -0.00004 0.00041
Sb13 -0.00039 0.00008 0.00026
Sb14 -0.00066 -0.00008 -0.00160
Sb15 -0.00083 0.00031 -0.00054
Sb16 0.00023 -0.00002 0.00040
Sb17 0.00081 0.00002 -0.00028
Sb18 0.00069 0.00000 0.00042
Sb19 0.00133 0.00005 0.00042
Sb20 0.00036 0.00010 -0.00043
Sb21 -0.00026 -0.00006 0.00012
Sb22 -0.00068 0.00002 0.00032
Sb23 -0.00047 0.00003 -0.00010
Sb24 -0.00054 0.00003 0.00020
Sb25 -0.00045 -0.00004 -0.00026
Sb26 -0.00053 -0.00005 -0.00046
Sb27 0.00064 -0.00004 0.00024
Sb28 0.00061 -0.00002 -0.00035
Sb29 0.00079 0.00002 0.00024
Sb30 0.00083 -0.00001 0.00040
Sb31 0.00015 -0.00004 0.00296
Sb32 0.00048 0.00001 -0.00011
Sb33 0.01199 -0.00129 0.00425
Sb34 -0.00030 0.00010 0.00020
Sb35 -0.00017 -0.00003 -0.00011
Sb36 -0.00014 -0.00004 -0.00002
Sb37 -0.00932 -0.00005 0.01163
Sb38 0.00029 -0.00002 -0.00018
Sb39 0.00012 0.00005 -0.00006
Tl1 0.00037 0.00005 0.00018
Tl2 -0.00482 0.00159 -0.03508
Tl3 -0.00064 0.00011 -0.00112
Tl4 0.00027 0.00000 -0.00015
Tl5 -0.00082 -0.00022 0.00043
Tl6 0.00156 0.00003 -0.00103
Tl7 0.00096 -0.00014 0.00181
Tl8 -0.00032 -0.00015 0.00032
Tl9 -0.00083 -0.00010 0.00112
Tl10 0.00199 -0.00004 -0.00181
Tl11 0.00188 0.00010 0.00782
Tl12 -0.00698 -0.00061 0.00746
Bi1 0.00079 -0.00003 -0.00008
Bi2 -0.00049 0.00005 -0.00040
Bi3 -0.00040 0.00000 -0.00017
Bi4 -0.00018 0.00030 -0.00013
Bi5 -0.00027 -0.00002 0.00037
Bi6 0.00087 -0.00013 0.00019
Bi7 0.00031 0.00012 -0.00002
Bi8 -0.00016 0.00003 -0.00030
Bi9 0.00275 0.00004 0.00211

Tl3 moved by 0.00000 -0.01500 0.00000; energy -502522.374244
Sb1 -0.00054 0.00004 0.00025
Sb2 -0.00078 0.00003 -0.00003
Sb3 -0.00052 0.00014 -0.00009
Sb4 -0.00063 -0.00002 0.00009
Sb5 -0.00097 0.00003 -0.00046
Sb6 0.00042 0.00002 0.00007
Sb7 0.00044 -0.00003 -0.00026
Sb8 0.00050 -0.00003 -0.00008
Sb9 0.00023 0.00001 0.00032
Sb10 0.00016 -0.00009 -0.00098
Sb11 -0.00006 0.00021 0.00013
Sb12 -0.00083 -0.00003 0.00041
Sb13 -0.00034 0.00000 0.00023
Sb14 -0.00025 -0.00008 -0.00019
Sb15 -0.00114 0.00073 -0.00019
Sb16 0.00028 -0.00008 0.00038
Sb17 0.00075 -0.00002 -0.00032
Sb18 0.00071 -0.00005 0.00033
Sb19 0.00108 -0.00009 0.00016
Sb20 0.00120 0.00004 -0.00154
Sb21 -0.00035 -0.00009 0.00019
Sb22 -0.00068 0.00004 0.00041
Sb23 -0.00042 0.00004 -0.00009
Sb24 -0.00062 -0.00007 0.00014
Sb25 -0.00045 -0.00001 -0.00017
Sb26 -0.00076 0.00011 -0.00002
Sb27 0.00065 -0.00004 0.00025
Sb28 0.00066 -0.00004 -0.00035
Sb29 0.00074 0.00000 0.00010
Sb30 0.00060 -0.00005 0.00010
Sb31 0.00037 -0.00020 -0.00078
Sb32 0.00039 0.00023 0.00001
Sb33 0.00043 -0.00030 0.00079
Sb34 -0.00036 0.00012 0.00035
Sb35 -0.00005 -0.00004 0.00080
Sb36 -0.00004 -0.00006 -0.00009
Sb37 -0.00015 -0.00015 0.00130
Sb38 0.00025 -0.00003 -0.00012
Sb39 0.00011 0.00020 -0.00013
Tl1 0.00012 -0.00411 0.00058
Tl2 0.00001 0.00050 -0.00049
Tl3 -0.00008 0.02632 -0.00082
Tl4 -0.00013 -0.00028 -0.00017
Tl5 -0.00041 0.00021 0.00059
Tl6 0.00018 0.00044 0.00070
Tl7 -0.00014 0.00140 -0.00010
Tl8 -0.00007 -0.00099 0.00007
Tl9 -0.00056 -0.00374 0.00127
Tl10 -0.00005 -0.00017 -0.00011
Tl11 -0.00035 -0.00505 -0.00018
Tl12 0.00066 0.00009 -0.00045
Bi1 0.00013 -0.00102 -0.00078
Bi2 -0.00050 0.00007 -0.00040
Bi3 -0.00039 0.00007 -0.00007
Bi4 0.00050 -0.00033 -0.00069
Bi5 0.00011 -0.01496 0.00029
Bi6 0.00014 0.00097 -0.00021
Bi7 0.00025 0.00000 -0.00012
Bi8 -0.00014 -0.00001 -0.00040
Bi9 0.00068 0.00021 0.00061

Tl3 moved by 0.00000 0.01500 0.00000; energy -502522.374226
Sb1 -0.00050 0.00000 0.00023
Sb2 -0.00075 -0.00004 -0.00009
Sb3 -0.00054 -0.00004 -0.00018
Sb4 -0.00059 -0.00006 0.00009
Sb5 -0.00103 -0.00002 -0.00042
Sb6 0.00045 0.00003 0.00000
Sb7 0.00037 0.00005 -0.00027
Sb8 0.00050 0.00002 -0.00014
Sb9 0.00033 0.00007 0.00032
Sb10 0.00012 0.00001 -0.00106
Sb11 -0.00012 -0.00007 0.00002
Sb12 -0.00078 -0.00007 0.00038
Sb13 -0.00044 0.00013 0.00028
Sb14 -0.00024 -0.00006 -0.00020
Sb15 -0.00092 0.00001 -0.00026
Sb16 0.00022 0.00003 0.00043
Sb17 0.00071 0.00002 -0.00035
Sb18 0.00065 0.00001 0.00035
Sb19 0.00099 0.00000 0.00008
Sb20 0.00131 0.00005 -0.00157
Sb21 -0.00020 -0.00006 0.00016
Sb22 -0.00066 -0.00001 0.00045
Sb23 -0.00046 0.00004 -0.00001
Sb24 -0.00050 0.00006 0.00029
Sb25 -0.00044 -0.00004 -0.00008
Sb26 -0.00069 -0.00005 -0.00001
Sb27 0.00065 -0.00006 0.00013
Sb28 0.00067 -0.00002 -0.00036
Sb29 0.00070 0.00008 0.00012
Sb30 0.00054 0.00004 0.00006
Sb31 0.00037 0.00003 -0.00075
Sb32 0.00031 -0.00019 0.00004
Sb33 0.00073 0.00024 0.00108
Sb34 -0.00040 0.00011 0.00027
Sb35 -0.00005 -0.00006 0.00091
Sb36 -0.00016 -0.00006 -0.00010
Sb37 -0.00010 0.00009 0.00139
Sb38 0.00036 0.00000 -0.00016
Sb39 0.00011 -0.00002 0.00001
Tl1 -0.00012 0.00411 0.00058
Tl2 -0.00015 -0.00052 -0.00020
Tl3 0.00015 -0.02644 -0.00097
Tl4 -0.00015 0.00012 -0.00014
Tl5 -0.00051 -0.00078 0.00032
Tl6 0.00018 -0.00038 0.00070
Tl7 -0.00003 -0.00164 0.00018
Tl8 0.00008 0.00054 0.00006
Tl9 -0.00085 0.00363 0.00124
Tl10 -0.00001 0.00024 -0.00017
Tl11 -0.00050 0.00514 -0.00055
Tl12 0.00077 -0.00046 -0.00052
Bi1 0.00018 0.00108 -0.00065
Bi2 -0.00044 0.00002 -0.00033
Bi3 -0.00038 -0.00001 -0.00010
Bi4 0.00000 0.00074 -0.00028
Bi5 -0.00003 0.01521 -0.00003
Bi6 0.00053 -0.00099 -0.00032
Bi7 0.00023 0.00016 0.00002
Bi8 -0.00013 0.00003 -0.00050
Bi9 0.00063 0.00001 0.00057

Tl3 moved by -0.01473 0.00286 0.00003; energy -502522.374266
Sb1 -0.00048 -0.00002 0.00026
Sb2 -0.00079 0.00000 -0.00009
Sb3 -0.00048 0.00003 -0.00012
Sb4 -0.00061 -0.00005 0.00004
Sb5 -0.00093 0.00000 -0.00042
Sb6 0.00042 0.00004 -0.00003
Sb7 0.00042 0.00001 -0.00026
Sb8 0.00047 0.00002 -0.00017
Sb9 0.00021 0.00006 0.00027
Sb10 0.00004 -0.00003 -0.00105
Sb11 0.00007 -0.00001 0.00001
Sb12 -0.00079 -0.00004 0.00034
Sb13 -0.00034 0.00011 0.00014
Sb14 -0.00027 -0.00004 -0.00028
Sb15 -0.00115 0.00026 -0.00164
Sb16 0.00026 -0.00001 0.00044
Sb17 0.00068 0.00002 -0.00029
Sb18 0.00072 -0.00002 0.00039
Sb19 0.00105 -0.00006 0.00011
Sb20 0.00105 0.00003 -0.00159
Sb21 -0.00027 -0.00005 0.00054
Sb22 -0.00069 0.00003 0.00041
Sb23 -0.00040 0.00004 -0.00003
Sb24 -0.00069 0.00001 0.00019
Sb25 -0.00039 -0.00003 -0.00014
Sb26 -0.00068 0.00003 0.00003
Sb27 0.00069 -0.00008 0.00025
Sb28 0.00067 -0.00004 -0.00037
Sb29 0.00065 0.00003 0.00016
Sb30 0.00043 -0.00001 0.00018
Sb31 0.00035 -0.00009 -0.00075
Sb32 0.00032 -0.00001 -0.00015
Sb33 0.00009 0.00011 0.00061
Sb34 -0.00042 0.00012 0.00026
Sb35 0.00041 -0.00009 0.00103
Sb36 0.00000 -0.00007 0.00002
Sb37 -0.00014 0.00003 0.00082
Sb38 0.00034 -0.00005 -0.00018
Sb39 0.00006 0.00007 0.00002
Tl1 -0.00369 0.00083 0.00543
Tl2 0.00023 -0.00021 0.00046
Tl3 0.02930 -0.00513 0.00076
Tl4 0.00089 0.00002 0.00086
Tl5 -0.00064 -0.00036 -0.00082
Tl6 0.00013 -0.00006 0.00018
Tl7 -0.00339 -0.00057 0.00731
Tl8 -0.00059 0.00001 -0.00060
Tl9 -0.00865 0.00076 0.00245
Tl10 -0.00064 0.00006 0.00050
Tl11 0.00016 0.00105 -0.00604
Tl12 0.00118 -0.00016 -0.00055
Bi1 0.00095 0.00032 -0.00074
Bi2 -0.00045 0.00005 -0.00039
Bi3 -0.00037 0.00003 -0.00007
Bi4 -0.00063 0.00033 0.00200
Bi5 -0.00247 0.00278 -0.00733
Bi6 -0.01183 -0.00021 -0.00263
Bi7 0.00049 0.00013 0.00017
Bi8 -0.00027 -0.00002 -0.00053
Bi9 0.00041 0.00012 0.00061

Tl3 moved by 0.01473 -0.00286 -0.00003; energy -502522.374160
Sb1 -0.00057 0.00006 0.00022
Sb2 -0.00073 0.00000 -0.00004
Sb3 -0.00058 0.00007 -0.00015
Sb4 -0.00061 -0.00003 0.00015
Sb5 -0.00108 0.00001 -0.00045
Sb6 0.00046 0.00001 0.00011
Sb7 0.00039 0.00001 -0.00026
Sb8 0.00054 -0.00003 -0.00006
Sb9 0.00035 0.00003 0.00037
Sb10 0.00025 -0.00005 -0.00099
Sb11 -0.00023 0.00016 0.00015
Sb12 -0.00082 -0.00006 0.00045
Sb13 -0.00043 0.00003 0.00037
Sb14 -0.00022 -0.00010 -0.00011
Sb15 -0.00092 0.00049 0.00115
Sb16 0.00023 -0.00004 0.00036
Sb17 0.00078 -0.00002 -0.00038
Sb18 0.00064 -0.00002 0.00029
Sb19 0.00102 -0.00003 0.00014
Sb20 0.00145 0.00006 -0.00153
Sb21 -0.00030 -0.00010 -0.00019
Sb22 -0.00065 0.00000 0.00045
Sb23 -0.00048 0.00005 -0.00006
Sb24 -0.00042 -0.00001 0.00023
Sb25 -0.00050 -0.00002 -0.00010
Sb26 -0.00077 0.00003 -0.00005
Sb27 0.00061 -0.00002 0.00014
Sb28 0.00067 -0.00001 -0.00034
Sb29 0.00080 0.00004 0.00005
Sb30 0.00071 0.00000 -0.00002
Sb31 0.00040 -0.00007 -0.00079
Sb32 0.00039 0.00006 0.00020
Sb33 0.00103 -0.00018 0.00120
Sb34 -0.00034 0.00011 0.00036
Sb35 -0.00051 -0.00001 0.00069
Sb36 -0.00020 -0.00005 -0.00022
Sb37 -0.00010 -0.00009 0.00187
Sb38 0.00027 0.00002 -0.00011
Sb39 0.00016 0.00011 -0.00014
Tl1 0.00374 -0.00079 -0.00420
Tl2 -0.00035 0.00019 -0.00116
Tl3 -0.02829 0.00515 -0.00159
Tl4 -0.00116 -0.00018 -0.00115
Tl5 -0.00030 -0.00021 0.00172
Tl6 0.00022 0.00012 0.00122
Tl7 0.00329 0.00034 -0.00743
Tl8 0.00060 -0.00048 0.00074
Tl9 0.00724 -0.00094 0.00011
Tl10 0.00057 0.00001 -0.00078
Tl11 -0.00086 -0.00092 0.00548
Tl12 0.00025 -0.00021 -0.00043
Bi1 -0.00060 -0.00026 -0.00071
Bi2 -0.00049 0.00003 -0.00034
Bi3 -0.00040 0.00002 -0.00010
Bi4 0.00110 0.00008 -0.00294
Bi5 0.00220 -0.00265 0.00675
Bi6 0.01167 0.00016 0.00193
Bi7 -0.00001 0.00003 -0.00026
Bi8 0.00001 0.00004 -0.00037
Bi9 0.00090 0.00010 0.00058

Tl3 moved by -0.00173 0.00083 -0.01488; energy -502522.374226
Sb1 -0.00060 -0.00001 0.00025
Sb2 -0.00087 -0.00001 -0.00012
Sb3 -0.00058 -0.00002 -0.00009
Sb4 -0.00073 -0.00003 0.00000
Sb5 -0.00097 0.00000 -0.00058
Sb6 0.00047 0.00005 0.00010
Sb7 0.00040 0.00001 -0.00024
Sb8 0.00059 -0.00001 -0.00007
Sb9 0.00037 0.00002 0.00041
Sb10 0.00033 -0.00001 -0.00073
Sb11 0.00008 0.00009 -0.00003
Sb12 -0.00079 -0.00002 0.00034
Sb13 -0.00034 0.00007 0.00014
Sb14 -0.00047 -0.00002 -0.00025
Sb15 -0.00099 0.00025 -0.00137
Sb16 0.00031 0.00001 0.00039
Sb17 0.00072 0.00000 -0.00027
Sb18 0.00073 -0.00003 0.00041
Sb19 0.00099 -0.00006 0.00022
Sb20 0.00113 0.00001 -0.00166
Sb21 -0.00041 -0.00009 0.00051
Sb22 -0.00069 0.00004 0.00040
Sb23 -0.00047 0.00003 -0.00009
Sb24 -0.00071 -0.00002 0.00005
Sb25 -0.00041 0.00001 -0.00015
Sb26 -0.00054 -0.00001 -0.00012
Sb27 0.00072 -0.00007 0.00033
Sb28 0.00074 -0.00008 -0.00032
Sb29 0.00069 0.00003 0.00015
Sb30 0.00059 -0.00002 0.00018
Sb31 0.00037 -0.00004 -0.00045
Sb32 0.00032 -0.00003 -0.00008
Sb33 0.00143 -0.00004 0.00301
Sb34 -0.00022 0.00010 0.00052
Sb35 0.00002 -0.00005 0.00078
Sb36 -0.00014 -0.00001 -0.00009
Sb37 -0.00003 0.00005 0.00106
Sb38 0.00062 -0.00004 -0.00004
Sb39 -0.00013 0.00006 0.00003
Tl1 0.00479 0.00033 0.00082
Tl2 -0.00042 -0.00012 0.00039
Tl3 0.00467 -0.00142 0.03694
Tl4 0.00332 -0.00010 -0.00433
Tl5 -0.00125 -0.00036 0.00027
Tl6 0.00048 -0.00001 0.00079
Tl7 0.00639 -0.00033 -0.00988
Tl8 -0.00279 -0.00001 -0.00116
Tl9 -0.00146 0.00001 0.00460
Tl10 0.00043 0.00006 0.00005
Tl11 -0.00598 0.00050 -0.00943
Tl12 0.00153 -0.00026 -0.00043
Bi1 -0.00041 0.00018 -0.00036
Bi2 -0.00044 0.00006 -0.00036
Bi3 -0.00038 0.00005 -0.00013
Bi4 -0.00095 0.00029 0.00053
Bi5 -0.00736 0.00094 -0.01921
Bi6 -0.00225 -0.00009 -0.00120
Bi7 0.00028 0.00008 0.00011
Bi8 -0.00019 0.00003 -0.00072
Bi9 0.00045 0.00006 0.00018

Tl3 moved by 0.00173 -0.00083 0.01488; energy -502522.374072
Sb1 -0.00045 0.00004 0.00024
Sb2 -0.00066 0.00000 -0.00001
Sb3 -0.00048 0.00012 -0.00018
Sb4 -0.00049 -0.00005 0.00019
Sb5 -0.00103 0.00001 -0.00030
Sb6 0.00041 0.00000 -0.00003
Sb7 0.00040 0.00001 -0.00028
Sb8 0.00042 0.00000 -0.00016
Sb9 0.00020 0.00007 0.00024
Sb10 -0.00004 -0.00007 -0.00131
Sb11 -0.00025 0.00006 0.00017
Sb12 -0.00082 -0.00009 0.00045
Sb13 -0.00044 0.00006 0.00037
Sb14 -0.00002 -0.00012 -0.00014
Sb15 -0.00111 0.00049 0.00092
Sb16 0.00018 -0.00006 0.00041
Sb17 0.00074 0.00000 -0.00041
Sb18 0.00063 -0.00001 0.00027
Sb19 0.00107 -0.00003 0.00002
Sb20 0.00137 0.00008 -0.00146
Sb21 -0.00013 -0.00006 -0.00016
Sb22 -0.00065 -0.00002 0.00046
Sb23 -0.00041 0.00005 0.00001
Sb24 -0.00040 0.00001 0.00037
Sb25 -0.00048 -0.00006 -0.00009
Sb26 -0.00092 0.00007 0.00009
Sb27 0.00059 -0.00003 0.00005
Sb28 0.00059 0.00003 -0.00040
Sb29 0.00076 0.00005 0.00007
Sb30 0.00055 0.00000 -0.00002
Sb31 0.00037 -0.00012 -0.00108
Sb32 0.00038 0.00008 0.00012
Sb33 -0.00031 -0.00003 -0.00119
Sb34 -0.00054 0.00013 0.00010
Sb35 -0.00011 -0.00005 0.00093
Sb36 -0.00006 -0.00011 -0.00010
Sb37 -0.00022 -0.00010 0.00162
Sb38 -0.00001 0.00001 -0.00026
Sb39 0.00035 0.00011 -0.00014
Tl1 -0.00471 -0.00034 0.00023
Tl2 0.00030 0.00010 -0.00109
Tl3 -0.00466 0.00139 -0.03833
Tl4 -0.00370 -0.00005 0.00420
Tl5 0.00034 -0.00021 0.00065
Tl6 -0.00012 0.00007 0.00059
Tl7 -0.00621 0.00008 0.00958
Tl8 0.00286 -0.00044 0.00136
Tl9 -0.00017 -0.00012 -0.00203
Tl10 -0.00049 0.00002 -0.00032
Tl11 0.00508 -0.00037 0.00870
Tl12 -0.00012 -0.00012 -0.00053
Bi1 0.00069 -0.00011 -0.00107
Bi2 -0.00050 0.00003 -0.00037
Bi3 -0.00039 0.00001 -0.00004
Bi4 0.00145 0.00012 -0.00145
Bi5 0.00754 -0.00080 0.01928
Bi6 0.00284 0.00007 0.00062
Bi7 0.00019 0.00007 -0.00019
Bi8 -0.00007 -0.00001 -0.00017
Bi9 0.00086 0.00016 0.00101

Tl4 moved by 0.00000 -0.01500 0.00000; energy -502522.374253
Sb1 -0.00051 0.00001 0.00022
Sb2 -0.00075 -0.00004 -0.00004
Sb3 -0.00050 0.00005 -0.00017
Sb4 -0.00057 -0.00002 0.00010
Sb5 -0.00097 0.00000 -0.00043
Sb6 0.00041 0.00005 0.00002
Sb7 0.00033 0.00005 -0.00028
Sb8 0.00048 -0.00004 -0.00009
Sb9 0.00025 0.00000 0.00034
Sb10 0.00009 0.00002 -0.00109
Sb11 -0.00028 -0.00330 0.00022
Sb12 -0.00079 -0.00002 0.00039
Sb13 -0.00039 -0.00022 0.00026
Sb14 -0.00022 -0.00009 -0.00013
Sb15 -0.00104 0.00011 -0.00018
Sb16 0.00024 0.00003 0.00044
Sb17 0.00071 -0.00002 -0.00032
Sb18 0.00065 -0.00001 0.00032
Sb19 0.00101 -0.00002 0.00009
Sb20 0.00125 -0.00005 -0.00161
Sb21 -0.00028 -0.00022 0.00014
Sb22 -0.00059 0.00001 0.00043
Sb23 -0.00040 0.00005 -0.00004
Sb24 -0.00053 -0.00005 0.00024
Sb25 -0.00043 -0.00001 -0.00013
Sb26 -0.00067 0.00003 0.00000
Sb27 0.00061 0.00000 0.00018
Sb28 0.00064 -0.00004 -0.00035
Sb29 0.00066 0.00002 0.00008
Sb30 0.00052 -0.00002 0.00006
Sb31 0.00032 -0.00004 -0.00080
Sb32 0.00032 0.00107 -0.00002
Sb33 0.00053 -0.00009 0.00094
Sb34 -0.00030 0.00001 0.00031
Sb35 0.00001 -0.00006 0.00085
Sb36 -0.00011 0.00014 -0.00005
Sb37 -0.00019 0.00000 0.00141
Sb38 0.00030 0.00055 -0.00016
Sb39 0.00008 0.00009 -0.00011
Tl1 -0.00002 -0.00869 0.00048
Tl2 -0.00011 0.00020 -0.00041
Tl3 0.00026 -0.00026 -0.00055
Tl4 -0.00013 0.02430 0.00004
Tl5 -0.00054 -0.00026 0.00045
Tl6 0.00020 -0.00006 0.00073
Tl7 -0.00007 -0.00024 -0.00003
Tl8 0.00008 -0.00041 0.00006
Tl9 -0.00082 0.00005 0.00129
Tl10 0.00004 0.00007 -0.00012
Tl11 -0.00033 0.00021 -0.00023
Tl12 0.00061 -0.00049 -0.00054
Bi1 0.00014 0.00062 -0.00083
Bi2 -0.00042 0.00004 -0.00037
Bi3 -0.00035 0.00001 -0.00007
Bi4 0.00022 0.00028 -0.00041
Bi5 0.00028 -0.01174 -0.00043
Bi6 0.00032 0.00092 -0.00032
Bi7 0.00018 -0.00231 -0.00008
Bi8 -0.00016 -0.00023 -0.00041
Bi9 0.00075 0.00005 0.00069

Tl4 moved by 0.00000 0.01500 0.00000; energy -502522.374251
Sb1 -0.00053 0.00002 0.00027
Sb2 -0.00078 0.00003 -0.00009
Sb3 -0.00057 0.00005 -0.00010
Sb4 -0.00065 -0.00006 0.00009
Sb5 -0.00104 0.00001 -0.00045
Sb6 0.00047 0.00000 0.00006
Sb7 0.00048 -0.00003 -0.00024
Sb8 0.00052 0.00002 -0.00014
Sb9 0.00031 0.00008 0.00031
Sb10 0.00020 -0.00010 -0.00095
Sb11 -0.00006 0.00344 0.00016
Sb12 -0.00082 -0.00008 0.00040
Sb13 -0.00039 0.00036 0.00025
Sb14 -0.00027 -0.00005 -0.00026
Sb15 -0.00108 0.00063 -0.00028
Sb16 0.00027 -0.00008 0.00037
Sb17 0.00075 0.00002 -0.00035
Sb18 0.00070 -0.00002 0.00035
Sb19 0.00105 -0.00007 0.00016
Sb20 0.00125 0.00014 -0.00151
Sb21 -0.00029 0.00007 0.00022
Sb22 -0.00075 0.00002 0.00043
Sb23 -0.00048 0.00003 -0.00005
Sb24 -0.00058 0.00005 0.00018
Sb25 -0.00046 -0.00004 -0.00012
Sb26 -0.00078 0.00003 -0.00003
Sb27 0.00069 -0.00010 0.00021
Sb28 0.00070 -0.00001 -0.00037
Sb29 0.00078 0.00005 0.00013
Sb30 0.00062 0.00000 0.00010
Sb31 0.00042 -0.00012 -0.00074
Sb32 0.00039 -0.00103 -0.00002
Sb33 0.00062 0.00003 0.00090
Sb34 -0.00044 0.00022 0.00031
Sb35 -0.00010 -0.00004 0.00086
Sb36 -0.00009 -0.00027 -0.00014
Sb37 -0.00007 -0.00005 0.00127
Sb38 0.00032 -0.00058 -0.00013
Sb39 0.00015 0.00009 0.00000
Tl1 -0.00010 0.00869 0.00025
Tl2 -0.00001 -0.00023 -0.00030
Tl3 0.00014 0.00014 -0.00046
Tl4 -0.00035 -0.02445 0.00029
Tl5 -0.00039 -0.00031 0.00045
Tl6 0.00017 0.00012 0.00066
Tl7 -0.00006 0.00000 0.00006
Tl8 -0.00008 -0.00004 0.00009
Tl9 -0.00078 -0.00017 0.00128
Tl10 -0.00012 0.00001 -0.00017
Tl11 -0.00042 -0.00012 -0.00027
Tl12 0.00082 0.00012 -0.00043
Bi1 0.00013 -0.00056 -0.00058
Bi2 -0.00052 0.00005 -0.00036
Bi3 -0.00042 0.00004 -0.00010
Bi4 0.00030 0.00014 -0.00052
Bi5 0.00012 0.01198 -0.00068
Bi6 0.00030 -0.00095 -0.00023
Bi7 0.00030 0.00247 -0.00004
Bi8 -0.00012 0.00025 -0.00047
Bi9 0.00058 0.00017 0.00050

Tl4 moved by -0.01473 0.00286 0.00003; energy -502522.374267
Sb1 -0.00050 0.00006 0.00026
Sb2 -0.00085 0.00002 -0.00012
Sb3 -0.00035 0.00006 0.00002
Sb4 -0.00061 -0.00004 0.00010
Sb5 -0.00112 -0.00001 -0.00049
Sb6 0.00049 0.00004 0.00007
Sb7 0.00039 0.00000 -0.00028
Sb8 0.00049 -0.00003 -0.00015
Sb9 0.00031 0.00004 0.00039
Sb10 0.00012 -0.00004 -0.00114
Sb11 -0.00035 0.00062 0.00510
Sb12 -0.00082 -0.00009 0.00042
Sb13 -0.00078 0.00012 0.00005
Sb14 -0.00023 -0.00002 -0.00020
Sb15 -0.00253 0.00047 0.00076
Sb16 0.00045 -0.00005 0.00040
Sb17 0.00084 0.00001 -0.00034
Sb18 0.00071 -0.00003 0.00037
Sb19 0.00102 -0.00010 0.00002
Sb20 0.00127 0.00004 -0.00145
Sb21 -0.00033 -0.00006 -0.00041
Sb22 -0.00078 0.00000 0.00041
Sb23 -0.00055 0.00007 -0.00012
Sb24 -0.00063 -0.00001 0.00030
Sb25 -0.00044 -0.00003 -0.00010
Sb26 -0.00077 0.00005 0.00010
Sb27 0.00057 -0.00007 0.00021
Sb28 0.00072 -0.00003 -0.00034
Sb29 0.00080 0.00008 0.00009
Sb30 0.00064 0.00001 0.00004
Sb31 0.00053 -0.00013 -0.00081
Sb32 -0.00592 -0.00016 -0.00920
Sb33 0.00043 0.00010 0.00098
Sb34 0.00112 0.00016 0.00127
Sb35 -0.00003 -0.00009 0.00091
Sb36 0.00008 -0.00017 -0.00003
Sb37 -0.00023 0.00000 0.00143
Sb38 0.00090 -0.00011 -0.00007
Sb39 0.00001 0.00010 -0.00024
Tl1 -0.00018 0.00170 -0.00767
Tl2 -0.00020 -0.00007 -0.00073
Tl3 0.00121 -0.00001 0.00284
Tl4 0.02353 -0.00457 -0.00093
Tl5 -0.00138 -0.00030 0.00005
Tl6 0.00032 0.00000 0.00038
Tl7 -0.00003 -0.00009 0.00044
Tl8 -0.00414 -0.00019 -0.00077
Tl9 -0.00153 -0.00002 0.00229
Tl10 0.00001 -0.00001 -0.00041
Tl11 0.00018 -0.00003 0.00023
Tl12 0.00029 -0.00015 -0.00095
Bi1 0.00045 -0.00003 -0.00055
Bi2 -0.00040 0.00001 -0.00026
Bi3 -0.00044 0.00005 -0.00007
Bi4 -0.00074 0.00011 -0.00023
Bi5 -0.01032 0.00231 0.00500
Bi6 0.00172 -0.00022 0.00213
Bi7 -0.00151 0.00053 0.00063
Bi8 -0.00155 0.00005 -0.00040
Bi9 0.00062 0.00015 0.00082

Tl4 moved by 0.01473 -0.00286 -0.00003; energy -502522.374233
Sb1 -0.00054 -0.00003 0.00023
Sb2 -0.00067 -0.00002 0.00000
Sb3 -0.00072 0.00003 -0.00029
Sb4 -0.00061 -0.00004 0.00008
Sb5 -0.00088 0.00002 -0.00039
Sb6 0.00038 0.00001 0.00001
Sb7 0.00043 0.00002 -0.00024
Sb8 0.00052 0.00001 -0.00008
Sb9 0.00025 0.00005 0.00026
Sb10 0.00017 -0.00004 -0.00090
Sb11 0.00021 -0.00041 -0.00487
Sb12 -0.00079 -0.00001 0.00036
Sb13 0.00000 0.00002 0.00047
Sb14 -0.00025 -0.00012 -0.00019
Sb15 0.00043 0.00027 -0.00120
Sb16 0.00005 0.00000 0.00040
Sb17 0.00062 -0.00001 -0.00033
Sb18 0.00065 0.00000 0.00031
Sb19 0.00105 0.00001 0.00023
Sb20 0.00124 0.00006 -0.00167
Sb21 -0.00023 -0.00009 0.00078
Sb22 -0.00056 0.00002 0.00045
Sb23 -0.00033 0.00002 0.00003
Sb24 -0.00048 0.00000 0.00012
Sb25 -0.00045 -0.00002 -0.00015
Sb26 -0.00068 0.00001 -0.00012
Sb27 0.00074 -0.00003 0.00018
Sb28 0.00062 -0.00002 -0.00038
Sb29 0.00065 -0.00001 0.00013
Sb30 0.00050 -0.00003 0.00012
Sb31 0.00021 -0.00003 -0.00073
Sb32 0.00683 0.00023 0.00958
Sb33 0.00072 -0.00017 0.00085
Sb34 -0.00187 0.00007 -0.00067
Sb35 -0.00006 -0.00001 0.00081
Sb36 -0.00028 0.00004 -0.00015
Sb37 -0.00002 -0.00006 0.00126
Sb38 -0.00028 0.00008 -0.00023
Sb39 0.00022 0.00008 0.00012
Tl1 0.00038 -0.00162 0.00866
Tl2 0.00006 0.00005 0.00003
Tl3 -0.00084 -0.00011 -0.00391
Tl4 -0.02451 0.00450 0.00070
Tl5 0.00045 -0.00026 0.00086
Tl6 0.00005 0.00006 0.00101
Tl7 -0.00009 -0.00015 -0.00040
Tl8 0.00432 -0.00026 0.00093
Tl9 -0.00006 -0.00010 0.00028
Tl10 -0.00008 0.00009 0.00013
Tl11 -0.00093 0.00011 -0.00073
Tl12 0.00114 -0.00023 -0.00002
Bi1 -0.00017 0.00009 -0.00087
Bi2 -0.00054 0.00007 -0.00047
Bi3 -0.00032 0.00001 -0.00010
Bi4 0.00124 0.00030 -0.00074
Bi5 0.01036 -0.00230 -0.00599
Bi6 -0.00112 0.00020 -0.00270
Bi7 0.00195 -0.00037 -0.00071
Bi8 0.00129 -0.00003 -0.00048
Bi9 0.00070 0.00007 0.00037

Tl4 moved by -0.00173 0.00083 -0.01488; energy -502522.374135
Sb1 -0.00049 0.00000 0.00024
Sb2 -0.00078 0.00000 -0.00014
Sb3 -0.00071 0.00002 -0.00033
Sb4 -0.00061 -0.00005 0.00004
Sb5 -0.00110 0.00003 -0.00044
Sb6 0.00043 0.00004 0.00013
Sb7 0.00044 0.00003 -0.00020
Sb8 0.00049 0.00001 -0.00014
Sb9 0.00031 0.00005 0.00036
Sb10 0.00020 -0.00004 -0.00104
Sb11 0.00521 0.00038 -0.00259
Sb12 -0.00081 -0.00004 0.00039
Sb13 -0.00024 0.00003 0.00005
Sb14 -0.00028 -0.00008 -0.00027
Sb15 -0.00141 0.00035 -0.00094
Sb16 0.00033 -0.00001 0.00068
Sb17 0.00081 -0.00001 -0.00028
Sb18 0.00069 0.00001 0.00037
Sb19 0.00111 0.00000 0.00006
Sb20 0.00121 0.00003 -0.00156
Sb21 -0.00045 -0.00006 0.00087
Sb22 -0.00076 -0.00003 0.00042
Sb23 -0.00051 0.00000 -0.00010
Sb24 -0.00067 0.00000 0.00001
Sb25 -0.00045 -0.00001 -0.00015
Sb26 -0.00070 0.00000 0.00011
Sb27 0.00083 0.00001 0.00035
Sb28 0.00066 0.00000 -0.00036
Sb29 0.00081 0.00003 0.00018
Sb30 0.00053 -0.00004 0.00009
Sb31 0.00050 -0.00006 -0.00082
Sb32 -0.00963 -0.00004 -0.01077
Sb33 0.00086 -0.00005 0.00118
Sb34 -0.00061 0.00014 -0.00199
Sb35 -0.00002 -0.00006 0.00097
Sb36 -0.00006 -0.00006 0.00045
Sb37 -0.00025 -0.00001 0.00131
Sb38 0.00057 0.00002 0.00104
Sb39 0.00037 0.00008 0.00024
Tl1 -0.00935 0.00056 -0.00869
Tl2 -0.00027 -0.00001 -0.00037
Tl3 0.00135 -0.00006 -0.00457
Tl4 0.00171 -0.00157 0.03533
Tl5 -0.00089 -0.00026 -0.00013
Tl6 0.00037 0.00001 0.00060
Tl7 -0.00028 -0.00019 -0.00001
Tl8 0.00037 -0.00027 0.00086
Tl9 -0.00030 -0.00009 0.00099
Tl10 -0.00019 0.00003 -0.00017
Tl11 -0.00042 0.00006 -0.00072
Tl12 0.00101 -0.00017 -0.00056
Bi1 0.00042 0.00000 -0.00099
Bi2 -0.00046 0.00001 -0.00046
Bi3 -0.00046 -0.00002 -0.00004
Bi4 -0.00029 0.00023 -0.00007
Bi5 0.01119 0.00082 -0.00630
Bi6 0.00083 -0.00004 0.00147
Bi7 0.00188 0.00020 -0.00262
Bi8 -0.00260 0.00003 -0.00169
Bi9 0.00056 0.00011 0.00071

Tl4 moved by 0.00173 -0.00083 0.01488; energy -502522.374197
Sb1 -0.00055 0.00004 0.00025
Sb2 -0.00074 -0.00001 0.00002
Sb3 -0.00036 0.00008 0.00007
Sb4 -0.00061 -0.00003 0.00014
Sb5 -0.00090 -0.00002 -0.00044
Sb6 0.00045 0.00001 -0.00005
Sb7 0.00037 -0.00001 -0.00032
Sb8 0.00051 -0.00003 -0.00008
Sb9 0.00025 0.00003 0.00028
Sb10 0.00008 -0.00004 -0.00100
Sb11 -0.00556 -0.00027 0.00279
Sb12 -0.00080 -0.00006 0.00040
Sb13 -0.00054 0.00011 0.00046
Sb14 -0.00021 -0.00006 -0.00012
Sb15 -0.00066 0.00039 0.00046
Sb16 0.00017 -0.00004 0.00012
Sb17 0.00065 0.00001 -0.00040
Sb18 0.00067 -0.00005 0.00031
Sb19 0.00095 -0.00009 0.00018
Sb20 0.00129 0.00006 -0.00155
Sb21 -0.00012 -0.00009 -0.00053
Sb22 -0.00058 0.00006 0.00044
Sb23 -0.00037 0.00008 0.00001
Sb24 -0.00044 -0.00001 0.00041
Sb25 -0.00043 -0.00004 -0.00009
Sb26 -0.00075 0.00006 -0.00014
Sb27 0.00047 -0.00011 0.00004
Sb28 0.00067 -0.00006 -0.00036
Sb29 0.00063 0.00005 0.00003
Sb30 0.00061 0.00002 0.00007
Sb31 0.00025 -0.00010 -0.00072
Sb32 0.01093 0.00010 0.01135
Sb33 0.00029 -0.00002 0.00066
Sb34 -0.00012 0.00009 0.00269
Sb35 -0.00007 -0.00005 0.00074
Sb36 -0.00013 -0.00007 -0.00066
Sb37 0.00000 -0.00004 0.00139
Sb38 0.00004 -0.00005 -0.00134
Sb39 -0.00015 0.00009 -0.00035
Tl1 0.00926 -0.00052 0.00964
Tl2 0.00014 -0.00002 -0.00034
Tl3 -0.00090 -0.00005 0.00340
Tl4 -0.00239 0.00136 -0.03601
Tl5 -0.00003 -0.00030 0.00104
Tl6 0.00000 0.00005 0.00078
Tl7 0.00015 -0.00006 0.00005
Tl8 -0.00035 -0.00019 -0.00072
Tl9 -0.00129 -0.00002 0.00159
Tl10 0.00012 0.00005 -0.00011
Tl11 -0.00033 0.00003 0.00022
Tl12 0.00043 -0.00021 -0.00042
Bi1 -0.00014 0.00006 -0.00043
Bi2 -0.00049 0.00007 -0.00027
Bi3 -0.00031 0.00008 -0.00013
Bi4 0.00079 0.00018 -0.00087
Bi5 -0.01126 -0.00053 0.00567
Bi6 -0.00026 0.00001 -0.00210
Bi7 -0.00144 -0.00004 0.00258
Bi8 0.00235 -0.00001 0.00083
Bi9 0.00076 0.00011 0.00048

Tl5 moved by 0.00000 -0.01500 0.00000; energy -502522.374305
Sb1 -0.00052 0.00002 0.00021
Sb2 -0.00074 -0.00003 -0.00006
Sb3 -0.00053 0.00002 -0.00015
Sb4 -0.00062 -0.00005 0.00009
Sb5 -0.00099 0.00006 -0.00042
Sb6 0.00041 0.00005 0.00004
Sb7 0.00041 0.00001 -0.00022
Sb8 0.00048 -0.00001 -0.00011
Sb9 0.00027 0.00000 0.00032
Sb10 0.00011 -0.00013 -0.00102
Sb11 0.00000 0.00012 0.00008
Sb12 -0.00082 -0.00008 0.00042
Sb13 -0.00038 -0.00002 0.00027
Sb14 -0.00021 -0.00003 -0.00018
Sb15 -0.00084 -0.00036 -0.00027
Sb16 0.00027 0.00001 0.00043
Sb17 0.00075 -0.00001 -0.00032
Sb18 0.00065 -0.00001 0.00032
Sb19 0.00099 -0.00005 0.00013
Sb20 0.00127 0.00004 -0.00154
Sb21 -0.00029 0.00028 0.00022
Sb22 -0.00067 -0.00001 0.00041
Sb23 -0.00043 0.00003 -0.00004
Sb24 -0.00054 -0.00008 0.00020
Sb25 -0.00043 -0.00003 -0.00013
Sb26 -0.00078 0.00000 -0.00008
Sb27 0.00062 -0.00003 0.00018
Sb28 0.00065 0.00000 -0.00036
Sb29 0.00076 0.00004 0.00013
Sb30 0.00060 -0.00002 0.00007
Sb31 0.00037 -0.00017 -0.00082
Sb32 0.00032 0.00023 0.00008
Sb33 0.00071 -0.00005 0.00087
Sb34 -0.00038 -0.00006 0.00026
Sb35 -0.00008 0.00017 0.00080
Sb36 -0.00014 0.00002 -0.00007
Sb37 -0.00012 0.00007 0.00139
Sb38 0.00027 0.00003 -0.00015
Sb39 0.00015 0.00018 -0.00003
Tl1 0.00016 -0.00052 0.00058
Tl2 -0.00006 0.00016 -0.00040
Tl3 0.00022 0.00043 -0.00055
Tl4 -0.00016 -0.00005 -0.00012
Tl5 -0.00045 0.02227 0.00018
Tl6 0.00020 -0.00004 0.00071
Tl7 -0.00015 0.00088 0.00022
Tl8 0.00003 -0.00024 -0.00004
Tl9 -0.00118 -0.00384 0.00126
Tl10 -0.00003 0.00017 -0.00008
Tl11 -0.00041 0.00003 -0.00028
Tl12 0.00073 -0.00596 -0.00040
Bi1 0.00000 -0.00654 -0.00095
Bi2 -0.00048 0.00001 -0.00041
Bi3 -0.00034 0.00003 -0.00008
Bi4 -0.00001 -0.00165 -0.00030
Bi5 0.00000 -0.00059 -0.00028
Bi6 0.00060 -0.00461 -0.00019
Bi7 0.00023 -0.00009 -0.00003
Bi8 -0.00014 -0.00003 -0.00041
Bi9 0.00072 0.00003 0.00064

Tl5 moved by 0.00000 0.01500 0.00000; energy -502522.374225
Sb1 -0.00052 0.00001 0.00028
Sb2 -0.00078 0.00003 -0.00007
Sb3 -0.00053 0.00008 -0.00012
Sb4 -0.00060 -0.00003 0.00009
Sb5 -0.00101 -0.00006 -0.00047
Sb6 0.00046 0.00000 0.00004
Sb7 0.00040 0.00001 -0.00031
Sb8 0.00052 -0.00001 -0.00012
Sb9 0.00030 0.00009 0.00033
Sb10 0.00018 0.00005 -0.00102
Sb11 -0.00017 0.00002 0.00008
Sb12 -0.00079 -0.00002 0.00037
Sb13 -0.00040 0.00015 0.00024
Sb14 -0.00028 -0.00011 -0.00021
Sb15 -0.00122 0.00110 -0.00021
Sb16 0.00023 -0.00006 0.00038
Sb17 0.00072 0.00001 -0.00035
Sb18 0.00070 -0.00002 0.00036
Sb19 0.00108 -0.00004 0.00011
Sb20 0.00123 0.00006 -0.00158
Sb21 -0.00027 -0.00043 0.00013
Sb22 -0.00067 0.00004 0.00045
Sb23 -0.00044 0.00005 -0.00005
Sb24 -0.00056 0.00007 0.00023
Sb25 -0.00046 -0.00002 -0.00012
Sb26 -0.00067 0.00005 0.00005
Sb27 0.00068 -0.00007 0.00021
Sb28 0.00068 -0.00006 -0.00036
Sb29 0.00068 0.00003 0.00009
Sb30 0.00053 0.00001 0.00010
Sb31 0.00038 0.00001 -0.00071
Sb32 0.00039 -0.00018 -0.00003
Sb33 0.00044 -0.00001 0.00097
Sb34 -0.00038 0.00029 0.00036
Sb35 -0.00001 -0.00028 0.00092
Sb36 -0.00006 -0.00015 -0.00012
Sb37 -0.00013 -0.00013 0.00130
Sb38 0.00033 -0.00005 -0.00014
Sb39 0.00007 0.00000 -0.00008
Tl1 -0.00003 0.00051 0.00051
Tl2 -0.00006 -0.00019 -0.00030
Tl3 0.00018 -0.00055 -0.00046
Tl4 -0.00013 -0.00011 -0.00017
Tl5 -0.00057 -0.02283 0.00098
Tl6 0.00016 0.00010 0.00070
Tl7 0.00008 -0.00111 -0.00020
Tl8 -0.00002 -0.00021 0.00018
Tl9 -0.00062 0.00372 0.00141
Tl10 -0.00006 -0.00009 -0.00021
Tl11 -0.00035 0.00005 -0.00022
Tl12 0.00087 0.00559 -0.00077
Bi1 0.00005 0.00661 -0.00084
Bi2 -0.00046 0.00008 -0.00032
Bi3 -0.00042 0.00003 -0.00009
Bi4 0.00053 0.00206 -0.00052
Bi5 -0.00020 0.00083 -0.00038
Bi6 0.00030 0.00458 -0.00028
Bi7 0.00024 0.00024 -0.00006
Bi8 -0.00011 0.00005 -0.00049
Bi9 0.00060 0.00019 0.00055

Tl5 moved by -0.01473 0.00286 0.00003; energy -502522.374272
Sb1 -0.00050 0.00004 0.00030
Sb2 -0.00081 0.00002 -0.00010
Sb3 -0.00059 0.00005 -0.00012
Sb4 -0.00062 -0.00006 0.00008
Sb5 -0.00117 0.00002 -0.00053
Sb6 0.00049 0.00002 0.00003
Sb7 0.00039 -0.00003 -0.00032
Sb8 0.00045 -0.00001 -0.00009
Sb9 0.00022 0.00004 0.00023
Sb10 0.00007 -0.00003 -0.00109
Sb11 -0.00010 0.00011 0.00020
Sb12 -0.00081 -0.00004 0.00035
Sb13 -0.00039 0.00010 0.00018
Sb14 -0.00032 -0.00007 -0.00003
Sb15 -0.00065 0.00050 -0.00058
Sb16 0.00025 -0.00003 0.00038
Sb17 0.00075 0.00002 -0.00032
Sb18 0.00078 -0.00003 0.00029
Sb19 0.00116 -0.00004 0.00004
Sb20 0.00111 0.00005 -0.00187
Sb21 -0.00022 -0.00021 0.00043
Sb22 -0.00066 0.00001 0.00041
Sb23 -0.00046 0.00003 -0.00006
Sb24 -0.00061 0.00000 0.00019
Sb25 -0.00044 -0.00001 -0.00015
Sb26 -0.00050 -0.00001 -0.00001
Sb27 0.00069 -0.00004 0.00025
Sb28 0.00066 -0.00003 -0.00031
Sb29 0.00069 0.00004 0.00011
Sb30 0.00056 0.00001 0.00017
Sb31 0.00069 -0.00003 -0.00040
Sb32 0.00061 0.00000 0.00011
Sb33 0.00139 -0.00018 0.00085
Sb34 -0.00050 0.00015 0.00024
Sb35 0.00022 -0.00010 0.00060
Sb36 0.00000 -0.00008 -0.00007
Sb37 -0.00073 -0.00004 0.00142
Sb38 0.00030 -0.00001 -0.00012
Sb39 0.00018 0.00006 0.00008
Tl1 0.00020 0.00015 0.00048
Tl2 0.00036 -0.00015 -0.00005
Tl3 0.00003 -0.00011 -0.00126
Tl4 -0.00107 -0.00016 -0.00047
Tl5 0.01787 -0.00450 -0.00011
Tl6 0.00187 0.00006 0.00016
Tl7 -0.00606 -0.00017 0.00014
Tl8 0.00046 -0.00021 0.00011
Tl9 -0.00727 0.00048 0.00665
Tl10 -0.00167 0.00006 -0.00089
Tl11 -0.00080 0.00002 -0.00058
Tl12 -0.00076 0.00086 0.00385
Bi1 0.00019 0.00144 -0.00391
Bi2 -0.00042 0.00003 -0.00034
Bi3 -0.00036 0.00003 0.00001
Bi4 0.00096 0.00051 -0.00053
Bi5 -0.00052 0.00032 -0.00152
Bi6 -0.00597 0.00090 -0.00222
Bi7 0.00023 0.00012 -0.00005
Bi8 -0.00011 0.00000 -0.00057
Bi9 0.00123 0.00014 0.00040

Tl5 moved by 0.01473 -0.00286 -0.00003; energy -502522.374317
Sb1 -0.00054 -0.00001 0.00019
Sb2 -0.00072 -0.00003 -0.00002
Sb3 -0.00048 0.00005 -0.00016
Sb4 -0.00060 -0.00002 0.00010
Sb5 -0.00083 -0.00002 -0.00035
Sb6 0.00039 0.00003 0.00004
Sb7 0.00042 0.00005 -0.00020
Sb8 0.00055 -0.00001 -0.00013
Sb9 0.00035 0.00005 0.00042
Sb10 0.00022 -0.00005 -0.00094
Sb11 -0.00006 0.00004 -0.00003
Sb12 -0.00080 -0.00006 0.00044
Sb13 -0.00039 0.00004 0.00033
Sb14 -0.00016 -0.00007 -0.00036
Sb15 -0.00144 0.00024 0.00007
Sb16 0.00024 -0.00002 0.00042
Sb17 0.00071 -0.00002 -0.00034
Sb18 0.00058 -0.00001 0.00039
Sb19 0.00090 -0.00005 0.00021
Sb20 0.00138 0.00004 -0.00125
Sb21 -0.00035 0.00007 -0.00007
Sb22 -0.00068 0.00001 0.00045
Sb23 -0.00042 0.00006 -0.00003
Sb24 -0.00050 -0.00001 0.00023
Sb25 -0.00045 -0.00004 -0.00009
Sb26 -0.00095 0.00007 -0.00001
Sb27 0.00062 -0.00006 0.00014
Sb28 0.00068 -0.00002 -0.00041
Sb29 0.00076 0.00003 0.00011
Sb30 0.00057 -0.00003 -0.00001
Sb31 0.00006 -0.00013 -0.00114
Sb32 0.00010 0.00005 -0.00006
Sb33 -0.00024 0.00012 0.00100
Sb34 -0.00027 0.00008 0.00039
Sb35 -0.00031 -0.00001 0.00112
Sb36 -0.00020 -0.00004 -0.00012
Sb37 0.00049 -0.00002 0.00128
Sb38 0.00030 -0.00002 -0.00016
Sb39 0.00003 0.00012 -0.00019
Tl1 -0.00004 -0.00016 0.00064
Tl2 -0.00050 0.00013 -0.00066
Tl3 0.00036 -0.00001 0.00025
Tl4 0.00078 0.00000 0.00018
Tl5 -0.01871 0.00398 0.00102
Tl6 -0.00151 0.00000 0.00121
Tl7 0.00578 -0.00009 -0.00018
Tl8 -0.00046 -0.00024 0.00004
Tl9 0.00549 -0.00054 -0.00391
Tl10 0.00161 0.00001 0.00059
Tl11 0.00007 0.00007 0.00007
Tl12 0.00223 -0.00130 -0.00493
Bi1 0.00001 -0.00129 0.00234
Bi2 -0.00052 0.00006 -0.00039
Bi3 -0.00041 0.00003 -0.00017
Bi4 -0.00045 -0.00009 -0.00039
Bi5 0.00031 -0.00007 0.00085
Bi6 0.00683 -0.00106 0.00182
Bi7 0.00025 0.00004 -0.00004
Bi8 -0.00015 0.00002 -0.00033
Bi9 0.00009 0.00008 0.00080

Tl5 moved by -0.00173 0.00083 -0.01488; energy -502522.374394
Sb1 -0.00051 0.00002 0.00024
Sb2 -0.00065 -0.00001 -0.00004
Sb3 -0.00071 0.00001 -0.00019
Sb4 -0.00060 0.00000 0.00013
Sb5 -0.00114 0.00000 -0.00056
Sb6 0.00050 0.00005 0.00010
Sb7 0.00043 0.00000 -0.00025
Sb8 0.00050 0.00000 -0.00015
Sb9 0.00051 -0.00002 0.00042
Sb10 0.00013 0.00002 -0.00100
Sb11 0.00023 -0.00002 0.00009
Sb12 -0.00082 -0.00007 0.00043
Sb13 -0.00033 0.00008 0.00026
Sb14 -0.00040 -0.00007 -0.00019
Sb15 -0.00097 0.00049 -0.00235
Sb16 0.00020 -0.00002 0.00041
Sb17 0.00076 0.00001 -0.00031
Sb18 0.00069 -0.00004 0.00030
Sb19 0.00102 -0.00001 0.00025
Sb20 0.00116 0.00003 -0.00171
Sb21 -0.00071 -0.00009 0.00064
Sb22 -0.00069 0.00004 0.00048
Sb23 -0.00052 0.00004 -0.00003
Sb24 -0.00047 -0.00001 0.00027
Sb25 -0.00050 -0.00004 -0.00016
Sb26 -0.00053 0.00001 -0.00011
Sb27 0.00069 -0.00004 0.00016
Sb28 0.00066 -0.00003 -0.00040
Sb29 0.00076 0.00003 0.00016
Sb30 0.00052 -0.00003 0.00009
Sb31 0.00059 -0.00005 -0.00052
Sb32 0.00078 0.00002 0.00018
Sb33 0.00032 -0.00010 0.00061
Sb34 -0.00048 0.00018 0.00024
Sb35 -0.00036 -0.00006 0.00063
Sb36 -0.00005 -0.00006 -0.00015
Sb37 -0.00027 0.00001 0.00095
Sb38 0.00036 -0.00001 -0.00006
Sb39 0.00015 0.00007 0.00011
Tl1 0.00035 0.00006 0.00021
Tl2 -0.00040 0.00013 -0.00023
Tl3 -0.00108 0.00005 -0.00061
Tl4 -0.00066 -0.00009 -0.00072
Tl5 0.00115 -0.00193 0.01562
Tl6 0.00168 0.00002 -0.00082
Tl7 -0.00403 -0.00056 0.00184
Tl8 0.00050 -0.00030 0.00014
Tl9 0.00217 0.00014 0.00157
Tl10 -0.00121 0.00002 -0.00057
Tl11 -0.00029 0.00015 0.00042
Tl12 0.00558 0.00013 -0.00284
Bi1 -0.00408 0.00034 -0.00951
Bi2 -0.00051 0.00004 -0.00037
Bi3 -0.00044 0.00007 -0.00017
Bi4 0.00036 0.00051 -0.00422
Bi5 -0.00105 0.00033 0.00043
Bi6 0.00064 0.00039 0.00108
Bi7 0.00032 0.00012 -0.00002
Bi8 -0.00015 0.00002 -0.00045
Bi9 0.00093 0.00006 0.00027

Tl5 moved by 0.00173 -0.00083 0.01488; energy -502522.374247
Sb1 -0.00053 0.00002 0.00024
Sb2 -0.00087 0.00000 -0.00009
Sb3 -0.00036 0.00008 -0.00008
Sb4 -0.00062 -0.00008 0.00006
Sb5 -0.00086 0.00001 -0.00033
Sb6 0.00037 0.00000 -0.00003
Sb7 0.00038 0.00002 -0.00028
Sb8 0.00050 -0.00001 -0.00007
Sb9 0.00006 0.00011 0.00022
Sb10 0.00016 -0.00010 -0.00103
Sb11 -0.00040 0.00016 0.00006
Sb12 -0.00079 -0.00003 0.00036
Sb13 -0.00045 0.00005 0.00025
Sb14 -0.00009 -0.00007 -0.00021
Sb15 -0.00107 0.00025 0.00192
Sb16 0.00029 -0.00003 0.00039
Sb17 0.00070 0.00000 -0.00036
Sb18 0.00067 0.00000 0.00038
Sb19 0.00105 -0.00008 -0.00001
Sb20 0.00133 0.00006 -0.00141
Sb21 0.00016 -0.00006 -0.00030
Sb22 -0.00065 -0.00001 0.00038
Sb23 -0.00035 0.00005 -0.00006
Sb24 -0.00064 0.00000 0.00015
Sb25 -0.00039 -0.00001 -0.00008
Sb26 -0.00092 0.00005 0.00009
Sb27 0.00062 -0.00006 0.00023
Sb28 0.00067 -0.00003 -0.00032
Sb29 0.00068 0.00004 0.00006
Sb30 0.00061 0.00002 0.00007
Sb31 0.00017 -0.00011 -0.00102
Sb32 -0.00007 0.00003 -0.00012
Sb33 0.00080 0.00004 0.00123
Sb34 -0.00028 0.00005 0.00038
Sb35 0.00027 -0.00004 0.00109
Sb36 -0.00015 -0.00006 -0.00005
Sb37 0.00003 -0.00007 0.00173
Sb38 0.00024 -0.00002 -0.00023
Sb39 0.00006 0.00011 -0.00022
Tl1 -0.00018 -0.00006 0.00091
Tl2 0.00027 -0.00015 -0.00048
Tl3 0.00147 -0.00017 -0.00036
Tl4 0.00037 -0.00007 0.00043
Tl5 -0.00191 0.00135 -0.01444
Tl6 -0.00130 0.00004 0.00213
Tl7 0.00387 0.00031 -0.00180
Tl8 -0.00051 -0.00016 0.00001
Tl9 -0.00376 -0.00027 0.00094
Tl10 0.00115 0.00006 0.00026
Tl11 -0.00045 -0.00006 -0.00093
Tl12 -0.00405 -0.00048 0.00184
Bi1 0.00408 -0.00023 0.00777
Bi2 -0.00043 0.00004 -0.00036
Bi3 -0.00033 -0.00002 0.00000
Bi4 0.00013 -0.00011 0.00343
Bi5 0.00080 -0.00008 -0.00107
Bi6 0.00002 -0.00044 -0.00168
Bi7 0.00016 0.00003 -0.00008
Bi8 -0.00012 0.00000 -0.00045
Bi9 0.00039 0.00016 0.00091

Tl6 moved by 0.00000 -0.01500 0.00000; energy -502522.374217
Sb1 -0.00054 0.00007 0.00024
Sb2 -0.00076 0.00003 -0.00003
Sb3 -0.00053 0.00005 -0.00017
Sb4 -0.00055 -0.00001 0.00013
Sb5 -0.00103 0.00005 -0.00039
Sb6 0.00043 0.00002 0.00000
Sb7 0.00033 -0.00002 -0.00032
Sb8 0.00051 -0.00007 -0.00007
Sb9 0.00028 -0.00004 0.00031
Sb10 0.00009 -0.00051 -0.00110
Sb11 -0.00012 -0.00006 0.00005
Sb12 -0.00077 -0.00005 0.00039
Sb13 -0.00036 0.00007 0.00026
Sb14 -0.00022 0.00010 -0.00014
Sb15 -0.00107 0.00025 -0.00018
Sb16 0.00024 -0.00002 0.00040
Sb17 0.00073 -0.00001 -0.00034
Sb18 0.00062 -0.00005 0.00031
Sb19 0.00102 -0.00052 0.00012
Sb20 0.00123 -0.00052 -0.00161
Sb21 -0.00020 -0.00005 0.00016
Sb22 -0.00060 0.00001 0.00046
Sb23 -0.00043 0.00001 -0.00004
Sb24 -0.00057 0.00002 0.00024
Sb25 -0.00048 0.00003 -0.00012
Sb26 -0.00063 0.00088 0.00000
Sb27 0.00061 -0.00004 0.00021
Sb28 0.00065 -0.00002 -0.00036
Sb29 0.00068 -0.00003 0.00009
Sb30 0.00052 -0.00007 0.00004
Sb31 0.00034 -0.00251 -0.00079
Sb32 0.00032 -0.00002 0.00001
Sb33 0.00058 -0.00033 0.00096
Sb34 -0.00035 0.00019 0.00029
Sb35 -0.00010 0.00115 0.00086
Sb36 -0.00011 -0.00010 -0.00010
Sb37 -0.00014 0.00001 0.00142
Sb38 0.00027 -0.00002 -0.00011
Sb39 0.00013 0.00008 -0.00010
Tl1 0.00008 0.00054 0.00056
Tl2 -0.00014 0.00068 -0.00031
Tl3 0.00019 0.00035 -0.00053
Tl4 -0.00019 -0.00017 -0.00017
Tl5 -0.00044 -0.00036 0.00045
Tl6 0.00042 0.02835 0.00035
Tl7 -0.00010 -0.00184 0.00003
Tl8 -0.00002 -0.00033 0.00008
Tl9 -0.00071 -0.00016 0.00123
Tl10 0.00000 -0.00076 -0.00012
Tl11 -0.00038 0.00020 -0.00026
Tl12 0.00073 -0.00251 -0.00052
Bi1 -0.00009 -0.02061 -0.00036
Bi2 -0.00042 0.00004 -0.00035
Bi3 -0.00033 0.00016 -0.00008
Bi4 0.00028 0.00053 -0.00042
Bi5 -0.00003 -0.00059 -0.00029
Bi6 0.00025 -0.00033 -0.00035
Bi7 0.00022 0.00010 -0.00001
Bi8 -0.00015 0.00001 -0.00045
Bi9 0.00082 -0.00126 0.00054

Tl6 moved by 0.00000 0.01500 0.00000; energy -502522.374226
Sb1 -0.00051 -0.00003 0.00024
Sb2 -0.00077 -0.00004 -0.00009
Sb3 -0.00053 0.00005 -0.00010
Sb4 -0.00068 -0.00007 0.00006
Sb5 -0.00097 -0.00005 -0.00049
Sb6 0.00045 0.00003 0.00007
Sb7 0.00048 0.00004 -0.00021
Sb8 0.00049 0.00005 -0.00015
Sb9 0.00028 0.00013 0.00033
Sb10 0.00020 0.00043 -0.00094
Sb11 -0.00005 0.00021 0.00011
Sb12 -0.00084 -0.00005 0.00040
Sb13 -0.00042 0.00006 0.00025
Sb14 -0.00028 -0.00024 -0.00025
Sb15 -0.00101 0.00048 -0.00029
Sb16 0.00026 -0.00003 0.00041
Sb17 0.00073 0.00001 -0.00033
Sb18 0.00074 0.00001 0.00036
Sb19 0.00106 0.00043 0.00012
Sb20 0.00128 0.00062 -0.00152
Sb21 -0.00036 -0.00010 0.00019
Sb22 -0.00074 0.00001 0.00040
Sb23 -0.00045 0.00007 -0.00005
Sb24 -0.00054 -0.00003 0.00018
Sb25 -0.00041 -0.00007 -0.00013
Sb26 -0.00083 -0.00082 -0.00002
Sb27 0.00070 -0.00006 0.00017
Sb28 0.00068 -0.00004 -0.00036
Sb29 0.00076 0.00010 0.00012
Sb30 0.00062 0.00006 0.00012
Sb31 0.00042 0.00235 -0.00074
Sb32 0.00039 0.00007 0.00004
Sb33 0.00063 0.00027 0.00090
Sb34 -0.00041 0.00003 0.00034
Sb35 0.00003 -0.00125 0.00093
Sb36 -0.00009 -0.00002 -0.00009
Sb37 -0.00010 -0.00006 0.00126
Sb38 0.00033 -0.00001 -0.00018
Sb39 0.00008 0.00010 -0.00002
Tl1 0.00006 -0.00055 0.00055
Tl2 -0.00004 -0.00071 -0.00041
Tl3 0.00021 -0.00047 -0.00049
Tl4 -0.00009 0.00001 -0.00013
Tl5 -0.00048 -0.00021 0.00047
Tl6 0.00040 -0.02830 0.00001
Tl7 -0.00005 0.00160 0.00002
Tl8 0.00004 -0.00012 0.00006
Tl9 -0.00090 0.00005 0.00136
Tl10 -0.00012 0.00084 -0.00018
Tl11 -0.00037 -0.00011 -0.00025
Tl12 0.00082 0.00214 -0.00038
Bi1 -0.00022 0.02068 -0.00005
Bi2 -0.00052 0.00004 -0.00037
Bi3 -0.00044 -0.00010 -0.00008
Bi4 0.00022 -0.00011 -0.00051
Bi5 -0.00020 0.00084 -0.00037
Bi6 0.00032 0.00031 -0.00027
Bi7 0.00026 0.00006 -0.00008
Bi8 -0.00011 0.00001 -0.00045
Bi9 0.00058 0.00148 0.00053

Tl6 moved by -0.01473 0.00286 0.00003; energy -502522.374272
Sb1 -0.00040 -0.00003 0.00026
Sb2 -0.00069 -0.00001 -0.00003
Sb3 -0.00051 0.00010 -0.00011
Sb4 -0.00053 -0.00004 0.00009
Sb5 -0.00081 -0.00004 -0.00035
Sb6 0.00040 0.00004 0.00004
Sb7 0.00030 0.00003 -0.00028
Sb8 0.00039 0.00005 -0.00028
Sb9 0.00019 0.00007 0.00035
Sb10 0.00116 0.00008 -0.00043
Sb11 -0.00027 0.00005 -0.00019
Sb12 -0.00074 -0.00006 0.00042
Sb13 -0.00031 0.00010 0.00028
Sb14 -0.00028 -0.00011 -0.00037
Sb15 -0.00156 0.00039 0.00034
Sb16 0.00016 -0.00006 0.00036
Sb17 0.00065 0.00002 -0.00036
Sb18 0.00050 0.00001 0.00043
Sb19 0.00036 0.00008 -0.00008
Sb20 -0.00106 0.00018 -0.00208
Sb21 -0.00030 -0.00006 0.00021
Sb22 -0.00063 -0.00002 0.00048
Sb23 -0.00037 0.00005 -0.00002
Sb24 -0.00048 -0.00004 0.00024
Sb25 -0.00020 -0.00003 0.00002
Sb26 0.00025 -0.00014 -0.00008
Sb27 0.00057 -0.00006 0.00019
Sb28 0.00058 0.00000 -0.00041
Sb29 0.00070 0.00004 0.00011
Sb30 0.00041 -0.00001 -0.00009
Sb31 -0.00104 0.00039 0.00098
Sb32 0.00034 0.00001 0.00011
Sb33 0.00219 0.00003 0.00122
Sb34 -0.00025 0.00013 0.00036
Sb35 -0.00272 -0.00036 -0.00321
Sb36 -0.00022 -0.00009 -0.00016
Sb37 -0.00027 0.00000 0.00031
Sb38 0.00029 -0.00002 -0.00013
Sb39 0.00005 0.00011 -0.00013
Tl1 -0.00030 -0.00006 0.00027
Tl2 -0.00708 -0.00011 -0.00088
Tl3 0.00016 -0.00014 -0.00021
Tl4 0.00000 -0.00004 0.00003
Tl5 0.00124 -0.00025 0.00175
Tl6 0.02037 -0.00544 -0.00840
Tl7 -0.00193 0.00011 0.00041
Tl8 0.00010 -0.00021 -0.00019
Tl9 -0.00078 -0.00004 0.00193
Tl10 -0.00332 0.00023 -0.00034
Tl11 -0.00078 0.00001 -0.00042
Tl12 -0.00014 0.00025 -0.00255
Bi1 -0.00376 0.00411 0.00817
Bi2 -0.00041 0.00004 -0.00033
Bi3 -0.00032 -0.00001 -0.00020
Bi4 0.00098 0.00024 -0.00077
Bi5 0.00001 0.00029 -0.00026
Bi6 -0.00017 -0.00010 0.00013
Bi7 0.00036 0.00004 -0.00006
Bi8 -0.00017 0.00003 -0.00043
Bi9 0.00006 0.00027 0.00431

Tl6 moved by 0.01473 -0.00286 -0.00003; energy -502522.374280
Sb1 -0.00064 0.00006 0.00023
Sb2 -0.00084 0.00000 -0.00010
Sb3 -0.00055 0.00000 -0.00016
Sb4 -0.00070 -0.00004 0.00009
Sb5 -0.00119 0.00004 -0.00053
Sb6 0.00047 0.00001 0.00003
Sb7 0.00051 -0.00002 -0.00024
Sb8 0.00061 -0.00006 0.00005
Sb9 0.00037 0.00002 0.00029
Sb10 -0.00088 -0.00016 -0.00159
Sb11 0.00010 0.00010 0.00035
Sb12 -0.00087 -0.00005 0.00036
Sb13 -0.00047 0.00004 0.00023
Sb14 -0.00023 -0.00003 -0.00003
Sb15 -0.00051 0.00035 -0.00081
Sb16 0.00033 0.00001 0.00044
Sb17 0.00081 -0.00002 -0.00031
Sb18 0.00085 -0.00004 0.00025
Sb19 0.00171 -0.00017 0.00032
Sb20 0.00353 -0.00009 -0.00108
Sb21 -0.00025 -0.00009 0.00014
Sb22 -0.00071 0.00005 0.00038
Sb23 -0.00051 0.00004 -0.00007
Sb24 -0.00063 0.00004 0.00018
Sb25 -0.00069 -0.00002 -0.00026
Sb26 -0.00169 0.00020 0.00007
Sb27 0.00074 -0.00004 0.00020
Sb28 0.00075 -0.00005 -0.00031
Sb29 0.00075 0.00004 0.00011
Sb30 0.00073 -0.00001 0.00025
Sb31 0.00181 -0.00056 -0.00253
Sb32 0.00036 0.00003 -0.00006
Sb33 -0.00106 -0.00010 0.00060
Sb34 -0.00051 0.00010 0.00026
Sb35 0.00251 0.00025 0.00475
Sb36 0.00002 -0.00004 -0.00003
Sb37 0.00003 -0.00005 0.00238
Sb38 0.00032 -0.00001 -0.00016
Sb39 0.00016 0.00007 0.00001
Tl1 0.00044 0.00006 0.00084
Tl2 0.00731 0.00010 0.00018
Tl3 0.00024 0.00002 -0.00081
Tl4 -0.00029 -0.00011 -0.00032
Tl5 -0.00215 -0.00032 -0.00082
Tl6 -0.02007 0.00533 0.00979
Tl7 0.00181 -0.00035 -0.00035
Tl8 -0.00009 -0.00024 0.00033
Tl9 -0.00082 -0.00007 0.00065
Tl10 0.00318 -0.00014 0.00005
Tl11 0.00003 0.00007 -0.00007
Tl12 0.00158 -0.00064 0.00163
Bi1 0.00403 -0.00383 -0.00937
Bi2 -0.00053 0.00004 -0.00040
Bi3 -0.00045 0.00007 0.00003
Bi4 -0.00047 0.00018 -0.00017
Bi5 -0.00025 -0.00005 -0.00041
Bi6 0.00073 0.00008 -0.00074
Bi7 0.00012 0.00011 -0.00003
Bi8 -0.00009 -0.00001 -0.00047
Bi9 0.00121 -0.00009 -0.00321

Tl6 moved by -0.00173 0.00083 -0.01488; energy -502522.374228
Sb1 -0.00043 0.00001 0.00033
Sb2 -0.00076 -0.00003 -0.00006
Sb3 -0.00053 0.00003 -0.00014
Sb4 -0.00059 -0.00003 0.00019
Sb5 -0.00114 -0.00001 0.00007
Sb6 0.00041 0.00004 0.00004
Sb7 0.00034 -0.00001 -0.00026
Sb8 0.00046 -0.00003 -0.00029
Sb9 0.00018 0.00007 0.00008
Sb10 -0.00047 0.00002 -0.00254
Sb11 -0.00037 0.00003 0.00020
Sb12 -0.00081 -0.00012 0.00045
Sb13 -0.00038 0.00010 0.00019
Sb14 -0.00004 -0.00009 0.00014
Sb15 -0.00169 0.00025 -0.00010
Sb16 0.00029 0.00000 0.00036
Sb17 0.00072 0.00004 -0.00040
Sb18 0.00065 0.00001 0.00029
Sb19 0.00115 -0.00005 -0.00064
Sb20 -0.00104 0.00008 -0.00253
Sb21 -0.00027 -0.00005 0.00009
Sb22 -0.00072 0.00001 0.00050
Sb23 -0.00038 0.00007 -0.00004
Sb24 -0.00049 -0.00002 0.00025
Sb25 -0.00029 -0.00003 0.00020
Sb26 -0.00064 0.00003 0.00143
Sb27 0.00054 -0.00008 0.00019
Sb28 0.00069 -0.00002 -0.00042
Sb29 0.00072 0.00011 -0.00004
Sb30 0.00034 0.00001 -0.00028
Sb31 0.00187 0.00001 -0.00290
Sb32 0.00053 0.00007 0.00013
Sb33 -0.00036 -0.00004 -0.00031
Sb34 -0.00042 0.00011 0.00015
Sb35 -0.00607 -0.00018 -0.00499
Sb36 -0.00018 -0.00008 -0.00001
Sb37 -0.00013 -0.00004 0.00191
Sb38 0.00027 -0.00002 -0.00018
Sb39 0.00014 0.00010 -0.00004
Tl1 -0.00006 -0.00009 0.00042
Tl2 -0.00014 -0.00020 0.00120
Tl3 -0.00032 -0.00008 -0.00031
Tl4 -0.00043 -0.00003 -0.00018
Tl5 -0.00078 -0.00027 -0.00076
Tl6 -0.00619 -0.00131 0.03370
Tl7 0.00201 0.00011 -0.00089
Tl8 0.00035 -0.00025 0.00027
Tl9 -0.00044 -0.00002 0.00137
Tl10 0.00001 0.00013 0.00051
Tl11 -0.00046 0.00005 -0.00056
Tl12 -0.00231 -0.00007 -0.00245
Bi1 0.01282 0.00115 -0.01845
Bi2 -0.00045 0.00003 -0.00032
Bi3 -0.00042 -0.00003 0.00008
Bi4 0.00071 0.00011 -0.00047
Bi5 0.00053 0.00006 -0.00183
Bi6 -0.00011 0.00009 -0.00006
Bi7 0.00032 0.00012 -0.00012
Bi8 -0.00010 -0.00002 -0.00037
Bi9 0.00434 0.00026 -0.00178

Tl6 moved by 0.00173 -0.00083 0.01488; energy -502522.374160
Sb1 -0.00061 0.00002 0.00016
Sb2 -0.00076 0.00002 -0.00006
Sb3 -0.00054 0.00007 -0.00013
Sb4 -0.00063 -0.00005 0.00000
Sb5 -0.00086 0.00002 -0.00094
Sb6 0.00046 0.00001 0.00004
Sb7 0.00046 0.00003 -0.00026
Sb8 0.00054 0.00002 0.00006
Sb9 0.00038 0.00001 0.00056
Sb10 0.00073 -0.00010 0.00045
Sb11 0.00020 0.00011 -0.00005
Sb12 -0.00080 0.00002 0.00033
Sb13 -0.00040 0.00003 0.00032
Sb14 -0.00045 -0.00005 -0.00053
Sb15 -0.00037 0.00049 -0.00037
Sb16 0.00020 -0.00005 0.00044
Sb17 0.00074 -0.00004 -0.00027
Sb18 0.00070 -0.00005 0.00039
Sb19 0.00092 -0.00004 0.00088
Sb20 0.00352 0.00002 -0.00062
Sb21 -0.00029 -0.00010 0.00026
Sb22 -0.00061 0.00001 0.00037
Sb23 -0.00050 0.00001 -0.00005
Sb24 -0.00062 0.00002 0.00017
Sb25 -0.00060 -0.00002 -0.00043
Sb26 -0.00080 0.00003 -0.00144
Sb27 0.00076 -0.00002 0.00020
Sb28 0.00065 -0.00003 -0.00030
Sb29 0.00072 -0.00004 0.00025
Sb30 0.00079 -0.00003 0.00044
Sb31 -0.00111 -0.00016 0.00133
Sb32 0.00017 -0.00002 -0.00007
Sb33 0.00158 -0.00003 0.00218
Sb34 -0.00033 0.00012 0.00048
Sb35 0.00560 0.00007 0.00640
Sb36 -0.00002 -0.00004 -0.00019
Sb37 -0.00009 -0.00002 0.00077
Sb38 0.00034 -0.00001 -0.00010
Sb39 0.00008 0.00007 -0.00007
Tl1 0.00020 0.00009 0.00070
Tl2 -0.00005 0.00018 -0.00192
Tl3 0.00074 -0.00003 -0.00071
Tl4 0.00015 -0.00012 -0.00012
Tl5 -0.00011 -0.00029 0.00177
Tl6 0.00724 0.00148 -0.03233
Tl7 -0.00220 -0.00034 0.00094
Tl8 -0.00034 -0.00021 -0.00014
Tl9 -0.00118 -0.00010 0.00123
Tl10 -0.00011 -0.00005 -0.00079
Tl11 -0.00030 0.00003 0.00006
Tl12 0.00382 -0.00032 0.00151
Bi1 -0.01299 -0.00119 0.01732
Bi2 -0.00048 0.00005 -0.00041
Bi3 -0.00034 0.00009 -0.00025
Bi4 -0.00019 0.00031 -0.00048
Bi5 -0.00075 0.00018 0.00118
Bi6 0.00065 -0.00012 -0.00054
Bi7 0.00016 0.00004 0.00003
Bi8 -0.00017 0.00004 -0.00053
Bi9 -0.00288 -0.00003 0.00291

Tl7 moved by 0.00000 -0.01500 0.00000; energy -502522.374237
Sb1 -0.00049 0.00001 0.00028
Sb2 -0.00076 0.00001 -0.00008
Sb3 -0.00056 0.00005 -0.00017
Sb4 -0.00061 -0.00003 0.00008
Sb5 -0.00102 0.00000 -0.00044
Sb6 0.00042 0.00001 0.00000
Sb7 0.00037 0.00002 -0.00029
Sb8 0.00048 0.00001 -0.00017
Sb9 0.00026 0.00009 0.00033
Sb10 0.00016 -0.00010 -0.00111
Sb11 -0.00016 -0.00004 -0.00003
Sb12 -0.00083 -0.00001 0.00036
Sb13 -0.00037 0.00007 0.00026
Sb14 -0.00020 -0.00013 -0.00016
Sb15 -0.00098 0.00020 -0.00022
Sb16 0.00024 0.00001 0.00040
Sb17 0.00070 0.00001 -0.00038
Sb18 0.00069 -0.00003 0.00034
Sb19 0.00101 0.00008 0.00005
Sb20 0.00115 0.00008 -0.00166
Sb21 -0.00027 0.00015 0.00019
Sb22 -0.00065 0.00002 0.00048
Sb23 -0.00042 0.00006 0.00001
Sb24 -0.00052 -0.00001 0.00028
Sb25 -0.00042 -0.00002 -0.00007
Sb26 -0.00072 -0.00001 0.00003
Sb27 0.00064 -0.00006 0.00017
Sb28 0.00069 -0.00004 -0.00035
Sb29 0.00071 0.00004 0.00011
Sb30 0.00053 0.00001 0.00007
Sb31 0.00043 0.00007 -0.00079
Sb32 0.00039 0.00001 0.00007
Sb33 0.00088 0.00134 0.00092
Sb34 -0.00030 0.00008 0.00035
Sb35 -0.00003 -0.00009 0.00098
Sb36 -0.00012 -0.00002 -0.00013
Sb37 -0.00003 -0.00016 0.00141
Sb38 0.00033 -0.00006 -0.00012
Sb39 0.00008 0.00010 -0.00010
Tl1 -0.00011 0.00007 0.00056
Tl2 -0.00016 0.00055 -0.00029
Tl3 0.00004 0.00147 -0.00065
Tl4 -0.00014 -0.00020 -0.00022
Tl5 -0.00031 0.00072 0.00005
Tl6 0.00010 -0.00169 0.00083
Tl7 -0.00049 0.02643 0.00004
Tl8 0.00005 -0.00045 0.00010
Tl9 -0.00072 -0.00722 0.00137
Tl10 -0.00005 -0.00223 -0.00006
Tl11 -0.00038 -0.00268 -0.00034
Tl12 0.00091 -0.00127 -0.00028
Bi1 0.00033 -0.01662 -0.00081
Bi2 -0.00047 0.00004 -0.00032
Bi3 -0.00039 0.00003 -0.00008
Bi4 0.00029 0.00048 -0.00023
Bi5 -0.00006 0.00063 -0.00018
Bi6 0.00015 0.00025 -0.00062
Bi7 0.00026 0.00005 0.00002
Bi8 -0.00020 0.00004 -0.00041
Bi9 0.00064 -0.00011 0.00064

Tl7 moved by 0.00000 0.01500 0.00000; energy -502522.374240
Sb1 -0.00055 0.00002 0.00020
Sb2 -0.00076 -0.00002 -0.00005
Sb3 -0.00051 0.00005 -0.00010
Sb4 -0.00061 -0.00005 0.00011
Sb5 -0.00098 0.00000 -0.00044
Sb6 0.00045 0.00004 0.00008
Sb7 0.00044 -0.00001 -0.00023
Sb8 0.00053 -0.00003 -0.00005
Sb9 0.00030 0.00000 0.00031
Sb10 0.00013 0.00002 -0.00093
Sb11 -0.00002 0.00019 0.00018
Sb12 -0.00078 -0.00009 0.00042
Sb13 -0.00041 0.00006 0.00024
Sb14 -0.00028 -0.00001 -0.00023
Sb15 -0.00107 0.00054 -0.00027
Sb16 0.00026 -0.00006 0.00040
Sb17 0.00077 0.00000 -0.00028
Sb18 0.00067 0.00000 0.00034
Sb19 0.00106 -0.00017 0.00020
Sb20 0.00135 0.00001 -0.00145
Sb21 -0.00028 -0.00030 0.00017
Sb22 -0.00069 0.00001 0.00038
Sb23 -0.00046 0.00003 -0.00010
Sb24 -0.00060 0.00001 0.00014
Sb25 -0.00047 -0.00003 -0.00017
Sb26 -0.00073 0.00007 -0.00006
Sb27 0.00066 -0.00004 0.00022
Sb28 0.00065 -0.00002 -0.00037
Sb29 0.00074 0.00004 0.00011
Sb30 0.00060 -0.00003 0.00010
Sb31 0.00031 -0.00023 -0.00073
Sb32 0.00032 0.00004 -0.00001
Sb33 0.00038 -0.00139 0.00100
Sb34 -0.00046 0.00015 0.00026
Sb35 -0.00006 -0.00001 0.00074
Sb36 -0.00007 -0.00010 -0.00006
Sb37 -0.00022 0.00010 0.00127
Sb38 0.00028 0.00003 -0.00017
Sb39 0.00013 0.00007 -0.00001
Tl1 0.00025 -0.00008 0.00054
Tl2 0.00004 -0.00057 -0.00041
Tl3 0.00038 -0.00157 -0.00044
Tl4 -0.00015 0.00005 -0.00007
Tl5 -0.00062 -0.00128 0.00084
Tl6 0.00031 0.00176 0.00055
Tl7 -0.00074 -0.02667 0.00023
Tl8 -0.00004 -0.00001 0.00004
Tl9 -0.00076 0.00709 0.00153
Tl10 -0.00006 0.00231 -0.00031
Tl11 -0.00045 0.00277 -0.00017
Tl12 0.00053 0.00088 -0.00070
Bi1 0.00085 0.01667 -0.00107
Bi2 -0.00047 0.00004 -0.00041
Bi3 -0.00038 0.00002 -0.00009
Bi4 0.00018 -0.00007 -0.00069
Bi5 -0.00014 -0.00036 -0.00046
Bi6 0.00044 -0.00028 0.00003
Bi7 0.00022 0.00010 -0.00011
Bi8 -0.00006 -0.00002 -0.00049
Bi9 0.00068 0.00033 0.00054

Tl7 moved by -0.01473 0.00286 0.00003; energy -502522.374130
Sb1 -0.00055 0.00003 0.00021
Sb2 -0.00076 0.00001 -0.00006
Sb3 -0.00061 0.00007 -0.00013
Sb4 -0.00064 -0.00004 0.00004
Sb5 -0.00075 -0.00002 -0.00048
Sb6 0.00046 0.00002 0.00007
Sb7 0.00044 -0.00001 -0.00021
Sb8 0.00063 -0.00003 -0.00013
Sb9 0.00044 0.00005 0.00052
Sb10 0.00029 -0.00004 -0.00075
Sb11 -0.00007 0.00012 0.00019
Sb12 -0.00078 -0.00005 0.00039
Sb13 -0.00039 0.00007 0.00022
Sb14 -0.00041 -0.00006 -0.00027
Sb15 -0.00115 0.00037 -0.00102
Sb16 0.00029 -0.00006 0.00039
Sb17 0.00071 -0.00002 -0.00037
Sb18 0.00063 -0.00003 0.00043
Sb19 0.00089 -0.00014 0.00006
Sb20 0.00164 0.00008 -0.00120
Sb21 -0.00026 -0.00007 0.00024
Sb22 -0.00069 0.00003 0.00041
Sb23 -0.00038 0.00007 -0.00012
Sb24 -0.00050 0.00000 0.00016
Sb25 -0.00042 -0.00005 -0.00002
Sb26 -0.00088 0.00007 0.00003
Sb27 0.00062 -0.00007 0.00024
Sb28 0.00067 -0.00005 -0.00033
Sb29 0.00072 0.00005 0.00007
Sb30 0.00069 0.00003 0.00002
Sb31 0.00024 -0.00016 -0.00091
Sb32 0.00044 0.00001 0.00012
Sb33 -0.01267 -0.00035 -0.01386
Sb34 -0.00040 0.00008 0.00047
Sb35 0.00032 -0.00007 0.00092
Sb36 -0.00006 -0.00008 -0.00013
Sb37 -0.00043 0.00003 0.00103
Sb38 0.00035 -0.00002 -0.00008
Sb39 0.00007 0.00010 0.00002
Tl1 0.00042 0.00000 0.00131
Tl2 -0.00193 -0.00012 -0.00118
Tl3 -0.00314 -0.00041 0.00624
Tl4 -0.00012 -0.00006 -0.00035
Tl5 -0.00633 -0.00058 -0.00264
Tl6 -0.00163 0.00033 0.00294
Tl7 0.04426 -0.00485 0.00525
Tl8 0.00024 -0.00017 -0.00011
Tl9 -0.00046 0.00150 -0.00578
Tl10 0.00320 0.00052 -0.00025
Tl11 -0.00856 0.00072 0.00189
Tl12 0.00007 -0.00006 0.00071
Bi1 -0.01344 0.00276 0.00780
Bi2 -0.00051 0.00006 -0.00033
Bi3 -0.00041 0.00007 -0.00012
Bi4 -0.00017 0.00018 0.00040
Bi5 -0.00030 -0.00001 -0.00080
Bi6 0.00096 -0.00006 -0.00130
Bi7 0.00027 0.00005 -0.00015
Bi8 -0.00010 0.00004 -0.00056
Bi9 -0.00007 0.00020 0.00090

Tl7 moved by 0.01473 -0.00286 -0.00003; energy -502522.374076
Sb1 -0.00049 0.00001 0.00027
Sb2 -0.00076 -0.00002 -0.00007
Sb3 -0.00046 0.00003 -0.00014
Sb4 -0.00058 -0.00004 0.00015
Sb5 -0.00125 0.00002 -0.00040
Sb6 0.00041 0.00003 0.00000
Sb7 0.00036 0.00003 -0.00032
Sb8 0.00038 0.00002 -0.00010
Sb9 0.00012 0.00003 0.00012
Sb10 0.00000 -0.00004 -0.00128
Sb11 -0.00010 0.00003 -0.00003
Sb12 -0.00083 -0.00005 0.00039
Sb13 -0.00039 0.00006 0.00029
Sb14 -0.00008 -0.00008 -0.00013
Sb15 -0.00092 0.00037 0.00054
Sb16 0.00020 0.00001 0.00042
Sb17 0.00076 0.00002 -0.00030
Sb18 0.00072 -0.00001 0.00025
Sb19 0.00118 0.00004 0.00018
Sb20 0.00087 0.00001 -0.00191
Sb21 -0.00029 -0.00008 0.00011
Sb22 -0.00065 -0.00001 0.00045
Sb23 -0.00050 0.00002 0.00003
Sb24 -0.00061 -0.00001 0.00026
Sb25 -0.00047 0.00000 -0.00022
Sb26 -0.00058 -0.00001 -0.00005
Sb27 0.00068 -0.00003 0.00015
Sb28 0.00067 0.00000 -0.00038
Sb29 0.00073 0.00003 0.00015
Sb30 0.00044 -0.00005 0.00014
Sb31 0.00050 0.00000 -0.00062
Sb32 0.00026 0.00004 -0.00007
Sb33 0.01321 0.00023 0.01500
Sb34 -0.00036 0.00015 0.00016
Sb35 -0.00040 -0.00003 0.00079
Sb36 -0.00013 -0.00004 -0.00007
Sb37 0.00017 -0.00008 0.00165
Sb38 0.00026 -0.00001 -0.00021
Sb39 0.00015 0.00008 -0.00013
Tl1 -0.00029 0.00000 -0.00021
Tl2 0.00177 0.00010 0.00046
Tl3 0.00350 0.00028 -0.00709
Tl4 -0.00017 -0.00010 0.00005
Tl5 0.00563 0.00003 0.00366
Tl6 0.00208 -0.00027 -0.00161
Tl7 -0.04426 0.00502 -0.00432
Tl8 -0.00023 -0.00029 0.00027
Tl9 -0.00122 -0.00168 0.00839
Tl10 -0.00328 -0.00044 -0.00002
Tl11 0.00759 -0.00057 -0.00236
Tl12 0.00138 -0.00033 -0.00167
Bi1 0.01428 -0.00304 -0.00966
Bi2 -0.00043 0.00002 -0.00040
Bi3 -0.00036 -0.00001 -0.00005
Bi4 0.00070 0.00023 -0.00131
Bi5 0.00009 0.00025 0.00011
Bi6 -0.00043 0.00004 0.00068
Bi7 0.00021 0.00010 0.00006
Bi8 -0.00016 -0.00001 -0.00034
Bi9 0.00139 0.00002 0.00028

Tl7 moved by -0.00173 0.00083 -0.01488; energy -502522.374137
Sb1 -0.00054 0.00003 0.00031
Sb2 -0.00082 0.00001 -0.00004
Sb3 -0.00057 0.00010 -0.00005
Sb4 -0.00059 -0.00002 0.00009
Sb5 -0.00075 0.00004 -0.00055
Sb6 0.00050 0.00000 -0.00004
Sb7 0.00041 -0.00002 -0.00033
Sb8 0.00043 -0.00002 -0.00013
Sb9 0.00015 0.00000 0.00030
Sb10 -0.00006 -0.00005 -0.00073
Sb11 -0.00013 0.00008 0.00015
Sb12 -0.00074 -0.00002 0.00036
Sb13 -0.00030 0.00007 0.00020
Sb14 -0.00005 -0.00001 -0.00022
Sb15 -0.00102 0.00028 -0.00086
Sb16 0.00023 -0.00006 0.00039
Sb17 0.00066 -0.00004 -0.00029
Sb18 0.00069 -0.00002 0.00029
Sb19 0.00092 -0.00003 0.00006
Sb20 0.00093 0.00000 -0.00136
Sb21 -0.00029 -0.00005 0.00007
Sb22 -0.00061 0.00002 0.00041
Sb23 -0.00038 0.00005 -0.00002
Sb24 -0.00055 0.00001 0.00025
Sb25 -0.00024 -0.00001 -0.00014
Sb26 -0.00083 0.00002 0.00008
Sb27 0.00056 -0.00004 0.00020
Sb28 0.00066 -0.00002 -0.00032
Sb29 0.00058 0.00001 0.00013
Sb30 0.00046 -0.00001 0.00017
Sb31 0.00043 -0.00009 -0.00086
Sb32 0.00043 0.00006 0.00003
Sb33 -0.01613 -0.00023 -0.01222
Sb34 -0.00049 0.00008 0.00033
Sb35 0.00063 -0.00002 0.00081
Sb36 -0.00009 -0.00008 -0.00013
Sb37 -0.00040 -0.00002 0.00100
Sb38 0.00029 -0.00001 -0.00015
Sb39 0.00008 0.00009 -0.00005
Tl1 -0.00003 0.00009 0.00041
Tl2 -0.00104 -0.00012 -0.00216
Tl3 0.00707 -0.00028 -0.01016
Tl4 0.00027 -0.00012 -0.00025
Tl5 -0.00095 -0.00015 0.00190
Tl6 0.00038 0.00013 -0.00001
Tl7 0.01042 -0.00167 0.03805
Tl8 -0.00002 -0.00036 -0.00006
Tl9 -0.00600 0.00048 -0.00781
Tl10 0.00064 0.00023 -0.00729
Tl11 -0.00087 0.00016 0.00399
Tl12 0.00040 0.00005 -0.00013
Bi1 0.00634 0.00096 -0.00384
Bi2 -0.00045 0.00007 -0.00036
Bi3 -0.00040 0.00003 0.00001
Bi4 0.00031 0.00022 0.00147
Bi5 -0.00064 0.00025 0.00057
Bi6 0.00019 -0.00022 -0.00148
Bi7 0.00029 0.00009 0.00008
Bi8 -0.00015 -0.00002 -0.00050
Bi9 0.00079 0.00012 0.00043

Tl7 moved by 0.00173 -0.00083 0.01488; energy -502522.374146
Sb1 -0.00050 0.00000 0.00017
Sb2 -0.00070 -0.00002 -0.00009
Sb3 -0.00050 0.00000 -0.00023
Sb4 -0.00062 -0.00006 0.00010
Sb5 -0.00124 -0.00004 -0.00033
Sb6 0.00038 0.00006 0.00011
Sb7 0.00040 0.00004 -0.00019
Sb8 0.00058 0.00001 -0.00009
Sb9 0.00042 0.00009 0.00034
Sb10 0.00035 -0.00003 -0.00131
Sb11 -0.00005 0.00006 0.00000
Sb12 -0.00087 -0.00008 0.00043
Sb13 -0.00048 0.00007 0.00030
Sb14 -0.00044 -0.00013 -0.00017
Sb15 -0.00105 0.00045 0.00039
Sb16 0.00027 0.00001 0.00042
Sb17 0.00080 0.00004 -0.00038
Sb18 0.00066 -0.00002 0.00039
Sb19 0.00114 -0.00006 0.00019
Sb20 0.00158 0.00009 -0.00175
Sb21 -0.00027 -0.00010 0.00028
Sb22 -0.00073 0.00000 0.00045
Sb23 -0.00050 0.00003 -0.00007
Sb24 -0.00056 -0.00001 0.00017
Sb25 -0.00065 -0.00004 -0.00010
Sb26 -0.00063 0.00004 -0.00010
Sb27 0.00074 -0.00006 0.00019
Sb28 0.00068 -0.00003 -0.00040
Sb29 0.00087 0.00007 0.00009
Sb30 0.00068 0.00000 -0.00002
Sb31 0.00030 -0.00007 -0.00068
Sb32 0.00027 -0.00001 0.00003
Sb33 0.01659 0.00015 0.01365
Sb34 -0.00026 0.00015 0.00029
Sb35 -0.00072 -0.00008 0.00091
Sb36 -0.00011 -0.00005 -0.00006
Sb37 0.00016 -0.00004 0.00169
Sb38 0.00032 -0.00002 -0.00014
Sb39 0.00014 0.00009 -0.00006
Tl1 0.00018 -0.00010 0.00070
Tl2 0.00089 0.00010 0.00144
Tl3 -0.00695 0.00018 0.00946
Tl4 -0.00056 -0.00004 -0.00005
Tl5 0.00004 -0.00042 -0.00100
Tl6 0.00004 -0.00006 0.00139
Tl7 -0.00976 0.00143 -0.03810
Tl8 0.00004 -0.00009 0.00021
Tl9 0.00457 -0.00064 0.01066
Tl10 -0.00070 -0.00014 0.00682
Tl11 0.00015 -0.00008 -0.00447
Tl12 0.00103 -0.00043 -0.00086
Bi1 -0.00608 -0.00086 0.00251
Bi2 -0.00049 0.00002 -0.00037
Bi3 -0.00037 0.00003 -0.00018
Bi4 0.00018 0.00020 -0.00242
Bi5 0.00038 0.00000 -0.00125
Bi6 0.00039 0.00020 0.00089
Bi7 0.00019 0.00007 -0.00017
Bi8 -0.00012 0.00004 -0.00040
Bi9 0.00051 0.00010 0.00077

Tl8 moved by 0.00000 -0.01500 0.00000; energy -502522.374318
Sb1 -0.00052 0.00004 0.00031
Sb2 -0.00081 0.00003 -0.00002
Sb3 -0.00051 0.00016 -0.00013
Sb4 -0.00063 -0.00004 0.00008
Sb5 -0.00101 -0.00001 -0.00045
Sb6 0.00045 0.00002 -0.00001
Sb7 0.00039 -0.00002 -0.00036
Sb8 0.00048 0.00000 -0.00010
Sb9 0.00027 0.00008 0.00031
Sb10 0.00013 -0.00004 -0.00106
Sb11 -0.00006 0.00002 -0.00001
Sb12 -0.00081 -0.00007 0.00039
Sb13 -0.00038 0.00009 0.00025
Sb14 -0.00022 -0.00005 -0.00014
Sb15 -0.00122 0.00155 -0.00030
Sb16 0.00027 -0.00009 0.00045
Sb17 0.00072 0.00001 -0.00032
Sb18 0.00072 -0.00003 0.00031
Sb19 0.00105 -0.00002 0.00010
Sb20 0.00123 0.00008 -0.00159
Sb21 -0.00037 -0.00172 0.00011
Sb22 -0.00065 0.00001 0.00042
Sb23 -0.00041 0.00004 -0.00008
Sb24 -0.00055 -0.00001 0.00029
Sb25 -0.00042 -0.00003 -0.00010
Sb26 -0.00074 0.00002 0.00000
Sb27 0.00061 -0.00006 0.00016
Sb28 0.00069 -0.00001 -0.00034
Sb29 0.00070 0.00006 0.00010
Sb30 0.00058 0.00000 0.00006
Sb31 0.00040 -0.00006 -0.00070
Sb32 0.00042 0.00046 -0.00005
Sb33 0.00058 0.00012 0.00111
Sb34 -0.00032 0.00082 0.00035
Sb35 -0.00004 -0.00007 0.00089
Sb36 -0.00018 -0.00040 -0.00015
Sb37 -0.00008 -0.00017 0.00131
Sb38 0.00029 -0.00004 -0.00013
Sb39 0.00015 0.00018 -0.00011
Tl1 0.00009 -0.00027 0.00058
Tl2 -0.00013 -0.00005 -0.00043
Tl3 0.00030 -0.00082 -0.00037
Tl4 -0.00015 -0.00026 -0.00019
Tl5 -0.00046 -0.00030 0.00037
Tl6 0.00018 -0.00007 0.00067
Tl7 -0.00004 -0.00034 -0.00013
Tl8 0.00058 0.01768 0.00041
Tl9 -0.00089 0.00012 0.00137
Tl10 0.00000 0.00005 -0.00026
Tl11 -0.00056 0.00020 -0.00037
Tl12 0.00066 -0.00011 -0.00049
Bi1 0.00015 -0.00016 -0.00067
Bi2 -0.00045 0.00004 -0.00035
Bi3 -0.00040 0.00002 -0.00008
Bi4 0.00056 -0.00140 -0.00044
Bi5 -0.00075 -0.01571 -0.00048
Bi6 0.00035 -0.00041 -0.00019
Bi7 0.00034 0.00034 0.00001
Bi8 -0.00021 0.00054 -0.00042
Bi9 0.00064 0.00008 0.00063

Tl8 moved by 0.00000 0.01500 0.00000; energy -502522.374278
Sb1 -0.00053 -0.00001 0.00017
Sb2 -0.00072 -0.00004 -0.00010
Sb3 -0.00055 -0.00006 -0.00013
Sb4 -0.00059 -0.00004 0.00010
Sb5 -0.00099 0.00002 -0.00043
Sb6 0.00042 0.00003 0.00008
Sb7 0.00041 0.00003 -0.00016
Sb8 0.00053 -0.00001 -0.00013
Sb9 0.00030 0.00001 0.00033
Sb10 0.00016 -0.00004 -0.00097
Sb11 -0.00011 0.00012 0.00019
Sb12 -0.00080 -0.00003 0.00040
Sb13 -0.00040 0.00004 0.00026
Sb14 -0.00027 -0.00009 -0.00025
Sb15 -0.00094 -0.00080 -0.00014
Sb16 0.00023 0.00004 0.00036
Sb17 0.00074 0.00000 -0.00035
Sb18 0.00064 -0.00001 0.00037
Sb19 0.00101 -0.00007 0.00014
Sb20 0.00127 0.00002 -0.00153
Sb21 -0.00019 0.00157 0.00029
Sb22 -0.00069 0.00001 0.00045
Sb23 -0.00047 0.00005 -0.00001
Sb24 -0.00056 0.00001 0.00013
Sb25 -0.00047 -0.00001 -0.00015
Sb26 -0.00071 0.00004 -0.00003
Sb27 0.00069 -0.00004 0.00023
Sb28 0.00064 -0.00004 -0.00038
Sb29 0.00074 0.00002 0.00011
Sb30 0.00056 -0.00001 0.00010
Sb31 0.00034 -0.00010 -0.00083
Sb32 0.00032 -0.00041 0.00005
Sb33 0.00058 -0.00018 0.00074
Sb34 -0.00044 -0.00059 0.00028
Sb35 -0.00005 -0.00004 0.00082
Sb36 -0.00003 0.00028 -0.00005
Sb37 -0.00017 0.00011 0.00138
Sb38 0.00032 0.00001 -0.00016
Sb39 0.00006 -0.00001 -0.00001
Tl1 0.00004 0.00027 0.00052
Tl2 0.00000 0.00003 -0.00028
Tl3 0.00009 0.00070 -0.00069
Tl4 -0.00015 0.00011 -0.00008
Tl5 -0.00048 -0.00027 0.00052
Tl6 0.00020 0.00014 0.00072
Tl7 -0.00008 0.00010 0.00017
Tl8 0.00022 -0.01812 0.00026
Tl9 -0.00072 -0.00024 0.00116
Tl10 -0.00007 0.00003 -0.00002
Tl11 -0.00020 -0.00012 -0.00015
Tl12 0.00077 -0.00026 -0.00049
Bi1 0.00014 0.00023 -0.00074
Bi2 -0.00049 0.00004 -0.00037
Bi3 -0.00037 0.00004 -0.00009
Bi4 -0.00001 0.00181 -0.00056
Bi5 -0.00023 0.01594 -0.00063
Bi6 0.00027 0.00039 -0.00037
Bi7 0.00016 -0.00018 -0.00012
Bi8 -0.00005 -0.00052 -0.00049
Bi9 0.00069 0.00014 0.00056

Tl8 moved by -0.01473 0.00286 0.00003; energy -502522.374120
Sb1 -0.00054 0.00002 0.00022
Sb2 -0.00070 0.00000 -0.00006
Sb3 -0.00076 0.00002 -0.00023
Sb4 -0.00067 -0.00003 0.00009
Sb5 -0.00097 0.00001 -0.00053
Sb6 0.00071 0.00002 0.00003
Sb7 0.00050 0.00002 -0.00020
Sb8 0.00055 -0.00001 -0.00007
Sb9 0.00029 0.00003 0.00036
Sb10 0.00027 -0.00004 -0.00077
Sb11 -0.00082 0.00008 -0.00024
Sb12 -0.00080 -0.00006 0.00030
Sb13 -0.00041 0.00011 0.00013
Sb14 -0.00032 -0.00008 -0.00028
Sb15 -0.01519 0.00007 -0.00182
Sb16 0.00022 -0.00002 0.00035
Sb17 0.00072 0.00001 -0.00030
Sb18 0.00073 -0.00001 0.00034
Sb19 0.00111 -0.00007 0.00025
Sb20 0.00100 0.00006 -0.00163
Sb21 -0.00027 0.00028 -0.00287
Sb22 -0.00074 -0.00002 0.00042
Sb23 -0.00044 0.00007 0.00011
Sb24 -0.00069 0.00003 0.00051
Sb25 -0.00048 0.00001 -0.00021
Sb26 -0.00070 0.00002 -0.00006
Sb27 0.00069 -0.00008 0.00030
Sb28 0.00069 -0.00002 -0.00036
Sb29 0.00073 0.00003 0.00022
Sb30 0.00053 -0.00001 0.00019
Sb31 0.00033 -0.00006 -0.00077
Sb32 -0.00074 -0.00006 0.00531
Sb33 0.00025 -0.00019 0.00096
Sb34 -0.00132 -0.00005 -0.00026
Sb35 -0.00007 -0.00004 0.00080
Sb36 0.00072 0.00000 0.00002
Sb37 -0.00002 -0.00004 0.00134
Sb38 0.00004 -0.00002 -0.00037
Sb39 0.00034 0.00007 -0.00023
Tl1 -0.00383 0.00003 0.00102
Tl2 -0.00024 -0.00005 0.00000
Tl3 -0.00047 0.00002 -0.00329
Tl4 -0.00445 0.00003 0.00073
Tl5 0.00000 -0.00026 0.00091
Tl6 0.00028 0.00002 0.00103
Tl7 0.00018 -0.00004 -0.00001
Tl8 0.03683 -0.00360 0.00417
Tl9 0.00047 -0.00009 0.00045
Tl10 0.00014 0.00008 0.00012
Tl11 -0.00027 0.00010 -0.00097
Tl12 0.00081 -0.00012 -0.00023
Bi1 0.00022 0.00004 -0.00048
Bi2 -0.00063 0.00000 -0.00047
Bi3 -0.00040 0.00002 -0.00017
Bi4 -0.00072 0.00052 0.00309
Bi5 -0.01161 0.00306 -0.00687
Bi6 -0.00135 0.00013 0.00002
Bi7 -0.00137 0.00005 -0.00002
Bi8 0.00195 -0.00012 -0.00030
Bi9 0.00069 0.00013 0.00031

Tl8 moved by 0.01473 -0.00286 -0.00003; energy -502522.374195
Sb1 -0.00050 0.00001 0.00026
Sb2 -0.00083 -0.00001 -0.00006
Sb3 -0.00031 0.00008 -0.00004
Sb4 -0.00055 -0.00005 0.00010
Sb5 -0.00103 -0.00001 -0.00035
Sb6 0.00016 0.00003 0.00004
Sb7 0.00031 0.00000 -0.00033
Sb8 0.00046 -0.00001 -0.00016
Sb9 0.00027 0.00006 0.00029
Sb10 0.00001 -0.00004 -0.00126
Sb11 0.00066 0.00006 0.00040
Sb12 -0.00081 -0.00004 0.00049
Sb13 -0.00037 0.00003 0.00038
Sb14 -0.00017 -0.00006 -0.00011
Sb15 0.01404 0.00071 0.00138
Sb16 0.00028 -0.00003 0.00045
Sb17 0.00074 -0.00001 -0.00037
Sb18 0.00063 -0.00003 0.00034
Sb19 0.00095 -0.00002 -0.00001
Sb20 0.00150 0.00003 -0.00149
Sb21 -0.00029 -0.00045 0.00328
Sb22 -0.00060 0.00005 0.00044
Sb23 -0.00044 0.00002 -0.00020
Sb24 -0.00043 -0.00004 -0.00008
Sb25 -0.00041 -0.00006 -0.00003
Sb26 -0.00075 0.00004 0.00003
Sb27 0.00062 -0.00002 0.00009
Sb28 0.00064 -0.00003 -0.00036
Sb29 0.00071 0.00004 -0.00001
Sb30 0.00061 0.00000 -0.00003
Sb31 0.00041 -0.00010 -0.00076
Sb32 0.00141 0.00011 -0.00511
Sb33 0.00090 0.00012 0.00088
Sb34 0.00054 0.00027 0.00089
Sb35 -0.00003 -0.00007 0.00091
Sb36 -0.00091 -0.00012 -0.00021
Sb37 -0.00022 -0.00002 0.00135
Sb38 0.00057 -0.00001 0.00008
Sb39 -0.00012 0.00011 0.00011
Tl1 0.00400 -0.00004 0.00005
Tl2 0.00011 0.00003 -0.00070
Tl3 0.00080 -0.00013 0.00222
Tl4 0.00397 -0.00019 -0.00099
Tl5 -0.00093 -0.00031 -0.00001
Tl6 0.00009 0.00004 0.00037
Tl7 -0.00030 -0.00021 0.00005
Tl8 -0.03709 0.00286 -0.00375
Tl9 -0.00208 -0.00002 0.00210
Tl10 -0.00021 0.00000 -0.00040
Tl11 -0.00049 -0.00001 0.00046
Tl12 0.00063 -0.00025 -0.00076
Bi1 0.00006 0.00002 -0.00095
Bi2 -0.00031 0.00008 -0.00026
Bi3 -0.00037 0.00004 0.00000
Bi4 0.00124 -0.00013 -0.00412
Bi5 0.01097 -0.00250 0.00589
Bi6 0.00200 -0.00015 -0.00058
Bi7 0.00184 0.00010 -0.00008
Bi8 -0.00223 0.00014 -0.00060
Bi9 0.00063 0.00009 0.00088

Tl8 moved by -0.00173 0.00083 -0.01488; energy -502522.374209
Sb1 -0.00053 -0.00003 0.00020
Sb2 -0.00078 0.00001 -0.00008
Sb3 -0.00037 0.00004 -0.00047
Sb4 -0.00061 -0.00006 0.00013
Sb5 -0.00106 -0.00002 -0.00036
Sb6 0.00055 0.00003 0.00003
Sb7 0.00043 0.00007 -0.00017
Sb8 0.00054 0.00002 -0.00015
Sb9 0.00036 0.00006 0.00033
Sb10 0.00015 -0.00006 -0.00116
Sb11 0.00007 0.00010 0.00031
Sb12 -0.00084 -0.00002 0.00045
Sb13 -0.00054 0.00004 0.00019
Sb14 -0.00025 -0.00012 -0.00019
Sb15 -0.00362 0.00035 0.00169
Sb16 0.00028 -0.00001 0.00053
Sb17 0.00079 -0.00002 -0.00037
Sb18 0.00069 0.00003 0.00037
Sb19 0.00104 0.00000 0.00009
Sb20 0.00136 0.00011 -0.00165
Sb21 -0.00089 0.00001 -0.00111
Sb22 -0.00074 -0.00006 0.00044
Sb23 -0.00052 -0.00002 0.00004
Sb24 -0.00093 -0.00007 0.00017
Sb25 -0.00055 -0.00003 -0.00012
Sb26 -0.00076 0.00002 0.00005
Sb27 0.00071 0.00002 0.00021
Sb28 0.00069 0.00000 -0.00045
Sb29 0.00082 0.00002 0.00010
Sb30 0.00060 0.00000 -0.00005
Sb31 0.00041 -0.00009 -0.00093
Sb32 0.00571 -0.00002 -0.00530
Sb33 0.00085 0.00000 0.00048
Sb34 0.00043 0.00007 -0.00143
Sb35 -0.00006 -0.00008 0.00098
Sb36 0.00034 -0.00001 0.00084
Sb37 -0.00028 -0.00002 0.00156
Sb38 0.00042 0.00006 -0.00013
Sb39 0.00017 0.00013 -0.00008
Tl1 -0.00091 0.00003 0.00048
Tl2 -0.00001 -0.00001 -0.00057
Tl3 -0.00058 -0.00002 -0.00202
Tl4 -0.00151 -0.00007 0.00086
Tl5 -0.00039 -0.00039 0.00057
Tl6 -0.00007 0.00004 0.00097
Tl7 -0.00022 -0.00007 -0.00009
Tl8 0.00863 -0.00116 0.01831
Tl9 -0.00060 -0.00014 -0.00029
Tl10 -0.00014 0.00001 0.00000
Tl11 -0.00045 0.00004 -0.00021
Tl12 0.00090 -0.00019 -0.00047
Bi1 0.00044 0.00006 -0.00127
Bi2 -0.00057 0.00000 -0.00055
Bi3 -0.00040 0.00001 -0.00014
Bi4 0.00230 0.00034 -0.00216
Bi5 -0.00896 0.00093 -0.00410
Bi6 -0.00018 0.00003 -0.00024
Bi7 -0.00182 -0.00001 -0.00123
Bi8 -0.00024 -0.00003 -0.00372
Bi9 0.00070 0.00011 0.00089

Tl8 moved by 0.00173 -0.00083 0.01488; energy -502522.374366
Sb1 -0.00051 0.00006 0.00028
Sb2 -0.00075 -0.00002 -0.00004
Sb3 -0.00070 0.00006 0.00021
Sb4 -0.00061 -0.00002 0.00005
Sb5 -0.00095 0.00002 -0.00052
Sb6 0.00032 0.00002 0.00005
Sb7 0.00038 -0.00005 -0.00035
Sb8 0.00047 -0.00003 -0.00007
Sb9 0.00021 0.00002 0.00031
Sb10 0.00013 -0.00002 -0.00089
Sb11 -0.00024 0.00004 -0.00020
Sb12 -0.00077 -0.00009 0.00034
Sb13 -0.00024 0.00009 0.00033
Sb14 -0.00024 -0.00002 -0.00020
Sb15 0.00155 0.00040 -0.00215
Sb16 0.00022 -0.00004 0.00027
Sb17 0.00067 0.00002 -0.00031
Sb18 0.00067 -0.00007 0.00030
Sb19 0.00103 -0.00009 0.00015
Sb20 0.00114 -0.00002 -0.00147
Sb21 0.00041 -0.00017 0.00148
Sb22 -0.00060 0.00008 0.00042
Sb23 -0.00036 0.00011 -0.00013
Sb24 -0.00017 0.00006 0.00026
Sb25 -0.00034 -0.00002 -0.00013
Sb26 -0.00069 0.00004 -0.00007
Sb27 0.00059 -0.00012 0.00017
Sb28 0.00064 -0.00005 -0.00026
Sb29 0.00063 0.00005 0.00011
Sb30 0.00053 -0.00001 0.00021
Sb31 0.00034 -0.00007 -0.00060
Sb32 -0.00527 0.00007 0.00559
Sb33 0.00029 -0.00006 0.00134
Sb34 -0.00120 0.00016 0.00213
Sb35 -0.00004 -0.00003 0.00074
Sb36 -0.00055 -0.00011 -0.00106
Sb37 0.00003 -0.00004 0.00114
Sb38 0.00019 -0.00009 -0.00017
Sb39 0.00004 0.00004 -0.00004
Tl1 0.00107 -0.00004 0.00063
Tl2 -0.00011 -0.00001 -0.00014
Tl3 0.00094 -0.00010 0.00099
Tl4 0.00120 -0.00008 -0.00113
Tl5 -0.00054 -0.00018 0.00034
Tl6 0.00043 0.00003 0.00042
Tl7 0.00010 -0.00017 0.00013
Tl8 -0.00813 0.00064 -0.01859
Tl9 -0.00099 0.00002 0.00285
Tl10 0.00007 0.00006 -0.00029
Tl11 -0.00029 0.00004 -0.00029
Tl12 0.00053 -0.00019 -0.00051
Bi1 -0.00015 0.00000 -0.00016
Bi2 -0.00037 0.00008 -0.00017
Bi3 -0.00037 0.00005 -0.00002
Bi4 -0.00180 0.00007 0.00120
Bi5 0.00844 -0.00062 0.00343
Bi6 0.00078 -0.00006 -0.00031
Bi7 0.00234 0.00016 0.00117
Bi8 -0.00003 0.00005 0.00296
Bi9 0.00063 0.00011 0.00031

Tl9 moved by 0.00000 -0.01500 0.00000; energy -502522.374295
Sb1 -0.00054 -0.00002 0.00027
Sb2 -0.00081 -0.00001 -0.00004
Sb3 -0.00048 -0.00005 -0.00012
Sb4 -0.00057 -0.00006 0.00009
Sb5 -0.00101 -0.00007 -0.00049
Sb6 0.00044 0.00004 0.00001
Sb7 0.00040 0.00003 -0.00030
Sb8 0.00053 -0.00003 -0.00011
Sb9 0.00031 0.00009 0.00034
Sb10 0.00012 -0.00003 -0.00099
Sb11 -0.00017 0.00005 0.00006
Sb12 -0.00076 -0.00009 0.00035
Sb13 -0.00044 0.00007 0.00027
Sb14 -0.00028 -0.00014 -0.00021
Sb15 -0.00095 0.00055 -0.00025
Sb16 0.00023 0.00002 0.00044
Sb17 0.00071 0.00004 -0.00030
Sb18 0.00066 0.00001 0.00033
Sb19 0.00108 0.00003 0.00012
Sb20 0.00128 0.00005 -0.00161
Sb21 -0.00032 -0.00016 0.00021
Sb22 -0.00066 -0.00001 0.00043
Sb23 -0.00045 0.00003 -0.00002
Sb24 -0.00054 -0.00001 0.00023
Sb25 -0.00047 -0.00005 -0.00016
Sb26 -0.00070 -0.00016 0.00006
Sb27 0.00067 -0.00007 0.00018
Sb28 0.00067 -0.00003 -0.00036
Sb29 0.00071 0.00009 0.00014
Sb30 0.00052 -0.00001 0.00010
Sb31 0.00039 0.00018 -0.00080
Sb32 0.00033 0.00003 -0.00002
Sb33 0.00052 -0.00056 0.00094
Sb34 -0.00034 0.00012 0.00039
Sb35 -0.00004 -0.00011 0.00086
Sb36 -0.00008 -0.00004 -0.00011
Sb37 -0.00021 0.00007 0.00138
Sb38 0.00032 0.00006 -0.00018
Sb39 0.00003 0.00005 -0.00008
Tl1 0.00005 0.00066 0.00053
Tl2 -0.00008 0.00044 -0.00029
Tl3 0.00026 -0.00375 -0.00064
Tl4 -0.00008 0.00003 -0.00018
Tl5 -0.00058 -0.00406 0.00044
Tl6 0.00020 -0.00007 0.00073
Tl7 0.00010 -0.00727 -0.00001
Tl8 0.00001 -0.00005 0.00002
Tl9 -0.00072 0.01123 0.00131
Tl10 -0.00007 0.00026 -0.00010
Tl11 -0.00028 -0.00017 -0.00030
Tl12 0.00053 0.00030 -0.00075
Bi1 0.00021 0.00116 -0.00062
Bi2 -0.00041 0.00001 -0.00039
Bi3 -0.00042 -0.00006 -0.00009
Bi4 -0.00001 0.00162 -0.00063
Bi5 -0.00007 0.00064 -0.00003
Bi6 0.00039 -0.00070 -0.00018
Bi7 0.00024 0.00010 0.00000
Bi8 -0.00003 -0.00006 -0.00047
Bi9 0.00066 -0.00019 0.00065

Tl9 moved by 0.00000 0.01500 0.00000; energy -502522.374405
Sb1 -0.00051 0.00005 0.00021
Sb2 -0.00071 0.00000 -0.00008
Sb3 -0.00059 0.00015 -0.00015
Sb4 -0.00065 -0.00002 0.00009
Sb5 -0.00099 0.00007 -0.00039
Sb6 0.00043 0.00001 0.00006
Sb7 0.00041 -0.00001 -0.00023
Sb8 0.00048 0.00001 -0.00012
Sb9 0.00025 0.00000 0.00031
Sb10 0.00017 -0.00005 -0.00105
Sb11 -0.00001 0.00009 0.00008
Sb12 -0.00085 -0.00001 0.00044
Sb13 -0.00033 0.00007 0.00024
Sb14 -0.00021 0.00000 -0.00019
Sb15 -0.00113 0.00019 -0.00021
Sb16 0.00026 -0.00008 0.00036
Sb17 0.00075 -0.00004 -0.00037
Sb18 0.00070 -0.00005 0.00035
Sb19 0.00100 -0.00013 0.00012
Sb20 0.00122 0.00004 -0.00150
Sb21 -0.00024 0.00001 0.00015
Sb22 -0.00068 0.00003 0.00043
Sb23 -0.00043 0.00006 -0.00007
Sb24 -0.00057 0.00000 0.00019
Sb25 -0.00042 0.00000 -0.00008
Sb26 -0.00076 0.00022 -0.00007
Sb27 0.00063 -0.00003 0.00021
Sb28 0.00067 -0.00002 -0.00036
Sb29 0.00073 -0.00001 0.00008
Sb30 0.00062 -0.00001 0.00006
Sb31 0.00037 -0.00034 -0.00075
Sb32 0.00038 0.00002 0.00007
Sb33 0.00060 0.00049 0.00089
Sb34 -0.00042 0.00010 0.00024
Sb35 -0.00005 0.00001 0.00085
Sb36 -0.00012 -0.00008 -0.00008
Sb37 -0.00004 -0.00012 0.00130
Sb38 0.00029 -0.00009 -0.00012
Sb39 0.00019 0.00013 -0.00003
Tl1 0.00009 -0.00066 0.00059
Tl2 -0.00004 -0.00047 -0.00042
Tl3 -0.00004 0.00363 -0.00032
Tl4 -0.00021 -0.00019 -0.00011
Tl5 -0.00015 0.00350 0.00040
Tl6 0.00020 0.00014 0.00066
Tl7 -0.00037 0.00704 -0.00028
Tl8 0.00001 -0.00041 0.00015
Tl9 -0.00074 -0.01136 0.00165
Tl10 0.00000 -0.00019 -0.00018
Tl11 -0.00045 0.00025 -0.00020
Tl12 0.00089 -0.00068 -0.00022
Bi1 0.00003 -0.00109 -0.00071
Bi2 -0.00053 0.00008 -0.00034
Bi3 -0.00035 0.00012 -0.00007
Bi4 0.00046 -0.00121 -0.00034
Bi5 -0.00012 -0.00039 -0.00072
Bi6 0.00022 0.00067 -0.00042
Bi7 0.00024 0.00006 -0.00009
Bi8 -0.00024 0.00008 -0.00043
Bi9 0.00064 0.00041 0.00055

Tl9 moved by -0.01473 0.00286 0.00003; energy -502522.374216
Sb1 -0.00059 0.00001 0.00018
Sb2 -0.00076 -0.00004 -0.00004
Sb3 -0.00070 0.00006 -0.00029
Sb4 -0.00063 -0.00008 0.00001
Sb5 -0.00091 -0.00007 -0.00056
Sb6 0.00048 0.00004 0.00010
Sb7 0.00046 0.00005 -0.00023
Sb8 0.00055 0.00002 -0.00004
Sb9 0.00050 0.00011 0.00056
Sb10 0.00028 0.00000 -0.00073
Sb11 0.00037 0.00008 0.00039
Sb12 -0.00085 -0.00009 0.00038
Sb13 -0.00045 0.00004 0.00025
Sb14 -0.00032 -0.00011 -0.00028
Sb15 -0.00159 0.00017 -0.00195
Sb16 0.00031 -0.00003 0.00047
Sb17 0.00074 0.00001 -0.00030
Sb18 0.00071 0.00001 0.00039
Sb19 0.00101 -0.00003 0.00022
Sb20 0.00151 0.00009 -0.00146
Sb21 -0.00083 -0.00010 0.00045
Sb22 -0.00066 0.00000 0.00042
Sb23 -0.00053 0.00002 -0.00004
Sb24 -0.00054 -0.00002 0.00022
Sb25 -0.00045 -0.00008 -0.00013
Sb26 -0.00089 0.00004 0.00000
Sb27 0.00065 -0.00001 0.00021
Sb28 0.00070 0.00001 -0.00037
Sb29 0.00079 0.00006 0.00015
Sb30 0.00058 0.00006 0.00015
Sb31 0.00030 -0.00012 -0.00087
Sb32 0.00066 0.00006 0.00019
Sb33 0.00157 0.00007 0.00216
Sb34 -0.00048 0.00005 0.00018
Sb35 -0.00013 -0.00006 0.00072
Sb36 -0.00006 -0.00002 -0.00001
Sb37 -0.00008 -0.00004 0.00091
Sb38 0.00032 0.00002 -0.00001
Sb39 0.00025 0.00014 -0.00005
Tl1 -0.00055 -0.00014 0.00051
Tl2 -0.00066 -0.00026 -0.00028
Tl3 -0.00786 0.00083 -0.00017
Tl4 -0.00091 -0.00012 0.00044
Tl5 -0.00678 0.00013 0.00405
Tl6 0.00023 0.00015 0.00105
Tl7 0.00031 0.00129 -0.00528
Tl8 0.00128 -0.00035 0.00014
Tl9 0.02652 -0.00223 0.00037
Tl10 0.00037 0.00005 0.00008
Tl11 -0.00089 0.00008 -0.00061
Tl12 0.00160 -0.00018 -0.00096
Bi1 -0.00014 -0.00032 -0.00078
Bi2 -0.00052 0.00003 -0.00042
Bi3 -0.00048 0.00004 -0.00023
Bi4 -0.01034 0.00021 -0.00885
Bi5 -0.00506 0.00017 0.00950
Bi6 0.00233 0.00008 0.00000
Bi7 0.00004 0.00004 -0.00036
Bi8 -0.00021 -0.00001 -0.00014
Bi9 0.00042 0.00019 0.00064

Tl9 moved by 0.01473 -0.00286 -0.00003; energy -502522.374241
Sb1 -0.00045 0.00002 0.00030
Sb2 -0.00076 0.00004 -0.00009
Sb3 -0.00037 0.00004 0.00002
Sb4 -0.00059 0.00000 0.00018
Sb5 -0.00109 0.00007 -0.00032
Sb6 0.00039 0.00001 -0.00003
Sb7 0.00035 -0.00003 -0.00029
Sb8 0.00045 -0.00003 -0.00018
Sb9 0.00006 -0.00002 0.00008
Sb10 0.00001 -0.00008 -0.00130
Sb11 -0.00055 0.00006 -0.00024
Sb12 -0.00076 -0.00001 0.00041
Sb13 -0.00033 0.00010 0.00026
Sb14 -0.00017 -0.00003 -0.00011
Sb15 -0.00050 0.00057 0.00151
Sb16 0.00018 -0.00002 0.00033
Sb17 0.00072 -0.00001 -0.00037
Sb18 0.00064 -0.00004 0.00029
Sb19 0.00105 -0.00005 0.00003
Sb20 0.00100 0.00000 -0.00165
Sb21 0.00028 -0.00005 -0.00010
Sb22 -0.00068 0.00003 0.00044
Sb23 -0.00035 0.00006 -0.00004
Sb24 -0.00057 0.00001 0.00020
Sb25 -0.00044 0.00003 -0.00011
Sb26 -0.00056 0.00002 -0.00002
Sb27 0.00065 -0.00009 0.00017
Sb28 0.00063 -0.00006 -0.00035
Sb29 0.00066 0.00002 0.00006
Sb30 0.00055 -0.00008 0.00001
Sb31 0.00044 -0.00004 -0.00066
Sb32 0.00004 -0.00001 -0.00013
Sb33 -0.00044 -0.00013 -0.00037
Sb34 -0.00028 0.00017 0.00045
Sb35 0.00004 -0.00005 0.00099
Sb36 -0.00014 -0.00010 -0.00019
Sb37 -0.00016 -0.00001 0.00178
Sb38 0.00029 -0.00005 -0.00028
Sb39 -0.00004 0.00003 -0.00006
Tl1 0.00070 0.00012 0.00062
Tl2 0.00055 0.00023 -0.00042
Tl3 0.00803 -0.00087 -0.00080
Tl4 0.00060 -0.00003 -0.00072
Tl5 0.00601 -0.00076 -0.00328
Tl6 0.00015 -0.00009 0.00033
Tl7 -0.00037 -0.00148 0.00528
Tl8 -0.00125 -0.00011 0.00001
Tl9 -0.02847 0.00205 0.00168
Tl10 -0.00046 0.00003 -0.00035
Tl11 0.00010 0.00000 0.00009
Tl12 -0.00016 -0.00019 -0.00002
Bi1 0.00044 0.00038 -0.00066
Bi2 -0.00042 0.00006 -0.00031
Bi3 -0.00029 0.00002 0.00006
Bi4 0.01126 0.00024 0.00834
Bi5 0.00475 0.00006 -0.00987
Bi6 -0.00169 -0.00011 -0.00061
Bi7 0.00044 0.00012 0.00027
Bi8 -0.00005 0.00003 -0.00077
Bi9 0.00090 0.00003 0.00054

Tl9 moved by -0.00173 0.00083 -0.01488; energy -502522.374302
Sb1 -0.00047 0.00005 0.00026
Sb2 -0.00075 0.00001 -0.00004
Sb3 -0.00036 0.00000 -0.00030
Sb4 -0.00068 -0.00005 0.00001
Sb5 -0.00123 -0.00001 -0.00053
Sb6 0.00041 0.00003 0.00005
Sb7 0.00042 -0.00001 -0.00025
Sb8 0.00043 -0.00002 -0.00016
Sb9 0.00029 0.00006 0.00035
Sb10 0.00015 -0.00006 -0.00098
Sb11 0.00051 0.00002 0.00008
Sb12 -0.00080 -0.00007 0.00032
Sb13 -0.00050 0.00008 0.00029
Sb14 -0.00025 -0.00003 -0.00010
Sb15 -0.00017 0.00058 -0.00151
Sb16 0.00023 -0.00003 0.00053
Sb17 0.00071 -0.00002 -0.00022
Sb18 0.00072 -0.00003 0.00041
Sb19 0.00094 -0.00012 0.00030
Sb20 0.00123 0.00007 -0.00174
Sb21 -0.00027 -0.00007 0.00071
Sb22 -0.00077 0.00002 0.00042
Sb23 -0.00050 0.00004 -0.00005
Sb24 -0.00066 0.00001 0.00021
Sb25 -0.00046 -0.00002 -0.00015
Sb26 -0.00042 0.00002 -0.00033
Sb27 0.00073 -0.00005 0.00020
Sb28 0.00068 -0.00003 -0.00036
Sb29 0.00080 0.00006 0.00021
Sb30 0.00063 0.00003 0.00030
Sb31 0.00020 -0.00012 -0.00019
Sb32 -0.00004 0.00005 -0.00004
Sb33 0.00307 0.00008 0.00259
Sb34 -0.00035 0.00014 -0.00004
Sb35 -0.00048 -0.00002 0.00065
Sb36 -0.00013 -0.00005 0.00005
Sb37 0.00008 -0.00001 0.00119
Sb38 0.00028 -0.00003 -0.00020
Sb39 0.00020 0.00009 0.00010
Tl1 0.00100 -0.00023 0.00159
Tl2 -0.00058 -0.00010 -0.00013
Tl3 0.00048 0.00018 0.00271
Tl4 0.00078 -0.00008 -0.00048
Tl5 0.00411 -0.00018 0.00062
Tl6 0.00083 -0.00001 0.00072
Tl7 -0.00734 0.00022 -0.00914
Tl8 -0.00066 -0.00014 -0.00138
Tl9 0.00179 -0.00087 0.02640
Tl10 -0.00061 0.00002 -0.00059
Tl11 -0.00044 0.00007 0.00024
Tl12 0.00045 -0.00023 -0.00057
Bi1 0.00267 -0.00002 -0.00689
Bi2 -0.00045 0.00006 -0.00047
Bi3 -0.00032 0.00005 -0.00017
Bi4 -0.00959 0.00005 -0.00701
Bi5 0.00343 0.00030 -0.00706
Bi6 -0.00006 0.00007 0.00008
Bi7 0.00018 0.00011 -0.00010
Bi8 -0.00021 0.00002 -0.00042
Bi9 0.00111 0.00015 0.00004

Tl9 moved by 0.00173 -0.00083 0.01488; energy -502522.374188
Sb1 -0.00057 -0.00001 0.00022
Sb2 -0.00077 -0.00002 -0.00008
Sb3 -0.00071 0.00009 0.00004
Sb4 -0.00054 -0.00003 0.00017
Sb5 -0.00076 0.00001 -0.00035
Sb6 0.00046 0.00002 0.00003
Sb7 0.00038 0.00003 -0.00027
Sb8 0.00057 0.00001 -0.00006
Sb9 0.00027 0.00003 0.00029
Sb10 0.00014 -0.00002 -0.00106
Sb11 -0.00069 0.00012 0.00004
Sb12 -0.00081 -0.00003 0.00047
Sb13 -0.00027 0.00006 0.00022
Sb14 -0.00024 -0.00011 -0.00030
Sb15 -0.00187 0.00017 0.00109
Sb16 0.00026 -0.00002 0.00027
Sb17 0.00075 0.00002 -0.00045
Sb18 0.00063 0.00000 0.00027
Sb19 0.00112 0.00002 -0.00005
Sb20 0.00127 0.00003 -0.00137
Sb21 -0.00028 -0.00008 -0.00034
Sb22 -0.00057 0.00001 0.00044
Sb23 -0.00038 0.00004 -0.00004
Sb24 -0.00045 -0.00001 0.00021
Sb25 -0.00042 -0.00003 -0.00009
Sb26 -0.00104 0.00004 0.00030
Sb27 0.00057 -0.00005 0.00019
Sb28 0.00066 -0.00003 -0.00035
Sb29 0.00065 0.00002 0.00001
Sb30 0.00050 -0.00005 -0.00014
Sb31 0.00054 -0.00004 -0.00135
Sb32 0.00074 0.00000 0.00010
Sb33 -0.00192 -0.00014 -0.00073
Sb34 -0.00040 0.00009 0.00067
Sb35 0.00039 -0.00008 0.00106
Sb36 -0.00008 -0.00007 -0.00025
Sb37 -0.00033 -0.00005 0.00149
Sb38 0.00033 0.00000 -0.00009
Sb39 0.00001 0.00009 -0.00020
Tl1 -0.00087 0.00022 -0.00048
Tl2 0.00045 0.00007 -0.00057
Tl3 -0.00004 -0.00029 -0.00373
Tl4 -0.00107 -0.00007 0.00021
Tl5 -0.00505 -0.00038 0.00037
Tl6 -0.00045 0.00008 0.00066
Tl7 0.00699 -0.00042 0.00891
Tl8 0.00068 -0.00031 0.00154
Tl9 -0.00337 0.00071 -0.02391
Tl10 0.00053 0.00006 0.00029
Tl11 -0.00031 0.00001 -0.00074
Tl12 0.00100 -0.00015 -0.00042
Bi1 -0.00226 0.00008 0.00514
Bi2 -0.00049 0.00002 -0.00026
Bi3 -0.00044 0.00001 0.00000
Bi4 0.01041 0.00038 0.00626
Bi5 -0.00398 -0.00005 0.00679
Bi6 0.00066 -0.00009 -0.00068
Bi7 0.00030 0.00005 0.00001
Bi8 -0.00005 0.00000 -0.00049
Bi9 0.00021 0.00007 0.00114

Tl10 moved by 0.00000 -0.01500 0.00000; energy -502522.374292
Sb1 -0.00051 0.00007 0.00023
Sb2 -0.00075 0.00000 -0.00007
Sb3 -0.00054 0.00004 -0.00014
Sb4 -0.00058 0.00005 0.00015
Sb5 -0.00100 0.00066 -0.00038
Sb6 0.00044 0.00002 0.00006
Sb7 0.00039 0.00000 -0.00024
Sb8 0.00051 -0.00004 -0.00017
Sb9 0.00024 -0.00012 0.00022
Sb10 0.00019 -0.00256 -0.00108
Sb11 -0.00011 0.00011 0.00002
Sb12 -0.00084 -0.00008 0.00038
Sb13 -0.00038 0.00003 0.00029
Sb14 -0.00026 0.00019 -0.00019
Sb15 -0.00097 0.00049 -0.00020
Sb16 0.00023 0.00000 0.00040
Sb17 0.00072 0.00001 -0.00036
Sb18 0.00068 -0.00013 0.00037
Sb19 0.00102 -0.00023 0.00017
Sb20 0.00124 -0.00051 -0.00159
Sb21 -0.00026 -0.00009 0.00019
Sb22 -0.00065 0.00000 0.00048
Sb23 -0.00043 0.00003 0.00000
Sb24 -0.00053 -0.00002 0.00020
Sb25 -0.00050 0.00001 -0.00013
Sb26 -0.00067 0.00017 -0.00004
Sb27 0.00065 -0.00002 0.00015
Sb28 0.00066 -0.00003 -0.00039
Sb29 0.00071 0.00006 0.00008
Sb30 0.00057 -0.00033 0.00008
Sb31 0.00033 -0.00016 -0.00076
Sb32 0.00034 0.00000 0.00004
Sb33 0.00014 -0.01210 0.00121
Sb34 -0.00033 0.00010 0.00031
Sb35 0.00001 -0.00088 0.00080
Sb36 -0.00011 -0.00005 -0.00010
Sb37 -0.00007 0.00115 0.00145
Sb38 0.00030 0.00001 -0.00018
Sb39 0.00009 0.00011 -0.00004
Tl1 0.00005 -0.00016 0.00054
Tl2 -0.00010 -0.00049 -0.00029
Tl3 0.00019 -0.00026 -0.00050
Tl4 -0.00018 -0.00005 -0.00015
Tl5 -0.00041 -0.00015 0.00043
Tl6 0.00023 -0.00077 0.00074
Tl7 0.00000 -0.00239 0.00013
Tl8 0.00005 -0.00022 0.00004
Tl9 -0.00075 0.00017 0.00127
Tl10 0.00036 0.01926 -0.00035
Tl11 -0.00037 -0.00075 -0.00026
Tl12 0.00071 -0.00020 -0.00048
Bi1 -0.00003 -0.00020 -0.00091
Bi2 -0.00047 0.00000 -0.00037
Bi3 -0.00032 0.00015 -0.00003
Bi4 0.00015 0.00018 -0.00045
Bi5 -0.00012 0.00025 -0.00037
Bi6 0.00026 -0.00016 -0.00031
Bi7 0.00022 0.00004 -0.00003
Bi8 -0.00013 -0.00001 -0.00043
Bi9 0.00069 -0.00021 0.00061

Tl10 moved by 0.00000 0.01500 0.00000; energy -502522.374287
Sb1 -0.00053 -0.00004 0.00025
Sb2 -0.00078 0.00000 -0.00005
Sb3 -0.00053 0.00006 -0.00013
Sb4 -0.00064 -0.00013 0.00004
Sb5 -0.00100 -0.00065 -0.00049
Sb6 0.00043 0.00003 0.00001
Sb7 0.00041 0.00001 -0.00028
Sb8 0.00049 0.00003 -0.00005
Sb9 0.00032 0.00021 0.00042
Sb10 0.00011 0.00248 -0.00095
Sb11 -0.00006 0.00004 0.00013
Sb12 -0.00077 -0.00002 0.00040
Sb13 -0.00039 0.00010 0.00021
Sb14 -0.00022 -0.00033 -0.00020
Sb15 -0.00111 0.00025 -0.00028
Sb16 0.00027 -0.00005 0.00040
Sb17 0.00074 -0.00001 -0.00031
Sb18 0.00068 0.00009 0.00031
Sb19 0.00104 0.00014 0.00007
Sb20 0.00125 0.00060 -0.00153
Sb21 -0.00030 -0.00006 0.00017
Sb22 -0.00069 0.00002 0.00038
Sb23 -0.00044 0.00006 -0.00009
Sb24 -0.00058 0.00001 0.00022
Sb25 -0.00039 -0.00006 -0.00011
Sb26 -0.00079 -0.00012 0.00002
Sb27 0.00065 -0.00008 0.00024
Sb28 0.00068 -0.00003 -0.00032
Sb29 0.00074 0.00001 0.00013
Sb30 0.00057 0.00031 0.00008
Sb31 0.00043 0.00000 -0.00078
Sb32 0.00036 0.00005 0.00002
Sb33 0.00032 0.01203 0.00104
Sb34 -0.00042 0.00013 0.00032
Sb35 -0.00002 0.00077 0.00078
Sb36 -0.00009 -0.00007 -0.00010
Sb37 -0.00015 -0.00120 0.00130
Sb38 0.00031 -0.00004 -0.00010
Sb39 0.00012 0.00007 -0.00007
Tl1 0.00010 0.00015 0.00057
Tl2 0.00000 0.00047 -0.00041
Tl3 0.00021 0.00015 -0.00052
Tl4 -0.00010 -0.00011 -0.00014
Tl5 -0.00051 -0.00042 0.00047
Tl6 0.00016 0.00083 0.00065
Tl7 -0.00009 0.00215 0.00002
Tl8 -0.00004 -0.00024 0.00010
Tl9 -0.00085 -0.00028 0.00130
Tl10 0.00018 -0.01919 -0.00031
Tl11 -0.00039 0.00084 -0.00023
Tl12 0.00069 -0.00017 -0.00049
Bi1 0.00023 0.00026 -0.00058
Bi2 -0.00047 0.00009 -0.00036
Bi3 -0.00045 -0.00009 -0.00014
Bi4 0.00036 0.00023 -0.00049
Bi5 -0.00011 0.00000 -0.00028
Bi6 0.00032 0.00014 -0.00027
Bi7 0.00026 0.00012 -0.00006
Bi8 -0.00013 0.00003 -0.00048
Bi9 0.00063 0.00043 0.00058

Tl10 moved by -0.01473 0.00286 0.00003; energy -502522.374175
Sb1 -0.00043 -0.00003 0.00029
Sb2 -0.00068 -0.00002 -0.00006
Sb3 -0.00058 0.00004 -0.00012
Sb4 -0.00038 -0.00007 0.00001
Sb5 0.00002 -0.00014 -0.00055
Sb6 0.00038 0.00004 0.00004
Sb7 0.00038 0.00001 -0.00022
Sb8 0.00038 0.00002 -0.00018
Sb9 0.00009 0.00007 0.00057
Sb10 -0.00181 0.00047 -0.00017
Sb11 -0.00010 0.00006 0.00024
Sb12 -0.00074 -0.00005 0.00037
Sb13 -0.00036 0.00008 0.00020
Sb14 -0.00011 -0.00015 -0.00015
Sb15 -0.00141 0.00030 -0.00087
Sb16 0.00024 -0.00001 0.00040
Sb17 0.00070 0.00002 -0.00039
Sb18 0.00070 0.00004 0.00033
Sb19 0.00111 0.00000 0.00004
Sb20 0.00265 0.00016 -0.00170
Sb21 -0.00041 -0.00007 0.00020
Sb22 -0.00065 0.00001 0.00039
Sb23 -0.00045 0.00004 -0.00009
Sb24 -0.00043 -0.00002 0.00026
Sb25 -0.00043 -0.00006 -0.00017
Sb26 -0.00076 0.00001 0.00008
Sb27 0.00060 -0.00005 0.00015
Sb28 0.00061 0.00000 -0.00032
Sb29 0.00060 0.00002 0.00016
Sb30 0.00028 0.00009 0.00005
Sb31 -0.00169 -0.00005 -0.00119
Sb32 0.00037 0.00005 0.00016
Sb33 -0.00945 0.00230 0.00634
Sb34 -0.00030 0.00010 0.00031
Sb35 0.00023 0.00013 0.00315
Sb36 -0.00015 -0.00005 -0.00016
Sb37 -0.00200 -0.00026 -0.00457
Sb38 0.00036 0.00001 -0.00008
Sb39 -0.00002 0.00008 0.00003
Tl1 0.00052 0.00000 0.00036
Tl2 -0.00593 0.00005 -0.00170
Tl3 -0.00042 -0.00004 0.00002
Tl4 -0.00007 0.00000 -0.00030
Tl5 -0.00211 -0.00029 -0.00051
Tl6 -0.00302 0.00024 0.00112
Tl7 0.00317 0.00032 0.00031
Tl8 0.00018 -0.00020 -0.00005
Tl9 -0.00041 -0.00013 0.00068
Tl10 0.03083 -0.00365 0.00104
Tl11 -0.00134 0.00021 0.00286
Tl12 -0.00140 -0.00020 0.00041
Bi1 -0.00605 0.00001 -0.00591
Bi2 -0.00046 0.00003 -0.00034
Bi3 -0.00036 0.00001 0.00001
Bi4 0.00023 0.00022 -0.00022
Bi5 -0.00039 0.00003 -0.00045
Bi6 0.00060 0.00006 -0.00013
Bi7 0.00039 0.00008 -0.00003
Bi8 -0.00021 -0.00002 -0.00052
Bi9 -0.00011 0.00014 0.00060

Tl10 moved by 0.01473 -0.00286 -0.00003; energy -502522.374227
Sb1 -0.00061 0.00006 0.00019
Sb2 -0.00085 0.00002 -0.00007
Sb3 -0.00049 0.00006 -0.00015
Sb4 -0.00083 -0.00001 0.00018
Sb5 -0.00202 0.00015 -0.00031
Sb6 0.00049 0.00001 0.00004
Sb7 0.00043 0.00001 -0.00030
Sb8 0.00062 -0.00003 -0.00005
Sb9 0.00047 0.00002 0.00007
Sb10 0.00212 -0.00056 -0.00189
Sb11 -0.00007 0.00008 -0.00009
Sb12 -0.00087 -0.00005 0.00042
Sb13 -0.00042 0.00006 0.00030
Sb14 -0.00037 0.00000 -0.00024
Sb15 -0.00067 0.00043 0.00041
Sb16 0.00026 -0.00004 0.00040
Sb17 0.00076 -0.00002 -0.00028
Sb18 0.00066 -0.00007 0.00035
Sb19 0.00096 -0.00009 0.00021
Sb20 -0.00014 -0.00007 -0.00138
Sb21 -0.00015 -0.00008 0.00015
Sb22 -0.00068 0.00001 0.00047
Sb23 -0.00043 0.00005 0.00000
Sb24 -0.00068 0.00001 0.00016
Sb25 -0.00046 0.00001 -0.00007
Sb26 -0.00070 0.00005 -0.00012
Sb27 0.00070 -0.00005 0.00023
Sb28 0.00073 -0.00006 -0.00039
Sb29 0.00084 0.00006 0.00005
Sb30 0.00085 -0.00011 0.00010
Sb31 0.00241 -0.00011 -0.00033
Sb32 0.00033 0.00000 -0.00010
Sb33 0.01019 -0.00210 -0.00413
Sb34 -0.00046 0.00013 0.00032
Sb35 -0.00034 -0.00026 -0.00144
Sb36 -0.00005 -0.00008 -0.00003
Sb37 0.00166 0.00019 0.00706
Sb38 0.00025 -0.00004 -0.00020
Sb39 0.00024 0.00009 -0.00014
Tl1 -0.00036 -0.00001 0.00075
Tl2 0.00563 -0.00008 0.00100
Tl3 0.00080 -0.00008 -0.00103
Tl4 -0.00021 -0.00015 0.00001
Tl5 0.00119 -0.00027 0.00143
Tl6 0.00346 -0.00019 0.00027
Tl7 -0.00330 -0.00056 -0.00028
Tl8 -0.00017 -0.00026 0.00019
Tl9 -0.00120 0.00002 0.00190
Tl10 -0.03065 0.00350 -0.00192
Tl11 0.00055 -0.00012 -0.00334
Tl12 0.00283 -0.00018 -0.00138
Bi1 0.00672 0.00007 0.00489
Bi2 -0.00048 0.00005 -0.00039
Bi3 -0.00040 0.00005 -0.00018
Bi4 0.00028 0.00019 -0.00072
Bi5 0.00016 0.00022 -0.00022
Bi6 0.00001 -0.00009 -0.00048
Bi7 0.00009 0.00008 -0.00006
Bi8 -0.00005 0.00004 -0.00037
Bi9 0.00143 0.00008 0.00057

Tl10 moved by -0.00173 0.00083 -0.01488; energy -502522.374282
Sb1 -0.00052 0.00004 0.00031
Sb2 -0.00078 0.00000 -0.00002
Sb3 -0.00052 0.00007 -0.00006
Sb4 -0.00062 -0.00005 0.00025
Sb5 -0.00083 -0.00006 0.00063
Sb6 0.00038 0.00002 0.00000
Sb7 0.00042 -0.00002 -0.00034
Sb8 0.00049 -0.00003 -0.00020
Sb9 0.00011 0.00004 0.00010
Sb10 0.00125 0.00004 -0.00287
Sb11 0.00010 0.00008 0.00033
Sb12 -0.00078 -0.00006 0.00047
Sb13 -0.00036 0.00005 0.00027
Sb14 -0.00039 0.00000 0.00015
Sb15 -0.00125 0.00033 -0.00078
Sb16 0.00024 -0.00002 0.00036
Sb17 0.00072 0.00000 -0.00035
Sb18 0.00064 -0.00001 0.00022
Sb19 0.00091 -0.00007 -0.00004
Sb20 0.00106 0.00004 -0.00365
Sb21 -0.00044 -0.00010 0.00014
Sb22 -0.00067 0.00002 0.00043
Sb23 -0.00038 0.00009 -0.00003
Sb24 -0.00052 0.00000 0.00014
Sb25 -0.00038 0.00000 0.00005
Sb26 -0.00052 0.00003 0.00052
Sb27 0.00063 -0.00008 0.00016
Sb28 0.00064 -0.00005 -0.00038
Sb29 0.00071 0.00003 -0.00003
Sb30 0.00073 0.00005 -0.00027
Sb31 -0.00182 -0.00008 -0.00204
Sb32 0.00030 0.00004 0.00000
Sb33 0.00797 0.00069 -0.00453
Sb34 -0.00049 0.00010 0.00030
Sb35 0.00335 -0.00009 -0.00272
Sb36 -0.00013 -0.00010 -0.00006
Sb37 -0.00564 -0.00003 -0.00430
Sb38 0.00021 0.00000 -0.00019
Sb39 0.00013 0.00014 -0.00002
Tl1 0.00026 -0.00004 0.00049
Tl2 0.00074 -0.00009 0.00100
Tl3 0.00078 -0.00002 -0.00033
Tl4 -0.00040 -0.00004 -0.00016
Tl5 -0.00139 -0.00022 0.00001
Tl6 -0.00038 0.00011 0.00141
Tl7 0.00021 0.00012 -0.00687
Tl8 0.00026 -0.00034 0.00017
Tl9 -0.00054 -0.00003 0.00075
Tl10 0.00502 -0.00102 0.03237
Tl11 0.00064 0.00008 -0.00139
Tl12 0.00008 -0.00015 -0.00092
Bi1 -0.00948 0.00011 -0.00795
Bi2 -0.00044 0.00005 -0.00032
Bi3 -0.00038 0.00003 0.00000
Bi4 0.00046 0.00010 -0.00002
Bi5 -0.00102 0.00004 -0.00062
Bi6 0.00069 0.00002 -0.00013
Bi7 0.00031 0.00007 0.00002
Bi8 -0.00005 -0.00002 -0.00051
Bi9 0.00067 0.00018 0.00112

Tl10 moved by 0.00173 -0.00083 0.01488; energy -502522.374092
Sb1 -0.00053 -0.00001 0.00017
Sb2 -0.00075 -0.00001 -0.00011
Sb3 -0.00055 0.00003 -0.00022
Sb4 -0.00060 -0.00003 -0.00007
Sb5 -0.00117 0.00006 -0.00150
Sb6 0.00050 0.00003 0.00008
Sb7 0.00039 0.00004 -0.00018
Sb8 0.00051 0.00002 -0.00003
Sb9 0.00045 0.00005 0.00055
Sb10 -0.00094 -0.00012 0.00079
Sb11 -0.00028 0.00006 -0.00018
Sb12 -0.00083 -0.00004 0.00032
Sb13 -0.00042 0.00009 0.00024
Sb14 -0.00010 -0.00015 -0.00054
Sb15 -0.00084 0.00040 0.00032
Sb16 0.00026 -0.00003 0.00044
Sb17 0.00075 0.00001 -0.00032
Sb18 0.00071 -0.00003 0.00046
Sb19 0.00116 -0.00002 0.00028
Sb20 0.00143 0.00006 0.00047
Sb21 -0.00011 -0.00005 0.00021
Sb22 -0.00067 0.00000 0.00043
Sb23 -0.00050 0.00000 -0.00006
Sb24 -0.00059 -0.00001 0.00029
Sb25 -0.00050 -0.00005 -0.00029
Sb26 -0.00092 0.00003 -0.00054
Sb27 0.00067 -0.00002 0.00023
Sb28 0.00070 0.00000 -0.00034
Sb29 0.00073 0.00005 0.00024
Sb30 0.00041 -0.00007 0.00043
Sb31 0.00253 -0.00008 0.00050
Sb32 0.00041 0.00001 0.00005
Sb33 -0.00685 -0.00080 0.00623
Sb34 -0.00026 0.00012 0.00033
Sb35 -0.00329 0.00000 0.00435
Sb36 -0.00007 -0.00002 -0.00013
Sb37 0.00505 -0.00003 0.00670
Sb38 0.00040 -0.00004 -0.00009
Sb39 0.00009 0.00004 -0.00009
Tl1 -0.00010 0.00003 0.00062
Tl2 -0.00088 0.00007 -0.00168
Tl3 -0.00039 -0.00009 -0.00068
Tl4 0.00012 -0.00011 -0.00013
Tl5 0.00047 -0.00035 0.00089
Tl6 0.00076 -0.00005 -0.00003
Tl7 -0.00034 -0.00037 0.00713
Tl8 -0.00026 -0.00011 -0.00002
Tl9 -0.00108 -0.00008 0.00182
Tl10 -0.00532 0.00113 -0.03253
Tl11 -0.00144 0.00001 0.00089
Tl12 0.00135 -0.00023 -0.00006
Bi1 0.01028 -0.00004 0.00680
Bi2 -0.00051 0.00004 -0.00040
Bi3 -0.00039 0.00003 -0.00017
Bi4 0.00005 0.00032 -0.00094
Bi5 0.00081 0.00020 -0.00003
Bi6 -0.00010 -0.00004 -0.00048
Bi7 0.00016 0.00008 -0.00010
Bi8 -0.00021 0.00004 -0.00039
Bi9 0.00065 0.00004 0.00010

Tl11 moved by 0.00000 -0.01500 0.00000; energy -502522.374228
Sb1 -0.00054 0.00000 0.00021
Sb2 -0.00077 -0.00003 -0.00008
Sb3 -0.00055 -0.00001 -0.00014
Sb4 -0.00061 -0.00010 0.00010
Sb5 -0.00103 -0.00002 -0.00046
Sb6 0.00044 0.00003 0.00004
Sb7 0.00039 0.00003 -0.00024
Sb8 0.00051 0.00005 -0.00012
Sb9 0.00033 0.00017 0.00027
Sb10 0.00012 -0.00003 -0.00096
Sb11 -0.00011 0.00000 0.00010
Sb12 -0.00080 -0.00011 0.00037
Sb13 -0.00042 0.00004 0.00027
Sb14 -0.00021 -0.00016 -0.00021
Sb15 -0.00101 0.00045 -0.00028
Sb16 0.00025 0.00003 0.00042
Sb17 0.00075 0.00005 -0.00030
Sb18 0.00066 0.00001 0.00035
Sb19 0.00098 -0.00002 0.00014
Sb20 0.00132 0.00023 -0.00153
Sb21 -0.00025 -0.00003 0.00020
Sb22 -0.00065 -0.00003 0.00044
Sb23 -0.00045 0.00002 -0.00005
Sb24 -0.00053 0.00000 0.00024
Sb25 -0.00044 -0.00006 -0.00015
Sb26 -0.00073 0.00005 -0.00006
Sb27 0.00065 -0.00001 0.00017
Sb28 0.00067 0.00002 -0.00037
Sb29 0.00071 0.00010 0.00015
Sb30 0.00059 0.00003 0.00012
Sb31 0.00037 -0.00009 -0.00075
Sb32 0.00033 -0.00003 0.00005
Sb33 0.00064 -0.01319 0.00075
Sb34 -0.00041 0.00009 0.00026
Sb35 -0.00011 -0.00018 0.00083
Sb36 -0.00010 0.00001 -0.00009
Sb37 -0.00015 0.00003 0.00135
Sb38 0.00030 0.00003 -0.00018
Sb39 0.00011 0.00009 -0.00003
Tl1 0.00006 -0.00019 0.00058
Tl2 -0.00008 0.00013 -0.00038
Tl3 0.00028 -0.00515 -0.00023
Tl4 -0.00018 0.00009 -0.00011
Tl5 -0.00048 -0.00029 0.00057
Tl6 0.00019 0.00019 0.00071
Tl7 0.00016 -0.00284 -0.00003
Tl8 0.00010 -0.00007 0.00006
Tl9 -0.00079 -0.00027 0.00131
Tl10 -0.00003 -0.00076 -0.00015
Tl11 -0.00041 0.02618 -0.00033
Tl12 0.00072 -0.00294 -0.00055
Bi1 0.00018 0.00045 -0.00068
Bi2 -0.00045 -0.00001 -0.00037
Bi3 -0.00037 0.00000 -0.00008
Bi4 0.00004 0.00123 -0.00037
Bi5 -0.00018 -0.00007 -0.00051
Bi6 0.00015 -0.00326 -0.00034
Bi7 0.00026 0.00004 -0.00002
Bi8 -0.00009 -0.00001 -0.00045
Bi9 0.00066 0.00009 0.00057

Tl11 moved by 0.00000 0.01500 0.00000; energy -502522.374247
Sb1 -0.00050 0.00003 0.00028
Sb2 -0.00076 0.00002 -0.00005
Sb3 -0.00052 0.00012 -0.00013
Sb4 -0.00061 0.00002 0.00009
Sb5 -0.00097 0.00002 -0.00042
Sb6 0.00043 0.00003 0.00003
Sb7 0.00042 -0.00001 -0.00028
Sb8 0.00050 -0.00006 -0.00010
Sb9 0.00023 -0.00008 0.00038
Sb10 0.00016 -0.00005 -0.00108
Sb11 -0.00007 0.00014 0.00005
Sb12 -0.00081 0.00001 0.00042
Sb13 -0.00035 0.00009 0.00023
Sb14 -0.00027 0.00002 -0.00019
Sb15 -0.00107 0.00029 -0.00019
Sb16 0.00024 -0.00008 0.00038
Sb17 0.00071 -0.00005 -0.00037
Sb18 0.00069 -0.00005 0.00032
Sb19 0.00108 -0.00007 0.00010
Sb20 0.00119 -0.00014 -0.00157
Sb21 -0.00031 -0.00012 0.00016
Sb22 -0.00069 0.00005 0.00042
Sb23 -0.00042 0.00007 -0.00005
Sb24 -0.00058 0.00000 0.00018
Sb25 -0.00045 0.00001 -0.00010
Sb26 -0.00073 0.00001 0.00004
Sb27 0.00065 -0.00009 0.00022
Sb28 0.00067 -0.00007 -0.00035
Sb29 0.00073 -0.00002 0.00006
Sb30 0.00055 -0.00005 0.00004
Sb31 0.00037 -0.00007 -0.00079
Sb32 0.00036 0.00008 0.00000
Sb33 0.00063 0.01312 0.00028
Sb34 -0.00035 0.00013 0.00036
Sb35 0.00001 0.00007 0.00088
Sb36 -0.00010 -0.00013 -0.00010
Sb37 -0.00011 -0.00009 0.00135
Sb38 0.00030 -0.00006 -0.00011
Sb39 0.00010 0.00009 -0.00008
Tl1 0.00007 0.00018 0.00048
Tl2 -0.00001 -0.00016 -0.00030
Tl3 0.00025 0.00504 -0.00054
Tl4 -0.00011 -0.00024 -0.00017
Tl5 -0.00043 -0.00027 0.00035
Tl6 0.00019 -0.00012 0.00067
Tl7 -0.00009 0.00260 0.00005
Tl8 -0.00008 -0.00039 0.00007
Tl9 -0.00079 0.00015 0.00127
Tl10 -0.00005 0.00083 -0.00013
Tl11 -0.00046 -0.02609 0.00035
Tl12 0.00056 0.00257 -0.00048
Bi1 0.00009 -0.00039 -0.00073
Bi2 -0.00049 0.00009 -0.00036
Bi3 -0.00040 0.00005 -0.00008
Bi4 0.00046 -0.00082 -0.00053
Bi5 -0.00008 0.00031 -0.00017
Bi6 0.00030 0.00324 -0.00014
Bi7 0.00022 0.00012 -0.00007
Bi8 -0.00017 0.00003 -0.00045
Bi9 0.00066 0.00013 0.00062

Tl11 moved by -0.01473 0.00286 0.00003; energy -502522.374241
Sb1 -0.00056 0.00004 0.00022
Sb2 -0.00079 0.00001 -0.00006
Sb3 -0.00057 0.00008 -0.00008
Sb4 -0.00062 -0.00001 0.00013
Sb5 -0.00110 0.00005 -0.00040
Sb6 0.00048 0.00000 0.00004
Sb7 0.00033 0.00001 -0.00030
Sb8 0.00053 -0.00002 -0.00010
Sb9 0.00035 0.00001 0.00023
Sb10 0.00019 -0.00003 -0.00123
Sb11 -0.00017 0.00013 0.00017
Sb12 -0.00076 0.00001 0.00044
Sb13 -0.00032 0.00007 0.00030
Sb14 -0.00017 -0.00011 -0.00016
Sb15 -0.00164 0.00025 -0.00031
Sb16 0.00019 -0.00004 0.00041
Sb17 0.00069 -0.00006 -0.00034
Sb18 0.00059 -0.00004 0.00034
Sb19 0.00094 -0.00003 0.00008
Sb20 0.00125 0.00007 -0.00154
Sb21 -0.00029 0.00000 0.00007
Sb22 -0.00060 0.00001 0.00045
Sb23 -0.00039 0.00004 -0.00003
Sb24 -0.00056 0.00001 0.00029
Sb25 -0.00040 0.00002 -0.00014
Sb26 -0.00075 0.00002 -0.00008
Sb27 0.00062 -0.00003 0.00015
Sb28 0.00068 -0.00003 -0.00036
Sb29 0.00070 -0.00004 0.00003
Sb30 0.00062 -0.00007 0.00011
Sb31 0.00025 -0.00011 -0.00074
Sb32 0.00028 -0.00001 -0.00004
Sb33 0.00250 0.00244 0.00498
Sb34 -0.00047 0.00012 0.00020
Sb35 -0.00009 -0.00004 0.00096
Sb36 -0.00025 -0.00006 -0.00026
Sb37 -0.00024 0.00000 0.00134
Sb38 0.00028 -0.00003 -0.00019
Sb39 0.00016 0.00009 -0.00006
Tl1 0.00055 -0.00012 0.00072
Tl2 -0.00001 0.00006 -0.00250
Tl3 0.00070 0.00097 -0.00601
Tl4 0.00043 -0.00007 -0.00026
Tl5 -0.00091 -0.00030 0.00057
Tl6 -0.00022 0.00000 0.00066
Tl7 -0.00806 0.00040 0.00043
Tl8 0.00005 -0.00044 -0.00002
Tl9 -0.00127 0.00006 0.00129
Tl10 -0.00100 0.00020 0.00099
Tl11 0.01339 -0.00488 -0.00040
Tl12 -0.00264 0.00038 -0.00268
Bi1 0.00146 -0.00006 -0.00124
Bi2 -0.00043 0.00005 -0.00036
Bi3 -0.00041 0.00005 -0.00008
Bi4 -0.00060 -0.00009 -0.00059
Bi5 0.00019 0.00017 0.00107
Bi6 -0.00351 0.00066 0.00343
Bi7 0.00033 0.00011 0.00024
Bi8 0.00007 0.00001 -0.00047
Bi9 0.00101 0.00011 0.00073

Tl11 moved by 0.01473 -0.00286 -0.00003; energy -502522.374411
Sb1 -0.00048 -0.00001 0.00026
Sb2 -0.00073 -0.00002 -0.00006
Sb3 -0.00049 0.00002 -0.00019
Sb4 -0.00060 -0.00007 0.00006
Sb5 -0.00091 -0.00005 -0.00048
Sb6 0.00039 0.00005 0.00004
Sb7 0.00047 0.00001 -0.00022
Sb8 0.00047 0.00000 -0.00013
Sb9 0.00021 0.00008 0.00041
Sb10 0.00009 -0.00005 -0.00081
Sb11 0.00001 0.00002 0.00000
Sb12 -0.00085 -0.00012 0.00035
Sb13 -0.00046 0.00006 0.00021
Sb14 -0.00032 -0.00003 -0.00023
Sb15 -0.00044 0.00049 -0.00020
Sb16 0.00031 -0.00001 0.00039
Sb17 0.00077 0.00006 -0.00033
Sb18 0.00076 0.00000 0.00034
Sb19 0.00113 -0.00006 0.00017
Sb20 0.00126 0.00002 -0.00158
Sb21 -0.00027 -0.00015 0.00027
Sb22 -0.00074 0.00001 0.00041
Sb23 -0.00049 0.00004 -0.00006
Sb24 -0.00056 -0.00002 0.00013
Sb25 -0.00049 -0.00007 -0.00011
Sb26 -0.00071 0.00004 0.00005
Sb27 0.00068 -0.00007 0.00024
Sb28 0.00066 -0.00003 -0.00036
Sb29 0.00075 0.00012 0.00018
Sb30 0.00052 0.00005 0.00005
Sb31 0.00050 -0.00005 -0.00079
Sb32 0.00042 0.00006 0.00009
Sb33 -0.00137 -0.00256 -0.00318
Sb34 -0.00029 0.00010 0.00042
Sb35 -0.00001 -0.00006 0.00077
Sb36 0.00005 -0.00006 0.00007
Sb37 0.00000 -0.00006 0.00136
Sb38 0.00033 0.00000 -0.00010
Sb39 0.00006 0.00009 -0.00005
Tl1 -0.00039 0.00011 0.00039
Tl2 -0.00009 -0.00010 0.00180
Tl3 -0.00035 -0.00112 0.00506
Tl4 -0.00070 -0.00009 -0.00003
Tl5 -0.00003 -0.00026 0.00035
Tl6 0.00059 0.00007 0.00073
Tl7 0.00813 -0.00070 -0.00044
Tl8 -0.00007 -0.00002 0.00017
Tl9 -0.00030 -0.00018 0.00131
Tl10 0.00090 -0.00013 -0.00130
Tl11 -0.01412 0.00502 -0.00015
Tl12 0.00395 -0.00070 0.00161
Bi1 -0.00116 0.00011 -0.00017
Bi2 -0.00051 0.00004 -0.00037
Bi3 -0.00036 0.00001 -0.00009
Bi4 0.00109 0.00050 -0.00033
Bi5 -0.00043 0.00008 -0.00173
Bi6 0.00409 -0.00063 -0.00388
Bi7 0.00015 0.00005 -0.00032
Bi8 -0.00033 0.00001 -0.00043
Bi9 0.00031 0.00011 0.00046

Tl11 moved by -0.00173 0.00083 -0.01488; energy -502522.374226
Sb1 -0.00052 0.00001 0.00024
Sb2 -0.00076 -0.00001 -0.00008
Sb3 -0.00058 0.00002 -0.00016
Sb4 -0.00057 -0.00004 0.00000
Sb5 -0.00100 0.00001 -0.00045
Sb6 0.00048 0.00001 0.00007
Sb7 0.00036 0.00002 -0.00026
Sb8 0.00048 -0.00002 -0.00006
Sb9 0.00025 0.00005 0.00049
Sb10 0.00006 -0.00002 -0.00082
Sb11 -0.00008 0.00007 0.00012
Sb12 -0.00083 -0.00005 0.00044
Sb13 -0.00042 0.00007 0.00033
Sb14 -0.00024 -0.00008 -0.00002
Sb15 0.00025 0.00033 0.00023
Sb16 0.00025 -0.00002 0.00039
Sb17 0.00079 -0.00001 -0.00039
Sb18 0.00066 0.00000 0.00034
Sb19 0.00103 -0.00003 -0.00005
Sb20 0.00141 0.00007 -0.00124
Sb21 -0.00016 -0.00006 0.00021
Sb22 -0.00066 0.00001 0.00045
Sb23 -0.00047 0.00001 -0.00006
Sb24 -0.00059 0.00000 0.00024
Sb25 -0.00048 -0.00003 -0.00003
Sb26 -0.00076 0.00000 0.00014
Sb27 0.00068 -0.00002 0.00015
Sb28 0.00067 0.00001 -0.00031
Sb29 0.00076 0.00004 0.00000
Sb30 0.00063 0.00000 0.00007
Sb31 0.00043 -0.00006 -0.00090
Sb32 0.00041 0.00004 -0.00004
Sb33 0.00554 0.00089 -0.01653
Sb34 -0.00051 0.00012 -0.00003
Sb35 0.00043 -0.00004 0.00025
Sb36 -0.00020 -0.00004 -0.00002
Sb37 -0.00084 -0.00003 0.00097
Sb38 0.00035 0.00002 -0.00024
Sb39 0.00022 0.00006 0.00001
Tl1 0.00020 -0.00004 -0.00032
Tl2 -0.00612 -0.00002 -0.00799
Tl3 -0.00545 0.00040 -0.00944
Tl4 0.00041 -0.00006 -0.00068
Tl5 -0.00086 -0.00032 0.00117
Tl6 -0.00004 0.00002 0.00040
Tl7 0.00111 -0.00005 0.00406
Tl8 -0.00073 -0.00037 0.00017
Tl9 -0.00121 -0.00009 0.00181
Tl10 0.00298 0.00007 -0.00153
Tl11 0.00100 -0.00177 0.03141
Tl12 -0.00250 -0.00004 -0.00036
Bi1 0.00113 0.00002 -0.00172
Bi2 -0.00049 0.00004 -0.00034
Bi3 -0.00039 0.00001 -0.00005
Bi4 0.00113 0.00009 -0.00247
Bi5 0.00048 0.00030 0.00187
Bi6 0.00186 0.00029 0.00013
Bi7 0.00019 0.00010 0.00007
Bi8 -0.00008 0.00000 -0.00068
Bi9 0.00091 0.00010 0.00101

Tl11 moved by 0.00173 -0.00083 0.01488; energy -502522.374173
Sb1 -0.00053 0.00002 0.00024
Sb2 -0.00077 0.00000 -0.00005
Sb3 -0.00049 0.00008 -0.00012
Sb4 -0.00065 -0.00004 0.00019
Sb5 -0.00101 0.00000 -0.00043
Sb6 0.00040 0.00004 0.00001
Sb7 0.00045 0.00000 -0.00026
Sb8 0.00052 0.00000 -0.00017
Sb9 0.00031 0.00003 0.00014
Sb10 0.00022 -0.00006 -0.00123
Sb11 -0.00009 0.00007 0.00003
Sb12 -0.00079 -0.00005 0.00035
Sb13 -0.00036 0.00007 0.00018
Sb14 -0.00024 -0.00006 -0.00036
Sb15 -0.00233 0.00040 -0.00069
Sb16 0.00025 -0.00003 0.00041
Sb17 0.00067 0.00002 -0.00028
Sb18 0.00070 -0.00004 0.00034
Sb19 0.00103 -0.00006 0.00029
Sb20 0.00110 0.00002 -0.00188
Sb21 -0.00040 -0.00009 0.00014
Sb22 -0.00068 0.00002 0.00041
Sb23 -0.00041 0.00007 -0.00004
Sb24 -0.00052 -0.00001 0.00018
Sb25 -0.00041 -0.00002 -0.00022
Sb26 -0.00069 0.00006 -0.00016
Sb27 0.00063 -0.00008 0.00024
Sb28 0.00067 -0.00006 -0.00041
Sb29 0.00068 0.00004 0.00022
Sb30 0.00051 -0.00002 0.00009
Sb31 0.00032 -0.00010 -0.00063
Sb32 0.00030 0.00001 0.00010
Sb33 -0.00407 -0.00087 0.01770
Sb34 -0.00025 0.00011 0.00066
Sb35 -0.00053 -0.00006 0.00146
Sb36 0.00000 -0.00008 -0.00018
Sb37 0.00058 -0.00002 0.00174
Sb38 0.00026 -0.00005 -0.00005
Sb39 -0.00001 0.00011 -0.00012
Tl1 -0.00008 0.00003 0.00147
Tl2 0.00586 0.00000 0.00704
Tl3 0.00604 -0.00055 0.00864
Tl4 -0.00070 -0.00010 0.00040
Tl5 -0.00009 -0.00025 -0.00027
Tl6 0.00041 0.00005 0.00098
Tl7 -0.00127 -0.00019 -0.00400
Tl8 0.00075 -0.00009 -0.00004
Tl9 -0.00037 -0.00003 0.00077
Tl10 -0.00304 0.00001 0.00121
Tl11 -0.00197 0.00180 -0.03126
Tl12 0.00390 -0.00033 -0.00062
Bi1 -0.00084 0.00004 0.00029
Bi2 -0.00045 0.00004 -0.00039
Bi3 -0.00038 0.00005 -0.00012
Bi4 -0.00062 0.00033 0.00154
Bi5 -0.00072 -0.00005 -0.00255
Bi6 -0.00132 -0.00033 -0.00074
Bi7 0.00029 0.00006 -0.00016
Bi8 -0.00018 0.00002 -0.00022
Bi9 0.00043 0.00012 0.00019

Tl12 moved by 0.00000 -0.01500 0.00000; energy -502522.374378
Sb1 -0.00049 0.00003 0.00024
Sb2 -0.00075 -0.00001 -0.00005
Sb3 -0.00055 0.00007 -0.00019
Sb4 -0.00059 -0.00003 0.00003
Sb5 -0.00093 0.00000 -0.00040
Sb6 0.00043 0.00003 0.00008
Sb7 0.00041 0.00002 -0.00026
Sb8 0.00045 0.00000 -0.00009
Sb9 0.00023 -0.00006 0.00036
Sb10 0.00013 0.00019 -0.00106
Sb11 -0.00012 0.00002 -0.00002
Sb12 -0.00079 0.00001 0.00039
Sb13 -0.00037 0.00007 0.00029
Sb14 -0.00024 -0.00005 -0.00017
Sb15 -0.00098 -0.00011 -0.00020
Sb16 0.00018 -0.00004 0.00042
Sb17 0.00069 -0.00002 -0.00032
Sb18 0.00069 -0.00005 0.00034
Sb19 0.00107 -0.00007 0.00004
Sb20 0.00129 -0.00038 -0.00159
Sb21 -0.00034 -0.00008 0.00020
Sb22 -0.00065 0.00002 0.00042
Sb23 -0.00043 0.00006 -0.00009
Sb24 -0.00048 -0.00001 0.00017
Sb25 -0.00040 0.00002 -0.00011
Sb26 -0.00078 0.00018 0.00005
Sb27 0.00066 -0.00009 0.00016
Sb28 0.00063 -0.00006 -0.00033
Sb29 0.00071 -0.00005 0.00011
Sb30 0.00057 -0.00010 0.00009
Sb31 0.00038 -0.00013 -0.00085
Sb32 0.00037 0.00007 0.00007
Sb33 0.00041 0.00193 0.00089
Sb34 -0.00035 0.00010 0.00036
Sb35 -0.00005 -0.00021 0.00084
Sb36 -0.00014 -0.00006 -0.00014
Sb37 -0.00006 0.00027 0.00132
Sb38 0.00036 -0.00009 -0.00015
Sb39 0.00003 0.00012 -0.00001
Tl1 0.00009 0.00006 0.00055
Tl2 0.00010 -0.00875 -0.00060
Tl3 0.00029 0.00022 -0.00057
Tl4 -0.00016 -0.00038 -0.00014
Tl5 -0.00056 -0.00606 0.00051
Tl6 0.00015 -0.00229 0.00065
Tl7 -0.00014 -0.00120 0.00021
Tl8 0.00009 -0.00015 0.00006
Tl9 -0.00070 0.00043 0.00126
Tl10 -0.00005 0.00002 -0.00009
Tl11 -0.00031 -0.00271 -0.00023
Tl12 0.00083 0.01510 -0.00019
Bi1 0.00011 0.00026 -0.00081
Bi2 -0.00043 0.00004 -0.00039
Bi3 -0.00040 0.00010 -0.00004
Bi4 0.00012 -0.00014 -0.00043
Bi5 -0.00015 0.00076 -0.00032
Bi6 0.00019 0.00279 -0.00051
Bi7 0.00027 0.00007 0.00005
Bi8 -0.00013 0.00002 -0.00051
Bi9 0.00062 0.00029 0.00073

Tl12 moved by 0.00000 0.01500 0.00000; energy -502522.374260
Sb1 -0.00055 0.00000 0.00024
Sb2 -0.00078 0.00000 -0.00007
Sb3 -0.00052 0.00003 -0.00008
Sb4 -0.00063 -0.00005 0.00015
Sb5 -0.00107 0.00000 -0.00047
Sb6 0.00044 0.00003 0.00000
Sb7 0.00040 0.00000 -0.00026
Sb8 0.00056 -0.00001 -0.00013
Sb9 0.00034 0.00015 0.00029
Sb10 0.00016 -0.00027 -0.00098
Sb11 -0.00006 0.00012 0.00017
Sb12 -0.00082 -0.00011 0.00040
Sb13 -0.00040 0.00007 0.00022
Sb14 -0.00025 -0.00009 -0.00023
Sb15 -0.00109 0.00084 -0.00023
Sb16 0.00032 -0.00001 0.00038
Sb17 0.00077 0.00002 -0.00035
Sb18 0.00066 0.00001 0.00034
Sb19 0.00099 -0.00002 0.00020
Sb20 0.00122 0.00047 -0.00152
Sb21 -0.00021 -0.00007 0.00014
Sb22 -0.00069 0.00001 0.00044
Sb23 -0.00045 0.00003 0.00000
Sb24 -0.00063 0.00001 0.00025
Sb25 -0.00049 -0.00007 -0.00013
Sb26 -0.00067 -0.00013 -0.00007
Sb27 0.00065 -0.00001 0.00023
Sb28 0.00070 0.00001 -0.00039
Sb29 0.00073 0.00012 0.00011
Sb30 0.00056 0.00008 0.00007
Sb31 0.00036 -0.00003 -0.00069
Sb32 0.00034 -0.00002 -0.00001
Sb33 0.00068 -0.00199 0.00095
Sb34 -0.00041 0.00013 0.00026
Sb35 -0.00003 0.00011 0.00088
Sb36 -0.00006 -0.00006 -0.00006
Sb37 -0.00019 -0.00033 0.00136
Sb38 0.00025 0.00006 -0.00014
Sb39 0.00019 0.00006 -0.00011
Tl1 0.00005 -0.00007 0.00055
Tl2 -0.00001 0.00872 -0.00043
Tl3 0.00013 -0.00033 -0.00044
Tl4 -0.00013 0.00023 -0.00015
Tl5 -0.00052 0.00549 0.00054
Tl6 0.00014 0.00236 0.00066
Tl7 0.00001 0.00095 -0.00016
Tl8 -0.00007 -0.00030 0.00007
Tl9 -0.00090 -0.00055 0.00131
Tl10 -0.00002 0.00005 -0.00018
Tl11 -0.00034 0.00280 -0.00022
Tl12 0.00047 -0.01548 -0.00051
Bi1 0.00028 -0.00019 -0.00062
Bi2 -0.00051 0.00004 -0.00034
Bi3 -0.00037 -0.00004 -0.00012
Bi4 0.00040 0.00055 -0.00053
Bi5 -0.00008 -0.00051 -0.00033
Bi6 0.00038 -0.00282 -0.00018
Bi7 0.00021 0.00009 -0.00013
Bi8 -0.00013 0.00001 -0.00039
Bi9 0.00069 -0.00007 0.00046

Tl12 moved by -0.01473 0.00286 0.00003; energy -502522.374207
Sb1 -0.00040 0.00001 0.00022
Sb2 -0.00075 0.00002 -0.00006
Sb3 -0.00043 0.00008 -0.00013
Sb4 -0.00058 -0.00001 0.00016
Sb5 -0.00116 -0.00001 -0.00050
Sb6 0.00034 0.00001 0.00003
Sb7 0.00035 0.00001 -0.00025
Sb8 0.00044 -0.00002 -0.00009
Sb9 0.00013 0.00000 0.00040
Sb10 0.00025 -0.00006 -0.00127
Sb11 -0.00002 0.00009 -0.00014
Sb12 -0.00078 -0.00005 0.00037
Sb13 -0.00039 0.00009 0.00025
Sb14 -0.00028 0.00000 -0.00027
Sb15 -0.00043 0.00049 0.00025
Sb16 0.00026 -0.00008 0.00040
Sb17 0.00067 -0.00002 -0.00028
Sb18 0.00059 -0.00001 0.00034
Sb19 0.00100 -0.00001 0.00027
Sb20 0.00072 0.00008 -0.00169
Sb21 -0.00018 -0.00012 0.00017
Sb22 -0.00072 0.00001 0.00042
Sb23 -0.00042 0.00003 0.00001
Sb24 -0.00056 0.00003 0.00016
Sb25 -0.00046 -0.00004 -0.00014
Sb26 -0.00027 -0.00004 -0.00019
Sb27 0.00067 -0.00003 0.00022
Sb28 0.00070 -0.00002 -0.00040
Sb29 0.00073 0.00004 0.00017
Sb30 0.00046 0.00001 0.00012
Sb31 0.00036 -0.00008 -0.00054
Sb32 0.00024 -0.00001 -0.00014
Sb33 -0.00445 -0.00060 0.00294
Sb34 -0.00033 0.00018 0.00038
Sb35 0.00023 -0.00003 0.00124
Sb36 -0.00005 -0.00009 -0.00001
Sb37 0.00042 -0.00010 0.00106
Sb38 0.00019 -0.00002 -0.00020
Sb39 0.00011 0.00003 -0.00011
Tl1 -0.00037 0.00007 0.00102
Tl2 -0.00052 0.00168 0.00722
Tl3 0.00063 -0.00016 0.00028
Tl4 -0.00059 -0.00012 0.00018
Tl5 -0.00197 0.00078 0.00547
Tl6 -0.00068 0.00045 -0.00228
Tl7 -0.00068 0.00027 -0.00024
Tl8 0.00007 -0.00030 0.00024
Tl9 0.00002 -0.00033 0.00092
Tl10 -0.00214 0.00005 -0.00053
Tl11 -0.00360 0.00062 -0.00298
Tl12 0.02507 -0.00290 -0.00318
Bi1 -0.01156 0.00002 -0.00188
Bi2 -0.00043 0.00007 -0.00040
Bi3 -0.00024 0.00002 -0.00015
Bi4 0.00085 0.00033 -0.00118
Bi5 -0.00020 0.00014 -0.00079
Bi6 -0.00055 -0.00064 -0.00470
Bi7 0.00005 0.00008 -0.00007
Bi8 -0.00009 0.00006 -0.00034
Bi9 0.00076 0.00004 0.00025

Tl12 moved by 0.01473 -0.00286 -0.00003; energy -502522.374298
Sb1 -0.00064 0.00002 0.00026
Sb2 -0.00077 -0.00003 -0.00007
Sb3 -0.00064 0.00002 -0.00015
Sb4 -0.00063 -0.00007 0.00002
Sb5 -0.00084 0.00001 -0.00038
Sb6 0.00053 0.00004 0.00005
Sb7 0.00046 0.00001 -0.00028
Sb8 0.00056 0.00000 -0.00014
Sb9 0.00043 0.00008 0.00025
Sb10 0.00004 -0.00002 -0.00076
Sb11 -0.00015 0.00006 0.00030
Sb12 -0.00084 -0.00005 0.00041
Sb13 -0.00038 0.00005 0.00025
Sb14 -0.00021 -0.00014 -0.00013
Sb15 -0.00166 0.00025 -0.00071
Sb16 0.00024 0.00003 0.00041
Sb17 0.00079 0.00002 -0.00039
Sb18 0.00076 -0.00002 0.00034
Sb19 0.00107 -0.00008 -0.00002
Sb20 0.00177 0.00001 -0.00142
Sb21 -0.00037 -0.00003 0.00019
Sb22 -0.00061 0.00001 0.00044
Sb23 -0.00046 0.00005 -0.00010
Sb24 -0.00054 -0.00003 0.00026
Sb25 -0.00043 -0.00001 -0.00010
Sb26 -0.00118 0.00010 0.00016
Sb27 0.00063 -0.00007 0.00016
Sb28 0.00064 -0.00003 -0.00032
Sb29 0.00071 0.00004 0.00005
Sb30 0.00067 -0.00003 0.00004
Sb31 0.00038 -0.00008 -0.00099
Sb32 0.00047 0.00005 0.00020
Sb33 0.00599 0.00056 -0.00122
Sb34 -0.00043 0.00004 0.00025
Sb35 -0.00032 -0.00007 0.00048
Sb36 -0.00014 -0.00004 -0.00018
Sb37 -0.00067 0.00004 0.00162
Sb38 0.00041 -0.00001 -0.00009
Sb39 0.00010 0.00015 0.00000
Tl1 0.00053 -0.00007 0.00009
Tl2 0.00028 -0.00179 -0.00801
Tl3 -0.00025 0.00005 -0.00127
Tl4 0.00029 -0.00003 -0.00048
Tl5 0.00105 -0.00129 -0.00443
Tl6 0.00105 -0.00035 0.00358
Tl7 0.00053 -0.00051 0.00029
Tl8 -0.00006 -0.00016 -0.00010
Tl9 -0.00163 0.00021 0.00166
Tl10 0.00209 0.00003 0.00025
Tl11 0.00297 -0.00059 0.00258
Tl12 -0.02326 0.00257 0.00232
Bi1 0.01111 0.00002 0.00042
Bi2 -0.00051 0.00001 -0.00033
Bi3 -0.00053 0.00004 -0.00002
Bi4 -0.00030 0.00008 0.00026
Bi5 -0.00003 0.00010 0.00012
Bi6 0.00110 0.00062 0.00405
Bi7 0.00042 0.00007 -0.00002
Bi8 -0.00018 -0.00004 -0.00056
Bi9 0.00056 0.00018 0.00093

Tl12 moved by -0.00173 0.00083 -0.01488; energy -502522.374128
Sb1 -0.00053 0.00002 0.00030
Sb2 -0.00079 0.00001 -0.00002
Sb3 -0.00050 0.00002 -0.00014
Sb4 -0.00066 -0.00009 0.00013
Sb5 -0.00099 0.00000 -0.00050
Sb6 0.00045 0.00004 -0.00005
Sb7 0.00043 0.00001 -0.00035
Sb8 0.00048 0.00001 -0.00010
Sb9 0.00016 0.00008 0.00014
Sb10 0.00001 -0.00003 -0.00110
Sb11 -0.00022 0.00015 0.00026
Sb12 -0.00077 -0.00006 0.00039
Sb13 -0.00047 0.00006 0.00018
Sb14 -0.00027 -0.00009 0.00009
Sb15 -0.00039 0.00045 -0.00014
Sb16 0.00025 -0.00003 0.00042
Sb17 0.00072 0.00002 -0.00031
Sb18 0.00073 0.00000 0.00018
Sb19 0.00123 -0.00002 -0.00024
Sb20 0.00123 0.00007 -0.00214
Sb21 0.00001 -0.00011 0.00001
Sb22 -0.00069 -0.00002 0.00042
Sb23 -0.00046 0.00000 -0.00004
Sb24 -0.00056 -0.00001 0.00024
Sb25 -0.00040 -0.00002 -0.00012
Sb26 -0.00078 -0.00001 0.00028
Sb27 0.00065 -0.00001 0.00019
Sb28 0.00066 -0.00001 -0.00038
Sb29 0.00071 0.00006 0.00012
Sb30 0.00057 0.00003 0.00016
Sb31 0.00072 -0.00006 -0.00128
Sb32 0.00038 0.00001 -0.00002
Sb33 0.00165 -0.00025 -0.00013
Sb34 -0.00042 0.00010 0.00015
Sb35 0.00003 -0.00005 0.00113
Sb36 -0.00017 -0.00005 -0.00005
Sb37 -0.00085 -0.00005 0.00216
Sb38 0.00025 0.00000 -0.00019
Sb39 0.00023 0.00006 -0.00002
Tl1 -0.00003 0.00001 0.00075
Tl2 0.00657 0.00030 -0.00818
Tl3 0.00020 -0.00004 -0.00034
Tl4 -0.00068 -0.00013 -0.00012
Tl5 0.00377 0.00020 -0.00180
Tl6 -0.00209 0.00009 -0.00141
Tl7 0.00112 0.00017 0.00021
Tl8 0.00028 -0.00024 0.00008
Tl9 -0.00124 -0.00037 0.00122
Tl10 0.00063 0.00005 -0.00072
Tl11 -0.00291 0.00017 -0.00020
Tl12 0.00070 -0.00087 0.03227
Bi1 -0.00310 -0.00002 0.00053
Bi2 -0.00043 0.00003 -0.00036
Bi3 -0.00038 0.00001 0.00013
Bi4 0.00085 0.00021 -0.00152
Bi5 -0.00063 0.00024 -0.00080
Bi6 -0.00488 -0.00026 -0.01980
Bi7 0.00020 0.00010 0.00000
Bi8 -0.00014 0.00002 -0.00037
Bi9 0.00057 0.00010 0.00080

Tl12 moved by 0.00173 -0.00083 0.01488; energy -502522.374242
Sb1 -0.00051 0.00001 0.00019
Sb2 -0.00073 -0.00002 -0.00011
Sb3 -0.00057 0.00008 -0.00013
Sb4 -0.00056 0.00001 0.00005
Sb5 -0.00101 0.00000 -0.00038
Sb6 0.00042 0.00002 0.00012
Sb7 0.00038 0.00000 -0.00017
Sb8 0.00052 -0.00002 -0.00013
Sb9 0.00040 0.00000 0.00050
Sb10 0.00028 -0.00005 -0.00095
Sb11 0.00004 0.00000 -0.00011
Sb12 -0.00084 -0.00004 0.00040
Sb13 -0.00031 0.00008 0.00033
Sb14 -0.00021 -0.00005 -0.00048
Sb15 -0.00170 0.00029 -0.00031
Sb16 0.00024 -0.00002 0.00038
Sb17 0.00074 -0.00002 -0.00037
Sb18 0.00063 -0.00003 0.00050
Sb19 0.00084 -0.00007 0.00049
Sb20 0.00127 0.00002 -0.00098
Sb21 -0.00056 -0.00004 0.00034
Sb22 -0.00065 0.00005 0.00044
Sb23 -0.00042 0.00008 -0.00005
Sb24 -0.00055 0.00000 0.00019
Sb25 -0.00049 -0.00003 -0.00012
Sb26 -0.00068 0.00007 -0.00031
Sb27 0.00065 -0.00009 0.00020
Sb28 0.00068 -0.00004 -0.00033
Sb29 0.00074 0.00002 0.00009
Sb30 0.00056 -0.00005 0.00000
Sb31 0.00003 -0.00010 -0.00026
Sb32 0.00033 0.00004 0.00007
Sb33 -0.00052 0.00019 0.00200
Sb34 -0.00033 0.00013 0.00047
Sb35 -0.00012 -0.00005 0.00058
Sb36 -0.00002 -0.00008 -0.00015
Sb37 0.00062 -0.00001 0.00053
Sb38 0.00035 -0.00003 -0.00010
Sb39 -0.00001 0.00011 -0.00010
Tl1 0.00016 -0.00001 0.00036
Tl2 -0.00650 -0.00029 0.00733
Tl3 0.00021 -0.00007 -0.00064
Tl4 0.00039 -0.00003 -0.00017
Tl5 -0.00480 -0.00079 0.00274
Tl6 0.00237 -0.00002 0.00276
Tl7 -0.00123 -0.00041 -0.00018
Tl8 -0.00027 -0.00022 0.00006
Tl9 -0.00038 0.00025 0.00136
Tl10 -0.00069 0.00003 0.00044
Tl11 0.00220 -0.00009 -0.00031
Tl12 0.00039 0.00047 -0.03434
Bi1 0.00344 0.00009 -0.00193
Bi2 -0.00051 0.00006 -0.00037
Bi3 -0.00039 0.00005 -0.00030
Bi4 -0.00030 0.00020 0.00062
Bi5 0.00040 0.00001 0.00013
Bi6 0.00569 0.00025 0.02035
Bi7 0.00028 0.00005 -0.00009
Bi8 -0.00013 0.00001 -0.00053
Bi9 0.00074 0.00012 0.00039

Bi1 moved by 0.00000 -0.01500 0.00000; energy -502522.374103
Sb1 -0.00052 -0.00003 0.00026
Sb2 -0.00072 -0.00005 -0.00001
Sb3 -0.00051 0.00007 -0.00010
Sb4 -0.00066 -0.00005 0.00012
Sb5 -0.00093 -0.00012 -0.00047
Sb6 0.00043 0.00004 0.00005
Sb7 0.00048 0.00001 -0.00023
Sb8 0.00053 -0.00003 -0.00012
Sb9 0.00029 0.00002 0.00024
Sb10 0.00016 -0.00011 -0.00093
Sb11 -0.00017 0.00019 0.00015
Sb12 -0.00075 -0.00003 0.00033
Sb13 -0.00036 0.00007 0.00029
Sb14 -0.00030 -0.00012 -0.00026
Sb15 -0.00084 0.00229 -0.00028
Sb16 0.00017 -0.00006 0.00037
Sb17 0.00069 -0.00006 -0.00029
Sb18 0.00070 0.00000 0.00032
Sb19 0.00107 -0.00028 0.00015
Sb20 0.00121 0.00044 -0.00156
Sb21 -0.00035 -0.00027 0.00015
Sb22 -0.00074 0.00004 0.00039
Sb23 -0.00044 0.00006 -0.00002
Sb24 -0.00053 -0.00001 0.00017
Sb25 -0.00044 0.00003 -0.00020
Sb26 -0.00072 0.00023 0.00000
Sb27 0.00069 -0.00004 0.00021
Sb28 0.00067 -0.00008 -0.00042
Sb29 0.00068 -0.00009 0.00020
Sb30 0.00053 -0.00029 0.00011
Sb31 0.00039 -0.00080 -0.00074
Sb32 0.00046 0.00010 0.00004
Sb33 0.00071 0.00114 0.00081
Sb34 -0.00038 0.00012 0.00031
Sb35 0.00006 -0.00032 0.00093
Sb36 -0.00009 -0.00007 -0.00007
Sb37 -0.00019 -0.00051 0.00129
Sb38 0.00032 -0.00002 -0.00017
Sb39 0.00003 0.00003 -0.00006
Tl1 -0.00009 -0.00136 0.00047
Tl2 -0.00007 0.00032 -0.00028
Tl3 0.00029 -0.00111 -0.00043
Tl4 -0.00009 0.00051 -0.00016
Tl5 -0.00020 -0.00686 0.00059
Tl6 0.00051 -0.02062 0.00019
Tl7 -0.00080 -0.01677 0.00025
Tl8 -0.00002 -0.00042 0.00009
Tl9 -0.00095 0.00107 0.00134
Tl10 -0.00011 -0.00019 -0.00005
Tl11 -0.00038 0.00047 -0.00022
Tl12 0.00075 0.00004 -0.00053
Bi1 0.00043 0.04093 -0.00066
Bi2 -0.00050 0.00009 -0.00042
Bi3 -0.00038 0.00002 -0.00004
Bi4 0.00024 -0.00065 -0.00053
Bi5 -0.00019 0.00219 -0.00037
Bi6 0.00020 -0.00104 -0.00018
Bi7 0.00029 0.00017 -0.00007
Bi8 -0.00011 0.00003 -0.00040
Bi9 0.00058 0.00175 0.00049

Bi1 moved by 0.00000 0.01500 0.00000; energy -502522.374158
Sb1 -0.00053 0.00006 0.00022
Sb2 -0.00080 0.00004 -0.00011
Sb3 -0.00056 0.00003 -0.00017
Sb4 -0.00056 -0.00003 0.00007
Sb5 -0.00107 0.00013 -0.00043
Sb6 0.00044 0.00001 0.00003
Sb7 0.00033 0.00001 -0.00029
Sb8 0.00048 0.00002 -0.00010
Sb9 0.00028 0.00006 0.00041
Sb10 0.00012 0.00003 -0.00112
Sb11 0.00000 -0.00005 0.00001
Sb12 -0.00086 -0.00007 0.00045
Sb13 -0.00043 0.00007 0.00022
Sb14 -0.00020 -0.00002 -0.00013
Sb15 -0.00122 -0.00156 -0.00021
Sb16 0.00033 0.00001 0.00044
Sb17 0.00078 0.00006 -0.00038
Sb18 0.00065 -0.00003 0.00036
Sb19 0.00100 0.00019 0.00009
Sb20 0.00130 -0.00035 -0.00157
Sb21 -0.00021 0.00012 0.00020
Sb22 -0.00060 -0.00002 0.00046
Sb23 -0.00044 0.00003 -0.00007
Sb24 -0.00058 0.00000 0.00025
Sb25 -0.00045 -0.00008 -0.00005
Sb26 -0.00072 -0.00018 -0.00002
Sb27 0.00062 -0.00006 0.00018
Sb28 0.00067 0.00002 -0.00029
Sb29 0.00077 0.00016 0.00002
Sb30 0.00060 0.00028 0.00005
Sb31 0.00038 0.00065 -0.00078
Sb32 0.00026 -0.00005 0.00002
Sb33 0.00052 -0.00120 0.00103
Sb34 -0.00037 0.00011 0.00031
Sb35 -0.00011 0.00021 0.00079
Sb36 -0.00010 -0.00005 -0.00012
Sb37 -0.00007 0.00046 0.00137
Sb38 0.00029 -0.00001 -0.00012
Sb39 0.00019 0.00015 -0.00005
Tl1 0.00021 0.00136 0.00059
Tl2 -0.00007 -0.00034 -0.00044
Tl3 0.00011 0.00100 -0.00058
Tl4 -0.00020 -0.00067 -0.00015
Tl5 -0.00043 0.00629 0.00077
Tl6 0.00044 0.02068 0.00015
Tl7 -0.00025 0.01652 0.00020
Tl8 0.00004 -0.00003 0.00004
Tl9 -0.00068 -0.00119 0.00129
Tl10 0.00004 0.00027 -0.00020
Tl11 -0.00038 -0.00038 -0.00025
Tl12 0.00066 -0.00041 -0.00043
Bi1 -0.00010 -0.04085 -0.00057
Bi2 -0.00044 -0.00001 -0.00031
Bi3 -0.00039 0.00004 -0.00013
Bi4 0.00028 0.00107 -0.00041
Bi5 0.00001 -0.00194 -0.00034
Bi6 0.00032 0.00101 -0.00042
Bi7 0.00019 -0.00002 -0.00002
Bi8 -0.00016 0.00000 -0.00050
Bi9 0.00071 -0.00153 0.00075

Bi1 moved by -0.01473 0.00286 0.00003; energy -502522.374252
Sb1 -0.00071 0.00000 0.00019
Sb2 -0.00089 -0.00004 -0.00006
Sb3 -0.00044 -0.00002 -0.00013
Sb4 -0.00077 -0.00002 0.00011
Sb5 -0.00097 0.00005 -0.00034
Sb6 0.00046 0.00003 -0.00003
Sb7 0.00046 0.00005 -0.00026
Sb8 0.00056 -0.00003 0.00007
Sb9 -0.00004 0.00000 0.00022
Sb10 0.00010 -0.00011 -0.00055
Sb11 0.00017 0.00008 0.00008
Sb12 -0.00081 -0.00005 0.00038
Sb13 -0.00041 -0.00001 0.00030
Sb14 -0.00011 0.00000 -0.00025
Sb15 -0.00035 0.00006 -0.00015
Sb16 0.00027 0.00004 0.00038
Sb17 0.00082 0.00001 -0.00029
Sb18 0.00072 0.00000 0.00022
Sb19 0.00127 0.00001 0.00049
Sb20 0.00094 -0.00013 -0.00117
Sb21 -0.00048 -0.00004 0.00012
Sb22 -0.00070 0.00002 0.00041
Sb23 -0.00049 0.00004 -0.00005
Sb24 -0.00072 0.00001 0.00021
Sb25 -0.00060 0.00000 -0.00022
Sb26 -0.00108 0.00002 -0.00013
Sb27 0.00077 -0.00005 0.00019
Sb28 0.00071 -0.00004 -0.00032
Sb29 0.00077 0.00006 0.00011
Sb30 0.00052 0.00000 0.00014
Sb31 0.00006 0.00014 -0.00170
Sb32 0.00011 0.00004 -0.00014
Sb33 -0.00431 -0.00015 0.00219
Sb34 -0.00037 0.00008 0.00039
Sb35 -0.00234 0.00003 0.00019
Sb36 -0.00008 -0.00002 -0.00005
Sb37 0.00107 0.00007 0.00312
Sb38 0.00031 0.00002 -0.00015
Sb39 0.00011 0.00016 -0.00023
Tl1 -0.00069 0.00014 0.00007
Tl2 -0.00010 0.00011 -0.00095
Tl3 0.00097 0.00012 -0.00118
Tl4 0.00015 -0.00019 0.00009
Tl5 -0.00035 0.00091 -0.00345
Tl6 -0.00366 0.00392 0.01383
Tl7 -0.01418 0.00294 0.00794
Tl8 0.00010 -0.00018 0.00035
Tl9 -0.00103 -0.00019 0.00379
Tl10 -0.00664 -0.00005 -0.00938
Tl11 0.00092 0.00000 0.00057
Tl12 -0.01030 -0.00029 -0.00238
Bi1 0.04100 -0.00750 -0.00918
Bi2 -0.00048 0.00001 -0.00038
Bi3 -0.00033 -0.00001 -0.00008
Bi4 -0.00091 0.00031 -0.00010
Bi5 0.00003 -0.00030 -0.00081
Bi6 0.00003 0.00016 -0.00054
Bi7 0.00021 0.00003 -0.00007
Bi8 -0.00007 -0.00003 -0.00045
Bi9 0.00185 -0.00024 -0.00094

Bi1 moved by 0.01473 -0.00286 -0.00003; energy -502522.373994
Sb1 -0.00033 0.00003 0.00029
Sb2 -0.00064 0.00003 -0.00007
Sb3 -0.00062 0.00011 -0.00014
Sb4 -0.00045 -0.00006 0.00008
Sb5 -0.00103 -0.00005 -0.00052
Sb6 0.00041 0.00002 0.00010
Sb7 0.00035 -0.00003 -0.00026
Sb8 0.00043 0.00001 -0.00031
Sb9 0.00059 0.00009 0.00042
Sb10 0.00019 0.00003 -0.00151
Sb11 -0.00035 0.00006 0.00008
Sb12 -0.00080 -0.00005 0.00041
Sb13 -0.00037 0.00014 0.00020
Sb14 -0.00037 -0.00014 -0.00015
Sb15 -0.00170 0.00069 -0.00030
Sb16 0.00023 -0.00009 0.00042
Sb17 0.00064 -0.00001 -0.00038
Sb18 0.00064 -0.00003 0.00046
Sb19 0.00080 -0.00010 -0.00024
Sb20 0.00155 0.00022 -0.00195
Sb21 -0.00007 -0.00011 0.00022
Sb22 -0.00063 0.00001 0.00045
Sb23 -0.00038 0.00004 -0.00003
Sb24 -0.00040 -0.00001 0.00021
Sb25 -0.00029 -0.00005 -0.00002
Sb26 -0.00036 0.00004 0.00011
Sb27 0.00053 -0.00005 0.00020
Sb28 0.00062 -0.00001 -0.00040
Sb29 0.00067 0.00002 0.00010
Sb30 0.00061 -0.00002 0.00001
Sb31 0.00066 -0.00031 0.00016
Sb32 0.00060 0.00001 0.00020
Sb33 0.00540 0.00010 -0.00037
Sb34 -0.00039 0.00014 0.00022
Sb35 0.00222 -0.00014 0.00157
Sb36 -0.00011 -0.00010 -0.00014
Sb37 -0.00128 -0.00013 -0.00038
Sb38 0.00030 -0.00005 -0.00014
Sb39 0.00011 0.00002 0.00012
Tl1 0.00083 -0.00013 0.00106
Tl2 -0.00003 -0.00016 0.00029
Tl3 -0.00054 -0.00023 0.00013
Tl4 -0.00045 0.00003 -0.00040
Tl5 -0.00048 -0.00155 0.00456
Tl6 0.00410 -0.00408 -0.01269
Tl7 0.01353 -0.00288 -0.00756
Tl8 -0.00008 -0.00027 -0.00021
Tl9 -0.00055 0.00006 -0.00117
Tl10 0.00617 0.00011 0.00869
Tl11 -0.00173 0.00008 -0.00108
Tl12 0.01242 -0.00004 0.00145
Bi1 -0.04047 0.00755 0.00782
Bi2 -0.00046 0.00007 -0.00035
Bi3 -0.00044 0.00006 -0.00009
Bi4 0.00141 0.00010 -0.00083
Bi5 -0.00028 0.00054 0.00012
Bi6 0.00053 -0.00019 -0.00009
Bi7 0.00026 0.00013 -0.00002
Bi8 -0.00018 0.00005 -0.00045
Bi9 -0.00053 0.00046 0.00211

Bi1 moved by -0.00173 0.00083 -0.01488; energy -502522.374121
Sb1 -0.00068 -0.00006 0.00012
Sb2 -0.00081 0.00001 -0.00003
Sb3 -0.00049 0.00010 -0.00021
Sb4 -0.00057 -0.00005 0.00011
Sb5 -0.00038 -0.00005 -0.00053
Sb6 0.00049 0.00002 -0.00002
Sb7 0.00047 0.00010 -0.00020
Sb8 0.00069 0.00007 -0.00010
Sb9 0.00053 0.00009 0.00047
Sb10 0.00050 0.00002 -0.00069
Sb11 -0.00013 0.00008 0.00018
Sb12 -0.00086 0.00000 0.00042
Sb13 -0.00049 0.00004 0.00027
Sb14 -0.00030 -0.00012 -0.00039
Sb15 -0.00147 0.00028 0.00087
Sb16 0.00032 -0.00006 0.00043
Sb17 0.00082 -0.00002 -0.00047
Sb18 0.00062 0.00001 0.00039
Sb19 0.00088 0.00007 0.00011
Sb20 0.00157 0.00007 -0.00117
Sb21 -0.00018 -0.00009 0.00009
Sb22 -0.00063 -0.00003 0.00048
Sb23 -0.00053 0.00000 -0.00001
Sb24 -0.00075 0.00002 0.00022
Sb25 -0.00059 -0.00010 -0.00015
Sb26 -0.00142 -0.00005 0.00020
Sb27 0.00077 -0.00002 0.00030
Sb28 0.00070 -0.00001 -0.00041
Sb29 0.00070 0.00003 0.00008
Sb30 0.00048 0.00001 -0.00041
Sb31 -0.00039 0.00002 -0.00174
Sb32 0.00050 -0.00004 0.00015
Sb33 0.00161 0.00012 0.00238
Sb34 -0.00036 0.00015 0.00032
Sb35 0.00034 -0.00007 0.00231
Sb36 0.00010 -0.00009 0.00001
Sb37 0.00029 -0.00002 0.00178
Sb38 0.00028 -0.00001 -0.00009
Sb39 0.00022 0.00010 -0.00028
Tl1 -0.00023 0.00023 0.00077
Tl2 -0.00071 0.00016 -0.00100
Tl3 0.00027 -0.00007 -0.00023
Tl4 0.00002 -0.00024 -0.00042
Tl5 -0.00350 0.00001 -0.00812
Tl6 0.00870 0.00108 -0.01681
Tl7 0.00709 0.00088 -0.00327
Tl8 0.00026 -0.00018 -0.00047
Tl9 -0.00094 -0.00006 -0.00425
Tl10 -0.00650 -0.00013 -0.00809
Tl11 -0.00077 0.00005 -0.00109
Tl12 -0.00180 -0.00030 0.00065
Bi1 -0.00358 -0.00227 0.03910
Bi2 -0.00057 0.00007 -0.00045
Bi3 -0.00047 -0.00002 -0.00015
Bi4 -0.00004 0.00041 -0.00011
Bi5 0.00271 0.00006 -0.00128
Bi6 -0.00096 -0.00019 -0.00103
Bi7 -0.00001 0.00003 -0.00025
Bi8 -0.00013 0.00004 -0.00013
Bi9 -0.00067 -0.00006 0.00188

Bi1 moved by 0.00173 -0.00083 0.01488; energy -502522.374157
Sb1 -0.00035 0.00009 0.00037
Sb2 -0.00071 -0.00002 -0.00010
Sb3 -0.00058 0.00000 -0.00006
Sb4 -0.00064 -0.00004 0.00008
Sb5 -0.00161 0.00005 -0.00034
Sb6 0.00038 0.00004 0.00010
Sb7 0.00034 -0.00008 -0.00033
Sb8 0.00031 -0.00008 -0.00012
Sb9 0.00003 0.00000 0.00017
Sb10 -0.00021 -0.00009 -0.00135
Sb11 -0.00004 0.00006 -0.00004
Sb12 -0.00075 -0.00010 0.00037
Sb13 -0.00029 0.00009 0.00024
Sb14 -0.00020 -0.00002 -0.00001
Sb15 -0.00057 0.00045 -0.00129
Sb16 0.00018 0.00001 0.00037
Sb17 0.00065 0.00003 -0.00020
Sb18 0.00073 -0.00005 0.00029
Sb19 0.00120 -0.00016 0.00014
Sb20 0.00093 0.00002 -0.00196
Sb21 -0.00037 -0.00006 0.00025
Sb22 -0.00071 0.00005 0.00038
Sb23 -0.00035 0.00009 -0.00008
Sb24 -0.00036 -0.00003 0.00020
Sb25 -0.00031 0.00004 -0.00009
Sb26 -0.00004 0.00011 -0.00021
Sb27 0.00053 -0.00007 0.00009
Sb28 0.00063 -0.00004 -0.00031
Sb29 0.00075 0.00005 0.00013
Sb30 0.00065 -0.00002 0.00055
Sb31 0.00112 -0.00017 0.00016
Sb32 0.00021 0.00009 -0.00010
Sb33 -0.00042 -0.00018 -0.00056
Sb34 -0.00039 0.00007 0.00030
Sb35 -0.00044 -0.00003 -0.00063
Sb36 -0.00030 -0.00003 -0.00020
Sb37 -0.00050 -0.00004 0.00094
Sb38 0.00032 -0.00002 -0.00020
Sb39 0.00000 0.00008 0.00017
Tl1 0.00039 -0.00023 0.00037
Tl2 0.00056 -0.00018 0.00027
Tl3 0.00016 -0.00005 -0.00078
Tl4 -0.00032 0.00008 0.00013
Tl5 0.00288 -0.00061 0.00937
Tl6 -0.00796 -0.00091 0.01792
Tl7 -0.00735 -0.00116 0.00330
Tl8 -0.00025 -0.00027 0.00062
Tl9 -0.00076 -0.00005 0.00718
Tl10 0.00600 0.00020 0.00754
Tl11 0.00000 0.00004 0.00060
Tl12 0.00321 -0.00007 -0.00163
Bi1 0.00390 0.00229 -0.04050
Bi2 -0.00037 0.00002 -0.00028
Bi3 -0.00030 0.00008 -0.00001
Bi4 0.00053 0.00001 -0.00091
Bi5 -0.00297 0.00019 0.00061
Bi6 0.00153 0.00016 0.00041
Bi7 0.00048 0.00012 0.00015
Bi8 -0.00014 -0.00003 -0.00076
Bi9 0.00196 0.00028 -0.00066

Bi2 moved by 0.00000 -0.01500 0.00000; energy -502522.373881
Sb1 -0.00049 -0.00037 0.00025
Sb2 -0.00080 -0.00027 -0.00013
Sb3 -0.00052 -0.00790 -0.00013
Sb4 -0.00059 -0.00059 0.00009
Sb5 -0.00098 -0.00015 -0.00042
Sb6 0.00041 0.00074 0.00013
Sb7 0.00041 0.00103 -0.00017
Sb8 0.00051 0.00067 -0.00011
Sb9 0.00028 0.00034 0.00033
Sb10 0.00016 -0.00003 -0.00103
Sb11 -0.00005 0.00052 -0.00001
Sb12 -0.00083 -0.00811 0.00037
Sb13 -0.00033 -0.00051 0.00018
Sb14 -0.00024 -0.00032 -0.00023
Sb15 -0.00098 0.00023 -0.00023
Sb16 0.00102 -0.05510 -0.00053
Sb17 0.00070 0.00241 -0.00017
Sb18 0.00066 0.00026 0.00034
Sb19 0.00105 0.00017 0.00008
Sb20 0.00123 0.00016 -0.00158
Sb21 -0.00026 0.00021 0.00020
Sb22 -0.00068 -0.00180 0.00036
Sb23 -0.00048 -0.00019 -0.00014
Sb24 -0.00053 -0.00168 0.00019
Sb25 -0.00043 -0.00118 -0.00008
Sb26 -0.00076 -0.00021 0.00011
Sb27 0.00078 -0.00589 0.00029
Sb28 0.00065 0.00069 -0.00029
Sb29 0.00075 0.00242 0.00007
Sb30 0.00056 0.00029 0.00007
Sb31 0.00040 0.00005 -0.00088
Sb32 0.00027 0.00051 -0.00002
Sb33 0.00059 0.00000 0.00092
Sb34 -0.00036 -0.00103 0.00032
Sb35 -0.00001 -0.00009 0.00087
Sb36 -0.00009 0.00401 -0.00010
Sb37 -0.00011 -0.00014 0.00132
Sb38 0.00021 0.00033 -0.00015
Sb39 0.00009 0.00135 -0.00001
Tl1 0.00009 -0.00004 0.00061
Tl2 -0.00009 -0.00001 -0.00036
Tl3 0.00021 -0.00003 -0.00049
Tl4 -0.00018 -0.00009 -0.00016
Tl5 -0.00048 -0.00032 0.00045
Tl6 0.00018 0.00003 0.00069
Tl7 -0.00004 -0.00012 0.00004
Tl8 -0.00003 -0.00023 0.00004
Tl9 -0.00082 -0.00009 0.00131
Tl10 -0.00006 -0.00001 -0.00013
Tl11 -0.00038 -0.00001 -0.00025
Tl12 0.00075 -0.00019 -0.00051
Bi1 0.00012 0.00008 -0.00068
Bi2 -0.00132 0.07084 0.00039
Bi3 -0.00038 -0.00041 -0.00003
Bi4 0.00025 0.00025 -0.00051
Bi5 -0.00012 0.00010 -0.00034
Bi6 0.00031 0.00003 -0.00023
Bi7 0.00023 -0.00029 -0.00003
Bi8 -0.00008 -0.00043 -0.00046
Bi9 0.00060 0.00005 0.00063

Bi2 moved by 0.00000 0.01500 0.00000; energy -502522.373922
Sb1 -0.00051 0.00040 0.00027
Sb2 -0.00075 0.00026 0.00000
Sb3 -0.00057 0.00800 -0.00007
Sb4 -0.00064 0.00051 0.00011
Sb5 -0.00102 0.00015 -0.00046
Sb6 0.00046 -0.00069 -0.00004
Sb7 0.00040 -0.00102 -0.00044
Sb8 0.00050 -0.00068 -0.00012
Sb9 0.00028 -0.00025 0.00031
Sb10 0.00013 -0.00005 -0.00101
Sb11 -0.00013 -0.00037 0.00017
Sb12 -0.00083 0.00801 0.00041
Sb13 -0.00043 0.00064 0.00029
Sb14 -0.00024 0.00018 -0.00016
Sb15 -0.00109 0.00050 -0.00024
Sb16 0.00101 0.05504 -0.00067
Sb17 0.00064 -0.00241 -0.00032
Sb18 0.00071 -0.00030 0.00034
Sb19 0.00102 -0.00026 0.00016
Sb20 0.00127 -0.00007 -0.00153
Sb21 -0.00030 -0.00036 0.00016
Sb22 -0.00070 0.00182 0.00052
Sb23 -0.00046 0.00027 0.00003
Sb24 -0.00055 0.00167 0.00025
Sb25 -0.00046 0.00114 -0.00016
Sb26 -0.00069 0.00027 -0.00013
Sb27 0.00071 0.00579 0.00017
Sb28 0.00066 -0.00075 -0.00044
Sb29 0.00069 -0.00235 0.00013
Sb30 0.00058 -0.00031 0.00008
Sb31 0.00035 -0.00021 -0.00066
Sb32 0.00042 -0.00047 0.00007
Sb33 0.00056 -0.00006 0.00092
Sb34 -0.00040 0.00126 0.00031
Sb35 -0.00008 -0.00001 0.00084
Sb36 -0.00012 -0.00413 -0.00013
Sb37 -0.00013 0.00009 0.00137
Sb38 0.00038 -0.00036 -0.00015
Sb39 0.00014 -0.00118 -0.00010
Tl1 0.00006 0.00004 0.00050
Tl2 -0.00004 -0.00001 -0.00034
Tl3 0.00019 -0.00008 -0.00052
Tl4 -0.00011 -0.00007 -0.00011
Tl5 -0.00044 -0.00025 0.00046
Tl6 0.00019 0.00004 0.00070
Tl7 -0.00008 -0.00012 -0.00001
Tl8 0.00005 -0.00023 0.00011
Tl9 -0.00078 -0.00002 0.00127
Tl10 -0.00001 0.00008 -0.00015
Tl11 -0.00037 0.00009 -0.00025
Tl12 0.00069 -0.00019 -0.00047
Bi1 0.00016 -0.00002 -0.00074
Bi2 -0.00117 -0.07076 0.00069
Bi3 -0.00039 0.00047 -0.00012
Bi4 0.00026 0.00016 -0.00043
Bi5 -0.00011 0.00014 -0.00034
Bi6 0.00028 -0.00006 -0.00035
Bi7 0.00027 0.00045 -0.00005
Bi8 -0.00018 0.00045 -0.00045
Bi9 0.00072 0.00017 0.00056

Bi2 moved by -0.01473 0.00286 0.00003; energy -502522.373817
Sb1 0.00131 0.00009 -0.00063
Sb2 -0.00895 0.00005 0.00261
Sb3 -0.00606 0.00159 0.00507
Sb4 -0.00161 0.00012 0.00002
Sb5 -0.00137 -0.00005 -0.00047
Sb6 0.00207 -0.00011 -0.00090
Sb7 0.00012 -0.00020 -0.00304
Sb8 0.00102 -0.00019 -0.00039
Sb9 0.00062 -0.00002 0.00038
Sb10 0.00040 -0.00004 -0.00099
Sb11 0.00018 -0.00001 0.00027
Sb12 -0.00648 0.00148 0.00219
Sb13 0.00100 0.00020 -0.00033
Sb14 -0.00059 0.00004 -0.00028
Sb15 -0.00108 0.00027 -0.00006
Sb16 -0.02545 0.01017 0.02455
Sb17 0.00239 -0.00037 0.00239
Sb18 0.00133 -0.00008 0.00064
Sb19 0.00146 -0.00007 0.00027
Sb20 0.00127 -0.00001 -0.00158
Sb21 0.00028 -0.00007 0.00010
Sb22 -0.00742 0.00039 -0.00109
Sb23 -0.00799 0.00013 0.00252
Sb24 -0.00694 0.00031 -0.00403
Sb25 -0.00124 0.00019 -0.00046
Sb26 -0.00082 0.00005 0.00001
Sb27 -0.03304 0.00104 -0.02302
Sb28 0.00285 -0.00021 -0.00063
Sb29 0.00321 -0.00041 0.00032
Sb30 0.00080 -0.00002 0.00000
Sb31 0.00048 -0.00006 -0.00072
Sb32 0.00102 -0.00010 -0.00033
Sb33 0.00047 -0.00004 0.00094
Sb34 -0.00115 0.00036 0.00081
Sb35 -0.00020 -0.00006 0.00083
Sb36 0.00481 -0.00082 -0.00067
Sb37 -0.00021 -0.00002 0.00132
Sb38 0.00127 -0.00011 0.00036
Sb39 0.00041 -0.00019 -0.00011
Tl1 0.00017 -0.00001 0.00046
Tl2 -0.00005 -0.00001 -0.00033
Tl3 0.00021 -0.00009 -0.00049
Tl4 -0.00006 -0.00003 -0.00012
Tl5 -0.00041 -0.00029 0.00041
Tl6 0.00026 0.00008 0.00070
Tl7 -0.00011 -0.00012 0.00004
Tl8 -0.00014 -0.00020 0.00001
Tl9 -0.00084 0.00001 0.00132
Tl10 -0.00002 0.00005 -0.00011
Tl11 -0.00033 0.00007 -0.00028
Tl12 0.00076 -0.00015 -0.00045
Bi1 0.00013 -0.00001 -0.00081
Bi2 0.08386 -0.01322 -0.00497
Bi3 -0.00103 0.00007 0.00009
Bi4 0.00012 0.00022 -0.00058
Bi5 -0.00016 0.00011 -0.00030
Bi6 0.00022 -0.00001 -0.00023
Bi7 -0.00020 0.00013 -0.00052
Bi8 -0.00111 0.00009 -0.00030
Bi9 0.00054 0.00010 0.00063

Bi2 moved by 0.01473 -0.00286 -0.00003; energy -502522.373779
Sb1 -0.00236 -0.00006 0.00111
Sb2 0.00757 -0.00009 -0.00284
Sb3 0.00497 -0.00150 -0.00526
Sb4 0.00040 -0.00020 0.00017
Sb5 -0.00063 0.00006 -0.00041
Sb6 -0.00119 0.00017 0.00103
Sb7 0.00092 0.00022 0.00273
Sb8 -0.00002 0.00018 0.00016
Sb9 -0.00006 0.00011 0.00026
Sb10 -0.00011 -0.00004 -0.00105
Sb11 -0.00036 0.00016 -0.00012
Sb12 0.00485 -0.00156 -0.00134
Sb13 -0.00179 -0.00006 0.00081
Sb14 0.00010 -0.00019 -0.00011
Sb15 -0.00099 0.00046 -0.00041
Sb16 0.02613 -0.01079 -0.02450
Sb17 -0.00097 0.00043 -0.00310
Sb18 0.00001 0.00004 0.00004
Sb19 0.00061 -0.00002 -0.00003
Sb20 0.00123 0.00011 -0.00153
Sb21 -0.00084 -0.00008 0.00026
Sb22 0.00617 -0.00037 0.00199
Sb23 0.00694 -0.00003 -0.00269
Sb24 0.00585 -0.00032 0.00450
Sb25 0.00036 -0.00024 0.00023
Sb26 -0.00063 0.00001 -0.00003
Sb27 0.03258 -0.00118 0.02214
Sb28 -0.00151 0.00015 -0.00011
Sb29 -0.00179 0.00048 -0.00014
Sb30 0.00033 0.00000 0.00016
Sb31 0.00027 -0.00010 -0.00082
Sb32 -0.00032 0.00014 0.00038
Sb33 0.00068 -0.00002 0.00090
Sb34 0.00038 -0.00014 -0.00017
Sb35 0.00011 -0.00005 0.00088
Sb36 -0.00500 0.00070 0.00043
Sb37 -0.00003 -0.00004 0.00136
Sb38 -0.00070 0.00009 -0.00064
Sb39 -0.00020 0.00037 -0.00002
Tl1 -0.00003 0.00001 0.00065
Tl2 -0.00008 -0.00001 -0.00037
Tl3 0.00019 -0.00003 -0.00053
Tl4 -0.00023 -0.00013 -0.00015
Tl5 -0.00052 -0.00028 0.00050
Tl6 0.00011 -0.00002 0.00068
Tl7 -0.00002 -0.00012 0.00000
Tl8 0.00015 -0.00025 0.00014
Tl9 -0.00077 -0.00012 0.00126
Tl10 -0.00005 0.00002 -0.00017
Tl11 -0.00042 0.00001 -0.00023
Tl12 0.00067 -0.00023 -0.00053
Bi1 0.00016 0.00007 -0.00061
Bi2 -0.08340 0.01389 0.00610
Bi3 0.00027 -0.00001 -0.00025
Bi4 0.00040 0.00020 -0.00037
Bi5 -0.00007 0.00013 -0.00036
Bi6 0.00037 -0.00001 -0.00036
Bi7 0.00069 0.00003 0.00043
Bi8 0.00085 -0.00007 -0.00059
Bi9 0.00078 0.00012 0.00056

Bi2 moved by -0.00173 0.00083 -0.01488; energy -502522.373787
Sb1 -0.00109 0.00001 -0.00218
Sb2 0.00049 -0.00007 0.00687
Sb3 0.00122 0.00040 -0.00496
Sb4 -0.00078 -0.00006 -0.00028
Sb5 -0.00101 0.00002 -0.00060
Sb6 -0.00039 0.00011 -0.00330
Sb7 -0.00250 0.00009 -0.00258
Sb8 0.00049 -0.00004 0.00030
Sb9 0.00037 0.00004 0.00056
Sb10 0.00023 -0.00004 -0.00085
Sb11 0.00006 0.00001 0.00047
Sb12 0.00297 0.00030 -0.00392
Sb13 -0.00101 0.00002 -0.00206
Sb14 -0.00036 -0.00006 -0.00040
Sb15 -0.00107 0.00035 -0.00043
Sb16 0.02207 0.00321 -0.04890
Sb17 0.00377 -0.00004 -0.00487
Sb18 0.00095 -0.00001 0.00078
Sb19 0.00116 -0.00008 0.00047
Sb20 0.00122 0.00005 -0.00147
Sb21 -0.00021 -0.00007 0.00051
Sb22 -0.00561 0.00002 -0.00212
Sb23 0.00133 0.00001 0.00666
Sb24 -0.00285 -0.00001 -0.00254
Sb25 -0.00003 0.00004 -0.00106
Sb26 -0.00073 0.00006 -0.00020
Sb27 -0.02620 0.00032 -0.02758
Sb28 0.00052 0.00002 -0.00115
Sb29 0.00120 -0.00009 0.00284
Sb30 0.00055 -0.00002 0.00040
Sb31 0.00036 -0.00012 -0.00051
Sb32 0.00023 0.00000 0.00015
Sb33 0.00055 -0.00007 0.00094
Sb34 -0.00055 0.00018 -0.00071
Sb35 -0.00005 -0.00004 0.00075
Sb36 -0.00007 -0.00021 0.00195
Sb37 -0.00016 0.00000 0.00123
Sb38 0.00096 0.00000 0.00094
Sb39 0.00042 0.00010 0.00096
Tl1 0.00008 -0.00003 0.00055
Tl2 -0.00011 0.00004 -0.00031
Tl3 0.00017 -0.00010 -0.00050
Tl4 -0.00003 -0.00007 -0.00024
Tl5 -0.00044 -0.00033 0.00044
Tl6 0.00024 0.00005 0.00074
Tl7 -0.00003 -0.00008 0.00003
Tl8 -0.00011 -0.00022 -0.00011
Tl9 -0.00086 -0.00007 0.00119
Tl10 0.00000 0.00004 -0.00010
Tl11 -0.00037 0.00004 -0.00023
Tl12 0.00068 -0.00021 -0.00048
Bi1 0.00011 -0.00003 -0.00081
Bi2 0.00400 -0.00413 0.08818
Bi3 -0.00097 0.00006 -0.00066
Bi4 0.00015 0.00020 -0.00055
Bi5 0.00006 0.00020 -0.00015
Bi6 0.00030 0.00009 -0.00022
Bi7 0.00023 0.00013 -0.00061
Bi8 -0.00022 0.00001 -0.00062
Bi9 0.00067 0.00010 0.00039

Bi2 moved by 0.00173 -0.00083 0.01488; energy -502522.373757
Sb1 0.00009 0.00002 0.00279
Sb2 -0.00204 0.00006 -0.00697
Sb3 -0.00233 -0.00030 0.00481
Sb4 -0.00044 -0.00002 0.00048
Sb5 -0.00099 -0.00002 -0.00027
Sb6 0.00125 -0.00006 0.00335
Sb7 0.00348 -0.00007 0.00216
Sb8 0.00050 0.00003 -0.00054
Sb9 0.00019 0.00005 0.00007
Sb10 0.00006 -0.00004 -0.00119
Sb11 -0.00024 0.00014 -0.00033
Sb12 -0.00466 -0.00041 0.00485
Sb13 0.00019 0.00012 0.00248
Sb14 -0.00013 -0.00009 0.00001
Sb15 -0.00100 0.00039 -0.00003
Sb16 -0.02072 -0.00306 0.04904
Sb17 -0.00241 0.00003 0.00421
Sb18 0.00040 -0.00002 -0.00012
Sb19 0.00091 -0.00001 -0.00025
Sb20 0.00128 0.00004 -0.00165
Sb21 -0.00035 -0.00008 -0.00016
Sb22 0.00436 0.00001 0.00305
Sb23 -0.00214 0.00008 -0.00673
Sb24 0.00180 0.00001 0.00303
Sb25 -0.00086 -0.00009 0.00084
Sb26 -0.00073 0.00000 0.00018
Sb27 0.02636 -0.00043 0.02742
Sb28 0.00081 -0.00008 0.00042
Sb29 0.00023 0.00017 -0.00270
Sb30 0.00059 0.00000 -0.00025
Sb31 0.00039 -0.00004 -0.00103
Sb32 0.00048 0.00005 -0.00011
Sb33 0.00060 0.00001 0.00090
Sb34 -0.00022 0.00005 0.00137
Sb35 -0.00005 -0.00006 0.00097
Sb36 -0.00013 0.00009 -0.00222
Sb37 -0.00009 -0.00005 0.00146
Sb38 -0.00037 -0.00003 -0.00124
Sb39 -0.00020 0.00007 -0.00109
Tl1 0.00007 0.00002 0.00055
Tl2 -0.00002 -0.00006 -0.00040
Tl3 0.00023 -0.00001 -0.00052
Tl4 -0.00026 -0.00008 -0.00003
Tl5 -0.00048 -0.00024 0.00047
Tl6 0.00013 0.00002 0.00065
Tl7 -0.00010 -0.00016 0.00001
Tl8 0.00013 -0.00024 0.00026
Tl9 -0.00074 -0.00004 0.00139
Tl10 -0.00007 0.00004 -0.00018
Tl11 -0.00038 0.00004 -0.00028
Tl12 0.00075 -0.00017 -0.00050
Bi1 0.00017 0.00009 -0.00061
Bi2 -0.00475 0.00404 -0.08809
Bi3 0.00022 -0.00001 0.00051
Bi4 0.00036 0.00021 -0.00039
Bi5 -0.00029 0.00005 -0.00052
Bi6 0.00029 -0.00012 -0.00036
Bi7 0.00026 0.00002 0.00053
Bi8 -0.00005 0.00001 -0.00028
Bi9 0.00065 0.00012 0.00081

Bi3 moved by 0.00000 -0.01500 0.00000; energy -502522.373878
Sb1 -0.00050 -0.00809 0.00012
Sb2 -0.00069 -0.00099 -0.00008
Sb3 -0.00054 -0.00025 -0.00008
Sb4 -0.00067 -0.00023 0.00004
Sb5 -0.00096 -0.00174 -0.00050
Sb6 0.00038 0.00039 0.00002
Sb7 0.00037 0.00418 -0.00020
Sb8 0.00048 0.00068 -0.00004
Sb9 0.00021 0.00116 0.00037
Sb10 0.00018 0.00064 -0.00103
Sb11 -0.00010 0.00014 0.00013
Sb12 -0.00076 -0.00053 0.00035
Sb13 -0.00038 -0.00017 0.00022
Sb14 -0.00022 -0.00061 -0.00026
Sb15 -0.00107 0.00038 -0.00027
Sb16 0.00027 0.00054 0.00035
Sb17 0.00075 0.00034 -0.00037
Sb18 0.00123 -0.05421 -0.00034
Sb19 0.00102 0.00216 0.00033
Sb20 0.00120 0.00043 -0.00159
Sb21 -0.00025 -0.00004 0.00026
Sb22 -0.00067 -0.00172 0.00032
Sb23 -0.00040 -0.00053 -0.00002
Sb24 -0.00058 -0.00007 0.00021
Sb25 -0.00046 -0.00030 -0.00016
Sb26 -0.00071 -0.00833 -0.00002
Sb27 0.00063 0.00038 0.00021
Sb28 0.00063 0.00133 -0.00034
Sb29 0.00087 -0.00576 0.00017
Sb30 0.00055 0.00064 0.00015
Sb31 0.00033 0.00262 -0.00077
Sb32 0.00032 0.00008 -0.00004
Sb33 0.00059 -0.00004 0.00091
Sb34 -0.00044 0.00007 0.00032
Sb35 0.00003 -0.00054 0.00094
Sb36 0.00000 0.00011 -0.00012
Sb37 -0.00010 -0.00067 0.00131
Sb38 0.00023 0.00022 -0.00011
Sb39 0.00012 0.00013 -0.00001
Tl1 0.00009 0.00001 0.00060
Tl2 -0.00007 -0.00011 -0.00033
Tl3 0.00021 -0.00002 -0.00049
Tl4 -0.00012 -0.00009 -0.00019
Tl5 -0.00046 -0.00029 0.00050
Tl6 0.00017 0.00016 0.00064
Tl7 -0.00002 -0.00012 0.00002
Tl8 -0.00001 -0.00024 0.00005
Tl9 -0.00081 -0.00014 0.00131
Tl10 -0.00003 0.00015 -0.00013
Tl11 -0.00036 0.00002 -0.00028
Tl12 0.00071 -0.00012 -0.00051
Bi1 0.00011 0.00002 -0.00076
Bi2 -0.00051 -0.00040 -0.00034
Bi3 -0.00100 0.07014 0.00053
Bi4 0.00025 0.00020 -0.00048
Bi5 -0.00007 0.00013 -0.00026
Bi6 0.00028 0.00000 -0.00028
Bi7 0.00020 0.00000 -0.00011
Bi8 -0.00006 -0.00005 -0.00048
Bi9 0.00061 -0.00104 0.00063

Bi3 moved by 0.00000 0.01500 0.00000; energy -502522.373936
Sb1 -0.00056 0.00812 0.00044
Sb2 -0.00084 0.00098 -0.00004
Sb3 -0.00052 0.00035 -0.00019
Sb4 -0.00058 0.00015 0.00014
Sb5 -0.00108 0.00175 -0.00037
Sb6 0.00049 -0.00034 0.00005
Sb7 0.00043 -0.00416 -0.00036
Sb8 0.00052 -0.00070 -0.00018
Sb9 0.00036 -0.00107 0.00018
Sb10 0.00011 -0.00072 -0.00101
Sb11 -0.00008 0.00000 0.00003
Sb12 -0.00084 0.00043 0.00039
Sb13 -0.00040 0.00031 0.00028
Sb14 -0.00023 0.00047 -0.00010
Sb15 -0.00101 0.00036 -0.00020
Sb16 0.00023 -0.00059 0.00045
Sb17 0.00070 -0.00034 -0.00031
Sb18 0.00165 0.05418 -0.00098
Sb19 0.00093 -0.00225 0.00010
Sb20 0.00131 -0.00034 -0.00153
Sb21 -0.00030 -0.00012 0.00010
Sb22 -0.00064 0.00174 0.00056
Sb23 -0.00048 0.00062 -0.00007
Sb24 -0.00053 0.00007 0.00021
Sb25 -0.00049 0.00025 -0.00011
Sb26 -0.00079 0.00839 0.00000
Sb27 0.00068 -0.00048 0.00018
Sb28 0.00073 -0.00139 -0.00036
Sb29 0.00076 0.00584 0.00012
Sb30 0.00057 -0.00066 0.00000
Sb31 0.00044 -0.00277 -0.00079
Sb32 0.00037 -0.00003 0.00010
Sb33 0.00057 -0.00003 0.00093
Sb34 -0.00032 0.00016 0.00031
Sb35 -0.00012 0.00044 0.00078
Sb36 -0.00020 -0.00023 -0.00007
Sb37 -0.00015 0.00061 0.00139
Sb38 0.00037 -0.00025 -0.00018
Sb39 0.00010 0.00005 -0.00011
Tl1 0.00006 -0.00001 0.00051
Tl2 -0.00006 0.00009 -0.00038
Tl3 0.00019 -0.00009 -0.00053
Tl4 -0.00016 -0.00006 -0.00009
Tl5 -0.00046 -0.00028 0.00041
Tl6 0.00020 -0.00010 0.00074
Tl7 -0.00011 -0.00013 0.00002
Tl8 0.00002 -0.00022 0.00009
Tl9 -0.00079 0.00003 0.00127
Tl10 -0.00004 -0.00008 -0.00015
Tl11 -0.00039 0.00007 -0.00023
Tl12 0.00071 -0.00026 -0.00047
Bi1 0.00018 0.00004 -0.00066
Bi2 -0.00042 0.00048 -0.00038
Bi3 -0.00130 -0.07009 0.00108
Bi4 0.00027 0.00021 -0.00046
Bi5 -0.00016 0.00012 -0.00040
Bi6 0.00031 -0.00003 -0.00031
Bi7 0.00028 0.00015 0.00002
Bi8 -0.00020 0.00007 -0.00042
Bi9 0.00070 0.00126 0.00057

Bi3 moved by -0.01473 0.00286 0.00003; energy -502522.373781
Sb1 -0.00606 0.00157 0.00546
Sb2 -0.00147 0.00024 0.00040
Sb3 -0.00061 0.00009 -0.00019
Sb4 -0.00862 -0.00006 0.00258
Sb5 -0.00783 0.00029 -0.00218
Sb6 0.00103 -0.00009 -0.00022
Sb7 0.00532 -0.00078 -0.00088
Sb8 0.00204 -0.00012 -0.00109
Sb9 -0.00016 -0.00017 -0.00232
Sb10 0.00059 -0.00014 -0.00116
Sb11 0.00002 0.00001 0.00013
Sb12 0.00058 0.00007 -0.00025
Sb13 -0.00074 0.00012 0.00020
Sb14 0.00166 0.00011 -0.00101
Sb15 -0.00107 0.00030 -0.00017
Sb16 0.00060 -0.00015 0.00056
Sb17 0.00165 -0.00009 0.00007
Sb18 -0.02450 0.00987 0.02397
Sb19 0.00277 -0.00047 0.00279
Sb20 0.00202 -0.00008 -0.00123
Sb21 -0.00012 -0.00006 0.00016
Sb22 -0.00697 0.00031 -0.00369
Sb23 -0.00127 0.00018 -0.00001
Sb24 -0.00092 0.00005 0.00022
Sb25 -0.00784 0.00001 0.00231
Sb26 -0.00667 0.00164 0.00216
Sb27 0.00130 -0.00014 0.00036
Sb28 0.00087 -0.00034 -0.00025
Sb29 -0.03347 0.00119 -0.02326
Sb30 0.00270 -0.00011 -0.00012
Sb31 0.00325 -0.00059 -0.00093
Sb32 0.00043 0.00001 0.00001
Sb33 0.00043 -0.00005 0.00111
Sb34 -0.00050 0.00010 0.00031
Sb35 -0.00072 0.00001 0.00087
Sb36 0.00000 -0.00005 -0.00014
Sb37 -0.00115 0.00009 0.00133
Sb38 0.00057 -0.00007 -0.00006
Sb39 0.00033 0.00005 -0.00006
Tl1 0.00011 0.00004 0.00058
Tl2 0.00013 0.00002 -0.00037
Tl3 0.00021 -0.00007 -0.00051
Tl4 -0.00020 -0.00004 -0.00019
Tl5 -0.00043 -0.00025 0.00039
Tl6 0.00026 0.00006 0.00066
Tl7 -0.00010 -0.00013 0.00001
Tl8 -0.00001 -0.00024 0.00007
Tl9 -0.00090 -0.00008 0.00136
Tl10 0.00000 0.00008 -0.00014
Tl11 -0.00040 0.00006 -0.00025
Tl12 0.00086 -0.00022 -0.00050
Bi1 0.00020 0.00004 -0.00079
Bi2 -0.00110 0.00013 -0.00088
Bi3 0.08398 -0.01289 -0.00404
Bi4 0.00024 0.00020 -0.00052
Bi5 -0.00011 0.00015 -0.00042
Bi6 0.00027 -0.00004 -0.00012
Bi7 0.00021 0.00009 -0.00005
Bi8 -0.00027 0.00004 -0.00048
Bi9 -0.00044 0.00030 0.00045

Bi3 moved by 0.01473 -0.00286 -0.00003; energy -502522.373815
Sb1 0.00499 -0.00155 -0.00490
Sb2 -0.00007 -0.00025 -0.00051
Sb3 -0.00046 0.00001 -0.00008
Sb4 0.00754 -0.00005 -0.00250
Sb5 0.00592 -0.00029 0.00135
Sb6 -0.00015 0.00014 0.00029
Sb7 -0.00450 0.00080 0.00031
Sb8 -0.00103 0.00011 0.00092
Sb9 0.00096 0.00026 0.00316
Sb10 -0.00031 0.00006 -0.00088
Sb11 -0.00019 0.00014 0.00003
Sb12 -0.00221 -0.00017 0.00101
Sb13 -0.00004 0.00002 0.00031
Sb14 -0.00216 -0.00026 0.00062
Sb15 -0.00100 0.00044 -0.00030
Sb16 -0.00011 0.00010 0.00023
Sb17 -0.00021 0.00009 -0.00073
Sb18 0.02602 -0.01047 -0.02403
Sb19 -0.00074 0.00044 -0.00258
Sb20 0.00046 0.00017 -0.00189
Sb21 -0.00044 -0.00009 0.00019
Sb22 0.00565 -0.00029 0.00460
Sb23 0.00039 -0.00009 -0.00007
Sb24 -0.00019 -0.00006 0.00021
Sb25 0.00677 -0.00005 -0.00264
Sb26 0.00520 -0.00156 -0.00213
Sb27 0.00000 0.00004 0.00002
Sb28 0.00046 0.00029 -0.00048
Sb29 0.03313 -0.00116 0.02220
Sb30 -0.00157 0.00010 0.00026
Sb31 -0.00253 0.00043 -0.00063
Sb32 0.00027 0.00004 0.00004
Sb33 0.00073 -0.00002 0.00073
Sb34 -0.00025 0.00013 0.00032
Sb35 0.00063 -0.00011 0.00085
Sb36 -0.00021 -0.00007 -0.00005
Sb37 0.00092 -0.00015 0.00137
Sb38 0.00004 0.00004 -0.00023
Sb39 -0.00012 0.00012 -0.00005
Tl1 0.00004 -0.00004 0.00053
Tl2 -0.00027 -0.00005 -0.00034
Tl3 0.00018 -0.00004 -0.00051
Tl4 -0.00009 -0.00011 -0.00009
Tl5 -0.00050 -0.00032 0.00052
Tl6 0.00011 0.00000 0.00072
Tl7 -0.00002 -0.00011 0.00003
Tl8 0.00002 -0.00021 0.00008
Tl9 -0.00070 -0.00004 0.00122
Tl10 -0.00007 0.00000 -0.00014
Tl11 -0.00035 0.00002 -0.00026
Tl12 0.00057 -0.00016 -0.00048
Bi1 0.00008 0.00002 -0.00063
Bi2 0.00018 -0.00004 0.00015
Bi3 -0.08332 0.01352 0.00571
Bi4 0.00028 0.00022 -0.00042
Bi5 -0.00012 0.00010 -0.00024
Bi6 0.00032 0.00001 -0.00046
Bi7 0.00027 0.00006 -0.00004
Bi8 0.00001 -0.00002 -0.00042
Bi9 0.00176 -0.00007 0.00075

Bi3 moved by -0.00173 0.00083 -0.01488; energy -502522.373774
Sb1 0.00112 0.00032 -0.00455
Sb2 -0.00107 0.00006 -0.00082
Sb3 -0.00048 0.00015 -0.00037
Sb4 0.00079 -0.00007 0.00698
Sb5 -0.00593 -0.00006 -0.00304
Sb6 0.00025 -0.00004 0.00021
Sb7 0.00039 -0.00011 0.00150
Sb8 -0.00043 0.00002 -0.00344
Sb9 -0.00262 0.00012 -0.00174
Sb10 0.00019 -0.00008 -0.00052
Sb11 0.00008 0.00009 0.00012
Sb12 -0.00130 -0.00004 -0.00191
Sb13 -0.00052 0.00008 0.00014
Sb14 -0.00072 -0.00014 -0.00259
Sb15 -0.00115 0.00033 -0.00027
Sb16 0.00050 -0.00013 0.00071
Sb17 0.00140 -0.00007 0.00087
Sb18 0.02196 0.00346 -0.04845
Sb19 0.00378 -0.00009 -0.00420
Sb20 0.00160 0.00008 -0.00105
Sb21 -0.00021 -0.00005 0.00022
Sb22 -0.00279 0.00005 -0.00215
Sb23 -0.00053 0.00011 -0.00034
Sb24 -0.00061 0.00002 0.00007
Sb25 0.00161 -0.00009 0.00658
Sb26 0.00339 0.00045 -0.00509
Sb27 0.00078 -0.00008 0.00056
Sb28 0.00076 -0.00008 0.00063
Sb29 -0.02649 0.00042 -0.02763
Sb30 0.00053 0.00007 -0.00055
Sb31 0.00059 -0.00026 0.00233
Sb32 0.00030 0.00002 0.00004
Sb33 0.00055 -0.00001 0.00104
Sb34 -0.00034 0.00012 0.00018
Sb35 -0.00026 -0.00009 0.00054
Sb36 -0.00017 -0.00009 0.00008
Sb37 -0.00075 -0.00004 0.00064
Sb38 0.00042 -0.00001 -0.00003
Sb39 0.00017 0.00008 -0.00007
Tl1 0.00020 0.00002 0.00054
Tl2 0.00007 -0.00003 -0.00029
Tl3 0.00022 -0.00005 -0.00056
Tl4 -0.00013 -0.00006 -0.00010
Tl5 -0.00037 -0.00027 0.00035
Tl6 0.00008 0.00003 0.00086
Tl7 -0.00010 -0.00011 0.00011
Tl8 -0.00008 -0.00022 0.00002
Tl9 -0.00096 -0.00007 0.00123
Tl10 0.00007 0.00009 -0.00007
Tl11 -0.00037 0.00005 -0.00021
Tl12 0.00067 -0.00015 -0.00027
Bi1 0.00016 0.00008 -0.00079
Bi2 -0.00035 0.00011 -0.00103
Bi3 0.00473 -0.00420 0.08776
Bi4 0.00028 0.00023 -0.00048
Bi5 -0.00009 0.00001 -0.00028
Bi6 0.00032 -0.00003 -0.00030
Bi7 0.00020 0.00004 -0.00005
Bi8 -0.00025 0.00001 -0.00051
Bi9 0.00089 0.00012 -0.00059

Bi3 moved by 0.00173 -0.00083 0.01488; energy -502522.373779
Sb1 -0.00221 -0.00029 0.00515
Sb2 -0.00047 -0.00006 0.00072
Sb3 -0.00059 -0.00005 0.00010
Sb4 -0.00205 -0.00002 -0.00677
Sb5 0.00402 0.00006 0.00223
Sb6 0.00063 0.00009 -0.00015
Sb7 0.00043 0.00013 -0.00209
Sb8 0.00142 -0.00003 0.00319
Sb9 0.00334 -0.00003 0.00247
Sb10 0.00008 0.00000 -0.00154
Sb11 -0.00025 0.00005 0.00004
Sb12 -0.00036 -0.00006 0.00261
Sb13 -0.00025 0.00006 0.00037
Sb14 0.00027 -0.00001 0.00233
Sb15 -0.00092 0.00041 -0.00020
Sb16 -0.00001 0.00008 0.00007
Sb17 0.00005 0.00008 -0.00155
Sb18 -0.01975 -0.00329 0.04845
Sb19 -0.00182 -0.00002 0.00445
Sb20 0.00089 0.00001 -0.00209
Sb21 -0.00034 -0.00010 0.00014
Sb22 0.00151 -0.00003 0.00307
Sb23 -0.00036 -0.00002 0.00025
Sb24 -0.00050 -0.00003 0.00035
Sb25 -0.00243 0.00004 -0.00681
Sb26 -0.00492 -0.00040 0.00523
Sb27 0.00052 -0.00002 -0.00018
Sb28 0.00059 0.00003 -0.00136
Sb29 0.02680 -0.00035 0.02730
Sb30 0.00059 -0.00009 0.00070
Sb31 0.00015 0.00010 -0.00394
Sb32 0.00040 0.00003 0.00001
Sb33 0.00060 -0.00005 0.00080
Sb34 -0.00041 0.00011 0.00044
Sb35 0.00017 -0.00002 0.00117
Sb36 -0.00003 -0.00003 -0.00028
Sb37 0.00051 -0.00002 0.00207
Sb38 0.00018 -0.00002 -0.00026
Sb39 0.00004 0.00010 -0.00004
Tl1 -0.00006 -0.00003 0.00057
Tl2 -0.00021 0.00001 -0.00043
Tl3 0.00018 -0.00007 -0.00046
Tl4 -0.00016 -0.00010 -0.00018
Tl5 -0.00056 -0.00030 0.00056
Tl6 0.00029 0.00003 0.00052
Tl7 -0.00002 -0.00013 -0.00008
Tl8 0.00009 -0.00023 0.00012
Tl9 -0.00064 -0.00005 0.00135
Tl10 -0.00014 -0.00002 -0.00022
Tl11 -0.00038 0.00004 -0.00029
Tl12 0.00076 -0.00022 -0.00071
Bi1 0.00012 -0.00001 -0.00063
Bi2 -0.00057 -0.00003 0.00031
Bi3 -0.00530 0.00408 -0.08710
Bi4 0.00024 0.00018 -0.00046
Bi5 -0.00014 0.00023 -0.00039
Bi6 0.00027 0.00001 -0.00029
Bi7 0.00028 0.00011 -0.00004
Bi8 -0.00001 0.00001 -0.00039
Bi9 0.00044 0.00010 0.00181

Bi4 moved by 0.00000 -0.01500 0.00000; energy -502522.373956
Sb1 -0.00054 -0.00002 0.00020
Sb2 -0.00079 -0.00010 -0.00006
Sb3 -0.00052 0.00023 -0.00012
Sb4 -0.00065 -0.00009 0.00018
Sb5 -0.00099 0.00005 -0.00043
Sb6 0.00046 0.00008 0.00005
Sb7 0.00041 0.00008 -0.00028
Sb8 0.00057 -0.00001 -0.00015
Sb9 0.00036 0.00002 0.00025
Sb10 0.00009 0.00000 -0.00099
Sb11 -0.00013 0.00104 0.00006
Sb12 -0.00082 -0.00003 0.00041
Sb13 -0.00041 0.00029 0.00038
Sb14 -0.00032 -0.00008 -0.00015
Sb15 -0.00035 -0.05481 0.00145
Sb16 0.00022 -0.00013 0.00034
Sb17 0.00074 -0.00004 -0.00033
Sb18 0.00069 0.00000 0.00036
Sb19 0.00109 -0.00015 0.00011
Sb20 0.00132 -0.00008 -0.00160
Sb21 -0.00025 -0.00358 0.00012
Sb22 -0.00070 0.00000 0.00048
Sb23 -0.00047 0.00014 -0.00003
Sb24 -0.00060 0.00009 0.00015
Sb25 -0.00048 0.00002 -0.00021
Sb26 -0.00072 0.00013 0.00001
Sb27 0.00070 -0.00008 0.00015
Sb28 0.00071 -0.00001 -0.00036
Sb29 0.00071 0.00002 0.00009
Sb30 0.00052 0.00000 0.00012
Sb31 0.00041 -0.00032 -0.00075
Sb32 0.00034 0.00000 0.00002
Sb33 0.00045 -0.00149 0.00102
Sb34 -0.00034 0.00030 0.00035
Sb35 -0.00010 -0.00001 0.00077
Sb36 -0.00005 -0.00030 -0.00006
Sb37 -0.00014 0.00001 0.00143
Sb38 0.00034 -0.00005 -0.00017
Sb39 0.00010 -0.00035 -0.00011
Tl1 -0.00004 -0.00264 0.00056
Tl2 -0.00005 0.00058 -0.00041
Tl3 0.00021 -0.00059 -0.00046
Tl4 -0.00023 -0.00001 -0.00010
Tl5 -0.00050 -0.00214 0.00068
Tl6 0.00027 0.00035 0.00060
Tl7 -0.00004 0.00015 0.00003
Tl8 -0.00001 -0.00183 0.00013
Tl9 -0.00051 0.00136 0.00121
Tl10 -0.00003 0.00001 -0.00026
Tl11 -0.00048 0.00107 -0.00028
Tl12 0.00079 -0.00053 -0.00049
Bi1 0.00008 -0.00082 -0.00054
Bi2 -0.00045 0.00009 -0.00037
Bi3 -0.00040 0.00003 -0.00006
Bi4 -0.00030 0.06111 -0.00220
Bi5 -0.00013 -0.00015 -0.00050
Bi6 0.00020 0.00118 -0.00035
Bi7 0.00021 0.00046 -0.00004
Bi8 -0.00010 0.00126 -0.00043
Bi9 0.00065 0.00025 0.00061

Bi4 moved by 0.00000 0.01500 0.00000; energy -502522.374003
Sb1 -0.00050 0.00005 0.00029
Sb2 -0.00074 0.00010 -0.00007
Sb3 -0.00055 -0.00013 -0.00015
Sb4 -0.00057 0.00001 0.00001
Sb5 -0.00101 -0.00004 -0.00044
Sb6 0.00042 -0.00003 0.00003
Sb7 0.00039 -0.00007 -0.00024
Sb8 0.00043 -0.00001 -0.00008
Sb9 0.00021 0.00006 0.00040
Sb10 0.00019 -0.00008 -0.00104
Sb11 -0.00003 -0.00089 0.00009
Sb12 -0.00078 -0.00007 0.00038
Sb13 -0.00036 -0.00016 0.00013
Sb14 -0.00017 -0.00006 -0.00024
Sb15 -0.00084 0.05555 0.00034
Sb16 0.00027 0.00008 0.00046
Sb17 0.00072 0.00005 -0.00034
Sb18 0.00066 -0.00004 0.00032
Sb19 0.00097 0.00006 0.00013
Sb20 0.00119 0.00017 -0.00151
Sb21 -0.00030 0.00343 0.00019
Sb22 -0.00064 0.00002 0.00038
Sb23 -0.00040 -0.00005 -0.00007
Sb24 -0.00051 -0.00010 0.00026
Sb25 -0.00041 -0.00007 -0.00003
Sb26 -0.00073 -0.00007 -0.00004
Sb27 0.00060 -0.00002 0.00024
Sb28 0.00062 -0.00004 -0.00036
Sb29 0.00073 0.00005 0.00012
Sb30 0.00062 -0.00002 0.00004
Sb31 0.00033 0.00016 -0.00079
Sb32 0.00036 0.00005 0.00005
Sb33 0.00070 0.00142 0.00080
Sb34 -0.00041 -0.00007 0.00028
Sb35 0.00001 -0.00010 0.00094
Sb36 -0.00015 0.00018 -0.00013
Sb37 -0.00011 -0.00007 0.00126
Sb38 0.00027 0.00002 -0.00011
Sb39 0.00012 0.00053 -0.00001
Tl1 0.00018 0.00264 0.00055
Tl2 -0.00007 -0.00060 -0.00029
Tl3 0.00016 0.00047 -0.00057
Tl4 -0.00007 -0.00014 -0.00018
Tl5 -0.00039 0.00157 0.00025
Tl6 0.00008 -0.00029 0.00078
Tl7 -0.00010 -0.00040 -0.00001
Tl8 -0.00006 0.00138 0.00004
Tl9 -0.00102 -0.00147 0.00144
Tl10 -0.00005 0.00006 -0.00003
Tl11 -0.00028 -0.00098 -0.00018
Tl12 0.00067 0.00016 -0.00045
Bi1 0.00019 0.00089 -0.00086
Bi2 -0.00049 0.00000 -0.00036
Bi3 -0.00037 0.00003 -0.00011
Bi4 -0.00009 -0.06070 -0.00111
Bi5 -0.00007 0.00038 -0.00017
Bi6 0.00041 -0.00120 -0.00025
Bi7 0.00028 -0.00031 -0.00005
Bi8 -0.00018 -0.00124 -0.00047
Bi9 0.00066 -0.00003 0.00058

Bi4 moved by -0.01473 0.00286 0.00003; energy -502522.373942
Sb1 -0.00056 -0.00006 0.00012
Sb2 -0.00066 0.00003 -0.00007
Sb3 -0.00079 0.00001 -0.00014
Sb4 -0.00059 -0.00001 0.00014
Sb5 -0.00098 0.00007 -0.00050
Sb6 0.00043 0.00003 0.00007
Sb7 0.00048 0.00004 -0.00024
Sb8 0.00057 0.00001 -0.00009
Sb9 0.00034 0.00004 0.00013
Sb10 0.00024 -0.00008 -0.00101
Sb11 0.00006 -0.00015 0.00142
Sb12 -0.00092 0.00001 0.00044
Sb13 -0.00065 0.00002 0.00030
Sb14 -0.00046 -0.00007 -0.00018
Sb15 -0.00946 0.01104 -0.02210
Sb16 0.00026 0.00000 0.00042
Sb17 0.00069 -0.00002 -0.00035
Sb18 0.00068 0.00001 0.00035
Sb19 0.00117 0.00004 0.00018
Sb20 0.00154 0.00005 -0.00194
Sb21 0.00045 0.00052 -0.00097
Sb22 -0.00064 0.00002 0.00049
Sb23 -0.00058 -0.00004 -0.00001
Sb24 -0.00046 -0.00004 0.00031
Sb25 -0.00056 -0.00003 -0.00019
Sb26 -0.00070 -0.00002 0.00002
Sb27 0.00067 -0.00001 0.00012
Sb28 0.00064 -0.00005 -0.00035
Sb29 0.00081 -0.00001 0.00011
Sb30 0.00058 -0.00008 0.00005
Sb31 0.00048 -0.00005 -0.00085
Sb32 0.00075 -0.00008 0.00015
Sb33 0.00092 0.00039 0.00086
Sb34 -0.00086 0.00015 -0.00066
Sb35 -0.00026 -0.00008 0.00069
Sb36 -0.00040 0.00000 0.00006
Sb37 -0.00009 0.00010 0.00125
Sb38 0.00015 0.00000 -0.00040
Sb39 0.00047 0.00016 -0.00041
Tl1 -0.00705 0.00053 0.00112
Tl2 -0.00020 -0.00007 0.00012
Tl3 -0.00064 0.00029 -0.00163
Tl4 -0.00112 -0.00012 -0.00057
Tl5 0.00021 -0.00020 0.00049
Tl6 0.00091 0.00000 0.00108
Tl7 -0.00049 -0.00012 0.00012
Tl8 -0.00091 0.00037 0.00222
Tl9 -0.01187 -0.00057 -0.00748
Tl10 -0.00009 -0.00006 0.00009
Tl11 -0.00126 -0.00036 0.00074
Tl12 0.00128 -0.00026 0.00002
Bi1 -0.00103 0.00018 -0.00091
Bi2 -0.00061 0.00003 -0.00045
Bi3 -0.00041 0.00002 -0.00007
Bi4 0.05519 -0.01133 0.01064
Bi5 -0.00364 -0.00007 -0.00042
Bi6 -0.02134 0.00009 0.01518
Bi7 -0.00046 -0.00002 -0.00009
Bi8 0.00019 -0.00023 0.00157
Bi9 0.00058 0.00004 0.00103

Bi4 moved by 0.01473 -0.00286 -0.00003; energy -502522.374078
Sb1 -0.00048 0.00009 0.00036
Sb2 -0.00087 -0.00004 -0.00006
Sb3 -0.00028 0.00009 -0.00013
Sb4 -0.00063 -0.00007 0.00004
Sb5 -0.00102 -0.00006 -0.00038
Sb6 0.00045 0.00002 0.00000
Sb7 0.00033 -0.00002 -0.00028
Sb8 0.00044 -0.00002 -0.00014
Sb9 0.00022 0.00005 0.00051
Sb10 0.00004 0.00000 -0.00103
Sb11 -0.00035 0.00029 -0.00138
Sb12 -0.00069 -0.00011 0.00035
Sb13 -0.00012 0.00011 0.00023
Sb14 -0.00004 -0.00007 -0.00021
Sb15 0.00732 -0.01059 0.02191
Sb16 0.00023 -0.00005 0.00038
Sb17 0.00077 0.00002 -0.00033
Sb18 0.00067 -0.00005 0.00033
Sb19 0.00090 -0.00013 0.00006
Sb20 0.00097 0.00004 -0.00119
Sb21 -0.00092 -0.00068 0.00125
Sb22 -0.00070 0.00000 0.00037
Sb23 -0.00029 0.00012 -0.00008
Sb24 -0.00065 0.00004 0.00012
Sb25 -0.00033 -0.00002 -0.00005
Sb26 -0.00075 0.00008 -0.00004
Sb27 0.00063 -0.00009 0.00026
Sb28 0.00069 -0.00001 -0.00037
Sb29 0.00063 0.00009 0.00010
Sb30 0.00056 0.00006 0.00011
Sb31 0.00027 -0.00011 -0.00069
Sb32 -0.00006 0.00012 -0.00006
Sb33 0.00025 -0.00045 0.00098
Sb34 0.00015 0.00008 0.00132
Sb35 0.00017 -0.00002 0.00103
Sb36 0.00021 -0.00013 -0.00026
Sb37 -0.00017 -0.00015 0.00144
Sb38 0.00045 -0.00003 0.00010
Sb39 -0.00027 0.00001 0.00026
Tl1 0.00734 -0.00057 -0.00001
Tl2 0.00008 0.00005 -0.00082
Tl3 0.00103 -0.00040 0.00055
Tl4 0.00084 -0.00002 0.00029
Tl5 -0.00113 -0.00037 0.00051
Tl6 -0.00052 0.00006 0.00032
Tl7 0.00037 -0.00013 -0.00010
Tl8 0.00096 -0.00080 -0.00208
Tl9 0.00991 0.00043 0.00974
Tl10 0.00001 0.00014 -0.00035
Tl11 0.00047 0.00045 -0.00121
Tl12 0.00020 -0.00012 -0.00100
Bi1 0.00129 -0.00011 -0.00054
Bi2 -0.00033 0.00006 -0.00028
Bi3 -0.00036 0.00004 -0.00010
Bi4 -0.05556 0.01207 -0.01054
Bi5 0.00350 0.00028 -0.00020
Bi6 0.02294 -0.00009 -0.01676
Bi7 0.00093 0.00017 0.00001
Bi8 -0.00046 0.00026 -0.00246
Bi9 0.00073 0.00018 0.00019

Bi4 moved by -0.00173 0.00083 -0.01488; energy -502522.373674
Sb1 -0.00061 -0.00002 0.00024
Sb2 -0.00065 0.00002 -0.00004
Sb3 -0.00065 0.00001 0.00009
Sb4 -0.00057 -0.00006 0.00004
Sb5 -0.00095 0.00003 -0.00045
Sb6 0.00048 0.00001 0.00003
Sb7 0.00047 0.00004 -0.00029
Sb8 0.00056 0.00000 -0.00002
Sb9 0.00029 0.00006 0.00035
Sb10 0.00021 -0.00007 -0.00096
Sb11 -0.00370 0.00004 -0.00212
Sb12 -0.00089 0.00000 0.00037
Sb13 -0.00001 0.00008 0.00063
Sb14 -0.00026 -0.00008 -0.00031
Sb15 -0.02241 0.00397 -0.05201
Sb16 0.00008 0.00001 0.00019
Sb17 0.00062 -0.00002 -0.00034
Sb18 0.00078 0.00000 0.00031
Sb19 0.00120 -0.00006 0.00024
Sb20 0.00137 0.00002 -0.00166
Sb21 0.00306 0.00003 -0.00572
Sb22 -0.00057 -0.00002 0.00044
Sb23 -0.00041 0.00003 0.00018
Sb24 -0.00072 -0.00003 0.00027
Sb25 -0.00055 0.00000 -0.00016
Sb26 -0.00083 0.00003 -0.00004
Sb27 0.00065 -0.00004 0.00004
Sb28 0.00067 -0.00003 -0.00038
Sb29 0.00069 0.00001 0.00006
Sb30 0.00053 -0.00003 -0.00003
Sb31 0.00038 -0.00005 -0.00076
Sb32 0.00067 0.00001 -0.00041
Sb33 0.00035 -0.00009 0.00097
Sb34 0.00077 0.00016 0.00034
Sb35 -0.00002 -0.00008 0.00070
Sb36 -0.00039 -0.00004 -0.00014
Sb37 0.00003 0.00002 0.00153
Sb38 0.00015 -0.00003 -0.00041
Sb39 -0.00006 0.00010 -0.00120
Tl1 -0.00197 0.00009 0.00285
Tl2 -0.00039 0.00003 -0.00060
Tl3 0.00257 -0.00020 0.00006
Tl4 0.00000 -0.00003 0.00019
Tl5 -0.00043 -0.00009 -0.00340
Tl6 -0.00003 0.00006 0.00078
Tl7 0.00081 0.00010 0.00190
Tl8 0.00354 -0.00005 -0.00178
Tl9 -0.01097 -0.00031 -0.00545
Tl10 0.00022 0.00005 0.00033
Tl11 -0.00059 0.00003 -0.00211
Tl12 0.00006 -0.00013 -0.00141
Bi1 0.00035 0.00002 -0.00040
Bi2 -0.00061 0.00000 -0.00044
Bi3 -0.00044 0.00002 -0.00009
Bi4 0.01696 -0.00358 0.07678
Bi5 0.00106 0.00016 0.00117
Bi6 0.01026 -0.00019 -0.01038
Bi7 -0.00039 0.00004 0.00039
Bi8 -0.00033 -0.00003 0.00116
Bi9 0.00054 0.00012 0.00088

Bi4 moved by 0.00173 -0.00083 0.01488; energy -502522.373993
Sb1 -0.00044 0.00005 0.00024
Sb2 -0.00087 -0.00002 -0.00008
Sb3 -0.00042 0.00009 -0.00037
Sb4 -0.00065 -0.00002 0.00014
Sb5 -0.00105 -0.00002 -0.00042
Sb6 0.00040 0.00004 0.00004
Sb7 0.00035 -0.00002 -0.00023
Sb8 0.00044 -0.00002 -0.00020
Sb9 0.00027 0.00003 0.00029
Sb10 0.00008 -0.00001 -0.00107
Sb11 0.00336 0.00011 0.00213
Sb12 -0.00073 -0.00011 0.00042
Sb13 -0.00076 0.00006 -0.00011
Sb14 -0.00023 -0.00006 -0.00009
Sb15 0.02140 -0.00350 0.05373
Sb16 0.00041 -0.00006 0.00061
Sb17 0.00084 0.00002 -0.00033
Sb18 0.00058 -0.00003 0.00036
Sb19 0.00088 -0.00003 0.00000
Sb20 0.00113 0.00007 -0.00145
Sb21 -0.00350 -0.00017 0.00600
Sb22 -0.00077 0.00005 0.00042
Sb23 -0.00046 0.00006 -0.00027
Sb24 -0.00040 0.00003 0.00017
Sb25 -0.00034 -0.00005 -0.00009
Sb26 -0.00063 0.00003 0.00002
Sb27 0.00065 -0.00006 0.00035
Sb28 0.00067 -0.00002 -0.00034
Sb29 0.00075 0.00006 0.00015
Sb30 0.00060 0.00001 0.00019
Sb31 0.00037 -0.00011 -0.00079
Sb32 0.00004 0.00004 0.00049
Sb33 0.00079 0.00003 0.00086
Sb34 -0.00147 0.00007 0.00031
Sb35 -0.00007 -0.00003 0.00101
Sb36 0.00021 -0.00008 -0.00005
Sb37 -0.00027 -0.00008 0.00116
Sb38 0.00044 0.00000 0.00012
Sb39 0.00026 0.00007 0.00103
Tl1 0.00206 -0.00010 -0.00166
Tl2 0.00026 -0.00004 -0.00009
Tl3 -0.00215 0.00009 -0.00107
Tl4 -0.00032 -0.00012 -0.00045
Tl5 -0.00048 -0.00046 0.00425
Tl6 0.00040 0.00000 0.00061
Tl7 -0.00091 -0.00034 -0.00183
Tl8 -0.00354 -0.00041 0.00192
Tl9 0.00906 0.00019 0.00782
Tl10 -0.00028 0.00003 -0.00059
Tl11 -0.00016 0.00004 0.00163
Tl12 0.00138 -0.00024 0.00044
Bi1 -0.00010 0.00005 -0.00106
Bi2 -0.00034 0.00008 -0.00029
Bi3 -0.00033 0.00004 -0.00008
Bi4 -0.01759 0.00427 -0.07924
Bi5 -0.00130 0.00008 -0.00186
Bi6 -0.00919 0.00016 0.00934
Bi7 0.00086 0.00012 -0.00049
Bi8 0.00002 0.00005 -0.00198
Bi9 0.00077 0.00010 0.00033

Bi5 moved by 0.00000 -0.01500 0.00000; energy -502522.374115
Sb1 -0.00053 -0.00002 0.00016
Sb2 -0.00073 -0.00001 -0.00015
Sb3 -0.00058 -0.00002 -0.00015
Sb4 -0.00058 -0.00005 0.00018
Sb5 -0.00106 -0.00002 -0.00047
Sb6 0.00046 -0.00006 0.00011
Sb7 0.00036 -0.00003 -0.00021
Sb8 0.00057 0.00001 -0.00014
Sb9 0.00036 0.00001 0.00034
Sb10 0.00019 -0.00001 -0.00093
Sb11 -0.00010 -0.00071 0.00028
Sb12 -0.00085 -0.00005 0.00043
Sb13 -0.00040 0.00016 0.00023
Sb14 -0.00031 0.00000 -0.00024
Sb15 -0.00105 0.00048 -0.00017
Sb16 0.00028 -0.00015 0.00038
Sb17 0.00077 0.00001 -0.00040
Sb18 0.00065 0.00000 0.00040
Sb19 0.00099 -0.00005 0.00020
Sb20 0.00134 0.00001 -0.00150
Sb21 -0.00015 0.00069 0.00018
Sb22 -0.00067 -0.00004 0.00045
Sb23 -0.00045 0.00003 -0.00005
Sb24 -0.00055 0.00014 0.00021
Sb25 -0.00048 -0.00007 -0.00009
Sb26 -0.00069 -0.00004 -0.00007
Sb27 0.00061 -0.00004 0.00018
Sb28 0.00067 0.00001 -0.00033
Sb29 0.00072 0.00007 0.00009
Sb30 0.00056 0.00008 0.00003
Sb31 0.00036 -0.00001 -0.00074
Sb32 0.00025 -0.00218 0.00009
Sb33 0.00046 -0.00045 0.00083
Sb34 -0.00047 -0.00001 0.00025
Sb35 -0.00003 -0.00004 0.00084
Sb36 -0.00012 -0.00038 -0.00017
Sb37 -0.00017 0.00013 0.00130
Sb38 0.00031 -0.00017 -0.00010
Sb39 0.00018 -0.00011 0.00008
Tl1 0.00006 0.00192 0.00042
Tl2 0.00010 -0.00084 -0.00028
Tl3 -0.00012 -0.01514 -0.00088
Tl4 -0.00043 -0.01194 0.00011
Tl5 -0.00040 -0.00099 0.00061
Tl6 0.00022 -0.00068 0.00060
Tl7 -0.00010 0.00037 0.00018
Tl8 0.00019 -0.01605 0.00023
Tl9 -0.00066 0.00045 0.00148
Tl10 -0.00011 0.00016 -0.00020
Tl11 -0.00038 -0.00015 -0.00008
Tl12 0.00086 0.00045 -0.00035
Bi1 0.00011 0.00209 -0.00064
Bi2 -0.00048 0.00002 -0.00029
Bi3 -0.00035 0.00003 -0.00020
Bi4 0.00002 -0.00006 -0.00042
Bi5 0.00017 0.04214 -0.00096
Bi6 0.00036 0.00208 -0.00042
Bi7 0.00028 -0.00042 -0.00006
Bi8 -0.00009 -0.00055 -0.00057
Bi9 0.00064 0.00002 0.00041

Bi5 moved by 0.00000 0.01500 0.00000; energy -502522.374130
Sb1 -0.00051 0.00005 0.00032
Sb2 -0.00080 0.00001 0.00003
Sb3 -0.00047 0.00012 -0.00012
Sb4 -0.00064 -0.00003 0.00000
Sb5 -0.00094 0.00003 -0.00042
Sb6 0.00042 0.00011 -0.00003
Sb7 0.00044 0.00005 -0.00031
Sb8 0.00043 -0.00002 -0.00008
Sb9 0.00021 0.00008 0.00031
Sb10 0.00010 -0.00007 -0.00111
Sb11 -0.00007 0.00084 -0.00016
Sb12 -0.00076 -0.00005 0.00035
Sb13 -0.00038 -0.00002 0.00027
Sb14 -0.00018 -0.00014 -0.00015
Sb15 -0.00107 0.00026 -0.00028
Sb16 0.00022 0.00011 0.00043
Sb17 0.00068 0.00000 -0.00026
Sb18 0.00071 -0.00004 0.00028
Sb19 0.00107 -0.00004 0.00004
Sb20 0.00116 0.00008 -0.00160
Sb21 -0.00044 -0.00084 0.00015
Sb22 -0.00067 0.00006 0.00041
Sb23 -0.00042 0.00006 -0.00004
Sb24 -0.00056 -0.00014 0.00021
Sb25 -0.00040 0.00002 -0.00016
Sb26 -0.00076 0.00009 0.00004
Sb27 0.00069 -0.00006 0.00022
Sb28 0.00066 -0.00006 -0.00039
Sb29 0.00072 0.00001 0.00013
Sb30 0.00057 -0.00010 0.00013
Sb31 0.00038 -0.00015 -0.00079
Sb32 0.00047 0.00223 -0.00002
Sb33 0.00071 0.00038 0.00100
Sb34 -0.00029 0.00024 0.00038
Sb35 -0.00006 -0.00006 0.00087
Sb36 -0.00009 0.00026 -0.00002
Sb37 -0.00009 -0.00019 0.00139
Sb38 0.00029 0.00014 -0.00019
Sb39 0.00004 0.00028 -0.00019
Tl1 0.00010 -0.00191 0.00066
Tl2 -0.00022 0.00082 -0.00043
Tl3 0.00020 0.01503 -0.00099
Tl4 -0.00051 0.01178 0.00009
Tl5 -0.00053 0.00043 0.00029
Tl6 0.00015 0.00075 0.00081
Tl7 -0.00003 -0.00063 -0.00014
Tl8 0.00067 0.01560 0.00037
Tl9 -0.00098 -0.00058 0.00112
Tl10 0.00003 -0.00008 -0.00007
Tl11 -0.00040 0.00023 -0.00041
Tl12 0.00058 -0.00082 -0.00062
Bi1 0.00017 -0.00203 -0.00075
Bi2 -0.00045 0.00006 -0.00044
Bi3 -0.00041 0.00002 0.00003
Bi4 0.00048 0.00047 -0.00052
Bi5 -0.00024 -0.04188 0.00004
Bi6 0.00029 -0.00211 -0.00008
Bi7 0.00023 0.00058 -0.00003
Bi8 -0.00017 0.00058 -0.00030
Bi9 0.00069 0.00020 0.00077

Bi5 moved by -0.01473 0.00286 0.00003; energy -502522.374174
Sb1 -0.00054 0.00001 0.00022
Sb2 -0.00072 -0.00003 -0.00010
Sb3 -0.00068 0.00008 -0.00029
Sb4 -0.00062 -0.00003 0.00013
Sb5 -0.00117 -0.00006 -0.00036
Sb6 0.00037 0.00004 0.00004
Sb7 0.00039 0.00002 -0.00033
Sb8 0.00051 0.00000 -0.00014
Sb9 0.00026 -0.00001 0.00017
Sb10 -0.00003 0.00007 -0.00124
Sb11 -0.00021 0.00021 -0.00143
Sb12 -0.00086 -0.00012 0.00046
Sb13 -0.00039 0.00005 0.00062
Sb14 -0.00018 -0.00007 0.00007
Sb15 0.00608 0.00048 -0.00203
Sb16 0.00009 -0.00001 0.00045
Sb17 0.00080 0.00003 -0.00039
Sb18 0.00071 -0.00003 0.00031
Sb19 0.00099 -0.00006 0.00013
Sb20 0.00140 0.00004 -0.00179
Sb21 -0.00052 -0.00022 -0.00017
Sb22 -0.00068 0.00005 0.00048
Sb23 -0.00047 0.00008 -0.00009
Sb24 -0.00039 -0.00005 0.00020
Sb25 -0.00048 -0.00010 -0.00005
Sb26 -0.00059 0.00007 -0.00003
Sb27 0.00086 -0.00003 -0.00003
Sb28 0.00066 -0.00005 -0.00035
Sb29 0.00075 0.00010 0.00003
Sb30 0.00059 0.00007 -0.00003
Sb31 0.00036 -0.00010 -0.00050
Sb32 0.00005 0.00046 0.00040
Sb33 -0.00022 0.00001 0.00051
Sb34 -0.00053 0.00018 0.00012
Sb35 -0.00040 -0.00016 0.00104
Sb36 -0.00055 -0.00001 -0.00023
Sb37 -0.00021 -0.00007 0.00176
Sb38 0.00044 0.00002 -0.00018
Sb39 0.00012 0.00014 -0.00002
Tl1 -0.01130 -0.00050 -0.00194
Tl2 0.00034 0.00023 -0.00026
Tl3 -0.00208 0.00294 -0.00765
Tl4 -0.01060 0.00237 0.01241
Tl5 -0.00088 -0.00005 -0.00044
Tl6 0.00032 0.00025 0.00134
Tl7 -0.00023 -0.00018 -0.00049
Tl8 -0.01109 0.00241 -0.00708
Tl9 -0.00569 -0.00013 0.00539
Tl10 -0.00030 0.00001 -0.00099
Tl11 -0.00008 0.00003 0.00026
Tl12 0.00060 -0.00034 -0.00101
Bi1 0.00031 -0.00046 0.00207
Bi2 -0.00051 0.00004 -0.00020
Bi3 -0.00037 0.00007 -0.00004
Bi4 -0.00330 0.00023 0.00107
Bi5 0.03629 -0.00771 -0.00085
Bi6 0.00268 -0.00053 0.00119
Bi7 0.00120 0.00018 0.00039
Bi8 -0.00153 0.00009 -0.00069
Bi9 0.00126 0.00008 0.00019

Bi5 moved by 0.01473 -0.00286 -0.00003; energy -502522.374136
Sb1 -0.00050 0.00003 0.00026
Sb2 -0.00080 0.00002 -0.00002
Sb3 -0.00038 0.00002 0.00003
Sb4 -0.00060 -0.00006 0.00006
Sb5 -0.00082 0.00006 -0.00052
Sb6 0.00050 0.00001 0.00003
Sb7 0.00042 0.00000 -0.00019
Sb8 0.00049 -0.00001 -0.00009
Sb9 0.00031 0.00010 0.00048
Sb10 0.00031 -0.00015 -0.00080
Sb11 0.00006 -0.00008 0.00159
Sb12 -0.00075 0.00002 0.00032
Sb13 -0.00040 0.00009 -0.00011
Sb14 -0.00030 -0.00007 -0.00046
Sb15 -0.00814 0.00027 0.00152
Sb16 0.00041 -0.00004 0.00035
Sb17 0.00066 -0.00003 -0.00028
Sb18 0.00064 0.00000 0.00037
Sb19 0.00108 -0.00003 0.00012
Sb20 0.00110 0.00005 -0.00133
Sb21 -0.00005 0.00008 0.00051
Sb22 -0.00066 -0.00003 0.00038
Sb23 -0.00041 0.00001 0.00001
Sb24 -0.00072 0.00005 0.00022
Sb25 -0.00041 0.00005 -0.00020
Sb26 -0.00086 -0.00001 0.00000
Sb27 0.00045 -0.00008 0.00042
Sb28 0.00068 0.00000 -0.00037
Sb29 0.00070 -0.00002 0.00019
Sb30 0.00054 -0.00008 0.00019
Sb31 0.00039 -0.00006 -0.00104
Sb32 0.00066 -0.00041 -0.00037
Sb33 0.00135 -0.00007 0.00131
Sb34 -0.00024 0.00005 0.00050
Sb35 0.00031 0.00006 0.00067
Sb36 0.00034 -0.00011 0.00003
Sb37 -0.00004 0.00002 0.00093
Sb38 0.00016 -0.00005 -0.00012
Sb39 0.00011 0.00004 -0.00009
Tl1 0.01077 0.00047 0.00281
Tl2 -0.00047 -0.00026 -0.00045
Tl3 0.00250 -0.00294 0.00647
Tl4 0.01003 -0.00230 -0.01223
Tl5 -0.00007 -0.00052 0.00136
Tl6 0.00004 -0.00019 0.00006
Tl7 0.00012 -0.00007 0.00054
Tl8 0.01151 -0.00311 0.00750
Tl9 0.00419 0.00002 -0.00304
Tl10 0.00022 0.00006 0.00073
Tl11 -0.00067 0.00006 -0.00078
Tl12 0.00083 -0.00003 0.00003
Bi1 0.00001 0.00052 -0.00349
Bi2 -0.00043 0.00005 -0.00053
Bi3 -0.00040 -0.00001 -0.00013
Bi4 0.00376 0.00018 -0.00207
Bi5 -0.03602 0.00789 0.00010
Bi6 -0.00211 0.00051 -0.00170
Bi7 -0.00072 -0.00002 -0.00046
Bi8 0.00127 -0.00007 -0.00021
Bi9 0.00005 0.00014 0.00100

Bi5 moved by -0.00173 0.00083 -0.01488; energy -502522.374199
Sb1 -0.00050 0.00006 0.00020
Sb2 -0.00070 0.00000 -0.00005
Sb3 -0.00090 0.00017 -0.00028
Sb4 -0.00053 0.00000 0.00012
Sb5 -0.00089 -0.00005 -0.00035
Sb6 0.00053 0.00001 0.00013
Sb7 0.00039 -0.00001 -0.00032
Sb8 0.00053 -0.00007 -0.00008
Sb9 0.00024 -0.00002 0.00030
Sb10 -0.00022 0.00001 -0.00136
Sb11 -0.00103 0.00006 0.00015
Sb12 -0.00084 -0.00013 0.00038
Sb13 -0.00038 0.00013 0.00018
Sb14 -0.00005 -0.00001 -0.00014
Sb15 -0.00037 0.00038 0.00012
Sb16 0.00026 -0.00008 0.00026
Sb17 0.00069 0.00002 -0.00042
Sb18 0.00066 -0.00003 0.00032
Sb19 0.00100 -0.00016 -0.00004
Sb20 0.00135 0.00002 -0.00124
Sb21 -0.00133 -0.00012 -0.00081
Sb22 -0.00052 0.00010 0.00048
Sb23 -0.00032 0.00017 -0.00016
Sb24 0.00003 0.00007 0.00047
Sb25 -0.00029 -0.00008 -0.00003
Sb26 -0.00092 0.00016 0.00009
Sb27 0.00037 -0.00015 -0.00001
Sb28 0.00064 -0.00008 -0.00029
Sb29 0.00055 0.00009 -0.00008
Sb30 0.00057 0.00006 0.00003
Sb31 0.00047 -0.00018 -0.00113
Sb32 0.00172 0.00010 0.00013
Sb33 0.00030 0.00012 -0.00068
Sb34 -0.00008 0.00011 0.00078
Sb35 0.00023 -0.00015 0.00084
Sb36 0.00010 -0.00014 -0.00025
Sb37 -0.00011 -0.00006 0.00158
Sb38 0.00002 -0.00013 0.00013
Sb39 0.00005 0.00009 -0.00030
Tl1 -0.00380 -0.00022 -0.00184
Tl2 -0.00002 -0.00005 -0.00105
Tl3 -0.00738 0.00099 -0.02008
Tl4 0.00409 0.00069 -0.00530
Tl5 -0.00170 -0.00019 0.00125
Tl6 0.00028 0.00012 -0.00075
Tl7 -0.00053 -0.00001 0.00094
Tl8 -0.00761 0.00066 -0.00378
Tl9 0.00864 0.00026 -0.00645
Tl10 -0.00020 -0.00001 -0.00052
Tl11 0.00107 -0.00013 0.00187
Tl12 0.00023 -0.00022 -0.00097
Bi1 -0.00033 -0.00011 -0.00125
Bi2 -0.00044 0.00005 -0.00016
Bi3 -0.00046 0.00010 -0.00001
Bi4 -0.00029 0.00005 0.00124
Bi5 0.00367 -0.00267 0.03807
Bi6 0.00339 -0.00006 0.00009
Bi7 0.00032 0.00020 -0.00095
Bi8 -0.00025 0.00007 -0.00029
Bi9 0.00059 0.00018 0.00129

Bi5 moved by 0.00173 -0.00083 0.01488; energy -502522.374093
Sb1 -0.00054 -0.00003 0.00028
Sb2 -0.00082 0.00000 -0.00007
Sb3 -0.00016 -0.00008 0.00003
Sb4 -0.00069 -0.00008 0.00006
Sb5 -0.00112 0.00005 -0.00053
Sb6 0.00034 0.00004 -0.00006
Sb7 0.00042 0.00003 -0.00020
Sb8 0.00047 0.00005 -0.00015
Sb9 0.00032 0.00010 0.00034
Sb10 0.00049 -0.00009 -0.00069
Sb11 0.00088 0.00009 -0.00004
Sb12 -0.00077 0.00003 0.00041
Sb13 -0.00041 0.00000 0.00033
Sb14 -0.00043 -0.00013 -0.00025
Sb15 -0.00182 0.00036 -0.00054
Sb16 0.00024 0.00003 0.00054
Sb17 0.00078 -0.00002 -0.00025
Sb18 0.00069 0.00000 0.00036
Sb19 0.00107 0.00007 0.00028
Sb20 0.00115 0.00007 -0.00188
Sb21 0.00080 -0.00003 0.00115
Sb22 -0.00083 -0.00008 0.00038
Sb23 -0.00056 -0.00008 0.00007
Sb24 -0.00113 -0.00008 -0.00005
Sb25 -0.00060 0.00003 -0.00021
Sb26 -0.00053 -0.00010 -0.00011
Sb27 0.00094 0.00005 0.00040
Sb28 0.00069 0.00003 -0.00043
Sb29 0.00089 -0.00002 0.00030
Sb30 0.00056 -0.00008 0.00013
Sb31 0.00028 0.00002 -0.00040
Sb32 -0.00108 -0.00005 -0.00003
Sb33 0.00084 -0.00018 0.00247
Sb34 -0.00068 0.00011 -0.00008
Sb35 -0.00032 0.00004 0.00088
Sb36 -0.00029 0.00002 0.00003
Sb37 -0.00013 0.00000 0.00111
Sb38 0.00058 0.00010 -0.00043
Sb39 0.00016 0.00009 0.00019
Tl1 0.00392 0.00021 0.00295
Tl2 -0.00011 0.00004 0.00032
Tl3 0.00741 -0.00101 0.01841
Tl4 -0.00461 -0.00089 0.00507
Tl5 0.00076 -0.00038 -0.00031
Tl6 0.00009 -0.00006 0.00212
Tl7 0.00038 -0.00024 -0.00086
Tl8 0.00790 -0.00117 0.00396
Tl9 -0.00987 -0.00038 0.00867
Tl10 0.00011 0.00009 0.00024
Tl11 -0.00178 0.00021 -0.00233
Tl12 0.00119 -0.00015 -0.00001
Bi1 0.00059 0.00017 -0.00011
Bi2 -0.00050 0.00004 -0.00056
Bi3 -0.00031 -0.00005 -0.00016
Bi4 0.00080 0.00036 -0.00218
Bi5 -0.00381 0.00293 -0.03797
Bi6 -0.00276 0.00003 -0.00071
Bi7 0.00016 -0.00005 0.00085
Bi8 -0.00002 -0.00005 -0.00060
Bi9 0.00074 0.00004 -0.00009

Bi6 moved by 0.00000 -0.01500 0.00000; energy -502522.374184
Sb1 -0.00048 0.00002 0.00030
Sb2 -0.00077 0.00002 -0.00009
Sb3 -0.00051 0.00004 -0.00011
Sb4 -0.00060 0.00002 0.00009
Sb5 -0.00105 0.00001 -0.00045
Sb6 0.00043 0.00000 0.00001
Sb7 0.00037 -0.00003 -0.00030
Sb8 0.00046 -0.00001 -0.00014
Sb9 0.00029 0.00001 0.00033
Sb10 0.00016 -0.00010 -0.00109
Sb11 -0.00013 -0.00024 0.00001
Sb12 -0.00080 -0.00003 0.00041
Sb13 -0.00041 0.00013 0.00022
Sb14 -0.00023 0.00001 -0.00014
Sb15 -0.00117 0.00028 -0.00018
Sb16 0.00030 0.00000 0.00038
Sb17 0.00071 0.00000 -0.00040
Sb18 0.00067 -0.00002 0.00033
Sb19 0.00099 -0.00005 0.00010
Sb20 0.00120 0.00012 -0.00159
Sb21 -0.00020 -0.00115 0.00007
Sb22 -0.00066 0.00008 0.00045
Sb23 -0.00043 0.00012 -0.00001
Sb24 -0.00056 0.00009 0.00028
Sb25 -0.00042 0.00001 -0.00001
Sb26 -0.00069 0.00001 -0.00002
Sb27 0.00061 -0.00013 0.00019
Sb28 0.00067 -0.00009 -0.00036
Sb29 0.00074 -0.00002 0.00006
Sb30 0.00056 -0.00002 0.00004
Sb31 0.00037 -0.00012 -0.00075
Sb32 0.00034 0.00029 -0.00002
Sb33 0.00069 0.00169 0.00077
Sb34 -0.00035 -0.00004 0.00035
Sb35 -0.00002 -0.00001 0.00096
Sb36 -0.00012 0.00000 -0.00011
Sb37 -0.00018 0.00000 0.00134
Sb38 0.00027 -0.00004 -0.00013
Sb39 0.00019 -0.00008 -0.00012
Tl1 0.00010 -0.02552 0.00078
Tl2 -0.00002 -0.00140 -0.00031
Tl3 0.00019 0.00092 -0.00052
Tl4 -0.00019 0.00086 -0.00014
Tl5 -0.00052 -0.00487 0.00054
Tl6 0.00002 -0.00028 0.00081
Tl7 -0.00004 0.00014 -0.00018
Tl8 0.00007 -0.00063 0.00007
Tl9 -0.00084 -0.00074 0.00134
Tl10 0.00002 -0.00011 -0.00012
Tl11 -0.00030 -0.00320 -0.00020
Tl12 0.00064 0.00262 -0.00055
Bi1 0.00015 -0.00099 -0.00095
Bi2 -0.00046 0.00009 -0.00026
Bi3 -0.00041 0.00004 -0.00010
Bi4 0.00063 0.00139 -0.00066
Bi5 -0.00026 0.00222 -0.00023
Bi6 0.00023 0.02779 -0.00011
Bi7 0.00025 0.00018 -0.00006
Bi8 -0.00024 0.00029 -0.00039
Bi9 0.00072 0.00043 0.00059

Bi6 moved by 0.00000 0.01500 0.00000; energy -502522.374270
Sb1 -0.00056 0.00002 0.00018
Sb2 -0.00076 -0.00002 -0.00003
Sb3 -0.00056 0.00006 -0.00016
Sb4 -0.00062 -0.00010 0.00010
Sb5 -0.00095 -0.00001 -0.00043
Sb6 0.00044 0.00005 0.00006
Sb7 0.00044 0.00004 -0.00022
Sb8 0.00054 0.00000 -0.00009
Sb9 0.00027 0.00007 0.00031
Sb10 0.00012 0.00002 -0.00094
Sb11 -0.00003 0.00038 0.00015
Sb12 -0.00081 -0.00007 0.00038
Sb13 -0.00038 0.00001 0.00029
Sb14 -0.00026 -0.00015 -0.00026
Sb15 -0.00083 0.00046 -0.00032
Sb16 0.00019 -0.00005 0.00043
Sb17 0.00075 0.00000 -0.00028
Sb18 0.00068 -0.00002 0.00035
Sb19 0.00108 -0.00004 0.00015
Sb20 0.00131 -0.00003 -0.00151
Sb21 -0.00037 0.00100 0.00030
Sb22 -0.00067 -0.00005 0.00042
Sb23 -0.00045 -0.00003 -0.00008
Sb24 -0.00054 -0.00009 0.00014
Sb25 -0.00047 -0.00006 -0.00023
Sb26 -0.00075 0.00005 -0.00001
Sb27 0.00069 0.00003 0.00020
Sb28 0.00066 0.00003 -0.00035
Sb29 0.00071 0.00009 0.00015
Sb30 0.00057 0.00000 0.00011
Sb31 0.00037 -0.00004 -0.00079
Sb32 0.00037 -0.00024 0.00007
Sb33 0.00044 -0.00175 0.00115
Sb34 -0.00041 0.00027 0.00024
Sb35 -0.00007 -0.00009 0.00075
Sb36 -0.00009 -0.00013 -0.00009
Sb37 -0.00008 -0.00006 0.00134
Sb38 0.00034 0.00001 -0.00017
Sb39 0.00005 0.00026 0.00001
Tl1 0.00052 0.02552 0.00158
Tl2 -0.00012 0.00138 -0.00038
Tl3 0.00019 -0.00104 -0.00047
Tl4 -0.00012 -0.00102 -0.00020
Tl5 -0.00074 0.00431 0.00024
Tl6 0.00033 0.00035 0.00060
Tl7 -0.00005 -0.00039 0.00021
Tl8 -0.00006 0.00017 0.00004
Tl9 -0.00077 0.00063 0.00125
Tl10 -0.00007 0.00018 -0.00016
Tl11 -0.00035 0.00329 -0.00047
Tl12 0.00083 -0.00299 -0.00037
Bi1 0.00019 0.00105 -0.00049
Bi2 -0.00048 0.00000 -0.00048
Bi3 -0.00036 0.00001 -0.00006
Bi4 -0.00002 -0.00098 -0.00035
Bi5 -0.00002 -0.00196 -0.00040
Bi6 -0.00007 -0.02782 -0.00150
Bi7 0.00023 -0.00003 -0.00002
Bi8 -0.00003 -0.00027 -0.00050
Bi9 0.00060 -0.00021 0.00060

Bi6 moved by -0.01473 0.00286 0.00003; energy -502522.374040
Sb1 -0.00060 0.00003 0.00024
Sb2 -0.00077 -0.00002 -0.00005
Sb3 -0.00040 0.00003 -0.00011
Sb4 -0.00060 -0.00010 0.00008
Sb5 -0.00091 -0.00001 -0.00020
Sb6 0.00047 0.00004 -0.00003
Sb7 0.00042 0.00002 -0.00027
Sb8 0.00052 -0.00001 -0.00012
Sb9 0.00017 0.00015 0.00042
Sb10 0.00020 -0.00006 -0.00114
Sb11 -0.00093 0.00016 -0.00067
Sb12 -0.00082 -0.00006 0.00047
Sb13 -0.00036 0.00001 0.00053
Sb14 0.00000 -0.00020 -0.00041
Sb15 -0.00022 0.00049 0.00608
Sb16 0.00018 0.00000 0.00030
Sb17 0.00073 -0.00001 -0.00042
Sb18 0.00069 0.00000 0.00033
Sb19 0.00092 -0.00009 0.00004
Sb20 0.00123 0.00011 -0.00115
Sb21 0.00058 0.00017 -0.00087
Sb22 -0.00064 -0.00003 0.00048
Sb23 -0.00035 0.00001 0.00015
Sb24 -0.00062 -0.00003 0.00032
Sb25 -0.00043 -0.00003 -0.00002
Sb26 -0.00098 0.00007 -0.00001
Sb27 0.00055 -0.00004 0.00007
Sb28 0.00066 0.00002 -0.00041
Sb29 0.00070 0.00005 0.00000
Sb30 0.00068 0.00001 -0.00009
Sb31 0.00014 -0.00014 -0.00118
Sb32 -0.00056 -0.00003 -0.00064
Sb33 0.00182 -0.00031 0.00102
Sb34 -0.00026 0.00015 0.00003
Sb35 -0.00026 -0.00001 0.00091
Sb36 -0.00024 -0.00010 -0.00013
Sb37 0.00004 -0.00008 0.00174
Sb38 0.00016 0.00002 -0.00039
Sb39 0.00003 0.00015 -0.00021
Tl1 -0.00032 0.00464 -0.01055
Tl2 -0.00027 0.00043 -0.00088
Tl3 -0.01124 -0.00042 -0.00158
Tl4 0.00128 -0.00024 0.00022
Tl5 -0.00699 0.00080 0.00142
Tl6 -0.00024 0.00006 0.00033
Tl7 0.00061 -0.00032 -0.00012
Tl8 -0.00166 -0.00012 -0.00021
Tl9 0.00120 0.00015 0.00072
Tl10 0.00024 0.00003 0.00021
Tl11 -0.00416 0.00057 0.00168
Tl12 -0.00008 -0.00082 -0.00555
Bi1 -0.00012 0.00016 -0.00186
Bi2 -0.00055 0.00004 -0.00037
Bi3 -0.00041 0.00001 -0.00005
Bi4 -0.02246 -0.00014 0.01225
Bi5 0.00232 -0.00025 0.00240
Bi6 0.04121 -0.00509 -0.00308
Bi7 -0.00007 0.00005 0.00039
Bi8 0.00024 -0.00002 -0.00074
Bi9 0.00055 0.00011 0.00071

Bi6 moved by 0.01473 -0.00286 -0.00003; energy -502522.374206
Sb1 -0.00044 0.00001 0.00024
Sb2 -0.00075 0.00002 -0.00007
Sb3 -0.00067 0.00007 -0.00016
Sb4 -0.00061 0.00001 0.00011
Sb5 -0.00108 0.00001 -0.00068
Sb6 0.00040 0.00001 0.00010
Sb7 0.00039 0.00000 -0.00025
Sb8 0.00048 -0.00001 -0.00011
Sb9 0.00039 -0.00006 0.00022
Sb10 0.00008 -0.00002 -0.00090
Sb11 0.00076 -0.00002 0.00081
Sb12 -0.00079 -0.00004 0.00031
Sb13 -0.00041 0.00013 -0.00002
Sb14 -0.00048 0.00006 0.00002
Sb15 -0.00180 0.00024 -0.00656
Sb16 0.00032 -0.00005 0.00051
Sb17 0.00073 0.00002 -0.00025
Sb18 0.00066 -0.00004 0.00035
Sb19 0.00114 0.00000 0.00021
Sb20 0.00127 -0.00002 -0.00197
Sb21 -0.00113 -0.00032 0.00122
Sb22 -0.00069 0.00006 0.00038
Sb23 -0.00052 0.00008 -0.00024
Sb24 -0.00049 0.00002 0.00010
Sb25 -0.00046 -0.00002 -0.00022
Sb26 -0.00047 -0.00001 -0.00001
Sb27 0.00075 -0.00006 0.00031
Sb28 0.00067 -0.00008 -0.00031
Sb29 0.00075 0.00002 0.00022
Sb30 0.00045 -0.00003 0.00024
Sb31 0.00061 -0.00003 -0.00036
Sb32 0.00125 0.00008 0.00070
Sb33 -0.00069 0.00025 0.00075
Sb34 -0.00048 0.00007 0.00060
Sb35 0.00017 -0.00009 0.00082
Sb36 0.00004 -0.00002 -0.00006
Sb37 -0.00029 0.00003 0.00096
Sb38 0.00044 -0.00004 0.00009
Sb39 0.00018 0.00002 0.00009
Tl1 0.00034 -0.00481 0.01173
Tl2 0.00017 -0.00045 0.00018
Tl3 0.01233 0.00034 0.00074
Tl4 -0.00157 0.00009 -0.00052
Tl5 0.00578 -0.00125 -0.00062
Tl6 0.00062 0.00001 0.00101
Tl7 -0.00073 0.00007 0.00017
Tl8 0.00171 -0.00035 0.00036
Tl9 -0.00286 -0.00027 0.00191
Tl10 -0.00032 0.00004 -0.00049
Tl11 0.00348 -0.00052 -0.00229
Tl12 0.00157 0.00043 0.00460
Bi1 0.00039 -0.00010 0.00046
Bi2 -0.00039 0.00004 -0.00036
Bi3 -0.00036 0.00005 -0.00012
Bi4 0.02200 0.00052 -0.01224
Bi5 -0.00254 0.00048 -0.00310
Bi6 -0.04006 0.00520 0.00157
Bi7 0.00053 0.00010 -0.00048
Bi8 -0.00050 0.00004 -0.00014
Bi9 0.00076 0.00011 0.00049

Bi6 moved by -0.00173 0.00083 -0.01488; energy -502522.374007
Sb1 -0.00048 0.00006 0.00021
Sb2 -0.00083 0.00002 -0.00010
Sb3 -0.00018 0.00009 -0.00028
Sb4 -0.00068 -0.00005 0.00015
Sb5 -0.00095 0.00005 -0.00028
Sb6 0.00030 0.00004 -0.00010
Sb7 0.00033 -0.00003 -0.00031
Sb8 0.00049 -0.00001 -0.00005
Sb9 0.00018 0.00009 0.00003
Sb10 0.00049 -0.00013 -0.00110
Sb11 0.00096 0.00010 0.00002
Sb12 -0.00083 0.00000 0.00043
Sb13 -0.00053 0.00010 0.00038
Sb14 -0.00022 -0.00018 -0.00028
Sb15 -0.00324 0.00043 -0.00528
Sb16 0.00022 -0.00006 0.00047
Sb17 0.00072 -0.00005 -0.00036
Sb18 0.00067 -0.00005 0.00036
Sb19 0.00105 -0.00006 0.00028
Sb20 0.00159 0.00007 -0.00166
Sb21 -0.00042 -0.00001 0.00070
Sb22 -0.00065 0.00000 0.00046
Sb23 -0.00037 0.00002 0.00001
Sb24 -0.00067 0.00003 0.00034
Sb25 -0.00050 -0.00001 -0.00016
Sb26 -0.00064 0.00009 -0.00034
Sb27 0.00066 -0.00011 0.00016
Sb28 0.00069 0.00000 -0.00036
Sb29 0.00072 -0.00001 0.00008
Sb30 0.00064 -0.00006 0.00013
Sb31 -0.00008 -0.00014 -0.00074
Sb32 -0.00193 -0.00006 -0.00063
Sb33 0.00178 -0.00024 0.00221
Sb34 -0.00035 0.00019 0.00072
Sb35 -0.00070 0.00005 0.00050
Sb36 0.00011 -0.00015 -0.00003
Sb37 0.00035 -0.00007 0.00108
Sb38 0.00025 0.00000 -0.00036
Sb39 -0.00014 0.00011 -0.00022
Tl1 -0.00921 0.00107 -0.02224
Tl2 -0.00141 0.00027 -0.00071
Tl3 -0.00343 -0.00008 -0.00127
Tl4 0.00246 -0.00016 0.00139
Tl5 -0.00329 0.00004 0.00222
Tl6 0.00059 0.00001 0.00084
Tl7 -0.00104 -0.00048 -0.00107
Tl8 0.00011 -0.00011 0.00004
Tl9 -0.00021 0.00011 0.00157
Tl10 0.00016 0.00002 0.00005
Tl11 0.00287 0.00011 0.00000
Tl12 -0.00399 -0.00053 -0.02118
Bi1 -0.00007 0.00019 -0.00153
Bi2 -0.00041 0.00010 -0.00030
Bi3 -0.00021 0.00004 -0.00010
Bi4 0.01348 0.00008 -0.01051
Bi5 0.00158 -0.00015 0.00023
Bi6 0.00316 -0.00079 0.05592
Bi7 0.00008 0.00005 0.00012
Bi8 0.00016 -0.00003 -0.00006
Bi9 0.00075 0.00014 0.00054

Bi6 moved by 0.00173 -0.00083 0.01488; energy -502522.374018
Sb1 -0.00056 -0.00002 0.00027
Sb2 -0.00070 -0.00003 -0.00002
Sb3 -0.00089 0.00001 0.00001
Sb4 -0.00054 -0.00003 0.00003
Sb5 -0.00106 -0.00005 -0.00059
Sb6 0.00057 0.00001 0.00018
Sb7 0.00048 0.00004 -0.00021
Sb8 0.00052 0.00000 -0.00017
Sb9 0.00039 0.00000 0.00061
Sb10 -0.00020 0.00005 -0.00094
Sb11 -0.00113 0.00005 0.00016
Sb12 -0.00079 -0.00010 0.00036
Sb13 -0.00025 0.00003 0.00013
Sb14 -0.00027 0.00004 -0.00013
Sb15 0.00113 0.00032 0.00484
Sb16 0.00027 0.00001 0.00033
Sb17 0.00074 0.00006 -0.00031
Sb18 0.00068 0.00002 0.00032
Sb19 0.00102 -0.00003 -0.00004
Sb20 0.00092 0.00002 -0.00147
Sb21 -0.00012 -0.00014 -0.00036
Sb22 -0.00070 0.00002 0.00040
Sb23 -0.00052 0.00007 -0.00011
Sb24 -0.00044 -0.00004 0.00008
Sb25 -0.00040 -0.00005 -0.00009
Sb26 -0.00081 -0.00003 0.00031
Sb27 0.00065 0.00001 0.00023
Sb28 0.00064 -0.00006 -0.00036
Sb29 0.00072 0.00009 0.00014
Sb30 0.00050 0.00004 0.00002
Sb31 0.00083 -0.00002 -0.00080
Sb32 0.00263 0.00011 0.00067
Sb33 -0.00062 0.00018 -0.00045
Sb34 -0.00040 0.00004 -0.00011
Sb35 0.00059 -0.00016 0.00122
Sb36 -0.00032 0.00003 -0.00016
Sb37 -0.00059 0.00001 0.00163
Sb38 0.00035 -0.00003 0.00006
Sb39 0.00036 0.00007 0.00011
Tl1 0.00969 -0.00120 0.02403
Tl2 0.00126 -0.00029 0.00002
Tl3 0.00392 -0.00004 0.00028
Tl4 -0.00275 0.00002 -0.00170
Tl5 0.00227 -0.00059 -0.00126
Tl6 -0.00018 0.00006 0.00056
Tl7 0.00093 0.00023 0.00112
Tl8 -0.00013 -0.00035 0.00011
Tl9 -0.00136 -0.00022 0.00102
Tl10 -0.00025 0.00006 -0.00034
Tl11 -0.00357 -0.00003 -0.00046
Tl12 0.00520 0.00014 0.01914
Bi1 0.00039 -0.00015 0.00011
Bi2 -0.00054 -0.00002 -0.00043
Bi3 -0.00056 0.00001 -0.00007
Bi4 -0.01349 0.00034 0.01008
Bi5 -0.00185 0.00041 -0.00086
Bi6 -0.00220 0.00088 -0.05676
Bi7 0.00038 0.00010 -0.00021
Bi8 -0.00042 0.00005 -0.00082
Bi9 0.00056 0.00008 0.00065

Bi7 moved by 0.00000 -0.01500 0.00000; energy -502522.373902
Sb1 -0.00050 -0.00016 0.00022
Sb2 -0.00078 -0.00042 -0.00007
Sb3 -0.00048 -0.00010 -0.00017
Sb4 -0.00058 -0.00008 0.00012
Sb5 -0.00101 -0.00002 -0.00043
Sb6 0.00042 0.00053 0.00003
Sb7 0.00039 0.00021 -0.00022
Sb8 0.00047 0.00004 -0.00012
Sb9 0.00026 0.00006 0.00030
Sb10 0.00014 -0.00006 -0.00104
Sb11 0.00075 -0.05633 -0.00083
Sb12 -0.00082 -0.00030 0.00047
Sb13 -0.00034 -0.00614 0.00027
Sb14 -0.00021 -0.00005 -0.00016
Sb15 -0.00101 0.00019 -0.00027
Sb16 0.00023 0.00018 0.00041
Sb17 0.00073 0.00020 -0.00038
Sb18 0.00065 0.00005 0.00034
Sb19 0.00100 -0.00001 0.00016
Sb20 0.00123 0.00002 -0.00161
Sb21 -0.00005 -0.00561 0.00018
Sb22 -0.00065 -0.00013 0.00043
Sb23 -0.00039 -0.00091 -0.00001
Sb24 -0.00062 -0.00144 0.00025
Sb25 -0.00043 -0.00010 -0.00007
Sb26 -0.00071 -0.00002 -0.00002
Sb27 0.00062 0.00186 0.00014
Sb28 0.00068 0.00025 -0.00035
Sb29 0.00072 0.00015 0.00003
Sb30 0.00058 0.00000 0.00003
Sb31 0.00035 -0.00005 -0.00075
Sb32 0.00035 -0.00066 0.00010
Sb33 0.00057 -0.00010 0.00086
Sb34 -0.00045 0.00034 0.00029
Sb35 -0.00003 -0.00003 0.00089
Sb36 -0.00009 0.00062 -0.00009
Sb37 -0.00013 -0.00005 0.00136
Sb38 0.00026 0.00333 -0.00013
Sb39 0.00014 0.00086 -0.00004
Tl1 0.00004 -0.00018 0.00055
Tl2 -0.00004 0.00001 -0.00040
Tl3 0.00024 -0.00014 -0.00052
Tl4 -0.00019 -0.00247 -0.00013
Tl5 -0.00046 -0.00045 0.00049
Tl6 0.00015 0.00005 0.00074
Tl7 -0.00009 -0.00015 0.00003
Tl8 0.00003 0.00003 0.00001
Tl9 -0.00083 -0.00004 0.00133
Tl10 -0.00004 0.00000 -0.00015
Tl11 -0.00036 0.00001 -0.00024
Tl12 0.00072 -0.00020 -0.00046
Bi1 0.00011 0.00013 -0.00075
Bi2 -0.00049 -0.00033 -0.00032
Bi3 -0.00038 -0.00005 -0.00012
Bi4 0.00022 0.00059 -0.00049
Bi5 -0.00009 -0.00038 -0.00026
Bi6 0.00029 0.00009 -0.00031
Bi7 -0.00057 0.06784 0.00084
Bi8 -0.00025 -0.00056 -0.00050
Bi9 0.00068 0.00008 0.00060

Bi7 moved by 0.00000 0.01500 0.00000; energy -502522.373949
Sb1 -0.00053 0.00020 0.00026
Sb2 -0.00075 0.00041 -0.00005
Sb3 -0.00055 0.00020 -0.00007
Sb4 -0.00064 0.00000 0.00007
Sb5 -0.00099 0.00002 -0.00045
Sb6 0.00046 -0.00048 0.00004
Sb7 0.00042 -0.00019 -0.00030
Sb8 0.00053 -0.00005 -0.00010
Sb9 0.00030 0.00003 0.00034
Sb10 0.00015 -0.00001 -0.00100
Sb11 0.00065 0.05647 -0.00096
Sb12 -0.00079 0.00020 0.00032
Sb13 -0.00047 0.00627 0.00022
Sb14 -0.00028 -0.00009 -0.00023
Sb15 -0.00105 0.00054 -0.00018
Sb16 0.00028 -0.00023 0.00039
Sb17 0.00073 -0.00020 -0.00029
Sb18 0.00071 -0.00009 0.00034
Sb19 0.00107 -0.00008 0.00008
Sb20 0.00127 0.00007 -0.00150
Sb21 -0.00032 0.00546 0.00023
Sb22 -0.00069 0.00016 0.00044
Sb23 -0.00050 0.00099 -0.00008
Sb24 -0.00053 0.00144 0.00019
Sb25 -0.00046 0.00005 -0.00017
Sb26 -0.00075 0.00008 0.00000
Sb27 0.00068 -0.00196 0.00024
Sb28 0.00066 -0.00030 -0.00037
Sb29 0.00072 -0.00007 0.00018
Sb30 0.00056 -0.00002 0.00013
Sb31 0.00040 -0.00011 -0.00078
Sb32 0.00037 0.00071 -0.00002
Sb33 0.00058 0.00004 0.00098
Sb34 -0.00033 -0.00011 0.00034
Sb35 -0.00006 -0.00007 0.00082
Sb36 -0.00009 -0.00075 -0.00016
Sb37 -0.00012 -0.00001 0.00132
Sb38 0.00030 -0.00336 -0.00012
Sb39 0.00006 -0.00068 -0.00008
Tl1 0.00011 0.00018 0.00056
Tl2 -0.00010 -0.00004 -0.00030
Tl3 0.00016 0.00002 -0.00050
Tl4 -0.00018 0.00232 -0.00010
Tl5 -0.00047 -0.00012 0.00042
Tl6 0.00022 0.00001 0.00065
Tl7 -0.00003 -0.00009 0.00001
Tl8 -0.00001 -0.00048 0.00016
Tl9 -0.00076 -0.00008 0.00126
Tl10 -0.00003 0.00008 -0.00014
Tl11 -0.00040 0.00008 -0.00027
Tl12 0.00071 -0.00018 -0.00052
Bi1 0.00017 -0.00006 -0.00068
Bi2 -0.00045 0.00041 -0.00039
Bi3 -0.00038 0.00010 -0.00004
Bi4 0.00028 -0.00018 -0.00046
Bi5 -0.00010 0.00062 -0.00045
Bi6 0.00031 -0.00011 -0.00028
Bi7 -0.00060 -0.06769 0.00089
Bi8 -0.00007 0.00058 -0.00042
Bi9 0.00064 0.00014 0.00059

Bi7 moved by -0.01473 0.00286 0.00003; energy -502522.373753
Sb1 -0.00078 0.00004 0.00019
Sb2 -0.00157 0.00008 -0.00006
Sb3 0.00157 0.00010 -0.00056
Sb4 -0.00073 -0.00005 -0.00001
Sb5 -0.00104 -0.00004 -0.00050
Sb6 0.00060 -0.00007 -0.00028
Sb7 0.00073 0.00000 -0.00011
Sb8 0.00063 -0.00001 -0.00006
Sb9 0.00030 0.00006 0.00037
Sb10 0.00018 -0.00004 -0.00096
Sb11 -0.02979 0.01056 0.02712
Sb12 -0.00083 0.00000 0.00044
Sb13 -0.00491 0.00129 0.00184
Sb14 -0.00030 -0.00006 -0.00027
Sb15 0.00055 0.00034 -0.00041
Sb16 0.00077 -0.00006 0.00070
Sb17 0.00108 -0.00003 -0.00027
Sb18 0.00071 -0.00001 0.00034
Sb19 0.00104 -0.00006 0.00020
Sb20 0.00127 0.00006 -0.00153
Sb21 -0.03356 0.00095 -0.02357
Sb22 -0.00101 0.00000 0.00031
Sb23 -0.00093 0.00027 -0.00020
Sb24 -0.00600 0.00028 -0.00116
Sb25 -0.00049 0.00000 -0.00012
Sb26 -0.00068 0.00001 -0.00008
Sb27 0.00274 -0.00046 0.00039
Sb28 0.00076 -0.00008 -0.00044
Sb29 0.00086 0.00002 0.00021
Sb30 0.00061 0.00004 0.00013
Sb31 0.00035 -0.00008 -0.00072
Sb32 0.00009 0.00014 -0.00082
Sb33 0.00045 0.00001 0.00106
Sb34 -0.00814 0.00002 0.00235
Sb35 -0.00012 -0.00001 0.00078
Sb36 0.00101 -0.00021 -0.00102
Sb37 -0.00018 -0.00006 0.00134
Sb38 0.00199 -0.00067 0.00114
Sb39 0.00215 -0.00008 -0.00029
Tl1 0.00029 0.00007 0.00112
Tl2 -0.00017 -0.00007 -0.00040
Tl3 0.00045 -0.00004 -0.00049
Tl4 -0.00190 0.00032 0.00173
Tl5 -0.00047 -0.00026 0.00053
Tl6 0.00030 0.00001 0.00075
Tl7 -0.00002 -0.00010 0.00006
Tl8 -0.00157 -0.00019 -0.00176
Tl9 -0.00100 -0.00006 0.00125
Tl10 0.00011 0.00003 -0.00008
Tl11 -0.00028 0.00007 -0.00032
Tl12 0.00054 -0.00016 -0.00051
Bi1 0.00013 0.00006 -0.00094
Bi2 -0.00091 0.00009 -0.00033
Bi3 -0.00042 0.00000 -0.00011
Bi4 -0.00045 0.00010 -0.00101
Bi5 0.00083 0.00024 -0.00039
Bi6 0.00000 -0.00002 -0.00040
Bi7 0.08266 -0.01250 -0.00722
Bi8 -0.00817 0.00006 0.00247
Bi9 0.00068 0.00013 0.00060

Bi7 moved by 0.01473 -0.00286 -0.00003; energy -502522.373871
Sb1 -0.00026 -0.00001 0.00029
Sb2 0.00004 -0.00009 -0.00005
Sb3 -0.00264 -0.00001 0.00029
Sb4 -0.00049 -0.00003 0.00019
Sb5 -0.00096 0.00004 -0.00038
Sb6 0.00027 0.00012 0.00035
Sb7 0.00007 0.00002 -0.00042
Sb8 0.00037 0.00000 -0.00017
Sb9 0.00026 0.00003 0.00027
Sb10 0.00010 -0.00003 -0.00108
Sb11 0.02987 -0.01101 -0.02781
Sb12 -0.00078 -0.00010 0.00035
Sb13 0.00412 -0.00114 -0.00129
Sb14 -0.00018 -0.00008 -0.00012
Sb15 -0.00259 0.00040 -0.00002
Sb16 -0.00027 0.00001 0.00010
Sb17 0.00038 0.00003 -0.00040
Sb18 0.00065 -0.00003 0.00034
Sb19 0.00102 -0.00003 0.00004
Sb20 0.00123 0.00003 -0.00158
Sb21 0.03129 -0.00114 0.02260
Sb22 -0.00033 0.00002 0.00055
Sb23 0.00006 -0.00018 0.00013
Sb24 0.00495 -0.00029 0.00161
Sb25 -0.00040 -0.00005 -0.00012
Sb26 -0.00078 0.00005 0.00005
Sb27 -0.00146 0.00036 -0.00002
Sb28 0.00057 0.00002 -0.00028
Sb29 0.00059 0.00006 0.00000
Sb30 0.00053 -0.00005 0.00003
Sb31 0.00040 -0.00008 -0.00081
Sb32 0.00063 -0.00009 0.00095
Sb33 0.00070 -0.00007 0.00078
Sb34 0.00753 0.00019 -0.00182
Sb35 0.00003 -0.00009 0.00094
Sb36 -0.00107 0.00009 0.00094
Sb37 -0.00007 0.00001 0.00135
Sb38 -0.00140 0.00067 -0.00146
Sb39 -0.00193 0.00026 0.00016
Tl1 -0.00014 -0.00007 0.00001
Tl2 0.00004 0.00004 -0.00031
Tl3 -0.00004 -0.00008 -0.00053
Tl4 0.00157 -0.00047 -0.00197
Tl5 -0.00045 -0.00031 0.00038
Tl6 0.00006 0.00006 0.00064
Tl7 -0.00010 -0.00015 -0.00002
Tl8 0.00163 -0.00027 0.00194
Tl9 -0.00061 -0.00005 0.00133
Tl10 -0.00018 0.00005 -0.00020
Tl11 -0.00047 0.00001 -0.00019
Tl12 0.00090 -0.00022 -0.00047
Bi1 0.00015 0.00000 -0.00047
Bi2 -0.00002 -0.00001 -0.00039
Bi3 -0.00034 0.00005 -0.00005
Bi4 0.00095 0.00031 0.00007
Bi5 -0.00109 0.00000 -0.00029
Bi6 0.00059 0.00000 -0.00018
Bi7 -0.08089 0.01327 0.00913
Bi8 0.00774 -0.00003 -0.00343
Bi9 0.00064 0.00009 0.00058

Bi7 moved by -0.00173 0.00083 -0.01488; energy -502522.373816
Sb1 -0.00060 0.00001 0.00015
Sb2 -0.00094 0.00002 -0.00026
Sb3 -0.00052 0.00002 -0.00146
Sb4 -0.00062 -0.00005 0.00000
Sb5 -0.00099 -0.00004 -0.00046
Sb6 0.00020 0.00001 0.00024
Sb7 0.00055 0.00002 -0.00005
Sb8 0.00053 0.00000 0.00002
Sb9 0.00025 0.00008 0.00037
Sb10 0.00020 -0.00002 -0.00098
Sb11 0.02529 0.00336 -0.04951
Sb12 -0.00081 -0.00001 0.00027
Sb13 0.00276 0.00043 -0.00300
Sb14 -0.00027 -0.00008 -0.00028
Sb15 -0.00139 0.00032 -0.00330
Sb16 0.00048 0.00000 0.00070
Sb17 0.00080 -0.00001 -0.00011
Sb18 0.00067 0.00001 0.00037
Sb19 0.00110 -0.00001 0.00017
Sb20 0.00125 0.00004 -0.00148
Sb21 -0.02875 0.00024 -0.02750
Sb22 -0.00071 -0.00004 0.00028
Sb23 0.00003 0.00000 -0.00081
Sb24 -0.00487 0.00009 -0.00189
Sb25 -0.00050 -0.00001 -0.00022
Sb26 -0.00073 0.00002 0.00001
Sb27 0.00109 -0.00023 0.00248
Sb28 0.00059 0.00003 -0.00017
Sb29 0.00079 0.00002 0.00021
Sb30 0.00059 0.00000 0.00012
Sb31 0.00032 -0.00006 -0.00076
Sb32 -0.00175 0.00003 -0.00394
Sb33 0.00057 -0.00004 0.00097
Sb34 0.00000 0.00011 0.00778
Sb35 -0.00001 -0.00006 0.00079
Sb36 -0.00088 -0.00006 -0.00053
Sb37 -0.00015 -0.00004 0.00128
Sb38 0.00117 -0.00021 -0.00260
Sb39 0.00012 0.00008 -0.00048
Tl1 0.00020 0.00001 0.00050
Tl2 -0.00013 -0.00005 -0.00038
Tl3 0.00043 -0.00012 -0.00038
Tl4 0.00029 0.00003 -0.00257
Tl5 -0.00046 -0.00026 0.00049
Tl6 0.00019 0.00007 0.00063
Tl7 -0.00015 -0.00005 0.00016
Tl8 -0.00011 -0.00017 -0.00132
Tl9 -0.00113 -0.00002 0.00126
Tl10 0.00000 0.00005 -0.00008
Tl11 -0.00008 0.00007 -0.00018
Tl12 0.00068 -0.00009 -0.00044
Bi1 0.00011 0.00001 -0.00093
Bi2 -0.00099 0.00007 -0.00086
Bi3 -0.00040 -0.00004 -0.00009
Bi4 0.00012 0.00018 -0.00009
Bi5 0.00041 0.00014 -0.00130
Bi6 0.00070 -0.00003 -0.00020
Bi7 0.00188 -0.00380 0.08205
Bi8 0.00292 -0.00004 0.00672
Bi9 0.00062 0.00007 0.00061

Bi7 moved by 0.00173 -0.00083 0.01488; energy -502522.373831
Sb1 -0.00044 0.00002 0.00034
Sb2 -0.00059 -0.00003 0.00013
Sb3 -0.00052 0.00008 0.00128
Sb4 -0.00060 -0.00003 0.00019
Sb5 -0.00101 0.00004 -0.00042
Sb6 0.00067 0.00004 -0.00018
Sb7 0.00025 0.00000 -0.00048
Sb8 0.00047 -0.00002 -0.00025
Sb9 0.00031 0.00001 0.00027
Sb10 0.00009 -0.00006 -0.00106
Sb11 -0.02464 -0.00301 0.04907
Sb12 -0.00080 -0.00010 0.00052
Sb13 -0.00360 -0.00030 0.00362
Sb14 -0.00021 -0.00006 -0.00011
Sb15 -0.00068 0.00043 0.00281
Sb16 0.00001 -0.00005 0.00009
Sb17 0.00066 0.00001 -0.00057
Sb18 0.00069 -0.00004 0.00030
Sb19 0.00096 -0.00008 0.00007
Sb20 0.00125 0.00005 -0.00164
Sb21 0.02695 -0.00040 0.02722
Sb22 -0.00063 0.00006 0.00059
Sb23 -0.00091 0.00008 0.00074
Sb24 0.00385 -0.00010 0.00238
Sb25 -0.00039 -0.00004 -0.00002
Sb26 -0.00073 0.00004 -0.00003
Sb27 0.00019 0.00013 -0.00216
Sb28 0.00074 -0.00008 -0.00055
Sb29 0.00065 0.00006 0.00000
Sb30 0.00055 -0.00002 0.00004
Sb31 0.00042 -0.00010 -0.00077
Sb32 0.00246 0.00002 0.00401
Sb33 0.00057 -0.00003 0.00086
Sb34 -0.00077 0.00011 -0.00711
Sb35 -0.00009 -0.00004 0.00092
Sb36 0.00075 -0.00006 0.00037
Sb37 -0.00009 -0.00001 0.00141
Sb38 -0.00060 0.00018 0.00227
Sb39 0.00009 0.00010 0.00035
Tl1 -0.00005 -0.00002 0.00061
Tl2 0.00000 0.00003 -0.00033
Tl3 -0.00003 0.00001 -0.00063
Tl4 -0.00063 -0.00019 0.00234
Tl5 -0.00046 -0.00031 0.00042
Tl6 0.00017 0.00000 0.00076
Tl7 0.00003 -0.00019 -0.00012
Tl8 0.00018 -0.00029 0.00150
Tl9 -0.00047 -0.00010 0.00131
Tl10 -0.00007 0.00002 -0.00021
Tl11 -0.00067 0.00002 -0.00033
Tl12 0.00075 -0.00028 -0.00054
Bi1 0.00017 0.00005 -0.00048
Bi2 0.00006 0.00001 0.00015
Bi3 -0.00036 0.00010 -0.00007
Bi4 0.00038 0.00023 -0.00085
Bi5 -0.00066 0.00011 0.00061
Bi6 -0.00011 0.00001 -0.00040
Bi7 -0.00112 0.00377 -0.08120
Bi8 -0.00309 0.00005 -0.00761
Bi9 0.00070 0.00015 0.00057

Bi8 moved by 0.00000 -0.01500 0.00000; energy -502522.373916
Sb1 -0.00053 -0.00010 0.00030
Sb2 -0.00075 -0.00082 0.00003
Sb3 -0.00055 -0.00189 -0.00016
Sb4 -0.00061 -0.00011 0.00009
Sb5 -0.00096 -0.00007 -0.00044
Sb6 0.00048 0.00204 -0.00004
Sb7 0.00046 0.00025 -0.00029
Sb8 0.00052 0.00008 -0.00014
Sb9 0.00024 0.00008 0.00029
Sb10 0.00017 -0.00004 -0.00099
Sb11 -0.00011 -0.00039 0.00007
Sb12 -0.00082 -0.00028 0.00039
Sb13 -0.00034 -0.00060 0.00027
Sb14 -0.00027 -0.00006 -0.00021
Sb15 -0.00092 -0.00481 -0.00025
Sb16 0.00020 0.00059 0.00037
Sb17 0.00074 0.00023 -0.00031
Sb18 0.00069 0.00004 0.00033
Sb19 0.00107 -0.00001 0.00018
Sb20 0.00119 0.00002 -0.00161
Sb21 0.00036 -0.05136 -0.00090
Sb22 -0.00068 -0.00027 0.00046
Sb23 -0.00048 -0.00064 0.00000
Sb24 -0.00062 -0.00696 0.00023
Sb25 -0.00048 -0.00012 -0.00013
Sb26 -0.00071 -0.00004 0.00003
Sb27 0.00068 0.00023 0.00021
Sb28 0.00067 0.00022 -0.00039
Sb29 0.00071 0.00013 0.00010
Sb30 0.00055 0.00005 0.00007
Sb31 0.00038 0.00000 -0.00079
Sb32 0.00054 -0.00433 -0.00003
Sb33 0.00054 -0.00005 0.00097
Sb34 -0.00038 -0.00017 0.00034
Sb35 0.00000 -0.00006 0.00091
Sb36 -0.00008 0.00056 -0.00007
Sb37 -0.00008 0.00002 0.00133
Sb38 0.00035 0.00087 -0.00009
Sb39 0.00008 0.00341 -0.00010
Tl1 0.00007 -0.00032 0.00057
Tl2 -0.00008 0.00001 -0.00037
Tl3 0.00016 -0.00008 -0.00048
Tl4 -0.00014 -0.00031 -0.00013
Tl5 -0.00049 -0.00032 0.00047
Tl6 0.00021 0.00004 0.00067
Tl7 -0.00003 -0.00009 -0.00001
Tl8 -0.00001 0.00030 0.00008
Tl9 -0.00083 -0.00012 0.00130
Tl10 -0.00007 0.00002 -0.00017
Tl11 -0.00038 0.00002 -0.00026
Tl12 0.00076 -0.00018 -0.00049
Bi1 0.00011 0.00005 -0.00067
Bi2 -0.00048 -0.00039 -0.00038
Bi3 -0.00036 -0.00003 -0.00009
Bi4 0.00026 0.00146 -0.00044
Bi5 -0.00015 -0.00044 -0.00029
Bi6 0.00032 0.00027 -0.00033
Bi7 0.00017 -0.00049 -0.00011
Bi8 -0.00088 0.06497 0.00056
Bi9 0.00061 0.00004 0.00061

Bi8 moved by 0.00000 0.01500 0.00000; energy -502522.373976
Sb1 -0.00052 0.00013 0.00019
Sb2 -0.00078 0.00081 -0.00016
Sb3 -0.00056 0.00198 -0.00009
Sb4 -0.00062 0.00003 0.00009
Sb5 -0.00104 0.00007 -0.00044
Sb6 0.00040 -0.00198 0.00010
Sb7 0.00035 -0.00023 -0.00024
Sb8 0.00048 -0.00009 -0.00009
Sb9 0.00033 0.00000 0.00035
Sb10 0.00012 -0.00004 -0.00105
Sb11 -0.00005 0.00053 0.00010
Sb12 -0.00079 0.00017 0.00040
Sb13 -0.00041 0.00074 0.00028
Sb14 -0.00022 -0.00009 -0.00018
Sb15 -0.00118 0.00555 -0.00024
Sb16 0.00032 -0.00064 0.00043
Sb17 0.00072 -0.00023 -0.00036
Sb18 0.00067 -0.00007 0.00035
Sb19 0.00099 -0.00008 0.00007
Sb20 0.00131 0.00007 -0.00151
Sb21 0.00030 0.05121 -0.00077
Sb22 -0.00065 0.00029 0.00040
Sb23 -0.00040 0.00073 -0.00007
Sb24 -0.00054 0.00696 0.00018
Sb25 -0.00041 0.00007 -0.00011
Sb26 -0.00074 0.00010 -0.00006
Sb27 0.00063 -0.00033 0.00018
Sb28 0.00067 -0.00027 -0.00033
Sb29 0.00073 -0.00006 0.00011
Sb30 0.00059 -0.00006 0.00009
Sb31 0.00036 -0.00016 -0.00075
Sb32 0.00039 0.00438 0.00014
Sb33 0.00060 -0.00001 0.00087
Sb34 -0.00045 0.00039 0.00029
Sb35 -0.00010 -0.00004 0.00080
Sb36 -0.00013 -0.00068 -0.00013
Sb37 -0.00016 -0.00007 0.00136
Sb38 0.00029 -0.00090 -0.00027
Sb39 0.00005 -0.00323 0.00010
Tl1 0.00007 0.00032 0.00056
Tl2 -0.00005 -0.00003 -0.00034
Tl3 0.00023 -0.00003 -0.00053
Tl4 -0.00014 0.00016 -0.00014
Tl5 -0.00044 -0.00024 0.00045
Tl6 0.00016 0.00003 0.00073
Tl7 -0.00009 -0.00015 0.00005
Tl8 0.00006 -0.00075 0.00010
Tl9 -0.00077 0.00001 0.00128
Tl10 0.00000 0.00005 -0.00011
Tl11 -0.00037 0.00007 -0.00024
Tl12 0.00067 -0.00019 -0.00049
Bi1 0.00018 0.00002 -0.00076
Bi2 -0.00047 0.00048 -0.00034
Bi3 -0.00041 0.00009 -0.00008
Bi4 0.00028 -0.00104 -0.00050
Bi5 -0.00010 0.00069 -0.00035
Bi6 0.00027 -0.00029 -0.00028
Bi7 0.00030 0.00065 0.00003
Bi8 -0.00067 -0.06495 0.00038
Bi9 0.00072 0.00018 0.00058

Bi8 moved by -0.01473 0.00286 0.00003; energy -502522.373844
Sb1 -0.00085 0.00006 0.00018
Sb2 -0.00148 0.00016 -0.00054
Sb3 -0.00740 0.00047 -0.00133
Sb4 -0.00068 0.00000 0.00011
Sb5 -0.00105 0.00002 -0.00040
Sb6 0.00280 -0.00041 0.00024
Sb7 0.00055 -0.00007 -0.00033
Sb8 0.00059 -0.00004 -0.00006
Sb9 0.00034 0.00002 0.00031
Sb10 0.00018 -0.00002 -0.00104
Sb11 0.00085 0.00018 -0.00135
Sb12 -0.00118 0.00000 0.00037
Sb13 0.00155 0.00021 -0.00062
Sb14 -0.00031 -0.00007 -0.00023
Sb15 -0.00274 0.00137 0.00208
Sb16 0.00097 -0.00019 0.00005
Sb17 0.00113 -0.00006 -0.00044
Sb18 0.00084 -0.00008 0.00037
Sb19 0.00108 -0.00010 0.00009
Sb20 0.00129 0.00003 -0.00154
Sb21 -0.02163 0.00965 0.02116
Sb22 -0.00072 0.00011 0.00044
Sb23 -0.00108 0.00018 0.00023
Sb24 -0.00565 0.00131 0.00156
Sb25 -0.00057 -0.00002 -0.00006
Sb26 -0.00079 0.00009 0.00000
Sb27 0.00130 -0.00011 0.00058
Sb28 0.00114 -0.00007 -0.00022
Sb29 0.00086 0.00000 0.00009
Sb30 0.00065 -0.00001 0.00008
Sb31 0.00042 -0.00017 -0.00080
Sb32 -0.03786 0.00087 -0.02161
Sb33 0.00047 -0.00001 0.00074
Sb34 -0.00707 0.00012 0.00421
Sb35 -0.00006 -0.00006 0.00087
Sb36 0.00193 -0.00017 -0.00025
Sb37 -0.00021 0.00001 0.00135
Sb38 0.00033 -0.00019 -0.00293
Sb39 0.00164 -0.00047 0.00227
Tl1 -0.00024 0.00001 -0.00096
Tl2 0.00006 -0.00003 -0.00034
Tl3 0.00007 -0.00005 -0.00055
Tl4 -0.00158 -0.00005 -0.00239
Tl5 -0.00044 -0.00029 0.00044
Tl6 0.00014 0.00001 0.00074
Tl7 -0.00005 -0.00019 0.00000
Tl8 0.00209 -0.00041 -0.00026
Tl9 -0.00085 0.00006 0.00122
Tl10 -0.00010 0.00004 -0.00005
Tl11 -0.00017 0.00008 -0.00023
Tl12 0.00075 -0.00019 -0.00050
Bi1 0.00021 0.00006 -0.00072
Bi2 -0.00144 0.00017 -0.00033
Bi3 -0.00051 0.00011 -0.00018
Bi4 0.00058 0.00001 -0.00071
Bi5 -0.00149 0.00027 -0.00028
Bi6 0.00063 -0.00017 -0.00006
Bi7 -0.00765 0.00009 0.00379
Bi8 0.07976 -0.01222 -0.00284
Bi9 0.00068 0.00016 0.00063

Bi8 moved by 0.01473 -0.00286 -0.00003; energy -502522.373823
Sb1 -0.00019 -0.00002 0.00030
Sb2 -0.00004 -0.00016 0.00042
Sb3 0.00639 -0.00037 0.00109
Sb4 -0.00054 -0.00008 0.00007
Sb5 -0.00096 -0.00002 -0.00048
Sb6 -0.00194 0.00046 -0.00019
Sb7 0.00026 0.00009 -0.00019
Sb8 0.00041 0.00002 -0.00017
Sb9 0.00023 0.00007 0.00033
Sb10 0.00010 -0.00006 -0.00099
Sb11 -0.00099 -0.00003 0.00158
Sb12 -0.00044 -0.00010 0.00041
Sb13 -0.00236 -0.00007 0.00112
Sb14 -0.00018 -0.00008 -0.00016
Sb15 0.00067 -0.00064 -0.00243
Sb16 -0.00046 0.00014 0.00075
Sb17 0.00033 0.00006 -0.00023
Sb18 0.00052 0.00004 0.00031
Sb19 0.00099 0.00001 0.00015
Sb20 0.00122 0.00006 -0.00157
Sb21 0.02111 -0.01026 -0.02142
Sb22 -0.00062 -0.00008 0.00043
Sb23 0.00021 -0.00009 -0.00031
Sb24 0.00450 -0.00128 -0.00107
Sb25 -0.00032 -0.00003 -0.00018
Sb26 -0.00066 -0.00003 -0.00003
Sb27 0.00000 0.00001 -0.00020
Sb28 0.00020 0.00002 -0.00050
Sb29 0.00059 0.00008 0.00013
Sb30 0.00048 0.00000 0.00008
Sb31 0.00033 0.00001 -0.00074
Sb32 0.03644 -0.00088 0.02036
Sb33 0.00069 -0.00005 0.00111
Sb34 0.00611 0.00012 -0.00368
Sb35 -0.00003 -0.00005 0.00084
Sb36 -0.00211 0.00005 0.00003
Sb37 -0.00004 -0.00007 0.00134
Sb38 0.00051 0.00016 0.00285
Sb39 -0.00145 0.00068 -0.00242
Tl1 0.00041 -0.00001 0.00210
Tl2 -0.00019 0.00000 -0.00037
Tl3 0.00034 -0.00006 -0.00046
Tl4 0.00128 -0.00010 0.00216
Tl5 -0.00049 -0.00028 0.00048
Tl6 0.00023 0.00005 0.00065
Tl7 -0.00007 -0.00005 0.00003
Tl8 -0.00207 -0.00005 0.00042
Tl9 -0.00075 -0.00017 0.00136
Tl10 0.00004 0.00004 -0.00024
Tl11 -0.00059 0.00000 -0.00028
Tl12 0.00068 -0.00019 -0.00048
Bi1 0.00007 0.00001 -0.00070
Bi2 0.00050 -0.00009 -0.00039
Bi3 -0.00025 -0.00005 0.00001
Bi4 -0.00007 0.00041 -0.00027
Bi5 0.00127 -0.00003 -0.00038
Bi6 -0.00007 0.00014 -0.00055
Bi7 0.00826 0.00004 -0.00399
Bi8 -0.07812 0.01273 0.00358
Bi9 0.00064 0.00006 0.00056

Bi8 moved by -0.00173 0.00083 -0.01488; energy -502522.373831
Sb1 -0.00057 0.00001 0.00017
Sb2 -0.00045 0.00003 -0.00095
Sb3 -0.00557 0.00013 -0.00224
Sb4 -0.00070 -0.00005 0.00002
Sb5 -0.00098 0.00000 -0.00049
Sb6 0.00104 -0.00012 0.00258
Sb7 0.00034 0.00000 -0.00008
Sb8 0.00057 -0.00001 -0.00003
Sb9 0.00036 0.00003 0.00031
Sb10 0.00010 -0.00002 -0.00098
Sb11 -0.00084 0.00012 -0.00364
Sb12 -0.00087 -0.00005 0.00028
Sb13 -0.00067 0.00003 -0.00205
Sb14 -0.00028 -0.00005 -0.00014
Sb15 -0.00129 0.00056 -0.00613
Sb16 0.00036 -0.00009 0.00067
Sb17 0.00093 0.00002 -0.00017
Sb18 0.00078 -0.00001 0.00042
Sb19 0.00107 -0.00002 0.00008
Sb20 0.00128 0.00004 -0.00157
Sb21 0.02052 0.00283 -0.05311
Sb22 -0.00069 0.00006 0.00029
Sb23 -0.00113 0.00003 -0.00074
Sb24 0.00291 0.00037 -0.00398
Sb25 -0.00043 -0.00002 -0.00013
Sb26 -0.00078 0.00000 -0.00001
Sb27 0.00092 0.00002 0.00065
Sb28 0.00084 -0.00002 -0.00003
Sb29 0.00071 0.00002 0.00014
Sb30 0.00057 -0.00001 0.00014
Sb31 0.00045 -0.00007 -0.00076
Sb32 -0.02942 0.00027 -0.02324
Sb33 0.00045 -0.00007 0.00103
Sb34 0.00129 0.00005 0.00764
Sb35 -0.00006 -0.00009 0.00077
Sb36 -0.00053 0.00000 -0.00120
Sb37 -0.00016 -0.00004 0.00134
Sb38 -0.00247 -0.00001 -0.00340
Sb39 0.00297 -0.00007 -0.00191
Tl1 -0.00020 0.00004 -0.00014
Tl2 -0.00016 0.00003 -0.00048
Tl3 0.00011 -0.00001 -0.00077
Tl4 -0.00026 -0.00004 -0.00165
Tl5 -0.00057 -0.00024 0.00047
Tl6 0.00020 0.00003 0.00078
Tl7 -0.00016 -0.00009 -0.00002
Tl8 0.00041 -0.00023 -0.00336
Tl9 -0.00048 -0.00006 0.00128
Tl10 -0.00011 0.00006 -0.00018
Tl11 -0.00038 0.00005 -0.00048
Tl12 0.00082 -0.00025 -0.00042
Bi1 0.00016 0.00008 -0.00040
Bi2 -0.00044 0.00007 -0.00055
Bi3 -0.00044 0.00001 -0.00015
Bi4 0.00234 0.00016 0.00081
Bi5 -0.00055 0.00003 -0.00014
Bi6 0.00003 0.00002 0.00015
Bi7 0.00229 0.00005 0.00725
Bi8 0.00607 -0.00360 0.08787
Bi9 0.00071 0.00009 0.00060

Bi8 moved by 0.00173 -0.00083 0.01488; energy -502522.373716
Sb1 -0.00047 0.00002 0.00032
Sb2 -0.00107 -0.00004 0.00085
Sb3 0.00458 -0.00003 0.00203
Sb4 -0.00052 -0.00003 0.00017
Sb5 -0.00102 0.00000 -0.00039
Sb6 -0.00018 0.00017 -0.00257
Sb7 0.00047 0.00002 -0.00045
Sb8 0.00043 0.00000 -0.00020
Sb9 0.00020 0.00005 0.00033
Sb10 0.00018 -0.00006 -0.00106
Sb11 0.00065 0.00003 0.00378
Sb12 -0.00075 -0.00005 0.00050
Sb13 -0.00007 0.00010 0.00269
Sb14 -0.00021 -0.00009 -0.00025
Sb15 -0.00082 0.00018 0.00579
Sb16 0.00013 0.00004 0.00011
Sb17 0.00053 -0.00002 -0.00050
Sb18 0.00058 -0.00003 0.00026
Sb19 0.00099 -0.00007 0.00016
Sb20 0.00122 0.00005 -0.00154
Sb21 -0.02011 -0.00276 0.05243
Sb22 -0.00065 -0.00003 0.00058
Sb23 0.00026 0.00006 0.00067
Sb24 -0.00409 -0.00039 0.00454
Sb25 -0.00046 -0.00003 -0.00011
Sb26 -0.00068 0.00006 -0.00002
Sb27 0.00037 -0.00012 -0.00029
Sb28 0.00049 -0.00003 -0.00070
Sb29 0.00073 0.00006 0.00007
Sb30 0.00056 -0.00001 0.00002
Sb31 0.00029 -0.00009 -0.00078
Sb32 0.02903 -0.00023 0.02288
Sb33 0.00070 0.00001 0.00080
Sb34 -0.00199 0.00017 -0.00698
Sb35 -0.00004 -0.00001 0.00094
Sb36 0.00034 -0.00012 0.00098
Sb37 -0.00009 -0.00002 0.00136
Sb38 0.00326 -0.00002 0.00326
Sb39 -0.00281 0.00023 0.00175
Tl1 0.00037 -0.00005 0.00128
Tl2 0.00003 -0.00006 -0.00023
Tl3 0.00029 -0.00011 -0.00023
Tl4 -0.00001 -0.00012 0.00142
Tl5 -0.00035 -0.00032 0.00045
Tl6 0.00017 0.00003 0.00061
Tl7 0.00005 -0.00015 0.00006
Tl8 -0.00039 -0.00022 0.00343
Tl9 -0.00110 -0.00005 0.00130
Tl10 0.00004 0.00001 -0.00010
Tl11 -0.00038 0.00004 -0.00003
Tl12 0.00061 -0.00013 -0.00055
Bi1 0.00012 -0.00002 -0.00102
Bi2 -0.00051 0.00002 -0.00018
Bi3 -0.00033 0.00005 -0.00002
Bi4 -0.00182 0.00025 -0.00181
Bi5 0.00031 0.00022 -0.00050
Bi6 0.00052 -0.00004 -0.00075
Bi7 -0.00184 0.00009 -0.00730
Bi8 -0.00637 0.00344 -0.08784
Bi9 0.00061 0.00013 0.00059

Bi9 moved by 0.00000 -0.01500 0.00000; energy -502522.373959
Sb1 -0.00057 -0.00020 0.00021
Sb2 -0.00073 -0.00004 -0.00012
Sb3 -0.00056 0.00000 -0.00011
Sb4 -0.00065 -0.00052 0.00004
Sb5 -0.00095 -0.00035 -0.00052
Sb6 0.00046 0.00003 0.00010
Sb7 0.00041 0.00014 -0.00020
Sb8 0.00054 0.00033 -0.00009
Sb9 0.00032 0.00108 0.00034
Sb10 0.00030 -0.00583 -0.00093
Sb11 -0.00007 0.00005 0.00009
Sb12 -0.00083 -0.00035 0.00041
Sb13 -0.00039 0.00002 0.00023
Sb14 -0.00026 -0.00123 -0.00021
Sb15 -0.00105 0.00027 -0.00025
Sb16 0.00026 0.00002 0.00041
Sb17 0.00083 0.00018 -0.00033
Sb18 0.00068 0.00049 0.00040
Sb19 0.00105 0.00439 0.00014
Sb20 0.00126 -0.00012 -0.00160
Sb21 -0.00032 -0.00005 0.00020
Sb22 -0.00069 -0.00024 0.00038
Sb23 -0.00049 -0.00008 -0.00011
Sb24 -0.00052 -0.00001 0.00021
Sb25 -0.00041 -0.00065 -0.00017
Sb26 -0.00074 -0.00926 0.00005
Sb27 0.00064 0.00006 0.00022
Sb28 0.00068 0.00019 -0.00032
Sb29 0.00074 0.00066 0.00009
Sb30 0.00055 0.00052 0.00013
Sb31 0.00099 -0.04734 -0.00162
Sb32 0.00032 0.00004 -0.00001
Sb33 0.00056 0.00056 0.00091
Sb34 -0.00039 0.00016 0.00036
Sb35 -0.00003 0.00020 0.00088
Sb36 -0.00010 -0.00003 -0.00017
Sb37 -0.00017 0.00073 0.00130
Sb38 0.00032 0.00008 -0.00013
Sb39 0.00009 0.00009 -0.00003
Tl1 0.00007 -0.00021 0.00056
Tl2 -0.00003 -0.00201 -0.00036
Tl3 0.00023 0.00005 -0.00056
Tl4 -0.00011 -0.00014 -0.00016
Tl5 -0.00044 -0.00037 0.00041
Tl6 0.00006 -0.00133 0.00079
Tl7 -0.00003 -0.00034 0.00001
Tl8 0.00003 -0.00025 0.00007
Tl9 -0.00078 -0.00036 0.00132
Tl10 -0.00007 -0.00028 -0.00010
Tl11 -0.00038 0.00002 -0.00027
Tl12 0.00068 -0.00001 -0.00048
Bi1 0.00014 0.00167 -0.00083
Bi2 -0.00050 -0.00002 -0.00037
Bi3 -0.00042 -0.00112 -0.00013
Bi4 0.00021 0.00035 -0.00045
Bi5 -0.00016 0.00004 -0.00026
Bi6 0.00035 0.00030 -0.00025
Bi7 0.00026 0.00005 -0.00008
Bi8 -0.00010 -0.00006 -0.00048
Bi9 -0.00012 0.06003 0.00147

Bi9 moved by 0.00000 0.01500 0.00000; energy -502522.374007
Sb1 -0.00048 0.00023 0.00027
Sb2 -0.00079 0.00003 -0.00001
Sb3 -0.00051 0.00010 -0.00016
Sb4 -0.00058 0.00044 0.00015
Sb5 -0.00105 0.00035 -0.00040
Sb6 0.00041 0.00003 -0.00003
Sb7 0.00040 -0.00012 -0.00032
Sb8 0.00047 -0.00034 -0.00014
Sb9 0.00027 -0.00099 0.00031
Sb10 0.00011 0.00575 -0.00107
Sb11 -0.00011 0.00009 0.00006
Sb12 -0.00078 0.00025 0.00038
Sb13 -0.00039 0.00012 0.00028
Sb14 -0.00019 0.00109 -0.00016
Sb15 -0.00103 0.00047 -0.00020
Sb16 0.00024 -0.00007 0.00040
Sb17 0.00063 -0.00017 -0.00034
Sb18 0.00067 -0.00053 0.00028
Sb19 0.00101 -0.00447 0.00008
Sb20 0.00124 0.00021 -0.00147
Sb21 -0.00024 -0.00010 0.00015
Sb22 -0.00065 0.00026 0.00048
Sb23 -0.00038 0.00017 0.00002
Sb24 -0.00059 0.00000 0.00021
Sb25 -0.00045 0.00060 -0.00008
Sb26 -0.00075 0.00931 0.00003
Sb27 0.00066 -0.00016 0.00016
Sb28 0.00065 -0.00024 -0.00040
Sb29 0.00069 -0.00058 0.00013
Sb30 0.00057 -0.00054 0.00001
Sb31 0.00105 0.04718 -0.00184
Sb32 0.00039 0.00000 0.00007
Sb33 0.00059 -0.00063 0.00095
Sb34 -0.00037 0.00007 0.00027
Sb35 -0.00010 -0.00030 0.00076
Sb36 -0.00010 -0.00010 -0.00003
Sb37 -0.00012 -0.00079 0.00133
Sb38 0.00028 -0.00011 -0.00016
Sb39 0.00013 0.00009 -0.00008
Tl1 0.00008 0.00021 0.00054
Tl2 -0.00003 0.00199 -0.00029
Tl3 0.00016 -0.00016 -0.00045
Tl4 -0.00017 -0.00001 -0.00014
Tl5 -0.00046 -0.00020 0.00052
Tl6 0.00023 0.00140 0.00063
Tl7 -0.00013 0.00010 0.00002
Tl8 -0.00001 -0.00020 0.00008
Tl9 -0.00083 0.00024 0.00128
Tl10 -0.00002 0.00036 -0.00021
Tl11 -0.00037 0.00007 -0.00024
Tl12 0.00076 -0.00037 -0.00049
Bi1 0.00022 -0.00161 -0.00068
Bi2 -0.00045 0.00011 -0.00035
Bi3 -0.00035 0.00118 -0.00003
Bi4 0.00030 0.00007 -0.00049
Bi5 -0.00006 0.00021 -0.00041
Bi6 0.00023 -0.00033 -0.00034
Bi7 0.00022 0.00011 -0.00001
Bi8 -0.00017 0.00008 -0.00042
Bi9 0.00005 -0.05982 0.00162

Bi9 moved by -0.01473 0.00286 0.00003; energy -502522.373886
Sb1 -0.00086 -0.00001 0.00039
Sb2 -0.00085 -0.00002 -0.00006
Sb3 -0.00057 -0.00005 -0.00019
Sb4 -0.00135 0.00003 0.00012
Sb5 -0.00015 0.00000 -0.00081
Sb6 0.00053 0.00005 0.00006
Sb7 0.00063 0.00000 -0.00023
Sb8 0.00099 0.00000 -0.00011
Sb9 0.00053 -0.00018 0.00074
Sb10 -0.03097 0.00138 -0.02369
Sb11 -0.00020 0.00006 0.00012
Sb12 -0.00106 -0.00009 0.00039
Sb13 -0.00049 0.00004 0.00026
Sb14 -0.00619 0.00013 -0.00395
Sb15 -0.00120 0.00032 -0.00001
Sb16 0.00030 0.00005 0.00041
Sb17 0.00088 0.00011 -0.00045
Sb18 0.00143 -0.00012 0.00021
Sb19 0.00561 -0.00077 -0.00044
Sb20 0.00161 0.00007 -0.00255
Sb21 -0.00028 -0.00003 0.00015
Sb22 -0.00103 0.00001 0.00043
Sb23 -0.00057 0.00000 0.00001
Sb24 -0.00057 0.00003 0.00024
Sb25 -0.00113 0.00004 -0.00050
Sb26 -0.00625 0.00169 0.00484
Sb27 0.00077 -0.00004 0.00017
Sb28 0.00091 -0.00003 -0.00035
Sb29 0.00109 0.00001 0.00023
Sb30 0.00134 -0.00009 0.00046
Sb31 -0.02056 0.00872 0.02048
Sb32 0.00056 0.00008 -0.00006
Sb33 0.00090 -0.00013 0.00064
Sb34 -0.00043 0.00004 0.00026
Sb35 -0.00495 -0.00028 0.00188
Sb36 -0.00013 0.00000 -0.00009
Sb37 -0.00408 -0.00019 0.00387
Sb38 0.00042 0.00000 -0.00013
Sb39 0.00015 0.00009 -0.00005
Tl1 0.00016 -0.00006 0.00051
Tl2 -0.00106 0.00030 -0.00233
Tl3 -0.00005 -0.00005 -0.00067
Tl4 -0.00017 0.00002 -0.00023
Tl5 0.00011 -0.00021 0.00067
Tl6 -0.00033 0.00043 0.00431
Tl7 -0.00080 -0.00010 0.00025
Tl8 0.00003 -0.00025 0.00010
Tl9 -0.00104 0.00001 0.00175
Tl10 -0.00079 0.00012 -0.00006
Tl11 -0.00002 0.00005 -0.00005
Tl12 0.00082 -0.00026 -0.00058
Bi1 0.00132 -0.00035 -0.00213
Bi2 -0.00059 -0.00001 -0.00034
Bi3 -0.00149 0.00020 0.00029
Bi4 0.00018 0.00017 -0.00058
Bi5 0.00049 0.00012 -0.00049
Bi6 0.00019 -0.00002 -0.00020
Bi7 0.00026 0.00010 -0.00008
Bi8 -0.00013 -0.00003 -0.00040
Bi9 0.06814 -0.01112 -0.00235

Bi9 moved by 0.01473 -0.00286 -0.00003; energy -502522.373963
Sb1 -0.00019 0.00004 0.00009
Sb2 -0.00068 0.00001 -0.00006
Sb3 -0.00050 0.00015 -0.00008
Sb4 0.00012 -0.00011 0.00008
Sb5 -0.00184 0.00001 -0.00010
Sb6 0.00034 0.00000 0.00002
Sb7 0.00017 0.00002 -0.00030
Sb8 0.00002 -0.00002 -0.00012
Sb9 0.00004 0.00026 -0.00011
Sb10 0.02956 -0.00150 0.02045
Sb11 0.00003 0.00009 0.00004
Sb12 -0.00055 -0.00001 0.00039
Sb13 -0.00029 0.00009 0.00025
Sb14 0.00572 -0.00026 0.00361
Sb15 -0.00087 0.00041 -0.00046
Sb16 0.00019 -0.00010 0.00040
Sb17 0.00059 -0.00011 -0.00022
Sb18 -0.00008 0.00009 0.00046
Sb19 -0.00352 0.00069 0.00064
Sb20 0.00090 0.00002 -0.00051
Sb21 -0.00027 -0.00012 0.00021
Sb22 -0.00031 0.00002 0.00044
Sb23 -0.00031 0.00008 -0.00010
Sb24 -0.00054 -0.00003 0.00019
Sb25 0.00025 -0.00009 0.00026
Sb26 0.00477 -0.00164 -0.00476
Sb27 0.00054 -0.00006 0.00022
Sb28 0.00043 -0.00002 -0.00037
Sb29 0.00035 0.00006 -0.00002
Sb30 -0.00023 0.00007 -0.00029
Sb31 0.02144 -0.00935 -0.02263
Sb32 0.00015 -0.00003 0.00012
Sb33 0.00028 0.00008 0.00122
Sb34 -0.00033 0.00019 0.00036
Sb35 0.00473 0.00018 -0.00030
Sb36 -0.00007 -0.00013 -0.00010
Sb37 0.00382 0.00011 -0.00132
Sb38 0.00018 -0.00003 -0.00016
Sb39 0.00007 0.00009 -0.00006
Tl1 -0.00001 0.00006 0.00060
Tl2 0.00093 -0.00033 0.00165
Tl3 0.00045 -0.00006 -0.00035
Tl4 -0.00012 -0.00017 -0.00005
Tl5 -0.00104 -0.00036 0.00025
Tl6 0.00074 -0.00033 -0.00295
Tl7 0.00068 -0.00015 -0.00020
Tl8 -0.00001 -0.00021 0.00004
Tl9 -0.00056 -0.00013 0.00082
Tl10 0.00073 -0.00005 -0.00024
Tl11 -0.00072 0.00004 -0.00045
Tl12 0.00061 -0.00012 -0.00038
Bi1 -0.00105 0.00040 0.00074
Bi2 -0.00035 0.00009 -0.00038
Bi3 0.00071 -0.00015 -0.00043
Bi4 0.00033 0.00024 -0.00036
Bi5 -0.00072 0.00013 -0.00017
Bi6 0.00040 -0.00001 -0.00040
Bi7 0.00022 0.00005 -0.00001
Bi8 -0.00013 0.00005 -0.00050
Bi9 -0.06518 0.01186 0.00547

Bi9 moved by -0.00173 0.00083 -0.01488; energy -502522.373951
Sb1 -0.00055 0.00000 0.00003
Sb2 -0.00086 -0.00005 -0.00015
Sb3 -0.00046 0.00007 -0.00018
Sb4 -0.00042 -0.00002 -0.00014
Sb5 -0.00122 0.00003 -0.00175
Sb6 0.00041 0.00005 0.00006
Sb7 0.00039 0.00004 -0.00016
Sb8 0.00046 -0.00004 0.00011
Sb9 0.00029 -0.00004 0.00182
Sb10 -0.02547 0.00029 -0.02800
Sb11 0.00006 0.00008 0.00012
Sb12 -0.00069 0.00003 0.00019
Sb13 -0.00037 -0.00001 0.00022
Sb14 -0.00266 0.00007 -0.00261
Sb15 -0.00090 0.00030 -0.00071
Sb16 0.00024 -0.00004 0.00052
Sb17 0.00064 -0.00007 -0.00016
Sb18 0.00037 -0.00004 0.00068
Sb19 0.00007 -0.00023 0.00235
Sb20 -0.00046 0.00007 -0.00555
Sb21 -0.00042 -0.00003 0.00026
Sb22 -0.00074 0.00004 0.00020
Sb23 -0.00033 0.00005 -0.00010
Sb24 -0.00060 -0.00002 0.00010
Sb25 -0.00028 0.00007 -0.00071
Sb26 0.00216 0.00044 -0.00622
Sb27 0.00066 -0.00002 0.00029
Sb28 0.00072 -0.00002 -0.00016
Sb29 0.00099 -0.00011 0.00059
Sb30 0.00136 -0.00008 0.00140
Sb31 0.01764 0.00274 -0.04896
Sb32 0.00021 -0.00001 -0.00006
Sb33 0.00151 -0.00002 0.00056
Sb34 -0.00030 0.00005 0.00027
Sb35 0.00289 -0.00010 0.00718
Sb36 -0.00018 -0.00005 -0.00001
Sb37 0.00236 -0.00001 0.00813
Sb38 0.00028 0.00000 -0.00013
Sb39 0.00009 0.00012 -0.00006
Tl1 0.00007 -0.00007 0.00044
Tl2 -0.00301 -0.00002 -0.00181
Tl3 0.00019 -0.00004 -0.00094
Tl4 0.00009 0.00003 -0.00007
Tl5 -0.00059 -0.00023 0.00019
Tl6 0.00388 0.00012 -0.00169
Tl7 0.00018 -0.00006 -0.00015
Tl8 -0.00027 -0.00019 0.00039
Tl9 -0.00077 0.00001 0.00080
Tl10 -0.00010 0.00007 0.00037
Tl11 -0.00020 0.00002 0.00016
Tl12 0.00041 -0.00007 -0.00025
Bi1 -0.00128 -0.00019 0.00055
Bi2 -0.00044 0.00008 -0.00057
Bi3 -0.00067 0.00012 -0.00120
Bi4 0.00067 0.00022 -0.00026
Bi5 -0.00048 -0.00005 0.00037
Bi6 0.00039 -0.00002 -0.00035
Bi7 0.00025 0.00008 -0.00003
Bi8 -0.00009 0.00002 -0.00044
Bi9 0.00484 -0.00339 0.07524

Bi9 moved by 0.00173 -0.00083 0.01488; energy -502522.373805
Sb1 -0.00050 0.00003 0.00046
Sb2 -0.00067 0.00005 0.00003
Sb3 -0.00061 0.00003 -0.00009
Sb4 -0.00081 -0.00006 0.00032
Sb5 -0.00082 -0.00002 0.00080
Sb6 0.00046 0.00000 0.00002
Sb7 0.00041 -0.00003 -0.00037
Sb8 0.00055 0.00003 -0.00033
Sb9 0.00029 0.00012 -0.00120
Sb10 0.02459 -0.00037 0.02529
Sb11 -0.00023 0.00006 0.00003
Sb12 -0.00092 -0.00014 0.00060
Sb13 -0.00041 0.00014 0.00028
Sb14 0.00226 -0.00021 0.00228
Sb15 -0.00117 0.00044 0.00025
Sb16 0.00026 -0.00001 0.00028
Sb17 0.00082 0.00007 -0.00052
Sb18 0.00099 0.00001 -0.00001
Sb19 0.00202 0.00014 -0.00219
Sb20 0.00296 0.00002 0.00239
Sb21 -0.00013 -0.00012 0.00009
Sb22 -0.00059 -0.00002 0.00066
Sb23 -0.00055 0.00003 0.00001
Sb24 -0.00051 0.00001 0.00033
Sb25 -0.00059 -0.00013 0.00047
Sb26 -0.00369 -0.00039 0.00637
Sb27 0.00064 -0.00008 0.00009
Sb28 0.00062 -0.00003 -0.00056
Sb29 0.00044 0.00018 -0.00040
Sb30 -0.00026 0.00007 -0.00128
Sb31 -0.01603 -0.00270 0.04649
Sb32 0.00050 0.00006 0.00012
Sb33 -0.00035 -0.00004 0.00127
Sb34 -0.00047 0.00018 0.00035
Sb35 -0.00295 -0.00001 -0.00542
Sb36 -0.00002 -0.00007 -0.00018
Sb37 -0.00265 -0.00006 -0.00537
Sb38 0.00033 -0.00003 -0.00016
Sb39 0.00013 0.00006 -0.00005
Tl1 0.00007 0.00007 0.00068
Tl2 0.00292 -0.00001 0.00107
Tl3 0.00021 -0.00008 -0.00007
Tl4 -0.00039 -0.00019 -0.00023
Tl5 -0.00033 -0.00034 0.00073
Tl6 -0.00358 -0.00007 0.00304
Tl7 -0.00030 -0.00018 0.00020
Tl8 0.00029 -0.00026 -0.00026
Tl9 -0.00083 -0.00013 0.00179
Tl10 0.00004 0.00000 -0.00066
Tl11 -0.00055 0.00007 -0.00067
Tl12 0.00102 -0.00031 -0.00073
Bi1 0.00156 0.00027 -0.00200
Bi2 -0.00050 0.00001 -0.00015
Bi3 -0.00011 -0.00006 0.00107
Bi4 -0.00017 0.00020 -0.00069
Bi5 0.00026 0.00030 -0.00105
Bi6 0.00019 0.00000 -0.00023
Bi7 0.00023 0.00007 -0.00006
Bi8 -0.00017 0.00000 -0.00046
Bi9 -0.00318 0.00342 -0.07243
```

The force constants are Φ(iα, jβ) = −ΔF(jβ)/Δu(iα), with the forces at rest taken off. In the first cell the force on Sb1 changes by -0.06763 eV/Å along its shift, so its spring that way is 0.06763/0.015 = 4.509 eV/Å² from this one sense. The two senses are averaged, and symmetry supplies the other atoms.

An exact Φ is symmetric, and each row sums to zero over the atoms, since moving the whole crystal costs nothing. The raw one is asymmetric by 4.7e-05 eV/Å² in root mean square and 0.00083 at most, and its sums miss zero by up to 0.00045. Both faults were taken out. That repair, weighted by the masses and applied to a mode's eigenvector, measures the mode's noise, which is taken as no less than the root-mean-square asymmetry divided by the mode's mean mass, weighted by the squared displacements. For the lowest mode its size is 4.13e-07 eV/Å²/amu, which is worth 521.47 × √4.13e-07 = 0.3 cm⁻¹. A mode whose frequency is under its own noise can't be told from zero.

Each site's own block of Φ gives the springs that hold it when all other atoms stand still, and the frequencies at which it would rattle alone:

| Site | Atoms | Principal springs (eV/Å²) | Lone frequencies (cm⁻¹) |
| --- | --- | --- | --- |
| Sb1 | 1 | 4.51 5.49 6.13 | 100 111 117 |
| Sb2 | 1 | 4.67 5.58 6.14 | 102 112 117 |
| Sb3 | 1 | 4.54 5.29 6.12 | 101 109 117 |
| Sb4 | 1 | 4.70 5.58 6.18 | 102 112 117 |
| Sb5 | 1 | 4.54 5.33 6.01 | 101 109 116 |
| Sb6 | 1 | 4.80 5.65 6.28 | 104 112 118 |
| Sb7 | 1 | 4.51 5.68 5.87 | 100 113 115 |
| Sb8 | 1 | 4.76 5.62 6.26 | 103 112 118 |
| Sb9 | 1 | 4.47 5.65 5.85 | 100 112 114 |
| Sb10 | 1 | 4.33 5.04 5.94 | 98 106 115 |
| Sb11 | 1 | 4.28 4.87 6.01 | 98 104 116 |
| Sb12 | 1 | 4.47 5.33 6.07 | 100 109 116 |
| Sb13 | 1 | 4.40 5.28 6.02 | 99 109 116 |
| Sb14 | 1 | 4.59 5.21 6.18 | 101 108 117 |
| Sb15 | 1 | 2.13 3.56 5.04 | 69 89 106 |
| Sb16 | 1 | 5.00 5.34 6.23 | 106 109 118 |
| Sb17 | 1 | 4.79 5.22 6.26 | 103 108 118 |
| Sb18 | 1 | 4.93 5.38 6.18 | 105 110 117 |
| Sb19 | 1 | 4.69 5.04 6.14 | 102 106 117 |
| Sb20 | 1 | 4.83 5.08 6.22 | 104 107 118 |
| Sb21 | 1 | 4.12 4.61 5.15 | 96 101 107 |
| Sb22 | 1 | 4.60 5.37 6.12 | 101 109 117 |
| Sb23 | 1 | 4.61 5.49 6.13 | 102 111 117 |
| Sb24 | 1 | 4.60 5.33 6.13 | 101 109 117 |
| Sb25 | 1 | 4.65 5.47 6.12 | 102 111 117 |
| Sb26 | 1 | 4.39 5.51 5.90 | 99 111 115 |
| Sb27 | 1 | 4.52 5.55 6.03 | 101 111 116 |
| Sb28 | 1 | 4.61 5.42 6.07 | 101 110 116 |
| Sb29 | 1 | 4.53 5.57 6.03 | 101 112 116 |
| Sb30 | 1 | 4.59 5.44 6.02 | 101 110 116 |
| Sb31 | 1 | 4.29 5.41 5.77 | 98 110 114 |
| Sb32 | 1 | 4.84 5.81 6.45 | 104 114 120 |
| Sb33 | 1 | 2.30 3.07 3.39 | 72 83 87 |
| Sb34 | 1 | 4.79 5.11 6.31 | 103 107 119 |
| Sb35 | 1 | 4.25 5.19 5.65 | 97 108 112 |
| Sb36 | 1 | 4.57 5.35 5.94 | 101 109 115 |
| Sb37 | 1 | 4.87 5.09 6.70 | 104 107 122 |
| Sb38 | 1 | 4.54 5.56 5.92 | 101 111 115 |
| Sb39 | 1 | 4.71 5.02 6.17 | 103 106 117 |
| Tl1 | 1 | 2.44 2.63 2.97 | 57 59 63 |
| Tl2 | 1 | 1.85 2.34 2.46 | 50 56 57 |
| Tl3 | 1 | 1.76 1.94 2.53 | 48 51 58 |
| Tl4 | 1 | 1.62 1.63 2.41 | 46 47 57 |
| Tl5 | 1 | 1.00 1.25 1.51 | 37 41 45 |
| Tl6 | 1 | 1.07 1.89 2.60 | 38 50 59 |
| Tl7 | 1 | 1.77 2.35 3.17 | 49 56 65 |
| Tl8 | 1 | 1.15 1.19 2.57 | 39 40 58 |
| Tl9 | 1 | 0.75 1.68 1.88 | 32 47 50 |
| Tl10 | 1 | 1.28 2.02 2.24 | 41 52 55 |
| Tl11 | 1 | 0.93 1.74 2.11 | 35 48 53 |
| Tl12 | 1 | 1.02 1.59 2.31 | 37 46 55 |
| Bi1 | 1 | 2.18 2.73 3.33 | 53 60 66 |
| Bi2 | 1 | 4.72 5.43 6.21 | 78 84 90 |
| Bi3 | 1 | 4.67 5.46 6.14 | 78 84 89 |
| Bi4 | 1 | 3.45 4.06 5.47 | 67 73 84 |
| Bi5 | 1 | 2.45 2.56 2.81 | 56 58 60 |
| Bi6 | 1 | 1.85 2.74 3.83 | 49 60 71 |
| Bi7 | 1 | 4.52 5.01 6.09 | 77 81 89 |
| Bi8 | 1 | 4.33 5.29 5.99 | 75 83 88 |
| Bi9 | 1 | 3.99 4.41 5.10 | 72 76 81 |

#### The modes

Dividing Φ by the square roots of the two masses gives the dynamical matrix, whose eigenvalues are the squared frequencies. Three are the crystal's rigid translations, which leaves 177 optical modes. The matrix was first split by the point group's representations, so that each mode has a label however close two frequencies lie. By symmetry the optical modes are 177A, allowed in both Raman and infrared spectra.

For the highest mode the eigenvalue is 0.1048 eV/Å²/amu, and 521.47 × √0.1048 = 168.8 cm⁻¹. The number of atoms that take part is the inverse of the sum of the squares of their shares of the kinetic energy.

| Mode | cm⁻¹ | THz | Symmetry | Allowed in | Atoms taking part | Kinetic energy and motion |
| --- | --- | --- | --- | --- | --- | --- |
| 1 | 4.6 | 0.14 | A | Raman and infrared | 9.2 | Bi 42%, Tl 33%, Sb 25% |
| 2 | 10.3 | 0.31 | A | Raman and infrared | 23.5 | Tl 42%, Sb 30%, Bi 27% |
| 3 | 12.2 | 0.37 | A | Raman and infrared | 29.5 | Sb 42%, Tl 38%, Bi 20% |
| 4 | 12.4 | 0.37 | A | Raman and infrared | 25.5 | Sb 46%, Bi 29%, Tl 25% |
| 5 | 14.1 | 0.42 | A | Raman and infrared | 19.9 | Tl 40%, Bi 31%, Sb 29% |
| 6 | 15.7 | 0.47 | A | Raman and infrared | 26.3 | Tl 44%, Sb 33%, Bi 24% |
| 7 | 17.3 | 0.52 | A | Raman and infrared | 19.8 | Sb 37%, Tl 35%, Bi 28% |
| 8 | 18.0 | 0.54 | A | Raman and infrared | 29.8 | Sb 40%, Tl 39%, Bi 22% |
| 9 | 18.8 | 0.56 | A | Raman and infrared | 32.0 | Sb 50%, Tl 25%, Bi 24% |
| 10 | 20.4 | 0.61 | A | Raman and infrared | 32.6 | Sb 41%, Tl 39%, Bi 20% |
| 11 | 21.1 | 0.63 | A | Raman and infrared | 10.4 | Tl 51%, Bi 28%, Sb 21% |
| 12 | 21.9 | 0.66 | A | Raman and infrared | 18.3 | Tl 44%, Sb 28%, Bi 28% |
| 13 | 22.9 | 0.69 | A | Raman and infrared | 10.8 | Tl 64%, Bi 29% |
| 14 | 23.7 | 0.71 | A | Raman and infrared | 12.6 | Tl 58%, Bi 24%, Sb 18% |
| 15 | 26.1 | 0.78 | A | Raman and infrared | 19.2 | Tl 52%, Sb 24%, Bi 24% |
| 16 | 26.3 | 0.79 | A | Raman and infrared | 29.9 | Sb 65%, Bi 27% |
| 17 | 27.5 | 0.82 | A | Raman and infrared | 18.5 | Tl 56%, Bi 23%, Sb 21% |
| 18 | 28.5 | 0.85 | A | Raman and infrared | 11.8 | Tl 63%, Bi 21%, Sb 16% |
| 19 | 29.2 | 0.87 | A | Raman and infrared | 11.1 | Tl 66%, Sb 22% |
| 20 | 30.4 | 0.91 | A | Raman and infrared | 3.3 | Tl 85% |
| 21 | 31.6 | 0.95 | A | Raman and infrared | 10.3 | Tl 60%, Sb 26% |
| 22 | 32.5 | 0.97 | A | Raman and infrared | 14.7 | Tl 67%, Sb 19% |
| 23 | 32.7 | 0.98 | A | Raman and infrared | 16.8 | Tl 45%, Sb 33%, Bi 22% |
| 24 | 33.0 | 0.99 | A | Raman and infrared | 23.3 | Sb 49%, Bi 28%, Tl 22% |
| 25 | 34.2 | 1.03 | A | Raman and infrared | 14.1 | Tl 48%, Sb 32%, Bi 20% |
| 26 | 34.8 | 1.04 | A | Raman and infrared | 27.5 | Sb 42%, Tl 37%, Bi 21% |
| 27 | 35.1 | 1.05 | A | Raman and infrared | 12.8 | Tl 66%, Sb 17%, Bi 17% |
| 28 | 36.1 | 1.08 | A | Raman and infrared | 10.7 | Tl 42%, Sb 36%, Bi 21% |
| 29 | 36.4 | 1.09 | A | Raman and infrared | 13.3 | Tl 60%, Bi 23%, Sb 17% |
| 30 | 37.5 | 1.12 | A | Raman and infrared | 10.1 | Sb 42%, Bi 38%, Tl 19% |
| 31 | 37.7 | 1.13 | A | Raman and infrared | 26.1 | Sb 43%, Bi 29%, Tl 28% |
| 32 | 38.2 | 1.14 | A | Raman and infrared | 19.5 | Tl 44%, Sb 32%, Bi 23% |
| 33 | 39.2 | 1.18 | A | Raman and infrared | 10.8 | Sb 57%, Bi 33% |
| 34 | 39.3 | 1.18 | A | Raman and infrared | 18.2 | Tl 41%, Sb 36%, Bi 24% |
| 35 | 40.2 | 1.21 | A | Raman and infrared | 11.2 | Sb 78% |
| 36 | 40.8 | 1.22 | A | Raman and infrared | 22.4 | Sb 40%, Bi 31%, Tl 29% |
| 37 | 41.6 | 1.25 | A | Raman and infrared | 20.3 | Sb 57%, Bi 29% |
| 38 | 41.7 | 1.25 | A | Raman and infrared | 27.9 | Sb 55%, Bi 32% |
| 39 | 42.6 | 1.28 | A | Raman and infrared | 13.0 | Tl 56%, Sb 40% |
| 40 | 43.5 | 1.30 | A | Raman and infrared | 25.5 | Sb 59%, Tl 23%, Bi 18% |
| 41 | 43.6 | 1.31 | A | Raman and infrared | 20.7 | Sb 63%, Tl 27% |
| 42 | 44.3 | 1.33 | A | Raman and infrared | 23.8 | Sb 47%, Tl 40% |
| 43 | 44.5 | 1.33 | A | Raman and infrared | 22.7 | Sb 83% |
| 44 | 44.8 | 1.34 | A | Raman and infrared | 37.4 | Sb 70%, Bi 17% |
| 45 | 44.9 | 1.35 | A | Raman and infrared | 36.5 | Sb 69%, Bi 17% |
| 46 | 45.4 | 1.36 | A | Raman and infrared | 28.4 | Tl 43%, Sb 37%, Bi 19% |
| 47 | 46.0 | 1.38 | A | Raman and infrared | 14.8 | Tl 49%, Sb 40% |
| 48 | 46.5 | 1.40 | A | Raman and infrared | 6.6 | Tl 81% |
| 49 | 46.9 | 1.41 | A | Raman and infrared | 25.5 | Sb 67%, Bi 18%, Tl 15% |
| 50 | 47.2 | 1.41 | A | Raman and infrared | 26.6 | Sb 59%, Tl 26% |
| 51 | 47.8 | 1.43 | A | Raman and infrared | 25.9 | Sb 54%, Tl 38% |
| 52 | 49.6 | 1.49 | A | Raman and infrared | 39.7 | Sb 63%, Tl 21%, Bi 17% |
| 53 | 49.8 | 1.49 | A | Raman and infrared | 13.1 | Tl 60%, Sb 35% |
| 54 | 50.1 | 1.50 | A | Raman and infrared | 24.7 | Sb 74%, Tl 22% |
| 55 | 50.4 | 1.51 | A | Raman and infrared | 19.8 | Sb 67%, Tl 29% |
| 56 | 50.6 | 1.52 | A | Raman and infrared | 32.0 | Sb 68%, Tl 17% |
| 57 | 50.9 | 1.52 | A | Raman and infrared | 24.7 | Tl 48%, Sb 40% |
| 58 | 50.9 | 1.53 | A | Raman and infrared | 31.4 | Sb 46%, Tl 38%, Bi 16% |
| 59 | 51.7 | 1.55 | A | Raman and infrared | 27.3 | Sb 45%, Tl 35%, Bi 20% |
| 60 | 52.3 | 1.57 | A | Raman and infrared | 18.3 | Sb 68%, Bi 28% |
| 61 | 53.0 | 1.59 | A | Raman and infrared | 36.7 | Sb 51%, Tl 34%, Bi 15% |
| 62 | 53.9 | 1.61 | A | Raman and infrared | 9.4 | Tl 80%, Sb 15% |
| 63 | 54.0 | 1.62 | A | Raman and infrared | 28.6 | Sb 87% |
| 64 | 54.2 | 1.62 | A | Raman and infrared | 19.3 | Tl 49%, Sb 30%, Bi 21% |
| 65 | 54.6 | 1.64 | A | Raman and infrared | 24.2 | Sb 47%, Tl 40% |
| 66 | 55.2 | 1.65 | A | Raman and infrared | 31.8 | Sb 77% |
| 67 | 55.5 | 1.66 | A | Raman and infrared | 17.8 | Sb 93% |
| 68 | 56.2 | 1.69 | A | Raman and infrared | 32.0 | Sb 70%, Tl 19% |
| 69 | 56.3 | 1.69 | A | Raman and infrared | 14.8 | Sb 91% |
| 70 | 57.0 | 1.71 | A | Raman and infrared | 25.3 | Sb 85% |
| 71 | 57.4 | 1.72 | A | Raman and infrared | 28.5 | Sb 81% |
| 72 | 57.9 | 1.74 | A | Raman and infrared | 24.3 | Sb 72%, Bi 17% |
| 73 | 58.4 | 1.75 | A | Raman and infrared | 30.7 | Sb 54%, Tl 34% |
| 74 | 59.5 | 1.78 | A | Raman and infrared | 19.6 | Tl 39%, Sb 32%, Bi 29% |
| 75 | 59.9 | 1.80 | A | Raman and infrared | 22.0 | Sb 91% |
| 76 | 60.5 | 1.81 | A | Raman and infrared | 25.4 | Tl 40%, Sb 38%, Bi 21% |
| 77 | 60.8 | 1.82 | A | Raman and infrared | 19.4 | Sb 87% |
| 78 | 61.0 | 1.83 | A | Raman and infrared | 36.9 | Sb 64%, Tl 24% |
| 79 | 62.7 | 1.88 | A | Raman and infrared | 24.0 | Sb 82% |
| 80 | 63.0 | 1.89 | A | Raman and infrared | 28.0 | Sb 85% |
| 81 | 63.1 | 1.89 | A | Raman and infrared | 28.2 | Sb 85% |
| 82 | 63.9 | 1.92 | A | Raman and infrared | 33.4 | Sb 72%, Tl 16% |
| 83 | 63.9 | 1.92 | A | Raman and infrared | 18.1 | Sb 97%; stretches Sb–Sb |
| 84 | 64.2 | 1.92 | A | Raman and infrared | 28.8 | Sb 59%, Tl 32% |
| 85 | 65.0 | 1.95 | A | Raman and infrared | 13.5 | Tl 56%, Sb 25%, Bi 20% |
| 86 | 65.7 | 1.97 | A | Raman and infrared | 13.1 | Tl 74%, Sb 20% |
| 87 | 67.1 | 2.01 | A | Raman and infrared | 16.7 | Tl 52%, Sb 39% |
| 88 | 67.9 | 2.04 | A | Raman and infrared | 23.8 | Sb 41%, Tl 36%, Bi 23% |
| 89 | 69.5 | 2.08 | A | Raman and infrared | 4.5 | Bi 63%, Tl 35% |
| 90 | 70.0 | 2.10 | A | Raman and infrared | 35.5 | Sb 77%; stretches Sb–Sb |
| 91 | 70.4 | 2.11 | A | Raman and infrared | 25.3 | Sb 54%, Tl 28%, Bi 18% |
| 92 | 71.2 | 2.14 | A | Raman and infrared | 29.1 | Sb 76% |
| 93 | 73.7 | 2.21 | A | Raman and infrared | 19.1 | Sb 41%, Tl 32%, Bi 27% |
| 94 | 73.9 | 2.22 | A | Raman and infrared | 5.5 | Tl 53%, Bi 46% |
| 95 | 74.8 | 2.24 | A | Raman and infrared | 8.2 | Bi 48%, Tl 42% |
| 96 | 74.9 | 2.25 | A | Raman and infrared | 18.6 | Sb 37%, Tl 33%, Bi 30% |
| 97 | 75.7 | 2.27 | A | Raman and infrared | 31.1 | Sb 59%, Tl 24%, Bi 17% |
| 98 | 76.9 | 2.31 | A | Raman and infrared | 30.9 | Sb 66%, Bi 18%, Tl 16% |
| 99 | 78.4 | 2.35 | A | Raman and infrared | 16.0 | Sb 53%, Tl 26%, Bi 21% |
| 100 | 81.1 | 2.43 | A | Raman and infrared | 18.8 | Sb 88% |
| 101 | 82.4 | 2.47 | A | Raman and infrared | 26.6 | Sb 62%, Bi 25% |
| 102 | 83.1 | 2.49 | A | Raman and infrared | 26.3 | Sb 54%, Bi 32% |
| 103 | 84.0 | 2.52 | A | Raman and infrared | 28.6 | Sb 63%, Bi 26% |
| 104 | 84.6 | 2.54 | A | Raman and infrared | 28.2 | Sb 66%, Bi 22% |
| 105 | 84.9 | 2.55 | A | Raman and infrared | 18.1 | Sb 54%, Bi 26%, Tl 20% |
| 106 | 86.1 | 2.58 | A | Raman and infrared | 17.8 | Sb 88% |
| 107 | 86.4 | 2.59 | A | Raman and infrared | 18.3 | Sb 78% |
| 108 | 87.4 | 2.62 | A | Raman and infrared | 20.0 | Sb 73%, Tl 16% |
| 109 | 88.8 | 2.66 | A | Raman and infrared | 4.3 | Sb 43%, Tl 36%, Bi 20% |
| 110 | 90.2 | 2.70 | A | Raman and infrared | 4.4 | Bi 66%, Tl 26% |
| 111 | 91.9 | 2.75 | A | Raman and infrared | 1.6 | Sb 79%, Tl 21% |
| 112 | 101.1 | 3.03 | A | Raman and infrared | 2.0 | Sb 68%, Tl 30% |
| 113 | 108.3 | 3.25 | A | Raman and infrared | 13.9 | Sb 76%, Bi 23%; stretches Bi–Sb and Sb–Sb |
| 114 | 110.2 | 3.30 | A | Raman and infrared | 8.0 | Sb 68%, Bi 32%; stretches Bi–Sb |
| 115 | 111.2 | 3.34 | A | Raman and infrared | 27.8 | Sb 86%; stretches Sb–Sb |
| 116 | 113.7 | 3.41 | A | Raman and infrared | 16.9 | Sb 84%, Bi 16%; stretches Sb–Sb |
| 117 | 116.5 | 3.49 | A | Raman and infrared | 7.0 | Sb 74%, Bi 26%; stretches Bi–Sb |
| 118 | 117.3 | 3.52 | A | Raman and infrared | 21.2 | Sb 81%, Bi 19%; stretches Sb–Sb and Bi–Sb |
| 119 | 117.9 | 3.54 | A | Raman and infrared | 13.7 | Sb 80%, Bi 20%; stretches Sb–Sb and Bi–Sb |
| 120 | 118.8 | 3.56 | A | Raman and infrared | 13.3 | Sb 76%, Bi 24%; stretches Bi–Sb and Sb–Sb |
| 121 | 119.1 | 3.57 | A | Raman and infrared | 8.4 | Sb 76%, Bi 24%; stretches Bi–Sb and Sb–Sb |
| 122 | 121.6 | 3.65 | A | Raman and infrared | 14.5 | Sb 91%; stretches Sb–Sb |
| 123 | 121.8 | 3.65 | A | Raman and infrared | 10.0 | Sb 72%, Bi 27%; stretches Bi–Sb and Sb–Sb |
| 124 | 122.1 | 3.66 | A | Raman and infrared | 10.1 | Sb 86%; stretches Sb–Sb |
| 125 | 122.8 | 3.68 | A | Raman and infrared | 23.5 | Sb 85%; stretches Sb–Sb and Bi–Sb |
| 126 | 124.5 | 3.73 | A | Raman and infrared | 9.2 | Sb 82%, Bi 18%; stretches Sb–Sb and Bi–Sb |
| 127 | 125.3 | 3.76 | A | Raman and infrared | 19.6 | Sb 94%; stretches Sb–Sb |
| 128 | 126.3 | 3.79 | A | Raman and infrared | 10.9 | Sb 80%, Bi 20%; stretches Sb–Sb and Bi–Sb |
| 129 | 128.3 | 3.85 | A | Raman and infrared | 12.8 | Sb 76%, Bi 23%; stretches Bi–Sb and Sb–Sb |
| 130 | 128.7 | 3.86 | A | Raman and infrared | 17.3 | Sb 90%; stretches Sb–Sb |
| 131 | 129.5 | 3.88 | A | Raman and infrared | 15.9 | Sb 83%, Bi 17%; stretches Sb–Sb and Bi–Sb |
| 132 | 130.2 | 3.90 | A | Raman and infrared | 13.9 | Sb 97%; stretches Sb–Sb |
| 133 | 131.3 | 3.94 | A | Raman and infrared | 22.4 | Sb 96%; stretches Sb–Sb |
| 134 | 131.8 | 3.95 | A | Raman and infrared | 17.8 | Sb 96%; stretches Sb–Sb |
| 135 | 132.2 | 3.96 | A | Raman and infrared | 26.9 | Sb 93%; stretches Sb–Sb |
| 136 | 133.9 | 4.01 | A | Raman and infrared | 18.4 | Sb 80%, Bi 19%; stretches Sb–Sb and Bi–Sb |
| 137 | 134.4 | 4.03 | A | Raman and infrared | 20.4 | Sb 85%; stretches Sb–Sb |
| 138 | 134.5 | 4.03 | A | Raman and infrared | 22.3 | Sb 91%; stretches Sb–Sb |
| 139 | 134.7 | 4.04 | A | Raman and infrared | 20.8 | Sb 92%; stretches Sb–Sb |
| 140 | 135.5 | 4.06 | A | Raman and infrared | 11.2 | Sb 96%; stretches Sb–Sb |
| 141 | 135.7 | 4.07 | A | Raman and infrared | 19.8 | Sb 88%; stretches Sb–Sb |
| 142 | 136.4 | 4.09 | A | Raman and infrared | 19.7 | Sb 92%; stretches Sb–Sb |
| 143 | 137.6 | 4.12 | A | Raman and infrared | 21.3 | Sb 92%; stretches Sb–Sb |
| 144 | 137.7 | 4.13 | A | Raman and infrared | 16.8 | Sb 95%; stretches Sb–Sb |
| 145 | 139.1 | 4.17 | A | Raman and infrared | 25.2 | Sb 95%; stretches Sb–Sb |
| 146 | 139.3 | 4.17 | A | Raman and infrared | 18.9 | Sb 98%; stretches Sb–Sb |
| 147 | 140.1 | 4.20 | A | Raman and infrared | 14.1 | Sb 90%; stretches Sb–Sb |
| 148 | 140.6 | 4.21 | A | Raman and infrared | 22.8 | Sb 97%; stretches Sb–Sb |
| 149 | 140.9 | 4.22 | A | Raman and infrared | 15.9 | Sb 100%; stretches Sb–Sb |
| 150 | 141.9 | 4.26 | A | Raman and infrared | 21.3 | Sb 95%; stretches Sb–Sb |
| 151 | 143.0 | 4.29 | A | Raman and infrared | 26.8 | Sb 95%; stretches Sb–Sb |
| 152 | 143.3 | 4.30 | A | Raman and infrared | 16.6 | Sb 100%; stretches Sb–Sb |
| 153 | 143.8 | 4.31 | A | Raman and infrared | 21.5 | Sb 98%; stretches Sb–Sb |
| 154 | 144.0 | 4.32 | A | Raman and infrared | 13.3 | Sb 100%; stretches Sb–Sb |
| 155 | 144.6 | 4.34 | A | Raman and infrared | 29.7 | Sb 94%; stretches Sb–Sb |
| 156 | 145.8 | 4.37 | A | Raman and infrared | 29.3 | Sb 96%; stretches Sb–Sb |
| 157 | 146.1 | 4.38 | A | Raman and infrared | 14.3 | Sb 99%; stretches Sb–Sb |
| 158 | 147.5 | 4.42 | A | Raman and infrared | 24.9 | Sb 96%; stretches Sb–Sb |
| 159 | 148.1 | 4.44 | A | Raman and infrared | 28.9 | Sb 95%; stretches Sb–Sb |
| 160 | 148.3 | 4.45 | A | Raman and infrared | 27.3 | Sb 98%; stretches Sb–Sb |
| 161 | 149.3 | 4.48 | A | Raman and infrared | 24.0 | Sb 99%; stretches Sb–Sb |
| 162 | 149.6 | 4.48 | A | Raman and infrared | 24.9 | Sb 99%; stretches Sb–Sb |
| 163 | 150.1 | 4.50 | A | Raman and infrared | 20.4 | Sb 97%; stretches Sb–Sb |
| 164 | 152.0 | 4.56 | A | Raman and infrared | 19.1 | Sb 98%; stretches Sb–Sb |
| 165 | 153.1 | 4.59 | A | Raman and infrared | 17.7 | Sb 97%; stretches Sb–Sb |
| 166 | 154.0 | 4.62 | A | Raman and infrared | 17.8 | Sb 99%; stretches Sb–Sb |
| 167 | 154.9 | 4.64 | A | Raman and infrared | 18.3 | Sb 99%; stretches Sb–Sb |
| 168 | 155.8 | 4.67 | A | Raman and infrared | 13.7 | Sb 97%; stretches Sb–Sb |
| 169 | 157.5 | 4.72 | A | Raman and infrared | 19.3 | Sb 100%; stretches Sb–Sb |
| 170 | 157.6 | 4.72 | A | Raman and infrared | 17.1 | Sb 99%; stretches Sb–Sb |
| 171 | 159.1 | 4.77 | A | Raman and infrared | 15.5 | Sb 100%; stretches Sb–Sb |
| 172 | 160.1 | 4.80 | A | Raman and infrared | 19.8 | Sb 100%; stretches Sb–Sb |
| 173 | 161.4 | 4.84 | A | Raman and infrared | 10.1 | Sb 98%; stretches Sb–Sb |
| 174 | 164.1 | 4.92 | A | Raman and infrared | 17.6 | Sb 97%; stretches Sb–Sb |
| 175 | 168.1 | 5.04 | A | Raman and infrared | 14.0 | Sb 99%; stretches Sb–Sb |
| 176 | 168.5 | 5.05 | A | Raman and infrared | 19.0 | Sb 99%; stretches Sb–Sb |
| 177 | 168.8 | 5.06 | A | Raman and infrared | 12.5 | Sb 99%; stretches Sb–Sb |

The eigenvectors of the lowest and highest modes follow, weighted by mass and of unit length, with one partner of any degenerate set:

| Atom | 5 cm⁻¹ (A) | 10 cm⁻¹ (A) | 12 cm⁻¹ (A) | 169 cm⁻¹ (A) | 169 cm⁻¹ (A) |
| --- | --- | --- | --- | --- | --- |
| Sb1 | -0.001 0.039 0.002 | 0.085 0.002 -0.012 | -0.073 0.027 0.009 | -0.014 0.000 -0.077 | 0.015 -0.002 0.321 |
| Sb2 | -0.001 0.057 0.002 | 0.048 0.003 -0.014 | -0.118 0.017 0.013 | 0.002 0.000 -0.069 | 0.007 -0.001 -0.136 |
| Sb3 | 0.002 0.074 0.000 | 0.008 0.003 -0.016 | -0.138 0.008 0.015 | -0.001 0.000 0.143 | 0.008 0.001 -0.063 |
| Sb4 | -0.003 0.025 0.001 | 0.107 0.000 -0.006 | -0.024 0.030 0.003 | -0.002 0.000 0.213 | -0.003 0.001 -0.121 |
| Sb5 | -0.004 0.007 0.001 | 0.119 0.000 -0.001 | 0.031 0.029 0.001 | 0.011 0.000 -0.294 | -0.011 0.001 -0.139 |
| Sb6 | -0.001 0.054 0.002 | 0.050 0.003 -0.015 | -0.118 0.018 0.012 | -0.003 0.000 0.055 | -0.002 0.001 0.158 |
| Sb7 | -0.002 0.037 0.001 | 0.086 0.003 -0.014 | -0.074 0.027 0.005 | 0.022 0.000 0.098 | -0.028 0.002 -0.315 |
| Sb8 | -0.004 0.023 0.001 | 0.109 0.000 -0.006 | -0.023 0.030 0.002 | 0.009 0.000 -0.226 | -0.007 0.000 0.091 |
| Sb9 | -0.005 0.005 0.000 | 0.119 0.000 -0.003 | 0.037 0.029 -0.007 | -0.004 0.000 0.285 | 0.014 -0.001 0.154 |
| Sb10 | -0.005 -0.014 0.003 | 0.118 -0.003 0.006 | 0.085 0.022 -0.014 | 0.017 -0.001 -0.109 | 0.014 0.000 -0.074 |
| Sb11 | 0.003 0.070 0.002 | -0.055 0.005 0.022 | -0.131 -0.008 -0.020 | 0.000 0.000 0.036 | 0.000 0.000 -0.020 |
| Sb12 | -0.001 0.042 0.000 | 0.083 0.002 -0.007 | -0.077 0.025 0.010 | 0.011 0.000 -0.097 | 0.000 -0.002 0.345 |
| Sb13 | 0.001 0.071 0.002 | 0.006 0.004 -0.009 | -0.136 0.007 0.006 | 0.002 0.000 0.140 | 0.000 0.001 -0.057 |
| Sb14 | -0.003 0.006 0.001 | 0.120 0.000 -0.002 | 0.037 0.029 -0.005 | 0.010 0.000 -0.284 | -0.001 0.001 -0.132 |
| Sb15 | 0.018 0.398 -0.011 | -0.128 0.006 0.017 | -0.110 -0.065 -0.009 | -0.001 0.000 -0.004 | 0.001 0.000 0.000 |
| Sb16 | -0.001 0.059 0.001 | 0.050 0.003 -0.010 | -0.117 0.017 0.015 | 0.013 0.000 0.030 | 0.016 0.000 0.116 |
| Sb17 | -0.002 0.040 0.001 | 0.086 0.002 -0.007 | -0.071 0.026 0.014 | -0.010 0.000 0.116 | 0.010 0.001 -0.337 |
| Sb18 | -0.004 0.023 0.000 | 0.110 0.002 -0.007 | -0.024 0.030 0.009 | -0.039 0.000 -0.158 | 0.029 0.000 0.051 |
| Sb19 | -0.004 0.002 0.001 | 0.122 -0.001 -0.003 | 0.035 0.028 0.005 | 0.012 0.000 0.251 | -0.008 -0.001 0.148 |
| Sb20 | -0.005 -0.004 0.001 | 0.123 0.001 0.005 | 0.084 0.026 -0.006 | 0.027 -0.001 -0.158 | 0.017 0.000 -0.107 |
| Sb21 | 0.003 0.092 0.003 | -0.036 0.004 -0.010 | -0.145 -0.011 0.013 | 0.003 0.000 0.031 | -0.003 0.000 -0.017 |
| Sb22 | -0.001 0.042 0.001 | 0.083 0.002 -0.010 | -0.076 0.026 0.006 | -0.006 0.001 -0.091 | 0.005 -0.003 0.338 |
| Sb23 | 0.000 0.059 0.002 | 0.046 0.004 -0.013 | -0.118 0.017 0.007 | 0.002 0.001 -0.065 | -0.006 0.000 -0.124 |
| Sb24 | 0.001 0.073 0.002 | 0.010 0.003 -0.012 | -0.140 0.006 0.013 | -0.003 0.001 0.151 | -0.004 0.001 -0.055 |
| Sb25 | -0.003 0.025 0.002 | 0.107 0.001 -0.006 | -0.028 0.030 0.004 | -0.004 0.000 0.204 | 0.010 0.000 -0.119 |
| Sb26 | -0.004 0.005 0.001 | 0.122 -0.001 -0.003 | 0.032 0.028 0.006 | -0.037 0.000 -0.270 | 0.003 0.001 -0.140 |
| Sb27 | -0.001 0.058 0.001 | 0.050 0.003 -0.012 | -0.117 0.017 0.007 | -0.008 0.000 0.041 | -0.007 0.000 0.132 |
| Sb28 | -0.002 0.040 0.000 | 0.086 0.002 -0.009 | -0.073 0.026 0.008 | -0.004 -0.001 0.109 | -0.004 0.003 -0.341 |
| Sb29 | -0.004 0.023 0.002 | 0.109 0.001 -0.006 | -0.025 0.031 0.004 | 0.018 0.000 -0.194 | -0.017 0.001 0.076 |
| Sb30 | -0.005 0.004 0.001 | 0.122 0.000 0.000 | 0.036 0.029 0.004 | 0.009 -0.001 0.301 | 0.002 -0.001 0.151 |
| Sb31 | -0.004 -0.023 0.001 | 0.115 -0.003 -0.004 | 0.083 0.021 0.002 | -0.028 -0.001 -0.084 | -0.019 0.000 -0.056 |
| Sb32 | 0.003 0.094 -0.002 | -0.035 0.004 -0.031 | -0.134 -0.001 0.030 | -0.015 0.000 0.058 | 0.011 0.000 -0.035 |
| Sb33 | 0.000 -0.037 -0.001 | 0.055 -0.005 -0.028 | 0.190 -0.017 -0.029 | -0.001 0.000 0.000 | 0.000 0.000 0.001 |
| Sb34 | 0.006 0.092 0.001 | -0.032 0.004 -0.022 | -0.149 -0.001 0.016 | 0.017 0.000 -0.054 | -0.011 0.000 0.036 |
| Sb35 | -0.005 -0.009 0.003 | 0.122 -0.003 0.009 | 0.084 0.024 -0.013 | 0.001 0.001 0.144 | 0.000 0.000 0.093 |
| Sb36 | 0.001 0.073 0.000 | 0.015 0.003 -0.015 | -0.138 0.008 0.014 | -0.002 0.000 -0.141 | -0.005 -0.001 0.050 |
| Sb37 | -0.005 -0.004 0.002 | 0.114 0.001 -0.002 | 0.084 0.027 -0.006 | -0.033 0.001 0.176 | -0.021 0.000 0.113 |
| Sb38 | 0.001 0.072 0.002 | 0.008 0.004 -0.011 | -0.131 0.007 0.009 | -0.005 0.000 -0.137 | -0.002 -0.001 0.042 |
| Sb39 | 0.000 0.065 0.002 | 0.014 0.004 -0.011 | -0.139 0.007 0.012 | 0.007 -0.001 -0.151 | 0.004 -0.001 0.043 |
| Tl1 | 0.009 -0.225 -0.012 | -0.216 0.001 -0.011 | -0.047 -0.044 0.065 | 0.000 0.000 0.000 | 0.000 0.000 0.000 |
| Tl2 | -0.004 -0.061 0.002 | 0.079 -0.009 -0.036 | 0.213 -0.029 0.009 | 0.010 0.000 -0.011 | 0.006 0.000 -0.007 |
| Tl3 | 0.008 -0.067 0.014 | -0.264 0.007 -0.043 | 0.067 -0.034 -0.042 | 0.000 0.000 0.000 | 0.000 0.000 0.000 |
| Tl4 | -0.002 -0.034 0.002 | -0.231 0.011 0.042 | -0.028 -0.036 -0.032 | -0.001 0.000 -0.003 | 0.001 0.000 0.002 |
| Tl5 | 0.006 -0.142 -0.031 | -0.216 -0.009 0.094 | 0.158 -0.038 0.031 | 0.000 0.000 0.000 | 0.000 0.000 0.000 |
| Tl6 | -0.003 -0.233 0.005 | 0.094 -0.013 0.093 | 0.197 -0.018 -0.045 | -0.003 0.000 -0.006 | -0.002 0.000 -0.003 |
| Tl7 | -0.004 -0.281 0.003 | -0.059 -0.016 0.057 | 0.233 -0.023 -0.028 | 0.000 0.000 0.000 | 0.000 0.000 0.000 |
| Tl8 | 0.019 0.009 -0.002 | -0.217 0.011 -0.100 | -0.089 -0.037 0.059 | 0.002 0.000 -0.002 | -0.001 0.000 0.001 |
| Tl9 | -0.003 -0.295 -0.010 | -0.260 -0.011 0.068 | 0.027 -0.023 -0.022 | 0.000 0.000 0.000 | 0.000 0.000 0.000 |
| Tl10 | -0.005 -0.091 0.001 | 0.090 -0.009 0.012 | 0.245 -0.016 -0.027 | -0.003 0.000 -0.005 | -0.002 0.000 -0.003 |
| Tl11 | 0.013 -0.129 0.003 | -0.140 -0.009 -0.068 | 0.216 -0.029 -0.038 | 0.000 0.000 -0.001 | 0.000 0.000 -0.001 |
| Tl12 | -0.002 -0.071 -0.008 | 0.007 -0.012 -0.022 | 0.257 -0.032 0.003 | 0.000 0.000 0.001 | 0.000 0.000 0.001 |
| Bi1 | -0.010 -0.279 -0.008 | 0.003 -0.016 0.079 | 0.267 -0.023 -0.008 | 0.001 0.000 0.002 | 0.000 0.000 0.001 |
| Bi2 | 0.000 0.080 0.001 | 0.062 0.003 -0.014 | -0.160 0.022 0.017 | -0.004 0.000 -0.032 | -0.006 0.000 -0.056 |
| Bi3 | -0.004 0.032 0.002 | 0.144 0.002 -0.009 | -0.038 0.040 0.010 | 0.014 0.000 0.090 | -0.008 0.000 -0.052 |
| Bi4 | 0.002 0.473 -0.010 | -0.232 0.007 0.040 | 0.024 -0.082 -0.062 | 0.001 0.000 0.002 | 0.000 0.000 0.000 |
| Bi5 | 0.003 0.020 0.018 | -0.297 0.010 0.004 | 0.000 -0.035 -0.033 | 0.000 0.000 0.000 | 0.000 0.000 0.000 |
| Bi6 | 0.006 -0.274 -0.007 | -0.246 -0.002 0.019 | 0.118 -0.047 0.013 | 0.000 0.000 0.000 | 0.000 0.000 0.000 |
| Bi7 | 0.005 0.089 0.004 | -0.075 0.007 0.027 | -0.170 -0.011 -0.022 | 0.000 0.000 -0.020 | 0.001 0.000 0.013 |
| Bi8 | 0.002 0.145 0.002 | -0.061 0.005 -0.019 | -0.177 -0.017 0.026 | -0.002 0.000 -0.017 | 0.002 0.000 0.012 |
| Bi9 | -0.005 -0.026 0.002 | 0.158 -0.003 0.001 | 0.101 0.029 0.000 | 0.008 0.000 0.063 | 0.005 0.000 0.040 |

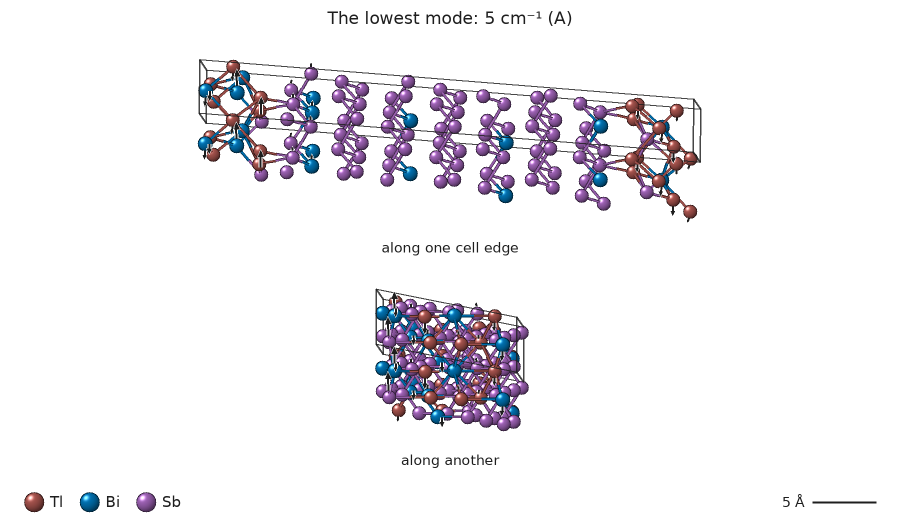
The lowest mode of ordering F2-184 (P1), at 5 cm⁻¹ (A). Its kinetic energy and motion: Bi 42%, Tl 33%, Sb 25%. The arrows give the atoms' displacements, much enlarged and seen along two edges of the cell. Those under 15% of the largest are left out.

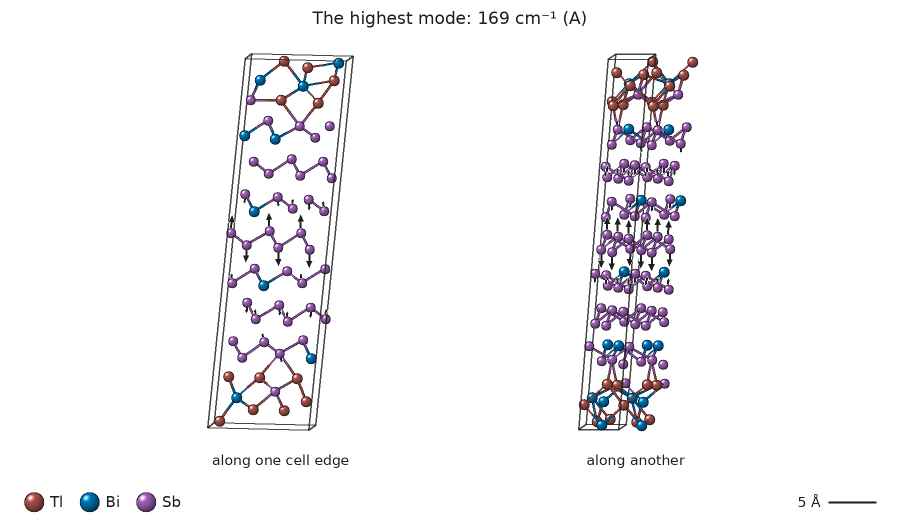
The highest mode of ordering F2-184 (P1), at 169 cm⁻¹ (A). Its kinetic energy and motion: Sb 99%; stretches Sb–Sb. The arrows give the atoms' displacements, much enlarged and seen along two edges of the cell. Those under 15% of the largest are left out.

#### Convergence and error bars

To test the settings, a mode was frozen in, by 0.03 Å for the atom that moves most, in both senses. The table has its normal coordinate Q in Å √amu, and the returned forces projected on it, in eV/(Å √amu). The frequency is 521.47 times the root of (F₋ − F₊)/2Q.

| Mode | k-mesh | Cutoff (eV) | Q | F₊ | F₋ | cm⁻¹ |
| --- | --- | --- | --- | --- | --- | --- |
| 5 cm⁻¹ (A) | 8×3×1 | 500 | 0.83153 | -0.000042 | 0.000093 | 4.71 |
| 5 cm⁻¹ (A) | 12×5×2 | 500 | 0.83153 | 0.000069 | 0.000284 | 5.92 |
| 5 cm⁻¹ (A) | 8×3×1 | 650 | 0.83153 | -0.000042 | 0.000093 | 4.70 |
| 169 cm⁻¹ (A) | 8×3×1 | 500 | 0.96024 | -0.099421 | 0.101498 | 168.67 |
| 169 cm⁻¹ (A) | 12×5×2 | 500 | 0.96024 | -0.097194 | 0.101659 | 167.80 |
| 169 cm⁻¹ (A) | 8×3×1 | 650 | 0.96024 | -0.099400 | 0.101469 | 168.65 |

So the mode at 5 cm⁻¹ (A) moves by 1.22 for the finer mesh, 0.00 for the higher cutoff, 0.10 for freezing the mode in place of single atoms and 0.01 for the noise in the force constants, which add in quadrature to ±1.3 cm⁻¹.

So the mode at 169 cm⁻¹ (A) moves by 0.87 for the finer mesh, 0.02 for the higher cutoff, 0.16 for freezing the mode in place of single atoms and 0.00 for the noise in the force constants, which add in quadrature to ±0.9 cm⁻¹.

The error bars are numerical, and rounded up. They leave out the functional's own error, which is usually the larger, and all effects of temperature.

#### Against the learned potential

The search kept no frequencies for this cell, so they can't be compared.

### Ordering F2-48 (P1)

#### The relaxed cell

Frequencies are curvatures of the energy at its minimum, and a low one moves a lot with a small error in the structure. So the cell and the atoms were relaxed again with the settings that give the forces: r²SCAN+rVV10 in our DFT code, with projector-augmented waves up to 500 eV and a mesh of 8×3×1 k-points through Γ. All the runs here are without spin polarisation or spin–orbit coupling, so what follows holds for the unpolarised crystal only. Our DFT code's steps follow, between which the energy can also shift slightly as the basis follows the cell. The aim was forces under 0.004 eV/Å and stresses under 0.01 GPa.

| Step | Energy above the lowest (meV/atom) | Largest force component (eV/Å) | Pressure (GPa) |
| --- | --- | --- | --- |
| 1 | 0.776 | 0.1006 | -0.111 |
| 2 | 0.178 | 0.0585 | -0.020 |
| 3 | 0.038 | 0.0262 | 0.007 |
| 4 | 0.011 | 0.0099 | 0.004 |
| 5 | 0.003 | 0.0063 | 0.002 |
| 6 | 0.001 | 0.0077 | -0.001 |
| 7 | 0.000 | 0.0048 | 0.001 |
| 8 | 0.000 | 0.0005 | 0.000 |

The volume went from 31.776 to 31.617 Å³ per atom. The total energy at rest is -8375.3751 eV per atom, which compares only with runs of the same build and settings. The space group is P1 and the point group 1. The primitive cell that it returned, averaged over that symmetry, has these vectors, as rows in Å. They fix the Cartesian axes x, y and z of every tensor below:

```
  0.0013   -4.3365    0.0013
-11.1870    2.1717    0.0031
 -4.7281    2.1815  -39.1044
```

| Atom | Fractional coordinates in the primitive cell |
| --- | --- |
| Sb1 | 0.31659 0.14925 0.48420 |
| Sb2 | 0.82045 0.95682 0.68360 |
| Sb3 | 0.73283 0.07613 0.38807 |
| Sb4 | 0.14868 0.00617 0.29054 |
| Sb5 | 0.64523 0.21962 0.07323 |
| Sb6 | 0.68888 0.75292 0.62562 |
| Sb7 | 0.77222 0.02160 0.52263 |
| Sb8 | 0.18893 0.94919 0.42677 |
| Sb9 | 0.27101 0.21057 0.33037 |
| Sb10 | 0.68601 0.14092 0.23063 |
| Sb11 | 0.85817 0.89868 0.81787 |
| Sb12 | 0.98340 0.48162 0.48486 |
| Sb13 | 0.48627 0.28945 0.68313 |
| Sb14 | 0.39908 0.40956 0.38770 |
| Sb15 | 0.81449 0.33675 0.29157 |
| Sb16 | 0.35823 0.09034 0.62629 |
| Sb17 | 0.43953 0.35476 0.52333 |
| Sb18 | 0.85560 0.28323 0.42652 |
| Sb19 | 0.93822 0.54519 0.32960 |
| Sb20 | 0.35257 0.46852 0.23521 |
| Sb21 | 0.64878 0.81270 0.48507 |
| Sb22 | 0.56856 0.55228 0.58574 |
| Sb23 | 0.15290 0.62229 0.68383 |
| Sb24 | 0.06621 0.74352 0.38778 |
| Sb25 | 0.48202 0.67191 0.29074 |
| Sb26 | 0.02647 0.42841 0.62485 |
| Sb27 | 0.10557 0.68648 0.52416 |
| Sb28 | 0.52217 0.61634 0.42630 |
| Sb29 | 0.60441 0.87894 0.32913 |
| Sb30 | 0.02301 0.81115 0.23301 |
| Sb31 | 0.19402 0.56901 0.81832 |
| Sb32 | 0.73682 0.69373 0.77872 |
| Sb33 | 0.23292 0.27267 0.19285 |
| Sb34 | 0.27616 0.82974 0.72228 |
| Sb35 | 0.40536 0.03148 0.78016 |
| Sb36 | 0.94296 0.16319 0.72222 |
| Sb37 | 0.07160 0.36228 0.78076 |
| Sb38 | 0.56383 0.93307 0.19269 |
| Sb39 | 0.60797 0.49397 0.72252 |
| Tl1 | 0.97207 0.06443 0.88126 |
| Tl2 | 0.50847 0.07376 0.94401 |
| Tl3 | 0.97032 0.81197 0.12863 |
| Tl4 | 0.27457 0.59255 0.96122 |
| Tl5 | 0.33733 0.79735 0.88124 |
| Tl6 | 0.06034 0.10197 0.01744 |
| Tl7 | 0.11786 0.11070 0.12664 |
| Tl8 | 0.22338 0.40651 0.04042 |
| Tl9 | 0.77505 0.42033 0.12610 |
| Tl10 | 0.83971 0.64352 0.03691 |
| Tl11 | 0.72070 0.55424 0.88859 |
| Tl12 | 0.42112 0.84170 1.00134 |
| Bi1 | 0.23414 0.88404 0.58498 |
| Bi2 | 0.88446 0.83143 0.93938 |
| Bi3 | 0.90159 0.21864 0.58490 |
| Bi4 | 0.52947 0.23512 0.82367 |
| Bi5 | 0.11968 0.32932 0.91411 |
| Bi6 | 0.65793 0.34969 0.96908 |
| Bi7 | 0.36518 0.63196 0.09748 |
| Bi8 | 0.50795 0.94266 0.07321 |
| Bi9 | 0.89531 0.59615 0.19361 |

Within 0.02 Å the structure has the symmetry Cm, so a line or a tensor's entry that only P1 allows may be a remnant of the relaxation.

On the 8×3×1 k-mesh, r²SCAN+rVV10 gives this structure no gap. The levels are filled as a metal's, with a Gaussian smearing of 0.1 eV, and the frequencies can depend on both that width and the mesh. The response to an electric field wasn't calculated, as that is done here only for gaps above 0.3 eV.

#### Displaced cells and force constants

Each atom that symmetry doesn't relate to an earlier one was moved by 0.015 Å, in as many directions as its site's symmetry needs, and in both senses unless symmetry turns one into the other. That takes 360 cells, where there would be 360 without symmetry. Our DFT code returned these energies in eV (at zero smearing) and forces along x, y and z in eV/Å, with the shifts in Å:

```
at rest; energy -502522.503316
Sb1 -0.00006 -0.00002 -0.00002
Sb2 0.00009 0.00001 -0.00005
Sb3 -0.00002 -0.00003 -0.00002
Sb4 -0.00013 -0.00001 -0.00004
Sb5 0.00032 0.00002 0.00015
Sb6 0.00015 -0.00004 -0.00003
Sb7 0.00011 0.00001 0.00004
Sb8 0.00001 0.00003 0.00001
Sb9 0.00003 -0.00002 -0.00001
Sb10 0.00003 -0.00016 0.00003
Sb11 -0.00010 -0.00001 -0.00005
Sb12 -0.00010 0.00000 0.00001
Sb13 -0.00001 0.00002 0.00001
Sb14 0.00000 0.00003 0.00006
Sb15 -0.00005 0.00004 0.00013
Sb16 0.00014 -0.00003 0.00001
Sb17 0.00002 0.00001 0.00011
Sb18 0.00005 0.00002 -0.00002
Sb19 0.00004 -0.00010 -0.00001
Sb20 0.00000 -0.00002 -0.00001
Sb21 -0.00003 -0.00002 -0.00003
Sb22 -0.00005 0.00000 -0.00004
Sb23 0.00006 0.00006 0.00001
Sb24 -0.00005 0.00001 0.00000
Sb25 -0.00008 0.00009 -0.00009
Sb26 0.00012 -0.00002 0.00004
Sb27 0.00008 0.00001 0.00003
Sb28 -0.00003 -0.00002 0.00000
Sb29 0.00012 0.00000 0.00008
Sb30 0.00021 0.00014 0.00017
Sb31 0.00005 -0.00003 0.00026
Sb32 0.00001 0.00001 -0.00014
Sb33 -0.00001 0.00016 -0.00005
Sb34 -0.00004 -0.00005 0.00010
Sb35 -0.00015 0.00000 -0.00006
Sb36 -0.00012 -0.00004 -0.00008
Sb37 0.00001 0.00004 0.00011
Sb38 -0.00016 0.00004 -0.00003
Sb39 -0.00006 0.00001 0.00009
Tl1 0.00040 0.00007 -0.00008
Tl2 0.00017 0.00007 -0.00014
Tl3 -0.00008 -0.00021 -0.00016
Tl4 -0.00016 -0.00018 -0.00020
Tl5 0.00003 0.00004 0.00010
Tl6 -0.00002 0.00010 -0.00022
Tl7 -0.00005 -0.00004 0.00007
Tl8 0.00021 0.00013 0.00005
Tl9 0.00021 -0.00018 -0.00001
Tl10 0.00015 -0.00002 -0.00013
Tl11 0.00004 0.00010 -0.00012
Tl12 -0.00050 0.00004 0.00005
Bi1 -0.00020 0.00005 -0.00009
Bi2 -0.00019 -0.00012 -0.00006
Bi3 -0.00013 0.00004 -0.00006
Bi4 0.00003 -0.00004 -0.00002
Bi5 0.00018 0.00009 0.00012
Bi6 -0.00009 -0.00027 -0.00008
Bi7 0.00014 0.00016 0.00022
Bi8 -0.00041 0.00008 0.00023
Bi9 -0.00017 -0.00006 -0.00013

Sb1 moved by 0.00000 -0.01500 0.00000; energy -502522.502794
Sb1 -0.00093 0.06860 0.00066
Sb2 0.00011 -0.00064 -0.00004
Sb3 0.00003 -0.00047 -0.00003
Sb4 -0.00013 -0.00071 -0.00007
Sb5 0.00036 0.00005 0.00013
Sb6 0.00016 0.00376 0.00001
Sb7 0.00086 -0.05202 -0.00078
Sb8 0.00003 0.00046 0.00013
Sb9 0.00000 0.00021 0.00002
Sb10 0.00004 0.00017 0.00008
Sb11 -0.00009 0.00022 -0.00001
Sb12 -0.00014 -0.00007 -0.00004
Sb13 0.00003 -0.00052 -0.00001
Sb14 -0.00001 -0.00939 -0.00007
Sb15 -0.00008 -0.00061 0.00018
Sb16 0.00012 0.00031 0.00005
Sb17 0.00022 -0.00785 0.00019
Sb18 0.00006 0.00423 0.00006
Sb19 0.00006 0.00253 0.00008
Sb20 0.00004 0.00033 -0.00004
Sb21 -0.00010 0.00008 -0.00011
Sb22 -0.00006 -0.00177 -0.00008
Sb23 0.00008 -0.00094 -0.00002
Sb24 -0.00009 -0.00205 -0.00009
Sb25 -0.00005 -0.00126 -0.00008
Sb26 0.00009 0.00131 0.00007
Sb27 0.00009 0.00091 0.00007
Sb28 0.00000 0.00078 0.00007
Sb29 0.00011 0.00085 0.00006
Sb30 0.00023 0.00050 0.00020
Sb31 0.00005 0.00019 0.00026
Sb32 -0.00002 -0.00035 -0.00015
Sb33 0.00001 -0.00021 -0.00002
Sb34 -0.00006 0.00060 0.00007
Sb35 -0.00011 -0.00024 -0.00007
Sb36 -0.00019 0.00036 -0.00010
Sb37 0.00001 -0.00007 0.00012
Sb38 -0.00017 -0.00015 -0.00002
Sb39 -0.00006 0.00039 0.00009
Tl1 0.00042 0.00008 -0.00008
Tl2 0.00016 0.00004 -0.00015
Tl3 -0.00008 -0.00021 -0.00015
Tl4 -0.00018 -0.00019 -0.00020
Tl5 0.00005 -0.00001 0.00012
Tl6 -0.00007 0.00012 -0.00021
Tl7 -0.00007 -0.00006 0.00003
Tl8 0.00019 0.00013 0.00005
Tl9 0.00021 -0.00011 0.00003
Tl10 0.00015 -0.00001 -0.00012
Tl11 0.00003 0.00009 -0.00014
Tl12 -0.00048 0.00006 0.00006
Bi1 -0.00024 -0.00695 -0.00012
Bi2 -0.00019 -0.00012 -0.00010
Bi3 -0.00009 -0.00008 -0.00013
Bi4 0.00002 0.00000 -0.00003
Bi5 0.00019 0.00007 0.00013
Bi6 -0.00007 -0.00026 -0.00005
Bi7 0.00018 0.00016 0.00024
Bi8 -0.00041 0.00001 0.00019
Bi9 -0.00023 -0.00029 -0.00014

Sb1 moved by 0.00000 0.01500 0.00000; energy -502522.502806
Sb1 -0.00082 -0.06865 0.00106
Sb2 0.00011 0.00066 -0.00006
Sb3 -0.00002 0.00041 0.00005
Sb4 -0.00014 0.00070 0.00000
Sb5 0.00028 -0.00001 0.00017
Sb6 0.00011 -0.00385 -0.00010
Sb7 0.00094 0.05204 -0.00111
Sb8 0.00001 -0.00040 -0.00018
Sb9 0.00007 -0.00025 -0.00004
Sb10 0.00002 -0.00049 -0.00001
Sb11 -0.00012 -0.00024 -0.00007
Sb12 -0.00015 0.00008 0.00002
Sb13 -0.00005 0.00056 0.00003
Sb14 -0.00006 0.00945 0.00020
Sb15 -0.00001 0.00069 0.00010
Sb16 0.00015 -0.00037 -0.00005
Sb17 0.00004 0.00787 0.00014
Sb18 -0.00002 -0.00419 0.00001
Sb19 0.00003 -0.00272 -0.00013
Sb20 -0.00004 -0.00038 0.00001
Sb21 0.00001 -0.00012 0.00003
Sb22 -0.00001 0.00176 0.00001
Sb23 0.00003 0.00107 0.00004
Sb24 -0.00006 0.00206 0.00011
Sb25 -0.00012 0.00145 -0.00010
Sb26 0.00018 -0.00135 0.00002
Sb27 0.00010 -0.00088 0.00004
Sb28 -0.00008 -0.00083 -0.00009
Sb29 0.00016 -0.00085 0.00007
Sb30 0.00020 -0.00022 0.00012
Sb31 0.00006 -0.00025 0.00026
Sb32 0.00004 0.00036 -0.00014
Sb33 -0.00001 0.00053 -0.00008
Sb34 -0.00002 -0.00069 0.00013
Sb35 -0.00018 0.00024 -0.00006
Sb36 -0.00005 -0.00043 -0.00006
Sb37 0.00000 0.00014 0.00009
Sb38 -0.00014 0.00023 -0.00004
Sb39 -0.00008 -0.00035 0.00009
Tl1 0.00038 0.00006 -0.00008
Tl2 0.00017 0.00011 -0.00013
Tl3 -0.00008 -0.00022 -0.00016
Tl4 -0.00014 -0.00017 -0.00021
Tl5 0.00001 0.00010 0.00007
Tl6 0.00004 0.00007 -0.00021
Tl7 -0.00003 -0.00002 0.00010
Tl8 0.00023 0.00013 0.00005
Tl9 0.00021 -0.00025 -0.00004
Tl10 0.00016 -0.00004 -0.00014
Tl11 0.00003 0.00011 -0.00011
Tl12 -0.00052 0.00003 0.00005
Bi1 -0.00018 0.00704 0.00002
Bi2 -0.00018 -0.00011 -0.00002
Bi3 -0.00015 0.00015 -0.00002
Bi4 0.00004 -0.00007 -0.00001
Bi5 0.00017 0.00011 0.00011
Bi6 -0.00011 -0.00029 -0.00010
Bi7 0.00012 0.00015 0.00019
Bi8 -0.00042 0.00015 0.00025
Bi9 -0.00011 0.00018 -0.00010

Sb1 moved by -0.01473 0.00286 0.00000; energy -502522.502668
Sb1 0.08676 -0.01283 -0.00399
Sb2 -0.00051 0.00013 -0.00050
Sb3 0.00177 0.00007 -0.00059
Sb4 -0.00112 0.00013 -0.00002
Sb5 0.00026 0.00004 0.00001
Sb6 0.00451 -0.00078 -0.00078
Sb7 -0.02751 0.00954 0.02267
Sb8 0.00061 -0.00003 -0.00085
Sb9 0.00071 -0.00006 0.00024
Sb10 0.00034 -0.00018 0.00001
Sb11 0.00016 -0.00003 -0.00010
Sb12 -0.00879 0.00000 0.00262
Sb13 -0.00095 0.00014 0.00004
Sb14 -0.00591 0.00185 0.00205
Sb15 -0.00080 0.00008 0.00038
Sb16 0.00090 -0.00013 0.00060
Sb17 -0.03453 0.00150 -0.02312
Sb18 0.00094 -0.00068 0.00178
Sb19 0.00250 -0.00063 0.00003
Sb20 0.00052 -0.00002 0.00014
Sb21 -0.00816 -0.00011 0.00246
Sb22 -0.00546 0.00034 -0.00358
Sb23 -0.00057 0.00030 0.00057
Sb24 -0.00688 0.00039 -0.00136
Sb25 -0.00098 0.00037 -0.00028
Sb26 0.00010 -0.00031 0.00010
Sb27 0.00247 -0.00013 -0.00089
Sb28 0.00252 -0.00016 -0.00058
Sb29 0.00051 -0.00020 -0.00028
Sb30 0.00038 0.00011 0.00008
Sb31 0.00000 -0.00008 0.00027
Sb32 -0.00008 0.00007 -0.00017
Sb33 -0.00049 0.00022 -0.00018
Sb34 0.00028 -0.00019 0.00023
Sb35 -0.00048 0.00004 0.00005
Sb36 0.00037 -0.00009 -0.00013
Sb37 -0.00023 0.00005 0.00016
Sb38 -0.00040 0.00005 -0.00008
Sb39 0.00058 -0.00007 -0.00013
Tl1 0.00029 0.00005 -0.00004
Tl2 0.00006 0.00011 -0.00012
Tl3 0.00000 -0.00024 -0.00011
Tl4 -0.00014 -0.00019 -0.00024
Tl5 -0.00002 0.00006 0.00015
Tl6 -0.00002 0.00011 -0.00034
Tl7 0.00001 -0.00001 0.00010
Tl8 0.00026 0.00013 0.00009
Tl9 0.00027 -0.00021 0.00001
Tl10 0.00013 -0.00003 -0.00013
Tl11 0.00007 0.00010 -0.00012
Tl12 -0.00048 0.00006 0.00004
Bi1 -0.00503 0.00142 0.00406
Bi2 -0.00013 -0.00013 -0.00012
Bi3 0.00170 0.00010 -0.00063
Bi4 0.00024 -0.00005 -0.00008
Bi5 0.00019 0.00007 0.00008
Bi6 -0.00006 -0.00026 -0.00001
Bi7 0.00004 0.00011 0.00030
Bi8 -0.00039 0.00006 0.00033
Bi9 -0.00032 -0.00004 -0.00013

Sb1 moved by 0.01473 -0.00286 0.00000; energy -502522.502659
Sb1 -0.08529 0.01339 0.00594
Sb2 0.00071 -0.00011 0.00039
Sb3 -0.00182 -0.00014 0.00055
Sb4 0.00087 -0.00015 -0.00005
Sb5 0.00038 0.00000 0.00029
Sb6 -0.00420 0.00070 0.00067
Sb7 0.02794 -0.01013 -0.02328
Sb8 -0.00041 0.00010 0.00100
Sb9 -0.00068 0.00002 -0.00026
Sb10 -0.00028 -0.00014 0.00005
Sb11 -0.00036 0.00001 0.00001
Sb12 0.00840 0.00001 -0.00272
Sb13 0.00094 -0.00010 -0.00002
Sb14 0.00592 -0.00177 -0.00187
Sb15 0.00073 0.00000 -0.00011
Sb16 -0.00066 0.00007 -0.00057
Sb17 0.03264 -0.00153 0.02198
Sb18 -0.00090 0.00076 -0.00187
Sb19 -0.00245 0.00043 -0.00008
Sb20 -0.00053 -0.00002 -0.00016
Sb21 0.00827 0.00002 -0.00265
Sb22 0.00539 -0.00035 0.00352
Sb23 0.00067 -0.00018 -0.00053
Sb24 0.00688 -0.00038 0.00140
Sb25 0.00084 -0.00019 0.00011
Sb26 0.00014 0.00026 -0.00004
Sb27 -0.00231 0.00017 0.00104
Sb28 -0.00257 0.00011 0.00055
Sb29 -0.00026 0.00020 0.00043
Sb30 0.00004 0.00017 0.00025
Sb31 0.00010 0.00001 0.00025
Sb32 0.00009 -0.00006 -0.00011
Sb33 0.00048 0.00010 0.00009
Sb34 -0.00036 0.00010 -0.00004
Sb35 0.00018 -0.00004 -0.00017
Sb36 -0.00060 0.00002 -0.00004
Sb37 0.00025 0.00002 0.00005
Sb38 0.00009 0.00003 0.00002
Sb39 -0.00071 0.00010 0.00031
Tl1 0.00051 0.00009 -0.00012
Tl2 0.00028 0.00003 -0.00015
Tl3 -0.00015 -0.00019 -0.00021
Tl4 -0.00017 -0.00016 -0.00017
Tl5 0.00008 0.00003 0.00005
Tl6 -0.00001 0.00009 -0.00009
Tl7 -0.00011 -0.00006 0.00004
Tl8 0.00016 0.00012 0.00001
Tl9 0.00014 -0.00014 -0.00003
Tl10 0.00017 -0.00002 -0.00013
Tl11 0.00000 0.00010 -0.00013
Tl12 -0.00052 0.00003 0.00008
Bi1 0.00462 -0.00133 -0.00416
Bi2 -0.00026 -0.00011 0.00000
Bi3 -0.00197 -0.00002 0.00048
Bi4 -0.00018 -0.00002 0.00003
Bi5 0.00016 0.00011 0.00015
Bi6 -0.00012 -0.00029 -0.00014
Bi7 0.00024 0.00020 0.00014
Bi8 -0.00043 0.00010 0.00012
Bi9 -0.00002 -0.00007 -0.00011

Sb1 moved by -0.00180 0.00083 -0.01487; energy -502522.502637
Sb1 0.00560 -0.00408 0.08752
Sb2 0.00028 0.00005 -0.00069
Sb3 -0.00046 -0.00008 -0.00209
Sb4 -0.00021 -0.00003 -0.00045
Sb5 0.00031 0.00004 0.00008
Sb6 0.00000 -0.00021 0.00157
Sb7 0.02107 0.00320 -0.05103
Sb8 -0.00094 0.00014 -0.00064
Sb9 0.00020 -0.00001 0.00037
Sb10 -0.00002 -0.00014 0.00019
Sb11 0.00004 -0.00003 0.00023
Sb12 0.00154 -0.00010 0.00785
Sb13 -0.00011 0.00011 -0.00026
Sb14 0.00443 0.00038 -0.00457
Sb15 -0.00063 0.00005 -0.00044
Sb16 0.00076 -0.00002 0.00126
Sb17 -0.02806 0.00047 -0.03099
Sb18 0.00182 -0.00009 -0.00397
Sb19 0.00036 -0.00017 0.00272
Sb20 0.00012 -0.00002 0.00050
Sb21 0.00207 -0.00011 0.00782
Sb22 -0.00200 0.00005 -0.00238
Sb23 -0.00025 0.00011 -0.00068
Sb24 -0.00516 0.00002 -0.00254
Sb25 0.00036 0.00005 -0.00104
Sb26 0.00025 -0.00008 0.00122
Sb27 -0.00078 0.00004 -0.00351
Sb28 -0.00032 0.00005 -0.00154
Sb29 -0.00010 -0.00001 0.00049
Sb30 0.00020 0.00022 0.00046
Sb31 -0.00001 -0.00002 0.00038
Sb32 0.00006 0.00006 -0.00037
Sb33 -0.00012 0.00018 -0.00030
Sb34 0.00022 -0.00008 0.00043
Sb35 -0.00023 0.00004 -0.00014
Sb36 -0.00005 -0.00009 0.00024
Sb37 0.00000 -0.00001 0.00003
Sb38 -0.00003 0.00002 -0.00015
Sb39 -0.00023 0.00000 0.00027
Tl1 0.00032 0.00002 -0.00012
Tl2 0.00005 0.00011 -0.00017
Tl3 -0.00003 -0.00021 -0.00009
Tl4 -0.00016 -0.00018 -0.00020
Tl5 -0.00003 0.00013 0.00001
Tl6 0.00002 0.00004 -0.00024
Tl7 -0.00003 -0.00002 0.00015
Tl8 0.00020 0.00014 0.00005
Tl9 0.00022 -0.00021 0.00010
Tl10 0.00016 0.00001 -0.00018
Tl11 0.00003 0.00007 -0.00017
Tl12 -0.00050 0.00004 0.00007
Bi1 0.00076 0.00036 -0.00354
Bi2 -0.00014 -0.00017 0.00000
Bi3 -0.00054 0.00002 -0.00163
Bi4 0.00011 -0.00002 -0.00012
Bi5 0.00019 0.00011 0.00017
Bi6 -0.00001 -0.00032 -0.00015
Bi7 0.00010 0.00013 0.00021
Bi8 -0.00046 0.00014 0.00023
Bi9 -0.00021 -0.00007 -0.00026

Sb1 moved by 0.00180 -0.00083 0.01487; energy -502522.502684
Sb1 -0.00535 0.00386 -0.08689
Sb2 -0.00007 -0.00003 0.00058
Sb3 0.00047 0.00002 0.00220
Sb4 -0.00004 0.00001 0.00037
Sb5 0.00033 -0.00001 0.00021
Sb6 0.00031 0.00013 -0.00170
Sb7 -0.02007 -0.00298 0.05061
Sb8 0.00106 -0.00008 0.00073
Sb9 -0.00015 -0.00003 -0.00041
Sb10 0.00008 -0.00018 -0.00013
Sb11 -0.00024 0.00002 -0.00032
Sb12 -0.00167 0.00010 -0.00781
Sb13 0.00009 -0.00007 0.00028
Sb14 -0.00448 -0.00035 0.00484
Sb15 0.00056 0.00003 0.00072
Sb16 -0.00050 -0.00004 -0.00123
Sb17 0.02688 -0.00047 0.03062
Sb18 -0.00181 0.00011 0.00394
Sb19 -0.00029 -0.00001 -0.00282
Sb20 -0.00013 -0.00003 -0.00054
Sb21 -0.00214 0.00006 -0.00784
Sb22 0.00194 -0.00005 0.00233
Sb23 0.00035 0.00001 0.00073
Sb24 0.00514 -0.00001 0.00261
Sb25 -0.00051 0.00013 0.00087
Sb26 0.00001 0.00003 -0.00116
Sb27 0.00094 -0.00001 0.00358
Sb28 0.00026 -0.00010 0.00152
Sb29 0.00033 0.00002 -0.00037
Sb30 0.00022 0.00006 -0.00014
Sb31 0.00012 -0.00005 0.00013
Sb32 -0.00005 -0.00004 0.00009
Sb33 0.00011 0.00014 0.00020
Sb34 -0.00029 -0.00001 -0.00025
Sb35 -0.00006 -0.00003 0.00002
Sb36 -0.00018 0.00002 -0.00040
Sb37 0.00001 0.00008 0.00019
Sb38 -0.00028 0.00006 0.00009
Sb39 0.00010 0.00003 -0.00010
Tl1 0.00048 0.00011 -0.00004
Tl2 0.00028 0.00004 -0.00011
Tl3 -0.00013 -0.00021 -0.00023
Tl4 -0.00016 -0.00018 -0.00020
Tl5 0.00009 -0.00005 0.00019
Tl6 -0.00005 0.00015 -0.00019
Tl7 -0.00007 -0.00005 -0.00002
Tl8 0.00022 0.00012 0.00004
Tl9 0.00020 -0.00015 -0.00012
Tl10 0.00014 -0.00006 -0.00008
Tl11 0.00004 0.00014 -0.00008
Tl12 -0.00050 0.00005 0.00004
Bi1 -0.00120 -0.00027 0.00347
Bi2 -0.00024 -0.00006 -0.00012
Bi3 0.00024 0.00006 0.00145
Bi4 -0.00005 -0.00005 0.00007
Bi5 0.00017 0.00008 0.00007
Bi6 -0.00016 -0.00023 0.00000
Bi7 0.00018 0.00018 0.00023
Bi8 -0.00036 0.00002 0.00022
Bi9 -0.00012 -0.00004 0.00003

Sb2 moved by 0.00000 -0.01500 0.00000; energy -502522.502796
Sb1 -0.00006 -0.00067 -0.00001
Sb2 -0.00079 0.06994 0.00070
Sb3 -0.00006 -0.00030 -0.00001
Sb4 -0.00015 -0.00007 -0.00005
Sb5 0.00035 0.00005 0.00015
Sb6 0.00015 0.00060 0.00005
Sb7 0.00011 0.00007 0.00010
Sb8 0.00006 0.00034 0.00002
Sb9 0.00006 0.00011 -0.00001
Sb10 0.00006 -0.00014 0.00005
Sb11 -0.00021 0.00049 0.00002
Sb12 -0.00015 -0.00134 0.00007
Sb13 -0.00009 -0.00027 -0.00001
Sb14 0.00000 -0.00032 0.00005
Sb15 -0.00009 -0.00007 0.00012
Sb16 0.00012 0.00295 0.00018
Sb17 0.00005 0.00261 0.00017
Sb18 0.00008 0.00023 -0.00003
Sb19 0.00006 0.00002 0.00000
Sb20 0.00002 0.00004 -0.00002
Sb21 -0.00005 -0.00061 -0.00003
Sb22 -0.00004 -0.00202 -0.00013
Sb23 -0.00001 0.00006 -0.00007
Sb24 -0.00009 -0.00017 -0.00002
Sb25 -0.00009 -0.00006 -0.00008
Sb26 0.00010 0.00072 0.00012
Sb27 0.00009 0.00072 0.00004
Sb28 0.00003 0.00034 0.00000
Sb29 0.00013 0.00006 0.00008
Sb30 0.00024 0.00022 0.00014
Sb31 0.00008 0.00503 0.00022
Sb32 0.00000 -0.00978 -0.00012
Sb33 -0.00001 0.00012 -0.00006
Sb34 0.00078 -0.05181 -0.00096
Sb35 -0.00005 -0.00036 -0.00017
Sb36 0.00002 -0.00756 -0.00003
Sb37 0.00008 -0.00199 0.00015
Sb38 -0.00017 -0.00002 -0.00002
Sb39 -0.00007 0.00114 0.00013
Tl1 0.00039 -0.00001 -0.00004
Tl2 0.00012 0.00001 -0.00012
Tl3 -0.00007 -0.00025 -0.00016
Tl4 -0.00015 -0.00022 -0.00024
Tl5 0.00001 -0.00011 0.00011
Tl6 -0.00003 0.00010 -0.00025
Tl7 -0.00005 -0.00006 0.00006
Tl8 0.00020 0.00015 0.00005
Tl9 0.00021 -0.00020 0.00001
Tl10 0.00015 -0.00001 -0.00015
Tl11 0.00004 -0.00005 -0.00010
Tl12 -0.00049 0.00009 -0.00002
Bi1 -0.00016 -0.00048 -0.00005
Bi2 -0.00015 -0.00018 0.00001
Bi3 -0.00013 -0.00785 -0.00017
Bi4 -0.00001 0.00093 -0.00005
Bi5 0.00021 0.00009 0.00015
Bi6 -0.00008 -0.00039 -0.00012
Bi7 0.00017 0.00016 0.00022
Bi8 -0.00046 0.00009 0.00026
Bi9 -0.00019 -0.00011 -0.00013

Sb2 moved by 0.00000 0.01500 0.00000; energy -502522.502785
Sb1 -0.00006 0.00063 -0.00001
Sb2 -0.00062 -0.06991 0.00097
Sb3 0.00002 0.00025 -0.00002
Sb4 -0.00010 0.00005 -0.00003
Sb5 0.00028 -0.00001 0.00013
Sb6 0.00015 -0.00069 -0.00018
Sb7 0.00011 -0.00006 -0.00001
Sb8 -0.00004 -0.00028 0.00001
Sb9 0.00000 -0.00015 0.00000
Sb10 -0.00001 -0.00018 0.00002
Sb11 0.00000 -0.00050 -0.00012
Sb12 -0.00006 0.00135 -0.00004
Sb13 -0.00001 0.00032 0.00000
Sb14 0.00002 0.00037 0.00007
Sb15 0.00001 0.00015 0.00015
Sb16 0.00006 -0.00301 -0.00003
Sb17 0.00001 -0.00260 0.00002
Sb18 0.00003 -0.00020 -0.00002
Sb19 0.00001 -0.00021 -0.00003
Sb20 -0.00002 -0.00009 0.00000
Sb21 -0.00001 0.00056 -0.00002
Sb22 -0.00009 0.00201 0.00007
Sb23 0.00010 0.00007 0.00007
Sb24 -0.00003 0.00018 0.00001
Sb25 -0.00006 0.00024 -0.00011
Sb26 0.00012 -0.00077 -0.00006
Sb27 0.00009 -0.00069 0.00001
Sb28 -0.00008 -0.00039 -0.00002
Sb29 0.00011 -0.00006 0.00006
Sb30 0.00018 0.00006 0.00019
Sb31 0.00002 -0.00510 0.00026
Sb32 -0.00002 0.00980 -0.00009
Sb33 0.00000 0.00021 -0.00003
Sb34 0.00073 0.05171 -0.00083
Sb35 -0.00023 0.00036 -0.00002
Sb36 -0.00006 0.00748 -0.00005
Sb37 -0.00003 0.00207 0.00009
Sb38 -0.00013 0.00010 -0.00003
Sb39 -0.00006 -0.00111 0.00009
Tl1 0.00040 0.00015 -0.00011
Tl2 0.00021 0.00013 -0.00016
Tl3 -0.00009 -0.00018 -0.00015
Tl4 -0.00017 -0.00013 -0.00016
Tl5 0.00005 0.00020 0.00010
Tl6 0.00000 0.00009 -0.00017
Tl7 -0.00004 -0.00002 0.00007
Tl8 0.00022 0.00010 0.00005
Tl9 0.00021 -0.00016 -0.00001
Tl10 0.00015 -0.00004 -0.00011
Tl11 0.00003 0.00025 -0.00013
Tl12 -0.00052 0.00000 0.00014
Bi1 -0.00018 0.00058 -0.00007
Bi2 -0.00022 -0.00005 -0.00013
Bi3 -0.00019 0.00793 0.00006
Bi4 0.00011 -0.00100 0.00002
Bi5 0.00016 0.00009 0.00008
Bi6 -0.00008 -0.00016 -0.00004
Bi7 0.00012 0.00015 0.00022
Bi8 -0.00036 0.00007 0.00018
Bi9 -0.00014 0.00000 -0.00011

Sb2 moved by -0.01473 0.00286 0.00000; energy -502522.502664
Sb1 -0.00067 0.00010 0.00023
Sb2 0.08678 -0.01307 -0.00369
Sb3 -0.00037 0.00002 -0.00009
Sb4 -0.00019 -0.00001 -0.00013
Sb5 0.00032 0.00008 0.00007
Sb6 0.00153 -0.00021 -0.00025
Sb7 0.00060 -0.00001 0.00022
Sb8 0.00023 -0.00002 0.00004
Sb9 0.00004 -0.00004 -0.00006
Sb10 0.00002 -0.00014 0.00007
Sb11 0.00063 -0.00013 0.00086
Sb12 -0.00078 0.00028 -0.00016
Sb13 -0.00823 0.00012 0.00230
Sb14 -0.00004 0.00013 0.00014
Sb15 -0.00017 0.00002 0.00018
Sb16 0.00109 -0.00059 0.00149
Sb17 0.00203 -0.00050 -0.00014
Sb18 0.00031 -0.00005 0.00004
Sb19 0.00006 -0.00014 -0.00001
Sb20 -0.00003 -0.00001 0.00000
Sb21 -0.00089 0.00010 -0.00007
Sb22 -0.00608 0.00038 -0.00175
Sb23 -0.00769 0.00002 0.00250
Sb24 -0.00029 0.00004 0.00001
Sb25 -0.00012 0.00015 -0.00004
Sb26 0.00258 -0.00015 -0.00042
Sb27 0.00032 -0.00016 -0.00011
Sb28 0.00012 -0.00008 -0.00012
Sb29 0.00030 -0.00001 0.00009
Sb30 0.00032 0.00010 0.00017
Sb31 0.00482 -0.00086 -0.00085
Sb32 -0.00634 0.00185 0.00533
Sb33 -0.00005 0.00016 -0.00007
Sb34 -0.02641 0.00960 0.02203
Sb35 0.00150 0.00008 -0.00082
Sb36 -0.03612 0.00143 -0.02393
Sb37 -0.00662 0.00038 -0.00372
Sb38 -0.00024 0.00005 0.00000
Sb39 0.00254 -0.00017 -0.00074
Tl1 0.00011 0.00006 -0.00014
Tl2 0.00020 0.00008 -0.00021
Tl3 -0.00009 -0.00021 -0.00019
Tl4 -0.00008 -0.00015 -0.00010
Tl5 0.00012 0.00007 -0.00005
Tl6 0.00004 0.00009 -0.00012
Tl7 -0.00010 -0.00004 0.00006
Tl8 0.00024 0.00009 0.00006
Tl9 0.00023 -0.00017 0.00004
Tl10 0.00012 -0.00001 -0.00017
Tl11 0.00010 0.00010 0.00020
Tl12 -0.00059 0.00005 0.00011
Bi1 0.00079 0.00014 -0.00059
Bi2 -0.00047 -0.00015 0.00002
Bi3 -0.00518 0.00155 0.00248
Bi4 0.00019 -0.00024 -0.00027
Bi5 0.00014 0.00009 0.00000
Bi6 -0.00010 -0.00023 -0.00001
Bi7 0.00017 0.00013 0.00033
Bi8 -0.00044 0.00007 0.00015
Bi9 -0.00019 -0.00007 -0.00021

Sb2 moved by 0.01473 -0.00286 0.00000; energy -502522.502664
Sb1 0.00055 -0.00015 -0.00026
Sb2 -0.08486 0.01370 0.00562
Sb3 0.00034 -0.00008 0.00005
Sb4 -0.00006 -0.00001 0.00004
Sb5 0.00032 -0.00004 0.00023
Sb6 -0.00109 0.00013 0.00028
Sb7 -0.00039 0.00002 -0.00013
Sb8 -0.00022 0.00008 -0.00002
Sb9 0.00002 0.00000 0.00004
Sb10 0.00004 -0.00018 0.00000
Sb11 -0.00086 0.00011 -0.00094
Sb12 0.00059 -0.00027 0.00020
Sb13 0.00803 -0.00006 -0.00238
Sb14 0.00005 -0.00008 -0.00002
Sb15 0.00008 0.00006 0.00008
Sb16 -0.00088 0.00059 -0.00148
Sb17 -0.00201 0.00050 0.00032
Sb18 -0.00021 0.00008 -0.00010
Sb19 0.00002 -0.00005 -0.00001
Sb20 0.00002 -0.00003 -0.00003
Sb21 0.00085 -0.00015 0.00003
Sb22 0.00609 -0.00039 0.00172
Sb23 0.00797 0.00007 -0.00259
Sb24 0.00018 -0.00003 -0.00001
Sb25 -0.00003 0.00003 -0.00015
Sb26 -0.00234 0.00010 0.00047
Sb27 -0.00016 0.00019 0.00017
Sb28 -0.00017 0.00003 0.00011
Sb29 -0.00005 0.00002 0.00006
Sb30 0.00011 0.00018 0.00016
Sb31 -0.00471 0.00079 0.00132
Sb32 0.00635 -0.00184 -0.00553
Sb33 0.00004 0.00016 -0.00003
Sb34 0.02652 -0.01029 -0.02255
Sb35 -0.00181 -0.00008 0.00066
Sb36 0.03387 -0.00155 0.02236
Sb37 0.00668 -0.00030 0.00397
Sb38 -0.00008 0.00002 -0.00005
Sb39 -0.00268 0.00021 0.00098
Tl1 0.00068 0.00007 -0.00002
Tl2 0.00012 0.00007 -0.00006
Tl3 -0.00007 -0.00022 -0.00012
Tl4 -0.00024 -0.00020 -0.00030
Tl5 -0.00005 0.00001 0.00025
Tl6 -0.00007 0.00011 -0.00031
Tl7 0.00000 -0.00003 0.00007
Tl8 0.00019 0.00016 0.00003
Tl9 0.00018 -0.00019 -0.00005
Tl10 0.00018 -0.00004 -0.00009
Tl11 -0.00004 0.00010 -0.00043
Tl12 -0.00041 0.00004 0.00000
Bi1 -0.00119 -0.00005 0.00041
Bi2 0.00009 -0.00008 -0.00014
Bi3 0.00492 -0.00145 -0.00254
Bi4 -0.00014 0.00017 0.00021
Bi5 0.00022 0.00010 0.00025
Bi6 -0.00007 -0.00033 -0.00014
Bi7 0.00012 0.00018 0.00011
Bi8 -0.00038 0.00009 0.00030
Bi9 -0.00015 -0.00004 -0.00004

Sb2 moved by -0.00180 0.00083 -0.01487; energy -502522.502678
Sb1 -0.00058 0.00002 -0.00056
Sb2 0.00608 -0.00405 0.08661
Sb3 -0.00007 -0.00003 -0.00015
Sb4 -0.00014 -0.00003 -0.00014
Sb5 0.00030 0.00008 -0.00007
Sb6 -0.00004 -0.00001 0.00021
Sb7 0.00049 0.00004 0.00016
Sb8 -0.00002 0.00006 0.00014
Sb9 -0.00002 -0.00003 0.00008
Sb10 -0.00001 -0.00012 0.00002
Sb11 0.00054 0.00008 0.00131
Sb12 0.00047 0.00001 -0.00082
Sb13 0.00188 -0.00006 0.00725
Sb14 -0.00002 0.00003 -0.00013
Sb15 -0.00002 0.00003 0.00011
Sb16 0.00180 -0.00009 -0.00314
Sb17 -0.00002 -0.00005 0.00265
Sb18 0.00016 -0.00001 0.00025
Sb19 0.00005 -0.00007 0.00006
Sb20 0.00001 -0.00001 0.00005
Sb21 -0.00008 -0.00005 -0.00020
Sb22 -0.00460 0.00006 -0.00284
Sb23 0.00173 0.00004 0.00748
Sb24 0.00007 0.00001 -0.00012
Sb25 -0.00012 0.00007 -0.00019
Sb26 0.00000 0.00000 -0.00116
Sb27 -0.00034 0.00000 0.00031
Sb28 -0.00014 0.00002 0.00028
Sb29 0.00015 0.00000 0.00021
Sb30 0.00030 0.00016 0.00021
Sb31 0.00018 -0.00021 0.00193
Sb32 0.00132 0.00045 -0.00501
Sb33 0.00000 0.00013 -0.00003
Sb34 0.01990 0.00289 -0.04890
Sb35 -0.00120 -0.00006 -0.00255
Sb36 -0.02835 0.00047 -0.03044
Sb37 -0.00212 0.00009 -0.00240
Sb38 -0.00023 0.00002 -0.00001
Sb39 -0.00054 0.00003 -0.00316
Tl1 0.00042 0.00009 -0.00038
Tl2 0.00034 0.00007 -0.00026
Tl3 -0.00011 -0.00023 -0.00013
Tl4 -0.00016 -0.00019 -0.00020
Tl5 0.00005 0.00003 -0.00031
Tl6 0.00002 0.00011 -0.00013
Tl7 -0.00009 -0.00003 0.00005
Tl8 0.00019 0.00012 0.00010
Tl9 0.00028 -0.00017 0.00001
Tl10 0.00009 -0.00002 -0.00004
Tl11 -0.00004 0.00011 -0.00006
Tl12 -0.00051 0.00003 0.00010
Bi1 -0.00090 0.00001 -0.00218
Bi2 -0.00045 -0.00015 0.00020
Bi3 0.00422 0.00043 -0.00514
Bi4 0.00032 -0.00012 0.00123
Bi5 0.00008 0.00009 -0.00006
Bi6 -0.00005 -0.00026 -0.00013
Bi7 0.00020 0.00017 0.00020
Bi8 -0.00048 0.00008 0.00001
Bi9 -0.00018 -0.00007 -0.00018

Sb2 moved by 0.00180 -0.00083 0.01487; energy -502522.502656
Sb1 0.00047 -0.00007 0.00054
Sb2 -0.00546 0.00392 -0.08600
Sb3 0.00003 -0.00003 0.00013
Sb4 -0.00012 0.00001 0.00006
Sb5 0.00034 -0.00004 0.00036
Sb6 0.00040 -0.00007 -0.00024
Sb7 -0.00028 -0.00002 -0.00009
Sb8 0.00004 0.00000 -0.00012
Sb9 0.00007 -0.00001 -0.00011
Sb10 0.00007 -0.00020 0.00005
Sb11 -0.00076 -0.00009 -0.00141
Sb12 -0.00066 0.00000 0.00087
Sb13 -0.00183 0.00011 -0.00721
Sb14 0.00003 0.00002 0.00026
Sb15 -0.00007 0.00005 0.00016
Sb16 -0.00162 0.00001 0.00319
Sb17 0.00006 0.00007 -0.00250
Sb18 -0.00006 0.00004 -0.00032
Sb19 0.00004 -0.00012 -0.00009
Sb20 -0.00001 -0.00003 -0.00007
Sb21 0.00003 0.00000 0.00015
Sb22 0.00459 -0.00006 0.00284
Sb23 -0.00164 0.00008 -0.00743
Sb24 -0.00017 0.00001 0.00012
Sb25 -0.00003 0.00012 0.00001
Sb26 0.00023 -0.00004 0.00121
Sb27 0.00050 0.00003 -0.00027
Sb28 0.00010 -0.00007 -0.00030
Sb29 0.00010 0.00001 -0.00007
Sb30 0.00013 0.00012 0.00012
Sb31 -0.00006 0.00014 -0.00149
Sb32 -0.00136 -0.00044 0.00486
Sb33 -0.00001 0.00020 -0.00007
Sb34 -0.01918 -0.00279 0.04855
Sb35 0.00085 0.00006 0.00235
Sb36 0.02689 -0.00055 0.02971
Sb37 0.00219 -0.00001 0.00267
Sb38 -0.00008 0.00005 -0.00005
Sb39 0.00041 0.00001 0.00332
Tl1 0.00036 0.00004 0.00022
Tl2 -0.00001 0.00008 -0.00001
Tl3 -0.00004 -0.00020 -0.00018
Tl4 -0.00016 -0.00016 -0.00021
Tl5 0.00002 0.00005 0.00052
Tl6 -0.00005 0.00009 -0.00030
Tl7 -0.00001 -0.00004 0.00008
Tl8 0.00024 0.00013 0.00000
Tl9 0.00014 -0.00019 -0.00002
Tl10 0.00021 -0.00003 -0.00022
Tl11 0.00011 0.00009 -0.00017
Tl12 -0.00049 0.00006 0.00001
Bi1 0.00054 0.00009 0.00214
Bi2 0.00006 -0.00009 -0.00033
Bi3 -0.00455 -0.00037 0.00518
Bi4 -0.00026 0.00006 -0.00130
Bi5 0.00028 0.00009 0.00030
Bi6 -0.00011 -0.00029 -0.00002
Bi7 0.00008 0.00014 0.00024
Bi8 -0.00035 0.00009 0.00044
Bi9 -0.00015 -0.00005 -0.00007

Sb3 moved by 0.00000 -0.01500 0.00000; energy -502522.502778
Sb1 -0.00004 -0.00046 -0.00012
Sb2 0.00009 -0.00026 -0.00007
Sb3 -0.00079 0.07044 0.00061
Sb4 -0.00011 -0.00051 0.00002
Sb5 0.00038 0.00002 0.00016
Sb6 0.00014 0.00055 -0.00005
Sb7 0.00010 0.00047 0.00002
Sb8 0.00065 -0.05235 -0.00071
Sb9 0.00000 0.00379 0.00019
Sb10 0.00003 -0.00004 0.00006
Sb11 -0.00009 -0.00002 0.00000
Sb12 -0.00008 -0.00207 -0.00001
Sb13 -0.00002 -0.00012 0.00001
Sb14 -0.00005 -0.00010 -0.00005
Sb15 -0.00003 -0.00954 0.00009
Sb16 0.00014 0.00035 0.00002
Sb17 0.00001 0.00154 0.00014
Sb18 0.00025 -0.00756 0.00010
Sb19 0.00000 0.00055 0.00004
Sb20 0.00000 0.00306 -0.00006
Sb21 -0.00002 -0.00881 -0.00013
Sb22 -0.00007 -0.00103 -0.00005
Sb23 0.00004 -0.00019 0.00001
Sb24 -0.00011 -0.00013 -0.00009
Sb25 -0.00007 -0.00187 -0.00011
Sb26 0.00013 0.00039 0.00004
Sb27 0.00009 0.00444 0.00001
Sb28 -0.00001 0.00111 0.00010
Sb29 0.00013 0.00047 0.00010
Sb30 0.00017 0.00098 0.00013
Sb31 0.00008 0.00007 0.00025
Sb32 -0.00003 -0.00009 -0.00011
Sb33 0.00000 -0.00064 -0.00004
Sb34 0.00000 0.00015 0.00011
Sb35 -0.00014 -0.00003 -0.00005
Sb36 -0.00012 0.00003 -0.00006
Sb37 -0.00001 -0.00003 0.00009
Sb38 -0.00015 -0.00048 -0.00003
Sb39 -0.00004 0.00018 0.00006
Tl1 0.00044 0.00010 -0.00006
Tl2 0.00020 0.00005 -0.00017
Tl3 -0.00005 -0.00026 -0.00016
Tl4 -0.00017 -0.00018 -0.00020
Tl5 0.00003 0.00003 0.00011
Tl6 -0.00001 0.00010 -0.00023
Tl7 -0.00004 -0.00001 0.00004
Tl8 0.00019 0.00016 0.00006
Tl9 0.00019 -0.00013 -0.00001
Tl10 0.00013 -0.00004 -0.00011
Tl11 0.00003 0.00010 -0.00012
Tl12 -0.00048 0.00003 0.00006
Bi1 -0.00021 -0.00046 -0.00009
Bi2 -0.00022 -0.00011 -0.00010
Bi3 -0.00011 -0.00045 -0.00007
Bi4 0.00001 0.00001 -0.00004
Bi5 0.00017 0.00008 0.00011
Bi6 -0.00011 -0.00028 -0.00006
Bi7 0.00016 0.00011 0.00026
Bi8 -0.00048 0.00017 0.00020
Bi9 -0.00014 -0.00127 -0.00002

Sb3 moved by 0.00000 0.01500 0.00000; energy -502522.502792
Sb1 -0.00007 0.00042 0.00004
Sb2 0.00010 0.00029 -0.00004
Sb3 -0.00085 -0.07051 0.00115
Sb4 -0.00010 0.00050 -0.00005
Sb5 0.00026 0.00002 0.00015
Sb6 0.00015 -0.00063 -0.00001
Sb7 0.00011 -0.00045 0.00005
Sb8 0.00093 0.05242 -0.00125
Sb9 -0.00002 -0.00383 -0.00009
Sb10 0.00003 -0.00028 0.00002
Sb11 -0.00011 0.00000 -0.00008
Sb12 -0.00009 0.00207 0.00006
Sb13 0.00001 0.00016 0.00000
Sb14 -0.00003 0.00016 0.00013
Sb15 -0.00013 0.00963 0.00019
Sb16 0.00015 -0.00042 0.00000
Sb17 0.00006 -0.00153 0.00009
Sb18 0.00006 0.00760 -0.00004
Sb19 0.00006 -0.00074 -0.00008
Sb20 0.00002 -0.00311 0.00001
Sb21 -0.00005 0.00876 0.00015
Sb22 -0.00003 0.00103 -0.00004
Sb23 0.00009 0.00032 0.00000
Sb24 -0.00004 0.00015 0.00006
Sb25 -0.00013 0.00205 -0.00007
Sb26 0.00010 -0.00043 0.00003
Sb27 0.00006 -0.00441 0.00002
Sb28 -0.00003 -0.00116 -0.00008
Sb29 0.00014 -0.00047 -0.00002
Sb30 0.00028 -0.00070 0.00020
Sb31 0.00003 -0.00014 0.00028
Sb32 0.00005 0.00011 -0.00018
Sb33 0.00000 0.00097 -0.00004
Sb34 -0.00007 -0.00025 0.00009
Sb35 -0.00017 0.00003 -0.00008
Sb36 -0.00012 -0.00010 -0.00009
Sb37 0.00002 0.00010 0.00012
Sb38 -0.00016 0.00056 -0.00003
Sb39 -0.00009 -0.00015 0.00012
Tl1 0.00035 0.00004 -0.00010
Tl2 0.00013 0.00010 -0.00011
Tl3 -0.00011 -0.00017 -0.00015
Tl4 -0.00015 -0.00017 -0.00021
Tl5 0.00003 0.00005 0.00009
Tl6 -0.00003 0.00010 -0.00019
Tl7 -0.00006 -0.00007 0.00009
Tl8 0.00023 0.00009 0.00004
Tl9 0.00023 -0.00022 -0.00001
Tl10 0.00017 -0.00001 -0.00015
Tl11 0.00004 0.00010 -0.00013
Tl12 -0.00052 0.00006 0.00005
Bi1 -0.00017 0.00056 -0.00009
Bi2 -0.00016 -0.00013 -0.00002
Bi3 -0.00015 0.00052 -0.00006
Bi4 0.00005 -0.00008 0.00000
Bi5 0.00018 0.00010 0.00013
Bi6 -0.00007 -0.00026 -0.00009
Bi7 0.00013 0.00020 0.00018
Bi8 -0.00033 0.00000 0.00025
Bi9 -0.00021 0.00116 -0.00021

Sb3 moved by -0.01473 0.00286 0.00000; energy -502522.502669
Sb1 0.00172 0.00008 -0.00070
Sb2 -0.00027 0.00003 -0.00006
Sb3 0.08756 -0.01311 -0.00413
Sb4 0.00173 0.00007 -0.00019
Sb5 0.00026 0.00008 0.00008
Sb6 0.00042 -0.00018 0.00016
Sb7 0.00107 -0.00007 0.00051
Sb8 -0.02725 0.00964 0.02257
Sb9 0.00090 -0.00072 0.00154
Sb10 0.00063 -0.00018 0.00015
Sb11 -0.00004 -0.00001 -0.00013
Sb12 -0.00684 0.00038 -0.00437
Sb13 -0.00032 0.00001 0.00012
Sb14 -0.00820 0.00004 0.00269
Sb15 -0.00572 0.00190 0.00240
Sb16 0.00069 -0.00007 0.00008
Sb17 0.00007 -0.00035 0.00024
Sb18 -0.03511 0.00150 -0.02309
Sb19 0.00253 -0.00024 -0.00063
Sb20 0.00259 -0.00059 -0.00016
Sb21 -0.00566 0.00162 0.00473
Sb22 -0.00072 0.00019 0.00049
Sb23 -0.00002 0.00015 -0.00001
Sb24 -0.00800 0.00002 0.00254
Sb25 -0.00692 0.00048 -0.00142
Sb26 0.00074 -0.00006 -0.00029
Sb27 0.00508 -0.00078 -0.00059
Sb28 0.00230 -0.00023 -0.00102
Sb29 0.00056 -0.00011 -0.00085
Sb30 0.00058 -0.00004 -0.00017
Sb31 0.00023 0.00000 0.00028
Sb32 -0.00011 -0.00005 -0.00012
Sb33 -0.00072 0.00026 0.00015
Sb34 0.00018 -0.00005 0.00014
Sb35 -0.00022 0.00003 0.00002
Sb36 0.00007 -0.00004 -0.00016
Sb37 -0.00007 0.00009 0.00009
Sb38 -0.00097 0.00014 0.00021
Sb39 0.00004 -0.00002 0.00005
Tl1 0.00039 0.00000 -0.00008
Tl2 0.00024 0.00006 -0.00019
Tl3 -0.00001 -0.00020 -0.00023
Tl4 -0.00014 -0.00018 -0.00023
Tl5 0.00005 0.00006 0.00014
Tl6 -0.00002 0.00008 -0.00019
Tl7 -0.00006 -0.00005 0.00004
Tl8 0.00024 0.00010 0.00012
Tl9 0.00034 -0.00017 0.00009
Tl10 0.00008 0.00000 -0.00009
Tl11 0.00000 0.00009 -0.00013
Tl12 -0.00053 0.00005 0.00011
Bi1 -0.00079 0.00015 -0.00064
Bi2 -0.00021 -0.00014 0.00010
Bi3 -0.00092 0.00013 0.00000
Bi4 0.00006 -0.00007 -0.00003
Bi5 0.00015 0.00013 0.00010
Bi6 -0.00016 -0.00027 -0.00009
Bi7 0.00025 0.00014 0.00013
Bi8 -0.00045 0.00009 0.00001
Bi9 -0.00130 0.00018 -0.00007

Sb3 moved by 0.01473 -0.00286 0.00000; energy -502522.502646
Sb1 -0.00187 -0.00013 0.00063
Sb2 0.00046 0.00000 -0.00004
Sb3 -0.08590 0.01365 0.00608
Sb4 -0.00199 -0.00010 0.00011
Sb5 0.00037 -0.00005 0.00021
Sb6 -0.00014 0.00010 -0.00023
Sb7 -0.00089 0.00009 -0.00042
Sb8 0.02745 -0.01016 -0.02326
Sb9 -0.00091 0.00073 -0.00159
Sb10 -0.00060 -0.00014 -0.00007
Sb11 -0.00016 -0.00001 0.00004
Sb12 0.00668 -0.00038 0.00444
Sb13 0.00031 0.00004 -0.00010
Sb14 0.00802 0.00002 -0.00267
Sb15 0.00564 -0.00179 -0.00207
Sb16 -0.00041 0.00001 -0.00006
Sb17 -0.00003 0.00036 -0.00004
Sb18 0.03324 -0.00151 0.02167
Sb19 -0.00246 0.00005 0.00058
Sb20 -0.00262 0.00054 0.00012
Sb21 0.00560 -0.00168 -0.00470
Sb22 0.00061 -0.00020 -0.00056
Sb23 0.00013 -0.00002 0.00003
Sb24 0.00806 -0.00004 -0.00266
Sb25 0.00687 -0.00030 0.00129
Sb26 -0.00050 0.00002 0.00037
Sb27 -0.00491 0.00081 0.00061
Sb28 -0.00235 0.00019 0.00109
Sb29 -0.00014 0.00011 0.00112
Sb30 -0.00016 0.00032 0.00050
Sb31 -0.00012 -0.00007 0.00024
Sb32 0.00013 0.00006 -0.00016
Sb33 0.00072 0.00007 -0.00024
Sb34 -0.00026 -0.00004 0.00005
Sb35 -0.00008 -0.00002 -0.00014
Sb36 -0.00031 -0.00003 -0.00001
Sb37 0.00008 -0.00001 0.00013
Sb38 0.00066 -0.00006 -0.00026
Sb39 -0.00017 0.00005 0.00013
Tl1 0.00041 0.00014 -0.00008
Tl2 0.00009 0.00009 -0.00009
Tl3 -0.00015 -0.00022 -0.00009
Tl4 -0.00018 -0.00018 -0.00017
Tl5 0.00002 0.00003 0.00006
Tl6 -0.00001 0.00011 -0.00024
Tl7 -0.00004 -0.00003 0.00009
Tl8 0.00018 0.00016 -0.00003
Tl9 0.00008 -0.00019 -0.00011
Tl10 0.00022 -0.00005 -0.00017
Tl11 0.00007 0.00011 -0.00012
Tl12 -0.00047 0.00004 0.00000
Bi1 0.00040 -0.00005 0.00046
Bi2 -0.00017 -0.00009 -0.00022
Bi3 0.00065 -0.00005 -0.00012
Bi4 0.00000 0.00000 -0.00002
Bi5 0.00020 0.00006 0.00014
Bi6 -0.00002 -0.00028 -0.00006
Bi7 0.00003 0.00017 0.00032
Bi8 -0.00037 0.00008 0.00044
Bi9 0.00097 -0.00029 -0.00017

Sb3 moved by -0.00180 0.00083 -0.01487; energy -502522.502659
Sb1 -0.00045 -0.00003 -0.00221
Sb2 -0.00002 0.00003 -0.00018
Sb3 0.00558 -0.00425 0.08663
Sb4 -0.00043 -0.00007 -0.00182
Sb5 0.00024 0.00005 0.00009
Sb6 0.00036 -0.00010 0.00028
Sb7 0.00073 0.00002 0.00136
Sb8 0.02006 0.00328 -0.05050
Sb9 0.00179 -0.00007 -0.00355
Sb10 0.00026 -0.00013 0.00018
Sb11 -0.00007 0.00001 -0.00007
Sb12 -0.00224 0.00003 -0.00273
Sb13 0.00001 -0.00001 -0.00008
Sb14 0.00188 -0.00008 0.00741
Sb15 0.00430 0.00049 -0.00466
Sb16 0.00026 -0.00005 0.00029
Sb17 0.00012 -0.00003 0.00121
Sb18 -0.02738 0.00050 -0.02963
Sb19 0.00006 -0.00001 -0.00116
Sb20 0.00009 -0.00017 0.00298
Sb21 0.00104 0.00034 -0.00401
Sb22 -0.00023 0.00009 -0.00078
Sb23 0.00018 0.00009 -0.00015
Sb24 0.00158 -0.00003 0.00743
Sb25 -0.00529 0.00009 -0.00248
Sb26 -0.00020 -0.00003 0.00021
Sb27 0.00008 -0.00018 0.00171
Sb28 -0.00093 0.00001 -0.00324
Sb29 -0.00042 0.00006 -0.00060
Sb30 0.00021 0.00008 0.00067
Sb31 0.00005 -0.00003 0.00031
Sb32 0.00005 -0.00001 -0.00017
Sb33 -0.00061 0.00020 -0.00078
Sb34 0.00002 -0.00003 0.00024
Sb35 -0.00025 -0.00001 -0.00016
Sb36 -0.00015 0.00000 -0.00005
Sb37 0.00009 0.00003 -0.00005
Sb38 -0.00022 0.00002 -0.00022
Sb39 -0.00014 0.00002 0.00020
Tl1 0.00042 0.00006 -0.00011
Tl2 0.00020 0.00005 -0.00009
Tl3 -0.00004 -0.00019 0.00000
Tl4 -0.00018 -0.00018 -0.00019
Tl5 0.00003 0.00003 0.00000
Tl6 -0.00004 0.00010 -0.00021
Tl7 -0.00008 -0.00005 0.00014
Tl8 0.00026 0.00014 0.00003
Tl9 0.00021 -0.00018 0.00015
Tl10 0.00018 -0.00002 -0.00025
Tl11 -0.00003 0.00010 -0.00015
Tl12 -0.00048 0.00001 0.00010
Bi1 -0.00006 0.00006 -0.00066
Bi2 -0.00021 -0.00011 -0.00004
Bi3 -0.00022 0.00004 -0.00038
Bi4 -0.00001 -0.00004 0.00009
Bi5 0.00022 0.00011 0.00013
Bi6 -0.00009 -0.00024 -0.00006
Bi7 0.00004 0.00015 0.00038
Bi8 -0.00044 0.00007 0.00031
Bi9 0.00030 -0.00002 -0.00111

Sb3 moved by 0.00180 -0.00083 0.01487; energy -502522.502675
Sb1 0.00028 -0.00001 0.00209
Sb2 0.00021 0.00000 0.00008
Sb3 -0.00522 0.00402 -0.08597
Sb4 0.00022 0.00005 0.00188
Sb5 0.00040 -0.00001 0.00021
Sb6 -0.00008 0.00002 -0.00036
Sb7 -0.00053 0.00000 -0.00128
Sb8 -0.01927 -0.00301 0.05000
Sb9 -0.00182 0.00001 0.00355
Sb10 -0.00021 -0.00019 -0.00012
Sb11 -0.00013 -0.00002 -0.00002
Sb12 0.00211 -0.00003 0.00281
Sb13 -0.00002 0.00005 0.00009
Sb14 -0.00181 0.00012 -0.00728
Sb15 -0.00445 -0.00042 0.00508
Sb16 0.00002 -0.00002 -0.00027
Sb17 -0.00008 0.00004 -0.00102
Sb18 0.02629 -0.00047 0.02903
Sb19 0.00001 -0.00018 0.00111
Sb20 -0.00011 0.00012 -0.00308
Sb21 -0.00114 -0.00039 0.00407
Sb22 0.00012 -0.00009 0.00072
Sb23 -0.00007 0.00004 0.00017
Sb24 -0.00170 0.00004 -0.00740
Sb25 0.00523 0.00009 0.00237
Sb26 0.00044 -0.00001 -0.00014
Sb27 0.00009 0.00021 -0.00171
Sb28 0.00087 -0.00006 0.00323
Sb29 0.00074 -0.00005 0.00082
Sb30 0.00019 0.00020 -0.00037
Sb31 0.00005 -0.00003 0.00021
Sb32 -0.00004 0.00003 -0.00012
Sb33 0.00061 0.00012 0.00070
Sb34 -0.00009 -0.00006 -0.00005
Sb35 -0.00006 0.00002 0.00004
Sb36 -0.00009 -0.00007 -0.00011
Sb37 -0.00008 0.00005 0.00026
Sb38 -0.00009 0.00006 0.00017
Sb39 0.00000 0.00002 -0.00002
Tl1 0.00038 0.00007 -0.00004
Tl2 0.00014 0.00009 -0.00019
Tl3 -0.00012 -0.00024 -0.00032
Tl4 -0.00014 -0.00017 -0.00022
Tl5 0.00003 0.00005 0.00020
Tl6 0.00001 0.00010 -0.00021
Tl7 -0.00002 -0.00002 -0.00001
Tl8 0.00016 0.00012 0.00006
Tl9 0.00021 -0.00018 -0.00017
Tl10 0.00012 -0.00003 0.00000
Tl11 0.00010 0.00010 -0.00010
Tl12 -0.00052 0.00007 0.00001
Bi1 -0.00032 0.00003 0.00048
Bi2 -0.00017 -0.00013 -0.00008
Bi3 -0.00005 0.00003 0.00026
Bi4 0.00007 -0.00003 -0.00014
Bi5 0.00013 0.00008 0.00011
Bi6 -0.00009 -0.00031 -0.00010
Bi7 0.00025 0.00016 0.00006
Bi8 -0.00038 0.00010 0.00014
Bi9 -0.00063 -0.00010 0.00089

Sb4 moved by 0.00000 -0.01500 0.00000; energy -502522.502778
Sb1 -0.00006 -0.00073 -0.00008
Sb2 0.00009 -0.00005 -0.00007
Sb3 -0.00002 -0.00053 -0.00013
Sb4 -0.00095 0.07034 0.00086
Sb5 0.00038 -0.00018 0.00014
Sb6 0.00017 0.00012 0.00001
Sb7 0.00015 0.00046 0.00005
Sb8 0.00002 0.00050 0.00001
Sb9 0.00015 -0.00747 0.00009
Sb10 -0.00008 0.00483 0.00008
Sb11 -0.00010 0.00002 -0.00007
Sb12 -0.00014 -0.00125 -0.00006
Sb13 -0.00005 -0.00005 0.00003
Sb14 0.00003 -0.00196 -0.00004
Sb15 -0.00004 0.00007 0.00008
Sb16 0.00014 0.00007 0.00004
Sb17 0.00002 0.00053 0.00011
Sb18 0.00007 0.00159 0.00010
Sb19 0.00003 0.00102 0.00005
Sb20 0.00000 0.00073 0.00005
Sb21 -0.00006 -0.00073 -0.00003
Sb22 -0.00007 -0.00029 -0.00002
Sb23 0.00004 -0.00002 0.00001
Sb24 -0.00009 -0.00880 -0.00003
Sb25 -0.00014 -0.00018 -0.00016
Sb26 0.00015 0.00018 -0.00001
Sb27 0.00010 0.00076 0.00002
Sb28 0.00002 0.00446 0.00003
Sb29 0.00095 -0.05319 -0.00088
Sb30 0.00020 0.00035 0.00018
Sb31 0.00007 0.00000 0.00029
Sb32 -0.00002 -0.00004 -0.00013
Sb33 0.00000 -0.00923 -0.00002
Sb34 -0.00001 -0.00001 0.00012
Sb35 -0.00019 -0.00002 -0.00004
Sb36 -0.00007 0.00003 -0.00011
Sb37 -0.00004 0.00004 0.00010
Sb38 -0.00008 -0.00068 0.00000
Sb39 -0.00003 0.00004 0.00010
Tl1 0.00043 0.00009 -0.00008
Tl2 0.00016 0.00007 -0.00018
Tl3 -0.00008 -0.00018 -0.00013
Tl4 -0.00017 -0.00020 -0.00017
Tl5 0.00003 0.00006 0.00008
Tl6 -0.00009 0.00015 -0.00018
Tl7 -0.00005 -0.00004 0.00010
Tl8 0.00023 0.00019 0.00004
Tl9 0.00019 0.00050 0.00003
Tl10 0.00017 -0.00008 -0.00016
Tl11 0.00003 0.00009 -0.00013
Tl12 -0.00056 0.00005 0.00013
Bi1 -0.00024 -0.00019 -0.00012
Bi2 -0.00017 -0.00011 -0.00005
Bi3 -0.00013 -0.00010 -0.00005
Bi4 0.00008 -0.00005 -0.00002
Bi5 0.00015 0.00007 0.00006
Bi6 -0.00004 -0.00027 -0.00001
Bi7 0.00018 0.00010 0.00021
Bi8 -0.00047 -0.00014 0.00010
Bi9 -0.00016 -0.00074 -0.00015

Sb4 moved by 0.00000 0.01500 0.00000; energy -502522.502796
Sb1 -0.00007 0.00068 0.00005
Sb2 0.00011 0.00008 -0.00004
Sb3 0.00000 0.00048 0.00005
Sb4 -0.00097 -0.07037 0.00088
Sb5 0.00027 0.00022 0.00017
Sb6 0.00012 -0.00020 -0.00007
Sb7 0.00008 -0.00045 0.00004
Sb8 -0.00002 -0.00043 -0.00001
Sb9 0.00012 0.00743 0.00000
Sb10 0.00008 -0.00515 0.00009
Sb11 -0.00010 -0.00004 -0.00002
Sb12 -0.00007 0.00125 0.00010
Sb13 0.00004 0.00010 -0.00001
Sb14 0.00001 0.00201 0.00017
Sb15 -0.00012 0.00001 0.00015
Sb16 0.00014 -0.00013 -0.00002
Sb17 0.00002 -0.00052 0.00011
Sb18 0.00007 -0.00155 -0.00015
Sb19 0.00006 -0.00121 -0.00005
Sb20 -0.00002 -0.00077 -0.00008
Sb21 0.00003 0.00068 -0.00002
Sb22 -0.00002 0.00029 -0.00007
Sb23 0.00008 0.00015 0.00001
Sb24 -0.00003 0.00882 0.00012
Sb25 -0.00005 0.00037 -0.00005
Sb26 0.00008 -0.00023 0.00009
Sb27 0.00006 -0.00072 0.00005
Sb28 -0.00008 -0.00451 -0.00007
Sb29 0.00089 0.05320 -0.00096
Sb30 0.00024 -0.00007 0.00008
Sb31 0.00004 -0.00007 0.00023
Sb32 0.00004 0.00005 -0.00015
Sb33 -0.00005 0.00956 -0.00008
Sb34 -0.00006 -0.00009 0.00008
Sb35 -0.00011 0.00002 -0.00009
Sb36 -0.00016 -0.00011 -0.00005
Sb37 0.00005 0.00004 0.00011
Sb38 -0.00020 0.00076 -0.00001
Sb39 -0.00011 -0.00001 0.00008
Tl1 0.00037 0.00004 -0.00008
Tl2 0.00017 0.00007 -0.00009
Tl3 -0.00008 -0.00025 -0.00019
Tl4 -0.00014 -0.00015 -0.00023
Tl5 0.00003 0.00002 0.00012
Tl6 0.00005 0.00005 -0.00025
Tl7 -0.00005 -0.00004 0.00002
Tl8 0.00020 0.00007 0.00005
Tl9 0.00023 -0.00085 -0.00004
Tl10 0.00013 0.00003 -0.00009
Tl11 0.00004 0.00012 -0.00012
Tl12 -0.00044 0.00004 -0.00002
Bi1 -0.00016 0.00028 -0.00006
Bi2 -0.00022 -0.00012 -0.00008
Bi3 -0.00013 0.00018 -0.00008
Bi4 -0.00002 -0.00001 -0.00003
Bi5 0.00020 0.00011 0.00018
Bi6 -0.00014 -0.00028 -0.00014
Bi7 0.00011 0.00020 0.00024
Bi8 -0.00035 0.00031 0.00035
Bi9 -0.00020 0.00063 -0.00010

Sb4 moved by -0.01473 0.00286 0.00000; energy -502522.502656
Sb1 -0.00106 0.00012 0.00003
Sb2 0.00003 0.00000 -0.00006
Sb3 0.00183 0.00007 -0.00056
Sb4 0.08455 -0.01307 -0.00475
Sb5 0.00044 0.00009 0.00052
Sb6 0.00046 -0.00007 0.00000
Sb7 0.00087 -0.00009 0.00022
Sb8 0.00102 -0.00001 0.00067
Sb9 -0.03204 0.00141 -0.02202
Sb10 0.00159 -0.00112 0.00104
Sb11 -0.00018 -0.00005 -0.00012
Sb12 -0.00083 0.00029 0.00054
Sb13 -0.00009 0.00002 0.00003
Sb14 -0.00716 0.00047 -0.00440
Sb15 -0.00801 -0.00005 0.00288
Sb16 0.00027 -0.00003 0.00001
Sb17 0.00067 -0.00010 -0.00024
Sb18 0.00019 -0.00033 0.00005
Sb19 0.00225 -0.00037 -0.00125
Sb20 0.00230 -0.00007 -0.00040
Sb21 -0.00091 0.00002 -0.00066
Sb22 -0.00013 -0.00001 -0.00008
Sb23 -0.00015 0.00006 0.00004
Sb24 -0.00538 0.00170 0.00480
Sb25 -0.00818 0.00014 0.00257
Sb26 0.00028 -0.00001 0.00000
Sb27 0.00057 -0.00009 0.00029
Sb28 0.00515 -0.00086 -0.00047
Sb29 -0.02789 0.00983 0.02316
Sb30 0.00023 0.00010 -0.00125
Sb31 0.00010 -0.00006 0.00029
Sb32 -0.00007 0.00002 -0.00013
Sb33 -0.00462 0.00199 0.00199
Sb34 0.00012 -0.00003 0.00014
Sb35 -0.00017 0.00000 -0.00004
Sb36 -0.00014 -0.00004 -0.00014
Sb37 -0.00004 0.00002 0.00013
Sb38 0.00027 0.00021 -0.00064
Sb39 0.00011 0.00004 0.00009
Tl1 0.00039 0.00003 -0.00013
Tl2 0.00019 0.00009 -0.00005
Tl3 -0.00022 -0.00025 -0.00012
Tl4 -0.00011 -0.00020 -0.00015
Tl5 -0.00001 0.00005 0.00008
Tl6 -0.00017 0.00003 -0.00028
Tl7 0.00010 -0.00002 -0.00016
Tl8 0.00037 0.00007 0.00018
Tl9 0.00102 -0.00029 0.00004
Tl10 0.00022 0.00002 -0.00011
Tl11 0.00009 0.00016 -0.00011
Tl12 -0.00057 0.00006 -0.00001
Bi1 -0.00060 0.00011 -0.00016
Bi2 -0.00022 -0.00013 0.00000
Bi3 -0.00039 0.00005 -0.00001
Bi4 0.00017 0.00000 -0.00007
Bi5 0.00006 0.00005 0.00004
Bi6 -0.00004 -0.00023 0.00000
Bi7 0.00032 0.00014 0.00034
Bi8 -0.00041 0.00016 0.00046
Bi9 -0.00640 0.00000 -0.00208

Sb4 moved by 0.01473 -0.00286 0.00000; energy -502522.502701
Sb1 0.00093 -0.00016 -0.00006
Sb2 0.00016 0.00003 -0.00005
Sb3 -0.00189 -0.00012 0.00049
Sb4 -0.08332 0.01368 0.00661
Sb5 0.00020 -0.00006 -0.00023
Sb6 -0.00017 -0.00001 -0.00006
Sb7 -0.00065 0.00011 -0.00013
Sb8 -0.00104 0.00008 -0.00064
Sb9 0.03027 -0.00149 0.02067
Sb10 -0.00158 0.00084 -0.00101
Sb11 -0.00003 0.00004 0.00003
Sb12 0.00063 -0.00029 -0.00050
Sb13 0.00008 0.00003 -0.00001
Sb14 0.00721 -0.00042 0.00456
Sb15 0.00774 0.00014 -0.00272
Sb16 0.00000 -0.00003 0.00001
Sb17 -0.00062 0.00011 0.00046
Sb18 -0.00008 0.00037 -0.00012
Sb19 -0.00217 0.00018 0.00129
Sb20 -0.00231 0.00003 0.00035
Sb21 0.00088 -0.00007 0.00060
Sb22 0.00003 0.00000 -0.00001
Sb23 0.00027 0.00007 -0.00001
Sb24 0.00525 -0.00169 -0.00472
Sb25 0.00818 0.00001 -0.00290
Sb26 -0.00004 -0.00003 0.00007
Sb27 -0.00042 0.00013 -0.00023
Sb28 -0.00518 0.00081 0.00042
Sb29 0.02834 -0.01042 -0.02373
Sb30 0.00042 0.00018 0.00176
Sb31 0.00001 -0.00001 0.00023
Sb32 0.00008 0.00000 -0.00015
Sb33 0.00459 -0.00164 -0.00200
Sb34 -0.00020 -0.00007 0.00005
Sb35 -0.00013 0.00000 -0.00008
Sb36 -0.00010 -0.00003 -0.00003
Sb37 0.00005 0.00005 0.00008
Sb38 -0.00059 -0.00013 0.00058
Sb39 -0.00024 -0.00001 0.00009
Tl1 0.00041 0.00010 -0.00003
Tl2 0.00014 0.00005 -0.00022
Tl3 0.00008 -0.00018 -0.00019
Tl4 -0.00021 -0.00015 -0.00025
Tl5 0.00007 0.00004 0.00012
Tl6 0.00014 0.00016 -0.00015
Tl7 -0.00021 -0.00006 0.00029
Tl8 0.00005 0.00018 -0.00009
Tl9 -0.00060 -0.00007 -0.00006
Tl10 0.00009 -0.00007 -0.00015
Tl11 -0.00002 0.00004 -0.00014
Tl12 -0.00043 0.00003 0.00012
Bi1 0.00020 -0.00001 -0.00001
Bi2 -0.00016 -0.00011 -0.00012
Bi3 0.00012 0.00002 -0.00011
Bi4 -0.00011 -0.00007 0.00002
Bi5 0.00029 0.00013 0.00020
Bi6 -0.00014 -0.00031 -0.00016
Bi7 -0.00004 0.00017 0.00010
Bi8 -0.00041 0.00000 -0.00002
Bi9 0.00616 -0.00012 0.00187

Sb4 moved by -0.00180 0.00083 -0.01487; energy -502522.502697
Sb1 -0.00018 -0.00001 -0.00042
Sb2 0.00000 0.00000 -0.00015
Sb3 0.00004 0.00003 -0.00195
Sb4 0.00458 -0.00397 0.08529
Sb5 0.00039 0.00011 0.00014
Sb6 0.00022 -0.00001 0.00014
Sb7 0.00038 -0.00002 0.00046
Sb8 0.00071 -0.00004 0.00140
Sb9 -0.02555 0.00042 -0.02905
Sb10 0.00058 -0.00041 -0.00181
Sb11 -0.00009 -0.00013 0.00000
Sb12 -0.00035 0.00009 -0.00070
Sb13 0.00004 0.00006 -0.00008
Sb14 -0.00265 0.00011 -0.00298
Sb15 0.00158 -0.00004 0.00768
Sb16 0.00010 -0.00005 0.00001
Sb17 -0.00021 -0.00005 0.00022
Sb18 0.00017 -0.00001 0.00124
Sb19 -0.00086 -0.00011 -0.00359
Sb20 -0.00021 -0.00002 -0.00132
Sb21 0.00018 0.00006 -0.00077
Sb22 0.00007 0.00004 -0.00013
Sb23 0.00005 0.00006 -0.00007
Sb24 0.00107 0.00042 -0.00377
Sb25 0.00147 0.00006 0.00723
Sb26 0.00013 -0.00006 0.00018
Sb27 0.00026 -0.00007 0.00031
Sb28 0.00016 -0.00024 0.00165
Sb29 0.02088 0.00304 -0.05083
Sb30 -0.00055 0.00019 -0.00091
Sb31 0.00008 -0.00002 0.00024
Sb32 -0.00005 -0.00002 -0.00020
Sb33 0.00401 0.00074 -0.00421
Sb34 0.00000 -0.00004 0.00014
Sb35 -0.00013 0.00006 -0.00010
Sb36 -0.00011 -0.00010 -0.00001
Sb37 0.00000 0.00006 0.00005
Sb38 -0.00040 0.00001 -0.00185
Sb39 -0.00001 0.00002 0.00016
Tl1 0.00041 0.00013 -0.00015
Tl2 0.00024 0.00008 -0.00012
Tl3 -0.00018 -0.00024 -0.00018
Tl4 -0.00023 -0.00020 -0.00015
Tl5 0.00002 0.00007 0.00003
Tl6 -0.00012 0.00010 -0.00028
Tl7 0.00006 -0.00010 0.00049
Tl8 0.00039 0.00011 0.00012
Tl9 0.00014 -0.00022 0.00105
Tl10 0.00006 0.00003 -0.00017
Tl11 0.00005 0.00013 -0.00009
Tl12 -0.00054 0.00003 0.00018
Bi1 -0.00031 0.00006 -0.00029
Bi2 -0.00030 -0.00009 0.00009
Bi3 -0.00014 0.00006 -0.00017
Bi4 0.00001 -0.00003 0.00002
Bi5 0.00016 0.00002 0.00015
Bi6 0.00006 -0.00024 -0.00012
Bi7 0.00047 0.00017 0.00060
Bi8 -0.00050 0.00000 -0.00010
Bi9 -0.00556 -0.00007 -0.00258

Sb4 moved by 0.00180 -0.00083 0.01487; energy -502522.502658
Sb1 0.00005 -0.00003 0.00039
Sb2 0.00019 0.00002 0.00004
Sb3 -0.00012 -0.00009 0.00183
Sb4 -0.00448 0.00377 -0.08461
Sb5 0.00024 -0.00008 0.00017
Sb6 0.00007 -0.00007 -0.00020
Sb7 -0.00016 0.00003 -0.00038
Sb8 -0.00071 0.00011 -0.00138
Sb9 0.02440 -0.00046 0.02841
Sb10 -0.00056 0.00008 0.00187
Sb11 -0.00012 0.00011 -0.00009
Sb12 0.00014 -0.00009 0.00076
Sb13 -0.00005 -0.00001 0.00009
Sb14 0.00272 -0.00006 0.00315
Sb15 -0.00160 0.00012 -0.00741
Sb16 0.00018 -0.00001 0.00001
Sb17 0.00025 0.00006 -0.00002
Sb18 -0.00005 0.00004 -0.00131
Sb19 0.00093 -0.00007 0.00356
Sb20 0.00020 -0.00003 0.00128
Sb21 -0.00021 -0.00010 0.00072
Sb22 -0.00017 -0.00004 0.00004
Sb23 0.00007 0.00007 0.00009
Sb24 -0.00122 -0.00041 0.00389
Sb25 -0.00165 0.00011 -0.00739
Sb26 0.00011 0.00001 -0.00011
Sb27 -0.00010 0.00010 -0.00027
Sb28 -0.00021 0.00019 -0.00172
Sb29 -0.01986 -0.00284 0.05044
Sb30 0.00107 0.00009 0.00133
Sb31 0.00003 -0.00005 0.00028
Sb32 0.00006 0.00003 -0.00008
Sb33 -0.00410 -0.00043 0.00427
Sb34 -0.00008 -0.00006 0.00006
Sb35 -0.00017 -0.00006 -0.00003
Sb36 -0.00012 0.00003 -0.00015
Sb37 0.00001 0.00002 0.00016
Sb38 0.00015 0.00006 0.00193
Sb39 -0.00012 0.00001 0.00003
Tl1 0.00038 0.00000 0.00000
Tl2 0.00009 0.00007 -0.00016
Tl3 0.00003 -0.00019 -0.00014
Tl4 -0.00009 -0.00015 -0.00026
Tl5 0.00005 0.00002 0.00017
Tl6 0.00009 0.00010 -0.00015
Tl7 -0.00017 0.00002 -0.00038
Tl8 0.00003 0.00015 -0.00003
Tl9 0.00028 -0.00014 -0.00108
Tl10 0.00024 -0.00008 -0.00008
Tl11 0.00002 0.00007 -0.00016
Tl12 -0.00046 0.00006 -0.00007
Bi1 -0.00009 0.00003 0.00011
Bi2 -0.00007 -0.00014 -0.00021
Bi3 -0.00013 0.00002 0.00005
Bi4 0.00005 -0.00004 -0.00006
Bi5 0.00019 0.00017 0.00009
Bi6 -0.00024 -0.00031 -0.00004
Bi7 -0.00018 0.00015 -0.00017
Bi8 -0.00033 0.00016 0.00055
Bi9 0.00532 -0.00004 0.00240

Sb5 moved by 0.00000 -0.01500 0.00000; energy -502522.503005
Sb1 -0.00004 0.00001 0.00001
Sb2 0.00016 0.00004 0.00000
Sb3 0.00005 -0.00003 0.00001
Sb4 -0.00009 -0.00021 0.00004
Sb5 0.00020 0.03957 0.00023
Sb6 0.00011 -0.00004 -0.00006
Sb7 0.00003 0.00001 -0.00003
Sb8 -0.00001 0.00002 0.00002
Sb9 -0.00014 -0.00006 -0.00005
Sb10 0.00009 -0.00026 -0.00001
Sb11 -0.00020 -0.00003 -0.00007
Sb12 -0.00009 -0.00002 0.00004
Sb13 0.00010 0.00002 -0.00003
Sb14 0.00009 0.00004 0.00010
Sb15 0.00002 0.00011 0.00012
Sb16 0.00013 -0.00005 -0.00003
Sb17 0.00002 -0.00001 0.00011
Sb18 0.00001 0.00000 -0.00005
Sb19 0.00006 -0.00005 0.00002
Sb20 -0.00011 0.00013 -0.00008
Sb21 0.00007 -0.00006 0.00001
Sb22 0.00002 -0.00003 -0.00004
Sb23 0.00005 0.00003 0.00000
Sb24 -0.00007 -0.00008 0.00001
Sb25 -0.00002 -0.00002 -0.00011
Sb26 0.00004 -0.00001 0.00007
Sb27 0.00002 0.00004 0.00003
Sb28 -0.00010 -0.00003 -0.00009
Sb29 0.00011 0.00001 0.00005
Sb30 0.00012 0.00059 0.00019
Sb31 0.00002 0.00014 0.00024
Sb32 0.00008 0.00008 -0.00007
Sb33 0.00008 0.00008 0.00017
Sb34 -0.00004 -0.00006 0.00011
Sb35 -0.00012 0.00006 -0.00008
Sb36 -0.00025 -0.00011 -0.00005
Sb37 0.00001 -0.00004 0.00011
Sb38 -0.00013 -0.00018 -0.00014
Sb39 -0.00011 0.00003 0.00005
Tl1 0.00041 -0.00019 -0.00007
Tl2 0.00014 0.00039 -0.00013
Tl3 -0.00022 -0.00105 -0.00001
Tl4 -0.00019 -0.00020 -0.00010
Tl5 0.00001 0.00004 0.00005
Tl6 -0.00004 -0.00390 -0.00023
Tl7 0.00019 -0.01704 -0.00019
Tl8 0.00013 -0.01894 0.00019
Tl9 0.00015 -0.00024 -0.00011
Tl10 0.00008 0.00138 -0.00008
Tl11 0.00012 0.00013 -0.00012
Tl12 -0.00056 -0.00078 0.00007
Bi1 -0.00019 0.00004 -0.00005
Bi2 -0.00040 0.00020 0.00002
Bi3 -0.00009 0.00007 -0.00004
Bi4 0.00009 0.00019 -0.00001
Bi5 0.00005 -0.00138 0.00011
Bi6 0.00021 0.00078 -0.00016
Bi7 0.00037 0.00126 0.00015
Bi8 -0.00040 -0.00009 0.00006
Bi9 -0.00004 -0.00030 -0.00008

Sb5 moved by 0.00000 0.01500 0.00000; energy -502522.503029
Sb1 -0.00009 -0.00005 -0.00004
Sb2 0.00003 -0.00002 -0.00011
Sb3 -0.00008 -0.00003 -0.00004
Sb4 -0.00017 0.00019 -0.00013
Sb5 0.00070 -0.03954 0.00018
Sb6 0.00018 -0.00004 0.00000
Sb7 0.00019 0.00000 0.00012
Sb8 0.00003 0.00004 0.00000
Sb9 0.00020 0.00002 0.00004
Sb10 -0.00004 -0.00005 0.00007
Sb11 0.00000 0.00001 -0.00002
Sb12 -0.00011 0.00002 -0.00002
Sb13 -0.00011 0.00002 0.00004
Sb14 -0.00008 0.00001 0.00002
Sb15 -0.00011 -0.00003 0.00015
Sb16 0.00014 -0.00001 0.00005
Sb17 0.00002 0.00002 0.00010
Sb18 0.00009 0.00003 0.00000
Sb19 0.00001 -0.00014 -0.00005
Sb20 0.00009 -0.00018 0.00003
Sb21 -0.00012 0.00002 -0.00006
Sb22 -0.00011 0.00003 -0.00005
Sb23 0.00006 0.00010 0.00002
Sb24 -0.00004 0.00010 -0.00001
Sb25 -0.00012 0.00020 -0.00006
Sb26 0.00020 -0.00004 0.00001
Sb27 0.00015 -0.00001 0.00003
Sb28 0.00005 -0.00001 0.00008
Sb29 0.00013 0.00000 0.00009
Sb30 0.00033 -0.00031 0.00013
Sb31 0.00010 -0.00021 0.00028
Sb32 -0.00008 -0.00006 -0.00021
Sb33 -0.00003 0.00024 -0.00024
Sb34 -0.00003 -0.00004 0.00008
Sb35 -0.00018 -0.00006 -0.00004
Sb36 0.00001 0.00004 -0.00011
Sb37 0.00000 0.00012 0.00010
Sb38 -0.00021 0.00026 0.00013
Sb39 -0.00002 0.00000 0.00013
Tl1 0.00038 0.00032 -0.00008
Tl2 0.00019 -0.00024 -0.00016
Tl3 0.00000 0.00063 -0.00030
Tl4 -0.00012 -0.00015 -0.00032
Tl5 0.00005 0.00004 0.00014
Tl6 0.00025 0.00410 0.00000
Tl7 0.00013 0.01697 -0.00054
Tl8 -0.00051 0.01920 0.00042
Tl9 0.00032 -0.00012 0.00016
Tl10 0.00025 -0.00144 -0.00014
Tl11 -0.00005 0.00008 -0.00013
Tl12 -0.00049 0.00088 0.00001
Bi1 -0.00021 0.00006 -0.00012
Bi2 0.00003 -0.00042 -0.00012
Bi3 -0.00018 0.00001 -0.00009
Bi4 -0.00002 -0.00026 -0.00004
Bi5 0.00032 0.00157 0.00013
Bi6 -0.00041 -0.00133 -0.00002
Bi7 -0.00011 -0.00095 0.00029
Bi8 -0.00048 0.00024 0.00038
Bi9 -0.00032 0.00019 -0.00021

Sb5 moved by -0.01473 0.00286 0.00000; energy -502522.502884
Sb1 -0.00012 0.00001 -0.00002
Sb2 0.00009 0.00004 -0.00008
Sb3 -0.00008 0.00003 -0.00009
Sb4 -0.00001 0.00008 0.00001
Sb5 0.05394 -0.00780 -0.00598
Sb6 0.00016 -0.00013 -0.00005
Sb7 0.00006 -0.00007 0.00000
Sb8 0.00000 -0.00002 0.00009
Sb9 -0.00011 -0.00009 0.00008
Sb10 -0.00011 -0.00019 0.00018
Sb11 0.00004 -0.00009 -0.00028
Sb12 -0.00011 0.00012 0.00007
Sb13 0.00005 0.00005 0.00008
Sb14 -0.00009 0.00006 0.00020
Sb15 0.00027 0.00013 -0.00014
Sb16 0.00007 -0.00008 -0.00005
Sb17 0.00008 -0.00006 0.00007
Sb18 0.00011 -0.00003 -0.00015
Sb19 0.00004 -0.00015 -0.00019
Sb20 -0.00038 -0.00014 0.00086
Sb21 -0.00001 0.00002 -0.00001
Sb22 -0.00007 0.00005 -0.00010
Sb23 0.00002 0.00016 0.00012
Sb24 0.00009 0.00013 0.00005
Sb25 -0.00059 0.00016 -0.00005
Sb26 0.00014 -0.00006 -0.00002
Sb27 0.00004 -0.00005 0.00003
Sb28 -0.00013 -0.00014 -0.00012
Sb29 -0.00004 -0.00002 0.00000
Sb30 0.00024 -0.00001 -0.00054
Sb31 0.00007 -0.00007 0.00053
Sb32 0.00007 0.00004 0.00005
Sb33 -0.00068 0.00022 0.00035
Sb34 0.00014 -0.00005 0.00016
Sb35 -0.00035 0.00002 -0.00005
Sb36 -0.00005 -0.00004 -0.00006
Sb37 0.00020 0.00004 -0.00015
Sb38 -0.00008 0.00013 -0.00076
Sb39 -0.00037 -0.00004 0.00001
Tl1 -0.00018 0.00003 -0.00007
Tl2 0.00025 0.00007 0.00019
Tl3 -0.00250 -0.00012 0.00105
Tl4 0.00166 -0.00014 -0.00088
Tl5 -0.00052 0.00009 -0.00012
Tl6 -0.00135 0.00060 -0.00589
Tl7 -0.00129 0.00313 0.01097
Tl8 -0.00981 0.00404 0.00861
Tl9 -0.00485 -0.00024 -0.00758
Tl10 0.00029 -0.00029 0.00082
Tl11 -0.00010 0.00007 -0.00043
Tl12 -0.00181 0.00013 -0.00029
Bi1 -0.00014 0.00012 -0.00003
Bi2 -0.00180 -0.00003 -0.00041
Bi3 -0.00014 0.00010 -0.00002
Bi4 -0.00005 -0.00009 0.00009
Bi5 0.00099 0.00040 -0.00061
Bi6 0.00035 -0.00038 0.00107
Bi7 -0.00964 0.00009 -0.00001
Bi8 -0.02257 0.00022 -0.00113
Bi9 0.00070 0.00006 0.00063

Sb5 moved by 0.01473 -0.00286 0.00000; energy -502522.502925
Sb1 -0.00001 -0.00005 -0.00001
Sb2 0.00010 -0.00001 -0.00003
Sb3 0.00004 -0.00009 0.00006
Sb4 -0.00026 -0.00010 -0.00008
Sb5 -0.05465 0.00774 0.00627
Sb6 0.00013 0.00005 -0.00001
Sb7 0.00017 0.00008 0.00009
Sb8 0.00002 0.00008 -0.00007
Sb9 0.00017 0.00005 -0.00011
Sb10 0.00018 -0.00013 -0.00015
Sb11 -0.00026 0.00008 0.00019
Sb12 -0.00009 -0.00011 -0.00003
Sb13 -0.00006 0.00000 -0.00006
Sb14 0.00010 -0.00001 -0.00008
Sb15 -0.00036 -0.00005 0.00041
Sb16 0.00021 0.00002 0.00007
Sb17 -0.00004 0.00008 0.00014
Sb18 0.00000 0.00006 0.00010
Sb19 0.00004 -0.00004 0.00017
Sb20 0.00038 0.00010 -0.00089
Sb21 -0.00004 -0.00007 -0.00004
Sb22 -0.00002 -0.00005 0.00001
Sb23 0.00009 -0.00003 -0.00010
Sb24 -0.00020 -0.00011 -0.00006
Sb25 0.00043 0.00003 -0.00014
Sb26 0.00010 0.00002 0.00009
Sb27 0.00013 0.00008 0.00003
Sb28 0.00008 0.00009 0.00011
Sb29 0.00030 0.00002 0.00014
Sb30 0.00017 0.00030 0.00087
Sb31 0.00004 0.00000 0.00000
Sb32 -0.00006 -0.00002 -0.00033
Sb33 0.00063 0.00010 -0.00043
Sb34 -0.00021 -0.00005 0.00004
Sb35 0.00005 -0.00002 -0.00008
Sb36 -0.00019 -0.00002 -0.00010
Sb37 -0.00019 0.00003 0.00036
Sb38 -0.00025 -0.00005 0.00069
Sb39 0.00024 0.00007 0.00017
Tl1 0.00097 0.00010 -0.00010
Tl2 0.00009 0.00008 -0.00045
Tl3 0.00243 -0.00031 -0.00135
Tl4 -0.00196 -0.00021 0.00046
Tl5 0.00058 -0.00001 0.00032
Tl6 0.00135 -0.00046 0.00570
Tl7 0.00117 -0.00336 -0.01103
Tl8 0.00975 -0.00350 -0.00810
Tl9 0.00490 -0.00012 0.00720
Tl10 0.00007 0.00022 -0.00105
Tl11 0.00016 0.00013 0.00016
Tl12 0.00081 -0.00004 0.00041
Bi1 -0.00026 -0.00002 -0.00015
Bi2 0.00142 -0.00020 0.00027
Bi3 -0.00013 -0.00002 -0.00010
Bi4 0.00012 0.00003 -0.00013
Bi5 -0.00061 -0.00020 0.00084
Bi6 -0.00055 -0.00018 -0.00125
Bi7 0.00992 0.00024 0.00033
Bi8 0.02380 -0.00003 0.00159
Bi9 -0.00099 -0.00017 -0.00081

Sb5 moved by -0.00180 0.00083 -0.01487; energy -502522.503079
Sb1 -0.00022 -0.00004 -0.00007
Sb2 0.00001 0.00003 -0.00026
Sb3 -0.00009 -0.00001 -0.00007
Sb4 0.00027 0.00000 -0.00010
Sb5 0.00079 -0.00219 0.03333
Sb6 0.00030 -0.00002 0.00003
Sb7 0.00016 0.00003 0.00005
Sb8 0.00015 0.00005 0.00002
Sb9 0.00016 -0.00001 0.00022
Sb10 0.00057 -0.00015 0.00074
Sb11 -0.00015 -0.00001 -0.00018
Sb12 -0.00008 0.00000 -0.00001
Sb13 -0.00012 0.00005 0.00002
Sb14 -0.00025 0.00001 0.00011
Sb15 0.00004 0.00002 0.00001
Sb16 0.00014 -0.00007 0.00007
Sb17 0.00007 0.00004 0.00010
Sb18 0.00006 0.00002 -0.00002
Sb19 -0.00021 -0.00003 -0.00021
Sb20 0.00015 -0.00005 0.00071
Sb21 -0.00009 -0.00004 0.00001
Sb22 -0.00021 0.00001 -0.00007
Sb23 -0.00001 0.00004 0.00000
Sb24 0.00010 -0.00001 0.00005
Sb25 -0.00058 0.00002 -0.00010
Sb26 0.00019 -0.00002 -0.00001
Sb27 0.00020 0.00001 -0.00002
Sb28 -0.00003 0.00000 -0.00008
Sb29 0.00028 0.00002 0.00013
Sb30 -0.00041 0.00023 -0.00013
Sb31 0.00052 -0.00010 0.00081
Sb32 0.00000 0.00007 -0.00054
Sb33 0.00192 0.00021 0.00170
Sb34 -0.00001 -0.00005 0.00016
Sb35 -0.00027 -0.00005 0.00006
Sb36 -0.00003 -0.00003 -0.00006
Sb37 -0.00003 0.00007 -0.00001
Sb38 -0.00133 -0.00007 0.00093
Sb39 -0.00002 0.00000 0.00010
Tl1 0.00033 0.00006 0.00014
Tl2 0.00022 0.00008 0.00041
Tl3 -0.00153 -0.00023 0.00055
Tl4 -0.00055 -0.00008 0.00047
Tl5 -0.00003 0.00010 0.00062
Tl6 -0.00311 0.00017 -0.00661
Tl7 0.00583 0.00106 -0.01996
Tl8 0.00828 0.00114 -0.00492
Tl9 -0.00777 -0.00026 -0.00696
Tl10 -0.00043 -0.00013 -0.00041
Tl11 -0.00003 0.00013 -0.00023
Tl12 -0.00039 0.00008 -0.00019
Bi1 -0.00018 0.00007 -0.00011
Bi2 -0.00107 -0.00027 -0.00186
Bi3 -0.00021 0.00002 -0.00011
Bi4 -0.00009 0.00001 -0.00003
Bi5 0.00075 0.00002 -0.00158
Bi6 0.00053 -0.00037 -0.00089
Bi7 0.00066 0.00025 0.00193
Bi8 -0.00363 0.00026 0.00290
Bi9 0.00048 -0.00010 -0.00056

Sb5 moved by 0.00180 -0.00083 0.01487; energy -502522.503061
Sb1 0.00009 0.00000 0.00003
Sb2 0.00018 0.00000 0.00015
Sb3 0.00006 -0.00004 0.00005
Sb4 -0.00051 -0.00001 0.00002
Sb5 -0.00014 0.00218 -0.03251
Sb6 -0.00001 -0.00007 -0.00009
Sb7 0.00005 -0.00002 0.00003
Sb8 -0.00013 0.00002 0.00000
Sb9 -0.00010 -0.00003 -0.00023
Sb10 -0.00053 -0.00017 -0.00068
Sb11 -0.00005 -0.00001 0.00009
Sb12 -0.00012 0.00001 0.00004
Sb13 0.00011 -0.00001 -0.00001
Sb14 0.00025 0.00004 0.00001
Sb15 -0.00013 0.00006 0.00026
Sb16 0.00014 0.00000 -0.00004
Sb17 -0.00003 -0.00002 0.00011
Sb18 0.00004 0.00001 -0.00004
Sb19 0.00029 -0.00017 0.00018
Sb20 -0.00016 0.00000 -0.00075
Sb21 0.00004 0.00000 -0.00006
Sb22 0.00012 -0.00001 -0.00002
Sb23 0.00012 0.00009 0.00003
Sb24 -0.00020 0.00002 -0.00004
Sb25 0.00042 0.00017 -0.00007
Sb26 0.00005 -0.00002 0.00008
Sb27 -0.00003 0.00002 0.00008
Sb28 -0.00002 -0.00005 0.00007
Sb29 -0.00004 -0.00002 0.00000
Sb30 0.00083 0.00005 0.00043
Sb31 -0.00042 0.00003 -0.00029
Sb32 0.00002 -0.00005 0.00026
Sb33 -0.00189 0.00012 -0.00180
Sb34 -0.00006 -0.00005 0.00004
Sb35 -0.00003 0.00005 -0.00018
Sb36 -0.00020 -0.00004 -0.00010
Sb37 0.00004 0.00001 0.00022
Sb38 0.00100 0.00015 -0.00095
Sb39 -0.00011 0.00003 0.00008
Tl1 0.00046 0.00007 -0.00030
Tl2 0.00012 0.00006 -0.00070
Tl3 0.00132 -0.00020 -0.00086
Tl4 0.00021 -0.00027 -0.00086
Tl5 0.00009 -0.00002 -0.00042
Tl6 0.00333 0.00001 0.00644
Tl7 -0.00557 -0.00103 0.01963
Tl8 -0.00802 -0.00093 0.00492
Tl9 0.00781 -0.00010 0.00675
Tl10 0.00073 0.00008 0.00017
Tl11 0.00011 0.00008 -0.00003
Tl12 -0.00064 0.00000 0.00027
Bi1 -0.00022 0.00002 -0.00007
Bi2 0.00071 0.00004 0.00175
Bi3 -0.00005 0.00006 -0.00001
Bi4 0.00016 -0.00008 -0.00002
Bi5 -0.00041 0.00015 0.00186
Bi6 -0.00072 -0.00017 0.00074
Bi7 -0.00034 0.00006 -0.00150
Bi8 0.00279 -0.00009 -0.00251
Bi9 -0.00080 -0.00002 0.00033

Sb6 moved by 0.00000 -0.01500 0.00000; energy -502522.502746
Sb1 -0.00007 0.00378 0.00003
Sb2 0.00004 0.00066 0.00005
Sb3 -0.00004 0.00056 -0.00004
Sb4 -0.00013 0.00015 0.00000
Sb5 0.00023 0.00002 0.00019
Sb6 0.00087 0.07584 -0.00103
Sb7 0.00008 -0.00753 0.00000
Sb8 0.00005 -0.00052 0.00001
Sb9 0.00004 -0.00033 0.00001
Sb10 0.00003 -0.00023 0.00003
Sb11 -0.00013 -0.00068 -0.00008
Sb12 -0.00014 0.00123 0.00006
Sb13 -0.00001 0.00080 0.00010
Sb14 -0.00002 0.00043 0.00008
Sb15 -0.00003 0.00024 0.00008
Sb16 0.00011 -0.00023 -0.00014
Sb17 0.00002 -0.00145 0.00000
Sb18 0.00007 -0.00097 -0.00006
Sb19 0.00005 -0.00020 -0.00001
Sb20 -0.00003 -0.00014 0.00000
Sb21 -0.00003 0.00036 -0.00004
Sb22 -0.00003 -0.00690 0.00004
Sb23 0.00014 0.00255 -0.00004
Sb24 -0.00007 0.00036 0.00003
Sb25 -0.00008 0.00019 -0.00008
Sb26 0.00011 -0.00098 -0.00005
Sb27 0.00013 -0.00007 -0.00001
Sb28 -0.00001 -0.00055 -0.00003
Sb29 0.00011 -0.00019 0.00005
Sb30 0.00022 0.00008 0.00017
Sb31 0.00008 -0.00106 0.00031
Sb32 0.00003 0.00031 -0.00009
Sb33 -0.00004 0.00028 -0.00003
Sb34 -0.00003 -0.00048 0.00006
Sb35 -0.00019 0.00077 -0.00006
Sb36 -0.00004 -0.00194 -0.00008
Sb37 -0.00001 0.00242 -0.00002
Sb38 -0.00015 0.00006 -0.00004
Sb39 -0.00004 -0.00861 0.00003
Tl1 0.00040 0.00011 -0.00007
Tl2 0.00016 0.00012 -0.00014
Tl3 -0.00009 -0.00021 -0.00017
Tl4 -0.00015 -0.00017 -0.00020
Tl5 0.00001 0.00018 0.00011
Tl6 0.00002 0.00004 -0.00021
Tl7 -0.00004 -0.00003 0.00008
Tl8 0.00023 0.00010 0.00003
Tl9 0.00023 -0.00018 -0.00004
Tl10 0.00014 -0.00002 -0.00014
Tl11 0.00003 0.00018 -0.00012
Tl12 -0.00050 0.00004 0.00004
Bi1 -0.00098 -0.05733 0.00106
Bi2 -0.00020 -0.00012 -0.00006
Bi3 -0.00013 0.00025 0.00001
Bi4 0.00003 -0.00106 0.00008
Bi5 0.00018 0.00019 0.00013
Bi6 -0.00008 -0.00035 -0.00011
Bi7 0.00015 0.00014 0.00023
Bi8 -0.00037 0.00010 0.00024
Bi9 -0.00014 -0.00003 -0.00015

Sb6 moved by 0.00000 0.01500 0.00000; energy -502522.502745
Sb1 -0.00004 -0.00383 -0.00004
Sb2 0.00014 -0.00063 -0.00010
Sb3 0.00001 -0.00062 0.00001
Sb4 -0.00012 -0.00017 -0.00008
Sb5 0.00041 0.00001 0.00011
Sb6 0.00108 -0.07593 -0.00083
Sb7 0.00013 0.00755 0.00004
Sb8 -0.00005 0.00058 0.00001
Sb9 0.00001 0.00028 -0.00002
Sb10 0.00002 -0.00009 0.00003
Sb11 -0.00007 0.00066 -0.00001
Sb12 -0.00009 -0.00123 -0.00005
Sb13 0.00002 -0.00075 -0.00007
Sb14 0.00004 -0.00038 0.00003
Sb15 -0.00006 -0.00016 0.00019
Sb16 0.00017 0.00016 0.00014
Sb17 0.00000 0.00146 0.00020
Sb18 0.00004 0.00100 0.00001
Sb19 0.00003 0.00001 -0.00001
Sb20 0.00003 0.00010 -0.00002
Sb21 -0.00001 -0.00041 0.00000
Sb22 -0.00031 0.00690 -0.00023
Sb23 0.00007 -0.00242 -0.00012
Sb24 -0.00004 -0.00035 -0.00003
Sb25 -0.00008 0.00000 -0.00010
Sb26 0.00022 0.00094 0.00012
Sb27 0.00003 0.00010 0.00010
Sb28 -0.00004 0.00050 0.00002
Sb29 0.00013 0.00019 0.00010
Sb30 0.00021 0.00020 0.00016
Sb31 0.00002 0.00099 0.00018
Sb32 -0.00003 -0.00029 -0.00019
Sb33 0.00003 0.00005 -0.00007
Sb34 -0.00008 0.00038 0.00009
Sb35 -0.00013 -0.00077 -0.00005
Sb36 -0.00016 0.00187 -0.00010
Sb37 0.00000 -0.00235 0.00026
Sb38 -0.00016 0.00002 -0.00002
Sb39 -0.00001 0.00864 0.00012
Tl1 0.00039 0.00003 -0.00009
Tl2 0.00017 0.00002 -0.00013
Tl3 -0.00006 -0.00022 -0.00015
Tl4 -0.00017 -0.00018 -0.00021
Tl5 0.00004 -0.00009 0.00009
Tl6 -0.00005 0.00016 -0.00022
Tl7 -0.00006 -0.00004 0.00005
Tl8 0.00019 0.00015 0.00007
Tl9 0.00019 -0.00018 0.00003
Tl10 0.00016 -0.00003 -0.00012
Tl11 0.00004 0.00002 -0.00013
Tl12 -0.00050 0.00005 0.00006
Bi1 -0.00100 0.05743 0.00088
Bi2 -0.00018 -0.00011 -0.00005
Bi3 -0.00013 -0.00017 -0.00015
Bi4 0.00004 0.00099 -0.00014
Bi5 0.00017 -0.00001 0.00011
Bi6 -0.00010 -0.00020 -0.00005
Bi7 0.00014 0.00017 0.00022
Bi8 -0.00045 0.00006 0.00021
Bi9 -0.00019 -0.00008 -0.00010

Sb6 moved by -0.01473 0.00286 0.00000; energy -502522.502618
Sb1 0.00429 -0.00072 -0.00068
Sb2 0.00135 -0.00011 -0.00049
Sb3 0.00027 -0.00014 0.00018
Sb4 0.00019 -0.00002 -0.00001
Sb5 0.00034 -0.00002 0.00029
Sb6 0.08893 -0.01489 -0.00637
Sb7 -0.00448 0.00143 0.00411
Sb8 -0.00058 0.00012 -0.00052
Sb9 -0.00006 0.00004 -0.00005
Sb10 -0.00013 -0.00020 0.00007
Sb11 -0.00068 0.00013 0.00012
Sb12 -0.00035 -0.00029 -0.00008
Sb13 0.00228 -0.00016 -0.00073
Sb14 0.00061 -0.00008 -0.00029
Sb15 0.00003 0.00004 0.00011
Sb16 -0.00754 0.00001 0.00224
Sb17 -0.00503 0.00027 -0.00335
Sb18 -0.00047 0.00024 0.00057
Sb19 -0.00019 -0.00008 0.00008
Sb20 0.00000 -0.00002 -0.00008
Sb21 0.00065 -0.00008 0.00053
Sb22 -0.03722 0.00140 -0.02454
Sb23 0.00068 -0.00044 0.00174
Sb24 0.00045 -0.00008 0.00010
Sb25 0.00006 0.00006 -0.00016
Sb26 -0.00923 0.00013 0.00176
Sb27 0.00178 0.00005 -0.00026
Sb28 -0.00087 0.00010 0.00007
Sb29 -0.00024 0.00005 0.00007
Sb30 0.00004 0.00015 0.00020
Sb31 -0.00066 0.00012 0.00066
Sb32 0.00078 -0.00009 -0.00003
Sb33 0.00021 0.00016 -0.00007
Sb34 0.00156 0.00009 -0.00005
Sb35 0.00026 -0.00019 -0.00048
Sb36 -0.00627 0.00032 -0.00087
Sb37 0.00218 -0.00035 -0.00019
Sb38 0.00000 0.00004 -0.00003
Sb39 -0.00558 0.00162 0.00218
Tl1 0.00055 0.00005 -0.00013
Tl2 0.00018 0.00006 -0.00009
Tl3 -0.00007 -0.00021 -0.00018
Tl4 -0.00019 -0.00016 -0.00020
Tl5 -0.00001 0.00003 0.00001
Tl6 -0.00001 0.00010 -0.00021
Tl7 -0.00009 -0.00005 0.00002
Tl8 0.00025 0.00017 -0.00001
Tl9 0.00019 -0.00017 -0.00002
Tl10 0.00020 -0.00003 -0.00013
Tl11 -0.00003 0.00009 -0.00030
Tl12 -0.00047 0.00005 0.00001
Bi1 -0.02717 0.01136 0.02612
Bi2 -0.00009 -0.00009 -0.00002
Bi3 0.00095 0.00002 -0.00094
Bi4 -0.00106 0.00019 -0.00014
Bi5 0.00026 0.00009 0.00009
Bi6 -0.00017 -0.00031 -0.00004
Bi7 0.00009 0.00017 0.00019
Bi8 -0.00047 0.00007 0.00031
Bi9 -0.00019 -0.00004 -0.00007

Sb6 moved by 0.01473 -0.00286 0.00000; energy -502522.502650
Sb1 -0.00443 0.00068 0.00068
Sb2 -0.00129 0.00014 0.00029
Sb3 -0.00030 0.00009 -0.00020
Sb4 -0.00045 0.00000 -0.00007
Sb5 0.00029 0.00005 0.00000
Sb6 -0.09046 0.01419 0.00409
Sb7 0.00471 -0.00140 -0.00410
Sb8 0.00059 -0.00006 0.00054
Sb9 0.00012 -0.00008 0.00004
Sb10 0.00019 -0.00012 0.00000
Sb11 0.00048 -0.00015 -0.00022
Sb12 0.00015 0.00030 0.00012
Sb13 -0.00229 0.00021 0.00078
Sb14 -0.00060 0.00013 0.00041
Sb15 -0.00012 0.00004 0.00016
Sb16 0.00765 -0.00004 -0.00213
Sb17 0.00504 -0.00025 0.00353
Sb18 0.00059 -0.00020 -0.00064
Sb19 0.00027 -0.00011 -0.00011
Sb20 -0.00001 -0.00003 0.00005
Sb21 -0.00067 0.00003 -0.00059
Sb22 0.03916 -0.00134 0.02603
Sb23 -0.00051 0.00051 -0.00171
Sb24 -0.00056 0.00010 -0.00010
Sb25 -0.00021 0.00012 -0.00003
Sb26 0.00969 -0.00019 -0.00161
Sb27 -0.00159 -0.00002 0.00036
Sb28 0.00082 -0.00014 -0.00008
Sb29 0.00049 -0.00005 0.00008
Sb30 0.00039 0.00013 0.00013
Sb31 0.00076 -0.00019 -0.00014
Sb32 -0.00075 0.00011 -0.00025
Sb33 -0.00022 0.00016 -0.00002
Sb34 -0.00163 -0.00018 0.00023
Sb35 -0.00056 0.00020 0.00037
Sb36 0.00593 -0.00039 0.00066
Sb37 -0.00215 0.00044 0.00043
Sb38 -0.00031 0.00004 -0.00003
Sb39 0.00545 -0.00162 -0.00205
Tl1 0.00024 0.00008 -0.00002
Tl2 0.00015 0.00008 -0.00018
Tl3 -0.00008 -0.00022 -0.00014
Tl4 -0.00013 -0.00019 -0.00021
Tl5 0.00007 0.00006 0.00018
Tl6 -0.00002 0.00009 -0.00022
Tl7 -0.00001 -0.00003 0.00010
Tl8 0.00017 0.00009 0.00011
Tl9 0.00023 -0.00019 0.00001
Tl10 0.00010 -0.00002 -0.00012
Tl11 0.00010 0.00011 0.00005
Tl12 -0.00054 0.00004 0.00010
Bi1 0.02664 -0.01066 -0.02555
Bi2 -0.00029 -0.00015 -0.00010
Bi3 -0.00122 0.00005 0.00076
Bi4 0.00111 -0.00027 0.00008
Bi5 0.00010 0.00010 0.00016
Bi6 -0.00001 -0.00024 -0.00011
Bi7 0.00019 0.00015 0.00025
Bi8 -0.00035 0.00009 0.00015
Bi9 -0.00014 -0.00008 -0.00018

Sb6 moved by -0.00180 0.00083 -0.01487; energy -502522.502663
Sb1 -0.00026 -0.00017 0.00165
Sb2 -0.00001 0.00009 0.00014
Sb3 0.00022 -0.00008 0.00031
Sb4 -0.00006 0.00002 0.00013
Sb5 0.00030 -0.00002 0.00023
Sb6 0.00556 -0.00423 0.08672
Sb7 0.00128 0.00034 -0.00371
Sb8 0.00014 0.00003 -0.00061
Sb9 0.00010 0.00002 -0.00018
Sb10 0.00004 -0.00021 -0.00001
Sb11 -0.00013 0.00000 -0.00021
Sb12 -0.00020 0.00000 0.00106
Sb13 -0.00013 0.00008 -0.00133
Sb14 -0.00021 0.00003 0.00026
Sb15 -0.00008 0.00004 0.00026
Sb16 0.00166 -0.00006 0.00693
Sb17 -0.00180 -0.00001 -0.00229
Sb18 -0.00021 0.00010 -0.00083
Sb19 0.00003 -0.00014 -0.00008
Sb20 0.00006 -0.00004 -0.00015
Sb21 0.00064 -0.00002 0.00130
Sb22 -0.03058 0.00049 -0.03192
Sb23 0.00178 -0.00003 -0.00301
Sb24 0.00000 0.00001 0.00034
Sb25 -0.00008 0.00013 -0.00016
Sb26 0.00184 -0.00012 0.00687
Sb27 -0.00023 -0.00005 -0.00114
Sb28 -0.00011 -0.00004 -0.00026
Sb29 -0.00001 0.00000 -0.00010
Sb30 0.00004 0.00011 0.00016
Sb31 -0.00057 -0.00007 -0.00031
Sb32 0.00043 0.00005 0.00014
Sb33 0.00002 0.00017 0.00000
Sb34 -0.00060 -0.00008 -0.00158
Sb35 -0.00031 -0.00006 0.00033
Sb36 -0.00470 0.00000 -0.00221
Sb37 0.00000 -0.00013 0.00304
Sb38 -0.00007 0.00008 -0.00005
Sb39 0.00451 0.00053 -0.00485
Tl1 0.00022 0.00006 0.00011
Tl2 0.00014 0.00007 -0.00004
Tl3 -0.00006 -0.00021 -0.00016
Tl4 -0.00014 -0.00018 -0.00022
Tl5 0.00002 0.00005 0.00021
Tl6 -0.00005 0.00010 -0.00030
Tl7 -0.00008 -0.00004 0.00002
Tl8 0.00026 0.00015 0.00002
Tl9 0.00021 -0.00017 -0.00004
Tl10 0.00015 -0.00004 -0.00013
Tl11 0.00006 0.00013 -0.00008
Tl12 -0.00047 0.00007 0.00000
Bi1 0.02254 0.00320 -0.05045
Bi2 -0.00015 -0.00011 -0.00017
Bi3 -0.00121 0.00007 -0.00327
Bi4 0.00052 0.00008 -0.00096
Bi5 0.00020 0.00011 0.00019
Bi6 -0.00009 -0.00030 -0.00015
Bi7 0.00007 0.00015 0.00027
Bi8 -0.00036 0.00008 0.00035
Bi9 -0.00011 -0.00004 -0.00005

Sb6 moved by 0.00180 -0.00083 0.01487; energy -502522.502657
Sb1 0.00012 0.00013 -0.00163
Sb2 0.00015 -0.00007 -0.00028
Sb3 -0.00025 0.00003 -0.00032
Sb4 -0.00020 -0.00004 -0.00021
Sb5 0.00034 0.00005 0.00007
Sb6 -0.00579 0.00433 -0.08769
Sb7 -0.00102 -0.00033 0.00370
Sb8 -0.00014 0.00003 0.00063
Sb9 -0.00004 -0.00006 0.00017
Sb10 0.00002 -0.00011 0.00008
Sb11 -0.00007 -0.00002 0.00011
Sb12 -0.00001 0.00000 -0.00102
Sb13 0.00012 -0.00003 0.00137
Sb14 0.00022 0.00002 -0.00014
Sb15 -0.00001 0.00004 0.00002
Sb16 -0.00139 0.00000 -0.00697
Sb17 0.00179 0.00002 0.00246
Sb18 0.00033 -0.00007 0.00076
Sb19 0.00005 -0.00005 0.00006
Sb20 -0.00006 0.00000 0.00012
Sb21 -0.00068 -0.00003 -0.00135
Sb22 0.03187 -0.00049 0.03253
Sb23 -0.00158 0.00017 0.00300
Sb24 -0.00011 0.00000 -0.00034
Sb25 -0.00008 0.00005 -0.00003
Sb26 -0.00168 0.00008 -0.00684
Sb27 0.00042 0.00007 0.00127
Sb28 0.00007 -0.00001 0.00025
Sb29 0.00026 0.00000 0.00024
Sb30 0.00039 0.00017 0.00018
Sb31 0.00067 0.00000 0.00081
Sb32 -0.00040 -0.00003 -0.00040
Sb33 -0.00003 0.00016 -0.00010
Sb34 0.00048 -0.00002 0.00164
Sb35 0.00002 0.00006 -0.00042
Sb36 0.00438 -0.00007 0.00196
Sb37 0.00002 0.00020 -0.00275
Sb38 -0.00024 0.00000 0.00000
Sb39 -0.00457 -0.00049 0.00487
Tl1 0.00057 0.00007 -0.00026
Tl2 0.00019 0.00008 -0.00023
Tl3 -0.00009 -0.00022 -0.00016
Tl4 -0.00018 -0.00017 -0.00019
Tl5 0.00004 0.00003 0.00000
Tl6 0.00001 0.00010 -0.00013
Tl7 -0.00002 -0.00004 0.00011
Tl8 0.00017 0.00011 0.00007
Tl9 0.00021 -0.00019 0.00003
Tl10 0.00015 -0.00001 -0.00013
Tl11 0.00001 0.00007 -0.00017
Tl12 -0.00053 0.00002 0.00011
Bi1 -0.02377 -0.00332 0.05090
Bi2 -0.00023 -0.00013 0.00005
Bi3 0.00096 0.00001 0.00317
Bi4 -0.00046 -0.00015 0.00089
Bi5 0.00016 0.00007 0.00005
Bi6 -0.00009 -0.00024 -0.00001
Bi7 0.00021 0.00017 0.00018
Bi8 -0.00047 0.00009 0.00011
Bi9 -0.00023 -0.00007 -0.00020

Sb7 moved by 0.00000 -0.01500 0.00000; energy -502522.502792
Sb1 -0.00094 -0.05205 0.00120
Sb2 0.00009 0.00008 -0.00002
Sb3 0.00000 0.00043 0.00003
Sb4 -0.00014 0.00045 -0.00004
Sb5 0.00024 0.00002 0.00019
Sb6 0.00016 -0.00758 -0.00013
Sb7 0.00079 0.07024 -0.00098
Sb8 0.00008 -0.00064 -0.00002
Sb9 0.00001 -0.00103 0.00002
Sb10 0.00003 -0.00042 0.00001
Sb11 -0.00010 -0.00031 -0.00002
Sb12 -0.00008 0.00068 0.00006
Sb13 -0.00004 0.00066 -0.00001
Sb14 0.00002 0.00503 0.00015
Sb15 -0.00003 0.00085 0.00007
Sb16 0.00014 0.00010 -0.00005
Sb17 -0.00001 0.00029 0.00004
Sb18 0.00004 -0.00999 -0.00017
Sb19 0.00008 -0.00146 -0.00007
Sb20 -0.00005 -0.00060 -0.00002
Sb21 -0.00003 -0.00765 -0.00003
Sb22 0.00000 0.00057 0.00002
Sb23 0.00005 0.00218 0.00000
Sb24 -0.00014 0.00145 0.00005
Sb25 -0.00007 0.00074 -0.00008
Sb26 0.00013 -0.00168 0.00000
Sb27 0.00011 0.00028 -0.00002
Sb28 -0.00005 -0.00202 -0.00011
Sb29 0.00011 -0.00069 0.00002
Sb30 0.00023 -0.00007 0.00018
Sb31 0.00009 -0.00039 0.00032
Sb32 0.00005 0.00028 -0.00016
Sb33 -0.00003 0.00045 0.00001
Sb34 -0.00004 -0.00059 0.00010
Sb35 -0.00018 0.00027 -0.00005
Sb36 -0.00004 -0.00058 -0.00010
Sb37 0.00000 0.00029 0.00008
Sb38 -0.00015 0.00017 -0.00005
Sb39 -0.00009 -0.00101 0.00014
Tl1 0.00037 0.00004 -0.00009
Tl2 0.00016 0.00014 -0.00013
Tl3 -0.00010 -0.00025 -0.00016
Tl4 -0.00014 -0.00015 -0.00021
Tl5 -0.00001 0.00010 0.00008
Tl6 0.00001 0.00006 -0.00019
Tl7 -0.00002 -0.00004 0.00009
Tl8 0.00025 0.00012 0.00005
Tl9 0.00021 -0.00022 -0.00006
Tl10 0.00014 -0.00002 -0.00015
Tl11 0.00004 0.00011 -0.00011
Tl12 -0.00053 0.00003 0.00005
Bi1 -0.00008 0.00265 -0.00009
Bi2 -0.00016 -0.00013 -0.00005
Bi3 -0.00014 0.00090 0.00007
Bi4 0.00000 -0.00015 0.00001
Bi5 0.00018 0.00012 0.00009
Bi6 -0.00010 -0.00030 -0.00011
Bi7 0.00012 0.00012 0.00022
Bi8 -0.00036 0.00010 0.00025
Bi9 -0.00009 0.00003 -0.00013

Sb7 moved by 0.00000 0.01500 0.00000; energy -502522.502783
Sb1 -0.00078 0.05200 0.00073
Sb2 0.00010 -0.00005 -0.00009
Sb3 -0.00002 -0.00049 -0.00003
Sb4 -0.00012 -0.00046 -0.00004
Sb5 0.00039 0.00001 0.00011
Sb6 0.00020 0.00750 0.00003
Sb7 0.00103 -0.07021 -0.00074
Sb8 -0.00006 0.00071 0.00008
Sb9 0.00003 0.00099 -0.00004
Sb10 0.00003 0.00010 0.00006
Sb11 -0.00010 0.00029 -0.00006
Sb12 -0.00013 -0.00068 -0.00006
Sb13 0.00001 -0.00062 0.00003
Sb14 0.00000 -0.00498 0.00000
Sb15 -0.00005 -0.00077 0.00019
Sb16 0.00010 -0.00016 0.00004
Sb17 0.00009 -0.00028 0.00021
Sb18 0.00009 0.01002 0.00003
Sb19 0.00001 0.00127 0.00004
Sb20 0.00005 0.00055 0.00000
Sb21 -0.00024 0.00760 -0.00012
Sb22 -0.00009 -0.00058 -0.00011
Sb23 0.00004 -0.00205 0.00005
Sb24 0.00000 -0.00143 -0.00006
Sb25 -0.00008 -0.00055 -0.00011
Sb26 0.00015 0.00163 0.00006
Sb27 0.00014 -0.00024 0.00013
Sb28 -0.00004 0.00197 0.00008
Sb29 0.00014 0.00069 0.00012
Sb30 0.00021 0.00035 0.00015
Sb31 0.00002 0.00032 0.00019
Sb32 -0.00004 -0.00026 -0.00013
Sb33 0.00002 -0.00012 -0.00011
Sb34 -0.00003 0.00049 0.00008
Sb35 -0.00012 -0.00027 -0.00007
Sb36 -0.00019 0.00051 -0.00007
Sb37 0.00001 -0.00021 0.00014
Sb38 -0.00016 -0.00009 -0.00001
Sb39 -0.00002 0.00104 0.00003
Tl1 0.00043 0.00010 -0.00007
Tl2 0.00017 0.00001 -0.00014
Tl3 -0.00006 -0.00018 -0.00016
Tl4 -0.00018 -0.00020 -0.00019
Tl5 0.00007 -0.00001 0.00011
Tl6 -0.00004 0.00014 -0.00024
Tl7 -0.00007 -0.00004 0.00004
Tl8 0.00018 0.00014 0.00004
Tl9 0.00020 -0.00014 0.00006
Tl10 0.00016 -0.00003 -0.00011
Tl11 0.00003 0.00009 -0.00014
Tl12 -0.00048 0.00006 0.00006
Bi1 -0.00026 -0.00255 -0.00017
Bi2 -0.00022 -0.00011 -0.00007
Bi3 -0.00011 -0.00083 -0.00013
Bi4 0.00006 0.00008 -0.00006
Bi5 0.00018 0.00006 0.00015
Bi6 -0.00008 -0.00025 -0.00005
Bi7 0.00017 0.00019 0.00022
Bi8 -0.00046 0.00007 0.00021
Bi9 -0.00024 -0.00015 -0.00012

Sb7 moved by -0.01473 0.00286 0.00000; energy -502522.502658
Sb1 -0.02788 0.01014 0.02404
Sb2 0.00059 0.00000 0.00026
Sb3 0.00097 -0.00012 0.00048
Sb4 0.00065 -0.00006 0.00014
Sb5 0.00026 -0.00006 0.00020
Sb6 -0.00445 0.00136 0.00165
Sb7 0.08490 -0.01376 -0.00541
Sb8 0.00066 0.00014 -0.00067
Sb9 -0.00092 0.00017 -0.00061
Sb10 -0.00041 -0.00012 0.00000
Sb11 -0.00055 -0.00001 -0.00007
Sb12 0.00199 -0.00014 -0.00116
Sb13 0.00023 -0.00008 -0.00043
Sb14 0.00522 -0.00091 -0.00043
Sb15 0.00033 -0.00008 0.00022
Sb16 0.00207 -0.00001 -0.00010
Sb17 -0.00703 -0.00003 0.00329
Sb18 -0.00554 0.00192 0.00451
Sb19 -0.00099 0.00020 0.00044
Sb20 -0.00019 0.00002 -0.00004
Sb21 -0.03381 0.00154 -0.02245
Sb22 0.00198 -0.00008 -0.00047
Sb23 0.00233 -0.00031 0.00016
Sb24 0.00005 -0.00029 0.00007
Sb25 0.00066 -0.00007 -0.00031
Sb26 -0.00611 0.00025 -0.00175
Sb27 -0.00681 -0.00004 0.00224
Sb28 -0.00674 0.00035 -0.00408
Sb29 -0.00089 0.00013 0.00016
Sb30 -0.00022 0.00019 0.00018
Sb31 -0.00005 0.00003 0.00048
Sb32 0.00052 -0.00003 -0.00011
Sb33 0.00039 0.00012 0.00004
Sb34 -0.00081 0.00004 0.00019
Sb35 0.00022 0.00000 0.00001
Sb36 -0.00101 0.00003 0.00009
Sb37 0.00012 0.00005 -0.00007
Sb38 0.00004 0.00000 -0.00010
Sb39 -0.00082 0.00018 -0.00005
Tl1 0.00048 0.00009 -0.00007
Tl2 0.00015 0.00005 -0.00013
Tl3 -0.00013 -0.00021 -0.00012
Tl4 -0.00023 -0.00016 -0.00020
Tl5 0.00002 0.00007 -0.00006
Tl6 -0.00004 0.00013 -0.00017
Tl7 -0.00014 -0.00002 0.00008
Tl8 0.00021 0.00018 0.00001
Tl9 0.00023 -0.00021 0.00005
Tl10 0.00020 -0.00006 -0.00016
Tl11 -0.00002 0.00007 -0.00016
Tl12 -0.00048 0.00002 0.00003
Bi1 0.00147 -0.00044 0.00185
Bi2 -0.00021 -0.00008 -0.00003
Bi3 -0.00009 -0.00012 -0.00168
Bi4 -0.00025 -0.00004 0.00000
Bi5 0.00022 0.00011 0.00019
Bi6 0.00002 -0.00030 -0.00012
Bi7 0.00016 0.00025 0.00017
Bi8 -0.00038 0.00005 0.00010
Bi9 -0.00015 -0.00004 -0.00009

Sb7 moved by 0.01473 -0.00286 0.00000; energy -502522.502672
Sb1 0.02755 -0.00961 -0.02335
Sb2 -0.00039 0.00002 -0.00037
Sb3 -0.00098 0.00006 -0.00052
Sb4 -0.00090 0.00004 -0.00022
Sb5 0.00037 0.00010 0.00010
Sb6 0.00475 -0.00146 -0.00177
Sb7 -0.08644 0.01318 0.00348
Sb8 -0.00064 -0.00008 0.00072
Sb9 0.00096 -0.00021 0.00059
Sb10 0.00046 -0.00019 0.00006
Sb11 0.00034 0.00000 -0.00003
Sb12 -0.00218 0.00014 0.00112
Sb13 -0.00024 0.00013 0.00045
Sb14 -0.00523 0.00095 0.00059
Sb15 -0.00041 0.00015 0.00005
Sb16 -0.00179 -0.00004 0.00011
Sb17 0.00696 0.00008 -0.00293
Sb18 0.00566 -0.00187 -0.00465
Sb19 0.00108 -0.00038 -0.00049
Sb20 0.00018 -0.00007 0.00002
Sb21 0.03581 -0.00154 0.02377
Sb22 -0.00208 0.00007 0.00039
Sb23 -0.00219 0.00044 -0.00011
Sb24 -0.00016 0.00031 -0.00006
Sb25 -0.00082 0.00025 0.00013
Sb26 0.00625 -0.00030 0.00178
Sb27 0.00716 0.00006 -0.00206
Sb28 0.00666 -0.00040 0.00402
Sb29 0.00114 -0.00012 -0.00002
Sb30 0.00064 0.00009 0.00015
Sb31 0.00016 -0.00010 0.00004
Sb32 -0.00050 0.00004 -0.00016
Sb33 -0.00041 0.00020 -0.00013
Sb34 0.00073 -0.00014 -0.00001
Sb35 -0.00051 0.00000 -0.00012
Sb36 0.00077 -0.00010 -0.00026
Sb37 -0.00011 0.00003 0.00029
Sb38 -0.00035 0.00008 0.00005
Sb39 0.00068 -0.00015 0.00021
Tl1 0.00032 0.00004 -0.00009
Tl2 0.00018 0.00010 -0.00014
Tl3 -0.00003 -0.00022 -0.00020
Tl4 -0.00009 -0.00019 -0.00020
Tl5 0.00004 0.00002 0.00026
Tl6 0.00001 0.00006 -0.00026
Tl7 0.00004 -0.00005 0.00005
Tl8 0.00022 0.00007 0.00009
Tl9 0.00019 -0.00015 -0.00006
Tl10 0.00010 0.00001 -0.00010
Tl11 0.00009 0.00013 -0.00008
Tl12 -0.00052 0.00007 0.00008
Bi1 -0.00184 0.00049 -0.00198
Bi2 -0.00018 -0.00016 -0.00009
Bi3 -0.00031 0.00020 0.00144
Bi4 0.00031 -0.00003 -0.00004
Bi5 0.00013 0.00007 0.00005
Bi6 -0.00019 -0.00024 -0.00003
Bi7 0.00013 0.00006 0.00028
Bi8 -0.00044 0.00011 0.00036
Bi9 -0.00018 -0.00007 -0.00016

Sb7 moved by -0.00180 0.00083 -0.01487; energy -502522.502672
Sb1 0.01938 0.00290 -0.05052
Sb2 0.00034 0.00006 0.00009
Sb3 0.00058 -0.00007 0.00131
Sb4 0.00015 -0.00003 0.00038
Sb5 0.00025 -0.00007 0.00017
Sb6 0.00376 0.00036 -0.00410
Sb7 0.00589 -0.00389 0.08630
Sb8 -0.00036 0.00003 -0.00204
Sb9 0.00034 0.00009 -0.00085
Sb10 -0.00005 -0.00013 -0.00011
Sb11 -0.00018 0.00002 -0.00020
Sb12 -0.00115 0.00000 -0.00372
Sb13 -0.00020 -0.00001 0.00025
Sb14 -0.00008 -0.00021 0.00183
Sb15 0.00003 -0.00004 0.00027
Sb16 0.00020 -0.00010 -0.00064
Sb17 0.00116 -0.00005 0.00770
Sb18 0.00157 0.00051 -0.00421
Sb19 -0.00028 -0.00001 -0.00082
Sb20 0.00002 0.00003 -0.00030
Sb21 -0.02636 0.00041 -0.02939
Sb22 -0.00027 0.00001 -0.00101
Sb23 0.00040 -0.00004 0.00255
Sb24 0.00002 -0.00002 0.00112
Sb25 -0.00031 0.00006 0.00010
Sb26 -0.00463 0.00001 -0.00259
Sb27 0.00248 -0.00001 0.00755
Sb28 -0.00243 0.00002 -0.00277
Sb29 -0.00005 0.00001 -0.00018
Sb30 0.00012 0.00014 0.00002
Sb31 -0.00004 -0.00004 0.00022
Sb32 0.00016 0.00000 0.00012
Sb33 0.00018 0.00015 0.00017
Sb34 -0.00079 -0.00006 -0.00048
Sb35 -0.00002 0.00002 0.00011
Sb36 -0.00017 -0.00005 -0.00028
Sb37 -0.00009 0.00010 0.00023
Sb38 -0.00013 0.00004 -0.00012
Sb39 0.00046 0.00003 -0.00059
Tl1 0.00038 0.00009 -0.00001
Tl2 0.00020 0.00002 -0.00016
Tl3 -0.00010 -0.00023 -0.00017
Tl4 -0.00017 -0.00015 -0.00022
Tl5 0.00002 0.00001 0.00018
Tl6 -0.00001 0.00016 -0.00022
Tl7 -0.00015 -0.00004 0.00005
Tl8 0.00024 0.00018 0.00003
Tl9 0.00028 -0.00019 -0.00005
Tl10 0.00012 -0.00005 -0.00010
Tl11 0.00003 0.00009 -0.00010
Tl12 -0.00052 0.00004 0.00006
Bi1 0.00242 -0.00008 -0.00364
Bi2 -0.00014 -0.00007 -0.00011
Bi3 -0.00227 0.00010 -0.00135
Bi4 0.00005 -0.00006 -0.00010
Bi5 0.00022 0.00009 0.00011
Bi6 -0.00012 -0.00028 -0.00005
Bi7 0.00011 0.00016 0.00023
Bi8 -0.00026 0.00006 0.00014
Bi9 -0.00024 -0.00005 -0.00009

Sb7 moved by 0.00180 -0.00083 0.01487; energy -502522.502656
Sb1 -0.02028 -0.00315 0.05095
Sb2 -0.00015 -0.00004 -0.00019
Sb3 -0.00059 0.00001 -0.00134
Sb4 -0.00040 0.00000 -0.00046
Sb5 0.00038 0.00010 0.00013
Sb6 -0.00340 -0.00043 0.00389
Sb7 -0.00605 0.00409 -0.08692
Sb8 0.00042 0.00003 0.00216
Sb9 -0.00030 -0.00013 0.00082
Sb10 0.00010 -0.00018 0.00017
Sb11 -0.00002 -0.00004 0.00011
Sb12 0.00096 0.00001 0.00374
Sb13 0.00020 0.00005 -0.00021
Sb14 0.00008 0.00026 -0.00166
Sb15 -0.00012 0.00012 0.00001
Sb16 0.00005 0.00004 0.00057
Sb17 -0.00110 0.00006 -0.00749
Sb18 -0.00142 -0.00047 0.00405
Sb19 0.00037 -0.00018 0.00077
Sb20 -0.00003 -0.00008 0.00027
Sb21 0.02750 -0.00045 0.02984
Sb22 0.00017 -0.00001 0.00094
Sb23 -0.00027 0.00016 -0.00246
Sb24 -0.00014 0.00004 -0.00110
Sb25 0.00016 0.00013 -0.00028
Sb26 0.00478 -0.00005 0.00258
Sb27 -0.00235 0.00004 -0.00749
Sb28 0.00232 -0.00007 0.00270
Sb29 0.00031 -0.00001 0.00032
Sb30 0.00031 0.00014 0.00031
Sb31 0.00015 -0.00003 0.00029
Sb32 -0.00014 0.00002 -0.00038
Sb33 -0.00019 0.00017 -0.00026
Sb34 0.00070 -0.00003 0.00065
Sb35 -0.00027 -0.00002 -0.00023
Sb36 -0.00006 -0.00003 0.00011
Sb37 0.00010 -0.00002 -0.00001
Sb38 -0.00018 0.00004 0.00006
Sb39 -0.00059 0.00001 0.00074
Tl1 0.00042 0.00004 -0.00015
Tl2 0.00013 0.00012 -0.00012
Tl3 -0.00005 -0.00020 -0.00015
Tl4 -0.00015 -0.00020 -0.00019
Tl5 0.00004 0.00008 0.00002
Tl6 -0.00002 0.00003 -0.00021
Tl7 0.00005 -0.00004 0.00008
Tl8 0.00018 0.00007 0.00007
Tl9 0.00014 -0.00017 0.00004
Tl10 0.00018 0.00000 -0.00015
Tl11 0.00004 0.00011 -0.00015
Tl12 -0.00049 0.00004 0.00005
Bi1 -0.00276 0.00018 0.00348
Bi2 -0.00024 -0.00016 -0.00001
Bi3 0.00193 -0.00003 0.00119
Bi4 0.00002 0.00000 0.00005
Bi5 0.00013 0.00009 0.00013
Bi6 -0.00006 -0.00027 -0.00010
Bi7 0.00018 0.00015 0.00022
Bi8 -0.00056 0.00010 0.00032
Bi9 -0.00009 -0.00006 -0.00016

Sb8 moved by 0.00000 -0.01500 0.00000; energy -502522.502799
Sb1 -0.00005 0.00041 0.00015
Sb2 0.00010 0.00033 -0.00001
Sb3 -0.00088 -0.05242 0.00125
Sb4 -0.00007 0.00046 -0.00008
Sb5 0.00026 0.00001 0.00017
Sb6 0.00013 -0.00059 -0.00007
Sb7 0.00008 -0.00067 -0.00002
Sb8 0.00077 0.07071 -0.00111
Sb9 0.00000 -0.00940 -0.00017
Sb10 -0.00008 -0.00073 0.00003
Sb11 -0.00010 -0.00005 -0.00006
Sb12 -0.00006 0.00087 0.00012
Sb13 0.00002 0.00032 0.00000
Sb14 0.00003 0.00110 0.00014
Sb15 0.00002 0.00491 0.00019
Sb16 0.00018 -0.00057 -0.00004
Sb17 0.00005 -0.00209 0.00004
Sb18 0.00001 -0.00002 -0.00004
Sb19 -0.00002 -0.00198 -0.00010
Sb20 -0.00001 -0.00147 -0.00006
Sb21 0.00009 0.00428 0.00003
Sb22 -0.00004 0.00215 -0.00003
Sb23 0.00010 0.00022 -0.00001
Sb24 -0.00006 -0.00756 0.00004
Sb25 -0.00011 0.00154 -0.00007
Sb26 0.00011 -0.00110 0.00007
Sb27 0.00016 -0.00899 -0.00001
Sb28 -0.00002 -0.00021 -0.00011
Sb29 0.00007 -0.00038 0.00007
Sb30 0.00023 -0.00056 0.00018
Sb31 0.00001 -0.00023 0.00026
Sb32 0.00003 0.00013 -0.00017
Sb33 0.00003 0.00078 -0.00009
Sb34 -0.00006 -0.00030 0.00010
Sb35 -0.00015 0.00005 -0.00008
Sb36 -0.00012 -0.00019 -0.00007
Sb37 0.00003 0.00013 0.00010
Sb38 -0.00010 0.00038 -0.00007
Sb39 -0.00011 -0.00023 0.00015
Tl1 0.00036 0.00004 -0.00009
Tl2 0.00013 0.00010 -0.00012
Tl3 -0.00009 -0.00022 -0.00015
Tl4 -0.00017 -0.00016 -0.00023
Tl5 0.00001 0.00006 0.00009
Tl6 0.00000 0.00010 -0.00022
Tl7 -0.00006 -0.00005 0.00010
Tl8 0.00025 0.00009 0.00003
Tl9 0.00023 -0.00019 -0.00003
Tl10 0.00018 0.00000 -0.00015
Tl11 0.00004 0.00010 -0.00014
Tl12 -0.00052 0.00004 0.00006
Bi1 -0.00023 0.00021 -0.00006
Bi2 -0.00017 -0.00013 -0.00001
Bi3 -0.00016 0.00066 -0.00005
Bi4 0.00004 -0.00010 0.00000
Bi5 0.00019 0.00011 0.00011
Bi6 -0.00005 -0.00030 -0.00006
Bi7 0.00009 0.00011 0.00020
Bi8 -0.00034 0.00007 0.00027
Bi9 -0.00019 0.00043 -0.00015

Sb8 moved by 0.00000 0.01500 0.00000; energy -502522.502768
Sb1 -0.00009 -0.00045 -0.00011
Sb2 0.00009 -0.00030 -0.00010
Sb3 -0.00071 0.05236 0.00070
Sb4 -0.00016 -0.00048 0.00002
Sb5 0.00037 0.00003 0.00013
Sb6 0.00016 0.00051 -0.00001
Sb7 0.00011 0.00068 0.00005
Sb8 0.00085 -0.07063 -0.00067
Sb9 0.00007 0.00936 0.00008
Sb10 0.00010 0.00042 0.00003
Sb11 -0.00010 0.00003 -0.00002
Sb12 -0.00011 -0.00087 -0.00009
Sb13 -0.00003 -0.00028 0.00002
Sb14 -0.00003 -0.00105 -0.00006
Sb15 -0.00008 -0.00483 0.00010
Sb16 0.00011 0.00051 0.00005
Sb17 0.00003 0.00210 0.00015
Sb18 0.00013 0.00005 0.00002
Sb19 0.00006 0.00180 0.00005
Sb20 0.00001 0.00143 0.00005
Sb21 -0.00007 -0.00434 -0.00018
Sb22 -0.00006 -0.00215 -0.00003
Sb23 0.00001 -0.00009 0.00003
Sb24 -0.00025 0.00758 -0.00014
Sb25 -0.00008 -0.00136 -0.00012
Sb26 0.00014 0.00105 0.00000
Sb27 0.00006 0.00902 0.00005
Sb28 0.00005 0.00017 0.00014
Sb29 0.00015 0.00038 0.00012
Sb30 0.00020 0.00084 0.00015
Sb31 0.00009 0.00016 0.00026
Sb32 -0.00002 -0.00011 -0.00012
Sb33 -0.00002 -0.00046 -0.00003
Sb34 -0.00002 0.00021 0.00010
Sb35 -0.00016 -0.00004 -0.00005
Sb36 -0.00012 0.00012 -0.00009
Sb37 -0.00002 -0.00006 0.00012
Sb38 -0.00022 -0.00031 0.00000
Sb39 -0.00002 0.00026 0.00003
Tl1 0.00044 0.00010 -0.00007
Tl2 0.00020 0.00005 -0.00016
Tl3 -0.00006 -0.00021 -0.00017
Tl4 -0.00015 -0.00019 -0.00018
Tl5 0.00005 0.00002 0.00011
Tl6 -0.00003 0.00010 -0.00021
Tl7 -0.00004 -0.00002 0.00003
Tl8 0.00018 0.00016 0.00006
Tl9 0.00019 -0.00017 0.00002
Tl10 0.00012 -0.00004 -0.00011
Tl11 0.00004 0.00011 -0.00011
Tl12 -0.00048 0.00005 0.00005
Bi1 -0.00018 -0.00011 -0.00012
Bi2 -0.00022 -0.00011 -0.00011
Bi3 -0.00012 -0.00058 -0.00007
Bi4 0.00002 0.00003 -0.00004
Bi5 0.00016 0.00008 0.00013
Bi6 -0.00012 -0.00024 -0.00009
Bi7 0.00019 0.00020 0.00026
Bi8 -0.00048 0.00009 0.00020
Bi9 -0.00015 -0.00054 -0.00011

Sb8 moved by -0.01473 0.00286 0.00000; energy -502522.502644
Sb1 0.00035 -0.00009 -0.00116
Sb2 0.00033 0.00000 -0.00012
Sb3 -0.02747 0.01011 0.02309
Sb4 0.00092 -0.00008 0.00054
Sb5 0.00031 0.00000 0.00028
Sb6 -0.00043 0.00012 0.00019
Sb7 0.00078 0.00021 -0.00041
Sb8 0.08552 -0.01375 -0.00548
Sb9 -0.00566 0.00187 0.00474
Sb10 -0.00063 -0.00010 -0.00043
Sb11 -0.00011 0.00008 -0.00003
Sb12 0.00248 -0.00015 -0.00059
Sb13 0.00018 -0.00008 -0.00012
Sb14 0.00252 -0.00021 -0.00092
Sb15 0.00498 -0.00088 -0.00049
Sb16 -0.00067 0.00007 0.00009
Sb17 -0.00659 0.00039 -0.00130
Sb18 -0.00774 0.00003 0.00263
Sb19 -0.00669 0.00032 -0.00416
Sb20 -0.00096 0.00027 0.00036
Sb21 0.00113 -0.00081 0.00150
Sb22 0.00191 -0.00040 -0.00006
Sb23 0.00040 -0.00001 0.00008
Sb24 -0.03264 0.00150 -0.02173
Sb25 0.00017 -0.00024 0.00003
Sb26 -0.00063 0.00017 -0.00007
Sb27 -0.00552 0.00171 0.00184
Sb28 -0.00800 -0.00001 0.00251
Sb29 0.00166 0.00005 -0.00045
Sb30 -0.00076 0.00024 0.00021
Sb31 0.00000 -0.00002 0.00032
Sb32 0.00005 0.00000 -0.00021
Sb33 0.00041 0.00002 0.00025
Sb34 -0.00038 -0.00004 0.00004
Sb35 -0.00005 -0.00007 -0.00018
Sb36 -0.00030 0.00004 0.00006
Sb37 0.00004 0.00002 0.00004
Sb38 0.00027 0.00001 0.00002
Sb39 -0.00019 0.00010 0.00017
Tl1 0.00048 0.00013 -0.00013
Tl2 0.00026 0.00006 -0.00009
Tl3 -0.00017 -0.00020 -0.00015
Tl4 -0.00013 -0.00019 -0.00014
Tl5 0.00005 -0.00001 0.00012
Tl6 -0.00006 0.00011 -0.00014
Tl7 -0.00012 -0.00005 0.00001
Tl8 0.00020 0.00012 -0.00003
Tl9 0.00020 -0.00015 -0.00004
Tl10 0.00018 -0.00002 -0.00014
Tl11 0.00001 0.00011 -0.00012
Tl12 -0.00048 0.00001 0.00011
Bi1 0.00049 -0.00006 0.00006
Bi2 -0.00026 -0.00007 -0.00019
Bi3 0.00022 -0.00007 -0.00030
Bi4 -0.00015 -0.00005 0.00012
Bi5 0.00018 0.00009 0.00007
Bi6 -0.00017 -0.00024 -0.00007
Bi7 0.00010 0.00019 0.00026
Bi8 -0.00035 0.00008 0.00015
Bi9 0.00054 -0.00014 -0.00041

Sb8 moved by 0.01473 -0.00286 0.00000; energy -502522.502675
Sb1 -0.00066 0.00005 0.00099
Sb2 -0.00014 0.00003 0.00001
Sb3 0.02725 -0.00958 -0.02240
Sb4 -0.00114 0.00006 -0.00063
Sb5 0.00032 0.00004 0.00001
Sb6 0.00071 -0.00020 -0.00025
Sb7 -0.00055 -0.00018 0.00051
Sb8 -0.08712 0.01322 0.00353
Sb9 0.00574 -0.00191 -0.00485
Sb10 0.00068 -0.00021 0.00050
Sb11 -0.00010 -0.00010 -0.00006
Sb12 -0.00267 0.00015 0.00064
Sb13 -0.00019 0.00013 0.00014
Sb14 -0.00252 0.00026 0.00097
Sb15 -0.00509 0.00096 0.00080
Sb16 0.00094 -0.00013 -0.00007
Sb17 0.00653 -0.00037 0.00146
Sb18 0.00768 0.00004 -0.00256
Sb19 0.00675 -0.00050 0.00410
Sb20 0.00097 -0.00032 -0.00041
Sb21 -0.00111 0.00071 -0.00153
Sb22 -0.00198 0.00040 0.00000
Sb23 -0.00027 0.00014 -0.00005
Sb24 0.03446 -0.00145 0.02310
Sb25 -0.00033 0.00042 -0.00020
Sb26 0.00087 -0.00021 0.00013
Sb27 0.00569 -0.00171 -0.00185
Sb28 0.00814 -0.00005 -0.00241
Sb29 -0.00140 -0.00005 0.00063
Sb30 0.00119 0.00004 0.00011
Sb31 0.00011 -0.00004 0.00021
Sb32 -0.00004 0.00002 -0.00007
Sb33 -0.00041 0.00031 -0.00034
Sb34 0.00031 -0.00006 0.00016
Sb35 -0.00025 0.00008 0.00005
Sb36 0.00006 -0.00011 -0.00022
Sb37 -0.00002 0.00006 0.00017
Sb38 -0.00057 0.00007 -0.00008
Sb39 0.00005 -0.00007 0.00001
Tl1 0.00032 0.00000 -0.00003
Tl2 0.00007 0.00009 -0.00018
Tl3 0.00001 -0.00023 -0.00017
Tl4 -0.00019 -0.00016 -0.00026
Tl5 0.00002 0.00009 0.00007
Tl6 0.00003 0.00008 -0.00029
Tl7 0.00002 -0.00002 0.00012
Tl8 0.00023 0.00013 0.00012
Tl9 0.00021 -0.00021 0.00003
Tl10 0.00012 -0.00002 -0.00012
Tl11 0.00006 0.00010 -0.00013
Tl12 -0.00052 0.00008 -0.00001
Bi1 -0.00087 0.00015 -0.00024
Bi2 -0.00012 -0.00016 0.00007
Bi3 -0.00049 0.00014 0.00018
Bi4 0.00021 -0.00002 -0.00016
Bi5 0.00018 0.00009 0.00017
Bi6 0.00000 -0.00031 -0.00008
Bi7 0.00019 0.00012 0.00018
Bi8 -0.00047 0.00009 0.00030
Bi9 -0.00087 0.00002 0.00017

Sb8 moved by -0.00180 0.00083 -0.01487; energy -502522.502672
Sb1 -0.00095 0.00011 -0.00075
Sb2 0.00015 0.00001 0.00007
Sb3 0.01944 0.00301 -0.05003
Sb4 0.00067 -0.00003 0.00135
Sb5 0.00040 0.00002 0.00017
Sb6 -0.00046 -0.00001 -0.00057
Sb7 -0.00055 0.00001 -0.00210
Sb8 0.00579 -0.00398 0.08687
Sb9 0.00142 0.00040 -0.00431
Sb10 0.00025 -0.00012 -0.00055
Sb11 -0.00011 -0.00001 -0.00017
Sb12 -0.00020 0.00005 -0.00130
Sb13 -0.00009 -0.00002 0.00027
Sb14 -0.00076 0.00005 -0.00317
Sb15 -0.00015 -0.00012 0.00196
Sb16 0.00004 -0.00001 -0.00024
Sb17 -0.00485 0.00002 -0.00255
Sb18 0.00173 -0.00010 0.00709
Sb19 -0.00242 -0.00006 -0.00289
Sb20 -0.00038 0.00000 -0.00112
Sb21 0.00158 -0.00025 -0.00324
Sb22 0.00022 -0.00009 0.00240
Sb23 0.00010 0.00006 0.00027
Sb24 -0.02634 0.00049 -0.02946
Sb25 0.00010 0.00009 0.00113
Sb26 0.00057 0.00002 -0.00076
Sb27 0.00389 0.00042 -0.00433
Sb28 0.00154 -0.00008 0.00721
Sb29 -0.00005 0.00000 -0.00154
Sb30 0.00006 0.00014 -0.00019
Sb31 0.00012 -0.00006 0.00022
Sb32 0.00001 0.00003 -0.00008
Sb33 0.00031 0.00011 0.00038
Sb34 -0.00013 -0.00006 -0.00005
Sb35 -0.00013 -0.00002 0.00003
Sb36 0.00003 0.00000 -0.00021
Sb37 -0.00010 0.00005 0.00023
Sb38 -0.00015 0.00007 0.00029
Sb39 -0.00009 0.00002 -0.00007
Tl1 0.00043 0.00005 -0.00007
Tl2 0.00026 0.00007 -0.00015
Tl3 -0.00014 -0.00021 -0.00033
Tl4 -0.00014 -0.00017 -0.00020
Tl5 0.00011 0.00002 0.00020
Tl6 0.00001 0.00011 -0.00016
Tl7 -0.00019 -0.00005 -0.00005
Tl8 0.00022 0.00011 0.00006
Tl9 0.00021 -0.00016 -0.00009
Tl10 0.00010 -0.00006 -0.00001
Tl11 0.00003 0.00012 -0.00012
Tl12 -0.00059 0.00004 0.00004
Bi1 0.00009 0.00008 0.00015
Bi2 -0.00024 -0.00010 -0.00017
Bi3 -0.00031 -0.00001 0.00030
Bi4 0.00003 -0.00003 -0.00010
Bi5 0.00015 0.00010 0.00009
Bi6 -0.00020 -0.00027 -0.00006
Bi7 0.00025 0.00020 0.00017
Bi8 -0.00038 0.00007 0.00018
Bi9 -0.00018 -0.00006 0.00006

Sb8 moved by 0.00180 -0.00083 0.01487; energy -502522.502647
Sb1 0.00073 -0.00015 0.00065
Sb2 0.00004 0.00002 -0.00017
Sb3 -0.02024 -0.00327 0.05052
Sb4 -0.00090 0.00000 -0.00142
Sb5 0.00024 0.00001 0.00013
Sb6 0.00074 -0.00007 0.00049
Sb7 0.00072 0.00002 0.00204
Sb8 -0.00615 0.00423 -0.08753
Sb9 -0.00131 -0.00044 0.00418
Sb10 -0.00021 -0.00020 0.00061
Sb11 -0.00009 0.00000 0.00008
Sb12 0.00001 -0.00005 0.00135
Sb13 0.00008 0.00006 -0.00024
Sb14 0.00078 0.00000 0.00329
Sb15 0.00005 0.00020 -0.00163
Sb16 0.00024 -0.00005 0.00026
Sb17 0.00481 0.00000 0.00269
Sb18 -0.00161 0.00014 -0.00717
Sb19 0.00244 -0.00012 0.00281
Sb20 0.00040 -0.00005 0.00107
Sb21 -0.00155 0.00021 0.00317
Sb22 -0.00031 0.00009 -0.00243
Sb23 0.00002 0.00007 -0.00023
Sb24 0.02745 -0.00046 0.03002
Sb25 -0.00027 0.00009 -0.00130
Sb26 -0.00033 -0.00007 0.00080
Sb27 -0.00366 -0.00037 0.00424
Sb28 -0.00165 0.00003 -0.00723
Sb29 0.00034 0.00000 0.00178
Sb30 0.00038 0.00014 0.00052
Sb31 -0.00001 -0.00001 0.00029
Sb32 0.00001 -0.00001 -0.00020
Sb33 -0.00031 0.00021 -0.00046
Sb34 0.00006 -0.00003 0.00024
Sb35 -0.00016 0.00002 -0.00016
Sb36 -0.00027 -0.00007 0.00004
Sb37 0.00011 0.00002 -0.00002
Sb38 -0.00016 0.00000 -0.00035
Sb39 -0.00004 0.00001 0.00024
Tl1 0.00037 0.00008 -0.00009
Tl2 0.00008 0.00008 -0.00013
Tl3 -0.00001 -0.00022 0.00001
Tl4 -0.00018 -0.00018 -0.00021
Tl5 -0.00004 0.00007 0.00000
Tl6 -0.00004 0.00009 -0.00027
Tl7 0.00009 -0.00002 0.00018
Tl8 0.00021 0.00015 0.00004
Tl9 0.00021 -0.00020 0.00007
Tl10 0.00020 0.00001 -0.00025
Tl11 0.00004 0.00008 -0.00013
Tl12 -0.00041 0.00005 0.00007
Bi1 -0.00048 0.00002 -0.00031
Bi2 -0.00014 -0.00014 0.00006
Bi3 0.00005 0.00008 -0.00040
Bi4 0.00003 -0.00004 0.00006
Bi5 0.00020 0.00009 0.00015
Bi6 0.00002 -0.00028 -0.00009
Bi7 0.00004 0.00011 0.00028
Bi8 -0.00044 0.00009 0.00027
Bi9 -0.00016 -0.00005 -0.00029

Sb9 moved by 0.00000 -0.01500 0.00000; energy -502522.502788
Sb1 -0.00006 0.00021 0.00000
Sb2 0.00010 0.00014 -0.00006
Sb3 0.00003 0.00378 0.00009
Sb4 -0.00018 -0.00746 -0.00004
Sb5 0.00024 -0.00002 0.00017
Sb6 0.00015 -0.00035 -0.00001
Sb7 0.00011 -0.00100 0.00009
Sb8 0.00015 -0.00935 -0.00012
Sb9 0.00085 0.07186 -0.00116
Sb10 0.00010 -0.00020 0.00004
Sb11 -0.00010 -0.00003 -0.00008
Sb12 -0.00013 0.00084 0.00003
Sb13 -0.00002 0.00005 -0.00001
Sb14 -0.00002 0.00037 0.00021
Sb15 -0.00097 -0.05158 0.00123
Sb16 0.00015 -0.00030 0.00002
Sb17 0.00003 -0.00079 0.00010
Sb18 -0.00001 -0.00067 -0.00009
Sb19 0.00002 -0.00033 -0.00005
Sb20 0.00006 -0.00995 -0.00002
Sb21 -0.00008 0.00261 0.00002
Sb22 -0.00005 0.00024 -0.00004
Sb23 0.00007 0.00015 0.00001
Sb24 -0.00008 0.00074 0.00010
Sb25 -0.00012 0.00115 -0.00010
Sb26 0.00012 -0.00014 0.00003
Sb27 0.00011 -0.00122 0.00004
Sb28 0.00007 -0.00211 -0.00004
Sb29 0.00018 -0.00008 0.00004
Sb30 0.00026 -0.00196 0.00012
Sb31 0.00003 -0.00010 0.00029
Sb32 0.00005 0.00006 -0.00017
Sb33 -0.00010 0.00066 -0.00003
Sb34 -0.00009 -0.00016 0.00011
Sb35 -0.00016 0.00000 -0.00008
Sb36 -0.00012 -0.00007 -0.00008
Sb37 0.00002 0.00004 0.00013
Sb38 -0.00022 0.00126 -0.00003
Sb39 -0.00006 -0.00006 0.00009
Tl1 0.00039 0.00003 -0.00009
Tl2 0.00015 0.00010 -0.00012
Tl3 -0.00010 -0.00020 -0.00018
Tl4 -0.00014 -0.00016 -0.00023
Tl5 0.00002 0.00005 0.00009
Tl6 -0.00002 0.00009 -0.00020
Tl7 -0.00003 -0.00011 0.00006
Tl8 0.00023 0.00014 0.00004
Tl9 0.00021 -0.00025 -0.00001
Tl10 0.00011 0.00005 -0.00015
Tl11 0.00004 0.00009 -0.00013
Tl12 -0.00050 0.00010 0.00004
Bi1 -0.00017 0.00031 -0.00010
Bi2 -0.00016 -0.00012 -0.00001
Bi3 -0.00013 0.00030 -0.00008
Bi4 0.00004 -0.00004 -0.00003
Bi5 0.00016 0.00004 0.00012
Bi6 -0.00009 -0.00022 -0.00006
Bi7 0.00014 0.00004 0.00021
Bi8 -0.00031 -0.00013 0.00025
Bi9 -0.00016 0.00364 -0.00017

Sb9 moved by 0.00000 0.01500 0.00000; energy -502522.502761
Sb1 -0.00007 -0.00025 -0.00004
Sb2 0.00009 -0.00012 -0.00005
Sb3 0.00002 -0.00384 -0.00025
Sb4 -0.00027 0.00744 -0.00012
Sb5 0.00039 0.00006 0.00014
Sb6 0.00014 0.00026 -0.00005
Sb7 0.00011 0.00101 -0.00002
Sb8 -0.00005 0.00941 0.00011
Sb9 0.00081 -0.07190 -0.00063
Sb10 -0.00006 -0.00011 0.00007
Sb11 -0.00011 0.00001 -0.00001
Sb12 -0.00008 -0.00084 0.00000
Sb13 0.00000 0.00000 0.00003
Sb14 0.00001 -0.00032 -0.00003
Sb15 -0.00068 0.05165 0.00102
Sb16 0.00013 0.00023 0.00000
Sb17 0.00001 0.00080 0.00011
Sb18 0.00008 0.00070 -0.00001
Sb19 0.00008 0.00014 0.00004
Sb20 -0.00005 0.00990 -0.00001
Sb21 0.00001 -0.00265 -0.00004
Sb22 -0.00004 -0.00024 -0.00004
Sb23 0.00004 -0.00002 0.00002
Sb24 -0.00001 -0.00072 -0.00009
Sb25 -0.00004 -0.00097 -0.00012
Sb26 0.00013 0.00010 0.00005
Sb27 0.00006 0.00125 0.00002
Sb28 -0.00008 0.00206 0.00001
Sb29 0.00014 0.00009 0.00013
Sb30 0.00012 0.00224 0.00017
Sb31 0.00008 0.00003 0.00023
Sb32 -0.00004 -0.00005 -0.00011
Sb33 0.00010 -0.00034 -0.00006
Sb34 0.00001 0.00006 0.00009
Sb35 -0.00014 0.00001 -0.00005
Sb36 -0.00012 0.00000 -0.00009
Sb37 0.00000 0.00003 0.00008
Sb38 -0.00011 -0.00119 -0.00004
Sb39 -0.00007 0.00009 0.00009
Tl1 0.00041 0.00010 -0.00007
Tl2 0.00018 0.00004 -0.00015
Tl3 -0.00005 -0.00023 -0.00015
Tl4 -0.00017 -0.00019 -0.00018
Tl5 0.00004 0.00004 0.00010
Tl6 -0.00002 0.00011 -0.00024
Tl7 -0.00007 0.00003 0.00007
Tl8 0.00019 0.00012 0.00005
Tl9 0.00021 -0.00010 0.00000
Tl10 0.00020 -0.00010 -0.00011
Tl11 0.00003 0.00011 -0.00012
Tl12 -0.00050 -0.00001 0.00007
Bi1 -0.00023 -0.00021 -0.00007
Bi2 -0.00022 -0.00011 -0.00010
Bi3 -0.00014 -0.00023 -0.00005
Bi4 0.00002 -0.00003 -0.00002
Bi5 0.00020 0.00015 0.00012
Bi6 -0.00008 -0.00032 -0.00008
Bi7 0.00014 0.00028 0.00024
Bi8 -0.00050 0.00029 0.00021
Bi9 -0.00016 -0.00375 -0.00005

Sb9 moved by -0.01473 0.00286 0.00000; energy -502522.502681
Sb1 0.00063 -0.00010 0.00006
Sb2 0.00011 0.00002 -0.00010
Sb3 0.00092 -0.00077 0.00164
Sb4 -0.03038 0.00143 -0.02035
Sb5 0.00016 -0.00014 0.00029
Sb6 0.00005 0.00003 0.00005
Sb7 -0.00084 0.00019 0.00046
Sb8 -0.00572 0.00177 0.00204
Sb9 0.08331 -0.01397 -0.00719
Sb10 0.00176 -0.00014 -0.00011
Sb11 -0.00011 0.00002 -0.00001
Sb12 0.00043 -0.00023 -0.00012
Sb13 0.00023 0.00003 0.00003
Sb14 0.00074 -0.00009 -0.00075
Sb15 -0.02711 0.01014 0.02275
Sb16 -0.00023 0.00001 -0.00008
Sb17 -0.00095 0.00022 0.00010
Sb18 0.00132 0.00016 -0.00054
Sb19 -0.00750 -0.00004 0.00286
Sb20 -0.00601 0.00186 0.00484
Sb21 0.00245 -0.00045 0.00006
Sb22 0.00008 -0.00001 -0.00016
Sb23 0.00013 0.00004 0.00002
Sb24 0.00241 -0.00012 -0.00047
Sb25 0.00279 -0.00011 -0.00095
Sb26 -0.00019 -0.00004 0.00003
Sb27 -0.00099 0.00023 -0.00031
Sb28 -0.00700 0.00041 -0.00164
Sb29 -0.00795 0.00000 0.00211
Sb30 -0.00723 0.00050 -0.00437
Sb31 0.00005 -0.00003 0.00022
Sb32 0.00002 0.00002 -0.00010
Sb33 0.00096 0.00009 0.00068
Sb34 -0.00015 -0.00007 0.00012
Sb35 -0.00013 0.00002 -0.00008
Sb36 -0.00020 -0.00005 -0.00013
Sb37 0.00008 0.00002 0.00007
Sb38 -0.00029 -0.00019 0.00041
Sb39 -0.00016 0.00003 0.00012
Tl1 0.00042 0.00008 -0.00012
Tl2 0.00014 0.00005 -0.00022
Tl3 -0.00041 -0.00019 0.00019
Tl4 -0.00015 -0.00018 -0.00018
Tl5 0.00000 0.00002 0.00012
Tl6 0.00007 0.00018 -0.00018
Tl7 -0.00019 -0.00001 -0.00004
Tl8 0.00017 0.00019 -0.00010
Tl9 0.00003 -0.00020 -0.00012
Tl10 0.00024 -0.00007 -0.00022
Tl11 -0.00005 0.00008 -0.00016
Tl12 -0.00046 0.00002 0.00003
Bi1 0.00025 -0.00002 0.00000
Bi2 -0.00018 -0.00007 -0.00001
Bi3 0.00015 0.00000 -0.00004
Bi4 -0.00008 -0.00005 0.00007
Bi5 0.00031 0.00011 0.00016
Bi6 -0.00014 -0.00025 -0.00010
Bi7 -0.00002 0.00019 0.00006
Bi8 -0.00056 0.00007 0.00016
Bi9 0.00493 -0.00064 -0.00082

Sb9 moved by 0.01473 -0.00286 0.00000; energy -502522.502671
Sb1 -0.00074 0.00005 -0.00010
Sb2 0.00008 0.00001 -0.00001
Sb3 -0.00089 0.00066 -0.00165
Sb4 0.03195 -0.00140 0.02159
Sb5 0.00048 0.00018 0.00001
Sb6 0.00024 -0.00011 -0.00011
Sb7 0.00104 -0.00018 -0.00038
Sb8 0.00574 -0.00174 -0.00209
Sb9 -0.08478 0.01333 0.00524
Sb10 -0.00169 -0.00018 0.00022
Sb11 -0.00010 -0.00004 -0.00008
Sb12 -0.00063 0.00024 0.00015
Sb13 -0.00024 0.00001 -0.00002
Sb14 -0.00094 0.00014 0.00073
Sb15 0.02685 -0.00947 -0.02177
Sb16 0.00050 -0.00007 0.00010
Sb17 0.00099 -0.00021 0.00011
Sb18 -0.00121 -0.00011 0.00049
Sb19 0.00742 -0.00012 -0.00278
Sb20 0.00603 -0.00190 -0.00495
Sb21 -0.00248 0.00041 -0.00008
Sb22 -0.00018 0.00001 0.00007
Sb23 -0.00001 0.00008 0.00001
Sb24 -0.00251 0.00013 0.00049
Sb25 -0.00294 0.00028 0.00070
Sb26 0.00043 0.00000 0.00004
Sb27 0.00115 -0.00020 0.00036
Sb28 0.00684 -0.00045 0.00158
Sb29 0.00839 0.00000 -0.00186
Sb30 0.00762 -0.00022 0.00466
Sb31 0.00006 -0.00004 0.00030
Sb32 -0.00001 -0.00001 -0.00018
Sb33 -0.00093 0.00024 -0.00078
Sb34 0.00007 -0.00003 0.00008
Sb35 -0.00016 -0.00002 -0.00005
Sb36 -0.00003 -0.00002 -0.00003
Sb37 -0.00007 0.00006 0.00014
Sb38 -0.00001 0.00027 -0.00046
Sb39 0.00003 0.00000 0.00006
Tl1 0.00038 0.00005 -0.00004
Tl2 0.00019 0.00010 -0.00006
Tl3 0.00026 -0.00024 -0.00052
Tl4 -0.00017 -0.00017 -0.00022
Tl5 0.00006 0.00006 0.00007
Tl6 -0.00011 0.00001 -0.00024
Tl7 0.00009 -0.00007 0.00017
Tl8 0.00025 0.00006 0.00020
Tl9 0.00037 -0.00015 0.00011
Tl10 0.00007 0.00002 -0.00004
Tl11 0.00011 0.00012 -0.00009
Tl12 -0.00055 0.00007 0.00008
Bi1 -0.00064 0.00012 -0.00018
Bi2 -0.00020 -0.00016 -0.00010
Bi3 -0.00041 0.00007 -0.00008
Bi4 0.00014 -0.00003 -0.00012
Bi5 0.00005 0.00008 0.00008
Bi6 -0.00003 -0.00030 -0.00005
Bi7 0.00031 0.00013 0.00038
Bi8 -0.00027 0.00009 0.00029
Bi9 -0.00528 0.00053 0.00061

Sb9 moved by -0.00180 0.00083 -0.01487; energy -502522.502655
Sb1 0.00028 -0.00001 0.00036
Sb2 0.00004 0.00001 0.00004
Sb3 0.00174 -0.00009 -0.00356
Sb4 -0.02487 0.00043 -0.02842
Sb5 0.00039 -0.00005 0.00038
Sb6 0.00009 -0.00001 -0.00020
Sb7 -0.00061 0.00009 -0.00068
Sb8 0.00415 0.00043 -0.00464
Sb9 0.00380 -0.00414 0.08592
Sb10 -0.00008 -0.00018 -0.00086
Sb11 -0.00006 0.00004 -0.00007
Sb12 -0.00028 -0.00006 0.00051
Sb13 0.00006 0.00000 0.00015
Sb14 -0.00045 0.00013 -0.00063
Sb15 0.01899 0.00297 -0.04869
Sb16 0.00004 -0.00001 -0.00019
Sb17 -0.00002 0.00003 -0.00015
Sb18 -0.00063 0.00001 -0.00250
Sb19 0.00193 -0.00012 0.00701
Sb20 0.00221 0.00045 -0.00542
Sb21 0.00037 -0.00007 0.00280
Sb22 -0.00021 -0.00001 0.00021
Sb23 0.00008 0.00006 0.00012
Sb24 -0.00027 0.00005 -0.00141
Sb25 -0.00083 0.00009 -0.00345
Sb26 0.00020 0.00001 -0.00012
Sb27 0.00041 0.00005 -0.00095
Sb28 -0.00523 0.00000 -0.00274
Sb29 0.00155 -0.00008 0.00710
Sb30 -0.00309 0.00025 -0.00333
Sb31 0.00004 -0.00001 0.00020
Sb32 0.00005 0.00000 -0.00008
Sb33 0.00088 0.00011 0.00148
Sb34 -0.00006 -0.00004 0.00003
Sb35 -0.00017 0.00000 -0.00002
Sb36 -0.00005 -0.00003 -0.00017
Sb37 -0.00002 0.00006 0.00014
Sb38 -0.00002 -0.00001 0.00144
Sb39 -0.00013 0.00000 -0.00002
Tl1 0.00044 0.00004 -0.00014
Tl2 0.00026 0.00003 -0.00016
Tl3 -0.00021 -0.00024 -0.00052
Tl4 -0.00010 -0.00018 -0.00019
Tl5 0.00008 0.00003 0.00028
Tl6 -0.00004 0.00016 -0.00004
Tl7 -0.00009 -0.00002 -0.00041
Tl8 0.00019 0.00014 0.00002
Tl9 0.00045 -0.00022 -0.00025
Tl10 0.00013 -0.00004 0.00012
Tl11 0.00002 0.00009 -0.00011
Tl12 -0.00051 0.00006 0.00016
Bi1 -0.00002 0.00000 0.00021
Bi2 -0.00017 -0.00010 -0.00011
Bi3 -0.00006 0.00003 0.00011
Bi4 -0.00005 -0.00007 0.00000
Bi5 0.00018 0.00013 -0.00002
Bi6 -0.00024 -0.00030 -0.00003
Bi7 0.00017 0.00018 -0.00041
Bi8 -0.00034 0.00012 -0.00018
Bi9 -0.00031 -0.00016 0.00210

Sb9 moved by 0.00180 -0.00083 0.01487; energy -502522.502681
Sb1 -0.00040 -0.00003 -0.00038
Sb2 0.00015 0.00002 -0.00015
Sb3 -0.00170 0.00005 0.00351
Sb4 0.02583 -0.00045 0.02895
Sb5 0.00026 0.00008 -0.00008
Sb6 0.00020 -0.00007 0.00012
Sb7 0.00082 -0.00007 0.00075
Sb8 -0.00407 -0.00035 0.00451
Sb9 -0.00411 0.00427 -0.08665
Sb10 0.00017 -0.00014 0.00100
Sb11 -0.00014 -0.00006 -0.00002
Sb12 0.00010 0.00006 -0.00045
Sb13 -0.00007 0.00005 -0.00013
Sb14 0.00037 -0.00008 0.00068
Sb15 -0.01984 -0.00309 0.04951
Sb16 0.00023 -0.00005 0.00021
Sb17 0.00006 -0.00002 0.00036
Sb18 0.00068 0.00003 0.00230
Sb19 -0.00184 -0.00006 -0.00708
Sb20 -0.00216 -0.00050 0.00528
Sb21 -0.00041 0.00003 -0.00278
Sb22 0.00011 0.00001 -0.00029
Sb23 0.00004 0.00006 -0.00009
Sb24 0.00017 -0.00003 0.00142
Sb25 0.00069 0.00009 0.00327
Sb26 0.00004 -0.00005 0.00020
Sb27 -0.00025 -0.00002 0.00099
Sb28 0.00509 -0.00005 0.00265
Sb29 -0.00136 0.00009 -0.00698
Sb30 0.00343 0.00003 0.00360
Sb31 0.00007 -0.00006 0.00032
Sb32 -0.00003 0.00002 -0.00020
Sb33 -0.00088 0.00021 -0.00157
Sb34 -0.00002 -0.00005 0.00017
Sb35 -0.00013 0.00000 -0.00010
Sb36 -0.00018 -0.00005 0.00001
Sb37 0.00003 0.00002 0.00008
Sb38 -0.00029 0.00008 -0.00148
Sb39 0.00000 0.00003 0.00019
Tl1 0.00036 0.00009 -0.00001
Tl2 0.00008 0.00011 -0.00012
Tl3 0.00007 -0.00019 0.00019
Tl4 -0.00022 -0.00017 -0.00021
Tl5 -0.00002 0.00005 -0.00009
Tl6 0.00001 0.00004 -0.00039
Tl7 0.00000 -0.00005 0.00054
Tl8 0.00023 0.00012 0.00007
Tl9 -0.00005 -0.00013 0.00023
Tl10 0.00017 0.00000 -0.00038
Tl11 0.00005 0.00011 -0.00014
Tl12 -0.00049 0.00003 -0.00005
Bi1 -0.00037 0.00010 -0.00037
Bi2 -0.00021 -0.00013 0.00000
Bi3 -0.00020 0.00005 -0.00023
Bi4 0.00011 0.00000 -0.00005
Bi5 0.00017 0.00005 0.00026
Bi6 0.00006 -0.00024 -0.00012
Bi7 0.00012 0.00013 0.00086
Bi8 -0.00048 0.00004 0.00063
Bi9 -0.00003 0.00004 -0.00226

Sb10 moved by 0.00000 -0.01500 0.00000; energy -502522.502816
Sb1 -0.00002 0.00031 0.00002
Sb2 0.00012 0.00004 -0.00002
Sb3 -0.00002 0.00009 0.00001
Sb4 -0.00013 0.00498 -0.00003
Sb5 0.00026 -0.00009 0.00018
Sb6 0.00009 -0.00011 -0.00008
Sb7 0.00009 -0.00026 0.00005
Sb8 -0.00005 -0.00054 0.00001
Sb9 0.00002 -0.00007 -0.00005
Sb10 0.00079 0.06548 -0.00085
Sb11 -0.00009 0.00001 -0.00003
Sb12 -0.00008 0.00034 0.00008
Sb13 0.00004 0.00002 0.00000
Sb14 -0.00004 0.00082 0.00003
Sb15 -0.00006 0.00039 0.00016
Sb16 0.00015 -0.00009 -0.00003
Sb17 -0.00001 -0.00014 0.00008
Sb18 0.00003 -0.00061 -0.00006
Sb19 0.00007 -0.00202 -0.00006
Sb20 0.00000 -0.00001 -0.00006
Sb21 0.00000 0.00018 -0.00003
Sb22 0.00002 0.00008 -0.00004
Sb23 0.00004 0.00007 -0.00001
Sb24 -0.00005 0.00228 -0.00002
Sb25 -0.00006 0.00087 -0.00006
Sb26 0.00012 -0.00007 0.00008
Sb27 0.00006 -0.00033 0.00006
Sb28 -0.00002 -0.00109 0.00002
Sb29 0.00016 -0.00810 0.00005
Sb30 0.00020 -0.00028 0.00024
Sb31 0.00005 -0.00008 0.00024
Sb32 0.00002 0.00004 -0.00015
Sb33 -0.00071 -0.05092 0.00093
Sb34 -0.00002 -0.00008 0.00008
Sb35 -0.00014 -0.00002 -0.00009
Sb36 -0.00015 -0.00003 -0.00006
Sb37 0.00003 0.00002 0.00012
Sb38 -0.00008 -0.00707 -0.00015
Sb39 -0.00011 0.00002 0.00008
Tl1 0.00035 0.00003 -0.00011
Tl2 0.00015 0.00009 -0.00009
Tl3 -0.00005 -0.00001 -0.00018
Tl4 -0.00014 -0.00015 -0.00018
Tl5 0.00005 0.00002 0.00010
Tl6 0.00004 0.00009 -0.00021
Tl7 -0.00012 -0.00002 0.00002
Tl8 0.00022 0.00007 0.00001
Tl9 0.00029 -0.00222 -0.00005
Tl10 0.00017 0.00016 -0.00012
Tl11 0.00003 0.00009 -0.00012
Tl12 -0.00051 -0.00006 0.00002
Bi1 -0.00019 0.00015 -0.00008
Bi2 -0.00023 -0.00020 -0.00009
Bi3 -0.00018 0.00007 -0.00007
Bi4 0.00001 -0.00005 -0.00002
Bi5 0.00018 0.00018 0.00015
Bi6 -0.00008 -0.00033 -0.00014
Bi7 0.00003 -0.00043 0.00024
Bi8 -0.00031 0.00021 0.00035
Bi9 -0.00023 -0.00171 -0.00009

Sb10 moved by 0.00000 0.01500 0.00000; energy -502522.502831
Sb1 -0.00011 -0.00035 -0.00005
Sb2 0.00007 -0.00001 -0.00009
Sb3 -0.00002 -0.00014 -0.00005
Sb4 -0.00007 -0.00500 -0.00010
Sb5 0.00037 0.00012 0.00015
Sb6 0.00019 0.00003 0.00001
Sb7 0.00012 0.00027 0.00003
Sb8 0.00006 0.00061 -0.00001
Sb9 -0.00001 0.00002 -0.00001
Sb10 0.00087 -0.06579 -0.00078
Sb11 -0.00010 -0.00003 -0.00006
Sb12 -0.00012 -0.00033 -0.00004
Sb13 -0.00005 0.00003 0.00002
Sb14 0.00003 -0.00077 0.00009
Sb15 -0.00005 -0.00030 0.00017
Sb16 0.00013 0.00002 0.00005
Sb17 0.00006 0.00015 0.00013
Sb18 0.00009 0.00065 0.00000
Sb19 0.00006 0.00183 0.00002
Sb20 0.00003 -0.00004 0.00005
Sb21 -0.00005 -0.00023 -0.00002
Sb22 -0.00011 -0.00009 -0.00004
Sb23 0.00008 0.00006 0.00003
Sb24 -0.00007 -0.00226 0.00004
Sb25 -0.00007 -0.00068 -0.00011
Sb26 0.00012 0.00003 0.00000
Sb27 0.00011 0.00036 0.00000
Sb28 -0.00003 0.00104 -0.00003
Sb29 0.00013 0.00811 0.00010
Sb30 0.00033 0.00057 0.00015
Sb31 0.00005 0.00001 0.00028
Sb32 -0.00001 -0.00002 -0.00014
Sb33 -0.00081 0.05123 0.00087
Sb34 -0.00005 -0.00002 0.00011
Sb35 -0.00016 0.00003 -0.00004
Sb36 -0.00008 -0.00004 -0.00010
Sb37 -0.00002 0.00006 0.00009
Sb38 -0.00046 0.00715 -0.00002
Sb39 -0.00002 0.00001 0.00010
Tl1 0.00045 0.00011 -0.00005
Tl2 0.00018 0.00005 -0.00018
Tl3 -0.00009 -0.00042 -0.00016
Tl4 -0.00017 -0.00020 -0.00023
Tl5 0.00002 0.00007 0.00010
Tl6 -0.00008 0.00011 -0.00023
Tl7 -0.00001 -0.00005 0.00006
Tl8 0.00022 0.00019 0.00008
Tl9 0.00019 0.00187 0.00000
Tl10 0.00012 -0.00021 -0.00015
Tl11 0.00004 0.00011 -0.00013
Tl12 -0.00049 0.00015 0.00008
Bi1 -0.00021 -0.00005 -0.00010
Bi2 -0.00017 -0.00004 -0.00004
Bi3 -0.00009 0.00001 -0.00006
Bi4 0.00005 -0.00002 -0.00002
Bi5 0.00018 0.00000 0.00009
Bi6 -0.00011 -0.00022 -0.00002
Bi7 0.00021 0.00074 0.00025
Bi8 -0.00049 -0.00005 0.00010
Bi9 -0.00016 0.00160 -0.00024

Sb10 moved by -0.01473 0.00286 0.00000; energy -502522.502634
Sb1 0.00024 -0.00007 -0.00011
Sb2 0.00008 0.00004 -0.00010
Sb3 0.00060 -0.00005 0.00013
Sb4 0.00147 -0.00106 0.00035
Sb5 0.00020 0.00010 0.00071
Sb6 -0.00001 -0.00002 0.00001
Sb7 -0.00032 0.00006 0.00002
Sb8 -0.00066 0.00005 0.00031
Sb9 0.00177 0.00007 -0.00034
Sb10 0.08799 -0.01298 -0.00550
Sb11 0.00001 -0.00008 -0.00002
Sb12 -0.00005 -0.00003 0.00003
Sb13 0.00001 0.00008 0.00000
Sb14 0.00035 -0.00017 -0.00029
Sb15 0.00095 -0.00007 0.00023
Sb16 0.00012 -0.00005 -0.00006
Sb17 -0.00023 0.00001 0.00007
Sb18 -0.00075 0.00017 0.00006
Sb19 -0.00600 0.00030 -0.00123
Sb20 -0.00886 -0.00005 0.00215
Sb21 0.00054 0.00001 0.00003
Sb22 0.00007 0.00000 -0.00002
Sb23 0.00015 0.00005 -0.00004
Sb24 0.00212 -0.00042 -0.00003
Sb25 0.00258 -0.00008 -0.00062
Sb26 0.00000 -0.00004 0.00014
Sb27 -0.00007 0.00003 0.00018
Sb28 -0.00091 0.00019 -0.00021
Sb29 -0.00528 0.00158 0.00179
Sb30 -0.00822 0.00016 0.00333
Sb31 -0.00001 -0.00002 0.00034
Sb32 0.00005 0.00000 -0.00017
Sb33 -0.02926 0.01019 0.02426
Sb34 -0.00006 -0.00005 0.00011
Sb35 -0.00029 0.00006 -0.00011
Sb36 -0.00005 -0.00009 0.00000
Sb37 -0.00001 0.00007 0.00004
Sb38 -0.03555 0.00155 -0.02320
Sb39 -0.00013 -0.00003 0.00008
Tl1 0.00038 0.00010 -0.00021
Tl2 0.00013 0.00007 -0.00006
Tl3 -0.00093 -0.00029 -0.00194
Tl4 -0.00020 -0.00019 -0.00021
Tl5 0.00010 0.00007 0.00010
Tl6 -0.00010 0.00008 -0.00015
Tl7 0.00083 -0.00008 -0.00018
Tl8 0.00041 0.00016 -0.00001
Tl9 -0.00141 0.00025 0.00143
Tl10 0.00010 -0.00007 -0.00002
Tl11 -0.00004 0.00012 -0.00015
Tl12 -0.00047 0.00004 0.00031
Bi1 -0.00013 0.00003 -0.00019
Bi2 -0.00036 -0.00007 -0.00014
Bi3 -0.00002 0.00005 -0.00003
Bi4 0.00005 -0.00003 0.00010
Bi5 0.00027 0.00008 0.00020
Bi6 0.00010 -0.00030 -0.00021
Bi7 0.00041 0.00033 0.00055
Bi8 -0.00078 0.00004 -0.00006
Bi9 -0.00087 0.00024 -0.00147

Sb10 moved by 0.01473 -0.00286 0.00000; energy -502522.502653
Sb1 -0.00037 0.00003 0.00008
Sb2 0.00010 -0.00002 -0.00001
Sb3 -0.00063 -0.00001 -0.00017
Sb4 -0.00168 0.00100 -0.00038
Sb5 0.00044 -0.00007 -0.00041
Sb6 0.00030 -0.00006 -0.00007
Sb7 0.00054 -0.00004 0.00006
Sb8 0.00066 0.00001 -0.00029
Sb9 -0.00171 -0.00010 0.00031
Sb10 -0.08958 0.01207 0.00350
Sb11 -0.00021 0.00007 -0.00007
Sb12 -0.00015 0.00004 0.00000
Sb13 -0.00003 -0.00003 0.00001
Sb14 -0.00035 0.00022 0.00041
Sb15 -0.00119 0.00015 -0.00005
Sb16 0.00016 -0.00001 0.00008
Sb17 0.00027 0.00001 0.00015
Sb18 0.00085 -0.00013 -0.00012
Sb19 0.00601 -0.00049 0.00117
Sb20 0.00870 0.00004 -0.00206
Sb21 -0.00059 -0.00006 -0.00008
Sb22 -0.00016 -0.00001 -0.00007
Sb23 -0.00003 0.00007 0.00006
Sb24 -0.00221 0.00044 0.00005
Sb25 -0.00274 0.00027 0.00046
Sb26 0.00025 -0.00001 -0.00007
Sb27 0.00024 0.00000 -0.00012
Sb28 0.00085 -0.00024 0.00018
Sb29 0.00554 -0.00160 -0.00171
Sb30 0.00886 0.00011 -0.00291
Sb31 0.00012 -0.00004 0.00018
Sb32 -0.00004 0.00002 -0.00011
Sb33 0.02896 -0.00927 -0.02361
Sb34 -0.00001 -0.00004 0.00008
Sb35 -0.00001 -0.00005 -0.00002
Sb36 -0.00018 0.00002 -0.00016
Sb37 0.00002 0.00001 0.00017
Sb38 0.03731 -0.00143 0.02457
Sb39 0.00000 0.00006 0.00010
Tl1 0.00042 0.00003 0.00005
Tl2 0.00019 0.00008 -0.00021
Tl3 0.00076 -0.00013 0.00159
Tl4 -0.00012 -0.00016 -0.00019
Tl5 -0.00004 0.00001 0.00010
Tl6 0.00007 0.00012 -0.00028
Tl7 -0.00093 0.00001 0.00029
Tl8 0.00001 0.00010 0.00011
Tl9 0.00185 -0.00061 -0.00147
Tl10 0.00020 0.00002 -0.00024
Tl11 0.00011 0.00008 -0.00010
Tl12 -0.00054 0.00004 -0.00021
Bi1 -0.00026 0.00006 0.00001
Bi2 -0.00002 -0.00016 0.00001
Bi3 -0.00024 0.00003 -0.00010
Bi4 0.00002 -0.00003 -0.00015
Bi5 0.00009 0.00010 0.00004
Bi6 -0.00028 -0.00025 0.00006
Bi7 -0.00011 -0.00002 -0.00009
Bi8 -0.00004 0.00012 0.00051
Bi9 0.00052 -0.00037 0.00111

Sb10 moved by -0.00180 0.00083 -0.01487; energy -502522.502689
Sb1 -0.00004 0.00001 0.00014
Sb2 0.00013 0.00003 -0.00008
Sb3 0.00018 -0.00002 0.00014
Sb4 0.00113 -0.00029 -0.00195
Sb5 0.00046 -0.00001 0.00092
Sb6 0.00016 -0.00004 -0.00008
Sb7 0.00003 0.00000 -0.00010
Sb8 -0.00055 0.00005 -0.00048
Sb9 0.00005 -0.00002 -0.00102
Sb10 0.00613 -0.00372 0.08065
Sb11 -0.00028 -0.00002 0.00001
Sb12 -0.00017 0.00003 0.00029
Sb13 0.00004 0.00003 -0.00003
Sb14 -0.00032 -0.00003 0.00033
Sb15 -0.00055 0.00007 0.00026
Sb16 0.00016 -0.00002 0.00000
Sb17 0.00007 0.00002 -0.00003
Sb18 0.00002 0.00001 -0.00029
Sb19 -0.00467 -0.00004 -0.00220
Sb20 0.00052 -0.00002 0.00776
Sb21 0.00002 -0.00004 0.00018
Sb22 -0.00003 -0.00001 -0.00006
Sb23 0.00000 0.00004 0.00010
Sb24 0.00016 -0.00012 0.00255
Sb25 -0.00039 0.00012 -0.00146
Sb26 0.00011 -0.00004 0.00001
Sb27 0.00013 0.00000 0.00001
Sb28 0.00051 0.00002 -0.00081
Sb29 0.00421 0.00043 -0.00397
Sb30 0.00273 0.00012 0.00795
Sb31 0.00008 -0.00004 0.00043
Sb32 0.00012 0.00001 -0.00019
Sb33 0.02080 0.00279 -0.04942
Sb34 -0.00005 -0.00005 0.00007
Sb35 -0.00015 0.00002 -0.00008
Sb36 -0.00011 -0.00004 -0.00002
Sb37 -0.00013 0.00002 0.00001
Sb38 -0.02988 0.00052 -0.02978
Sb39 -0.00006 0.00004 0.00002
Tl1 0.00030 0.00005 -0.00014
Tl2 0.00008 0.00008 -0.00010
Tl3 -0.00015 -0.00018 -0.00120
Tl4 -0.00016 -0.00017 -0.00029
Tl5 0.00005 0.00002 0.00010
Tl6 -0.00015 0.00010 -0.00024
Tl7 0.00042 0.00002 -0.00150
Tl8 0.00036 0.00013 0.00005
Tl9 0.00097 0.00000 -0.00177
Tl10 0.00032 -0.00009 0.00031
Tl11 0.00009 0.00010 -0.00010
Tl12 -0.00060 0.00003 0.00002
Bi1 -0.00029 0.00006 -0.00008
Bi2 -0.00003 -0.00012 -0.00031
Bi3 -0.00010 0.00004 0.00004
Bi4 0.00019 -0.00005 0.00008
Bi5 0.00026 0.00012 0.00012
Bi6 -0.00002 -0.00028 -0.00006
Bi7 -0.00003 0.00018 -0.00057
Bi8 -0.00097 0.00010 0.00063
Bi9 -0.00112 0.00004 -0.00478

Sb10 moved by 0.00180 -0.00083 0.01487; energy -502522.502722
Sb1 -0.00009 -0.00005 -0.00016
Sb2 0.00006 0.00000 -0.00002
Sb3 -0.00021 -0.00004 -0.00016
Sb4 -0.00133 0.00028 0.00189
Sb5 0.00017 0.00004 -0.00060
Sb6 0.00013 -0.00004 0.00001
Sb7 0.00020 0.00002 0.00018
Sb8 0.00055 0.00001 0.00049
Sb9 -0.00003 -0.00001 0.00089
Sb10 -0.00649 0.00357 -0.08122
Sb11 0.00008 0.00000 -0.00010
Sb12 -0.00003 -0.00003 -0.00025
Sb13 -0.00005 0.00002 0.00005
Sb14 0.00034 0.00008 -0.00019
Sb15 0.00041 0.00001 -0.00002
Sb16 0.00011 -0.00004 0.00003
Sb17 -0.00003 0.00000 0.00024
Sb18 0.00009 0.00003 0.00024
Sb19 0.00467 -0.00014 0.00210
Sb20 -0.00051 -0.00002 -0.00782
Sb21 -0.00007 0.00000 -0.00022
Sb22 -0.00006 0.00000 -0.00002
Sb23 0.00012 0.00009 -0.00008
Sb24 -0.00026 0.00013 -0.00249
Sb25 0.00024 0.00006 0.00130
Sb26 0.00013 -0.00001 0.00006
Sb27 0.00004 0.00003 0.00004
Sb28 -0.00056 -0.00007 0.00077
Sb29 -0.00390 -0.00041 0.00397
Sb30 -0.00238 0.00017 -0.00765
Sb31 0.00003 -0.00003 0.00008
Sb32 -0.00011 0.00000 -0.00009
Sb33 -0.02155 -0.00267 0.04979
Sb34 -0.00003 -0.00005 0.00012
Sb35 -0.00015 -0.00002 -0.00004
Sb36 -0.00013 -0.00003 -0.00014
Sb37 0.00014 0.00006 0.00021
Sb38 0.03083 -0.00044 0.03027
Sb39 -0.00007 -0.00001 0.00016
Tl1 0.00050 0.00008 -0.00002
Tl2 0.00025 0.00007 -0.00018
Tl3 -0.00003 -0.00024 0.00085
Tl4 -0.00016 -0.00018 -0.00012
Tl5 0.00001 0.00007 0.00010
Tl6 0.00011 0.00010 -0.00019
Tl7 -0.00054 -0.00010 0.00162
Tl8 0.00007 0.00012 0.00004
Tl9 -0.00051 -0.00036 0.00171
Tl10 -0.00002 0.00004 -0.00057
Tl11 -0.00002 0.00010 -0.00015
Tl12 -0.00040 0.00006 0.00008
Bi1 -0.00010 0.00003 -0.00010
Bi2 -0.00036 -0.00012 0.00019
Bi3 -0.00016 0.00003 -0.00016
Bi4 -0.00012 -0.00002 -0.00012
Bi5 0.00009 0.00006 0.00013
Bi6 -0.00016 -0.00027 -0.00009
Bi7 0.00031 0.00012 0.00103
Bi8 0.00014 0.00006 -0.00018
Bi9 0.00079 -0.00015 0.00451

Sb11 moved by 0.00000 -0.01500 0.00000; energy -502522.502863
Sb1 -0.00004 0.00021 -0.00003
Sb2 0.00008 0.00051 0.00008
Sb3 -0.00002 -0.00004 0.00000
Sb4 -0.00017 0.00002 -0.00016
Sb5 0.00022 -0.00001 0.00016
Sb6 0.00016 -0.00071 -0.00006
Sb7 0.00005 -0.00029 0.00006
Sb8 0.00009 -0.00001 0.00000
Sb9 0.00005 -0.00004 0.00004
Sb10 -0.00004 -0.00014 0.00003
Sb11 0.00047 0.06311 -0.00116
Sb12 -0.00008 0.00033 -0.00005
Sb13 0.00008 0.00551 -0.00001
Sb14 -0.00002 0.00016 0.00005
Sb15 -0.00006 0.00004 0.00015
Sb16 0.00015 -0.00094 -0.00004
Sb17 -0.00001 -0.00038 0.00013
Sb18 0.00007 -0.00014 0.00000
Sb19 0.00007 -0.00015 0.00002
Sb20 0.00001 -0.00006 -0.00008
Sb21 -0.00002 0.00007 0.00000
Sb22 -0.00003 0.00071 0.00000
Sb23 0.00001 0.00112 -0.00004
Sb24 -0.00008 0.00012 -0.00002
Sb25 -0.00006 0.00017 -0.00007
Sb26 0.00013 -0.00157 0.00002
Sb27 0.00013 -0.00019 0.00007
Sb28 -0.00007 -0.00020 -0.00004
Sb29 0.00010 -0.00003 0.00009
Sb30 0.00032 0.00008 0.00021
Sb31 0.00009 0.00023 0.00035
Sb32 0.00012 -0.00626 -0.00008
Sb33 0.00003 0.00017 -0.00009
Sb34 0.00000 -0.00088 0.00012
Sb35 -0.00116 -0.04744 0.00098
Sb36 -0.00003 -0.01050 -0.00007
Sb37 -0.00002 -0.00045 0.00004
Sb38 -0.00014 0.00007 0.00003
Sb39 -0.00013 -0.00173 0.00005
Tl1 0.00047 0.00181 0.00004
Tl2 0.00013 0.00047 -0.00020
Tl3 -0.00017 -0.00006 -0.00012
Tl4 -0.00021 -0.00031 -0.00029
Tl5 0.00010 -0.00367 -0.00018
Tl6 0.00003 0.00000 -0.00022
Tl7 -0.00001 -0.00004 0.00011
Tl8 0.00028 0.00022 0.00002
Tl9 0.00015 -0.00009 0.00004
Tl10 0.00013 -0.00008 -0.00009
Tl11 0.00005 0.00043 -0.00001
Tl12 -0.00052 -0.00008 0.00003
Bi1 -0.00023 0.00030 -0.00012
Bi2 -0.00015 -0.00011 0.00002
Bi3 -0.00010 0.00065 -0.00010
Bi4 0.00004 0.00059 0.00008
Bi5 0.00011 0.00002 0.00010
Bi6 -0.00003 -0.00055 -0.00001
Bi7 0.00015 -0.00010 0.00011
Bi8 -0.00031 0.00023 0.00024
Bi9 -0.00021 -0.00006 -0.00015

Sb11 moved by 0.00000 0.01500 0.00000; energy -502522.502820
Sb1 -0.00009 -0.00025 0.00000
Sb2 0.00013 -0.00048 -0.00016
Sb3 -0.00002 -0.00002 -0.00003
Sb4 -0.00009 -0.00004 0.00007
Sb5 0.00041 0.00004 0.00014
Sb6 0.00014 0.00063 0.00000
Sb7 0.00017 0.00031 0.00002
Sb8 -0.00007 0.00007 0.00003
Sb9 0.00000 0.00000 -0.00006
Sb10 0.00010 -0.00018 0.00003
Sb11 0.00091 -0.06311 -0.00065
Sb12 -0.00011 -0.00032 0.00007
Sb13 -0.00009 -0.00547 0.00003
Sb14 0.00003 -0.00010 0.00006
Sb15 -0.00004 0.00004 0.00012
Sb16 0.00012 0.00088 0.00007
Sb17 0.00004 0.00040 0.00008
Sb18 0.00003 0.00018 -0.00005
Sb19 0.00001 -0.00004 -0.00004
Sb20 -0.00001 0.00001 0.00005
Sb21 -0.00003 -0.00011 -0.00005
Sb22 -0.00007 -0.00071 -0.00009
Sb23 0.00006 -0.00099 0.00006
Sb24 -0.00003 -0.00011 0.00001
Sb25 -0.00009 0.00001 -0.00012
Sb26 0.00012 0.00153 0.00004
Sb27 0.00005 0.00022 -0.00001
Sb28 0.00002 0.00015 0.00002
Sb29 0.00015 0.00003 0.00006
Sb30 0.00011 0.00020 0.00012
Sb31 0.00008 -0.00029 0.00023
Sb32 -0.00030 0.00628 -0.00032
Sb33 -0.00005 0.00016 -0.00002
Sb34 -0.00008 0.00078 0.00011
Sb35 -0.00074 0.04743 0.00072
Sb36 -0.00018 0.01043 -0.00019
Sb37 0.00002 0.00053 0.00013
Sb38 -0.00016 0.00001 -0.00009
Sb39 -0.00003 0.00176 0.00011
Tl1 0.00041 -0.00168 -0.00004
Tl2 0.00019 -0.00032 -0.00007
Tl3 0.00001 -0.00037 -0.00021
Tl4 -0.00010 -0.00004 -0.00013
Tl5 -0.00003 0.00375 0.00019
Tl6 -0.00005 0.00019 -0.00022
Tl7 -0.00008 -0.00003 0.00004
Tl8 0.00013 0.00004 0.00007
Tl9 0.00025 -0.00027 -0.00004
Tl10 0.00017 0.00003 -0.00018
Tl11 0.00004 -0.00023 -0.00022
Tl12 -0.00049 0.00017 0.00004
Bi1 -0.00018 -0.00020 -0.00005
Bi2 -0.00019 -0.00012 -0.00005
Bi3 -0.00016 -0.00058 -0.00002
Bi4 0.00007 -0.00065 -0.00006
Bi5 0.00022 0.00017 0.00011
Bi6 -0.00015 0.00000 -0.00017
Bi7 0.00015 0.00041 0.00033
Bi8 -0.00050 -0.00007 0.00023
Bi9 -0.00013 -0.00005 -0.00009

Sb11 moved by -0.01473 0.00286 0.00000; energy -502522.502637
Sb1 0.00019 -0.00005 0.00010
Sb2 0.00084 -0.00018 0.00047
Sb3 0.00005 -0.00001 0.00000
Sb4 -0.00019 -0.00002 0.00000
Sb5 0.00046 -0.00008 0.00007
Sb6 -0.00044 0.00006 0.00001
Sb7 -0.00032 0.00007 0.00001
Sb8 -0.00001 0.00004 0.00001
Sb9 0.00002 -0.00001 0.00002
Sb10 0.00016 -0.00016 -0.00016
Sb11 0.08500 -0.01252 -0.00100
Sb12 -0.00007 -0.00006 0.00006
Sb13 0.00500 -0.00110 -0.00045
Sb14 0.00009 -0.00003 0.00006
Sb15 -0.00006 0.00005 0.00007
Sb16 -0.00052 0.00022 -0.00057
Sb17 -0.00004 0.00008 0.00000
Sb18 -0.00010 0.00003 -0.00003
Sb19 -0.00004 -0.00006 0.00000
Sb20 -0.00006 -0.00002 0.00002
Sb21 0.00013 -0.00007 0.00000
Sb22 0.00059 -0.00018 -0.00024
Sb23 0.00009 -0.00017 0.00068
Sb24 -0.00006 -0.00002 0.00003
Sb25 0.00000 0.00008 -0.00007
Sb26 -0.00102 0.00031 0.00037
Sb27 -0.00008 0.00011 0.00007
Sb28 -0.00008 0.00003 -0.00006
Sb29 0.00015 0.00001 -0.00005
Sb30 0.00018 0.00012 0.00014
Sb31 -0.00579 -0.00012 0.00198
Sb32 -0.03321 0.00142 -0.02312
Sb33 0.00000 0.00018 0.00021
Sb34 0.00069 0.00018 -0.00064
Sb35 -0.02994 0.00923 0.02422
Sb36 -0.00571 0.00200 0.00485
Sb37 0.00088 0.00014 -0.00148
Sb38 -0.00006 0.00006 -0.00002
Sb39 -0.00661 0.00042 -0.00437
Tl1 -0.00331 -0.00018 -0.00849
Tl2 0.00064 -0.00004 0.00060
Tl3 -0.00035 -0.00024 -0.00009
Tl4 -0.00019 -0.00012 -0.00032
Tl5 -0.00010 0.00077 0.00215
Tl6 -0.00037 0.00011 -0.00051
Tl7 -0.00007 0.00002 0.00023
Tl8 0.00035 0.00013 0.00019
Tl9 0.00021 -0.00020 -0.00001
Tl10 0.00043 0.00000 -0.00020
Tl11 -0.00049 0.00001 -0.00014
Tl12 0.00016 0.00008 0.00006
Bi1 0.00013 -0.00003 -0.00009
Bi2 0.00013 -0.00011 0.00195
Bi3 0.00011 -0.00011 0.00013
Bi4 -0.00512 -0.00012 0.00396
Bi5 -0.00097 0.00013 0.00014
Bi6 -0.00032 -0.00023 -0.00018
Bi7 0.00039 0.00024 0.00002
Bi8 -0.00103 -0.00002 -0.00063
Bi9 -0.00032 -0.00006 0.00005

Sb11 moved by 0.01473 -0.00286 0.00000; energy -502522.502693
Sb1 -0.00032 0.00001 -0.00013
Sb2 -0.00062 0.00021 -0.00058
Sb3 -0.00008 -0.00004 -0.00003
Sb4 -0.00006 0.00000 -0.00009
Sb5 0.00017 0.00011 0.00022
Sb6 0.00074 -0.00014 -0.00008
Sb7 0.00054 -0.00005 0.00007
Sb8 0.00003 0.00003 0.00002
Sb9 0.00004 -0.00003 -0.00004
Sb10 -0.00010 -0.00016 0.00022
Sb11 -0.08683 0.01192 -0.00117
Sb12 -0.00012 0.00006 -0.00004
Sb13 -0.00503 0.00114 0.00051
Sb14 -0.00008 0.00008 0.00006
Sb15 -0.00003 0.00004 0.00019
Sb16 0.00079 -0.00028 0.00059
Sb17 0.00008 -0.00006 0.00021
Sb18 0.00021 0.00000 -0.00002
Sb19 0.00012 -0.00013 -0.00002
Sb20 0.00005 -0.00003 -0.00005
Sb21 -0.00018 0.00002 -0.00005
Sb22 -0.00069 0.00017 0.00015
Sb23 0.00001 0.00029 -0.00063
Sb24 -0.00004 0.00004 -0.00004
Sb25 -0.00015 0.00011 -0.00012
Sb26 0.00127 -0.00035 -0.00032
Sb27 0.00024 -0.00008 -0.00001
Sb28 0.00003 -0.00008 0.00005
Sb29 0.00010 -0.00001 0.00020
Sb30 0.00025 0.00016 0.00019
Sb31 0.00607 0.00005 -0.00134
Sb32 0.03514 -0.00135 0.02424
Sb33 -0.00001 0.00014 -0.00030
Sb34 -0.00074 -0.00028 0.00086
Sb35 0.02937 -0.00866 -0.02358
Sb36 0.00550 -0.00206 -0.00511
Sb37 -0.00088 -0.00007 0.00163
Sb38 -0.00025 0.00002 -0.00004
Sb39 0.00647 -0.00039 0.00450
Tl1 0.00396 0.00029 0.00805
Tl2 -0.00029 0.00018 -0.00085
Tl3 0.00020 -0.00019 -0.00023
Tl4 -0.00013 -0.00023 -0.00008
Tl5 0.00014 -0.00074 -0.00188
Tl6 0.00033 0.00009 0.00008
Tl7 -0.00002 -0.00009 -0.00010
Tl8 0.00007 0.00012 -0.00009
Tl9 0.00021 -0.00015 0.00000
Tl10 -0.00012 -0.00004 -0.00005
Tl11 0.00058 0.00020 -0.00010
Tl12 -0.00116 0.00001 0.00006
Bi1 -0.00054 0.00013 -0.00008
Bi2 -0.00051 -0.00012 -0.00213
Bi3 -0.00037 0.00018 -0.00025
Bi4 0.00511 0.00008 -0.00385
Bi5 0.00132 0.00006 0.00011
Bi6 0.00014 -0.00032 0.00003
Bi7 -0.00011 0.00008 0.00042
Bi8 0.00022 0.00018 0.00109
Bi9 -0.00002 -0.00005 -0.00029

Sb11 moved by -0.00180 0.00083 -0.01487; energy -502522.502694
Sb1 -0.00008 0.00000 0.00028
Sb2 0.00112 0.00004 0.00126
Sb3 -0.00009 0.00001 -0.00003
Sb4 -0.00022 -0.00003 0.00002
Sb5 0.00009 -0.00002 0.00003
Sb6 0.00024 -0.00005 -0.00021
Sb7 0.00005 0.00005 -0.00012
Sb8 0.00002 0.00001 -0.00011
Sb9 0.00006 -0.00006 -0.00003
Sb10 0.00008 -0.00014 0.00006
Sb11 0.01026 -0.00366 0.08106
Sb12 -0.00018 0.00001 0.00016
Sb13 -0.00001 -0.00036 0.00287
Sb14 -0.00009 0.00001 0.00019
Sb15 -0.00010 0.00006 0.00011
Sb16 0.00004 0.00004 -0.00097
Sb17 0.00008 -0.00001 -0.00012
Sb18 0.00016 0.00000 -0.00017
Sb19 0.00008 -0.00009 -0.00011
Sb20 0.00005 -0.00005 0.00009
Sb21 -0.00016 -0.00003 0.00000
Sb22 -0.00032 -0.00002 0.00064
Sb23 0.00018 0.00005 0.00091
Sb24 -0.00010 0.00002 0.00015
Sb25 -0.00015 0.00013 -0.00002
Sb26 -0.00007 0.00013 -0.00113
Sb27 0.00026 0.00002 -0.00016
Sb28 0.00008 -0.00004 -0.00012
Sb29 0.00025 -0.00001 0.00007
Sb30 0.00032 0.00011 0.00012
Sb31 0.00242 0.00000 0.00805
Sb32 -0.02538 0.00040 -0.02852
Sb33 0.00006 0.00016 -0.00012
Sb34 -0.00095 -0.00001 -0.00195
Sb35 0.01708 0.00274 -0.04251
Sb36 0.00193 0.00051 -0.00538
Sb37 -0.00014 0.00010 -0.00427
Sb38 -0.00025 0.00004 0.00000
Sb39 -0.00308 0.00013 -0.00346
Tl1 -0.00697 0.00011 -0.00870
Tl2 0.00059 -0.00003 0.00008
Tl3 -0.00023 -0.00025 -0.00035
Tl4 -0.00003 -0.00014 0.00002
Tl5 0.00435 0.00017 -0.00741
Tl6 0.00005 0.00007 -0.00062
Tl7 -0.00017 0.00000 0.00021
Tl8 0.00045 0.00014 -0.00005
Tl9 0.00024 -0.00020 0.00007
Tl10 -0.00004 -0.00008 -0.00053
Tl11 -0.00041 0.00008 0.00072
Tl12 -0.00097 0.00007 -0.00115
Bi1 -0.00015 -0.00001 0.00009
Bi2 0.00031 -0.00009 0.00178
Bi3 -0.00008 -0.00005 0.00022
Bi4 -0.00006 -0.00008 0.00778
Bi5 -0.00055 -0.00002 -0.00045
Bi6 0.00023 -0.00022 0.00059
Bi7 0.00049 0.00022 0.00056
Bi8 -0.00023 0.00013 0.00086
Bi9 -0.00039 -0.00002 -0.00026

Sb11 moved by 0.00180 -0.00083 0.01487; energy -502522.502702
Sb1 -0.00005 -0.00004 -0.00031
Sb2 -0.00090 -0.00002 -0.00137
Sb3 0.00006 -0.00007 0.00000
Sb4 -0.00004 0.00002 -0.00010
Sb5 0.00053 0.00005 0.00026
Sb6 0.00006 -0.00004 0.00014
Sb7 0.00017 -0.00003 0.00020
Sb8 0.00000 0.00005 0.00014
Sb9 0.00000 0.00001 0.00002
Sb10 -0.00002 -0.00018 0.00001
Sb11 -0.01085 0.00382 -0.08188
Sb12 -0.00001 -0.00001 -0.00013
Sb13 -0.00002 0.00041 -0.00279
Sb14 0.00009 0.00004 -0.00007
Sb15 0.00001 0.00002 0.00015
Sb16 0.00021 -0.00010 0.00099
Sb17 -0.00004 0.00002 0.00033
Sb18 -0.00006 0.00004 0.00012
Sb19 0.00000 -0.00010 0.00008
Sb20 -0.00005 0.00000 -0.00011
Sb21 0.00011 -0.00001 -0.00004
Sb22 0.00022 0.00002 -0.00071
Sb23 -0.00007 0.00008 -0.00086
Sb24 0.00000 0.00000 -0.00015
Sb25 -0.00001 0.00006 -0.00016
Sb26 0.00032 -0.00018 0.00117
Sb27 -0.00009 0.00001 0.00022
Sb28 -0.00013 -0.00001 0.00011
Sb29 0.00000 0.00001 0.00008
Sb30 0.00011 0.00016 0.00021
Sb31 -0.00235 -0.00006 -0.00750
Sb32 0.02666 -0.00038 0.02883
Sb33 -0.00007 0.00016 0.00002
Sb34 0.00092 -0.00009 0.00225
Sb35 -0.01811 -0.00292 0.04289
Sb36 -0.00210 -0.00059 0.00506
Sb37 0.00017 -0.00002 0.00445
Sb38 -0.00007 0.00004 -0.00006
Sb39 0.00287 -0.00010 0.00359
Tl1 0.00743 0.00002 0.00827
Tl2 -0.00026 0.00018 -0.00034
Tl3 0.00007 -0.00018 0.00004
Tl4 -0.00029 -0.00021 -0.00043
Tl5 -0.00415 -0.00006 0.00750
Tl6 -0.00008 0.00012 0.00019
Tl7 0.00007 -0.00007 -0.00007
Tl8 -0.00002 0.00012 0.00015
Tl9 0.00017 -0.00016 -0.00008
Tl10 0.00034 0.00003 0.00028
Tl11 0.00048 0.00012 -0.00093
Tl12 -0.00004 0.00002 0.00123
Bi1 -0.00026 0.00011 -0.00027
Bi2 -0.00069 -0.00015 -0.00195
Bi3 -0.00018 0.00012 -0.00032
Bi4 0.00011 0.00002 -0.00780
Bi5 0.00092 0.00021 0.00070
Bi6 -0.00039 -0.00033 -0.00073
Bi7 -0.00020 0.00009 -0.00011
Bi8 -0.00058 0.00003 -0.00038
Bi9 0.00005 -0.00009 0.00000

Sb12 moved by 0.00000 -0.01500 0.00000; energy -502522.502793
Sb1 -0.00010 -0.00010 -0.00014
Sb2 0.00011 -0.00133 -0.00012
Sb3 -0.00005 -0.00210 -0.00009
Sb4 -0.00008 -0.00126 -0.00002
Sb5 0.00043 0.00000 0.00012
Sb6 0.00010 0.00119 0.00005
Sb7 0.00011 0.00069 0.00010
Sb8 0.00002 0.00091 0.00010
Sb9 -0.00004 0.00082 -0.00002
Sb10 0.00006 0.00017 0.00007
Sb11 -0.00010 0.00032 -0.00001
Sb12 -0.00098 0.06883 0.00065
Sb13 -0.00004 -0.00062 0.00003
Sb14 0.00008 -0.00036 0.00004
Sb15 -0.00004 -0.00063 0.00011
Sb16 0.00010 0.00429 0.00006
Sb17 0.00069 -0.05237 -0.00065
Sb18 0.00005 0.00037 0.00007
Sb19 0.00001 0.00005 0.00004
Sb20 0.00003 0.00033 0.00000
Sb21 -0.00008 -0.00020 -0.00009
Sb22 0.00001 -0.00014 -0.00010
Sb23 0.00012 -0.00052 0.00001
Sb24 -0.00008 -0.00906 -0.00016
Sb25 -0.00012 -0.00064 -0.00005
Sb26 0.00012 0.00029 0.00002
Sb27 0.00030 -0.00744 0.00014
Sb28 0.00003 0.00455 0.00009
Sb29 0.00015 0.00252 0.00019
Sb30 0.00023 0.00046 0.00009
Sb31 0.00005 0.00007 0.00026
Sb32 -0.00003 -0.00020 -0.00014
Sb33 -0.00001 -0.00009 -0.00007
Sb34 -0.00010 0.00055 0.00006
Sb35 -0.00009 -0.00040 -0.00001
Sb36 -0.00010 0.00065 -0.00013
Sb37 0.00001 -0.00019 0.00010
Sb38 -0.00017 -0.00038 0.00002
Sb39 -0.00006 0.00040 0.00009
Tl1 0.00043 0.00007 -0.00005
Tl2 0.00017 0.00005 -0.00016
Tl3 -0.00003 -0.00020 -0.00014
Tl4 -0.00016 -0.00021 -0.00024
Tl5 0.00004 0.00000 0.00010
Tl6 -0.00003 0.00010 -0.00021
Tl7 -0.00005 0.00000 0.00003
Tl8 0.00013 0.00016 0.00007
Tl9 0.00018 -0.00018 0.00005
Tl10 0.00018 -0.00005 -0.00009
Tl11 0.00005 0.00010 -0.00012
Tl12 -0.00052 0.00008 0.00002
Bi1 -0.00017 -0.00159 -0.00016
Bi2 -0.00015 -0.00017 -0.00004
Bi3 -0.00013 -0.00754 -0.00009
Bi4 0.00000 0.00012 -0.00006
Bi5 0.00014 0.00011 0.00015
Bi6 -0.00013 -0.00030 -0.00008
Bi7 0.00013 0.00016 0.00020
Bi8 -0.00046 0.00014 0.00017
Bi9 -0.00017 -0.00026 -0.00012

Sb12 moved by 0.00000 0.01500 0.00000; energy -502522.502805
Sb1 -0.00007 0.00005 0.00008
Sb2 0.00008 0.00136 0.00002
Sb3 -0.00003 0.00204 0.00008
Sb4 -0.00019 0.00124 -0.00006
Sb5 0.00021 0.00004 0.00017
Sb6 0.00023 -0.00127 -0.00010
Sb7 0.00014 -0.00067 0.00003
Sb8 -0.00002 -0.00084 -0.00009
Sb9 0.00011 -0.00086 -0.00001
Sb10 0.00000 -0.00049 -0.00002
Sb11 -0.00011 -0.00033 -0.00007
Sb12 -0.00085 -0.06884 0.00117
Sb13 0.00005 0.00067 -0.00002
Sb14 -0.00002 0.00041 0.00013
Sb15 -0.00006 0.00071 0.00017
Sb16 0.00016 -0.00435 -0.00008
Sb17 0.00093 0.05239 -0.00113
Sb18 0.00008 -0.00033 -0.00018
Sb19 0.00008 -0.00024 -0.00006
Sb20 -0.00003 -0.00037 -0.00003
Sb21 -0.00006 0.00015 -0.00001
Sb22 -0.00010 0.00014 -0.00003
Sb23 -0.00001 0.00064 0.00001
Sb24 -0.00011 0.00908 0.00017
Sb25 -0.00004 0.00082 -0.00012
Sb26 0.00010 -0.00034 0.00003
Sb27 0.00010 0.00747 0.00003
Sb28 -0.00014 -0.00460 -0.00002
Sb29 0.00011 -0.00251 -0.00007
Sb30 0.00020 -0.00018 0.00024
Sb31 0.00006 -0.00013 0.00025
Sb32 0.00004 0.00022 -0.00014
Sb33 0.00000 0.00041 -0.00003
Sb34 0.00002 -0.00065 0.00014
Sb35 -0.00021 0.00040 -0.00012
Sb36 -0.00014 -0.00072 -0.00004
Sb37 0.00000 0.00026 0.00012
Sb38 -0.00013 0.00046 -0.00008
Sb39 -0.00006 -0.00037 0.00009
Tl1 0.00037 0.00007 -0.00011
Tl2 0.00016 0.00009 -0.00011
Tl3 -0.00013 -0.00023 -0.00018
Tl4 -0.00017 -0.00014 -0.00016
Tl5 0.00001 0.00008 0.00010
Tl6 0.00000 0.00009 -0.00022
Tl7 -0.00005 -0.00008 0.00010
Tl8 0.00030 0.00010 0.00003
Tl9 0.00023 -0.00017 -0.00006
Tl10 0.00012 0.00000 -0.00016
Tl11 0.00002 0.00010 -0.00013
Tl12 -0.00048 0.00001 0.00010
Bi1 -0.00021 0.00169 0.00000
Bi2 -0.00023 -0.00006 -0.00009
Bi3 -0.00016 0.00762 0.00005
Bi4 0.00007 -0.00019 0.00002
Bi5 0.00021 0.00007 0.00008
Bi6 -0.00004 -0.00025 -0.00007
Bi7 0.00016 0.00015 0.00024
Bi8 -0.00036 0.00003 0.00027
Bi9 -0.00016 0.00015 -0.00012

Sb12 moved by -0.01473 0.00286 0.00000; energy -502522.502657
Sb1 -0.00857 -0.00002 0.00256
Sb2 -0.00061 0.00022 0.00061
Sb3 -0.00673 0.00037 -0.00132
Sb4 -0.00087 0.00019 -0.00019
Sb5 0.00029 0.00003 0.00017
Sb6 -0.00009 -0.00030 -0.00012
Sb7 0.00220 -0.00009 -0.00121
Sb8 0.00258 -0.00011 -0.00043
Sb9 0.00057 -0.00021 -0.00026
Sb10 0.00008 -0.00020 -0.00005
Sb11 -0.00008 -0.00005 -0.00014
Sb12 0.08626 -0.01285 -0.00457
Sb13 -0.00077 0.00008 -0.00052
Sb14 0.00170 0.00015 -0.00043
Sb15 -0.00101 0.00017 0.00019
Sb16 0.00499 -0.00076 -0.00061
Sb17 -0.02756 0.00959 0.02311
Sb18 0.00094 -0.00005 -0.00082
Sb19 0.00072 -0.00016 0.00021
Sb20 0.00034 -0.00002 0.00006
Sb21 -0.00855 -0.00005 0.00278
Sb22 0.00151 0.00001 -0.00045
Sb23 -0.00087 0.00016 0.00012
Sb24 -0.00565 0.00175 0.00179
Sb25 -0.00091 0.00020 0.00014
Sb26 0.00104 -0.00008 0.00059
Sb27 -0.03389 0.00151 -0.02313
Sb28 0.00102 -0.00079 0.00153
Sb29 0.00239 -0.00046 0.00013
Sb30 0.00072 0.00011 0.00013
Sb31 0.00018 -0.00001 0.00022
Sb32 -0.00031 0.00001 -0.00004
Sb33 -0.00026 0.00016 -0.00013
Sb34 0.00057 -0.00013 -0.00024
Sb35 -0.00014 0.00006 -0.00002
Sb36 0.00019 -0.00013 0.00009
Sb37 -0.00038 0.00006 0.00015
Sb38 -0.00041 0.00011 0.00011
Sb39 0.00057 0.00002 0.00008
Tl1 0.00032 0.00004 -0.00003
Tl2 0.00010 0.00002 -0.00019
Tl3 -0.00008 -0.00018 -0.00013
Tl4 -0.00011 -0.00016 -0.00014
Tl5 0.00009 0.00004 0.00008
Tl6 0.00000 0.00009 -0.00023
Tl7 0.00001 -0.00002 0.00008
Tl8 0.00029 0.00012 0.00001
Tl9 0.00027 -0.00016 -0.00003
Tl10 0.00009 -0.00002 -0.00009
Tl11 0.00001 0.00011 -0.00010
Tl12 -0.00053 0.00004 0.00006
Bi1 -0.00611 0.00034 -0.00394
Bi2 -0.00026 -0.00012 -0.00010
Bi3 -0.00498 0.00146 0.00436
Bi4 0.00024 -0.00005 -0.00010
Bi5 0.00018 0.00014 0.00012
Bi6 -0.00003 -0.00027 -0.00006
Bi7 0.00013 0.00012 0.00025
Bi8 -0.00042 0.00007 0.00029
Bi9 -0.00041 -0.00005 -0.00023

Sb12 moved by 0.01473 -0.00286 0.00000; energy -502522.502675
Sb1 0.00861 -0.00006 -0.00273
Sb2 0.00079 -0.00020 -0.00070
Sb3 0.00679 -0.00043 0.00133
Sb4 0.00062 -0.00021 0.00012
Sb5 0.00035 0.00000 0.00012
Sb6 0.00039 0.00022 0.00004
Sb7 -0.00198 0.00012 0.00139
Sb8 -0.00257 0.00018 0.00043
Sb9 -0.00051 0.00017 0.00024
Sb10 -0.00002 -0.00012 0.00012
Sb11 -0.00013 0.00004 0.00004
Sb12 -0.08484 0.01346 0.00661
Sb13 0.00077 -0.00004 0.00054
Sb14 -0.00170 -0.00010 0.00055
Sb15 0.00093 -0.00009 0.00008
Sb16 -0.00470 0.00070 0.00058
Sb17 0.02779 -0.01018 -0.02360
Sb18 -0.00066 0.00008 0.00089
Sb19 -0.00065 -0.00003 -0.00023
Sb20 -0.00035 -0.00003 -0.00008
Sb21 0.00831 0.00001 -0.00294
Sb22 -0.00162 -0.00002 0.00033
Sb23 0.00098 -0.00003 -0.00009
Sb24 0.00554 -0.00171 -0.00172
Sb25 0.00077 -0.00002 -0.00032
Sb26 -0.00083 0.00004 -0.00051
Sb27 0.03213 -0.00151 0.02180
Sb28 -0.00114 0.00079 -0.00157
Sb29 -0.00216 0.00047 -0.00001
Sb30 -0.00030 0.00017 0.00019
Sb31 -0.00007 -0.00005 0.00030
Sb32 0.00033 0.00001 -0.00024
Sb33 0.00025 0.00016 0.00003
Sb34 -0.00064 0.00004 0.00043
Sb35 -0.00016 -0.00006 -0.00011
Sb36 -0.00044 0.00006 -0.00026
Sb37 0.00039 0.00002 0.00007
Sb38 0.00011 -0.00003 -0.00016
Sb39 -0.00070 0.00002 0.00010
Tl1 0.00047 0.00009 -0.00013
Tl2 0.00023 0.00013 -0.00008
Tl3 -0.00008 -0.00024 -0.00019
Tl4 -0.00021 -0.00019 -0.00026
Tl5 -0.00003 0.00005 0.00012
Tl6 -0.00003 0.00011 -0.00020
Tl7 -0.00011 -0.00006 0.00005
Tl8 0.00013 0.00013 0.00009
Tl9 0.00014 -0.00019 0.00002
Tl10 0.00021 -0.00003 -0.00017
Tl11 0.00006 0.00010 -0.00015
Tl12 -0.00047 0.00005 0.00006
Bi1 0.00575 -0.00025 0.00380
Bi2 -0.00013 -0.00011 -0.00002
Bi3 0.00470 -0.00138 -0.00440
Bi4 -0.00017 -0.00001 0.00005
Bi5 0.00017 0.00005 0.00012
Bi6 -0.00014 -0.00028 -0.00010
Bi7 0.00016 0.00019 0.00019
Bi8 -0.00040 0.00009 0.00016
Bi9 0.00008 -0.00006 -0.00002

Sb12 moved by -0.00180 0.00083 -0.01487; energy -502522.502676
Sb1 0.00157 -0.00005 0.00783
Sb2 -0.00017 0.00014 -0.00078
Sb3 -0.00525 0.00005 -0.00237
Sb4 0.00029 -0.00002 -0.00085
Sb5 0.00037 0.00005 0.00012
Sb6 0.00004 -0.00006 0.00100
Sb7 -0.00078 0.00003 -0.00370
Sb8 -0.00028 0.00009 -0.00130
Sb9 -0.00004 -0.00006 0.00044
Sb10 0.00006 -0.00011 0.00029
Sb11 -0.00006 -0.00009 0.00008
Sb12 0.00488 -0.00413 0.08591
Sb13 0.00014 0.00007 -0.00061
Sb14 -0.00035 -0.00004 -0.00179
Sb15 -0.00019 0.00000 -0.00018
Sb16 0.00021 -0.00025 0.00188
Sb17 0.02122 0.00324 -0.05137
Sb18 -0.00032 0.00011 -0.00047
Sb19 0.00027 -0.00007 0.00026
Sb20 0.00014 0.00001 0.00016
Sb21 0.00180 -0.00010 0.00775
Sb22 -0.00007 -0.00003 -0.00095
Sb23 -0.00009 0.00007 -0.00024
Sb24 0.00410 0.00040 -0.00410
Sb25 -0.00082 0.00015 -0.00069
Sb26 0.00093 -0.00002 0.00128
Sb27 -0.02789 0.00051 -0.03045
Sb28 0.00150 -0.00019 -0.00343
Sb29 0.00047 -0.00012 0.00264
Sb30 0.00037 0.00010 0.00047
Sb31 0.00008 -0.00007 0.00013
Sb32 -0.00004 0.00002 -0.00022
Sb33 0.00002 0.00019 -0.00016
Sb34 -0.00027 -0.00010 0.00032
Sb35 -0.00011 0.00008 -0.00038
Sb36 0.00011 -0.00010 0.00019
Sb37 -0.00009 0.00005 0.00000
Sb38 -0.00030 0.00006 -0.00014
Sb39 0.00014 0.00000 0.00039
Tl1 0.00045 0.00003 -0.00021
Tl2 0.00031 0.00004 -0.00012
Tl3 -0.00009 -0.00021 -0.00012
Tl4 -0.00019 -0.00020 -0.00016
Tl5 0.00006 0.00004 0.00004
Tl6 0.00001 0.00011 -0.00020
Tl7 -0.00006 -0.00006 0.00010
Tl8 0.00024 0.00014 0.00001
Tl9 0.00018 -0.00018 0.00007
Tl10 0.00010 -0.00001 -0.00012
Tl11 -0.00004 0.00014 -0.00009
Tl12 -0.00054 0.00000 0.00006
Bi1 -0.00230 0.00007 -0.00276
Bi2 -0.00028 -0.00008 -0.00007
Bi3 0.00093 0.00039 -0.00383
Bi4 0.00000 -0.00001 0.00016
Bi5 0.00019 0.00010 0.00015
Bi6 -0.00005 -0.00026 -0.00008
Bi7 0.00021 0.00018 0.00018
Bi8 -0.00048 0.00007 0.00024
Bi9 -0.00023 -0.00009 -0.00019

Sb12 moved by 0.00180 -0.00083 0.01487; energy -502522.502670
Sb1 -0.00172 0.00000 -0.00783
Sb2 0.00034 -0.00011 0.00070
Sb3 0.00531 -0.00011 0.00242
Sb4 -0.00054 0.00000 0.00079
Sb5 0.00027 -0.00001 0.00017
Sb6 0.00027 -0.00003 -0.00108
Sb7 0.00100 -0.00001 0.00380
Sb8 0.00030 -0.00003 0.00130
Sb9 0.00008 0.00002 -0.00049
Sb10 0.00000 -0.00020 -0.00022
Sb11 -0.00014 0.00007 -0.00017
Sb12 -0.00467 0.00395 -0.08517
Sb13 -0.00013 -0.00002 0.00063
Sb14 0.00041 0.00009 0.00204
Sb15 0.00010 0.00008 0.00045
Sb16 0.00008 0.00019 -0.00192
Sb17 -0.02041 -0.00302 0.05108
Sb18 0.00050 -0.00007 0.00048
Sb19 -0.00020 -0.00012 -0.00030
Sb20 -0.00015 -0.00006 -0.00019
Sb21 -0.00179 0.00005 -0.00780
Sb22 -0.00006 0.00003 0.00079
Sb23 0.00019 0.00005 0.00027
Sb24 -0.00427 -0.00040 0.00425
Sb25 0.00068 0.00003 0.00052
Sb26 -0.00071 -0.00003 -0.00120
Sb27 0.02683 -0.00048 0.02992
Sb28 -0.00163 0.00014 0.00344
Sb29 -0.00023 0.00013 -0.00255
Sb30 0.00005 0.00019 -0.00015
Sb31 0.00003 0.00000 0.00039
Sb32 0.00005 0.00000 -0.00005
Sb33 -0.00003 0.00013 0.00007
Sb34 0.00020 0.00000 -0.00013
Sb35 -0.00019 -0.00008 0.00026
Sb36 -0.00036 0.00003 -0.00037
Sb37 0.00010 0.00003 0.00022
Sb38 0.00000 0.00002 0.00009
Sb39 -0.00027 0.00003 -0.00021
Tl1 0.00034 0.00011 0.00005
Tl2 0.00002 0.00010 -0.00016
Tl3 -0.00007 -0.00022 -0.00020
Tl4 -0.00013 -0.00015 -0.00024
Tl5 0.00000 0.00005 0.00016
Tl6 -0.00004 0.00009 -0.00023
Tl7 -0.00004 -0.00001 0.00003
Tl8 0.00019 0.00011 0.00008
Tl9 0.00024 -0.00017 -0.00009
Tl10 0.00020 -0.00004 -0.00014
Tl11 0.00011 0.00006 -0.00016
Tl12 -0.00046 0.00009 0.00005
Bi1 0.00195 0.00002 0.00263
Bi2 -0.00010 -0.00016 -0.00005
Bi3 -0.00125 -0.00032 0.00382
Bi4 0.00006 -0.00006 -0.00021
Bi5 0.00017 0.00008 0.00009
Bi6 -0.00012 -0.00029 -0.00007
Bi7 0.00008 0.00013 0.00026
Bi8 -0.00035 0.00010 0.00021
Bi9 -0.00011 -0.00003 -0.00006

Sb13 moved by 0.00000 -0.01500 0.00000; energy -502522.502784
Sb1 -0.00005 -0.00056 0.00004
Sb2 0.00011 -0.00028 -0.00017
Sb3 -0.00006 -0.00017 -0.00005
Sb4 -0.00015 -0.00008 -0.00001
Sb5 0.00034 0.00002 0.00018
Sb6 0.00010 0.00074 0.00007
Sb7 0.00013 0.00065 0.00004
Sb8 -0.00004 0.00033 -0.00001
Sb9 0.00004 0.00000 -0.00003
Sb10 0.00009 -0.00016 0.00003
Sb11 -0.00018 0.00548 -0.00013
Sb12 -0.00016 -0.00065 0.00004
Sb13 -0.00074 0.06846 0.00061
Sb14 -0.00001 -0.00023 0.00006
Sb15 -0.00008 0.00001 0.00012
Sb16 0.00011 0.00049 0.00012
Sb17 -0.00001 0.00007 0.00018
Sb18 0.00011 0.00028 -0.00001
Sb19 0.00003 0.00002 -0.00002
Sb20 0.00005 -0.00001 0.00005
Sb21 -0.00004 -0.00113 0.00002
Sb22 -0.00005 -0.00894 -0.00011
Sb23 0.00004 -0.00004 0.00004
Sb24 -0.00003 -0.00032 0.00000
Sb25 -0.00014 -0.00004 -0.00012
Sb26 0.00004 0.00466 0.00013
Sb27 0.00014 0.00221 0.00003
Sb28 0.00003 0.00019 -0.00001
Sb29 0.00019 0.00010 0.00012
Sb30 0.00024 0.00019 0.00014
Sb31 0.00006 0.00129 0.00034
Sb32 0.00011 -0.00218 -0.00011
Sb33 -0.00004 0.00015 -0.00004
Sb34 -0.00012 0.00124 0.00015
Sb35 -0.00007 -0.00990 -0.00001
Sb36 0.00055 -0.05088 -0.00093
Sb37 0.00004 -0.00061 -0.00002
Sb38 -0.00021 -0.00002 -0.00003
Sb39 0.00007 -0.00727 0.00016
Tl1 0.00046 -0.00007 -0.00010
Tl2 0.00019 0.00011 -0.00013
Tl3 -0.00010 -0.00022 -0.00022
Tl4 -0.00017 -0.00018 -0.00018
Tl5 -0.00002 -0.00043 0.00007
Tl6 -0.00008 0.00013 -0.00019
Tl7 0.00000 -0.00003 0.00003
Tl8 0.00020 0.00015 0.00007
Tl9 0.00021 -0.00027 -0.00005
Tl10 0.00015 -0.00008 -0.00013
Tl11 0.00003 -0.00011 -0.00015
Tl12 -0.00045 0.00011 0.00014
Bi1 -0.00018 -0.00152 -0.00015
Bi2 -0.00022 -0.00046 -0.00013
Bi3 -0.00007 -0.00059 -0.00010
Bi4 -0.00003 0.00028 0.00002
Bi5 0.00015 0.00013 0.00011
Bi6 -0.00008 -0.00028 -0.00005
Bi7 0.00022 0.00010 0.00027
Bi8 -0.00045 0.00013 0.00016
Bi9 -0.00021 -0.00005 -0.00015

Sb13 moved by 0.00000 0.01500 0.00000; energy -502522.502817
Sb1 -0.00009 0.00052 -0.00007
Sb2 0.00005 0.00031 0.00005
Sb3 0.00002 0.00011 0.00002
Sb4 -0.00011 0.00006 -0.00007
Sb5 0.00030 0.00002 0.00012
Sb6 0.00017 -0.00082 -0.00014
Sb7 0.00010 -0.00063 0.00004
Sb8 0.00006 -0.00027 0.00003
Sb9 0.00002 -0.00005 0.00002
Sb10 -0.00002 -0.00015 0.00004
Sb11 -0.00003 -0.00550 0.00001
Sb12 -0.00003 0.00065 0.00000
Sb13 -0.00088 -0.06842 0.00119
Sb14 0.00002 0.00028 0.00005
Sb15 -0.00001 0.00007 0.00014
Sb16 0.00018 -0.00055 -0.00016
Sb17 0.00006 -0.00006 0.00004
Sb18 -0.00001 -0.00025 -0.00004
Sb19 0.00004 -0.00021 0.00000
Sb20 -0.00006 -0.00004 -0.00008
Sb21 -0.00002 0.00109 -0.00007
Sb22 -0.00011 0.00894 0.00004
Sb23 0.00000 0.00017 -0.00004
Sb24 -0.00008 0.00034 0.00000
Sb25 -0.00001 0.00022 -0.00006
Sb26 0.00013 -0.00471 0.00003
Sb27 0.00004 -0.00219 0.00001
Sb28 -0.00008 -0.00024 0.00000
Sb29 0.00006 -0.00010 0.00003
Sb30 0.00019 0.00009 0.00019
Sb31 0.00009 -0.00136 0.00019
Sb32 -0.00006 0.00219 -0.00016
Sb33 0.00003 0.00017 -0.00005
Sb34 0.00007 -0.00134 0.00008
Sb35 -0.00026 0.00990 -0.00005
Sb36 0.00078 0.05081 -0.00122
Sb37 -0.00003 0.00069 0.00019
Sb38 -0.00010 0.00009 -0.00002
Sb39 0.00002 0.00730 0.00012
Tl1 0.00034 0.00020 -0.00004
Tl2 0.00015 0.00003 -0.00014
Tl3 -0.00006 -0.00021 -0.00010
Tl4 -0.00016 -0.00017 -0.00022
Tl5 0.00009 0.00051 0.00015
Tl6 0.00005 0.00007 -0.00023
Tl7 -0.00009 -0.00004 0.00010
Tl8 0.00022 0.00011 0.00003
Tl9 0.00021 -0.00009 0.00004
Tl10 0.00016 0.00003 -0.00012
Tl11 0.00004 0.00031 -0.00009
Tl12 -0.00055 -0.00002 -0.00002
Bi1 -0.00026 0.00162 0.00000
Bi2 -0.00017 0.00023 -0.00003
Bi3 -0.00015 0.00066 0.00002
Bi4 0.00008 -0.00035 -0.00008
Bi5 0.00021 0.00005 0.00012
Bi6 -0.00010 -0.00027 -0.00009
Bi7 0.00007 0.00021 0.00016
Bi8 -0.00037 0.00003 0.00029
Bi9 -0.00013 -0.00007 -0.00010

Sb13 moved by -0.01473 0.00286 0.00000; energy -502522.502665
Sb1 -0.00101 0.00012 0.00000
Sb2 -0.00796 0.00001 0.00272
Sb3 -0.00033 -0.00002 0.00004
Sb4 -0.00022 -0.00004 0.00000
Sb5 0.00039 0.00012 0.00003
Sb6 0.00243 -0.00021 -0.00046
Sb7 0.00034 -0.00014 -0.00019
Sb8 0.00021 0.00000 -0.00009
Sb9 0.00026 -0.00003 0.00003
Sb10 0.00005 -0.00011 0.00008
Sb11 0.00495 -0.00097 -0.00066
Sb12 -0.00086 0.00008 0.00024
Sb13 0.08547 -0.01263 -0.00266
Sb14 -0.00045 0.00006 0.00000
Sb15 -0.00016 0.00004 0.00006
Sb16 0.00041 -0.00016 -0.00081
Sb17 0.00061 -0.00003 0.00020
Sb18 0.00042 0.00000 -0.00005
Sb19 0.00013 -0.00010 -0.00011
Sb20 -0.00002 0.00000 0.00000
Sb21 -0.00089 0.00018 -0.00022
Sb22 -0.00518 0.00175 0.00200
Sb23 -0.00760 0.00007 0.00230
Sb24 -0.00015 0.00007 0.00007
Sb25 -0.00020 0.00011 0.00002
Sb26 0.00141 -0.00090 0.00124
Sb27 0.00261 -0.00045 0.00025
Sb28 0.00033 -0.00004 0.00011
Sb29 0.00016 0.00000 0.00007
Sb30 0.00032 0.00014 0.00012
Sb31 -0.00004 -0.00036 0.00068
Sb32 -0.00738 0.00041 -0.00468
Sb33 0.00002 0.00014 -0.00005
Sb34 0.00251 -0.00030 -0.00110
Sb35 -0.00577 0.00194 0.00523
Sb36 -0.02647 0.00934 0.02146
Sb37 0.00155 0.00020 -0.00062
Sb38 -0.00024 0.00003 0.00001
Sb39 -0.03419 0.00145 -0.02269
Tl1 0.00017 0.00003 -0.00011
Tl2 0.00013 0.00008 -0.00037
Tl3 -0.00002 -0.00022 -0.00015
Tl4 -0.00009 -0.00018 -0.00018
Tl5 -0.00007 0.00014 0.00065
Tl6 0.00004 0.00009 -0.00020
Tl7 -0.00003 -0.00008 0.00001
Tl8 0.00014 0.00011 0.00008
Tl9 0.00025 -0.00020 -0.00001
Tl10 0.00010 -0.00003 -0.00007
Tl11 -0.00012 0.00015 -0.00004
Tl12 -0.00059 0.00006 -0.00001
Bi1 -0.00625 0.00038 -0.00188
Bi2 -0.00014 -0.00007 -0.00028
Bi3 0.00096 0.00015 -0.00096
Bi4 0.00059 -0.00014 0.00057
Bi5 0.00007 0.00009 0.00018
Bi6 0.00001 -0.00026 -0.00012
Bi7 0.00014 0.00013 0.00030
Bi8 -0.00051 0.00007 0.00027
Bi9 -0.00025 -0.00005 -0.00026

Sb13 moved by 0.01473 -0.00286 0.00000; energy -502522.502680
Sb1 0.00088 -0.00016 -0.00002
Sb2 0.00832 -0.00002 -0.00295
Sb3 0.00029 -0.00004 -0.00007
Sb4 -0.00004 0.00002 -0.00008
Sb5 0.00025 -0.00008 0.00027
Sb6 -0.00214 0.00012 0.00038
Sb7 -0.00011 0.00015 0.00027
Sb8 -0.00019 0.00006 0.00012
Sb9 -0.00021 -0.00001 -0.00005
Sb10 0.00001 -0.00020 -0.00001
Sb11 -0.00514 0.00095 0.00052
Sb12 0.00067 -0.00008 -0.00021
Sb13 -0.08391 0.01327 0.00467
Sb14 0.00046 -0.00001 0.00012
Sb15 0.00007 0.00004 0.00021
Sb16 0.00008 0.00010 0.00098
Sb17 -0.00058 0.00004 0.00002
Sb18 -0.00032 0.00003 -0.00001
Sb19 -0.00006 -0.00009 0.00008
Sb20 0.00002 -0.00005 -0.00003
Sb21 0.00084 -0.00022 0.00018
Sb22 0.00508 -0.00172 -0.00201
Sb23 0.00752 0.00007 -0.00238
Sb24 0.00005 -0.00006 -0.00007
Sb25 0.00005 0.00007 -0.00021
Sb26 -0.00122 0.00089 -0.00120
Sb27 -0.00247 0.00047 -0.00022
Sb28 -0.00039 0.00000 -0.00012
Sb29 0.00009 0.00001 0.00008
Sb30 0.00011 0.00014 0.00021
Sb31 0.00015 0.00029 -0.00018
Sb32 0.00744 -0.00039 0.00443
Sb33 -0.00003 0.00018 -0.00005
Sb34 -0.00258 0.00020 0.00137
Sb35 0.00544 -0.00194 -0.00527
Sb36 0.02643 -0.01000 -0.02236
Sb37 -0.00155 -0.00012 0.00080
Sb38 -0.00007 0.00004 -0.00007
Sb39 0.03215 -0.00146 0.02150
Tl1 0.00063 0.00010 -0.00004
Tl2 0.00021 0.00007 0.00009
Tl3 -0.00014 -0.00021 -0.00017
Tl4 -0.00023 -0.00017 -0.00023
Tl5 0.00012 -0.00005 -0.00043
Tl6 -0.00007 0.00010 -0.00023
Tl7 -0.00007 0.00001 0.00013
Tl8 0.00028 0.00014 0.00002
Tl9 0.00016 -0.00016 0.00000
Tl10 0.00019 -0.00002 -0.00019
Tl11 0.00019 0.00006 -0.00021
Tl12 -0.00042 0.00003 0.00012
Bi1 0.00593 -0.00028 0.00175
Bi2 -0.00023 -0.00017 0.00015
Bi3 -0.00124 -0.00008 0.00084
Bi4 -0.00056 0.00008 -0.00061
Bi5 0.00028 0.00009 0.00006
Bi6 -0.00019 -0.00029 -0.00004
Bi7 0.00015 0.00017 0.00015
Bi8 -0.00031 0.00010 0.00017
Bi9 -0.00009 -0.00007 0.00001

Sb13 moved by -0.00180 0.00083 -0.01487; energy -502522.502665
Sb1 -0.00015 -0.00001 -0.00029
Sb2 0.00145 0.00002 0.00726
Sb3 0.00006 -0.00002 -0.00010
Sb4 -0.00012 0.00001 -0.00012
Sb5 0.00039 -0.00001 0.00014
Sb6 -0.00032 0.00000 -0.00135
Sb7 -0.00032 -0.00005 0.00029
Sb8 -0.00010 0.00001 0.00027
Sb9 0.00008 -0.00004 0.00013
Sb10 0.00002 -0.00017 0.00000
Sb11 0.00004 -0.00032 0.00273
Sb12 -0.00071 0.00005 -0.00051
Sb13 0.00680 -0.00409 0.08675
Sb14 -0.00005 0.00004 -0.00016
Sb15 0.00000 0.00003 0.00009
Sb16 -0.00106 0.00001 -0.00074
Sb17 0.00040 0.00001 0.00031
Sb18 0.00005 0.00004 0.00012
Sb19 -0.00006 -0.00011 0.00004
Sb20 -0.00001 0.00000 -0.00001
Sb21 0.00043 0.00003 -0.00092
Sb22 0.00368 0.00044 -0.00491
Sb23 0.00186 0.00000 0.00743
Sb24 -0.00003 0.00005 -0.00016
Sb25 -0.00008 0.00010 -0.00014
Sb26 0.00151 -0.00018 -0.00219
Sb27 0.00053 -0.00009 0.00270
Sb28 0.00008 -0.00009 0.00023
Sb29 0.00009 0.00000 0.00012
Sb30 0.00018 0.00010 0.00023
Sb31 0.00022 -0.00015 0.00169
Sb32 -0.00267 0.00007 -0.00353
Sb33 -0.00006 0.00017 -0.00004
Sb34 -0.00094 -0.00007 -0.00352
Sb35 0.00185 0.00056 -0.00502
Sb36 0.01981 0.00291 -0.04930
Sb37 -0.00048 0.00006 -0.00231
Sb38 -0.00005 0.00007 -0.00010
Sb39 -0.02739 0.00054 -0.02939
Tl1 0.00052 0.00003 -0.00073
Tl2 0.00021 0.00010 -0.00016
Tl3 -0.00001 -0.00019 -0.00015
Tl4 -0.00008 -0.00017 -0.00026
Tl5 -0.00026 0.00011 -0.00020
Tl6 -0.00001 0.00010 -0.00015
Tl7 -0.00006 -0.00005 0.00011
Tl8 0.00017 0.00013 0.00004
Tl9 0.00021 -0.00017 0.00000
Tl10 0.00014 -0.00003 -0.00018
Tl11 0.00012 0.00010 -0.00041
Tl12 -0.00042 0.00000 0.00042
Bi1 -0.00473 0.00010 -0.00269
Bi2 -0.00046 -0.00008 -0.00066
Bi3 -0.00036 0.00005 -0.00259
Bi4 0.00042 0.00001 0.00162
Bi5 0.00015 0.00015 0.00025
Bi6 -0.00002 -0.00028 -0.00015
Bi7 -0.00002 0.00012 0.00019
Bi8 -0.00030 0.00008 0.00011
Bi9 -0.00015 -0.00005 -0.00011

Sb13 moved by 0.00180 -0.00083 0.01487; energy -502522.502667
Sb1 0.00002 -0.00004 0.00026
Sb2 -0.00128 0.00000 -0.00734
Sb3 -0.00009 -0.00004 0.00008
Sb4 -0.00014 -0.00003 0.00004
Sb5 0.00024 0.00004 0.00015
Sb6 0.00061 -0.00008 0.00127
Sb7 0.00053 0.00006 -0.00022
Sb8 0.00012 0.00006 -0.00025
Sb9 -0.00002 0.00000 -0.00015
Sb10 0.00004 -0.00015 0.00007
Sb11 -0.00023 0.00030 -0.00290
Sb12 0.00053 -0.00005 0.00055
Sb13 -0.00641 0.00397 -0.08595
Sb14 0.00006 0.00001 0.00028
Sb15 -0.00009 0.00006 0.00018
Sb16 0.00145 -0.00007 0.00083
Sb17 -0.00037 0.00001 -0.00011
Sb18 0.00005 -0.00001 -0.00018
Sb19 0.00013 -0.00009 -0.00006
Sb20 0.00001 -0.00005 -0.00002
Sb21 -0.00048 -0.00008 0.00089
Sb22 -0.00383 -0.00046 0.00499
Sb23 -0.00169 0.00012 -0.00739
Sb24 -0.00008 -0.00004 0.00016
Sb25 -0.00008 0.00008 -0.00004
Sb26 -0.00133 0.00012 0.00226
Sb27 -0.00038 0.00012 -0.00270
Sb28 -0.00014 0.00004 -0.00025
Sb29 0.00016 0.00000 0.00003
Sb30 0.00025 0.00017 0.00010
Sb31 -0.00011 0.00008 -0.00120
Sb32 0.00275 -0.00005 0.00330
Sb33 0.00005 0.00015 -0.00006
Sb34 0.00085 -0.00003 0.00370
Sb35 -0.00221 -0.00055 0.00502
Sb36 -0.01926 -0.00278 0.04854
Sb37 0.00045 0.00002 0.00244
Sb38 -0.00026 0.00001 0.00004
Sb39 0.02602 -0.00051 0.02897
Tl1 0.00028 0.00011 0.00059
Tl2 0.00012 0.00005 -0.00011
Tl3 -0.00015 -0.00024 -0.00016
Tl4 -0.00024 -0.00018 -0.00014
Tl5 0.00032 -0.00003 0.00042
Tl6 -0.00002 0.00010 -0.00028
Tl7 -0.00004 -0.00002 0.00003
Tl8 0.00025 0.00013 0.00006
Tl9 0.00021 -0.00019 -0.00001
Tl10 0.00016 -0.00002 -0.00007
Tl11 -0.00005 0.00010 0.00016
Tl12 -0.00058 0.00009 -0.00031
Bi1 0.00441 0.00000 0.00259
Bi2 0.00008 -0.00015 0.00053
Bi3 0.00013 0.00003 0.00262
Bi4 -0.00038 -0.00008 -0.00167
Bi5 0.00020 0.00003 -0.00001
Bi6 -0.00015 -0.00027 0.00000
Bi7 0.00031 0.00019 0.00025
Bi8 -0.00052 0.00009 0.00034
Bi9 -0.00018 -0.00006 -0.00014

Sb14 moved by 0.00000 -0.01500 0.00000; energy -502522.502777
Sb1 -0.00006 -0.00944 -0.00013
Sb2 0.00014 -0.00033 -0.00007
Sb3 -0.00005 -0.00016 -0.00014
Sb4 -0.00008 -0.00199 -0.00007
Sb5 0.00036 0.00003 0.00013
Sb6 0.00011 0.00036 0.00000
Sb7 0.00013 0.00501 0.00005
Sb8 -0.00001 0.00111 0.00012
Sb9 -0.00001 0.00032 0.00008
Sb10 0.00000 0.00064 0.00002
Sb11 -0.00014 0.00012 -0.00004
Sb12 -0.00004 -0.00038 -0.00010
Sb13 -0.00002 -0.00023 0.00001
Sb14 -0.00077 0.07039 0.00066
Sb15 0.00003 -0.00023 0.00015
Sb16 0.00010 0.00061 0.00004
Sb17 -0.00002 0.00049 0.00013
Sb18 0.00069 -0.05231 -0.00073
Sb19 0.00002 0.00351 0.00015
Sb20 0.00001 0.00024 0.00005
Sb21 0.00001 -0.00209 -0.00010
Sb22 -0.00004 -0.00059 -0.00003
Sb23 0.00007 -0.00008 0.00001
Sb24 -0.00005 -0.00023 -0.00012
Sb25 -0.00011 -0.00896 -0.00012
Sb26 0.00011 0.00037 0.00002
Sb27 0.00006 0.00152 0.00005
Sb28 0.00009 -0.00741 0.00013
Sb29 0.00011 0.00080 0.00014
Sb30 0.00021 0.00265 0.00014
Sb31 0.00005 0.00004 0.00024
Sb32 -0.00003 -0.00010 -0.00012
Sb33 0.00002 -0.00056 -0.00003
Sb34 -0.00003 0.00017 0.00009
Sb35 -0.00014 -0.00013 -0.00005
Sb36 -0.00014 0.00018 -0.00006
Sb37 0.00002 -0.00002 0.00007
Sb38 -0.00017 -0.00126 0.00006
Sb39 -0.00005 0.00011 0.00012
Tl1 0.00042 0.00007 -0.00009
Tl2 0.00016 0.00004 -0.00014
Tl3 -0.00007 -0.00014 -0.00015
Tl4 -0.00018 -0.00021 -0.00019
Tl5 0.00005 0.00003 0.00009
Tl6 -0.00006 0.00011 -0.00022
Tl7 -0.00007 0.00000 0.00006
Tl8 0.00020 0.00014 0.00004
Tl9 0.00020 -0.00008 0.00002
Tl10 0.00017 -0.00002 -0.00014
Tl11 0.00004 0.00011 -0.00013
Tl12 -0.00048 0.00003 0.00004
Bi1 -0.00019 -0.00100 -0.00013
Bi2 -0.00018 -0.00012 -0.00009
Bi3 -0.00010 -0.00049 -0.00009
Bi4 0.00004 -0.00002 -0.00001
Bi5 0.00015 0.00005 0.00015
Bi6 -0.00005 -0.00023 -0.00006
Bi7 0.00014 0.00012 0.00028
Bi8 -0.00042 0.00002 0.00017
Bi9 -0.00016 -0.00058 -0.00012

Sb14 moved by 0.00000 0.01500 0.00000; energy -502522.502798
Sb1 -0.00009 0.00940 0.00019
Sb2 0.00006 0.00036 -0.00004
Sb3 -0.00002 0.00010 0.00009
Sb4 -0.00022 0.00197 0.00000
Sb5 0.00028 0.00001 0.00016
Sb6 0.00018 -0.00044 -0.00006
Sb7 0.00008 -0.00500 -0.00002
Sb8 0.00005 -0.00104 -0.00006
Sb9 0.00009 -0.00036 -0.00017
Sb10 0.00008 -0.00096 0.00004
Sb11 -0.00007 -0.00014 -0.00004
Sb12 -0.00014 0.00039 0.00008
Sb13 0.00001 0.00027 0.00000
Sb14 -0.00084 -0.07034 0.00127
Sb15 -0.00006 0.00032 0.00016
Sb16 0.00017 -0.00067 -0.00002
Sb17 0.00005 -0.00048 0.00006
Sb18 0.00099 0.05235 -0.00133
Sb19 -0.00001 -0.00370 -0.00006
Sb20 0.00000 -0.00029 -0.00008
Sb21 -0.00003 0.00205 0.00007
Sb22 -0.00006 0.00058 -0.00006
Sb23 0.00004 0.00021 0.00001
Sb24 -0.00014 0.00025 0.00008
Sb25 -0.00013 0.00915 -0.00004
Sb26 0.00014 -0.00042 0.00006
Sb27 0.00014 -0.00149 0.00003
Sb28 0.00007 0.00736 -0.00004
Sb29 0.00012 -0.00080 -0.00001
Sb30 0.00023 -0.00238 0.00018
Sb31 0.00007 -0.00011 0.00028
Sb32 0.00004 0.00012 -0.00016
Sb33 -0.00004 0.00088 -0.00006
Sb34 -0.00005 -0.00026 0.00011
Sb35 -0.00016 0.00014 -0.00007
Sb36 -0.00010 -0.00025 -0.00010
Sb37 -0.00001 0.00009 0.00014
Sb38 -0.00015 0.00134 -0.00011
Sb39 -0.00008 -0.00008 0.00006
Tl1 0.00038 0.00006 -0.00007
Tl2 0.00018 0.00011 -0.00013
Tl3 -0.00009 -0.00029 -0.00017
Tl4 -0.00014 -0.00014 -0.00021
Tl5 0.00001 0.00006 0.00011
Tl6 0.00003 0.00008 -0.00021
Tl7 -0.00003 -0.00008 0.00007
Tl8 0.00022 0.00011 0.00006
Tl9 0.00022 -0.00028 -0.00003
Tl10 0.00013 -0.00003 -0.00012
Tl11 0.00003 0.00009 -0.00012
Tl12 -0.00052 0.00006 0.00007
Bi1 -0.00022 0.00109 -0.00004
Bi2 -0.00020 -0.00011 -0.00003
Bi3 -0.00014 0.00056 -0.00003
Bi4 0.00003 -0.00005 -0.00003
Bi5 0.00021 0.00013 0.00009
Bi6 -0.00013 -0.00032 -0.00009
Bi7 0.00016 0.00019 0.00016
Bi8 -0.00040 0.00015 0.00027
Bi9 -0.00019 0.00047 -0.00010

Sb14 moved by -0.01473 0.00286 0.00000; energy -502522.502656
Sb1 -0.00599 0.00180 0.00518
Sb2 0.00004 0.00007 -0.00007
Sb3 -0.00805 -0.00003 0.00274
Sb4 -0.00727 0.00038 -0.00179
Sb5 0.00023 0.00010 -0.00008
Sb6 0.00075 -0.00015 -0.00032
Sb7 0.00533 -0.00093 -0.00069
Sb8 0.00254 -0.00014 -0.00104
Sb9 0.00097 -0.00010 -0.00048
Sb10 0.00039 -0.00035 -0.00034
Sb11 -0.00001 -0.00005 -0.00015
Sb12 0.00159 0.00013 -0.00057
Sb13 -0.00046 0.00006 0.00001
Sb14 0.08677 -0.01303 -0.00416
Sb15 0.00152 0.00007 -0.00070
Sb16 0.00045 -0.00016 0.00022
Sb17 0.00106 -0.00011 0.00059
Sb18 -0.02701 0.00962 0.02220
Sb19 0.00091 -0.00069 0.00186
Sb20 0.00053 -0.00004 0.00031
Sb21 -0.00697 0.00035 -0.00435
Sb22 -0.00089 0.00014 0.00000
Sb23 -0.00023 0.00009 0.00008
Sb24 -0.00830 0.00003 0.00268
Sb25 -0.00579 0.00179 0.00169
Sb26 0.00073 -0.00010 0.00014
Sb27 0.00030 -0.00036 0.00014
Sb28 -0.03447 0.00139 -0.02276
Sb29 0.00267 -0.00015 -0.00038
Sb30 0.00298 -0.00030 0.00054
Sb31 0.00000 -0.00007 0.00033
Sb32 -0.00001 0.00005 -0.00019
Sb33 -0.00084 0.00033 0.00000
Sb34 0.00005 -0.00006 0.00006
Sb35 -0.00029 -0.00001 0.00000
Sb36 0.00018 -0.00006 -0.00012
Sb37 -0.00014 0.00005 0.00013
Sb38 -0.00112 0.00026 -0.00051
Sb39 0.00012 0.00000 0.00008
Tl1 0.00039 0.00004 -0.00007
Tl2 0.00015 0.00013 -0.00011
Tl3 0.00010 -0.00023 -0.00014
Tl4 -0.00013 -0.00018 -0.00019
Tl5 0.00006 0.00004 0.00017
Tl6 0.00004 0.00004 -0.00026
Tl7 -0.00011 -0.00006 0.00016
Tl8 0.00024 0.00007 0.00008
Tl9 0.00032 -0.00016 -0.00008
Tl10 0.00010 0.00000 -0.00005
Tl11 0.00012 0.00013 -0.00011
Tl12 -0.00051 0.00004 0.00009
Bi1 -0.00097 0.00029 0.00035
Bi2 -0.00022 -0.00014 -0.00021
Bi3 -0.00074 0.00013 -0.00064
Bi4 0.00016 -0.00001 -0.00006
Bi5 0.00005 0.00007 0.00009
Bi6 -0.00006 -0.00025 -0.00003
Bi7 -0.00008 0.00014 0.00049
Bi8 -0.00022 0.00011 0.00039
Bi9 -0.00098 -0.00001 -0.00018

Sb14 moved by 0.01473 -0.00286 0.00000; energy -502522.502670
Sb1 0.00584 -0.00185 -0.00513
Sb2 0.00015 -0.00004 -0.00004
Sb3 0.00817 -0.00006 -0.00290
Sb4 0.00713 -0.00040 0.00177
Sb5 0.00041 -0.00006 0.00038
Sb6 -0.00046 0.00007 0.00026
Sb7 -0.00511 0.00095 0.00074
Sb8 -0.00252 0.00021 0.00113
Sb9 -0.00072 0.00006 0.00059
Sb10 -0.00032 0.00003 0.00040
Sb11 -0.00019 0.00004 0.00006
Sb12 -0.00180 -0.00013 0.00056
Sb13 0.00045 -0.00001 0.00001
Sb14 -0.08511 0.01368 0.00626
Sb15 -0.00163 0.00001 0.00097
Sb16 -0.00018 0.00010 -0.00020
Sb17 -0.00106 0.00013 -0.00036
Sb18 0.02729 -0.01017 -0.02296
Sb19 -0.00090 0.00055 -0.00192
Sb20 -0.00055 -0.00001 -0.00033
Sb21 0.00696 -0.00040 0.00434
Sb22 0.00079 -0.00014 -0.00009
Sb23 0.00034 0.00004 -0.00005
Sb24 0.00800 0.00000 -0.00279
Sb25 0.00563 -0.00157 -0.00182
Sb26 -0.00049 0.00006 -0.00007
Sb27 -0.00013 0.00039 -0.00010
Sb28 0.03246 -0.00148 0.02138
Sb29 -0.00243 0.00015 0.00051
Sb30 -0.00259 0.00057 -0.00024
Sb31 0.00011 0.00000 0.00019
Sb32 0.00003 -0.00004 -0.00009
Sb33 0.00083 -0.00001 -0.00008
Sb34 -0.00013 -0.00004 0.00013
Sb35 -0.00001 0.00001 -0.00013
Sb36 -0.00041 -0.00001 -0.00004
Sb37 0.00015 0.00002 0.00008
Sb38 0.00081 -0.00018 0.00046
Sb39 -0.00025 0.00003 0.00010
Tl1 0.00041 0.00009 -0.00009
Tl2 0.00018 0.00001 -0.00016
Tl3 -0.00026 -0.00020 -0.00018
Tl4 -0.00019 -0.00017 -0.00021
Tl5 0.00000 0.00004 0.00003
Tl6 -0.00007 0.00015 -0.00017
Tl7 0.00001 -0.00002 -0.00004
Tl8 0.00018 0.00018 0.00001
Tl9 0.00009 -0.00020 0.00007
Tl10 0.00020 -0.00005 -0.00021
Tl11 -0.00005 0.00007 -0.00014
Tl12 -0.00049 0.00005 0.00002
Bi1 0.00056 -0.00020 -0.00051
Bi2 -0.00017 -0.00010 0.00009
Bi3 0.00049 -0.00006 0.00052
Bi4 -0.00010 -0.00006 0.00002
Bi5 0.00030 0.00012 0.00015
Bi6 -0.00011 -0.00029 -0.00012
Bi7 0.00037 0.00017 -0.00005
Bi8 -0.00060 0.00005 0.00006
Bi9 0.00067 -0.00010 -0.00006

Sb14 moved by -0.00180 0.00083 -0.01487; energy -502522.502674
Sb1 0.00114 0.00037 -0.00427
Sb2 0.00017 0.00003 -0.00026
Sb3 0.00167 -0.00011 0.00736
Sb4 -0.00550 0.00000 -0.00273
Sb5 0.00046 0.00007 0.00015
Sb6 -0.00013 -0.00004 0.00017
Sb7 0.00025 -0.00019 0.00173
Sb8 -0.00063 0.00007 -0.00324
Sb9 -0.00054 0.00007 -0.00061
Sb10 -0.00029 -0.00024 0.00028
Sb11 -0.00009 -0.00002 0.00007
Sb12 -0.00042 -0.00001 -0.00195
Sb13 -0.00012 0.00004 -0.00020
Sb14 0.00538 -0.00423 0.08676
Sb15 -0.00045 -0.00006 -0.00200
Sb16 0.00043 -0.00008 0.00042
Sb17 0.00064 -0.00002 0.00143
Sb18 0.02033 0.00337 -0.05043
Sb19 0.00150 -0.00014 -0.00328
Sb20 0.00042 0.00007 0.00057
Sb21 -0.00220 0.00001 -0.00275
Sb22 -0.00001 0.00001 -0.00027
Sb23 0.00008 0.00002 -0.00010
Sb24 0.00158 -0.00009 0.00724
Sb25 0.00411 0.00045 -0.00459
Sb26 0.00022 -0.00004 0.00043
Sb27 0.00015 -0.00001 0.00123
Sb28 -0.02729 0.00043 -0.02956
Sb29 -0.00016 0.00009 -0.00118
Sb30 0.00078 0.00002 0.00295
Sb31 0.00000 -0.00006 0.00036
Sb32 0.00008 0.00001 -0.00031
Sb33 -0.00010 0.00019 -0.00044
Sb34 -0.00007 -0.00006 0.00025
Sb35 -0.00009 0.00001 -0.00018
Sb36 -0.00012 -0.00003 0.00012
Sb37 -0.00007 -0.00003 0.00010
Sb38 0.00020 0.00008 -0.00105
Sb39 -0.00008 0.00008 0.00003
Tl1 0.00040 0.00007 -0.00009
Tl2 0.00012 0.00012 -0.00012
Tl3 -0.00002 -0.00022 -0.00013
Tl4 -0.00018 -0.00018 -0.00017
Tl5 0.00002 0.00008 0.00000
Tl6 -0.00007 0.00002 -0.00024
Tl7 -0.00006 -0.00005 0.00021
Tl8 0.00022 0.00007 0.00010
Tl9 0.00028 -0.00015 0.00007
Tl10 0.00019 0.00002 -0.00018
Tl11 0.00007 0.00010 -0.00012
Tl12 -0.00048 0.00003 0.00002
Bi1 -0.00046 0.00012 -0.00082
Bi2 -0.00019 -0.00018 -0.00008
Bi3 -0.00009 0.00008 -0.00071
Bi4 0.00009 0.00002 -0.00003
Bi5 0.00010 0.00010 0.00018
Bi6 0.00000 -0.00029 -0.00016
Bi7 0.00016 0.00016 0.00033
Bi8 -0.00049 0.00014 0.00036
Bi9 -0.00083 -0.00010 -0.00068

Sb14 moved by 0.00180 -0.00083 0.01487; energy -502522.502660
Sb1 -0.00132 -0.00041 0.00435
Sb2 0.00002 0.00000 0.00015
Sb3 -0.00173 0.00005 -0.00736
Sb4 0.00535 -0.00002 0.00274
Sb5 0.00018 -0.00004 0.00014
Sb6 0.00042 -0.00004 -0.00024
Sb7 -0.00002 0.00021 -0.00172
Sb8 0.00063 -0.00001 0.00325
Sb9 0.00069 -0.00012 0.00065
Sb10 0.00034 -0.00008 -0.00023
Sb11 -0.00011 0.00001 -0.00017
Sb12 0.00018 0.00002 0.00190
Sb13 0.00011 0.00001 0.00022
Sb14 -0.00500 0.00410 -0.08593
Sb15 0.00040 0.00014 0.00242
Sb16 -0.00016 0.00002 -0.00041
Sb17 -0.00062 0.00004 -0.00122
Sb18 -0.01946 -0.00313 0.04983
Sb19 -0.00149 -0.00006 0.00327
Sb20 -0.00042 -0.00012 -0.00061
Sb21 0.00220 -0.00005 0.00276
Sb22 -0.00010 -0.00001 0.00018
Sb23 0.00003 0.00011 0.00013
Sb24 -0.00163 0.00010 -0.00723
Sb25 -0.00434 -0.00028 0.00456
Sb26 0.00002 0.00000 -0.00036
Sb27 0.00003 0.00004 -0.00119
Sb28 0.02605 -0.00048 0.02900
Sb29 0.00040 -0.00009 0.00131
Sb30 -0.00037 0.00026 -0.00269
Sb31 0.00011 -0.00001 0.00016
Sb32 -0.00007 0.00001 0.00004
Sb33 0.00009 0.00013 0.00035
Sb34 -0.00001 -0.00004 -0.00006
Sb35 -0.00021 0.00000 0.00006
Sb36 -0.00012 -0.00005 -0.00028
Sb37 0.00008 0.00010 0.00011
Sb38 -0.00051 -0.00001 0.00101
Sb39 -0.00005 -0.00006 0.00014
Tl1 0.00040 0.00006 -0.00007
Tl2 0.00022 0.00002 -0.00016
Tl3 -0.00014 -0.00021 -0.00019
Tl4 -0.00014 -0.00017 -0.00024
Tl5 0.00005 0.00001 0.00020
Tl6 0.00004 0.00017 -0.00019
Tl7 -0.00004 -0.00002 -0.00009
Tl8 0.00021 0.00019 0.00000
Tl9 0.00013 -0.00021 -0.00008
Tl10 0.00011 -0.00007 -0.00008
Tl11 0.00000 0.00010 -0.00013
Tl12 -0.00052 0.00006 0.00009
Bi1 0.00004 -0.00002 0.00067
Bi2 -0.00019 -0.00005 -0.00004
Bi3 -0.00015 -0.00001 0.00059
Bi4 -0.00003 -0.00009 -0.00001
Bi5 0.00026 0.00009 0.00006
Bi6 -0.00018 -0.00026 0.00001
Bi7 0.00013 0.00015 0.00011
Bi8 -0.00032 0.00002 0.00009
Bi9 0.00051 -0.00001 0.00045

Sb15 moved by 0.00000 -0.01500 0.00000; energy -502522.502775
Sb1 -0.00014 -0.00068 -0.00003
Sb2 0.00006 -0.00009 -0.00006
Sb3 -0.00001 -0.00961 -0.00005
Sb4 -0.00024 0.00002 -0.00013
Sb5 0.00043 0.00009 0.00013
Sb6 0.00019 0.00016 -0.00002
Sb7 0.00015 0.00082 0.00000
Sb8 0.00001 0.00491 0.00010
Sb9 0.00078 -0.05163 -0.00082
Sb10 0.00000 0.00019 0.00006
Sb11 -0.00010 -0.00001 -0.00002
Sb12 -0.00010 -0.00067 -0.00007
Sb13 -0.00001 0.00000 -0.00001
Sb14 -0.00001 -0.00025 -0.00008
Sb15 -0.00082 0.07037 0.00093
Sb16 0.00016 0.00015 0.00003
Sb17 0.00006 0.00054 0.00013
Sb18 0.00011 0.00069 -0.00003
Sb19 0.00021 -0.00770 0.00011
Sb20 -0.00005 0.00216 0.00011
Sb21 -0.00003 -0.00135 -0.00015
Sb22 -0.00009 -0.00014 -0.00006
Sb23 0.00002 0.00003 -0.00001
Sb24 -0.00006 -0.00188 -0.00008
Sb25 -0.00013 0.00018 -0.00014
Sb26 0.00016 0.00005 0.00009
Sb27 0.00008 0.00053 0.00006
Sb28 -0.00003 0.00150 0.00008
Sb29 0.00013 0.00094 0.00010
Sb30 0.00021 0.00105 0.00021
Sb31 0.00008 0.00000 0.00022
Sb32 -0.00004 -0.00004 -0.00012
Sb33 0.00002 -0.00040 -0.00006
Sb34 0.00001 0.00002 0.00010
Sb35 -0.00015 0.00001 -0.00006
Sb36 -0.00010 -0.00004 -0.00009
Sb37 0.00001 0.00003 0.00008
Sb38 -0.00014 -0.00151 -0.00001
Sb39 -0.00004 0.00005 0.00013
Tl1 0.00042 0.00012 -0.00007
Tl2 0.00019 0.00003 -0.00013
Tl3 -0.00007 -0.00043 -0.00016
Tl4 -0.00017 -0.00020 -0.00019
Tl5 0.00004 0.00005 0.00010
Tl6 0.00000 0.00005 -0.00025
Tl7 -0.00007 0.00003 0.00005
Tl8 0.00018 0.00010 0.00005
Tl9 0.00019 -0.00002 -0.00001
Tl10 0.00016 -0.00007 -0.00010
Tl11 0.00002 0.00014 -0.00012
Tl12 -0.00046 0.00000 0.00004
Bi1 -0.00021 -0.00020 -0.00008
Bi2 -0.00024 -0.00014 -0.00004
Bi3 -0.00017 -0.00019 -0.00005
Bi4 0.00002 -0.00003 0.00000
Bi5 0.00019 0.00009 0.00013
Bi6 -0.00007 -0.00027 -0.00007
Bi7 0.00021 -0.00008 0.00020
Bi8 -0.00057 0.00030 0.00023
Bi9 -0.00018 -0.00776 -0.00010

Sb15 moved by 0.00000 0.01500 0.00000; energy -502522.502798
Sb1 0.00003 0.00063 0.00000
Sb2 0.00014 0.00012 -0.00005
Sb3 -0.00004 0.00955 0.00010
Sb4 -0.00006 -0.00004 0.00002
Sb5 0.00022 -0.00005 0.00018
Sb6 0.00010 -0.00024 -0.00004
Sb7 0.00007 -0.00080 0.00008
Sb8 -0.00001 -0.00484 -0.00012
Sb9 0.00085 0.05160 -0.00120
Sb10 0.00008 -0.00050 -0.00005
Sb11 -0.00011 -0.00001 -0.00007
Sb12 -0.00010 0.00067 0.00009
Sb13 0.00000 0.00005 0.00002
Sb14 0.00003 0.00030 0.00015
Sb15 -0.00085 -0.07030 0.00108
Sb16 0.00012 -0.00021 0.00000
Sb17 -0.00001 -0.00053 0.00009
Sb18 -0.00001 -0.00065 -0.00005
Sb19 0.00005 0.00751 -0.00004
Sb20 -0.00007 -0.00221 0.00009
Sb21 -0.00004 0.00130 0.00011
Sb22 -0.00001 0.00014 -0.00003
Sb23 0.00009 0.00009 0.00003
Sb24 -0.00002 0.00190 0.00009
Sb25 -0.00012 0.00001 -0.00009
Sb26 0.00008 -0.00009 -0.00001
Sb27 0.00008 -0.00050 0.00000
Sb28 0.00002 -0.00155 -0.00008
Sb29 0.00012 -0.00094 0.00008
Sb30 0.00018 -0.00077 0.00010
Sb31 0.00003 -0.00007 0.00030
Sb32 0.00005 0.00006 -0.00016
Sb33 0.00001 0.00072 0.00002
Sb34 -0.00008 -0.00012 0.00010
Sb35 -0.00015 -0.00001 -0.00006
Sb36 -0.00014 -0.00003 -0.00008
Sb37 0.00001 0.00004 0.00013
Sb38 -0.00017 0.00159 -0.00002
Sb39 -0.00009 -0.00002 0.00005
Tl1 0.00038 0.00002 -0.00009
Tl2 0.00014 0.00011 -0.00015
Tl3 -0.00008 0.00000 -0.00018
Tl4 -0.00015 -0.00015 -0.00021
Tl5 0.00002 0.00003 0.00010
Tl6 -0.00003 0.00015 -0.00017
Tl7 -0.00003 -0.00011 0.00007
Tl8 0.00024 0.00015 0.00004
Tl9 0.00022 -0.00033 0.00000
Tl10 0.00014 0.00003 -0.00015
Tl11 0.00005 0.00006 -0.00013
Tl12 -0.00053 0.00009 0.00007
Bi1 -0.00019 0.00030 -0.00009
Bi2 -0.00014 -0.00010 -0.00007
Bi3 -0.00009 0.00026 -0.00008
Bi4 0.00004 -0.00004 -0.00004
Bi5 0.00017 0.00009 0.00011
Bi6 -0.00011 -0.00027 -0.00009
Bi7 0.00010 0.00038 0.00022
Bi8 -0.00024 -0.00013 0.00019
Bi9 -0.00021 0.00765 -0.00011

Sb15 moved by -0.01473 0.00286 0.00000; energy -502522.502673
Sb1 -0.00081 0.00006 -0.00051
Sb2 -0.00003 -0.00001 -0.00001
Sb3 -0.00570 0.00184 0.00506
Sb4 -0.00790 0.00001 0.00245
Sb5 0.00063 0.00007 0.00020
Sb6 0.00021 -0.00006 -0.00008
Sb7 0.00047 -0.00014 0.00008
Sb8 0.00506 -0.00084 -0.00073
Sb9 -0.02690 0.00938 0.02210
Sb10 0.00118 -0.00023 -0.00053
Sb11 -0.00012 -0.00002 -0.00010
Sb12 -0.00107 0.00014 0.00001
Sb13 -0.00013 -0.00001 0.00007
Sb14 0.00159 0.00012 -0.00055
Sb15 0.08748 -0.01303 -0.00539
Sb16 0.00037 -0.00005 0.00004
Sb17 0.00062 -0.00010 0.00028
Sb18 0.00095 -0.00011 0.00032
Sb19 -0.03533 0.00134 -0.02311
Sb20 0.00009 -0.00034 0.00242
Sb21 -0.00093 0.00023 0.00064
Sb22 -0.00034 0.00000 0.00006
Sb23 0.00001 0.00010 0.00000
Sb24 -0.00663 0.00038 -0.00424
Sb25 -0.00797 0.00005 0.00266
Sb26 0.00034 0.00000 -0.00006
Sb27 0.00082 -0.00005 -0.00036
Sb28 0.00009 -0.00038 0.00004
Sb29 0.00225 -0.00023 -0.00099
Sb30 0.00268 0.00002 -0.00060
Sb31 0.00012 -0.00001 0.00025
Sb32 0.00000 -0.00002 -0.00015
Sb33 0.00105 0.00025 -0.00055
Sb34 0.00003 -0.00004 0.00010
Sb35 -0.00014 0.00000 -0.00003
Sb36 -0.00002 -0.00001 -0.00013
Sb37 -0.00004 0.00007 0.00015
Sb38 -0.00571 0.00031 -0.00124
Sb39 -0.00005 0.00000 0.00009
Tl1 0.00036 0.00005 -0.00004
Tl2 0.00017 0.00005 -0.00023
Tl3 0.00062 -0.00019 -0.00036
Tl4 -0.00018 -0.00016 -0.00017
Tl5 0.00015 0.00005 0.00013
Tl6 -0.00009 0.00009 -0.00014
Tl7 -0.00030 -0.00007 0.00008
Tl8 0.00024 0.00013 0.00021
Tl9 0.00016 -0.00022 0.00010
Tl10 0.00005 0.00000 -0.00013
Tl11 0.00002 0.00008 -0.00008
Tl12 -0.00055 0.00006 0.00015
Bi1 -0.00029 0.00009 -0.00009
Bi2 -0.00012 -0.00011 -0.00007
Bi3 -0.00041 0.00007 -0.00012
Bi4 0.00000 -0.00005 -0.00009
Bi5 0.00014 0.00008 0.00006
Bi6 -0.00012 -0.00027 -0.00008
Bi7 0.00001 0.00019 0.00029
Bi8 -0.00041 0.00004 -0.00018
Bi9 -0.00564 0.00140 0.00310

Sb15 moved by 0.01473 -0.00286 0.00000; energy -502522.502643
Sb1 0.00070 -0.00011 0.00047
Sb2 0.00022 0.00004 -0.00010
Sb3 0.00565 -0.00190 -0.00501
Sb4 0.00781 -0.00006 -0.00263
Sb5 0.00001 -0.00003 0.00010
Sb6 0.00008 -0.00002 0.00002
Sb7 -0.00026 0.00015 0.00000
Sb8 -0.00503 0.00091 0.00072
Sb9 0.02711 -0.01001 -0.02283
Sb10 -0.00097 -0.00009 0.00070
Sb11 -0.00009 0.00000 0.00002
Sb12 0.00087 -0.00013 0.00003
Sb13 0.00012 0.00005 -0.00006
Sb14 -0.00159 -0.00007 0.00063
Sb15 -0.08577 0.01370 0.00762
Sb16 -0.00009 -0.00001 -0.00002
Sb17 -0.00058 0.00011 -0.00007
Sb18 -0.00088 0.00015 -0.00037
Sb19 0.03340 -0.00157 0.02172
Sb20 -0.00016 0.00036 -0.00243
Sb21 0.00087 -0.00028 -0.00067
Sb22 0.00024 0.00000 -0.00014
Sb23 0.00011 0.00003 0.00003
Sb24 0.00656 -0.00036 0.00429
Sb25 0.00763 0.00014 -0.00295
Sb26 -0.00010 -0.00004 0.00013
Sb27 -0.00065 0.00008 0.00042
Sb28 -0.00014 0.00033 -0.00007
Sb29 -0.00200 0.00024 0.00120
Sb30 -0.00226 0.00026 0.00091
Sb31 -0.00001 -0.00006 0.00027
Sb32 0.00001 0.00003 -0.00013
Sb33 -0.00108 0.00007 0.00045
Sb34 -0.00011 -0.00006 0.00010
Sb35 -0.00016 0.00001 -0.00010
Sb36 -0.00021 -0.00006 -0.00003
Sb37 0.00005 0.00001 0.00006
Sb38 0.00548 -0.00023 0.00121
Sb39 -0.00008 0.00003 0.00009
Tl1 0.00044 0.00008 -0.00012
Tl2 0.00016 0.00010 -0.00005
Tl3 -0.00077 -0.00024 0.00002
Tl4 -0.00014 -0.00019 -0.00024
Tl5 -0.00009 0.00004 0.00006
Tl6 0.00005 0.00011 -0.00028
Tl7 0.00020 -0.00001 0.00006
Tl8 0.00017 0.00012 -0.00011
Tl9 0.00025 -0.00014 -0.00011
Tl10 0.00025 -0.00005 -0.00013
Tl11 0.00005 0.00012 -0.00017
Tl12 -0.00045 0.00003 -0.00004
Bi1 -0.00011 0.00000 -0.00009
Bi2 -0.00026 -0.00013 -0.00005
Bi3 0.00015 0.00001 0.00000
Bi4 0.00006 -0.00002 0.00004
Bi5 0.00021 0.00010 0.00018
Bi6 -0.00005 -0.00028 -0.00008
Bi7 0.00029 0.00011 0.00016
Bi8 -0.00042 0.00013 0.00063
Bi9 0.00529 -0.00149 -0.00329

Sb15 moved by -0.00180 0.00083 -0.01487; energy -502522.502662
Sb1 0.00011 0.00005 -0.00068
Sb2 0.00013 0.00000 -0.00008
Sb3 0.00151 0.00046 -0.00448
Sb4 0.00173 -0.00004 0.00748
Sb5 0.00007 0.00001 0.00006
Sb6 0.00012 -0.00010 0.00008
Sb7 0.00023 -0.00009 0.00015
Sb8 -0.00001 -0.00019 0.00177
Sb9 0.01960 0.00301 -0.04935
Sb10 0.00032 -0.00018 0.00011
Sb11 -0.00016 0.00001 -0.00006
Sb12 -0.00017 0.00001 -0.00030
Sb13 -0.00010 0.00001 -0.00002
Sb14 -0.00066 0.00004 -0.00216
Sb15 0.00418 -0.00398 0.08672
Sb16 0.00020 -0.00002 0.00014
Sb17 0.00010 0.00000 0.00048
Sb18 0.00047 -0.00005 0.00133
Sb19 -0.02746 0.00034 -0.02939
Sb20 0.00234 -0.00016 -0.00396
Sb21 -0.00036 0.00006 -0.00075
Sb22 -0.00007 0.00002 -0.00013
Sb23 0.00010 0.00010 -0.00009
Sb24 -0.00216 0.00010 -0.00255
Sb25 0.00200 0.00004 0.00706
Sb26 0.00010 0.00000 -0.00004
Sb27 -0.00010 -0.00003 0.00013
Sb28 0.00000 -0.00007 0.00099
Sb29 -0.00095 -0.00001 -0.00337
Sb30 0.00034 0.00015 -0.00100
Sb31 0.00007 -0.00003 0.00027
Sb32 -0.00004 0.00002 -0.00013
Sb33 -0.00052 0.00023 -0.00162
Sb34 0.00000 -0.00004 0.00012
Sb35 -0.00012 -0.00001 -0.00005
Sb36 -0.00017 -0.00003 -0.00011
Sb37 0.00005 0.00005 0.00012
Sb38 -0.00454 0.00007 -0.00226
Sb39 -0.00005 -0.00001 0.00014
Tl1 0.00041 0.00007 -0.00001
Tl2 0.00011 0.00009 -0.00016
Tl3 -0.00038 -0.00019 0.00119
Tl4 -0.00011 -0.00017 -0.00018
Tl5 -0.00002 0.00006 0.00006
Tl6 0.00013 0.00009 -0.00033
Tl7 -0.00021 -0.00004 0.00043
Tl8 0.00026 0.00012 -0.00005
Tl9 0.00034 -0.00020 0.00032
Tl10 0.00016 0.00000 -0.00028
Tl11 0.00004 0.00006 -0.00012
Tl12 -0.00055 0.00005 -0.00002
Bi1 -0.00018 0.00012 -0.00015
Bi2 -0.00015 -0.00013 -0.00013
Bi3 -0.00017 0.00003 -0.00018
Bi4 0.00002 -0.00005 -0.00007
Bi5 0.00015 0.00006 0.00022
Bi6 -0.00011 -0.00022 -0.00010
Bi7 -0.00015 0.00014 0.00036
Bi8 -0.00054 0.00006 0.00057
Bi9 0.00482 0.00033 -0.00594

Sb15 moved by 0.00180 -0.00083 0.01487; energy -502522.502675
Sb1 -0.00022 -0.00009 0.00065
Sb2 0.00006 0.00003 -0.00003
Sb3 -0.00160 -0.00051 0.00457
Sb4 -0.00201 0.00001 -0.00754
Sb5 0.00057 0.00003 0.00023
Sb6 0.00017 0.00002 -0.00015
Sb7 -0.00001 0.00011 -0.00009
Sb8 0.00004 0.00025 -0.00180
Sb9 -0.01876 -0.00285 0.04880
Sb10 -0.00023 -0.00013 0.00001
Sb11 -0.00004 -0.00002 -0.00003
Sb12 -0.00003 -0.00001 0.00034
Sb13 0.00009 0.00004 0.00004
Sb14 0.00063 0.00001 0.00219
Sb15 -0.00385 0.00389 -0.08580
Sb16 0.00008 -0.00005 -0.00012
Sb17 -0.00005 0.00001 -0.00026
Sb18 -0.00039 0.00008 -0.00138
Sb19 0.02637 -0.00054 0.02884
Sb20 -0.00245 0.00010 0.00399
Sb21 0.00029 -0.00010 0.00072
Sb22 -0.00003 -0.00002 0.00005
Sb23 0.00001 0.00002 0.00011
Sb24 0.00211 -0.00008 0.00259
Sb25 -0.00210 0.00014 -0.00723
Sb26 0.00014 -0.00004 0.00011
Sb27 0.00027 0.00006 -0.00007
Sb28 -0.00004 0.00002 -0.00102
Sb29 0.00119 0.00002 0.00351
Sb30 0.00008 0.00013 0.00131
Sb31 0.00004 -0.00004 0.00025
Sb32 0.00005 -0.00001 -0.00015
Sb33 0.00056 0.00008 0.00166
Sb34 -0.00008 -0.00005 0.00008
Sb35 -0.00018 0.00002 -0.00008
Sb36 -0.00006 -0.00004 -0.00005
Sb37 -0.00004 0.00003 0.00010
Sb38 0.00431 0.00001 0.00227
Sb39 -0.00008 0.00004 0.00003
Tl1 0.00038 0.00006 -0.00015
Tl2 0.00023 0.00005 -0.00011
Tl3 0.00023 -0.00024 -0.00155
Tl4 -0.00021 -0.00018 -0.00022
Tl5 0.00008 0.00003 0.00014
Tl6 -0.00016 0.00011 -0.00009
Tl7 0.00010 -0.00004 -0.00031
Tl8 0.00016 0.00014 0.00014
Tl9 0.00008 -0.00015 -0.00035
Tl10 0.00014 -0.00005 0.00003
Tl11 0.00003 0.00014 -0.00013
Tl12 -0.00045 0.00004 0.00013
Bi1 -0.00022 -0.00002 -0.00002
Bi2 -0.00024 -0.00011 0.00002
Bi3 -0.00009 0.00005 0.00005
Bi4 0.00004 -0.00002 0.00003
Bi5 0.00020 0.00013 0.00002
Bi6 -0.00007 -0.00032 -0.00006
Bi7 0.00045 0.00017 0.00008
Bi8 -0.00028 0.00010 -0.00013
Bi9 -0.00525 -0.00045 0.00586

Sb16 moved by 0.00000 -0.01500 0.00000; energy -502522.502776
Sb1 -0.00009 0.00032 0.00002
Sb2 0.00012 0.00300 -0.00003
Sb3 0.00001 0.00036 -0.00001
Sb4 -0.00011 0.00009 -0.00006
Sb5 0.00027 0.00000 0.00012
Sb6 0.00017 -0.00024 -0.00007
Sb7 0.00015 0.00013 -0.00001
Sb8 0.00001 -0.00050 0.00000
Sb9 0.00002 -0.00029 0.00000
Sb10 0.00000 -0.00021 0.00004
Sb11 -0.00002 -0.00092 -0.00005
Sb12 0.00001 0.00432 0.00004
Sb13 -0.00004 0.00055 0.00012
Sb14 0.00000 0.00066 0.00005
Sb15 -0.00003 0.00022 0.00016
Sb16 0.00094 0.07269 -0.00108
Sb17 0.00000 -0.00837 -0.00005
Sb18 0.00000 -0.00049 -0.00003
Sb19 0.00004 -0.00038 -0.00002
Sb20 -0.00002 -0.00014 0.00000
Sb21 -0.00008 0.00123 0.00000
Sb22 -0.00011 0.00079 0.00005
Sb23 0.00005 0.00076 0.00004
Sb24 -0.00003 0.00044 -0.00001
Sb25 -0.00005 0.00036 -0.00010
Sb26 0.00009 -0.00043 -0.00008
Sb27 0.00005 -0.00164 -0.00006
Sb28 -0.00007 -0.00116 -0.00001
Sb29 0.00008 -0.00012 0.00008
Sb30 0.00020 0.00001 0.00019
Sb31 0.00005 -0.00154 0.00031
Sb32 -0.00001 0.00287 -0.00016
Sb33 0.00001 0.00020 -0.00005
Sb34 0.00006 -0.00923 0.00004
Sb35 -0.00026 0.00021 -0.00003
Sb36 -0.00005 -0.00062 -0.00015
Sb37 0.00000 0.00082 0.00008
Sb38 -0.00015 0.00014 -0.00005
Sb39 -0.00004 -0.00201 0.00010
Tl1 0.00038 0.00014 -0.00008
Tl2 0.00016 0.00007 -0.00014
Tl3 -0.00009 -0.00020 -0.00016
Tl4 -0.00017 -0.00017 -0.00021
Tl5 0.00006 0.00018 0.00012
Tl6 0.00001 0.00012 -0.00020
Tl7 -0.00005 -0.00003 0.00010
Tl8 0.00023 0.00013 0.00005
Tl9 0.00022 -0.00016 -0.00001
Tl10 0.00015 -0.00004 -0.00012
Tl11 0.00001 0.00019 -0.00014
Tl12 -0.00049 0.00005 0.00011
Bi1 -0.00022 -0.00546 -0.00010
Bi2 -0.00021 -0.00021 -0.00010
Bi3 -0.00093 -0.05595 0.00120
Bi4 0.00004 -0.00055 0.00001
Bi5 0.00020 0.00005 0.00010
Bi6 -0.00006 -0.00026 -0.00004
Bi7 0.00011 0.00012 0.00023
Bi8 -0.00036 0.00008 0.00019
Bi9 -0.00017 0.00001 -0.00010

Sb16 moved by 0.00000 0.01500 0.00000; energy -502522.502763
Sb1 -0.00002 -0.00036 -0.00004
Sb2 0.00016 -0.00297 -0.00026
Sb3 -0.00005 -0.00041 -0.00002
Sb4 -0.00015 -0.00011 -0.00003
Sb5 0.00037 0.00004 0.00018
Sb6 0.00019 0.00016 0.00001
Sb7 0.00007 -0.00012 0.00012
Sb8 0.00001 0.00057 0.00002
Sb9 0.00004 0.00024 -0.00002
Sb10 0.00006 -0.00010 0.00003
Sb11 -0.00017 0.00090 -0.00006
Sb12 -0.00018 -0.00432 0.00003
Sb13 0.00002 -0.00050 -0.00003
Sb14 0.00001 -0.00061 0.00007
Sb15 -0.00006 -0.00014 0.00011
Sb16 0.00095 -0.07275 -0.00071
Sb17 0.00003 0.00838 0.00021
Sb18 0.00008 0.00053 -0.00002
Sb19 0.00004 0.00019 0.00000
Sb20 0.00002 0.00010 -0.00002
Sb21 -0.00001 -0.00127 -0.00006
Sb22 0.00001 -0.00080 -0.00016
Sb23 0.00008 -0.00063 0.00000
Sb24 -0.00007 -0.00043 0.00001
Sb25 -0.00011 -0.00017 -0.00009
Sb26 0.00015 0.00038 0.00015
Sb27 0.00008 0.00167 0.00010
Sb28 0.00002 0.00111 -0.00001
Sb29 0.00017 0.00013 0.00007
Sb30 0.00023 0.00027 0.00014
Sb31 0.00006 0.00147 0.00021
Sb32 0.00002 -0.00285 -0.00010
Sb33 -0.00003 0.00012 -0.00005
Sb34 -0.00005 0.00913 0.00013
Sb35 -0.00005 -0.00021 -0.00009
Sb36 -0.00022 0.00055 -0.00006
Sb37 -0.00001 -0.00074 0.00014
Sb38 -0.00017 -0.00006 0.00000
Sb39 -0.00006 0.00204 0.00006
Tl1 0.00041 -0.00001 -0.00008
Tl2 0.00017 0.00007 -0.00013
Tl3 -0.00007 -0.00023 -0.00015
Tl4 -0.00015 -0.00018 -0.00020
Tl5 0.00000 -0.00010 0.00008
Tl6 -0.00004 0.00008 -0.00023
Tl7 -0.00004 -0.00004 0.00003
Tl8 0.00020 0.00013 0.00005
Tl9 0.00019 -0.00020 0.00000
Tl10 0.00015 -0.00001 -0.00013
Tl11 0.00006 0.00002 -0.00010
Tl12 -0.00051 0.00004 0.00000
Bi1 -0.00041 0.00556 -0.00019
Bi2 -0.00017 -0.00002 -0.00002
Bi3 -0.00086 0.05603 0.00079
Bi4 0.00003 0.00048 -0.00006
Bi5 0.00015 0.00014 0.00014
Bi6 -0.00011 -0.00029 -0.00011
Bi7 0.00017 0.00019 0.00021
Bi8 -0.00046 0.00008 0.00027
Bi9 -0.00017 -0.00012 -0.00015

Sb16 moved by -0.01473 0.00286 0.00000; energy -502522.502684
Sb1 0.00074 -0.00010 0.00050
Sb2 0.00112 -0.00055 0.00152
Sb3 0.00052 -0.00011 0.00004
Sb4 0.00000 -0.00003 -0.00009
Sb5 0.00026 0.00002 0.00016
Sb6 -0.00736 -0.00004 0.00244
Sb7 0.00205 0.00001 -0.00008
Sb8 -0.00079 0.00017 0.00001
Sb9 -0.00033 0.00004 -0.00006
Sb10 0.00002 -0.00014 0.00006
Sb11 -0.00077 0.00018 -0.00006
Sb12 0.00472 -0.00085 -0.00049
Sb13 0.00006 -0.00011 -0.00134
Sb14 0.00032 -0.00013 0.00032
Sb15 0.00019 0.00003 0.00016
Sb16 0.08432 -0.01417 -0.00532
Sb17 -0.00471 0.00168 0.00460
Sb18 -0.00059 0.00010 -0.00057
Sb19 0.00001 -0.00001 -0.00001
Sb20 -0.00002 -0.00004 0.00000
Sb21 -0.00015 -0.00031 0.00015
Sb22 0.00172 -0.00017 -0.00117
Sb23 0.00230 -0.00011 -0.00045
Sb24 0.00053 -0.00009 -0.00036
Sb25 -0.00002 0.00003 -0.00017
Sb26 -0.00745 0.00006 0.00260
Sb27 -0.00644 0.00038 -0.00446
Sb28 -0.00064 0.00024 0.00059
Sb29 -0.00010 0.00001 0.00019
Sb30 0.00016 0.00018 0.00015
Sb31 -0.00095 0.00025 -0.00001
Sb32 0.00261 -0.00050 -0.00014
Sb33 0.00000 0.00017 -0.00008
Sb34 -0.00580 0.00165 0.00223
Sb35 0.00012 -0.00013 0.00014
Sb36 0.00154 0.00013 -0.00091
Sb37 0.00057 -0.00012 -0.00011
Sb38 -0.00020 0.00001 0.00002
Sb39 -0.00708 0.00043 -0.00156
Tl1 0.00057 0.00011 -0.00002
Tl2 0.00027 0.00010 -0.00017
Tl3 -0.00014 -0.00023 -0.00015
Tl4 -0.00020 -0.00020 -0.00020
Tl5 -0.00001 0.00001 -0.00001
Tl6 -0.00003 0.00012 -0.00016
Tl7 -0.00004 -0.00004 0.00009
Tl8 0.00023 0.00013 0.00003
Tl9 0.00019 -0.00019 -0.00001
Tl10 0.00013 -0.00004 -0.00015
Tl11 0.00004 0.00009 -0.00010
Tl12 -0.00055 0.00003 0.00001
Bi1 -0.03394 0.00114 -0.02305
Bi2 -0.00019 -0.00011 0.00022
Bi3 -0.02589 0.01095 0.02477
Bi4 -0.00065 0.00008 0.00023
Bi5 0.00010 0.00007 0.00005
Bi6 -0.00012 -0.00028 -0.00011
Bi7 0.00022 0.00022 0.00018
Bi8 -0.00040 0.00010 0.00017
Bi9 -0.00004 -0.00008 -0.00003

Sb16 moved by 0.01473 -0.00286 0.00000; energy -502522.502656
Sb1 -0.00083 0.00006 -0.00054
Sb2 -0.00087 0.00052 -0.00160
Sb3 -0.00056 0.00005 -0.00007
Sb4 -0.00026 0.00001 0.00001
Sb5 0.00038 0.00002 0.00013
Sb6 0.00784 -0.00005 -0.00243
Sb7 -0.00181 0.00001 0.00021
Sb8 0.00081 -0.00010 0.00001
Sb9 0.00039 -0.00008 0.00004
Sb10 0.00004 -0.00018 0.00001
Sb11 0.00056 -0.00020 -0.00005
Sb12 -0.00493 0.00085 0.00056
Sb13 -0.00027 0.00016 0.00121
Sb14 -0.00030 0.00018 -0.00019
Sb15 -0.00028 0.00006 0.00011
Sb16 -0.08557 0.01350 0.00339
Sb17 0.00476 -0.00166 -0.00445
Sb18 0.00069 -0.00006 0.00052
Sb19 0.00007 -0.00018 -0.00001
Sb20 0.00002 -0.00001 -0.00003
Sb21 0.00009 0.00026 -0.00019
Sb22 -0.00182 0.00016 0.00103
Sb23 -0.00219 0.00024 0.00050
Sb24 -0.00064 0.00011 0.00036
Sb25 -0.00014 0.00016 -0.00002
Sb26 0.00753 -0.00007 -0.00244
Sb27 0.00658 -0.00034 0.00448
Sb28 0.00061 -0.00028 -0.00061
Sb29 0.00035 -0.00001 -0.00004
Sb30 0.00027 0.00010 0.00018
Sb31 0.00105 -0.00032 0.00050
Sb32 -0.00257 0.00052 -0.00011
Sb33 -0.00001 0.00015 -0.00002
Sb34 0.00575 -0.00178 -0.00209
Sb35 -0.00040 0.00014 -0.00026
Sb36 -0.00177 -0.00020 0.00074
Sb37 -0.00055 0.00020 0.00033
Sb38 -0.00011 0.00007 -0.00007
Sb39 0.00685 -0.00040 0.00169
Tl1 0.00022 0.00003 -0.00014
Tl2 0.00006 0.00005 -0.00010
Tl3 -0.00002 -0.00020 -0.00017
Tl4 -0.00011 -0.00015 -0.00020
Tl5 0.00006 0.00008 0.00021
Tl6 0.00000 0.00008 -0.00027
Tl7 -0.00006 -0.00003 0.00004
Tl8 0.00020 0.00013 0.00007
Tl9 0.00023 -0.00017 0.00000
Tl10 0.00017 -0.00001 -0.00011
Tl11 0.00004 0.00012 -0.00015
Tl12 -0.00046 0.00006 0.00009
Bi1 0.03529 -0.00098 0.02428
Bi2 -0.00018 -0.00012 -0.00033
Bi3 0.02554 -0.01029 -0.02418
Bi4 0.00071 -0.00015 -0.00029
Bi5 0.00026 0.00011 0.00020
Bi6 -0.00006 -0.00026 -0.00004
Bi7 0.00007 0.00009 0.00026
Bi8 -0.00043 0.00006 0.00028
Bi9 -0.00029 -0.00004 -0.00022

Sb16 moved by -0.00180 0.00083 -0.01487; energy -502522.502672
Sb1 0.00065 0.00001 0.00122
Sb2 0.00179 -0.00003 -0.00323
Sb3 0.00011 -0.00004 0.00026
Sb4 -0.00010 0.00002 -0.00005
Sb5 0.00024 -0.00002 0.00021
Sb6 0.00137 -0.00016 0.00692
Sb7 0.00024 -0.00004 -0.00054
Sb8 -0.00001 0.00002 -0.00025
Sb9 -0.00010 0.00000 -0.00020
Sb10 -0.00005 -0.00019 0.00003
Sb11 -0.00079 -0.00001 -0.00097
Sb12 -0.00010 -0.00017 0.00195
Sb13 -0.00092 0.00013 -0.00086
Sb14 0.00026 0.00002 0.00049
Sb15 0.00002 0.00005 0.00026
Sb16 0.00595 -0.00412 0.08647
Sb17 0.00123 0.00035 -0.00420
Sb18 -0.00001 -0.00001 -0.00067
Sb19 0.00010 -0.00011 -0.00016
Sb20 0.00002 -0.00004 -0.00008
Sb21 -0.00002 -0.00003 0.00098
Sb22 -0.00068 0.00005 -0.00303
Sb23 -0.00028 0.00013 -0.00133
Sb24 -0.00031 -0.00002 0.00022
Sb25 -0.00011 0.00013 0.00002
Sb26 0.00194 -0.00008 0.00705
Sb27 -0.00246 0.00003 -0.00310
Sb28 -0.00016 0.00005 -0.00081
Sb29 0.00014 0.00000 -0.00003
Sb30 0.00023 0.00010 0.00007
Sb31 0.00037 0.00007 -0.00082
Sb32 0.00040 -0.00015 0.00309
Sb33 0.00006 0.00018 -0.00007
Sb34 0.00440 0.00043 -0.00485
Sb35 0.00012 0.00003 0.00047
Sb36 -0.00085 -0.00006 -0.00262
Sb37 -0.00022 -0.00002 0.00057
Sb38 -0.00018 0.00004 0.00007
Sb39 -0.00539 0.00004 -0.00277
Tl1 0.00040 0.00010 0.00011
Tl2 0.00004 0.00008 -0.00013
Tl3 -0.00010 -0.00021 -0.00017
Tl4 -0.00018 -0.00016 -0.00015
Tl5 0.00018 0.00000 0.00034
Tl6 -0.00003 0.00010 -0.00023
Tl7 -0.00003 -0.00002 0.00007
Tl8 0.00024 0.00012 0.00001
Tl9 0.00020 -0.00017 0.00002
Tl10 0.00019 -0.00002 -0.00015
Tl11 -0.00002 0.00009 -0.00003
Tl12 -0.00058 0.00006 -0.00006
Bi1 -0.02919 0.00043 -0.02943
Bi2 -0.00007 -0.00009 -0.00005
Bi3 0.02219 0.00317 -0.05004
Bi4 0.00008 0.00001 -0.00031
Bi5 0.00027 0.00006 0.00009
Bi6 -0.00009 -0.00027 -0.00005
Bi7 0.00015 0.00015 0.00030
Bi8 -0.00036 0.00009 0.00023
Bi9 -0.00014 -0.00006 -0.00009

Sb16 moved by 0.00180 -0.00083 0.01487; energy -502522.502652
Sb1 -0.00076 -0.00006 -0.00126
Sb2 -0.00150 0.00008 0.00309
Sb3 -0.00015 -0.00002 -0.00029
Sb4 -0.00015 -0.00003 -0.00003
Sb5 0.00040 0.00006 0.00008
Sb6 -0.00113 0.00009 -0.00703
Sb7 0.00001 0.00006 0.00068
Sb8 0.00004 0.00004 0.00027
Sb9 0.00016 -0.00005 0.00018
Sb10 0.00011 -0.00012 0.00004
Sb11 0.00057 0.00000 0.00085
Sb12 -0.00010 0.00017 -0.00187
Sb13 0.00079 -0.00008 0.00080
Sb14 -0.00025 0.00004 -0.00036
Sb15 -0.00011 0.00003 0.00000
Sb16 -0.00597 0.00423 -0.08730
Sb17 -0.00114 -0.00034 0.00432
Sb18 0.00010 0.00004 0.00062
Sb19 -0.00002 -0.00008 0.00014
Sb20 -0.00002 -0.00001 0.00006
Sb21 -0.00004 -0.00001 -0.00102
Sb22 0.00059 -0.00006 0.00296
Sb23 0.00040 0.00000 0.00137
Sb24 0.00020 0.00004 -0.00021
Sb25 -0.00004 0.00006 -0.00020
Sb26 -0.00170 0.00004 -0.00705
Sb27 0.00257 0.00000 0.00311
Sb28 0.00013 -0.00010 0.00078
Sb29 0.00011 0.00000 0.00018
Sb30 0.00020 0.00018 0.00026
Sb31 -0.00027 -0.00014 0.00131
Sb32 -0.00038 0.00016 -0.00329
Sb33 -0.00007 0.00014 -0.00002
Sb34 -0.00441 -0.00051 0.00489
Sb35 -0.00041 -0.00003 -0.00057
Sb36 0.00056 -0.00001 0.00230
Sb37 0.00024 0.00010 -0.00033
Sb38 -0.00013 0.00003 -0.00013
Sb39 0.00517 -0.00001 0.00286
Tl1 0.00040 0.00004 -0.00026
Tl2 0.00029 0.00006 -0.00014
Tl3 -0.00005 -0.00022 -0.00015
Tl4 -0.00014 -0.00019 -0.00025
Tl5 -0.00011 0.00008 -0.00013
Tl6 0.00000 0.00009 -0.00020
Tl7 -0.00006 -0.00006 0.00006
Tl8 0.00018 0.00014 0.00009
Tl9 0.00022 -0.00018 -0.00003
Tl10 0.00011 -0.00003 -0.00010
Tl11 0.00009 0.00011 -0.00022
Tl12 -0.00042 0.00003 0.00016
Bi1 0.03003 -0.00033 0.02990
Bi2 -0.00030 -0.00015 -0.00007
Bi3 -0.02329 -0.00331 0.05064
Bi4 -0.00001 -0.00008 0.00026
Bi5 0.00010 0.00013 0.00015
Bi6 -0.00009 -0.00028 -0.00010
Bi7 0.00013 0.00016 0.00015
Bi8 -0.00046 0.00008 0.00022
Bi9 -0.00019 -0.00005 -0.00016

Sb17 moved by 0.00000 -0.01500 0.00000; energy -502522.502785
Sb1 -0.00012 -0.00788 -0.00002
Sb2 0.00008 0.00261 0.00005
Sb3 -0.00011 0.00151 0.00004
Sb4 -0.00013 0.00051 -0.00007
Sb5 0.00025 0.00000 0.00019
Sb6 0.00015 -0.00150 -0.00013
Sb7 0.00015 0.00030 0.00003
Sb8 -0.00002 -0.00207 -0.00010
Sb9 0.00009 -0.00081 -0.00004
Sb10 0.00001 -0.00030 0.00004
Sb11 -0.00011 -0.00040 -0.00008
Sb12 -0.00099 -0.05239 0.00126
Sb13 -0.00003 0.00009 0.00001
Sb14 -0.00001 0.00051 0.00007
Sb15 -0.00005 0.00058 0.00016
Sb16 0.00025 -0.00841 -0.00014
Sb17 0.00080 0.07167 -0.00098
Sb18 0.00011 -0.00053 -0.00004
Sb19 -0.00002 -0.00092 -0.00001
Sb20 0.00001 -0.00041 0.00000
Sb21 -0.00004 0.00091 0.00000
Sb22 -0.00003 0.00050 0.00010
Sb23 0.00002 0.00070 0.00001
Sb24 0.00001 0.00475 0.00012
Sb25 -0.00007 0.00089 -0.00016
Sb26 0.00010 -0.00005 -0.00002
Sb27 0.00007 -0.00022 -0.00001
Sb28 -0.00005 -0.00959 -0.00015
Sb29 0.00014 -0.00124 0.00001
Sb30 0.00019 -0.00030 0.00021
Sb31 0.00004 -0.00034 0.00022
Sb32 0.00002 0.00045 -0.00009
Sb33 -0.00004 0.00026 -0.00006
Sb34 0.00000 -0.00143 0.00011
Sb35 -0.00016 0.00028 -0.00009
Sb36 -0.00013 -0.00064 -0.00009
Sb37 0.00003 0.00031 0.00015
Sb38 -0.00012 0.00029 -0.00008
Sb39 -0.00004 -0.00052 0.00007
Tl1 0.00038 0.00007 -0.00008
Tl2 0.00014 0.00008 -0.00013
Tl3 -0.00009 -0.00020 -0.00020
Tl4 -0.00018 -0.00014 -0.00018
Tl5 -0.00001 0.00013 0.00014
Tl6 0.00002 0.00010 -0.00021
Tl7 -0.00006 -0.00006 0.00009
Tl8 0.00027 0.00011 0.00003
Tl9 0.00022 -0.00018 -0.00006
Tl10 0.00014 -0.00001 -0.00016
Tl11 0.00003 0.00009 -0.00013
Tl12 -0.00047 0.00003 0.00009
Bi1 -0.00019 0.00059 -0.00001
Bi2 -0.00018 -0.00010 -0.00009
Bi3 -0.00008 0.00250 -0.00006
Bi4 0.00002 -0.00024 0.00001
Bi5 0.00020 0.00010 0.00009
Bi6 -0.00006 -0.00028 -0.00008
Bi7 0.00014 0.00010 0.00024
Bi8 -0.00037 0.00003 0.00027
Bi9 -0.00017 0.00010 -0.00007

Sb17 moved by 0.00000 0.01500 0.00000; energy -502522.502770
Sb1 -0.00020 0.00784 -0.00012
Sb2 0.00009 -0.00259 -0.00012
Sb3 0.00003 -0.00157 -0.00008
Sb4 -0.00012 -0.00053 -0.00002
Sb5 0.00039 0.00003 0.00011
Sb6 0.00018 0.00142 0.00006
Sb7 0.00015 -0.00028 0.00011
Sb8 0.00001 0.00213 0.00010
Sb9 -0.00004 0.00077 0.00002
Sb10 0.00007 -0.00001 0.00003
Sb11 -0.00010 0.00038 -0.00001
Sb12 -0.00079 0.05238 0.00075
Sb13 0.00002 -0.00005 0.00000
Sb14 0.00004 -0.00046 0.00007
Sb15 -0.00004 -0.00050 0.00010
Sb16 0.00010 0.00835 0.00011
Sb17 0.00083 -0.07165 -0.00057
Sb18 -0.00001 0.00057 0.00004
Sb19 0.00008 0.00073 -0.00002
Sb20 -0.00002 0.00036 -0.00001
Sb21 -0.00002 -0.00096 -0.00008
Sb22 -0.00008 -0.00051 -0.00014
Sb23 0.00008 -0.00058 0.00002
Sb24 -0.00011 -0.00473 -0.00009
Sb25 -0.00009 -0.00071 -0.00003
Sb26 0.00009 0.00001 0.00005
Sb27 0.00015 0.00025 0.00009
Sb28 0.00002 0.00955 0.00005
Sb29 0.00011 0.00124 0.00013
Sb30 0.00024 0.00059 0.00013
Sb31 0.00007 0.00028 0.00030
Sb32 -0.00002 -0.00044 -0.00018
Sb33 0.00002 0.00007 -0.00004
Sb34 -0.00006 0.00133 0.00007
Sb35 -0.00014 -0.00028 -0.00004
Sb36 -0.00011 0.00057 -0.00009
Sb37 -0.00002 -0.00024 0.00006
Sb38 -0.00018 -0.00021 0.00002
Sb39 -0.00008 0.00055 0.00011
Tl1 0.00041 0.00006 -0.00008
Tl2 0.00019 0.00007 -0.00014
Tl3 -0.00007 -0.00023 -0.00012
Tl4 -0.00014 -0.00021 -0.00023
Tl5 0.00006 -0.00005 0.00006
Tl6 -0.00005 0.00010 -0.00022
Tl7 -0.00004 -0.00001 0.00004
Tl8 0.00015 0.00014 0.00007
Tl9 0.00019 -0.00018 0.00005
Tl10 0.00016 -0.00004 -0.00009
Tl11 0.00004 0.00011 -0.00013
Tl12 -0.00054 0.00006 0.00002
Bi1 -0.00020 -0.00050 -0.00017
Bi2 -0.00020 -0.00013 -0.00002
Bi3 -0.00013 -0.00242 -0.00016
Bi4 0.00004 0.00017 -0.00005
Bi5 0.00016 0.00009 0.00014
Bi6 -0.00012 -0.00027 -0.00007
Bi7 0.00015 0.00022 0.00019
Bi8 -0.00046 0.00013 0.00019
Bi9 -0.00017 -0.00021 -0.00018

Sb17 moved by -0.01473 0.00286 0.00000; energy -502522.502696
Sb1 -0.03268 0.00157 -0.02248
Sb2 0.00213 -0.00046 -0.00034
Sb3 0.00003 -0.00035 0.00007
Sb4 0.00052 -0.00011 -0.00034
Sb5 0.00039 0.00002 0.00018
Sb6 -0.00492 0.00025 -0.00120
Sb7 -0.00681 -0.00010 0.00207
Sb8 -0.00655 0.00044 -0.00398
Sb9 -0.00095 0.00014 0.00007
Sb10 -0.00022 -0.00016 0.00011
Sb11 -0.00016 0.00004 0.00002
Sb12 -0.02787 0.01016 0.02430
Sb13 0.00059 -0.00003 0.00032
Sb14 0.00108 -0.00010 0.00055
Sb15 0.00056 -0.00002 0.00013
Sb16 -0.00461 0.00154 0.00175
Sb17 0.08270 -0.01394 -0.00835
Sb18 0.00106 0.00011 -0.00046
Sb19 -0.00079 0.00005 -0.00046
Sb20 -0.00040 0.00001 -0.00004
Sb21 0.00214 -0.00016 -0.00121
Sb22 0.00097 -0.00011 0.00025
Sb23 0.00002 -0.00008 -0.00040
Sb24 0.00488 -0.00087 -0.00057
Sb25 0.00037 -0.00004 0.00003
Sb26 0.00176 0.00004 0.00019
Sb27 -0.00781 0.00005 0.00282
Sb28 -0.00539 0.00183 0.00445
Sb29 -0.00082 0.00026 0.00056
Sb30 0.00008 0.00017 0.00017
Sb31 -0.00012 -0.00001 0.00017
Sb32 0.00014 -0.00005 -0.00024
Sb33 0.00017 0.00017 -0.00014
Sb34 -0.00068 0.00021 0.00010
Sb35 0.00009 -0.00005 -0.00021
Sb36 -0.00068 0.00005 0.00013
Sb37 0.00029 0.00005 0.00019
Sb38 -0.00008 0.00003 -0.00007
Sb39 -0.00088 0.00010 0.00007
Tl1 0.00053 0.00010 -0.00011
Tl2 0.00029 0.00006 -0.00008
Tl3 -0.00011 -0.00020 -0.00020
Tl4 -0.00020 -0.00018 -0.00023
Tl5 -0.00006 0.00003 0.00009
Tl6 -0.00002 0.00010 -0.00015
Tl7 -0.00012 -0.00007 0.00007
Tl8 0.00019 0.00016 0.00005
Tl9 0.00013 -0.00015 0.00001
Tl10 0.00013 -0.00003 -0.00010
Tl11 0.00003 0.00012 -0.00016
Tl12 -0.00050 0.00004 0.00006
Bi1 0.00171 -0.00005 -0.00024
Bi2 -0.00027 -0.00012 0.00020
Bi3 0.00125 -0.00040 0.00242
Bi4 -0.00025 -0.00001 -0.00005
Bi5 0.00018 0.00005 0.00002
Bi6 -0.00015 -0.00030 -0.00007
Bi7 0.00018 0.00017 0.00011
Bi8 -0.00050 0.00010 0.00017
Bi9 -0.00002 -0.00007 -0.00001

Sb17 moved by 0.01473 -0.00286 0.00000; energy -502522.502665
Sb1 0.03447 -0.00157 0.02381
Sb2 -0.00192 0.00049 0.00026
Sb3 -0.00008 0.00029 -0.00009
Sb4 -0.00078 0.00009 0.00026
Sb5 0.00025 0.00002 0.00011
Sb6 0.00514 -0.00033 0.00110
Sb7 0.00721 0.00011 -0.00187
Sb8 0.00655 -0.00037 0.00396
Sb9 0.00101 -0.00018 -0.00010
Sb10 0.00028 -0.00015 -0.00004
Sb11 -0.00004 -0.00006 -0.00012
Sb12 0.02749 -0.00957 -0.02355
Sb13 -0.00059 0.00007 -0.00030
Sb14 -0.00104 0.00015 -0.00044
Sb15 -0.00065 0.00010 0.00014
Sb16 0.00489 -0.00163 -0.00179
Sb17 -0.08434 0.01336 0.00650
Sb18 -0.00094 -0.00008 0.00044
Sb19 0.00086 -0.00023 0.00044
Sb20 0.00039 -0.00006 0.00001
Sb21 -0.00220 0.00011 0.00108
Sb22 -0.00117 0.00011 -0.00040
Sb23 0.00009 0.00021 0.00042
Sb24 -0.00501 0.00088 0.00061
Sb25 -0.00051 0.00022 -0.00021
Sb26 -0.00152 -0.00008 -0.00012
Sb27 0.00784 0.00001 -0.00263
Sb28 0.00536 -0.00186 -0.00454
Sb29 0.00108 -0.00025 -0.00043
Sb30 0.00034 0.00011 0.00016
Sb31 0.00023 -0.00006 0.00034
Sb32 -0.00013 0.00007 -0.00004
Sb33 -0.00018 0.00016 0.00005
Sb34 0.00060 -0.00031 0.00008
Sb35 -0.00038 0.00006 0.00009
Sb36 0.00044 -0.00012 -0.00030
Sb37 -0.00028 0.00003 0.00003
Sb38 -0.00023 0.00005 0.00001
Sb39 0.00075 -0.00007 0.00010
Tl1 0.00026 0.00003 -0.00005
Tl2 0.00004 0.00008 -0.00019
Tl3 -0.00004 -0.00022 -0.00012
Tl4 -0.00012 -0.00017 -0.00017
Tl5 0.00012 0.00006 0.00011
Tl6 -0.00002 0.00010 -0.00028
Tl7 0.00002 -0.00001 0.00006
Tl8 0.00023 0.00009 0.00005
Tl9 0.00029 -0.00021 -0.00003
Tl10 0.00017 -0.00002 -0.00015
Tl11 0.00004 0.00008 -0.00009
Tl12 -0.00050 0.00005 0.00004
Bi1 -0.00211 0.00014 0.00008
Bi2 -0.00011 -0.00011 -0.00032
Bi3 -0.00148 0.00042 -0.00250
Bi4 0.00031 -0.00006 0.00000
Bi5 0.00018 0.00013 0.00022
Bi6 -0.00003 -0.00025 -0.00008
Bi7 0.00010 0.00014 0.00034
Bi8 -0.00032 0.00007 0.00028
Bi9 -0.00031 -0.00005 -0.00024

Sb17 moved by -0.00180 0.00083 -0.01487; energy -502522.502663
Sb1 -0.02632 0.00044 -0.03062
Sb2 0.00013 -0.00006 0.00255
Sb3 0.00013 -0.00009 0.00110
Sb4 -0.00041 -0.00004 0.00009
Sb5 0.00030 0.00002 0.00015
Sb6 -0.00400 -0.00006 -0.00216
Sb7 0.00236 -0.00009 0.00750
Sb8 -0.00222 0.00009 -0.00295
Sb9 -0.00009 0.00002 -0.00026
Sb10 -0.00004 -0.00018 -0.00009
Sb11 -0.00021 0.00003 -0.00025
Sb12 0.01975 0.00301 -0.05090
Sb13 0.00018 0.00009 0.00026
Sb14 0.00064 0.00003 0.00139
Sb15 0.00021 0.00004 0.00048
Sb16 0.00413 0.00031 -0.00467
Sb17 0.00244 -0.00405 0.08578
Sb18 -0.00043 0.00001 -0.00173
Sb19 0.00023 -0.00007 -0.00070
Sb20 -0.00017 -0.00004 -0.00024
Sb21 -0.00111 -0.00001 -0.00346
Sb22 0.00023 0.00008 0.00068
Sb23 -0.00030 0.00007 0.00031
Sb24 -0.00009 -0.00025 0.00163
Sb25 0.00030 0.00004 0.00012
Sb26 0.00000 -0.00008 -0.00085
Sb27 0.00130 -0.00002 0.00733
Sb28 0.00140 0.00048 -0.00383
Sb29 -0.00029 0.00012 -0.00075
Sb30 0.00018 0.00017 0.00000
Sb31 0.00014 -0.00007 0.00012
Sb32 -0.00001 0.00005 0.00024
Sb33 0.00000 0.00015 -0.00011
Sb34 0.00056 -0.00006 -0.00081
Sb35 -0.00005 -0.00005 0.00026
Sb36 -0.00065 -0.00003 -0.00060
Sb37 -0.00006 0.00009 0.00032
Sb38 -0.00010 0.00003 0.00003
Sb39 -0.00012 -0.00004 -0.00036
Tl1 0.00037 0.00007 0.00006
Tl2 0.00014 0.00006 -0.00009
Tl3 -0.00008 -0.00016 -0.00021
Tl4 -0.00015 -0.00015 -0.00018
Tl5 0.00014 0.00002 0.00015
Tl6 -0.00001 0.00010 -0.00016
Tl7 -0.00001 -0.00003 0.00007
Tl8 0.00017 0.00011 0.00002
Tl9 0.00014 -0.00015 -0.00002
Tl10 0.00018 -0.00002 -0.00010
Tl11 0.00006 0.00012 -0.00012
Tl12 -0.00053 0.00005 0.00000
Bi1 -0.00033 0.00013 -0.00080
Bi2 -0.00025 -0.00015 -0.00008
Bi3 0.00243 -0.00001 -0.00377
Bi4 0.00003 -0.00003 -0.00026
Bi5 0.00015 0.00010 0.00012
Bi6 -0.00011 -0.00030 -0.00011
Bi7 0.00016 0.00011 0.00024
Bi8 -0.00037 0.00008 0.00020
Bi9 -0.00005 -0.00002 0.00003

Sb17 moved by 0.00180 -0.00083 0.01487; energy -502522.502680
Sb1 0.02741 -0.00047 0.03114
Sb2 0.00007 0.00008 -0.00259
Sb3 -0.00018 0.00003 -0.00111
Sb4 0.00015 0.00002 -0.00017
Sb5 0.00034 0.00001 0.00015
Sb6 0.00421 -0.00002 0.00202
Sb7 -0.00218 0.00011 -0.00741
Sb8 0.00218 -0.00003 0.00292
Sb9 0.00016 -0.00006 0.00024
Sb10 0.00011 -0.00014 0.00015
Sb11 0.00000 -0.00005 0.00015
Sb12 -0.02072 -0.00321 0.05141
Sb13 -0.00018 -0.00004 -0.00022
Sb14 -0.00060 0.00002 -0.00127
Sb15 -0.00030 0.00004 -0.00021
Sb16 -0.00379 -0.00036 0.00452
Sb17 -0.00292 0.00424 -0.08638
Sb18 0.00057 0.00002 0.00178
Sb19 -0.00017 -0.00012 0.00068
Sb20 0.00016 -0.00001 0.00021
Sb21 0.00107 -0.00004 0.00341
Sb22 -0.00032 -0.00009 -0.00075
Sb23 0.00042 0.00005 -0.00027
Sb24 -0.00003 0.00027 -0.00157
Sb25 -0.00045 0.00014 -0.00029
Sb26 0.00020 0.00004 0.00082
Sb27 -0.00111 0.00006 -0.00728
Sb28 -0.00140 -0.00053 0.00372
Sb29 0.00055 -0.00012 0.00087
Sb30 0.00025 0.00011 0.00033
Sb31 -0.00003 0.00000 0.00039
Sb32 0.00003 -0.00003 -0.00051
Sb33 -0.00001 0.00018 0.00001
Sb34 -0.00063 -0.00003 0.00097
Sb35 -0.00024 0.00005 -0.00037
Sb36 0.00040 -0.00004 0.00042
Sb37 0.00007 -0.00001 -0.00010
Sb38 -0.00021 0.00005 -0.00008
Sb39 0.00000 0.00007 0.00053
Tl1 0.00043 0.00006 -0.00021
Tl2 0.00019 0.00009 -0.00018
Tl3 -0.00008 -0.00027 -0.00011
Tl4 -0.00017 -0.00020 -0.00022
Tl5 -0.00008 0.00006 0.00005
Tl6 -0.00003 0.00010 -0.00027
Tl7 -0.00009 -0.00004 0.00006
Tl8 0.00025 0.00014 0.00007
Tl9 0.00028 -0.00021 0.00001
Tl10 0.00012 -0.00003 -0.00016
Tl11 0.00002 0.00008 -0.00013
Tl12 -0.00047 0.00004 0.00011
Bi1 -0.00006 -0.00003 0.00064
Bi2 -0.00013 -0.00009 -0.00004
Bi3 -0.00262 0.00010 0.00366
Bi4 0.00004 -0.00004 0.00021
Bi5 0.00021 0.00009 0.00012
Bi6 -0.00006 -0.00025 -0.00004
Bi7 0.00012 0.00020 0.00020
Bi8 -0.00045 0.00008 0.00026
Bi9 -0.00028 -0.00009 -0.00028

Sb18 moved by 0.00000 -0.01500 0.00000; energy -502522.502787
Sb1 0.00006 0.00419 0.00004
Sb2 0.00007 0.00023 -0.00006
Sb3 -0.00004 -0.00761 0.00001
Sb4 -0.00020 0.00156 0.00002
Sb5 0.00027 0.00000 0.00016
Sb6 0.00018 -0.00103 -0.00001
Sb7 0.00013 -0.01000 -0.00003
Sb8 0.00004 0.00000 -0.00009
Sb9 0.00003 -0.00071 -0.00004
Sb10 0.00006 -0.00079 -0.00002
Sb11 -0.00012 -0.00017 -0.00007
Sb12 -0.00011 0.00035 0.00016
Sb13 0.00003 0.00029 0.00005
Sb14 -0.00085 -0.05231 0.00143
Sb15 -0.00004 0.00071 0.00011
Sb16 0.00012 -0.00054 -0.00005
Sb17 0.00000 -0.00055 0.00004
Sb18 0.00080 0.07153 -0.00118
Sb19 0.00007 -0.00901 -0.00020
Sb20 -0.00010 -0.00108 -0.00002
Sb21 0.00001 0.00070 0.00008
Sb22 -0.00005 0.00065 -0.00008
Sb23 0.00006 0.00030 0.00004
Sb24 -0.00006 0.00119 0.00008
Sb25 -0.00003 0.00480 -0.00004
Sb26 0.00013 -0.00060 0.00003
Sb27 0.00009 -0.00184 -0.00001
Sb28 -0.00004 -0.00019 -0.00010
Sb29 0.00010 -0.00206 0.00002
Sb30 0.00023 -0.00101 0.00012
Sb31 0.00008 -0.00015 0.00026
Sb32 0.00004 0.00015 -0.00014
Sb33 0.00003 0.00068 -0.00007
Sb34 -0.00004 -0.00035 0.00012
Sb35 -0.00016 0.00010 -0.00006
Sb36 -0.00008 -0.00027 -0.00007
Sb37 0.00000 0.00007 0.00010
Sb38 -0.00017 0.00056 -0.00005
Sb39 -0.00011 -0.00009 0.00007
Tl1 0.00038 0.00006 -0.00009
Tl2 0.00017 0.00009 -0.00013
Tl3 -0.00009 -0.00024 -0.00015
Tl4 -0.00013 -0.00017 -0.00020
Tl5 0.00003 0.00005 0.00009
Tl6 0.00003 0.00010 -0.00021
Tl7 -0.00003 -0.00005 0.00009
Tl8 0.00024 0.00010 0.00006
Tl9 0.00023 -0.00028 0.00000
Tl10 0.00016 -0.00002 -0.00013
Tl11 0.00003 0.00013 -0.00010
Tl12 -0.00055 0.00004 0.00007
Bi1 -0.00020 0.00214 -0.00004
Bi2 -0.00021 -0.00010 -0.00003
Bi3 -0.00015 0.00015 -0.00001
Bi4 0.00003 -0.00006 -0.00003
Bi5 0.00019 0.00010 0.00011
Bi6 -0.00012 -0.00029 -0.00010
Bi7 0.00013 0.00011 0.00016
Bi8 -0.00042 0.00011 0.00027
Bi9 -0.00014 0.00033 -0.00014

Sb18 moved by 0.00000 0.01500 0.00000; energy -502522.502770
Sb1 -0.00010 -0.00423 -0.00021
Sb2 0.00012 -0.00020 -0.00004
Sb3 -0.00021 0.00755 -0.00013
Sb4 -0.00009 -0.00158 -0.00011
Sb5 0.00037 0.00003 0.00014
Sb6 0.00012 0.00094 -0.00006
Sb7 0.00016 0.01001 0.00009
Sb8 0.00007 0.00007 0.00015
Sb9 0.00002 0.00066 0.00006
Sb10 0.00000 0.00047 0.00008
Sb11 -0.00009 0.00015 -0.00002
Sb12 -0.00011 -0.00035 -0.00006
Sb13 -0.00004 -0.00024 -0.00003
Sb14 -0.00070 0.05236 0.00067
Sb15 -0.00003 -0.00063 0.00017
Sb16 0.00016 0.00048 0.00006
Sb17 0.00001 0.00056 0.00012
Sb18 0.00089 -0.07149 -0.00064
Sb19 0.00000 0.00882 0.00011
Sb20 0.00008 0.00103 0.00000
Sb21 -0.00005 -0.00074 -0.00012
Sb22 -0.00006 -0.00066 0.00000
Sb23 0.00004 -0.00017 -0.00001
Sb24 -0.00005 -0.00117 -0.00011
Sb25 -0.00011 -0.00462 -0.00011
Sb26 0.00011 0.00056 0.00004
Sb27 0.00012 0.00187 0.00006
Sb28 0.00002 0.00014 0.00011
Sb29 0.00011 0.00206 0.00011
Sb30 0.00021 0.00129 0.00020
Sb31 0.00003 0.00008 0.00026
Sb32 -0.00003 -0.00014 -0.00013
Sb33 -0.00005 -0.00035 -0.00003
Sb34 -0.00003 0.00025 0.00007
Sb35 -0.00013 -0.00010 -0.00006
Sb36 -0.00016 0.00020 -0.00009
Sb37 0.00001 0.00001 0.00011
Sb38 -0.00014 -0.00048 0.00000
Sb39 -0.00002 0.00012 0.00011
Tl1 0.00042 0.00008 -0.00007
Tl2 0.00016 0.00005 -0.00014
Tl3 -0.00007 -0.00018 -0.00018
Tl4 -0.00019 -0.00018 -0.00020
Tl5 0.00003 0.00004 0.00011
Tl6 -0.00006 0.00010 -0.00022
Tl7 -0.00007 -0.00003 0.00003
Tl8 0.00019 0.00015 0.00004
Tl9 0.00019 -0.00008 0.00000
Tl10 0.00015 -0.00003 -0.00014
Tl11 0.00003 0.00008 -0.00015
Tl12 -0.00046 0.00005 0.00004
Bi1 -0.00021 -0.00204 -0.00011
Bi2 -0.00017 -0.00013 -0.00008
Bi3 -0.00011 -0.00008 -0.00011
Bi4 0.00003 -0.00001 -0.00001
Bi5 0.00017 0.00008 0.00013
Bi6 -0.00006 -0.00025 -0.00005
Bi7 0.00016 0.00020 0.00028
Bi8 -0.00040 0.00005 0.00020
Bi9 -0.00020 -0.00044 -0.00010

Sb18 moved by -0.01473 0.00286 0.00000; energy -502522.502657
Sb1 0.00088 -0.00081 0.00166
Sb2 0.00037 0.00000 0.00002
Sb3 -0.03321 0.00151 -0.02179
Sb4 0.00002 -0.00031 0.00005
Sb5 0.00038 -0.00002 0.00014
Sb6 -0.00039 0.00016 -0.00024
Sb7 -0.00549 0.00188 0.00218
Sb8 -0.00762 -0.00003 0.00267
Sb9 0.00129 0.00007 -0.00078
Sb10 -0.00078 -0.00007 0.00011
Sb11 -0.00025 0.00004 0.00009
Sb12 0.00061 -0.00008 -0.00057
Sb13 0.00037 0.00003 -0.00004
Sb14 -0.02725 0.01015 0.02334
Sb15 0.00090 -0.00003 0.00045
Sb16 -0.00051 0.00003 0.00004
Sb17 0.00104 0.00017 -0.00050
Sb18 0.08571 -0.01392 -0.00569
Sb19 -0.00538 0.00167 0.00454
Sb20 -0.00072 0.00007 -0.00048
Sb21 0.00252 -0.00011 -0.00050
Sb22 0.00010 -0.00015 -0.00031
Sb23 0.00019 -0.00001 -0.00008
Sb24 0.00236 -0.00023 -0.00126
Sb25 0.00502 -0.00084 -0.00070
Sb26 -0.00084 0.00009 0.00009
Sb27 -0.00658 0.00037 -0.00180
Sb28 -0.00793 0.00004 0.00277
Sb29 -0.00645 0.00042 -0.00399
Sb30 -0.00075 0.00042 0.00062
Sb31 -0.00002 -0.00002 0.00032
Sb32 0.00004 0.00000 -0.00016
Sb33 0.00045 0.00012 0.00020
Sb34 -0.00008 0.00001 0.00015
Sb35 -0.00007 -0.00004 -0.00008
Sb36 -0.00053 -0.00002 -0.00011
Sb37 0.00018 -0.00001 0.00012
Sb38 0.00056 -0.00004 -0.00035
Sb39 -0.00034 0.00004 0.00013
Tl1 0.00041 0.00009 -0.00006
Tl2 0.00012 0.00008 -0.00009
Tl3 -0.00009 -0.00024 -0.00017
Tl4 -0.00021 -0.00016 -0.00025
Tl5 0.00002 0.00006 0.00002
Tl6 -0.00005 0.00010 -0.00020
Tl7 -0.00015 -0.00002 0.00004
Tl8 0.00011 0.00013 0.00007
Tl9 0.00021 -0.00019 -0.00001
Tl10 0.00022 -0.00003 -0.00019
Tl11 0.00002 0.00007 -0.00017
Tl12 -0.00043 0.00007 -0.00001
Bi1 0.00193 -0.00034 0.00005
Bi2 -0.00015 -0.00016 0.00006
Bi3 0.00037 0.00000 0.00024
Bi4 0.00000 0.00002 -0.00009
Bi5 0.00028 0.00010 0.00016
Bi6 -0.00011 -0.00031 -0.00014
Bi7 0.00007 0.00021 0.00016
Bi8 -0.00045 0.00010 0.00017
Bi9 0.00005 -0.00013 0.00015

Sb18 moved by 0.01473 -0.00286 0.00000; energy -502522.502660
Sb1 -0.00094 0.00071 -0.00167
Sb2 -0.00018 0.00003 -0.00013
Sb3 0.03514 -0.00153 0.02311
Sb4 -0.00028 0.00029 -0.00011
Sb5 0.00026 0.00005 0.00015
Sb6 0.00068 -0.00024 0.00017
Sb7 0.00572 -0.00189 -0.00217
Sb8 0.00782 0.00008 -0.00254
Sb9 -0.00122 -0.00011 0.00080
Sb10 0.00085 -0.00025 -0.00004
Sb11 0.00005 -0.00006 -0.00018
Sb12 -0.00099 0.00009 0.00047
Sb13 -0.00038 0.00001 0.00006
Sb14 0.02708 -0.00951 -0.02251
Sb15 -0.00096 0.00011 -0.00019
Sb16 0.00078 -0.00009 -0.00002
Sb17 -0.00099 -0.00015 0.00072
Sb18 -0.08729 0.01337 0.00367
Sb19 0.00548 -0.00186 -0.00465
Sb20 0.00070 -0.00012 0.00046
Sb21 -0.00257 0.00006 0.00047
Sb22 -0.00020 0.00015 0.00022
Sb23 -0.00007 0.00014 0.00010
Sb24 -0.00247 0.00023 0.00119
Sb25 -0.00519 0.00102 0.00056
Sb26 0.00107 -0.00013 -0.00002
Sb27 0.00664 -0.00033 0.00181
Sb28 0.00773 -0.00005 -0.00266
Sb29 0.00668 -0.00041 0.00410
Sb30 0.00118 -0.00014 -0.00031
Sb31 0.00013 -0.00004 0.00020
Sb32 -0.00003 0.00002 -0.00012
Sb33 -0.00046 0.00021 -0.00029
Sb34 0.00000 -0.00010 0.00004
Sb35 -0.00022 0.00004 -0.00004
Sb36 0.00029 -0.00005 -0.00005
Sb37 -0.00017 0.00009 0.00009
Sb38 -0.00087 0.00012 0.00029
Sb39 0.00020 -0.00001 0.00005
Tl1 0.00039 0.00005 -0.00010
Tl2 0.00021 0.00007 -0.00019
Tl3 -0.00007 -0.00019 -0.00015
Tl4 -0.00011 -0.00019 -0.00015
Tl5 0.00004 0.00002 0.00017
Tl6 0.00002 0.00010 -0.00022
Tl7 0.00005 -0.00006 0.00008
Tl8 0.00031 0.00012 0.00003
Tl9 0.00020 -0.00017 -0.00001
Tl10 0.00009 -0.00002 -0.00006
Tl11 0.00005 0.00013 -0.00008
Tl12 -0.00057 0.00002 0.00012
Bi1 -0.00230 0.00044 -0.00019
Bi2 -0.00023 -0.00008 -0.00018
Bi3 -0.00062 0.00008 -0.00037
Bi4 0.00006 -0.00009 0.00004
Bi5 0.00007 0.00008 0.00008
Bi6 -0.00007 -0.00023 -0.00001
Bi7 0.00021 0.00010 0.00029
Bi8 -0.00037 0.00007 0.00028
Bi9 -0.00037 0.00002 -0.00040

Sb18 moved by -0.00180 0.00083 -0.01487; energy -502522.502655
Sb1 0.00193 -0.00022 -0.00401
Sb2 0.00020 0.00000 0.00024
Sb3 -0.02618 0.00046 -0.02908
Sb4 0.00000 0.00003 0.00125
Sb5 0.00019 -0.00001 0.00017
Sb6 0.00069 -0.00002 -0.00094
Sb7 0.00406 0.00046 -0.00446
Sb8 0.00165 0.00000 0.00714
Sb9 -0.00032 -0.00003 -0.00239
Sb10 0.00002 -0.00016 -0.00024
Sb11 -0.00012 0.00003 -0.00017
Sb12 -0.00088 0.00011 -0.00045
Sb13 0.00002 0.00003 0.00016
Sb14 0.01914 0.00308 -0.04976
Sb15 0.00043 0.00002 0.00149
Sb16 -0.00049 -0.00001 -0.00057
Sb17 -0.00034 0.00001 -0.00174
Sb18 0.00567 -0.00409 0.08769
Sb19 0.00137 0.00031 -0.00419
Sb20 0.00019 0.00002 -0.00097
Sb21 -0.00027 0.00000 -0.00147
Sb22 -0.00040 -0.00004 0.00018
Sb23 -0.00003 0.00009 0.00028
Sb24 -0.00088 0.00001 -0.00335
Sb25 -0.00002 -0.00011 0.00193
Sb26 0.00003 -0.00003 -0.00029
Sb27 -0.00473 0.00005 -0.00266
Sb28 0.00159 -0.00012 0.00721
Sb29 -0.00219 0.00004 -0.00275
Sb30 -0.00025 0.00022 -0.00074
Sb31 0.00004 -0.00005 0.00016
Sb32 0.00001 -0.00002 -0.00004
Sb33 0.00010 0.00017 0.00033
Sb34 -0.00005 -0.00002 -0.00008
Sb35 -0.00021 -0.00003 0.00003
Sb36 -0.00017 -0.00003 -0.00030
Sb37 0.00006 0.00006 0.00018
Sb38 -0.00016 0.00002 0.00020
Sb39 -0.00003 0.00002 0.00001
Tl1 0.00041 0.00011 -0.00003
Tl2 0.00013 0.00007 -0.00018
Tl3 -0.00006 -0.00025 -0.00024
Tl4 -0.00018 -0.00017 -0.00024
Tl5 0.00003 0.00000 0.00020
Tl6 -0.00006 0.00013 -0.00027
Tl7 -0.00004 -0.00003 -0.00005
Tl8 0.00020 0.00014 0.00005
Tl9 0.00020 -0.00018 -0.00009
Tl10 0.00015 -0.00006 -0.00009
Tl11 0.00003 0.00012 -0.00012
Tl12 -0.00043 0.00008 0.00010
Bi1 0.00016 -0.00004 0.00245
Bi2 -0.00018 -0.00009 -0.00005
Bi3 0.00021 0.00006 0.00019
Bi4 0.00003 -0.00005 -0.00002
Bi5 0.00019 0.00007 0.00005
Bi6 -0.00004 -0.00028 -0.00004
Bi7 0.00013 0.00018 0.00020
Bi8 -0.00028 0.00002 0.00005
Bi9 -0.00028 -0.00008 0.00011

Sb18 moved by 0.00180 -0.00083 0.01487; energy -502522.502652
Sb1 -0.00198 0.00019 0.00395
Sb2 -0.00001 0.00003 -0.00033
Sb3 0.02734 -0.00051 0.02959
Sb4 -0.00027 -0.00005 -0.00131
Sb5 0.00045 0.00005 0.00012
Sb6 -0.00039 -0.00006 0.00085
Sb7 -0.00377 -0.00043 0.00439
Sb8 -0.00170 0.00007 -0.00713
Sb9 0.00042 -0.00002 0.00247
Sb10 0.00005 -0.00016 0.00030
Sb11 -0.00008 -0.00005 0.00008
Sb12 0.00060 -0.00010 0.00042
Sb13 -0.00003 0.00002 -0.00014
Sb14 -0.01992 -0.00324 0.05041
Sb15 -0.00049 0.00006 -0.00122
Sb16 0.00076 -0.00005 0.00057
Sb17 0.00034 0.00001 0.00181
Sb18 -0.00595 0.00431 -0.08843
Sb19 -0.00125 -0.00050 0.00407
Sb20 -0.00021 -0.00007 0.00095
Sb21 0.00022 -0.00005 0.00143
Sb22 0.00031 0.00004 -0.00025
Sb23 0.00014 0.00004 -0.00025
Sb24 0.00078 0.00000 0.00336
Sb25 -0.00015 0.00029 -0.00206
Sb26 0.00022 -0.00002 0.00035
Sb27 0.00482 -0.00002 0.00265
Sb28 -0.00162 0.00008 -0.00725
Sb29 0.00239 -0.00004 0.00284
Sb30 0.00069 0.00006 0.00105
Sb31 0.00007 -0.00002 0.00035
Sb32 0.00000 0.00003 -0.00024
Sb33 -0.00012 0.00016 -0.00043
Sb34 -0.00002 -0.00007 0.00026
Sb35 -0.00009 0.00003 -0.00015
Sb36 -0.00006 -0.00004 0.00013
Sb37 -0.00005 0.00002 0.00003
Sb38 -0.00016 0.00005 -0.00025
Sb39 -0.00010 0.00001 0.00017
Tl1 0.00038 0.00002 -0.00013
Tl2 0.00021 0.00007 -0.00010
Tl3 -0.00010 -0.00018 -0.00008
Tl4 -0.00014 -0.00018 -0.00017
Tl5 0.00003 0.00009 0.00000
Tl6 0.00003 0.00006 -0.00016
Tl7 -0.00006 -0.00004 0.00018
Tl8 0.00022 0.00012 0.00005
Tl9 0.00021 -0.00018 0.00008
Tl10 0.00015 0.00001 -0.00016
Tl11 0.00004 0.00008 -0.00013
Tl12 -0.00057 0.00001 0.00001
Bi1 -0.00055 0.00014 -0.00257
Bi2 -0.00020 -0.00015 -0.00007
Bi3 -0.00047 0.00001 -0.00030
Bi4 0.00004 -0.00002 -0.00003
Bi5 0.00016 0.00012 0.00019
Bi6 -0.00014 -0.00027 -0.00011
Bi7 0.00016 0.00013 0.00025
Bi8 -0.00054 0.00014 0.00040
Bi9 -0.00005 -0.00003 -0.00034

Sb19 moved by 0.00000 -0.01500 0.00000; energy -502522.502793
Sb1 -0.00010 0.00261 0.00007
Sb2 0.00007 0.00013 -0.00002
Sb3 -0.00003 0.00061 0.00011
Sb4 -0.00019 0.00110 0.00000
Sb5 0.00028 0.00006 0.00023
Sb6 0.00014 -0.00015 -0.00008
Sb7 0.00014 -0.00136 0.00004
Sb8 0.00009 -0.00186 -0.00008
Sb9 0.00006 -0.00025 -0.00004
Sb10 0.00005 -0.00209 -0.00003
Sb11 -0.00007 -0.00006 -0.00005
Sb12 -0.00014 0.00015 0.00005
Sb13 0.00001 0.00014 0.00000
Sb14 0.00011 0.00363 0.00016
Sb15 -0.00012 -0.00756 0.00012
Sb16 0.00017 -0.00031 -0.00002
Sb17 0.00000 -0.00082 0.00008
Sb18 0.00015 -0.00890 -0.00014
Sb19 0.00079 0.07110 -0.00106
Sb20 -0.00001 -0.00100 -0.00011
Sb21 -0.00005 0.00073 0.00002
Sb22 0.00001 0.00023 -0.00004
Sb23 0.00004 0.00009 0.00002
Sb24 -0.00008 0.00040 0.00018
Sb25 -0.00087 -0.05182 0.00093
Sb26 0.00010 -0.00025 0.00005
Sb27 0.00012 -0.00063 0.00006
Sb28 -0.00008 -0.00054 -0.00010
Sb29 0.00013 -0.00034 0.00004
Sb30 0.00025 -0.00851 0.00014
Sb31 0.00003 -0.00008 0.00028
Sb32 0.00004 0.00005 -0.00015
Sb33 -0.00007 0.00143 -0.00006
Sb34 -0.00001 -0.00013 0.00011
Sb35 -0.00018 0.00006 -0.00008
Sb36 -0.00011 -0.00016 -0.00011
Sb37 0.00001 0.00006 0.00015
Sb38 -0.00010 0.00423 -0.00008
Sb39 -0.00009 -0.00004 0.00006
Tl1 0.00038 0.00005 -0.00008
Tl2 0.00016 0.00010 -0.00013
Tl3 -0.00008 -0.00033 -0.00020
Tl4 -0.00016 -0.00014 -0.00021
Tl5 0.00000 0.00003 0.00012
Tl6 0.00003 0.00011 -0.00023
Tl7 -0.00004 -0.00018 0.00007
Tl8 0.00025 0.00011 0.00005
Tl9 0.00021 -0.00027 -0.00002
Tl10 0.00015 0.00001 -0.00015
Tl11 0.00001 0.00008 -0.00013
Tl12 -0.00056 0.00005 0.00006
Bi1 -0.00024 0.00030 -0.00007
Bi2 -0.00018 -0.00014 -0.00006
Bi3 -0.00014 0.00026 -0.00004
Bi4 0.00006 -0.00006 -0.00003
Bi5 0.00020 0.00017 0.00008
Bi6 -0.00009 -0.00035 -0.00009
Bi7 0.00013 0.00011 0.00019
Bi8 -0.00038 0.00008 0.00031
Bi9 -0.00022 0.00006 -0.00008

Sb19 moved by 0.00000 0.01500 0.00000; energy -502522.502769
Sb1 -0.00004 -0.00265 -0.00007
Sb2 0.00011 -0.00010 -0.00009
Sb3 0.00001 -0.00067 -0.00013
Sb4 -0.00007 -0.00112 -0.00011
Sb5 0.00036 -0.00003 0.00007
Sb6 0.00015 0.00007 0.00002
Sb7 0.00008 0.00137 0.00004
Sb8 -0.00002 0.00192 0.00008
Sb9 0.00007 0.00021 0.00005
Sb10 -0.00002 0.00177 0.00009
Sb11 -0.00013 0.00005 -0.00004
Sb12 -0.00006 -0.00014 -0.00003
Sb13 -0.00002 -0.00010 0.00001
Sb14 -0.00002 -0.00358 -0.00015
Sb15 -0.00017 0.00764 0.00005
Sb16 0.00011 0.00025 0.00004
Sb17 0.00003 0.00083 0.00012
Sb18 0.00002 0.00893 0.00005
Sb19 0.00088 -0.07128 -0.00074
Sb20 0.00001 0.00095 0.00013
Sb21 -0.00002 -0.00077 -0.00007
Sb22 -0.00010 -0.00023 -0.00004
Sb23 0.00007 0.00003 0.00000
Sb24 -0.00004 -0.00038 -0.00011
Sb25 -0.00087 0.05201 0.00086
Sb26 0.00013 0.00021 0.00003
Sb27 0.00005 0.00065 0.00000
Sb28 -0.00001 0.00049 0.00005
Sb29 0.00015 0.00034 0.00013
Sb30 0.00019 0.00879 0.00014
Sb31 0.00008 0.00001 0.00024
Sb32 -0.00003 -0.00003 -0.00013
Sb33 0.00003 -0.00111 -0.00005
Sb34 -0.00006 0.00004 0.00009
Sb35 -0.00012 -0.00006 -0.00005
Sb36 -0.00013 0.00009 -0.00006
Sb37 0.00000 0.00001 0.00007
Sb38 -0.00022 -0.00415 0.00005
Sb39 -0.00004 0.00007 0.00012
Tl1 0.00042 0.00008 -0.00007
Tl2 0.00018 0.00005 -0.00015
Tl3 -0.00009 -0.00010 -0.00014
Tl4 -0.00016 -0.00021 -0.00020
Tl5 0.00006 0.00005 0.00008
Tl6 -0.00006 0.00009 -0.00020
Tl7 -0.00006 0.00011 0.00005
Tl8 0.00018 0.00014 0.00005
Tl9 0.00021 -0.00009 0.00001
Tl10 0.00015 -0.00006 -0.00011
Tl11 0.00005 0.00013 -0.00012
Tl12 -0.00045 0.00004 0.00004
Bi1 -0.00016 -0.00020 -0.00010
Bi2 -0.00019 -0.00009 -0.00006
Bi3 -0.00012 -0.00018 -0.00008
Bi4 0.00000 -0.00001 -0.00002
Bi5 0.00016 0.00001 0.00016
Bi6 -0.00009 -0.00020 -0.00007
Bi7 0.00017 0.00021 0.00024
Bi8 -0.00044 0.00008 0.00016
Bi9 -0.00012 -0.00018 -0.00015

Sb19 moved by -0.01473 0.00286 0.00000; energy -502522.502663
Sb1 0.00243 -0.00050 0.00001
Sb2 0.00012 0.00002 -0.00006
Sb3 0.00248 -0.00018 -0.00031
Sb4 0.00209 -0.00024 -0.00124
Sb5 0.00033 0.00003 -0.00011
Sb6 -0.00008 -0.00001 0.00000
Sb7 -0.00092 0.00030 -0.00016
Sb8 -0.00678 0.00035 -0.00160
Sb9 -0.00735 -0.00001 0.00282
Sb10 -0.00599 0.00021 -0.00387
Sb11 -0.00018 0.00004 0.00001
Sb12 0.00060 -0.00006 0.00015
Sb13 0.00009 0.00000 -0.00010
Sb14 0.00093 -0.00067 0.00142
Sb15 -0.03341 0.00157 -0.02169
Sb16 0.00010 0.00002 0.00008
Sb17 -0.00082 0.00012 0.00041
Sb18 -0.00538 0.00174 0.00191
Sb19 0.08553 -0.01397 -0.00545
Sb20 0.00147 0.00014 -0.00096
Sb21 0.00049 -0.00018 -0.00018
Sb22 0.00026 -0.00002 -0.00002
Sb23 0.00021 0.00003 0.00005
Sb24 0.00025 -0.00007 -0.00090
Sb25 -0.02744 0.01028 0.02300
Sb26 -0.00031 -0.00001 0.00002
Sb27 -0.00093 0.00014 0.00000
Sb28 0.00143 0.00013 -0.00047
Sb29 -0.00775 0.00007 0.00285
Sb30 -0.00551 0.00177 0.00459
Sb31 0.00004 -0.00004 0.00029
Sb32 0.00010 -0.00001 -0.00017
Sb33 -0.00013 -0.00016 0.00032
Sb34 -0.00009 -0.00004 0.00015
Sb35 -0.00011 -0.00006 -0.00015
Sb36 -0.00025 -0.00001 0.00001
Sb37 0.00001 0.00002 0.00011
Sb38 0.00427 -0.00066 -0.00101
Sb39 -0.00016 0.00005 0.00003
Tl1 0.00042 0.00012 -0.00002
Tl2 0.00018 0.00007 -0.00011
Tl3 -0.00004 -0.00020 -0.00034
Tl4 -0.00020 -0.00017 -0.00023
Tl5 0.00003 0.00003 0.00007
Tl6 0.00001 0.00010 -0.00018
Tl7 -0.00028 -0.00002 0.00029
Tl8 0.00013 0.00012 0.00005
Tl9 0.00014 -0.00014 -0.00006
Tl10 0.00013 -0.00004 -0.00014
Tl11 0.00000 0.00011 -0.00016
Tl12 -0.00047 0.00004 0.00002
Bi1 -0.00003 -0.00002 -0.00012
Bi2 -0.00019 -0.00011 0.00003
Bi3 0.00021 0.00003 -0.00001
Bi4 0.00002 -0.00002 -0.00003
Bi5 0.00022 0.00011 0.00011
Bi6 -0.00016 -0.00030 -0.00007
Bi7 0.00015 0.00018 0.00039
Bi8 -0.00036 0.00009 0.00019
Bi9 0.00048 -0.00011 0.00052

Sb19 moved by 0.01473 -0.00286 0.00000; energy -502522.502656
Sb1 -0.00253 0.00047 -0.00001
Sb2 0.00006 0.00001 -0.00005
Sb3 -0.00251 0.00013 0.00029
Sb4 -0.00235 0.00022 0.00108
Sb5 0.00031 0.00000 0.00040
Sb6 0.00037 -0.00007 -0.00006
Sb7 0.00114 -0.00029 0.00023
Sb8 0.00670 -0.00029 0.00157
Sb9 0.00759 -0.00004 -0.00274
Sb10 0.00603 -0.00053 0.00391
Sb11 -0.00003 -0.00005 -0.00010
Sb12 -0.00077 0.00006 -0.00013
Sb13 -0.00010 0.00005 0.00011
Sb14 -0.00086 0.00067 -0.00127
Sb15 0.03530 -0.00144 0.02331
Sb16 0.00018 -0.00009 -0.00005
Sb17 0.00085 -0.00010 -0.00020
Sb18 0.00549 -0.00173 -0.00203
Sb19 -0.08710 0.01319 0.00346
Sb20 -0.00145 -0.00019 0.00095
Sb21 -0.00054 0.00014 0.00013
Sb22 -0.00035 0.00002 -0.00007
Sb23 -0.00009 0.00010 -0.00003
Sb24 -0.00055 0.00009 0.00076
Sb25 0.02710 -0.00951 -0.02247
Sb26 0.00055 -0.00004 0.00005
Sb27 0.00108 -0.00011 0.00005
Sb28 -0.00147 -0.00017 0.00046
Sb29 0.00784 -0.00004 -0.00259
Sb30 0.00596 -0.00148 -0.00433
Sb31 0.00007 -0.00003 0.00022
Sb32 -0.00009 0.00002 -0.00011
Sb33 0.00011 0.00048 -0.00040
Sb34 0.00001 -0.00006 0.00004
Sb35 -0.00019 0.00006 0.00002
Sb36 0.00001 -0.00006 -0.00018
Sb37 0.00000 0.00006 0.00011
Sb38 -0.00459 0.00074 0.00099
Sb39 0.00003 -0.00002 0.00015
Tl1 0.00038 0.00002 -0.00014
Tl2 0.00015 0.00008 -0.00017
Tl3 -0.00013 -0.00023 0.00001
Tl4 -0.00012 -0.00018 -0.00017
Tl5 0.00004 0.00005 0.00013
Tl6 -0.00004 0.00010 -0.00025
Tl7 0.00018 -0.00005 -0.00017
Tl8 0.00029 0.00013 0.00005
Tl9 0.00027 -0.00022 0.00004
Tl10 0.00017 -0.00001 -0.00011
Tl11 0.00007 0.00010 -0.00009
Tl12 -0.00053 0.00005 0.00009
Bi1 -0.00037 0.00011 -0.00005
Bi2 -0.00019 -0.00013 -0.00015
Bi3 -0.00046 0.00004 -0.00012
Bi4 0.00005 -0.00005 -0.00002
Bi5 0.00013 0.00007 0.00013
Bi6 -0.00001 -0.00025 -0.00008
Bi7 0.00015 0.00013 0.00006
Bi8 -0.00045 0.00007 0.00026
Bi9 -0.00079 -0.00001 -0.00078

Sb19 moved by -0.00180 0.00083 -0.01487; energy -502522.502649
Sb1 0.00032 -0.00006 0.00278
Sb2 0.00010 0.00003 0.00002
Sb3 -0.00031 0.00000 -0.00111
Sb4 -0.00112 -0.00002 -0.00359
Sb5 0.00015 0.00005 -0.00006
Sb6 0.00021 -0.00003 -0.00011
Sb7 0.00044 0.00003 -0.00084
Sb8 -0.00504 0.00005 -0.00256
Sb9 0.00192 -0.00005 0.00702
Sb10 -0.00195 -0.00009 -0.00247
Sb11 -0.00009 0.00003 -0.00014
Sb12 0.00022 0.00004 0.00029
Sb13 -0.00009 0.00001 0.00006
Sb14 0.00208 -0.00006 -0.00329
Sb15 -0.02627 0.00053 -0.02872
Sb16 0.00013 -0.00003 -0.00013
Sb17 -0.00054 0.00005 -0.00050
Sb18 0.00403 0.00037 -0.00456
Sb19 0.00589 -0.00409 0.08679
Sb20 -0.00070 0.00001 -0.00328
Sb21 -0.00036 -0.00008 0.00032
Sb22 -0.00008 0.00001 0.00008
Sb23 0.00007 0.00007 0.00010
Sb24 -0.00103 0.00010 -0.00084
Sb25 0.01916 0.00292 -0.04997
Sb26 0.00009 -0.00002 -0.00016
Sb27 0.00008 -0.00001 -0.00022
Sb28 -0.00041 -0.00002 -0.00195
Sb29 0.00176 -0.00002 0.00738
Sb30 0.00142 0.00056 -0.00392
Sb31 0.00009 -0.00005 0.00028
Sb32 0.00004 0.00002 -0.00011
Sb33 0.00038 0.00012 0.00153
Sb34 -0.00008 -0.00007 0.00001
Sb35 -0.00016 -0.00004 0.00004
Sb36 -0.00004 -0.00002 -0.00016
Sb37 -0.00005 0.00010 0.00006
Sb38 0.00001 -0.00016 0.00165
Sb39 -0.00005 -0.00002 0.00009
Tl1 0.00039 0.00008 -0.00006
Tl2 0.00022 0.00005 -0.00011
Tl3 0.00008 -0.00022 -0.00058
Tl4 -0.00016 -0.00018 -0.00025
Tl5 0.00007 0.00000 0.00017
Tl6 0.00007 0.00013 -0.00005
Tl7 -0.00040 -0.00005 -0.00019
Tl8 0.00016 0.00015 0.00005
Tl9 0.00017 -0.00016 -0.00017
Tl10 0.00013 -0.00006 -0.00006
Tl11 0.00000 0.00013 -0.00018
Tl12 -0.00051 0.00004 0.00014
Bi1 -0.00027 0.00007 0.00013
Bi2 -0.00020 -0.00010 -0.00009
Bi3 -0.00001 0.00001 0.00023
Bi4 0.00001 -0.00005 -0.00001
Bi5 0.00019 0.00007 0.00009
Bi6 -0.00018 -0.00027 -0.00010
Bi7 0.00004 0.00016 0.00036
Bi8 -0.00006 0.00009 -0.00022
Bi9 0.00002 -0.00004 0.00110

Sb19 moved by 0.00180 -0.00083 0.01487; energy -502522.502671
Sb1 -0.00044 0.00001 -0.00275
Sb2 0.00009 0.00000 -0.00013
Sb3 0.00028 -0.00005 0.00109
Sb4 0.00088 0.00000 0.00353
Sb5 0.00049 -0.00002 0.00035
Sb6 0.00008 -0.00005 0.00004
Sb7 -0.00022 -0.00002 0.00091
Sb8 0.00498 0.00001 0.00251
Sb9 -0.00194 0.00001 -0.00706
Sb10 0.00196 -0.00022 0.00249
Sb11 -0.00011 -0.00004 0.00004
Sb12 -0.00041 -0.00003 -0.00025
Sb13 0.00008 0.00004 -0.00004
Sb14 -0.00199 0.00013 0.00340
Sb15 0.02736 -0.00044 0.02952
Sb16 0.00015 -0.00004 0.00015
Sb17 0.00057 -0.00004 0.00070
Sb18 -0.00386 -0.00032 0.00435
Sb19 -0.00616 0.00407 -0.08752
Sb20 0.00076 -0.00006 0.00335
Sb21 0.00032 0.00003 -0.00034
Sb22 -0.00001 -0.00001 -0.00016
Sb23 0.00005 0.00006 -0.00007
Sb24 0.00083 -0.00009 0.00077
Sb25 -0.02011 -0.00294 0.05031
Sb26 0.00015 -0.00002 0.00023
Sb27 0.00009 0.00004 0.00028
Sb28 0.00031 -0.00002 0.00180
Sb29 -0.00149 0.00003 -0.00727
Sb30 -0.00094 -0.00028 0.00415
Sb31 0.00002 -0.00002 0.00024
Sb32 -0.00003 0.00000 -0.00017
Sb33 -0.00040 0.00021 -0.00160
Sb34 0.00001 -0.00003 0.00019
Sb35 -0.00014 0.00004 -0.00016
Sb36 -0.00020 -0.00005 -0.00001
Sb37 0.00006 -0.00002 0.00016
Sb38 -0.00034 0.00023 -0.00165
Sb39 -0.00008 0.00005 0.00009
Tl1 0.00040 0.00005 -0.00010
Tl2 0.00011 0.00010 -0.00016
Tl3 -0.00025 -0.00021 0.00025
Tl4 -0.00015 -0.00018 -0.00015
Tl5 -0.00001 0.00008 0.00003
Tl6 -0.00010 0.00007 -0.00038
Tl7 0.00031 -0.00003 0.00031
Tl8 0.00027 0.00011 0.00005
Tl9 0.00025 -0.00020 0.00015
Tl10 0.00017 0.00001 -0.00020
Tl11 0.00008 0.00007 -0.00007
Tl12 -0.00050 0.00005 -0.00004
Bi1 -0.00013 0.00003 -0.00030
Bi2 -0.00018 -0.00013 -0.00003
Bi3 -0.00025 0.00007 -0.00034
Bi4 0.00005 -0.00002 -0.00004
Bi5 0.00016 0.00012 0.00016
Bi6 0.00001 -0.00027 -0.00005
Bi7 0.00026 0.00015 0.00008
Bi8 -0.00076 0.00007 0.00069
Bi9 -0.00034 -0.00007 -0.00134

Sb20 moved by 0.00000 -0.01500 0.00000; energy -502522.502759
Sb1 0.00000 0.00033 0.00000
Sb2 0.00012 0.00008 -0.00004
Sb3 -0.00001 0.00306 0.00002
Sb4 -0.00002 0.00074 0.00000
Sb5 0.00023 0.00017 0.00014
Sb6 0.00012 -0.00016 -0.00006
Sb7 0.00005 -0.00057 0.00007
Sb8 0.00003 -0.00142 -0.00005
Sb9 0.00005 -0.00995 -0.00010
Sb10 0.00003 -0.00014 0.00005
Sb11 -0.00010 -0.00004 -0.00007
Sb12 -0.00003 0.00035 0.00006
Sb13 0.00002 0.00004 0.00003
Sb14 0.00004 0.00029 0.00016
Sb15 0.00009 0.00223 0.00000
Sb16 0.00010 -0.00015 -0.00001
Sb17 -0.00002 -0.00038 0.00008
Sb18 -0.00005 -0.00103 -0.00003
Sb19 0.00000 -0.00107 -0.00005
Sb20 0.00077 0.07548 -0.00106
Sb21 0.00001 0.00043 0.00010
Sb22 -0.00002 0.00005 -0.00001
Sb23 0.00011 0.00007 0.00003
Sb24 -0.00004 0.00075 -0.00001
Sb25 -0.00006 0.00052 -0.00002
Sb26 0.00005 -0.00008 -0.00001
Sb27 0.00005 -0.00017 -0.00001
Sb28 -0.00006 -0.00070 -0.00007
Sb29 0.00009 -0.00202 0.00009
Sb30 0.00012 0.00024 0.00010
Sb31 0.00004 -0.00002 0.00028
Sb32 0.00003 0.00005 -0.00014
Sb33 0.00000 -0.00634 -0.00011
Sb34 -0.00009 -0.00010 0.00010
Sb35 -0.00014 -0.00001 -0.00003
Sb36 -0.00014 -0.00006 -0.00009
Sb37 0.00001 0.00004 0.00012
Sb38 -0.00019 -0.00003 -0.00005
Sb39 -0.00009 -0.00001 0.00006
Tl1 0.00038 0.00001 -0.00010
Tl2 0.00012 0.00008 -0.00015
Tl3 -0.00011 0.00028 -0.00016
Tl4 -0.00014 -0.00013 -0.00020
Tl5 0.00003 0.00003 0.00008
Tl6 -0.00006 0.00019 -0.00019
Tl7 -0.00003 -0.00046 0.00011
Tl8 0.00023 0.00011 0.00006
Tl9 0.00025 -0.00046 0.00000
Tl10 0.00017 0.00014 -0.00013
Tl11 0.00009 0.00006 -0.00013
Tl12 -0.00048 0.00007 0.00006
Bi1 -0.00017 0.00018 -0.00008
Bi2 -0.00021 -0.00004 -0.00008
Bi3 -0.00008 0.00018 -0.00007
Bi4 0.00005 -0.00001 -0.00003
Bi5 0.00018 0.00005 0.00013
Bi6 -0.00014 -0.00017 -0.00010
Bi7 0.00008 0.00015 0.00023
Bi8 -0.00027 -0.00026 0.00017
Bi9 -0.00098 -0.06045 0.00111

Sb20 moved by 0.00000 0.01500 0.00000; energy -502522.502739
Sb1 -0.00013 -0.00037 -0.00003
Sb2 0.00007 -0.00005 -0.00006
Sb3 -0.00005 -0.00311 -0.00002
Sb4 -0.00021 -0.00076 -0.00007
Sb5 0.00041 -0.00013 0.00016
Sb6 0.00017 0.00008 -0.00001
Sb7 0.00017 0.00058 0.00001
Sb8 -0.00001 0.00148 0.00006
Sb9 0.00008 0.00990 0.00005
Sb10 0.00011 -0.00018 0.00005
Sb11 -0.00010 0.00003 -0.00002
Sb12 -0.00017 -0.00035 -0.00003
Sb13 -0.00003 0.00001 -0.00001
Sb14 -0.00003 -0.00024 -0.00005
Sb15 -0.00005 -0.00215 0.00004
Sb16 0.00018 0.00009 0.00003
Sb17 0.00006 0.00039 0.00014
Sb18 0.00016 0.00107 -0.00003
Sb19 0.00004 0.00088 -0.00002
Sb20 0.00076 -0.07552 -0.00069
Sb21 -0.00006 -0.00048 -0.00014
Sb22 -0.00008 -0.00005 -0.00008
Sb23 0.00000 0.00005 -0.00001
Sb24 -0.00009 -0.00073 0.00001
Sb25 -0.00012 -0.00033 -0.00010
Sb26 0.00019 0.00004 0.00008
Sb27 0.00012 0.00020 0.00008
Sb28 0.00002 0.00066 0.00005
Sb29 0.00019 0.00203 0.00005
Sb30 0.00029 0.00003 0.00023
Sb31 0.00007 -0.00005 0.00024
Sb32 -0.00002 -0.00003 -0.00014
Sb33 -0.00024 0.00666 -0.00011
Sb34 0.00002 0.00000 0.00010
Sb35 -0.00016 0.00001 -0.00009
Sb36 -0.00009 -0.00001 -0.00008
Sb37 0.00001 0.00004 0.00010
Sb38 -0.00013 0.00011 -0.00006
Sb39 -0.00003 0.00004 0.00013
Tl1 0.00042 0.00013 -0.00005
Tl2 0.00021 0.00007 -0.00012
Tl3 -0.00004 -0.00071 -0.00018
Tl4 -0.00018 -0.00022 -0.00021
Tl5 0.00003 0.00005 0.00011
Tl6 0.00003 0.00001 -0.00024
Tl7 -0.00008 0.00039 0.00000
Tl8 0.00018 0.00014 0.00003
Tl9 0.00015 0.00010 -0.00002
Tl10 0.00013 -0.00019 -0.00012
Tl11 -0.00002 0.00015 -0.00012
Tl12 -0.00053 0.00002 0.00005
Bi1 -0.00023 -0.00009 -0.00009
Bi2 -0.00017 -0.00020 -0.00003
Bi3 -0.00018 -0.00010 -0.00005
Bi4 0.00001 -0.00006 -0.00003
Bi5 0.00018 0.00013 0.00011
Bi6 -0.00004 -0.00037 -0.00005
Bi7 0.00021 0.00016 0.00023
Bi8 -0.00056 0.00042 0.00030
Bi9 -0.00087 0.06033 0.00072

Sb20 moved by -0.01473 0.00286 0.00000; energy -502522.502697
Sb1 0.00046 -0.00005 0.00004
Sb2 0.00007 0.00002 -0.00004
Sb3 0.00259 -0.00062 -0.00022
Sb4 0.00217 -0.00014 -0.00052
Sb5 -0.00007 -0.00011 0.00036
Sb6 0.00015 -0.00005 0.00003
Sb7 -0.00007 0.00007 0.00008
Sb8 -0.00097 0.00029 -0.00026
Sb9 -0.00598 0.00191 0.00286
Sb10 -0.00865 -0.00019 0.00168
Sb11 -0.00016 0.00001 0.00001
Sb12 0.00024 -0.00004 0.00011
Sb13 -0.00002 0.00007 0.00000
Sb14 0.00055 -0.00002 0.00039
Sb15 0.00010 -0.00040 0.00250
Sb16 0.00012 -0.00003 0.00004
Sb17 -0.00037 0.00009 -0.00001
Sb18 -0.00066 0.00013 0.00026
Sb19 0.00151 0.00009 -0.00090
Sb20 0.07869 -0.01467 -0.00817
Sb21 0.00016 -0.00005 -0.00012
Sb22 0.00010 -0.00001 -0.00002
Sb23 0.00010 0.00011 0.00004
Sb24 0.00054 -0.00012 -0.00010
Sb25 0.00143 -0.00003 -0.00112
Sb26 0.00002 -0.00005 -0.00006
Sb27 -0.00025 0.00002 -0.00002
Sb28 -0.00095 0.00011 -0.00004
Sb29 -0.00686 0.00042 -0.00132
Sb30 -0.00640 0.00013 0.00244
Sb31 0.00015 -0.00008 0.00017
Sb32 -0.00012 0.00002 -0.00010
Sb33 -0.03080 0.00152 -0.02125
Sb34 0.00002 -0.00007 0.00003
Sb35 -0.00008 0.00002 -0.00006
Sb36 -0.00017 -0.00008 -0.00012
Sb37 0.00009 0.00005 0.00011
Sb38 0.00111 0.00001 -0.00090
Sb39 -0.00008 -0.00002 0.00012
Tl1 0.00033 0.00013 0.00002
Tl2 0.00016 0.00005 -0.00006
Tl3 -0.00175 -0.00021 0.00123
Tl4 -0.00019 -0.00021 -0.00031
Tl5 0.00006 0.00003 0.00010
Tl6 0.00009 0.00011 -0.00038
Tl7 -0.00215 0.00004 -0.00177
Tl8 0.00035 0.00014 -0.00018
Tl9 0.00163 -0.00011 0.00001
Tl10 0.00010 -0.00008 -0.00008
Tl11 0.00003 0.00014 -0.00018
Tl12 -0.00049 0.00006 0.00011
Bi1 -0.00014 0.00006 -0.00007
Bi2 -0.00032 -0.00008 -0.00011
Bi3 -0.00009 0.00002 -0.00004
Bi4 -0.00005 -0.00003 -0.00006
Bi5 0.00030 0.00001 0.00006
Bi6 -0.00024 -0.00023 -0.00008
Bi7 -0.00010 0.00013 -0.00022
Bi8 -0.00079 0.00010 0.00088
Bi9 -0.02446 0.01168 0.02521

Sb20 moved by 0.01473 -0.00286 0.00000; energy -502522.502720
Sb1 -0.00057 0.00001 -0.00007
Sb2 0.00012 0.00001 -0.00007
Sb3 -0.00260 0.00057 0.00022
Sb4 -0.00241 0.00013 0.00045
Sb5 0.00070 0.00014 -0.00004
Sb6 0.00014 -0.00004 -0.00009
Sb7 0.00029 -0.00005 0.00000
Sb8 0.00098 -0.00023 0.00026
Sb9 0.00604 -0.00198 -0.00295
Sb10 0.00891 -0.00014 -0.00145
Sb11 -0.00005 -0.00002 -0.00011
Sb12 -0.00043 0.00004 -0.00008
Sb13 0.00001 -0.00003 0.00002
Sb14 -0.00052 0.00007 -0.00027
Sb15 -0.00012 0.00041 -0.00223
Sb16 0.00016 -0.00003 -0.00001
Sb17 0.00041 -0.00008 0.00022
Sb18 0.00075 -0.00010 -0.00031
Sb19 -0.00142 -0.00027 0.00088
Sb20 -0.08024 0.01405 0.00615
Sb21 -0.00021 0.00000 0.00007
Sb22 -0.00020 0.00000 -0.00007
Sb23 0.00002 0.00001 -0.00002
Sb24 -0.00065 0.00013 0.00009
Sb25 -0.00177 0.00022 0.00080
Sb26 0.00022 0.00001 0.00013
Sb27 0.00042 0.00002 0.00008
Sb28 0.00089 -0.00016 0.00002
Sb29 0.00698 -0.00041 0.00142
Sb30 0.00668 0.00018 -0.00200
Sb31 -0.00004 0.00002 0.00035
Sb32 0.00013 0.00000 -0.00018
Sb33 0.03258 -0.00114 0.02259
Sb34 -0.00009 -0.00003 0.00017
Sb35 -0.00022 -0.00002 -0.00007
Sb36 -0.00006 0.00001 -0.00004
Sb37 -0.00008 0.00003 0.00010
Sb38 -0.00143 0.00006 0.00075
Sb39 -0.00006 0.00005 0.00006
Tl1 0.00047 0.00000 -0.00018
Tl2 0.00017 0.00010 -0.00021
Tl3 0.00161 -0.00022 -0.00160
Tl4 -0.00013 -0.00014 -0.00009
Tl5 0.00000 0.00006 0.00010
Tl6 -0.00013 0.00009 -0.00005
Tl7 0.00204 -0.00012 0.00185
Tl8 0.00007 0.00011 0.00028
Tl9 -0.00120 -0.00024 -0.00003
Tl10 0.00020 0.00003 -0.00018
Tl11 0.00004 0.00006 -0.00007
Tl12 -0.00051 0.00003 0.00000
Bi1 -0.00025 0.00004 -0.00011
Bi2 -0.00007 -0.00016 -0.00001
Bi3 -0.00017 0.00006 -0.00008
Bi4 0.00011 -0.00004 0.00002
Bi5 0.00006 0.00017 0.00018
Bi6 0.00006 -0.00031 -0.00007
Bi7 0.00042 0.00019 0.00066
Bi8 -0.00002 0.00006 -0.00042
Bi9 0.02397 -0.01120 -0.02477

Sb20 moved by -0.00180 0.00083 -0.01487; energy -502522.502691
Sb1 0.00015 -0.00006 0.00050
Sb2 0.00011 0.00000 0.00000
Sb3 0.00015 -0.00023 0.00304
Sb4 -0.00021 0.00001 -0.00134
Sb5 0.00115 -0.00006 0.00080
Sb6 0.00009 -0.00003 -0.00015
Sb7 0.00006 0.00002 -0.00024
Sb8 0.00026 0.00006 -0.00117
Sb9 0.00426 0.00054 -0.00568
Sb10 0.00105 -0.00021 0.00774
Sb11 -0.00009 -0.00007 0.00006
Sb12 0.00002 0.00000 0.00019
Sb13 0.00002 0.00010 0.00001
Sb14 0.00041 0.00008 0.00066
Sb15 0.00248 -0.00006 -0.00387
Sb16 0.00015 -0.00002 -0.00005
Sb17 -0.00005 0.00003 -0.00013
Sb18 -0.00051 0.00006 -0.00090
Sb19 -0.00080 -0.00016 -0.00341
Sb20 0.00224 -0.00427 0.09049
Sb21 -0.00016 0.00003 0.00030
Sb22 0.00001 -0.00001 0.00009
Sb23 0.00003 0.00007 0.00006
Sb24 -0.00003 -0.00005 0.00051
Sb25 -0.00052 0.00016 -0.00068
Sb26 0.00017 -0.00008 -0.00001
Sb27 0.00013 0.00001 -0.00012
Sb28 -0.00006 0.00000 -0.00023
Sb29 -0.00502 0.00010 -0.00264
Sb30 0.00285 0.00011 0.00731
Sb31 0.00012 -0.00006 0.00028
Sb32 0.00005 -0.00001 -0.00019
Sb33 -0.02794 0.00058 -0.03078
Sb34 -0.00002 -0.00004 0.00005
Sb35 -0.00011 0.00006 -0.00016
Sb36 -0.00009 -0.00011 -0.00008
Sb37 -0.00005 0.00005 0.00006
Sb38 -0.00111 0.00006 -0.00378
Sb39 -0.00012 0.00001 0.00003
Tl1 0.00031 0.00011 -0.00027
Tl2 0.00013 0.00006 -0.00033
Tl3 0.00047 -0.00023 -0.00217
Tl4 -0.00027 -0.00019 -0.00025
Tl5 0.00019 0.00002 0.00031
Tl6 -0.00025 0.00011 0.00003
Tl7 -0.00120 -0.00002 -0.00170
Tl8 0.00037 0.00012 0.00014
Tl9 0.00027 -0.00014 -0.00097
Tl10 0.00007 -0.00004 0.00037
Tl11 -0.00004 0.00015 -0.00013
Tl12 -0.00044 0.00006 0.00021
Bi1 -0.00020 0.00005 0.00002
Bi2 -0.00024 -0.00006 -0.00019
Bi3 -0.00013 0.00003 -0.00002
Bi4 -0.00004 -0.00001 0.00015
Bi5 0.00028 0.00006 0.00011
Bi6 -0.00007 -0.00028 -0.00012
Bi7 0.00013 0.00018 -0.00060
Bi8 -0.00038 0.00004 -0.00098
Bi9 0.02200 0.00333 -0.05017

Sb20 moved by 0.00180 -0.00083 0.01487; energy -502522.502578
Sb1 -0.00027 0.00002 -0.00051
Sb2 0.00008 0.00003 -0.00011
Sb3 -0.00018 0.00017 -0.00300
Sb4 -0.00003 -0.00003 0.00129
Sb5 -0.00050 0.00009 -0.00049
Sb6 0.00021 -0.00005 0.00009
Sb7 0.00016 -0.00001 0.00031
Sb8 -0.00025 0.00001 0.00117
Sb9 -0.00415 -0.00057 0.00550
Sb10 -0.00105 -0.00010 -0.00771
Sb11 -0.00012 0.00005 -0.00015
Sb12 -0.00021 0.00000 -0.00016
Sb13 -0.00003 -0.00005 0.00001
Sb14 -0.00039 -0.00003 -0.00052
Sb15 -0.00244 0.00017 0.00409
Sb16 0.00012 -0.00004 0.00008
Sb17 0.00009 -0.00002 0.00034
Sb18 0.00060 -0.00002 0.00083
Sb19 0.00082 -0.00002 0.00322
Sb20 -0.00267 0.00439 -0.09142
Sb21 0.00011 -0.00008 -0.00034
Sb22 -0.00010 0.00000 -0.00017
Sb23 0.00009 0.00006 -0.00004
Sb24 -0.00006 0.00007 -0.00049
Sb25 0.00024 0.00002 0.00042
Sb26 0.00007 0.00003 0.00008
Sb27 0.00004 0.00002 0.00018
Sb28 0.00001 -0.00004 0.00022
Sb29 0.00518 -0.00009 0.00271
Sb30 -0.00245 0.00018 -0.00705
Sb31 -0.00001 -0.00001 0.00025
Sb32 -0.00004 0.00002 -0.00009
Sb33 0.02935 -0.00025 0.03149
Sb34 -0.00005 -0.00006 0.00014
Sb35 -0.00018 -0.00006 0.00004
Sb36 -0.00015 0.00004 -0.00008
Sb37 0.00006 0.00003 0.00015
Sb38 0.00081 0.00002 0.00371
Sb39 -0.00001 0.00002 0.00014
Tl1 0.00049 0.00003 0.00012
Tl2 0.00020 0.00008 0.00005
Tl3 -0.00060 -0.00020 0.00180
Tl4 -0.00004 -0.00016 -0.00016
Tl5 -0.00013 0.00007 -0.00012
Tl6 0.00021 0.00008 -0.00046
Tl7 0.00107 -0.00006 0.00178
Tl8 0.00005 0.00013 -0.00004
Tl9 0.00017 -0.00022 0.00095
Tl10 0.00024 -0.00001 -0.00064
Tl11 0.00011 0.00005 -0.00012
Tl12 -0.00055 0.00003 -0.00011
Bi1 -0.00020 0.00004 -0.00019
Bi2 -0.00015 -0.00018 0.00008
Bi3 -0.00013 0.00004 -0.00011
Bi4 0.00011 -0.00006 -0.00020
Bi5 0.00008 0.00012 0.00013
Bi6 -0.00011 -0.00027 -0.00003
Bi7 0.00018 0.00012 0.00106
Bi8 -0.00043 0.00013 0.00144
Bi9 -0.02325 -0.00367 0.05064

Sb21 moved by 0.00000 -0.01500 0.00000; energy -502522.502779
Sb1 -0.00015 0.00008 -0.00012
Sb2 0.00011 -0.00057 -0.00011
Sb3 -0.00007 -0.00881 -0.00012
Sb4 -0.00022 -0.00071 0.00002
Sb5 0.00036 -0.00002 0.00012
Sb6 0.00016 0.00035 -0.00002
Sb7 0.00034 -0.00762 0.00012
Sb8 0.00003 0.00434 0.00006
Sb9 0.00011 0.00261 0.00006
Sb10 0.00010 0.00004 0.00002
Sb11 -0.00012 0.00008 -0.00004
Sb12 -0.00018 -0.00018 -0.00009
Sb13 -0.00002 -0.00109 0.00000
Sb14 -0.00004 -0.00205 -0.00002
Sb15 -0.00005 -0.00128 0.00015
Sb16 0.00011 0.00122 0.00008
Sb17 0.00007 0.00094 0.00019
Sb18 0.00010 0.00074 0.00003
Sb19 0.00003 0.00065 -0.00003
Sb20 0.00007 0.00043 0.00006
Sb21 -0.00088 0.06880 0.00061
Sb22 -0.00008 -0.00776 -0.00009
Sb23 0.00001 -0.00054 0.00004
Sb24 -0.00002 -0.00051 -0.00001
Sb25 -0.00013 -0.00055 -0.00010
Sb26 0.00014 0.00392 0.00003
Sb27 0.00070 -0.05199 -0.00070
Sb28 0.00003 0.00044 0.00013
Sb29 0.00017 0.00015 0.00013
Sb30 0.00027 0.00048 0.00015
Sb31 0.00006 0.00024 0.00027
Sb32 -0.00002 -0.00024 -0.00012
Sb33 -0.00002 -0.00019 -0.00006
Sb34 0.00000 0.00035 0.00013
Sb35 -0.00018 -0.00017 -0.00006
Sb36 -0.00015 0.00044 -0.00008
Sb37 -0.00001 -0.00029 0.00014
Sb38 -0.00020 -0.00027 0.00002
Sb39 -0.00001 0.00065 0.00002
Tl1 0.00045 0.00005 -0.00008
Tl2 0.00020 0.00005 -0.00016
Tl3 -0.00005 -0.00023 -0.00020
Tl4 -0.00014 -0.00019 -0.00018
Tl5 0.00004 0.00004 0.00010
Tl6 -0.00004 0.00009 -0.00021
Tl7 -0.00006 -0.00002 0.00002
Tl8 0.00018 0.00017 0.00005
Tl9 0.00019 -0.00018 0.00000
Tl10 0.00016 -0.00004 -0.00011
Tl11 0.00005 0.00009 -0.00012
Tl12 -0.00050 0.00006 0.00004
Bi1 -0.00017 -0.00023 -0.00013
Bi2 -0.00022 -0.00015 -0.00011
Bi3 -0.00010 -0.00158 -0.00010
Bi4 0.00008 0.00011 -0.00005
Bi5 0.00012 0.00006 0.00014
Bi6 -0.00011 -0.00026 -0.00009
Bi7 0.00019 0.00016 0.00029
Bi8 -0.00047 0.00011 0.00021
Bi9 -0.00020 -0.00026 -0.00014

Sb21 moved by 0.00000 0.01500 0.00000; energy -502522.502817
Sb1 -0.00007 -0.00012 0.00004
Sb2 0.00008 0.00060 0.00001
Sb3 -0.00003 0.00876 0.00011
Sb4 -0.00003 0.00069 -0.00009
Sb5 0.00028 0.00006 0.00018
Sb6 0.00012 -0.00043 -0.00007
Sb7 0.00012 0.00764 0.00008
Sb8 -0.00009 -0.00427 0.00005
Sb9 -0.00003 -0.00265 -0.00011
Sb10 -0.00005 -0.00036 0.00005
Sb11 -0.00007 -0.00010 -0.00004
Sb12 -0.00006 0.00018 0.00008
Sb13 0.00000 0.00113 0.00001
Sb14 0.00000 0.00210 0.00015
Sb15 -0.00005 0.00137 0.00013
Sb16 0.00021 -0.00128 -0.00005
Sb17 -0.00001 -0.00093 0.00006
Sb18 -0.00001 -0.00070 -0.00009
Sb19 0.00006 -0.00084 0.00000
Sb20 -0.00006 -0.00048 -0.00009
Sb21 -0.00076 -0.06886 0.00111
Sb22 -0.00001 0.00775 0.00006
Sb23 0.00014 0.00067 -0.00002
Sb24 -0.00004 0.00053 0.00006
Sb25 -0.00004 0.00073 -0.00009
Sb26 0.00007 -0.00397 0.00001
Sb27 0.00098 0.05203 -0.00119
Sb28 -0.00006 -0.00048 -0.00020
Sb29 0.00008 -0.00015 0.00003
Sb30 0.00016 -0.00020 0.00018
Sb31 0.00005 -0.00031 0.00026
Sb32 0.00004 0.00025 -0.00016
Sb33 0.00002 0.00051 -0.00004
Sb34 -0.00007 -0.00045 0.00007
Sb35 -0.00013 0.00017 -0.00007
Sb36 -0.00009 -0.00052 -0.00007
Sb37 0.00002 0.00036 0.00006
Sb38 -0.00010 0.00034 -0.00008
Sb39 -0.00013 -0.00061 0.00017
Tl1 0.00034 0.00008 -0.00007
Tl2 0.00014 0.00009 -0.00012
Tl3 -0.00011 -0.00020 -0.00012
Tl4 -0.00018 -0.00016 -0.00022
Tl5 0.00003 0.00004 0.00010
Tl6 0.00000 0.00010 -0.00022
Tl7 -0.00004 -0.00005 0.00011
Tl8 0.00025 0.00008 0.00004
Tl9 0.00022 -0.00017 -0.00002
Tl10 0.00014 -0.00001 -0.00015
Tl11 0.00002 0.00011 -0.00012
Tl12 -0.00050 0.00003 0.00007
Bi1 -0.00022 0.00032 -0.00008
Bi2 -0.00017 -0.00009 -0.00002
Bi3 -0.00014 0.00166 -0.00001
Bi4 -0.00002 -0.00018 0.00001
Bi5 0.00022 0.00013 0.00009
Bi6 -0.00006 -0.00029 -0.00006
Bi7 0.00010 0.00015 0.00015
Bi8 -0.00035 0.00005 0.00024
Bi9 -0.00014 0.00015 -0.00011

Sb21 moved by -0.01473 0.00286 0.00000; energy -502522.502673
Sb1 -0.00838 -0.00009 0.00301
Sb2 -0.00078 0.00010 0.00001
Sb3 -0.00565 0.00167 0.00180
Sb4 -0.00101 0.00008 0.00025
Sb5 0.00035 0.00012 0.00009
Sb6 0.00078 -0.00012 0.00054
Sb7 -0.03574 0.00153 -0.02311
Sb8 0.00110 -0.00069 0.00141
Sb9 0.00246 -0.00056 0.00004
Sb10 0.00058 -0.00018 0.00001
Sb11 0.00006 -0.00002 -0.00019
Sb12 -0.00844 0.00000 0.00275
Sb13 -0.00088 0.00023 0.00057
Sb14 -0.00690 0.00043 -0.00124
Sb15 -0.00094 0.00030 -0.00008
Sb16 0.00003 -0.00030 0.00001
Sb17 0.00219 -0.00017 -0.00120
Sb18 0.00259 -0.00009 -0.00060
Sb19 0.00055 -0.00025 -0.00041
Sb20 0.00017 -0.00007 -0.00018
Sb21 0.08727 -0.01288 -0.00369
Sb22 -0.00450 0.00146 0.00419
Sb23 -0.00058 0.00014 -0.00065
Sb24 0.00161 0.00016 -0.00043
Sb25 -0.00110 0.00022 0.00002
Sb26 0.00472 -0.00070 -0.00052
Sb27 -0.02726 0.00951 0.02216
Sb28 0.00070 -0.00012 -0.00072
Sb29 0.00091 -0.00003 0.00022
Sb30 0.00061 0.00010 0.00021
Sb31 0.00034 -0.00010 0.00029
Sb32 -0.00038 0.00004 -0.00019
Sb33 -0.00022 0.00024 0.00013
Sb34 0.00060 -0.00009 0.00026
Sb35 -0.00048 0.00001 0.00006
Sb36 0.00053 -0.00012 -0.00052
Sb37 -0.00004 0.00005 0.00010
Sb38 -0.00055 0.00009 0.00002
Sb39 0.00025 -0.00006 0.00030
Tl1 0.00039 0.00001 -0.00012
Tl2 0.00021 0.00010 -0.00014
Tl3 -0.00003 -0.00023 -0.00023
Tl4 -0.00013 -0.00017 -0.00020
Tl5 -0.00001 0.00005 0.00022
Tl6 0.00004 0.00006 -0.00018
Tl7 -0.00003 -0.00008 0.00004
Tl8 0.00020 0.00006 0.00015
Tl9 0.00019 -0.00016 0.00001
Tl10 0.00010 0.00000 -0.00017
Tl11 0.00002 0.00011 -0.00016
Tl12 -0.00053 0.00004 0.00006
Bi1 0.00157 0.00015 -0.00070
Bi2 -0.00012 -0.00016 0.00001
Bi3 -0.00569 0.00034 -0.00362
Bi4 0.00008 0.00002 -0.00007
Bi5 0.00012 0.00008 0.00014
Bi6 -0.00021 -0.00024 -0.00007
Bi7 0.00025 0.00013 0.00019
Bi8 -0.00049 0.00012 0.00019
Bi9 -0.00050 -0.00005 -0.00010

Sb21 moved by 0.01473 -0.00286 0.00000; energy -502522.502648
Sb1 0.00805 0.00006 -0.00316
Sb2 0.00097 -0.00008 -0.00011
Sb3 0.00561 -0.00170 -0.00176
Sb4 0.00077 -0.00010 -0.00032
Sb5 0.00029 -0.00008 0.00020
Sb6 -0.00052 0.00004 -0.00060
Sb7 0.03389 -0.00155 0.02182
Sb8 -0.00115 0.00080 -0.00142
Sb9 -0.00243 0.00052 -0.00009
Sb10 -0.00053 -0.00014 0.00005
Sb11 -0.00026 0.00000 0.00010
Sb12 0.00840 -0.00004 -0.00286
Sb13 0.00086 -0.00018 -0.00054
Sb14 0.00701 -0.00039 0.00140
Sb15 0.00086 -0.00021 0.00035
Sb16 0.00026 0.00024 -0.00001
Sb17 -0.00214 0.00019 0.00151
Sb18 -0.00249 0.00012 0.00052
Sb19 -0.00047 0.00006 0.00038
Sb20 -0.00018 0.00003 0.00016
Sb21 -0.08555 0.01342 0.00561
Sb22 0.00439 -0.00147 -0.00420
Sb23 0.00071 -0.00002 0.00067
Sb24 -0.00173 -0.00015 0.00043
Sb25 0.00095 -0.00004 -0.00020
Sb26 -0.00448 0.00066 0.00056
Sb27 0.02761 -0.01004 -0.02278
Sb28 -0.00058 0.00007 0.00084
Sb29 -0.00068 0.00004 -0.00007
Sb30 -0.00019 0.00018 0.00012
Sb31 -0.00023 0.00003 0.00023
Sb32 0.00040 -0.00002 -0.00009
Sb33 0.00021 0.00009 -0.00023
Sb34 -0.00068 0.00000 -0.00006
Sb35 0.00019 0.00000 -0.00018
Sb36 -0.00076 0.00005 0.00035
Sb37 0.00005 0.00003 0.00012
Sb38 0.00024 -0.00001 -0.00008
Sb39 -0.00039 0.00009 -0.00013
Tl1 0.00040 0.00012 -0.00004
Tl2 0.00012 0.00004 -0.00013
Tl3 -0.00013 -0.00020 -0.00009
Tl4 -0.00018 -0.00018 -0.00020
Tl5 0.00007 0.00003 -0.00002
Tl6 -0.00007 0.00014 -0.00025
Tl7 -0.00007 0.00000 0.00009
Tl8 0.00022 0.00020 -0.00005
Tl9 0.00023 -0.00020 -0.00002
Tl10 0.00020 -0.00005 -0.00009
Tl11 0.00005 0.00009 -0.00009
Tl12 -0.00047 0.00005 0.00005
Bi1 -0.00198 -0.00005 0.00049
Bi2 -0.00026 -0.00007 -0.00013
Bi3 0.00546 -0.00026 0.00354
Bi4 -0.00002 -0.00009 0.00002
Bi5 0.00023 0.00011 0.00011
Bi6 0.00003 -0.00031 -0.00008
Bi7 0.00004 0.00018 0.00025
Bi8 -0.00034 0.00004 0.00026
Bi9 0.00017 -0.00007 -0.00015

Sb21 moved by -0.00180 0.00083 -0.01487; energy -502522.502656
Sb1 0.00153 -0.00011 0.00789
Sb2 -0.00007 0.00004 -0.00021
Sb3 0.00400 0.00031 -0.00434
Sb4 -0.00086 0.00002 -0.00067
Sb5 0.00035 0.00007 0.00017
Sb6 0.00077 -0.00008 0.00129
Sb7 -0.02807 0.00047 -0.02975
Sb8 0.00165 -0.00009 -0.00320
Sb9 0.00039 -0.00014 0.00274
Sb10 0.00014 -0.00018 0.00022
Sb11 -0.00005 0.00002 -0.00005
Sb12 0.00176 -0.00003 0.00780
Sb13 -0.00031 0.00013 -0.00080
Sb14 -0.00520 0.00006 -0.00229
Sb15 0.00048 -0.00002 -0.00070
Sb16 0.00031 -0.00007 0.00098
Sb17 -0.00087 -0.00001 -0.00335
Sb18 -0.00011 0.00008 -0.00149
Sb19 -0.00005 -0.00009 0.00028
Sb20 -0.00006 0.00007 0.00030
Sb21 0.00597 -0.00414 0.08650
Sb22 0.00101 0.00038 -0.00334
Sb23 0.00032 0.00013 -0.00069
Sb24 -0.00035 -0.00005 -0.00178
Sb25 -0.00022 0.00006 -0.00037
Sb26 -0.00001 -0.00023 0.00167
Sb27 0.02040 0.00320 -0.05234
Sb28 -0.00066 0.00008 -0.00088
Sb29 0.00046 0.00006 0.00030
Sb30 0.00029 0.00015 0.00037
Sb31 0.00011 -0.00004 0.00041
Sb32 -0.00013 0.00001 -0.00033
Sb33 -0.00016 0.00019 -0.00011
Sb34 0.00019 -0.00006 0.00042
Sb35 -0.00017 0.00004 -0.00022
Sb36 -0.00038 -0.00009 0.00018
Sb37 0.00008 0.00008 -0.00021
Sb38 -0.00020 0.00001 -0.00016
Sb39 0.00007 -0.00004 0.00044
Tl1 0.00045 0.00010 -0.00017
Tl2 0.00018 0.00010 -0.00006
Tl3 -0.00002 -0.00019 -0.00009
Tl4 -0.00016 -0.00019 -0.00021
Tl5 -0.00007 0.00003 0.00006
Tl6 -0.00008 0.00005 -0.00022
Tl7 -0.00004 -0.00006 0.00007
Tl8 0.00021 0.00007 0.00006
Tl9 0.00019 -0.00016 -0.00001
Tl10 0.00017 0.00003 -0.00017
Tl11 0.00008 0.00011 -0.00013
Tl12 -0.00043 0.00002 0.00011
Bi1 -0.00034 0.00007 -0.00183
Bi2 -0.00015 -0.00013 -0.00014
Bi3 -0.00195 0.00010 -0.00237
Bi4 -0.00007 -0.00008 0.00017
Bi5 0.00018 0.00007 0.00009
Bi6 -0.00010 -0.00022 -0.00008
Bi7 0.00010 0.00012 0.00020
Bi8 -0.00041 0.00009 0.00028
Bi9 -0.00007 -0.00008 -0.00024

Sb21 moved by 0.00180 -0.00083 0.01487; energy -502522.502678
Sb1 -0.00161 0.00006 -0.00790
Sb2 0.00025 -0.00001 0.00011
Sb3 -0.00410 -0.00038 0.00446
Sb4 0.00063 -0.00004 0.00060
Sb5 0.00029 -0.00003 0.00012
Sb6 -0.00050 0.00000 -0.00136
Sb7 0.02710 -0.00046 0.02932
Sb8 -0.00171 0.00015 0.00323
Sb9 -0.00035 0.00010 -0.00283
Sb10 -0.00009 -0.00014 -0.00016
Sb11 -0.00016 -0.00003 -0.00005
Sb12 -0.00196 0.00003 -0.00774
Sb13 0.00028 -0.00008 0.00083
Sb14 0.00530 -0.00001 0.00248
Sb15 -0.00057 0.00010 0.00099
Sb16 -0.00002 0.00001 -0.00097
Sb17 0.00090 0.00002 0.00357
Sb18 0.00021 -0.00004 0.00142
Sb19 0.00011 -0.00010 -0.00033
Sb20 0.00005 -0.00012 -0.00033
Sb21 -0.00568 0.00392 -0.08590
Sb22 -0.00115 -0.00038 0.00335
Sb23 -0.00018 0.00000 0.00071
Sb24 0.00029 0.00007 0.00191
Sb25 0.00007 0.00012 0.00018
Sb26 0.00025 0.00019 -0.00165
Sb27 -0.01945 -0.00296 0.05186
Sb28 0.00069 -0.00013 0.00094
Sb29 -0.00022 -0.00005 -0.00016
Sb30 0.00013 0.00013 -0.00005
Sb31 0.00000 -0.00003 0.00011
Sb32 0.00015 0.00001 0.00005
Sb33 0.00016 0.00014 0.00002
Sb34 -0.00026 -0.00003 -0.00023
Sb35 -0.00013 -0.00003 0.00010
Sb36 0.00014 0.00002 -0.00035
Sb37 -0.00007 0.00000 0.00042
Sb38 -0.00010 0.00006 0.00010
Sb39 -0.00020 0.00007 -0.00027
Tl1 0.00035 0.00004 0.00001
Tl2 0.00016 0.00004 -0.00022
Tl3 -0.00014 -0.00024 -0.00022
Tl4 -0.00015 -0.00016 -0.00020
Tl5 0.00013 0.00006 0.00014
Tl6 0.00005 0.00015 -0.00021
Tl7 -0.00006 -0.00001 0.00006
Tl8 0.00022 0.00019 0.00003
Tl9 0.00022 -0.00020 0.00000
Tl10 0.00013 -0.00008 -0.00008
Tl11 -0.00001 0.00009 -0.00011
Tl12 -0.00057 0.00007 0.00000
Bi1 -0.00009 0.00003 0.00159
Bi2 -0.00023 -0.00010 0.00002
Bi3 0.00174 -0.00003 0.00230
Bi4 0.00013 0.00001 -0.00022
Bi5 0.00017 0.00012 0.00015
Bi6 -0.00007 -0.00033 -0.00007
Bi7 0.00019 0.00019 0.00025
Bi8 -0.00041 0.00007 0.00018
Bi9 -0.00026 -0.00003 -0.00001

Sb22 moved by 0.00000 -0.01500 0.00000; energy -502522.502754
Sb1 -0.00007 -0.00179 -0.00006
Sb2 0.00011 -0.00200 -0.00009
Sb3 -0.00002 -0.00106 0.00002
Sb4 -0.00019 -0.00030 -0.00001
Sb5 0.00036 -0.00001 0.00015
Sb6 0.00034 -0.00694 0.00014
Sb7 0.00014 0.00058 0.00008
Sb8 0.00003 0.00218 0.00003
Sb9 0.00007 0.00022 -0.00001
Sb10 0.00005 -0.00007 0.00003
Sb11 -0.00014 0.00070 -0.00002
Sb12 -0.00009 -0.00014 0.00000
Sb13 0.00002 -0.00892 -0.00001
Sb14 0.00003 -0.00056 0.00004
Sb15 -0.00007 -0.00010 0.00015
Sb16 0.00013 0.00076 0.00012
Sb17 0.00002 0.00051 0.00020
Sb18 0.00003 0.00067 -0.00003
Sb19 0.00006 0.00013 0.00001
Sb20 0.00000 0.00003 -0.00001
Sb21 -0.00007 -0.00778 -0.00006
Sb22 -0.00096 0.07139 0.00057
Sb23 0.00012 -0.00063 -0.00002
Sb24 -0.00007 -0.00063 -0.00002
Sb25 -0.00008 -0.00013 -0.00007
Sb26 0.00078 -0.05459 -0.00074
Sb27 0.00011 0.00458 0.00009
Sb28 -0.00003 0.00002 0.00004
Sb29 0.00015 0.00021 0.00007
Sb30 0.00025 0.00021 0.00016
Sb31 0.00008 0.00043 0.00029
Sb32 0.00003 -0.00067 -0.00016
Sb33 0.00002 0.00005 -0.00005
Sb34 -0.00006 0.00151 0.00013
Sb35 -0.00012 -0.00144 -0.00009
Sb36 -0.00013 0.00460 -0.00007
Sb37 -0.00001 -0.00076 0.00009
Sb38 -0.00020 -0.00006 -0.00003
Sb39 -0.00009 0.00044 0.00009
Tl1 0.00044 -0.00004 -0.00008
Tl2 0.00019 0.00010 -0.00012
Tl3 -0.00007 -0.00024 -0.00016
Tl4 -0.00018 -0.00015 -0.00020
Tl5 0.00000 -0.00002 0.00006
Tl6 -0.00007 0.00012 -0.00020
Tl7 -0.00003 -0.00004 0.00004
Tl8 0.00017 0.00016 0.00007
Tl9 0.00020 -0.00021 -0.00003
Tl10 0.00015 -0.00005 -0.00011
Tl11 0.00004 -0.00001 -0.00015
Tl12 -0.00046 0.00005 0.00006
Bi1 -0.00021 -0.00029 -0.00015
Bi2 -0.00017 -0.00018 -0.00008
Bi3 -0.00014 -0.00027 -0.00013
Bi4 0.00003 0.00046 -0.00007
Bi5 0.00017 0.00008 0.00011
Bi6 -0.00012 -0.00029 -0.00007
Bi7 0.00017 0.00017 0.00025
Bi8 -0.00046 0.00011 0.00019
Bi9 -0.00019 -0.00010 -0.00016

Sb22 moved by 0.00000 0.01500 0.00000; energy -502522.502803
Sb1 -0.00009 0.00175 0.00004
Sb2 0.00011 0.00203 0.00001
Sb3 -0.00003 0.00100 -0.00004
Sb4 -0.00007 0.00028 -0.00007
Sb5 0.00028 0.00005 0.00015
Sb6 0.00018 0.00686 -0.00010
Sb7 0.00007 -0.00057 0.00000
Sb8 0.00000 -0.00212 -0.00003
Sb9 -0.00001 -0.00026 -0.00001
Sb10 0.00001 -0.00024 0.00004
Sb11 -0.00006 -0.00071 -0.00006
Sb12 -0.00006 0.00014 0.00007
Sb13 -0.00004 0.00897 0.00009
Sb14 -0.00003 0.00061 0.00008
Sb15 -0.00002 0.00018 0.00012
Sb16 0.00015 -0.00083 -0.00008
Sb17 0.00004 -0.00050 -0.00003
Sb18 0.00008 -0.00064 -0.00003
Sb19 0.00002 -0.00032 -0.00003
Sb20 -0.00001 -0.00007 -0.00001
Sb21 -0.00005 0.00773 0.00003
Sb22 -0.00080 -0.07140 0.00127
Sb23 0.00001 0.00076 0.00000
Sb24 -0.00003 0.00064 0.00002
Sb25 -0.00007 0.00031 -0.00011
Sb26 0.00103 0.05455 -0.00128
Sb27 0.00003 -0.00455 0.00000
Sb28 -0.00002 -0.00007 -0.00004
Sb29 0.00009 -0.00020 0.00008
Sb30 0.00017 0.00007 0.00017
Sb31 0.00003 -0.00049 0.00024
Sb32 -0.00002 0.00068 -0.00012
Sb33 -0.00003 0.00027 -0.00005
Sb34 0.00002 -0.00161 0.00007
Sb35 -0.00019 0.00144 -0.00003
Sb36 -0.00012 -0.00467 -0.00012
Sb37 0.00003 0.00084 0.00011
Sb38 -0.00010 0.00014 -0.00003
Sb39 -0.00007 -0.00041 0.00007
Tl1 0.00036 0.00018 -0.00006
Tl2 0.00015 0.00005 -0.00015
Tl3 -0.00009 -0.00019 -0.00016
Tl4 -0.00014 -0.00020 -0.00021
Tl5 0.00006 0.00011 0.00014
Tl6 0.00004 0.00008 -0.00023
Tl7 -0.00007 -0.00004 0.00009
Tl8 0.00025 0.00009 0.00002
Tl9 0.00022 -0.00015 0.00002
Tl10 0.00015 0.00000 -0.00014
Tl11 0.00003 0.00022 -0.00009
Tl12 -0.00054 0.00004 0.00006
Bi1 -0.00026 0.00039 -0.00005
Bi2 -0.00021 -0.00005 -0.00007
Bi3 -0.00016 0.00035 0.00001
Bi4 0.00002 -0.00053 0.00003
Bi5 0.00018 0.00010 0.00013
Bi6 -0.00006 -0.00025 -0.00008
Bi7 0.00012 0.00014 0.00019
Bi8 -0.00036 0.00005 0.00027
Bi9 -0.00015 -0.00002 -0.00009

Sb22 moved by -0.01473 0.00286 0.00000; energy -502522.502652
Sb1 -0.00545 0.00029 -0.00128
Sb2 -0.00597 0.00042 -0.00383
Sb3 -0.00068 0.00015 -0.00011
Sb4 -0.00020 0.00002 0.00008
Sb5 0.00030 0.00009 -0.00001
Sb6 -0.03904 0.00136 -0.02714
Sb7 0.00214 -0.00006 -0.00044
Sb8 0.00194 -0.00037 0.00002
Sb9 0.00015 -0.00007 -0.00018
Sb10 0.00015 -0.00011 0.00004
Sb11 0.00055 -0.00012 -0.00039
Sb12 0.00148 0.00008 -0.00017
Sb13 -0.00514 0.00176 0.00441
Sb14 -0.00083 0.00014 0.00021
Sb15 -0.00034 0.00003 0.00014
Sb16 0.00189 -0.00024 -0.00083
Sb17 0.00115 -0.00006 0.00026
Sb18 0.00020 -0.00010 -0.00039
Sb19 0.00035 -0.00008 -0.00009
Sb20 0.00015 0.00000 0.00002
Sb21 -0.00447 0.00143 0.00162
Sb22 0.08997 -0.01335 -0.00206
Sb23 0.00126 0.00015 -0.00074
Sb24 -0.00066 0.00016 0.00017
Sb25 -0.00046 0.00009 -0.00009
Sb26 -0.02756 0.01002 0.02443
Sb27 0.00100 -0.00078 0.00099
Sb28 0.00050 -0.00008 0.00022
Sb29 0.00042 -0.00004 0.00013
Sb30 0.00030 0.00016 0.00005
Sb31 0.00053 -0.00006 0.00039
Sb32 -0.00108 0.00010 -0.00016
Sb33 -0.00018 0.00014 0.00006
Sb34 -0.00018 -0.00037 -0.00007
Sb35 -0.00080 0.00025 0.00073
Sb36 0.00441 -0.00084 -0.00095
Sb37 -0.00048 0.00015 -0.00045
Sb38 -0.00031 0.00003 0.00012
Sb39 0.00082 -0.00006 0.00107
Tl1 0.00036 0.00003 -0.00011
Tl2 0.00021 0.00012 -0.00013
Tl3 -0.00003 -0.00022 -0.00011
Tl4 -0.00010 -0.00018 -0.00018
Tl5 -0.00004 0.00007 0.00032
Tl6 0.00004 0.00007 -0.00020
Tl7 0.00000 -0.00006 0.00004
Tl8 0.00018 0.00011 0.00011
Tl9 0.00025 -0.00021 0.00003
Tl10 0.00010 -0.00002 -0.00013
Tl11 -0.00002 0.00010 -0.00013
Tl12 -0.00054 0.00004 0.00003
Bi1 -0.00842 0.00006 0.00170
Bi2 -0.00018 -0.00014 -0.00016
Bi3 -0.00720 0.00008 0.00277
Bi4 0.00015 -0.00012 0.00010
Bi5 0.00019 0.00006 0.00014
Bi6 -0.00026 -0.00023 -0.00003
Bi7 0.00019 0.00015 0.00020
Bi8 -0.00048 0.00009 0.00020
Bi9 -0.00024 -0.00003 -0.00022

Sb22 moved by 0.01473 -0.00286 0.00000; energy -502522.502628
Sb1 0.00541 -0.00033 0.00129
Sb2 0.00619 -0.00039 0.00377
Sb3 0.00065 -0.00021 0.00009
Sb4 -0.00005 -0.00004 -0.00016
Sb5 0.00034 -0.00005 0.00031
Sb6 0.03731 -0.00151 0.02550
Sb7 -0.00192 0.00008 0.00050
Sb8 -0.00194 0.00043 -0.00002
Sb9 -0.00009 0.00003 0.00016
Sb10 -0.00009 -0.00021 0.00003
Sb11 -0.00075 0.00011 0.00030
Sb12 -0.00168 -0.00008 0.00021
Sb13 0.00511 -0.00172 -0.00429
Sb14 0.00085 -0.00009 -0.00009
Sb15 0.00025 0.00005 0.00012
Sb16 -0.00163 0.00018 0.00090
Sb17 -0.00101 0.00007 0.00002
Sb18 -0.00010 0.00014 0.00034
Sb19 -0.00028 -0.00010 0.00006
Sb20 -0.00016 -0.00004 -0.00005
Sb21 0.00442 -0.00145 -0.00161
Sb22 -0.08820 0.01397 0.00417
Sb23 -0.00116 -0.00002 0.00073
Sb24 0.00057 -0.00015 -0.00017
Sb25 0.00031 0.00009 -0.00009
Sb26 0.02790 -0.01065 -0.02508
Sb27 -0.00088 0.00085 -0.00096
Sb28 -0.00056 0.00003 -0.00022
Sb29 -0.00017 0.00004 0.00002
Sb30 0.00012 0.00012 0.00029
Sb31 -0.00042 -0.00001 0.00013
Sb32 0.00109 -0.00009 -0.00011
Sb33 0.00017 0.00018 -0.00016
Sb34 0.00011 0.00028 0.00025
Sb35 0.00049 -0.00026 -0.00083
Sb36 -0.00463 0.00078 0.00074
Sb37 0.00050 -0.00007 0.00067
Sb38 0.00000 0.00004 -0.00018
Sb39 -0.00098 0.00009 -0.00089
Tl1 0.00044 0.00010 -0.00004
Tl2 0.00012 0.00003 -0.00014
Tl3 -0.00012 -0.00021 -0.00020
Tl4 -0.00022 -0.00017 -0.00023
Tl5 0.00010 0.00001 -0.00011
Tl6 -0.00007 0.00013 -0.00023
Tl7 -0.00010 -0.00001 0.00009
Tl8 0.00024 0.00015 -0.00001
Tl9 0.00017 -0.00015 -0.00004
Tl10 0.00021 -0.00003 -0.00013
Tl11 0.00009 0.00010 -0.00011
Tl12 -0.00047 0.00004 0.00008
Bi1 0.00786 0.00005 -0.00195
Bi2 -0.00020 -0.00010 0.00004
Bi3 0.00706 -0.00003 -0.00299
Bi4 -0.00010 0.00005 -0.00014
Bi5 0.00017 0.00013 0.00010
Bi6 0.00008 -0.00032 -0.00012
Bi7 0.00009 0.00016 0.00023
Bi8 -0.00035 0.00007 0.00026
Bi9 -0.00009 -0.00008 -0.00003

Sb22 moved by -0.00180 0.00083 -0.01487; energy -502522.502643
Sb1 -0.00428 0.00003 -0.00206
Sb2 -0.00239 0.00003 -0.00312
Sb3 0.00043 0.00002 -0.00083
Sb4 -0.00017 0.00003 -0.00010
Sb5 0.00026 0.00003 0.00011
Sb6 -0.03072 0.00047 -0.03272
Sb7 -0.00006 0.00005 -0.00094
Sb8 0.00021 -0.00009 0.00240
Sb9 -0.00007 -0.00003 0.00023
Sb10 0.00007 -0.00016 0.00001
Sb11 -0.00021 0.00000 0.00061
Sb12 -0.00029 -0.00002 -0.00078
Sb13 0.00134 0.00045 -0.00459
Sb14 -0.00005 0.00007 -0.00015
Sb15 0.00002 0.00003 0.00003
Sb16 -0.00074 0.00002 -0.00297
Sb17 0.00050 0.00010 0.00079
Sb18 -0.00021 -0.00006 0.00017
Sb19 0.00010 -0.00010 0.00010
Sb20 0.00005 0.00001 0.00012
Sb21 0.00362 0.00032 -0.00361
Sb22 0.00793 -0.00438 0.08788
Sb23 -0.00041 0.00002 -0.00248
Sb24 -0.00064 0.00005 -0.00052
Sb25 -0.00017 0.00011 -0.00022
Sb26 0.02141 0.00338 -0.05193
Sb27 0.00069 -0.00018 -0.00151
Sb28 0.00032 0.00001 0.00008
Sb29 0.00022 -0.00004 0.00026
Sb30 0.00019 0.00011 0.00019
Sb31 0.00016 -0.00001 0.00070
Sb32 -0.00033 -0.00001 -0.00060
Sb33 -0.00013 0.00018 -0.00009
Sb34 0.00029 -0.00005 0.00134
Sb35 -0.00037 0.00011 -0.00105
Sb36 -0.00010 -0.00024 0.00180
Sb37 0.00035 0.00005 -0.00107
Sb38 -0.00013 0.00005 -0.00005
Sb39 0.00054 0.00005 0.00194
Tl1 0.00044 0.00007 -0.00033
Tl2 0.00022 0.00006 -0.00017
Tl3 -0.00004 -0.00022 -0.00021
Tl4 -0.00021 -0.00018 -0.00025
Tl5 0.00001 0.00006 -0.00016
Tl6 0.00008 0.00010 -0.00020
Tl7 -0.00003 -0.00004 0.00013
Tl8 0.00020 0.00010 0.00005
Tl9 0.00021 -0.00019 0.00002
Tl10 0.00015 0.00000 -0.00017
Tl11 -0.00003 0.00009 -0.00029
Tl12 -0.00050 0.00005 0.00022
Bi1 0.00162 -0.00004 0.00664
Bi2 -0.00014 -0.00012 -0.00006
Bi3 0.00107 -0.00003 0.00658
Bi4 -0.00003 -0.00010 0.00060
Bi5 0.00035 0.00008 0.00007
Bi6 -0.00018 -0.00023 -0.00009
Bi7 0.00011 0.00013 0.00019
Bi8 -0.00039 0.00007 0.00020
Bi9 -0.00015 -0.00008 -0.00012

Sb22 moved by 0.00180 -0.00083 0.01487; energy -502522.502670
Sb1 0.00424 -0.00007 0.00209
Sb2 0.00264 0.00000 0.00307
Sb3 -0.00047 -0.00008 0.00082
Sb4 -0.00009 -0.00005 0.00003
Sb5 0.00038 0.00000 0.00018
Sb6 0.02963 -0.00056 0.03197
Sb7 0.00028 -0.00003 0.00102
Sb8 -0.00020 0.00016 -0.00244
Sb9 0.00013 -0.00001 -0.00025
Sb10 -0.00001 -0.00016 0.00006
Sb11 0.00001 -0.00002 -0.00071
Sb12 0.00013 0.00002 0.00091
Sb13 -0.00141 -0.00040 0.00473
Sb14 0.00006 -0.00002 0.00027
Sb15 -0.00011 0.00005 0.00023
Sb16 0.00101 -0.00008 0.00297
Sb17 -0.00048 -0.00009 -0.00059
Sb18 0.00030 0.00009 -0.00024
Sb19 -0.00002 -0.00009 -0.00012
Sb20 -0.00006 -0.00006 -0.00014
Sb21 -0.00374 -0.00038 0.00371
Sb22 -0.00744 0.00418 -0.08692
Sb23 0.00048 0.00011 0.00241
Sb24 0.00055 -0.00004 0.00054
Sb25 0.00002 0.00008 0.00004
Sb26 -0.02036 -0.00320 0.05142
Sb27 -0.00053 0.00021 0.00153
Sb28 -0.00038 -0.00005 -0.00010
Sb29 0.00003 0.00004 -0.00013
Sb30 0.00024 0.00017 0.00014
Sb31 -0.00005 -0.00006 -0.00019
Sb32 0.00033 0.00003 0.00032
Sb33 0.00012 0.00014 -0.00001
Sb34 -0.00034 -0.00005 -0.00117
Sb35 0.00006 -0.00011 0.00096
Sb36 -0.00012 0.00017 -0.00203
Sb37 -0.00032 0.00003 0.00128
Sb38 -0.00018 0.00002 -0.00001
Sb39 -0.00070 -0.00002 -0.00176
Tl1 0.00035 0.00006 0.00018
Tl2 0.00011 0.00009 -0.00011
Tl3 -0.00011 -0.00021 -0.00010
Tl4 -0.00011 -0.00017 -0.00016
Tl5 0.00005 0.00003 0.00036
Tl6 -0.00011 0.00009 -0.00023
Tl7 -0.00007 -0.00004 0.00000
Tl8 0.00022 0.00015 0.00004
Tl9 0.00021 -0.00017 -0.00003
Tl10 0.00014 -0.00004 -0.00008
Tl11 0.00010 0.00011 0.00004
Tl12 -0.00050 0.00004 -0.00011
Bi1 -0.00195 0.00013 -0.00680
Bi2 -0.00025 -0.00012 -0.00006
Bi3 -0.00136 0.00010 -0.00667
Bi4 0.00008 0.00004 -0.00066
Bi5 0.00001 0.00011 0.00017
Bi6 0.00000 -0.00031 -0.00006
Bi7 0.00019 0.00018 0.00025
Bi8 -0.00044 0.00009 0.00026
Bi9 -0.00019 -0.00003 -0.00013

Sb23 moved by 0.00000 -0.01500 0.00000; energy -502522.502784
Sb1 -0.00002 -0.00103 -0.00003
Sb2 0.00003 0.00001 -0.00009
Sb3 0.00002 -0.00028 -0.00001
Sb4 -0.00015 -0.00010 -0.00005
Sb5 0.00041 -0.00001 0.00011
Sb6 0.00010 0.00244 0.00007
Sb7 0.00015 0.00212 0.00005
Sb8 -0.00004 0.00019 0.00002
Sb9 0.00002 0.00006 0.00000
Sb10 0.00002 -0.00015 0.00001
Sb11 -0.00012 0.00104 0.00001
Sb12 -0.00012 -0.00058 -0.00001
Sb13 -0.00004 -0.00008 -0.00007
Sb14 0.00000 -0.00012 0.00001
Sb15 -0.00002 0.00001 0.00017
Sb16 0.00008 0.00067 0.00012
Sb17 0.00000 0.00065 0.00015
Sb18 0.00002 0.00025 0.00001
Sb19 0.00001 -0.00007 0.00000
Sb20 0.00005 -0.00002 -0.00001
Sb21 -0.00006 -0.00063 0.00002
Sb22 -0.00007 -0.00069 -0.00009
Sb23 -0.00078 0.07044 0.00083
Sb24 -0.00003 -0.00023 -0.00003
Sb25 -0.00010 0.00003 -0.00011
Sb26 0.00016 0.00053 0.00014
Sb27 0.00006 0.00000 0.00007
Sb28 0.00002 0.00026 0.00002
Sb29 0.00012 0.00006 0.00007
Sb30 0.00021 0.00016 0.00017
Sb31 -0.00006 0.00045 0.00022
Sb32 0.00005 -0.00051 -0.00026
Sb33 -0.00001 0.00007 -0.00006
Sb34 0.00013 -0.00763 0.00025
Sb35 -0.00008 -0.00192 -0.00010
Sb36 -0.00018 0.00084 -0.00009
Sb37 0.00008 -0.00840 0.00021
Sb38 -0.00013 0.00003 -0.00003
Sb39 0.00072 -0.05187 -0.00091
Tl1 0.00043 -0.00019 -0.00014
Tl2 0.00018 0.00000 -0.00015
Tl3 -0.00005 -0.00021 -0.00013
Tl4 -0.00014 -0.00018 -0.00024
Tl5 0.00003 -0.00008 0.00008
Tl6 -0.00002 0.00014 -0.00020
Tl7 -0.00005 -0.00003 0.00005
Tl8 0.00017 0.00016 0.00009
Tl9 0.00019 -0.00020 0.00001
Tl10 0.00017 -0.00004 -0.00009
Tl11 0.00004 0.00003 -0.00017
Tl12 -0.00053 0.00004 0.00005
Bi1 -0.00015 -0.00735 -0.00017
Bi2 -0.00019 -0.00023 -0.00005
Bi3 -0.00013 -0.00148 -0.00009
Bi4 0.00003 0.00384 -0.00006
Bi5 0.00016 -0.00014 0.00014
Bi6 -0.00012 -0.00027 -0.00005
Bi7 0.00014 0.00013 0.00022
Bi8 -0.00046 0.00009 0.00019
Bi9 -0.00018 -0.00004 -0.00010

Sb23 moved by 0.00000 0.01500 0.00000; energy -502522.502789
Sb1 -0.00012 0.00099 0.00000
Sb2 0.00008 0.00002 -0.00004
Sb3 -0.00005 0.00023 -0.00002
Sb4 -0.00010 0.00008 -0.00003
Sb5 0.00023 0.00005 0.00019
Sb6 0.00009 -0.00253 0.00000
Sb7 0.00009 -0.00211 0.00002
Sb8 0.00006 -0.00012 0.00000
Sb9 0.00003 -0.00010 -0.00002
Sb10 0.00004 -0.00017 0.00006
Sb11 -0.00006 -0.00106 -0.00009
Sb12 -0.00008 0.00058 0.00004
Sb13 0.00000 0.00013 0.00007
Sb14 0.00001 0.00017 0.00011
Sb15 -0.00007 0.00007 0.00010
Sb16 0.00018 -0.00073 -0.00011
Sb17 0.00005 -0.00063 0.00005
Sb18 0.00008 -0.00022 -0.00007
Sb19 0.00007 -0.00013 -0.00002
Sb20 -0.00005 -0.00003 -0.00001
Sb21 0.00001 0.00058 -0.00006
Sb22 0.00003 0.00069 0.00006
Sb23 -0.00070 -0.07031 0.00094
Sb24 -0.00008 0.00025 0.00002
Sb25 -0.00005 0.00015 -0.00007
Sb26 0.00009 -0.00058 -0.00013
Sb27 0.00010 0.00003 -0.00001
Sb28 -0.00007 -0.00030 -0.00003
Sb29 0.00012 -0.00006 0.00008
Sb30 0.00022 0.00012 0.00017
Sb31 0.00016 -0.00051 0.00029
Sb32 0.00000 0.00052 -0.00008
Sb33 0.00000 0.00025 -0.00004
Sb34 -0.00001 0.00754 0.00003
Sb35 -0.00019 0.00192 0.00000
Sb36 -0.00006 -0.00091 -0.00006
Sb37 -0.00008 0.00848 0.00003
Sb38 -0.00017 0.00005 -0.00003
Sb39 0.00070 0.05190 -0.00084
Tl1 0.00035 0.00032 -0.00001
Tl2 0.00015 0.00014 -0.00013
Tl3 -0.00010 -0.00022 -0.00018
Tl4 -0.00017 -0.00017 -0.00016
Tl5 0.00003 0.00016 0.00012
Tl6 -0.00001 0.00006 -0.00023
Tl7 -0.00005 -0.00005 0.00008
Tl8 0.00025 0.00010 0.00000
Tl9 0.00022 -0.00016 -0.00002
Tl10 0.00012 -0.00001 -0.00016
Tl11 0.00003 0.00017 -0.00008
Tl12 -0.00047 0.00005 0.00006
Bi1 -0.00030 0.00745 0.00000
Bi2 -0.00018 0.00000 -0.00008
Bi3 -0.00017 0.00156 -0.00001
Bi4 0.00002 -0.00391 -0.00001
Bi5 0.00019 0.00033 0.00010
Bi6 -0.00005 -0.00028 -0.00011
Bi7 0.00015 0.00018 0.00022
Bi8 -0.00036 0.00007 0.00026
Bi9 -0.00016 -0.00007 -0.00015

Sb23 moved by -0.01473 0.00286 0.00000; energy -502522.502677
Sb1 -0.00068 0.00020 -0.00023
Sb2 -0.00784 -0.00003 0.00252
Sb3 -0.00011 -0.00001 0.00012
Sb4 -0.00034 -0.00001 -0.00002
Sb5 0.00027 0.00002 0.00010
Sb6 0.00071 -0.00045 0.00155
Sb7 0.00235 -0.00039 0.00009
Sb8 0.00036 0.00005 0.00001
Sb9 0.00010 -0.00002 0.00000
Sb10 0.00012 -0.00018 -0.00003
Sb11 -0.00006 -0.00023 0.00006
Sb12 -0.00101 0.00017 0.00000
Sb13 -0.00748 0.00005 0.00264
Sb14 -0.00028 0.00006 0.00012
Sb15 -0.00011 0.00001 0.00018
Sb16 0.00239 -0.00018 -0.00063
Sb17 -0.00001 -0.00014 -0.00026
Sb18 0.00019 -0.00002 -0.00013
Sb19 0.00019 -0.00011 -0.00002
Sb20 0.00004 0.00003 -0.00005
Sb21 -0.00067 0.00003 0.00029
Sb22 0.00117 0.00018 -0.00061
Sb23 0.08744 -0.01306 -0.00410
Sb24 -0.00043 0.00006 -0.00002
Sb25 -0.00011 0.00011 -0.00012
Sb26 -0.00032 -0.00015 -0.00094
Sb27 0.00047 -0.00004 0.00025
Sb28 0.00025 -0.00008 -0.00003
Sb29 0.00015 0.00000 -0.00003
Sb30 0.00023 0.00014 0.00019
Sb31 0.00061 -0.00017 0.00068
Sb32 0.00186 0.00014 -0.00102
Sb33 -0.00013 0.00016 0.00001
Sb34 -0.03468 0.00140 -0.02251
Sb35 -0.00638 0.00033 -0.00389
Sb36 0.00190 -0.00020 -0.00096
Sb37 -0.00558 0.00169 0.00548
Sb38 -0.00017 0.00007 0.00002
Sb39 -0.02788 0.00963 0.02196
Tl1 -0.00017 0.00014 0.00017
Tl2 -0.00005 0.00007 0.00002
Tl3 -0.00005 -0.00020 -0.00012
Tl4 -0.00009 -0.00019 -0.00022
Tl5 -0.00019 0.00004 0.00001
Tl6 0.00001 0.00010 -0.00030
Tl7 -0.00001 0.00001 0.00009
Tl8 0.00024 0.00010 0.00010
Tl9 0.00024 -0.00014 0.00001
Tl10 0.00007 -0.00001 -0.00019
Tl11 0.00003 0.00015 -0.00040
Tl12 -0.00047 0.00008 -0.00012
Bi1 -0.00484 0.00145 0.00228
Bi2 0.00006 -0.00009 0.00010
Bi3 -0.00561 0.00033 -0.00139
Bi4 0.00469 -0.00078 -0.00093
Bi5 0.00040 0.00011 -0.00002
Bi6 -0.00031 -0.00029 -0.00007
Bi7 0.00013 0.00013 0.00020
Bi8 -0.00043 0.00006 0.00027
Bi9 -0.00017 -0.00010 -0.00010

Sb23 moved by 0.01473 -0.00286 0.00000; energy -502522.502640
Sb1 0.00056 -0.00024 0.00021
Sb2 0.00784 0.00007 -0.00272
Sb3 0.00007 -0.00005 -0.00015
Sb4 0.00008 -0.00001 -0.00006
Sb5 0.00037 0.00001 0.00020
Sb6 -0.00049 0.00042 -0.00162
Sb7 -0.00215 0.00040 -0.00003
Sb8 -0.00035 0.00002 0.00002
Sb9 -0.00004 -0.00002 -0.00002
Sb10 -0.00006 -0.00014 0.00010
Sb11 -0.00014 0.00021 -0.00016
Sb12 0.00081 -0.00017 0.00004
Sb13 0.00763 -0.00003 -0.00273
Sb14 0.00029 -0.00001 -0.00001
Sb15 0.00002 0.00007 0.00009
Sb16 -0.00211 0.00012 0.00063
Sb17 0.00006 0.00015 0.00047
Sb18 -0.00009 0.00005 0.00008
Sb19 -0.00011 -0.00008 0.00000
Sb20 -0.00004 -0.00007 0.00002
Sb21 0.00063 -0.00007 -0.00034
Sb22 -0.00128 -0.00019 0.00053
Sb23 -0.08570 0.01379 0.00609
Sb24 0.00033 -0.00004 0.00002
Sb25 -0.00005 0.00007 -0.00006
Sb26 0.00075 0.00010 0.00116
Sb27 -0.00032 0.00007 -0.00018
Sb28 -0.00030 0.00004 0.00002
Sb29 0.00009 0.00000 0.00018
Sb30 0.00020 0.00014 0.00014
Sb31 -0.00053 0.00011 -0.00016
Sb32 -0.00185 -0.00012 0.00071
Sb33 0.00012 0.00016 -0.00011
Sb34 0.03264 -0.00154 0.02136
Sb35 0.00612 -0.00033 0.00380
Sb36 -0.00213 0.00013 0.00086
Sb37 0.00558 -0.00162 -0.00516
Sb38 -0.00014 0.00001 -0.00008
Sb39 0.02797 -0.01019 -0.02252
Tl1 0.00097 0.00000 -0.00031
Tl2 0.00038 0.00008 -0.00029
Tl3 -0.00011 -0.00023 -0.00020
Tl4 -0.00023 -0.00016 -0.00018
Tl5 0.00026 0.00005 0.00019
Tl6 -0.00005 0.00009 -0.00013
Tl7 -0.00009 -0.00008 0.00004
Tl8 0.00018 0.00015 0.00000
Tl9 0.00018 -0.00022 -0.00002
Tl10 0.00023 -0.00004 -0.00006
Tl11 0.00004 0.00005 0.00015
Tl12 -0.00053 0.00001 0.00023
Bi1 0.00445 -0.00133 -0.00239
Bi2 -0.00044 -0.00015 -0.00022
Bi3 0.00542 -0.00026 0.00131
Bi4 -0.00462 0.00071 0.00082
Bi5 -0.00004 0.00007 0.00027
Bi6 0.00013 -0.00026 -0.00008
Bi7 0.00016 0.00017 0.00025
Bi8 -0.00040 0.00011 0.00018
Bi9 -0.00016 -0.00001 -0.00014

Sb23 moved by -0.00180 0.00083 -0.01487; energy -502522.502683
Sb1 0.00041 0.00001 -0.00081
Sb2 0.00173 -0.00006 0.00742
Sb3 -0.00005 -0.00001 -0.00016
Sb4 -0.00013 -0.00001 -0.00012
Sb5 0.00042 0.00001 0.00011
Sb6 0.00193 -0.00014 -0.00303
Sb7 0.00052 -0.00013 0.00250
Sb8 0.00011 0.00001 0.00025
Sb9 0.00004 -0.00003 0.00009
Sb10 -0.00001 -0.00018 0.00012
Sb11 0.00056 -0.00012 0.00076
Sb12 -0.00010 0.00004 -0.00026
Sb13 0.00143 0.00007 0.00748
Sb14 0.00004 0.00003 -0.00006
Sb15 -0.00007 0.00002 0.00004
Sb16 -0.00006 -0.00005 -0.00137
Sb17 -0.00040 -0.00004 0.00039
Sb18 -0.00001 0.00003 0.00024
Sb19 0.00010 -0.00009 0.00007
Sb20 0.00003 0.00000 0.00003
Sb21 -0.00075 0.00003 -0.00060
Sb22 -0.00062 0.00003 -0.00239
Sb23 0.00568 -0.00394 0.08605
Sb24 -0.00008 0.00001 -0.00020
Sb25 -0.00006 0.00009 -0.00013
Sb26 -0.00127 0.00001 -0.00056
Sb27 0.00045 0.00000 0.00021
Sb28 0.00001 -0.00003 0.00021
Sb29 0.00003 0.00001 0.00014
Sb30 0.00026 0.00014 0.00016
Sb31 0.00071 -0.00002 0.00158
Sb32 -0.00053 0.00002 -0.00291
Sb33 0.00004 0.00022 -0.00017
Sb34 -0.02644 0.00041 -0.02867
Sb35 -0.00275 0.00007 -0.00284
Sb36 -0.00106 -0.00012 -0.00363
Sb37 0.00159 0.00047 -0.00467
Sb38 -0.00014 0.00004 -0.00003
Sb39 0.01931 0.00294 -0.04845
Tl1 0.00061 0.00010 -0.00049
Tl2 0.00000 0.00009 -0.00027
Tl3 -0.00005 -0.00021 -0.00014
Tl4 -0.00013 -0.00018 -0.00021
Tl5 -0.00014 0.00007 -0.00010
Tl6 -0.00002 0.00010 -0.00014
Tl7 -0.00003 -0.00003 0.00008
Tl8 0.00016 0.00010 0.00005
Tl9 0.00022 -0.00017 0.00004
Tl10 0.00014 -0.00001 -0.00017
Tl11 -0.00004 0.00009 -0.00050
Tl12 -0.00054 0.00005 0.00013
Bi1 0.00404 0.00046 -0.00480
Bi2 0.00005 -0.00009 0.00011
Bi3 -0.00444 0.00013 -0.00249
Bi4 -0.00021 -0.00019 0.00219
Bi5 0.00031 0.00008 -0.00031
Bi6 -0.00015 -0.00029 0.00012
Bi7 0.00015 0.00012 0.00015
Bi8 -0.00054 0.00009 0.00006
Bi9 -0.00026 -0.00008 -0.00013

Sb23 moved by 0.00180 -0.00083 0.01487; energy -502522.502659
Sb1 -0.00053 -0.00005 0.00080
Sb2 -0.00148 0.00008 -0.00750
Sb3 0.00002 -0.00004 0.00013
Sb4 -0.00013 -0.00001 0.00004
Sb5 0.00022 0.00002 0.00018
Sb6 -0.00172 0.00005 0.00301
Sb7 -0.00031 0.00015 -0.00248
Sb8 -0.00010 0.00006 -0.00024
Sb9 0.00001 -0.00001 -0.00012
Sb10 0.00007 -0.00014 -0.00005
Sb11 -0.00076 0.00010 -0.00087
Sb12 -0.00010 -0.00004 0.00029
Sb13 -0.00146 -0.00003 -0.00743
Sb14 -0.00003 0.00002 0.00018
Sb15 -0.00002 0.00006 0.00023
Sb16 0.00034 -0.00001 0.00137
Sb17 0.00044 0.00005 -0.00020
Sb18 0.00012 0.00000 -0.00029
Sb19 -0.00002 -0.00010 -0.00009
Sb20 -0.00003 -0.00005 -0.00006
Sb21 0.00072 -0.00008 0.00056
Sb22 0.00057 -0.00004 0.00246
Sb23 -0.00519 0.00390 -0.08538
Sb24 -0.00002 0.00000 0.00020
Sb25 -0.00009 0.00009 -0.00006
Sb26 0.00160 -0.00006 0.00070
Sb27 -0.00030 0.00004 -0.00017
Sb28 -0.00007 -0.00001 -0.00022
Sb29 0.00021 -0.00001 0.00001
Sb30 0.00017 0.00013 0.00017
Sb31 -0.00062 -0.00004 -0.00108
Sb32 0.00050 0.00000 0.00254
Sb33 -0.00005 0.00010 0.00007
Sb34 0.02518 -0.00051 0.02831
Sb35 0.00251 -0.00006 0.00277
Sb36 0.00082 0.00005 0.00345
Sb37 -0.00163 -0.00040 0.00501
Sb38 -0.00017 0.00004 -0.00003
Sb39 -0.01866 -0.00271 0.04809
Tl1 0.00018 0.00004 0.00036
Tl2 0.00033 0.00005 0.00000
Tl3 -0.00011 -0.00022 -0.00018
Tl4 -0.00019 -0.00017 -0.00020
Tl5 0.00020 0.00002 0.00031
Tl6 -0.00001 0.00010 -0.00029
Tl7 -0.00007 -0.00005 0.00005
Tl8 0.00026 0.00015 0.00004
Tl9 0.00020 -0.00019 -0.00005
Tl10 0.00016 -0.00004 -0.00008
Tl11 0.00011 0.00011 0.00026
Tl12 -0.00046 0.00004 -0.00002
Bi1 -0.00451 -0.00038 0.00478
Bi2 -0.00043 -0.00015 -0.00023
Bi3 0.00425 -0.00006 0.00244
Bi4 0.00028 0.00013 -0.00231
Bi5 0.00004 0.00010 0.00055
Bi6 -0.00003 -0.00026 -0.00027
Bi7 0.00014 0.00019 0.00030
Bi8 -0.00028 0.00007 0.00038
Bi9 -0.00008 -0.00003 -0.00012

Sb24 moved by 0.00000 -0.01500 0.00000; energy -502522.502776
Sb1 -0.00005 -0.00208 -0.00010
Sb2 0.00010 -0.00016 -0.00006
Sb3 -0.00005 -0.00017 -0.00008
Sb4 -0.00016 -0.00882 -0.00011
Sb5 0.00042 -0.00008 0.00012
Sb6 0.00013 0.00031 0.00000
Sb7 0.00010 0.00145 0.00010
Sb8 0.00017 -0.00754 0.00013
Sb9 0.00004 0.00071 0.00007
Sb10 0.00003 0.00211 0.00003
Sb11 -0.00011 0.00011 -0.00002
Sb12 -0.00010 -0.00907 -0.00005
Sb13 0.00000 -0.00031 0.00003
Sb14 -0.00004 -0.00021 -0.00006
Sb15 -0.00005 -0.00185 0.00013
Sb16 0.00012 0.00040 0.00001
Sb17 0.00004 0.00475 0.00008
Sb18 0.00005 0.00120 0.00006
Sb19 0.00005 0.00030 0.00007
Sb20 0.00002 0.00072 -0.00004
Sb21 0.00004 -0.00054 -0.00014
Sb22 0.00000 -0.00064 -0.00004
Sb23 0.00006 -0.00017 0.00000
Sb24 -0.00085 0.07056 0.00062
Sb25 -0.00004 -0.00041 -0.00009
Sb26 0.00012 0.00067 0.00002
Sb27 0.00002 0.00054 0.00004
Sb28 0.00065 -0.05278 -0.00074
Sb29 0.00011 0.00416 0.00023
Sb30 0.00018 0.00035 0.00020
Sb31 0.00005 0.00001 0.00028
Sb32 0.00000 -0.00007 -0.00018
Sb33 -0.00002 -0.00117 -0.00003
Sb34 -0.00006 0.00006 0.00012
Sb35 -0.00013 -0.00014 -0.00003
Sb36 -0.00012 0.00022 -0.00013
Sb37 0.00001 -0.00003 0.00011
Sb38 -0.00013 -0.00079 0.00001
Sb39 -0.00006 0.00016 0.00011
Tl1 0.00043 0.00009 -0.00007
Tl2 0.00017 0.00006 -0.00016
Tl3 -0.00006 -0.00021 -0.00016
Tl4 -0.00016 -0.00021 -0.00019
Tl5 0.00004 0.00007 0.00009
Tl6 -0.00001 0.00009 -0.00021
Tl7 -0.00005 0.00001 0.00005
Tl8 0.00017 0.00016 0.00006
Tl9 0.00020 -0.00008 0.00005
Tl10 0.00015 -0.00005 -0.00009
Tl11 0.00003 0.00009 -0.00013
Tl12 -0.00051 0.00007 0.00004
Bi1 -0.00018 -0.00043 -0.00015
Bi2 -0.00016 -0.00015 -0.00005
Bi3 -0.00016 -0.00100 -0.00008
Bi4 0.00004 0.00001 -0.00004
Bi5 0.00015 0.00009 0.00009
Bi6 -0.00011 -0.00027 -0.00004
Bi7 0.00016 0.00015 0.00018
Bi8 -0.00050 0.00012 0.00024
Bi9 -0.00018 -0.00037 -0.00011

Sb24 moved by 0.00000 0.01500 0.00000; energy -502522.502797
Sb1 -0.00004 0.00203 0.00009
Sb2 0.00009 0.00019 -0.00004
Sb3 -0.00007 0.00011 0.00002
Sb4 -0.00018 0.00880 0.00004
Sb5 0.00022 0.00011 0.00018
Sb6 0.00017 -0.00040 -0.00006
Sb7 0.00015 -0.00143 0.00000
Sb8 0.00006 0.00760 -0.00001
Sb9 0.00001 -0.00075 -0.00009
Sb10 0.00003 -0.00243 0.00003
Sb11 -0.00009 -0.00012 -0.00006
Sb12 -0.00011 0.00907 0.00017
Sb13 0.00000 0.00035 -0.00002
Sb14 0.00001 0.00027 0.00015
Sb15 -0.00008 0.00193 0.00016
Sb16 0.00016 -0.00046 0.00001
Sb17 -0.00001 -0.00473 0.00009
Sb18 0.00006 -0.00116 -0.00009
Sb19 0.00005 -0.00049 -0.00016
Sb20 -0.00001 -0.00076 0.00000
Sb21 -0.00008 0.00050 0.00005
Sb22 -0.00007 0.00064 -0.00005
Sb23 0.00005 0.00030 0.00002
Sb24 -0.00091 -0.07055 0.00118
Sb25 -0.00007 0.00059 -0.00004
Sb26 0.00011 -0.00071 0.00006
Sb27 0.00013 -0.00051 0.00000
Sb28 0.00090 0.05273 -0.00126
Sb29 0.00008 -0.00415 0.00001
Sb30 0.00026 -0.00007 0.00014
Sb31 0.00006 -0.00008 0.00024
Sb32 0.00001 0.00009 -0.00010
Sb33 0.00001 0.00149 -0.00007
Sb34 -0.00002 -0.00015 0.00007
Sb35 -0.00016 0.00014 -0.00009
Sb36 -0.00011 -0.00029 -0.00004
Sb37 0.00000 0.00011 0.00010
Sb38 -0.00017 0.00087 -0.00005
Sb39 -0.00008 -0.00012 0.00007
Tl1 0.00037 0.00004 -0.00009
Tl2 0.00016 0.00008 -0.00011
Tl3 -0.00009 -0.00022 -0.00016
Tl4 -0.00016 -0.00014 -0.00022
Tl5 0.00002 0.00002 0.00011
Tl6 -0.00003 0.00010 -0.00022
Tl7 -0.00005 -0.00008 0.00008
Tl8 0.00025 0.00010 0.00003
Tl9 0.00021 -0.00028 -0.00007
Tl10 0.00015 0.00000 -0.00016
Tl11 0.00004 0.00012 -0.00011
Tl12 -0.00049 0.00001 0.00007
Bi1 -0.00022 0.00053 -0.00003
Bi2 -0.00022 -0.00008 -0.00007
Bi3 -0.00011 0.00107 -0.00004
Bi4 0.00002 -0.00008 0.00000
Bi5 0.00020 0.00010 0.00015
Bi6 -0.00006 -0.00027 -0.00011
Bi7 0.00013 0.00016 0.00026
Bi8 -0.00033 0.00004 0.00021
Bi9 -0.00016 0.00025 -0.00014

Sb24 moved by -0.01473 0.00286 0.00000; energy -502522.502647
Sb1 -0.00693 0.00035 -0.00425
Sb2 -0.00015 0.00002 0.00010
Sb3 -0.00815 -0.00003 0.00253
Sb4 -0.00546 0.00165 0.00179
Sb5 0.00044 0.00002 0.00028
Sb6 0.00065 -0.00012 -0.00004
Sb7 0.00021 -0.00033 0.00009
Sb8 -0.03450 0.00153 -0.02326
Sb9 0.00248 -0.00019 -0.00055
Sb10 0.00219 -0.00058 -0.00003
Sb11 -0.00012 -0.00005 -0.00010
Sb12 -0.00570 0.00174 0.00490
Sb13 -0.00010 0.00011 0.00004
Sb14 -0.00806 0.00010 0.00259
Sb15 -0.00660 0.00038 -0.00116
Sb16 0.00074 -0.00010 -0.00031
Sb17 0.00497 -0.00084 -0.00054
Sb18 0.00246 -0.00021 -0.00112
Sb19 0.00053 -0.00019 -0.00094
Sb20 0.00059 -0.00014 -0.00007
Sb21 0.00163 0.00008 -0.00055
Sb22 -0.00067 0.00010 -0.00056
Sb23 -0.00032 0.00013 0.00003
Sb24 0.08723 -0.01308 -0.00375
Sb25 0.00139 0.00024 -0.00044
Sb26 0.00049 -0.00016 0.00019
Sb27 0.00121 -0.00008 0.00062
Sb28 -0.02794 0.00959 0.02273
Sb29 0.00115 -0.00074 0.00147
Sb30 0.00080 0.00009 0.00016
Sb31 0.00011 -0.00004 0.00023
Sb32 -0.00015 0.00004 -0.00006
Sb33 -0.00111 0.00044 -0.00037
Sb34 0.00016 -0.00006 0.00004
Sb35 -0.00020 0.00006 -0.00002
Sb36 -0.00013 -0.00008 -0.00018
Sb37 -0.00005 0.00003 0.00014
Sb38 -0.00096 0.00020 0.00042
Sb39 0.00023 -0.00002 0.00008
Tl1 0.00033 0.00004 -0.00007
Tl2 0.00008 0.00007 -0.00012
Tl3 -0.00010 -0.00023 -0.00014
Tl4 -0.00013 -0.00017 -0.00019
Tl5 -0.00001 0.00005 0.00009
Tl6 -0.00007 0.00008 -0.00024
Tl7 0.00017 -0.00001 0.00002
Tl8 0.00023 0.00013 0.00008
Tl9 0.00022 -0.00022 0.00004
Tl10 0.00016 -0.00001 -0.00023
Tl11 0.00003 0.00011 -0.00013
Tl12 -0.00051 0.00008 0.00001
Bi1 -0.00105 0.00017 -0.00005
Bi2 -0.00016 -0.00012 -0.00006
Bi3 -0.00081 0.00022 0.00047
Bi4 0.00015 -0.00003 -0.00004
Bi5 0.00018 0.00009 0.00015
Bi6 -0.00001 -0.00028 -0.00008
Bi7 0.00018 0.00012 0.00016
Bi8 -0.00057 0.00009 0.00029
Bi9 -0.00071 0.00000 -0.00010

Sb24 moved by 0.01473 -0.00286 0.00000; energy -502522.502672
Sb1 0.00683 -0.00039 0.00425
Sb2 0.00033 0.00001 -0.00020
Sb3 0.00792 -0.00002 -0.00267
Sb4 0.00520 -0.00164 -0.00180
Sb5 0.00020 0.00002 0.00001
Sb6 -0.00035 0.00004 -0.00002
Sb7 0.00001 0.00035 -0.00002
Sb8 0.03259 -0.00151 0.02191
Sb9 -0.00243 0.00015 0.00051
Sb10 -0.00214 0.00026 0.00007
Sb11 -0.00009 0.00004 0.00001
Sb12 0.00549 -0.00174 -0.00479
Sb13 0.00009 -0.00007 -0.00003
Sb14 0.00823 -0.00008 -0.00260
Sb15 0.00661 -0.00030 0.00147
Sb16 -0.00046 0.00004 0.00033
Sb17 -0.00492 0.00085 0.00071
Sb18 -0.00236 0.00025 0.00114
Sb19 -0.00027 0.00000 0.00104
Sb20 -0.00060 0.00009 0.00003
Sb21 -0.00169 -0.00013 0.00046
Sb22 0.00058 -0.00011 0.00047
Sb23 0.00043 -0.00001 -0.00001
Sb24 -0.08571 0.01371 0.00575
Sb25 -0.00155 -0.00006 0.00025
Sb26 -0.00026 0.00012 -0.00012
Sb27 -0.00108 0.00011 -0.00056
Sb28 0.02808 -0.01024 -0.02346
Sb29 -0.00097 0.00079 -0.00136
Sb30 -0.00040 0.00019 0.00018
Sb31 -0.00001 -0.00002 0.00029
Sb32 0.00016 -0.00002 -0.00022
Sb33 0.00110 -0.00011 0.00029
Sb34 -0.00023 -0.00004 0.00016
Sb35 -0.00010 -0.00005 -0.00011
Sb36 -0.00011 0.00001 0.00002
Sb37 0.00006 0.00005 0.00007
Sb38 0.00066 -0.00012 -0.00047
Sb39 -0.00036 0.00005 0.00010
Tl1 0.00047 0.00009 -0.00009
Tl2 0.00025 0.00008 -0.00015
Tl3 -0.00006 -0.00020 -0.00018
Tl4 -0.00019 -0.00018 -0.00021
Tl5 0.00008 0.00004 0.00011
Tl6 0.00003 0.00011 -0.00019
Tl7 -0.00028 -0.00006 0.00011
Tl8 0.00019 0.00013 0.00001
Tl9 0.00020 -0.00014 -0.00005
Tl10 0.00014 -0.00004 -0.00002
Tl11 0.00004 0.00009 -0.00012
Tl12 -0.00049 0.00001 0.00010
Bi1 0.00065 -0.00007 -0.00012
Bi2 -0.00023 -0.00012 -0.00006
Bi3 0.00054 -0.00015 -0.00058
Bi4 -0.00009 -0.00004 -0.00001
Bi5 0.00017 0.00009 0.00009
Bi6 -0.00017 -0.00027 -0.00007
Bi7 0.00011 0.00019 0.00030
Bi8 -0.00026 0.00008 0.00015
Bi9 0.00038 -0.00012 -0.00014

Sb24 moved by -0.00180 0.00083 -0.01487; energy -502522.502674
Sb1 -0.00228 -0.00001 -0.00292
Sb2 0.00007 0.00000 -0.00016
Sb3 0.00164 -0.00010 0.00740
Sb4 0.00398 0.00039 -0.00416
Sb5 0.00039 0.00003 0.00020
Sb6 0.00031 -0.00003 0.00030
Sb7 0.00021 -0.00002 0.00114
Sb8 -0.02731 0.00053 -0.03003
Sb9 -0.00014 0.00003 -0.00144
Sb10 0.00025 -0.00031 0.00252
Sb11 -0.00007 -0.00003 0.00010
Sb12 0.00094 0.00034 -0.00373
Sb13 0.00005 0.00004 -0.00016
Sb14 0.00175 -0.00005 0.00729
Sb15 -0.00513 0.00005 -0.00205
Sb16 -0.00015 -0.00007 0.00023
Sb17 0.00005 -0.00014 0.00167
Sb18 -0.00087 0.00005 -0.00337
Sb19 -0.00068 0.00003 -0.00081
Sb20 -0.00004 -0.00007 0.00047
Sb21 -0.00029 -0.00003 -0.00192
Sb22 0.00005 0.00001 -0.00066
Sb23 -0.00001 0.00005 -0.00018
Sb24 0.00588 -0.00423 0.08693
Sb25 -0.00048 0.00001 -0.00199
Sb26 0.00036 -0.00003 0.00037
Sb27 0.00071 0.00003 0.00131
Sb28 0.02041 0.00325 -0.05085
Sb29 0.00150 -0.00010 -0.00313
Sb30 0.00042 0.00023 0.00046
Sb31 0.00011 -0.00001 0.00022
Sb32 -0.00018 -0.00003 -0.00019
Sb33 0.00041 0.00030 -0.00097
Sb34 -0.00003 -0.00002 0.00008
Sb35 -0.00008 0.00001 -0.00017
Sb36 -0.00020 -0.00004 0.00000
Sb37 0.00011 0.00003 0.00007
Sb38 -0.00074 -0.00001 -0.00051
Sb39 0.00003 0.00002 0.00025
Tl1 0.00040 0.00006 -0.00011
Tl2 0.00015 0.00007 -0.00017
Tl3 -0.00010 -0.00020 -0.00004
Tl4 -0.00017 -0.00018 -0.00022
Tl5 0.00001 0.00009 0.00008
Tl6 -0.00004 0.00008 -0.00026
Tl7 0.00009 -0.00004 0.00013
Tl8 0.00026 0.00013 0.00009
Tl9 0.00015 -0.00022 0.00012
Tl10 0.00012 0.00001 -0.00014
Tl11 0.00005 0.00010 -0.00009
Tl12 -0.00045 0.00005 0.00014
Bi1 -0.00029 0.00004 -0.00040
Bi2 -0.00027 -0.00014 -0.00004
Bi3 -0.00031 0.00008 -0.00072
Bi4 -0.00003 -0.00004 -0.00001
Bi5 0.00017 0.00007 0.00015
Bi6 0.00001 -0.00026 -0.00006
Bi7 0.00016 0.00014 0.00007
Bi8 -0.00059 0.00010 0.00014
Bi9 -0.00026 -0.00006 -0.00031

Sb24 moved by 0.00180 -0.00083 0.01487; energy -502522.502656
Sb1 0.00222 -0.00003 0.00293
Sb2 0.00011 0.00002 0.00005
Sb3 -0.00162 0.00004 -0.00743
Sb4 -0.00430 -0.00043 0.00423
Sb5 0.00025 0.00000 0.00009
Sb6 -0.00002 -0.00005 -0.00036
Sb7 0.00002 0.00004 -0.00108
Sb8 0.02611 -0.00047 0.02949
Sb9 0.00019 -0.00007 0.00140
Sb10 -0.00019 -0.00001 -0.00252
Sb11 -0.00013 0.00002 -0.00019
Sb12 -0.00118 -0.00034 0.00387
Sb13 -0.00006 0.00000 0.00017
Sb14 -0.00176 0.00010 -0.00714
Sb15 0.00513 0.00003 0.00238
Sb16 0.00043 0.00000 -0.00021
Sb17 -0.00001 0.00015 -0.00152
Sb18 0.00097 -0.00001 0.00331
Sb19 0.00084 -0.00022 0.00084
Sb20 0.00001 0.00003 -0.00053
Sb21 0.00020 -0.00001 0.00178
Sb22 -0.00013 -0.00001 0.00057
Sb23 0.00013 0.00007 0.00021
Sb24 -0.00558 0.00407 -0.08623
Sb25 0.00038 0.00017 0.00195
Sb26 -0.00013 -0.00001 -0.00031
Sb27 -0.00057 0.00001 -0.00125
Sb28 -0.01969 -0.00310 0.05033
Sb29 -0.00132 0.00010 0.00328
Sb30 0.00000 0.00005 -0.00015
Sb31 0.00000 -0.00006 0.00030
Sb32 0.00019 0.00005 -0.00009
Sb33 -0.00041 0.00002 0.00091
Sb34 -0.00004 -0.00008 0.00012
Sb35 -0.00022 -0.00001 0.00004
Sb36 -0.00004 -0.00004 -0.00017
Sb37 -0.00010 0.00004 0.00014
Sb38 0.00044 0.00008 0.00047
Sb39 -0.00016 0.00001 -0.00007
Tl1 0.00039 0.00008 -0.00005
Tl2 0.00018 0.00008 -0.00010
Tl3 -0.00005 -0.00023 -0.00028
Tl4 -0.00015 -0.00017 -0.00018
Tl5 0.00005 0.00000 0.00012
Tl6 0.00001 0.00012 -0.00017
Tl7 -0.00020 -0.00003 0.00000
Tl8 0.00016 0.00013 0.00001
Tl9 0.00027 -0.00014 -0.00014
Tl10 0.00017 -0.00006 -0.00012
Tl11 0.00003 0.00010 -0.00016
Tl12 -0.00055 0.00004 -0.00003
Bi1 -0.00011 0.00005 0.00022
Bi2 -0.00011 -0.00009 -0.00008
Bi3 0.00003 0.00000 0.00063
Bi4 0.00009 -0.00003 -0.00003
Bi5 0.00019 0.00012 0.00010
Bi6 -0.00018 -0.00029 -0.00009
Bi7 0.00012 0.00017 0.00037
Bi8 -0.00024 0.00006 0.00031
Bi9 -0.00007 -0.00005 0.00006

Sb25 moved by 0.00000 -0.01500 0.00000; energy -502522.502787
Sb1 -0.00005 -0.00138 -0.00013
Sb2 0.00013 -0.00014 -0.00009
Sb3 0.00002 -0.00199 -0.00012
Sb4 -0.00016 -0.00028 -0.00011
Sb5 0.00037 -0.00009 0.00005
Sb6 0.00013 0.00006 0.00002
Sb7 0.00007 0.00065 0.00005
Sb8 -0.00003 0.00148 0.00010
Sb9 0.00004 0.00104 0.00007
Sb10 -0.00001 0.00062 0.00011
Sb11 -0.00010 0.00007 -0.00001
Sb12 -0.00012 -0.00073 0.00004
Sb13 -0.00001 -0.00011 0.00001
Sb14 -0.00005 -0.00903 -0.00003
Sb15 -0.00009 0.00013 0.00007
Sb16 0.00012 0.00024 0.00006
Sb17 0.00004 0.00081 0.00010
Sb18 0.00001 0.00473 0.00002
Sb19 0.00083 -0.05201 -0.00094
Sb20 -0.00005 0.00040 0.00005
Sb21 -0.00002 -0.00066 -0.00009
Sb22 -0.00009 -0.00022 -0.00004
Sb23 0.00007 0.00000 0.00001
Sb24 0.00001 -0.00049 -0.00014
Sb25 -0.00098 0.06922 0.00080
Sb26 0.00012 0.00016 0.00005
Sb27 0.00009 0.00044 0.00000
Sb28 0.00002 0.00062 0.00003
Sb29 0.00033 -0.00719 0.00022
Sb30 0.00019 0.00478 0.00021
Sb31 0.00006 -0.00002 0.00024
Sb32 -0.00002 -0.00002 -0.00013
Sb33 0.00006 -0.00156 -0.00005
Sb34 -0.00007 0.00004 0.00006
Sb35 -0.00010 -0.00010 -0.00004
Sb36 -0.00015 0.00010 -0.00006
Sb37 0.00002 0.00001 0.00009
Sb38 -0.00018 -0.00907 0.00004
Sb39 -0.00004 0.00006 0.00008
Tl1 0.00042 0.00006 -0.00005
Tl2 0.00019 0.00003 -0.00016
Tl3 -0.00006 0.00002 -0.00017
Tl4 -0.00015 -0.00019 -0.00019
Tl5 0.00006 0.00003 0.00010
Tl6 -0.00006 0.00006 -0.00018
Tl7 -0.00005 0.00041 0.00004
Tl8 0.00015 0.00015 0.00006
Tl9 0.00020 -0.00006 0.00001
Tl10 0.00015 -0.00004 -0.00011
Tl11 0.00006 0.00011 -0.00010
Tl12 -0.00047 0.00001 0.00007
Bi1 -0.00017 -0.00010 -0.00008
Bi2 -0.00019 -0.00012 -0.00008
Bi3 -0.00011 -0.00028 -0.00008
Bi4 -0.00002 0.00000 -0.00005
Bi5 0.00014 0.00005 0.00014
Bi6 -0.00009 -0.00022 -0.00007
Bi7 0.00015 0.00012 0.00028
Bi8 -0.00043 0.00022 0.00014
Bi9 -0.00015 -0.00082 -0.00012

Sb25 moved by 0.00000 0.01500 0.00000; energy -502522.502806
Sb1 -0.00010 0.00133 0.00011
Sb2 0.00006 0.00016 -0.00002
Sb3 -0.00003 0.00193 0.00010
Sb4 -0.00019 0.00026 -0.00002
Sb5 0.00027 0.00013 0.00022
Sb6 0.00016 -0.00014 -0.00008
Sb7 0.00015 -0.00064 0.00004
Sb8 0.00009 -0.00142 -0.00007
Sb9 0.00003 -0.00108 -0.00005
Sb10 0.00005 -0.00093 -0.00005
Sb11 -0.00010 -0.00009 -0.00008
Sb12 -0.00005 0.00073 -0.00001
Sb13 0.00000 0.00015 0.00000
Sb14 0.00004 0.00908 0.00023
Sb15 -0.00003 -0.00004 0.00016
Sb16 0.00015 -0.00030 -0.00004
Sb17 -0.00001 -0.00079 0.00012
Sb18 0.00007 -0.00469 -0.00011
Sb19 0.00082 0.05182 -0.00108
Sb20 0.00005 -0.00045 -0.00015
Sb21 -0.00004 0.00062 0.00004
Sb22 0.00000 0.00022 -0.00005
Sb23 0.00005 0.00012 0.00001
Sb24 -0.00010 0.00051 0.00009
Sb25 -0.00082 -0.06904 0.00083
Sb26 0.00012 -0.00020 0.00003
Sb27 0.00008 -0.00041 0.00007
Sb28 -0.00009 -0.00067 -0.00007
Sb29 0.00014 0.00720 0.00002
Sb30 0.00018 -0.00450 0.00027
Sb31 0.00005 -0.00005 0.00028
Sb32 0.00004 0.00004 -0.00015
Sb33 -0.00011 0.00188 -0.00003
Sb34 0.00000 -0.00013 0.00013
Sb35 -0.00019 0.00010 -0.00008
Sb36 -0.00009 -0.00018 -0.00010
Sb37 -0.00001 0.00007 0.00012
Sb38 -0.00018 0.00915 -0.00010
Sb39 -0.00009 -0.00003 0.00010
Tl1 0.00038 0.00008 -0.00011
Tl2 0.00015 0.00011 -0.00011
Tl3 -0.00011 -0.00045 -0.00014
Tl4 -0.00017 -0.00016 -0.00022
Tl5 0.00000 0.00006 0.00010
Tl6 0.00003 0.00013 -0.00025
Tl7 -0.00005 -0.00048 0.00010
Tl8 0.00026 0.00010 0.00004
Tl9 0.00022 -0.00030 -0.00003
Tl10 0.00016 -0.00001 -0.00014
Tl11 0.00001 0.00009 -0.00015
Tl12 -0.00053 0.00008 0.00004
Bi1 -0.00023 0.00020 -0.00010
Bi2 -0.00019 -0.00011 -0.00004
Bi3 -0.00015 0.00035 -0.00005
Bi4 0.00009 -0.00006 0.00001
Bi5 0.00022 0.00013 0.00010
Bi6 -0.00009 -0.00033 -0.00008
Bi7 0.00014 0.00019 0.00015
Bi8 -0.00038 -0.00006 0.00031
Bi9 -0.00016 0.00070 -0.00008

Sb25 moved by -0.01473 0.00286 0.00000; energy -502522.502673
Sb1 -0.00097 0.00027 0.00056
Sb2 0.00004 0.00003 -0.00009
Sb3 -0.00689 0.00037 -0.00435
Sb4 -0.00842 0.00000 0.00244
Sb5 -0.00019 0.00009 -0.00027
Sb6 0.00028 -0.00006 -0.00006
Sb7 0.00086 -0.00011 -0.00028
Sb8 0.00027 -0.00025 0.00014
Sb9 0.00288 -0.00026 -0.00108
Sb10 0.00270 -0.00030 -0.00062
Sb11 -0.00002 -0.00001 -0.00013
Sb12 -0.00093 0.00010 -0.00063
Sb13 -0.00014 -0.00002 0.00002
Sb14 -0.00570 0.00176 0.00500
Sb15 -0.00776 0.00000 0.00304
Sb16 0.00021 -0.00005 -0.00004
Sb17 0.00045 -0.00014 0.00042
Sb18 0.00517 -0.00084 -0.00061
Sb19 -0.02713 0.00950 0.02237
Sb20 0.00172 -0.00008 -0.00053
Sb21 -0.00106 0.00005 -0.00003
Sb22 -0.00042 0.00003 -0.00009
Sb23 0.00002 0.00005 0.00003
Sb24 0.00140 0.00011 -0.00060
Sb25 0.08652 -0.01283 -0.00285
Sb26 0.00039 -0.00001 0.00007
Sb27 0.00072 -0.00002 0.00014
Sb28 0.00100 -0.00015 0.00045
Sb29 -0.03477 0.00143 -0.02295
Sb30 0.00195 -0.00069 0.00148
Sb31 0.00003 0.00000 0.00032
Sb32 0.00004 0.00000 -0.00018
Sb33 -0.00721 0.00041 -0.00256
Sb34 -0.00007 -0.00006 0.00014
Sb35 -0.00019 0.00002 -0.00002
Sb36 0.00001 -0.00001 -0.00006
Sb37 -0.00007 0.00003 0.00009
Sb38 -0.00529 0.00179 0.00213
Sb39 -0.00002 0.00005 0.00009
Tl1 0.00046 0.00002 -0.00009
Tl2 0.00023 0.00012 -0.00012
Tl3 0.00016 -0.00031 -0.00025
Tl4 -0.00015 -0.00018 -0.00022
Tl5 -0.00002 0.00006 0.00015
Tl6 0.00003 0.00010 -0.00023
Tl7 0.00071 -0.00010 0.00041
Tl8 0.00002 0.00010 -0.00004
Tl9 0.00024 -0.00019 0.00015
Tl10 0.00017 -0.00002 -0.00012
Tl11 0.00009 0.00007 -0.00011
Tl12 -0.00055 0.00003 0.00011
Bi1 -0.00044 0.00006 -0.00002
Bi2 -0.00020 -0.00016 -0.00018
Bi3 -0.00024 0.00007 -0.00011
Bi4 0.00006 -0.00004 -0.00003
Bi5 0.00009 0.00012 0.00012
Bi6 -0.00005 -0.00026 -0.00003
Bi7 0.00002 0.00016 0.00019
Bi8 -0.00016 0.00005 0.00031
Bi9 0.00013 0.00011 -0.00080

Sb25 moved by 0.01473 -0.00286 0.00000; energy -502522.502656
Sb1 0.00084 -0.00032 -0.00057
Sb2 0.00015 0.00000 -0.00002
Sb3 0.00689 -0.00043 0.00436
Sb4 0.00797 -0.00001 -0.00263
Sb5 0.00083 -0.00005 0.00057
Sb6 0.00001 -0.00002 -0.00001
Sb7 -0.00064 0.00013 0.00037
Sb8 -0.00024 0.00032 -0.00014
Sb9 -0.00283 0.00022 0.00114
Sb10 -0.00263 -0.00002 0.00067
Sb11 -0.00018 -0.00001 0.00004
Sb12 0.00076 -0.00010 0.00066
Sb13 0.00013 0.00006 0.00000
Sb14 0.00569 -0.00171 -0.00480
Sb15 0.00784 0.00005 -0.00292
Sb16 0.00007 -0.00001 0.00006
Sb17 -0.00042 0.00015 -0.00021
Sb18 -0.00506 0.00088 0.00052
Sb19 0.02741 -0.01028 -0.02311
Sb20 -0.00152 0.00002 0.00065
Sb21 0.00101 -0.00010 -0.00001
Sb22 0.00033 -0.00004 0.00001
Sb23 0.00009 0.00007 -0.00001
Sb24 -0.00152 -0.00010 0.00056
Sb25 -0.08502 0.01363 0.00465
Sb26 -0.00015 -0.00003 0.00000
Sb27 -0.00055 0.00006 -0.00008
Sb28 -0.00109 0.00011 -0.00045
Sb29 0.03303 -0.00146 0.02172
Sb30 -0.00158 0.00101 -0.00118
Sb31 0.00008 -0.00006 0.00020
Sb32 -0.00003 0.00001 -0.00010
Sb33 0.00730 -0.00009 0.00254
Sb34 0.00000 -0.00004 0.00006
Sb35 -0.00010 -0.00002 -0.00010
Sb36 -0.00025 -0.00006 -0.00011
Sb37 0.00008 0.00005 0.00012
Sb38 0.00494 -0.00168 -0.00213
Sb39 -0.00011 -0.00002 0.00009
Tl1 0.00033 0.00012 -0.00007
Tl2 0.00010 0.00003 -0.00015
Tl3 -0.00033 -0.00012 -0.00007
Tl4 -0.00017 -0.00017 -0.00018
Tl5 0.00008 0.00003 0.00005
Tl6 -0.00007 0.00009 -0.00020
Tl7 -0.00081 0.00002 -0.00029
Tl8 0.00040 0.00016 0.00013
Tl9 0.00019 -0.00016 -0.00016
Tl10 0.00013 -0.00003 -0.00013
Tl11 -0.00002 0.00013 -0.00014
Tl12 -0.00045 0.00005 0.00000
Bi1 0.00004 0.00004 -0.00015
Bi2 -0.00018 -0.00007 0.00006
Bi3 -0.00002 0.00001 -0.00002
Bi4 0.00000 -0.00003 -0.00002
Bi5 0.00026 0.00006 0.00012
Bi6 -0.00013 -0.00028 -0.00013
Bi7 0.00027 0.00016 0.00024
Bi8 -0.00066 0.00011 0.00014
Bi9 -0.00047 -0.00024 0.00055

Sb25 moved by -0.00180 0.00083 -0.01487; energy -502522.502655
Sb1 -0.00038 0.00007 -0.00086
Sb2 0.00015 0.00004 -0.00016
Sb3 -0.00221 0.00006 -0.00278
Sb4 0.00166 -0.00005 0.00725
Sb5 0.00029 0.00001 0.00008
Sb6 0.00010 -0.00004 -0.00009
Sb7 -0.00002 -0.00002 0.00021
Sb8 0.00017 -0.00002 0.00122
Sb9 -0.00046 -0.00008 -0.00341
Sb10 -0.00019 -0.00018 -0.00136
Sb11 -0.00006 0.00001 0.00001
Sb12 0.00005 0.00008 -0.00070
Sb13 0.00009 -0.00001 -0.00005
Sb14 0.00105 0.00049 -0.00407
Sb15 0.00182 0.00001 0.00731
Sb16 0.00007 -0.00005 0.00012
Sb17 0.00018 -0.00010 0.00032
Sb18 0.00005 -0.00020 0.00195
Sb19 0.02004 0.00291 -0.05043
Sb20 -0.00070 0.00000 -0.00049
Sb21 -0.00005 0.00000 -0.00031
Sb22 -0.00009 0.00003 -0.00018
Sb23 0.00002 0.00004 -0.00002
Sb24 -0.00025 0.00001 -0.00204
Sb25 0.00680 -0.00381 0.08754
Sb26 0.00010 0.00000 0.00022
Sb27 0.00019 -0.00003 0.00038
Sb28 0.00053 -0.00006 0.00126
Sb29 -0.02752 0.00047 -0.02950
Sb30 0.00119 -0.00016 -0.00283
Sb31 -0.00001 -0.00002 0.00031
Sb32 0.00007 0.00000 -0.00016
Sb33 -0.00503 0.00016 -0.00327
Sb34 -0.00005 -0.00006 0.00018
Sb35 -0.00018 -0.00001 -0.00013
Sb36 -0.00013 0.00000 0.00003
Sb37 0.00000 0.00001 0.00008
Sb38 0.00301 0.00061 -0.00453
Sb39 -0.00007 0.00002 0.00007
Tl1 0.00042 0.00004 -0.00010
Tl2 0.00017 0.00009 -0.00013
Tl3 0.00009 -0.00024 0.00024
Tl4 -0.00021 -0.00015 -0.00017
Tl5 0.00000 0.00006 -0.00004
Tl6 -0.00005 0.00011 -0.00028
Tl7 0.00037 -0.00009 0.00103
Tl8 0.00021 0.00014 -0.00004
Tl9 0.00014 -0.00020 0.00024
Tl10 0.00016 -0.00003 -0.00019
Tl11 0.00001 0.00005 -0.00013
Tl12 -0.00047 0.00001 0.00004
Bi1 -0.00021 0.00003 -0.00016
Bi2 -0.00016 -0.00014 0.00006
Bi3 -0.00009 0.00009 -0.00016
Bi4 0.00005 -0.00005 -0.00001
Bi5 0.00017 0.00017 0.00016
Bi6 0.00000 -0.00030 -0.00004
Bi7 0.00023 0.00018 0.00009
Bi8 -0.00052 0.00010 0.00048
Bi9 -0.00058 -0.00003 -0.00203

Sb25 moved by 0.00180 -0.00083 0.01487; energy -502522.502662
Sb1 0.00023 -0.00011 0.00086
Sb2 0.00004 -0.00001 0.00006
Sb3 0.00222 -0.00012 0.00280
Sb4 -0.00185 0.00003 -0.00732
Sb5 0.00034 0.00003 0.00022
Sb6 0.00019 -0.00005 0.00003
Sb7 0.00024 0.00003 -0.00014
Sb8 -0.00014 0.00009 -0.00121
Sb9 0.00050 0.00003 0.00339
Sb10 0.00025 -0.00014 0.00142
Sb11 -0.00014 -0.00003 -0.00010
Sb12 -0.00022 -0.00007 0.00073
Sb13 -0.00010 0.00005 0.00007
Sb14 -0.00109 -0.00044 0.00431
Sb15 -0.00193 0.00007 -0.00702
Sb16 0.00020 -0.00001 -0.00010
Sb17 -0.00014 0.00012 -0.00013
Sb18 0.00006 0.00024 -0.00206
Sb19 -0.01919 -0.00289 0.04985
Sb20 0.00082 -0.00004 0.00052
Sb21 -0.00001 -0.00005 0.00026
Sb22 -0.00001 -0.00003 0.00010
Sb23 0.00010 0.00008 0.00004
Sb24 0.00011 0.00001 0.00195
Sb25 -0.00660 0.00382 -0.08701
Sb26 0.00014 -0.00005 -0.00015
Sb27 -0.00002 0.00007 -0.00032
Sb28 -0.00060 0.00002 -0.00127
Sb29 0.02657 -0.00047 0.02909
Sb30 -0.00085 0.00043 0.00318
Sb31 0.00012 -0.00005 0.00020
Sb32 -0.00006 0.00001 -0.00012
Sb33 0.00510 0.00016 0.00326
Sb34 -0.00002 -0.00004 0.00001
Sb35 -0.00012 0.00001 0.00000
Sb36 -0.00011 -0.00008 -0.00019
Sb37 0.00001 0.00006 0.00014
Sb38 -0.00338 -0.00055 0.00461
Sb39 -0.00006 0.00001 0.00011
Tl1 0.00037 0.00009 -0.00005
Tl2 0.00016 0.00005 -0.00015
Tl3 -0.00025 -0.00019 -0.00057
Tl4 -0.00011 -0.00021 -0.00023
Tl5 0.00006 0.00002 0.00024
Tl6 0.00002 0.00009 -0.00014
Tl7 -0.00048 0.00002 -0.00092
Tl8 0.00021 0.00011 0.00013
Tl9 0.00028 -0.00016 -0.00027
Tl10 0.00014 -0.00002 -0.00006
Tl11 0.00006 0.00015 -0.00012
Tl12 -0.00054 0.00008 0.00007
Bi1 -0.00019 0.00007 -0.00001
Bi2 -0.00022 -0.00010 -0.00019
Bi3 -0.00018 -0.00002 0.00004
Bi4 0.00002 -0.00002 -0.00004
Bi5 0.00018 0.00001 0.00008
Bi6 -0.00018 -0.00024 -0.00012
Bi7 0.00006 0.00013 0.00036
Bi8 -0.00029 0.00007 -0.00004
Bi9 0.00028 -0.00009 0.00192

Sb26 moved by 0.00000 -0.01500 0.00000; energy -502522.502819
Sb1 -0.00011 0.00131 0.00000
Sb2 0.00012 0.00076 0.00001
Sb3 0.00002 0.00038 -0.00001
Sb4 -0.00008 0.00019 -0.00007
Sb5 0.00029 0.00003 0.00016
Sb6 0.00014 -0.00100 -0.00019
Sb7 0.00006 -0.00165 -0.00002
Sb8 0.00000 -0.00104 0.00000
Sb9 -0.00001 -0.00014 0.00002
Sb10 0.00001 -0.00021 0.00002
Sb11 -0.00006 -0.00156 0.00002
Sb12 -0.00009 0.00032 0.00004
Sb13 0.00001 0.00471 0.00008
Sb14 0.00000 0.00042 0.00006
Sb15 -0.00001 0.00011 0.00015
Sb16 0.00017 -0.00043 -0.00006
Sb17 0.00007 -0.00002 0.00006
Sb18 0.00005 -0.00056 -0.00006
Sb19 0.00001 -0.00032 -0.00002
Sb20 -0.00005 -0.00008 -0.00007
Sb21 0.00005 0.00392 -0.00001
Sb22 -0.00090 -0.05457 0.00130
Sb23 0.00004 0.00062 0.00011
Sb24 -0.00006 0.00070 0.00003
Sb25 -0.00003 0.00027 -0.00007
Sb26 0.00100 0.06937 -0.00115
Sb27 0.00005 -0.00762 -0.00007
Sb28 -0.00006 -0.00057 -0.00003
Sb29 0.00009 -0.00030 0.00004
Sb30 0.00018 0.00005 0.00019
Sb31 0.00004 -0.00079 0.00024
Sb32 -0.00002 0.00087 -0.00020
Sb33 0.00000 0.00023 -0.00003
Sb34 0.00001 -0.00203 0.00007
Sb35 -0.00018 0.00278 -0.00012
Sb36 -0.00005 -0.00896 -0.00015
Sb37 0.00000 0.00019 0.00017
Sb38 -0.00012 0.00012 -0.00003
Sb39 -0.00008 -0.00014 0.00006
Tl1 0.00033 0.00010 -0.00003
Tl2 0.00014 0.00009 -0.00016
Tl3 -0.00009 -0.00020 -0.00014
Tl4 -0.00015 -0.00016 -0.00022
Tl5 0.00007 0.00024 0.00017
Tl6 0.00003 0.00008 -0.00022
Tl7 -0.00008 -0.00004 0.00008
Tl8 0.00025 0.00010 0.00002
Tl9 0.00021 -0.00014 0.00002
Tl10 0.00015 -0.00001 -0.00014
Tl11 0.00004 0.00020 -0.00010
Tl12 -0.00055 0.00002 0.00003
Bi1 -0.00023 0.00061 -0.00001
Bi2 -0.00017 -0.00008 -0.00007
Bi3 -0.00019 -0.00556 -0.00005
Bi4 0.00002 -0.00056 -0.00002
Bi5 0.00020 0.00013 0.00013
Bi6 -0.00009 -0.00027 -0.00009
Bi7 0.00007 0.00015 0.00017
Bi8 -0.00033 0.00000 0.00029
Bi9 -0.00013 -0.00006 -0.00011

Sb26 moved by 0.00000 0.01500 0.00000; energy -502522.502769
Sb1 -0.00005 -0.00135 -0.00004
Sb2 0.00008 -0.00073 -0.00011
Sb3 -0.00006 -0.00044 -0.00002
Sb4 -0.00018 -0.00021 -0.00001
Sb5 0.00036 0.00000 0.00015
Sb6 0.00018 0.00092 0.00013
Sb7 0.00014 0.00166 0.00009
Sb8 0.00003 0.00111 0.00002
Sb9 0.00007 0.00010 -0.00004
Sb10 0.00005 -0.00011 0.00005
Sb11 -0.00014 0.00154 -0.00011
Sb12 -0.00009 -0.00031 0.00000
Sb13 0.00002 -0.00466 -0.00014
Sb14 0.00001 -0.00037 0.00005
Sb15 -0.00008 -0.00003 0.00011
Sb16 0.00019 0.00037 0.00011
Sb17 -0.00004 0.00003 0.00019
Sb18 0.00005 0.00060 0.00001
Sb19 0.00007 0.00013 0.00000
Sb20 0.00004 0.00003 0.00004
Sb21 -0.00009 -0.00397 -0.00001
Sb22 -0.00077 0.05457 0.00072
Sb23 0.00007 -0.00049 -0.00002
Sb24 -0.00005 -0.00068 -0.00003
Sb25 -0.00012 -0.00009 -0.00012
Sb26 0.00092 -0.06941 -0.00066
Sb27 0.00013 0.00765 0.00006
Sb28 -0.00001 0.00052 0.00002
Sb29 0.00015 0.00031 0.00011
Sb30 0.00025 0.00023 0.00015
Sb31 0.00007 0.00072 0.00027
Sb32 0.00001 -0.00085 -0.00008
Sb33 -0.00001 0.00009 -0.00007
Sb34 -0.00004 0.00193 0.00011
Sb35 -0.00014 -0.00277 0.00002
Sb36 -0.00011 0.00889 -0.00004
Sb37 0.00001 -0.00011 0.00004
Sb38 -0.00019 -0.00005 -0.00004
Sb39 -0.00009 0.00017 0.00008
Tl1 0.00046 0.00003 -0.00011
Tl2 0.00019 0.00006 -0.00011
Tl3 -0.00007 -0.00023 -0.00018
Tl4 -0.00017 -0.00019 -0.00019
Tl5 -0.00001 -0.00015 0.00003
Tl6 -0.00006 0.00011 -0.00021
Tl7 -0.00002 -0.00003 0.00005
Tl8 0.00017 0.00015 0.00008
Tl9 0.00020 -0.00022 -0.00003
Tl10 0.00015 -0.00004 -0.00012
Tl11 0.00003 0.00001 -0.00014
Tl12 -0.00045 0.00007 0.00008
Bi1 -0.00018 -0.00051 -0.00019
Bi2 -0.00022 -0.00016 -0.00005
Bi3 -0.00033 0.00564 -0.00019
Bi4 0.00004 0.00049 -0.00005
Bi5 0.00015 0.00005 0.00011
Bi6 -0.00009 -0.00027 -0.00007
Bi7 0.00022 0.00016 0.00029
Bi8 -0.00049 0.00016 0.00017
Bi9 -0.00021 -0.00005 -0.00014

Sb26 moved by -0.01473 0.00286 0.00000; energy -502522.502609
Sb1 -0.00009 -0.00032 0.00010
Sb2 0.00255 -0.00014 -0.00046
Sb3 0.00060 -0.00009 -0.00041
Sb4 0.00003 -0.00001 -0.00004
Sb5 0.00033 -0.00006 0.00021
Sb6 -0.00941 0.00010 0.00293
Sb7 -0.00607 0.00031 -0.00387
Sb8 -0.00074 0.00023 0.00054
Sb9 -0.00028 0.00000 0.00010
Sb10 -0.00009 -0.00015 0.00004
Sb11 -0.00125 0.00029 -0.00012
Sb12 0.00086 -0.00005 0.00071
Sb13 0.00132 -0.00093 0.00125
Sb14 0.00061 -0.00006 0.00008
Sb15 0.00018 0.00007 0.00008
Sb16 -0.00726 0.00001 0.00275
Sb17 0.00165 0.00002 -0.00016
Sb18 -0.00090 0.00014 0.00000
Sb19 -0.00039 -0.00007 0.00001
Sb20 -0.00011 -0.00008 0.00006
Sb21 0.00456 -0.00074 -0.00069
Sb22 -0.02783 0.01058 0.02431
Sb23 -0.00056 -0.00001 -0.00144
Sb24 0.00033 -0.00012 0.00020
Sb25 0.00018 0.00006 -0.00015
Sb26 0.09040 -0.01349 -0.00316
Sb27 -0.00437 0.00154 0.00393
Sb28 -0.00066 0.00005 -0.00060
Sb29 0.00008 0.00004 0.00010
Sb30 0.00006 0.00015 0.00020
Sb31 -0.00048 0.00012 0.00043
Sb32 0.00037 -0.00016 -0.00032
Sb33 0.00006 0.00016 -0.00008
Sb34 -0.00687 0.00032 -0.00150
Sb35 0.00225 -0.00047 -0.00007
Sb36 -0.00547 0.00164 0.00164
Sb37 0.00045 -0.00002 0.00036
Sb38 -0.00003 0.00002 -0.00015
Sb39 0.00178 0.00010 -0.00052
Tl1 0.00061 0.00009 -0.00007
Tl2 0.00022 0.00004 -0.00003
Tl3 -0.00011 -0.00024 -0.00020
Tl4 -0.00017 -0.00016 -0.00023
Tl5 -0.00002 0.00001 0.00015
Tl6 -0.00010 0.00013 -0.00025
Tl7 -0.00011 -0.00004 0.00010
Tl8 0.00016 0.00017 0.00001
Tl9 0.00018 -0.00019 -0.00004
Tl10 0.00023 -0.00004 -0.00012
Tl11 0.00018 0.00005 -0.00008
Tl12 -0.00038 0.00000 0.00013
Bi1 0.00071 -0.00004 -0.00155
Bi2 -0.00042 -0.00009 -0.00025
Bi3 -0.03572 0.00120 -0.02425
Bi4 -0.00071 0.00004 -0.00005
Bi5 0.00004 0.00010 0.00019
Bi6 -0.00006 -0.00024 -0.00009
Bi7 0.00008 0.00021 0.00028
Bi8 -0.00029 0.00008 0.00019
Bi9 -0.00007 -0.00002 -0.00012

Sb26 moved by 0.01473 -0.00286 0.00000; energy -502522.502642
Sb1 -0.00005 0.00028 -0.00013
Sb2 -0.00236 0.00017 0.00038
Sb3 -0.00064 0.00003 0.00037
Sb4 -0.00028 0.00000 -0.00004
Sb5 0.00031 0.00010 0.00009
Sb6 0.00952 -0.00015 -0.00290
Sb7 0.00628 -0.00029 0.00392
Sb8 0.00076 -0.00016 -0.00053
Sb9 0.00033 -0.00004 -0.00012
Sb10 0.00015 -0.00016 0.00003
Sb11 0.00105 -0.00031 0.00001
Sb12 -0.00102 0.00005 -0.00069
Sb13 -0.00129 0.00094 -0.00119
Sb14 -0.00060 0.00012 0.00003
Sb15 -0.00026 0.00001 0.00019
Sb16 0.00772 -0.00009 -0.00268
Sb17 -0.00160 -0.00001 0.00041
Sb18 0.00100 -0.00010 -0.00006
Sb19 0.00046 -0.00012 -0.00003
Sb20 0.00010 0.00003 -0.00008
Sb21 -0.00462 0.00069 0.00067
Sb22 0.02765 -0.00998 -0.02367
Sb23 0.00048 0.00014 0.00130
Sb24 -0.00043 0.00013 -0.00019
Sb25 -0.00034 0.00012 -0.00004
Sb26 -0.09173 0.01282 0.00128
Sb27 0.00456 -0.00150 -0.00394
Sb28 0.00060 -0.00010 0.00060
Sb29 0.00017 -0.00003 0.00005
Sb30 0.00037 0.00013 0.00012
Sb31 0.00059 -0.00019 0.00008
Sb32 -0.00035 0.00018 0.00005
Sb33 -0.00007 0.00017 -0.00002
Sb34 0.00671 -0.00042 0.00165
Sb35 -0.00253 0.00048 -0.00003
Sb36 0.00525 -0.00174 -0.00187
Sb37 -0.00042 0.00010 -0.00015
Sb38 -0.00029 0.00006 0.00009
Sb39 -0.00190 -0.00006 0.00069
Tl1 0.00019 0.00005 -0.00009
Tl2 0.00012 0.00011 -0.00024
Tl3 -0.00005 -0.00019 -0.00012
Tl4 -0.00015 -0.00020 -0.00017
Tl5 0.00008 0.00008 0.00005
Tl6 0.00007 0.00006 -0.00018
Tl7 0.00001 -0.00003 0.00003
Tl8 0.00027 0.00009 0.00009
Tl9 0.00024 -0.00017 0.00003
Tl10 0.00007 -0.00001 -0.00014
Tl11 -0.00011 0.00016 -0.00017
Tl12 -0.00062 0.00008 -0.00003
Bi1 -0.00113 0.00013 0.00132
Bi2 0.00004 -0.00014 0.00013
Bi3 0.03729 -0.00107 0.02554
Bi4 0.00077 -0.00011 -0.00001
Bi5 0.00032 0.00008 0.00006
Bi6 -0.00012 -0.00030 -0.00006
Bi7 0.00021 0.00010 0.00017
Bi8 -0.00053 0.00009 0.00027
Bi9 -0.00026 -0.00009 -0.00013

Sb26 moved by -0.00180 0.00083 -0.01487; energy -502522.502661
Sb1 0.00000 -0.00008 0.00118
Sb2 -0.00004 0.00006 -0.00122
Sb3 -0.00028 -0.00004 0.00015
Sb4 -0.00015 -0.00007 0.00011
Sb5 0.00027 0.00004 0.00012
Sb6 0.00069 -0.00008 0.00696
Sb7 -0.00246 0.00007 -0.00283
Sb8 -0.00017 0.00012 -0.00070
Sb9 -0.00001 -0.00002 -0.00016
Sb10 0.00013 -0.00012 0.00000
Sb11 0.00010 0.00007 -0.00127
Sb12 0.00058 -0.00002 0.00127
Sb13 0.00142 -0.00019 -0.00221
Sb14 0.00018 -0.00002 0.00044
Sb15 -0.00010 0.00009 0.00006
Sb16 0.00172 -0.00012 0.00706
Sb17 0.00038 -0.00003 -0.00075
Sb18 0.00000 0.00005 -0.00035
Sb19 -0.00002 -0.00007 -0.00020
Sb20 -0.00012 -0.00008 -0.00003
Sb21 -0.00001 -0.00023 0.00165
Sb22 0.02119 0.00315 -0.05151
Sb23 -0.00109 0.00017 -0.00070
Sb24 0.00014 -0.00005 0.00035
Sb25 -0.00001 0.00009 0.00008
Sb26 0.00882 -0.00398 0.08505
Sb27 0.00137 0.00040 -0.00349
Sb28 0.00006 0.00001 -0.00062
Sb29 0.00026 0.00003 -0.00004
Sb30 0.00027 0.00017 0.00005
Sb31 0.00027 0.00003 0.00002
Sb32 -0.00026 -0.00005 0.00048
Sb33 -0.00002 0.00012 0.00003
Sb34 -0.00552 -0.00003 -0.00247
Sb35 -0.00004 -0.00016 0.00292
Sb36 0.00394 0.00050 -0.00479
Sb37 0.00029 0.00011 0.00047
Sb38 -0.00022 0.00002 0.00003
Sb39 -0.00026 -0.00006 -0.00155
Tl1 0.00049 0.00007 0.00018
Tl2 0.00030 0.00006 -0.00014
Tl3 -0.00010 -0.00022 -0.00017
Tl4 -0.00015 -0.00016 -0.00013
Tl5 0.00006 0.00003 0.00036
Tl6 0.00000 0.00008 -0.00021
Tl7 -0.00008 -0.00007 0.00003
Tl8 0.00019 0.00016 0.00005
Tl9 0.00019 -0.00022 -0.00004
Tl10 0.00016 -0.00004 -0.00010
Tl11 0.00001 0.00010 0.00002
Tl12 -0.00053 0.00002 -0.00005
Bi1 -0.00115 0.00006 -0.00355
Bi2 -0.00021 -0.00011 0.00004
Bi3 -0.02958 0.00042 -0.02954
Bi4 -0.00054 -0.00008 -0.00077
Bi5 0.00000 0.00008 0.00008
Bi6 -0.00010 -0.00024 -0.00001
Bi7 0.00029 0.00019 0.00025
Bi8 -0.00043 0.00011 0.00024
Bi9 -0.00013 -0.00001 -0.00014

Sb26 moved by 0.00180 -0.00083 0.01487; energy -502522.502679
Sb1 -0.00015 0.00004 -0.00121
Sb2 0.00023 -0.00003 0.00114
Sb3 0.00024 -0.00001 -0.00018
Sb4 -0.00010 0.00005 -0.00019
Sb5 0.00037 0.00000 0.00018
Sb6 -0.00037 0.00000 -0.00706
Sb7 0.00263 -0.00005 0.00287
Sb8 0.00020 -0.00006 0.00070
Sb9 0.00007 -0.00002 0.00014
Sb10 -0.00007 -0.00020 0.00007
Sb11 -0.00031 -0.00008 0.00114
Sb12 -0.00076 0.00002 -0.00124
Sb13 -0.00138 0.00024 0.00224
Sb14 -0.00017 0.00007 -0.00033
Sb15 0.00001 -0.00001 0.00020
Sb16 -0.00150 0.00006 -0.00709
Sb17 -0.00031 0.00004 0.00102
Sb18 0.00012 -0.00001 0.00030
Sb19 0.00010 -0.00012 0.00017
Sb20 0.00012 0.00003 0.00001
Sb21 -0.00004 0.00018 -0.00164
Sb22 -0.02210 -0.00337 0.05203
Sb23 0.00110 -0.00004 0.00064
Sb24 -0.00025 0.00006 -0.00034
Sb25 -0.00014 0.00009 -0.00027
Sb26 -0.00888 0.00412 -0.08574
Sb27 -0.00116 -0.00037 0.00345
Sb28 -0.00013 -0.00005 0.00060
Sb29 -0.00001 -0.00002 0.00019
Sb30 0.00016 0.00011 0.00028
Sb31 -0.00016 -0.00010 0.00050
Sb32 0.00030 0.00006 -0.00073
Sb33 0.00000 0.00020 -0.00013
Sb34 0.00536 -0.00007 0.00259
Sb35 -0.00026 0.00016 -0.00296
Sb36 -0.00411 -0.00055 0.00446
Sb37 -0.00028 -0.00003 -0.00023
Sb38 -0.00009 0.00006 -0.00009
Sb39 0.00009 0.00009 0.00159
Tl1 0.00031 0.00006 -0.00032
Tl2 0.00003 0.00008 -0.00013
Tl3 -0.00006 -0.00021 -0.00014
Tl4 -0.00017 -0.00019 -0.00027
Tl5 0.00001 0.00006 -0.00015
Tl6 -0.00004 0.00011 -0.00022
Tl7 -0.00002 0.00000 0.00010
Tl8 0.00023 0.00010 0.00004
Tl9 0.00023 -0.00014 0.00002
Tl10 0.00014 -0.00001 -0.00016
Tl11 0.00007 0.00010 -0.00027
Tl12 -0.00047 0.00007 0.00015
Bi1 0.00076 0.00004 0.00339
Bi2 -0.00017 -0.00012 -0.00016
Bi3 0.03051 -0.00033 0.03000
Bi4 0.00059 0.00001 0.00070
Bi5 0.00034 0.00011 0.00016
Bi6 -0.00008 -0.00030 -0.00014
Bi7 0.00001 0.00012 0.00020
Bi8 -0.00039 0.00006 0.00022
Bi9 -0.00021 -0.00010 -0.00011

Sb27 moved by 0.00000 -0.01500 0.00000; energy -502522.502828
Sb1 -0.00005 0.00088 0.00004
Sb2 0.00005 0.00072 -0.00002
Sb3 0.00004 0.00440 0.00004
Sb4 -0.00009 0.00073 -0.00009
Sb5 0.00026 0.00004 0.00016
Sb6 0.00014 -0.00013 -0.00012
Sb7 0.00013 0.00027 0.00004
Sb8 0.00001 -0.00897 -0.00013
Sb9 0.00001 -0.00126 -0.00004
Sb10 -0.00003 -0.00050 0.00001
Sb11 -0.00005 -0.00021 -0.00005
Sb12 -0.00009 -0.00745 0.00005
Sb13 -0.00005 0.00223 0.00004
Sb14 -0.00010 0.00153 0.00012
Sb15 -0.00001 0.00055 0.00011
Sb16 0.00021 -0.00169 -0.00008
Sb17 0.00003 -0.00023 0.00008
Sb18 0.00003 -0.00183 -0.00010
Sb19 0.00004 -0.00073 -0.00007
Sb20 -0.00004 -0.00021 -0.00002
Sb21 -0.00093 -0.05203 0.00119
Sb22 0.00003 0.00456 -0.00001
Sb23 0.00000 0.00005 -0.00001
Sb24 -0.00004 0.00054 0.00005
Sb25 -0.00004 0.00052 -0.00013
Sb26 0.00021 -0.00766 -0.00001
Sb27 0.00086 0.06701 -0.00114
Sb28 0.00001 -0.00045 -0.00003
Sb29 0.00006 -0.00076 0.00007
Sb30 0.00017 -0.00015 0.00020
Sb31 0.00006 -0.00039 0.00029
Sb32 0.00004 0.00030 -0.00015
Sb33 0.00002 0.00043 -0.00005
Sb34 0.00001 -0.00063 0.00009
Sb35 -0.00021 0.00035 -0.00003
Sb36 -0.00003 -0.00113 -0.00010
Sb37 0.00000 0.00027 0.00007
Sb38 -0.00011 0.00024 -0.00003
Sb39 -0.00009 -0.00055 0.00012
Tl1 0.00034 0.00011 -0.00009
Tl2 0.00016 0.00009 -0.00014
Tl3 -0.00010 -0.00021 -0.00014
Tl4 -0.00014 -0.00017 -0.00021
Tl5 0.00006 0.00006 0.00009
Tl6 0.00002 0.00011 -0.00023
Tl7 -0.00006 -0.00005 0.00010
Tl8 0.00026 0.00008 0.00004
Tl9 0.00024 -0.00016 0.00001
Tl10 0.00013 -0.00001 -0.00013
Tl11 0.00002 0.00016 -0.00013
Tl12 -0.00053 0.00003 0.00005
Bi1 -0.00024 0.00110 0.00004
Bi2 -0.00023 -0.00013 -0.00001
Bi3 -0.00016 0.00068 0.00001
Bi4 0.00001 -0.00032 0.00004
Bi5 0.00021 0.00010 0.00010
Bi6 -0.00008 -0.00029 -0.00006
Bi7 0.00011 0.00011 0.00016
Bi8 -0.00036 0.00005 0.00026
Bi9 -0.00016 0.00002 -0.00011

Sb27 moved by 0.00000 0.01500 0.00000; energy -502522.502795
Sb1 -0.00009 -0.00092 -0.00011
Sb2 0.00013 -0.00069 -0.00008
Sb3 -0.00005 -0.00446 -0.00004
Sb4 -0.00016 -0.00075 0.00001
Sb5 0.00038 -0.00001 0.00015
Sb6 0.00011 0.00004 0.00001
Sb7 0.00013 -0.00025 0.00007
Sb8 0.00002 0.00904 0.00008
Sb9 0.00005 0.00121 0.00002
Sb10 0.00007 0.00018 0.00006
Sb11 -0.00016 0.00019 -0.00003
Sb12 -0.00031 0.00745 -0.00012
Sb13 0.00003 -0.00218 0.00000
Sb14 0.00007 -0.00148 -0.00001
Sb15 -0.00007 -0.00047 0.00016
Sb16 0.00011 0.00162 0.00009
Sb17 0.00008 0.00024 0.00018
Sb18 0.00003 0.00187 0.00003
Sb19 0.00003 0.00055 0.00005
Sb20 0.00003 0.00017 0.00000
Sb21 -0.00065 0.05198 0.00072
Sb22 -0.00008 -0.00456 -0.00011
Sb23 0.00012 0.00008 0.00002
Sb24 -0.00004 -0.00052 -0.00003
Sb25 -0.00012 -0.00034 -0.00006
Sb26 0.00007 0.00761 0.00008
Sb27 0.00090 -0.06697 -0.00069
Sb28 -0.00008 0.00040 0.00006
Sb29 0.00016 0.00077 0.00008
Sb30 0.00026 0.00043 0.00014
Sb31 0.00004 0.00033 0.00023
Sb32 -0.00003 -0.00029 -0.00014
Sb33 -0.00002 -0.00011 -0.00006
Sb34 -0.00008 0.00053 0.00010
Sb35 -0.00009 -0.00035 -0.00009
Sb36 -0.00020 0.00106 -0.00007
Sb37 0.00001 -0.00019 0.00014
Sb38 -0.00020 -0.00016 -0.00003
Sb39 -0.00004 0.00058 0.00005
Tl1 0.00045 0.00002 -0.00006
Tl2 0.00017 0.00006 -0.00013
Tl3 -0.00006 -0.00022 -0.00018
Tl4 -0.00018 -0.00018 -0.00019
Tl5 0.00001 0.00003 0.00010
Tl6 -0.00006 0.00009 -0.00020
Tl7 -0.00004 -0.00002 0.00002
Tl8 0.00017 0.00018 0.00006
Tl9 0.00018 -0.00020 -0.00002
Tl10 0.00017 -0.00004 -0.00012
Tl11 0.00006 0.00004 -0.00011
Tl12 -0.00047 0.00006 0.00006
Bi1 -0.00015 -0.00100 -0.00013
Bi2 -0.00016 -0.00010 -0.00012
Bi3 -0.00009 -0.00060 -0.00012
Bi4 0.00004 0.00025 -0.00009
Bi5 0.00014 0.00008 0.00014
Bi6 -0.00010 -0.00026 -0.00009
Bi7 0.00018 0.00020 0.00030
Bi8 -0.00046 0.00011 0.00020
Bi9 -0.00018 -0.00013 -0.00015

Sb27 moved by -0.01473 0.00286 0.00000; energy -502522.502651
Sb1 0.00233 -0.00020 -0.00121
Sb2 0.00034 -0.00012 -0.00050
Sb3 0.00496 -0.00086 -0.00062
Sb4 0.00037 -0.00013 0.00009
Sb5 0.00027 -0.00005 0.00026
Sb6 0.00185 0.00003 -0.00055
Sb7 -0.00693 -0.00004 0.00335
Sb8 -0.00558 0.00180 0.00441
Sb9 -0.00103 0.00024 0.00044
Sb10 -0.00012 -0.00012 0.00010
Sb11 -0.00026 0.00007 0.00015
Sb12 -0.03215 0.00152 -0.02241
Sb13 0.00257 -0.00034 0.00016
Sb14 0.00023 -0.00030 0.00009
Sb15 0.00069 -0.00006 -0.00013
Sb16 -0.00643 0.00027 -0.00170
Sb17 -0.00772 0.00001 0.00231
Sb18 -0.00658 0.00035 -0.00396
Sb19 -0.00096 0.00006 0.00012
Sb20 -0.00034 -0.00002 0.00007
Sb21 -0.02755 0.01003 0.02333
Sb22 0.00092 -0.00085 0.00046
Sb23 0.00047 0.00005 0.00034
Sb24 0.00110 -0.00015 0.00048
Sb25 0.00055 0.00001 -0.00006
Sb26 -0.00437 0.00138 0.00181
Sb27 0.08428 -0.01304 -0.00250
Sb28 0.00108 0.00010 -0.00045
Sb29 -0.00066 0.00014 -0.00039
Sb30 -0.00020 0.00019 0.00014
Sb31 -0.00032 0.00000 0.00022
Sb32 0.00031 0.00002 -0.00020
Sb33 0.00010 0.00012 -0.00006
Sb34 -0.00090 0.00003 0.00017
Sb35 -0.00003 -0.00003 -0.00027
Sb36 -0.00082 0.00015 -0.00011
Sb37 0.00036 0.00000 0.00011
Sb38 0.00006 0.00005 -0.00004
Sb39 -0.00081 0.00007 0.00023
Tl1 0.00041 0.00009 -0.00011
Tl2 0.00017 0.00009 -0.00014
Tl3 -0.00013 -0.00023 -0.00017
Tl4 -0.00016 -0.00019 -0.00018
Tl5 0.00006 0.00000 0.00011
Tl6 -0.00005 0.00012 -0.00023
Tl7 -0.00007 -0.00002 0.00004
Tl8 0.00015 0.00012 -0.00005
Tl9 0.00021 -0.00020 -0.00004
Tl10 0.00023 -0.00003 -0.00012
Tl11 0.00011 0.00009 -0.00009
Tl12 -0.00045 0.00006 0.00005
Bi1 -0.00059 -0.00016 -0.00231
Bi2 -0.00021 -0.00009 -0.00019
Bi3 0.00167 -0.00004 -0.00073
Bi4 -0.00014 -0.00002 0.00014
Bi5 0.00014 0.00009 0.00011
Bi6 -0.00010 -0.00027 -0.00012
Bi7 0.00003 0.00018 0.00030
Bi8 -0.00033 0.00009 0.00028
Bi9 0.00003 -0.00008 -0.00023

Sb27 moved by 0.01473 -0.00286 0.00000; energy -502522.502689
Sb1 -0.00245 0.00015 0.00111
Sb2 -0.00015 0.00015 0.00040
Sb3 -0.00501 0.00080 0.00062
Sb4 -0.00061 0.00011 -0.00017
Sb5 0.00037 0.00009 0.00003
Sb6 -0.00154 -0.00011 0.00048
Sb7 0.00704 0.00009 -0.00313
Sb8 0.00560 -0.00173 -0.00447
Sb9 0.00109 -0.00028 -0.00048
Sb10 0.00018 -0.00020 -0.00003
Sb11 0.00006 -0.00009 -0.00024
Sb12 0.03388 -0.00147 0.02382
Sb13 -0.00255 0.00040 -0.00012
Sb14 -0.00022 0.00035 0.00004
Sb15 -0.00077 0.00013 0.00040
Sb16 0.00661 -0.00032 0.00168
Sb17 0.00793 0.00000 -0.00199
Sb18 0.00665 -0.00031 0.00387
Sb19 0.00104 -0.00025 -0.00015
Sb20 0.00033 -0.00002 -0.00010
Sb21 0.02732 -0.00952 -0.02270
Sb22 -0.00096 0.00081 -0.00051
Sb23 -0.00034 0.00008 -0.00032
Sb24 -0.00117 0.00016 -0.00049
Sb25 -0.00070 0.00017 -0.00013
Sb26 0.00461 -0.00145 -0.00179
Sb27 -0.08577 0.01248 0.00060
Sb28 -0.00112 -0.00015 0.00048
Sb29 0.00090 -0.00014 0.00054
Sb30 0.00063 0.00010 0.00018
Sb31 0.00043 -0.00007 0.00030
Sb32 -0.00029 0.00000 -0.00007
Sb33 -0.00011 0.00020 -0.00004
Sb34 0.00082 -0.00013 0.00001
Sb35 -0.00027 0.00003 0.00015
Sb36 0.00058 -0.00022 -0.00006
Sb37 -0.00034 0.00008 0.00010
Sb38 -0.00037 0.00003 -0.00002
Sb39 0.00067 -0.00004 -0.00006
Tl1 0.00039 0.00004 -0.00005
Tl2 0.00016 0.00006 -0.00013
Tl3 -0.00002 -0.00020 -0.00015
Tl4 -0.00016 -0.00016 -0.00022
Tl5 0.00000 0.00009 0.00009
Tl6 0.00002 0.00007 -0.00020
Tl7 -0.00003 -0.00006 0.00009
Tl8 0.00027 0.00013 0.00014
Tl9 0.00021 -0.00016 0.00003
Tl10 0.00007 -0.00002 -0.00014
Tl11 -0.00004 0.00011 -0.00016
Tl12 -0.00055 0.00003 0.00006
Bi1 0.00003 0.00026 0.00198
Bi2 -0.00017 -0.00014 0.00007
Bi3 -0.00194 0.00012 0.00062
Bi4 0.00020 -0.00005 -0.00019
Bi5 0.00022 0.00009 0.00013
Bi6 -0.00007 -0.00028 -0.00004
Bi7 0.00025 0.00013 0.00014
Bi8 -0.00049 0.00008 0.00018
Bi9 -0.00036 -0.00004 -0.00002

Sb27 moved by -0.00180 0.00083 -0.01487; energy -502522.502667
Sb1 -0.00074 -0.00006 -0.00359
Sb2 0.00000 -0.00001 0.00021
Sb3 -0.00003 -0.00028 0.00172
Sb4 0.00019 -0.00007 0.00024
Sb5 0.00031 0.00001 0.00011
Sb6 0.00001 -0.00008 -0.00132
Sb7 0.00143 -0.00008 0.00769
Sb8 0.00120 0.00051 -0.00401
Sb9 -0.00043 0.00006 -0.00089
Sb10 0.00017 -0.00011 0.00001
Sb11 -0.00007 0.00005 -0.00022
Sb12 -0.02619 0.00046 -0.02996
Sb13 0.00056 -0.00008 0.00273
Sb14 0.00015 -0.00006 0.00126
Sb15 -0.00034 0.00005 0.00026
Sb16 -0.00524 -0.00002 -0.00280
Sb17 0.00178 -0.00003 0.00734
Sb18 -0.00261 0.00008 -0.00296
Sb19 -0.00010 -0.00003 -0.00024
Sb20 -0.00010 -0.00006 -0.00015
Sb21 0.01896 0.00297 -0.05179
Sb22 0.00108 -0.00020 -0.00160
Sb23 0.00034 0.00010 0.00023
Sb24 0.00070 -0.00001 0.00126
Sb25 0.00010 0.00003 0.00025
Sb26 0.00356 0.00034 -0.00377
Sb27 0.00871 -0.00379 0.08533
Sb28 -0.00022 -0.00003 -0.00134
Sb29 0.00036 0.00005 -0.00056
Sb30 0.00007 0.00018 -0.00007
Sb31 0.00000 -0.00003 0.00002
Sb32 0.00007 0.00005 -0.00004
Sb33 -0.00004 0.00011 0.00008
Sb34 -0.00017 -0.00009 -0.00015
Sb35 -0.00023 -0.00001 0.00026
Sb36 0.00028 0.00000 -0.00106
Sb37 0.00015 0.00001 0.00054
Sb38 -0.00014 0.00006 0.00017
Sb39 -0.00079 0.00002 -0.00053
Tl1 0.00035 0.00005 0.00003
Tl2 0.00013 0.00008 -0.00012
Tl3 -0.00010 -0.00023 -0.00019
Tl4 -0.00015 -0.00017 -0.00022
Tl5 0.00005 0.00001 0.00028
Tl6 -0.00006 0.00010 -0.00018
Tl7 -0.00002 -0.00005 0.00002
Tl8 0.00016 0.00015 0.00007
Tl9 0.00023 -0.00022 -0.00008
Tl10 0.00018 -0.00007 -0.00004
Tl11 0.00006 0.00010 -0.00005
Tl12 -0.00047 0.00008 0.00000
Bi1 -0.00252 0.00011 -0.00128
Bi2 -0.00019 -0.00012 -0.00008
Bi3 -0.00005 0.00009 -0.00079
Bi4 0.00000 -0.00001 -0.00026
Bi5 0.00019 0.00009 0.00011
Bi6 -0.00011 -0.00030 -0.00008
Bi7 0.00020 0.00020 0.00017
Bi8 -0.00046 0.00012 0.00023
Bi9 -0.00017 -0.00004 -0.00022

Sb27 moved by 0.00180 -0.00083 0.01487; energy -502522.502669
Sb1 0.00062 0.00001 0.00355
Sb2 0.00020 0.00004 -0.00030
Sb3 -0.00002 0.00022 -0.00169
Sb4 -0.00044 0.00005 -0.00031
Sb5 0.00033 0.00003 0.00019
Sb6 0.00025 0.00000 0.00114
Sb7 -0.00119 0.00010 -0.00761
Sb8 -0.00114 -0.00044 0.00392
Sb9 0.00050 -0.00011 0.00085
Sb10 -0.00011 -0.00021 0.00006
Sb11 -0.00013 -0.00006 0.00012
Sb12 0.02723 -0.00046 0.03058
Sb13 -0.00055 0.00012 -0.00264
Sb14 -0.00016 0.00011 -0.00113
Sb15 0.00025 0.00004 0.00002
Sb16 0.00541 -0.00004 0.00273
Sb17 -0.00179 0.00005 -0.00713
Sb18 0.00265 -0.00005 0.00286
Sb19 0.00018 -0.00016 0.00022
Sb20 0.00010 0.00002 0.00012
Sb21 -0.01980 -0.00322 0.05228
Sb22 -0.00114 0.00020 0.00155
Sb23 -0.00022 0.00002 -0.00019
Sb24 -0.00078 0.00002 -0.00126
Sb25 -0.00026 0.00015 -0.00044
Sb26 -0.00326 -0.00037 0.00369
Sb27 -0.00887 0.00401 -0.08610
Sb28 0.00020 -0.00002 0.00142
Sb29 -0.00013 -0.00005 0.00070
Sb30 0.00036 0.00011 0.00040
Sb31 0.00010 -0.00004 0.00049
Sb32 -0.00005 -0.00003 -0.00023
Sb33 0.00003 0.00021 -0.00017
Sb34 0.00010 -0.00001 0.00034
Sb35 -0.00008 0.00001 -0.00037
Sb36 -0.00052 -0.00007 0.00086
Sb37 -0.00014 0.00006 -0.00030
Sb38 -0.00017 0.00002 -0.00022
Sb39 0.00065 0.00001 0.00069
Tl1 0.00044 0.00009 -0.00019
Tl2 0.00020 0.00006 -0.00016
Tl3 -0.00005 -0.00020 -0.00013
Tl4 -0.00017 -0.00018 -0.00018
Tl5 0.00001 0.00008 -0.00008
Tl6 0.00002 0.00010 -0.00025
Tl7 -0.00008 -0.00003 0.00011
Tl8 0.00026 0.00011 0.00003
Tl9 0.00019 -0.00014 0.00007
Tl10 0.00012 0.00003 -0.00022
Tl11 0.00001 0.00011 -0.00020
Tl12 -0.00053 0.00001 0.00011
Bi1 0.00201 -0.00002 0.00105
Bi2 -0.00020 -0.00011 -0.00003
Bi3 -0.00021 -0.00001 0.00068
Bi4 0.00006 -0.00006 0.00019
Bi5 0.00017 0.00009 0.00013
Bi6 -0.00006 -0.00025 -0.00008
Bi7 0.00009 0.00011 0.00028
Bi8 -0.00036 0.00004 0.00023
Bi9 -0.00017 -0.00007 -0.00003

Sb28 moved by 0.00000 -0.01500 0.00000; energy -502522.502802
Sb1 -0.00004 0.00079 0.00011
Sb2 0.00010 0.00038 0.00001
Sb3 -0.00002 0.00111 0.00006
Sb4 -0.00010 0.00448 0.00001
Sb5 0.00021 0.00001 0.00019
Sb6 0.00017 -0.00057 -0.00008
Sb7 0.00013 -0.00198 -0.00003
Sb8 0.00002 -0.00016 -0.00004
Sb9 0.00004 -0.00211 -0.00011
Sb10 0.00005 -0.00122 0.00002
Sb11 -0.00008 -0.00018 -0.00007
Sb12 0.00002 0.00457 0.00005
Sb13 0.00001 0.00024 -0.00005
Sb14 -0.00005 -0.00736 0.00007
Sb15 -0.00013 0.00157 0.00017
Sb16 0.00019 -0.00116 0.00001
Sb17 0.00008 -0.00956 0.00007
Sb18 0.00011 -0.00015 -0.00012
Sb19 0.00009 -0.00060 -0.00002
Sb20 0.00000 -0.00070 -0.00003
Sb21 -0.00004 0.00044 0.00014
Sb22 -0.00009 0.00004 -0.00001
Sb23 0.00005 0.00034 0.00002
Sb24 -0.00099 -0.05275 0.00127
Sb25 -0.00008 0.00074 -0.00008
Sb26 0.00009 -0.00057 0.00004
Sb27 0.00010 -0.00041 -0.00002
Sb28 0.00075 0.07068 -0.00117
Sb29 0.00011 -0.00877 -0.00010
Sb30 0.00019 -0.00070 0.00019
Sb31 0.00005 -0.00010 0.00024
Sb32 0.00002 0.00010 -0.00013
Sb33 -0.00005 0.00075 -0.00002
Sb34 -0.00001 -0.00025 0.00009
Sb35 -0.00019 0.00016 -0.00012
Sb36 -0.00013 -0.00035 -0.00002
Sb37 -0.00001 0.00012 0.00010
Sb38 -0.00016 0.00076 -0.00011
Sb39 -0.00007 -0.00021 0.00010
Tl1 0.00037 0.00006 -0.00009
Tl2 0.00016 0.00009 -0.00010
Tl3 -0.00013 -0.00022 -0.00018
Tl4 -0.00018 -0.00012 -0.00020
Tl5 0.00001 0.00005 0.00011
Tl6 -0.00003 0.00010 -0.00024
Tl7 -0.00003 -0.00011 0.00007
Tl8 0.00029 0.00013 0.00003
Tl9 0.00021 -0.00020 -0.00008
Tl10 0.00011 0.00001 -0.00017
Tl11 0.00004 0.00009 -0.00011
Tl12 -0.00045 0.00002 0.00009
Bi1 -0.00024 0.00068 -0.00005
Bi2 -0.00023 -0.00011 -0.00009
Bi3 -0.00013 0.00221 -0.00005
Bi4 0.00004 -0.00011 0.00002
Bi5 0.00021 0.00010 0.00011
Bi6 -0.00004 -0.00026 -0.00009
Bi7 0.00015 0.00010 0.00027
Bi8 -0.00032 0.00001 0.00027
Bi9 -0.00016 0.00011 -0.00015

Sb28 moved by 0.00000 0.01500 0.00000; energy -502522.502769
Sb1 -0.00008 -0.00083 -0.00014
Sb2 0.00008 -0.00035 -0.00011
Sb3 -0.00002 -0.00116 -0.00013
Sb4 -0.00013 -0.00450 -0.00005
Sb5 0.00044 0.00003 0.00011
Sb6 0.00013 0.00048 0.00001
Sb7 0.00013 0.00200 0.00010
Sb8 0.00004 0.00022 0.00009
Sb9 -0.00003 0.00207 0.00007
Sb10 0.00002 0.00090 0.00004
Sb11 -0.00012 0.00017 -0.00001
Sb12 -0.00014 -0.00458 -0.00011
Sb13 -0.00003 -0.00019 0.00006
Sb14 -0.00015 0.00741 -0.00005
Sb15 0.00000 -0.00149 0.00008
Sb16 0.00010 0.00110 0.00000
Sb17 0.00003 0.00958 0.00012
Sb18 0.00008 0.00018 0.00010
Sb19 -0.00002 0.00042 0.00004
Sb20 -0.00001 0.00066 0.00001
Sb21 -0.00002 -0.00048 -0.00012
Sb22 0.00000 -0.00004 -0.00008
Sb23 0.00006 -0.00022 0.00000
Sb24 -0.00071 0.05276 0.00070
Sb25 -0.00006 -0.00056 -0.00008
Sb26 0.00014 0.00052 0.00003
Sb27 0.00002 0.00044 0.00003
Sb28 0.00083 -0.07072 -0.00064
Sb29 0.00015 0.00878 0.00018
Sb30 0.00021 0.00098 0.00014
Sb31 0.00006 0.00003 0.00027
Sb32 -0.00001 -0.00008 -0.00015
Sb33 0.00005 -0.00043 -0.00007
Sb34 -0.00006 0.00015 0.00010
Sb35 -0.00011 -0.00015 -0.00001
Sb36 -0.00011 0.00028 -0.00014
Sb37 0.00002 -0.00004 0.00011
Sb38 -0.00014 -0.00069 0.00005
Sb39 -0.00007 0.00024 0.00008
Tl1 0.00043 0.00008 -0.00007
Tl2 0.00017 0.00006 -0.00017
Tl3 -0.00002 -0.00021 -0.00014
Tl4 -0.00014 -0.00023 -0.00020
Tl5 0.00005 0.00004 0.00008
Tl6 -0.00001 0.00010 -0.00020
Tl7 -0.00007 0.00004 0.00005
Tl8 0.00014 0.00012 0.00007
Tl9 0.00021 -0.00016 0.00007
Tl10 0.00019 -0.00006 -0.00008
Tl11 0.00003 0.00011 -0.00014
Tl12 -0.00056 0.00007 0.00002
Bi1 -0.00017 -0.00058 -0.00012
Bi2 -0.00015 -0.00013 -0.00003
Bi3 -0.00015 -0.00214 -0.00005
Bi4 0.00002 0.00004 -0.00007
Bi5 0.00014 0.00008 0.00013
Bi6 -0.00013 -0.00029 -0.00007
Bi7 0.00014 0.00020 0.00018
Bi8 -0.00050 0.00016 0.00018
Bi9 -0.00019 -0.00022 -0.00011

Sb28 moved by -0.01473 0.00286 0.00000; energy -502522.502669
Sb1 0.00249 -0.00014 -0.00062
Sb2 0.00025 0.00000 -0.00020
Sb3 0.00230 -0.00024 -0.00124
Sb4 0.00504 -0.00082 -0.00046
Sb5 0.00022 -0.00005 0.00014
Sb6 -0.00070 0.00007 -0.00001
Sb7 -0.00664 0.00038 -0.00151
Sb8 -0.00814 0.00005 0.00264
Sb9 -0.00690 0.00045 -0.00428
Sb10 -0.00085 0.00005 0.00066
Sb11 -0.00017 -0.00002 0.00007
Sb12 0.00101 -0.00081 0.00144
Sb13 0.00036 0.00003 0.00009
Sb14 -0.03250 0.00145 -0.02163
Sb15 0.00008 -0.00028 0.00014
Sb16 -0.00051 0.00014 -0.00006
Sb17 -0.00536 0.00178 0.00211
Sb18 -0.00769 0.00001 0.00258
Sb19 0.00148 -0.00003 -0.00052
Sb20 -0.00093 0.00007 0.00007
Sb21 0.00054 -0.00006 -0.00086
Sb22 0.00050 -0.00002 0.00023
Sb23 0.00035 0.00006 0.00002
Sb24 -0.02815 0.01023 0.02356
Sb25 0.00100 0.00002 0.00034
Sb26 -0.00051 0.00006 0.00020
Sb27 0.00119 0.00014 -0.00030
Sb28 0.08608 -0.01381 -0.00596
Sb29 -0.00530 0.00170 0.00469
Sb30 -0.00073 0.00022 -0.00040
Sb31 -0.00004 -0.00001 0.00012
Sb32 0.00019 -0.00002 -0.00008
Sb33 0.00079 0.00008 -0.00045
Sb34 -0.00036 -0.00006 0.00011
Sb35 -0.00008 0.00004 -0.00010
Sb36 -0.00018 -0.00002 -0.00003
Sb37 0.00005 0.00007 0.00014
Sb38 0.00014 -0.00012 0.00004
Sb39 -0.00041 -0.00001 0.00000
Tl1 0.00040 0.00008 -0.00004
Tl2 0.00018 0.00006 -0.00019
Tl3 -0.00009 -0.00018 -0.00018
Tl4 -0.00019 -0.00019 -0.00021
Tl5 0.00006 0.00006 0.00006
Tl6 0.00004 0.00015 -0.00021
Tl7 -0.00013 -0.00003 0.00012
Tl8 0.00022 0.00019 -0.00003
Tl9 0.00007 -0.00019 0.00001
Tl10 0.00016 -0.00007 -0.00005
Tl11 0.00002 0.00011 -0.00011
Tl12 -0.00056 0.00004 0.00005
Bi1 0.00008 -0.00010 -0.00024
Bi2 -0.00023 -0.00008 -0.00007
Bi3 0.00188 -0.00034 -0.00008
Bi4 -0.00008 -0.00008 -0.00002
Bi5 0.00020 0.00009 0.00015
Bi6 -0.00003 -0.00031 -0.00008
Bi7 0.00019 0.00018 0.00019
Bi8 -0.00044 0.00006 0.00025
Bi9 0.00037 -0.00005 0.00000

Sb28 moved by 0.01473 -0.00286 0.00000; energy -502522.502642
Sb1 -0.00261 0.00009 0.00061
Sb2 -0.00006 0.00003 0.00009
Sb3 -0.00234 0.00018 0.00114
Sb4 -0.00530 0.00080 0.00043
Sb5 0.00042 0.00009 0.00015
Sb6 0.00099 -0.00015 -0.00006
Sb7 0.00676 -0.00036 0.00155
Sb8 0.00800 0.00005 -0.00249
Sb9 0.00693 -0.00049 0.00422
Sb10 0.00092 -0.00036 -0.00061
Sb11 -0.00003 0.00001 -0.00016
Sb12 -0.00115 0.00077 -0.00137
Sb13 -0.00037 0.00001 -0.00007
Sb14 0.03445 -0.00135 0.02312
Sb15 -0.00017 0.00036 0.00014
Sb16 0.00078 -0.00020 0.00008
Sb17 0.00541 -0.00179 -0.00197
Sb18 0.00799 0.00001 -0.00253
Sb19 -0.00139 -0.00015 0.00053
Sb20 0.00092 -0.00011 -0.00009
Sb21 -0.00077 0.00002 0.00068
Sb22 -0.00058 0.00001 -0.00032
Sb23 -0.00022 0.00007 0.00001
Sb24 0.02785 -0.00963 -0.02284
Sb25 -0.00112 0.00016 -0.00053
Sb26 0.00075 -0.00010 -0.00014
Sb27 -0.00101 -0.00011 0.00036
Sb28 -0.08777 0.01316 0.00398
Sb29 0.00557 -0.00169 -0.00462
Sb30 0.00114 0.00006 0.00073
Sb31 0.00015 -0.00006 0.00039
Sb32 -0.00017 0.00003 -0.00020
Sb33 -0.00080 0.00025 0.00035
Sb34 0.00029 -0.00003 0.00008
Sb35 -0.00022 -0.00004 -0.00002
Sb36 -0.00006 -0.00005 -0.00014
Sb37 -0.00004 0.00001 0.00008
Sb38 -0.00043 0.00019 -0.00010
Sb39 0.00028 0.00004 0.00018
Tl1 0.00040 0.00005 -0.00012
Tl2 0.00016 0.00009 -0.00008
Tl3 -0.00006 -0.00024 -0.00015
Tl4 -0.00013 -0.00016 -0.00020
Tl5 0.00000 0.00003 0.00014
Tl6 -0.00007 0.00004 -0.00022
Tl7 0.00003 -0.00005 0.00001
Tl8 0.00020 0.00006 0.00012
Tl9 0.00035 -0.00017 -0.00002
Tl10 0.00014 0.00002 -0.00021
Tl11 0.00005 0.00009 -0.00014
Tl12 -0.00044 0.00005 0.00005
Bi1 -0.00048 0.00019 0.00007
Bi2 -0.00016 -0.00016 -0.00005
Bi3 -0.00212 0.00042 -0.00002
Bi4 0.00014 0.00001 -0.00003
Bi5 0.00015 0.00009 0.00009
Bi6 -0.00015 -0.00024 -0.00007
Bi7 0.00010 0.00013 0.00026
Bi8 -0.00038 0.00011 0.00020
Bi9 -0.00070 -0.00007 -0.00025

Sb28 moved by -0.00180 0.00083 -0.01487; energy -502522.502664
Sb1 -0.00031 0.00002 -0.00155
Sb2 0.00000 0.00001 0.00023
Sb3 -0.00078 -0.00001 -0.00326
Sb4 0.00006 -0.00020 0.00168
Sb5 0.00018 -0.00008 0.00008
Sb6 0.00011 -0.00003 -0.00030
Sb7 -0.00486 0.00003 -0.00242
Sb8 0.00149 -0.00008 0.00723
Sb9 -0.00248 0.00008 -0.00305
Sb10 -0.00027 -0.00008 -0.00066
Sb11 -0.00018 -0.00003 -0.00014
Sb12 0.00164 -0.00018 -0.00345
Sb13 0.00016 0.00001 0.00025
Sb14 -0.02575 0.00051 -0.02899
Sb15 0.00004 0.00004 0.00115
Sb16 0.00066 0.00003 -0.00088
Sb17 0.00392 0.00044 -0.00404
Sb18 0.00179 -0.00008 0.00717
Sb19 -0.00025 -0.00015 -0.00185
Sb20 -0.00015 -0.00005 -0.00022
Sb21 -0.00074 0.00012 -0.00097
Sb22 0.00025 0.00003 0.00006
Sb23 0.00007 0.00008 0.00023
Sb24 0.01949 0.00306 -0.05033
Sb25 0.00053 0.00011 0.00117
Sb26 -0.00058 -0.00002 -0.00049
Sb27 -0.00028 0.00000 -0.00139
Sb28 0.00535 -0.00408 0.08645
Sb29 0.00132 0.00039 -0.00373
Sb30 0.00033 0.00018 -0.00061
Sb31 0.00008 0.00000 0.00021
Sb32 0.00006 0.00002 0.00004
Sb33 -0.00026 0.00011 0.00007
Sb34 0.00001 -0.00004 -0.00008
Sb35 -0.00014 0.00001 0.00007
Sb36 -0.00016 -0.00004 -0.00019
Sb37 -0.00005 0.00006 0.00014
Sb38 -0.00002 -0.00001 0.00016
Sb39 -0.00015 0.00002 -0.00010
Tl1 0.00033 0.00009 0.00001
Tl2 0.00011 0.00006 -0.00017
Tl3 -0.00014 -0.00022 -0.00019
Tl4 -0.00015 -0.00015 -0.00019
Tl5 0.00002 0.00004 0.00010
Tl6 0.00005 0.00014 -0.00021
Tl7 -0.00003 0.00004 0.00011
Tl8 0.00020 0.00017 0.00002
Tl9 0.00025 -0.00016 -0.00013
Tl10 0.00016 -0.00006 -0.00010
Tl11 0.00004 0.00006 -0.00013
Tl12 -0.00055 0.00008 -0.00001
Bi1 -0.00051 0.00000 0.00027
Bi2 -0.00013 -0.00010 -0.00006
Bi3 0.00009 -0.00006 0.00246
Bi4 0.00010 -0.00006 -0.00009
Bi5 0.00020 0.00012 0.00010
Bi6 -0.00010 -0.00031 -0.00009
Bi7 0.00006 0.00010 0.00020
Bi8 -0.00025 0.00006 0.00032
Bi9 0.00008 -0.00002 0.00007

Sb28 moved by 0.00180 -0.00083 0.01487; energy -502522.502663
Sb1 0.00018 -0.00006 0.00153
Sb2 0.00019 0.00002 -0.00033
Sb3 0.00075 -0.00005 0.00324
Sb4 -0.00032 0.00018 -0.00170
Sb5 0.00047 0.00011 0.00022
Sb6 0.00018 -0.00005 0.00023
Sb7 0.00499 -0.00001 0.00244
Sb8 -0.00146 0.00015 -0.00723
Sb9 0.00247 -0.00012 0.00297
Sb10 0.00034 -0.00024 0.00071
Sb11 -0.00003 0.00002 0.00005
Sb12 -0.00177 0.00019 0.00346
Sb13 -0.00016 0.00003 -0.00022
Sb14 0.02696 -0.00045 0.02965
Sb15 -0.00014 0.00005 -0.00085
Sb16 -0.00039 -0.00009 0.00087
Sb17 -0.00381 -0.00041 0.00411
Sb18 -0.00175 0.00011 -0.00724
Sb19 0.00037 -0.00004 0.00192
Sb20 0.00015 0.00000 0.00020
Sb21 0.00061 -0.00017 0.00085
Sb22 -0.00034 -0.00004 -0.00014
Sb23 0.00005 0.00005 -0.00020
Sb24 -0.02038 -0.00325 0.05083
Sb25 -0.00066 0.00007 -0.00135
Sb26 0.00080 -0.00002 0.00054
Sb27 0.00041 0.00003 0.00133
Sb28 -0.00578 0.00422 -0.08713
Sb29 -0.00103 -0.00039 0.00377
Sb30 0.00007 0.00010 0.00094
Sb31 0.00003 -0.00006 0.00030
Sb32 -0.00005 0.00000 -0.00032
Sb33 0.00025 0.00021 -0.00016
Sb34 -0.00009 -0.00006 0.00027
Sb35 -0.00016 -0.00001 -0.00019
Sb36 -0.00008 -0.00003 0.00002
Sb37 0.00006 0.00002 0.00008
Sb38 -0.00028 0.00008 -0.00020
Sb39 0.00002 0.00001 0.00028
Tl1 0.00047 0.00004 -0.00017
Tl2 0.00022 0.00008 -0.00011
Tl3 -0.00002 -0.00021 -0.00013
Tl4 -0.00016 -0.00020 -0.00021
Tl5 0.00005 0.00005 0.00009
Tl6 -0.00009 0.00005 -0.00023
Tl7 -0.00007 -0.00011 0.00001
Tl8 0.00022 0.00008 0.00008
Tl9 0.00017 -0.00019 0.00012
Tl10 0.00014 0.00001 -0.00016
Tl11 0.00003 0.00014 -0.00012
Tl12 -0.00045 0.00001 0.00011
Bi1 0.00012 0.00009 -0.00043
Bi2 -0.00025 -0.00014 -0.00006
Bi3 -0.00035 0.00013 -0.00252
Bi4 -0.00003 -0.00001 0.00004
Bi5 0.00015 0.00006 0.00014
Bi6 -0.00007 -0.00023 -0.00006
Bi7 0.00023 0.00021 0.00025
Bi8 -0.00057 0.00011 0.00014
Bi9 -0.00040 -0.00009 -0.00031

Sb29 moved by 0.00000 -0.01500 0.00000; energy -502522.502787
Sb1 -0.00011 0.00083 0.00003
Sb2 0.00009 0.00007 -0.00006
Sb3 -0.00005 0.00044 0.00010
Sb4 -0.00092 -0.05320 0.00096
Sb5 0.00030 0.00002 0.00018
Sb6 0.00016 -0.00023 -0.00004
Sb7 0.00011 -0.00068 0.00001
Sb8 -0.00004 -0.00035 -0.00003
Sb9 0.00003 -0.00011 -0.00009
Sb10 0.00007 -0.00826 -0.00003
Sb11 -0.00010 -0.00004 -0.00005
Sb12 -0.00009 0.00252 0.00003
Sb13 0.00001 0.00012 0.00001
Sb14 0.00001 0.00082 0.00020
Sb15 -0.00011 0.00098 0.00016
Sb16 0.00013 -0.00015 0.00001
Sb17 0.00004 -0.00123 0.00016
Sb18 0.00010 -0.00204 -0.00011
Sb19 0.00007 -0.00043 -0.00005
Sb20 0.00001 -0.00205 -0.00004
Sb21 -0.00004 0.00013 0.00004
Sb22 -0.00004 0.00020 -0.00007
Sb23 0.00007 0.00012 0.00002
Sb24 0.00001 0.00416 0.00008
Sb25 -0.00009 -0.00711 -0.00007
Sb26 0.00010 -0.00033 0.00005
Sb27 0.00008 -0.00075 0.00003
Sb28 0.00003 -0.00880 -0.00011
Sb29 0.00086 0.07054 -0.00100
Sb30 0.00027 -0.00052 0.00016
Sb31 0.00006 -0.00008 0.00023
Sb32 0.00003 0.00005 -0.00011
Sb33 0.00003 0.00461 -0.00003
Sb34 -0.00004 -0.00011 0.00006
Sb35 -0.00013 0.00004 -0.00008
Sb36 -0.00012 -0.00013 -0.00005
Sb37 -0.00001 0.00003 0.00010
Sb38 -0.00023 0.00056 -0.00004
Sb39 -0.00010 -0.00002 0.00008
Tl1 0.00035 0.00004 -0.00010
Tl2 0.00015 0.00004 -0.00008
Tl3 -0.00010 -0.00020 -0.00013
Tl4 -0.00015 -0.00015 -0.00022
Tl5 0.00001 0.00001 0.00011
Tl6 -0.00002 0.00011 -0.00023
Tl7 -0.00006 -0.00014 0.00006
Tl8 0.00022 0.00007 0.00004
Tl9 0.00027 -0.00053 -0.00005
Tl10 0.00016 0.00002 -0.00014
Tl11 0.00007 0.00013 -0.00013
Tl12 -0.00050 0.00004 0.00001
Bi1 -0.00018 0.00029 -0.00005
Bi2 -0.00020 -0.00009 -0.00006
Bi3 -0.00011 0.00030 -0.00005
Bi4 0.00002 -0.00005 -0.00002
Bi5 0.00022 0.00011 0.00020
Bi6 -0.00011 -0.00028 -0.00014
Bi7 0.00010 0.00007 0.00024
Bi8 -0.00036 0.00008 0.00026
Bi9 -0.00024 0.00050 -0.00014

Sb29 moved by 0.00000 0.01500 0.00000; energy -502522.502786
Sb1 -0.00004 -0.00087 -0.00005
Sb2 0.00010 -0.00004 -0.00005
Sb3 -0.00001 -0.00050 -0.00007
Sb4 -0.00090 0.05318 0.00094
Sb5 0.00034 0.00001 0.00014
Sb6 0.00013 0.00015 -0.00002
Sb7 0.00012 0.00070 0.00007
Sb8 0.00001 0.00041 0.00000
Sb9 0.00006 0.00006 0.00009
Sb10 -0.00001 0.00795 0.00004
Sb11 -0.00010 0.00002 -0.00003
Sb12 -0.00012 -0.00251 0.00002
Sb13 -0.00002 -0.00007 0.00000
Sb14 0.00001 -0.00077 -0.00007
Sb15 0.00001 -0.00090 0.00007
Sb16 0.00016 0.00009 0.00001
Sb17 0.00001 0.00124 0.00006
Sb18 0.00005 0.00208 0.00004
Sb19 0.00009 0.00024 0.00005
Sb20 -0.00006 0.00200 0.00000
Sb21 -0.00002 -0.00017 -0.00010
Sb22 -0.00005 -0.00021 -0.00001
Sb23 0.00005 0.00000 0.00000
Sb24 -0.00005 -0.00415 -0.00017
Sb25 -0.00028 0.00729 -0.00022
Sb26 0.00014 0.00028 0.00003
Sb27 0.00009 0.00078 0.00001
Sb28 -0.00001 0.00875 0.00008
Sb29 0.00101 -0.07054 -0.00066
Sb30 0.00013 0.00080 0.00023
Sb31 0.00004 0.00001 0.00029
Sb32 -0.00001 -0.00003 -0.00017
Sb33 0.00000 -0.00429 -0.00002
Sb34 -0.00003 0.00001 0.00013
Sb35 -0.00017 -0.00004 -0.00004
Sb36 -0.00011 0.00006 -0.00011
Sb37 0.00001 0.00005 0.00011
Sb38 -0.00006 -0.00048 0.00000
Sb39 -0.00003 0.00005 0.00011
Tl1 0.00045 0.00010 -0.00006
Tl2 0.00018 0.00010 -0.00019
Tl3 -0.00005 -0.00023 -0.00019
Tl4 -0.00017 -0.00020 -0.00019
Tl5 0.00006 0.00008 0.00008
Tl6 -0.00002 0.00008 -0.00021
Tl7 -0.00006 0.00007 0.00005
Tl8 0.00021 0.00018 0.00005
Tl9 0.00016 0.00017 0.00004
Tl10 0.00013 -0.00007 -0.00011
Tl11 0.00001 0.00007 -0.00012
Tl12 -0.00051 0.00005 0.00010
Bi1 -0.00021 -0.00019 -0.00013
Bi2 -0.00019 -0.00014 -0.00006
Bi3 -0.00016 -0.00022 -0.00007
Bi4 0.00004 -0.00002 -0.00003
Bi5 0.00014 0.00007 0.00004
Bi6 -0.00007 -0.00027 -0.00001
Bi7 0.00018 0.00024 0.00022
Bi8 -0.00047 0.00008 0.00019
Bi9 -0.00014 -0.00061 -0.00013

Sb29 moved by -0.01473 0.00286 0.00000; energy -502522.502665
Sb1 0.00032 -0.00021 -0.00029
Sb2 0.00027 0.00001 -0.00005
Sb3 0.00024 -0.00012 -0.00072
Sb4 -0.02834 0.01045 0.02391
Sb5 0.00015 0.00001 0.00033
Sb6 -0.00022 -0.00001 -0.00012
Sb7 -0.00091 0.00013 -0.00001
Sb8 0.00154 0.00007 -0.00036
Sb9 -0.00821 0.00003 0.00249
Sb10 -0.00538 0.00141 0.00468
Sb11 -0.00008 -0.00002 0.00008
Sb12 0.00219 -0.00046 0.00010
Sb13 0.00004 0.00007 -0.00003
Sb14 0.00256 -0.00013 -0.00054
Sb15 0.00209 -0.00014 -0.00122
Sb16 -0.00010 -0.00005 0.00005
Sb17 -0.00093 0.00025 -0.00021
Sb18 -0.00657 0.00040 -0.00151
Sb19 -0.00766 -0.00005 0.00259
Sb20 -0.00696 0.00031 -0.00424
Sb21 0.00079 -0.00001 0.00020
Sb22 0.00025 -0.00001 0.00002
Sb23 0.00008 0.00005 -0.00008
Sb24 0.00103 -0.00079 0.00126
Sb25 -0.03298 0.00156 -0.02210
Sb26 0.00007 0.00000 0.00017
Sb27 -0.00071 0.00011 0.00036
Sb28 -0.00547 0.00162 0.00180
Sb29 0.08674 -0.01379 -0.00510
Sb30 0.00179 0.00028 -0.00052
Sb31 -0.00004 -0.00003 0.00023
Sb32 0.00000 0.00001 -0.00016
Sb33 0.00498 -0.00058 -0.00043
Sb34 -0.00012 -0.00003 0.00003
Sb35 -0.00010 0.00000 -0.00010
Sb36 -0.00016 -0.00006 0.00001
Sb37 0.00005 0.00004 0.00011
Sb38 0.00063 -0.00012 0.00042
Sb39 -0.00018 -0.00001 0.00014
Tl1 0.00039 0.00012 -0.00011
Tl2 0.00008 0.00006 -0.00016
Tl3 -0.00019 -0.00018 -0.00029
Tl4 -0.00014 -0.00017 -0.00022
Tl5 0.00007 0.00005 0.00010
Tl6 0.00001 0.00009 -0.00028
Tl7 -0.00029 -0.00004 -0.00020
Tl8 0.00028 0.00016 -0.00002
Tl9 0.00011 -0.00010 0.00010
Tl10 0.00011 -0.00005 -0.00003
Tl11 0.00006 0.00011 -0.00012
Tl12 -0.00051 0.00005 0.00010
Bi1 0.00006 0.00004 -0.00012
Bi2 -0.00027 -0.00012 -0.00021
Bi3 0.00002 0.00000 -0.00008
Bi4 -0.00006 -0.00003 -0.00003
Bi5 0.00021 0.00005 0.00017
Bi6 0.00002 -0.00030 -0.00009
Bi7 0.00014 0.00019 0.00016
Bi8 -0.00048 0.00008 0.00035
Bi9 -0.00037 -0.00020 -0.00023

Sb29 moved by 0.01473 -0.00286 0.00000; energy -502522.502639
Sb1 -0.00045 0.00017 0.00026
Sb2 -0.00008 0.00001 -0.00006
Sb3 -0.00046 0.00007 0.00055
Sb4 0.02788 -0.00988 -0.02327
Sb5 0.00049 0.00003 -0.00003
Sb6 0.00051 -0.00007 0.00006
Sb7 0.00113 -0.00011 0.00009
Sb8 -0.00152 0.00000 0.00039
Sb9 0.00811 -0.00004 -0.00240
Sb10 0.00546 -0.00172 -0.00469
Sb11 -0.00012 0.00001 -0.00017
Sb12 -0.00236 0.00046 -0.00004
Sb13 -0.00005 -0.00002 0.00005
Sb14 -0.00255 0.00018 0.00068
Sb15 -0.00219 0.00021 0.00141
Sb16 0.00037 -0.00001 -0.00003
Sb17 0.00097 -0.00024 0.00041
Sb18 0.00658 -0.00037 0.00141
Sb19 0.00793 -0.00015 -0.00252
Sb20 0.00691 -0.00036 0.00418
Sb21 -0.00083 -0.00004 -0.00026
Sb22 -0.00035 0.00001 -0.00011
Sb23 0.00003 0.00007 0.00011
Sb24 -0.00108 0.00076 -0.00122
Sb25 0.03481 -0.00133 0.02329
Sb26 0.00017 -0.00005 -0.00010
Sb27 0.00086 -0.00008 -0.00030
Sb28 0.00542 -0.00169 -0.00188
Sb29 -0.08814 0.01319 0.00325
Sb30 -0.00136 0.00000 0.00088
Sb31 0.00015 -0.00004 0.00029
Sb32 0.00001 0.00001 -0.00012
Sb33 -0.00500 0.00091 0.00039
Sb34 0.00005 -0.00006 0.00017
Sb35 -0.00020 0.00000 -0.00003
Sb36 -0.00007 -0.00001 -0.00017
Sb37 -0.00004 0.00003 0.00010
Sb38 -0.00090 0.00019 -0.00049
Sb39 0.00005 0.00005 0.00004
Tl1 0.00041 0.00001 -0.00005
Tl2 0.00025 0.00008 -0.00011
Tl3 0.00003 -0.00025 -0.00003
Tl4 -0.00018 -0.00018 -0.00018
Tl5 0.00000 0.00003 0.00009
Tl6 -0.00005 0.00011 -0.00015
Tl7 0.00018 -0.00004 0.00032
Tl8 0.00014 0.00009 0.00012
Tl9 0.00031 -0.00026 -0.00013
Tl10 0.00019 0.00000 -0.00023
Tl11 0.00001 0.00009 -0.00013
Tl12 -0.00049 0.00004 0.00001
Bi1 -0.00045 0.00006 -0.00006
Bi2 -0.00011 -0.00012 0.00009
Bi3 -0.00029 0.00007 -0.00004
Bi4 0.00012 -0.00004 -0.00001
Bi5 0.00015 0.00013 0.00007
Bi6 -0.00020 -0.00025 -0.00006
Bi7 0.00014 0.00013 0.00028
Bi8 -0.00034 0.00009 0.00011
Bi9 0.00004 0.00009 -0.00001

Sb29 moved by -0.00180 0.00083 -0.01487; energy -502522.502649
Sb1 -0.00037 -0.00008 0.00044
Sb2 0.00014 0.00002 0.00009
Sb3 -0.00100 0.00000 -0.00071
Sb4 0.01971 0.00287 -0.05039
Sb5 0.00023 -0.00001 0.00025
Sb6 0.00009 -0.00006 -0.00021
Sb7 0.00007 -0.00001 -0.00023
Sb8 -0.00038 0.00002 -0.00169
Sb9 0.00104 -0.00005 0.00708
Sb10 0.00115 0.00027 -0.00364
Sb11 -0.00022 0.00001 -0.00002
Sb12 0.00029 -0.00001 0.00265
Sb13 0.00000 0.00007 0.00005
Sb14 -0.00012 0.00005 -0.00120
Sb15 -0.00088 -0.00001 -0.00333
Sb16 0.00023 -0.00003 -0.00010
Sb17 0.00039 0.00002 -0.00082
Sb18 -0.00489 0.00008 -0.00254
Sb19 0.00180 -0.00012 0.00728
Sb20 -0.00227 0.00010 -0.00306
Sb21 0.00023 0.00002 0.00022
Sb22 0.00004 -0.00002 0.00016
Sb23 -0.00004 0.00006 0.00008
Sb24 0.00155 -0.00010 -0.00323
Sb25 -0.02615 0.00058 -0.02917
Sb26 0.00013 -0.00004 -0.00007
Sb27 -0.00049 0.00005 -0.00051
Sb28 0.00402 0.00033 -0.00418
Sb29 0.00639 -0.00396 0.08624
Sb30 -0.00052 0.00012 -0.00228
Sb31 0.00006 -0.00007 0.00026
Sb32 -0.00001 0.00005 -0.00013
Sb33 -0.00029 -0.00007 0.00176
Sb34 0.00000 -0.00007 0.00003
Sb35 -0.00009 -0.00001 -0.00006
Sb36 -0.00016 -0.00005 -0.00017
Sb37 -0.00002 -0.00001 0.00016
Sb38 0.00056 0.00004 0.00119
Sb39 -0.00004 0.00003 0.00004
Tl1 0.00032 0.00004 -0.00005
Tl2 0.00005 0.00007 -0.00011
Tl3 -0.00007 -0.00020 -0.00046
Tl4 -0.00018 -0.00016 -0.00018
Tl5 0.00002 0.00004 0.00008
Tl6 -0.00003 0.00008 -0.00021
Tl7 -0.00009 -0.00002 -0.00012
Tl8 0.00017 0.00013 -0.00001
Tl9 0.00017 -0.00013 -0.00039
Tl10 0.00024 -0.00005 -0.00012
Tl11 0.00006 0.00011 -0.00014
Tl12 -0.00053 0.00008 -0.00004
Bi1 -0.00019 0.00007 0.00009
Bi2 -0.00007 -0.00011 -0.00010
Bi3 -0.00026 0.00006 0.00023
Bi4 0.00010 0.00001 -0.00006
Bi5 0.00020 0.00008 0.00012
Bi6 -0.00001 -0.00028 -0.00016
Bi7 0.00024 0.00015 0.00015
Bi8 -0.00041 0.00009 0.00048
Bi9 0.00010 -0.00008 0.00077

Sb29 moved by 0.00180 -0.00083 0.01487; energy -502522.502681
Sb1 0.00025 0.00003 -0.00044
Sb2 0.00005 0.00001 -0.00019
Sb3 0.00089 -0.00006 0.00062
Sb4 -0.02075 -0.00309 0.05083
Sb5 0.00041 0.00004 0.00006
Sb6 0.00020 -0.00002 0.00015
Sb7 0.00016 0.00002 0.00031
Sb8 0.00035 0.00004 0.00158
Sb9 -0.00097 0.00001 -0.00713
Sb10 -0.00105 -0.00059 0.00359
Sb11 0.00002 -0.00002 -0.00007
Sb12 -0.00047 0.00001 -0.00255
Sb13 -0.00001 -0.00003 -0.00003
Sb14 0.00013 0.00000 0.00133
Sb15 0.00080 0.00009 0.00361
Sb16 0.00005 -0.00004 0.00012
Sb17 -0.00035 -0.00001 0.00101
Sb18 0.00491 -0.00005 0.00242
Sb19 -0.00178 -0.00007 -0.00733
Sb20 0.00219 -0.00015 0.00298
Sb21 -0.00027 -0.00007 -0.00026
Sb22 -0.00014 0.00001 -0.00023
Sb23 0.00016 0.00007 -0.00006
Sb24 -0.00160 0.00013 0.00322
Sb25 0.02721 -0.00039 0.02952
Sb26 0.00011 0.00000 0.00013
Sb27 0.00064 -0.00002 0.00056
Sb28 -0.00400 -0.00036 0.00402
Sb29 -0.00651 0.00414 -0.08680
Sb30 0.00097 0.00015 0.00270
Sb31 0.00005 0.00000 0.00026
Sb32 0.00002 -0.00003 -0.00015
Sb33 0.00028 0.00039 -0.00178
Sb34 -0.00007 -0.00002 0.00016
Sb35 -0.00020 0.00001 -0.00006
Sb36 -0.00007 -0.00002 0.00001
Sb37 0.00003 0.00009 0.00006
Sb38 -0.00084 0.00004 -0.00124
Sb39 -0.00009 0.00000 0.00014
Tl1 0.00048 0.00009 -0.00010
Tl2 0.00028 0.00007 -0.00016
Tl3 -0.00009 -0.00023 0.00014
Tl4 -0.00014 -0.00019 -0.00023
Tl5 0.00004 0.00005 0.00011
Tl6 -0.00001 0.00012 -0.00022
Tl7 -0.00002 -0.00006 0.00024
Tl8 0.00026 0.00013 0.00010
Tl9 0.00026 -0.00023 0.00036
Tl10 0.00006 0.00000 -0.00014
Tl11 0.00001 0.00009 -0.00011
Tl12 -0.00047 0.00001 0.00014
Bi1 -0.00020 0.00002 -0.00027
Bi2 -0.00031 -0.00012 -0.00002
Bi3 -0.00001 0.00002 -0.00034
Bi4 -0.00004 -0.00008 0.00001
Bi5 0.00015 0.00010 0.00012
Bi6 -0.00017 -0.00026 0.00001
Bi7 0.00005 0.00016 0.00030
Bi8 -0.00041 0.00008 -0.00003
Bi9 -0.00042 -0.00003 -0.00100

Sb30 moved by 0.00000 -0.01500 0.00000; energy -502522.502838
Sb1 -0.00003 0.00034 0.00009
Sb2 0.00007 0.00010 -0.00002
Sb3 -0.00005 0.00081 -0.00003
Sb4 -0.00013 0.00020 0.00006
Sb5 0.00024 0.00046 0.00029
Sb6 0.00014 -0.00010 -0.00006
Sb7 0.00012 -0.00020 0.00003
Sb8 -0.00002 -0.00067 -0.00003
Sb9 0.00001 -0.00212 -0.00002
Sb10 -0.00001 -0.00058 0.00001
Sb11 -0.00014 -0.00007 -0.00007
Sb12 -0.00007 0.00032 -0.00002
Sb13 0.00000 0.00007 -0.00003
Sb14 0.00004 0.00254 0.00008
Sb15 0.00002 0.00095 0.00020
Sb16 0.00016 -0.00016 -0.00004
Sb17 -0.00004 -0.00044 0.00012
Sb18 0.00012 -0.00114 -0.00002
Sb19 0.00005 -0.00874 -0.00007
Sb20 0.00003 0.00008 -0.00002
Sb21 0.00000 0.00032 0.00001
Sb22 -0.00001 0.00007 -0.00007
Sb23 0.00006 0.00009 0.00002
Sb24 -0.00007 0.00022 0.00010
Sb25 -0.00002 0.00473 -0.00017
Sb26 0.00011 -0.00011 0.00006
Sb27 0.00007 -0.00027 0.00005
Sb28 -0.00011 -0.00087 -0.00001
Sb29 0.00012 -0.00066 -0.00001
Sb30 0.00088 0.06455 -0.00067
Sb31 0.00004 -0.00005 0.00030
Sb32 0.00005 0.00003 -0.00017
Sb33 -0.00011 0.00004 -0.00002
Sb34 -0.00003 -0.00008 0.00013
Sb35 -0.00016 0.00005 -0.00009
Sb36 -0.00010 -0.00012 -0.00007
Sb37 0.00001 0.00005 0.00013
Sb38 -0.00080 -0.05135 0.00083
Sb39 -0.00009 -0.00002 0.00008
Tl1 0.00038 0.00007 -0.00010
Tl2 0.00017 0.00012 -0.00009
Tl3 -0.00009 -0.00027 -0.00018
Tl4 -0.00017 -0.00019 -0.00029
Tl5 0.00001 0.00005 0.00009
Tl6 0.00002 0.00019 -0.00025
Tl7 -0.00006 -0.00157 0.00007
Tl8 0.00026 0.00009 0.00003
Tl9 0.00021 -0.00033 -0.00004
Tl10 0.00012 0.00004 -0.00014
Tl11 -0.00001 0.00009 -0.00015
Tl12 -0.00047 0.00005 0.00004
Bi1 -0.00022 0.00009 -0.00009
Bi2 -0.00015 -0.00008 -0.00001
Bi3 -0.00014 0.00020 -0.00006
Bi4 0.00006 -0.00004 -0.00002
Bi5 0.00022 0.00012 0.00014
Bi6 -0.00011 -0.00037 -0.00007
Bi7 0.00016 -0.00024 0.00016
Bi8 -0.00039 -0.00061 0.00027
Bi9 -0.00016 -0.00569 -0.00021

Sb30 moved by 0.00000 0.01500 0.00000; energy -502522.502826
Sb1 -0.00011 -0.00038 -0.00011
Sb2 0.00012 -0.00007 -0.00008
Sb3 0.00000 -0.00086 0.00000
Sb4 -0.00013 -0.00022 -0.00007
Sb5 0.00038 -0.00043 0.00004
Sb6 0.00015 0.00002 0.00000
Sb7 0.00010 0.00022 0.00005
Sb8 0.00005 0.00073 0.00005
Sb9 0.00009 0.00208 -0.00001
Sb10 0.00011 0.00027 0.00010
Sb11 -0.00007 0.00005 -0.00002
Sb12 -0.00012 -0.00031 0.00005
Sb13 -0.00001 -0.00002 0.00004
Sb14 -0.00005 -0.00249 0.00006
Sb15 -0.00009 -0.00087 0.00009
Sb16 0.00012 0.00010 0.00006
Sb17 0.00008 0.00045 0.00009
Sb18 0.00000 0.00117 -0.00003
Sb19 0.00009 0.00855 0.00004
Sb20 0.00004 -0.00013 0.00004
Sb21 -0.00005 -0.00036 -0.00005
Sb22 -0.00008 -0.00007 -0.00002
Sb23 0.00005 0.00004 0.00001
Sb24 -0.00004 -0.00021 -0.00011
Sb25 -0.00008 -0.00455 -0.00010
Sb26 0.00013 0.00006 0.00001
Sb27 0.00009 0.00030 0.00001
Sb28 0.00005 0.00082 -0.00002
Sb29 0.00008 0.00066 0.00010
Sb30 0.00105 -0.06427 -0.00076
Sb31 0.00006 -0.00002 0.00021
Sb32 -0.00003 -0.00001 -0.00011
Sb33 0.00007 0.00029 -0.00014
Sb34 -0.00004 -0.00002 0.00006
Sb35 -0.00014 -0.00005 -0.00004
Sb36 -0.00014 0.00004 -0.00009
Sb37 0.00000 0.00003 0.00009
Sb38 -0.00094 0.05142 0.00109
Sb39 -0.00004 0.00005 0.00010
Tl1 0.00041 0.00006 -0.00006
Tl2 0.00016 0.00003 -0.00019
Tl3 -0.00011 -0.00016 -0.00020
Tl4 -0.00015 -0.00016 -0.00012
Tl5 0.00005 0.00004 0.00011
Tl6 -0.00006 0.00001 -0.00019
Tl7 -0.00003 0.00150 0.00003
Tl8 0.00018 0.00017 0.00006
Tl9 0.00019 -0.00002 0.00002
Tl10 0.00018 -0.00009 -0.00012
Tl11 0.00008 0.00011 -0.00010
Tl12 -0.00054 0.00004 0.00007
Bi1 -0.00018 0.00000 -0.00009
Bi2 -0.00022 -0.00016 -0.00012
Bi3 -0.00012 -0.00013 -0.00006
Bi4 0.00000 -0.00003 -0.00003
Bi5 0.00013 0.00006 0.00010
Bi6 -0.00006 -0.00018 -0.00008
Bi7 0.00016 0.00055 0.00027
Bi8 -0.00046 0.00077 0.00019
Bi9 -0.00038 0.00557 -0.00013

Sb30 moved by -0.01473 0.00286 0.00000; energy -502522.502708
Sb1 0.00010 -0.00007 -0.00006
Sb2 0.00021 0.00003 0.00001
Sb3 0.00034 -0.00024 -0.00005
Sb4 -0.00034 -0.00007 -0.00093
Sb5 0.00036 -0.00017 -0.00050
Sb6 -0.00003 -0.00002 -0.00018
Sb7 -0.00032 0.00006 0.00000
Sb8 -0.00096 0.00018 -0.00002
Sb9 -0.00743 0.00045 -0.00236
Sb10 -0.00859 -0.00012 0.00367
Sb11 -0.00011 0.00011 0.00007
Sb12 0.00041 -0.00004 0.00012
Sb13 0.00010 0.00004 -0.00003
Sb14 0.00279 -0.00046 0.00030
Sb15 0.00241 -0.00011 -0.00004
Sb16 0.00007 -0.00002 0.00005
Sb17 -0.00010 0.00007 0.00008
Sb18 -0.00093 0.00024 -0.00038
Sb19 -0.00567 0.00157 0.00183
Sb20 -0.00647 -0.00013 0.00343
Sb21 0.00038 -0.00004 0.00001
Sb22 0.00005 0.00002 -0.00007
Sb23 0.00007 0.00005 0.00005
Sb24 0.00055 -0.00007 0.00011
Sb25 0.00172 -0.00081 0.00074
Sb26 -0.00004 -0.00004 0.00010
Sb27 -0.00034 0.00003 -0.00007
Sb28 -0.00095 0.00013 0.00023
Sb29 0.00171 0.00020 -0.00084
Sb30 0.08018 -0.01248 -0.00451
Sb31 0.00002 -0.00005 0.00020
Sb32 0.00005 0.00002 -0.00012
Sb33 0.00000 0.00016 -0.00190
Sb34 -0.00015 -0.00009 0.00006
Sb35 -0.00010 -0.00005 -0.00010
Sb36 -0.00019 -0.00001 -0.00011
Sb37 0.00004 0.00002 0.00015
Sb38 -0.02718 0.01020 0.02311
Sb39 -0.00010 0.00003 0.00008
Tl1 0.00033 0.00006 0.00006
Tl2 0.00004 0.00003 -0.00024
Tl3 0.00110 -0.00019 0.00038
Tl4 -0.00016 -0.00012 -0.00015
Tl5 0.00002 0.00003 0.00007
Tl6 0.00027 0.00012 -0.00014
Tl7 -0.00067 0.00027 0.00084
Tl8 0.00000 0.00016 -0.00007
Tl9 -0.00193 -0.00018 -0.00186
Tl10 0.00016 -0.00006 -0.00012
Tl11 -0.00008 0.00007 -0.00017
Tl12 -0.00045 0.00005 -0.00012
Bi1 -0.00001 0.00003 0.00000
Bi2 0.00000 -0.00015 -0.00005
Bi3 -0.00007 0.00001 -0.00002
Bi4 0.00000 -0.00005 -0.00005
Bi5 0.00031 0.00018 0.00015
Bi6 -0.00017 -0.00033 -0.00013
Bi7 -0.00062 0.00022 -0.00039
Bi8 -0.00052 0.00030 0.00044
Bi9 -0.02911 0.00104 -0.02060

Sb30 moved by 0.01473 -0.00286 0.00000; energy -502522.502699
Sb1 -0.00023 0.00003 0.00003
Sb2 -0.00002 0.00000 -0.00012
Sb3 -0.00039 0.00018 0.00002
Sb4 -0.00014 0.00006 0.00068
Sb5 0.00030 0.00021 0.00079
Sb6 0.00032 -0.00006 0.00011
Sb7 0.00054 -0.00004 0.00009
Sb8 0.00097 -0.00011 0.00004
Sb9 0.00738 -0.00049 0.00229
Sb10 0.00849 -0.00015 -0.00346
Sb11 -0.00009 -0.00013 -0.00016
Sb12 -0.00060 0.00005 -0.00009
Sb13 -0.00011 0.00000 0.00005
Sb14 -0.00276 0.00052 -0.00015
Sb15 -0.00251 0.00020 0.00033
Sb16 0.00020 -0.00004 -0.00002
Sb17 0.00014 -0.00006 0.00013
Sb18 0.00102 -0.00021 0.00032
Sb19 0.00578 -0.00179 -0.00192
Sb20 0.00663 0.00008 -0.00339
Sb21 -0.00043 -0.00001 -0.00005
Sb22 -0.00014 -0.00003 -0.00002
Sb23 0.00004 0.00007 -0.00003
Sb24 -0.00064 0.00009 -0.00012
Sb25 -0.00181 0.00095 -0.00087
Sb26 0.00028 0.00000 -0.00003
Sb27 0.00050 0.00000 0.00013
Sb28 0.00089 -0.00018 -0.00025
Sb29 -0.00146 -0.00019 0.00099
Sb30 -0.08116 0.01220 0.00315
Sb31 0.00010 -0.00002 0.00032
Sb32 -0.00004 -0.00001 -0.00016
Sb33 -0.00004 0.00016 0.00169
Sb34 0.00008 0.00000 0.00013
Sb35 -0.00019 0.00005 -0.00003
Sb36 -0.00004 -0.00007 -0.00006
Sb37 -0.00003 0.00006 0.00006
Sb38 0.02676 -0.00957 -0.02252
Sb39 -0.00003 0.00000 0.00010
Tl1 0.00047 0.00008 -0.00022
Tl2 0.00029 0.00012 -0.00004
Tl3 -0.00126 -0.00024 -0.00073
Tl4 -0.00016 -0.00023 -0.00025
Tl5 0.00004 0.00006 0.00013
Tl6 -0.00030 0.00007 -0.00029
Tl7 0.00059 -0.00035 -0.00074
Tl8 0.00042 0.00009 0.00016
Tl9 0.00230 -0.00018 0.00183
Tl10 0.00014 0.00001 -0.00014
Tl11 0.00015 0.00013 -0.00009
Tl12 -0.00055 0.00003 0.00022
Bi1 -0.00039 0.00007 -0.00017
Bi2 -0.00038 -0.00009 -0.00008
Bi3 -0.00019 0.00006 -0.00010
Bi4 0.00006 -0.00002 0.00000
Bi5 0.00005 0.00000 0.00009
Bi6 -0.00001 -0.00021 -0.00003
Bi7 0.00092 0.00009 0.00084
Bi8 -0.00030 -0.00013 0.00001
Bi9 0.03053 -0.00112 0.02158

Sb30 moved by -0.00180 0.00083 -0.01487; energy -502522.502641
Sb1 -0.00013 0.00000 0.00029
Sb2 0.00012 -0.00001 0.00000
Sb3 -0.00031 -0.00012 0.00055
Sb4 -0.00172 0.00003 -0.00113
Sb5 -0.00038 0.00001 -0.00012
Sb6 0.00016 -0.00003 -0.00006
Sb7 0.00007 0.00003 -0.00011
Sb8 -0.00006 0.00008 -0.00036
Sb9 -0.00549 0.00008 -0.00325
Sb10 0.00217 -0.00009 0.00787
Sb11 -0.00012 0.00005 -0.00007
Sb12 -0.00008 -0.00008 0.00035
Sb13 -0.00004 0.00000 0.00008
Sb14 0.00074 -0.00013 0.00289
Sb15 -0.00050 0.00005 -0.00094
Sb16 0.00012 0.00000 -0.00008
Sb17 0.00002 0.00007 -0.00006
Sb18 0.00039 0.00004 -0.00103
Sb19 0.00387 0.00039 -0.00444
Sb20 0.00140 -0.00010 0.00729
Sb21 0.00007 -0.00005 0.00018
Sb22 -0.00016 0.00000 0.00000
Sb23 0.00008 0.00006 0.00001
Sb24 0.00002 0.00002 0.00033
Sb25 0.00151 -0.00019 -0.00315
Sb26 0.00015 0.00000 -0.00008
Sb27 0.00002 0.00006 -0.00022
Sb28 -0.00071 0.00005 -0.00069
Sb29 -0.00043 0.00002 -0.00252
Sb30 0.00618 -0.00327 0.08802
Sb31 0.00013 -0.00003 0.00038
Sb32 0.00001 0.00000 -0.00015
Sb33 -0.00131 0.00011 -0.00408
Sb34 -0.00007 -0.00003 0.00006
Sb35 -0.00018 -0.00003 -0.00009
Sb36 -0.00011 -0.00001 -0.00014
Sb37 0.00000 0.00006 0.00004
Sb38 0.02175 0.00271 -0.05221
Sb39 -0.00009 0.00001 0.00004
Tl1 0.00037 0.00007 -0.00003
Tl2 0.00014 0.00003 -0.00009
Tl3 -0.00049 -0.00020 -0.00423
Tl4 -0.00017 -0.00018 -0.00035
Tl5 0.00003 0.00003 0.00025
Tl6 0.00014 0.00010 -0.00007
Tl7 0.00042 0.00007 -0.00098
Tl8 -0.00010 0.00015 0.00006
Tl9 -0.00068 -0.00021 -0.00122
Tl10 -0.00002 -0.00005 0.00008
Tl11 -0.00006 0.00008 -0.00018
Tl12 -0.00018 0.00007 0.00010
Bi1 -0.00012 0.00003 0.00004
Bi2 -0.00025 -0.00013 -0.00012
Bi3 -0.00016 -0.00002 0.00002
Bi4 0.00006 -0.00005 0.00006
Bi5 0.00031 0.00011 0.00014
Bi6 -0.00018 -0.00031 -0.00023
Bi7 -0.00048 0.00021 -0.00074
Bi8 -0.00001 0.00014 -0.00086
Bi9 -0.02568 0.00031 -0.02505

Sb30 moved by 0.00180 -0.00083 0.01487; energy -502522.502664
Sb1 0.00000 -0.00005 -0.00031
Sb2 0.00008 0.00004 -0.00011
Sb3 0.00029 0.00006 -0.00056
Sb4 0.00132 -0.00005 0.00095
Sb5 0.00103 0.00002 0.00043
Sb6 0.00013 -0.00005 0.00000
Sb7 0.00015 -0.00002 0.00019
Sb8 0.00008 -0.00002 0.00037
Sb9 0.00545 -0.00012 0.00315
Sb10 -0.00207 -0.00022 -0.00784
Sb11 -0.00009 -0.00007 -0.00002
Sb12 -0.00011 0.00009 -0.00030
Sb13 0.00003 0.00005 -0.00006
Sb14 -0.00071 0.00018 -0.00271
Sb15 0.00041 0.00004 0.00123
Sb16 0.00016 -0.00006 0.00010
Sb17 0.00002 -0.00006 0.00027
Sb18 -0.00029 -0.00001 0.00096
Sb19 -0.00372 -0.00057 0.00427
Sb20 -0.00146 0.00006 -0.00735
Sb21 -0.00012 0.00000 -0.00023
Sb22 0.00006 0.00000 -0.00008
Sb23 0.00003 0.00007 0.00001
Sb24 -0.00012 -0.00001 -0.00031
Sb25 -0.00159 0.00038 0.00298
Sb26 0.00010 -0.00004 0.00015
Sb27 0.00015 -0.00003 0.00028
Sb28 0.00064 -0.00009 0.00066
Sb29 0.00061 -0.00001 0.00251
Sb30 -0.00585 0.00373 -0.08840
Sb31 -0.00002 -0.00003 0.00014
Sb32 0.00000 0.00001 -0.00013
Sb33 0.00128 0.00021 0.00397
Sb34 0.00000 -0.00007 0.00013
Sb35 -0.00011 0.00003 -0.00003
Sb36 -0.00012 -0.00006 -0.00003
Sb37 0.00001 0.00002 0.00018
Sb38 -0.02295 -0.00285 0.05281
Sb39 -0.00004 0.00002 0.00014
Tl1 0.00042 0.00006 -0.00013
Tl2 0.00019 0.00011 -0.00018
Tl3 0.00033 -0.00023 0.00398
Tl4 -0.00015 -0.00017 -0.00006
Tl5 0.00003 0.00006 -0.00005
Tl6 -0.00017 0.00009 -0.00036
Tl7 -0.00050 -0.00014 0.00106
Tl8 0.00052 0.00011 0.00004
Tl9 0.00104 -0.00015 0.00118
Tl10 0.00033 0.00000 -0.00033
Tl11 0.00013 0.00012 -0.00007
Tl12 -0.00083 0.00002 0.00001
Bi1 -0.00028 0.00007 -0.00022
Bi2 -0.00012 -0.00010 0.00000
Bi3 -0.00011 0.00009 -0.00014
Bi4 0.00000 -0.00002 -0.00010
Bi5 0.00005 0.00007 0.00010
Bi6 -0.00001 -0.00024 0.00007
Bi7 0.00077 0.00010 0.00117
Bi8 -0.00082 0.00002 0.00134
Bi9 0.02651 -0.00042 0.02529

Sb31 moved by 0.00000 -0.01500 0.00000; energy -502522.502788
Sb1 -0.00006 0.00020 0.00001
Sb2 0.00024 0.00508 0.00004
Sb3 0.00004 0.00008 -0.00002
Sb4 -0.00015 0.00003 -0.00002
Sb5 0.00032 0.00019 0.00009
Sb6 0.00010 -0.00106 -0.00012
Sb7 0.00011 -0.00035 0.00001
Sb8 -0.00002 -0.00016 -0.00002
Sb9 0.00002 -0.00009 0.00001
Sb10 0.00003 -0.00020 0.00002
Sb11 -0.00011 0.00025 0.00003
Sb12 -0.00006 0.00010 -0.00002
Sb13 -0.00010 0.00135 -0.00004
Sb14 -0.00002 0.00010 0.00004
Sb15 -0.00001 0.00007 0.00014
Sb16 0.00014 -0.00153 0.00003
Sb17 -0.00001 -0.00030 0.00005
Sb18 0.00004 -0.00010 -0.00004
Sb19 0.00003 -0.00014 -0.00003
Sb20 -0.00005 -0.00001 -0.00003
Sb21 -0.00003 0.00025 -0.00001
Sb22 0.00002 0.00046 0.00000
Sb23 0.00003 0.00054 0.00007
Sb24 -0.00005 0.00005 0.00003
Sb25 -0.00004 0.00011 -0.00008
Sb26 0.00013 -0.00078 0.00006
Sb27 0.00004 -0.00035 0.00002
Sb28 -0.00002 -0.00009 0.00002
Sb29 0.00011 -0.00004 0.00004
Sb30 0.00020 0.00013 0.00017
Sb31 0.00062 0.06701 -0.00052
Sb32 -0.00056 -0.04921 0.00066
Sb33 0.00002 0.00019 -0.00002
Sb34 0.00002 -0.01094 0.00014
Sb35 -0.00022 -0.00047 -0.00009
Sb36 -0.00015 -0.00160 -0.00019
Sb37 0.00000 -0.00709 0.00011
Sb38 -0.00011 0.00007 -0.00006
Sb39 -0.00010 -0.00107 0.00014
Tl1 0.00036 -0.00005 -0.00010
Tl2 0.00017 -0.00001 -0.00008
Tl3 -0.00008 -0.00012 -0.00014
Tl4 -0.00017 -0.00024 -0.00016
Tl5 -0.00003 0.00085 0.00006
Tl6 -0.00004 0.00015 -0.00017
Tl7 -0.00007 -0.00004 0.00005
Tl8 0.00028 0.00016 0.00002
Tl9 0.00022 -0.00019 -0.00001
Tl10 0.00009 -0.00018 -0.00014
Tl11 0.00003 -0.00290 -0.00022
Tl12 -0.00049 0.00001 0.00006
Bi1 -0.00020 0.00050 -0.00011
Bi2 -0.00020 -0.00034 -0.00012
Bi3 -0.00012 0.00060 -0.00001
Bi4 0.00011 0.00128 0.00002
Bi5 0.00020 0.00068 0.00008
Bi6 0.00000 -0.00071 -0.00005
Bi7 0.00015 0.00002 0.00022
Bi8 -0.00042 -0.00004 0.00029
Bi9 -0.00015 -0.00012 -0.00014

Sb31 moved by 0.00000 0.01500 0.00000; energy -502522.502835
Sb1 -0.00006 -0.00024 -0.00005
Sb2 -0.00004 -0.00506 -0.00014
Sb3 -0.00007 -0.00014 -0.00002
Sb4 -0.00011 -0.00005 -0.00006
Sb5 0.00032 -0.00016 0.00020
Sb6 0.00018 0.00098 0.00005
Sb7 0.00011 0.00036 0.00007
Sb8 0.00003 0.00023 0.00005
Sb9 0.00004 0.00004 -0.00003
Sb10 0.00003 -0.00011 0.00004
Sb11 -0.00004 -0.00027 -0.00006
Sb12 -0.00014 -0.00010 0.00005
Sb13 0.00006 -0.00130 0.00004
Sb14 0.00003 -0.00005 0.00007
Sb15 -0.00008 0.00001 0.00013
Sb16 0.00014 0.00147 -0.00001
Sb17 0.00006 0.00032 0.00016
Sb18 0.00006 0.00013 -0.00001
Sb19 0.00005 -0.00005 0.00000
Sb20 0.00005 -0.00004 0.00000
Sb21 -0.00001 -0.00030 -0.00004
Sb22 -0.00011 -0.00046 -0.00008
Sb23 0.00013 -0.00041 -0.00001
Sb24 -0.00005 -0.00004 -0.00003
Sb25 -0.00011 0.00008 -0.00011
Sb26 0.00011 0.00073 0.00002
Sb27 0.00011 0.00038 0.00004
Sb28 -0.00004 0.00004 -0.00003
Sb29 0.00013 0.00005 0.00011
Sb30 0.00023 0.00015 0.00017
Sb31 0.00112 -0.06708 -0.00082
Sb32 -0.00093 0.04923 0.00104
Sb33 -0.00003 0.00014 -0.00008
Sb34 -0.00007 0.01084 -0.00006
Sb35 -0.00006 0.00048 -0.00008
Sb36 -0.00012 0.00153 0.00000
Sb37 -0.00018 0.00717 0.00001
Sb38 -0.00019 0.00001 0.00001
Sb39 -0.00003 0.00110 0.00007
Tl1 0.00044 0.00019 -0.00006
Tl2 0.00016 0.00016 -0.00020
Tl3 -0.00007 -0.00031 -0.00018
Tl4 -0.00014 -0.00011 -0.00022
Tl5 0.00012 -0.00076 0.00020
Tl6 0.00000 0.00005 -0.00025
Tl7 -0.00003 -0.00004 0.00007
Tl8 0.00015 0.00009 0.00008
Tl9 0.00020 -0.00017 0.00000
Tl10 0.00021 0.00013 -0.00010
Tl11 0.00002 0.00310 -0.00007
Tl12 -0.00052 0.00008 0.00005
Bi1 -0.00019 -0.00041 -0.00006
Bi2 -0.00021 0.00011 -0.00004
Bi3 -0.00014 -0.00052 -0.00011
Bi4 -0.00007 -0.00135 0.00000
Bi5 0.00015 -0.00050 0.00015
Bi6 -0.00014 0.00016 -0.00013
Bi7 0.00013 0.00029 0.00022
Bi8 -0.00040 0.00020 0.00016
Bi9 -0.00019 0.00000 -0.00012

Sb31 moved by -0.01473 0.00286 0.00000; energy -502522.502706
Sb1 -0.00011 -0.00007 -0.00008
Sb2 0.00483 -0.00093 -0.00051
Sb3 0.00015 -0.00003 -0.00004
Sb4 -0.00008 0.00000 -0.00002
Sb5 0.00033 -0.00006 0.00062
Sb6 -0.00056 0.00018 -0.00054
Sb7 0.00001 0.00011 -0.00004
Sb8 -0.00005 0.00003 0.00009
Sb9 0.00002 -0.00004 -0.00002
Sb10 -0.00004 -0.00015 0.00007
Sb11 -0.00605 -0.00005 0.00311
Sb12 0.00002 -0.00002 0.00003
Sb13 -0.00010 -0.00025 0.00020
Sb14 -0.00005 0.00000 0.00002
Sb15 0.00002 0.00006 0.00014
Sb16 -0.00086 0.00025 0.00044
Sb17 -0.00015 0.00005 0.00022
Sb18 -0.00001 0.00007 -0.00003
Sb19 0.00002 -0.00011 0.00002
Sb20 0.00010 -0.00004 0.00004
Sb21 0.00026 -0.00007 -0.00001
Sb22 0.00042 -0.00006 -0.00001
Sb23 0.00064 -0.00014 0.00058
Sb24 0.00001 0.00000 0.00004
Sb25 -0.00011 0.00010 -0.00016
Sb26 -0.00042 0.00011 0.00031
Sb27 -0.00028 0.00009 0.00003
Sb28 -0.00012 -0.00002 0.00003
Sb29 0.00003 0.00002 0.00010
Sb30 0.00018 0.00013 0.00024
Sb31 0.08168 -0.01334 -0.00162
Sb32 -0.02649 0.00982 0.02459
Sb33 -0.00008 0.00014 -0.00022
Sb34 -0.00489 0.00206 0.00458
Sb35 0.00004 0.00007 -0.00222
Sb36 -0.00633 0.00027 -0.00366
Sb37 -0.03828 0.00149 -0.02584
Sb38 0.00003 0.00004 -0.00010
Sb39 0.00047 0.00026 -0.00107
Tl1 0.00071 0.00008 0.00033
Tl2 -0.00009 0.00013 0.00006
Tl3 0.00006 -0.00024 -0.00035
Tl4 -0.00016 -0.00022 -0.00024
Tl5 -0.00190 -0.00007 -0.00128
Tl6 -0.00001 0.00009 -0.00045
Tl7 -0.00001 -0.00001 0.00013
Tl8 0.00014 0.00011 -0.00002
Tl9 0.00014 -0.00017 -0.00008
Tl10 0.00021 -0.00005 -0.00013
Tl11 0.00138 0.00067 -0.00268
Tl12 -0.00030 0.00008 -0.00040
Bi1 0.00000 -0.00005 0.00004
Bi2 0.00081 -0.00009 0.00057
Bi3 0.00019 -0.00009 -0.00027
Bi4 -0.00401 -0.00025 0.00338
Bi5 -0.00079 0.00000 0.00116
Bi6 0.00004 -0.00015 0.00034
Bi7 -0.00002 0.00017 0.00038
Bi8 -0.00033 0.00013 0.00041
Bi9 -0.00026 -0.00005 -0.00020

Sb31 moved by 0.01473 -0.00286 0.00000; energy -502522.502669
Sb1 -0.00001 0.00002 0.00005
Sb2 -0.00465 0.00095 0.00044
Sb3 -0.00019 -0.00003 0.00000
Sb4 -0.00018 -0.00001 -0.00006
Sb5 0.00031 0.00009 -0.00032
Sb6 0.00084 -0.00026 0.00048
Sb7 0.00021 -0.00010 0.00012
Sb8 0.00006 0.00003 -0.00006
Sb9 0.00004 -0.00001 0.00001
Sb10 0.00009 -0.00017 0.00000
Sb11 0.00579 0.00005 -0.00303
Sb12 -0.00021 0.00003 0.00000
Sb13 0.00007 0.00029 -0.00016
Sb14 0.00005 0.00005 0.00010
Sb15 -0.00011 0.00003 0.00013
Sb16 0.00115 -0.00031 -0.00044
Sb17 0.00019 -0.00004 -0.00001
Sb18 0.00012 -0.00003 -0.00002
Sb19 0.00006 -0.00008 -0.00005
Sb20 -0.00010 0.00000 -0.00007
Sb21 -0.00031 0.00002 -0.00004
Sb22 -0.00052 0.00006 -0.00008
Sb23 -0.00048 0.00027 -0.00057
Sb24 -0.00011 0.00002 -0.00005
Sb25 -0.00004 0.00009 -0.00003
Sb26 0.00067 -0.00015 -0.00024
Sb27 0.00045 -0.00006 0.00003
Sb28 0.00008 -0.00003 -0.00004
Sb29 0.00022 -0.00001 0.00005
Sb30 0.00025 0.00015 0.00009
Sb31 -0.08370 0.01266 -0.00017
Sb32 0.02637 -0.00928 -0.02422
Sb33 0.00007 0.00018 0.00012
Sb34 0.00484 -0.00214 -0.00449
Sb35 -0.00032 -0.00006 0.00204
Sb36 0.00607 -0.00034 0.00345
Sb37 0.04046 -0.00134 0.02759
Sb38 -0.00034 0.00004 0.00005
Sb39 -0.00060 -0.00023 0.00128
Tl1 0.00007 0.00005 -0.00046
Tl2 0.00042 0.00001 -0.00033
Tl3 -0.00021 -0.00019 0.00002
Tl4 -0.00015 -0.00013 -0.00017
Tl5 0.00192 0.00015 0.00146
Tl6 -0.00002 0.00010 0.00002
Tl7 -0.00009 -0.00006 0.00000
Tl8 0.00028 0.00014 0.00012
Tl9 0.00027 -0.00019 0.00006
Tl10 0.00009 0.00000 -0.00013
Tl11 -0.00124 -0.00047 0.00248
Tl12 -0.00070 0.00001 0.00051
Bi1 -0.00038 0.00014 -0.00022
Bi2 -0.00118 -0.00014 -0.00069
Bi3 -0.00046 0.00017 0.00015
Bi4 0.00418 0.00018 -0.00337
Bi5 0.00113 0.00018 -0.00094
Bi6 -0.00021 -0.00039 -0.00050
Bi7 0.00030 0.00014 0.00007
Bi8 -0.00050 0.00004 0.00005
Bi9 -0.00008 -0.00007 -0.00005

Sb31 moved by -0.00180 0.00083 -0.01487; energy -502522.502729
Sb1 -0.00006 -0.00004 0.00010
Sb2 -0.00044 -0.00028 0.00176
Sb3 0.00002 -0.00004 0.00003
Sb4 -0.00008 0.00002 -0.00006
Sb5 0.00058 -0.00002 0.00073
Sb6 0.00047 0.00009 -0.00070
Sb7 0.00033 0.00010 -0.00003
Sb8 0.00006 0.00004 -0.00002
Sb9 -0.00001 0.00001 -0.00006
Sb10 0.00010 -0.00018 0.00020
Sb11 0.00088 0.00004 0.00792
Sb12 -0.00013 0.00000 -0.00011
Sb13 0.00043 0.00002 0.00144
Sb14 0.00007 0.00000 0.00015
Sb15 -0.00006 0.00000 0.00014
Sb16 -0.00022 0.00010 -0.00098
Sb17 -0.00009 -0.00002 -0.00001
Sb18 0.00011 0.00002 -0.00013
Sb19 0.00008 -0.00008 0.00001
Sb20 -0.00008 0.00000 0.00002
Sb21 0.00004 -0.00003 0.00013
Sb22 0.00014 0.00000 0.00039
Sb23 0.00056 -0.00001 0.00136
Sb24 -0.00007 0.00003 -0.00003
Sb25 -0.00003 0.00007 -0.00005
Sb26 0.00023 0.00000 -0.00019
Sb27 0.00000 0.00007 -0.00020
Sb28 -0.00018 -0.00004 -0.00003
Sb29 0.00008 -0.00003 0.00008
Sb30 0.00016 0.00018 0.00030
Sb31 0.00921 -0.00351 0.08203
Sb32 0.01834 0.00252 -0.04966
Sb33 0.00007 0.00015 -0.00024
Sb34 0.00218 0.00061 -0.00500
Sb35 -0.00110 0.00003 -0.00390
Sb36 -0.00266 0.00005 -0.00295
Sb37 -0.02823 0.00035 -0.02927
Sb38 -0.00020 0.00000 -0.00022
Sb39 -0.00021 0.00011 -0.00212
Tl1 0.00021 0.00005 0.00057
Tl2 -0.00026 0.00008 0.00002
Tl3 -0.00007 -0.00021 -0.00030
Tl4 -0.00035 -0.00019 0.00038
Tl5 -0.00138 -0.00004 -0.00017
Tl6 0.00004 0.00011 -0.00020
Tl7 0.00010 -0.00002 0.00004
Tl8 0.00025 0.00011 -0.00008
Tl9 0.00010 -0.00015 -0.00002
Tl10 0.00002 -0.00004 -0.00019
Tl11 -0.00090 0.00016 -0.00706
Tl12 -0.00051 0.00012 -0.00052
Bi1 0.00006 -0.00006 0.00014
Bi2 0.00036 -0.00018 -0.00029
Bi3 -0.00055 0.00001 0.00003
Bi4 0.00157 -0.00009 0.00732
Bi5 0.00058 0.00009 -0.00032
Bi6 0.00101 -0.00026 -0.00069
Bi7 0.00008 0.00015 0.00050
Bi8 -0.00049 0.00011 0.00040
Bi9 -0.00019 -0.00007 -0.00038

Sb31 moved by 0.00180 -0.00083 0.01487; energy -502522.502657
Sb1 -0.00007 -0.00001 -0.00013
Sb2 0.00061 0.00031 -0.00180
Sb3 -0.00006 -0.00001 -0.00006
Sb4 -0.00018 -0.00004 -0.00002
Sb5 0.00006 0.00005 -0.00042
Sb6 -0.00020 -0.00017 0.00064
Sb7 -0.00011 -0.00008 0.00011
Sb8 -0.00004 0.00003 0.00004
Sb9 0.00006 -0.00005 0.00005
Sb10 -0.00004 -0.00014 -0.00014
Sb11 -0.00106 -0.00005 -0.00798
Sb12 -0.00007 0.00000 0.00014
Sb13 -0.00046 0.00002 -0.00140
Sb14 -0.00006 0.00005 -0.00003
Sb15 -0.00003 0.00008 0.00012
Sb16 0.00052 -0.00017 0.00097
Sb17 0.00014 0.00003 0.00021
Sb18 -0.00001 0.00001 0.00008
Sb19 0.00000 -0.00011 -0.00003
Sb20 0.00007 -0.00004 -0.00005
Sb21 -0.00010 -0.00002 -0.00017
Sb22 -0.00024 0.00000 -0.00048
Sb23 -0.00041 0.00013 -0.00133
Sb24 -0.00004 -0.00001 0.00003
Sb25 -0.00012 0.00012 -0.00013
Sb26 0.00002 -0.00005 0.00026
Sb27 0.00016 -0.00003 0.00025
Sb28 0.00013 -0.00001 0.00002
Sb29 0.00017 0.00003 0.00007
Sb30 0.00027 0.00010 0.00003
Sb31 -0.00962 0.00362 -0.08267
Sb32 -0.01913 -0.00270 0.04997
Sb33 -0.00009 0.00017 0.00014
Sb34 -0.00218 -0.00071 0.00505
Sb35 0.00079 -0.00003 0.00375
Sb36 0.00234 -0.00012 0.00272
Sb37 0.02954 -0.00027 0.03004
Sb38 -0.00011 0.00008 0.00016
Sb39 0.00013 -0.00008 0.00240
Tl1 0.00058 0.00009 -0.00070
Tl2 0.00059 0.00007 -0.00028
Tl3 -0.00008 -0.00022 -0.00002
Tl4 0.00002 -0.00016 -0.00078
Tl5 0.00142 0.00012 0.00039
Tl6 -0.00007 0.00009 -0.00023
Tl7 -0.00020 -0.00005 0.00009
Tl8 0.00018 0.00015 0.00018
Tl9 0.00032 -0.00020 0.00001
Tl10 0.00028 -0.00001 -0.00007
Tl11 0.00094 0.00006 0.00670
Tl12 -0.00049 -0.00003 0.00061
Bi1 -0.00046 0.00016 -0.00029
Bi2 -0.00071 -0.00005 0.00017
Bi3 0.00028 0.00007 -0.00014
Bi4 -0.00152 0.00003 -0.00732
Bi5 -0.00018 0.00009 0.00057
Bi6 -0.00118 -0.00029 0.00054
Bi7 0.00020 0.00016 -0.00005
Bi8 -0.00034 0.00005 0.00005
Bi9 -0.00015 -0.00004 0.00013

Sb32 moved by 0.00000 -0.01500 0.00000; energy -502522.502866
Sb1 -0.00006 -0.00037 0.00002
Sb2 0.00004 -0.00978 -0.00015
Sb3 -0.00009 -0.00013 -0.00003
Sb4 -0.00013 -0.00005 -0.00007
Sb5 0.00036 0.00008 0.00019
Sb6 0.00010 0.00026 0.00003
Sb7 0.00013 0.00027 0.00004
Sb8 0.00002 0.00015 0.00004
Sb9 0.00006 0.00003 -0.00002
Sb10 0.00002 -0.00013 0.00004
Sb11 0.00024 -0.00628 0.00005
Sb12 -0.00014 -0.00021 0.00002
Sb13 -0.00005 -0.00216 -0.00005
Sb14 0.00003 -0.00009 0.00005
Sb15 -0.00008 -0.00001 0.00015
Sb16 0.00018 0.00283 -0.00001
Sb17 0.00004 0.00045 0.00017
Sb18 0.00007 0.00016 -0.00005
Sb19 0.00003 -0.00006 0.00000
Sb20 0.00002 0.00002 -0.00003
Sb21 -0.00004 -0.00027 -0.00004
Sb22 -0.00009 -0.00068 -0.00009
Sb23 0.00012 -0.00045 0.00002
Sb24 -0.00004 -0.00007 -0.00004
Sb25 -0.00009 0.00006 -0.00010
Sb26 0.00012 0.00084 0.00003
Sb27 0.00015 0.00031 0.00008
Sb28 -0.00003 0.00007 0.00001
Sb29 0.00013 0.00004 0.00011
Sb30 0.00023 0.00016 0.00016
Sb31 0.00094 -0.04925 -0.00086
Sb32 -0.00092 0.06368 0.00074
Sb33 0.00000 0.00011 -0.00006
Sb34 -0.00011 0.00417 0.00018
Sb35 -0.00019 0.00012 -0.00011
Sb36 -0.00013 0.00069 -0.00001
Sb37 -0.00013 -0.00004 -0.00003
Sb38 -0.00017 0.00002 0.00001
Sb39 -0.00004 0.00065 0.00010
Tl1 0.00041 -0.00014 -0.00003
Tl2 0.00014 0.00013 -0.00014
Tl3 -0.00007 -0.00024 -0.00018
Tl4 -0.00016 -0.00030 -0.00020
Tl5 0.00004 -0.00003 0.00013
Tl6 -0.00005 0.00010 -0.00028
Tl7 -0.00005 -0.00003 0.00004
Tl8 0.00020 0.00014 0.00003
Tl9 0.00023 -0.00018 -0.00002
Tl10 0.00015 0.00010 -0.00014
Tl11 0.00000 -0.00135 -0.00001
Tl12 -0.00047 0.00003 0.00001
Bi1 -0.00020 -0.00051 -0.00006
Bi2 -0.00013 -0.00023 0.00002
Bi3 -0.00014 -0.00114 -0.00003
Bi4 -0.00003 -0.00059 0.00001
Bi5 0.00016 -0.00060 0.00016
Bi6 -0.00002 -0.00043 -0.00014
Bi7 0.00016 0.00013 0.00021
Bi8 -0.00048 0.00005 0.00026
Bi9 -0.00020 -0.00004 -0.00012

Sb32 moved by 0.00000 0.01500 0.00000; energy -502522.502808
Sb1 -0.00006 0.00033 -0.00005
Sb2 0.00008 0.00981 0.00003
Sb3 0.00006 0.00007 0.00000
Sb4 -0.00013 0.00004 -0.00001
Sb5 0.00027 -0.00005 0.00008
Sb6 0.00020 -0.00034 -0.00009
Sb7 0.00009 -0.00026 0.00004
Sb8 0.00000 -0.00009 -0.00001
Sb9 0.00000 -0.00008 0.00000
Sb10 0.00003 -0.00019 0.00002
Sb11 -0.00019 0.00626 -0.00002
Sb12 -0.00006 0.00021 0.00001
Sb13 -0.00002 0.00221 0.00007
Sb14 -0.00002 0.00014 0.00007
Sb15 -0.00001 0.00009 0.00012
Sb16 0.00011 -0.00289 0.00000
Sb17 0.00000 -0.00044 0.00004
Sb18 0.00003 -0.00013 -0.00001
Sb19 0.00005 -0.00013 -0.00003
Sb20 -0.00002 -0.00006 0.00000
Sb21 -0.00001 0.00022 -0.00001
Sb22 -0.00002 0.00067 0.00002
Sb23 0.00006 0.00058 0.00006
Sb24 -0.00007 0.00009 0.00004
Sb25 -0.00007 0.00012 -0.00009
Sb26 0.00013 -0.00088 0.00004
Sb27 0.00002 -0.00028 -0.00002
Sb28 -0.00002 -0.00011 -0.00002
Sb29 0.00012 -0.00004 0.00003
Sb30 0.00019 0.00012 0.00017
Sb31 0.00060 0.04919 -0.00061
Sb32 -0.00056 -0.06365 0.00067
Sb33 -0.00001 0.00022 -0.00004
Sb34 -0.00005 -0.00428 0.00014
Sb35 -0.00022 -0.00012 -0.00007
Sb36 -0.00013 -0.00076 -0.00017
Sb37 0.00011 0.00012 0.00021
Sb38 -0.00013 0.00006 -0.00006
Sb39 -0.00008 -0.00063 0.00001
Tl1 0.00040 0.00027 -0.00011
Tl2 0.00019 0.00002 -0.00014
Tl3 -0.00009 -0.00019 -0.00013
Tl4 -0.00015 -0.00005 -0.00020
Tl5 0.00003 0.00012 0.00008
Tl6 0.00001 0.00010 -0.00014
Tl7 -0.00005 -0.00004 0.00009
Tl8 0.00023 0.00012 0.00007
Tl9 0.00019 -0.00017 0.00001
Tl10 0.00015 -0.00015 -0.00011
Tl11 0.00004 0.00155 -0.00011
Tl12 -0.00054 0.00006 0.00011
Bi1 -0.00019 0.00061 -0.00009
Bi2 -0.00025 0.00000 -0.00015
Bi3 -0.00013 0.00122 -0.00008
Bi4 0.00013 0.00051 0.00004
Bi5 0.00020 0.00079 0.00005
Bi6 -0.00012 -0.00012 -0.00004
Bi7 0.00012 0.00018 0.00022
Bi8 -0.00034 0.00011 0.00018
Bi9 -0.00014 -0.00007 -0.00012

Sb32 moved by -0.01473 0.00286 0.00000; energy -502522.502682
Sb1 -0.00015 0.00002 0.00004
Sb2 -0.00625 0.00191 0.00209
Sb3 -0.00013 -0.00005 0.00005
Sb4 -0.00021 -0.00003 -0.00008
Sb5 0.00039 0.00008 0.00012
Sb6 0.00092 -0.00007 0.00028
Sb7 0.00062 0.00000 0.00013
Sb8 0.00006 0.00003 0.00000
Sb9 0.00005 0.00001 0.00003
Sb10 0.00008 -0.00015 0.00014
Sb11 -0.03525 0.00136 -0.02237
Sb12 -0.00041 0.00001 0.00000
Sb13 -0.00734 0.00052 -0.00174
Sb14 -0.00003 0.00001 0.00014
Sb15 -0.00005 0.00001 0.00009
Sb16 0.00270 -0.00060 0.00007
Sb17 0.00015 -0.00006 0.00006
Sb18 0.00009 0.00003 -0.00002
Sb19 0.00014 -0.00007 0.00001
Sb20 -0.00013 -0.00001 0.00005
Sb21 -0.00042 -0.00001 -0.00011
Sb22 -0.00112 0.00015 -0.00022
Sb23 0.00190 0.00019 -0.00072
Sb24 -0.00021 0.00002 -0.00016
Sb25 -0.00005 0.00007 -0.00003
Sb26 0.00048 -0.00020 -0.00028
Sb27 0.00037 -0.00001 0.00005
Sb28 0.00016 -0.00003 0.00003
Sb29 0.00013 0.00001 0.00005
Sb30 0.00027 0.00018 0.00017
Sb31 -0.02629 0.00924 0.02172
Sb32 0.08578 -0.01200 -0.00271
Sb33 -0.00009 0.00017 -0.00013
Sb34 0.00110 -0.00088 0.00216
Sb35 -0.00725 -0.00009 0.00317
Sb36 0.00243 -0.00011 -0.00098
Sb37 -0.00871 -0.00004 0.00316
Sb38 -0.00026 0.00000 -0.00007
Sb39 -0.00013 -0.00019 -0.00095
Tl1 -0.00237 0.00007 -0.00163
Tl2 -0.00049 0.00012 -0.00070
Tl3 -0.00017 -0.00018 -0.00021
Tl4 -0.00011 -0.00015 -0.00013
Tl5 0.00095 0.00001 -0.00067
Tl6 0.00002 0.00010 0.00003
Tl7 0.00002 -0.00005 -0.00001
Tl8 0.00018 0.00010 0.00007
Tl9 0.00018 -0.00018 -0.00001
Tl10 0.00012 -0.00006 -0.00025
Tl11 -0.00011 0.00040 0.00286
Tl12 -0.00082 0.00006 0.00003
Bi1 -0.00079 0.00012 0.00037
Bi2 -0.00054 -0.00022 -0.00007
Bi3 -0.00077 0.00026 -0.00043
Bi4 0.00044 0.00009 -0.00258
Bi5 0.00039 0.00020 -0.00017
Bi6 0.00074 -0.00024 -0.00015
Bi7 0.00019 0.00015 0.00039
Bi8 -0.00033 0.00008 0.00027
Bi9 -0.00005 -0.00008 -0.00023

Sb32 moved by 0.01473 -0.00286 0.00000; energy -502522.502662
Sb1 0.00003 -0.00006 -0.00007
Sb2 0.00642 -0.00185 -0.00214
Sb3 0.00010 -0.00001 -0.00008
Sb4 -0.00005 0.00001 0.00000
Sb5 0.00025 -0.00005 0.00018
Sb6 -0.00065 -0.00001 -0.00034
Sb7 -0.00041 0.00001 -0.00005
Sb8 -0.00004 0.00003 0.00002
Sb9 0.00001 -0.00005 -0.00005
Sb10 -0.00002 -0.00017 -0.00008
Sb11 0.03311 -0.00141 0.02090
Sb12 0.00022 0.00000 0.00003
Sb13 0.00744 -0.00047 0.00180
Sb14 0.00004 0.00004 -0.00002
Sb15 -0.00004 0.00008 0.00018
Sb16 -0.00245 0.00052 -0.00008
Sb17 -0.00011 0.00007 0.00015
Sb18 0.00001 0.00001 -0.00003
Sb19 -0.00007 -0.00012 -0.00003
Sb20 0.00013 -0.00004 -0.00007
Sb21 0.00037 -0.00004 0.00006
Sb22 0.00103 -0.00015 0.00015
Sb23 -0.00180 -0.00006 0.00074
Sb24 0.00010 0.00000 0.00016
Sb25 -0.00011 0.00012 -0.00015
Sb26 -0.00023 0.00015 0.00036
Sb27 -0.00021 0.00004 0.00001
Sb28 -0.00021 -0.00002 -0.00004
Sb29 0.00012 -0.00001 0.00010
Sb30 0.00016 0.00010 0.00017
Sb31 0.02656 -0.00988 -0.02187
Sb32 -0.08416 0.01257 0.00432
Sb33 0.00008 0.00015 0.00003
Sb34 -0.00125 0.00083 -0.00198
Sb35 0.00675 0.00011 -0.00342
Sb36 -0.00266 0.00004 0.00080
Sb37 0.00890 0.00009 -0.00308
Sb38 -0.00005 0.00008 0.00001
Sb39 0.00023 0.00022 0.00129
Tl1 0.00319 0.00007 0.00151
Tl2 0.00084 0.00003 0.00043
Tl3 0.00002 -0.00025 -0.00011
Tl4 -0.00021 -0.00020 -0.00027
Tl5 -0.00089 0.00007 0.00087
Tl6 -0.00005 0.00009 -0.00045
Tl7 -0.00012 -0.00002 0.00014
Tl8 0.00024 0.00015 0.00002
Tl9 0.00024 -0.00018 0.00000
Tl10 0.00017 0.00001 -0.00001
Tl11 0.00018 -0.00020 -0.00306
Tl12 -0.00019 0.00003 0.00008
Bi1 0.00041 -0.00002 -0.00054
Bi2 0.00017 -0.00001 -0.00006
Bi3 0.00051 -0.00018 0.00033
Bi4 -0.00038 -0.00015 0.00264
Bi5 -0.00005 -0.00001 0.00040
Bi6 -0.00094 -0.00031 0.00000
Bi7 0.00010 0.00017 0.00005
Bi8 -0.00050 0.00008 0.00019
Bi9 -0.00029 -0.00003 -0.00002

Sb32 moved by -0.00180 0.00083 -0.01487; energy -502522.502650
Sb1 -0.00010 -0.00001 -0.00023
Sb2 0.00476 0.00053 -0.00531
Sb3 0.00000 0.00001 -0.00003
Sb4 -0.00013 0.00000 -0.00010
Sb5 0.00053 0.00009 -0.00029
Sb6 0.00037 0.00000 0.00026
Sb7 0.00019 -0.00002 0.00029
Sb8 -0.00006 0.00000 0.00007
Sb9 0.00006 -0.00005 0.00005
Sb10 0.00000 -0.00016 0.00000
Sb11 -0.02878 0.00046 -0.02877
Sb12 -0.00003 0.00001 -0.00008
Sb13 -0.00547 0.00017 -0.00302
Sb14 -0.00005 0.00004 -0.00010
Sb15 -0.00005 0.00006 0.00014
Sb16 0.00042 -0.00022 0.00318
Sb17 -0.00006 0.00003 0.00048
Sb18 0.00003 0.00001 0.00008
Sb19 0.00002 -0.00010 0.00003
Sb20 0.00002 -0.00002 -0.00006
Sb21 -0.00011 0.00001 -0.00022
Sb22 -0.00021 0.00002 -0.00052
Sb23 -0.00058 0.00000 -0.00262
Sb24 0.00000 -0.00002 -0.00008
Sb25 -0.00011 0.00010 -0.00009
Sb26 -0.00004 -0.00013 0.00061
Sb27 0.00005 0.00000 0.00013
Sb28 0.00006 -0.00002 0.00017
Sb29 0.00011 0.00003 0.00008
Sb30 0.00023 0.00011 0.00015
Sb31 0.02181 0.00262 -0.05019
Sb32 0.00703 -0.00355 0.08863
Sb33 -0.00003 0.00016 0.00003
Sb34 0.00187 -0.00022 -0.00333
Sb35 0.00127 -0.00003 0.00806
Sb36 -0.00022 -0.00004 -0.00154
Sb37 0.00144 0.00001 0.00844
Sb38 -0.00015 0.00004 0.00008
Sb39 -0.00185 0.00004 -0.00053
Tl1 -0.00091 0.00007 -0.00174
Tl2 -0.00053 0.00017 -0.00035
Tl3 0.00004 -0.00023 -0.00019
Tl4 0.00042 -0.00022 -0.00039
Tl5 -0.00041 0.00007 -0.00115
Tl6 0.00000 0.00007 -0.00005
Tl7 -0.00017 -0.00007 0.00008
Tl8 0.00023 0.00010 0.00013
Tl9 0.00027 -0.00020 -0.00004
Tl10 0.00011 -0.00003 -0.00014
Tl11 0.00081 0.00019 -0.00255
Tl12 -0.00068 0.00000 -0.00004
Bi1 -0.00076 0.00009 -0.00056
Bi2 0.00000 -0.00015 0.00074
Bi3 0.00040 0.00008 -0.00108
Bi4 -0.00032 0.00003 -0.00473
Bi5 0.00006 0.00014 -0.00128
Bi6 -0.00001 -0.00029 -0.00067
Bi7 0.00000 0.00019 0.00012
Bi8 -0.00063 0.00010 0.00008
Bi9 -0.00015 -0.00007 -0.00002

Sb32 moved by 0.00180 -0.00083 0.01487; energy -502522.502650
Sb1 -0.00002 -0.00003 0.00021
Sb2 -0.00465 -0.00052 0.00537
Sb3 -0.00004 -0.00006 0.00000
Sb4 -0.00013 -0.00002 0.00002
Sb5 0.00010 -0.00006 0.00057
Sb6 -0.00008 -0.00008 -0.00033
Sb7 0.00002 0.00003 -0.00022
Sb8 0.00008 0.00006 -0.00005
Sb9 -0.00001 0.00001 -0.00007
Sb10 0.00006 -0.00015 0.00006
Sb11 0.02736 -0.00048 0.02808
Sb12 -0.00016 -0.00001 0.00011
Sb13 0.00554 -0.00013 0.00312
Sb14 0.00006 0.00001 0.00022
Sb15 -0.00004 0.00002 0.00013
Sb16 -0.00016 0.00016 -0.00323
Sb17 0.00010 -0.00002 -0.00028
Sb18 0.00007 0.00002 -0.00013
Sb19 0.00006 -0.00009 -0.00005
Sb20 -0.00003 -0.00003 0.00003
Sb21 0.00007 -0.00005 0.00017
Sb22 0.00011 -0.00002 0.00044
Sb23 0.00075 0.00012 0.00280
Sb24 -0.00010 0.00004 0.00008
Sb25 -0.00004 0.00008 -0.00009
Sb26 0.00027 0.00008 -0.00056
Sb27 0.00011 0.00003 -0.00008
Sb28 -0.00011 -0.00003 -0.00018
Sb29 0.00014 -0.00003 0.00007
Sb30 0.00020 0.00016 0.00018
Sb31 -0.02090 -0.00248 0.05009
Sb32 -0.00668 0.00341 -0.08818
Sb33 0.00002 0.00016 -0.00012
Sb34 -0.00205 0.00010 0.00353
Sb35 -0.00152 0.00003 -0.00815
Sb36 -0.00002 -0.00003 0.00135
Sb37 -0.00146 0.00006 -0.00819
Sb38 -0.00017 0.00003 -0.00014
Sb39 0.00187 -0.00001 0.00079
Tl1 0.00175 0.00006 0.00162
Tl2 0.00086 -0.00003 0.00008
Tl3 -0.00020 -0.00020 -0.00013
Tl4 -0.00073 -0.00013 -0.00002
Tl5 0.00044 0.00002 0.00136
Tl6 -0.00003 0.00013 -0.00037
Tl7 0.00007 0.00000 0.00005
Tl8 0.00020 0.00016 -0.00003
Tl9 0.00015 -0.00016 0.00004
Tl10 0.00018 -0.00002 -0.00011
Tl11 -0.00074 0.00001 0.00235
Tl12 -0.00033 0.00009 0.00014
Bi1 0.00038 0.00001 0.00040
Bi2 -0.00038 -0.00008 -0.00088
Bi3 -0.00066 0.00000 0.00099
Bi4 0.00035 -0.00010 0.00469
Bi5 0.00029 0.00004 0.00149
Bi6 -0.00017 -0.00025 0.00049
Bi7 0.00029 0.00012 0.00031
Bi8 -0.00019 0.00006 0.00037
Bi9 -0.00018 -0.00004 -0.00023

Sb33 moved by 0.00000 -0.01500 0.00000; energy -502522.502844
Sb1 -0.00007 -0.00039 -0.00001
Sb2 0.00009 -0.00003 -0.00009
Sb3 -0.00007 -0.00084 -0.00001
Sb4 -0.00012 -0.00941 0.00009
Sb5 0.00035 -0.00006 0.00021
Sb6 0.00017 0.00007 -0.00002
Sb7 0.00012 0.00029 0.00005
Sb8 -0.00002 0.00065 -0.00001
Sb9 0.00003 0.00048 -0.00005
Sb10 0.00084 -0.05123 -0.00101
Sb11 -0.00008 0.00000 -0.00005
Sb12 -0.00015 -0.00025 0.00004
Sb13 -0.00003 0.00001 0.00002
Sb14 0.00004 -0.00069 0.00005
Sb15 -0.00006 -0.00052 0.00017
Sb16 0.00016 0.00001 0.00003
Sb17 0.00005 0.00010 0.00009
Sb18 0.00011 0.00053 0.00000
Sb19 -0.00002 0.00118 0.00003
Sb20 0.00022 -0.00653 0.00011
Sb21 -0.00002 -0.00038 -0.00002
Sb22 -0.00009 -0.00011 -0.00003
Sb23 0.00004 -0.00002 0.00007
Sb24 -0.00004 -0.00132 0.00007
Sb25 -0.00013 -0.00163 -0.00016
Sb26 0.00013 0.00005 0.00000
Sb27 0.00009 0.00028 -0.00001
Sb28 0.00000 0.00057 -0.00002
Sb29 0.00022 0.00445 0.00006
Sb30 0.00019 0.00001 0.00014
Sb31 0.00004 -0.00001 0.00025
Sb32 0.00001 -0.00005 -0.00014
Sb33 -0.00100 0.06276 0.00087
Sb34 -0.00005 0.00001 0.00010
Sb35 -0.00014 -0.00001 -0.00003
Sb36 -0.00011 -0.00003 -0.00010
Sb37 -0.00001 0.00002 0.00012
Sb38 -0.00022 0.00064 0.00002
Sb39 -0.00003 0.00006 0.00005
Tl1 0.00045 0.00016 -0.00008
Tl2 0.00019 0.00005 -0.00015
Tl3 -0.00006 -0.00014 -0.00013
Tl4 -0.00018 -0.00017 -0.00021
Tl5 0.00001 0.00002 0.00011
Tl6 -0.00003 0.00008 -0.00025
Tl7 -0.00005 0.00083 0.00002
Tl8 0.00022 0.00018 0.00004
Tl9 0.00020 -0.00017 -0.00008
Tl10 0.00011 -0.00009 -0.00013
Tl11 0.00005 0.00010 -0.00010
Tl12 -0.00050 0.00020 0.00005
Bi1 -0.00023 -0.00010 -0.00010
Bi2 -0.00010 -0.00010 -0.00006
Bi3 -0.00012 -0.00003 -0.00006
Bi4 0.00003 -0.00001 -0.00005
Bi5 0.00016 0.00004 0.00008
Bi6 -0.00014 -0.00028 0.00002
Bi7 0.00023 -0.00016 0.00020
Bi8 -0.00053 0.00002 0.00017
Bi9 -0.00014 0.00090 -0.00017

Sb33 moved by 0.00000 0.01500 0.00000; energy -502522.502848
Sb1 -0.00005 0.00035 -0.00002
Sb2 0.00010 0.00006 -0.00002
Sb3 0.00005 0.00078 -0.00002
Sb4 -0.00016 0.00939 -0.00005
Sb5 0.00026 0.00010 0.00014
Sb6 0.00012 -0.00015 -0.00004
Sb7 0.00010 -0.00028 0.00003
Sb8 0.00003 -0.00058 0.00003
Sb9 -0.00001 -0.00052 0.00001
Sb10 0.00085 0.05092 -0.00084
Sb11 -0.00011 -0.00001 -0.00004
Sb12 -0.00005 0.00025 0.00000
Sb13 0.00001 0.00003 -0.00001
Sb14 -0.00003 0.00075 0.00007
Sb15 -0.00003 0.00060 0.00007
Sb16 0.00012 -0.00007 -0.00001
Sb17 0.00000 -0.00009 0.00012
Sb18 0.00000 -0.00050 -0.00005
Sb19 0.00014 -0.00137 -0.00004
Sb20 -0.00001 0.00648 -0.00001
Sb21 -0.00003 0.00033 -0.00003
Sb22 0.00000 0.00011 -0.00006
Sb23 0.00008 0.00015 -0.00005
Sb24 -0.00008 0.00134 -0.00006
Sb25 0.00001 0.00181 0.00000
Sb26 0.00011 -0.00010 0.00007
Sb27 0.00007 -0.00025 0.00007
Sb28 -0.00006 -0.00061 0.00001
Sb29 0.00002 -0.00445 0.00006
Sb30 0.00023 0.00026 0.00024
Sb31 0.00007 -0.00006 0.00027
Sb32 0.00000 0.00006 -0.00014
Sb33 -0.00075 -0.06245 0.00095
Sb34 -0.00002 -0.00011 0.00009
Sb35 -0.00016 0.00001 -0.00011
Sb36 -0.00012 -0.00005 -0.00006
Sb37 0.00002 0.00006 0.00010
Sb38 -0.00014 -0.00056 -0.00014
Sb39 -0.00010 -0.00003 0.00013
Tl1 0.00035 -0.00002 -0.00009
Tl2 0.00014 0.00009 -0.00012
Tl3 -0.00012 -0.00029 -0.00020
Tl4 -0.00014 -0.00018 -0.00019
Tl5 0.00005 0.00007 0.00009
Tl6 -0.00001 0.00012 -0.00018
Tl7 -0.00009 -0.00090 -0.00002
Tl8 0.00021 0.00008 0.00004
Tl9 0.00023 -0.00018 0.00007
Tl10 0.00019 0.00004 -0.00013
Tl11 0.00002 0.00010 -0.00015
Tl12 -0.00050 -0.00011 0.00004
Bi1 -0.00017 0.00020 -0.00008
Bi2 -0.00029 -0.00013 -0.00007
Bi3 -0.00014 0.00010 -0.00007
Bi4 0.00003 -0.00006 0.00000
Bi5 0.00019 0.00014 0.00017
Bi6 -0.00003 -0.00026 -0.00018
Bi7 0.00010 0.00047 0.00024
Bi8 -0.00028 0.00014 0.00031
Bi9 -0.00022 -0.00101 -0.00016

Sb33 moved by -0.01473 0.00286 0.00000; energy -502522.502706
Sb1 -0.00055 0.00006 -0.00006
Sb2 0.00005 0.00002 -0.00003
Sb3 -0.00072 0.00012 -0.00054
Sb4 -0.00474 0.00180 0.00458
Sb5 -0.00033 0.00008 0.00210
Sb6 0.00034 -0.00009 -0.00004
Sb7 0.00051 -0.00007 0.00018
Sb8 0.00042 -0.00006 0.00027
Sb9 0.00093 -0.00021 0.00075
Sb10 -0.02893 0.00933 0.02420
Sb11 -0.00009 0.00003 0.00002
Sb12 -0.00034 0.00004 0.00007
Sb13 0.00002 -0.00001 -0.00005
Sb14 -0.00083 0.00019 0.00007
Sb15 0.00102 0.00015 -0.00055
Sb16 0.00015 -0.00002 0.00007
Sb17 0.00019 -0.00004 0.00009
Sb18 0.00051 -0.00004 0.00003
Sb19 -0.00007 -0.00039 0.00038
Sb20 -0.03256 0.00128 -0.02527
Sb21 -0.00024 0.00002 -0.00016
Sb22 -0.00021 0.00005 -0.00015
Sb23 -0.00007 0.00007 0.00006
Sb24 -0.00117 0.00025 0.00054
Sb25 -0.00729 0.00050 -0.00419
Sb26 0.00019 -0.00003 0.00003
Sb27 0.00018 -0.00002 -0.00001
Sb28 0.00076 -0.00018 -0.00035
Sb29 0.00510 -0.00082 -0.00083
Sb30 0.00021 0.00007 -0.00108
Sb31 -0.00001 -0.00001 0.00035
Sb32 -0.00008 0.00003 -0.00015
Sb33 0.08223 -0.01154 0.00141
Sb34 0.00002 -0.00006 0.00012
Sb35 -0.00008 -0.00004 -0.00021
Sb36 -0.00020 0.00003 -0.00011
Sb37 -0.00002 -0.00002 0.00004
Sb38 -0.00524 -0.00005 0.00281
Sb39 0.00009 0.00003 0.00013
Tl1 0.00041 -0.00004 -0.00023
Tl2 0.00019 0.00011 -0.00001
Tl3 0.00030 -0.00023 -0.00016
Tl4 -0.00003 -0.00015 -0.00019
Tl5 -0.00007 0.00004 0.00020
Tl6 -0.00034 0.00009 -0.00050
Tl7 -0.00320 -0.00016 -0.00646
Tl8 0.00047 0.00015 0.00018
Tl9 0.00048 -0.00016 0.00200
Tl10 0.00024 -0.00001 -0.00008
Tl11 -0.00004 0.00008 -0.00025
Tl12 -0.00061 0.00003 0.00027
Bi1 -0.00038 0.00007 -0.00007
Bi2 0.00012 -0.00017 -0.00003
Bi3 -0.00019 0.00006 -0.00004
Bi4 0.00014 -0.00003 0.00008
Bi5 0.00008 0.00016 0.00000
Bi6 -0.00010 -0.00031 0.00014
Bi7 0.00011 0.00015 -0.00021
Bi8 -0.00129 0.00010 -0.00072
Bi9 -0.00543 -0.00025 0.00158

Sb33 moved by 0.01473 -0.00286 0.00000; energy -502522.502690
Sb1 0.00042 -0.00010 0.00004
Sb2 0.00014 0.00001 -0.00007
Sb3 0.00070 -0.00019 0.00050
Sb4 0.00447 -0.00183 -0.00455
Sb5 0.00098 -0.00005 -0.00182
Sb6 -0.00006 0.00001 -0.00003
Sb7 -0.00028 0.00009 -0.00009
Sb8 -0.00041 0.00013 -0.00025
Sb9 -0.00091 0.00017 -0.00077
Sb10 0.02927 -0.01023 -0.02485
Sb11 -0.00011 -0.00004 -0.00011
Sb12 0.00015 -0.00004 -0.00003
Sb13 -0.00003 0.00006 0.00007
Sb14 0.00084 -0.00014 0.00005
Sb15 -0.00112 -0.00007 0.00079
Sb16 0.00013 -0.00005 -0.00005
Sb17 -0.00014 0.00005 0.00012
Sb18 -0.00040 0.00008 -0.00008
Sb19 0.00016 0.00020 -0.00042
Sb20 0.03082 -0.00139 0.02380
Sb21 0.00020 -0.00007 0.00011
Sb22 0.00012 -0.00005 0.00006
Sb23 0.00018 0.00005 -0.00004
Sb24 0.00105 -0.00024 -0.00052
Sb25 0.00716 -0.00032 0.00405
Sb26 0.00006 -0.00001 0.00005
Sb27 -0.00002 0.00005 0.00007
Sb28 -0.00081 0.00014 0.00034
Sb29 -0.00484 0.00084 0.00094
Sb30 0.00019 0.00020 0.00147
Sb31 0.00012 -0.00005 0.00017
Sb32 0.00009 -0.00001 -0.00013
Sb33 -0.08080 0.01251 0.00063
Sb34 -0.00009 -0.00004 0.00008
Sb35 -0.00022 0.00004 0.00008
Sb36 -0.00003 -0.00010 -0.00005
Sb37 0.00003 0.00009 0.00017
Sb38 0.00496 0.00010 -0.00305
Sb39 -0.00022 0.00000 0.00005
Tl1 0.00039 0.00018 0.00007
Tl2 0.00014 0.00004 -0.00027
Tl3 -0.00046 -0.00020 -0.00016
Tl4 -0.00028 -0.00020 -0.00022
Tl5 0.00013 0.00005 0.00000
Tl6 0.00032 0.00010 0.00008
Tl7 0.00323 0.00009 0.00678
Tl8 -0.00006 0.00010 -0.00009
Tl9 -0.00005 -0.00017 -0.00202
Tl10 0.00006 -0.00004 -0.00019
Tl11 0.00011 0.00012 0.00000
Tl12 -0.00039 0.00006 -0.00018
Bi1 -0.00002 0.00003 -0.00011
Bi2 -0.00051 -0.00007 -0.00010
Bi3 -0.00008 0.00002 -0.00009
Bi4 -0.00008 -0.00004 -0.00012
Bi5 0.00028 0.00002 0.00024
Bi6 -0.00008 -0.00024 -0.00029
Bi7 0.00014 0.00016 0.00068
Bi8 0.00050 0.00007 0.00120
Bi9 0.00497 0.00013 -0.00195

Sb33 moved by -0.00180 0.00083 -0.01487; energy -502522.502704
Sb1 -0.00025 0.00003 -0.00025
Sb2 0.00006 0.00000 -0.00003
Sb3 0.00010 0.00002 -0.00084
Sb4 0.00130 0.00054 -0.00390
Sb5 0.00068 0.00023 0.00210
Sb6 0.00015 -0.00003 0.00002
Sb7 0.00026 0.00005 0.00026
Sb8 0.00035 -0.00003 0.00042
Sb9 0.00086 -0.00004 0.00152
Sb10 0.02099 0.00279 -0.04972
Sb11 0.00015 -0.00004 -0.00013
Sb12 -0.00021 0.00000 -0.00008
Sb13 -0.00001 0.00002 0.00001
Sb14 -0.00006 0.00008 -0.00034
Sb15 -0.00045 0.00004 -0.00157
Sb16 0.00011 -0.00003 0.00000
Sb17 -0.00006 -0.00001 0.00006
Sb18 0.00035 -0.00003 0.00033
Sb19 0.00040 -0.00017 0.00155
Sb20 -0.02671 0.00033 -0.03187
Sb21 0.00013 -0.00001 -0.00013
Sb22 0.00004 0.00001 -0.00011
Sb23 0.00010 0.00006 -0.00011
Sb24 -0.00053 0.00010 -0.00082
Sb25 -0.00349 0.00019 -0.00352
Sb26 0.00011 -0.00001 0.00012
Sb27 0.00009 0.00001 0.00015
Sb28 -0.00033 -0.00003 0.00011
Sb29 0.00032 -0.00025 0.00175
Sb30 -0.00158 0.00019 -0.00378
Sb31 -0.00012 0.00000 0.00010
Sb32 -0.00009 0.00001 -0.00006
Sb33 0.01060 -0.00342 0.08280
Sb34 -0.00005 -0.00005 0.00010
Sb35 -0.00029 -0.00001 -0.00004
Sb36 -0.00008 0.00000 -0.00013
Sb37 0.00013 0.00007 0.00012
Sb38 0.00053 0.00004 0.00727
Sb39 -0.00006 -0.00002 0.00021
Tl1 0.00063 0.00003 -0.00007
Tl2 0.00026 0.00008 -0.00029
Tl3 0.00062 -0.00025 0.00030
Tl4 -0.00001 -0.00015 -0.00010
Tl5 0.00004 0.00008 0.00014
Tl6 -0.00015 0.00005 -0.00054
Tl7 -0.00526 -0.00009 -0.00700
Tl8 0.00062 0.00015 0.00012
Tl9 0.00120 -0.00026 -0.00215
Tl10 -0.00003 0.00001 -0.00049
Tl11 -0.00007 0.00007 -0.00016
Tl12 -0.00038 0.00004 0.00027
Bi1 -0.00019 0.00002 -0.00019
Bi2 -0.00021 -0.00013 0.00066
Bi3 -0.00021 0.00001 -0.00011
Bi4 0.00000 -0.00009 -0.00002
Bi5 -0.00001 0.00014 0.00006
Bi6 -0.00011 -0.00029 -0.00004
Bi7 -0.00097 0.00010 0.00089
Bi8 -0.00095 0.00002 -0.00063
Bi9 0.00174 -0.00011 0.00777

Sb33 moved by 0.00180 -0.00083 0.01487; energy -502522.502679
Sb1 0.00013 -0.00007 0.00022
Sb2 0.00013 0.00003 -0.00008
Sb3 -0.00012 -0.00007 0.00081
Sb4 -0.00161 -0.00056 0.00395
Sb5 -0.00003 -0.00020 -0.00179
Sb6 0.00014 -0.00005 -0.00008
Sb7 -0.00003 -0.00003 -0.00018
Sb8 -0.00034 0.00009 -0.00042
Sb9 -0.00083 0.00000 -0.00154
Sb10 -0.02022 -0.00291 0.04934
Sb11 -0.00035 0.00002 0.00005
Sb12 0.00002 0.00001 0.00012
Sb13 -0.00001 0.00002 0.00000
Sb14 0.00006 -0.00003 0.00045
Sb15 0.00032 0.00005 0.00175
Sb16 0.00017 -0.00003 0.00003
Sb17 0.00010 0.00002 0.00015
Sb18 -0.00024 0.00006 -0.00038
Sb19 -0.00031 -0.00002 -0.00159
Sb20 0.02531 -0.00038 0.03105
Sb21 -0.00018 -0.00003 0.00007
Sb22 -0.00014 -0.00001 0.00002
Sb23 0.00001 0.00007 0.00013
Sb24 0.00041 -0.00008 0.00085
Sb25 0.00342 -0.00001 0.00339
Sb26 0.00013 -0.00004 -0.00005
Sb27 0.00007 0.00002 -0.00010
Sb28 0.00028 -0.00001 -0.00013
Sb29 -0.00007 0.00025 -0.00167
Sb30 0.00202 0.00009 0.00413
Sb31 0.00023 -0.00007 0.00042
Sb32 0.00010 0.00001 -0.00022
Sb33 -0.01013 0.00356 -0.08182
Sb34 -0.00002 -0.00005 0.00010
Sb35 -0.00001 0.00001 -0.00009
Sb36 -0.00015 -0.00007 -0.00003
Sb37 -0.00012 0.00001 0.00009
Sb38 -0.00085 0.00003 -0.00734
Sb39 -0.00007 0.00006 -0.00003
Tl1 0.00016 0.00010 -0.00009
Tl2 0.00006 0.00007 0.00003
Tl3 -0.00079 -0.00018 -0.00065
Tl4 -0.00031 -0.00020 -0.00030
Tl5 0.00003 0.00000 0.00006
Tl6 0.00011 0.00015 0.00012
Tl7 0.00537 0.00002 0.00736
Tl8 -0.00020 0.00011 -0.00003
Tl9 -0.00078 -0.00010 0.00212
Tl10 0.00033 -0.00006 0.00024
Tl11 0.00014 0.00013 -0.00010
Tl12 -0.00062 0.00004 -0.00017
Bi1 -0.00021 0.00008 0.00001
Bi2 -0.00018 -0.00010 -0.00081
Bi3 -0.00005 0.00007 -0.00002
Bi4 0.00006 0.00002 -0.00003
Bi5 0.00037 0.00005 0.00019
Bi6 -0.00007 -0.00026 -0.00012
Bi7 0.00126 0.00021 -0.00045
Bi8 0.00014 0.00015 0.00108
Bi9 -0.00206 0.00000 -0.00805

Sb34 moved by 0.00000 -0.01500 0.00000; energy -502522.502776
Sb1 -0.00008 0.00062 -0.00001
Sb2 -0.00062 -0.05175 0.00091
Sb3 0.00001 0.00017 0.00001
Sb4 -0.00010 0.00003 -0.00003
Sb5 0.00031 0.00001 0.00015
Sb6 0.00020 -0.00048 -0.00007
Sb7 0.00009 -0.00053 -0.00001
Sb8 -0.00003 -0.00022 -0.00001
Sb9 -0.00001 -0.00013 0.00000
Sb10 0.00002 -0.00019 0.00003
Sb11 -0.00004 -0.00084 -0.00008
Sb12 -0.00006 0.00060 0.00000
Sb13 -0.00001 0.00131 0.00005
Sb14 0.00004 0.00024 0.00006
Sb15 -0.00002 0.00011 0.00014
Sb16 0.00011 -0.00921 -0.00005
Sb17 0.00002 -0.00137 0.00001
Sb18 0.00005 -0.00028 -0.00002
Sb19 0.00003 -0.00018 -0.00003
Sb20 -0.00003 -0.00008 0.00000
Sb21 0.00000 0.00038 -0.00002
Sb22 -0.00009 0.00156 0.00004
Sb23 0.00001 -0.00752 0.00003
Sb24 -0.00004 0.00011 0.00004
Sb25 -0.00007 0.00018 -0.00010
Sb26 0.00009 -0.00200 -0.00006
Sb27 0.00006 -0.00056 -0.00004
Sb28 -0.00008 -0.00022 0.00000
Sb29 0.00013 -0.00006 0.00004
Sb30 0.00016 0.00011 0.00019
Sb31 0.00011 -0.01092 0.00030
Sb32 0.00001 0.00423 -0.00016
Sb33 0.00000 0.00022 -0.00005
Sb34 0.00071 0.07197 -0.00077
Sb35 -0.00026 0.00028 0.00000
Sb36 -0.00014 -0.00023 -0.00012
Sb37 -0.00003 0.00094 0.00015
Sb38 -0.00014 0.00006 -0.00007
Sb39 -0.00001 -0.00009 0.00006
Tl1 0.00036 0.00023 -0.00007
Tl2 0.00017 0.00007 -0.00011
Tl3 -0.00011 -0.00021 -0.00017
Tl4 -0.00017 -0.00007 -0.00016
Tl5 0.00005 0.00016 0.00012
Tl6 -0.00003 0.00011 -0.00016
Tl7 -0.00005 -0.00003 0.00008
Tl8 0.00021 0.00011 0.00005
Tl9 0.00020 -0.00014 0.00000
Tl10 0.00015 -0.00006 -0.00013
Tl11 0.00000 0.00062 -0.00015
Tl12 -0.00050 0.00003 0.00012
Bi1 -0.00024 0.00036 -0.00004
Bi2 -0.00018 -0.00030 -0.00017
Bi3 -0.00007 0.00411 -0.00001
Bi4 0.00016 -0.00132 -0.00001
Bi5 0.00024 0.00026 0.00005
Bi6 -0.00015 -0.00037 -0.00003
Bi7 0.00013 0.00016 0.00024
Bi8 -0.00037 0.00006 0.00017
Bi9 -0.00010 -0.00007 -0.00011

Sb34 moved by 0.00000 0.01500 0.00000; energy -502522.502774
Sb1 -0.00004 -0.00067 -0.00002
Sb2 -0.00079 0.05177 0.00096
Sb3 -0.00005 -0.00023 -0.00004
Sb4 -0.00016 -0.00005 -0.00005
Sb5 0.00032 0.00003 0.00015
Sb6 0.00010 0.00039 0.00005
Sb7 0.00011 0.00055 0.00008
Sb8 0.00005 0.00029 0.00004
Sb9 0.00007 0.00009 -0.00001
Sb10 0.00004 -0.00013 0.00003
Sb11 -0.00019 0.00082 -0.00006
Sb12 -0.00013 -0.00060 0.00004
Sb13 0.00000 -0.00127 -0.00006
Sb14 -0.00003 -0.00019 0.00006
Sb15 -0.00007 -0.00003 0.00013
Sb16 0.00017 0.00914 0.00002
Sb17 0.00003 0.00139 0.00019
Sb18 0.00005 0.00032 -0.00003
Sb19 0.00004 -0.00001 0.00001
Sb20 0.00003 0.00003 -0.00002
Sb21 -0.00006 -0.00043 -0.00003
Sb22 -0.00003 -0.00156 -0.00014
Sb23 -0.00008 0.00765 -0.00009
Sb24 -0.00006 -0.00010 -0.00004
Sb25 -0.00008 0.00001 -0.00009
Sb26 0.00011 0.00196 0.00011
Sb27 0.00012 0.00059 0.00010
Sb28 0.00003 0.00018 -0.00001
Sb29 0.00012 0.00006 0.00010
Sb30 0.00027 0.00017 0.00014
Sb31 0.00007 0.01085 0.00020
Sb32 0.00012 -0.00422 -0.00032
Sb33 -0.00001 0.00010 -0.00005
Sb34 0.00083 -0.07207 -0.00076
Sb35 -0.00006 -0.00028 -0.00007
Sb36 -0.00007 0.00015 -0.00002
Sb37 0.00005 -0.00086 0.00008
Sb38 -0.00017 0.00002 0.00001
Sb39 -0.00004 0.00012 0.00015
Tl1 0.00044 -0.00010 -0.00009
Tl2 0.00016 0.00008 -0.00015
Tl3 -0.00005 -0.00022 -0.00015
Tl4 -0.00016 -0.00028 -0.00024
Tl5 0.00000 -0.00008 0.00008
Tl6 0.00000 0.00009 -0.00027
Tl7 -0.00004 -0.00004 0.00006
Tl8 0.00021 0.00014 0.00004
Tl9 0.00022 -0.00022 -0.00001
Tl10 0.00015 0.00001 -0.00013
Tl11 0.00006 -0.00042 -0.00009
Tl12 -0.00050 0.00006 -0.00002
Bi1 -0.00015 -0.00027 -0.00012
Bi2 -0.00021 0.00007 0.00005
Bi3 -0.00017 -0.00403 -0.00007
Bi4 -0.00009 0.00125 -0.00006
Bi5 0.00013 -0.00007 0.00020
Bi6 -0.00002 -0.00018 -0.00011
Bi7 0.00015 0.00015 0.00021
Bi8 -0.00045 0.00010 0.00029
Bi9 -0.00023 -0.00005 -0.00014

Sb34 moved by -0.01473 0.00286 0.00000; energy -502522.502675
Sb1 0.00026 -0.00016 0.00020
Sb2 -0.02648 0.01020 0.02289
Sb3 0.00020 -0.00003 0.00001
Sb4 0.00003 0.00001 -0.00002
Sb5 0.00050 0.00001 0.00015
Sb6 0.00174 0.00006 -0.00072
Sb7 -0.00066 0.00011 -0.00059
Sb8 -0.00033 0.00006 -0.00004
Sb9 -0.00009 -0.00005 -0.00002
Sb10 0.00001 -0.00014 0.00003
Sb11 0.00061 0.00019 -0.00105
Sb12 0.00049 -0.00018 -0.00029
Sb13 0.00252 -0.00032 -0.00123
Sb14 0.00009 -0.00001 0.00002
Sb15 0.00003 0.00007 0.00016
Sb16 -0.00561 0.00177 0.00504
Sb17 -0.00061 0.00030 0.00079
Sb18 0.00001 0.00007 -0.00003
Sb19 -0.00001 -0.00005 -0.00004
Sb20 0.00005 -0.00007 -0.00001
Sb21 0.00061 -0.00007 0.00012
Sb22 -0.00019 -0.00034 0.00028
Sb23 -0.03262 0.00158 -0.02082
Sb24 0.00013 -0.00003 -0.00003
Sb25 -0.00012 0.00004 -0.00010
Sb26 -0.00668 0.00037 -0.00453
Sb27 -0.00076 0.00017 0.00002
Sb28 -0.00034 0.00004 0.00008
Sb29 0.00004 0.00001 0.00013
Sb30 0.00011 0.00015 0.00014
Sb31 -0.00479 0.00207 0.00296
Sb32 0.00121 -0.00086 0.00165
Sb33 0.00004 0.00013 -0.00007
Sb34 0.08393 -0.01411 -0.00716
Sb35 0.00112 -0.00005 -0.00037
Sb36 -0.00802 0.00001 0.00273
Sb37 0.00259 -0.00008 -0.00034
Sb38 -0.00017 0.00002 -0.00001
Sb39 -0.00749 -0.00002 0.00255
Tl1 0.00090 0.00004 0.00016
Tl2 0.00024 0.00007 -0.00015
Tl3 -0.00009 -0.00020 -0.00014
Tl4 -0.00004 -0.00017 -0.00022
Tl5 -0.00024 0.00003 -0.00006
Tl6 -0.00010 0.00012 -0.00023
Tl7 -0.00002 -0.00008 0.00007
Tl8 0.00018 0.00015 0.00007
Tl9 0.00017 -0.00019 0.00001
Tl10 0.00021 -0.00002 -0.00016
Tl11 0.00025 -0.00003 -0.00053
Tl12 -0.00055 0.00001 -0.00002
Bi1 0.00058 -0.00006 0.00045
Bi2 -0.00004 -0.00010 0.00048
Bi3 0.00440 -0.00069 -0.00073
Bi4 -0.00612 0.00017 -0.00168
Bi5 -0.00019 0.00008 0.00034
Bi6 -0.00044 -0.00026 -0.00027
Bi7 0.00017 0.00019 0.00016
Bi8 -0.00052 0.00007 0.00008
Bi9 -0.00015 -0.00003 -0.00007

Sb34 moved by 0.01473 -0.00286 0.00000; energy -502522.502667
Sb1 -0.00038 0.00012 -0.00023
Sb2 0.02648 -0.00957 -0.02226
Sb3 -0.00024 -0.00002 -0.00004
Sb4 -0.00029 -0.00003 -0.00006
Sb5 0.00014 0.00002 0.00015
Sb6 -0.00144 -0.00015 0.00070
Sb7 0.00087 -0.00009 0.00068
Sb8 0.00035 0.00000 0.00006
Sb9 0.00014 0.00001 0.00000
Sb10 0.00005 -0.00018 0.00004
Sb11 -0.00081 -0.00020 0.00096
Sb12 -0.00069 0.00018 0.00032
Sb13 -0.00253 0.00036 0.00118
Sb14 -0.00008 0.00006 0.00010
Sb15 -0.00012 0.00001 0.00010
Sb16 0.00591 -0.00183 -0.00511
Sb17 0.00066 -0.00028 -0.00059
Sb18 0.00009 -0.00003 -0.00001
Sb19 0.00008 -0.00014 0.00002
Sb20 -0.00005 0.00002 -0.00002
Sb21 -0.00066 0.00002 -0.00017
Sb22 0.00010 0.00034 -0.00034
Sb23 0.03470 -0.00141 0.02218
Sb24 -0.00024 0.00005 0.00003
Sb25 -0.00004 0.00014 -0.00008
Sb26 0.00689 -0.00042 0.00457
Sb27 0.00093 -0.00014 0.00004
Sb28 0.00029 -0.00009 -0.00009
Sb29 0.00021 0.00000 0.00002
Sb30 0.00032 0.00013 0.00019
Sb31 0.00493 -0.00217 -0.00252
Sb32 -0.00114 0.00082 -0.00191
Sb33 -0.00005 0.00019 -0.00003
Sb34 -0.08569 0.01341 0.00538
Sb35 -0.00156 0.00006 0.00014
Sb36 0.00761 -0.00005 -0.00278
Sb37 -0.00258 0.00016 0.00057
Sb38 -0.00014 0.00005 -0.00004
Sb39 0.00755 0.00003 -0.00228
Tl1 -0.00012 0.00009 -0.00032
Tl2 0.00008 0.00008 -0.00012
Tl3 -0.00007 -0.00023 -0.00017
Tl4 -0.00028 -0.00018 -0.00019
Tl5 0.00030 0.00005 0.00025
Tl6 0.00007 0.00008 -0.00020
Tl7 -0.00008 0.00001 0.00006
Tl8 0.00024 0.00011 0.00003
Tl9 0.00025 -0.00017 -0.00002
Tl10 0.00009 -0.00003 -0.00010
Tl11 -0.00018 0.00023 0.00029
Tl12 -0.00046 0.00008 0.00013
Bi1 -0.00095 0.00016 -0.00064
Bi2 -0.00033 -0.00013 -0.00058
Bi3 -0.00468 0.00076 0.00065
Bi4 0.00609 -0.00024 0.00157
Bi5 0.00056 0.00011 -0.00009
Bi6 0.00027 -0.00029 0.00011
Bi7 0.00011 0.00012 0.00029
Bi8 -0.00031 0.00009 0.00038
Bi9 -0.00019 -0.00008 -0.00018

Sb34 moved by -0.00180 0.00083 -0.01487; energy -502522.502671
Sb1 0.00011 -0.00009 0.00034
Sb2 0.01895 0.00271 -0.04847
Sb3 0.00005 -0.00003 0.00013
Sb4 -0.00006 0.00001 0.00000
Sb5 0.00040 0.00003 0.00020
Sb6 0.00022 -0.00003 -0.00167
Sb7 0.00011 0.00005 -0.00061
Sb8 -0.00009 0.00004 -0.00014
Sb9 0.00004 -0.00001 -0.00008
Sb10 0.00004 -0.00017 0.00001
Sb11 -0.00080 0.00005 -0.00225
Sb12 -0.00037 -0.00008 0.00024
Sb13 -0.00093 -0.00003 -0.00360
Sb14 -0.00002 0.00001 0.00021
Sb15 -0.00004 0.00004 0.00016
Sb16 0.00164 0.00043 -0.00456
Sb17 -0.00003 0.00010 -0.00071
Sb18 0.00011 0.00006 -0.00020
Sb19 0.00009 -0.00008 -0.00011
Sb20 -0.00006 -0.00003 -0.00005
Sb21 0.00022 -0.00001 0.00030
Sb22 -0.00023 -0.00006 0.00128
Sb23 -0.02559 0.00059 -0.02814
Sb24 -0.00009 0.00002 -0.00002
Sb25 -0.00005 0.00005 -0.00002
Sb26 -0.00234 0.00007 -0.00288
Sb27 0.00007 0.00005 -0.00022
Sb28 -0.00005 -0.00001 -0.00017
Sb29 0.00004 -0.00003 0.00002
Sb30 0.00017 0.00018 0.00013
Sb31 0.00409 0.00068 -0.00506
Sb32 0.00230 -0.00020 -0.00361
Sb33 0.00002 0.00016 -0.00005
Sb34 0.00380 -0.00394 0.08532
Sb35 -0.00008 0.00004 -0.00016
Sb36 0.00168 -0.00005 0.00704
Sb37 -0.00037 0.00009 -0.00166
Sb38 -0.00017 -0.00001 0.00000
Sb39 0.00149 -0.00015 0.00709
Tl1 0.00031 0.00004 0.00033
Tl2 0.00028 0.00005 -0.00020
Tl3 -0.00015 -0.00016 -0.00014
Tl4 -0.00020 -0.00013 0.00004
Tl5 0.00037 0.00001 0.00038
Tl6 -0.00005 0.00010 -0.00013
Tl7 -0.00003 -0.00004 0.00004
Tl8 0.00023 0.00012 0.00006
Tl9 0.00015 -0.00017 0.00001
Tl10 0.00019 -0.00003 -0.00011
Tl11 -0.00009 0.00004 0.00084
Tl12 -0.00058 0.00004 0.00016
Bi1 0.00055 0.00003 0.00117
Bi2 -0.00030 -0.00010 -0.00036
Bi3 -0.00025 -0.00016 0.00176
Bi4 -0.00459 -0.00004 -0.00248
Bi5 0.00016 0.00008 0.00064
Bi6 0.00002 -0.00026 -0.00019
Bi7 0.00026 0.00014 0.00020
Bi8 -0.00038 0.00007 0.00007
Bi9 -0.00012 -0.00007 -0.00011

Sb34 moved by 0.00180 -0.00083 0.01487; energy -502522.502676
Sb1 -0.00024 0.00005 -0.00036
Sb2 -0.01954 -0.00288 0.04891
Sb3 -0.00009 -0.00003 -0.00015
Sb4 -0.00020 -0.00003 -0.00008
Sb5 0.00024 0.00000 0.00010
Sb6 0.00012 -0.00005 0.00169
Sb7 0.00009 -0.00003 0.00069
Sb8 0.00011 0.00002 0.00016
Sb9 0.00002 -0.00003 0.00007
Sb10 0.00002 -0.00015 0.00006
Sb11 0.00054 -0.00006 0.00201
Sb12 0.00017 0.00008 -0.00021
Sb13 0.00093 0.00007 0.00362
Sb14 0.00004 0.00005 -0.00009
Sb15 -0.00005 0.00004 0.00011
Sb16 -0.00130 -0.00050 0.00447
Sb17 0.00009 -0.00009 0.00090
Sb18 0.00000 -0.00003 0.00015
Sb19 -0.00001 -0.00012 0.00009
Sb20 0.00006 -0.00002 0.00003
Sb21 -0.00027 -0.00003 -0.00035
Sb22 0.00012 0.00006 -0.00134
Sb23 0.02689 -0.00045 0.02873
Sb24 -0.00002 -0.00001 0.00002
Sb25 -0.00011 0.00014 -0.00017
Sb26 0.00251 -0.00011 0.00290
Sb27 0.00011 -0.00002 0.00028
Sb28 0.00000 -0.00003 0.00016
Sb29 0.00021 0.00003 0.00013
Sb30 0.00026 0.00010 0.00020
Sb31 -0.00391 -0.00073 0.00542
Sb32 -0.00218 0.00024 0.00332
Sb33 -0.00003 0.00016 -0.00005
Sb34 -0.00429 0.00400 -0.08582
Sb35 -0.00029 -0.00004 -0.00001
Sb36 -0.00190 -0.00001 -0.00724
Sb37 0.00038 -0.00001 0.00189
Sb38 -0.00014 0.00009 -0.00006
Sb39 -0.00167 0.00018 -0.00693
Tl1 0.00049 0.00009 -0.00046
Tl2 0.00005 0.00010 -0.00007
Tl3 0.00000 -0.00027 -0.00017
Tl4 -0.00012 -0.00022 -0.00044
Tl5 -0.00031 0.00008 -0.00017
Tl6 0.00002 0.00010 -0.00030
Tl7 -0.00007 -0.00003 0.00009
Tl8 0.00019 0.00014 0.00004
Tl9 0.00027 -0.00019 -0.00003
Tl10 0.00011 -0.00002 -0.00015
Tl11 0.00016 0.00016 -0.00107
Tl12 -0.00042 0.00005 -0.00005
Bi1 -0.00093 0.00006 -0.00134
Bi2 -0.00008 -0.00014 0.00024
Bi3 -0.00002 0.00024 -0.00181
Bi4 0.00458 -0.00003 0.00236
Bi5 0.00020 0.00011 -0.00039
Bi6 -0.00018 -0.00028 0.00003
Bi7 0.00003 0.00017 0.00024
Bi8 -0.00044 0.00010 0.00038
Bi9 -0.00022 -0.00005 -0.00014

Sb35 moved by 0.00000 -0.01500 0.00000; energy -502522.502814
Sb1 -0.00007 -0.00026 0.00001
Sb2 0.00013 -0.00035 -0.00011
Sb3 0.00000 -0.00006 -0.00003
Sb4 -0.00013 -0.00003 0.00002
Sb5 0.00035 0.00008 0.00010
Sb6 0.00011 0.00073 -0.00005
Sb7 0.00016 0.00028 0.00007
Sb8 -0.00006 0.00008 0.00000
Sb9 0.00005 -0.00003 -0.00001
Sb10 0.00008 -0.00019 0.00005
Sb11 0.00057 -0.04744 -0.00074
Sb12 -0.00011 -0.00040 0.00008
Sb13 0.00000 -0.00988 0.00001
Sb14 -0.00003 -0.00011 0.00006
Sb15 -0.00005 0.00005 0.00012
Sb16 0.00005 0.00018 0.00007
Sb17 0.00002 0.00029 0.00007
Sb18 0.00003 0.00012 -0.00005
Sb19 -0.00001 -0.00004 -0.00004
Sb20 0.00001 -0.00004 0.00005
Sb21 -0.00005 -0.00019 0.00000
Sb22 -0.00007 -0.00144 -0.00001
Sb23 0.00001 -0.00185 -0.00002
Sb24 -0.00003 -0.00013 0.00000
Sb25 -0.00007 -0.00001 -0.00011
Sb26 0.00017 0.00275 0.00001
Sb27 0.00012 0.00037 0.00003
Sb28 0.00004 0.00013 0.00000
Sb29 0.00013 0.00004 0.00006
Sb30 0.00017 0.00019 0.00014
Sb31 0.00005 -0.00051 0.00029
Sb32 -0.00009 0.00013 -0.00018
Sb33 -0.00005 0.00015 -0.00005
Sb34 -0.00002 0.00023 0.00012
Sb35 -0.00076 0.06444 0.00064
Sb36 -0.00018 0.00402 -0.00009
Sb37 -0.00003 -0.00041 0.00016
Sb38 -0.00016 0.00005 -0.00006
Sb39 -0.00007 0.00105 0.00010
Tl1 0.00045 -0.00060 -0.00011
Tl2 0.00021 0.00012 -0.00009
Tl3 -0.00002 -0.00030 -0.00021
Tl4 -0.00011 -0.00019 -0.00021
Tl5 -0.00001 -0.00285 0.00015
Tl6 -0.00002 0.00018 -0.00020
Tl7 -0.00003 -0.00006 0.00002
Tl8 0.00018 0.00017 0.00010
Tl9 0.00022 -0.00024 -0.00003
Tl10 0.00015 -0.00012 -0.00016
Tl11 0.00004 -0.00047 -0.00019
Tl12 -0.00054 0.00034 0.00013
Bi1 -0.00017 -0.00043 -0.00015
Bi2 -0.00030 -0.00109 -0.00017
Bi3 -0.00014 -0.00065 -0.00001
Bi4 0.00022 -0.00608 -0.00003
Bi5 0.00020 0.00024 0.00012
Bi6 -0.00012 -0.00018 -0.00011
Bi7 0.00014 0.00019 0.00032
Bi8 -0.00044 0.00009 0.00025
Bi9 -0.00017 -0.00008 -0.00013

Sb35 moved by 0.00000 0.01500 0.00000; energy -502522.502848
Sb1 -0.00006 0.00022 -0.00004
Sb2 0.00011 0.00038 0.00005
Sb3 -0.00004 0.00000 0.00000
Sb4 -0.00013 0.00001 -0.00010
Sb5 0.00028 -0.00005 0.00020
Sb6 0.00020 -0.00081 -0.00002
Sb7 0.00006 -0.00026 0.00001
Sb8 0.00008 -0.00002 0.00002
Sb9 0.00001 -0.00002 -0.00001
Sb10 -0.00002 -0.00013 0.00002
Sb11 0.00078 0.04744 -0.00119
Sb12 -0.00008 0.00040 -0.00005
Sb13 -0.00010 0.00993 0.00000
Sb14 0.00004 0.00016 0.00006
Sb15 -0.00004 0.00003 0.00015
Sb16 0.00024 -0.00024 -0.00004
Sb17 0.00002 -0.00027 0.00014
Sb18 0.00007 -0.00008 0.00000
Sb19 0.00009 -0.00016 0.00002
Sb20 -0.00002 -0.00001 -0.00007
Sb21 0.00000 0.00014 -0.00005
Sb22 -0.00003 0.00144 -0.00007
Sb23 0.00007 0.00198 0.00006
Sb24 -0.00008 0.00015 0.00000
Sb25 -0.00008 0.00019 -0.00008
Sb26 0.00007 -0.00280 0.00004
Sb27 0.00004 -0.00034 0.00002
Sb28 -0.00009 -0.00018 -0.00002
Sb29 0.00012 -0.00004 0.00008
Sb30 0.00026 0.00009 0.00018
Sb31 0.00010 0.00044 0.00028
Sb32 0.00006 -0.00011 -0.00014
Sb33 0.00003 0.00017 -0.00005
Sb34 -0.00002 -0.00033 0.00001
Sb35 -0.00112 -0.06445 0.00079
Sb36 -0.00014 -0.00409 0.00005
Sb37 -0.00004 0.00049 0.00001
Sb38 -0.00015 0.00003 0.00000
Sb39 -0.00008 -0.00102 0.00008
Tl1 0.00036 0.00073 -0.00001
Tl2 0.00012 0.00003 -0.00018
Tl3 -0.00014 -0.00013 -0.00011
Tl4 -0.00021 -0.00017 -0.00020
Tl5 0.00008 0.00293 0.00016
Tl6 -0.00001 0.00002 -0.00022
Tl7 -0.00006 -0.00001 0.00012
Tl8 0.00024 0.00008 0.00000
Tl9 0.00020 -0.00012 0.00002
Tl10 0.00015 0.00007 -0.00009
Tl11 0.00004 0.00067 -0.00003
Tl12 -0.00046 -0.00025 -0.00001
Bi1 -0.00024 0.00053 -0.00002
Bi2 -0.00011 0.00085 -0.00006
Bi3 -0.00012 0.00072 -0.00009
Bi4 0.00004 0.00601 0.00011
Bi5 0.00016 -0.00006 0.00012
Bi6 -0.00005 -0.00037 -0.00005
Bi7 0.00015 0.00012 0.00012
Bi8 -0.00038 0.00008 0.00020
Bi9 -0.00017 -0.00003 -0.00012

Sb35 moved by -0.01473 0.00286 0.00000; energy -502522.502713
Sb1 -0.00038 0.00006 -0.00006
Sb2 0.00177 0.00017 -0.00124
Sb3 -0.00009 -0.00001 -0.00010
Sb4 -0.00016 -0.00005 -0.00003
Sb5 0.00011 0.00004 0.00007
Sb6 0.00056 -0.00022 -0.00025
Sb7 0.00046 -0.00007 0.00012
Sb8 0.00012 0.00003 0.00002
Sb9 0.00004 -0.00003 -0.00003
Sb10 -0.00012 -0.00014 0.00005
Sb11 -0.02963 0.00853 0.02055
Sb12 -0.00008 0.00014 0.00004
Sb13 -0.00561 0.00202 0.00273
Sb14 -0.00012 0.00006 0.00013
Sb15 -0.00004 0.00004 0.00016
Sb16 0.00039 -0.00018 0.00023
Sb17 0.00025 -0.00006 0.00018
Sb18 0.00013 -0.00002 -0.00009
Sb19 0.00008 -0.00014 -0.00002
Sb20 0.00007 -0.00001 0.00000
Sb21 -0.00036 -0.00001 -0.00001
Sb22 -0.00068 0.00031 -0.00018
Sb23 -0.00613 0.00048 -0.00181
Sb24 -0.00010 0.00005 0.00007
Sb25 -0.00011 0.00015 -0.00011
Sb26 0.00248 -0.00057 -0.00015
Sb27 0.00018 -0.00011 -0.00006
Sb28 0.00002 -0.00010 0.00000
Sb29 0.00017 0.00002 0.00013
Sb30 0.00026 0.00012 0.00013
Sb31 0.00023 -0.00002 -0.00065
Sb32 -0.00690 -0.00002 0.00202
Sb33 0.00007 0.00017 -0.00020
Sb34 0.00136 -0.00020 0.00007
Sb35 0.07963 -0.01179 -0.00459
Sb36 0.00056 -0.00084 0.00056
Sb37 -0.00759 0.00004 0.00308
Sb38 -0.00012 0.00006 0.00008
Sb39 0.00207 -0.00025 0.00013
Tl1 0.00183 0.00016 -0.00050
Tl2 0.00025 0.00012 -0.00022
Tl3 0.00013 -0.00023 -0.00035
Tl4 0.00012 -0.00023 -0.00016
Tl5 -0.00095 0.00070 0.00413
Tl6 0.00011 0.00007 -0.00012
Tl7 -0.00018 -0.00004 0.00006
Tl8 0.00026 0.00008 -0.00001
Tl9 0.00033 -0.00019 0.00003
Tl10 -0.00002 -0.00004 -0.00015
Tl11 -0.00060 0.00021 0.00036
Tl12 -0.00067 0.00003 -0.00014
Bi1 -0.00099 0.00023 -0.00002
Bi2 -0.00047 0.00011 -0.00008
Bi3 -0.00065 0.00016 0.00021
Bi4 -0.03045 0.00117 -0.02380
Bi5 -0.00009 0.00007 -0.00122
Bi6 -0.00018 -0.00026 0.00005
Bi7 -0.00011 0.00012 0.00049
Bi8 -0.00026 0.00015 0.00063
Bi9 -0.00024 -0.00003 -0.00016

Sb35 moved by 0.01473 -0.00286 0.00000; energy -502522.502718
Sb1 0.00026 -0.00010 0.00003
Sb2 -0.00157 -0.00015 0.00114
Sb3 0.00005 -0.00005 0.00007
Sb4 -0.00010 0.00003 -0.00005
Sb5 0.00052 0.00000 0.00023
Sb6 -0.00027 0.00013 0.00018
Sb7 -0.00024 0.00009 -0.00003
Sb8 -0.00011 0.00003 0.00001
Sb9 0.00002 -0.00001 0.00001
Sb10 0.00018 -0.00017 0.00002
Sb11 0.02973 -0.00914 -0.02140
Sb12 -0.00012 -0.00013 -0.00001
Sb13 0.00559 -0.00194 -0.00266
Sb14 0.00013 -0.00001 -0.00002
Sb15 -0.00005 0.00004 0.00010
Sb16 -0.00013 0.00011 -0.00020
Sb17 -0.00022 0.00007 0.00004
Sb18 -0.00003 0.00005 0.00004
Sb19 0.00000 -0.00005 0.00000
Sb20 -0.00007 -0.00004 -0.00003
Sb21 0.00031 -0.00003 -0.00004
Sb22 0.00059 -0.00031 0.00011
Sb23 0.00634 -0.00035 0.00187
Sb24 0.00000 -0.00003 -0.00008
Sb25 -0.00004 0.00003 -0.00007
Sb26 -0.00227 0.00052 0.00020
Sb27 -0.00002 0.00014 0.00012
Sb28 -0.00008 0.00005 -0.00001
Sb29 0.00007 -0.00001 0.00002
Sb30 0.00016 0.00016 0.00020
Sb31 -0.00011 -0.00004 0.00127
Sb32 0.00707 0.00000 -0.00244
Sb33 -0.00008 0.00015 0.00009
Sb34 -0.00129 0.00010 0.00022
Sb35 -0.07881 0.01238 0.00638
Sb36 -0.00087 0.00083 -0.00076
Sb37 0.00745 0.00005 -0.00295
Sb38 -0.00019 0.00002 -0.00014
Sb39 -0.00220 0.00027 0.00003
Tl1 -0.00103 -0.00003 0.00037
Tl2 0.00007 0.00003 -0.00007
Tl3 -0.00029 -0.00020 0.00003
Tl4 -0.00044 -0.00012 -0.00024
Tl5 0.00100 -0.00061 -0.00386
Tl6 -0.00014 0.00013 -0.00031
Tl7 0.00008 -0.00003 0.00008
Tl8 0.00017 0.00017 0.00011
Tl9 0.00009 -0.00017 -0.00004
Tl10 0.00032 -0.00001 -0.00010
Tl11 0.00068 -0.00001 -0.00060
Tl12 -0.00034 0.00006 0.00025
Bi1 0.00059 -0.00013 -0.00015
Bi2 0.00008 -0.00035 -0.00004
Bi3 0.00040 -0.00009 -0.00033
Bi4 0.02892 -0.00127 0.02245
Bi5 0.00045 0.00011 0.00147
Bi6 0.00001 -0.00029 -0.00021
Bi7 0.00040 0.00018 -0.00004
Bi8 -0.00056 0.00002 -0.00018
Bi9 -0.00010 -0.00009 -0.00009

Sb35 moved by -0.00180 0.00083 -0.01487; energy -502522.502670
Sb1 0.00001 -0.00001 -0.00012
Sb2 -0.00044 -0.00003 -0.00249
Sb3 0.00006 -0.00001 -0.00013
Sb4 -0.00011 0.00001 -0.00008
Sb5 0.00030 0.00000 0.00026
Sb6 -0.00024 -0.00009 0.00036
Sb7 0.00022 0.00000 0.00021
Sb8 -0.00010 0.00001 0.00012
Sb9 0.00001 -0.00004 0.00003
Sb10 -0.00005 -0.00018 0.00002
Sb11 0.02079 0.00281 -0.04334
Sb12 -0.00004 0.00009 -0.00030
Sb13 0.00457 0.00060 -0.00524
Sb14 0.00006 0.00005 -0.00006
Sb15 -0.00001 0.00004 0.00015
Sb16 0.00038 -0.00003 0.00052
Sb17 -0.00011 -0.00003 0.00044
Sb18 0.00004 0.00001 0.00006
Sb19 -0.00004 -0.00012 0.00009
Sb20 0.00002 0.00001 -0.00012
Sb21 0.00005 -0.00001 -0.00019
Sb22 0.00066 0.00005 -0.00115
Sb23 -0.00455 0.00013 -0.00251
Sb24 -0.00001 0.00005 -0.00010
Sb25 -0.00004 0.00012 -0.00016
Sb26 0.00037 -0.00025 0.00292
Sb27 -0.00011 0.00002 0.00035
Sb28 -0.00007 -0.00009 0.00012
Sb29 0.00009 -0.00002 0.00008
Sb30 0.00018 0.00011 0.00013
Sb31 -0.00207 -0.00002 -0.00342
Sb32 0.00248 -0.00001 0.00785
Sb33 -0.00013 0.00020 -0.00002
Sb34 -0.00009 -0.00004 0.00007
Sb35 0.00421 -0.00366 0.08339
Sb36 0.00120 -0.00030 -0.00337
Sb37 0.00164 0.00000 0.00794
Sb38 -0.00003 0.00008 -0.00010
Sb39 -0.00086 -0.00001 -0.00096
Tl1 0.00016 0.00011 -0.00318
Tl2 0.00021 0.00005 0.00063
Tl3 0.00019 -0.00021 -0.00014
Tl4 -0.00052 -0.00017 -0.00044
Tl5 0.00045 0.00020 -0.00305
Tl6 -0.00003 0.00010 -0.00022
Tl7 -0.00004 -0.00003 0.00018
Tl8 0.00016 0.00015 0.00004
Tl9 0.00023 -0.00020 -0.00012
Tl10 0.00009 0.00001 -0.00001
Tl11 0.00012 0.00016 -0.00137
Tl12 -0.00019 0.00002 0.00079
Bi1 -0.00020 0.00008 -0.00031
Bi2 0.00050 -0.00006 -0.00131
Bi3 -0.00066 0.00009 -0.00081
Bi4 -0.02805 0.00038 -0.03140
Bi5 0.00066 0.00004 -0.00056
Bi6 -0.00049 -0.00024 0.00015
Bi7 -0.00009 0.00013 -0.00024
Bi8 -0.00066 0.00005 0.00010
Bi9 -0.00010 -0.00006 0.00001

Sb35 moved by 0.00180 -0.00083 0.01487; energy -502522.502714
Sb1 -0.00014 -0.00003 0.00009
Sb2 0.00068 0.00006 0.00253
Sb3 -0.00009 -0.00005 0.00010
Sb4 -0.00015 -0.00003 0.00000
Sb5 0.00033 0.00004 0.00004
Sb6 0.00052 0.00001 -0.00044
Sb7 0.00000 0.00001 -0.00013
Sb8 0.00011 0.00005 -0.00010
Sb9 0.00004 0.00000 -0.00005
Sb10 0.00011 -0.00013 0.00005
Sb11 -0.02026 -0.00263 0.04279
Sb12 -0.00016 -0.00008 0.00034
Sb13 -0.00466 -0.00057 0.00542
Sb14 -0.00005 0.00001 0.00018
Sb15 -0.00008 0.00004 0.00012
Sb16 -0.00010 -0.00003 -0.00052
Sb17 0.00015 0.00005 -0.00024
Sb18 0.00006 0.00003 -0.00012
Sb19 0.00012 -0.00007 -0.00012
Sb20 -0.00002 -0.00005 0.00009
Sb21 -0.00010 -0.00003 0.00015
Sb22 -0.00075 -0.00006 0.00109
Sb23 0.00476 0.00000 0.00261
Sb24 -0.00010 -0.00003 0.00010
Sb25 -0.00011 0.00006 -0.00002
Sb26 -0.00014 0.00020 -0.00292
Sb27 0.00028 0.00001 -0.00030
Sb28 0.00002 0.00004 -0.00014
Sb29 0.00016 0.00002 0.00007
Sb30 0.00025 0.00017 0.00020
Sb31 0.00219 -0.00004 0.00394
Sb32 -0.00248 0.00002 -0.00809
Sb33 0.00012 0.00012 -0.00008
Sb34 0.00009 -0.00006 0.00017
Sb35 -0.00405 0.00352 -0.08283
Sb36 -0.00152 0.00021 0.00323
Sb37 -0.00155 0.00007 -0.00769
Sb38 -0.00029 0.00000 0.00004
Sb39 0.00073 0.00003 0.00112
Tl1 0.00061 0.00003 0.00302
Tl2 0.00012 0.00010 -0.00090
Tl3 -0.00035 -0.00022 -0.00017
Tl4 0.00021 -0.00018 0.00002
Tl5 -0.00040 -0.00011 0.00333
Tl6 0.00001 0.00010 -0.00020
Tl7 -0.00005 -0.00005 -0.00004
Tl8 0.00026 0.00010 0.00006
Tl9 0.00018 -0.00016 0.00011
Tl10 0.00021 -0.00005 -0.00024
Tl11 -0.00004 0.00005 0.00113
Tl12 -0.00081 0.00007 -0.00068
Bi1 -0.00020 0.00002 0.00014
Bi2 -0.00090 -0.00017 0.00114
Bi3 0.00041 -0.00002 0.00071
Bi4 0.02683 -0.00045 0.03065
Bi5 -0.00029 0.00014 0.00080
Bi6 0.00031 -0.00031 -0.00031
Bi7 0.00038 0.00017 0.00067
Bi8 -0.00016 0.00012 0.00036
Bi9 -0.00024 -0.00005 -0.00026

Sb36 moved by 0.00000 -0.01500 0.00000; energy -502522.502819
Sb1 -0.00005 0.00038 -0.00005
Sb2 0.00006 -0.00751 0.00000
Sb3 -0.00001 0.00004 0.00002
Sb4 -0.00012 0.00006 -0.00010
Sb5 0.00030 -0.00005 0.00015
Sb6 0.00013 -0.00195 -0.00011
Sb7 0.00008 -0.00054 0.00000
Sb8 0.00006 -0.00013 0.00004
Sb9 0.00001 -0.00005 0.00000
Sb10 -0.00002 -0.00015 0.00004
Sb11 -0.00004 -0.01047 -0.00008
Sb12 -0.00006 0.00068 -0.00002
Sb13 -0.00080 -0.05083 0.00104
Sb14 0.00002 0.00024 0.00008
Sb15 -0.00002 0.00004 0.00013
Sb16 0.00019 -0.00062 -0.00003
Sb17 -0.00002 -0.00060 0.00008
Sb18 0.00002 -0.00022 -0.00003
Sb19 0.00004 -0.00022 0.00000
Sb20 -0.00006 -0.00005 -0.00008
Sb21 -0.00002 0.00046 -0.00005
Sb22 0.00003 0.00463 0.00002
Sb23 0.00006 0.00094 -0.00004
Sb24 -0.00005 0.00026 0.00001
Sb25 -0.00002 0.00023 -0.00005
Sb26 0.00012 -0.00895 0.00003
Sb27 0.00007 -0.00108 0.00000
Sb28 -0.00007 -0.00034 -0.00003
Sb29 0.00008 -0.00010 0.00006
Sb30 0.00023 0.00006 0.00018
Sb31 0.00008 -0.00160 0.00024
Sb32 0.00008 0.00073 -0.00011
Sb33 0.00006 0.00017 -0.00002
Sb34 0.00000 -0.00024 0.00008
Sb35 -0.00017 0.00405 -0.00017
Sb36 0.00066 0.06942 -0.00103
Sb37 0.00002 0.00031 0.00019
Sb38 -0.00012 0.00007 -0.00001
Sb39 -0.00013 0.00004 0.00007
Tl1 0.00034 -0.00005 -0.00002
Tl2 0.00013 0.00004 -0.00018
Tl3 -0.00010 -0.00014 -0.00011
Tl4 -0.00020 -0.00018 -0.00021
Tl5 0.00008 0.00117 0.00013
Tl6 0.00003 0.00007 -0.00022
Tl7 -0.00007 -0.00005 0.00008
Tl8 0.00025 0.00017 0.00003
Tl9 0.00019 -0.00013 0.00001
Tl10 0.00011 0.00001 -0.00008
Tl11 0.00002 0.00034 -0.00007
Tl12 -0.00049 -0.00002 -0.00002
Bi1 -0.00026 0.00116 -0.00003
Bi2 -0.00011 0.00003 -0.00002
Bi3 -0.00017 0.00052 0.00001
Bi4 -0.00001 -0.00010 -0.00005
Bi5 0.00020 0.00010 0.00011
Bi6 -0.00008 -0.00023 -0.00006
Bi7 0.00012 0.00007 0.00009
Bi8 -0.00040 0.00012 0.00029
Bi9 -0.00017 -0.00005 -0.00013

Sb36 moved by 0.00000 0.01500 0.00000; energy -502522.502769
Sb1 -0.00009 -0.00041 0.00001
Sb2 -0.00009 0.00753 -0.00021
Sb3 -0.00003 -0.00010 -0.00005
Sb4 -0.00014 -0.00008 0.00002
Sb5 0.00034 0.00009 0.00015
Sb6 0.00014 0.00187 0.00003
Sb7 0.00015 0.00055 0.00008
Sb8 -0.00003 0.00019 -0.00001
Sb9 0.00005 0.00001 -0.00002
Sb10 0.00009 -0.00017 0.00003
Sb11 -0.00011 0.01045 -0.00002
Sb12 -0.00013 -0.00068 0.00005
Sb13 -0.00076 0.05086 0.00096
Sb14 -0.00001 -0.00019 0.00004
Sb15 -0.00007 0.00004 0.00013
Sb16 0.00008 0.00055 0.00010
Sb17 0.00004 0.00061 0.00013
Sb18 0.00008 0.00025 -0.00002
Sb19 0.00003 0.00003 -0.00002
Sb20 0.00005 0.00000 0.00006
Sb21 -0.00003 -0.00050 0.00000
Sb22 -0.00011 -0.00463 -0.00006
Sb23 0.00006 -0.00081 0.00004
Sb24 -0.00005 -0.00025 -0.00002
Sb25 -0.00013 -0.00005 -0.00013
Sb26 0.00013 0.00890 -0.00003
Sb27 0.00011 0.00111 0.00005
Sb28 0.00002 0.00029 0.00002
Sb29 0.00017 0.00010 0.00009
Sb30 0.00020 0.00022 0.00015
Sb31 0.00006 0.00153 0.00025
Sb32 -0.00005 -0.00072 -0.00017
Sb33 -0.00008 0.00015 -0.00008
Sb34 0.00001 0.00014 0.00014
Sb35 -0.00005 -0.00406 -0.00013
Sb36 0.00068 -0.06947 -0.00089
Sb37 -0.00001 -0.00023 0.00009
Sb38 -0.00019 0.00001 -0.00005
Sb39 0.00003 -0.00001 0.00013
Tl1 0.00044 0.00018 -0.00013
Tl2 0.00020 0.00010 -0.00010
Tl3 -0.00005 -0.00029 -0.00020
Tl4 -0.00012 -0.00017 -0.00020
Tl5 -0.00003 -0.00109 0.00008
Tl6 -0.00006 0.00013 -0.00021
Tl7 -0.00003 -0.00002 0.00005
Tl8 0.00017 0.00009 0.00007
Tl9 0.00022 -0.00023 -0.00002
Tl10 0.00019 -0.00006 -0.00017
Tl11 0.00005 -0.00014 -0.00017
Tl12 -0.00052 0.00011 0.00012
Bi1 -0.00018 -0.00106 -0.00016
Bi2 -0.00026 -0.00027 -0.00007
Bi3 -0.00008 -0.00045 -0.00011
Bi4 0.00004 0.00003 -0.00004
Bi5 0.00016 0.00009 0.00013
Bi6 -0.00009 -0.00031 -0.00010
Bi7 0.00018 0.00024 0.00035
Bi8 -0.00042 0.00004 0.00017
Bi9 -0.00016 -0.00006 -0.00012

Sb36 moved by -0.01473 0.00286 0.00000; energy -502522.502638
Sb1 0.00040 -0.00017 -0.00001
Sb2 -0.03391 0.00149 -0.02249
Sb3 0.00017 -0.00004 -0.00007
Sb4 -0.00014 0.00002 -0.00002
Sb5 0.00037 -0.00010 0.00022
Sb6 -0.00596 0.00038 -0.00379
Sb7 -0.00076 0.00018 0.00010
Sb8 -0.00017 0.00006 0.00017
Sb9 -0.00005 -0.00002 0.00006
Sb10 0.00010 -0.00020 0.00003
Sb11 -0.00569 0.00205 0.00260
Sb12 0.00022 -0.00011 0.00022
Sb13 -0.02656 0.00989 0.02291
Sb14 0.00029 -0.00004 0.00002
Sb15 0.00005 0.00006 0.00007
Sb16 0.00180 0.00016 -0.00085
Sb17 -0.00054 0.00011 -0.00034
Sb18 -0.00035 0.00010 -0.00003
Sb19 -0.00009 -0.00006 0.00008
Sb20 -0.00005 -0.00004 0.00003
Sb21 0.00061 -0.00015 -0.00036
Sb22 0.00445 -0.00089 -0.00057
Sb23 0.00206 -0.00017 -0.00119
Sb24 -0.00006 -0.00005 -0.00008
Sb25 0.00004 0.00003 -0.00013
Sb26 -0.00522 0.00171 0.00463
Sb27 -0.00059 0.00030 0.00051
Sb28 -0.00008 0.00002 -0.00003
Sb29 0.00009 0.00001 0.00004
Sb30 0.00014 0.00018 0.00018
Sb31 -0.00619 0.00025 -0.00149
Sb32 0.00254 -0.00013 -0.00054
Sb33 -0.00010 0.00017 -0.00001
Sb34 -0.00776 -0.00006 0.00287
Sb35 0.00060 -0.00082 0.00122
Sb36 0.08526 -0.01355 -0.00453
Sb37 0.00157 -0.00002 -0.00035
Sb38 -0.00003 0.00004 -0.00016
Sb39 -0.00833 0.00006 0.00256
Tl1 0.00039 0.00013 -0.00040
Tl2 -0.00007 0.00011 0.00035
Tl3 -0.00006 -0.00022 -0.00014
Tl4 -0.00025 -0.00018 -0.00034
Tl5 0.00044 -0.00020 -0.00025
Tl6 -0.00008 0.00010 -0.00025
Tl7 -0.00003 0.00001 0.00008
Tl8 0.00020 0.00015 0.00007
Tl9 0.00021 -0.00021 -0.00012
Tl10 0.00023 -0.00005 -0.00010
Tl11 -0.00010 0.00009 -0.00012
Tl12 -0.00030 0.00003 -0.00003
Bi1 -0.00009 -0.00024 0.00002
Bi2 0.00000 -0.00012 0.00030
Bi3 0.00060 -0.00009 0.00031
Bi4 0.00102 0.00002 -0.00080
Bi5 0.00040 0.00007 -0.00021
Bi6 0.00001 -0.00029 -0.00004
Bi7 0.00002 0.00021 0.00017
Bi8 -0.00055 0.00006 0.00014
Bi9 -0.00013 -0.00005 -0.00010

Sb36 moved by 0.01473 -0.00286 0.00000; energy -502522.502684
Sb1 -0.00053 0.00012 -0.00002
Sb2 0.03610 -0.00141 0.02378
Sb3 -0.00020 -0.00001 0.00004
Sb4 -0.00012 -0.00004 -0.00006
Sb5 0.00027 0.00013 0.00008
Sb6 0.00622 -0.00045 0.00369
Sb7 0.00099 -0.00017 -0.00002
Sb8 0.00019 0.00000 -0.00015
Sb9 0.00011 -0.00003 -0.00008
Sb10 -0.00004 -0.00012 0.00004
Sb11 0.00551 -0.00209 -0.00277
Sb12 -0.00041 0.00011 -0.00018
Sb13 0.02638 -0.00926 -0.02219
Sb14 -0.00028 0.00009 0.00010
Sb15 -0.00014 0.00002 0.00020
Sb16 -0.00152 -0.00022 0.00091
Sb17 0.00057 -0.00010 0.00056
Sb18 0.00045 -0.00007 -0.00002
Sb19 0.00017 -0.00013 -0.00010
Sb20 0.00005 0.00000 -0.00006
Sb21 -0.00066 0.00010 0.00030
Sb22 -0.00456 0.00089 0.00053
Sb23 -0.00195 0.00029 0.00114
Sb24 -0.00004 0.00006 0.00008
Sb25 -0.00019 0.00015 -0.00006
Sb26 0.00548 -0.00175 -0.00463
Sb27 0.00077 -0.00027 -0.00047
Sb28 0.00003 -0.00007 0.00003
Sb29 0.00016 -0.00001 0.00011
Sb30 0.00029 0.00011 0.00016
Sb31 0.00621 -0.00032 0.00195
Sb32 -0.00253 0.00015 0.00029
Sb33 0.00009 0.00016 -0.00009
Sb34 0.00788 -0.00005 -0.00257
Sb35 -0.00084 0.00077 -0.00130
Sb36 -0.08721 0.01289 0.00235
Sb37 -0.00171 0.00011 0.00044
Sb38 -0.00028 0.00004 0.00011
Sb39 0.00803 0.00000 -0.00226
Tl1 0.00041 0.00001 0.00024
Tl2 0.00039 0.00004 -0.00062
Tl3 -0.00010 -0.00021 -0.00018
Tl4 -0.00006 -0.00017 -0.00007
Tl5 -0.00037 0.00029 0.00047
Tl6 0.00005 0.00010 -0.00018
Tl7 -0.00007 -0.00009 0.00005
Tl8 0.00022 0.00010 0.00003
Tl9 0.00021 -0.00015 0.00011
Tl10 0.00006 0.00000 -0.00015
Tl11 0.00017 0.00012 -0.00012
Tl12 -0.00070 0.00006 0.00013
Bi1 -0.00030 0.00033 -0.00018
Bi2 -0.00038 -0.00012 -0.00043
Bi3 -0.00084 0.00016 -0.00044
Bi4 -0.00097 -0.00008 0.00073
Bi5 -0.00004 0.00012 0.00046
Bi6 -0.00019 -0.00025 -0.00011
Bi7 0.00026 0.00011 0.00027
Bi8 -0.00028 0.00010 0.00032
Bi9 -0.00020 -0.00006 -0.00015

Sb36 moved by -0.00180 0.00083 -0.01487; energy -502522.502675
Sb1 -0.00006 -0.00007 0.00031
Sb2 -0.02694 0.00043 -0.02985
Sb3 -0.00007 -0.00002 0.00002
Sb4 -0.00019 -0.00004 0.00004
Sb5 0.00035 0.00003 0.00017
Sb6 -0.00139 0.00008 -0.00250
Sb7 0.00018 0.00003 -0.00016
Sb8 0.00013 0.00005 -0.00011
Sb9 -0.00003 -0.00001 -0.00008
Sb10 0.00013 -0.00014 0.00009
Sb11 0.00429 0.00065 -0.00563
Sb12 0.00011 -0.00008 0.00031
Sb13 0.01850 0.00285 -0.04853
Sb14 0.00000 0.00003 0.00026
Sb15 -0.00008 0.00004 0.00010
Sb16 -0.00048 -0.00003 -0.00241
Sb17 0.00016 0.00004 -0.00048
Sb18 -0.00002 0.00005 -0.00024
Sb19 0.00012 -0.00011 -0.00009
Sb20 -0.00005 -0.00003 0.00000
Sb21 -0.00039 -0.00006 0.00026
Sb22 -0.00036 -0.00023 0.00195
Sb23 -0.00062 -0.00001 -0.00355
Sb24 -0.00016 -0.00005 0.00009
Sb25 -0.00003 0.00010 0.00001
Sb26 0.00126 0.00042 -0.00430
Sb27 -0.00002 0.00006 -0.00088
Sb28 0.00004 0.00005 -0.00012
Sb29 0.00022 0.00003 -0.00003
Sb30 0.00018 0.00016 0.00012
Sb31 -0.00436 -0.00004 -0.00240
Sb32 -0.00057 0.00004 -0.00152
Sb33 -0.00005 0.00014 -0.00009
Sb34 0.00176 -0.00009 0.00723
Sb35 0.00061 -0.00029 -0.00330
Sb36 0.00673 -0.00383 0.08468
Sb37 0.00002 0.00003 -0.00051
Sb38 -0.00014 0.00003 -0.00001
Sb39 0.00133 -0.00001 0.00774
Tl1 0.00054 0.00002 0.00081
Tl2 -0.00017 0.00013 -0.00042
Tl3 -0.00006 -0.00025 -0.00030
Tl4 0.00007 -0.00019 -0.00042
Tl5 0.00006 0.00001 0.00190
Tl6 0.00009 0.00008 -0.00027
Tl7 0.00000 -0.00004 0.00004
Tl8 0.00021 0.00012 0.00002
Tl9 0.00017 -0.00022 0.00005
Tl10 0.00014 -0.00009 -0.00025
Tl11 -0.00010 0.00010 0.00053
Tl12 -0.00063 0.00012 -0.00029
Bi1 -0.00024 0.00004 0.00098
Bi2 -0.00006 -0.00015 0.00042
Bi3 0.00036 0.00004 0.00127
Bi4 -0.00011 0.00002 -0.00098
Bi5 0.00005 0.00011 -0.00027
Bi6 0.00010 -0.00033 -0.00011
Bi7 0.00012 0.00016 0.00038
Bi8 -0.00043 0.00015 0.00052
Bi9 -0.00019 -0.00004 -0.00018

Sb36 moved by 0.00180 -0.00083 0.01487; energy -502522.502672
Sb1 -0.00007 0.00002 -0.00034
Sb2 0.02835 -0.00040 0.03031
Sb3 0.00003 -0.00004 -0.00005
Sb4 -0.00007 0.00002 -0.00012
Sb5 0.00029 0.00000 0.00013
Sb6 0.00164 -0.00016 0.00239
Sb7 0.00005 -0.00002 0.00025
Sb8 -0.00011 0.00002 0.00013
Sb9 0.00008 -0.00003 0.00007
Sb10 -0.00007 -0.00018 -0.00002
Sb11 -0.00442 -0.00064 0.00536
Sb12 -0.00030 0.00008 -0.00026
Sb13 -0.01931 -0.00301 0.04915
Sb14 0.00000 0.00002 -0.00014
Sb15 -0.00001 0.00004 0.00017
Sb16 0.00080 -0.00003 0.00252
Sb17 -0.00014 -0.00003 0.00069
Sb18 0.00013 -0.00001 0.00019
Sb19 -0.00003 -0.00008 0.00007
Sb20 0.00004 -0.00002 -0.00002
Sb21 0.00033 0.00001 -0.00030
Sb22 0.00025 0.00023 -0.00196
Sb23 0.00074 0.00014 0.00359
Sb24 0.00006 0.00007 -0.00009
Sb25 -0.00012 0.00008 -0.00019
Sb26 -0.00096 -0.00047 0.00425
Sb27 0.00021 -0.00004 0.00092
Sb28 -0.00009 -0.00010 0.00011
Sb29 0.00003 -0.00003 0.00018
Sb30 0.00025 0.00012 0.00022
Sb31 0.00439 -0.00002 0.00284
Sb32 0.00058 -0.00003 0.00125
Sb33 0.00004 0.00018 -0.00001
Sb34 -0.00189 -0.00001 -0.00704
Sb35 -0.00088 0.00030 0.00316
Sb36 -0.00739 0.00394 -0.08565
Sb37 -0.00005 0.00004 0.00066
Sb38 -0.00017 0.00005 -0.00005
Sb39 -0.00143 0.00005 -0.00759
Tl1 0.00026 0.00011 -0.00093
Tl2 0.00049 0.00002 0.00014
Tl3 -0.00010 -0.00018 -0.00002
Tl4 -0.00039 -0.00016 0.00001
Tl5 0.00002 0.00007 -0.00166
Tl6 -0.00012 0.00011 -0.00016
Tl7 -0.00010 -0.00003 0.00009
Tl8 0.00022 0.00014 0.00008
Tl9 0.00025 -0.00014 -0.00006
Tl10 0.00016 0.00004 -0.00001
Tl11 0.00017 0.00011 -0.00077
Tl12 -0.00037 -0.00003 0.00039
Bi1 -0.00017 0.00006 -0.00114
Bi2 -0.00031 -0.00008 -0.00055
Bi3 -0.00060 0.00004 -0.00139
Bi4 0.00014 -0.00009 0.00082
Bi5 0.00031 0.00008 0.00050
Bi6 -0.00028 -0.00022 -0.00003
Bi7 0.00016 0.00015 0.00007
Bi8 -0.00040 0.00001 -0.00005
Bi9 -0.00015 -0.00007 -0.00007

Sb37 moved by 0.00000 -0.01500 0.00000; energy -502522.502823
Sb1 -0.00007 -0.00013 -0.00007
Sb2 0.00003 -0.00202 -0.00010
Sb3 0.00002 -0.00009 -0.00003
Sb4 -0.00014 -0.00001 -0.00002
Sb5 0.00031 -0.00006 0.00017
Sb6 0.00021 0.00234 -0.00009
Sb7 0.00017 0.00026 0.00010
Sb8 0.00000 0.00013 0.00003
Sb9 0.00000 -0.00002 0.00002
Sb10 0.00005 -0.00017 0.00001
Sb11 -0.00008 -0.00050 0.00001
Sb12 -0.00012 -0.00022 0.00001
Sb13 0.00005 -0.00063 0.00001
Sb14 0.00001 -0.00003 -0.00001
Sb15 -0.00001 0.00004 0.00014
Sb16 0.00014 0.00075 -0.00001
Sb17 0.00009 0.00028 0.00016
Sb18 0.00001 0.00005 0.00000
Sb19 0.00003 -0.00007 0.00005
Sb20 0.00001 -0.00002 0.00000
Sb21 -0.00008 -0.00035 0.00000
Sb22 -0.00008 -0.00080 -0.00006
Sb23 0.00007 -0.00838 -0.00003
Sb24 -0.00007 -0.00006 -0.00001
Sb25 -0.00010 0.00006 -0.00012
Sb26 0.00009 0.00012 0.00012
Sb27 0.00009 0.00024 0.00002
Sb28 0.00001 0.00006 0.00002
Sb29 0.00012 -0.00001 0.00003
Sb30 0.00020 0.00015 0.00019
Sb31 0.00026 -0.00717 0.00024
Sb32 -0.00011 -0.00007 -0.00017
Sb33 -0.00007 0.00014 -0.00002
Sb34 0.00001 0.00085 0.00018
Sb35 -0.00024 -0.00045 -0.00011
Sb36 -0.00012 0.00024 -0.00010
Sb37 -0.00059 0.06657 0.00089
Sb38 -0.00014 0.00001 -0.00005
Sb39 -0.00015 0.00351 0.00019
Tl1 0.00039 -0.00238 -0.00018
Tl2 0.00016 -0.00020 -0.00009
Tl3 -0.00007 -0.00021 -0.00012
Tl4 -0.00020 -0.00015 -0.00018
Tl5 0.00007 0.00006 0.00008
Tl6 -0.00003 0.00014 -0.00027
Tl7 -0.00008 0.00000 0.00007
Tl8 0.00023 0.00010 0.00001
Tl9 0.00022 -0.00025 -0.00002
Tl10 0.00016 -0.00006 -0.00014
Tl11 0.00003 0.00044 -0.00011
Tl12 -0.00049 -0.00005 0.00003
Bi1 -0.00021 -0.00085 -0.00006
Bi2 -0.00016 -0.00034 -0.00007
Bi3 -0.00019 -0.00043 -0.00006
Bi4 0.00070 -0.05033 -0.00087
Bi5 0.00014 -0.00005 0.00013
Bi6 -0.00009 -0.00018 -0.00004
Bi7 0.00016 0.00016 0.00020
Bi8 -0.00043 0.00006 0.00023
Bi9 -0.00012 -0.00004 -0.00014

Sb37 moved by 0.00000 0.01500 0.00000; energy -502522.502808
Sb1 -0.00006 0.00008 0.00003
Sb2 0.00013 0.00204 0.00001
Sb3 -0.00006 0.00004 0.00000
Sb4 -0.00011 -0.00001 -0.00006
Sb5 0.00033 0.00009 0.00013
Sb6 0.00009 -0.00243 0.00000
Sb7 0.00006 -0.00025 -0.00002
Sb8 0.00001 -0.00006 -0.00001
Sb9 0.00005 -0.00003 -0.00004
Sb10 0.00000 -0.00014 0.00006
Sb11 -0.00011 0.00048 -0.00006
Sb12 -0.00007 0.00023 0.00001
Sb13 -0.00002 0.00068 0.00005
Sb14 0.00000 0.00008 0.00013
Sb15 -0.00008 0.00005 0.00013
Sb16 0.00016 -0.00081 0.00002
Sb17 -0.00005 -0.00027 0.00005
Sb18 0.00009 -0.00002 -0.00005
Sb19 0.00006 -0.00012 -0.00007
Sb20 -0.00001 -0.00002 -0.00002
Sb21 0.00003 0.00030 -0.00005
Sb22 0.00000 0.00080 -0.00001
Sb23 -0.00002 0.00851 0.00005
Sb24 -0.00003 0.00008 0.00000
Sb25 -0.00006 0.00012 -0.00007
Sb26 0.00016 -0.00017 -0.00004
Sb27 0.00008 -0.00022 0.00004
Sb28 -0.00007 -0.00010 -0.00002
Sb29 0.00012 0.00001 0.00012
Sb30 0.00023 0.00013 0.00014
Sb31 0.00011 0.00710 0.00039
Sb32 0.00005 0.00009 -0.00013
Sb33 0.00005 0.00018 -0.00008
Sb34 -0.00010 -0.00095 0.00000
Sb35 -0.00006 0.00046 0.00000
Sb36 -0.00009 -0.00031 -0.00012
Sb37 -0.00084 -0.06649 0.00100
Sb38 -0.00017 0.00007 -0.00001
Sb39 -0.00007 -0.00349 0.00015
Tl1 0.00035 0.00252 0.00007
Tl2 0.00017 0.00034 -0.00018
Tl3 -0.00009 -0.00022 -0.00020
Tl4 -0.00011 -0.00020 -0.00022
Tl5 0.00000 0.00002 0.00012
Tl6 0.00000 0.00006 -0.00016
Tl7 -0.00002 -0.00008 0.00006
Tl8 0.00019 0.00015 0.00008
Tl9 0.00020 -0.00011 0.00001
Tl10 0.00014 0.00001 -0.00012
Tl11 0.00004 -0.00024 -0.00014
Tl12 -0.00050 0.00014 0.00008
Bi1 -0.00020 0.00095 -0.00012
Bi2 -0.00017 0.00010 -0.00009
Bi3 -0.00008 0.00051 -0.00006
Bi4 0.00072 0.05025 -0.00114
Bi5 0.00022 0.00024 0.00012
Bi6 -0.00009 -0.00037 -0.00011
Bi7 0.00012 0.00016 0.00024
Bi8 -0.00039 0.00010 0.00022
Bi9 -0.00022 -0.00007 -0.00010

Sb37 moved by -0.01473 0.00286 0.00000; energy -502522.502704
Sb1 -0.00030 0.00000 0.00002
Sb2 -0.00649 0.00046 -0.00135
Sb3 -0.00010 -0.00003 0.00008
Sb4 -0.00017 -0.00005 -0.00005
Sb5 0.00052 0.00004 0.00009
Sb6 0.00229 -0.00050 -0.00031
Sb7 0.00022 -0.00005 -0.00008
Sb8 0.00005 0.00004 -0.00010
Sb9 0.00011 -0.00001 -0.00005
Sb10 0.00001 -0.00013 -0.00009
Sb11 0.00078 0.00007 -0.00026
Sb12 -0.00047 0.00005 -0.00003
Sb13 0.00154 0.00018 -0.00063
Sb14 -0.00014 0.00005 0.00001
Sb15 -0.00009 0.00004 0.00018
Sb16 0.00070 -0.00018 -0.00029
Sb17 0.00030 -0.00002 -0.00001
Sb18 0.00024 0.00001 0.00000
Sb19 0.00005 -0.00010 -0.00007
Sb20 0.00008 -0.00002 -0.00008
Sb21 -0.00006 0.00002 0.00005
Sb22 -0.00053 0.00013 0.00035
Sb23 -0.00552 0.00176 0.00232
Sb24 -0.00010 0.00002 0.00011
Sb25 -0.00014 0.00012 -0.00008
Sb26 0.00055 -0.00006 0.00025
Sb27 0.00043 -0.00003 0.00013
Sb28 0.00001 -0.00005 -0.00007
Sb29 0.00016 0.00000 0.00005
Sb30 0.00025 0.00014 0.00015
Sb31 -0.04042 0.00137 -0.02433
Sb32 -0.00892 -0.00009 0.00230
Sb33 -0.00002 0.00015 0.00007
Sb34 0.00253 -0.00026 -0.00062
Sb35 -0.00757 0.00008 0.00238
Sb36 0.00159 -0.00008 -0.00020
Sb37 0.08489 -0.01222 -0.00112
Sb38 -0.00024 0.00007 0.00010
Sb39 0.00091 -0.00076 0.00081
Tl1 -0.00257 0.00057 0.00162
Tl2 0.00032 0.00003 0.00016
Tl3 -0.00011 -0.00020 -0.00006
Tl4 -0.00003 -0.00013 -0.00022
Tl5 -0.00131 -0.00001 -0.00086
Tl6 -0.00013 0.00012 -0.00041
Tl7 -0.00004 -0.00005 0.00005
Tl8 0.00011 0.00016 0.00009
Tl9 0.00017 -0.00012 -0.00001
Tl10 0.00022 0.00002 -0.00017
Tl11 0.00079 0.00003 -0.00171
Tl12 -0.00043 0.00006 0.00001
Bi1 -0.00085 0.00021 -0.00042
Bi2 -0.00004 -0.00006 -0.00034
Bi3 -0.00103 0.00011 0.00008
Bi4 -0.02112 0.00920 0.02112
Bi5 0.00034 0.00011 0.00100
Bi6 -0.00076 -0.00031 0.00005
Bi7 0.00017 0.00015 0.00026
Bi8 -0.00043 0.00002 0.00018
Bi9 -0.00017 -0.00007 -0.00007

Sb37 moved by 0.01473 -0.00286 0.00000; energy -502522.502656
Sb1 0.00018 -0.00004 -0.00005
Sb2 0.00678 -0.00043 0.00129
Sb3 0.00006 -0.00003 -0.00011
Sb4 -0.00008 0.00003 -0.00003
Sb5 0.00012 -0.00001 0.00021
Sb6 -0.00202 0.00041 0.00022
Sb7 0.00001 0.00006 0.00016
Sb8 -0.00003 0.00003 0.00013
Sb9 -0.00005 -0.00003 0.00003
Sb10 0.00005 -0.00018 0.00016
Sb11 -0.00097 -0.00008 0.00027
Sb12 0.00028 -0.00005 0.00006
Sb13 -0.00156 -0.00014 0.00065
Sb14 0.00015 0.00000 0.00010
Sb15 0.00000 0.00004 0.00008
Sb16 -0.00042 0.00011 0.00030
Sb17 -0.00026 0.00003 0.00022
Sb18 -0.00013 0.00003 -0.00005
Sb19 0.00003 -0.00009 0.00005
Sb20 -0.00008 -0.00002 0.00006
Sb21 0.00001 -0.00007 -0.00010
Sb22 0.00044 -0.00013 -0.00043
Sb23 0.00563 -0.00161 -0.00224
Sb24 0.00000 -0.00001 -0.00011
Sb25 -0.00001 0.00007 -0.00010
Sb26 -0.00033 0.00001 -0.00017
Sb27 -0.00027 0.00006 -0.00007
Sb28 -0.00006 0.00000 0.00006
Sb29 0.00008 0.00001 0.00010
Sb30 0.00018 0.00014 0.00018
Sb31 0.03831 -0.00149 0.02333
Sb32 0.00870 0.00012 -0.00270
Sb33 0.00001 0.00017 -0.00016
Sb34 -0.00260 0.00016 0.00079
Sb35 0.00743 -0.00011 -0.00262
Sb36 -0.00169 0.00000 0.00013
Sb37 -0.08283 0.01284 0.00339
Sb38 -0.00007 0.00001 -0.00016
Sb39 -0.00112 0.00084 -0.00065
Tl1 0.00332 -0.00044 -0.00172
Tl2 0.00000 0.00011 -0.00043
Tl3 -0.00005 -0.00023 -0.00026
Tl4 -0.00029 -0.00022 -0.00018
Tl5 0.00139 0.00010 0.00109
Tl6 0.00009 0.00008 -0.00002
Tl7 -0.00006 -0.00003 0.00008
Tl8 0.00032 0.00009 0.00001
Tl9 0.00025 -0.00024 0.00000
Tl10 0.00008 -0.00007 -0.00008
Tl11 -0.00073 0.00017 0.00146
Tl12 -0.00057 0.00003 0.00010
Bi1 0.00046 -0.00011 0.00026
Bi2 -0.00033 -0.00017 0.00022
Bi3 0.00076 -0.00003 -0.00020
Bi4 0.02132 -0.00979 -0.02182
Bi5 0.00003 0.00008 -0.00075
Bi6 0.00059 -0.00024 -0.00020
Bi7 0.00011 0.00016 0.00018
Bi8 -0.00039 0.00014 0.00027
Bi9 -0.00017 -0.00004 -0.00018

Sb37 moved by -0.00180 0.00083 -0.01487; energy -502522.502691
Sb1 -0.00003 0.00000 -0.00010
Sb2 -0.00456 0.00015 -0.00225
Sb3 -0.00005 -0.00004 -0.00015
Sb4 -0.00011 -0.00002 -0.00010
Sb5 0.00009 0.00003 0.00005
Sb6 0.00007 -0.00031 0.00284
Sb7 -0.00006 -0.00003 0.00017
Sb8 -0.00005 0.00002 0.00013
Sb9 0.00001 0.00000 0.00002
Sb10 -0.00004 -0.00014 -0.00007
Sb11 -0.00158 -0.00003 -0.00424
Sb12 -0.00010 0.00000 -0.00011
Sb13 -0.00053 -0.00004 -0.00229
Sb14 0.00001 0.00000 0.00005
Sb15 -0.00001 0.00001 0.00014
Sb16 -0.00003 -0.00010 0.00044
Sb17 0.00014 0.00004 0.00029
Sb18 0.00009 0.00001 0.00005
Sb19 0.00005 -0.00006 -0.00007
Sb20 0.00001 -0.00001 -0.00007
Sb21 -0.00003 0.00003 -0.00033
Sb22 -0.00067 0.00003 -0.00109
Sb23 0.00473 0.00062 -0.00511
Sb24 -0.00003 0.00002 -0.00003
Sb25 -0.00010 0.00008 -0.00012
Sb26 0.00044 0.00003 0.00037
Sb27 0.00012 -0.00003 0.00045
Sb28 0.00001 -0.00003 0.00001
Sb29 0.00013 -0.00001 0.00012
Sb30 0.00027 0.00016 0.00009
Sb31 -0.03237 0.00040 -0.02932
Sb32 0.00210 -0.00012 0.00811
Sb33 -0.00007 0.00017 -0.00001
Sb34 -0.00018 -0.00007 -0.00172
Sb35 0.00200 0.00010 0.00773
Sb36 -0.00027 0.00000 -0.00061
Sb37 0.00814 -0.00374 0.08450
Sb38 -0.00015 0.00004 0.00018
Sb39 0.00070 -0.00019 -0.00185
Tl1 0.00189 0.00012 -0.00323
Tl2 0.00053 0.00009 -0.00069
Tl3 -0.00016 -0.00024 -0.00004
Tl4 -0.00044 -0.00019 0.00014
Tl5 -0.00083 0.00003 -0.00147
Tl6 0.00006 0.00011 0.00004
Tl7 -0.00011 -0.00005 -0.00002
Tl8 0.00021 0.00015 -0.00008
Tl9 0.00020 -0.00015 -0.00003
Tl10 0.00010 -0.00001 -0.00007
Tl11 -0.00008 0.00007 -0.00086
Tl12 -0.00074 0.00001 0.00049
Bi1 0.00028 0.00012 -0.00086
Bi2 -0.00059 -0.00004 -0.00046
Bi3 -0.00003 0.00009 -0.00023
Bi4 0.02061 0.00289 -0.04952
Bi5 0.00040 0.00016 0.00015
Bi6 0.00043 -0.00030 0.00046
Bi7 0.00048 0.00013 0.00000
Bi8 -0.00018 0.00008 0.00003
Bi9 -0.00011 -0.00007 0.00014

Sb37 moved by 0.00180 -0.00083 0.01487; energy -502522.502672
Sb1 -0.00009 -0.00004 0.00007
Sb2 0.00481 -0.00013 0.00220
Sb3 0.00002 -0.00002 0.00013
Sb4 -0.00014 0.00000 0.00001
Sb5 0.00056 0.00000 0.00024
Sb6 0.00023 0.00023 -0.00296
Sb7 0.00029 0.00005 -0.00009
Sb8 0.00007 0.00004 -0.00011
Sb9 0.00005 -0.00004 -0.00004
Sb10 0.00010 -0.00018 0.00014
Sb11 0.00136 0.00002 0.00416
Sb12 -0.00009 0.00000 0.00014
Sb13 0.00057 0.00008 0.00245
Sb14 0.00000 0.00006 0.00007
Sb15 -0.00008 0.00007 0.00012
Sb16 0.00029 0.00004 -0.00045
Sb17 -0.00010 -0.00003 -0.00008
Sb18 0.00001 0.00002 -0.00010
Sb19 0.00003 -0.00013 0.00005
Sb20 -0.00002 -0.00003 0.00004
Sb21 -0.00002 -0.00008 0.00029
Sb22 0.00058 -0.00004 0.00103
Sb23 -0.00468 -0.00051 0.00530
Sb24 -0.00008 0.00000 0.00003
Sb25 -0.00005 0.00011 -0.00007
Sb26 -0.00021 -0.00008 -0.00032
Sb27 0.00004 0.00006 -0.00041
Sb28 -0.00006 -0.00002 -0.00002
Sb29 0.00011 0.00001 0.00003
Sb30 0.00016 0.00012 0.00024
Sb31 0.03117 -0.00048 0.02927
Sb32 -0.00202 0.00013 -0.00836
Sb33 0.00006 0.00015 -0.00009
Sb34 0.00010 -0.00003 0.00189
Sb35 -0.00229 -0.00010 -0.00778
Sb36 0.00011 -0.00007 0.00051
Sb37 -0.00779 0.00365 -0.08344
Sb38 -0.00016 0.00004 -0.00023
Sb39 -0.00090 0.00020 0.00205
Tl1 -0.00117 0.00001 0.00314
Tl2 -0.00022 0.00006 0.00042
Tl3 0.00001 -0.00019 -0.00028
Tl4 0.00012 -0.00017 -0.00055
Tl5 0.00090 0.00006 0.00170
Tl6 -0.00010 0.00009 -0.00047
Tl7 0.00001 -0.00002 0.00015
Tl8 0.00021 0.00011 0.00017
Tl9 0.00021 -0.00021 0.00002
Tl10 0.00020 -0.00004 -0.00018
Tl11 0.00015 0.00013 0.00062
Tl12 -0.00025 0.00008 -0.00039
Bi1 -0.00068 -0.00003 0.00070
Bi2 0.00023 -0.00020 0.00033
Bi3 -0.00024 -0.00001 0.00012
Bi4 -0.01963 -0.00275 0.04864
Bi5 -0.00003 0.00003 0.00010
Bi6 -0.00060 -0.00026 -0.00060
Bi7 -0.00019 0.00019 0.00044
Bi8 -0.00065 0.00008 0.00042
Bi9 -0.00023 -0.00004 -0.00039

Sb38 moved by 0.00000 -0.01500 0.00000; energy -502522.502814
Sb1 -0.00009 -0.00021 -0.00004
Sb2 0.00010 -0.00005 -0.00007
Sb3 -0.00002 -0.00055 -0.00006
Sb4 -0.00009 -0.00073 -0.00012
Sb5 0.00037 -0.00020 -0.00001
Sb6 0.00015 -0.00002 0.00001
Sb7 0.00009 0.00014 0.00005
Sb8 0.00005 0.00038 0.00006
Sb9 0.00005 0.00120 0.00002
Sb10 0.00026 -0.00727 0.00016
Sb11 -0.00008 0.00002 -0.00004
Sb12 -0.00010 -0.00042 0.00001
Sb13 -0.00002 -0.00003 0.00004
Sb14 -0.00003 -0.00127 0.00004
Sb15 -0.00005 -0.00151 0.00010
Sb16 0.00013 0.00007 0.00002
Sb17 0.00006 0.00025 0.00011
Sb18 0.00007 0.00054 -0.00001
Sb19 0.00013 0.00409 0.00001
Sb20 -0.00004 -0.00010 0.00004
Sb21 -0.00003 -0.00033 -0.00007
Sb22 -0.00007 -0.00010 -0.00003
Sb23 0.00009 0.00005 0.00001
Sb24 -0.00004 -0.00082 -0.00009
Sb25 -0.00009 -0.00902 0.00002
Sb26 0.00012 0.00006 0.00002
Sb27 0.00013 0.00021 0.00006
Sb28 -0.00005 0.00070 -0.00001
Sb29 0.00005 0.00052 0.00010
Sb30 0.00102 -0.05124 -0.00091
Sb31 0.00006 -0.00001 0.00022
Sb32 -0.00004 -0.00001 -0.00013
Sb33 0.00001 0.00077 -0.00007
Sb34 -0.00005 -0.00002 0.00005
Sb35 -0.00013 0.00001 -0.00002
Sb36 -0.00011 0.00000 -0.00009
Sb37 0.00003 0.00001 0.00010
Sb38 -0.00118 0.06664 0.00108
Sb39 -0.00005 0.00006 0.00012
Tl1 0.00038 0.00006 -0.00007
Tl2 0.00017 -0.00002 -0.00017
Tl3 -0.00004 -0.00171 -0.00014
Tl4 -0.00016 -0.00021 -0.00011
Tl5 0.00008 0.00005 0.00012
Tl6 -0.00001 -0.00016 -0.00019
Tl7 -0.00011 -0.00027 0.00010
Tl8 0.00013 0.00014 0.00009
Tl9 0.00016 -0.00045 0.00000
Tl10 0.00016 -0.00010 -0.00007
Tl11 0.00006 0.00011 -0.00013
Tl12 -0.00050 0.00003 0.00003
Bi1 -0.00018 0.00000 -0.00010
Bi2 -0.00022 -0.00008 -0.00013
Bi3 -0.00014 -0.00010 -0.00007
Bi4 -0.00001 -0.00004 -0.00005
Bi5 0.00017 0.00001 0.00012
Bi6 -0.00009 -0.00012 -0.00009
Bi7 0.00023 0.00060 0.00020
Bi8 -0.00042 0.00016 0.00017
Bi9 -0.00025 0.00032 -0.00018

Sb38 moved by 0.00000 0.01500 0.00000; energy -502522.502817
Sb1 -0.00004 0.00017 0.00001
Sb2 0.00009 0.00008 -0.00003
Sb3 -0.00002 0.00049 0.00003
Sb4 -0.00016 0.00071 0.00001
Sb5 0.00028 0.00024 0.00026
Sb6 0.00014 -0.00006 -0.00007
Sb7 0.00013 -0.00012 0.00003
Sb8 -0.00003 -0.00031 -0.00004
Sb9 0.00004 -0.00125 -0.00003
Sb10 -0.00005 0.00696 -0.00001
Sb11 -0.00013 -0.00004 -0.00005
Sb12 -0.00009 0.00042 0.00002
Sb13 0.00001 0.00008 -0.00002
Sb14 0.00003 0.00133 0.00009
Sb15 0.00000 0.00159 0.00020
Sb16 0.00015 -0.00013 0.00000
Sb17 -0.00002 -0.00024 0.00011
Sb18 0.00003 -0.00050 -0.00004
Sb19 -0.00007 -0.00428 -0.00005
Sb20 0.00003 0.00005 -0.00001
Sb21 -0.00001 0.00028 0.00002
Sb22 -0.00002 0.00010 -0.00006
Sb23 0.00003 0.00007 0.00001
Sb24 -0.00005 0.00084 0.00009
Sb25 -0.00009 0.00921 -0.00013
Sb26 0.00012 -0.00011 0.00005
Sb27 0.00003 -0.00018 0.00000
Sb28 -0.00001 -0.00075 0.00000
Sb29 0.00016 -0.00052 0.00002
Sb30 0.00083 0.05152 -0.00078
Sb31 0.00005 -0.00006 0.00030
Sb32 0.00005 0.00003 -0.00015
Sb33 -0.00007 -0.00044 -0.00013
Sb34 -0.00003 -0.00007 0.00015
Sb35 -0.00017 -0.00001 -0.00010
Sb36 -0.00012 -0.00007 -0.00007
Sb37 -0.00002 0.00007 0.00011
Sb38 -0.00068 -0.06657 0.00087
Sb39 -0.00008 -0.00003 0.00006
Tl1 0.00041 0.00008 -0.00009
Tl2 0.00016 0.00017 -0.00010
Tl3 -0.00007 0.00128 -0.00015
Tl4 -0.00016 -0.00014 -0.00029
Tl5 -0.00001 0.00004 0.00008
Tl6 -0.00002 0.00035 -0.00024
Tl7 -0.00004 0.00019 0.00005
Tl8 0.00028 0.00012 0.00001
Tl9 0.00024 0.00010 -0.00003
Tl10 0.00014 0.00005 -0.00018
Tl11 0.00001 0.00010 -0.00012
Tl12 -0.00050 0.00006 0.00008
Bi1 -0.00021 0.00009 -0.00008
Bi2 -0.00015 -0.00015 0.00000
Bi3 -0.00013 0.00018 -0.00005
Bi4 0.00007 -0.00003 0.00000
Bi5 0.00019 0.00018 0.00012
Bi6 -0.00009 -0.00043 -0.00006
Bi7 0.00007 -0.00028 0.00025
Bi8 -0.00039 0.00000 0.00027
Bi9 -0.00009 -0.00043 -0.00013

Sb38 moved by -0.01473 0.00286 0.00000; energy -502522.502754
Sb1 -0.00030 0.00000 0.00014
Sb2 0.00001 0.00001 -0.00011
Sb3 -0.00084 0.00008 0.00003
Sb4 0.00031 0.00019 -0.00036
Sb5 0.00040 0.00010 -0.00098
Sb6 0.00030 -0.00004 0.00002
Sb7 0.00031 -0.00001 0.00004
Sb8 0.00044 0.00003 -0.00004
Sb9 -0.00012 -0.00031 0.00013
Sb10 -0.03741 0.00134 -0.02634
Sb11 -0.00001 0.00000 -0.00015
Sb12 -0.00036 0.00006 -0.00010
Sb13 -0.00010 -0.00002 0.00011
Sb14 -0.00096 0.00026 0.00054
Sb15 -0.00562 0.00035 -0.00353
Sb16 0.00010 -0.00004 -0.00001
Sb17 0.00009 -0.00001 0.00016
Sb18 0.00076 -0.00010 -0.00011
Sb19 0.00447 -0.00083 -0.00040
Sb20 0.00127 -0.00004 -0.00110
Sb21 -0.00043 -0.00002 -0.00002
Sb22 -0.00020 -0.00003 -0.00001
Sb23 0.00004 0.00008 0.00003
Sb24 -0.00085 0.00019 -0.00047
Sb25 -0.00521 0.00182 0.00373
Sb26 0.00026 -0.00001 -0.00004
Sb27 0.00030 0.00002 0.00001
Sb28 0.00026 -0.00017 0.00009
Sb29 0.00086 -0.00018 0.00067
Sb30 -0.02670 0.00974 0.02526
Sb31 0.00025 0.00000 0.00020
Sb32 -0.00009 -0.00001 -0.00012
Sb33 -0.00521 0.00001 0.00118
Sb34 -0.00004 -0.00003 0.00009
Sb35 -0.00012 -0.00001 0.00005
Sb36 0.00002 -0.00001 -0.00008
Sb37 -0.00008 0.00006 0.00013
Sb38 0.07886 -0.01259 -0.00193
Sb39 -0.00002 0.00001 0.00005
Tl1 0.00036 0.00009 0.00001
Tl2 0.00032 0.00013 -0.00047
Tl3 -0.00049 0.00007 -0.00185
Tl4 -0.00006 -0.00016 -0.00018
Tl5 0.00002 0.00002 0.00018
Tl6 0.00021 0.00016 0.00000
Tl7 0.00000 -0.00001 0.00239
Tl8 -0.00010 0.00005 0.00009
Tl9 -0.00016 -0.00014 -0.00001
Tl10 0.00038 0.00000 -0.00021
Tl11 0.00020 0.00009 -0.00007
Tl12 -0.00094 0.00006 -0.00030
Bi1 -0.00025 0.00005 -0.00003
Bi2 -0.00015 -0.00013 -0.00026
Bi3 -0.00024 0.00006 -0.00015
Bi4 -0.00005 -0.00006 -0.00015
Bi5 0.00012 0.00006 0.00034
Bi6 -0.00041 -0.00026 -0.00022
Bi7 0.00035 0.00007 0.00010
Bi8 0.00016 0.00005 0.00069
Bi9 -0.00388 -0.00010 0.00335

Sb38 moved by 0.01473 -0.00286 0.00000; energy -502522.502691
Sb1 0.00018 -0.00004 -0.00017
Sb2 0.00018 0.00002 0.00000
Sb3 0.00079 -0.00014 -0.00006
Sb4 -0.00056 -0.00020 0.00026
Sb5 0.00024 -0.00007 0.00129
Sb6 -0.00001 -0.00004 -0.00009
Sb7 -0.00009 0.00002 0.00005
Sb8 -0.00041 0.00004 0.00006
Sb9 0.00019 0.00027 -0.00016
Sb10 0.03543 -0.00170 0.02500
Sb11 -0.00019 -0.00001 0.00005
Sb12 0.00017 -0.00006 0.00013
Sb13 0.00009 0.00007 -0.00010
Sb14 0.00096 -0.00022 -0.00041
Sb15 0.00555 -0.00027 0.00385
Sb16 0.00018 -0.00002 0.00003
Sb17 -0.00005 0.00002 0.00006
Sb18 -0.00065 0.00013 0.00006
Sb19 -0.00437 0.00065 0.00033
Sb20 -0.00127 -0.00001 0.00113
Sb21 0.00038 -0.00003 -0.00003
Sb22 0.00011 0.00003 -0.00008
Sb23 0.00007 0.00004 -0.00001
Sb24 0.00076 -0.00017 0.00047
Sb25 0.00503 -0.00165 -0.00381
Sb26 -0.00002 -0.00004 0.00011
Sb27 -0.00013 0.00001 0.00005
Sb28 -0.00031 0.00013 -0.00010
Sb29 -0.00065 0.00019 -0.00051
Sb30 0.02725 -0.00998 -0.02559
Sb31 -0.00014 -0.00007 0.00032
Sb32 0.00011 0.00003 -0.00016
Sb33 0.00503 0.00032 -0.00140
Sb34 -0.00003 -0.00006 0.00011
Sb35 -0.00018 0.00001 -0.00018
Sb36 -0.00025 -0.00007 -0.00008
Sb37 0.00009 0.00002 0.00009
Sb38 -0.07714 0.01324 0.00402
Sb39 -0.00011 0.00002 0.00013
Tl1 0.00043 0.00005 -0.00017
Tl2 0.00001 0.00001 0.00020
Tl3 0.00034 -0.00050 0.00155
Tl4 -0.00026 -0.00020 -0.00023
Tl5 0.00004 0.00006 0.00001
Tl6 -0.00024 0.00004 -0.00043
Tl7 -0.00006 -0.00005 -0.00230
Tl8 0.00052 0.00021 0.00002
Tl9 0.00058 -0.00022 -0.00001
Tl10 -0.00007 -0.00005 -0.00004
Tl11 -0.00013 0.00012 -0.00018
Tl12 -0.00006 0.00003 0.00041
Bi1 -0.00014 0.00004 -0.00015
Bi2 -0.00023 -0.00011 0.00015
Bi3 -0.00003 0.00001 0.00003
Bi4 0.00011 -0.00001 0.00010
Bi5 0.00024 0.00013 -0.00010
Bi6 0.00023 -0.00029 0.00007
Bi7 -0.00006 0.00025 0.00036
Bi8 -0.00099 0.00011 -0.00022
Bi9 0.00356 -0.00003 -0.00373

Sb38 moved by -0.00180 0.00083 -0.01487; energy -502522.502712
Sb1 -0.00014 0.00000 -0.00010
Sb2 0.00011 0.00002 -0.00004
Sb3 0.00011 0.00000 -0.00023
Sb4 -0.00070 0.00004 -0.00193
Sb5 -0.00044 -0.00010 0.00104
Sb6 0.00017 -0.00005 -0.00005
Sb7 0.00006 -0.00002 -0.00004
Sb8 0.00011 -0.00001 0.00032
Sb9 0.00046 -0.00009 0.00141
Sb10 -0.02917 0.00017 -0.03050
Sb11 -0.00007 0.00005 -0.00003
Sb12 0.00002 0.00007 -0.00012
Sb13 0.00002 0.00001 -0.00006
Sb14 -0.00059 0.00018 -0.00083
Sb15 -0.00193 0.00013 -0.00240
Sb16 0.00017 -0.00006 0.00010
Sb17 -0.00003 -0.00005 0.00017
Sb18 -0.00019 -0.00004 0.00022
Sb19 -0.00044 -0.00039 0.00168
Sb20 -0.00068 -0.00002 -0.00378
Sb21 -0.00002 0.00004 -0.00016
Sb22 0.00008 0.00000 -0.00008
Sb23 0.00010 0.00007 0.00000
Sb24 0.00031 0.00009 -0.00060
Sb25 0.00142 0.00066 -0.00439
Sb26 0.00002 -0.00002 0.00010
Sb27 0.00010 0.00001 0.00022
Sb28 0.00006 -0.00014 0.00017
Sb29 0.00066 -0.00005 0.00130
Sb30 0.02032 0.00295 -0.05235
Sb31 -0.00001 -0.00006 0.00007
Sb32 -0.00004 0.00004 -0.00002
Sb33 0.00235 0.00020 0.00706
Sb34 -0.00003 -0.00008 0.00012
Sb35 -0.00004 -0.00003 -0.00013
Sb36 -0.00023 -0.00002 -0.00004
Sb37 0.00012 0.00002 0.00030
Sb38 0.00664 -0.00365 0.08238
Sb39 -0.00008 0.00003 0.00009
Tl1 0.00040 0.00008 0.00008
Tl2 0.00015 0.00009 -0.00012
Tl3 -0.00339 -0.00015 -0.00241
Tl4 -0.00004 -0.00017 -0.00013
Tl5 -0.00011 0.00002 -0.00004
Tl6 -0.00023 0.00016 -0.00051
Tl7 0.00300 0.00006 -0.00135
Tl8 0.00042 0.00013 0.00002
Tl9 0.00024 -0.00020 0.00037
Tl10 0.00034 -0.00006 -0.00061
Tl11 0.00010 0.00009 -0.00012
Tl12 -0.00071 0.00008 0.00004
Bi1 -0.00029 0.00006 -0.00011
Bi2 -0.00010 -0.00015 -0.00014
Bi3 -0.00008 0.00008 -0.00013
Bi4 -0.00008 -0.00002 -0.00026
Bi5 0.00015 0.00014 0.00003
Bi6 -0.00019 -0.00034 0.00018
Bi7 0.00088 0.00009 0.00010
Bi8 -0.00064 0.00017 -0.00048
Bi9 0.00156 -0.00009 0.00674

Sb38 moved by 0.00180 -0.00083 0.01487; energy -502522.502686
Sb1 0.00001 -0.00004 0.00008
Sb2 0.00008 0.00001 -0.00007
Sb3 -0.00016 -0.00006 0.00020
Sb4 0.00042 -0.00006 0.00177
Sb5 0.00106 0.00014 -0.00074
Sb6 0.00013 -0.00003 -0.00001
Sb7 0.00016 0.00003 0.00012
Sb8 -0.00008 0.00008 -0.00030
Sb9 -0.00038 0.00005 -0.00145
Sb10 0.02801 -0.00049 0.03000
Sb11 -0.00014 -0.00007 -0.00006
Sb12 -0.00021 -0.00007 0.00016
Sb13 -0.00003 0.00003 0.00007
Sb14 0.00059 -0.00013 0.00098
Sb15 0.00191 -0.00005 0.00272
Sb16 0.00010 0.00000 -0.00008
Sb17 0.00006 0.00006 0.00004
Sb18 0.00029 0.00007 -0.00028
Sb19 0.00054 0.00020 -0.00177
Sb20 0.00067 -0.00003 0.00378
Sb21 -0.00003 -0.00009 0.00011
Sb22 -0.00018 0.00000 -0.00001
Sb23 0.00002 0.00006 0.00002
Sb24 -0.00040 -0.00007 0.00060
Sb25 -0.00165 -0.00048 0.00435
Sb26 0.00022 -0.00003 -0.00003
Sb27 0.00007 0.00002 -0.00016
Sb28 -0.00012 0.00009 -0.00020
Sb29 -0.00045 0.00006 -0.00116
Sb30 -0.01909 -0.00247 0.05203
Sb31 0.00012 0.00000 0.00045
Sb32 0.00005 -0.00003 -0.00026
Sb33 -0.00235 0.00012 -0.00716
Sb34 -0.00005 -0.00001 0.00007
Sb35 -0.00026 0.00003 0.00001
Sb36 0.00000 -0.00006 -0.00012
Sb37 -0.00011 0.00005 -0.00008
Sb38 -0.00649 0.00352 -0.08119
Sb39 -0.00005 0.00000 0.00009
Tl1 0.00039 0.00006 -0.00024
Tl2 0.00018 0.00005 -0.00015
Tl3 0.00330 -0.00029 0.00207
Tl4 -0.00028 -0.00018 -0.00027
Tl5 0.00017 0.00007 0.00024
Tl6 0.00019 0.00004 0.00009
Tl7 -0.00315 -0.00013 0.00144
Tl8 0.00000 0.00012 0.00009
Tl9 0.00017 -0.00016 -0.00040
Tl10 -0.00003 0.00001 0.00037
Tl11 -0.00003 0.00011 -0.00013
Tl12 -0.00029 0.00001 0.00007
Bi1 -0.00011 0.00004 -0.00007
Bi2 -0.00028 -0.00008 0.00001
Bi3 -0.00018 0.00000 0.00001
Bi4 0.00014 -0.00004 0.00022
Bi5 0.00021 0.00005 0.00022
Bi6 0.00002 -0.00021 -0.00034
Bi7 -0.00060 0.00022 0.00033
Bi8 -0.00019 -0.00001 0.00094
Bi9 -0.00190 -0.00003 -0.00702

Sb39 moved by 0.00000 -0.01500 0.00000; energy -502522.502790
Sb1 -0.00008 0.00035 -0.00001
Sb2 0.00012 0.00114 0.00000
Sb3 -0.00002 0.00014 -0.00001
Sb4 -0.00010 0.00002 -0.00004
Sb5 0.00027 0.00003 0.00015
Sb6 0.00012 -0.00866 -0.00002
Sb7 0.00008 -0.00102 -0.00001
Sb8 0.00004 -0.00021 0.00000
Sb9 0.00003 -0.00009 -0.00003
Sb10 -0.00002 -0.00015 0.00006
Sb11 -0.00001 -0.00175 -0.00004
Sb12 -0.00003 0.00038 0.00001
Sb13 -0.00002 -0.00727 0.00009
Sb14 0.00001 0.00012 0.00013
Sb15 -0.00006 0.00007 0.00011
Sb16 0.00015 -0.00206 -0.00009
Sb17 0.00001 -0.00053 0.00002
Sb18 0.00006 -0.00009 -0.00003
Sb19 0.00007 -0.00015 -0.00005
Sb20 -0.00004 -0.00005 -0.00001
Sb21 0.00002 0.00061 -0.00005
Sb22 -0.00003 0.00042 0.00003
Sb23 -0.00070 -0.05182 0.00095
Sb24 -0.00006 0.00015 0.00001
Sb25 -0.00003 0.00013 -0.00009
Sb26 0.00016 -0.00018 -0.00003
Sb27 0.00002 -0.00055 0.00001
Sb28 -0.00009 -0.00025 0.00000
Sb29 0.00008 -0.00004 0.00009
Sb30 0.00022 0.00010 0.00016
Sb31 0.00008 -0.00111 0.00026
Sb32 -0.00008 0.00065 -0.00003
Sb33 0.00002 0.00020 -0.00009
Sb34 -0.00007 -0.00015 -0.00006
Sb35 -0.00020 0.00104 -0.00001
Sb36 -0.00004 -0.00001 -0.00010
Sb37 -0.00009 0.00354 0.00005
Sb38 -0.00015 0.00008 -0.00001
Sb39 0.00066 0.06974 -0.00077
Tl1 0.00037 0.00075 0.00000
Tl2 0.00016 0.00021 -0.00015
Tl3 -0.00009 -0.00020 -0.00018
Tl4 -0.00010 -0.00019 -0.00021
Tl5 0.00002 0.00020 0.00012
Tl6 0.00002 0.00005 -0.00019
Tl7 -0.00003 -0.00007 0.00009
Tl8 0.00023 0.00010 0.00006
Tl9 0.00022 -0.00015 0.00002
Tl10 0.00015 0.00000 -0.00014
Tl11 0.00007 0.00024 -0.00010
Tl12 -0.00051 0.00009 0.00007
Bi1 -0.00017 0.00377 -0.00005
Bi2 -0.00028 -0.00012 -0.00005
Bi3 -0.00018 0.00116 -0.00006
Bi4 0.00014 -0.00853 -0.00008
Bi5 0.00019 0.00018 0.00012
Bi6 -0.00007 -0.00042 -0.00015
Bi7 0.00011 0.00014 0.00027
Bi8 -0.00037 0.00007 0.00021
Bi9 -0.00018 -0.00007 -0.00012

Sb39 moved by 0.00000 0.01500 0.00000; energy -502522.502792
Sb1 -0.00005 -0.00039 -0.00003
Sb2 0.00007 -0.00111 -0.00014
Sb3 -0.00002 -0.00019 -0.00003
Sb4 -0.00016 -0.00004 -0.00004
Sb5 0.00037 0.00000 0.00015
Sb6 0.00017 0.00858 -0.00009
Sb7 0.00015 0.00104 0.00008
Sb8 -0.00003 0.00027 0.00002
Sb9 0.00003 0.00005 0.00001
Sb10 0.00007 -0.00017 0.00001
Sb11 -0.00017 0.00173 -0.00006
Sb12 -0.00018 -0.00038 0.00001
Sb13 -0.00019 0.00731 -0.00016
Sb14 0.00000 -0.00007 -0.00002
Sb15 -0.00003 0.00001 0.00016
Sb16 0.00009 0.00200 0.00009
Sb17 0.00004 0.00054 0.00019
Sb18 0.00005 0.00012 -0.00002
Sb19 0.00001 -0.00004 0.00003
Sb20 0.00003 0.00000 -0.00001
Sb21 -0.00007 -0.00066 0.00000
Sb22 -0.00005 -0.00043 -0.00009
Sb23 -0.00075 0.05195 0.00102
Sb24 -0.00005 -0.00013 -0.00001
Sb25 -0.00012 0.00005 -0.00010
Sb26 0.00006 0.00014 0.00015
Sb27 0.00012 0.00058 0.00005
Sb28 0.00004 0.00020 0.00000
Sb29 0.00016 0.00004 0.00006
Sb30 0.00021 0.00018 0.00017
Sb31 0.00000 0.00105 0.00020
Sb32 0.00009 -0.00063 -0.00017
Sb33 -0.00003 0.00012 -0.00001
Sb34 0.00002 0.00005 0.00027
Sb35 -0.00007 -0.00104 -0.00010
Sb36 -0.00011 -0.00006 -0.00003
Sb37 0.00018 -0.00346 0.00001
Sb38 -0.00016 -0.00001 -0.00005
Sb39 0.00083 -0.06971 -0.00078
Tl1 0.00042 -0.00061 -0.00015
Tl2 0.00018 -0.00007 -0.00011
Tl3 -0.00007 -0.00023 -0.00014
Tl4 -0.00021 -0.00017 -0.00019
Tl5 0.00003 -0.00012 0.00009
Tl6 -0.00006 0.00015 -0.00024
Tl7 -0.00007 -0.00001 0.00004
Tl8 0.00020 0.00015 0.00004
Tl9 0.00020 -0.00021 -0.00003
Tl10 0.00015 -0.00005 -0.00011
Tl11 0.00001 -0.00004 -0.00015
Tl12 -0.00049 0.00000 0.00003
Bi1 -0.00020 -0.00367 -0.00009
Bi2 -0.00011 -0.00012 -0.00006
Bi3 -0.00012 -0.00108 -0.00008
Bi4 -0.00003 0.00845 0.00000
Bi5 0.00016 0.00001 0.00011
Bi6 -0.00012 -0.00013 -0.00001
Bi7 0.00017 0.00018 0.00017
Bi8 -0.00045 0.00009 0.00025
Bi9 -0.00016 -0.00004 -0.00013

Sb39 moved by -0.01473 0.00286 0.00000; energy -502522.502620
Sb1 0.00059 -0.00008 -0.00026
Sb2 0.00271 -0.00021 -0.00089
Sb3 0.00009 -0.00004 -0.00010
Sb4 0.00005 0.00002 -0.00001
Sb5 0.00001 -0.00003 0.00023
Sb6 -0.00536 0.00159 0.00508
Sb7 -0.00063 0.00017 0.00065
Sb8 -0.00013 0.00003 0.00001
Sb9 -0.00007 0.00000 -0.00006
Sb10 -0.00004 -0.00020 0.00004
Sb11 -0.00671 0.00027 -0.00224
Sb12 0.00053 -0.00007 0.00014
Sb13 -0.03223 0.00144 -0.02176
Sb14 0.00019 0.00002 0.00001
Sb15 -0.00002 0.00006 0.00015
Sb16 -0.00685 0.00036 -0.00438
Sb17 -0.00079 0.00013 0.00016
Sb18 -0.00023 -0.00001 0.00004
Sb19 -0.00006 -0.00011 0.00003
Sb20 -0.00001 -0.00005 -0.00006
Sb21 0.00030 -0.00008 0.00008
Sb22 0.00087 -0.00009 0.00045
Sb23 -0.02798 0.01025 0.02257
Sb24 0.00024 -0.00001 0.00005
Sb25 -0.00003 0.00011 -0.00011
Sb26 0.00195 0.00002 -0.00032
Sb27 -0.00066 0.00010 -0.00059
Sb28 -0.00036 0.00002 -0.00004
Sb29 0.00001 -0.00003 0.00010
Sb30 0.00017 0.00012 0.00015
Sb31 0.00058 0.00014 0.00002
Sb32 -0.00026 -0.00009 -0.00206
Sb33 0.00015 0.00019 -0.00006
Sb34 -0.00763 0.00000 0.00266
Sb35 0.00200 -0.00019 -0.00110
Sb36 -0.00822 -0.00013 0.00232
Sb37 0.00107 -0.00069 0.00077
Sb38 -0.00010 0.00005 -0.00005
Sb39 0.08687 -0.01363 -0.00354
Tl1 0.00155 -0.00006 -0.00019
Tl2 0.00057 0.00007 -0.00016
Tl3 -0.00012 -0.00025 -0.00016
Tl4 -0.00030 -0.00016 -0.00018
Tl5 -0.00023 0.00003 -0.00006
Tl6 -0.00001 0.00011 -0.00020
Tl7 -0.00012 -0.00003 0.00011
Tl8 0.00031 0.00014 -0.00005
Tl9 0.00019 -0.00019 0.00003
Tl10 0.00015 -0.00003 -0.00006
Tl11 0.00015 0.00005 -0.00034
Tl12 -0.00051 0.00002 0.00024
Bi1 0.00431 -0.00059 -0.00074
Bi2 -0.00050 -0.00006 -0.00054
Bi3 -0.00014 -0.00017 0.00016
Bi4 -0.00516 0.00166 0.00312
Bi5 0.00018 0.00011 0.00035
Bi6 -0.00024 -0.00026 0.00019
Bi7 0.00029 0.00015 0.00017
Bi8 -0.00022 0.00013 0.00029
Bi9 -0.00018 -0.00002 -0.00005

Sb39 moved by 0.01473 -0.00286 0.00000; energy -502522.502679
Sb1 -0.00071 0.00004 0.00023
Sb2 -0.00250 0.00023 0.00071
Sb3 -0.00012 -0.00002 0.00007
Sb4 -0.00030 -0.00004 -0.00007
Sb5 0.00062 0.00006 0.00007
Sb6 0.00567 -0.00167 -0.00523
Sb7 0.00087 -0.00015 -0.00058
Sb8 0.00014 0.00003 0.00002
Sb9 0.00012 -0.00004 0.00004
Sb10 0.00010 -0.00012 0.00003
Sb11 0.00641 -0.00029 0.00208
Sb12 -0.00072 0.00007 -0.00011
Sb13 0.03414 -0.00134 0.02316
Sb14 -0.00018 0.00003 0.00011
Sb15 -0.00007 0.00002 0.00012
Sb16 0.00709 -0.00042 0.00436
Sb17 0.00083 -0.00011 0.00005
Sb18 0.00033 0.00004 -0.00009
Sb19 0.00014 -0.00008 -0.00005
Sb20 0.00001 0.00000 0.00004
Sb21 -0.00034 0.00003 -0.00012
Sb22 -0.00093 0.00009 -0.00054
Sb23 0.02788 -0.00954 -0.02183
Sb24 -0.00035 0.00002 -0.00005
Sb25 -0.00012 0.00008 -0.00008
Sb26 -0.00170 -0.00006 0.00043
Sb27 0.00081 -0.00007 0.00065
Sb28 0.00031 -0.00007 0.00003
Sb29 0.00024 0.00003 0.00004
Sb30 0.00026 0.00016 0.00019
Sb31 -0.00046 -0.00020 0.00050
Sb32 0.00005 0.00011 0.00160
Sb33 -0.00016 0.00014 -0.00004
Sb34 0.00739 -0.00007 -0.00235
Sb35 -0.00230 0.00019 0.00100
Sb36 0.00818 0.00004 -0.00240
Sb37 -0.00099 0.00072 -0.00056
Sb38 -0.00021 0.00003 0.00000
Sb39 -0.08856 0.01306 0.00178
Tl1 -0.00075 0.00019 0.00004
Tl2 -0.00024 0.00008 -0.00011
Tl3 -0.00004 -0.00018 -0.00016
Tl4 -0.00002 -0.00019 -0.00023
Tl5 0.00029 0.00006 0.00026
Tl6 -0.00002 0.00009 -0.00022
Tl7 0.00002 -0.00005 0.00002
Tl8 0.00011 0.00012 0.00015
Tl9 0.00023 -0.00017 -0.00004
Tl10 0.00015 -0.00001 -0.00020
Tl11 -0.00008 0.00015 0.00007
Tl12 -0.00050 0.00007 -0.00013
Bi1 -0.00472 0.00069 0.00060
Bi2 0.00013 -0.00017 0.00042
Bi3 -0.00012 0.00024 -0.00026
Bi4 0.00524 -0.00176 -0.00322
Bi5 0.00018 0.00008 -0.00009
Bi6 0.00006 -0.00029 -0.00034
Bi7 0.00000 0.00016 0.00027
Bi8 -0.00061 0.00003 0.00017
Bi9 -0.00015 -0.00009 -0.00020

Sb39 moved by -0.00180 0.00083 -0.01487; energy -502522.502659
Sb1 -0.00020 -0.00004 0.00016
Sb2 -0.00045 -0.00003 -0.00329
Sb3 -0.00005 -0.00006 0.00009
Sb4 -0.00011 0.00000 0.00003
Sb5 0.00020 -0.00003 0.00018
Sb6 0.00162 0.00039 -0.00458
Sb7 -0.00009 0.00012 -0.00054
Sb8 0.00008 0.00010 -0.00016
Sb9 0.00005 -0.00002 -0.00012
Sb10 0.00001 -0.00017 -0.00003
Sb11 -0.00544 0.00005 -0.00334
Sb12 -0.00004 -0.00002 0.00033
Sb13 -0.02576 0.00043 -0.02892
Sb14 0.00002 0.00005 0.00000
Sb15 -0.00003 0.00008 0.00019
Sb16 -0.00239 0.00010 -0.00317
Sb17 -0.00009 0.00002 -0.00033
Sb18 0.00005 -0.00001 -0.00010
Sb19 -0.00004 -0.00013 0.00000
Sb20 0.00002 -0.00006 -0.00008
Sb21 0.00022 -0.00012 0.00032
Sb22 0.00106 -0.00001 0.00175
Sb23 0.01871 0.00279 -0.04799
Sb24 -0.00002 0.00002 0.00017
Sb25 -0.00007 0.00008 -0.00011
Sb26 -0.00026 -0.00003 -0.00146
Sb27 0.00014 0.00008 -0.00068
Sb28 -0.00016 0.00000 -0.00019
Sb29 0.00016 -0.00002 0.00002
Sb30 0.00019 0.00013 0.00012
Sb31 -0.00109 0.00006 -0.00196
Sb32 -0.00119 0.00002 -0.00092
Sb33 0.00004 0.00013 0.00007
Sb34 0.00149 -0.00008 0.00710
Sb35 0.00017 -0.00005 -0.00122
Sb36 0.00128 -0.00007 0.00756
Sb37 0.00092 -0.00013 -0.00187
Sb38 -0.00018 0.00007 -0.00002
Sb39 0.00780 -0.00374 0.08485
Tl1 0.00020 0.00014 0.00138
Tl2 0.00019 0.00003 0.00029
Tl3 -0.00007 -0.00022 -0.00018
Tl4 -0.00015 -0.00014 -0.00019
Tl5 0.00004 0.00002 0.00055
Tl6 -0.00013 0.00012 -0.00034
Tl7 -0.00005 0.00001 0.00008
Tl8 0.00019 0.00015 0.00008
Tl9 0.00023 -0.00016 -0.00003
Tl10 0.00022 -0.00001 -0.00001
Tl11 0.00025 0.00009 -0.00029
Tl12 -0.00029 0.00006 -0.00010
Bi1 -0.00034 -0.00017 0.00148
Bi2 -0.00017 -0.00013 -0.00044
Bi3 -0.00039 -0.00005 0.00109
Bi4 0.00439 0.00042 -0.00581
Bi5 0.00017 0.00007 0.00028
Bi6 -0.00044 -0.00030 -0.00022
Bi7 0.00009 0.00019 0.00026
Bi8 -0.00031 0.00002 0.00036
Bi9 -0.00019 -0.00003 -0.00010

Sb39 moved by 0.00180 -0.00083 0.01487; energy -502522.502687
Sb1 0.00007 0.00000 -0.00019
Sb2 0.00065 0.00006 0.00319
Sb3 0.00002 0.00000 -0.00012
Sb4 -0.00015 -0.00002 -0.00011
Sb5 0.00044 0.00007 0.00012
Sb6 -0.00128 -0.00047 0.00440
Sb7 0.00033 -0.00010 0.00060
Sb8 -0.00006 -0.00003 0.00018
Sb9 0.00000 -0.00003 0.00011
Sb10 0.00004 -0.00015 0.00010
Sb11 0.00514 -0.00006 0.00316
Sb12 -0.00016 0.00002 -0.00030
Sb13 0.02697 -0.00039 0.02953
Sb14 -0.00001 0.00000 0.00012
Sb15 -0.00006 0.00000 0.00007
Sb16 0.00260 -0.00016 0.00313
Sb17 0.00014 -0.00001 0.00054
Sb18 0.00005 0.00004 0.00005
Sb19 0.00012 -0.00006 -0.00002
Sb20 -0.00002 0.00001 0.00005
Sb21 -0.00026 0.00008 -0.00035
Sb22 -0.00114 0.00001 -0.00183
Sb23 -0.01934 -0.00286 0.04856
Sb24 -0.00009 0.00000 -0.00017
Sb25 -0.00008 0.00010 -0.00007
Sb26 0.00053 -0.00002 0.00161
Sb27 0.00001 -0.00005 0.00073
Sb28 0.00010 -0.00005 0.00018
Sb29 0.00009 0.00002 0.00012
Sb30 0.00023 0.00015 0.00021
Sb31 0.00114 -0.00012 0.00233
Sb32 0.00109 -0.00001 0.00057
Sb33 -0.00005 0.00020 -0.00017
Sb34 -0.00154 -0.00001 -0.00695
Sb35 -0.00046 0.00005 0.00113
Sb36 -0.00157 0.00000 -0.00776
Sb37 -0.00083 0.00023 0.00205
Sb38 -0.00013 0.00001 -0.00003
Sb39 -0.00828 0.00393 -0.08534
Tl1 0.00058 -0.00001 -0.00149
Tl2 0.00014 0.00012 -0.00055
Tl3 -0.00008 -0.00021 -0.00014
Tl4 -0.00016 -0.00021 -0.00021
Tl5 0.00003 0.00007 -0.00033
Tl6 0.00010 0.00007 -0.00010
Tl7 -0.00005 -0.00008 0.00005
Tl8 0.00023 0.00010 0.00002
Tl9 0.00019 -0.00020 0.00002
Tl10 0.00009 -0.00004 -0.00025
Tl11 -0.00018 0.00012 0.00005
Tl12 -0.00071 0.00003 0.00020
Bi1 -0.00007 0.00026 -0.00159
Bi2 -0.00020 -0.00010 0.00031
Bi3 0.00012 0.00013 -0.00119
Bi4 -0.00425 -0.00047 0.00559
Bi5 0.00019 0.00011 -0.00003
Bi6 0.00025 -0.00025 0.00006
Bi7 0.00019 0.00013 0.00018
Bi8 -0.00051 0.00014 0.00010
Bi9 -0.00014 -0.00008 -0.00015

Tl1 moved by 0.00000 -0.01500 0.00000; energy -502522.503149
Sb1 -0.00008 -0.00001 -0.00006
Sb2 0.00007 -0.00007 -0.00003
Sb3 -0.00008 0.00000 -0.00001
Sb4 -0.00016 0.00001 0.00003
Sb5 0.00023 -0.00024 0.00014
Sb6 0.00014 0.00000 -0.00003
Sb7 0.00013 -0.00002 0.00007
Sb8 0.00007 0.00000 -0.00001
Sb9 0.00004 -0.00006 -0.00004
Sb10 0.00006 -0.00020 0.00002
Sb11 -0.00003 0.00174 0.00006
Sb12 -0.00012 0.00000 -0.00002
Sb13 -0.00007 -0.00011 -0.00003
Sb14 -0.00002 0.00003 0.00007
Sb15 -0.00005 0.00009 0.00014
Sb16 0.00019 0.00005 0.00004
Sb17 0.00006 0.00001 0.00011
Sb18 0.00007 0.00001 0.00001
Sb19 0.00009 -0.00011 0.00000
Sb20 0.00005 -0.00009 0.00002
Sb21 -0.00008 -0.00004 0.00001
Sb22 -0.00010 -0.00011 -0.00004
Sb23 0.00007 -0.00019 0.00003
Sb24 -0.00008 0.00003 -0.00001
Sb25 -0.00013 0.00008 -0.00011
Sb26 0.00015 0.00001 0.00004
Sb27 0.00012 0.00006 0.00001
Sb28 -0.00001 -0.00003 0.00002
Sb29 0.00017 -0.00003 0.00004
Sb30 0.00021 0.00014 0.00017
Sb31 0.00004 -0.00015 0.00023
Sb32 -0.00002 -0.00020 -0.00014
Sb33 -0.00010 0.00025 -0.00007
Sb34 -0.00003 0.00012 0.00008
Sb35 -0.00018 -0.00066 -0.00006
Sb36 -0.00008 -0.00015 -0.00014
Sb37 0.00003 -0.00241 0.00004
Sb38 -0.00014 0.00003 -0.00002
Sb39 -0.00006 0.00069 0.00019
Tl1 0.00038 0.01795 -0.00004
Tl2 0.00013 -0.01122 -0.00034
Tl3 -0.00001 -0.00027 -0.00020
Tl4 -0.00010 0.00026 -0.00018
Tl5 0.00008 -0.00392 0.00010
Tl6 -0.00004 0.00017 -0.00021
Tl7 -0.00007 -0.00010 0.00007
Tl8 0.00015 0.00019 0.00002
Tl9 0.00020 -0.00017 0.00000
Tl10 0.00018 0.00021 -0.00012
Tl11 0.00009 0.00030 -0.00016
Tl12 -0.00043 0.00007 0.00001
Bi1 -0.00018 0.00001 -0.00011
Bi2 -0.00020 0.00135 -0.00003
Bi3 -0.00018 0.00006 -0.00004
Bi4 -0.00003 -0.00345 0.00003
Bi5 0.00007 0.00044 0.00022
Bi6 -0.00003 -0.00086 -0.00019
Bi7 0.00022 0.00021 0.00025
Bi8 -0.00044 0.00032 0.00030
Bi9 -0.00016 -0.00006 -0.00012

Tl1 moved by 0.00000 0.01500 0.00000; energy -502522.503211
Sb1 -0.00005 -0.00003 0.00003
Sb2 0.00012 0.00009 -0.00008
Sb3 0.00005 -0.00006 -0.00002
Sb4 -0.00010 -0.00003 -0.00012
Sb5 0.00041 0.00027 0.00016
Sb6 0.00015 -0.00008 -0.00003
Sb7 0.00009 0.00004 0.00002
Sb8 -0.00005 0.00006 0.00004
Sb9 0.00002 0.00001 0.00002
Sb10 0.00000 -0.00012 0.00005
Sb11 -0.00024 -0.00175 -0.00021
Sb12 -0.00007 0.00000 0.00005
Sb13 0.00006 0.00015 0.00005
Sb14 0.00003 0.00002 0.00005
Sb15 -0.00004 -0.00001 0.00013
Sb16 0.00008 -0.00011 -0.00002
Sb17 -0.00002 0.00000 0.00011
Sb18 0.00003 0.00003 -0.00007
Sb19 -0.00001 -0.00008 -0.00002
Sb20 -0.00005 0.00004 -0.00004
Sb21 0.00003 -0.00001 -0.00006
Sb22 0.00001 0.00011 -0.00005
Sb23 0.00003 0.00032 0.00000
Sb24 -0.00003 -0.00002 0.00000
Sb25 -0.00002 0.00010 -0.00007
Sb26 0.00010 -0.00006 0.00004
Sb27 0.00005 -0.00003 0.00005
Sb28 -0.00004 -0.00001 -0.00002
Sb29 0.00007 0.00003 0.00011
Sb30 0.00022 0.00014 0.00016
Sb31 0.00006 0.00009 0.00029
Sb32 0.00005 0.00022 -0.00013
Sb33 0.00009 0.00007 -0.00003
Sb34 -0.00004 -0.00022 0.00011
Sb35 -0.00011 0.00067 -0.00007
Sb36 -0.00016 0.00008 -0.00002
Sb37 -0.00005 0.00249 0.00021
Sb38 -0.00017 0.00005 -0.00004
Sb39 -0.00007 -0.00066 -0.00003
Tl1 0.00054 -0.01782 0.00015
Tl2 0.00011 0.01137 -0.00042
Tl3 -0.00015 -0.00016 -0.00011
Tl4 -0.00023 -0.00061 -0.00022
Tl5 0.00009 0.00401 0.00009
Tl6 0.00001 0.00002 -0.00023
Tl7 -0.00003 0.00002 0.00006
Tl8 0.00027 0.00007 0.00007
Tl9 0.00022 -0.00019 -0.00001
Tl10 0.00012 -0.00026 -0.00012
Tl11 -0.00003 -0.00010 -0.00009
Tl12 -0.00057 0.00002 0.00012
Bi1 -0.00022 0.00009 -0.00006
Bi2 -0.00020 -0.00158 -0.00009
Bi3 -0.00008 0.00001 -0.00009
Bi4 -0.00004 0.00338 0.00011
Bi5 0.00035 -0.00026 0.00007
Bi6 -0.00011 0.00031 0.00003
Bi7 0.00007 0.00009 0.00020
Bi8 -0.00038 -0.00015 0.00015
Bi9 -0.00017 -0.00006 -0.00013

Tl1 moved by -0.01473 0.00286 0.00000; energy -502522.503021
Sb1 -0.00017 -0.00001 -0.00008
Sb2 -0.00019 0.00003 0.00001
Sb3 -0.00001 0.00001 0.00000
Sb4 -0.00013 0.00002 -0.00004
Sb5 -0.00023 0.00008 0.00016
Sb6 0.00030 -0.00005 -0.00022
Sb7 0.00018 -0.00002 0.00001
Sb8 0.00007 0.00000 0.00004
Sb9 0.00004 -0.00002 0.00003
Sb10 -0.00001 -0.00020 -0.00006
Sb11 -0.00368 -0.00030 -0.00661
Sb12 -0.00016 0.00003 0.00008
Sb13 -0.00022 0.00011 0.00017
Sb14 0.00000 0.00005 0.00006
Sb15 -0.00008 0.00005 0.00015
Sb16 0.00030 -0.00006 -0.00001
Sb17 0.00015 -0.00001 0.00006
Sb18 0.00006 0.00000 -0.00002
Sb19 0.00005 -0.00011 -0.00002
Sb20 -0.00009 -0.00003 -0.00010
Sb21 -0.00001 0.00003 0.00002
Sb22 -0.00007 0.00006 0.00000
Sb23 -0.00051 0.00015 0.00029
Sb24 -0.00012 0.00003 0.00002
Sb25 0.00000 0.00012 -0.00007
Sb26 0.00031 -0.00010 0.00009
Sb27 0.00007 -0.00005 -0.00001
Sb28 -0.00004 -0.00005 -0.00008
Sb29 0.00010 -0.00004 0.00000
Sb30 0.00014 0.00012 0.00015
Sb31 0.00037 -0.00005 0.00005
Sb32 -0.00276 0.00005 -0.00113
Sb33 0.00003 0.00019 0.00019
Sb34 0.00047 -0.00012 -0.00005
Sb35 0.00129 0.00017 -0.00047
Sb36 -0.00015 -0.00006 0.00007
Sb37 -0.00297 0.00053 0.00201
Sb38 -0.00020 0.00002 -0.00002
Sb39 0.00108 -0.00014 -0.00027
Tl1 0.03166 -0.00343 -0.00028
Tl2 0.00435 0.00229 -0.00266
Tl3 0.00007 -0.00019 0.00018
Tl4 -0.00130 -0.00020 0.00006
Tl5 -0.00697 0.00073 -0.00049
Tl6 -0.00010 0.00002 0.00095
Tl7 -0.00004 -0.00004 -0.00013
Tl8 0.00036 0.00017 0.00012
Tl9 0.00024 -0.00021 -0.00015
Tl10 0.00050 -0.00005 0.00029
Tl11 0.00077 0.00006 -0.00008
Tl12 -0.00043 -0.00004 0.00175
Bi1 -0.00032 0.00008 -0.00004
Bi2 -0.01013 -0.00028 0.00802
Bi3 -0.00026 0.00005 0.00002
Bi4 -0.00019 0.00067 0.00315
Bi5 -0.01083 -0.00005 -0.00224
Bi6 -0.00090 -0.00011 -0.00261
Bi7 -0.00002 0.00015 -0.00044
Bi8 0.00035 0.00004 0.00018
Bi9 -0.00005 -0.00009 0.00000

Tl1 moved by 0.01473 -0.00286 0.00000; energy -502522.503139
Sb1 0.00004 -0.00004 0.00004
Sb2 0.00038 0.00000 -0.00011
Sb3 -0.00003 -0.00007 -0.00004
Sb4 -0.00013 -0.00003 -0.00004
Sb5 0.00088 -0.00005 0.00014
Sb6 -0.00001 -0.00004 0.00016
Sb7 0.00004 0.00003 0.00007
Sb8 -0.00005 0.00006 -0.00001
Sb9 0.00001 -0.00002 -0.00005
Sb10 0.00006 -0.00012 0.00013
Sb11 0.00362 0.00031 0.00681
Sb12 -0.00003 -0.00003 -0.00006
Sb13 0.00020 -0.00006 -0.00015
Sb14 0.00001 0.00000 0.00006
Sb15 -0.00001 0.00003 0.00011
Sb16 -0.00002 0.00000 0.00004
Sb17 -0.00010 0.00002 0.00015
Sb18 0.00005 0.00004 -0.00003
Sb19 0.00003 -0.00008 0.00000
Sb20 0.00008 -0.00002 0.00007
Sb21 -0.00004 -0.00008 -0.00007
Sb22 -0.00003 -0.00006 -0.00009
Sb23 0.00062 -0.00002 -0.00027
Sb24 0.00001 -0.00002 -0.00002
Sb25 -0.00016 0.00007 -0.00011
Sb26 -0.00007 0.00005 -0.00002
Sb27 0.00009 0.00008 0.00008
Sb28 -0.00001 0.00001 0.00007
Sb29 0.00015 0.00004 0.00015
Sb30 0.00029 0.00016 0.00018
Sb31 -0.00026 -0.00002 0.00049
Sb32 0.00279 -0.00004 0.00083
Sb33 -0.00004 0.00013 -0.00029
Sb34 -0.00053 0.00002 0.00025
Sb35 -0.00160 -0.00017 0.00032
Sb36 -0.00010 -0.00001 -0.00023
Sb37 0.00293 -0.00044 -0.00177
Sb38 -0.00011 0.00006 -0.00004
Sb39 -0.00120 0.00017 0.00044
Tl1 -0.03105 0.00352 0.00046
Tl2 -0.00398 -0.00212 0.00247
Tl3 -0.00023 -0.00024 -0.00049
Tl4 0.00099 -0.00015 -0.00045
Tl5 0.00727 -0.00071 0.00068
Tl6 0.00006 0.00018 -0.00139
Tl7 -0.00006 -0.00004 0.00026
Tl8 0.00007 0.00008 -0.00002
Tl9 0.00018 -0.00015 0.00014
Tl10 -0.00019 0.00000 -0.00055
Tl11 -0.00072 0.00015 -0.00016
Tl12 -0.00055 0.00013 -0.00166
Bi1 -0.00008 0.00002 -0.00013
Bi2 0.01011 0.00007 -0.00860
Bi3 0.00000 0.00003 -0.00015
Bi4 0.00029 -0.00068 -0.00313
Bi5 0.01061 0.00021 0.00222
Bi6 0.00068 -0.00044 0.00240
Bi7 0.00031 0.00016 0.00089
Bi8 -0.00119 0.00012 0.00026
Bi9 -0.00028 -0.00002 -0.00025

Tl1 moved by -0.00180 0.00083 -0.01487; energy -502522.502981
Sb1 -0.00004 -0.00002 -0.00007
Sb2 0.00001 0.00005 -0.00034
Sb3 -0.00002 -0.00001 -0.00005
Sb4 -0.00018 -0.00001 -0.00011
Sb5 0.00027 0.00003 0.00037
Sb6 0.00011 -0.00004 0.00014
Sb7 0.00012 0.00000 0.00010
Sb8 -0.00004 0.00002 0.00003
Sb9 -0.00001 -0.00003 -0.00006
Sb10 -0.00011 -0.00020 -0.00002
Sb11 -0.00868 -0.00006 -0.00816
Sb12 -0.00005 0.00004 -0.00011
Sb13 -0.00007 0.00001 -0.00062
Sb14 0.00001 0.00002 0.00004
Sb15 -0.00001 0.00005 0.00020
Sb16 0.00022 -0.00004 0.00018
Sb17 0.00001 0.00001 0.00024
Sb18 0.00007 0.00000 0.00002
Sb19 0.00010 -0.00010 0.00000
Sb20 0.00008 -0.00005 -0.00023
Sb21 -0.00006 -0.00002 -0.00011
Sb22 -0.00009 0.00000 -0.00029
Sb23 0.00022 0.00002 -0.00041
Sb24 -0.00004 0.00002 -0.00003
Sb25 -0.00007 0.00013 -0.00011
Sb26 0.00016 0.00001 0.00029
Sb27 0.00005 -0.00001 0.00014
Sb28 0.00001 -0.00004 0.00007
Sb29 0.00008 -0.00002 0.00009
Sb30 0.00034 0.00012 0.00020
Sb31 0.00048 -0.00005 0.00081
Sb32 -0.00189 0.00006 -0.00174
Sb33 -0.00015 0.00017 0.00000
Sb34 0.00026 -0.00005 0.00044
Sb35 -0.00042 -0.00001 -0.00312
Sb36 -0.00043 0.00002 0.00084
Sb37 0.00129 0.00005 -0.00302
Sb38 -0.00007 0.00005 0.00012
Sb39 -0.00003 0.00004 0.00148
Tl1 0.00369 -0.00103 0.04458
Tl2 -0.00226 0.00069 -0.01604
Tl3 0.00020 -0.00023 0.00027
Tl4 0.00065 -0.00018 -0.00085
Tl5 -0.00061 0.00036 0.00260
Tl6 0.00001 0.00003 0.00039
Tl7 -0.00003 -0.00002 0.00012
Tl8 0.00019 0.00009 -0.00005
Tl9 -0.00012 -0.00011 -0.00002
Tl10 -0.00006 -0.00003 -0.00015
Tl11 0.00034 0.00012 -0.00017
Tl12 -0.00122 0.00006 -0.00072
Bi1 -0.00020 0.00007 -0.00014
Bi2 0.00844 -0.00010 -0.01016
Bi3 -0.00002 0.00003 -0.00031
Bi4 0.00557 0.00015 -0.00326
Bi5 -0.00563 -0.00004 -0.00221
Bi6 -0.00090 -0.00017 -0.00078
Bi7 0.00045 0.00012 -0.00043
Bi8 0.00020 0.00009 0.00017
Bi9 -0.00012 -0.00008 -0.00007

Tl1 moved by 0.00180 -0.00083 0.01487; energy -502522.502979
Sb1 -0.00009 -0.00002 0.00003
Sb2 0.00018 -0.00002 0.00023
Sb3 -0.00002 -0.00005 0.00002
Sb4 -0.00008 -0.00001 0.00003
Sb5 0.00037 0.00000 -0.00007
Sb6 0.00018 -0.00005 -0.00020
Sb7 0.00010 0.00002 -0.00002
Sb8 0.00006 0.00005 -0.00001
Sb9 0.00007 -0.00002 0.00004
Sb10 0.00017 -0.00012 0.00009
Sb11 0.00891 0.00005 0.00844
Sb12 -0.00015 -0.00003 0.00014
Sb13 0.00006 0.00004 0.00065
Sb14 0.00000 0.00004 0.00007
Sb15 -0.00008 0.00003 0.00007
Sb16 0.00006 -0.00002 -0.00016
Sb17 0.00003 0.00000 -0.00003
Sb18 0.00004 0.00003 -0.00007
Sb19 -0.00002 -0.00009 -0.00003
Sb20 -0.00008 0.00000 0.00021
Sb21 0.00001 -0.00003 0.00006
Sb22 -0.00001 0.00000 0.00020
Sb23 -0.00011 0.00011 0.00044
Sb24 -0.00006 -0.00001 0.00002
Sb25 -0.00008 0.00006 -0.00007
Sb26 0.00009 -0.00005 -0.00023
Sb27 0.00012 0.00004 -0.00008
Sb28 -0.00006 -0.00001 -0.00008
Sb29 0.00016 0.00003 0.00005
Sb30 0.00009 0.00016 0.00013
Sb31 -0.00038 -0.00002 -0.00032
Sb32 0.00194 -0.00004 0.00148
Sb33 0.00014 0.00015 -0.00010
Sb34 -0.00034 -0.00004 -0.00025
Sb35 0.00013 0.00001 0.00307
Sb36 0.00020 -0.00009 -0.00102
Sb37 -0.00130 0.00003 0.00330
Sb38 -0.00024 0.00003 -0.00018
Sb39 -0.00011 -0.00002 -0.00132
Tl1 -0.00321 0.00113 -0.04447
Tl2 0.00250 -0.00049 0.01531
Tl3 -0.00035 -0.00020 -0.00058
Tl4 -0.00095 -0.00017 0.00044
Tl5 0.00065 -0.00028 -0.00241
Tl6 -0.00005 0.00017 -0.00084
Tl7 -0.00007 -0.00006 0.00002
Tl8 0.00023 0.00016 0.00015
Tl9 0.00053 -0.00024 0.00002
Tl10 0.00036 -0.00002 -0.00011
Tl11 -0.00027 0.00009 -0.00009
Tl12 0.00023 0.00003 0.00081
Bi1 -0.00020 0.00003 -0.00003
Bi2 -0.00846 -0.00013 0.00984
Bi3 -0.00024 0.00004 0.00018
Bi4 -0.00568 -0.00024 0.00324
Bi5 0.00584 0.00022 0.00240
Bi6 0.00067 -0.00038 0.00061
Bi7 -0.00016 0.00019 0.00087
Bi8 -0.00104 0.00008 0.00026
Bi9 -0.00022 -0.00003 -0.00018

Tl2 moved by 0.00000 -0.01500 0.00000; energy -502522.503184
Sb1 -0.00003 -0.00006 0.00001
Sb2 0.00009 -0.00005 -0.00006
Sb3 -0.00003 -0.00005 -0.00003
Sb4 -0.00011 -0.00001 -0.00004
Sb5 0.00038 0.00033 0.00018
Sb6 0.00014 0.00001 -0.00003
Sb7 0.00010 0.00007 0.00000
Sb8 0.00000 0.00006 0.00001
Sb9 0.00001 0.00001 -0.00005
Sb10 0.00003 -0.00014 0.00004
Sb11 -0.00014 0.00038 -0.00012
Sb12 -0.00016 -0.00002 -0.00001
Sb13 0.00001 0.00006 0.00004
Sb14 0.00006 -0.00001 0.00010
Sb15 -0.00008 0.00000 0.00015
Sb16 0.00016 -0.00003 0.00002
Sb17 0.00001 0.00001 0.00009
Sb18 0.00006 0.00004 -0.00003
Sb19 0.00004 -0.00007 -0.00003
Sb20 -0.00003 -0.00002 -0.00002
Sb21 0.00000 -0.00004 0.00000
Sb22 0.00000 0.00002 -0.00006
Sb23 0.00004 -0.00001 0.00003
Sb24 -0.00006 0.00000 -0.00001
Sb25 -0.00004 0.00005 -0.00008
Sb26 0.00009 0.00000 0.00003
Sb27 0.00010 0.00003 0.00004
Sb28 -0.00004 -0.00001 -0.00001
Sb29 0.00011 -0.00003 0.00008
Sb30 0.00017 0.00019 0.00013
Sb31 0.00010 -0.00012 0.00026
Sb32 0.00006 0.00006 -0.00004
Sb33 0.00002 0.00014 -0.00005
Sb34 -0.00004 -0.00005 0.00008
Sb35 -0.00010 0.00005 -0.00009
Sb36 -0.00009 -0.00006 -0.00003
Sb37 -0.00009 -0.00023 0.00012
Sb38 -0.00011 -0.00006 -0.00002
Sb39 -0.00004 0.00015 0.00005
Tl1 0.00050 -0.01123 0.00016
Tl2 -0.00012 0.02162 -0.00046
Tl3 -0.00018 0.00005 -0.00022
Tl4 -0.00008 -0.00086 0.00009
Tl5 0.00007 -0.00023 0.00021
Tl6 0.00006 -0.00251 -0.00029
Tl7 -0.00003 -0.00017 0.00014
Tl8 0.00026 0.00040 0.00000
Tl9 0.00020 -0.00006 -0.00004
Tl10 0.00003 -0.00001 -0.00019
Tl11 -0.00002 0.00018 -0.00016
Tl12 -0.00054 0.00214 0.00012
Bi1 -0.00022 0.00000 -0.00007
Bi2 -0.00021 -0.00898 -0.00019
Bi3 -0.00013 0.00001 -0.00003
Bi4 0.00002 0.00051 -0.00004
Bi5 0.00011 -0.00199 0.00014
Bi6 0.00013 0.00045 -0.00014
Bi7 0.00022 -0.00023 0.00024
Bi8 -0.00047 0.00037 0.00021
Bi9 -0.00020 -0.00007 -0.00011

Tl2 moved by 0.00000 0.01500 0.00000; energy -502522.503125
Sb1 -0.00010 0.00001 -0.00004
Sb2 0.00010 0.00007 -0.00005
Sb3 0.00000 -0.00001 0.00000
Sb4 -0.00015 -0.00001 -0.00004
Sb5 0.00027 -0.00030 0.00014
Sb6 0.00014 -0.00009 -0.00003
Sb7 0.00013 -0.00006 0.00009
Sb8 0.00002 0.00000 0.00001
Sb9 0.00005 -0.00005 0.00003
Sb10 0.00003 -0.00018 0.00003
Sb11 -0.00006 -0.00040 0.00004
Sb12 -0.00004 0.00002 0.00004
Sb13 -0.00002 -0.00001 -0.00002
Sb14 -0.00005 0.00006 0.00002
Sb15 -0.00001 0.00008 0.00011
Sb16 0.00011 -0.00003 0.00001
Sb17 0.00003 0.00000 0.00012
Sb18 0.00004 0.00000 -0.00002
Sb19 0.00004 -0.00012 0.00001
Sb20 0.00002 -0.00003 0.00000
Sb21 -0.00005 -0.00001 -0.00005
Sb22 -0.00010 -0.00002 -0.00002
Sb23 0.00008 0.00013 -0.00001
Sb24 -0.00005 0.00002 0.00001
Sb25 -0.00012 0.00013 -0.00011
Sb26 0.00016 -0.00004 0.00004
Sb27 0.00007 0.00000 0.00002
Sb28 -0.00001 -0.00004 0.00000
Sb29 0.00014 0.00003 0.00007
Sb30 0.00025 0.00009 0.00020
Sb31 0.00001 0.00005 0.00026
Sb32 -0.00005 -0.00005 -0.00024
Sb33 -0.00003 0.00018 -0.00005
Sb34 -0.00003 -0.00005 0.00012
Sb35 -0.00020 -0.00004 -0.00003
Sb36 -0.00015 -0.00001 -0.00013
Sb37 0.00010 0.00031 0.00010
Sb38 -0.00020 0.00014 -0.00004
Sb39 -0.00009 -0.00012 0.00013
Tl1 0.00040 0.01136 0.00024
Tl2 0.00013 -0.02147 -0.00038
Tl3 0.00002 -0.00049 -0.00011
Tl4 -0.00025 0.00051 -0.00049
Tl5 -0.00001 0.00031 -0.00003
Tl6 -0.00013 0.00271 -0.00029
Tl7 -0.00007 0.00010 -0.00002
Tl8 0.00017 -0.00014 0.00010
Tl9 0.00022 -0.00030 0.00003
Tl10 0.00028 -0.00004 -0.00006
Tl11 0.00007 0.00003 -0.00008
Tl12 -0.00049 -0.00205 0.00004
Bi1 -0.00018 0.00010 -0.00011
Bi2 0.00021 0.00875 0.00008
Bi3 -0.00013 0.00007 -0.00009
Bi4 0.00005 -0.00058 -0.00001
Bi5 0.00012 0.00218 0.00011
Bi6 -0.00025 -0.00101 0.00002
Bi7 0.00007 0.00054 0.00021
Bi8 -0.00037 -0.00021 0.00026
Bi9 -0.00013 -0.00004 -0.00014

Tl2 moved by -0.01473 0.00286 0.00000; energy -502522.503100
Sb1 -0.00018 -0.00002 -0.00012
Sb2 0.00013 -0.00002 0.00012
Sb3 0.00007 0.00001 0.00001
Sb4 -0.00011 -0.00001 0.00003
Sb5 0.00038 -0.00007 0.00018
Sb6 0.00016 -0.00006 -0.00005
Sb7 0.00009 -0.00001 0.00009
Sb8 0.00010 -0.00001 0.00009
Sb9 0.00000 -0.00004 0.00009
Sb10 0.00000 -0.00017 -0.00005
Sb11 0.00038 -0.00011 0.00035
Sb12 -0.00015 0.00001 0.00017
Sb13 -0.00004 0.00004 0.00005
Sb14 -0.00002 0.00003 0.00000
Sb15 -0.00003 0.00007 0.00007
Sb16 0.00023 -0.00004 -0.00013
Sb17 0.00014 -0.00002 0.00007
Sb18 0.00000 0.00001 -0.00006
Sb19 0.00005 -0.00011 0.00004
Sb20 -0.00001 -0.00007 -0.00004
Sb21 0.00002 0.00001 -0.00002
Sb22 -0.00001 0.00001 0.00001
Sb23 -0.00016 0.00009 -0.00014
Sb24 -0.00014 0.00002 -0.00001
Sb25 -0.00002 0.00012 -0.00009
Sb26 0.00017 -0.00005 0.00017
Sb27 0.00009 0.00001 0.00000
Sb28 -0.00002 -0.00004 -0.00006
Sb29 0.00004 -0.00001 -0.00003
Sb30 0.00010 0.00014 0.00017
Sb31 -0.00021 -0.00001 -0.00013
Sb32 -0.00068 -0.00002 -0.00078
Sb33 0.00002 0.00019 0.00005
Sb34 0.00005 -0.00004 0.00021
Sb35 -0.00006 0.00004 -0.00002
Sb36 -0.00036 -0.00007 -0.00040
Sb37 0.00019 0.00009 0.00045
Sb38 0.00000 0.00007 -0.00006
Sb39 0.00034 -0.00002 0.00007
Tl1 0.00453 0.00221 -0.00298
Tl2 0.03061 -0.00409 -0.00347
Tl3 0.00004 -0.00031 -0.00020
Tl4 -0.00417 0.00003 -0.00023
Tl5 -0.00094 0.00010 -0.00262
Tl6 0.00100 0.00057 -0.00242
Tl7 -0.00018 0.00002 0.00010
Tl8 0.00027 0.00009 -0.00041
Tl9 0.00043 -0.00020 0.00001
Tl10 0.00069 -0.00010 -0.00013
Tl11 -0.00214 0.00006 0.00144
Tl12 -0.00700 -0.00030 0.01268
Bi1 -0.00021 0.00006 -0.00014
Bi2 -0.00734 0.00158 -0.00138
Bi3 -0.00028 0.00006 0.00002
Bi4 0.00039 -0.00013 -0.00027
Bi5 -0.00300 0.00051 0.00657
Bi6 -0.01185 -0.00031 -0.00846
Bi7 -0.00029 0.00024 0.00083
Bi8 -0.00098 0.00005 0.00091
Bi9 -0.00016 -0.00004 -0.00016

Tl2 moved by 0.01473 -0.00286 0.00000; energy -502522.503072
Sb1 0.00005 -0.00003 0.00009
Sb2 0.00006 0.00005 -0.00022
Sb3 -0.00011 -0.00007 -0.00004
Sb4 -0.00015 -0.00001 -0.00012
Sb5 0.00025 0.00010 0.00011
Sb6 0.00013 -0.00002 -0.00001
Sb7 0.00013 0.00003 0.00000
Sb8 -0.00008 0.00008 -0.00006
Sb9 0.00005 0.00000 -0.00011
Sb10 0.00006 -0.00014 0.00012
Sb11 -0.00055 0.00010 -0.00040
Sb12 -0.00004 -0.00001 -0.00014
Sb13 0.00003 0.00001 -0.00004
Sb14 0.00003 0.00003 0.00011
Sb15 -0.00006 0.00001 0.00020
Sb16 0.00004 -0.00003 0.00015
Sb17 -0.00010 0.00003 0.00015
Sb18 0.00010 0.00002 0.00001
Sb19 0.00003 -0.00008 -0.00007
Sb20 0.00000 0.00002 0.00002
Sb21 -0.00007 -0.00006 -0.00003
Sb22 -0.00009 -0.00002 -0.00009
Sb23 0.00027 0.00004 0.00015
Sb24 0.00003 0.00000 0.00000
Sb25 -0.00014 0.00006 -0.00009
Sb26 0.00007 0.00000 -0.00009
Sb27 0.00008 0.00002 0.00007
Sb28 -0.00004 -0.00001 0.00005
Sb29 0.00021 0.00002 0.00018
Sb30 0.00033 0.00014 0.00017
Sb31 0.00031 -0.00006 0.00064
Sb32 0.00067 0.00004 0.00048
Sb33 -0.00003 0.00014 -0.00015
Sb34 -0.00012 -0.00006 -0.00001
Sb35 -0.00024 -0.00004 -0.00011
Sb36 0.00012 0.00000 0.00023
Sb37 -0.00016 -0.00001 -0.00024
Sb38 -0.00030 0.00001 0.00000
Sb39 -0.00047 0.00005 0.00012
Tl1 -0.00378 -0.00211 0.00272
Tl2 -0.03003 0.00436 0.00369
Tl3 -0.00020 -0.00012 -0.00012
Tl4 0.00382 -0.00038 -0.00017
Tl5 0.00103 -0.00001 0.00284
Tl6 -0.00102 -0.00037 0.00199
Tl7 0.00008 -0.00009 0.00004
Tl8 0.00016 0.00016 0.00051
Tl9 -0.00001 -0.00016 -0.00003
Tl10 -0.00039 0.00005 -0.00012
Tl11 0.00219 0.00014 -0.00168
Tl12 0.00621 0.00042 -0.01297
Bi1 -0.00019 0.00003 -0.00004
Bi2 0.00744 -0.00196 0.00133
Bi3 0.00002 0.00002 -0.00015
Bi4 -0.00035 0.00006 0.00024
Bi5 0.00317 -0.00028 -0.00616
Bi6 0.01096 -0.00026 0.00801
Bi7 0.00057 0.00008 -0.00038
Bi8 0.00016 0.00011 -0.00046
Bi9 -0.00018 -0.00007 -0.00010

Tl2 moved by -0.00180 0.00083 -0.01487; energy -502522.503246
Sb1 -0.00007 -0.00003 -0.00006
Sb2 0.00003 0.00003 -0.00015
Sb3 -0.00006 -0.00005 0.00005
Sb4 -0.00005 -0.00006 -0.00003
Sb5 0.00065 0.00001 0.00068
Sb6 0.00019 -0.00005 0.00006
Sb7 0.00011 0.00001 0.00003
Sb8 0.00007 0.00004 0.00001
Sb9 -0.00005 -0.00001 -0.00001
Sb10 0.00010 -0.00012 0.00006
Sb11 0.00068 -0.00010 0.00013
Sb12 -0.00016 -0.00002 0.00006
Sb13 -0.00025 0.00003 0.00002
Sb14 0.00003 0.00003 0.00007
Sb15 -0.00013 0.00006 0.00011
Sb16 0.00011 -0.00004 0.00000
Sb17 0.00009 0.00001 0.00014
Sb18 0.00010 0.00002 -0.00008
Sb19 0.00007 -0.00009 0.00002
Sb20 0.00008 -0.00004 -0.00021
Sb21 -0.00003 -0.00004 0.00005
Sb22 -0.00004 0.00002 -0.00007
Sb23 0.00019 0.00006 -0.00017
Sb24 -0.00005 -0.00002 -0.00004
Sb25 -0.00006 0.00007 -0.00009
Sb26 0.00023 -0.00005 0.00003
Sb27 0.00008 0.00001 0.00005
Sb28 -0.00008 0.00001 -0.00003
Sb29 0.00010 0.00005 0.00009
Sb30 0.00011 0.00019 0.00023
Sb31 0.00022 0.00003 0.00033
Sb32 -0.00065 0.00000 -0.00038
Sb33 0.00013 0.00015 -0.00022
Sb34 -0.00004 -0.00003 0.00005
Sb35 -0.00021 0.00005 0.00073
Sb36 0.00033 -0.00008 -0.00047
Sb37 0.00034 0.00010 -0.00043
Sb38 -0.00048 0.00001 0.00002
Sb39 -0.00005 -0.00001 0.00051
Tl1 -0.00163 0.00070 -0.01555
Tl2 0.00018 -0.00113 0.02919
Tl3 -0.00028 -0.00018 -0.00022
Tl4 -0.00172 -0.00022 -0.00057
Tl5 -0.00057 0.00002 -0.00090
Tl6 -0.00074 0.00034 -0.00747
Tl7 -0.00020 -0.00005 -0.00027
Tl8 0.00011 0.00012 -0.00017
Tl9 0.00029 -0.00022 0.00036
Tl10 0.00044 -0.00008 -0.00022
Tl11 -0.00053 0.00008 0.00004
Tl12 0.00783 0.00002 -0.00646
Bi1 -0.00015 0.00004 -0.00012
Bi2 -0.00181 0.00025 0.00249
Bi3 -0.00028 0.00008 0.00003
Bi4 -0.00036 -0.00012 -0.00012
Bi5 0.00428 0.00050 -0.00041
Bi6 -0.00617 -0.00041 -0.00128
Bi7 0.00033 0.00014 0.00054
Bi8 -0.00051 0.00003 -0.00006
Bi9 -0.00011 -0.00003 0.00007

Tl2 moved by 0.00180 -0.00083 0.01487; energy -502522.502947
Sb1 -0.00006 -0.00001 0.00003
Sb2 0.00016 0.00000 0.00004
Sb3 0.00003 0.00000 -0.00007
Sb4 -0.00021 0.00004 -0.00006
Sb5 -0.00001 0.00002 -0.00036
Sb6 0.00010 -0.00003 -0.00012
Sb7 0.00011 0.00001 0.00006
Sb8 -0.00005 0.00002 0.00002
Sb9 0.00011 -0.00003 -0.00001
Sb10 -0.00005 -0.00020 0.00001
Sb11 -0.00088 0.00008 -0.00020
Sb12 -0.00003 0.00002 -0.00003
Sb13 0.00023 0.00002 0.00000
Sb14 -0.00002 0.00003 0.00005
Sb15 0.00004 0.00002 0.00015
Sb16 0.00016 -0.00002 0.00002
Sb17 -0.00005 0.00000 0.00007
Sb18 0.00000 0.00001 0.00003
Sb19 0.00001 -0.00010 -0.00004
Sb20 -0.00007 0.00000 0.00019
Sb21 -0.00002 -0.00001 -0.00010
Sb22 -0.00006 -0.00002 -0.00002
Sb23 -0.00007 0.00007 0.00019
Sb24 -0.00005 0.00003 0.00004
Sb25 -0.00010 0.00011 -0.00010
Sb26 0.00002 0.00001 0.00004
Sb27 0.00009 0.00002 0.00002
Sb28 0.00002 -0.00005 0.00003
Sb29 0.00014 -0.00005 0.00006
Sb30 0.00032 0.00009 0.00010
Sb31 -0.00012 -0.00010 0.00018
Sb32 0.00066 0.00002 0.00008
Sb33 -0.00013 0.00017 0.00011
Sb34 -0.00003 -0.00007 0.00015
Sb35 -0.00010 -0.00004 -0.00084
Sb36 -0.00057 0.00001 0.00029
Sb37 -0.00032 -0.00002 0.00066
Sb38 0.00018 0.00007 -0.00008
Sb39 -0.00009 0.00004 -0.00033
Tl1 0.00254 -0.00062 0.01586
Tl2 0.00000 0.00135 -0.02952
Tl3 0.00012 -0.00025 -0.00009
Tl4 0.00143 -0.00013 0.00014
Tl5 0.00064 0.00007 0.00109
Tl6 0.00064 -0.00012 0.00679
Tl7 0.00010 -0.00002 0.00042
Tl8 0.00030 0.00014 0.00026
Tl9 0.00012 -0.00013 -0.00038
Tl10 -0.00013 0.00002 -0.00005
Tl11 0.00060 0.00012 -0.00030
Tl12 -0.00849 0.00005 0.00642
Bi1 -0.00024 0.00005 -0.00006
Bi2 0.00133 -0.00048 -0.00259
Bi3 0.00002 -0.00001 -0.00016
Bi4 0.00042 0.00005 0.00008
Bi5 -0.00396 -0.00033 0.00058
Bi6 0.00591 -0.00015 0.00117
Bi7 -0.00003 0.00017 -0.00006
Bi8 -0.00036 0.00014 0.00051
Bi9 -0.00023 -0.00008 -0.00032

Tl3 moved by 0.00000 -0.01500 0.00000; energy -502522.503115
Sb1 -0.00008 -0.00002 -0.00001
Sb2 0.00010 -0.00002 -0.00007
Sb3 -0.00002 -0.00008 0.00001
Sb4 -0.00016 0.00003 -0.00006
Sb5 0.00026 -0.00082 0.00010
Sb6 0.00015 -0.00003 -0.00003
Sb7 0.00011 -0.00002 0.00003
Sb8 0.00002 0.00003 0.00001
Sb9 0.00005 0.00000 -0.00004
Sb10 -0.00003 0.00005 0.00008
Sb11 -0.00010 0.00015 -0.00008
Sb12 -0.00006 0.00002 0.00001
Sb13 -0.00001 0.00002 0.00004
Sb14 0.00001 0.00010 0.00006
Sb15 -0.00006 -0.00017 0.00015
Sb16 0.00012 -0.00001 0.00002
Sb17 0.00003 0.00002 0.00016
Sb18 0.00002 -0.00001 -0.00006
Sb19 0.00003 -0.00021 -0.00002
Sb20 0.00011 0.00048 -0.00002
Sb21 -0.00004 -0.00004 0.00000
Sb22 -0.00006 -0.00003 -0.00005
Sb23 0.00007 0.00007 0.00001
Sb24 -0.00007 0.00002 0.00002
Sb25 -0.00013 0.00032 -0.00010
Sb26 0.00010 0.00000 0.00003
Sb27 0.00007 0.00002 0.00002
Sb28 0.00000 -0.00003 -0.00001
Sb29 0.00016 0.00002 0.00009
Sb30 0.00023 0.00009 0.00018
Sb31 0.00005 0.00006 0.00028
Sb32 0.00003 -0.00002 -0.00016
Sb33 -0.00001 0.00024 -0.00009
Sb34 -0.00002 -0.00005 0.00015
Sb35 -0.00018 -0.00009 -0.00006
Sb36 -0.00011 0.00004 -0.00011
Sb37 0.00002 0.00005 0.00007
Sb38 -0.00015 -0.00146 -0.00008
Sb39 -0.00009 0.00003 0.00009
Tl1 0.00041 0.00001 -0.00010
Tl2 0.00012 0.00034 -0.00008
Tl3 -0.00007 0.02683 -0.00054
Tl4 -0.00017 -0.00032 -0.00018
Tl5 -0.00003 0.00012 0.00006
Tl6 -0.00002 -0.00006 -0.00017
Tl7 0.00002 0.00206 0.00008
Tl8 0.00023 0.00028 0.00003
Tl9 0.00019 -0.00044 0.00001
Tl10 0.00015 -0.00006 -0.00009
Tl11 0.00005 -0.00001 -0.00014
Tl12 -0.00053 -0.00027 0.00004
Bi1 -0.00019 0.00008 -0.00012
Bi2 -0.00012 -0.00018 -0.00006
Bi3 -0.00011 0.00003 -0.00006
Bi4 0.00006 -0.00005 0.00002
Bi5 0.00018 0.00052 0.00009
Bi6 -0.00004 -0.00067 -0.00009
Bi7 0.00029 -0.01271 0.00022
Bi8 -0.00053 -0.01566 0.00057
Bi9 -0.00026 0.00144 -0.00003

Tl3 moved by 0.00000 0.01500 0.00000; energy -502522.503109
Sb1 -0.00004 -0.00003 -0.00002
Sb2 0.00010 0.00005 -0.00004
Sb3 -0.00002 0.00002 -0.00004
Sb4 -0.00010 -0.00005 -0.00002
Sb5 0.00040 0.00086 0.00021
Sb6 0.00014 -0.00005 -0.00004
Sb7 0.00011 0.00004 0.00006
Sb8 0.00000 0.00004 0.00001
Sb9 0.00000 -0.00004 0.00001
Sb10 0.00006 -0.00036 -0.00001
Sb11 -0.00011 -0.00016 -0.00002
Sb12 -0.00013 -0.00001 0.00001
Sb13 0.00000 0.00002 -0.00002
Sb14 0.00001 -0.00005 0.00006
Sb15 -0.00002 0.00025 0.00012
Sb16 0.00015 -0.00005 0.00001
Sb17 0.00001 -0.00001 0.00006
Sb18 0.00008 0.00005 0.00001
Sb19 0.00004 0.00002 0.00000
Sb20 -0.00010 -0.00052 -0.00002
Sb21 -0.00001 -0.00001 -0.00005
Sb22 -0.00004 0.00003 -0.00004
Sb23 0.00004 0.00006 0.00001
Sb24 -0.00003 0.00000 -0.00002
Sb25 -0.00003 -0.00014 -0.00008
Sb26 0.00014 -0.00004 0.00004
Sb27 0.00010 0.00001 0.00004
Sb28 -0.00005 -0.00002 0.00001
Sb29 0.00009 -0.00001 0.00007
Sb30 0.00020 0.00019 0.00016
Sb31 0.00006 -0.00013 0.00025
Sb32 -0.00002 0.00004 -0.00012
Sb33 -0.00001 0.00008 -0.00002
Sb34 -0.00006 -0.00005 0.00004
Sb35 -0.00011 0.00009 -0.00007
Sb36 -0.00013 -0.00011 -0.00005
Sb37 -0.00001 0.00003 0.00014
Sb38 -0.00016 0.00154 -0.00005
Sb39 -0.00004 0.00000 0.00009
Tl1 0.00038 0.00012 -0.00006
Tl2 0.00022 -0.00020 -0.00019
Tl3 -0.00034 -0.02726 -0.00078
Tl4 -0.00016 -0.00003 -0.00022
Tl5 0.00009 -0.00003 0.00014
Tl6 -0.00002 0.00025 -0.00026
Tl7 -0.00003 -0.00213 0.00001
Tl8 0.00019 -0.00002 0.00007
Tl9 0.00021 0.00008 -0.00003
Tl10 0.00016 0.00001 -0.00019
Tl11 0.00002 0.00022 -0.00011
Tl12 -0.00045 0.00035 0.00008
Bi1 -0.00021 0.00002 -0.00006
Bi2 -0.00025 -0.00005 -0.00003
Bi3 -0.00015 0.00005 -0.00006
Bi4 0.00000 -0.00002 -0.00006
Bi5 0.00018 -0.00033 0.00015
Bi6 -0.00014 0.00013 -0.00006
Bi7 0.00069 0.01302 0.00058
Bi8 -0.00071 0.01582 0.00055
Bi9 -0.00017 -0.00156 -0.00012

Tl3 moved by -0.01473 0.00286 0.00000; energy -502522.503084
Sb1 0.00001 -0.00003 0.00002
Sb2 0.00008 0.00003 -0.00009
Sb3 0.00006 0.00001 0.00001
Sb4 -0.00027 -0.00001 -0.00012
Sb5 -0.00217 0.00008 -0.00097
Sb6 0.00015 -0.00006 -0.00002
Sb7 0.00006 0.00000 0.00003
Sb8 -0.00009 0.00002 -0.00004
Sb9 -0.00032 -0.00005 -0.00010
Sb10 -0.00080 -0.00018 0.00007
Sb11 -0.00040 -0.00012 -0.00016
Sb12 -0.00009 0.00005 0.00001
Sb13 0.00005 0.00001 0.00007
Sb14 0.00019 0.00002 0.00010
Sb15 0.00065 0.00009 -0.00026
Sb16 0.00008 -0.00004 -0.00001
Sb17 -0.00002 -0.00001 0.00011
Sb18 0.00004 0.00001 0.00000
Sb19 0.00009 -0.00007 0.00015
Sb20 -0.00171 -0.00015 0.00072
Sb21 0.00004 0.00001 0.00002
Sb22 0.00000 0.00002 -0.00001
Sb23 0.00009 0.00009 0.00004
Sb24 -0.00007 0.00002 -0.00003
Sb25 0.00018 0.00007 0.00005
Sb26 0.00009 -0.00004 0.00002
Sb27 0.00003 0.00000 0.00002
Sb28 -0.00006 -0.00007 -0.00006
Sb29 0.00000 -0.00002 0.00009
Sb30 0.00139 0.00016 -0.00039
Sb31 0.00019 -0.00006 0.00025
Sb32 -0.00009 0.00002 -0.00001
Sb33 0.00040 0.00018 0.00061
Sb34 -0.00006 -0.00008 0.00002
Sb35 0.00008 0.00008 0.00018
Sb36 -0.00010 -0.00007 -0.00006
Sb37 -0.00002 0.00005 0.00004
Sb38 -0.00056 0.00035 -0.00331
Sb39 -0.00010 0.00000 0.00010
Tl1 0.00056 0.00015 0.00018
Tl2 0.00028 -0.00008 -0.00036
Tl3 0.03728 -0.00519 -0.00779
Tl4 0.00016 -0.00010 -0.00047
Tl5 -0.00008 0.00004 -0.00028
Tl6 -0.00051 0.00020 -0.00032
Tl7 -0.01456 -0.00045 0.00197
Tl8 -0.00038 0.00015 -0.00040
Tl9 -0.00164 -0.00009 0.00097
Tl10 -0.00058 -0.00001 -0.00334
Tl11 0.00005 0.00017 -0.00027
Tl12 0.00032 0.00015 -0.00010
Bi1 -0.00014 0.00005 -0.00007
Bi2 -0.00066 -0.00009 0.00131
Bi3 -0.00011 0.00007 -0.00005
Bi4 -0.00002 -0.00003 -0.00029
Bi5 0.00081 -0.00008 0.00000
Bi6 -0.00074 -0.00021 0.00008
Bi7 -0.01227 0.00222 -0.00606
Bi8 0.00121 0.00314 0.00797
Bi9 -0.00598 -0.00031 0.01023

Tl3 moved by 0.01473 -0.00286 0.00000; energy -502522.502981
Sb1 -0.00014 -0.00002 -0.00005
Sb2 0.00010 0.00000 -0.00002
Sb3 -0.00009 -0.00006 -0.00004
Sb4 0.00002 -0.00001 0.00004
Sb5 0.00278 -0.00003 0.00125
Sb6 0.00014 -0.00003 -0.00004
Sb7 0.00016 0.00002 0.00006
Sb8 0.00010 0.00005 0.00007
Sb9 0.00037 0.00001 0.00008
Sb10 0.00086 -0.00014 0.00000
Sb11 0.00019 0.00011 0.00007
Sb12 -0.00010 -0.00004 0.00002
Sb13 -0.00007 0.00004 -0.00005
Sb14 -0.00018 0.00003 0.00002
Sb15 -0.00074 -0.00001 0.00052
Sb16 0.00020 -0.00002 0.00003
Sb17 0.00006 0.00002 0.00011
Sb18 0.00006 0.00002 -0.00005
Sb19 0.00000 -0.00012 -0.00017
Sb20 0.00171 0.00011 -0.00074
Sb21 -0.00008 -0.00006 -0.00007
Sb22 -0.00009 -0.00002 -0.00008
Sb23 0.00003 0.00004 -0.00002
Sb24 -0.00004 -0.00001 0.00002
Sb25 -0.00034 0.00011 -0.00023
Sb26 0.00015 -0.00001 0.00005
Sb27 0.00014 0.00003 0.00005
Sb28 0.00001 0.00003 0.00005
Sb29 0.00024 0.00002 0.00006
Sb30 -0.00096 0.00012 0.00071
Sb31 -0.00008 -0.00001 0.00027
Sb32 0.00011 -0.00001 -0.00028
Sb33 -0.00038 0.00014 -0.00070
Sb34 -0.00002 -0.00002 0.00018
Sb35 -0.00037 -0.00008 -0.00031
Sb36 -0.00013 0.00000 -0.00010
Sb37 0.00003 0.00003 0.00018
Sb38 0.00026 -0.00025 0.00321
Sb39 -0.00003 0.00002 0.00008
Tl1 0.00024 -0.00001 -0.00035
Tl2 0.00006 0.00022 0.00009
Tl3 -0.03740 0.00485 0.00729
Tl4 -0.00048 -0.00026 0.00007
Tl5 0.00014 0.00004 0.00047
Tl6 0.00048 0.00000 -0.00011
Tl7 0.01384 0.00034 -0.00178
Tl8 0.00079 0.00011 0.00050
Tl9 0.00212 -0.00027 -0.00098
Tl10 0.00091 -0.00004 0.00314
Tl11 0.00002 0.00004 0.00002
Tl12 -0.00133 -0.00006 0.00023
Bi1 -0.00025 0.00005 -0.00011
Bi2 0.00028 -0.00015 -0.00144
Bi3 -0.00015 0.00001 -0.00008
Bi4 0.00008 -0.00004 0.00024
Bi5 -0.00045 0.00027 0.00023
Bi6 0.00057 -0.00034 -0.00023
Bi7 0.01298 -0.00214 0.00681
Bi8 -0.00206 -0.00284 -0.00740
Bi9 0.00573 0.00022 -0.01078

Tl3 moved by -0.00180 0.00083 -0.01487; energy -502522.503074
Sb1 0.00000 -0.00002 0.00005
Sb2 0.00006 0.00002 -0.00003
Sb3 -0.00008 -0.00003 0.00016
Sb4 -0.00011 0.00002 -0.00007
Sb5 0.00128 0.00020 0.00054
Sb6 0.00012 -0.00005 -0.00003
Sb7 0.00015 0.00000 0.00003
Sb8 0.00001 0.00004 -0.00016
Sb9 0.00034 -0.00004 -0.00042
Sb10 -0.00187 -0.00018 -0.00079
Sb11 -0.00006 0.00002 -0.00026
Sb12 -0.00007 0.00003 0.00005
Sb13 0.00000 -0.00003 0.00001
Sb14 0.00005 0.00003 0.00009
Sb15 -0.00015 0.00007 0.00149
Sb16 0.00014 -0.00004 0.00000
Sb17 -0.00004 -0.00004 0.00006
Sb18 0.00005 0.00003 -0.00010
Sb19 -0.00014 -0.00012 -0.00039
Sb20 0.00122 -0.00005 -0.00209
Sb21 -0.00009 -0.00006 0.00005
Sb22 0.00000 0.00000 -0.00010
Sb23 0.00010 0.00009 0.00003
Sb24 -0.00003 0.00001 0.00011
Sb25 -0.00014 0.00007 0.00034
Sb26 0.00009 0.00000 0.00002
Sb27 0.00007 0.00003 0.00000
Sb28 -0.00005 -0.00005 -0.00004
Sb29 -0.00002 0.00003 -0.00021
Sb30 0.00092 0.00015 -0.00416
Sb31 -0.00011 -0.00002 0.00014
Sb32 -0.00006 -0.00002 -0.00015
Sb33 0.00005 0.00019 0.00053
Sb34 -0.00002 -0.00006 0.00010
Sb35 -0.00032 -0.00004 0.00000
Sb36 -0.00009 0.00000 -0.00021
Sb37 0.00010 0.00008 0.00021
Sb38 -0.00197 0.00013 -0.00249
Sb39 -0.00007 0.00000 0.00007
Tl1 0.00074 0.00004 0.00034
Tl2 0.00013 -0.00001 -0.00022
Tl3 -0.00323 -0.00151 0.03645
Tl4 -0.00026 -0.00020 -0.00098
Tl5 0.00026 0.00009 0.00007
Tl6 0.00129 0.00017 -0.00122
Tl7 -0.00154 -0.00018 0.00293
Tl8 0.00028 0.00013 -0.00045
Tl9 -0.00149 -0.00018 0.00016
Tl10 -0.00184 -0.00001 -0.00364
Tl11 -0.00033 0.00007 -0.00001
Tl12 0.00071 0.00007 -0.00141
Bi1 -0.00020 0.00005 -0.00007
Bi2 -0.00080 -0.00016 0.00117
Bi3 -0.00017 0.00005 -0.00005
Bi4 0.00002 -0.00007 0.00001
Bi5 0.00007 0.00019 -0.00006
Bi6 -0.00054 -0.00030 -0.00015
Bi7 -0.00991 0.00075 -0.00265
Bi8 0.00818 0.00075 -0.01396
Bi9 0.00935 -0.00013 -0.00866

Tl3 moved by 0.00180 -0.00083 0.01487; energy -502522.503020
Sb1 -0.00013 -0.00003 -0.00008
Sb2 0.00013 0.00001 -0.00008
Sb3 0.00004 -0.00003 -0.00019
Sb4 -0.00015 -0.00004 -0.00001
Sb5 -0.00060 -0.00016 -0.00031
Sb6 0.00017 -0.00003 -0.00003
Sb7 0.00007 0.00001 0.00006
Sb8 0.00001 0.00003 0.00018
Sb9 -0.00028 0.00000 0.00040
Sb10 0.00190 -0.00014 0.00083
Sb11 -0.00014 -0.00004 0.00017
Sb12 -0.00013 -0.00002 -0.00002
Sb13 -0.00001 0.00008 0.00000
Sb14 -0.00004 0.00002 0.00003
Sb15 0.00006 0.00002 -0.00121
Sb16 0.00014 -0.00002 0.00003
Sb17 0.00008 0.00005 0.00015
Sb18 0.00005 0.00000 0.00005
Sb19 0.00021 -0.00007 0.00036
Sb20 -0.00122 0.00000 0.00204
Sb21 0.00004 0.00001 -0.00010
Sb22 -0.00010 -0.00001 0.00001
Sb23 0.00001 0.00004 -0.00001
Sb24 -0.00007 0.00000 -0.00011
Sb25 -0.00002 0.00012 -0.00052
Sb26 0.00016 -0.00004 0.00005
Sb27 0.00009 0.00000 0.00006
Sb28 0.00000 0.00000 0.00003
Sb29 0.00026 -0.00003 0.00035
Sb30 -0.00049 0.00012 0.00432
Sb31 0.00023 -0.00005 0.00038
Sb32 0.00008 0.00003 -0.00013
Sb33 -0.00006 0.00013 -0.00059
Sb34 -0.00005 -0.00004 0.00010
Sb35 0.00002 0.00004 -0.00013
Sb36 -0.00015 -0.00007 0.00005
Sb37 -0.00010 0.00000 0.00000
Sb38 0.00157 -0.00004 0.00236
Sb39 -0.00006 0.00003 0.00011
Tl1 0.00004 0.00010 -0.00050
Tl2 0.00020 0.00016 -0.00004
Tl3 0.00283 0.00119 -0.03660
Tl4 -0.00005 -0.00015 0.00057
Tl5 -0.00020 -0.00001 0.00014
Tl6 -0.00135 0.00002 0.00083
Tl7 0.00147 0.00011 -0.00281
Tl8 0.00010 0.00012 0.00057
Tl9 0.00193 -0.00018 -0.00016
Tl10 0.00222 -0.00003 0.00347
Tl11 0.00041 0.00013 -0.00025
Tl12 -0.00175 0.00002 0.00154
Bi1 -0.00020 0.00005 -0.00011
Bi2 0.00043 -0.00008 -0.00134
Bi3 -0.00009 0.00002 -0.00008
Bi4 0.00004 0.00000 -0.00005
Bi5 0.00030 0.00000 0.00030
Bi6 0.00036 -0.00025 0.00001
Bi7 0.01042 -0.00048 0.00300
Bi8 -0.00934 -0.00065 0.01472
Bi9 -0.00930 0.00001 0.00816

Tl4 moved by 0.00000 -0.01500 0.00000; energy -502522.503199
Sb1 -0.00008 -0.00003 -0.00002
Sb2 0.00011 -0.00003 -0.00007
Sb3 -0.00002 -0.00003 -0.00002
Sb4 -0.00016 -0.00004 -0.00006
Sb5 0.00036 -0.00001 0.00023
Sb6 0.00016 -0.00003 -0.00004
Sb7 0.00013 0.00003 0.00007
Sb8 0.00000 0.00005 0.00002
Sb9 0.00003 -0.00001 -0.00001
Sb10 0.00002 -0.00013 0.00005
Sb11 -0.00007 -0.00014 -0.00002
Sb12 -0.00009 -0.00004 -0.00001
Sb13 -0.00001 0.00002 0.00001
Sb14 -0.00001 -0.00001 0.00005
Sb15 -0.00003 0.00001 0.00014
Sb16 0.00012 -0.00003 0.00003
Sb17 0.00002 0.00004 0.00013
Sb18 0.00007 0.00002 -0.00002
Sb19 0.00005 -0.00006 -0.00001
Sb20 -0.00003 0.00002 -0.00002
Sb21 -0.00002 -0.00004 -0.00004
Sb22 -0.00005 0.00002 -0.00005
Sb23 0.00004 0.00005 0.00001
Sb24 -0.00005 -0.00002 -0.00001
Sb25 -0.00009 0.00007 -0.00006
Sb26 0.00015 0.00000 0.00005
Sb27 0.00007 0.00002 0.00004
Sb28 -0.00003 0.00003 0.00002
Sb29 0.00014 0.00002 0.00009
Sb30 0.00026 0.00013 0.00015
Sb31 0.00000 -0.00010 0.00025
Sb32 0.00000 -0.00012 -0.00019
Sb33 0.00002 0.00017 -0.00003
Sb34 -0.00001 0.00006 0.00014
Sb35 -0.00020 -0.00001 -0.00005
Sb36 -0.00013 -0.00004 -0.00009
Sb37 0.00006 0.00006 0.00009
Sb38 -0.00014 0.00000 -0.00002
Sb39 -0.00006 0.00001 0.00013
Tl1 0.00044 0.00051 -0.00006
Tl2 0.00025 -0.00061 -0.00023
Tl3 -0.00003 -0.00036 -0.00019
Tl4 -0.00017 0.01524 -0.00040
Tl5 -0.00001 0.00072 0.00008
Tl6 -0.00002 0.00001 -0.00021
Tl7 -0.00004 0.00007 0.00003
Tl8 0.00024 0.00096 0.00005
Tl9 0.00018 -0.00028 -0.00006
Tl10 0.00009 -0.00184 -0.00019
Tl11 0.00001 -0.00280 -0.00011
Tl12 -0.00055 0.00181 0.00008
Bi1 -0.00021 0.00001 -0.00011
Bi2 -0.00018 -0.00758 0.00015
Bi3 -0.00013 0.00000 -0.00008
Bi4 0.00005 -0.00006 -0.00001
Bi5 0.00005 -0.00094 0.00020
Bi6 -0.00001 -0.00541 -0.00003
Bi7 0.00015 0.00077 0.00020
Bi8 -0.00042 -0.00002 0.00026
Bi9 -0.00020 -0.00009 -0.00018

Tl4 moved by 0.00000 0.01500 0.00000; energy -502522.503201
Sb1 -0.00005 -0.00001 -0.00002
Sb2 0.00008 0.00006 -0.00003
Sb3 -0.00002 -0.00003 -0.00001
Sb4 -0.00009 0.00002 -0.00002
Sb5 0.00031 0.00005 0.00005
Sb6 0.00013 -0.00005 -0.00002
Sb7 0.00009 -0.00001 0.00002
Sb8 0.00002 0.00002 0.00000
Sb9 0.00003 -0.00004 0.00000
Sb10 0.00004 -0.00018 0.00002
Sb11 -0.00013 0.00013 -0.00007
Sb12 -0.00011 0.00004 0.00004
Sb13 0.00000 0.00002 0.00000
Sb14 0.00002 0.00006 0.00006
Sb15 -0.00006 0.00007 0.00013
Sb16 0.00016 -0.00003 -0.00001
Sb17 0.00002 -0.00003 0.00008
Sb18 0.00004 0.00002 -0.00002
Sb19 0.00003 -0.00013 -0.00001
Sb20 0.00003 -0.00007 0.00000
Sb21 -0.00003 -0.00001 -0.00001
Sb22 -0.00005 -0.00003 -0.00004
Sb23 0.00007 0.00007 0.00001
Sb24 -0.00005 0.00004 0.00001
Sb25 -0.00007 0.00011 -0.00012
Sb26 0.00010 -0.00004 0.00003
Sb27 0.00010 0.00001 0.00003
Sb28 -0.00002 -0.00008 -0.00003
Sb29 0.00011 -0.00002 0.00006
Sb30 0.00016 0.00015 0.00018
Sb31 0.00012 0.00003 0.00026
Sb32 0.00001 0.00014 -0.00009
Sb33 -0.00003 0.00016 -0.00007
Sb34 -0.00006 -0.00015 0.00005
Sb35 -0.00009 0.00001 -0.00008
Sb36 -0.00011 -0.00003 -0.00007
Sb37 -0.00005 0.00002 0.00012
Sb38 -0.00017 0.00007 -0.00003
Sb39 -0.00008 0.00002 0.00006
Tl1 0.00033 -0.00037 -0.00009
Tl2 0.00010 0.00076 -0.00005
Tl3 -0.00014 -0.00007 -0.00011
Tl4 -0.00021 -0.01559 -0.00024
Tl5 0.00007 -0.00064 0.00010
Tl6 0.00000 0.00019 -0.00023
Tl7 -0.00006 -0.00014 0.00011
Tl8 0.00015 -0.00070 0.00008
Tl9 0.00025 -0.00008 0.00005
Tl10 0.00020 0.00179 -0.00014
Tl11 0.00012 0.00300 0.00000
Tl12 -0.00040 -0.00171 0.00008
Bi1 -0.00019 0.00009 -0.00007
Bi2 -0.00054 0.00735 -0.00017
Bi3 -0.00013 0.00008 -0.00004
Bi4 0.00002 -0.00001 -0.00005
Bi5 0.00033 0.00112 0.00006
Bi6 0.00012 0.00486 -0.00011
Bi7 0.00015 -0.00047 0.00028
Bi8 -0.00043 0.00018 0.00017
Bi9 -0.00013 -0.00003 -0.00008

Tl4 moved by -0.01473 0.00286 0.00000; energy -502522.503096
Sb1 -0.00005 -0.00003 -0.00002
Sb2 0.00017 0.00003 -0.00006
Sb3 0.00000 -0.00004 -0.00003
Sb4 -0.00007 -0.00002 -0.00012
Sb5 0.00213 -0.00001 -0.00046
Sb6 0.00012 -0.00003 0.00000
Sb7 0.00004 0.00002 0.00004
Sb8 0.00004 0.00002 0.00002
Sb9 0.00004 -0.00001 0.00005
Sb10 0.00000 -0.00015 0.00004
Sb11 -0.00014 -0.00003 0.00009
Sb12 -0.00005 0.00001 -0.00002
Sb13 0.00007 0.00002 0.00008
Sb14 0.00004 0.00002 0.00003
Sb15 -0.00007 0.00003 0.00018
Sb16 0.00009 -0.00004 -0.00001
Sb17 -0.00002 -0.00002 0.00012
Sb18 0.00000 0.00004 -0.00004
Sb19 0.00000 -0.00010 -0.00001
Sb20 -0.00002 -0.00001 -0.00012
Sb21 0.00000 0.00000 -0.00003
Sb22 0.00001 -0.00002 -0.00010
Sb23 0.00014 0.00008 0.00003
Sb24 -0.00002 0.00001 -0.00001
Sb25 -0.00006 0.00011 -0.00015
Sb26 0.00011 -0.00001 0.00005
Sb27 0.00009 0.00003 0.00004
Sb28 -0.00006 -0.00005 0.00000
Sb29 0.00015 0.00001 0.00005
Sb30 0.00020 0.00013 0.00016
Sb31 0.00007 -0.00003 0.00009
Sb32 0.00005 0.00003 0.00043
Sb33 0.00011 0.00014 0.00008
Sb34 0.00008 -0.00007 0.00003
Sb35 0.00015 0.00006 -0.00046
Sb36 -0.00022 -0.00008 0.00016
Sb37 0.00012 -0.00001 -0.00018
Sb38 -0.00006 0.00005 0.00008
Sb39 -0.00019 0.00007 0.00011
Tl1 -0.00075 0.00005 0.00085
Tl2 -0.00384 0.00029 -0.00119
Tl3 0.00024 -0.00019 -0.00029
Tl4 0.03239 -0.00308 -0.00016
Tl5 -0.00004 -0.00010 0.00439
Tl6 -0.00135 0.00011 0.00061
Tl7 -0.00049 -0.00004 0.00010
Tl8 -0.00117 -0.00001 0.00417
Tl9 0.00029 -0.00014 -0.00016
Tl10 0.00135 0.00036 -0.00187
Tl11 0.00101 0.00060 -0.00318
Tl12 -0.01060 -0.00047 -0.00720
Bi1 -0.00018 0.00003 -0.00010
Bi2 -0.00724 0.00157 0.00443
Bi3 0.00000 0.00006 -0.00001
Bi4 -0.00004 -0.00003 0.00049
Bi5 -0.00219 0.00028 -0.00712
Bi6 -0.01009 0.00041 0.00645
Bi7 -0.00022 0.00011 -0.00030
Bi8 0.00010 0.00012 -0.00008
Bi9 -0.00015 -0.00007 0.00003

Tl4 moved by 0.01473 -0.00286 0.00000; energy -502522.503048
Sb1 -0.00008 -0.00001 -0.00002
Sb2 0.00002 0.00000 -0.00005
Sb3 -0.00003 -0.00002 0.00000
Sb4 -0.00018 0.00000 0.00003
Sb5 -0.00147 0.00005 0.00076
Sb6 0.00017 -0.00005 -0.00006
Sb7 0.00018 -0.00001 0.00005
Sb8 -0.00002 0.00004 0.00000
Sb9 0.00002 -0.00003 -0.00007
Sb10 0.00006 -0.00017 0.00003
Sb11 -0.00006 0.00002 -0.00017
Sb12 -0.00014 -0.00001 0.00005
Sb13 -0.00008 0.00003 -0.00006
Sb14 -0.00003 0.00003 0.00008
Sb15 -0.00002 0.00005 0.00008
Sb16 0.00018 -0.00002 0.00003
Sb17 0.00006 0.00003 0.00010
Sb18 0.00010 -0.00001 -0.00001
Sb19 0.00008 -0.00009 -0.00001
Sb20 0.00002 -0.00003 0.00010
Sb21 -0.00005 -0.00004 -0.00002
Sb22 -0.00011 0.00002 0.00001
Sb23 -0.00002 0.00005 -0.00001
Sb24 -0.00008 0.00000 0.00001
Sb25 -0.00009 0.00008 -0.00004
Sb26 0.00014 -0.00003 0.00003
Sb27 0.00007 0.00000 0.00003
Sb28 0.00001 0.00000 -0.00001
Sb29 0.00010 0.00000 0.00010
Sb30 0.00023 0.00015 0.00018
Sb31 0.00005 -0.00003 0.00045
Sb32 -0.00004 -0.00001 -0.00072
Sb33 -0.00012 0.00018 -0.00018
Sb34 -0.00015 -0.00002 0.00016
Sb35 -0.00045 -0.00005 0.00033
Sb36 -0.00002 0.00000 -0.00032
Sb37 -0.00010 0.00009 0.00040
Sb38 -0.00025 0.00003 -0.00014
Sb39 0.00006 -0.00004 0.00007
Tl1 0.00153 0.00009 -0.00100
Tl2 0.00415 -0.00014 0.00092
Tl3 -0.00038 -0.00024 -0.00002
Tl4 -0.03272 0.00274 -0.00019
Tl5 0.00010 0.00018 -0.00412
Tl6 0.00130 0.00009 -0.00103
Tl7 0.00039 -0.00004 0.00003
Tl8 0.00160 0.00027 -0.00413
Tl9 0.00011 -0.00022 0.00014
Tl10 -0.00103 -0.00039 0.00161
Tl11 -0.00097 -0.00041 0.00290
Tl12 0.00923 0.00052 0.00702
Bi1 -0.00022 0.00007 -0.00008
Bi2 0.00649 -0.00164 -0.00435
Bi3 -0.00026 0.00001 -0.00012
Bi4 0.00009 -0.00004 -0.00055
Bi5 0.00277 -0.00011 0.00756
Bi6 0.01046 -0.00109 -0.00675
Bi7 0.00051 0.00020 0.00071
Bi8 -0.00091 0.00004 0.00055
Bi9 -0.00018 -0.00005 -0.00028

Tl4 moved by -0.00180 0.00083 -0.01487; energy -502522.503187
Sb1 -0.00010 -0.00002 -0.00001
Sb2 0.00020 -0.00002 -0.00006
Sb3 -0.00005 -0.00003 0.00000
Sb4 -0.00006 0.00002 0.00000
Sb5 -0.00013 0.00012 0.00082
Sb6 0.00015 -0.00003 -0.00004
Sb7 0.00010 0.00000 0.00003
Sb8 0.00007 0.00001 0.00001
Sb9 0.00004 -0.00004 0.00000
Sb10 0.00002 -0.00013 -0.00004
Sb11 -0.00024 -0.00009 0.00020
Sb12 -0.00004 -0.00003 0.00004
Sb13 0.00003 0.00004 -0.00004
Sb14 0.00002 0.00003 0.00009
Sb15 -0.00001 0.00005 0.00016
Sb16 0.00013 -0.00004 0.00006
Sb17 -0.00001 0.00003 0.00013
Sb18 0.00000 0.00002 -0.00006
Sb19 0.00000 -0.00010 -0.00006
Sb20 -0.00012 -0.00002 -0.00006
Sb21 -0.00002 0.00000 -0.00003
Sb22 -0.00002 0.00000 -0.00010
Sb23 0.00004 0.00003 0.00001
Sb24 -0.00004 0.00002 -0.00002
Sb25 -0.00009 0.00011 -0.00007
Sb26 0.00008 -0.00004 0.00011
Sb27 0.00011 0.00001 0.00001
Sb28 -0.00003 -0.00003 0.00001
Sb29 0.00010 -0.00002 0.00010
Sb30 0.00025 0.00006 0.00001
Sb31 0.00004 0.00000 0.00082
Sb32 0.00008 0.00001 -0.00026
Sb33 0.00002 0.00015 0.00006
Sb34 -0.00003 -0.00001 0.00033
Sb35 -0.00007 0.00000 -0.00034
Sb36 -0.00026 -0.00004 -0.00025
Sb37 0.00000 0.00006 0.00042
Sb38 -0.00010 0.00013 0.00005
Sb39 -0.00006 0.00001 0.00010
Tl1 0.00050 0.00007 -0.00064
Tl2 -0.00029 0.00041 -0.00059
Tl3 -0.00032 -0.00019 -0.00092
Tl4 0.00386 -0.00108 0.02061
Tl5 0.00190 0.00002 -0.00362
Tl6 -0.00032 0.00010 0.00076
Tl7 0.00005 -0.00005 -0.00044
Tl8 0.00365 0.00006 -0.00551
Tl9 0.00023 -0.00020 -0.00042
Tl10 -0.00100 0.00017 -0.00551
Tl11 -0.00206 0.00025 -0.00656
Tl12 -0.00744 -0.00013 -0.00229
Bi1 -0.00022 0.00005 -0.00008
Bi2 0.00421 0.00019 0.00120
Bi3 -0.00008 0.00003 -0.00010
Bi4 0.00019 -0.00010 0.00013
Bi5 -0.00331 0.00021 -0.00255
Bi6 0.00038 -0.00006 0.00235
Bi7 0.00005 0.00013 0.00143
Bi8 0.00018 -0.00007 0.00070
Bi9 -0.00016 -0.00002 -0.00006

Tl4 moved by 0.00180 -0.00083 0.01487; energy -502522.503127
Sb1 -0.00003 -0.00003 -0.00002
Sb2 -0.00001 0.00005 -0.00004
Sb3 0.00001 -0.00003 -0.00003
Sb4 -0.00019 -0.00004 -0.00009
Sb5 0.00075 -0.00010 -0.00053
Sb6 0.00014 -0.00005 -0.00002
Sb7 0.00012 0.00002 0.00006
Sb8 -0.00005 0.00006 0.00002
Sb9 0.00001 0.00000 -0.00002
Sb10 0.00003 -0.00018 0.00012
Sb11 0.00006 0.00007 -0.00030
Sb12 -0.00015 0.00004 -0.00001
Sb13 -0.00005 0.00000 0.00006
Sb14 -0.00001 0.00002 0.00003
Sb15 -0.00008 0.00003 0.00011
Sb16 0.00015 -0.00002 -0.00003
Sb17 0.00005 -0.00002 0.00008
Sb18 0.00011 0.00002 0.00001
Sb19 0.00008 -0.00009 0.00004
Sb20 0.00011 -0.00003 0.00003
Sb21 -0.00003 -0.00005 -0.00002
Sb22 -0.00008 0.00000 0.00001
Sb23 0.00007 0.00010 0.00001
Sb24 -0.00007 -0.00001 0.00002
Sb25 -0.00006 0.00007 -0.00011
Sb26 0.00016 0.00000 -0.00004
Sb27 0.00006 0.00002 0.00006
Sb28 -0.00002 -0.00002 -0.00002
Sb29 0.00015 0.00002 0.00005
Sb30 0.00018 0.00022 0.00032
Sb31 0.00008 -0.00007 -0.00031
Sb32 -0.00008 0.00000 -0.00001
Sb33 -0.00003 0.00017 -0.00016
Sb34 -0.00004 -0.00008 -0.00014
Sb35 -0.00023 0.00000 0.00023
Sb36 0.00003 -0.00003 0.00009
Sb37 0.00001 0.00002 -0.00021
Sb38 -0.00021 -0.00005 -0.00011
Sb39 -0.00007 0.00002 0.00008
Tl1 0.00026 0.00006 0.00048
Tl2 0.00063 -0.00027 0.00034
Tl3 0.00015 -0.00024 0.00060
Tl4 -0.00410 0.00076 -0.02096
Tl5 -0.00194 0.00007 0.00393
Tl6 0.00029 0.00010 -0.00119
Tl7 -0.00015 -0.00002 0.00057
Tl8 -0.00307 0.00019 0.00541
Tl9 0.00020 -0.00016 0.00042
Tl10 0.00125 -0.00021 0.00508
Tl11 0.00222 -0.00007 0.00651
Tl12 0.00625 0.00022 0.00241
Bi1 -0.00018 0.00005 -0.00010
Bi2 -0.00462 -0.00043 -0.00142
Bi3 -0.00019 0.00005 -0.00003
Bi4 -0.00013 0.00003 -0.00020
Bi5 0.00382 -0.00003 0.00285
Bi6 -0.00065 -0.00049 -0.00250
Bi7 0.00025 0.00018 -0.00094
Bi8 -0.00099 0.00024 -0.00024
Bi9 -0.00018 -0.00009 -0.00020

Tl5 moved by 0.00000 -0.01500 0.00000; energy -502522.503025
Sb1 -0.00006 -0.00008 0.00007
Sb2 0.00009 -0.00014 -0.00007
Sb3 -0.00001 -0.00004 -0.00003
Sb4 -0.00012 0.00001 -0.00002
Sb5 0.00037 0.00002 0.00020
Sb6 0.00016 0.00009 -0.00002
Sb7 0.00014 0.00006 0.00001
Sb8 -0.00004 0.00005 -0.00001
Sb9 0.00001 -0.00002 -0.00002
Sb10 0.00005 -0.00018 0.00001
Sb11 -0.00011 -0.00372 0.00005
Sb12 -0.00011 -0.00004 0.00001
Sb13 0.00000 -0.00045 0.00005
Sb14 0.00000 0.00001 0.00009
Sb15 -0.00003 0.00005 0.00015
Sb16 0.00013 0.00011 -0.00002
Sb17 0.00002 0.00010 0.00009
Sb18 0.00007 0.00002 -0.00007
Sb19 0.00003 -0.00011 -0.00005
Sb20 -0.00002 -0.00003 -0.00004
Sb21 -0.00002 -0.00002 -0.00004
Sb22 -0.00003 -0.00007 -0.00003
Sb23 0.00002 -0.00006 0.00003
Sb24 -0.00004 0.00003 0.00004
Sb25 -0.00006 0.00008 -0.00008
Sb26 0.00012 0.00018 0.00003
Sb27 0.00004 0.00003 0.00000
Sb28 -0.00001 -0.00002 -0.00001
Sb29 0.00013 -0.00003 0.00007
Sb30 0.00020 0.00015 0.00015
Sb31 0.00010 0.00077 0.00021
Sb32 -0.00003 -0.00007 -0.00012
Sb33 -0.00002 0.00014 -0.00001
Sb34 -0.00002 0.00007 0.00006
Sb35 -0.00004 -0.00289 -0.00010
Sb36 -0.00015 0.00109 -0.00005
Sb37 -0.00006 0.00006 0.00010
Sb38 -0.00017 0.00004 -0.00005
Sb39 -0.00005 0.00018 0.00007
Tl1 0.00026 -0.00390 0.00002
Tl2 0.00017 -0.00020 -0.00018
Tl3 -0.00006 -0.00014 -0.00011
Tl4 -0.00018 0.00051 -0.00019
Tl5 0.00021 0.03408 0.00043
Tl6 -0.00003 0.00019 -0.00026
Tl7 -0.00004 -0.00006 0.00001
Tl8 0.00014 0.00002 0.00009
Tl9 0.00021 -0.00017 -0.00004
Tl10 0.00020 0.00005 -0.00009
Tl11 0.00018 -0.00570 -0.00007
Tl12 -0.00047 -0.00158 -0.00001
Bi1 -0.00019 -0.00004 -0.00005
Bi2 -0.00027 -0.01950 -0.00039
Bi3 -0.00016 -0.00002 -0.00007
Bi4 0.00001 -0.00017 -0.00008
Bi5 0.00005 0.00118 0.00020
Bi6 -0.00012 0.00026 -0.00018
Bi7 0.00023 -0.00001 0.00015
Bi8 -0.00046 -0.00014 0.00028
Bi9 -0.00018 -0.00003 -0.00013

Tl5 moved by 0.00000 0.01500 0.00000; energy -502522.503097
Sb1 -0.00007 0.00003 -0.00010
Sb2 0.00009 0.00017 -0.00003
Sb3 -0.00003 -0.00002 0.00000
Sb4 -0.00013 -0.00003 -0.00006
Sb5 0.00027 0.00001 0.00009
Sb6 0.00013 -0.00018 -0.00005
Sb7 0.00008 -0.00004 0.00008
Sb8 0.00006 0.00001 0.00003
Sb9 0.00005 -0.00002 0.00000
Sb10 0.00000 -0.00013 0.00006
Sb11 -0.00020 0.00370 0.00024
Sb12 -0.00008 0.00004 0.00002
Sb13 -0.00002 0.00049 -0.00003
Sb14 0.00001 0.00004 0.00002
Sb15 -0.00006 0.00003 0.00012
Sb16 0.00015 -0.00017 0.00004
Sb17 0.00002 -0.00009 0.00012
Sb18 0.00003 0.00001 0.00002
Sb19 0.00005 -0.00008 0.00003
Sb20 0.00002 -0.00001 0.00001
Sb21 -0.00004 -0.00002 -0.00001
Sb22 -0.00006 0.00007 -0.00005
Sb23 0.00009 0.00018 -0.00001
Sb24 -0.00006 -0.00001 -0.00005
Sb25 -0.00009 0.00010 -0.00011
Sb26 0.00012 -0.00022 0.00004
Sb27 0.00012 0.00000 0.00006
Sb28 -0.00004 -0.00003 0.00000
Sb29 0.00012 0.00004 0.00008
Sb30 0.00023 0.00013 0.00018
Sb31 0.00001 -0.00084 0.00029
Sb32 0.00006 0.00008 -0.00017
Sb33 0.00001 0.00019 -0.00009
Sb34 -0.00005 -0.00017 0.00013
Sb35 -0.00026 0.00289 -0.00007
Sb36 -0.00008 -0.00116 -0.00012
Sb37 0.00005 0.00002 0.00011
Sb38 -0.00013 0.00004 -0.00001
Sb39 -0.00008 -0.00015 0.00011
Tl1 0.00033 0.00403 -0.00019
Tl2 0.00016 0.00034 -0.00010
Tl3 -0.00010 -0.00029 -0.00021
Tl4 -0.00016 -0.00086 -0.00021
Tl5 0.00018 -0.03400 0.00046
Tl6 0.00000 0.00000 -0.00016
Tl7 -0.00006 -0.00001 0.00012
Tl8 0.00029 0.00023 0.00002
Tl9 0.00021 -0.00019 0.00003
Tl10 0.00009 -0.00009 -0.00017
Tl11 0.00021 0.00591 -0.00018
Tl12 -0.00052 0.00167 0.00013
Bi1 -0.00020 0.00014 -0.00013
Bi2 -0.00040 0.01926 -0.00074
Bi3 -0.00011 0.00010 -0.00006
Bi4 0.00005 0.00010 0.00004
Bi5 0.00027 -0.00099 0.00007
Bi6 -0.00005 -0.00080 0.00001
Bi7 0.00005 0.00032 0.00029
Bi8 -0.00036 0.00030 0.00017
Bi9 -0.00016 -0.00008 -0.00012

Tl5 moved by -0.01473 0.00286 0.00000; energy -502522.503106
Sb1 -0.00011 0.00001 -0.00009
Sb2 0.00017 0.00002 -0.00004
Sb3 -0.00001 -0.00003 -0.00002
Sb4 -0.00017 -0.00001 -0.00006
Sb5 -0.00025 0.00000 0.00015
Sb6 0.00010 -0.00008 -0.00004
Sb7 0.00009 -0.00004 0.00004
Sb8 0.00003 0.00001 0.00009
Sb9 0.00000 -0.00003 0.00005
Sb10 0.00010 -0.00014 0.00005
Sb11 -0.00019 0.00079 0.00422
Sb12 -0.00003 0.00002 0.00004
Sb13 -0.00011 0.00006 -0.00028
Sb14 0.00004 0.00005 0.00003
Sb15 0.00008 0.00005 0.00007
Sb16 0.00011 -0.00003 0.00017
Sb17 -0.00007 -0.00005 0.00023
Sb18 0.00003 0.00001 -0.00001
Sb19 0.00003 -0.00012 0.00004
Sb20 0.00003 -0.00002 0.00015
Sb21 -0.00006 -0.00002 -0.00011
Sb22 -0.00013 -0.00002 -0.00006
Sb23 -0.00016 0.00009 -0.00013
Sb24 -0.00010 0.00002 -0.00002
Sb25 -0.00012 0.00012 -0.00012
Sb26 0.00008 -0.00002 0.00007
Sb27 0.00013 0.00004 0.00006
Sb28 0.00000 -0.00004 -0.00002
Sb29 0.00015 -0.00002 0.00006
Sb30 0.00020 0.00012 0.00017
Sb31 -0.00185 -0.00026 -0.00084
Sb32 0.00093 0.00003 -0.00067
Sb33 -0.00011 0.00015 -0.00004
Sb34 -0.00030 -0.00005 0.00047
Sb35 -0.00115 0.00051 0.00048
Sb36 0.00030 -0.00020 -0.00012
Sb37 -0.00132 0.00007 -0.00058
Sb38 -0.00015 0.00008 -0.00016
Sb39 -0.00033 -0.00002 0.00013
Tl1 -0.00682 0.00085 0.00013
Tl2 -0.00082 0.00016 -0.00062
Tl3 -0.00020 -0.00029 0.00007
Tl4 -0.00024 -0.00035 0.00168
Tl5 0.02011 -0.00649 0.00268
Tl6 -0.00027 0.00016 -0.00007
Tl7 0.00003 -0.00004 0.00019
Tl8 0.00042 0.00011 -0.00006
Tl9 0.00034 -0.00015 -0.00010
Tl10 0.00013 0.00001 -0.00051
Tl11 -0.01060 0.00116 0.00082
Tl12 -0.00093 0.00027 -0.00127
Bi1 -0.00026 0.00007 -0.00011
Bi2 0.00075 0.00377 -0.00695
Bi3 -0.00007 0.00008 -0.00022
Bi4 0.00055 0.00000 0.00051
Bi5 0.00144 -0.00023 -0.00023
Bi6 0.00084 -0.00033 0.00014
Bi7 0.00006 0.00012 0.00082
Bi8 -0.00030 0.00011 -0.00003
Bi9 -0.00003 -0.00003 -0.00022

Tl5 moved by 0.01473 -0.00286 0.00000; energy -502522.503206
Sb1 -0.00002 -0.00005 0.00005
Sb2 0.00001 0.00001 -0.00006
Sb3 -0.00003 -0.00003 -0.00001
Sb4 -0.00009 0.00000 -0.00003
Sb5 0.00088 0.00004 0.00015
Sb6 0.00019 0.00000 -0.00003
Sb7 0.00013 0.00006 0.00005
Sb8 -0.00001 0.00006 -0.00006
Sb9 0.00006 -0.00001 -0.00006
Sb10 -0.00004 -0.00018 0.00002
Sb11 0.00004 -0.00076 -0.00427
Sb12 -0.00017 -0.00002 -0.00001
Sb13 0.00010 -0.00002 0.00030
Sb14 -0.00003 0.00000 0.00008
Sb15 -0.00016 0.00004 0.00020
Sb16 0.00017 -0.00004 -0.00014
Sb17 0.00011 0.00006 -0.00002
Sb18 0.00007 0.00002 -0.00004
Sb19 0.00005 -0.00007 -0.00006
Sb20 -0.00003 -0.00003 -0.00017
Sb21 0.00001 -0.00003 0.00006
Sb22 0.00003 0.00001 -0.00003
Sb23 0.00027 0.00004 0.00016
Sb24 -0.00001 0.00000 0.00002
Sb25 -0.00003 0.00006 -0.00007
Sb26 0.00017 -0.00002 0.00000
Sb27 0.00004 0.00000 0.00001
Sb28 -0.00005 0.00000 0.00001
Sb29 0.00009 0.00002 0.00009
Sb30 0.00023 0.00016 0.00016
Sb31 0.00201 0.00020 0.00146
Sb32 -0.00093 -0.00001 0.00041
Sb33 0.00010 0.00017 -0.00005
Sb34 0.00023 -0.00005 -0.00028
Sb35 0.00086 -0.00050 -0.00060
Sb36 -0.00054 0.00012 -0.00005
Sb37 0.00134 0.00001 0.00080
Sb38 -0.00016 0.00000 0.00010
Sb39 0.00020 0.00005 0.00005
Tl1 0.00740 -0.00065 -0.00030
Tl2 0.00113 -0.00002 0.00032
Tl3 0.00005 -0.00014 -0.00038
Tl4 -0.00009 0.00000 -0.00213
Tl5 -0.02039 0.00644 -0.00248
Tl6 0.00023 0.00004 -0.00034
Tl7 -0.00013 -0.00003 -0.00007
Tl8 0.00000 0.00015 0.00016
Tl9 0.00008 -0.00021 0.00008
Tl10 0.00017 -0.00006 0.00027
Tl11 0.01102 -0.00106 -0.00116
Tl12 -0.00006 -0.00018 0.00140
Bi1 -0.00014 0.00002 -0.00007
Bi2 -0.00102 -0.00390 0.00677
Bi3 -0.00019 0.00000 0.00010
Bi4 -0.00048 -0.00007 -0.00056
Bi5 -0.00108 0.00042 0.00051
Bi6 -0.00103 -0.00022 -0.00032
Bi7 0.00022 0.00019 -0.00039
Bi8 -0.00053 0.00006 0.00050
Bi9 -0.00030 -0.00008 -0.00003

Tl5 moved by -0.00180 0.00083 -0.01487; energy -502522.503028
Sb1 -0.00002 0.00001 -0.00012
Sb2 -0.00005 0.00002 -0.00044
Sb3 0.00003 -0.00002 -0.00012
Sb4 -0.00015 -0.00003 -0.00012
Sb5 0.00001 -0.00003 0.00069
Sb6 0.00006 -0.00004 0.00008
Sb7 -0.00006 -0.00002 0.00014
Sb8 0.00004 0.00002 0.00012
Sb9 0.00005 -0.00003 0.00018
Sb10 0.00003 -0.00016 0.00003
Sb11 0.00181 0.00001 -0.00710
Sb12 -0.00011 0.00000 -0.00004
Sb13 0.00052 0.00000 -0.00040
Sb14 0.00008 0.00002 -0.00005
Sb15 0.00001 0.00005 0.00008
Sb16 0.00003 -0.00002 0.00028
Sb17 0.00001 0.00004 0.00018
Sb18 -0.00003 0.00000 0.00009
Sb19 0.00001 -0.00008 0.00007
Sb20 0.00000 -0.00004 0.00022
Sb21 0.00009 -0.00002 -0.00009
Sb22 0.00015 -0.00004 -0.00033
Sb23 -0.00006 0.00005 -0.00020
Sb24 -0.00007 0.00000 -0.00003
Sb25 -0.00003 0.00009 -0.00025
Sb26 0.00018 0.00004 0.00029
Sb27 0.00010 0.00001 0.00022
Sb28 -0.00006 -0.00001 0.00000
Sb29 0.00013 0.00002 0.00006
Sb30 0.00018 0.00012 0.00032
Sb31 -0.00155 -0.00016 0.00002
Sb32 -0.00065 0.00004 -0.00134
Sb33 0.00009 0.00017 -0.00003
Sb34 -0.00022 -0.00003 0.00044
Sb35 0.00373 0.00015 -0.00363
Sb36 -0.00042 -0.00007 0.00173
Sb37 -0.00113 0.00002 -0.00143
Sb38 -0.00006 0.00006 -0.00019
Sb39 -0.00026 0.00002 0.00055
Tl1 -0.00106 0.00029 0.00253
Tl2 -0.00272 0.00021 -0.00085
Tl3 -0.00048 -0.00027 -0.00012
Tl4 0.00420 -0.00023 -0.00433
Tl5 0.00531 -0.00189 0.03701
Tl6 -0.00042 0.00009 -0.00041
Tl7 0.00002 0.00000 0.00001
Tl8 0.00025 0.00005 0.00003
Tl9 0.00047 -0.00020 -0.00044
Tl10 0.00063 0.00000 -0.00076
Tl11 -0.00164 0.00039 0.00279
Tl12 -0.00009 0.00007 -0.00259
Bi1 -0.00028 0.00006 -0.00027
Bi2 -0.00785 0.00120 -0.02177
Bi3 0.00004 0.00001 -0.00020
Bi4 -0.00016 -0.00002 0.00115
Bi5 0.00199 0.00007 -0.00146
Bi6 0.00072 -0.00026 0.00019
Bi7 0.00001 0.00021 0.00113
Bi8 -0.00113 0.00009 -0.00113
Bi9 -0.00019 -0.00005 -0.00037

Tl5 moved by 0.00180 -0.00083 0.01487; energy -502522.503050
Sb1 -0.00011 -0.00005 0.00009
Sb2 0.00024 0.00000 0.00034
Sb3 -0.00006 -0.00004 0.00009
Sb4 -0.00010 0.00001 0.00003
Sb5 0.00061 0.00006 -0.00039
Sb6 0.00024 -0.00004 -0.00014
Sb7 0.00028 0.00003 -0.00005
Sb8 -0.00002 0.00005 -0.00009
Sb9 0.00001 -0.00001 -0.00020
Sb10 0.00002 -0.00016 0.00003
Sb11 -0.00215 -0.00005 0.00728
Sb12 -0.00008 0.00000 0.00007
Sb13 -0.00054 0.00004 0.00043
Sb14 -0.00007 0.00003 0.00017
Sb15 -0.00009 0.00004 0.00018
Sb16 0.00025 -0.00005 -0.00026
Sb17 0.00003 -0.00002 0.00004
Sb18 0.00013 0.00003 -0.00014
Sb19 0.00007 -0.00011 -0.00010
Sb20 -0.00001 -0.00001 -0.00025
Sb21 -0.00014 -0.00002 0.00004
Sb22 -0.00025 0.00004 0.00025
Sb23 0.00018 0.00008 0.00023
Sb24 -0.00003 0.00002 0.00002
Sb25 -0.00012 0.00009 0.00006
Sb26 0.00007 -0.00008 -0.00022
Sb27 0.00007 0.00002 -0.00016
Sb28 0.00001 -0.00004 -0.00001
Sb29 0.00011 -0.00001 0.00009
Sb30 0.00025 0.00015 0.00001
Sb31 0.00172 0.00009 0.00052
Sb32 0.00068 -0.00002 0.00112
Sb33 -0.00009 0.00015 -0.00007
Sb34 0.00016 -0.00006 -0.00025
Sb35 -0.00408 -0.00015 0.00359
Sb36 0.00019 -0.00001 -0.00191
Sb37 0.00116 0.00006 0.00167
Sb38 -0.00025 0.00001 0.00013
Sb39 0.00012 0.00001 -0.00038
Tl1 0.00185 -0.00016 -0.00267
Tl2 0.00299 -0.00006 0.00058
Tl3 0.00033 -0.00016 -0.00020
Tl4 -0.00437 -0.00013 0.00380
Tl5 -0.00487 0.00188 -0.03625
Tl6 0.00038 0.00011 0.00000
Tl7 -0.00012 -0.00007 0.00012
Tl8 0.00017 0.00020 0.00007
Tl9 -0.00006 -0.00015 0.00042
Tl10 -0.00031 -0.00005 0.00050
Tl11 0.00164 -0.00019 -0.00303
Tl12 -0.00092 0.00002 0.00267
Bi1 -0.00012 0.00004 0.00009
Bi2 0.00715 -0.00131 0.02079
Bi3 -0.00030 0.00007 0.00007
Bi4 0.00023 -0.00005 -0.00121
Bi5 -0.00160 0.00011 0.00169
Bi6 -0.00090 -0.00028 -0.00036
Bi7 0.00027 0.00010 -0.00068
Bi8 0.00033 0.00008 0.00158
Bi9 -0.00014 -0.00006 0.00013

Tl6 moved by 0.00000 -0.01500 0.00000; energy -502522.503209
Sb1 -0.00005 0.00000 -0.00007
Sb2 0.00009 0.00002 -0.00004
Sb3 -0.00004 -0.00003 -0.00002
Sb4 -0.00018 0.00004 -0.00003
Sb5 -0.00001 -0.00398 -0.00009
Sb6 0.00014 -0.00010 -0.00003
Sb7 0.00014 -0.00003 0.00010
Sb8 0.00002 0.00003 0.00002
Sb9 0.00011 -0.00003 0.00004
Sb10 0.00000 -0.00017 0.00004
Sb11 -0.00011 -0.00010 -0.00007
Sb12 -0.00011 0.00001 0.00002
Sb13 -0.00001 0.00006 0.00001
Sb14 -0.00005 0.00004 -0.00001
Sb15 -0.00006 -0.00001 0.00012
Sb16 0.00016 -0.00001 0.00002
Sb17 0.00002 0.00001 0.00010
Sb18 0.00005 0.00002 0.00001
Sb19 0.00004 -0.00008 0.00002
Sb20 0.00003 0.00007 0.00000
Sb21 -0.00007 -0.00003 -0.00007
Sb22 -0.00007 0.00002 -0.00004
Sb23 0.00007 0.00011 0.00001
Sb24 -0.00007 0.00000 -0.00002
Sb25 -0.00008 0.00006 -0.00009
Sb26 0.00015 -0.00004 0.00002
Sb27 0.00011 0.00003 0.00003
Sb28 0.00003 -0.00002 0.00004
Sb29 0.00012 0.00002 0.00006
Sb30 0.00026 0.00023 0.00017
Sb31 0.00006 0.00001 0.00027
Sb32 0.00001 0.00001 -0.00017
Sb33 -0.00001 0.00014 -0.00010
Sb34 -0.00001 -0.00004 0.00009
Sb35 -0.00016 0.00008 -0.00006
Sb36 -0.00013 -0.00007 -0.00010
Sb37 0.00004 0.00008 0.00011
Sb38 -0.00014 -0.00022 0.00002
Sb39 -0.00006 -0.00003 0.00011
Tl1 0.00033 0.00014 -0.00015
Tl2 0.00015 -0.00254 0.00001
Tl3 -0.00001 -0.00037 -0.00009
Tl4 -0.00017 -0.00026 -0.00021
Tl5 0.00012 0.00014 0.00008
Tl6 -0.00011 0.01548 0.00024
Tl7 -0.00008 -0.00134 0.00004
Tl8 0.00025 0.00115 -0.00001
Tl9 0.00017 0.00000 0.00005
Tl10 0.00020 0.00061 -0.00010
Tl11 0.00002 0.00007 -0.00017
Tl12 -0.00037 -0.00258 0.00013
Bi1 -0.00020 0.00008 -0.00010
Bi2 -0.00026 0.00050 -0.00017
Bi3 -0.00017 0.00002 -0.00009
Bi4 0.00001 -0.00021 0.00001
Bi5 0.00017 -0.00007 0.00008
Bi6 -0.00010 -0.00016 0.00000
Bi7 0.00013 0.00024 0.00016
Bi8 -0.00012 -0.00687 -0.00003
Bi9 -0.00020 -0.00008 -0.00017

Tl6 moved by 0.00000 0.01500 0.00000; energy -502522.503193
Sb1 -0.00008 -0.00004 0.00004
Sb2 0.00010 0.00001 -0.00006
Sb3 0.00000 -0.00003 -0.00002
Sb4 -0.00007 -0.00006 -0.00005
Sb5 0.00045 0.00401 0.00013
Sb6 0.00015 0.00002 -0.00003
Sb7 0.00008 0.00005 -0.00002
Sb8 0.00000 0.00003 0.00000
Sb9 -0.00006 -0.00001 -0.00006
Sb10 0.00005 -0.00015 0.00003
Sb11 -0.00009 0.00009 -0.00001
Sb12 -0.00009 0.00000 0.00000
Sb13 -0.00001 -0.00001 0.00001
Sb14 0.00006 0.00001 0.00012
Sb15 -0.00002 0.00009 0.00014
Sb16 0.00011 -0.00005 0.00001
Sb17 0.00002 0.00001 0.00011
Sb18 0.00005 0.00002 -0.00006
Sb19 0.00004 -0.00011 -0.00004
Sb20 -0.00003 -0.00011 -0.00003
Sb21 0.00002 -0.00002 0.00002
Sb22 -0.00002 -0.00002 -0.00005
Sb23 0.00004 0.00002 0.00001
Sb24 -0.00003 0.00001 0.00001
Sb25 -0.00008 0.00013 -0.00010
Sb26 0.00009 -0.00001 0.00006
Sb27 0.00005 0.00000 0.00004
Sb28 -0.00008 -0.00002 -0.00004
Sb29 0.00013 -0.00001 0.00009
Sb30 0.00017 0.00005 0.00016
Sb31 0.00005 -0.00008 0.00025
Sb32 0.00000 0.00001 -0.00011
Sb33 0.00000 0.00018 0.00000
Sb34 -0.00006 -0.00006 0.00010
Sb35 -0.00013 -0.00008 -0.00007
Sb36 -0.00011 0.00000 -0.00007
Sb37 -0.00003 0.00000 0.00010
Sb38 -0.00017 0.00029 -0.00007
Sb39 -0.00007 0.00006 0.00007
Tl1 0.00047 -0.00001 -0.00003
Tl2 0.00021 0.00268 -0.00017
Tl3 -0.00015 -0.00006 -0.00021
Tl4 -0.00016 -0.00009 -0.00020
Tl5 -0.00004 -0.00005 0.00011
Tl6 -0.00011 -0.01528 -0.00020
Tl7 -0.00002 0.00127 0.00009
Tl8 0.00021 -0.00089 0.00010
Tl9 0.00024 -0.00036 -0.00007
Tl10 0.00010 -0.00066 -0.00017
Tl11 0.00005 0.00014 -0.00007
Tl12 -0.00051 0.00267 0.00001
Bi1 -0.00020 0.00001 -0.00008
Bi2 -0.00011 -0.00073 0.00008
Bi3 -0.00010 0.00006 -0.00004
Bi4 0.00005 0.00014 -0.00005
Bi5 0.00017 0.00025 0.00015
Bi6 -0.00012 -0.00039 -0.00011
Bi7 0.00016 0.00007 0.00028
Bi8 -0.00045 0.00703 0.00007
Bi9 -0.00013 -0.00004 -0.00009

Tl6 moved by -0.01473 0.00286 0.00000; energy -502522.503137
Sb1 -0.00008 -0.00008 0.00003
Sb2 0.00015 0.00000 -0.00003
Sb3 -0.00002 -0.00002 -0.00004
Sb4 -0.00029 -0.00009 -0.00013
Sb5 -0.00102 0.00067 -0.00295
Sb6 0.00016 0.00001 -0.00006
Sb7 0.00008 0.00004 0.00004
Sb8 -0.00003 0.00005 0.00004
Sb9 0.00010 -0.00002 -0.00006
Sb10 -0.00004 -0.00010 -0.00008
Sb11 -0.00044 0.00005 0.00007
Sb12 -0.00008 -0.00002 0.00004
Sb13 0.00003 -0.00004 0.00000
Sb14 0.00006 -0.00002 0.00001
Sb15 -0.00011 0.00007 0.00028
Sb16 0.00012 -0.00001 0.00000
Sb17 0.00003 0.00004 0.00012
Sb18 0.00003 0.00006 -0.00007
Sb19 0.00007 -0.00005 0.00006
Sb20 0.00009 -0.00008 -0.00025
Sb21 0.00003 -0.00004 -0.00009
Sb22 0.00000 -0.00006 0.00004
Sb23 0.00008 0.00005 0.00000
Sb24 -0.00010 0.00002 -0.00002
Sb25 -0.00004 0.00006 -0.00014
Sb26 0.00004 0.00003 0.00007
Sb27 0.00005 0.00005 0.00000
Sb28 0.00002 -0.00003 0.00005
Sb29 0.00015 0.00000 0.00007
Sb30 0.00050 0.00016 0.00028
Sb31 0.00005 -0.00006 0.00031
Sb32 0.00004 -0.00002 -0.00013
Sb33 -0.00034 0.00015 -0.00013
Sb34 -0.00013 -0.00007 0.00007
Sb35 -0.00002 -0.00002 -0.00009
Sb36 -0.00017 0.00002 0.00004
Sb37 -0.00011 0.00001 0.00020
Sb38 0.00006 0.00009 -0.00027
Sb39 -0.00005 0.00006 -0.00003
Tl1 0.00032 0.00002 -0.00002
Tl2 0.00118 0.00066 -0.00097
Tl3 -0.00059 -0.00018 0.00121
Tl4 -0.00148 -0.00017 -0.00035
Tl5 -0.00024 0.00001 -0.00026
Tl6 0.01584 -0.00279 0.00059
Tl7 0.00167 0.00020 -0.00052
Tl8 -0.00722 -0.00014 -0.00032
Tl9 -0.00038 -0.00019 -0.00069
Tl10 0.00059 -0.00010 0.00002
Tl11 0.00022 0.00009 0.00051
Tl12 -0.00611 0.00052 -0.00138
Bi1 -0.00021 0.00001 -0.00008
Bi2 0.00024 -0.00023 -0.00070
Bi3 -0.00010 0.00003 -0.00010
Bi4 0.00031 0.00002 -0.00021
Bi5 0.00079 0.00016 0.00205
Bi6 -0.00272 -0.00032 0.00003
Bi7 -0.00030 0.00008 -0.00033
Bi8 -0.00015 0.00148 0.00442
Bi9 -0.00055 -0.00003 -0.00016

Tl6 moved by 0.01473 -0.00286 0.00000; energy -502522.503256
Sb1 -0.00004 0.00004 -0.00006
Sb2 0.00004 0.00003 -0.00008
Sb3 -0.00002 -0.00004 0.00001
Sb4 0.00003 0.00007 0.00004
Sb5 0.00164 -0.00057 0.00306
Sb6 0.00013 -0.00009 0.00000
Sb7 0.00014 -0.00003 0.00004
Sb8 0.00005 0.00002 -0.00001
Sb9 -0.00005 -0.00002 0.00004
Sb10 0.00010 -0.00022 0.00015
Sb11 0.00024 -0.00007 -0.00016
Sb12 -0.00011 0.00002 -0.00001
Sb13 -0.00005 0.00009 0.00002
Sb14 -0.00005 0.00007 0.00011
Sb15 0.00002 0.00002 -0.00002
Sb16 0.00016 -0.00005 0.00003
Sb17 0.00001 -0.00003 0.00010
Sb18 0.00007 -0.00003 0.00002
Sb19 0.00001 -0.00013 -0.00009
Sb20 -0.00010 0.00004 0.00023
Sb21 -0.00009 -0.00001 0.00004
Sb22 -0.00010 0.00006 -0.00013
Sb23 0.00003 0.00008 0.00002
Sb24 -0.00001 0.00000 0.00001
Sb25 -0.00012 0.00013 -0.00005
Sb26 0.00020 -0.00007 0.00000
Sb27 0.00012 -0.00002 0.00007
Sb28 -0.00007 -0.00002 -0.00006
Sb29 0.00009 0.00001 0.00009
Sb30 -0.00007 0.00012 0.00004
Sb31 0.00006 0.00000 0.00021
Sb32 -0.00003 0.00003 -0.00015
Sb33 0.00033 0.00017 0.00003
Sb34 0.00006 -0.00003 0.00012
Sb35 -0.00027 0.00002 -0.00003
Sb36 -0.00007 -0.00009 -0.00020
Sb37 0.00012 0.00006 0.00002
Sb38 -0.00038 -0.00002 0.00022
Sb39 -0.00008 -0.00003 0.00021
Tl1 0.00047 0.00011 -0.00013
Tl2 -0.00089 -0.00052 0.00067
Tl3 0.00043 -0.00025 -0.00150
Tl4 0.00116 -0.00018 -0.00006
Tl5 0.00031 0.00008 0.00047
Tl6 -0.01568 0.00306 -0.00077
Tl7 -0.00177 -0.00028 0.00065
Tl8 0.00738 0.00038 0.00034
Tl9 0.00080 -0.00017 0.00068
Tl10 -0.00029 0.00005 -0.00027
Tl11 -0.00014 0.00011 -0.00077
Tl12 0.00527 -0.00048 0.00153
Bi1 -0.00019 0.00008 -0.00009
Bi2 -0.00061 0.00000 0.00059
Bi3 -0.00016 0.00004 -0.00003
Bi4 -0.00024 -0.00009 0.00016
Bi5 -0.00044 0.00003 -0.00178
Bi6 0.00246 -0.00022 -0.00009
Bi7 0.00061 0.00022 0.00079
Bi8 -0.00067 -0.00142 -0.00414
Bi9 0.00021 -0.00008 -0.00009

Tl6 moved by -0.00180 0.00083 -0.01487; energy -502522.503176
Sb1 -0.00019 -0.00003 -0.00002
Sb2 0.00019 -0.00003 0.00002
Sb3 0.00000 -0.00005 -0.00002
Sb4 -0.00020 0.00001 -0.00011
Sb5 -0.00585 0.00012 -0.00620
Sb6 0.00016 -0.00003 -0.00012
Sb7 0.00015 0.00003 0.00003
Sb8 0.00008 0.00003 0.00006
Sb9 0.00007 0.00000 0.00016
Sb10 0.00009 -0.00014 -0.00001
Sb11 -0.00044 0.00000 -0.00040
Sb12 -0.00011 0.00001 0.00004
Sb13 0.00002 0.00003 0.00007
Sb14 -0.00003 0.00001 0.00003
Sb15 0.00001 0.00000 0.00002
Sb16 0.00019 -0.00001 -0.00001
Sb17 0.00009 0.00001 0.00015
Sb18 0.00006 0.00002 -0.00009
Sb19 0.00008 -0.00011 0.00016
Sb20 -0.00015 -0.00001 0.00022
Sb21 0.00002 -0.00002 -0.00004
Sb22 -0.00002 0.00000 -0.00002
Sb23 -0.00003 0.00008 0.00009
Sb24 -0.00008 0.00002 -0.00004
Sb25 -0.00008 0.00013 -0.00017
Sb26 0.00008 -0.00002 0.00005
Sb27 0.00006 0.00001 0.00006
Sb28 -0.00002 -0.00004 0.00001
Sb29 0.00006 -0.00001 0.00009
Sb30 0.00032 0.00011 0.00031
Sb31 -0.00017 0.00000 0.00031
Sb32 0.00024 -0.00006 -0.00001
Sb33 -0.00035 0.00013 -0.00036
Sb34 -0.00005 0.00000 0.00019
Sb35 -0.00004 0.00001 -0.00009
Sb36 -0.00016 -0.00004 -0.00012
Sb37 -0.00021 -0.00002 0.00039
Sb38 0.00009 0.00008 -0.00039
Sb39 -0.00005 0.00005 -0.00005
Tl1 0.00157 0.00007 0.00039
Tl2 -0.00191 0.00022 -0.00700
Tl3 -0.00024 -0.00016 -0.00100
Tl4 0.00051 -0.00016 0.00065
Tl5 0.00012 -0.00001 -0.00017
Tl6 0.00265 -0.00055 0.02144
Tl7 0.00094 -0.00001 -0.00226
Tl8 -0.00424 0.00011 0.00175
Tl9 -0.00102 -0.00014 -0.00022
Tl10 0.00050 -0.00010 -0.00017
Tl11 0.00000 0.00002 -0.00053
Tl12 -0.00238 0.00025 0.00196
Bi1 -0.00028 0.00002 -0.00007
Bi2 -0.00069 -0.00003 0.00059
Bi3 -0.00010 0.00000 -0.00006
Bi4 0.00040 -0.00001 -0.00032
Bi5 -0.00088 0.00009 -0.00167
Bi6 0.00225 -0.00026 0.00204
Bi7 0.00048 0.00010 0.00016
Bi8 0.00867 0.00035 -0.00920
Bi9 -0.00016 -0.00006 -0.00053

Tl6 moved by 0.00180 -0.00083 0.01487; energy -502522.503132
Sb1 0.00006 -0.00001 -0.00001
Sb2 0.00000 0.00005 -0.00013
Sb3 -0.00004 -0.00001 -0.00001
Sb4 -0.00005 -0.00003 0.00002
Sb5 0.00622 -0.00006 0.00617
Sb6 0.00014 -0.00005 0.00006
Sb7 0.00007 -0.00002 0.00005
Sb8 -0.00006 0.00004 -0.00004
Sb9 -0.00001 -0.00004 -0.00017
Sb10 -0.00003 -0.00017 0.00009
Sb11 0.00024 -0.00002 0.00031
Sb12 -0.00008 0.00000 -0.00001
Sb13 -0.00003 0.00001 -0.00006
Sb14 0.00004 0.00004 0.00008
Sb15 -0.00010 0.00008 0.00024
Sb16 0.00009 -0.00005 0.00003
Sb17 -0.00004 0.00000 0.00006
Sb18 0.00004 0.00001 0.00004
Sb19 0.00000 -0.00008 -0.00018
Sb20 0.00015 -0.00004 -0.00025
Sb21 -0.00007 -0.00003 -0.00001
Sb22 -0.00007 -0.00001 -0.00006
Sb23 0.00014 0.00005 -0.00007
Sb24 -0.00002 0.00000 0.00004
Sb25 -0.00008 0.00006 -0.00002
Sb26 0.00017 -0.00002 0.00002
Sb27 0.00011 0.00002 0.00000
Sb28 -0.00003 0.00000 -0.00002
Sb29 0.00018 0.00001 0.00006
Sb30 0.00011 0.00017 0.00001
Sb31 0.00029 -0.00007 0.00020
Sb32 -0.00023 0.00008 -0.00027
Sb33 0.00033 0.00019 0.00026
Sb34 -0.00002 -0.00010 0.00001
Sb35 -0.00026 0.00000 -0.00003
Sb36 -0.00008 -0.00003 -0.00004
Sb37 0.00023 0.00009 -0.00018
Sb38 -0.00041 0.00000 0.00033
Sb39 -0.00008 -0.00002 0.00023
Tl1 -0.00079 0.00006 -0.00057
Tl2 0.00229 -0.00009 0.00693
Tl3 0.00008 -0.00027 0.00070
Tl4 -0.00083 -0.00019 -0.00106
Tl5 -0.00006 0.00010 0.00037
Tl6 -0.00268 0.00071 -0.02142
Tl7 -0.00105 -0.00006 0.00232
Tl8 0.00464 0.00014 -0.00163
Tl9 0.00144 -0.00022 0.00021
Tl10 -0.00020 0.00005 -0.00010
Tl11 0.00007 0.00019 0.00027
Tl12 0.00137 -0.00017 -0.00191
Bi1 -0.00012 0.00008 -0.00011
Bi2 0.00031 -0.00020 -0.00072
Bi3 -0.00016 0.00008 -0.00006
Bi4 -0.00034 -0.00006 0.00027
Bi5 0.00125 0.00009 0.00195
Bi6 -0.00247 -0.00029 -0.00222
Bi7 -0.00020 0.00021 0.00028
Bi8 -0.00922 -0.00015 0.00946
Bi9 -0.00017 -0.00006 0.00029

Tl7 moved by 0.00000 -0.01500 0.00000; energy -502522.503154
Sb1 -0.00004 -0.00004 -0.00001
Sb2 0.00009 -0.00001 -0.00005
Sb3 -0.00002 0.00000 -0.00003
Sb4 -0.00011 -0.00001 -0.00011
Sb5 0.00011 -0.01698 0.00072
Sb6 0.00014 -0.00004 -0.00003
Sb7 0.00013 0.00001 0.00004
Sb8 -0.00001 0.00002 0.00000
Sb9 0.00005 -0.00009 0.00000
Sb10 -0.00002 -0.00015 0.00010
Sb11 -0.00005 -0.00002 -0.00002
Sb12 -0.00007 0.00004 -0.00001
Sb13 -0.00005 0.00003 0.00000
Sb14 -0.00001 0.00007 0.00005
Sb15 -0.00007 0.00011 0.00014
Sb16 0.00014 -0.00002 0.00003
Sb17 -0.00002 -0.00002 0.00011
Sb18 0.00007 0.00001 -0.00003
Sb19 0.00002 -0.00024 -0.00003
Sb20 0.00000 -0.00045 -0.00002
Sb21 -0.00006 -0.00001 -0.00004
Sb22 -0.00007 0.00000 -0.00004
Sb23 0.00011 0.00007 0.00002
Sb24 -0.00002 0.00005 -0.00001
Sb25 -0.00005 0.00054 -0.00012
Sb26 0.00011 -0.00003 0.00000
Sb27 0.00010 0.00000 0.00002
Sb28 -0.00003 -0.00010 0.00007
Sb29 0.00010 -0.00011 0.00009
Sb30 0.00024 -0.00139 0.00019
Sb31 0.00008 -0.00003 0.00028
Sb32 -0.00001 0.00002 -0.00017
Sb33 0.00006 0.00103 -0.00001
Sb34 -0.00008 -0.00005 0.00010
Sb35 -0.00016 -0.00003 -0.00005
Sb36 -0.00007 -0.00005 -0.00009
Sb37 0.00000 0.00008 0.00010
Sb38 -0.00017 -0.00019 0.00003
Sb39 -0.00006 -0.00001 0.00014
Tl1 0.00039 0.00000 -0.00006
Tl2 0.00019 -0.00006 -0.00016
Tl3 -0.00011 0.00188 -0.00019
Tl4 -0.00014 -0.00007 -0.00021
Tl5 0.00002 0.00002 0.00013
Tl6 -0.00002 -0.00121 -0.00027
Tl7 0.00013 0.02215 -0.00056
Tl8 0.00021 -0.00054 0.00006
Tl9 0.00016 -0.00135 0.00000
Tl10 0.00021 -0.00024 -0.00017
Tl11 0.00009 0.00018 -0.00010
Tl12 -0.00052 0.00050 0.00007
Bi1 -0.00019 0.00004 -0.00009
Bi2 -0.00012 -0.00048 -0.00012
Bi3 -0.00010 0.00005 -0.00006
Bi4 -0.00004 -0.00008 -0.00005
Bi5 0.00017 0.00052 0.00020
Bi6 -0.00016 -0.00073 -0.00011
Bi7 0.00019 0.00002 0.00026
Bi8 -0.00044 -0.00260 0.00023
Bi9 -0.00019 -0.00001 -0.00013

Tl7 moved by 0.00000 0.01500 0.00000; energy -502522.503144
Sb1 -0.00008 0.00000 -0.00003
Sb2 0.00010 0.00003 -0.00006
Sb3 -0.00001 -0.00006 0.00000
Sb4 -0.00015 -0.00001 0.00002
Sb5 0.00010 0.01702 0.00051
Sb6 0.00016 -0.00004 -0.00003
Sb7 0.00010 0.00001 0.00004
Sb8 0.00003 0.00005 0.00003
Sb9 0.00001 0.00005 -0.00001
Sb10 0.00007 -0.00017 -0.00003
Sb11 -0.00016 0.00000 -0.00007
Sb12 -0.00012 -0.00004 0.00004
Sb13 0.00004 0.00002 0.00002
Sb14 0.00002 -0.00001 0.00007
Sb15 -0.00003 -0.00003 0.00012
Sb16 0.00014 -0.00004 -0.00001
Sb17 0.00006 0.00003 0.00010
Sb18 0.00003 0.00003 -0.00002
Sb19 0.00006 0.00005 0.00000
Sb20 0.00000 0.00040 -0.00002
Sb21 0.00001 -0.00004 -0.00001
Sb22 -0.00002 0.00000 -0.00005
Sb23 0.00001 0.00006 0.00001
Sb24 -0.00009 -0.00003 0.00000
Sb25 -0.00010 -0.00035 -0.00006
Sb26 0.00013 -0.00002 0.00007
Sb27 0.00007 0.00003 0.00004
Sb28 -0.00002 0.00005 -0.00008
Sb29 0.00015 0.00011 0.00006
Sb30 0.00020 0.00167 0.00015
Sb31 0.00003 -0.00003 0.00024
Sb32 0.00002 0.00000 -0.00011
Sb33 -0.00003 -0.00070 0.00000
Sb34 0.00001 -0.00005 0.00010
Sb35 -0.00014 0.00003 -0.00007
Sb36 -0.00017 -0.00002 -0.00007
Sb37 0.00001 0.00000 0.00012
Sb38 -0.00012 0.00027 -0.00014
Sb39 -0.00007 0.00004 0.00005
Tl1 0.00041 0.00013 -0.00010
Tl2 0.00014 0.00021 -0.00011
Tl3 -0.00014 -0.00231 -0.00013
Tl4 -0.00018 -0.00028 -0.00019
Tl5 0.00004 0.00007 0.00006
Tl6 -0.00001 0.00140 -0.00017
Tl7 0.00015 -0.02222 -0.00034
Tl8 0.00022 0.00080 0.00003
Tl9 0.00019 0.00099 -0.00003
Tl10 0.00010 0.00019 -0.00009
Tl11 -0.00002 0.00002 -0.00015
Tl12 -0.00048 -0.00041 0.00005
Bi1 -0.00020 0.00006 -0.00009
Bi2 -0.00026 0.00025 0.00003
Bi3 -0.00016 0.00002 -0.00006
Bi4 0.00010 0.00001 0.00001
Bi5 0.00019 -0.00033 0.00004
Bi6 -0.00001 0.00018 -0.00004
Bi7 0.00013 0.00029 0.00019
Bi8 -0.00026 0.00276 0.00032
Bi9 -0.00014 -0.00010 -0.00014

Tl7 moved by -0.01473 0.00286 0.00000; energy -502522.503140
Sb1 -0.00001 -0.00003 0.00000
Sb2 0.00005 0.00001 -0.00009
Sb3 -0.00002 -0.00002 -0.00004
Sb4 0.00002 -0.00001 0.00006
Sb5 -0.00090 0.00337 0.00601
Sb6 0.00011 -0.00004 -0.00005
Sb7 0.00002 0.00003 -0.00004
Sb8 -0.00006 0.00002 -0.00011
Sb9 -0.00011 0.00001 -0.00004
Sb10 0.00091 -0.00022 0.00039
Sb11 -0.00013 0.00003 -0.00016
Sb12 -0.00004 -0.00001 0.00001
Sb13 0.00003 0.00007 -0.00001
Sb14 -0.00006 0.00000 0.00005
Sb15 -0.00031 0.00001 0.00001
Sb16 0.00015 -0.00004 0.00002
Sb17 -0.00005 0.00000 0.00015
Sb18 -0.00004 0.00004 0.00000
Sb19 -0.00019 -0.00006 -0.00034
Sb20 -0.00211 0.00008 -0.00090
Sb21 0.00000 -0.00003 -0.00002
Sb22 0.00001 0.00002 -0.00003
Sb23 0.00009 0.00006 0.00003
Sb24 0.00017 0.00000 0.00012
Sb25 0.00068 0.00001 0.00025
Sb26 0.00006 -0.00005 0.00002
Sb27 0.00006 0.00001 0.00007
Sb28 -0.00010 0.00001 0.00002
Sb29 -0.00010 0.00002 0.00006
Sb30 -0.00042 0.00041 0.00069
Sb31 0.00008 -0.00006 0.00040
Sb32 0.00008 0.00001 -0.00026
Sb33 -0.00327 0.00001 -0.00501
Sb34 0.00000 -0.00005 0.00011
Sb35 -0.00027 0.00002 -0.00004
Sb36 -0.00011 -0.00006 -0.00003
Sb37 0.00001 0.00000 0.00005
Sb38 -0.00015 0.00004 0.00296
Sb39 -0.00013 0.00004 0.00009
Tl1 0.00041 0.00006 -0.00007
Tl2 0.00003 0.00012 -0.00026
Tl3 -0.01394 -0.00058 0.00008
Tl4 -0.00060 -0.00019 -0.00005
Tl5 0.00011 0.00005 0.00014
Tl6 0.00169 0.00032 0.00057
Tl7 0.02507 -0.00434 -0.00226
Tl8 -0.00120 0.00022 0.00058
Tl9 -0.00425 0.00009 -0.00032
Tl10 -0.00024 0.00004 -0.00052
Tl11 0.00000 0.00005 -0.00006
Tl12 -0.00099 -0.00003 -0.00085
Bi1 -0.00020 0.00005 -0.00009
Bi2 -0.00008 -0.00008 -0.00018
Bi3 -0.00011 0.00004 -0.00006
Bi4 0.00003 -0.00003 0.00011
Bi5 0.00014 0.00003 -0.00014
Bi6 0.00024 -0.00017 0.00033
Bi7 0.00157 0.00024 0.00103
Bi8 -0.00124 0.00053 -0.00164
Bi9 -0.00041 -0.00009 -0.00073

Tl7 moved by 0.01473 -0.00286 0.00000; energy -502522.503105
Sb1 -0.00012 -0.00001 -0.00003
Sb2 0.00014 0.00002 -0.00002
Sb3 -0.00001 -0.00003 0.00001
Sb4 -0.00028 -0.00001 -0.00015
Sb5 0.00156 -0.00317 -0.00555
Sb6 0.00018 -0.00005 -0.00001
Sb7 0.00020 -0.00002 0.00013
Sb8 0.00007 0.00004 0.00014
Sb9 0.00016 -0.00005 0.00002
Sb10 -0.00085 -0.00010 -0.00031
Sb11 -0.00008 -0.00004 0.00008
Sb12 -0.00015 0.00001 0.00002
Sb13 -0.00004 -0.00002 0.00002
Sb14 0.00006 0.00006 0.00006
Sb15 0.00020 0.00007 0.00026
Sb16 0.00013 -0.00003 0.00000
Sb17 0.00009 0.00001 0.00006
Sb18 0.00015 0.00000 -0.00005
Sb19 0.00026 -0.00014 0.00031
Sb20 0.00208 -0.00013 0.00084
Sb21 -0.00005 -0.00001 -0.00003
Sb22 -0.00011 -0.00002 -0.00006
Sb23 0.00003 0.00007 -0.00001
Sb24 -0.00027 0.00002 -0.00012
Sb25 -0.00083 0.00018 -0.00042
Sb26 0.00018 0.00000 0.00005
Sb27 0.00011 0.00002 0.00000
Sb28 0.00005 -0.00006 -0.00002
Sb29 0.00035 -0.00002 0.00009
Sb30 0.00085 -0.00014 -0.00036
Sb31 0.00002 -0.00001 0.00012
Sb32 -0.00007 0.00001 -0.00002
Sb33 0.00315 0.00030 0.00474
Sb34 -0.00007 -0.00004 0.00008
Sb35 -0.00003 -0.00002 -0.00008
Sb36 -0.00013 -0.00002 -0.00013
Sb37 0.00000 0.00008 0.00017
Sb38 -0.00019 0.00002 -0.00309
Sb39 0.00000 -0.00001 0.00009
Tl1 0.00039 0.00008 -0.00009
Tl2 0.00030 0.00003 -0.00001
Tl3 0.01445 0.00018 -0.00038
Tl4 0.00029 -0.00016 -0.00036
Tl5 -0.00005 0.00003 0.00004
Tl6 -0.00174 -0.00013 -0.00100
Tl7 -0.02562 0.00412 0.00242
Tl8 0.00163 0.00004 -0.00047
Tl9 0.00457 -0.00043 0.00031
Tl10 0.00055 -0.00009 0.00027
Tl11 0.00007 0.00015 -0.00019
Tl12 0.00000 0.00013 0.00098
Bi1 -0.00020 0.00005 -0.00009
Bi2 -0.00030 -0.00016 0.00007
Bi3 -0.00016 0.00004 -0.00006
Bi4 0.00004 -0.00004 -0.00015
Bi5 0.00022 0.00015 0.00038
Bi6 -0.00042 -0.00038 -0.00049
Bi7 -0.00127 0.00007 -0.00063
Bi8 0.00041 -0.00041 0.00217
Bi9 0.00009 -0.00002 0.00047

Tl7 moved by -0.00180 0.00083 -0.01487; energy -502522.503020
Sb1 -0.00003 -0.00006 0.00006
Sb2 0.00008 0.00001 -0.00007
Sb3 -0.00005 -0.00005 0.00006
Sb4 -0.00033 0.00003 0.00045
Sb5 0.01110 0.00108 -0.02005
Sb6 0.00010 -0.00003 -0.00007
Sb7 0.00012 0.00003 0.00001
Sb8 -0.00005 0.00007 -0.00011
Sb9 -0.00010 -0.00002 -0.00048
Sb10 -0.00011 -0.00018 -0.00149
Sb11 0.00006 0.00004 0.00006
Sb12 -0.00008 -0.00003 0.00005
Sb13 -0.00007 -0.00001 0.00005
Sb14 0.00010 0.00002 0.00020
Sb15 -0.00006 0.00003 0.00049
Sb16 0.00017 0.00000 0.00002
Sb17 0.00002 0.00004 0.00011
Sb18 0.00002 0.00005 -0.00014
Sb19 0.00025 -0.00007 -0.00033
Sb20 -0.00210 0.00005 -0.00165
Sb21 -0.00005 -0.00007 -0.00002
Sb22 -0.00007 -0.00002 0.00003
Sb23 0.00008 0.00005 0.00003
Sb24 -0.00007 -0.00001 0.00009
Sb25 0.00036 0.00004 0.00089
Sb26 0.00016 -0.00001 0.00000
Sb27 0.00006 0.00005 -0.00001
Sb28 0.00002 -0.00001 0.00004
Sb29 -0.00017 0.00001 -0.00008
Sb30 0.00095 0.00025 -0.00091
Sb31 0.00012 -0.00005 0.00025
Sb32 -0.00006 -0.00002 -0.00013
Sb33 -0.00726 0.00013 -0.00717
Sb34 -0.00002 -0.00004 0.00007
Sb35 -0.00018 -0.00004 0.00005
Sb36 -0.00010 -0.00002 -0.00010
Sb37 -0.00001 0.00004 0.00002
Sb38 0.00225 0.00008 -0.00134
Sb39 -0.00003 0.00005 0.00010
Tl1 0.00021 0.00007 0.00000
Tl2 0.00020 0.00016 -0.00050
Tl3 0.00004 -0.00029 0.00251
Tl4 -0.00019 -0.00022 -0.00070
Tl5 0.00016 -0.00001 0.00003
Tl6 -0.00040 0.00014 -0.00231
Tl7 0.00098 -0.00131 0.03738
Tl8 0.00201 0.00015 -0.00154
Tl9 0.00060 -0.00016 0.00079
Tl10 0.00010 -0.00003 0.00036
Tl11 -0.00015 0.00013 -0.00001
Tl12 -0.00086 0.00004 -0.00043
Bi1 -0.00019 0.00003 -0.00010
Bi2 0.00007 -0.00009 -0.00029
Bi3 -0.00013 0.00001 -0.00003
Bi4 0.00006 -0.00005 -0.00005
Bi5 0.00059 0.00001 0.00010
Bi6 -0.00055 -0.00022 -0.00059
Bi7 -0.00036 0.00023 -0.00094
Bi8 -0.00677 0.00010 -0.00377
Bi9 -0.00044 -0.00007 0.00110

Tl7 moved by 0.00180 -0.00083 0.01487; energy -502522.503051
Sb1 -0.00009 0.00002 -0.00010
Sb2 0.00011 0.00002 -0.00004
Sb3 0.00001 -0.00001 -0.00009
Sb4 0.00007 -0.00005 -0.00052
Sb5 -0.01087 -0.00114 0.02081
Sb6 0.00019 -0.00005 0.00001
Sb7 0.00010 -0.00002 0.00007
Sb8 0.00006 0.00000 0.00014
Sb9 0.00015 -0.00002 0.00045
Sb10 0.00016 -0.00013 0.00149
Sb11 -0.00027 -0.00005 -0.00015
Sb12 -0.00011 0.00004 -0.00002
Sb13 0.00006 0.00006 -0.00004
Sb14 -0.00009 0.00004 -0.00008
Sb15 -0.00002 0.00006 -0.00022
Sb16 0.00011 -0.00006 0.00001
Sb17 0.00002 -0.00002 0.00010
Sb18 0.00008 -0.00001 0.00009
Sb19 -0.00016 -0.00012 0.00030
Sb20 0.00206 -0.00010 0.00160
Sb21 0.00000 0.00003 -0.00003
Sb22 -0.00003 0.00002 -0.00011
Sb23 0.00003 0.00008 0.00000
Sb24 -0.00003 0.00003 -0.00008
Sb25 -0.00051 0.00015 -0.00105
Sb26 0.00008 -0.00004 0.00008
Sb27 0.00010 -0.00002 0.00007
Sb28 -0.00008 -0.00004 -0.00005
Sb29 0.00041 -0.00001 0.00022
Sb30 -0.00051 0.00003 0.00120
Sb31 -0.00001 -0.00002 0.00027
Sb32 0.00008 0.00003 -0.00015
Sb33 0.00689 0.00019 0.00676
Sb34 -0.00005 -0.00006 0.00013
Sb35 -0.00012 0.00005 -0.00017
Sb36 -0.00013 -0.00005 -0.00006
Sb37 0.00002 0.00004 0.00019
Sb38 -0.00250 0.00001 0.00128
Sb39 -0.00011 -0.00002 0.00008
Tl1 0.00059 0.00006 -0.00015
Tl2 0.00014 -0.00001 0.00023
Tl3 -0.00030 -0.00014 -0.00283
Tl4 -0.00013 -0.00013 0.00029
Tl5 -0.00010 0.00009 0.00016
Tl6 0.00037 0.00006 0.00194
Tl7 -0.00047 0.00135 -0.03756
Tl8 -0.00161 0.00011 0.00168
Tl9 -0.00019 -0.00020 -0.00081
Tl10 0.00021 -0.00002 -0.00061
Tl11 0.00024 0.00007 -0.00025
Tl12 -0.00014 0.00005 0.00052
Bi1 -0.00021 0.00007 -0.00008
Bi2 -0.00046 -0.00015 0.00016
Bi3 -0.00014 0.00006 -0.00009
Bi4 0.00001 -0.00002 0.00000
Bi5 -0.00025 0.00017 0.00016
Bi6 0.00037 -0.00033 0.00042
Bi7 0.00069 0.00008 0.00138
Bi8 0.00614 0.00005 0.00438
Bi9 0.00011 -0.00004 -0.00134

Tl8 moved by 0.00000 -0.01500 0.00000; energy -502522.503117
Sb1 -0.00006 -0.00002 -0.00001
Sb2 0.00007 0.00004 -0.00006
Sb3 -0.00004 0.00000 0.00000
Sb4 -0.00017 0.00005 -0.00005
Sb5 0.00085 -0.01905 -0.00016
Sb6 0.00018 -0.00007 -0.00002
Sb7 0.00016 0.00000 0.00009
Sb8 0.00000 0.00000 -0.00001
Sb9 0.00010 -0.00001 -0.00001
Sb10 0.00005 -0.00022 0.00003
Sb11 -0.00008 0.00008 -0.00003
Sb12 -0.00010 0.00003 0.00003
Sb13 -0.00002 0.00004 0.00001
Sb14 -0.00005 0.00004 0.00000
Sb15 -0.00005 0.00001 0.00012
Sb16 0.00014 -0.00003 0.00000
Sb17 0.00005 -0.00001 0.00009
Sb18 0.00005 -0.00001 -0.00001
Sb19 0.00003 -0.00011 0.00001
Sb20 0.00001 -0.00004 -0.00002
Sb21 -0.00009 0.00002 -0.00008
Sb22 -0.00006 0.00003 -0.00006
Sb23 0.00004 0.00010 -0.00001
Sb24 -0.00005 0.00004 0.00000
Sb25 -0.00010 0.00012 -0.00008
Sb26 0.00016 -0.00005 0.00006
Sb27 0.00007 -0.00003 0.00005
Sb28 0.00004 -0.00002 0.00003
Sb29 0.00015 -0.00005 0.00007
Sb30 0.00024 0.00010 0.00018
Sb31 0.00005 0.00000 0.00024
Sb32 -0.00002 0.00002 -0.00017
Sb33 0.00003 0.00021 -0.00003
Sb34 -0.00002 -0.00006 0.00009
Sb35 -0.00018 0.00005 -0.00003
Sb36 -0.00008 0.00000 -0.00010
Sb37 0.00004 0.00001 0.00012
Sb38 -0.00023 0.00005 -0.00001
Sb39 -0.00006 -0.00001 0.00011
Tl1 0.00045 0.00013 -0.00012
Tl2 0.00018 0.00034 -0.00014
Tl3 -0.00002 -0.00006 -0.00015
Tl4 -0.00013 0.00065 -0.00024
Tl5 -0.00001 -0.00006 0.00002
Tl6 -0.00009 0.00112 -0.00017
Tl7 -0.00008 -0.00071 0.00005
Tl8 -0.00025 0.02903 0.00035
Tl9 0.00027 -0.00141 -0.00004
Tl10 0.00003 -0.00753 -0.00013
Tl11 -0.00002 0.00005 -0.00014
Tl12 -0.00046 0.00025 0.00005
Bi1 -0.00020 0.00006 -0.00010
Bi2 -0.00025 -0.00037 0.00003
Bi3 -0.00019 0.00005 -0.00008
Bi4 0.00002 -0.00015 -0.00005
Bi5 0.00022 -0.00036 0.00009
Bi6 -0.00010 -0.00281 0.00003
Bi7 0.00003 0.00071 0.00023
Bi8 -0.00025 -0.00008 0.00018
Bi9 -0.00017 -0.00008 -0.00009

Tl8 moved by 0.00000 0.01500 0.00000; energy -502522.503079
Sb1 -0.00007 -0.00002 -0.00002
Sb2 0.00012 -0.00001 -0.00005
Sb3 0.00000 -0.00006 -0.00003
Sb4 -0.00008 -0.00007 -0.00003
Sb5 0.00058 0.01908 -0.00010
Sb6 0.00011 -0.00002 -0.00005
Sb7 0.00006 0.00002 0.00000
Sb8 0.00002 0.00007 0.00003
Sb9 -0.00004 -0.00003 -0.00001
Sb10 0.00002 -0.00010 0.00004
Sb11 -0.00012 -0.00010 -0.00006
Sb12 -0.00010 -0.00003 -0.00001
Sb13 0.00001 0.00000 0.00000
Sb14 0.00006 0.00001 0.00011
Sb15 -0.00004 0.00007 0.00014
Sb16 0.00014 -0.00003 0.00002
Sb17 -0.00001 0.00002 0.00013
Sb18 0.00005 0.00004 -0.00004
Sb19 0.00005 -0.00008 -0.00003
Sb20 -0.00001 -0.00001 0.00000
Sb21 0.00004 -0.00007 0.00003
Sb22 -0.00003 -0.00004 -0.00002
Sb23 0.00008 0.00003 0.00003
Sb24 -0.00006 -0.00002 0.00000
Sb25 -0.00005 0.00007 -0.00011
Sb26 0.00008 0.00000 0.00001
Sb27 0.00010 0.00006 0.00001
Sb28 -0.00009 -0.00003 -0.00004
Sb29 0.00010 0.00006 0.00008
Sb30 0.00018 0.00018 0.00015
Sb31 0.00006 -0.00007 0.00027
Sb32 0.00003 0.00000 -0.00011
Sb33 -0.00004 0.00011 -0.00006
Sb34 -0.00005 -0.00004 0.00011
Sb35 -0.00011 -0.00004 -0.00009
Sb36 -0.00015 -0.00008 -0.00007
Sb37 -0.00002 0.00006 0.00009
Sb38 -0.00008 0.00003 -0.00004
Sb39 -0.00007 0.00004 0.00007
Tl1 0.00034 0.00001 -0.00004
Tl2 0.00016 -0.00020 -0.00014
Tl3 -0.00013 -0.00037 -0.00016
Tl4 -0.00016 -0.00101 -0.00021
Tl5 0.00007 0.00015 0.00018
Tl6 0.00003 -0.00092 -0.00027
Tl7 -0.00001 0.00064 0.00008
Tl8 0.00014 -0.02877 0.00025
Tl9 0.00011 0.00105 -0.00002
Tl10 -0.00001 0.00748 -0.00012
Tl11 0.00009 0.00015 -0.00011
Tl12 -0.00053 -0.00015 0.00003
Bi1 -0.00020 0.00004 -0.00008
Bi2 -0.00015 0.00014 -0.00013
Bi3 -0.00007 0.00002 -0.00004
Bi4 0.00004 0.00008 -0.00001
Bi5 0.00014 0.00054 0.00016
Bi6 -0.00004 0.00226 -0.00004
Bi7 0.00023 -0.00040 0.00022
Bi8 -0.00054 0.00025 0.00026
Bi9 -0.00017 -0.00003 -0.00016

Tl8 moved by -0.01473 0.00286 0.00000; energy -502522.503024
Sb1 -0.00002 -0.00004 -0.00004
Sb2 0.00012 0.00000 -0.00008
Sb3 0.00001 -0.00006 0.00003
Sb4 0.00004 -0.00001 0.00012
Sb5 -0.00918 0.00381 0.00921
Sb6 0.00018 -0.00002 0.00001
Sb7 0.00010 0.00004 0.00007
Sb8 0.00000 0.00007 0.00002
Sb9 -0.00002 0.00000 -0.00002
Sb10 0.00022 -0.00014 0.00016
Sb11 0.00005 0.00005 0.00017
Sb12 -0.00004 -0.00009 0.00002
Sb13 -0.00008 0.00001 -0.00002
Sb14 0.00005 0.00001 0.00007
Sb15 -0.00002 0.00001 0.00018
Sb16 0.00016 -0.00002 0.00004
Sb17 0.00000 0.00007 0.00008
Sb18 -0.00004 0.00005 -0.00003
Sb19 -0.00003 -0.00006 -0.00006
Sb20 0.00014 0.00000 0.00013
Sb21 -0.00003 -0.00007 -0.00002
Sb22 -0.00008 -0.00005 -0.00005
Sb23 0.00009 0.00002 -0.00004
Sb24 -0.00005 -0.00004 0.00004
Sb25 -0.00027 0.00003 -0.00007
Sb26 0.00007 0.00002 0.00002
Sb27 0.00003 0.00007 -0.00001
Sb28 -0.00002 0.00005 -0.00002
Sb29 0.00019 0.00002 0.00002
Sb30 0.00001 0.00018 -0.00011
Sb31 -0.00001 0.00003 0.00031
Sb32 -0.00002 -0.00001 -0.00011
Sb33 0.00026 0.00016 0.00032
Sb34 -0.00007 -0.00004 0.00012
Sb35 -0.00010 -0.00004 -0.00013
Sb36 -0.00012 0.00000 -0.00008
Sb37 -0.00010 0.00007 0.00012
Sb38 -0.00046 -0.00004 0.00021
Sb39 0.00003 0.00004 0.00005
Tl1 0.00052 0.00000 -0.00011
Tl2 0.00023 0.00007 -0.00024
Tl3 -0.00068 -0.00023 0.00000
Tl4 -0.00153 -0.00029 0.00332
Tl5 0.00023 -0.00001 0.00013
Tl6 -0.00717 -0.00007 -0.00370
Tl7 -0.00144 0.00009 0.00202
Tl8 0.03330 -0.00546 -0.00533
Tl9 0.00184 0.00006 0.00056
Tl10 -0.01036 0.00133 0.00159
Tl11 0.00018 0.00012 -0.00043
Tl12 0.00080 0.00004 -0.00124
Bi1 -0.00019 0.00002 -0.00010
Bi2 0.00039 -0.00014 -0.00080
Bi3 -0.00006 -0.00001 -0.00007
Bi4 0.00004 -0.00004 0.00004
Bi5 -0.00063 0.00017 -0.00009
Bi6 0.00000 0.00017 -0.00239
Bi7 -0.00259 0.00007 -0.00358
Bi8 -0.00397 0.00011 0.00013
Bi9 0.00009 -0.00007 -0.00032

Tl8 moved by 0.01473 -0.00286 0.00000; energy -502522.503104
Sb1 -0.00011 0.00000 0.00000
Sb2 0.00007 0.00003 -0.00003
Sb3 -0.00004 0.00000 -0.00006
Sb4 -0.00030 -0.00001 -0.00020
Sb5 0.01030 -0.00409 -0.00933
Sb6 0.00011 -0.00006 -0.00007
Sb7 0.00012 -0.00003 0.00002
Sb8 0.00002 0.00000 0.00000
Sb9 0.00008 -0.00004 0.00000
Sb10 -0.00016 -0.00017 -0.00009
Sb11 -0.00025 -0.00006 -0.00027
Sb12 -0.00016 0.00009 0.00000
Sb13 0.00006 0.00004 0.00004
Sb14 -0.00004 0.00004 0.00005
Sb15 -0.00008 0.00007 0.00009
Sb16 0.00012 -0.00004 -0.00002
Sb17 0.00004 -0.00006 0.00014
Sb18 0.00014 -0.00001 -0.00002
Sb19 0.00011 -0.00013 0.00004
Sb20 -0.00014 -0.00005 -0.00016
Sb21 -0.00002 0.00002 -0.00003
Sb22 -0.00001 0.00004 -0.00004
Sb23 0.00003 0.00011 0.00006
Sb24 -0.00006 0.00005 -0.00005
Sb25 0.00012 0.00015 -0.00011
Sb26 0.00018 -0.00006 0.00005
Sb27 0.00013 -0.00004 0.00008
Sb28 -0.00003 -0.00009 0.00001
Sb29 0.00005 -0.00001 0.00013
Sb30 0.00042 0.00009 0.00045
Sb31 0.00011 -0.00009 0.00021
Sb32 0.00004 0.00003 -0.00016
Sb33 -0.00026 0.00017 -0.00042
Sb34 0.00000 -0.00005 0.00007
Sb35 -0.00020 0.00004 0.00000
Sb36 -0.00011 -0.00007 -0.00008
Sb37 0.00011 0.00001 0.00009
Sb38 0.00015 0.00011 -0.00027
Sb39 -0.00017 0.00000 0.00013
Tl1 0.00028 0.00014 -0.00005
Tl2 0.00010 0.00008 -0.00004
Tl3 0.00050 -0.00020 -0.00032
Tl4 0.00123 -0.00007 -0.00368
Tl5 -0.00018 0.00009 0.00007
Tl6 0.00740 0.00028 0.00335
Tl7 0.00138 -0.00016 -0.00191
Tl8 -0.03308 0.00593 0.00589
Tl9 -0.00142 -0.00041 -0.00056
Tl10 0.01033 -0.00125 -0.00180
Tl11 -0.00011 0.00008 0.00018
Tl12 -0.00183 0.00005 0.00133
Bi1 -0.00021 0.00007 -0.00008
Bi2 -0.00076 -0.00008 0.00072
Bi3 -0.00020 0.00009 -0.00005
Bi4 0.00003 -0.00003 -0.00007
Bi5 0.00100 0.00000 0.00029
Bi6 -0.00023 -0.00072 0.00229
Bi7 0.00273 0.00023 0.00385
Bi8 0.00310 0.00003 0.00029
Bi9 -0.00043 -0.00004 0.00006

Tl8 moved by -0.00180 0.00083 -0.01487; energy -502522.503143
Sb1 -0.00002 -0.00002 -0.00002
Sb2 0.00012 0.00001 -0.00001
Sb3 0.00007 -0.00002 -0.00003
Sb4 0.00003 -0.00002 0.00004
Sb5 0.00762 0.00102 -0.00463
Sb6 0.00009 -0.00006 -0.00005
Sb7 0.00007 0.00001 0.00003
Sb8 -0.00007 0.00002 0.00003
Sb9 -0.00014 -0.00002 -0.00002
Sb10 -0.00001 -0.00019 0.00005
Sb11 0.00005 -0.00003 -0.00013
Sb12 -0.00013 0.00001 -0.00001
Sb13 0.00002 0.00004 -0.00001
Sb14 0.00004 0.00001 0.00011
Sb15 0.00012 0.00004 0.00002
Sb16 0.00012 -0.00003 -0.00002
Sb17 0.00001 -0.00001 0.00008
Sb18 0.00006 0.00003 -0.00003
Sb19 0.00003 -0.00009 -0.00002
Sb20 -0.00021 -0.00001 0.00012
Sb21 0.00008 -0.00002 -0.00002
Sb22 0.00002 0.00001 -0.00004
Sb23 0.00012 0.00010 0.00001
Sb24 -0.00001 0.00002 0.00004
Sb25 -0.00019 0.00009 -0.00017
Sb26 0.00006 -0.00005 0.00004
Sb27 -0.00002 0.00001 0.00006
Sb28 -0.00011 -0.00003 -0.00003
Sb29 0.00006 0.00000 0.00002
Sb30 0.00006 0.00013 0.00015
Sb31 -0.00003 -0.00006 0.00015
Sb32 0.00002 -0.00002 -0.00006
Sb33 0.00016 0.00016 0.00006
Sb34 -0.00002 -0.00004 0.00011
Sb35 -0.00019 0.00005 -0.00007
Sb36 -0.00010 -0.00005 -0.00011
Sb37 0.00003 0.00001 -0.00002
Sb38 -0.00015 0.00007 -0.00003
Sb39 -0.00016 0.00003 0.00012
Tl1 0.00047 0.00003 -0.00019
Tl2 -0.00030 0.00001 -0.00030
Tl3 -0.00061 -0.00024 -0.00061
Tl4 0.00378 -0.00023 -0.00564
Tl5 -0.00005 0.00007 0.00010
Tl6 -0.00124 -0.00001 0.00107
Tl7 0.00032 0.00001 -0.00137
Tl8 -0.00138 -0.00146 0.02376
Tl9 -0.00019 -0.00006 -0.00359
Tl10 -0.00037 0.00037 0.00300
Tl11 -0.00004 0.00003 -0.00030
Tl12 -0.00097 0.00012 0.00059
Bi1 -0.00016 0.00004 -0.00008
Bi2 -0.00011 -0.00006 -0.00023
Bi3 -0.00010 0.00004 -0.00004
Bi4 0.00008 -0.00002 0.00017
Bi5 -0.00032 0.00017 -0.00223
Bi6 -0.00281 -0.00004 -0.00461
Bi7 -0.00483 -0.00001 -0.00455
Bi8 0.00133 0.00016 -0.00047
Bi9 0.00000 -0.00006 -0.00020

Tl8 moved by 0.00180 -0.00083 0.01487; energy -502522.503135
Sb1 -0.00011 -0.00002 -0.00001
Sb2 0.00007 0.00001 -0.00010
Sb3 -0.00010 -0.00003 0.00000
Sb4 -0.00028 0.00000 -0.00012
Sb5 -0.00681 -0.00094 0.00500
Sb6 0.00020 -0.00002 -0.00002
Sb7 0.00015 0.00000 0.00005
Sb8 0.00009 0.00004 -0.00001
Sb9 0.00019 -0.00002 0.00000
Sb10 0.00008 -0.00013 0.00001
Sb11 -0.00025 0.00001 0.00005
Sb12 -0.00007 -0.00001 0.00004
Sb13 -0.00003 0.00000 0.00003
Sb14 -0.00004 0.00004 0.00001
Sb15 -0.00021 0.00004 0.00024
Sb16 0.00016 -0.00003 0.00005
Sb17 0.00003 0.00002 0.00013
Sb18 0.00004 0.00000 -0.00002
Sb19 0.00005 -0.00010 -0.00001
Sb20 0.00021 -0.00004 -0.00015
Sb21 -0.00013 -0.00002 -0.00003
Sb22 -0.00011 -0.00002 -0.00004
Sb23 -0.00001 0.00002 0.00002
Sb24 -0.00009 0.00000 -0.00004
Sb25 0.00003 0.00009 -0.00002
Sb26 0.00018 0.00000 0.00003
Sb27 0.00019 0.00002 0.00001
Sb28 0.00005 -0.00001 0.00002
Sb29 0.00019 0.00000 0.00012
Sb30 0.00035 0.00015 0.00017
Sb31 0.00014 -0.00001 0.00037
Sb32 -0.00001 0.00004 -0.00022
Sb33 -0.00017 0.00016 -0.00015
Sb34 -0.00005 -0.00005 0.00009
Sb35 -0.00010 -0.00005 -0.00006
Sb36 -0.00013 -0.00002 -0.00005
Sb37 -0.00002 0.00007 0.00024
Sb38 -0.00016 0.00001 -0.00002
Sb39 0.00002 0.00000 0.00005
Tl1 0.00032 0.00010 0.00003
Tl2 0.00063 0.00013 0.00004
Tl3 0.00046 -0.00019 0.00027
Tl4 -0.00426 -0.00011 0.00543
Tl5 0.00011 0.00001 0.00010
Tl6 0.00121 0.00020 -0.00152
Tl7 -0.00041 -0.00009 0.00149
Tl8 0.00181 0.00167 -0.02390
Tl9 0.00059 -0.00029 0.00345
Tl10 0.00076 -0.00042 -0.00324
Tl11 0.00011 0.00017 0.00005
Tl12 -0.00004 -0.00003 -0.00048
Bi1 -0.00023 0.00006 -0.00010
Bi2 -0.00027 -0.00018 0.00011
Bi3 -0.00017 0.00004 -0.00009
Bi4 -0.00001 -0.00005 -0.00022
Bi5 0.00068 0.00001 0.00253
Bi6 0.00274 -0.00053 0.00461
Bi7 0.00494 0.00031 0.00489
Bi8 -0.00221 0.00000 0.00091
Bi9 -0.00033 -0.00005 -0.00005

Tl9 moved by 0.00000 -0.01500 0.00000; energy -502522.503194
Sb1 -0.00009 0.00005 -0.00004
Sb2 0.00010 0.00000 -0.00004
Sb3 0.00000 0.00002 -0.00001
Sb4 -0.00011 0.00067 -0.00004
Sb5 0.00023 -0.00004 0.00006
Sb6 0.00015 -0.00004 -0.00002
Sb7 0.00007 -0.00004 0.00003
Sb8 0.00003 0.00002 0.00003
Sb9 -0.00001 -0.00010 -0.00006
Sb10 0.00007 -0.00220 0.00010
Sb11 -0.00011 0.00009 -0.00006
Sb12 -0.00008 0.00000 0.00001
Sb13 -0.00005 -0.00006 0.00002
Sb14 0.00004 0.00012 0.00009
Sb15 -0.00006 0.00019 0.00011
Sb16 0.00013 -0.00001 0.00002
Sb17 0.00005 0.00001 0.00014
Sb18 0.00003 -0.00008 -0.00003
Sb19 0.00007 -0.00019 0.00000
Sb20 0.00001 -0.00030 0.00002
Sb21 -0.00001 -0.00003 -0.00001
Sb22 -0.00009 -0.00003 -0.00005
Sb23 0.00010 0.00004 0.00001
Sb24 -0.00008 0.00011 -0.00003
Sb25 -0.00007 0.00021 -0.00011
Sb26 0.00012 0.00002 0.00000
Sb27 0.00007 0.00003 0.00000
Sb28 -0.00004 -0.00005 0.00001
Sb29 0.00013 -0.00035 0.00010
Sb30 0.00019 -0.00002 0.00013
Sb31 0.00006 -0.00004 0.00028
Sb32 0.00001 0.00000 -0.00016
Sb33 0.00002 0.00016 -0.00018
Sb34 -0.00004 -0.00001 0.00011
Sb35 -0.00017 -0.00006 -0.00008
Sb36 -0.00014 0.00001 -0.00012
Sb37 0.00005 -0.00003 0.00013
Sb38 -0.00017 -0.00024 -0.00006
Sb39 -0.00007 0.00005 0.00011
Tl1 0.00037 0.00008 -0.00001
Tl2 0.00017 0.00019 -0.00017
Tl3 -0.00003 -0.00047 -0.00018
Tl4 -0.00014 -0.00028 -0.00023
Tl5 0.00006 0.00006 0.00007
Tl6 0.00000 0.00028 -0.00016
Tl7 0.00001 -0.00121 0.00002
Tl8 0.00022 -0.00111 0.00012
Tl9 0.00069 0.01620 -0.00027
Tl10 0.00018 0.00011 -0.00006
Tl11 -0.00002 0.00018 -0.00014
Tl12 -0.00048 0.00004 0.00011
Bi1 -0.00018 0.00005 -0.00008
Bi2 -0.00015 -0.00016 -0.00015
Bi3 -0.00009 0.00002 -0.00005
Bi4 -0.00001 -0.00001 -0.00001
Bi5 0.00025 0.00007 0.00013
Bi6 -0.00017 -0.00010 -0.00004
Bi7 -0.00042 -0.01208 0.00047
Bi8 -0.00048 -0.00103 0.00033
Bi9 -0.00012 0.00129 -0.00008

Tl9 moved by 0.00000 0.01500 0.00000; energy -502522.503191
Sb1 -0.00004 -0.00009 0.00001
Sb2 0.00009 0.00003 -0.00006
Sb3 -0.00004 -0.00007 -0.00002
Sb4 -0.00015 -0.00069 -0.00003
Sb5 0.00036 0.00008 0.00020
Sb6 0.00014 -0.00004 -0.00004
Sb7 0.00015 0.00005 0.00005
Sb8 -0.00002 0.00004 0.00000
Sb9 0.00007 0.00006 0.00003
Sb10 0.00000 0.00189 -0.00002
Sb11 -0.00010 -0.00010 -0.00004
Sb12 -0.00011 0.00001 0.00002
Sb13 0.00003 0.00011 0.00000
Sb14 -0.00003 -0.00007 0.00002
Sb15 -0.00003 -0.00011 0.00015
Sb16 0.00015 -0.00005 0.00001
Sb17 -0.00001 0.00000 0.00008
Sb18 0.00008 0.00011 -0.00002
Sb19 0.00001 0.00000 -0.00003
Sb20 -0.00002 0.00025 -0.00004
Sb21 -0.00004 -0.00002 -0.00004
Sb22 -0.00001 0.00003 -0.00004
Sb23 0.00002 0.00008 0.00001
Sb24 -0.00003 -0.00009 0.00003
Sb25 -0.00009 -0.00003 -0.00008
Sb26 0.00013 -0.00007 0.00008
Sb27 0.00010 0.00000 0.00007
Sb28 -0.00001 0.00000 -0.00002
Sb29 0.00012 0.00035 0.00005
Sb30 0.00024 0.00030 0.00019
Sb31 0.00005 -0.00002 0.00024
Sb32 0.00001 0.00001 -0.00012
Sb33 0.00001 0.00016 -0.00002
Sb34 -0.00003 -0.00009 0.00008
Sb35 -0.00013 0.00006 -0.00004
Sb36 -0.00010 -0.00009 -0.00005
Sb37 -0.00004 0.00011 0.00008
Sb38 -0.00014 0.00031 0.00000
Sb39 -0.00006 -0.00002 0.00007
Tl1 0.00043 0.00005 -0.00015
Tl2 0.00016 -0.00005 -0.00010
Tl3 -0.00012 0.00005 -0.00014
Tl4 -0.00018 -0.00008 -0.00017
Tl5 0.00000 0.00003 0.00013
Tl6 -0.00004 -0.00008 -0.00027
Tl7 -0.00006 0.00114 0.00012
Tl8 0.00022 0.00136 0.00003
Tl9 0.00025 -0.01655 -0.00003
Tl10 0.00012 -0.00016 -0.00018
Tl11 0.00009 0.00003 -0.00011
Tl12 -0.00052 0.00005 0.00000
Bi1 -0.00022 0.00005 -0.00010
Bi2 -0.00024 -0.00007 0.00003
Bi3 -0.00017 0.00006 -0.00007
Bi4 0.00007 -0.00006 -0.00003
Bi5 0.00010 0.00011 0.00011
Bi6 0.00000 -0.00045 -0.00011
Bi7 0.00013 0.01239 0.00026
Bi8 -0.00037 0.00119 0.00014
Bi9 -0.00019 -0.00141 -0.00013

Tl9 moved by -0.01473 0.00286 0.00000; energy -502522.503084
Sb1 0.00000 -0.00003 -0.00001
Sb2 0.00012 0.00002 0.00001
Sb3 0.00010 -0.00006 -0.00003
Sb4 0.00067 -0.00016 -0.00020
Sb5 -0.00437 -0.00005 -0.00676
Sb6 0.00013 -0.00002 -0.00003
Sb7 0.00014 0.00002 0.00011
Sb8 0.00000 0.00005 0.00001
Sb9 -0.00013 -0.00001 0.00027
Sb10 -0.00160 0.00028 0.00095
Sb11 -0.00011 -0.00008 -0.00001
Sb12 -0.00004 -0.00002 -0.00002
Sb13 0.00005 0.00004 0.00000
Sb14 0.00011 0.00000 0.00011
Sb15 -0.00009 0.00000 0.00027
Sb16 0.00012 -0.00002 0.00000
Sb17 -0.00006 0.00002 0.00004
Sb18 0.00007 0.00005 -0.00003
Sb19 -0.00003 -0.00008 -0.00004
Sb20 0.00142 0.00008 -0.00013
Sb21 -0.00005 -0.00004 -0.00004
Sb22 0.00000 -0.00001 -0.00004
Sb23 0.00008 0.00005 0.00002
Sb24 -0.00004 -0.00002 -0.00006
Sb25 -0.00006 0.00006 -0.00016
Sb26 0.00010 -0.00003 0.00003
Sb27 0.00009 0.00005 0.00006
Sb28 -0.00016 -0.00002 0.00005
Sb29 0.00003 0.00012 0.00004
Sb30 -0.00190 0.00017 -0.00042
Sb31 -0.00001 -0.00002 0.00016
Sb32 -0.00002 0.00002 -0.00008
Sb33 0.00026 0.00013 0.00092
Sb34 -0.00008 -0.00007 0.00004
Sb35 -0.00002 0.00002 -0.00005
Sb36 -0.00011 -0.00006 -0.00012
Sb37 -0.00005 0.00006 0.00010
Sb38 -0.00053 0.00005 0.00005
Sb39 -0.00008 0.00002 0.00011
Tl1 0.00044 0.00006 -0.00042
Tl2 0.00038 0.00004 -0.00008
Tl3 -0.00201 -0.00018 -0.00163
Tl4 -0.00008 -0.00019 -0.00019
Tl5 0.00015 0.00004 0.00035
Tl6 -0.00061 0.00003 -0.00137
Tl7 -0.00441 0.00016 0.00099
Tl8 0.00186 0.00044 -0.00055
Tl9 0.02794 -0.00317 0.00325
Tl10 0.00099 -0.00011 0.00325
Tl11 0.00021 0.00012 -0.00010
Tl12 -0.00077 0.00009 0.00008
Bi1 -0.00019 0.00002 -0.00010
Bi2 -0.00007 -0.00013 -0.00032
Bi3 -0.00013 0.00002 -0.00006
Bi4 -0.00004 -0.00003 0.00003
Bi5 -0.00051 0.00011 0.00046
Bi6 0.00013 -0.00031 -0.00034
Bi7 -0.01001 0.00243 0.00491
Bi8 -0.00546 0.00036 0.00212
Bi9 -0.00172 -0.00036 -0.00539

Tl9 moved by 0.01473 -0.00286 0.00000; energy -502522.503130
Sb1 -0.00013 -0.00001 -0.00002
Sb2 0.00007 0.00001 -0.00012
Sb3 -0.00014 0.00000 0.00000
Sb4 -0.00093 0.00014 0.00013
Sb5 0.00538 0.00010 0.00746
Sb6 0.00016 -0.00006 -0.00003
Sb7 0.00008 -0.00001 -0.00002
Sb8 0.00001 0.00001 0.00001
Sb9 0.00019 -0.00003 -0.00028
Sb10 0.00166 -0.00060 -0.00090
Sb11 -0.00010 0.00006 -0.00008
Sb12 -0.00015 0.00002 0.00005
Sb13 -0.00006 0.00001 0.00002
Sb14 -0.00010 0.00005 0.00001
Sb15 0.00001 0.00008 -0.00001
Sb16 0.00016 -0.00004 0.00002
Sb17 0.00010 -0.00001 0.00017
Sb18 0.00004 -0.00002 -0.00002
Sb19 0.00011 -0.00011 0.00002
Sb20 -0.00142 -0.00012 0.00012
Sb21 0.00000 -0.00001 -0.00001
Sb22 -0.00009 0.00000 -0.00004
Sb23 0.00004 0.00007 0.00000
Sb24 -0.00007 0.00003 0.00006
Sb25 -0.00010 0.00012 -0.00002
Sb26 0.00015 -0.00002 0.00004
Sb27 0.00008 -0.00002 0.00000
Sb28 0.00011 -0.00003 -0.00006
Sb29 0.00021 -0.00012 0.00010
Sb30 0.00231 0.00011 0.00075
Sb31 0.00012 -0.00004 0.00036
Sb32 0.00003 -0.00001 -0.00020
Sb33 -0.00027 0.00017 -0.00102
Sb34 0.00001 -0.00003 0.00016
Sb35 -0.00028 -0.00002 -0.00008
Sb36 -0.00012 -0.00001 -0.00005
Sb37 0.00006 0.00002 0.00011
Sb38 0.00022 0.00002 -0.00012
Sb39 -0.00005 0.00001 0.00007
Tl1 0.00036 0.00008 0.00026
Tl2 -0.00005 0.00011 -0.00020
Tl3 0.00177 -0.00025 0.00130
Tl4 -0.00024 -0.00016 -0.00021
Tl5 -0.00009 0.00005 -0.00015
Tl6 0.00060 0.00017 0.00094
Tl7 0.00442 -0.00025 -0.00087
Tl8 -0.00143 -0.00018 0.00063
Tl9 -0.02745 0.00263 -0.00383
Tl10 -0.00070 0.00006 -0.00344
Tl11 -0.00014 0.00008 -0.00016
Tl12 -0.00024 0.00000 0.00002
Bi1 -0.00020 0.00007 -0.00008
Bi2 -0.00031 -0.00011 0.00021
Bi3 -0.00014 0.00006 -0.00006
Bi4 0.00011 -0.00004 -0.00007
Bi5 0.00087 0.00008 -0.00022
Bi6 -0.00030 -0.00024 0.00020
Bi7 0.00984 -0.00189 -0.00418
Bi8 0.00469 -0.00020 -0.00164
Bi9 0.00132 0.00023 0.00498

Tl9 moved by -0.00180 0.00083 -0.01487; energy -502522.503109
Sb1 -0.00003 0.00001 0.00009
Sb2 0.00014 0.00002 -0.00004
Sb3 0.00010 -0.00003 0.00014
Sb4 0.00003 -0.00002 0.00100
Sb5 -0.00755 -0.00012 -0.00657
Sb6 0.00012 -0.00007 -0.00006
Sb7 0.00016 -0.00005 0.00000
Sb8 -0.00003 0.00001 -0.00007
Sb9 -0.00010 -0.00002 -0.00020
Sb10 0.00130 -0.00006 -0.00179
Sb11 -0.00010 0.00002 0.00003
Sb12 -0.00010 0.00005 0.00009
Sb13 -0.00002 -0.00001 0.00001
Sb14 -0.00006 0.00004 0.00015
Sb15 0.00005 0.00002 0.00048
Sb16 0.00013 -0.00004 0.00004
Sb17 0.00002 -0.00005 0.00008
Sb18 0.00005 0.00002 -0.00011
Sb19 -0.00002 -0.00011 -0.00017
Sb20 0.00019 0.00001 -0.00101
Sb21 -0.00001 -0.00002 -0.00003
Sb22 -0.00001 -0.00002 -0.00003
Sb23 0.00008 0.00008 0.00005
Sb24 0.00001 0.00006 0.00012
Sb25 0.00009 0.00010 0.00014
Sb26 0.00009 0.00000 0.00001
Sb27 0.00005 0.00003 -0.00003
Sb28 -0.00004 -0.00010 -0.00013
Sb29 0.00022 -0.00001 -0.00032
Sb30 -0.00193 0.00012 -0.00089
Sb31 -0.00002 -0.00004 0.00024
Sb32 -0.00001 0.00000 -0.00017
Sb33 0.00210 0.00009 -0.00236
Sb34 -0.00002 -0.00005 0.00011
Sb35 -0.00011 -0.00002 -0.00018
Sb36 -0.00023 -0.00003 -0.00001
Sb37 -0.00001 0.00003 0.00008
Sb38 -0.00019 0.00007 0.00038
Sb39 -0.00003 0.00004 0.00007
Tl1 0.00025 0.00007 -0.00013
Tl2 0.00020 0.00003 0.00024
Tl3 0.00067 -0.00018 -0.00028
Tl4 -0.00031 -0.00023 -0.00060
Tl5 -0.00005 0.00000 -0.00029
Tl6 -0.00077 0.00014 -0.00049
Tl7 -0.00091 0.00004 0.00102
Tl8 0.00097 0.00019 -0.00356
Tl9 0.00701 -0.00115 0.02533
Tl10 0.00093 -0.00006 -0.00225
Tl11 0.00016 0.00017 -0.00001
Tl12 -0.00020 0.00003 0.00091
Bi1 -0.00022 0.00009 -0.00002
Bi2 -0.00009 -0.00010 -0.00007
Bi3 -0.00014 0.00008 -0.00009
Bi4 0.00007 -0.00001 0.00001
Bi5 0.00015 0.00016 0.00059
Bi6 -0.00012 -0.00026 -0.00055
Bi7 0.00706 0.00091 -0.00253
Bi8 -0.00321 0.00017 -0.00116
Bi9 -0.00578 -0.00006 -0.00519

Tl9 moved by 0.00180 -0.00083 0.01487; energy -502522.503138
Sb1 -0.00010 -0.00005 -0.00013
Sb2 0.00004 0.00000 -0.00007
Sb3 -0.00013 -0.00002 -0.00016
Sb4 -0.00028 0.00000 -0.00108
Sb5 0.00861 0.00017 0.00707
Sb6 0.00017 -0.00001 0.00000
Sb7 0.00006 0.00006 0.00009
Sb8 0.00005 0.00006 0.00009
Sb9 0.00016 -0.00002 0.00018
Sb10 -0.00122 -0.00025 0.00182
Sb11 -0.00010 -0.00003 -0.00013
Sb12 -0.00009 -0.00005 -0.00007
Sb13 0.00000 0.00006 0.00001
Sb14 0.00007 0.00001 -0.00003
Sb15 -0.00014 0.00006 -0.00021
Sb16 0.00015 -0.00003 -0.00001
Sb17 0.00002 0.00006 0.00014
Sb18 0.00005 0.00001 0.00006
Sb19 0.00010 -0.00008 0.00014
Sb20 -0.00020 -0.00005 0.00094
Sb21 -0.00004 -0.00003 -0.00002
Sb22 -0.00009 0.00002 -0.00006
Sb23 0.00004 0.00005 -0.00003
Sb24 -0.00011 -0.00005 -0.00013
Sb25 -0.00023 0.00008 -0.00032
Sb26 0.00015 -0.00004 0.00006
Sb27 0.00011 0.00000 0.00010
Sb28 -0.00001 0.00005 0.00012
Sb29 0.00002 0.00002 0.00047
Sb30 0.00233 0.00016 0.00120
Sb31 0.00013 -0.00003 0.00028
Sb32 0.00002 0.00002 -0.00011
Sb33 -0.00200 0.00024 0.00217
Sb34 -0.00005 -0.00005 0.00009
Sb35 -0.00019 0.00002 0.00005
Sb36 -0.00001 -0.00005 -0.00015
Sb37 0.00003 0.00005 0.00013
Sb38 -0.00011 0.00001 -0.00042
Sb39 -0.00010 -0.00001 0.00011
Tl1 0.00054 0.00007 -0.00003
Tl2 0.00012 0.00012 -0.00051
Tl3 -0.00084 -0.00025 -0.00001
Tl4 -0.00001 -0.00012 0.00020
Tl5 0.00011 0.00008 0.00050
Tl6 0.00074 0.00005 0.00006
Tl7 0.00081 -0.00012 -0.00089
Tl8 -0.00056 0.00006 0.00376
Tl9 -0.00686 0.00082 -0.02517
Tl10 -0.00067 0.00001 0.00207
Tl11 -0.00009 0.00003 -0.00025
Tl12 -0.00080 0.00006 -0.00084
Bi1 -0.00018 0.00001 -0.00016
Bi2 -0.00029 -0.00014 -0.00006
Bi3 -0.00012 0.00000 -0.00003
Bi4 -0.00001 -0.00006 -0.00006
Bi5 0.00022 0.00002 -0.00035
Bi6 -0.00005 -0.00029 0.00040
Bi7 -0.00676 -0.00064 0.00280
Bi8 0.00244 -0.00001 0.00164
Bi9 0.00516 -0.00006 0.00472

Tl10 moved by 0.00000 -0.01500 0.00000; energy -502522.503030
Sb1 -0.00006 0.00000 0.00002
Sb2 0.00011 0.00003 -0.00005
Sb3 0.00000 -0.00004 -0.00001
Sb4 -0.00010 -0.00007 0.00001
Sb5 0.00030 0.00143 0.00014
Sb6 0.00014 -0.00003 -0.00005
Sb7 0.00007 0.00001 0.00002
Sb8 0.00001 0.00005 -0.00002
Sb9 0.00000 0.00006 -0.00002
Sb10 0.00002 0.00002 -0.00002
Sb11 -0.00009 -0.00006 -0.00010
Sb12 -0.00009 -0.00002 0.00002
Sb13 -0.00002 -0.00003 0.00000
Sb14 0.00003 0.00003 0.00010
Sb15 -0.00003 -0.00001 0.00015
Sb16 0.00012 -0.00004 0.00002
Sb17 0.00002 0.00002 0.00011
Sb18 0.00005 0.00002 -0.00006
Sb19 0.00003 -0.00006 -0.00004
Sb20 -0.00002 0.00014 -0.00002
Sb21 0.00000 -0.00003 0.00003
Sb22 -0.00005 -0.00002 -0.00003
Sb23 0.00007 0.00005 0.00003
Sb24 -0.00004 -0.00001 0.00003
Sb25 -0.00008 0.00008 -0.00010
Sb26 0.00011 -0.00001 0.00002
Sb27 0.00008 0.00003 -0.00002
Sb28 -0.00007 0.00001 -0.00003
Sb29 0.00011 0.00004 0.00006
Sb30 0.00019 0.00020 0.00014
Sb31 0.00000 -0.00019 0.00024
Sb32 -0.00001 0.00013 -0.00014
Sb33 0.00000 0.00010 -0.00001
Sb34 -0.00004 -0.00008 0.00009
Sb35 -0.00018 -0.00009 -0.00003
Sb36 -0.00013 -0.00001 -0.00014
Sb37 0.00005 0.00000 0.00011
Sb38 -0.00014 -0.00004 -0.00007
Sb39 -0.00007 0.00004 0.00011
Tl1 0.00042 0.00030 -0.00008
Tl2 0.00009 0.00009 -0.00018
Tl3 -0.00007 -0.00025 -0.00015
Tl4 -0.00012 -0.00199 -0.00008
Tl5 0.00008 0.00011 0.00012
Tl6 0.00003 0.00073 -0.00026
Tl7 -0.00002 -0.00025 0.00004
Tl8 0.00026 -0.00738 0.00003
Tl9 0.00015 -0.00005 -0.00004
Tl10 0.00030 0.03658 0.00010
Tl11 0.00005 -0.00009 -0.00019
Tl12 -0.00061 -0.01139 0.00021
Bi1 -0.00020 0.00007 -0.00007
Bi2 -0.00023 0.00114 -0.00003
Bi3 -0.00009 0.00002 -0.00005
Bi4 0.00005 0.00011 0.00001
Bi5 0.00019 -0.00002 0.00015
Bi6 -0.00013 0.00017 -0.00004
Bi7 0.00020 -0.01898 -0.00026
Bi8 -0.00048 -0.00032 0.00037
Bi9 -0.00015 -0.00024 -0.00011

Tl10 moved by 0.00000 0.01500 0.00000; energy -502522.503052
Sb1 -0.00006 -0.00004 -0.00005
Sb2 0.00008 0.00000 -0.00006
Sb3 -0.00004 -0.00001 -0.00002
Sb4 -0.00016 0.00005 -0.00009
Sb5 0.00027 -0.00140 0.00020
Sb6 0.00015 -0.00005 -0.00001
Sb7 0.00015 0.00000 0.00006
Sb8 0.00001 0.00001 0.00004
Sb9 0.00006 -0.00010 0.00000
Sb10 0.00003 -0.00034 0.00008
Sb11 -0.00011 0.00005 0.00001
Sb12 -0.00010 0.00002 0.00000
Sb13 0.00001 0.00007 0.00002
Sb14 -0.00002 0.00003 0.00002
Sb15 -0.00006 0.00009 0.00012
Sb16 0.00016 -0.00002 0.00000
Sb17 0.00002 -0.00001 0.00010
Sb18 0.00006 0.00001 0.00001
Sb19 0.00005 -0.00013 0.00002
Sb20 0.00002 -0.00019 -0.00001
Sb21 -0.00005 -0.00001 -0.00008
Sb22 -0.00004 0.00002 -0.00006
Sb23 0.00005 0.00008 -0.00001
Sb24 -0.00007 0.00003 -0.00004
Sb25 -0.00008 0.00011 -0.00009
Sb26 0.00013 -0.00004 0.00005
Sb27 0.00009 0.00000 0.00008
Sb28 0.00002 -0.00006 0.00002
Sb29 0.00014 -0.00004 0.00009
Sb30 0.00024 0.00007 0.00019
Sb31 0.00011 0.00012 0.00028
Sb32 0.00002 -0.00011 -0.00014
Sb33 -0.00001 0.00023 -0.00008
Sb34 -0.00003 -0.00002 0.00010
Sb35 -0.00011 0.00010 -0.00009
Sb36 -0.00010 -0.00007 -0.00002
Sb37 -0.00004 0.00007 0.00009
Sb38 -0.00016 0.00012 0.00002
Sb39 -0.00006 -0.00001 0.00007
Tl1 0.00037 -0.00017 -0.00009
Tl2 0.00024 0.00006 -0.00010
Tl3 -0.00008 -0.00018 -0.00016
Tl4 -0.00018 0.00164 -0.00025
Tl5 -0.00001 -0.00003 0.00008
Tl6 -0.00006 -0.00054 -0.00016
Tl7 -0.00008 0.00018 0.00008
Tl8 0.00055 0.00764 0.00005
Tl9 0.00027 -0.00031 0.00000
Tl10 0.00019 -0.03663 0.00031
Tl11 0.00002 0.00029 -0.00006
Tl12 -0.00081 0.01148 0.00024
Bi1 -0.00020 0.00003 -0.00011
Bi2 -0.00017 -0.00137 -0.00010
Bi3 -0.00017 0.00005 -0.00007
Bi4 0.00001 -0.00017 -0.00005
Bi5 0.00017 0.00020 0.00008
Bi6 -0.00002 -0.00072 -0.00009
Bi7 -0.00001 0.01929 -0.00036
Bi8 -0.00036 0.00049 0.00007
Bi9 -0.00019 0.00012 -0.00014

Tl10 moved by -0.01473 0.00286 0.00000; energy -502522.503213
Sb1 -0.00009 -0.00003 -0.00001
Sb2 0.00007 0.00001 -0.00011
Sb3 -0.00010 -0.00004 0.00002
Sb4 -0.00007 0.00002 -0.00014
Sb5 0.00039 -0.00033 -0.00043
Sb6 0.00019 -0.00005 -0.00003
Sb7 0.00016 0.00000 0.00001
Sb8 0.00004 0.00005 -0.00003
Sb9 0.00011 -0.00008 -0.00004
Sb10 -0.00002 -0.00017 0.00022
Sb11 0.00016 -0.00001 -0.00025
Sb12 -0.00015 0.00004 -0.00004
Sb13 -0.00005 0.00003 0.00001
Sb14 -0.00005 0.00004 0.00009
Sb15 -0.00015 0.00007 0.00016
Sb16 0.00012 -0.00003 0.00005
Sb17 0.00000 -0.00001 0.00014
Sb18 0.00012 0.00002 -0.00003
Sb19 0.00002 -0.00010 -0.00003
Sb20 -0.00004 -0.00004 -0.00009
Sb21 -0.00008 -0.00001 -0.00001
Sb22 -0.00010 0.00001 -0.00004
Sb23 -0.00002 0.00009 0.00001
Sb24 -0.00005 0.00002 -0.00004
Sb25 -0.00006 0.00009 -0.00009
Sb26 0.00020 -0.00002 0.00004
Sb27 0.00016 0.00000 0.00006
Sb28 -0.00002 -0.00007 0.00001
Sb29 0.00009 0.00001 0.00017
Sb30 0.00022 0.00010 0.00000
Sb31 0.00011 -0.00007 0.00013
Sb32 -0.00002 -0.00002 -0.00018
Sb33 0.00008 0.00014 -0.00024
Sb34 0.00002 -0.00004 0.00013
Sb35 -0.00031 0.00002 -0.00011
Sb36 -0.00004 -0.00008 -0.00009
Sb37 0.00007 0.00005 0.00005
Sb38 0.00007 0.00006 0.00014
Sb39 -0.00007 0.00001 0.00015
Tl1 0.00074 0.00005 -0.00033
Tl2 0.00070 -0.00005 0.00008
Tl3 -0.00082 -0.00021 -0.00209
Tl4 0.00100 0.00011 -0.00147
Tl5 0.00001 0.00008 0.00056
Tl6 0.00041 0.00002 0.00009
Tl7 -0.00044 0.00006 0.00006
Tl8 -0.00992 0.00152 0.00071
Tl9 0.00107 -0.00017 0.00068
Tl10 0.02029 -0.00698 -0.00800
Tl11 -0.00014 0.00018 0.00038
Tl12 -0.01082 0.00234 0.00838
Bi1 -0.00024 0.00007 -0.00010
Bi2 -0.00112 -0.00045 0.00131
Bi3 -0.00014 0.00005 -0.00009
Bi4 -0.00016 -0.00003 0.00027
Bi5 -0.00049 0.00009 -0.00047
Bi6 -0.00056 -0.00037 -0.00042
Bi7 0.00109 0.00380 0.00103
Bi8 -0.00099 0.00022 0.00025
Bi9 -0.00043 0.00000 -0.00040

Tl10 moved by 0.01473 -0.00286 0.00000; energy -502522.503098
Sb1 -0.00004 -0.00001 -0.00003
Sb2 0.00013 0.00002 0.00000
Sb3 0.00006 -0.00001 -0.00005
Sb4 -0.00019 -0.00004 0.00006
Sb5 0.00022 0.00038 0.00074
Sb6 0.00010 -0.00003 -0.00003
Sb7 0.00005 0.00002 0.00007
Sb8 -0.00002 0.00001 0.00005
Sb9 -0.00006 0.00004 0.00002
Sb10 0.00007 -0.00015 -0.00016
Sb11 -0.00038 0.00000 0.00017
Sb12 -0.00005 -0.00003 0.00006
Sb13 0.00004 0.00002 0.00001
Sb14 0.00006 0.00001 0.00002
Sb15 0.00006 0.00002 0.00011
Sb16 0.00015 -0.00004 -0.00003
Sb17 0.00004 0.00002 0.00008
Sb18 -0.00002 0.00001 -0.00002
Sb19 0.00006 -0.00009 0.00000
Sb20 0.00004 -0.00001 0.00006
Sb21 0.00003 -0.00003 -0.00004
Sb22 0.00001 -0.00001 -0.00005
Sb23 0.00013 0.00004 0.00001
Sb24 -0.00006 0.00000 0.00003
Sb25 -0.00009 0.00010 -0.00010
Sb26 0.00004 -0.00002 0.00004
Sb27 0.00001 0.00003 0.00001
Sb28 -0.00003 0.00002 -0.00002
Sb29 0.00016 0.00000 -0.00003
Sb30 0.00020 0.00018 0.00033
Sb31 0.00000 0.00000 0.00039
Sb32 0.00003 0.00003 -0.00011
Sb33 -0.00009 0.00019 0.00016
Sb34 -0.00010 -0.00006 0.00007
Sb35 0.00002 -0.00002 -0.00002
Sb36 -0.00020 0.00001 -0.00007
Sb37 -0.00005 0.00002 0.00017
Sb38 -0.00037 0.00002 -0.00019
Sb39 -0.00006 0.00002 0.00003
Tl1 0.00006 0.00008 0.00017
Tl2 -0.00037 0.00020 -0.00035
Tl3 0.00067 -0.00022 0.00176
Tl4 -0.00135 -0.00047 0.00108
Tl5 0.00005 0.00000 -0.00037
Tl6 -0.00046 0.00017 -0.00051
Tl7 0.00034 -0.00013 0.00006
Tl8 0.01071 -0.00138 -0.00067
Tl9 -0.00065 -0.00018 -0.00072
Tl10 -0.02016 0.00686 0.00743
Tl11 0.00020 0.00002 -0.00063
Tl12 0.00963 -0.00208 -0.00802
Bi1 -0.00015 0.00003 -0.00008
Bi2 0.00075 0.00020 -0.00139
Bi3 -0.00012 0.00002 -0.00004
Bi4 0.00022 -0.00004 -0.00032
Bi5 0.00085 0.00009 0.00070
Bi6 0.00042 -0.00017 0.00029
Bi7 -0.00079 -0.00347 -0.00047
Bi8 0.00017 -0.00005 0.00015
Bi9 0.00009 -0.00012 0.00017

Tl10 moved by -0.00180 0.00083 -0.01487; energy -502522.503121
Sb1 -0.00006 -0.00001 -0.00007
Sb2 0.00005 -0.00001 0.00003
Sb3 0.00001 -0.00001 -0.00014
Sb4 -0.00011 -0.00004 -0.00010
Sb5 0.00130 -0.00004 -0.00033
Sb6 0.00014 -0.00005 -0.00003
Sb7 0.00009 -0.00001 0.00007
Sb8 0.00000 0.00001 0.00013
Sb9 -0.00005 -0.00005 0.00025
Sb10 0.00014 -0.00015 0.00049
Sb11 -0.00014 0.00004 -0.00045
Sb12 -0.00005 0.00004 0.00002
Sb13 0.00005 0.00002 -0.00005
Sb14 0.00008 0.00002 0.00000
Sb15 -0.00006 0.00007 -0.00002
Sb16 0.00012 -0.00002 -0.00001
Sb17 0.00004 -0.00003 0.00014
Sb18 -0.00001 0.00002 0.00002
Sb19 0.00002 -0.00012 0.00006
Sb20 0.00004 -0.00004 0.00048
Sb21 -0.00007 0.00000 -0.00006
Sb22 -0.00005 0.00002 -0.00009
Sb23 -0.00001 0.00010 -0.00003
Sb24 -0.00015 0.00004 0.00000
Sb25 -0.00006 0.00011 -0.00016
Sb26 0.00014 -0.00003 0.00007
Sb27 0.00010 0.00001 0.00013
Sb28 0.00005 -0.00008 0.00002
Sb29 0.00022 -0.00001 0.00008
Sb30 0.00022 0.00012 0.00035
Sb31 0.00006 -0.00005 0.00018
Sb32 -0.00012 -0.00001 -0.00015
Sb33 0.00006 0.00016 -0.00044
Sb34 -0.00006 -0.00005 0.00013
Sb35 -0.00020 -0.00003 0.00004
Sb36 -0.00008 0.00000 -0.00020
Sb37 -0.00003 0.00003 0.00016
Sb38 -0.00020 0.00010 -0.00049
Sb39 0.00000 0.00000 0.00021
Tl1 0.00086 0.00006 -0.00017
Tl2 0.00021 -0.00001 -0.00019
Tl3 -0.00346 -0.00017 -0.00358
Tl4 -0.00176 -0.00011 -0.00537
Tl5 -0.00036 0.00008 -0.00043
Tl6 0.00019 0.00010 -0.00023
Tl7 -0.00051 -0.00006 0.00060
Tl8 0.00063 0.00054 0.00305
Tl9 0.00374 -0.00013 -0.00253
Tl10 -0.00512 -0.00218 0.03230
Tl11 -0.00029 0.00006 0.00006
Tl12 0.00767 0.00071 -0.00091
Bi1 -0.00024 0.00005 -0.00007
Bi2 0.00025 -0.00017 0.00118
Bi3 -0.00010 0.00005 -0.00004
Bi4 0.00026 -0.00006 0.00007
Bi5 0.00023 0.00015 -0.00060
Bi6 0.00042 -0.00032 0.00074
Bi7 -0.00007 0.00125 -0.02384
Bi8 -0.00402 0.00011 0.00052
Bi9 0.00009 -0.00003 -0.00080

Tl10 moved by 0.00180 -0.00083 0.01487; energy -502522.503042
Sb1 -0.00006 -0.00003 0.00003
Sb2 0.00014 0.00004 -0.00014
Sb3 -0.00005 -0.00004 0.00011
Sb4 -0.00015 0.00002 0.00002
Sb5 -0.00062 0.00008 0.00062
Sb6 0.00015 -0.00003 -0.00003
Sb7 0.00014 0.00003 0.00002
Sb8 0.00002 0.00005 -0.00011
Sb9 0.00011 0.00001 -0.00027
Sb10 -0.00008 -0.00017 -0.00042
Sb11 -0.00007 -0.00005 0.00038
Sb12 -0.00014 -0.00004 0.00001
Sb13 -0.00006 0.00003 0.00007
Sb14 -0.00007 0.00003 0.00011
Sb15 -0.00003 0.00001 0.00028
Sb16 0.00015 -0.00004 0.00003
Sb17 0.00000 0.00004 0.00008
Sb18 0.00011 0.00001 -0.00007
Sb19 0.00006 -0.00007 -0.00008
Sb20 -0.00005 -0.00001 -0.00050
Sb21 0.00002 -0.00004 0.00001
Sb22 -0.00004 -0.00002 0.00000
Sb23 0.00012 0.00002 0.00005
Sb24 0.00004 -0.00003 0.00000
Sb25 -0.00009 0.00008 -0.00003
Sb26 0.00010 -0.00001 0.00001
Sb27 0.00007 0.00002 -0.00006
Sb28 -0.00010 0.00003 -0.00003
Sb29 0.00003 0.00002 0.00006
Sb30 0.00020 0.00016 -0.00002
Sb31 0.00005 -0.00001 0.00034
Sb32 0.00013 0.00003 -0.00013
Sb33 -0.00007 0.00016 0.00035
Sb34 -0.00001 -0.00005 0.00007
Sb35 -0.00010 0.00003 -0.00017
Sb36 -0.00016 -0.00008 0.00004
Sb37 0.00004 0.00005 0.00005
Sb38 -0.00011 -0.00002 0.00042
Sb39 -0.00013 0.00003 -0.00003
Tl1 -0.00007 0.00008 0.00002
Tl2 0.00011 0.00016 -0.00008
Tl3 0.00325 -0.00026 0.00321
Tl4 0.00148 -0.00025 0.00511
Tl5 0.00042 0.00000 0.00063
Tl6 -0.00023 0.00009 -0.00020
Tl7 0.00040 -0.00002 -0.00047
Tl8 -0.00029 -0.00029 -0.00294
Tl9 -0.00325 -0.00023 0.00243
Tl10 0.00555 0.00205 -0.03156
Tl11 0.00036 0.00014 -0.00031
Tl12 -0.00874 -0.00065 0.00091
Bi1 -0.00016 0.00004 -0.00011
Bi2 -0.00062 -0.00006 -0.00127
Bi3 -0.00016 0.00003 -0.00009
Bi4 -0.00019 -0.00001 -0.00012
Bi5 0.00012 0.00003 0.00084
Bi6 -0.00060 -0.00023 -0.00089
Bi7 0.00034 -0.00082 0.02333
Bi8 0.00316 0.00005 -0.00007
Bi9 -0.00041 -0.00008 0.00057

Tl11 moved by 0.00000 -0.01500 0.00000; energy -502522.503185
Sb1 -0.00006 -0.00003 -0.00005
Sb2 0.00006 -0.00014 -0.00005
Sb3 -0.00003 -0.00003 -0.00001
Sb4 -0.00007 -0.00002 -0.00002
Sb5 0.00030 0.00004 0.00018
Sb6 0.00015 0.00004 0.00000
Sb7 0.00008 0.00001 0.00004
Sb8 0.00001 0.00003 0.00003
Sb9 0.00001 -0.00003 -0.00002
Sb10 0.00005 -0.00017 0.00003
Sb11 -0.00013 0.00032 -0.00004
Sb12 -0.00009 0.00000 0.00005
Sb13 0.00000 -0.00019 0.00000
Sb14 0.00004 0.00003 0.00006
Sb15 -0.00006 0.00008 0.00010
Sb16 0.00014 0.00005 0.00001
Sb17 0.00004 -0.00001 0.00012
Sb18 0.00003 0.00004 0.00000
Sb19 0.00004 -0.00012 0.00002
Sb20 0.00003 -0.00007 0.00003
Sb21 -0.00001 -0.00003 -0.00002
Sb22 -0.00007 -0.00012 -0.00006
Sb23 0.00009 0.00000 -0.00001
Sb24 -0.00005 -0.00001 -0.00001
Sb25 -0.00011 0.00010 -0.00014
Sb26 0.00009 0.00007 0.00004
Sb27 0.00008 0.00008 0.00003
Sb28 -0.00002 -0.00004 -0.00004
Sb29 0.00014 0.00003 0.00009
Sb30 0.00018 0.00013 0.00015
Sb31 0.00006 -0.00303 0.00027
Sb32 0.00003 -0.00144 -0.00015
Sb33 -0.00002 0.00016 -0.00008
Sb34 -0.00007 0.00047 0.00007
Sb35 -0.00015 -0.00056 -0.00004
Sb36 -0.00009 0.00020 -0.00008
Sb37 0.00001 0.00038 0.00009
Sb38 -0.00017 0.00004 -0.00004
Sb39 -0.00009 0.00016 0.00009
Tl1 0.00040 0.00027 -0.00004
Tl2 0.00015 0.00015 -0.00016
Tl3 -0.00003 -0.00033 -0.00020
Tl4 -0.00022 -0.00308 -0.00024
Tl5 -0.00008 -0.00576 0.00006
Tl6 -0.00004 0.00006 -0.00030
Tl7 -0.00008 0.00005 0.00010
Tl8 0.00022 0.00008 -0.00003
Tl9 0.00025 -0.00010 0.00006
Tl10 0.00019 -0.00022 -0.00019
Tl11 -0.00012 0.01938 0.00026
Tl12 -0.00052 0.00031 0.00008
Bi1 -0.00019 0.00006 -0.00010
Bi2 -0.00021 0.00103 -0.00021
Bi3 -0.00010 0.00003 -0.00009
Bi4 0.00000 -0.00013 0.00000
Bi5 0.00060 -0.00728 -0.00006
Bi6 -0.00008 -0.00131 -0.00004
Bi7 0.00005 0.00017 0.00032
Bi8 -0.00037 0.00022 0.00023
Bi9 -0.00016 -0.00003 -0.00009

Tl11 moved by 0.00000 0.01500 0.00000; energy -502522.503156
Sb1 -0.00006 -0.00001 0.00002
Sb2 0.00013 0.00017 -0.00006
Sb3 -0.00001 -0.00003 -0.00002
Sb4 -0.00018 0.00001 -0.00006
Sb5 0.00034 -0.00001 0.00012
Sb6 0.00014 -0.00012 -0.00006
Sb7 0.00014 0.00000 0.00005
Sb8 0.00000 0.00004 -0.00001
Sb9 0.00005 -0.00002 0.00000
Sb10 0.00001 -0.00015 0.00004
Sb11 -0.00006 -0.00034 -0.00005
Sb12 -0.00010 0.00000 -0.00003
Sb13 -0.00001 0.00024 0.00002
Sb14 -0.00003 0.00002 0.00006
Sb15 -0.00003 0.00000 0.00017
Sb16 0.00014 -0.00012 0.00002
Sb17 0.00000 0.00002 0.00009
Sb18 0.00008 -0.00001 -0.00005
Sb19 0.00004 -0.00007 -0.00004
Sb20 -0.00003 0.00002 -0.00005
Sb21 -0.00004 -0.00001 -0.00003
Sb22 -0.00002 0.00011 -0.00003
Sb23 0.00002 0.00013 0.00003
Sb24 -0.00006 0.00002 0.00000
Sb25 -0.00004 0.00009 -0.00005
Sb26 0.00016 -0.00012 0.00003
Sb27 0.00008 -0.00005 0.00003
Sb28 -0.00003 -0.00001 0.00004
Sb29 0.00011 -0.00003 0.00006
Sb30 0.00025 0.00015 0.00018
Sb31 0.00006 0.00297 0.00049
Sb32 -0.00002 0.00146 -0.00016
Sb33 0.00001 0.00016 -0.00002
Sb34 0.00000 -0.00057 0.00012
Sb35 -0.00015 0.00057 -0.00008
Sb36 -0.00015 -0.00027 -0.00009
Sb37 0.00001 -0.00030 0.00011
Sb38 -0.00014 0.00003 -0.00002
Sb39 -0.00004 -0.00013 0.00010
Tl1 0.00042 -0.00013 -0.00010
Tl2 0.00020 0.00000 -0.00013
Tl3 -0.00012 -0.00010 -0.00011
Tl4 -0.00013 0.00273 -0.00026
Tl5 -0.00009 0.00585 0.00013
Tl6 -0.00001 0.00013 -0.00013
Tl7 -0.00001 -0.00012 0.00002
Tl8 0.00020 0.00018 0.00013
Tl9 0.00017 -0.00025 -0.00007
Tl10 0.00011 0.00017 -0.00007
Tl11 0.00002 -0.01917 -0.00032
Tl12 -0.00047 -0.00022 0.00005
Bi1 -0.00020 0.00004 -0.00008
Bi2 -0.00025 -0.00126 0.00004
Bi3 -0.00016 0.00005 -0.00004
Bi4 0.00006 0.00006 -0.00005
Bi5 0.00015 0.00746 0.00007
Bi6 -0.00005 0.00076 -0.00013
Bi7 0.00024 0.00014 0.00012
Bi8 -0.00045 -0.00006 0.00022
Bi9 -0.00018 -0.00009 -0.00016

Tl11 moved by -0.01473 0.00286 0.00000; energy -502522.503105
Sb1 -0.00002 -0.00002 -0.00002
Sb2 0.00018 0.00005 -0.00013
Sb3 -0.00005 -0.00003 -0.00008
Sb4 -0.00009 -0.00001 -0.00004
Sb5 0.00021 0.00009 0.00010
Sb6 0.00007 -0.00006 -0.00001
Sb7 0.00006 0.00001 0.00005
Sb8 -0.00001 0.00003 0.00001
Sb9 -0.00005 -0.00001 -0.00001
Sb10 -0.00005 -0.00016 0.00010
Sb11 -0.00063 -0.00007 -0.00042
Sb12 -0.00012 0.00001 -0.00006
Sb13 -0.00016 0.00006 0.00011
Sb14 0.00008 0.00003 0.00009
Sb15 -0.00006 0.00002 0.00014
Sb16 0.00013 -0.00007 -0.00004
Sb17 0.00001 0.00001 0.00012
Sb18 0.00004 0.00001 -0.00003
Sb19 0.00000 -0.00011 -0.00005
Sb20 0.00000 0.00004 -0.00009
Sb21 -0.00004 0.00000 0.00002
Sb22 -0.00009 0.00003 -0.00010
Sb23 0.00005 0.00008 -0.00006
Sb24 -0.00006 0.00001 0.00001
Sb25 -0.00001 0.00011 -0.00012
Sb26 0.00028 -0.00003 -0.00001
Sb27 0.00015 -0.00002 0.00005
Sb28 -0.00004 -0.00002 0.00001
Sb29 0.00015 0.00003 0.00010
Sb30 0.00010 0.00010 0.00009
Sb31 0.00135 0.00054 -0.00080
Sb32 -0.00013 0.00026 0.00065
Sb33 -0.00008 0.00018 -0.00014
Sb34 0.00018 -0.00017 -0.00005
Sb35 -0.00079 0.00011 0.00009
Sb36 -0.00026 -0.00010 -0.00020
Sb37 0.00076 -0.00003 -0.00009
Sb38 0.00002 0.00006 0.00002
Sb39 0.00006 0.00002 0.00029
Tl1 0.00116 0.00009 0.00013
Tl2 -0.00202 0.00002 -0.00043
Tl3 -0.00007 -0.00018 -0.00052
Tl4 0.00085 0.00033 -0.00243
Tl5 -0.01094 0.00118 -0.00019
Tl6 0.00016 0.00009 -0.00025
Tl7 -0.00006 0.00000 -0.00013
Tl8 0.00034 0.00008 -0.00003
Tl9 0.00036 -0.00025 0.00009
Tl10 -0.00003 0.00003 -0.00042
Tl11 0.02550 -0.00360 -0.00482
Tl12 -0.00020 -0.00006 -0.00052
Bi1 -0.00022 0.00005 -0.00012
Bi2 -0.00003 -0.00045 0.00122
Bi3 -0.00008 0.00004 -0.00003
Bi4 0.00038 -0.00003 0.00042
Bi5 -0.01453 0.00153 0.00107
Bi6 -0.00030 -0.00001 0.00711
Bi7 -0.00012 0.00018 -0.00003
Bi8 -0.00113 0.00008 0.00031
Bi9 -0.00015 -0.00010 0.00009

Tl11 moved by 0.01473 -0.00286 0.00000; energy -502522.503138
Sb1 -0.00010 -0.00002 -0.00001
Sb2 0.00002 -0.00002 0.00003
Sb3 0.00001 -0.00003 0.00005
Sb4 -0.00017 -0.00001 -0.00005
Sb5 0.00043 -0.00006 0.00021
Sb6 0.00021 -0.00002 -0.00005
Sb7 0.00016 0.00000 0.00004
Sb8 0.00003 0.00003 0.00002
Sb9 0.00010 -0.00003 -0.00001
Sb10 0.00011 -0.00016 -0.00003
Sb11 0.00043 0.00005 0.00033
Sb12 -0.00007 -0.00001 0.00009
Sb13 0.00015 -0.00002 -0.00010
Sb14 -0.00007 0.00002 0.00003
Sb15 -0.00003 0.00006 0.00012
Sb16 0.00014 0.00001 0.00007
Sb17 0.00003 0.00001 0.00009
Sb18 0.00006 0.00002 -0.00002
Sb19 0.00008 -0.00008 0.00003
Sb20 0.00000 -0.00008 0.00007
Sb21 -0.00001 -0.00004 -0.00007
Sb22 0.00000 -0.00003 0.00001
Sb23 0.00007 0.00005 0.00008
Sb24 -0.00004 0.00001 -0.00001
Sb25 -0.00014 0.00007 -0.00007
Sb26 -0.00003 -0.00001 0.00009
Sb27 0.00001 0.00005 0.00002
Sb28 -0.00001 -0.00003 -0.00002
Sb29 0.00010 -0.00002 0.00005
Sb30 0.00033 0.00018 0.00025
Sb31 -0.00128 -0.00061 0.00130
Sb32 0.00019 -0.00025 -0.00092
Sb33 0.00006 0.00015 0.00004
Sb34 -0.00026 0.00008 0.00025
Sb35 0.00050 -0.00011 -0.00021
Sb36 0.00002 0.00003 0.00004
Sb37 -0.00075 0.00011 0.00032
Sb38 -0.00033 0.00002 -0.00008
Sb39 -0.00019 0.00002 -0.00011
Tl1 -0.00035 0.00004 -0.00029
Tl2 0.00232 0.00013 0.00016
Tl3 -0.00008 -0.00025 0.00019
Tl4 -0.00113 -0.00066 0.00205
Tl5 0.01069 -0.00099 0.00043
Tl6 -0.00020 0.00010 -0.00017
Tl7 -0.00003 -0.00007 0.00026
Tl8 0.00008 0.00017 0.00013
Tl9 0.00005 -0.00011 -0.00010
Tl10 0.00032 -0.00008 0.00016
Tl11 -0.02560 0.00388 0.00490
Tl12 -0.00080 0.00015 0.00061
Bi1 -0.00018 0.00004 -0.00006
Bi2 -0.00042 0.00020 -0.00135
Bi3 -0.00018 0.00004 -0.00009
Bi4 -0.00031 -0.00004 -0.00046
Bi5 0.01542 -0.00152 -0.00109
Bi6 0.00015 -0.00055 -0.00737
Bi7 0.00040 0.00014 0.00047
Bi8 0.00030 0.00008 0.00014
Bi9 -0.00019 -0.00001 -0.00034

Tl11 moved by -0.00180 0.00083 -0.01487; energy -502522.503121
Sb1 -0.00006 -0.00004 -0.00006
Sb2 0.00043 0.00004 -0.00004
Sb3 -0.00003 -0.00002 -0.00005
Sb4 -0.00011 -0.00001 -0.00001
Sb5 0.00000 0.00003 0.00008
Sb6 -0.00004 -0.00004 0.00004
Sb7 0.00007 0.00002 0.00008
Sb8 0.00001 0.00002 0.00001
Sb9 -0.00001 -0.00003 0.00001
Sb10 -0.00001 -0.00015 0.00007
Sb11 -0.00017 0.00008 0.00074
Sb12 -0.00007 0.00001 0.00003
Sb13 0.00005 0.00001 -0.00027
Sb14 0.00002 0.00002 0.00006
Sb15 0.00000 0.00004 0.00014
Sb16 0.00016 -0.00006 0.00010
Sb17 -0.00002 0.00001 0.00012
Sb18 0.00001 0.00004 -0.00001
Sb19 -0.00001 -0.00010 -0.00007
Sb20 -0.00006 -0.00002 -0.00002
Sb21 -0.00007 -0.00002 -0.00002
Sb22 -0.00007 -0.00003 -0.00021
Sb23 -0.00023 0.00002 -0.00034
Sb24 -0.00006 0.00000 0.00004
Sb25 -0.00004 0.00012 -0.00010
Sb26 0.00019 0.00000 0.00017
Sb27 0.00012 0.00000 0.00010
Sb28 -0.00001 -0.00001 0.00000
Sb29 0.00013 0.00000 0.00006
Sb30 0.00016 0.00011 0.00010
Sb31 -0.00238 0.00005 -0.00630
Sb32 0.00296 0.00013 -0.00281
Sb33 -0.00014 0.00019 -0.00007
Sb34 -0.00042 -0.00011 0.00107
Sb35 0.00024 -0.00005 -0.00135
Sb36 -0.00013 0.00000 0.00055
Sb37 -0.00149 0.00004 -0.00045
Sb38 -0.00007 0.00004 -0.00003
Sb39 -0.00024 0.00003 -0.00003
Tl1 0.00051 0.00003 -0.00011
Tl2 0.00146 0.00003 -0.00019
Tl3 -0.00023 -0.00022 -0.00006
Tl4 -0.00315 -0.00007 -0.00673
Tl5 -0.00025 0.00042 0.00286
Tl6 0.00064 0.00005 -0.00069
Tl7 0.00003 -0.00001 0.00015
Tl8 -0.00008 0.00011 -0.00009
Tl9 0.00025 -0.00020 0.00012
Tl10 0.00063 -0.00008 -0.00004
Tl11 -0.00173 -0.00069 0.01845
Tl12 -0.00095 0.00001 0.00021
Bi1 -0.00025 0.00005 -0.00027
Bi2 -0.00158 -0.00028 -0.00204
Bi3 -0.00003 0.00002 -0.00006
Bi4 0.00027 -0.00004 0.00063
Bi5 0.00543 0.00040 0.00145
Bi6 0.00058 -0.00010 -0.00514
Bi7 0.00007 0.00025 0.00025
Bi8 -0.00019 0.00007 0.00009
Bi9 -0.00005 -0.00010 -0.00007

Tl11 moved by 0.00180 -0.00083 0.01487; energy -502522.503234
Sb1 -0.00007 -0.00001 0.00003
Sb2 -0.00024 -0.00001 -0.00006
Sb3 -0.00001 -0.00004 0.00002
Sb4 -0.00014 -0.00001 -0.00007
Sb5 0.00062 0.00000 0.00022
Sb6 0.00033 -0.00004 -0.00010
Sb7 0.00015 -0.00001 0.00001
Sb8 0.00001 0.00005 0.00001
Sb9 0.00007 -0.00001 -0.00002
Sb10 0.00006 -0.00016 0.00000
Sb11 -0.00004 -0.00009 -0.00083
Sb12 -0.00012 -0.00001 -0.00001
Sb13 -0.00007 0.00004 0.00029
Sb14 -0.00001 0.00003 0.00005
Sb15 -0.00008 0.00004 0.00013
Sb16 0.00012 0.00000 -0.00007
Sb17 0.00006 0.00001 0.00009
Sb18 0.00009 0.00000 -0.00004
Sb19 0.00009 -0.00009 0.00005
Sb20 0.00005 -0.00003 0.00000
Sb21 0.00001 -0.00003 -0.00003
Sb22 -0.00003 0.00002 0.00013
Sb23 0.00035 0.00010 0.00037
Sb24 -0.00004 0.00002 -0.00004
Sb25 -0.00011 0.00007 -0.00008
Sb26 0.00005 -0.00004 -0.00010
Sb27 0.00004 0.00003 -0.00004
Sb28 -0.00004 -0.00004 0.00000
Sb29 0.00011 0.00000 0.00009
Sb30 0.00027 0.00017 0.00023
Sb31 0.00253 -0.00013 0.00709
Sb32 -0.00300 -0.00012 0.00262
Sb33 0.00012 0.00013 -0.00002
Sb34 0.00035 0.00001 -0.00089
Sb35 -0.00054 0.00005 0.00124
Sb36 -0.00011 -0.00007 -0.00072
Sb37 0.00152 0.00004 0.00069
Sb38 -0.00024 0.00004 -0.00003
Sb39 0.00012 0.00000 0.00020
Tl1 0.00026 0.00011 -0.00007
Tl2 -0.00114 0.00012 -0.00008
Tl3 0.00007 -0.00021 -0.00025
Tl4 0.00277 -0.00026 0.00614
Tl5 0.00037 -0.00033 -0.00264
Tl6 -0.00067 0.00014 0.00027
Tl7 -0.00012 -0.00006 -0.00002
Tl8 0.00052 0.00014 0.00019
Tl9 0.00016 -0.00016 -0.00013
Tl10 -0.00032 0.00003 -0.00022
Tl11 0.00171 0.00088 -0.01877
Tl12 -0.00007 0.00008 -0.00011
Bi1 -0.00015 0.00005 0.00009
Bi2 0.00113 0.00004 0.00189
Bi3 -0.00024 0.00005 -0.00007
Bi4 -0.00020 -0.00003 -0.00069
Bi5 -0.00503 -0.00021 -0.00119
Bi6 -0.00063 -0.00045 0.00488
Bi7 0.00022 0.00006 0.00019
Bi8 -0.00061 0.00010 0.00036
Bi9 -0.00028 -0.00002 -0.00018

Tl12 moved by 0.00000 -0.01500 0.00000; energy -502522.503121
Sb1 -0.00005 -0.00001 -0.00002
Sb2 0.00011 0.00006 -0.00007
Sb3 -0.00002 -0.00004 -0.00005
Sb4 -0.00012 0.00000 -0.00006
Sb5 0.00026 -0.00081 0.00015
Sb6 0.00015 -0.00005 -0.00001
Sb7 0.00008 -0.00001 0.00005
Sb8 -0.00003 0.00003 0.00001
Sb9 0.00002 0.00003 0.00001
Sb10 0.00001 -0.00026 0.00002
Sb11 -0.00008 -0.00013 -0.00004
Sb12 -0.00009 0.00004 -0.00003
Sb13 0.00002 0.00009 -0.00003
Sb14 0.00000 0.00001 0.00004
Sb15 -0.00004 0.00000 0.00014
Sb16 0.00012 -0.00002 0.00003
Sb17 0.00001 -0.00001 0.00011
Sb18 0.00008 0.00001 0.00000
Sb19 0.00003 -0.00009 -0.00002
Sb20 0.00002 0.00000 0.00000
Sb21 -0.00003 -0.00001 -0.00005
Sb22 -0.00005 0.00001 -0.00004
Sb23 0.00009 0.00006 0.00001
Sb24 -0.00001 0.00004 0.00000
Sb25 -0.00009 0.00006 -0.00013
Sb26 0.00008 -0.00004 0.00002
Sb27 0.00010 0.00000 0.00006
Sb28 -0.00004 -0.00005 0.00003
Sb29 0.00012 0.00000 0.00011
Sb30 0.00023 0.00014 0.00019
Sb31 0.00008 -0.00007 0.00033
Sb32 0.00002 -0.00001 -0.00019
Sb33 0.00001 0.00032 -0.00004
Sb34 -0.00007 -0.00006 0.00010
Sb35 -0.00011 0.00030 -0.00007
Sb36 -0.00014 -0.00010 -0.00001
Sb37 0.00000 -0.00005 0.00007
Sb38 -0.00014 0.00002 0.00000
Sb39 -0.00008 0.00006 0.00011
Tl1 0.00032 0.00009 -0.00005
Tl2 0.00023 0.00217 -0.00006
Tl3 -0.00004 -0.00052 -0.00015
Tl4 -0.00033 0.00159 -0.00027
Tl5 -0.00006 -0.00159 0.00006
Tl6 -0.00006 -0.00252 -0.00017
Tl7 -0.00004 0.00041 0.00008
Tl8 0.00023 0.00033 0.00013
Tl9 0.00026 -0.00018 -0.00003
Tl10 0.00038 -0.01146 -0.00026
Tl11 -0.00002 0.00036 -0.00014
Tl12 -0.00074 0.02493 -0.00022
Bi1 -0.00020 0.00005 -0.00012
Bi2 0.00003 -0.01666 0.00028
Bi3 -0.00009 0.00008 -0.00006
Bi4 0.00002 0.00006 -0.00005
Bi5 0.00019 0.00004 0.00005
Bi6 -0.00009 0.00002 -0.00005
Bi7 0.00010 0.00211 0.00015
Bi8 -0.00036 0.00137 0.00026
Bi9 -0.00020 -0.00008 -0.00012

Tl12 moved by 0.00000 0.01500 0.00000; energy -502522.503137
Sb1 -0.00008 -0.00003 -0.00001
Sb2 0.00008 -0.00003 -0.00004
Sb3 -0.00002 -0.00002 0.00002
Sb4 -0.00014 -0.00001 -0.00003
Sb5 0.00041 0.00085 0.00014
Sb6 0.00014 -0.00004 -0.00005
Sb7 0.00014 0.00002 0.00004
Sb8 0.00005 0.00003 0.00001
Sb9 0.00004 -0.00007 -0.00003
Sb10 0.00005 -0.00006 0.00005
Sb11 -0.00012 0.00011 -0.00007
Sb12 -0.00010 -0.00003 0.00006
Sb13 -0.00003 -0.00004 0.00005
Sb14 0.00001 0.00004 0.00008
Sb15 -0.00006 0.00009 0.00013
Sb16 0.00015 -0.00004 0.00000
Sb17 0.00003 0.00002 0.00010
Sb18 0.00003 0.00002 -0.00005
Sb19 0.00004 -0.00010 -0.00001
Sb20 -0.00003 -0.00004 -0.00003
Sb21 -0.00003 -0.00004 0.00000
Sb22 -0.00005 -0.00001 -0.00005
Sb23 0.00002 0.00007 0.00001
Sb24 -0.00010 -0.00002 0.00000
Sb25 -0.00006 0.00012 -0.00005
Sb26 0.00017 0.00000 0.00005
Sb27 0.00007 0.00003 0.00000
Sb28 -0.00001 0.00000 -0.00004
Sb29 0.00012 0.00001 0.00004
Sb30 0.00021 0.00014 0.00014
Sb31 0.00002 0.00000 0.00019
Sb32 -0.00001 0.00002 -0.00009
Sb33 -0.00002 0.00000 -0.00005
Sb34 0.00000 -0.00003 0.00010
Sb35 -0.00019 -0.00030 -0.00005
Sb36 -0.00009 0.00003 -0.00016
Sb37 0.00001 0.00013 0.00015
Sb38 -0.00017 0.00006 -0.00006
Sb39 -0.00005 -0.00003 0.00007
Tl1 0.00048 0.00004 -0.00010
Tl2 0.00015 -0.00203 -0.00026
Tl3 -0.00014 0.00009 -0.00015
Tl4 -0.00001 -0.00193 -0.00015
Tl5 0.00011 0.00167 0.00016
Tl6 -0.00007 0.00272 -0.00030
Tl7 -0.00005 -0.00049 0.00005
Tl8 0.00017 -0.00007 -0.00003
Tl9 0.00017 -0.00017 0.00002
Tl10 0.00032 0.01141 -0.00034
Tl11 0.00009 -0.00016 -0.00011
Tl12 -0.00082 -0.02483 -0.00018
Bi1 -0.00020 0.00004 -0.00006
Bi2 -0.00026 0.01643 0.00035
Bi3 -0.00017 0.00000 -0.00006
Bi4 0.00005 -0.00013 0.00000
Bi5 0.00016 0.00015 0.00019
Bi6 -0.00010 -0.00057 -0.00010
Bi7 0.00021 -0.00180 0.00033
Bi8 -0.00040 -0.00121 0.00034
Bi9 -0.00015 -0.00003 -0.00014

Tl12 moved by -0.01473 0.00286 0.00000; energy -502522.503123
Sb1 -0.00004 -0.00001 -0.00002
Sb2 0.00000 0.00002 -0.00005
Sb3 -0.00005 -0.00001 0.00002
Sb4 -0.00021 -0.00007 -0.00007
Sb5 -0.00099 0.00014 0.00043
Sb6 0.00018 -0.00004 -0.00001
Sb7 0.00013 -0.00001 0.00003
Sb8 0.00003 0.00002 -0.00008
Sb9 0.00007 -0.00003 -0.00003
Sb10 0.00006 -0.00015 -0.00007
Sb11 0.00055 0.00000 -0.00059
Sb12 -0.00013 -0.00002 -0.00002
Sb13 -0.00009 0.00006 0.00011
Sb14 0.00000 0.00005 0.00008
Sb15 -0.00009 0.00008 0.00009
Sb16 0.00010 -0.00003 -0.00007
Sb17 0.00003 0.00004 0.00007
Sb18 0.00011 -0.00002 0.00003
Sb19 0.00006 -0.00015 -0.00002
Sb20 0.00001 0.00000 0.00004
Sb21 -0.00006 -0.00002 0.00005
Sb22 -0.00007 0.00004 -0.00004
Sb23 0.00007 0.00004 -0.00004
Sb24 -0.00007 -0.00001 0.00005
Sb25 -0.00012 0.00012 -0.00004
Sb26 0.00024 -0.00007 0.00000
Sb27 0.00012 -0.00001 0.00005
Sb28 -0.00007 0.00004 -0.00005
Sb29 0.00012 0.00001 0.00004
Sb30 0.00027 0.00017 0.00048
Sb31 0.00025 -0.00001 0.00022
Sb32 -0.00031 0.00004 -0.00027
Sb33 -0.00011 0.00013 0.00008
Sb34 -0.00008 -0.00004 0.00002
Sb35 -0.00033 -0.00009 0.00027
Sb36 0.00009 -0.00001 -0.00025
Sb37 0.00008 0.00006 -0.00014
Sb38 -0.00060 0.00004 -0.00019
Sb39 -0.00007 0.00000 0.00029
Tl1 0.00049 0.00013 -0.00082
Tl2 -0.00656 -0.00036 0.00889
Tl3 0.00073 -0.00020 0.00097
Tl4 -0.00986 -0.00057 -0.00564
Tl5 -0.00039 0.00038 0.00058
Tl6 -0.00577 0.00068 -0.00143
Tl7 -0.00056 -0.00014 -0.00023
Tl8 0.00154 0.00012 -0.00059
Tl9 -0.00006 -0.00016 0.00033
Tl10 -0.00996 0.00217 0.00907
Tl11 0.00034 0.00002 -0.00061
Tl12 0.03053 -0.00454 0.00532
Bi1 -0.00020 0.00006 -0.00010
Bi2 0.00383 0.00305 -0.00317
Bi3 -0.00021 0.00001 0.00004
Bi4 -0.00026 -0.00008 -0.00003
Bi5 -0.00010 0.00004 -0.00064
Bi6 -0.00021 -0.00038 0.00014
Bi7 0.00042 -0.00031 -0.00022
Bi8 -0.00311 -0.00015 -0.01202
Bi9 0.00026 -0.00006 -0.00025

Tl12 moved by 0.01473 -0.00286 0.00000; energy -502522.503043
Sb1 -0.00008 -0.00004 -0.00001
Sb2 0.00019 0.00001 -0.00006
Sb3 0.00001 -0.00005 -0.00005
Sb4 -0.00005 0.00005 -0.00001
Sb5 0.00161 -0.00011 -0.00013
Sb6 0.00011 -0.00004 -0.00005
Sb7 0.00009 0.00003 0.00006
Sb8 -0.00001 0.00005 0.00010
Sb9 -0.00002 -0.00001 0.00001
Sb10 -0.00001 -0.00017 0.00014
Sb11 -0.00075 -0.00001 0.00050
Sb12 -0.00006 0.00002 0.00004
Sb13 0.00007 -0.00002 -0.00009
Sb14 0.00001 0.00001 0.00003
Sb15 0.00000 0.00000 0.00018
Sb16 0.00018 -0.00004 0.00009
Sb17 0.00001 -0.00003 0.00014
Sb18 0.00000 0.00006 -0.00008
Sb19 0.00002 -0.00004 0.00000
Sb20 -0.00001 -0.00004 -0.00006
Sb21 0.00001 -0.00002 -0.00011
Sb22 -0.00002 -0.00004 -0.00004
Sb23 0.00004 0.00009 0.00006
Sb24 -0.00004 0.00003 -0.00005
Sb25 -0.00003 0.00006 -0.00014
Sb26 0.00001 0.00002 0.00007
Sb27 0.00004 0.00004 0.00001
Sb28 0.00002 -0.00008 0.00004
Sb29 0.00013 -0.00001 0.00011
Sb30 0.00016 0.00011 -0.00014
Sb31 -0.00015 -0.00006 0.00031
Sb32 0.00032 -0.00002 -0.00001
Sb33 0.00011 0.00019 -0.00018
Sb34 0.00000 -0.00005 0.00017
Sb35 0.00004 0.00010 -0.00039
Sb36 -0.00033 -0.00006 0.00008
Sb37 -0.00007 0.00002 0.00034
Sb38 0.00029 0.00004 0.00013
Sb39 -0.00006 0.00003 -0.00011
Tl1 0.00031 0.00000 0.00063
Tl2 0.00669 0.00049 -0.00884
Tl3 -0.00088 -0.00024 -0.00128
Tl4 0.00993 0.00025 0.00550
Tl5 0.00044 -0.00029 -0.00037
Tl6 0.00558 -0.00045 0.00094
Tl7 0.00044 0.00007 0.00037
Tl8 -0.00109 0.00013 0.00068
Tl9 0.00048 -0.00020 -0.00034
Tl10 0.01047 -0.00239 -0.00964
Tl11 -0.00026 0.00018 0.00033
Tl12 -0.03183 0.00484 -0.00514
Bi1 -0.00019 0.00004 -0.00008
Bi2 -0.00423 -0.00334 0.00297
Bi3 -0.00006 0.00006 -0.00016
Bi4 0.00031 0.00001 -0.00001
Bi5 0.00045 0.00014 0.00089
Bi6 -0.00002 -0.00018 -0.00029
Bi7 -0.00012 0.00064 0.00066
Bi8 0.00239 0.00029 0.01226
Bi9 -0.00059 -0.00005 0.00001

Tl12 moved by -0.00180 0.00083 -0.01487; energy -502522.502912
Sb1 -0.00008 -0.00002 0.00000
Sb2 0.00012 -0.00007 -0.00002
Sb3 0.00004 -0.00002 0.00003
Sb4 -0.00019 0.00006 0.00009
Sb5 -0.00020 0.00009 0.00000
Sb6 0.00010 -0.00005 -0.00008
Sb7 0.00009 0.00000 0.00005
Sb8 0.00008 0.00004 -0.00002
Sb9 0.00000 -0.00004 0.00010
Sb10 0.00029 -0.00019 -0.00004
Sb11 -0.00003 -0.00001 -0.00130
Sb12 -0.00011 -0.00004 0.00002
Sb13 -0.00006 0.00011 0.00040
Sb14 0.00004 0.00002 0.00003
Sb15 0.00004 0.00004 0.00003
Sb16 0.00010 0.00002 -0.00010
Sb17 0.00004 0.00005 0.00005
Sb18 -0.00001 0.00003 0.00003
Sb19 0.00001 -0.00009 0.00008
Sb20 0.00006 -0.00002 0.00015
Sb21 -0.00002 -0.00004 0.00003
Sb22 -0.00007 0.00000 0.00012
Sb23 -0.00012 0.00006 0.00010
Sb24 -0.00011 -0.00001 0.00010
Sb25 -0.00003 0.00011 -0.00011
Sb26 0.00021 -0.00005 -0.00008
Sb27 0.00008 0.00001 -0.00002
Sb28 -0.00002 0.00002 -0.00007
Sb29 0.00016 -0.00005 -0.00003
Sb30 0.00004 0.00013 0.00027
Sb31 -0.00038 -0.00003 -0.00025
Sb32 -0.00006 -0.00004 -0.00024
Sb33 0.00021 0.00016 0.00016
Sb34 -0.00010 0.00002 0.00020
Sb35 -0.00035 0.00005 0.00074
Sb36 -0.00019 -0.00010 -0.00043
Sb37 -0.00003 0.00002 0.00052
Sb38 -0.00057 0.00002 -0.00003
Sb39 0.00012 0.00003 -0.00006
Tl1 0.00213 0.00002 -0.00113
Tl2 0.01215 0.00000 -0.00700
Tl3 -0.00016 -0.00022 -0.00148
Tl4 -0.00845 -0.00028 -0.00236
Tl5 -0.00139 0.00006 -0.00229
Tl6 -0.00217 0.00031 0.00177
Tl7 -0.00103 -0.00005 -0.00034
Tl8 -0.00093 0.00013 0.00065
Tl9 0.00022 -0.00012 0.00091
Tl10 0.00722 0.00062 -0.00083
Tl11 -0.00050 0.00010 0.00004
Tl12 0.00890 -0.00130 0.05209
Bi1 -0.00022 0.00007 -0.00010
Bi2 -0.00283 0.00082 -0.01573
Bi3 -0.00017 -0.00001 -0.00003
Bi4 0.00049 -0.00001 -0.00023
Bi5 -0.00092 0.00015 0.00043
Bi6 -0.00051 -0.00040 0.00005
Bi7 0.00110 0.00001 -0.00054
Bi8 -0.01209 -0.00003 -0.02372
Bi9 0.00005 -0.00006 -0.00061

Tl12 moved by 0.00180 -0.00083 0.01487; energy -502522.502927
Sb1 -0.00005 -0.00003 -0.00003
Sb2 0.00007 0.00009 -0.00009
Sb3 -0.00007 -0.00004 -0.00006
Sb4 -0.00007 -0.00008 -0.00018
Sb5 0.00081 -0.00005 0.00031
Sb6 0.00019 -0.00003 0.00002
Sb7 0.00013 0.00001 0.00004
Sb8 -0.00006 0.00003 0.00005
Sb9 0.00005 0.00000 -0.00011
Sb10 -0.00023 -0.00013 0.00011
Sb11 -0.00018 -0.00001 0.00121
Sb12 -0.00009 0.00004 0.00001
Sb13 0.00005 -0.00006 -0.00038
Sb14 -0.00003 0.00004 0.00009
Sb15 -0.00013 0.00005 0.00023
Sb16 0.00017 -0.00008 0.00012
Sb17 0.00000 -0.00003 0.00016
Sb18 0.00011 0.00001 -0.00008
Sb19 0.00007 -0.00010 -0.00010
Sb20 -0.00006 -0.00003 -0.00017
Sb21 -0.00003 -0.00001 -0.00008
Sb22 -0.00002 -0.00001 -0.00021
Sb23 0.00023 0.00007 -0.00008
Sb24 0.00000 0.00002 -0.00010
Sb25 -0.00013 0.00008 -0.00008
Sb26 0.00003 0.00001 0.00015
Sb27 0.00008 0.00002 0.00009
Sb28 -0.00003 -0.00007 0.00006
Sb29 0.00009 0.00005 0.00017
Sb30 0.00038 0.00015 0.00006
Sb31 0.00049 -0.00004 0.00078
Sb32 0.00008 0.00005 -0.00003
Sb33 -0.00022 0.00016 -0.00025
Sb34 0.00003 -0.00012 -0.00001
Sb35 0.00006 -0.00005 -0.00086
Sb36 -0.00005 0.00003 0.00027
Sb37 0.00005 0.00006 -0.00031
Sb38 0.00026 0.00006 -0.00004
Sb39 -0.00025 0.00000 0.00024
Tl1 -0.00133 0.00011 0.00101
Tl2 -0.01215 0.00016 0.00685
Tl3 -0.00001 -0.00021 0.00115
Tl4 0.00832 -0.00007 0.00196
Tl5 0.00144 0.00002 0.00252
Tl6 0.00213 -0.00011 -0.00217
Tl7 0.00093 -0.00002 0.00046
Tl8 0.00134 0.00013 -0.00057
Tl9 0.00020 -0.00023 -0.00091
Tl10 -0.00684 -0.00064 0.00071
Tl11 0.00056 0.00011 -0.00030
Tl12 -0.00931 0.00145 -0.05193
Bi1 -0.00018 0.00003 -0.00008
Bi2 0.00262 -0.00114 0.01641
Bi3 -0.00009 0.00009 -0.00009
Bi4 -0.00042 -0.00006 0.00018
Bi5 0.00130 0.00004 -0.00019
Bi6 0.00035 -0.00014 -0.00020
Bi7 -0.00078 0.00030 0.00094
Bi8 0.01057 0.00019 0.02300
Bi9 -0.00039 -0.00005 0.00035

Bi1 moved by 0.00000 -0.01500 0.00000; energy -502522.502766
Sb1 -0.00004 -0.00701 -0.00010
Sb2 0.00010 -0.00052 -0.00014
Sb3 -0.00002 -0.00054 -0.00002
Sb4 -0.00011 -0.00025 -0.00004
Sb5 0.00039 0.00001 0.00016
Sb6 0.00102 -0.05742 -0.00098
Sb7 0.00010 0.00261 0.00012
Sb8 -0.00007 0.00019 0.00006
Sb9 0.00001 0.00024 -0.00005
Sb10 0.00003 -0.00006 0.00006
Sb11 -0.00013 0.00024 -0.00009
Sb12 -0.00013 -0.00164 -0.00004
Sb13 0.00005 -0.00155 -0.00002
Sb14 0.00005 -0.00102 0.00007
Sb15 -0.00005 -0.00021 0.00019
Sb16 0.00027 -0.00554 0.00014
Sb17 0.00002 0.00055 0.00021
Sb18 0.00006 0.00211 -0.00001
Sb19 0.00002 0.00016 0.00002
Sb20 0.00003 0.00011 0.00000
Sb21 0.00004 -0.00030 -0.00001
Sb22 -0.00012 -0.00034 -0.00014
Sb23 0.00003 -0.00734 0.00006
Sb24 -0.00003 -0.00047 -0.00003
Sb25 -0.00009 -0.00006 -0.00012
Sb26 0.00014 0.00054 0.00008
Sb27 0.00008 0.00106 0.00012
Sb28 -0.00005 0.00061 -0.00002
Sb29 0.00016 0.00024 0.00011
Sb30 0.00020 0.00019 0.00015
Sb31 0.00004 0.00042 0.00017
Sb32 -0.00002 -0.00055 -0.00012
Sb33 -0.00001 0.00001 -0.00009
Sb34 -0.00009 0.00027 0.00010
Sb35 -0.00006 -0.00047 -0.00006
Sb36 -0.00018 0.00107 -0.00002
Sb37 -0.00001 -0.00086 0.00014
Sb38 -0.00016 0.00000 -0.00002
Sb39 -0.00001 0.00374 0.00006
Tl1 0.00043 0.00003 -0.00007
Tl2 0.00017 0.00002 -0.00015
Tl3 -0.00007 -0.00019 -0.00016
Tl4 -0.00019 -0.00021 -0.00020
Tl5 0.00004 -0.00004 0.00010
Tl6 -0.00004 0.00013 -0.00024
Tl7 -0.00005 -0.00005 0.00004
Tl8 0.00019 0.00014 0.00004
Tl9 0.00018 -0.00018 0.00004
Tl10 0.00017 0.00000 -0.00013
Tl11 0.00004 0.00011 -0.00012
Tl12 -0.00049 0.00005 0.00007
Bi1 -0.00118 0.07229 0.00079
Bi2 -0.00018 -0.00016 -0.00007
Bi3 -0.00012 -0.00030 -0.00013
Bi4 0.00002 0.00029 -0.00009
Bi5 0.00017 0.00005 0.00013
Bi6 -0.00008 -0.00029 -0.00005
Bi7 0.00015 0.00015 0.00022
Bi8 -0.00044 0.00003 0.00021
Bi9 -0.00019 -0.00009 -0.00013

Bi1 moved by 0.00000 0.01500 0.00000; energy -502522.502779
Sb1 -0.00013 0.00697 0.00006
Sb2 0.00010 0.00055 0.00000
Sb3 -0.00002 0.00048 0.00001
Sb4 -0.00014 0.00023 -0.00004
Sb5 0.00025 0.00002 0.00013
Sb6 0.00086 0.05734 -0.00116
Sb7 0.00004 -0.00259 0.00009
Sb8 0.00009 -0.00013 -0.00004
Sb9 0.00005 -0.00028 0.00002
Sb10 0.00003 -0.00026 0.00001
Sb11 -0.00007 -0.00026 0.00000
Sb12 -0.00010 0.00164 0.00008
Sb13 -0.00002 0.00159 0.00006
Sb14 -0.00005 0.00107 0.00006
Sb15 -0.00004 0.00029 0.00008
Sb16 0.00021 0.00548 -0.00004
Sb17 0.00000 -0.00054 -0.00001
Sb18 0.00005 -0.00207 -0.00006
Sb19 0.00006 -0.00035 -0.00005
Sb20 -0.00004 -0.00016 -0.00002
Sb21 -0.00005 0.00025 0.00000
Sb22 0.00000 0.00034 0.00006
Sb23 0.00008 0.00746 0.00003
Sb24 -0.00008 0.00049 0.00003
Sb25 -0.00006 0.00024 -0.00007
Sb26 0.00010 -0.00059 0.00000
Sb27 0.00009 -0.00103 -0.00013
Sb28 0.00000 -0.00065 0.00000
Sb29 0.00009 -0.00024 0.00004
Sb30 0.00023 0.00009 0.00018
Sb31 0.00006 -0.00049 0.00034
Sb32 0.00006 0.00057 -0.00015
Sb33 0.00001 0.00032 -0.00001
Sb34 0.00001 -0.00036 0.00008
Sb35 -0.00024 0.00048 -0.00006
Sb36 -0.00003 -0.00115 -0.00014
Sb37 0.00001 0.00094 0.00008
Sb38 -0.00015 0.00008 -0.00004
Sb39 -0.00015 -0.00371 0.00009
Tl1 0.00037 0.00010 -0.00009
Tl2 0.00016 0.00012 -0.00013
Tl3 -0.00008 -0.00024 -0.00016
Tl4 -0.00013 -0.00014 -0.00020
Tl5 0.00002 0.00013 0.00010
Tl6 0.00001 0.00006 -0.00019
Tl7 -0.00005 -0.00003 0.00009
Tl8 0.00023 0.00011 0.00005
Tl9 0.00023 -0.00018 -0.00005
Tl10 0.00013 -0.00005 -0.00013
Tl11 0.00003 0.00009 -0.00012
Tl12 -0.00051 0.00004 0.00004
Bi1 -0.00088 -0.07220 0.00093
Bi2 -0.00020 -0.00007 -0.00005
Bi3 -0.00019 0.00038 0.00000
Bi4 0.00004 -0.00036 0.00005
Bi5 0.00018 0.00014 0.00010
Bi6 -0.00009 -0.00026 -0.00010
Bi7 0.00014 0.00016 0.00022
Bi8 -0.00038 0.00013 0.00023
Bi9 -0.00015 -0.00002 -0.00012

Bi1 moved by -0.01473 0.00286 0.00000; energy -502522.502678
Sb1 -0.00491 0.00129 0.00158
Sb2 0.00108 0.00013 -0.00089
Sb3 -0.00061 0.00005 0.00019
Sb4 -0.00053 0.00000 -0.00010
Sb5 0.00037 0.00003 0.00015
Sb6 -0.02669 0.01061 0.02576
Sb7 0.00176 -0.00038 0.00240
Sb8 0.00069 -0.00002 0.00020
Sb9 0.00048 -0.00004 0.00012
Sb10 0.00009 -0.00017 -0.00007
Sb11 0.00024 -0.00008 -0.00003
Sb12 -0.00598 0.00033 -0.00134
Sb13 -0.00608 0.00036 -0.00375
Sb14 -0.00077 0.00024 -0.00009
Sb15 -0.00014 0.00008 0.00015
Sb16 -0.03534 0.00107 -0.02583
Sb17 0.00193 -0.00009 -0.00029
Sb18 0.00215 -0.00037 0.00006
Sb19 0.00021 -0.00018 -0.00011
Sb20 0.00005 -0.00002 -0.00002
Sb21 0.00174 0.00005 -0.00036
Sb22 -0.00810 0.00007 0.00269
Sb23 -0.00458 0.00155 0.00485
Sb24 -0.00090 0.00012 0.00003
Sb25 -0.00031 0.00015 -0.00007
Sb26 0.00103 -0.00015 -0.00101
Sb27 -0.00014 -0.00023 -0.00212
Sb28 0.00025 -0.00018 -0.00035
Sb29 0.00037 -0.00003 0.00004
Sb30 0.00040 0.00012 0.00023
Sb31 0.00024 -0.00012 0.00051
Sb32 -0.00059 0.00011 -0.00064
Sb33 -0.00019 0.00016 -0.00001
Sb34 0.00072 -0.00015 0.00073
Sb35 -0.00095 0.00012 0.00004
Sb36 -0.00001 -0.00029 -0.00016
Sb37 -0.00065 0.00021 0.00067
Sb38 -0.00020 0.00006 -0.00011
Sb39 0.00445 -0.00068 -0.00061
Tl1 0.00027 0.00010 -0.00006
Tl2 0.00015 0.00006 -0.00009
Tl3 -0.00002 -0.00021 -0.00016
Tl4 -0.00013 -0.00018 -0.00023
Tl5 -0.00003 0.00007 0.00003
Tl6 -0.00002 0.00009 -0.00029
Tl7 -0.00005 -0.00003 0.00008
Tl8 0.00023 0.00013 0.00008
Tl9 0.00022 -0.00016 -0.00003
Tl10 0.00010 -0.00003 -0.00016
Tl11 0.00002 0.00010 -0.00017
Tl12 -0.00051 0.00004 0.00003
Bi1 0.08705 -0.01353 -0.00372
Bi2 -0.00013 -0.00011 0.00001
Bi3 -0.00797 0.00007 0.00204
Bi4 0.00064 -0.00011 -0.00032
Bi5 0.00025 0.00011 0.00017
Bi6 -0.00013 -0.00026 -0.00001
Bi7 0.00013 0.00012 0.00021
Bi8 -0.00042 0.00007 0.00024
Bi9 -0.00024 -0.00005 -0.00008

Bi1 moved by 0.01473 -0.00286 0.00000; energy -502522.502638
Sb1 0.00478 -0.00132 -0.00156
Sb2 -0.00090 -0.00010 0.00075
Sb3 0.00059 -0.00011 -0.00021
Sb4 0.00028 -0.00002 0.00002
Sb5 0.00027 0.00000 0.00014
Sb6 0.02714 -0.01129 -0.02661
Sb7 -0.00157 0.00044 -0.00234
Sb8 -0.00069 0.00009 -0.00017
Sb9 -0.00043 0.00000 -0.00014
Sb10 -0.00004 -0.00015 0.00014
Sb11 -0.00044 0.00006 -0.00007
Sb12 0.00586 -0.00033 0.00141
Sb13 0.00610 -0.00031 0.00381
Sb14 0.00078 -0.00018 0.00022
Sb15 0.00005 0.00000 0.00012
Sb16 0.03387 -0.00119 0.02446
Sb17 -0.00189 0.00011 0.00048
Sb18 -0.00207 0.00041 -0.00013
Sb19 -0.00013 -0.00001 0.00008
Sb20 -0.00006 -0.00003 -0.00001
Sb21 -0.00180 -0.00010 0.00031
Sb22 0.00814 -0.00010 -0.00286
Sb23 0.00467 -0.00142 -0.00474
Sb24 0.00080 -0.00011 -0.00002
Sb25 0.00016 0.00003 -0.00012
Sb26 -0.00079 0.00011 0.00112
Sb27 0.00049 0.00026 0.00235
Sb28 -0.00030 0.00013 0.00034
Sb29 -0.00013 0.00003 0.00010
Sb30 0.00003 0.00017 0.00011
Sb31 -0.00014 0.00006 0.00000
Sb32 0.00061 -0.00009 0.00036
Sb33 0.00018 0.00016 -0.00009
Sb34 -0.00082 0.00005 -0.00053
Sb35 0.00065 -0.00012 -0.00016
Sb36 -0.00023 0.00022 -0.00003
Sb37 0.00066 -0.00013 -0.00043
Sb38 -0.00010 0.00002 0.00005
Sb39 -0.00456 0.00071 0.00075
Tl1 0.00052 0.00004 -0.00009
Tl2 0.00018 0.00009 -0.00018
Tl3 -0.00013 -0.00022 -0.00015
Tl4 -0.00018 -0.00018 -0.00018
Tl5 0.00009 0.00002 0.00017
Tl6 -0.00001 0.00010 -0.00014
Tl7 -0.00005 -0.00004 0.00006
Tl8 0.00019 0.00013 0.00001
Tl9 0.00020 -0.00020 0.00002
Tl10 0.00020 -0.00002 -0.00009
Tl11 0.00005 0.00010 -0.00008
Tl12 -0.00049 0.00005 0.00007
Bi1 -0.08602 0.01425 0.00555
Bi2 -0.00026 -0.00012 -0.00014
Bi3 0.00754 0.00001 -0.00222
Bi4 -0.00058 0.00005 0.00027
Bi5 0.00011 0.00008 0.00007
Bi6 -0.00005 -0.00029 -0.00014
Bi7 0.00016 0.00019 0.00023
Bi8 -0.00040 0.00009 0.00021
Bi9 -0.00009 -0.00006 -0.00017

Bi1 moved by -0.00180 0.00083 -0.01487; energy -502522.502634
Sb1 0.00345 0.00029 -0.00376
Sb2 -0.00031 0.00005 -0.00229
Sb3 -0.00065 -0.00001 -0.00048
Sb4 -0.00026 -0.00003 -0.00024
Sb5 0.00039 0.00005 0.00012
Sb6 0.02338 0.00332 -0.05099
Sb7 0.00222 -0.00010 -0.00347
Sb8 0.00025 0.00005 0.00023
Sb9 0.00017 -0.00005 0.00028
Sb10 -0.00006 -0.00015 0.00005
Sb11 -0.00007 -0.00006 0.00014
Sb12 -0.00470 0.00001 -0.00234
Sb13 -0.00256 0.00004 -0.00285
Sb14 0.00034 0.00004 -0.00075
Sb15 -0.00005 0.00006 0.00007
Sb16 -0.02862 0.00031 -0.03017
Sb17 0.00011 0.00005 -0.00065
Sb18 0.00043 -0.00006 0.00244
Sb19 0.00003 -0.00010 0.00019
Sb20 0.00002 -0.00002 0.00009
Sb21 -0.00040 -0.00003 -0.00164
Sb22 0.00078 -0.00003 0.00681
Sb23 0.00182 0.00040 -0.00443
Sb24 -0.00014 -0.00002 -0.00031
Sb25 -0.00004 0.00011 -0.00017
Sb26 -0.00121 0.00004 -0.00340
Sb27 -0.00205 0.00004 -0.00112
Sb28 -0.00014 -0.00003 0.00031
Sb29 0.00013 0.00003 0.00025
Sb30 0.00032 0.00013 0.00029
Sb31 0.00020 -0.00008 0.00047
Sb32 0.00041 0.00005 -0.00073
Sb33 -0.00001 0.00016 -0.00014
Sb34 0.00061 -0.00003 0.00136
Sb35 -0.00020 -0.00003 -0.00028
Sb36 0.00002 -0.00003 0.00094
Sb37 -0.00042 0.00012 -0.00055
Sb38 -0.00010 0.00004 -0.00007
Sb39 -0.00018 -0.00017 0.00159
Tl1 0.00042 0.00005 -0.00014
Tl2 0.00012 0.00010 -0.00015
Tl3 -0.00006 -0.00025 -0.00014
Tl4 -0.00017 -0.00019 -0.00019
Tl5 0.00001 0.00009 -0.00008
Tl6 -0.00001 0.00009 -0.00020
Tl7 -0.00005 -0.00004 0.00006
Tl8 0.00020 0.00012 0.00006
Tl9 0.00020 -0.00017 0.00006
Tl10 0.00014 0.00000 -0.00011
Tl11 0.00000 0.00009 -0.00030
Tl12 -0.00052 0.00002 0.00004
Bi1 0.00587 -0.00410 0.08945
Bi2 -0.00021 -0.00013 -0.00006
Bi3 0.00157 -0.00002 0.00654
Bi4 0.00001 -0.00001 0.00004
Bi5 0.00007 0.00011 0.00017
Bi6 0.00004 -0.00029 -0.00007
Bi7 0.00017 0.00016 0.00017
Bi8 -0.00046 0.00007 0.00021
Bi9 -0.00026 -0.00005 -0.00016

Bi1 moved by 0.00180 -0.00083 0.01487; energy -502522.502658
Sb1 -0.00364 -0.00034 0.00386
Sb2 0.00046 -0.00002 0.00210
Sb3 0.00062 -0.00005 0.00047
Sb4 0.00001 0.00001 0.00016
Sb5 0.00025 -0.00002 0.00017
Sb6 -0.02222 -0.00319 0.05028
Sb7 -0.00207 0.00010 0.00354
Sb8 -0.00024 0.00001 -0.00023
Sb9 -0.00012 0.00000 -0.00031
Sb10 0.00012 -0.00017 0.00002
Sb11 -0.00013 0.00004 -0.00023
Sb12 0.00460 -0.00001 0.00244
Sb13 0.00262 0.00001 0.00293
Sb14 -0.00032 0.00001 0.00089
Sb15 -0.00004 0.00002 0.00020
Sb16 0.02761 -0.00038 0.02952
Sb17 -0.00007 -0.00004 0.00085
Sb18 -0.00034 0.00010 -0.00256
Sb19 0.00005 -0.00009 -0.00022
Sb20 -0.00003 -0.00002 -0.00012
Sb21 0.00039 -0.00002 0.00171
Sb22 -0.00092 0.00002 -0.00686
Sb23 -0.00174 -0.00027 0.00456
Sb24 0.00003 0.00004 0.00031
Sb25 -0.00011 0.00007 -0.00001
Sb26 0.00144 -0.00008 0.00344
Sb27 0.00233 0.00000 0.00124
Sb28 0.00008 -0.00002 -0.00034
Sb29 0.00011 -0.00003 -0.00011
Sb30 0.00010 0.00015 0.00004
Sb31 -0.00010 0.00002 0.00002
Sb32 -0.00038 -0.00003 0.00046
Sb33 0.00000 0.00017 0.00005
Sb34 -0.00070 -0.00006 -0.00117
Sb35 -0.00011 0.00003 0.00016
Sb36 -0.00024 -0.00004 -0.00113
Sb37 0.00042 -0.00004 0.00079
Sb38 -0.00021 0.00004 0.00001
Sb39 0.00006 0.00020 -0.00148
Tl1 0.00037 0.00009 -0.00002
Tl2 0.00021 0.00005 -0.00012
Tl3 -0.00010 -0.00018 -0.00017
Tl4 -0.00015 -0.00016 -0.00021
Tl5 0.00004 0.00000 0.00029
Tl6 -0.00002 0.00010 -0.00023
Tl7 -0.00005 -0.00004 0.00007
Tl8 0.00022 0.00013 0.00003
Tl9 0.00021 -0.00019 -0.00007
Tl10 0.00016 -0.00004 -0.00015
Tl11 0.00007 0.00012 0.00006
Tl12 -0.00048 0.00007 0.00007
Bi1 -0.00593 0.00401 -0.08862
Bi2 -0.00017 -0.00010 -0.00006
Bi3 -0.00176 0.00009 -0.00664
Bi4 0.00006 -0.00006 -0.00009
Bi5 0.00028 0.00007 0.00007
Bi6 -0.00022 -0.00025 -0.00008
Bi7 0.00012 0.00015 0.00028
Bi8 -0.00036 0.00009 0.00024
Bi9 -0.00008 -0.00006 -0.00008

Bi2 moved by 0.00000 -0.01500 0.00000; energy -502522.502964
Sb1 -0.00008 -0.00003 -0.00007
Sb2 0.00005 -0.00005 -0.00008
Sb3 -0.00004 -0.00002 0.00000
Sb4 -0.00014 0.00000 -0.00001
Sb5 0.00047 0.00033 -0.00001
Sb6 0.00017 -0.00005 -0.00002
Sb7 0.00015 0.00000 0.00008
Sb8 0.00005 0.00002 0.00003
Sb9 0.00007 -0.00003 0.00000
Sb10 0.00006 -0.00024 0.00003
Sb11 -0.00009 0.00000 -0.00004
Sb12 -0.00011 -0.00006 0.00005
Sb13 -0.00003 -0.00032 0.00004
Sb14 -0.00001 0.00002 0.00000
Sb15 -0.00004 0.00002 0.00012
Sb16 0.00012 -0.00013 0.00004
Sb17 0.00002 0.00002 0.00008
Sb18 0.00001 0.00003 0.00001
Sb19 0.00004 -0.00012 0.00000
Sb20 0.00005 0.00006 0.00004
Sb21 -0.00008 -0.00005 -0.00004
Sb22 -0.00008 -0.00007 -0.00004
Sb23 0.00006 -0.00005 0.00003
Sb24 -0.00006 -0.00003 -0.00003
Sb25 -0.00012 0.00009 -0.00011
Sb26 0.00016 0.00002 0.00003
Sb27 0.00011 0.00000 0.00002
Sb28 0.00002 -0.00002 0.00001
Sb29 0.00013 0.00003 0.00008
Sb30 0.00019 0.00018 0.00016
Sb31 0.00003 -0.00025 0.00018
Sb32 -0.00012 -0.00010 -0.00017
Sb33 -0.00006 0.00017 -0.00006
Sb34 -0.00005 -0.00023 0.00011
Sb35 -0.00010 -0.00097 -0.00006
Sb36 -0.00009 0.00011 -0.00012
Sb37 0.00001 -0.00018 0.00017
Sb38 -0.00016 0.00008 -0.00006
Sb39 -0.00001 0.00002 0.00007
Tl1 0.00049 0.00153 -0.00001
Tl2 0.00004 -0.00879 -0.00028
Tl3 -0.00006 -0.00028 -0.00020
Tl4 0.00024 -0.00764 -0.00039
Tl5 0.00032 -0.01934 0.00079
Tl6 -0.00002 0.00071 -0.00009
Tl7 -0.00008 -0.00040 0.00008
Tl8 0.00013 -0.00013 0.00010
Tl9 0.00019 -0.00022 0.00001
Tl10 0.00005 0.00123 -0.00010
Tl11 -0.00007 0.00125 -0.00021
Tl12 -0.00053 -0.01650 -0.00031
Bi1 -0.00021 0.00001 -0.00011
Bi2 -0.00051 0.05141 -0.00002
Bi3 -0.00015 -0.00006 -0.00005
Bi4 0.00010 0.00036 -0.00002
Bi5 0.00017 -0.00030 0.00004
Bi6 -0.00014 -0.00180 -0.00007
Bi7 0.00015 0.00045 0.00032
Bi8 -0.00049 0.00050 0.00014
Bi9 -0.00015 -0.00018 -0.00010

Bi2 moved by 0.00000 0.01500 0.00000; energy -502522.502891
Sb1 -0.00005 -0.00001 0.00004
Sb2 0.00015 0.00008 -0.00002
Sb3 0.00000 -0.00004 -0.00003
Sb4 -0.00012 -0.00001 -0.00007
Sb5 0.00018 -0.00029 0.00031
Sb6 0.00012 -0.00003 -0.00004
Sb7 0.00007 0.00001 0.00000
Sb8 -0.00004 0.00004 0.00000
Sb9 -0.00002 -0.00002 -0.00002
Sb10 0.00000 -0.00008 0.00004
Sb11 -0.00011 -0.00001 -0.00010
Sb12 -0.00008 0.00006 -0.00003
Sb13 0.00001 0.00036 0.00000
Sb14 0.00003 0.00003 0.00012
Sb15 -0.00005 0.00006 0.00015
Sb16 0.00015 0.00006 -0.00001
Sb17 0.00002 -0.00001 0.00014
Sb18 0.00009 0.00000 -0.00006
Sb19 0.00003 -0.00007 -0.00003
Sb20 -0.00006 -0.00010 -0.00008
Sb21 0.00002 0.00001 -0.00001
Sb22 -0.00002 0.00006 -0.00004
Sb23 0.00005 0.00018 -0.00001
Sb24 -0.00005 0.00005 0.00003
Sb25 -0.00003 0.00010 -0.00008
Sb26 0.00009 -0.00006 0.00003
Sb27 0.00006 0.00003 0.00004
Sb28 -0.00007 -0.00003 -0.00002
Sb29 0.00012 -0.00002 0.00007
Sb30 0.00024 0.00010 0.00018
Sb31 0.00007 0.00019 0.00033
Sb32 0.00014 0.00012 -0.00012
Sb33 0.00004 0.00015 -0.00004
Sb34 -0.00002 0.00013 0.00008
Sb35 -0.00020 0.00097 -0.00004
Sb36 -0.00014 -0.00019 -0.00006
Sb37 -0.00002 0.00026 0.00004
Sb38 -0.00015 0.00000 0.00000
Sb39 -0.00012 0.00002 0.00011
Tl1 0.00029 -0.00140 -0.00017
Tl2 -0.00012 0.00894 -0.00001
Tl3 -0.00010 -0.00015 -0.00011
Tl4 -0.00013 0.00729 -0.00014
Tl5 0.00003 0.01942 0.00044
Tl6 -0.00002 -0.00052 -0.00034
Tl7 -0.00002 0.00033 0.00005
Tl8 0.00029 0.00038 -0.00001
Tl9 0.00023 -0.00013 -0.00003
Tl10 0.00023 -0.00128 -0.00015
Tl11 0.00014 -0.00105 -0.00004
Tl12 -0.00061 0.01659 -0.00043
Bi1 -0.00019 0.00009 -0.00007
Bi2 0.00000 -0.05163 -0.00014
Bi3 -0.00011 0.00014 -0.00008
Bi4 -0.00003 -0.00043 -0.00004
Bi5 0.00019 0.00048 0.00022
Bi6 -0.00006 0.00125 -0.00007
Bi7 0.00015 -0.00015 0.00012
Bi8 -0.00032 -0.00033 0.00035
Bi9 -0.00017 0.00006 -0.00014

Bi2 moved by -0.01473 0.00286 0.00000; energy -502522.503177
Sb1 0.00000 -0.00003 0.00003
Sb2 -0.00017 0.00006 -0.00027
Sb3 -0.00004 -0.00006 -0.00004
Sb4 -0.00015 0.00002 -0.00016
Sb5 -0.00136 -0.00025 -0.00052
Sb6 0.00024 -0.00005 -0.00001
Sb7 0.00009 0.00004 0.00009
Sb8 -0.00006 0.00006 -0.00003
Sb9 0.00004 0.00001 0.00001
Sb10 -0.00015 -0.00017 0.00022
Sb11 0.00022 0.00002 0.00042
Sb12 -0.00015 0.00005 -0.00008
Sb13 0.00003 0.00006 -0.00027
Sb14 -0.00002 0.00004 0.00008
Sb15 0.00002 -0.00001 0.00017
Sb16 0.00014 -0.00003 0.00012
Sb17 -0.00006 0.00001 0.00007
Sb18 0.00009 0.00000 -0.00003
Sb19 0.00004 -0.00008 -0.00003
Sb20 -0.00014 -0.00006 -0.00005
Sb21 0.00005 -0.00004 0.00001
Sb22 -0.00003 0.00003 0.00001
Sb23 0.00030 0.00008 0.00022
Sb24 -0.00001 0.00004 -0.00008
Sb25 -0.00008 0.00009 -0.00006
Sb26 -0.00011 0.00000 0.00005
Sb27 0.00005 -0.00002 0.00004
Sb28 -0.00008 -0.00007 0.00006
Sb29 0.00005 -0.00001 0.00020
Sb30 0.00042 0.00017 0.00009
Sb31 0.00105 0.00001 0.00069
Sb32 -0.00032 0.00009 0.00010
Sb33 0.00033 0.00025 -0.00011
Sb34 0.00012 0.00000 -0.00003
Sb35 -0.00045 0.00009 0.00066
Sb36 0.00008 0.00001 0.00003
Sb37 0.00015 0.00008 -0.00033
Sb38 -0.00012 0.00000 0.00006
Sb39 -0.00040 -0.00007 0.00014
Tl1 -0.00994 -0.00023 0.00975
Tl2 -0.00752 0.00163 -0.00080
Tl3 -0.00054 -0.00014 -0.00071
Tl4 -0.00682 0.00136 0.00495
Tl5 0.00085 0.00374 -0.00742
Tl6 0.00039 -0.00010 -0.00079
Tl7 0.00008 0.00010 0.00031
Tl8 0.00079 0.00013 0.00005
Tl9 0.00034 -0.00013 0.00007
Tl10 -0.00077 -0.00029 0.00040
Tl11 0.00031 -0.00010 -0.00146
Tl12 0.00356 0.00337 -0.00317
Bi1 -0.00013 0.00006 -0.00011
Bi2 0.02563 -0.01015 -0.00528
Bi3 -0.00017 0.00002 -0.00013
Bi4 -0.00069 -0.00013 -0.00114
Bi5 -0.00280 0.00027 0.00251
Bi6 -0.00212 0.00000 -0.00042
Bi7 0.00020 0.00017 0.00093
Bi8 0.00023 0.00007 0.00121
Bi9 -0.00050 -0.00002 -0.00020

Bi2 moved by 0.01473 -0.00286 0.00000; energy -502522.503044
Sb1 -0.00013 -0.00002 -0.00007
Sb2 0.00036 -0.00003 0.00016
Sb3 0.00001 0.00000 0.00001
Sb4 -0.00011 -0.00003 0.00007
Sb5 0.00199 0.00029 0.00081
Sb6 0.00005 -0.00003 -0.00006
Sb7 0.00013 -0.00002 -0.00001
Sb8 0.00009 0.00000 0.00006
Sb9 0.00002 -0.00005 -0.00002
Sb10 0.00021 -0.00014 -0.00015
Sb11 -0.00042 -0.00002 -0.00048
Sb12 -0.00004 -0.00005 0.00011
Sb13 -0.00005 -0.00002 0.00028
Sb14 0.00002 0.00001 0.00004
Sb15 -0.00010 0.00008 0.00010
Sb16 0.00014 -0.00003 -0.00009
Sb17 0.00010 0.00000 0.00015
Sb18 0.00001 0.00004 -0.00002
Sb19 0.00004 -0.00010 0.00000
Sb20 0.00014 0.00001 0.00003
Sb21 -0.00010 0.00000 -0.00006
Sb22 -0.00007 -0.00004 -0.00010
Sb23 -0.00019 0.00005 -0.00019
Sb24 -0.00010 -0.00003 0.00007
Sb25 -0.00007 0.00010 -0.00013
Sb26 0.00035 -0.00004 0.00003
Sb27 0.00012 0.00005 0.00002
Sb28 0.00003 0.00002 -0.00007
Sb29 0.00020 0.00001 -0.00005
Sb30 0.00001 0.00011 0.00025
Sb31 -0.00095 -0.00008 -0.00017
Sb32 0.00032 -0.00007 -0.00037
Sb33 -0.00035 0.00007 0.00000
Sb34 -0.00018 -0.00010 0.00023
Sb35 0.00015 -0.00010 -0.00079
Sb36 -0.00031 -0.00007 -0.00019
Sb37 -0.00014 -0.00001 0.00054
Sb38 -0.00019 0.00008 -0.00012
Sb39 0.00028 0.00010 0.00004
Tl1 0.01034 0.00033 -0.00941
Tl2 0.00737 -0.00133 0.00049
Tl3 0.00039 -0.00029 0.00038
Tl4 0.00690 -0.00184 -0.00552
Tl5 -0.00089 -0.00377 0.00769
Tl6 -0.00044 0.00029 0.00036
Tl7 -0.00019 -0.00018 -0.00017
Tl8 -0.00038 0.00012 0.00005
Tl9 0.00008 -0.00023 -0.00009
Tl10 0.00108 0.00024 -0.00067
Tl11 -0.00012 0.00030 0.00123
Tl12 -0.00453 -0.00322 0.00321
Bi1 -0.00027 0.00003 -0.00007
Bi2 -0.02559 0.00998 0.00486
Bi3 -0.00010 0.00006 0.00001
Bi4 0.00078 0.00005 0.00106
Bi5 0.00309 -0.00006 -0.00219
Bi6 0.00203 -0.00056 0.00021
Bi7 0.00007 0.00014 -0.00046
Bi8 -0.00107 0.00009 -0.00077
Bi9 0.00016 -0.00009 -0.00005

Bi2 moved by -0.00180 0.00083 -0.01487; energy -502522.502963
Sb1 -0.00012 -0.00006 0.00006
Sb2 0.00016 0.00009 0.00018
Sb3 0.00013 -0.00007 -0.00002
Sb4 -0.00007 0.00001 0.00009
Sb5 -0.00024 0.00004 -0.00170
Sb6 0.00020 -0.00004 -0.00015
Sb7 0.00014 0.00002 0.00000
Sb8 -0.00012 0.00009 -0.00009
Sb9 0.00008 0.00003 -0.00007
Sb10 -0.00008 -0.00019 -0.00019
Sb11 0.00204 0.00003 0.00164
Sb12 -0.00014 0.00004 0.00000
Sb13 -0.00023 -0.00001 -0.00059
Sb14 -0.00016 0.00000 0.00006
Sb15 -0.00004 0.00005 0.00006
Sb16 0.00040 -0.00007 0.00000
Sb17 0.00027 -0.00003 0.00005
Sb18 0.00018 0.00004 -0.00003
Sb19 0.00013 -0.00010 -0.00006
Sb20 -0.00007 -0.00005 -0.00014
Sb21 0.00005 -0.00007 -0.00011
Sb22 -0.00015 0.00000 -0.00002
Sb23 0.00025 0.00008 0.00019
Sb24 -0.00005 0.00002 0.00001
Sb25 -0.00020 0.00007 0.00005
Sb26 -0.00010 -0.00003 0.00015
Sb27 -0.00004 0.00007 0.00003
Sb28 -0.00005 -0.00006 0.00000
Sb29 -0.00004 0.00000 0.00007
Sb30 0.00026 0.00020 0.00010
Sb31 0.00078 -0.00006 -0.00001
Sb32 -0.00003 0.00011 0.00071
Sb33 0.00008 0.00018 0.00066
Sb34 0.00050 -0.00014 -0.00029
Sb35 -0.00023 -0.00001 -0.00117
Sb36 0.00029 -0.00001 0.00036
Sb37 -0.00025 0.00006 -0.00030
Sb38 -0.00038 -0.00003 -0.00007
Sb39 -0.00060 0.00001 -0.00022
Tl1 0.00733 0.00002 -0.00977
Tl2 -0.00221 0.00040 0.00250
Tl3 0.00127 -0.00022 0.00088
Tl4 0.00352 0.00043 0.00125
Tl5 -0.00662 0.00123 -0.02079
Tl6 -0.00065 -0.00007 0.00043
Tl7 -0.00019 -0.00008 -0.00012
Tl8 -0.00047 0.00021 -0.00003
Tl9 -0.00007 -0.00026 0.00004
Tl10 0.00144 -0.00006 0.00097
Tl11 0.00138 -0.00009 -0.00239
Tl12 -0.00323 0.00098 -0.01643
Bi1 -0.00012 0.00004 -0.00010
Bi2 -0.00212 -0.00292 0.04134
Bi3 -0.00023 0.00008 0.00006
Bi4 -0.00140 -0.00005 -0.00063
Bi5 -0.00056 -0.00004 0.00301
Bi6 -0.00125 -0.00002 0.00001
Bi7 -0.00018 0.00004 -0.00310
Bi8 0.00164 0.00019 0.00371
Bi9 0.00015 -0.00001 -0.00006

Bi2 moved by 0.00180 -0.00083 0.01487; energy -502522.503051
Sb1 -0.00001 0.00002 -0.00010
Sb2 0.00003 -0.00006 -0.00028
Sb3 -0.00017 0.00002 -0.00001
Sb4 -0.00019 -0.00003 -0.00017
Sb5 0.00084 -0.00001 0.00198
Sb6 0.00010 -0.00004 0.00008
Sb7 0.00008 -0.00001 0.00009
Sb8 0.00015 -0.00002 0.00011
Sb9 -0.00002 -0.00007 0.00005
Sb10 0.00013 -0.00013 0.00025
Sb11 -0.00217 -0.00004 -0.00171
Sb12 -0.00005 -0.00003 0.00003
Sb13 0.00021 0.00006 0.00062
Sb14 0.00016 0.00005 0.00006
Sb15 -0.00004 0.00003 0.00020
Sb16 -0.00013 0.00001 0.00002
Sb17 -0.00023 0.00004 0.00017
Sb18 -0.00008 -0.00001 -0.00002
Sb19 -0.00005 -0.00009 0.00004
Sb20 0.00007 0.00001 0.00013
Sb21 -0.00010 0.00002 0.00006
Sb22 0.00005 0.00000 -0.00007
Sb23 -0.00014 0.00004 -0.00017
Sb24 -0.00006 -0.00001 -0.00002
Sb25 0.00004 0.00011 -0.00024
Sb26 0.00035 -0.00001 -0.00009
Sb27 0.00021 -0.00003 0.00003
Sb28 -0.00001 0.00001 -0.00001
Sb29 0.00029 0.00001 0.00009
Sb30 0.00017 0.00008 0.00024
Sb31 -0.00072 -0.00001 0.00049
Sb32 0.00002 -0.00009 -0.00097
Sb33 -0.00009 0.00015 -0.00078
Sb34 -0.00057 0.00005 0.00048
Sb35 -0.00009 0.00001 0.00109
Sb36 -0.00051 -0.00006 -0.00055
Sb37 0.00028 0.00002 0.00053
Sb38 0.00006 0.00011 0.00002
Sb39 0.00046 0.00002 0.00040
Tl1 -0.00698 0.00012 0.00993
Tl2 0.00240 -0.00026 -0.00276
Tl3 -0.00139 -0.00021 -0.00117
Tl4 -0.00372 -0.00077 -0.00160
Tl5 0.00699 -0.00126 0.02194
Tl6 0.00060 0.00026 -0.00088
Tl7 0.00007 0.00001 0.00025
Tl8 0.00089 0.00004 0.00013
Tl9 0.00047 -0.00010 -0.00003
Tl10 -0.00109 0.00001 -0.00129
Tl11 -0.00122 0.00029 0.00218
Tl12 0.00201 -0.00080 0.01575
Bi1 -0.00028 0.00006 -0.00008
Bi2 0.00179 0.00269 -0.04217
Bi3 -0.00004 -0.00001 -0.00018
Bi4 0.00149 -0.00003 0.00055
Bi5 0.00095 0.00022 -0.00272
Bi6 0.00113 -0.00052 -0.00020
Bi7 0.00046 0.00027 0.00356
Bi8 -0.00231 -0.00002 -0.00312
Bi9 -0.00049 -0.00010 -0.00019

Bi3 moved by 0.00000 -0.01500 0.00000; energy -502522.502770
Sb1 0.00000 -0.00013 -0.00003
Sb2 0.00009 -0.00787 -0.00006
Sb3 -0.00003 -0.00051 -0.00003
Sb4 -0.00014 -0.00015 -0.00003
Sb5 0.00039 0.00005 0.00012
Sb6 0.00017 0.00017 0.00001
Sb7 0.00012 0.00087 0.00012
Sb8 0.00003 0.00065 0.00000
Sb9 0.00004 0.00024 -0.00001
Sb10 0.00005 -0.00013 0.00004
Sb11 -0.00013 0.00061 -0.00009
Sb12 -0.00015 -0.00758 -0.00005
Sb13 -0.00001 -0.00060 -0.00003
Sb14 0.00000 -0.00050 0.00008
Sb15 -0.00005 -0.00019 0.00011
Sb16 0.00085 -0.05603 -0.00088
Sb17 0.00003 0.00247 0.00026
Sb18 0.00004 0.00013 0.00001
Sb19 0.00008 0.00012 -0.00003
Sb20 0.00001 0.00012 -0.00001
Sb21 -0.00005 -0.00164 -0.00004
Sb22 -0.00008 -0.00031 -0.00013
Sb23 0.00008 -0.00146 0.00004
Sb24 -0.00007 -0.00103 -0.00001
Sb25 -0.00011 -0.00022 -0.00005
Sb26 0.00031 -0.00562 0.00015
Sb27 0.00012 0.00065 0.00011
Sb28 0.00001 0.00215 0.00001
Sb29 0.00014 0.00026 0.00011
Sb30 0.00022 0.00030 0.00012
Sb31 0.00003 0.00053 0.00026
Sb32 -0.00001 -0.00117 -0.00016
Sb33 0.00000 0.00010 -0.00008
Sb34 0.00001 0.00402 0.00010
Sb35 -0.00014 -0.00068 -0.00004
Sb36 -0.00016 0.00045 -0.00006
Sb37 -0.00001 -0.00043 0.00013
Sb38 -0.00016 -0.00010 0.00001
Sb39 -0.00004 0.00113 0.00007
Tl1 0.00041 0.00009 -0.00008
Tl2 0.00018 0.00004 -0.00009
Tl3 -0.00005 -0.00023 -0.00015
Tl4 -0.00014 -0.00022 -0.00022
Tl5 0.00006 -0.00002 0.00007
Tl6 -0.00003 0.00008 -0.00025
Tl7 -0.00004 -0.00002 0.00004
Tl8 0.00016 0.00014 0.00006
Tl9 0.00019 -0.00020 0.00003
Tl10 0.00016 -0.00004 -0.00012
Tl11 0.00004 0.00009 -0.00014
Tl12 -0.00052 0.00009 0.00001
Bi1 -0.00024 -0.00029 -0.00015
Bi2 -0.00023 -0.00021 -0.00002
Bi3 -0.00107 0.07191 0.00068
Bi4 0.00009 0.00018 -0.00009
Bi5 0.00016 0.00007 0.00016
Bi6 -0.00010 -0.00027 -0.00008
Bi7 0.00017 0.00015 0.00022
Bi8 -0.00050 0.00015 0.00026
Bi9 -0.00017 -0.00017 -0.00014

Bi3 moved by 0.00000 0.01500 0.00000; energy -502522.502782
Sb1 -0.00008 0.00009 0.00003
Sb2 0.00009 0.00790 0.00002
Sb3 -0.00002 0.00046 0.00001
Sb4 -0.00012 0.00013 -0.00006
Sb5 0.00025 -0.00002 0.00017
Sb6 0.00012 -0.00025 -0.00007
Sb7 0.00011 -0.00086 -0.00010
Sb8 0.00000 -0.00059 0.00002
Sb9 0.00001 -0.00029 -0.00001
Sb10 0.00002 -0.00019 0.00003
Sb11 -0.00007 -0.00062 0.00000
Sb12 -0.00009 0.00758 0.00008
Sb13 0.00000 0.00065 0.00002
Sb14 0.00001 0.00055 0.00005
Sb15 -0.00003 0.00027 0.00016
Sb16 0.00095 0.05596 -0.00119
Sb17 -0.00009 -0.00245 0.00010
Sb18 0.00007 -0.00010 -0.00006
Sb19 0.00000 -0.00031 0.00001
Sb20 -0.00001 -0.00016 -0.00001
Sb21 -0.00004 0.00160 0.00001
Sb22 -0.00007 0.00031 0.00003
Sb23 0.00007 0.00158 0.00001
Sb24 -0.00004 0.00105 0.00001
Sb25 -0.00004 0.00041 -0.00013
Sb26 0.00013 0.00558 0.00000
Sb27 0.00003 -0.00062 -0.00006
Sb28 -0.00006 -0.00220 -0.00003
Sb29 0.00011 -0.00026 0.00004
Sb30 0.00021 -0.00003 0.00021
Sb31 0.00008 -0.00060 0.00025
Sb32 0.00001 0.00119 -0.00011
Sb33 -0.00002 0.00023 -0.00002
Sb34 -0.00009 -0.00412 0.00006
Sb35 -0.00014 0.00069 -0.00008
Sb36 -0.00009 -0.00052 -0.00012
Sb37 0.00002 0.00051 0.00008
Sb38 -0.00015 0.00018 -0.00006
Sb39 -0.00006 -0.00110 0.00012
Tl1 0.00039 0.00004 -0.00007
Tl2 0.00015 0.00010 -0.00018
Tl3 -0.00010 -0.00020 -0.00017
Tl4 -0.00018 -0.00014 -0.00019
Tl5 0.00000 0.00011 0.00014
Tl6 -0.00001 0.00012 -0.00017
Tl7 -0.00005 -0.00005 0.00009
Tl8 0.00026 0.00011 0.00004
Tl9 0.00023 -0.00016 -0.00004
Tl10 0.00014 -0.00001 -0.00014
Tl11 0.00004 0.00011 -0.00011
Tl12 -0.00048 0.00000 0.00010
Bi1 -0.00018 0.00039 -0.00001
Bi2 -0.00015 -0.00002 -0.00011
Bi3 -0.00074 -0.07184 0.00107
Bi4 -0.00002 -0.00025 0.00005
Bi5 0.00019 0.00011 0.00007
Bi6 -0.00008 -0.00028 -0.00007
Bi7 0.00012 0.00016 0.00022
Bi8 -0.00032 0.00002 0.00019
Bi9 -0.00016 0.00006 -0.00010

Bi3 moved by -0.01473 0.00286 0.00000; energy -502522.502648
Sb1 0.00177 0.00003 -0.00062
Sb2 -0.00496 0.00154 0.00495
Sb3 -0.00079 0.00008 0.00001
Sb4 -0.00038 0.00002 -0.00002
Sb5 0.00031 0.00006 0.00007
Sb6 0.00122 -0.00008 -0.00123
Sb7 0.00030 -0.00017 -0.00200
Sb8 0.00035 -0.00011 -0.00021
Sb9 0.00031 -0.00007 0.00003
Sb10 0.00013 -0.00021 0.00005
Sb11 0.00015 -0.00009 -0.00002
Sb12 -0.00494 0.00147 0.00173
Sb13 0.00110 0.00018 -0.00037
Sb14 -0.00060 0.00014 0.00017
Sb15 -0.00033 0.00005 0.00013
Sb16 -0.02553 0.01032 0.02525
Sb17 0.00136 -0.00041 0.00241
Sb18 0.00054 -0.00002 0.00024
Sb19 0.00036 -0.00014 0.00007
Sb20 0.00005 -0.00001 -0.00002
Sb21 -0.00556 0.00030 -0.00116
Sb22 -0.00726 0.00007 0.00200
Sb23 -0.00544 0.00037 -0.00360
Sb24 -0.00073 0.00018 -0.00009
Sb25 -0.00017 0.00018 -0.00004
Sb26 -0.03732 0.00106 -0.02601
Sb27 0.00187 -0.00014 -0.00013
Sb28 0.00196 -0.00043 -0.00004
Sb29 0.00028 -0.00002 -0.00008
Sb30 0.00027 0.00010 0.00014
Sb31 0.00039 -0.00014 -0.00019
Sb32 -0.00064 0.00023 0.00048
Sb33 -0.00006 0.00019 -0.00012
Sb34 0.00451 -0.00077 -0.00059
Sb35 -0.00067 0.00012 -0.00053
Sb36 0.00058 -0.00018 0.00030
Sb37 -0.00090 0.00007 0.00031
Sb38 -0.00026 0.00006 0.00003
Sb39 -0.00008 -0.00023 -0.00017
Tl1 0.00026 0.00001 0.00005
Tl2 0.00001 0.00008 -0.00027
Tl3 -0.00006 -0.00019 -0.00020
Tl4 -0.00003 -0.00016 -0.00016
Tl5 0.00008 0.00003 0.00027
Tl6 0.00001 0.00007 -0.00018
Tl7 -0.00002 -0.00001 0.00007
Tl8 0.00028 0.00007 0.00007
Tl9 0.00023 -0.00013 -0.00002
Tl10 0.00014 0.00002 -0.00010
Tl11 0.00009 0.00013 -0.00002
Tl12 -0.00056 0.00007 0.00003
Bi1 -0.00787 0.00013 0.00247
Bi2 -0.00023 -0.00012 -0.00016
Bi3 0.08646 -0.01351 -0.00333
Bi4 0.00051 -0.00004 -0.00012
Bi5 0.00006 0.00013 0.00008
Bi6 -0.00004 -0.00029 -0.00014
Bi7 0.00010 0.00007 0.00032
Bi8 -0.00038 0.00010 0.00031
Bi9 -0.00021 -0.00007 -0.00013

Bi3 moved by 0.01473 -0.00286 0.00000; energy -502522.502680
Sb1 -0.00191 -0.00008 0.00059
Sb2 0.00513 -0.00152 -0.00497
Sb3 0.00076 -0.00014 -0.00003
Sb4 0.00013 -0.00004 -0.00006
Sb5 0.00033 -0.00002 0.00022
Sb6 -0.00093 0.00000 0.00120
Sb7 0.00008 0.00018 0.00223
Sb8 -0.00034 0.00017 0.00023
Sb9 -0.00026 0.00002 -0.00005
Sb10 -0.00007 -0.00011 0.00002
Sb11 -0.00035 0.00008 -0.00008
Sb12 0.00473 -0.00145 -0.00164
Sb13 -0.00112 -0.00013 0.00037
Sb14 0.00062 -0.00009 -0.00004
Sb15 0.00024 0.00003 0.00014
Sb16 0.02590 -0.01095 -0.02598
Sb17 -0.00136 0.00047 -0.00223
Sb18 -0.00045 0.00006 -0.00029
Sb19 -0.00029 -0.00005 -0.00010
Sb20 -0.00005 -0.00004 -0.00001
Sb21 0.00558 -0.00035 0.00114
Sb22 0.00700 -0.00007 -0.00215
Sb23 0.00558 -0.00024 0.00367
Sb24 0.00063 -0.00016 0.00009
Sb25 0.00002 0.00001 -0.00014
Sb26 0.03570 -0.00117 0.02469
Sb27 -0.00171 0.00017 0.00017
Sb28 -0.00203 0.00038 0.00001
Sb29 -0.00004 0.00002 0.00022
Sb30 0.00016 0.00018 0.00019
Sb31 -0.00028 0.00007 0.00071
Sb32 0.00064 -0.00021 -0.00074
Sb33 0.00005 0.00014 0.00002
Sb34 -0.00456 0.00068 0.00074
Sb35 0.00038 -0.00012 0.00041
Sb36 -0.00084 0.00010 -0.00046
Sb37 0.00091 0.00001 -0.00009
Sb38 -0.00005 0.00002 -0.00008
Sb39 -0.00005 0.00026 0.00033
Tl1 0.00054 0.00012 -0.00020
Tl2 0.00032 0.00007 0.00000
Tl3 -0.00010 -0.00024 -0.00012
Tl4 -0.00029 -0.00019 -0.00025
Tl5 -0.00002 0.00006 -0.00007
Tl6 -0.00004 0.00013 -0.00025
Tl7 -0.00008 -0.00006 0.00006
Tl8 0.00015 0.00019 0.00003
Tl9 0.00019 -0.00022 0.00001
Tl10 0.00015 -0.00007 -0.00016
Tl11 -0.00002 0.00007 -0.00023
Tl12 -0.00044 0.00001 0.00008
Bi1 0.00761 -0.00006 -0.00272
Bi2 -0.00016 -0.00011 0.00004
Bi3 -0.08506 0.01416 0.00520
Bi4 -0.00044 -0.00003 0.00007
Bi5 0.00030 0.00006 0.00016
Bi6 -0.00014 -0.00025 -0.00002
Bi7 0.00019 0.00024 0.00011
Bi8 -0.00044 0.00006 0.00014
Bi9 -0.00012 -0.00005 -0.00012

Bi3 moved by -0.00180 0.00083 -0.01487; energy -502522.502651
Sb1 -0.00040 -0.00007 -0.00151
Sb2 0.00197 0.00034 -0.00485
Sb3 -0.00006 -0.00001 -0.00034
Sb4 -0.00010 0.00001 -0.00015
Sb5 0.00036 0.00005 0.00008
Sb6 -0.00057 0.00002 -0.00331
Sb7 -0.00139 0.00006 -0.00127
Sb8 -0.00019 0.00000 0.00035
Sb9 0.00008 -0.00005 0.00016
Sb10 0.00007 -0.00017 0.00013
Sb11 0.00011 -0.00008 0.00019
Sb12 0.00369 0.00035 -0.00407
Sb13 -0.00081 0.00000 -0.00257
Sb14 -0.00066 0.00002 -0.00050
Sb15 -0.00014 0.00006 0.00003
Sb16 0.02218 0.00337 -0.05055
Sb17 0.00264 -0.00008 -0.00363
Sb18 0.00042 0.00006 0.00021
Sb19 0.00013 -0.00009 0.00027
Sb20 0.00002 -0.00003 0.00003
Sb21 -0.00429 0.00002 -0.00204
Sb22 0.00202 -0.00005 0.00650
Sb23 -0.00196 0.00011 -0.00270
Sb24 0.00039 0.00005 -0.00074
Sb25 -0.00013 0.00010 -0.00018
Sb26 -0.03009 0.00034 -0.03009
Sb27 -0.00037 0.00004 -0.00064
Sb28 0.00018 -0.00014 0.00245
Sb29 0.00012 0.00000 0.00034
Sb30 0.00026 0.00013 0.00023
Sb31 -0.00010 -0.00001 0.00031
Sb32 -0.00046 0.00010 -0.00103
Sb33 0.00001 0.00017 -0.00010
Sb34 -0.00016 -0.00024 0.00185
Sb35 0.00007 0.00007 -0.00091
Sb36 0.00035 -0.00001 0.00125
Sb37 0.00003 0.00006 -0.00006
Sb38 -0.00026 0.00003 -0.00008
Sb39 0.00015 -0.00004 0.00117
Tl1 0.00047 0.00008 -0.00032
Tl2 0.00024 0.00010 -0.00007
Tl3 -0.00006 -0.00021 -0.00015
Tl4 -0.00009 -0.00019 -0.00024
Tl5 -0.00012 0.00004 0.00000
Tl6 -0.00005 0.00007 -0.00020
Tl7 -0.00005 -0.00003 0.00010
Tl8 0.00021 0.00010 0.00008
Tl9 0.00021 -0.00017 -0.00004
Tl10 0.00012 -0.00001 -0.00010
Tl11 0.00007 0.00008 -0.00011
Tl12 -0.00041 0.00005 0.00007
Bi1 0.00098 0.00001 0.00658
Bi2 -0.00027 -0.00010 0.00005
Bi3 0.00618 -0.00421 0.08975
Bi4 0.00005 -0.00009 0.00026
Bi5 0.00013 0.00006 0.00005
Bi6 -0.00016 -0.00025 -0.00012
Bi7 0.00012 0.00018 0.00015
Bi8 -0.00050 0.00008 0.00020
Bi9 -0.00020 -0.00008 -0.00017

Bi3 moved by 0.00180 -0.00083 0.01487; energy -502522.502636
Sb1 0.00030 0.00002 0.00159
Sb2 -0.00182 -0.00031 0.00487
Sb3 0.00002 -0.00005 0.00031
Sb4 -0.00015 -0.00003 0.00007
Sb5 0.00028 -0.00001 0.00021
Sb6 0.00085 -0.00010 0.00322
Sb7 0.00169 -0.00004 0.00141
Sb8 0.00020 0.00006 -0.00035
Sb9 -0.00003 0.00001 -0.00019
Sb10 -0.00001 -0.00014 -0.00007
Sb11 -0.00032 0.00006 -0.00031
Sb12 -0.00395 -0.00036 0.00424
Sb13 0.00076 0.00005 0.00250
Sb14 0.00068 0.00003 0.00063
Sb15 0.00005 0.00002 0.00024
Sb16 -0.02102 -0.00321 0.04985
Sb17 -0.00267 0.00008 0.00383
Sb18 -0.00033 -0.00003 -0.00028
Sb19 -0.00006 -0.00010 -0.00030
Sb20 -0.00003 -0.00001 -0.00006
Sb21 0.00432 -0.00007 0.00205
Sb22 -0.00204 0.00005 -0.00656
Sb23 0.00213 0.00002 0.00278
Sb24 -0.00050 -0.00003 0.00076
Sb25 -0.00002 0.00009 0.00001
Sb26 0.02908 -0.00039 0.02956
Sb27 0.00053 -0.00001 0.00070
Sb28 -0.00024 0.00010 -0.00253
Sb29 0.00013 0.00001 -0.00020
Sb30 0.00017 0.00015 0.00009
Sb31 0.00021 -0.00005 0.00020
Sb32 0.00046 -0.00008 0.00079
Sb33 -0.00002 0.00015 0.00000
Sb34 0.00011 0.00014 -0.00172
Sb35 -0.00036 -0.00007 0.00079
Sb36 -0.00061 -0.00006 -0.00142
Sb37 -0.00003 0.00002 0.00028
Sb38 -0.00005 0.00004 0.00003
Sb39 -0.00027 0.00007 -0.00101
Tl1 0.00033 0.00005 0.00016
Tl2 0.00010 0.00004 -0.00020
Tl3 -0.00009 -0.00022 -0.00016
Tl4 -0.00023 -0.00016 -0.00017
Tl5 0.00019 0.00005 0.00020
Tl6 0.00002 0.00013 -0.00022
Tl7 -0.00005 -0.00004 0.00003
Tl8 0.00021 0.00016 0.00002
Tl9 0.00020 -0.00019 0.00003
Tl10 0.00017 -0.00004 -0.00016
Tl11 0.00000 0.00012 -0.00014
Tl12 -0.00060 0.00004 0.00004
Bi1 -0.00141 0.00008 -0.00672
Bi2 -0.00012 -0.00014 -0.00018
Bi3 -0.00612 0.00410 -0.08887
Bi4 0.00001 0.00002 -0.00031
Bi5 0.00023 0.00012 0.00019
Bi6 -0.00002 -0.00029 -0.00004
Bi7 0.00017 0.00013 0.00030
Bi8 -0.00032 0.00009 0.00025
Bi9 -0.00014 -0.00003 -0.00008

Bi4 moved by 0.00000 -0.01500 0.00000; energy -502522.502835
Sb1 -0.00007 0.00002 0.00000
Sb2 0.00006 0.00098 -0.00009
Sb3 -0.00005 0.00002 -0.00002
Sb4 -0.00010 -0.00003 -0.00004
Sb5 0.00030 0.00024 0.00021
Sb6 0.00018 -0.00107 0.00002
Sb7 0.00008 -0.00011 0.00001
Sb8 -0.00002 -0.00003 0.00002
Sb9 0.00002 -0.00002 -0.00004
Sb10 0.00003 -0.00017 0.00002
Sb11 -0.00007 0.00061 -0.00003
Sb12 -0.00009 0.00016 0.00005
Sb13 -0.00005 0.00034 0.00009
Sb14 0.00003 0.00004 0.00011
Sb15 -0.00006 0.00004 0.00012
Sb16 0.00016 -0.00054 0.00002
Sb17 0.00001 -0.00020 0.00010
Sb18 0.00010 -0.00001 -0.00004
Sb19 0.00005 -0.00012 -0.00003
Sb20 0.00000 0.00000 0.00001
Sb21 0.00006 0.00012 -0.00007
Sb22 -0.00004 0.00050 -0.00009
Sb23 0.00006 0.00394 0.00008
Sb24 -0.00004 0.00005 -0.00001
Sb25 -0.00008 0.00012 -0.00011
Sb26 0.00009 -0.00054 -0.00004
Sb27 0.00005 -0.00027 0.00005
Sb28 -0.00009 -0.00010 -0.00002
Sb29 0.00012 -0.00001 0.00012
Sb30 0.00020 0.00014 0.00015
Sb31 0.00011 0.00128 0.00029
Sb32 0.00003 -0.00054 -0.00012
Sb33 0.00000 0.00019 -0.00010
Sb34 -0.00009 -0.00134 0.00002
Sb35 -0.00014 -0.00604 -0.00001
Sb36 -0.00008 -0.00010 -0.00002
Sb37 -0.00077 -0.05025 0.00116
Sb38 -0.00018 0.00003 -0.00002
Sb39 0.00004 -0.00847 0.00001
Tl1 0.00045 -0.00335 -0.00013
Tl2 0.00018 0.00062 -0.00018
Tl3 -0.00008 -0.00023 -0.00020
Tl4 -0.00015 -0.00020 -0.00026
Tl5 0.00004 -0.00009 0.00011
Tl6 0.00000 -0.00008 -0.00019
Tl7 -0.00005 -0.00008 0.00004
Tl8 0.00018 0.00001 0.00006
Tl9 0.00022 -0.00015 0.00002
Tl10 0.00019 0.00012 -0.00015
Tl11 0.00003 0.00001 -0.00013
Tl12 -0.00053 0.00014 0.00009
Bi1 -0.00021 0.00037 -0.00004
Bi2 -0.00021 0.00028 -0.00005
Bi3 -0.00010 0.00025 -0.00011
Bi4 0.00058 0.06369 -0.00100
Bi5 0.00021 0.00025 0.00012
Bi6 -0.00010 -0.00067 -0.00012
Bi7 0.00010 0.00027 0.00030
Bi8 -0.00035 0.00002 0.00020
Bi9 -0.00018 -0.00003 -0.00010

Bi4 moved by 0.00000 0.01500 0.00000; energy -502522.502837
Sb1 -0.00006 -0.00006 -0.00003
Sb2 0.00011 -0.00095 -0.00002
Sb3 0.00001 -0.00008 -0.00002
Sb4 -0.00016 0.00001 -0.00005
Sb5 0.00033 -0.00021 0.00009
Sb6 0.00011 0.00099 -0.00009
Sb7 0.00014 0.00012 0.00008
Sb8 0.00003 0.00010 0.00001
Sb9 0.00004 -0.00002 0.00003
Sb10 0.00003 -0.00014 0.00005
Sb11 -0.00011 -0.00063 0.00000
Sb12 -0.00011 -0.00016 -0.00002
Sb13 0.00006 -0.00029 -0.00005
Sb14 -0.00002 0.00001 0.00001
Sb15 -0.00003 0.00004 0.00014
Sb16 0.00012 0.00048 0.00000
Sb17 0.00003 0.00021 0.00011
Sb18 0.00000 0.00004 0.00000
Sb19 0.00003 -0.00007 0.00001
Sb20 -0.00001 -0.00005 -0.00004
Sb21 -0.00010 -0.00017 0.00002
Sb22 -0.00005 -0.00050 0.00000
Sb23 0.00007 -0.00382 -0.00003
Sb24 -0.00007 -0.00004 0.00000
Sb25 -0.00008 0.00006 -0.00008
Sb26 0.00013 0.00050 0.00011
Sb27 0.00012 0.00030 0.00001
Sb28 0.00003 0.00005 0.00002
Sb29 0.00012 0.00001 0.00003
Sb30 0.00023 0.00014 0.00018
Sb31 0.00004 -0.00134 0.00027
Sb32 -0.00001 0.00056 -0.00019
Sb33 -0.00001 0.00014 0.00000
Sb34 -0.00001 0.00124 0.00015
Sb35 -0.00031 0.00605 -0.00019
Sb36 -0.00016 0.00003 -0.00012
Sb37 -0.00059 0.05033 0.00104
Sb38 -0.00013 0.00005 -0.00004
Sb39 -0.00015 0.00850 0.00008
Tl1 0.00041 0.00348 -0.00014
Tl2 0.00016 -0.00047 -0.00007
Tl3 -0.00008 -0.00020 -0.00012
Tl4 -0.00016 -0.00015 -0.00012
Tl5 0.00002 0.00018 0.00010
Tl6 -0.00004 0.00027 -0.00023
Tl7 -0.00004 0.00001 0.00009
Tl8 0.00024 0.00024 0.00004
Tl9 0.00020 -0.00020 -0.00003
Tl10 0.00012 -0.00017 -0.00011
Tl11 0.00005 0.00019 -0.00011
Tl12 -0.00048 -0.00005 0.00003
Bi1 -0.00018 -0.00028 -0.00013
Bi2 -0.00018 -0.00051 -0.00008
Bi3 -0.00017 -0.00017 -0.00002
Bi4 0.00089 -0.06377 -0.00089
Bi5 0.00015 -0.00006 0.00012
Bi6 -0.00008 0.00013 -0.00003
Bi7 0.00018 0.00004 0.00014
Bi8 -0.00047 0.00014 0.00024
Bi9 -0.00016 -0.00008 -0.00014

Bi4 moved by -0.01473 0.00286 0.00000; energy -502522.502817
Sb1 0.00014 -0.00004 0.00003
Sb2 0.00025 -0.00023 0.00023
Sb3 0.00001 -0.00006 -0.00006
Sb4 0.00001 0.00004 -0.00007
Sb5 0.00025 0.00003 0.00002
Sb6 -0.00095 0.00015 0.00056
Sb7 -0.00017 0.00000 0.00010
Sb8 -0.00017 0.00005 0.00003
Sb9 -0.00008 -0.00001 -0.00007
Sb10 0.00004 -0.00018 0.00019
Sb11 -0.00515 -0.00015 0.00057
Sb12 0.00010 -0.00006 -0.00005
Sb13 0.00058 -0.00009 0.00031
Sb14 0.00013 0.00003 0.00009
Sb15 -0.00008 0.00003 0.00013
Sb16 -0.00054 0.00008 0.00013
Sb17 -0.00026 0.00004 0.00013
Sb18 0.00002 0.00002 -0.00002
Sb19 0.00003 -0.00006 -0.00002
Sb20 -0.00008 -0.00001 -0.00008
Sb21 0.00002 0.00000 -0.00012
Sb22 0.00008 -0.00009 -0.00010
Sb23 0.00472 -0.00067 -0.00079
Sb24 0.00007 0.00001 -0.00007
Sb25 -0.00005 0.00003 -0.00008
Sb26 -0.00063 0.00007 -0.00042
Sb27 -0.00009 0.00005 0.00002
Sb28 -0.00012 0.00000 0.00008
Sb29 0.00004 0.00000 0.00015
Sb30 0.00019 0.00017 0.00020
Sb31 -0.00403 -0.00019 0.00234
Sb32 0.00039 0.00004 -0.00056
Sb33 0.00011 0.00016 -0.00008
Sb34 -0.00613 0.00032 -0.00372
Sb35 -0.02902 0.00125 -0.02301
Sb36 0.00086 -0.00004 -0.00033
Sb37 -0.02125 0.00986 0.02293
Sb38 -0.00024 0.00000 -0.00014
Sb39 -0.00526 0.00172 0.00497
Tl1 0.00013 0.00069 0.00551
Tl2 0.00053 -0.00005 -0.00056
Tl3 -0.00012 -0.00018 -0.00015
Tl4 -0.00022 -0.00016 -0.00002
Tl5 0.00054 0.00005 -0.00015
Tl6 0.00025 0.00011 0.00012
Tl7 -0.00007 -0.00010 0.00010
Tl8 0.00022 0.00014 0.00009
Tl9 0.00013 -0.00022 0.00004
Tl10 -0.00004 -0.00003 0.00013
Tl11 0.00039 0.00009 0.00008
Tl12 -0.00078 0.00001 0.00053
Bi1 0.00041 -0.00003 -0.00019
Bi2 -0.00090 -0.00013 -0.00142
Bi3 0.00035 0.00005 -0.00009
Bi4 0.06538 -0.01258 -0.00686
Bi5 0.00062 0.00004 -0.00015
Bi6 -0.00063 -0.00016 -0.00045
Bi7 0.00031 0.00012 -0.00010
Bi8 -0.00017 0.00012 0.00029
Bi9 -0.00007 -0.00005 -0.00017

Bi4 moved by 0.01473 -0.00286 0.00000; energy -502522.502803
Sb1 -0.00027 0.00000 -0.00007
Sb2 -0.00006 0.00026 -0.00032
Sb3 -0.00005 0.00000 0.00003
Sb4 -0.00027 -0.00006 -0.00001
Sb5 0.00039 0.00001 0.00027
Sb6 0.00124 -0.00023 -0.00064
Sb7 0.00039 0.00001 -0.00001
Sb8 0.00018 0.00001 -0.00001
Sb9 0.00013 -0.00003 0.00005
Sb10 0.00002 -0.00014 -0.00012
Sb11 0.00510 0.00013 -0.00050
Sb12 -0.00030 0.00006 0.00007
Sb13 -0.00056 0.00013 -0.00031
Sb14 -0.00012 0.00002 0.00002
Sb15 -0.00001 0.00005 0.00013
Sb16 0.00082 -0.00014 -0.00011
Sb17 0.00030 -0.00003 0.00007
Sb18 0.00009 0.00001 -0.00003
Sb19 0.00005 -0.00013 0.00000
Sb20 0.00008 -0.00004 0.00005
Sb21 -0.00007 -0.00004 0.00007
Sb22 -0.00017 0.00009 0.00002
Sb23 -0.00460 0.00079 0.00085
Sb24 -0.00017 0.00001 0.00007
Sb25 -0.00010 0.00015 -0.00011
Sb26 0.00085 -0.00011 0.00049
Sb27 0.00025 -0.00002 0.00004
Sb28 0.00007 -0.00005 -0.00009
Sb29 0.00021 0.00001 0.00000
Sb30 0.00024 0.00011 0.00013
Sb31 0.00414 0.00014 -0.00171
Sb32 -0.00039 -0.00002 0.00022
Sb33 -0.00011 0.00016 -0.00002
Sb34 0.00602 -0.00042 0.00385
Sb35 0.03035 -0.00120 0.02418
Sb36 -0.00110 -0.00003 0.00018
Sb37 0.02116 -0.00928 -0.02206
Sb38 -0.00007 0.00008 0.00008
Sb39 0.00514 -0.00168 -0.00487
Tl1 0.00061 -0.00062 -0.00568
Tl2 -0.00020 0.00020 0.00028
Tl3 -0.00003 -0.00024 -0.00016
Tl4 -0.00009 -0.00019 -0.00038
Tl5 -0.00048 0.00004 0.00036
Tl6 -0.00028 0.00009 -0.00055
Tl7 -0.00003 0.00002 0.00004
Tl8 0.00020 0.00011 0.00000
Tl9 0.00029 -0.00014 -0.00004
Tl10 0.00034 -0.00002 -0.00038
Tl11 -0.00030 0.00011 -0.00031
Tl12 -0.00022 0.00008 -0.00042
Bi1 -0.00081 0.00012 0.00002
Bi2 0.00054 -0.00010 0.00127
Bi3 -0.00061 0.00002 -0.00003
Bi4 -0.06697 0.01198 0.00476
Bi5 -0.00028 0.00014 0.00039
Bi6 0.00046 -0.00037 0.00030
Bi7 -0.00002 0.00019 0.00055
Bi8 -0.00065 0.00005 0.00016
Bi9 -0.00027 -0.00006 -0.00008

Bi4 moved by -0.00180 0.00083 -0.01487; energy -502522.502725
Sb1 -0.00009 -0.00003 -0.00009
Sb2 -0.00014 -0.00008 0.00128
Sb3 -0.00002 -0.00005 0.00009
Sb4 -0.00016 0.00000 0.00000
Sb5 0.00043 0.00002 0.00012
Sb6 -0.00007 0.00012 -0.00088
Sb7 0.00011 0.00005 -0.00003
Sb8 0.00013 0.00006 -0.00008
Sb9 0.00011 -0.00002 -0.00001
Sb10 0.00016 -0.00016 0.00014
Sb11 0.00321 0.00003 0.00733
Sb12 -0.00016 -0.00005 0.00020
Sb13 0.00068 0.00005 0.00162
Sb14 -0.00002 0.00004 0.00005
Sb15 -0.00011 0.00006 0.00009
Sb16 0.00033 0.00003 -0.00029
Sb17 -0.00003 0.00005 -0.00012
Sb18 -0.00003 0.00001 -0.00001
Sb19 0.00003 -0.00009 0.00000
Sb20 -0.00005 -0.00002 0.00016
Sb21 -0.00007 -0.00006 0.00016
Sb22 0.00008 -0.00008 0.00058
Sb23 -0.00026 -0.00017 0.00230
Sb24 -0.00006 -0.00001 0.00000
Sb25 -0.00009 0.00006 -0.00008
Sb26 0.00000 0.00002 -0.00075
Sb27 0.00024 0.00009 -0.00021
Sb28 -0.00002 0.00003 -0.00006
Sb29 0.00011 0.00001 0.00005
Sb30 0.00019 0.00015 0.00026
Sb31 0.00300 -0.00008 0.00741
Sb32 -0.00259 0.00001 -0.00458
Sb33 0.00011 0.00014 -0.00006
Sb34 -0.00245 0.00006 -0.00261
Sb35 -0.02652 0.00026 -0.03078
Sb36 -0.00076 -0.00004 -0.00089
Sb37 0.01868 0.00285 -0.04842
Sb38 -0.00030 0.00001 -0.00027
Sb39 0.00251 0.00046 -0.00547
Tl1 0.00354 0.00022 -0.00300
Tl2 -0.00006 0.00002 -0.00025
Tl3 -0.00034 -0.00017 -0.00009
Tl4 0.00037 -0.00015 -0.00007
Tl5 0.00062 -0.00001 0.00119
Tl6 -0.00017 0.00014 -0.00045
Tl7 0.00008 -0.00007 0.00003
Tl8 0.00027 0.00011 0.00024
Tl9 0.00025 -0.00018 0.00003
Tl10 0.00043 0.00000 -0.00004
Tl11 0.00054 0.00013 0.00051
Tl12 -0.00054 0.00001 -0.00009
Bi1 -0.00043 -0.00004 0.00000
Bi2 -0.00138 -0.00012 -0.00069
Bi3 -0.00019 -0.00004 0.00023
Bi4 0.00203 -0.00352 0.07565
Bi5 -0.00014 0.00005 0.00120
Bi6 -0.00045 -0.00028 -0.00101
Bi7 0.00008 0.00019 0.00059
Bi8 -0.00043 0.00007 0.00031
Bi9 -0.00018 -0.00006 -0.00044

Bi4 moved by 0.00180 -0.00083 0.01487; energy -502522.502758
Sb1 -0.00003 -0.00001 0.00006
Sb2 0.00032 0.00011 -0.00137
Sb3 -0.00002 0.00000 -0.00012
Sb4 -0.00010 -0.00002 -0.00008
Sb5 0.00022 0.00001 0.00018
Sb6 0.00038 -0.00021 0.00079
Sb7 0.00012 -0.00003 0.00011
Sb8 -0.00012 0.00001 0.00011
Sb9 -0.00005 -0.00002 -0.00001
Sb10 -0.00010 -0.00015 -0.00007
Sb11 -0.00345 -0.00004 -0.00742
Sb12 -0.00004 0.00005 -0.00017
Sb13 -0.00067 -0.00001 -0.00160
Sb14 0.00003 0.00001 0.00006
Sb15 0.00002 0.00003 0.00017
Sb16 -0.00004 -0.00009 0.00032
Sb17 0.00007 -0.00004 0.00033
Sb18 0.00013 0.00003 -0.00004
Sb19 0.00005 -0.00010 -0.00003
Sb20 0.00005 -0.00002 -0.00018
Sb21 0.00002 0.00001 -0.00021
Sb22 -0.00017 0.00008 -0.00064
Sb23 0.00037 0.00030 -0.00220
Sb24 -0.00005 0.00003 -0.00001
Sb25 -0.00007 0.00013 -0.00011
Sb26 0.00022 -0.00007 0.00082
Sb27 -0.00008 -0.00006 0.00027
Sb28 -0.00003 -0.00007 0.00005
Sb29 0.00014 0.00000 0.00010
Sb30 0.00024 0.00013 0.00008
Sb31 -0.00283 0.00002 -0.00689
Sb32 0.00261 0.00000 0.00430
Sb33 -0.00012 0.00019 -0.00004
Sb34 0.00230 -0.00016 0.00275
Sb35 0.02747 -0.00026 0.03140
Sb36 0.00055 -0.00003 0.00079
Sb37 -0.01952 -0.00297 0.04949
Sb38 -0.00001 0.00007 0.00021
Sb39 -0.00259 -0.00042 0.00551
Tl1 -0.00273 -0.00007 0.00291
Tl2 0.00037 0.00012 -0.00002
Tl3 0.00018 -0.00026 -0.00023
Tl4 -0.00066 -0.00020 -0.00033
Tl5 -0.00055 0.00010 -0.00097
Tl6 0.00013 0.00006 0.00002
Tl7 -0.00017 0.00000 0.00010
Tl8 0.00016 0.00014 -0.00014
Tl9 0.00017 -0.00018 -0.00004
Tl10 -0.00013 -0.00005 -0.00022
Tl11 -0.00045 0.00007 -0.00075
Tl12 -0.00045 0.00008 0.00020
Bi1 0.00004 0.00013 -0.00017
Bi2 0.00100 -0.00012 0.00055
Bi3 -0.00008 0.00011 -0.00036
Bi4 -0.00242 0.00364 -0.07735
Bi5 0.00050 0.00013 -0.00090
Bi6 0.00025 -0.00027 0.00081
Bi7 0.00021 0.00012 -0.00014
Bi8 -0.00040 0.00009 0.00014
Bi9 -0.00016 -0.00006 0.00019

Bi5 moved by 0.00000 -0.01500 0.00000; energy -502522.502896
Sb1 -0.00009 -0.00004 0.00000
Sb2 0.00009 0.00002 -0.00005
Sb3 0.00002 -0.00004 -0.00001
Sb4 -0.00017 -0.00003 -0.00011
Sb5 0.00035 -0.00146 -0.00002
Sb6 0.00016 0.00006 -0.00001
Sb7 0.00013 0.00003 0.00004
Sb8 0.00001 0.00005 0.00002
Sb9 0.00004 -0.00008 0.00003
Sb10 0.00004 -0.00007 0.00007
Sb11 -0.00009 -0.00008 -0.00017
Sb12 -0.00005 0.00002 0.00002
Sb13 0.00000 0.00006 0.00007
Sb14 -0.00004 -0.00001 0.00007
Sb15 -0.00006 0.00004 0.00010
Sb16 0.00011 -0.00008 -0.00002
Sb17 -0.00002 0.00001 0.00011
Sb18 0.00006 0.00003 -0.00005
Sb19 0.00007 -0.00001 -0.00004
Sb20 -0.00009 -0.00006 -0.00003
Sb21 -0.00005 -0.00006 -0.00005
Sb22 -0.00008 -0.00001 -0.00005
Sb23 0.00003 -0.00017 -0.00001
Sb24 -0.00006 0.00000 -0.00003
Sb25 -0.00006 0.00005 -0.00001
Sb26 0.00014 0.00002 0.00002
Sb27 0.00009 0.00003 0.00003
Sb28 -0.00003 -0.00002 0.00002
Sb29 0.00009 0.00002 0.00007
Sb30 0.00031 0.00017 0.00017
Sb31 0.00008 0.00056 0.00028
Sb32 -0.00002 -0.00069 -0.00013
Sb33 0.00006 0.00011 -0.00002
Sb34 -0.00002 0.00012 0.00009
Sb35 -0.00013 0.00015 -0.00011
Sb36 -0.00014 -0.00003 -0.00006
Sb37 -0.00001 -0.00010 0.00017
Sb38 -0.00020 -0.00004 0.00002
Sb39 -0.00004 0.00010 0.00007
Tl1 0.00031 0.00041 -0.00017
Tl2 0.00020 -0.00202 0.00014
Tl3 -0.00017 0.00021 -0.00003
Tl4 -0.00012 -0.00120 -0.00012
Tl5 -0.00005 0.00112 0.00017
Tl6 0.00001 -0.00006 -0.00022
Tl7 -0.00003 0.00039 0.00001
Tl8 0.00022 -0.00032 0.00013
Tl9 0.00022 -0.00020 0.00007
Tl10 0.00013 -0.00013 -0.00007
Tl11 -0.00001 -0.00727 -0.00015
Tl12 -0.00057 -0.00001 0.00012
Bi1 -0.00019 0.00000 -0.00007
Bi2 -0.00010 -0.00051 -0.00025
Bi3 -0.00010 0.00002 -0.00010
Bi4 0.00000 0.00012 -0.00007
Bi5 0.00057 0.05459 0.00073
Bi6 -0.00030 -0.04217 -0.00071
Bi7 0.00020 -0.00048 0.00020
Bi8 -0.00049 -0.00105 0.00018
Bi9 -0.00017 -0.00002 -0.00028

Bi5 moved by 0.00000 0.01500 0.00000; energy -502522.502915
Sb1 -0.00004 0.00000 -0.00003
Sb2 0.00010 0.00001 -0.00005
Sb3 -0.00005 -0.00002 -0.00002
Sb4 -0.00008 0.00001 0.00003
Sb5 0.00030 0.00150 0.00029
Sb6 0.00013 -0.00014 -0.00005
Sb7 0.00009 -0.00002 0.00004
Sb8 0.00001 0.00002 0.00001
Sb9 0.00002 0.00003 -0.00005
Sb10 0.00002 -0.00025 0.00000
Sb11 -0.00012 0.00007 0.00008
Sb12 -0.00015 -0.00002 0.00001
Sb13 -0.00001 -0.00001 -0.00006
Sb14 0.00004 0.00006 0.00005
Sb15 -0.00004 0.00004 0.00017
Sb16 0.00017 0.00001 0.00005
Sb17 0.00006 0.00000 0.00010
Sb18 0.00004 0.00001 0.00000
Sb19 0.00001 -0.00017 0.00001
Sb20 0.00008 0.00001 0.00001
Sb21 0.00000 0.00001 0.00000
Sb22 -0.00001 0.00001 -0.00003
Sb23 0.00009 0.00030 0.00003
Sb24 -0.00005 0.00001 0.00002
Sb25 -0.00010 0.00014 -0.00017
Sb26 0.00010 -0.00006 0.00005
Sb27 0.00008 0.00000 0.00003
Sb28 -0.00002 -0.00003 -0.00003
Sb29 0.00016 -0.00002 0.00008
Sb30 0.00012 0.00011 0.00016
Sb31 0.00003 -0.00062 0.00022
Sb32 0.00004 0.00071 -0.00016
Sb33 -0.00007 0.00021 -0.00008
Sb34 -0.00006 -0.00021 0.00010
Sb35 -0.00014 -0.00015 -0.00002
Sb36 -0.00009 -0.00004 -0.00010
Sb37 0.00002 0.00018 0.00004
Sb38 -0.00010 0.00012 -0.00007
Sb39 -0.00009 -0.00007 0.00011
Tl1 0.00044 -0.00028 0.00002
Tl2 0.00022 0.00216 -0.00046
Tl3 0.00002 -0.00064 -0.00030
Tl4 -0.00012 0.00085 -0.00025
Tl5 0.00019 -0.00104 0.00006
Tl6 -0.00007 0.00026 -0.00018
Tl7 -0.00007 -0.00046 0.00013
Tl8 0.00022 0.00058 0.00001
Tl9 0.00020 -0.00016 -0.00007
Tl10 0.00017 0.00008 -0.00018
Tl11 -0.00027 0.00747 0.00009
Tl12 -0.00045 0.00010 0.00000
Bi1 -0.00021 0.00009 -0.00011
Bi2 -0.00028 0.00028 0.00007
Bi3 -0.00016 0.00006 -0.00003
Bi4 0.00004 -0.00019 -0.00001
Bi5 0.00045 -0.05441 0.00151
Bi6 -0.00039 0.04161 -0.00157
Bi7 0.00007 0.00080 0.00024
Bi8 -0.00032 0.00121 0.00026
Bi9 -0.00017 -0.00010 0.00003

Bi5 moved by -0.01473 0.00286 0.00000; energy -502522.503095
Sb1 -0.00004 -0.00001 -0.00001
Sb2 0.00006 0.00004 -0.00014
Sb3 -0.00005 -0.00003 0.00003
Sb4 -0.00024 -0.00003 -0.00003
Sb5 0.00108 0.00016 0.00065
Sb6 0.00022 -0.00006 -0.00003
Sb7 0.00015 0.00000 0.00008
Sb8 0.00001 0.00004 -0.00002
Sb9 0.00015 -0.00003 -0.00003
Sb10 0.00012 -0.00018 0.00010
Sb11 -0.00127 -0.00005 -0.00062
Sb12 -0.00011 -0.00003 0.00002
Sb13 -0.00011 -0.00001 -0.00002
Sb14 -0.00012 0.00001 -0.00001
Sb15 -0.00008 0.00005 0.00012
Sb16 0.00007 0.00000 0.00011
Sb17 0.00003 0.00002 0.00007
Sb18 0.00016 0.00002 -0.00002
Sb19 0.00008 -0.00009 0.00000
Sb20 0.00013 -0.00002 0.00007
Sb21 -0.00008 -0.00006 -0.00001
Sb22 -0.00003 0.00000 0.00012
Sb23 0.00028 0.00009 0.00013
Sb24 -0.00006 -0.00001 0.00000
Sb25 -0.00017 0.00006 -0.00010
Sb26 -0.00002 0.00000 -0.00011
Sb27 0.00005 0.00005 0.00005
Sb28 0.00001 0.00001 0.00001
Sb29 0.00017 0.00004 0.00010
Sb30 0.00034 0.00018 0.00028
Sb31 -0.00091 -0.00012 0.00076
Sb32 0.00023 0.00013 -0.00029
Sb33 -0.00012 0.00015 -0.00023
Sb34 -0.00040 -0.00003 0.00012
Sb35 -0.00042 -0.00001 0.00045
Sb36 0.00011 -0.00002 -0.00024
Sb37 0.00016 0.00003 0.00029
Sb38 -0.00021 0.00004 -0.00006
Sb39 -0.00007 0.00001 0.00008
Tl1 -0.01005 -0.00013 -0.00433
Tl2 -0.00285 0.00045 0.00420
Tl3 0.00057 -0.00030 -0.00037
Tl4 -0.00272 -0.00012 -0.00351
Tl5 0.00129 -0.00027 0.00170
Tl6 0.00058 0.00013 -0.00133
Tl7 -0.00009 -0.00013 0.00050
Tl8 -0.00058 0.00025 -0.00033
Tl9 -0.00047 -0.00010 0.00003
Tl10 -0.00052 0.00001 0.00000
Tl11 -0.01516 0.00181 0.00700
Tl12 -0.00078 0.00007 -0.00102
Bi1 -0.00013 0.00005 -0.00020
Bi2 -0.00312 -0.00006 -0.00038
Bi3 -0.00026 0.00003 -0.00009
Bi4 0.00048 -0.00004 -0.00039
Bi5 0.03749 -0.01036 0.01140
Bi6 -0.00178 0.00766 -0.01507
Bi7 0.00045 0.00032 -0.00062
Bi8 -0.00110 0.00042 0.00125
Bi9 -0.00036 -0.00005 -0.00011

Bi5 moved by 0.01473 -0.00286 0.00000; energy -502522.502955
Sb1 -0.00008 -0.00004 -0.00002
Sb2 0.00012 -0.00001 0.00004
Sb3 0.00001 -0.00003 -0.00006
Sb4 -0.00002 0.00001 -0.00005
Sb5 -0.00046 -0.00014 -0.00036
Sb6 0.00007 -0.00003 -0.00003
Sb7 0.00007 0.00001 0.00000
Sb8 0.00001 0.00002 0.00004
Sb9 -0.00010 -0.00001 0.00001
Sb10 -0.00006 -0.00014 -0.00003
Sb11 0.00105 0.00003 0.00051
Sb12 -0.00009 0.00004 0.00001
Sb13 0.00011 0.00006 0.00003
Sb14 0.00013 0.00005 0.00012
Sb15 -0.00001 0.00003 0.00015
Sb16 0.00021 -0.00006 -0.00009
Sb17 0.00001 -0.00001 0.00014
Sb18 -0.00005 0.00001 -0.00003
Sb19 0.00000 -0.00010 -0.00003
Sb20 -0.00013 -0.00003 -0.00010
Sb21 0.00003 0.00002 -0.00004
Sb22 -0.00006 0.00000 -0.00021
Sb23 -0.00016 0.00004 -0.00010
Sb24 -0.00005 0.00003 0.00000
Sb25 0.00002 0.00012 -0.00008
Sb26 0.00026 -0.00004 0.00018
Sb27 0.00011 -0.00002 0.00002
Sb28 -0.00006 -0.00005 -0.00002
Sb29 0.00008 -0.00003 0.00005
Sb30 0.00009 0.00010 0.00005
Sb31 0.00102 0.00005 -0.00022
Sb32 -0.00022 -0.00010 0.00000
Sb33 0.00011 0.00017 0.00013
Sb34 0.00033 -0.00007 0.00007
Sb35 0.00012 0.00001 -0.00057
Sb36 -0.00035 -0.00005 0.00008
Sb37 -0.00014 0.00005 -0.00008
Sb38 -0.00011 0.00004 0.00001
Sb39 -0.00007 0.00002 0.00009
Tl1 0.01143 0.00029 0.00442
Tl2 0.00331 -0.00034 -0.00460
Tl3 -0.00073 -0.00013 0.00006
Tl4 0.00229 -0.00024 0.00298
Tl5 -0.00123 0.00036 -0.00152
Tl6 -0.00063 0.00007 0.00093
Tl7 0.00000 0.00006 -0.00037
Tl8 0.00104 0.00000 0.00048
Tl9 0.00089 -0.00025 -0.00005
Tl10 0.00081 -0.00006 -0.00025
Tl11 0.01475 -0.00144 -0.00704
Tl12 -0.00025 0.00002 0.00113
Bi1 -0.00027 0.00004 0.00002
Bi2 0.00281 -0.00018 0.00034
Bi3 0.00000 0.00005 -0.00003
Bi4 -0.00044 -0.00003 0.00034
Bi5 -0.03739 0.01027 -0.01139
Bi6 0.00172 -0.00808 0.01483
Bi7 -0.00017 -0.00001 0.00105
Bi8 0.00029 -0.00026 -0.00080
Bi9 0.00002 -0.00007 -0.00014

Bi5 moved by -0.00180 0.00083 -0.01487; energy -502522.502752
Sb1 -0.00009 -0.00001 0.00004
Sb2 -0.00003 0.00005 -0.00022
Sb3 -0.00005 -0.00004 0.00000
Sb4 -0.00023 -0.00007 0.00000
Sb5 -0.00031 0.00007 -0.00142
Sb6 0.00012 -0.00003 0.00004
Sb7 0.00018 -0.00002 0.00002
Sb8 -0.00005 0.00002 -0.00001
Sb9 0.00008 -0.00002 -0.00016
Sb10 0.00012 -0.00013 0.00002
Sb11 -0.00023 -0.00002 -0.00070
Sb12 -0.00009 0.00003 0.00005
Sb13 0.00005 0.00001 0.00013
Sb14 -0.00004 0.00005 0.00012
Sb15 -0.00011 0.00005 0.00024
Sb16 0.00005 -0.00004 0.00000
Sb17 -0.00008 -0.00002 0.00011
Sb18 0.00010 0.00001 -0.00010
Sb19 0.00002 -0.00014 -0.00004
Sb20 -0.00005 -0.00001 0.00000
Sb21 -0.00001 0.00000 -0.00005
Sb22 -0.00003 -0.00001 -0.00008
Sb23 -0.00006 0.00009 -0.00038
Sb24 -0.00003 -0.00003 0.00002
Sb25 -0.00009 0.00011 -0.00005
Sb26 0.00017 -0.00001 -0.00003
Sb27 0.00007 0.00000 0.00002
Sb28 0.00001 -0.00003 -0.00002
Sb29 0.00019 0.00008 0.00008
Sb30 0.00026 0.00016 0.00019
Sb31 0.00099 -0.00009 -0.00026
Sb32 -0.00024 0.00010 -0.00150
Sb33 -0.00015 0.00012 -0.00013
Sb34 0.00011 -0.00012 0.00058
Sb35 -0.00152 0.00000 -0.00050
Sb36 -0.00043 -0.00004 -0.00045
Sb37 0.00091 0.00005 0.00006
Sb38 0.00007 0.00004 -0.00015
Sb39 0.00015 0.00001 0.00021
Tl1 -0.00309 0.00010 -0.00264
Tl2 0.00624 0.00021 -0.00083
Tl3 -0.00012 -0.00026 -0.00037
Tl4 -0.00787 -0.00007 -0.00242
Tl5 -0.00017 0.00003 -0.00123
Tl6 0.00199 0.00008 -0.00239
Tl7 -0.00030 0.00001 0.00012
Tl8 -0.00007 0.00013 -0.00234
Tl9 0.00047 -0.00016 0.00043
Tl10 -0.00052 0.00002 -0.00076
Tl11 -0.00064 0.00046 0.00189
Tl12 -0.00134 -0.00002 0.00033
Bi1 -0.00014 0.00007 -0.00005
Bi2 0.00177 -0.00018 0.00245
Bi3 -0.00018 0.00008 -0.00013
Bi4 -0.00019 -0.00004 0.00099
Bi5 0.01641 -0.00339 0.06607
Bi6 -0.01065 0.00242 -0.05551
Bi7 0.00051 0.00011 0.00031
Bi8 -0.00149 0.00031 0.00057
Bi9 -0.00036 -0.00007 -0.00019

Bi5 moved by 0.00180 -0.00083 0.01487; energy -502522.502874
Sb1 -0.00003 -0.00003 -0.00007
Sb2 0.00022 -0.00002 0.00013
Sb3 0.00001 -0.00002 -0.00003
Sb4 -0.00003 0.00005 -0.00008
Sb5 0.00097 -0.00004 0.00171
Sb6 0.00016 -0.00005 -0.00011
Sb7 0.00004 0.00004 0.00006
Sb8 0.00006 0.00004 0.00004
Sb9 -0.00003 -0.00002 0.00014
Sb10 -0.00007 -0.00018 0.00004
Sb11 0.00002 0.00000 0.00059
Sb12 -0.00009 -0.00003 -0.00002
Sb13 -0.00005 0.00003 -0.00011
Sb14 0.00005 0.00000 0.00000
Sb15 0.00002 0.00003 0.00003
Sb16 0.00022 -0.00002 0.00002
Sb17 0.00012 0.00003 0.00010
Sb18 0.00000 0.00002 0.00005
Sb19 0.00006 -0.00005 0.00002
Sb20 0.00004 -0.00004 -0.00002
Sb21 -0.00004 -0.00005 0.00000
Sb22 -0.00007 0.00001 -0.00001
Sb23 0.00018 0.00004 0.00042
Sb24 -0.00007 0.00004 -0.00002
Sb25 -0.00006 0.00008 -0.00013
Sb26 0.00007 -0.00003 0.00010
Sb27 0.00010 0.00003 0.00004
Sb28 -0.00006 -0.00002 0.00001
Sb29 0.00005 -0.00008 0.00007
Sb30 0.00017 0.00012 0.00013
Sb31 -0.00088 0.00003 0.00077
Sb32 0.00025 -0.00009 0.00124
Sb33 0.00014 0.00020 0.00002
Sb34 -0.00020 0.00003 -0.00040
Sb35 0.00126 0.00001 0.00041
Sb36 0.00020 -0.00003 0.00028
Sb37 -0.00090 0.00003 0.00019
Sb38 -0.00037 0.00003 0.00011
Sb39 -0.00029 0.00002 -0.00004
Tl1 0.00400 0.00003 0.00248
Tl2 -0.00587 -0.00005 0.00066
Tl3 -0.00004 -0.00017 0.00003
Tl4 0.00754 -0.00028 0.00198
Tl5 0.00023 0.00005 0.00144
Tl6 -0.00202 0.00012 0.00197
Tl7 0.00021 -0.00009 0.00000
Tl8 0.00052 0.00013 0.00248
Tl9 -0.00006 -0.00020 -0.00043
Tl10 0.00081 -0.00007 0.00051
Tl11 0.00087 -0.00028 -0.00221
Tl12 0.00030 0.00011 -0.00021
Bi1 -0.00026 0.00003 -0.00012
Bi2 -0.00221 -0.00005 -0.00262
Bi3 -0.00008 0.00000 0.00000
Bi4 0.00024 -0.00003 -0.00109
Bi5 -0.01564 0.00335 -0.06387
Bi6 0.00983 -0.00273 0.05338
Bi7 -0.00025 0.00019 0.00014
Bi8 0.00069 -0.00014 -0.00013
Bi9 0.00001 -0.00004 -0.00006

Bi6 moved by 0.00000 -0.01500 0.00000; energy -502522.502926
Sb1 -0.00005 -0.00001 -0.00006
Sb2 0.00012 -0.00010 -0.00005
Sb3 -0.00001 -0.00004 0.00002
Sb4 -0.00009 -0.00001 -0.00001
Sb5 0.00041 0.00107 0.00009
Sb6 0.00009 -0.00012 -0.00006
Sb7 0.00008 -0.00002 0.00004
Sb8 0.00004 0.00000 0.00001
Sb9 0.00006 0.00003 -0.00004
Sb10 -0.00001 -0.00022 0.00003
Sb11 -0.00011 -0.00029 -0.00001
Sb12 -0.00010 -0.00002 0.00003
Sb13 0.00001 0.00002 0.00000
Sb14 0.00003 0.00007 0.00005
Sb15 -0.00004 0.00004 0.00018
Sb16 0.00013 -0.00002 0.00002
Sb17 -0.00001 0.00000 0.00008
Sb18 0.00001 0.00000 -0.00002
Sb19 0.00000 -0.00017 -0.00001
Sb20 0.00006 0.00008 -0.00002
Sb21 0.00002 -0.00001 0.00003
Sb22 -0.00001 -0.00002 -0.00001
Sb23 0.00004 0.00007 0.00000
Sb24 -0.00006 0.00001 0.00001
Sb25 -0.00005 0.00015 -0.00012
Sb26 0.00015 -0.00002 0.00006
Sb27 0.00009 0.00000 0.00001
Sb28 -0.00006 -0.00001 -0.00004
Sb29 0.00010 0.00000 0.00007
Sb30 0.00014 0.00004 0.00013
Sb31 0.00010 -0.00047 0.00024
Sb32 0.00001 -0.00014 -0.00016
Sb33 -0.00005 0.00015 -0.00006
Sb34 -0.00004 -0.00015 0.00010
Sb35 -0.00012 0.00009 -0.00003
Sb36 -0.00013 0.00000 -0.00013
Sb37 -0.00002 0.00013 0.00010
Sb38 -0.00011 0.00019 -0.00009
Sb39 -0.00008 -0.00013 0.00005
Tl1 0.00043 -0.00052 -0.00001
Tl2 0.00026 0.00080 -0.00024
Tl3 -0.00009 -0.00062 -0.00020
Tl4 -0.00055 -0.00532 -0.00022
Tl5 0.00009 0.00057 0.00014
Tl6 -0.00005 0.00021 -0.00020
Tl7 -0.00003 -0.00049 0.00010
Tl8 0.00019 -0.00241 0.00011
Tl9 0.00021 0.00000 0.00002
Tl10 0.00015 0.00042 -0.00016
Tl11 0.00016 -0.00093 -0.00003
Tl12 -0.00055 0.00034 -0.00005
Bi1 -0.00019 0.00003 -0.00011
Bi2 -0.00021 -0.00164 0.00009
Bi3 -0.00015 0.00004 -0.00004
Bi4 0.00006 -0.00044 -0.00007
Bi5 0.00029 -0.04179 0.00146
Bi6 -0.00013 0.05116 -0.00149
Bi7 0.00013 0.00035 0.00016
Bi8 -0.00040 0.00010 0.00029
Bi9 -0.00017 -0.00010 0.00001

Bi6 moved by 0.00000 0.01500 0.00000; energy -502522.502930
Sb1 -0.00008 -0.00004 0.00003
Sb2 0.00006 0.00013 -0.00006
Sb3 -0.00002 -0.00002 -0.00005
Sb4 -0.00017 -0.00001 -0.00007
Sb5 0.00021 -0.00104 0.00019
Sb6 0.00020 0.00004 0.00000
Sb7 0.00015 0.00003 0.00004
Sb8 -0.00002 0.00006 0.00001
Sb9 -0.00001 -0.00007 0.00002
Sb10 0.00006 -0.00010 0.00004
Sb11 -0.00009 0.00027 -0.00009
Sb12 -0.00010 0.00002 0.00000
Sb13 -0.00002 0.00003 0.00001
Sb14 -0.00002 -0.00002 0.00007
Sb15 -0.00005 0.00004 0.00009
Sb16 0.00015 -0.00004 0.00000
Sb17 0.00004 0.00001 0.00013
Sb18 0.00009 0.00004 -0.00003
Sb19 0.00008 -0.00002 -0.00001
Sb20 -0.00006 -0.00012 -0.00001
Sb21 -0.00007 -0.00004 -0.00008
Sb22 -0.00009 0.00002 -0.00008
Sb23 0.00007 0.00005 0.00003
Sb24 -0.00005 0.00001 -0.00001
Sb25 -0.00010 0.00004 -0.00006
Sb26 0.00009 -0.00002 0.00001
Sb27 0.00008 0.00003 0.00005
Sb28 0.00001 -0.00003 0.00003
Sb29 0.00015 0.00000 0.00008
Sb30 0.00030 0.00024 0.00020
Sb31 0.00002 0.00040 0.00027
Sb32 0.00000 0.00016 -0.00011
Sb33 0.00003 0.00017 -0.00004
Sb34 -0.00003 0.00005 0.00009
Sb35 -0.00018 -0.00009 -0.00010
Sb36 -0.00010 -0.00008 -0.00003
Sb37 0.00002 -0.00005 0.00012
Sb38 -0.00019 -0.00011 0.00003
Sb39 -0.00005 0.00016 0.00012
Tl1 0.00032 0.00065 -0.00015
Tl2 0.00002 -0.00065 -0.00003
Tl3 -0.00007 0.00019 -0.00011
Tl4 -0.00009 0.00496 -0.00013
Tl5 0.00000 -0.00049 0.00007
Tl6 0.00001 -0.00001 -0.00024
Tl7 -0.00007 0.00042 0.00004
Tl8 0.00026 0.00266 -0.00011
Tl9 0.00021 -0.00036 -0.00003
Tl10 0.00017 -0.00047 -0.00011
Tl11 0.00001 0.00113 -0.00025
Tl12 -0.00047 -0.00025 0.00017
Bi1 -0.00021 0.00006 -0.00006
Bi2 -0.00020 0.00141 -0.00025
Bi3 -0.00011 0.00003 -0.00009
Bi4 0.00000 0.00037 0.00000
Bi5 0.00050 0.04198 0.00087
Bi6 -0.00020 -0.05171 -0.00062
Bi7 0.00014 -0.00004 0.00029
Bi8 -0.00041 0.00006 0.00014
Bi9 -0.00017 -0.00001 -0.00026

Bi6 moved by -0.01473 0.00286 0.00000; energy -502522.502998
Sb1 -0.00003 0.00000 0.00006
Sb2 0.00008 0.00003 -0.00002
Sb3 -0.00009 -0.00005 -0.00002
Sb4 -0.00008 0.00004 0.00010
Sb5 0.00082 0.00011 0.00072
Sb6 0.00008 -0.00002 -0.00002
Sb7 0.00022 0.00000 0.00000
Sb8 -0.00007 0.00007 -0.00009
Sb9 -0.00003 -0.00004 -0.00015
Sb10 0.00023 -0.00013 0.00008
Sb11 -0.00032 0.00011 0.00028
Sb12 -0.00005 -0.00004 0.00004
Sb13 0.00009 0.00003 0.00006
Sb14 0.00003 0.00006 0.00015
Sb15 -0.00008 0.00006 0.00011
Sb16 0.00012 -0.00001 0.00001
Sb17 -0.00003 0.00004 0.00009
Sb18 0.00003 -0.00001 0.00002
Sb19 -0.00003 -0.00008 -0.00010
Sb20 -0.00017 -0.00009 0.00002
Sb21 -0.00016 -0.00005 -0.00004
Sb22 -0.00023 -0.00003 -0.00012
Sb23 -0.00017 0.00002 -0.00002
Sb24 0.00002 -0.00002 0.00008
Sb25 -0.00004 0.00008 0.00000
Sb26 0.00015 -0.00003 0.00002
Sb27 0.00007 0.00003 0.00001
Sb28 0.00005 0.00002 -0.00002
Sb29 0.00024 -0.00002 0.00014
Sb30 0.00014 0.00014 0.00010
Sb31 0.00018 0.00012 0.00133
Sb32 0.00085 0.00009 -0.00016
Sb33 -0.00002 0.00011 -0.00006
Sb34 -0.00040 -0.00009 0.00023
Sb35 -0.00025 -0.00006 -0.00045
Sb36 -0.00001 -0.00004 0.00010
Sb37 -0.00066 0.00002 0.00070
Sb38 -0.00048 0.00001 -0.00008
Sb39 -0.00021 0.00007 -0.00022
Tl1 -0.00040 0.00022 -0.00076
Tl2 -0.01090 0.00013 -0.00456
Tl3 -0.00072 -0.00009 -0.00051
Tl4 -0.01063 0.00080 0.00160
Tl5 0.00096 -0.00009 0.00079
Tl6 -0.00255 0.00009 0.00237
Tl7 0.00026 -0.00002 -0.00044
Tl8 0.00034 0.00059 -0.00271
Tl9 0.00041 -0.00030 -0.00008
Tl10 -0.00034 -0.00016 0.00045
Tl11 -0.00019 0.00029 0.00051
Tl12 -0.00057 -0.00001 -0.00035
Bi1 -0.00024 0.00005 0.00005
Bi2 -0.00228 0.00014 -0.00106
Bi3 -0.00008 0.00003 -0.00014
Bi4 -0.00052 0.00003 -0.00031
Bi5 -0.00159 0.00802 -0.00984
Bi6 0.02924 -0.00999 0.01157
Bi7 0.00007 0.00003 0.00091
Bi8 -0.00007 -0.00019 -0.00009
Bi9 0.00003 0.00000 -0.00032

Bi6 moved by 0.01473 -0.00286 0.00000; energy -502522.503172
Sb1 -0.00010 -0.00004 -0.00010
Sb2 0.00011 -0.00001 -0.00008
Sb3 0.00005 -0.00001 -0.00001
Sb4 -0.00018 -0.00006 -0.00018
Sb5 -0.00016 -0.00009 -0.00045
Sb6 0.00021 -0.00006 -0.00005
Sb7 0.00000 0.00001 0.00008
Sb8 0.00009 -0.00001 0.00011
Sb9 0.00009 0.00000 0.00013
Sb10 -0.00017 -0.00018 -0.00002
Sb11 0.00011 -0.00012 -0.00038
Sb12 -0.00014 0.00004 -0.00001
Sb13 -0.00011 0.00001 -0.00005
Sb14 -0.00002 -0.00001 -0.00004
Sb15 -0.00001 0.00002 0.00016
Sb16 0.00016 -0.00005 0.00001
Sb17 0.00007 -0.00002 0.00012
Sb18 0.00007 0.00004 -0.00007
Sb19 0.00010 -0.00011 0.00007
Sb20 0.00017 0.00004 -0.00005
Sb21 0.00011 0.00001 -0.00001
Sb22 0.00014 0.00002 0.00004
Sb23 0.00028 0.00010 0.00004
Sb24 -0.00013 0.00003 -0.00008
Sb25 -0.00011 0.00011 -0.00018
Sb26 0.00009 -0.00002 0.00006
Sb27 0.00010 0.00000 0.00005
Sb28 -0.00009 -0.00006 0.00001
Sb29 0.00001 0.00002 0.00001
Sb30 0.00028 0.00015 0.00024
Sb31 -0.00008 -0.00018 -0.00083
Sb32 -0.00084 -0.00007 -0.00012
Sb33 0.00000 0.00021 -0.00003
Sb34 0.00033 -0.00001 -0.00005
Sb35 -0.00004 0.00005 0.00034
Sb36 -0.00022 -0.00003 -0.00027
Sb37 0.00068 0.00005 -0.00049
Sb38 0.00017 0.00007 0.00002
Sb39 0.00008 -0.00004 0.00041
Tl1 0.00118 -0.00009 0.00063
Tl2 0.01189 0.00004 0.00460
Tl3 0.00056 -0.00034 0.00020
Tl4 0.00985 -0.00103 -0.00191
Tl5 -0.00088 0.00017 -0.00056
Tl6 0.00261 0.00011 -0.00292
Tl7 -0.00035 -0.00004 0.00057
Tl8 0.00011 -0.00031 0.00285
Tl9 0.00001 -0.00006 0.00007
Tl10 0.00064 0.00010 -0.00068
Tl11 0.00029 -0.00009 -0.00071
Tl12 -0.00040 0.00010 0.00044
Bi1 -0.00016 0.00004 -0.00023
Bi2 0.00189 -0.00036 0.00086
Bi3 -0.00019 0.00005 0.00002
Bi4 0.00058 -0.00010 0.00024
Bi5 0.00185 -0.00803 0.01007
Bi6 -0.02971 0.00951 -0.01204
Bi7 0.00023 0.00028 -0.00047
Bi8 -0.00074 0.00034 0.00055
Bi9 -0.00038 -0.00011 0.00007

Bi6 moved by -0.00180 0.00083 -0.01487; energy -502522.502833
Sb1 0.00001 0.00000 -0.00009
Sb2 0.00016 -0.00002 -0.00011
Sb3 -0.00004 -0.00002 0.00001
Sb4 -0.00003 0.00006 -0.00007
Sb5 0.00154 -0.00008 -0.00073
Sb6 0.00017 -0.00007 -0.00011
Sb7 0.00007 -0.00002 0.00006
Sb8 0.00001 0.00005 0.00001
Sb9 0.00000 -0.00002 0.00002
Sb10 -0.00009 -0.00022 0.00006
Sb11 -0.00022 0.00009 0.00066
Sb12 -0.00007 0.00000 0.00001
Sb13 -0.00002 0.00004 -0.00006
Sb14 0.00006 0.00004 -0.00002
Sb15 -0.00005 0.00005 0.00011
Sb16 0.00011 0.00001 0.00004
Sb17 0.00002 0.00001 0.00006
Sb18 -0.00002 -0.00001 0.00002
Sb19 0.00004 -0.00010 -0.00005
Sb20 -0.00004 -0.00006 -0.00005
Sb21 -0.00004 -0.00004 -0.00004
Sb22 -0.00003 0.00000 -0.00007
Sb23 0.00004 0.00009 0.00021
Sb24 -0.00004 0.00004 0.00002
Sb25 -0.00002 0.00009 -0.00004
Sb26 0.00011 -0.00003 0.00010
Sb27 0.00004 0.00003 0.00003
Sb28 -0.00002 -0.00003 -0.00002
Sb29 0.00011 -0.00006 0.00000
Sb30 0.00016 0.00014 0.00001
Sb31 0.00050 0.00004 -0.00029
Sb32 0.00003 -0.00003 -0.00070
Sb33 0.00023 0.00025 -0.00004
Sb34 -0.00026 -0.00001 0.00003
Sb35 -0.00004 -0.00004 0.00011
Sb36 -0.00006 -0.00002 -0.00010
Sb37 0.00006 0.00007 0.00070
Sb38 -0.00034 0.00002 0.00025
Sb39 0.00017 -0.00005 -0.00012
Tl1 -0.00228 0.00000 -0.00055
Tl2 -0.00952 -0.00002 -0.00092
Tl3 0.00000 -0.00020 -0.00032
Tl4 0.00532 0.00014 0.00163
Tl5 0.00036 -0.00009 0.00044
Tl6 -0.00026 0.00015 0.00225
Tl7 0.00041 -0.00005 -0.00055
Tl8 -0.00216 0.00030 -0.00468
Tl9 -0.00004 -0.00016 -0.00045
Tl10 -0.00026 -0.00003 0.00080
Tl11 0.00729 0.00021 -0.00590
Tl12 -0.00030 0.00005 0.00012
Bi1 -0.00013 0.00008 -0.00007
Bi2 -0.00076 -0.00004 -0.00006
Bi3 -0.00018 0.00003 -0.00010
Bi4 -0.00043 -0.00006 -0.00094
Bi5 -0.01476 0.00270 -0.05268
Bi6 0.01505 -0.00342 0.06318
Bi7 -0.00025 0.00026 -0.00051
Bi8 0.00067 -0.00001 -0.00080
Bi9 0.00004 -0.00005 0.00029

Bi6 moved by 0.00180 -0.00083 0.01487; energy -502522.502804
Sb1 -0.00013 -0.00005 0.00006
Sb2 0.00004 0.00005 0.00002
Sb3 0.00000 -0.00004 -0.00003
Sb4 -0.00023 -0.00008 -0.00001
Sb5 -0.00089 0.00010 0.00105
Sb6 0.00011 -0.00002 0.00004
Sb7 0.00014 0.00004 0.00002
Sb8 0.00000 0.00001 0.00001
Sb9 0.00006 -0.00003 -0.00004
Sb10 0.00014 -0.00010 0.00000
Sb11 0.00001 -0.00011 -0.00077
Sb12 -0.00012 0.00001 0.00002
Sb13 0.00002 0.00000 0.00007
Sb14 -0.00005 0.00001 0.00014
Sb15 -0.00004 0.00003 0.00016
Sb16 0.00017 -0.00007 -0.00002
Sb17 0.00002 0.00001 0.00014
Sb18 0.00012 0.00004 -0.00007
Sb19 0.00004 -0.00009 0.00003
Sb20 0.00003 0.00001 0.00003
Sb21 -0.00001 0.00000 -0.00001
Sb22 -0.00007 0.00000 -0.00001
Sb23 0.00007 0.00004 -0.00018
Sb24 -0.00006 -0.00002 -0.00003
Sb25 -0.00013 0.00010 -0.00014
Sb26 0.00014 -0.00001 -0.00002
Sb27 0.00012 0.00000 0.00003
Sb28 -0.00003 -0.00002 0.00001
Sb29 0.00014 0.00006 0.00015
Sb30 0.00027 0.00013 0.00032
Sb31 -0.00038 -0.00011 0.00078
Sb32 0.00000 0.00004 0.00045
Sb33 -0.00024 0.00007 -0.00007
Sb34 0.00019 -0.00009 0.00016
Sb35 -0.00026 0.00004 -0.00022
Sb36 -0.00017 -0.00006 -0.00006
Sb37 -0.00004 0.00001 -0.00048
Sb38 0.00005 0.00006 -0.00030
Sb39 -0.00031 0.00007 0.00030
Tl1 0.00302 0.00013 0.00041
Tl2 0.00992 0.00018 0.00064
Tl3 -0.00015 -0.00022 -0.00003
Tl4 -0.00554 -0.00049 -0.00204
Tl5 -0.00029 0.00017 -0.00022
Tl6 0.00023 0.00005 -0.00264
Tl7 -0.00048 -0.00002 0.00068
Tl8 0.00253 -0.00003 0.00465
Tl9 0.00044 -0.00020 0.00045
Tl10 0.00056 -0.00002 -0.00106
Tl11 -0.00728 0.00000 0.00575
Tl12 -0.00072 0.00004 0.00002
Bi1 -0.00026 0.00002 -0.00010
Bi2 0.00039 -0.00020 -0.00009
Bi3 -0.00007 0.00005 -0.00001
Bi4 0.00049 -0.00001 0.00086
Bi5 0.01572 -0.00275 0.05498
Bi6 -0.01587 0.00308 -0.06538
Bi7 0.00051 0.00005 0.00097
Bi8 -0.00148 0.00017 0.00124
Bi9 -0.00039 -0.00006 -0.00055

Bi7 moved by 0.00000 -0.01500 0.00000; energy -502522.502973
Sb1 -0.00011 -0.00002 -0.00003
Sb2 0.00007 0.00002 -0.00003
Sb3 -0.00005 -0.00007 -0.00001
Sb4 -0.00015 -0.00006 -0.00003
Sb5 0.00046 0.00112 0.00029
Sb6 0.00015 -0.00005 -0.00004
Sb7 0.00020 -0.00003 0.00004
Sb8 0.00004 -0.00002 0.00005
Sb9 0.00003 -0.00014 0.00000
Sb10 0.00009 -0.00074 0.00001
Sb11 -0.00007 -0.00027 0.00000
Sb12 -0.00013 0.00000 0.00004
Sb13 -0.00004 -0.00004 -0.00002
Sb14 -0.00002 -0.00001 0.00007
Sb15 -0.00005 -0.00019 0.00011
Sb16 0.00020 -0.00007 0.00000
Sb17 0.00002 -0.00005 0.00006
Sb18 0.00010 -0.00002 0.00000
Sb19 0.00006 -0.00015 -0.00002
Sb20 -0.00003 -0.00003 0.00002
Sb21 -0.00004 -0.00002 -0.00005
Sb22 -0.00005 0.00001 -0.00007
Sb23 0.00003 0.00004 -0.00002
Sb24 -0.00009 0.00000 -0.00001
Sb25 -0.00009 0.00006 -0.00007
Sb26 0.00017 -0.00003 0.00007
Sb27 0.00011 -0.00003 0.00007
Sb28 -0.00001 -0.00007 -0.00006
Sb29 0.00014 -0.00009 0.00007
Sb30 0.00019 -0.00025 0.00019
Sb31 0.00005 -0.00017 0.00025
Sb32 -0.00001 -0.00002 -0.00010
Sb33 -0.00007 -0.00016 -0.00010
Sb34 0.00000 -0.00004 0.00008
Sb35 -0.00017 0.00003 -0.00007
Sb36 -0.00009 -0.00012 -0.00008
Sb37 0.00000 0.00004 0.00008
Sb38 -0.00015 0.00048 -0.00006
Sb39 -0.00007 -0.00001 0.00012
Tl1 0.00040 0.00013 -0.00010
Tl2 0.00017 -0.00031 -0.00018
Tl3 -0.00066 -0.01308 -0.00034
Tl4 -0.00008 0.00044 -0.00021
Tl5 -0.00004 -0.00012 0.00016
Tl6 -0.00007 0.00018 -0.00026
Tl7 0.00003 -0.00017 0.00011
Tl8 0.00025 0.00069 -0.00009
Tl9 0.00036 -0.01241 -0.00006
Tl10 0.00016 -0.01916 0.00035
Tl11 0.00006 0.00012 -0.00003
Tl12 -0.00059 0.00200 0.00000
Bi1 -0.00023 0.00005 -0.00007
Bi2 -0.00012 0.00019 -0.00017
Bi3 -0.00022 0.00003 -0.00002
Bi4 0.00002 0.00008 0.00002
Bi5 0.00022 -0.00055 0.00005
Bi6 -0.00017 -0.00008 0.00005
Bi7 0.00054 0.04404 0.00022
Bi8 -0.00047 0.00067 0.00006
Bi9 -0.00014 -0.00158 -0.00019

Bi7 moved by 0.00000 0.01500 0.00000; energy -502522.502996
Sb1 -0.00002 -0.00003 0.00000
Sb2 0.00012 0.00001 -0.00007
Sb3 0.00001 0.00001 -0.00001
Sb4 -0.00010 0.00004 -0.00004
Sb5 0.00017 -0.00109 0.00001
Sb6 0.00014 -0.00003 -0.00002
Sb7 0.00002 0.00004 0.00005
Sb8 -0.00002 0.00008 -0.00003
Sb9 0.00002 0.00010 -0.00004
Sb10 -0.00004 0.00043 0.00003
Sb11 -0.00014 0.00025 -0.00010
Sb12 -0.00007 0.00000 -0.00001
Sb13 0.00003 0.00008 0.00004
Sb14 0.00003 0.00006 0.00005
Sb15 -0.00004 0.00027 0.00016
Sb16 0.00008 0.00001 0.00002
Sb17 0.00002 0.00007 0.00015
Sb18 0.00001 0.00006 -0.00005
Sb19 0.00002 -0.00004 -0.00001
Sb20 0.00004 -0.00002 -0.00005
Sb21 0.00000 -0.00003 0.00001
Sb22 -0.00004 -0.00001 -0.00002
Sb23 0.00008 0.00009 0.00004
Sb24 -0.00001 0.00001 0.00001
Sb25 -0.00007 0.00013 -0.00011
Sb26 0.00007 -0.00001 0.00000
Sb27 0.00006 0.00006 -0.00001
Sb28 -0.00005 0.00003 0.00005
Sb29 0.00011 0.00009 0.00008
Sb30 0.00022 0.00053 0.00012
Sb31 0.00007 0.00010 0.00028
Sb32 0.00002 0.00004 -0.00017
Sb33 0.00005 0.00048 0.00003
Sb34 -0.00007 -0.00006 0.00011
Sb35 -0.00012 -0.00003 -0.00004
Sb36 -0.00015 0.00005 -0.00008
Sb37 0.00001 0.00004 0.00013
Sb38 -0.00014 -0.00040 0.00002
Sb39 -0.00006 0.00004 0.00006
Tl1 0.00040 0.00001 -0.00005
Tl2 0.00016 0.00046 -0.00010
Tl3 -0.00011 0.01265 -0.00022
Tl4 -0.00024 -0.00079 -0.00021
Tl5 0.00010 0.00021 0.00005
Tl6 0.00004 0.00001 -0.00017
Tl7 -0.00010 0.00010 -0.00002
Tl8 0.00018 -0.00043 0.00017
Tl9 0.00071 0.01205 -0.00030
Tl10 0.00018 0.01911 0.00038
Tl11 0.00001 0.00009 -0.00021
Tl12 -0.00038 -0.00191 0.00006
Bi1 -0.00016 0.00005 -0.00010
Bi2 -0.00027 -0.00042 0.00006
Bi3 -0.00004 0.00005 -0.00010
Bi4 0.00004 -0.00015 -0.00007
Bi5 0.00014 0.00073 0.00021
Bi6 0.00000 -0.00047 -0.00021
Bi7 -0.00025 -0.04374 -0.00004
Bi8 -0.00044 -0.00051 0.00038
Bi9 -0.00021 0.00147 -0.00011

Bi7 moved by -0.01473 0.00286 0.00000; energy -502522.503091
Sb1 -0.00015 0.00001 -0.00004
Sb2 0.00013 0.00004 0.00000
Sb3 0.00010 -0.00001 -0.00013
Sb4 0.00006 0.00003 0.00027
Sb5 -0.00949 0.00004 0.00177
Sb6 0.00010 -0.00004 -0.00009
Sb7 0.00010 -0.00001 0.00001
Sb8 -0.00005 -0.00001 0.00011
Sb9 -0.00014 0.00000 0.00003
Sb10 0.00027 -0.00014 -0.00018
Sb11 0.00014 0.00004 0.00026
Sb12 -0.00011 -0.00001 0.00007
Sb13 0.00001 0.00011 -0.00014
Sb14 -0.00022 0.00002 0.00010
Sb15 -0.00018 0.00014 -0.00014
Sb16 0.00020 -0.00005 0.00002
Sb17 0.00006 0.00002 0.00013
Sb18 -0.00003 0.00000 -0.00004
Sb19 0.00003 -0.00011 -0.00012
Sb20 -0.00027 -0.00009 -0.00002
Sb21 0.00009 0.00002 -0.00007
Sb22 0.00000 0.00002 -0.00009
Sb23 0.00004 0.00006 0.00002
Sb24 -0.00001 0.00002 0.00002
Sb25 -0.00020 0.00010 0.00001
Sb26 0.00003 -0.00009 0.00017
Sb27 -0.00004 -0.00001 0.00009
Sb28 0.00002 -0.00001 -0.00008
Sb29 0.00011 -0.00002 0.00017
Sb30 -0.00056 0.00021 -0.00037
Sb31 -0.00010 0.00000 0.00022
Sb32 0.00005 0.00003 -0.00029
Sb33 -0.00001 0.00029 -0.00111
Sb34 -0.00002 -0.00006 0.00021
Sb35 -0.00040 -0.00001 -0.00026
Sb36 -0.00025 -0.00005 -0.00009
Sb37 0.00004 0.00006 0.00044
Sb38 0.00006 0.00003 0.00070
Sb39 0.00007 -0.00001 0.00002
Tl1 0.00025 0.00013 0.00025
Tl2 -0.00025 0.00023 0.00010
Tl3 -0.01293 0.00215 -0.00889
Tl4 -0.00053 -0.00030 -0.00026
Tl5 -0.00002 0.00016 -0.00003
Tl6 -0.00048 0.00007 0.00020
Tl7 0.00136 0.00003 -0.00064
Tl8 -0.00241 -0.00008 -0.00437
Tl9 -0.00949 0.00178 0.00789
Tl10 0.00112 0.00371 -0.00042
Tl11 -0.00024 0.00000 -0.00019
Tl12 -0.00023 -0.00038 0.00098
Bi1 -0.00021 0.00005 -0.00006
Bi2 -0.00014 -0.00018 -0.00038
Bi3 -0.00016 0.00006 -0.00009
Bi4 0.00019 -0.00009 -0.00012
Bi5 0.00049 0.00028 0.00048
Bi6 -0.00016 -0.00032 -0.00049
Bi7 0.03428 -0.00782 0.00345
Bi8 0.00136 -0.00035 0.00171
Bi9 -0.00128 0.00028 -0.00067

Bi7 moved by 0.01473 -0.00286 0.00000; energy -502522.503017
Sb1 0.00002 -0.00005 0.00001
Sb2 0.00006 -0.00001 -0.00011
Sb3 -0.00014 -0.00005 0.00010
Sb4 -0.00032 -0.00005 -0.00033
Sb5 0.01004 -0.00001 -0.00154
Sb6 0.00020 -0.00005 0.00003
Sb7 0.00012 0.00003 0.00008
Sb8 0.00007 0.00007 -0.00009
Sb9 0.00019 -0.00005 -0.00005
Sb10 -0.00020 -0.00019 0.00023
Sb11 -0.00035 -0.00006 -0.00034
Sb12 -0.00008 0.00002 -0.00005
Sb13 -0.00002 -0.00006 0.00016
Sb14 0.00023 0.00003 0.00002
Sb15 0.00009 -0.00006 0.00041
Sb16 0.00008 -0.00001 0.00001
Sb17 -0.00002 0.00000 0.00008
Sb18 0.00013 0.00003 -0.00001
Sb19 0.00005 -0.00008 0.00009
Sb20 0.00026 0.00004 0.00000
Sb21 -0.00014 -0.00007 0.00002
Sb22 -0.00010 -0.00003 0.00000
Sb23 0.00007 0.00006 0.00000
Sb24 -0.00010 0.00000 -0.00002
Sb25 0.00004 0.00008 -0.00019
Sb26 0.00021 0.00005 -0.00010
Sb27 0.00020 0.00004 -0.00003
Sb28 -0.00007 -0.00004 0.00007
Sb29 0.00014 0.00003 -0.00002
Sb30 0.00098 0.00007 0.00070
Sb31 0.00021 -0.00007 0.00030
Sb32 -0.00004 -0.00001 0.00002
Sb33 -0.00002 0.00004 0.00107
Sb34 -0.00005 -0.00004 -0.00001
Sb35 0.00010 0.00001 0.00013
Sb36 0.00002 -0.00002 -0.00007
Sb37 -0.00003 0.00002 -0.00023
Sb38 -0.00037 0.00005 -0.00075
Sb39 -0.00020 0.00004 0.00016
Tl1 0.00055 0.00000 -0.00041
Tl2 0.00059 -0.00008 -0.00039
Tl3 0.01229 -0.00235 0.00818
Tl4 0.00023 -0.00006 -0.00015
Tl5 0.00008 -0.00008 0.00022
Tl6 0.00042 0.00013 -0.00061
Tl7 -0.00146 -0.00009 0.00076
Tl8 0.00297 0.00034 0.00461
Tl9 0.01040 -0.00235 -0.00814
Tl10 -0.00079 -0.00378 0.00019
Tl11 0.00032 0.00020 -0.00006
Tl12 -0.00078 0.00047 -0.00083
Bi1 -0.00019 0.00004 -0.00012
Bi2 -0.00024 -0.00006 0.00023
Bi3 -0.00011 0.00001 -0.00004
Bi4 -0.00012 0.00003 0.00007
Bi5 -0.00015 -0.00009 -0.00023
Bi6 -0.00003 -0.00023 0.00030
Bi7 -0.03355 0.00812 -0.00267
Bi8 -0.00264 0.00051 -0.00104
Bi9 0.00096 -0.00039 0.00039

Bi7 moved by -0.00180 0.00083 -0.01487; energy -502522.502958
Sb1 0.00001 0.00001 -0.00004
Sb2 0.00021 0.00002 -0.00008
Sb3 -0.00009 0.00001 0.00015
Sb4 0.00001 -0.00002 0.00037
Sb5 -0.00105 -0.00008 0.00206
Sb6 0.00011 -0.00004 0.00001
Sb7 0.00005 0.00001 0.00005
Sb8 0.00004 0.00000 -0.00003
Sb9 -0.00016 -0.00003 -0.00063
Sb10 0.00038 -0.00014 -0.00082
Sb11 -0.00030 -0.00010 0.00035
Sb12 -0.00007 -0.00002 -0.00002
Sb13 0.00008 0.00009 -0.00004
Sb14 0.00027 0.00008 0.00014
Sb15 -0.00001 0.00005 0.00024
Sb16 0.00010 -0.00003 0.00009
Sb17 -0.00008 0.00004 0.00015
Sb18 -0.00004 -0.00005 -0.00005
Sb19 0.00020 -0.00012 0.00009
Sb20 -0.00047 -0.00004 -0.00082
Sb21 -0.00003 0.00005 -0.00004
Sb22 -0.00005 0.00003 -0.00008
Sb23 0.00003 0.00006 -0.00006
Sb24 -0.00013 -0.00003 -0.00015
Sb25 -0.00009 0.00016 -0.00021
Sb26 0.00015 -0.00009 0.00007
Sb27 0.00013 -0.00005 -0.00003
Sb28 -0.00004 0.00002 -0.00003
Sb29 0.00006 0.00002 0.00002
Sb30 -0.00052 0.00010 -0.00079
Sb31 0.00020 -0.00003 0.00051
Sb32 0.00018 0.00001 -0.00027
Sb33 -0.00045 0.00017 0.00054
Sb34 -0.00010 -0.00004 0.00010
Sb35 0.00011 0.00010 -0.00057
Sb36 -0.00021 -0.00016 0.00007
Sb37 0.00004 0.00002 -0.00008
Sb38 -0.00026 0.00000 -0.00004
Sb39 -0.00008 0.00006 0.00013
Tl1 -0.00030 0.00010 -0.00060
Tl2 0.00072 0.00012 0.00012
Tl3 -0.00827 0.00031 -0.00323
Tl4 -0.00072 -0.00025 0.00104
Tl5 0.00063 0.00000 0.00092
Tl6 -0.00066 0.00004 -0.00015
Tl7 0.00098 0.00001 -0.00128
Tl8 -0.00376 0.00009 -0.00471
Tl9 0.00365 0.00058 -0.00221
Tl10 0.00103 0.00102 -0.02338
Tl11 -0.00024 0.00019 -0.00007
Tl12 -0.00095 -0.00015 -0.00050
Bi1 -0.00021 0.00004 -0.00014
Bi2 0.00054 -0.00003 -0.00352
Bi3 -0.00003 0.00004 -0.00016
Bi4 -0.00026 0.00003 0.00037
Bi5 -0.00063 0.00012 0.00036
Bi6 0.00059 -0.00035 -0.00096
Bi7 0.00741 -0.00206 0.03671
Bi8 0.00170 0.00010 0.00100
Bi9 0.00063 0.00000 0.00016

Bi7 moved by 0.00180 -0.00083 0.01487; energy -502522.503111
Sb1 -0.00014 -0.00005 0.00001
Sb2 -0.00002 0.00001 -0.00002
Sb3 0.00005 -0.00007 -0.00017
Sb4 -0.00026 0.00000 -0.00045
Sb5 0.00171 0.00012 -0.00180
Sb6 0.00019 -0.00004 -0.00007
Sb7 0.00017 0.00001 0.00004
Sb8 -0.00001 0.00007 0.00005
Sb9 0.00022 -0.00001 0.00059
Sb10 -0.00032 -0.00018 0.00090
Sb11 0.00010 0.00009 -0.00043
Sb12 -0.00013 0.00002 0.00005
Sb13 -0.00010 -0.00005 0.00006
Sb14 -0.00026 -0.00003 -0.00002
Sb15 -0.00010 0.00003 0.00005
Sb16 0.00018 -0.00004 -0.00007
Sb17 0.00012 -0.00002 0.00007
Sb18 0.00014 0.00008 0.00000
Sb19 -0.00012 -0.00007 -0.00012
Sb20 0.00049 -0.00001 0.00074
Sb21 -0.00002 -0.00010 -0.00001
Sb22 -0.00004 -0.00004 -0.00001
Sb23 0.00009 0.00006 0.00008
Sb24 0.00002 0.00004 0.00014
Sb25 -0.00005 0.00003 0.00003
Sb26 0.00009 0.00005 0.00001
Sb27 0.00003 0.00008 0.00009
Sb28 -0.00001 -0.00007 0.00002
Sb29 0.00018 -0.00001 0.00013
Sb30 0.00093 0.00018 0.00111
Sb31 -0.00009 -0.00004 0.00001
Sb32 -0.00017 0.00001 -0.00001
Sb33 0.00045 0.00016 -0.00065
Sb34 0.00003 -0.00006 0.00010
Sb35 -0.00041 -0.00010 0.00044
Sb36 -0.00002 0.00009 -0.00024
Sb37 -0.00004 0.00006 0.00029
Sb38 -0.00005 0.00008 -0.00001
Sb39 -0.00004 -0.00003 0.00005
Tl1 0.00107 0.00004 0.00045
Tl2 -0.00041 0.00003 -0.00040
Tl3 0.00785 -0.00070 0.00295
Tl4 0.00040 -0.00010 -0.00144
Tl5 -0.00056 0.00009 -0.00071
Tl6 0.00061 0.00016 -0.00026
Tl7 -0.00105 -0.00009 0.00140
Tl8 0.00441 0.00018 0.00492
Tl9 -0.00315 -0.00092 0.00226
Tl10 -0.00072 -0.00120 0.02405
Tl11 0.00031 0.00001 -0.00018
Tl12 -0.00009 0.00025 0.00065
Bi1 -0.00019 0.00005 -0.00004
Bi2 -0.00090 -0.00020 0.00337
Bi3 -0.00024 0.00003 0.00003
Bi4 0.00033 -0.00010 -0.00042
Bi5 0.00099 0.00006 -0.00011
Bi6 -0.00077 -0.00020 0.00079
Bi7 -0.00710 0.00241 -0.03728
Bi8 -0.00262 0.00006 -0.00058
Bi9 -0.00095 -0.00010 -0.00043

Bi8 moved by 0.00000 -0.01500 0.00000; energy -502522.503098
Sb1 -0.00010 -0.00009 0.00004
Sb2 0.00008 0.00002 -0.00006
Sb3 0.00000 0.00006 -0.00002
Sb4 -0.00009 -0.00024 -0.00014
Sb5 0.00051 -0.00014 0.00030
Sb6 0.00013 -0.00002 -0.00003
Sb7 0.00008 0.00002 0.00003
Sb8 0.00000 0.00002 0.00000
Sb9 -0.00003 -0.00023 0.00002
Sb10 0.00001 -0.00003 0.00007
Sb11 -0.00018 0.00014 0.00003
Sb12 -0.00010 0.00006 0.00000
Sb13 -0.00002 0.00007 0.00001
Sb14 0.00003 -0.00004 0.00011
Sb15 -0.00005 0.00025 0.00013
Sb16 0.00016 -0.00003 0.00001
Sb17 0.00003 -0.00004 0.00010
Sb18 0.00007 0.00004 -0.00009
Sb19 0.00005 -0.00009 -0.00001
Sb20 -0.00005 -0.00037 -0.00008
Sb21 0.00002 0.00001 -0.00002
Sb22 -0.00003 0.00003 -0.00005
Sb23 0.00004 0.00007 0.00002
Sb24 -0.00004 0.00004 0.00002
Sb25 -0.00007 0.00023 -0.00006
Sb26 0.00010 -0.00010 0.00006
Sb27 0.00008 -0.00002 0.00007
Sb28 -0.00006 -0.00010 -0.00003
Sb29 0.00012 0.00000 0.00008
Sb30 0.00030 -0.00055 0.00017
Sb31 0.00008 -0.00016 0.00028
Sb32 -0.00001 -0.00002 -0.00012
Sb33 0.00000 0.00010 -0.00011
Sb34 -0.00006 -0.00007 0.00008
Sb35 -0.00008 0.00001 -0.00010
Sb36 -0.00013 0.00001 -0.00001
Sb37 -0.00006 0.00001 0.00011
Sb38 -0.00017 0.00012 0.00008
Sb39 -0.00001 0.00001 0.00002
Tl1 0.00040 0.00030 -0.00006
Tl2 0.00020 0.00037 -0.00019
Tl3 0.00012 -0.01595 -0.00064
Tl4 -0.00013 -0.00028 -0.00036
Tl5 0.00001 -0.00018 0.00009
Tl6 0.00000 -0.00685 -0.00023
Tl7 -0.00016 -0.00272 -0.00008
Tl8 0.00021 -0.00004 0.00009
Tl9 0.00027 -0.00129 0.00003
Tl10 0.00023 -0.00043 -0.00014
Tl11 0.00006 0.00024 -0.00014
Tl12 -0.00050 0.00133 -0.00003
Bi1 -0.00022 0.00000 -0.00010
Bi2 -0.00010 0.00030 0.00007
Bi3 -0.00010 0.00010 -0.00007
Bi4 0.00006 -0.00010 -0.00005
Bi5 0.00030 -0.00103 0.00026
Bi6 -0.00035 -0.00025 -0.00013
Bi7 -0.00018 0.00075 0.00031
Bi8 -0.00049 0.02633 0.00064
Bi9 -0.00020 0.00039 -0.00020

Bi8 moved by 0.00000 0.01500 0.00000; energy -502522.503135
Sb1 -0.00003 0.00005 -0.00007
Sb2 0.00010 0.00001 -0.00005
Sb3 -0.00005 -0.00011 0.00000
Sb4 -0.00016 0.00022 0.00006
Sb5 0.00030 0.00019 0.00000
Sb6 0.00015 -0.00006 -0.00003
Sb7 0.00014 -0.00001 0.00006
Sb8 0.00002 0.00004 0.00002
Sb9 0.00008 0.00019 -0.00005
Sb10 0.00004 -0.00029 0.00001
Sb11 -0.00004 -0.00016 -0.00011
Sb12 -0.00010 -0.00006 0.00003
Sb13 0.00000 -0.00003 0.00001
Sb14 -0.00002 0.00009 0.00001
Sb15 -0.00004 -0.00017 0.00014
Sb16 0.00012 -0.00003 0.00001
Sb17 0.00002 0.00005 0.00011
Sb18 0.00003 -0.00001 0.00003
Sb19 0.00003 -0.00010 -0.00003
Sb20 0.00004 0.00032 0.00004
Sb21 -0.00007 -0.00005 -0.00003
Sb22 -0.00007 -0.00004 -0.00003
Sb23 0.00008 0.00006 0.00000
Sb24 -0.00006 -0.00003 -0.00002
Sb25 -0.00008 -0.00005 -0.00011
Sb26 0.00014 0.00006 0.00001
Sb27 0.00009 0.00005 -0.00001
Sb28 0.00001 0.00005 0.00002
Sb29 0.00013 0.00000 0.00007
Sb30 0.00013 0.00083 0.00015
Sb31 0.00003 0.00009 0.00025
Sb32 0.00002 0.00004 -0.00016
Sb33 0.00000 0.00022 0.00003
Sb34 -0.00002 -0.00003 0.00011
Sb35 -0.00021 0.00000 -0.00002
Sb36 -0.00011 -0.00008 -0.00016
Sb37 0.00008 0.00006 0.00010
Sb38 -0.00014 -0.00004 -0.00011
Sb39 -0.00011 0.00002 0.00016
Tl1 0.00040 -0.00017 -0.00009
Tl2 0.00014 -0.00022 -0.00010
Tl3 0.00014 0.01553 -0.00030
Tl4 -0.00018 -0.00008 -0.00003
Tl5 0.00004 0.00026 0.00010
Tl6 -0.00025 0.00704 0.00007
Tl7 -0.00008 0.00264 0.00014
Tl8 0.00020 0.00029 -0.00005
Tl9 0.00013 0.00093 -0.00002
Tl10 0.00011 0.00038 -0.00014
Tl11 0.00000 -0.00004 -0.00012
Tl12 -0.00056 -0.00124 0.00003
Bi1 -0.00018 0.00010 -0.00008
Bi2 -0.00025 -0.00053 -0.00017
Bi3 -0.00017 -0.00003 -0.00006
Bi4 0.00001 0.00003 -0.00001
Bi5 0.00004 0.00121 -0.00004
Bi6 0.00018 -0.00030 -0.00001
Bi7 0.00047 -0.00044 0.00014
Bi8 -0.00053 -0.02619 0.00033
Bi9 -0.00017 -0.00051 -0.00002

Bi8 moved by -0.01473 0.00286 0.00000; energy -502522.503047
Sb1 -0.00004 0.00000 -0.00008
Sb2 0.00006 -0.00004 -0.00012
Sb3 -0.00008 -0.00012 -0.00004
Sb4 -0.00016 -0.00003 -0.00011
Sb5 -0.02397 0.00006 -0.00026
Sb6 0.00009 0.00000 0.00003
Sb7 0.00016 0.00005 0.00019
Sb8 0.00008 0.00010 0.00004
Sb9 -0.00009 0.00011 0.00007
Sb10 -0.00033 -0.00010 -0.00048
Sb11 -0.00070 0.00006 0.00019
Sb12 -0.00011 -0.00006 -0.00005
Sb13 -0.00012 -0.00003 0.00013
Sb14 0.00019 0.00003 -0.00006
Sb15 -0.00007 -0.00016 0.00001
Sb16 0.00016 0.00002 0.00006
Sb17 -0.00006 0.00006 0.00016
Sb18 0.00001 0.00000 0.00012
Sb19 0.00009 -0.00007 0.00033
Sb20 -0.00036 0.00018 0.00007
Sb21 -0.00012 -0.00009 -0.00002
Sb22 -0.00013 -0.00006 -0.00001
Sb23 0.00004 0.00002 -0.00012
Sb24 -0.00023 -0.00008 -0.00017
Sb25 0.00017 0.00004 -0.00024
Sb26 0.00026 0.00007 0.00000
Sb27 0.00017 0.00007 -0.00003
Sb28 -0.00003 0.00008 0.00016
Sb29 0.00006 0.00006 0.00008
Sb30 0.00011 0.00031 0.00058
Sb31 0.00014 -0.00002 0.00017
Sb32 0.00008 -0.00005 -0.00038
Sb33 -0.00092 0.00005 -0.00046
Sb34 -0.00013 -0.00001 0.00015
Sb35 -0.00002 -0.00003 -0.00032
Sb36 -0.00025 -0.00003 -0.00010
Sb37 0.00000 0.00002 0.00034
Sb38 0.00042 0.00001 -0.00033
Sb39 0.00013 0.00006 0.00018
Tl1 0.00115 -0.00001 0.00044
Tl2 -0.00042 -0.00004 -0.00014
Tl3 0.00158 0.00281 0.00825
Tl4 0.00035 -0.00015 0.00034
Tl5 0.00014 0.00004 -0.00063
Tl6 0.00022 0.00162 0.00877
Tl7 -0.00093 0.00040 -0.00628
Tl8 -0.00330 0.00030 0.00224
Tl9 -0.00485 -0.00002 -0.00224
Tl10 -0.00043 -0.00001 -0.00358
Tl11 -0.00069 0.00011 0.00018
Tl12 -0.00325 -0.00018 -0.01066
Bi1 -0.00021 0.00003 -0.00014
Bi2 0.00043 -0.00027 0.00177
Bi3 -0.00013 -0.00006 -0.00016
Bi4 0.00028 0.00004 -0.00006
Bi5 -0.00054 0.00022 -0.00091
Bi6 0.00029 -0.00027 0.00094
Bi7 0.00239 0.00002 0.00203
Bi8 0.03241 -0.00486 0.00049
Bi9 0.00099 -0.00022 -0.00033

Bi8 moved by 0.01473 -0.00286 0.00000; energy -502522.503099
Sb1 -0.00009 -0.00004 0.00005
Sb2 0.00013 0.00006 0.00001
Sb3 0.00004 0.00006 0.00002
Sb4 -0.00011 0.00001 0.00002
Sb5 0.02244 -0.00006 0.00056
Sb6 0.00019 -0.00008 -0.00009
Sb7 0.00006 -0.00004 -0.00011
Sb8 -0.00007 -0.00004 -0.00002
Sb9 0.00014 -0.00016 -0.00009
Sb10 0.00038 -0.00022 0.00054
Sb11 0.00049 -0.00007 -0.00028
Sb12 -0.00008 0.00006 0.00008
Sb13 0.00010 0.00007 -0.00011
Sb14 -0.00018 0.00002 0.00018
Sb15 -0.00002 0.00024 0.00027
Sb16 0.00012 -0.00008 -0.00004
Sb17 0.00010 -0.00005 0.00006
Sb18 0.00009 0.00003 -0.00017
Sb19 -0.00001 -0.00013 -0.00035
Sb20 0.00034 -0.00023 -0.00011
Sb21 0.00007 0.00004 -0.00003
Sb22 0.00003 0.00006 -0.00008
Sb23 0.00008 0.00011 0.00014
Sb24 0.00012 0.00010 0.00016
Sb25 -0.00032 0.00015 0.00006
Sb26 -0.00002 -0.00012 0.00007
Sb27 0.00000 -0.00004 0.00009
Sb28 -0.00002 -0.00013 -0.00017
Sb29 0.00018 -0.00005 0.00007
Sb30 0.00034 -0.00003 -0.00025
Sb31 -0.00003 -0.00005 0.00035
Sb32 -0.00006 0.00007 0.00010
Sb33 0.00092 0.00027 0.00038
Sb34 0.00006 -0.00009 0.00005
Sb35 -0.00028 0.00003 0.00019
Sb36 0.00001 -0.00004 -0.00007
Sb37 0.00002 0.00006 -0.00012
Sb38 -0.00073 0.00007 0.00028
Sb39 -0.00026 -0.00003 0.00000
Tl1 -0.00038 0.00014 -0.00059
Tl2 0.00075 0.00017 -0.00014
Tl3 -0.00173 -0.00338 -0.00878
Tl4 -0.00066 -0.00020 -0.00076
Tl5 -0.00008 0.00005 0.00084
Tl6 -0.00031 -0.00135 -0.00896
Tl7 0.00074 -0.00044 0.00627
Tl8 0.00372 -0.00005 -0.00210
Tl9 0.00535 -0.00033 0.00214
Tl10 0.00078 -0.00004 0.00339
Tl11 0.00074 0.00009 -0.00042
Tl12 0.00226 0.00028 0.01108
Bi1 -0.00019 0.00007 -0.00004
Bi2 -0.00081 0.00004 -0.00193
Bi3 -0.00014 0.00014 0.00004
Bi4 -0.00022 -0.00011 0.00002
Bi5 0.00093 -0.00004 0.00115
Bi6 -0.00048 -0.00027 -0.00113
Bi7 -0.00173 0.00028 -0.00173
Bi8 -0.03138 0.00508 -0.00006
Bi9 -0.00134 0.00011 0.00010

Bi8 moved by -0.00180 0.00083 -0.01487; energy -502522.502919
Sb1 0.00004 -0.00005 -0.00003
Sb2 0.00002 0.00005 -0.00026
Sb3 -0.00025 -0.00006 0.00009
Sb4 0.00009 -0.00013 -0.00040
Sb5 -0.00396 -0.00013 0.00299
Sb6 0.00023 -0.00002 0.00009
Sb7 -0.00001 0.00003 -0.00001
Sb8 -0.00005 0.00007 -0.00002
Sb9 -0.00005 0.00002 -0.00040
Sb10 -0.00028 -0.00003 0.00040
Sb11 -0.00105 0.00000 0.00070
Sb12 -0.00004 -0.00006 0.00001
Sb13 0.00002 -0.00005 -0.00010
Sb14 0.00018 -0.00002 0.00016
Sb15 -0.00045 0.00003 0.00052
Sb16 0.00008 -0.00006 0.00003
Sb17 -0.00004 0.00005 0.00009
Sb18 0.00000 0.00005 -0.00017
Sb19 0.00003 -0.00002 -0.00043
Sb20 0.00059 -0.00005 -0.00130
Sb21 -0.00007 -0.00005 0.00003
Sb22 -0.00010 -0.00005 -0.00006
Sb23 0.00009 0.00002 -0.00017
Sb24 0.00000 0.00001 -0.00011
Sb25 0.00001 0.00000 0.00014
Sb26 0.00011 0.00005 0.00004
Sb27 0.00015 0.00005 0.00002
Sb28 0.00001 0.00003 0.00010
Sb29 0.00024 0.00004 0.00031
Sb30 0.00042 0.00022 -0.00093
Sb31 0.00025 0.00004 0.00041
Sb32 0.00006 0.00004 -0.00032
Sb33 -0.00108 0.00008 -0.00080
Sb34 -0.00020 -0.00010 -0.00003
Sb35 0.00028 0.00002 -0.00027
Sb36 -0.00021 0.00002 0.00021
Sb37 -0.00003 0.00004 -0.00005
Sb38 0.00034 -0.00002 -0.00085
Sb39 0.00001 0.00000 0.00022
Tl1 0.00044 0.00012 -0.00005
Tl2 0.00077 0.00003 -0.00049
Tl3 0.00808 0.00071 -0.01454
Tl4 -0.00040 -0.00012 0.00038
Tl5 -0.00022 0.00010 -0.00129
Tl6 0.00421 0.00043 -0.00892
Tl7 -0.00218 0.00006 -0.00461
Tl8 -0.00029 0.00011 -0.00039
Tl9 0.00151 -0.00003 -0.00189
Tl10 0.00017 0.00014 -0.00025
Tl11 0.00004 0.00010 -0.00024
Tl12 -0.01281 -0.00007 -0.02259
Bi1 -0.00019 0.00004 -0.00011
Bi2 0.00086 -0.00025 0.00337
Bi3 -0.00004 0.00006 -0.00011
Bi4 0.00013 -0.00004 0.00004
Bi5 0.00111 0.00010 0.00023
Bi6 -0.00033 -0.00020 -0.00093
Bi7 0.00180 -0.00004 0.00103
Bi8 0.00350 -0.00122 0.05047
Bi9 -0.00154 -0.00009 0.00106

Bi8 moved by 0.00180 -0.00083 0.01487; energy -502522.502950
Sb1 -0.00017 0.00001 0.00001
Sb2 0.00017 -0.00002 0.00016
Sb3 0.00021 0.00001 -0.00012
Sb4 -0.00034 0.00011 0.00032
Sb5 0.00451 0.00016 -0.00263
Sb6 0.00006 -0.00006 -0.00015
Sb7 0.00023 -0.00002 0.00009
Sb8 0.00007 -0.00001 0.00004
Sb9 0.00010 -0.00007 0.00037
Sb10 0.00033 -0.00028 -0.00036
Sb11 0.00083 -0.00001 -0.00080
Sb12 -0.00015 0.00006 0.00002
Sb13 -0.00003 0.00010 0.00012
Sb14 -0.00017 0.00007 -0.00004
Sb15 0.00036 0.00005 -0.00024
Sb16 0.00020 0.00000 0.00000
Sb17 0.00009 -0.00004 0.00012
Sb18 0.00011 -0.00002 0.00012
Sb19 0.00006 -0.00017 0.00039
Sb20 -0.00062 0.00000 0.00125
Sb21 0.00002 0.00000 -0.00008
Sb22 0.00000 0.00005 -0.00002
Sb23 0.00002 0.00010 0.00020
Sb24 -0.00010 0.00001 0.00011
Sb25 -0.00018 0.00019 -0.00031
Sb26 0.00013 -0.00010 0.00003
Sb27 0.00002 -0.00002 0.00004
Sb28 -0.00006 -0.00008 -0.00012
Sb29 0.00000 -0.00004 -0.00017
Sb30 0.00001 0.00006 0.00122
Sb31 -0.00015 -0.00011 0.00011
Sb32 -0.00004 -0.00002 0.00005
Sb33 0.00111 0.00024 0.00078
Sb34 0.00014 0.00000 0.00023
Sb35 -0.00058 -0.00002 0.00014
Sb36 -0.00003 -0.00009 -0.00038
Sb37 0.00004 0.00003 0.00027
Sb38 -0.00069 0.00010 0.00077
Sb39 -0.00015 0.00003 -0.00005
Tl1 0.00031 0.00001 -0.00010
Tl2 -0.00047 0.00012 0.00025
Tl3 -0.00785 -0.00107 0.01393
Tl4 0.00010 -0.00022 -0.00079
Tl5 0.00027 -0.00002 0.00154
Tl6 -0.00447 -0.00027 0.00862
Tl7 0.00190 -0.00013 0.00460
Tl8 0.00073 0.00014 0.00043
Tl9 -0.00107 -0.00032 0.00190
Tl10 0.00017 -0.00019 0.00001
Tl11 0.00004 0.00010 -0.00002
Tl12 0.01243 0.00017 0.02382
Bi1 -0.00021 0.00006 -0.00007
Bi2 -0.00124 0.00002 -0.00365
Bi3 -0.00022 0.00002 -0.00002
Bi4 -0.00005 -0.00002 -0.00010
Bi5 -0.00075 0.00008 0.00004
Bi6 0.00017 -0.00035 0.00077
Bi7 -0.00144 0.00035 -0.00066
Bi8 -0.00493 0.00133 -0.05072
Bi9 0.00121 -0.00002 -0.00126

Bi9 moved by 0.00000 -0.01500 0.00000; energy -502522.502768
Sb1 -0.00009 -0.00026 -0.00004
Sb2 0.00007 -0.00004 -0.00006
Sb3 -0.00001 -0.00124 -0.00004
Sb4 -0.00017 -0.00069 -0.00007
Sb5 0.00039 -0.00023 0.00010
Sb6 0.00017 -0.00002 -0.00002
Sb7 0.00014 0.00010 0.00005
Sb8 0.00002 0.00052 0.00003
Sb9 0.00014 0.00368 0.00007
Sb10 0.00001 -0.00181 0.00004
Sb11 -0.00011 -0.00002 -0.00001
Sb12 -0.00013 -0.00020 -0.00002
Sb13 0.00001 0.00003 0.00001
Sb14 -0.00004 -0.00050 -0.00001
Sb15 -0.00007 -0.00766 0.00014
Sb16 0.00013 0.00004 0.00001
Sb17 0.00004 0.00016 0.00015
Sb18 0.00005 0.00040 -0.00003
Sb19 0.00000 0.00002 0.00000
Sb20 0.00070 -0.06041 -0.00090
Sb21 -0.00005 -0.00023 -0.00006
Sb22 -0.00003 -0.00004 -0.00007
Sb23 0.00001 0.00008 -0.00001
Sb24 -0.00005 -0.00030 -0.00002
Sb25 -0.00005 -0.00067 -0.00012
Sb26 0.00015 -0.00003 0.00008
Sb27 0.00008 0.00009 0.00005
Sb28 0.00002 0.00014 0.00003
Sb29 0.00009 0.00056 0.00008
Sb30 0.00031 -0.00549 0.00027
Sb31 0.00006 -0.00009 0.00024
Sb32 -0.00002 0.00002 -0.00015
Sb33 -0.00001 0.00111 -0.00006
Sb34 -0.00001 -0.00006 0.00008
Sb35 -0.00012 -0.00003 -0.00007
Sb36 -0.00011 -0.00003 -0.00006
Sb37 -0.00001 0.00006 0.00009
Sb38 -0.00011 0.00042 -0.00006
Sb39 -0.00003 0.00000 0.00011
Tl1 0.00036 0.00007 -0.00010
Tl2 0.00017 0.00006 -0.00012
Tl3 -0.00005 0.00129 -0.00018
Tl4 -0.00018 -0.00021 -0.00016
Tl5 0.00006 0.00007 0.00010
Tl6 0.00000 0.00008 -0.00022
Tl7 -0.00008 0.00001 0.00006
Tl8 0.00019 0.00010 0.00005
Tl9 0.00015 0.00117 0.00004
Tl10 0.00018 -0.00020 -0.00011
Tl11 0.00000 0.00013 -0.00016
Tl12 -0.00051 0.00002 0.00005
Bi1 -0.00020 0.00001 -0.00008
Bi2 -0.00018 -0.00024 -0.00003
Bi3 -0.00016 -0.00008 -0.00009
Bi4 0.00004 -0.00001 -0.00002
Bi5 0.00019 0.00013 0.00011
Bi6 -0.00004 -0.00032 -0.00008
Bi7 0.00019 -0.00137 0.00015
Bi8 -0.00051 0.00053 0.00025
Bi9 -0.00097 0.07137 0.00079

Bi9 moved by 0.00000 0.01500 0.00000; energy -502522.502790
Sb1 -0.00003 0.00021 0.00001
Sb2 0.00012 0.00007 -0.00004
Sb3 -0.00002 0.00118 0.00002
Sb4 -0.00004 0.00067 0.00002
Sb5 0.00026 0.00026 0.00022
Sb6 0.00012 -0.00007 -0.00004
Sb7 0.00007 -0.00008 0.00004
Sb8 -0.00001 -0.00045 -0.00001
Sb9 -0.00010 -0.00372 -0.00011
Sb10 0.00002 0.00149 0.00003
Sb11 -0.00010 0.00000 -0.00008
Sb12 -0.00006 0.00021 0.00005
Sb13 -0.00002 0.00001 0.00000
Sb14 0.00007 0.00055 0.00013
Sb15 -0.00003 0.00774 0.00020
Sb16 0.00014 -0.00010 0.00002
Sb17 0.00000 -0.00015 0.00007
Sb18 0.00005 -0.00037 -0.00002
Sb19 0.00006 -0.00021 -0.00004
Sb20 0.00084 0.06036 -0.00127
Sb21 0.00000 0.00018 0.00001
Sb22 -0.00007 0.00004 -0.00002
Sb23 0.00010 0.00005 0.00003
Sb24 -0.00005 0.00032 0.00002
Sb25 -0.00011 0.00085 -0.00009
Sb26 0.00009 -0.00002 0.00000
Sb27 0.00009 -0.00006 0.00001
Sb28 -0.00007 -0.00019 -0.00004
Sb29 0.00017 -0.00056 0.00007
Sb30 0.00027 0.00577 0.00013
Sb31 0.00006 0.00003 0.00027
Sb32 0.00003 0.00000 -0.00013
Sb33 0.00001 -0.00079 -0.00005
Sb34 -0.00006 -0.00004 0.00011
Sb35 -0.00017 0.00003 -0.00005
Sb36 -0.00013 -0.00004 -0.00010
Sb37 0.00002 0.00002 0.00012
Sb38 -0.00019 -0.00034 -0.00003
Sb39 -0.00010 0.00003 0.00007
Tl1 0.00044 0.00007 -0.00006
Tl2 0.00016 0.00009 -0.00016
Tl3 -0.00010 -0.00172 -0.00020
Tl4 -0.00015 -0.00014 -0.00024
Tl5 0.00000 0.00002 0.00009
Tl6 -0.00003 0.00012 -0.00021
Tl7 -0.00002 -0.00008 0.00007
Tl8 0.00024 0.00016 0.00005
Tl9 0.00023 -0.00153 -0.00012
Tl10 0.00013 0.00015 -0.00014
Tl11 0.00007 0.00007 -0.00009
Tl12 -0.00050 0.00007 0.00006
Bi1 -0.00020 0.00008 -0.00009
Bi2 -0.00020 0.00000 -0.00009
Bi3 -0.00010 0.00015 -0.00004
Bi4 0.00002 -0.00006 -0.00002
Bi5 0.00016 0.00005 0.00013
Bi6 -0.00013 -0.00023 -0.00008
Bi7 0.00010 0.00168 0.00023
Bi8 -0.00036 -0.00037 0.00026
Bi9 -0.00099 -0.07148 0.00113

Bi9 moved by -0.01473 0.00286 0.00000; energy -502522.502705
Sb1 -0.00022 -0.00004 -0.00004
Sb2 0.00007 0.00000 -0.00006
Sb3 -0.00116 0.00024 0.00060
Sb4 -0.00638 0.00014 -0.00463
Sb5 0.00118 0.00020 0.00070
Sb6 0.00012 -0.00002 0.00003
Sb7 0.00013 0.00006 -0.00003
Sb8 0.00071 -0.00008 -0.00009
Sb9 0.00512 -0.00072 -0.00081
Sb10 -0.00067 0.00012 -0.00080
Sb11 -0.00026 -0.00005 -0.00026
Sb12 -0.00034 0.00004 -0.00001
Sb13 -0.00010 -0.00002 0.00003
Sb14 -0.00080 0.00014 -0.00049
Sb15 -0.00552 0.00152 0.00584
Sb16 0.00026 -0.00005 0.00002
Sb17 0.00016 -0.00002 0.00020
Sb18 0.00027 -0.00002 -0.00017
Sb19 0.00065 -0.00016 0.00009
Sb20 -0.02413 0.01116 0.02493
Sb21 -0.00036 -0.00002 0.00012
Sb22 -0.00013 -0.00002 -0.00001
Sb23 0.00006 0.00005 -0.00007
Sb24 -0.00061 0.00006 -0.00002
Sb25 0.00022 0.00024 -0.00056
Sb26 0.00022 0.00002 0.00006
Sb27 0.00028 0.00001 0.00000
Sb28 0.00051 -0.00004 0.00016
Sb29 -0.00008 -0.00015 0.00034
Sb30 -0.03049 0.00128 -0.02268
Sb31 -0.00003 -0.00001 0.00025
Sb32 0.00012 -0.00002 -0.00014
Sb33 -0.00518 0.00001 0.00239
Sb34 -0.00001 0.00002 0.00015
Sb35 -0.00022 0.00001 0.00002
Sb36 -0.00009 -0.00004 -0.00011
Sb37 0.00002 0.00009 0.00017
Sb38 -0.00396 -0.00011 0.00206
Sb39 -0.00009 0.00001 0.00007
Tl1 0.00052 0.00007 -0.00004
Tl2 0.00017 0.00004 -0.00008
Tl3 -0.00600 -0.00055 0.00991
Tl4 -0.00015 -0.00021 -0.00021
Tl5 0.00016 0.00003 0.00005
Tl6 -0.00040 0.00006 -0.00017
Tl7 -0.00029 -0.00007 -0.00019
Tl8 0.00047 0.00013 0.00018
Tl9 -0.00127 -0.00040 -0.00517
Tl10 -0.00011 0.00003 0.00016
Tl11 0.00007 0.00011 -0.00001
Tl12 -0.00008 0.00002 0.00023
Bi1 -0.00028 0.00004 -0.00017
Bi2 -0.00052 -0.00008 0.00029
Bi3 -0.00017 0.00006 -0.00008
Bi4 0.00013 -0.00005 -0.00004
Bi5 -0.00001 0.00009 -0.00004
Bi6 0.00010 -0.00027 0.00011
Bi7 -0.00097 0.00048 0.00113
Bi8 0.00076 -0.00002 -0.00128
Bi9 0.07860 -0.01333 -0.01182

Bi9 moved by 0.01473 -0.00286 0.00000; energy -502522.502737
Sb1 0.00009 -0.00001 0.00001
Sb2 0.00011 0.00003 -0.00004
Sb3 0.00111 -0.00030 -0.00061
Sb4 0.00615 -0.00015 0.00461
Sb5 -0.00053 -0.00016 -0.00040
Sb6 0.00017 -0.00006 -0.00009
Sb7 0.00009 -0.00005 0.00012
Sb8 -0.00069 0.00015 0.00011
Sb9 -0.00504 0.00069 0.00074
Sb10 0.00073 -0.00044 0.00093
Sb11 0.00006 0.00003 0.00017
Sb12 0.00014 -0.00003 0.00004
Sb13 0.00009 0.00006 -0.00001
Sb14 0.00082 -0.00009 0.00061
Sb15 0.00540 -0.00145 -0.00547
Sb16 0.00001 -0.00002 0.00000
Sb17 -0.00012 0.00004 0.00001
Sb18 -0.00017 0.00006 0.00011
Sb19 -0.00061 -0.00002 -0.00011
Sb20 0.02429 -0.01175 -0.02570
Sb21 0.00031 -0.00003 -0.00016
Sb22 0.00004 0.00001 -0.00008
Sb23 0.00006 0.00008 0.00010
Sb24 0.00049 -0.00004 0.00003
Sb25 -0.00037 -0.00006 0.00035
Sb26 0.00002 -0.00006 0.00002
Sb27 -0.00012 0.00002 0.00006
Sb28 -0.00055 -0.00001 -0.00017
Sb29 0.00033 0.00016 -0.00022
Sb30 0.02911 -0.00105 0.02181
Sb31 0.00014 -0.00006 0.00026
Sb32 -0.00011 0.00004 -0.00014
Sb33 0.00520 0.00029 -0.00264
Sb34 -0.00006 -0.00011 0.00004
Sb35 -0.00007 -0.00001 -0.00014
Sb36 -0.00015 -0.00003 -0.00005
Sb37 -0.00001 -0.00001 0.00004
Sb38 0.00352 0.00019 -0.00226
Sb39 -0.00004 0.00002 0.00012
Tl1 0.00028 0.00006 -0.00012
Tl2 0.00016 0.00011 -0.00019
Tl3 0.00574 0.00010 -0.00998
Tl4 -0.00017 -0.00014 -0.00020
Tl5 -0.00010 0.00006 0.00014
Tl6 0.00038 0.00013 -0.00026
Tl7 0.00020 0.00000 0.00029
Tl8 -0.00006 0.00012 -0.00008
Tl9 0.00174 0.00005 0.00532
Tl10 0.00042 -0.00008 -0.00040
Tl11 0.00000 0.00010 -0.00024
Tl12 -0.00092 0.00006 -0.00012
Bi1 -0.00012 0.00006 -0.00001
Bi2 0.00014 -0.00015 -0.00041
Bi3 -0.00009 0.00002 -0.00005
Bi4 -0.00007 -0.00002 0.00000
Bi5 0.00037 0.00010 0.00027
Bi6 -0.00029 -0.00028 -0.00026
Bi7 0.00127 -0.00017 -0.00072
Bi8 -0.00160 0.00019 0.00173
Bi9 -0.07715 0.01383 0.01329

Bi9 moved by -0.00180 0.00083 -0.01487; energy -502522.502676
Sb1 -0.00010 -0.00003 -0.00016
Sb2 0.00001 0.00000 -0.00010
Sb3 -0.00010 0.00014 -0.00093
Sb4 -0.00285 0.00001 -0.00282
Sb5 0.00115 0.00011 -0.00031
Sb6 0.00019 -0.00007 0.00004
Sb7 0.00015 0.00000 0.00006
Sb8 -0.00020 -0.00002 0.00020
Sb9 -0.00008 -0.00028 0.00213
Sb10 -0.00135 0.00000 -0.00454
Sb11 0.00004 -0.00005 -0.00022
Sb12 -0.00023 0.00001 -0.00004
Sb13 -0.00015 0.00000 0.00004
Sb14 -0.00014 0.00005 -0.00056
Sb15 0.00249 0.00047 -0.00539
Sb16 0.00026 -0.00001 0.00004
Sb17 0.00016 0.00005 0.00026
Sb18 0.00035 -0.00002 0.00014
Sb19 0.00076 -0.00007 0.00114
Sb20 0.02275 0.00360 -0.05075
Sb21 -0.00005 -0.00003 -0.00013
Sb22 -0.00017 -0.00003 -0.00003
Sb23 0.00008 0.00009 0.00000
Sb24 -0.00010 0.00004 -0.00019
Sb25 -0.00075 0.00012 -0.00209
Sb26 0.00014 0.00000 0.00003
Sb27 0.00001 0.00004 -0.00005
Sb28 0.00016 -0.00005 0.00019
Sb29 -0.00001 -0.00004 0.00100
Sb30 -0.02529 0.00041 -0.02543
Sb31 -0.00003 -0.00004 0.00001
Sb32 -0.00009 0.00001 -0.00003
Sb33 0.00111 0.00011 0.00794
Sb34 0.00002 -0.00002 0.00012
Sb35 -0.00019 0.00000 0.00009
Sb36 -0.00009 -0.00004 -0.00014
Sb37 0.00006 0.00003 0.00037
Sb38 0.00299 -0.00001 0.00667
Sb39 0.00000 0.00002 0.00010
Tl1 0.00054 0.00007 -0.00004
Tl2 0.00014 0.00008 0.00007
Tl3 0.00968 -0.00025 -0.00857
Tl4 -0.00001 -0.00023 -0.00015
Tl5 -0.00004 0.00004 -0.00014
Tl6 -0.00010 0.00005 -0.00061
Tl7 -0.00068 -0.00004 0.00132
Tl8 0.00006 0.00016 0.00001
Tl9 -0.00511 -0.00023 -0.00489
Tl10 -0.00016 0.00000 -0.00073
Tl11 0.00026 0.00014 -0.00008
Tl12 -0.00058 0.00005 -0.00038
Bi1 -0.00017 0.00004 -0.00014
Bi2 -0.00030 -0.00009 0.00005
Bi3 -0.00014 0.00003 -0.00011
Bi4 0.00000 -0.00002 -0.00034
Bi5 0.00014 -0.00007 0.00003
Bi6 -0.00024 -0.00014 0.00039
Bi7 -0.00052 0.00020 0.00069
Bi8 -0.00050 -0.00003 0.00121
Bi9 -0.00319 -0.00426 0.08576

Bi9 moved by 0.00180 -0.00083 0.01487; energy -502522.502685
Sb1 -0.00003 -0.00001 0.00013
Sb2 0.00018 0.00002 -0.00001
Sb3 0.00004 -0.00020 0.00093
Sb4 0.00268 -0.00003 0.00280
Sb5 -0.00053 -0.00008 0.00061
Sb6 0.00010 -0.00002 -0.00011
Sb7 0.00007 0.00001 0.00002
Sb8 0.00022 0.00009 -0.00019
Sb9 0.00015 0.00024 -0.00222
Sb10 0.00140 -0.00032 0.00463
Sb11 -0.00025 0.00003 0.00013
Sb12 0.00004 -0.00001 0.00007
Sb13 0.00015 0.00005 -0.00003
Sb14 0.00018 0.00000 0.00069
Sb15 -0.00263 -0.00039 0.00581
Sb16 0.00002 -0.00005 -0.00001
Sb17 -0.00012 -0.00004 -0.00005
Sb18 -0.00025 0.00006 -0.00021
Sb19 -0.00071 -0.00011 -0.00117
Sb20 -0.02185 -0.00343 0.04999
Sb21 -0.00001 -0.00002 0.00008
Sb22 0.00007 0.00003 -0.00006
Sb23 0.00003 0.00004 0.00002
Sb24 -0.00002 -0.00003 0.00019
Sb25 0.00056 0.00007 0.00181
Sb26 0.00010 -0.00004 0.00005
Sb27 0.00016 -0.00001 0.00011
Sb28 -0.00021 0.00000 -0.00019
Sb29 0.00026 0.00004 -0.00086
Sb30 0.02460 -0.00013 0.02520
Sb31 0.00014 -0.00003 0.00051
Sb32 0.00010 0.00001 -0.00026
Sb33 -0.00119 0.00021 -0.00807
Sb34 -0.00009 -0.00007 0.00008
Sb35 -0.00010 0.00000 -0.00021
Sb36 -0.00014 -0.00003 -0.00002
Sb37 -0.00005 0.00005 -0.00016
Sb38 -0.00324 0.00009 -0.00675
Sb39 -0.00014 0.00001 0.00008
Tl1 0.00026 0.00006 -0.00012
Tl2 0.00019 0.00006 -0.00035
Tl3 -0.01012 -0.00017 0.00839
Tl4 -0.00031 -0.00012 -0.00025
Tl5 0.00012 0.00005 0.00035
Tl6 0.00007 0.00014 0.00020
Tl7 0.00059 -0.00004 -0.00121
Tl8 0.00036 0.00009 0.00008
Tl9 0.00573 -0.00013 0.00504
Tl10 0.00047 -0.00005 0.00050
Tl11 -0.00019 0.00006 -0.00017
Tl12 -0.00042 0.00003 0.00051
Bi1 -0.00023 0.00006 -0.00003
Bi2 -0.00007 -0.00015 -0.00018
Bi3 -0.00013 0.00005 -0.00001
Bi4 0.00006 -0.00005 0.00029
Bi5 0.00022 0.00025 0.00021
Bi6 0.00006 -0.00041 -0.00055
Bi7 0.00083 0.00011 -0.00027
Bi8 -0.00032 0.00019 -0.00079
Bi9 0.00317 0.00393 -0.08499
```

The force constants are Φ(iα, jβ) = −ΔF(jβ)/Δu(iα), with the forces at rest taken off. In the first cell the force on Sb1 changes by -0.06862 eV/Å along its shift, so its spring that way is 0.06862/0.015 = 4.575 eV/Å² from this one sense. The two senses are averaged, and symmetry supplies the other atoms.

An exact Φ is symmetric, and each row sums to zero over the atoms, since moving the whole crystal costs nothing. The raw one is asymmetric by 5e-05 eV/Å² in root mean square and 0.00076 at most, and its sums miss zero by up to 0.00033. Both faults were taken out. That repair, weighted by the masses and applied to a mode's eigenvector, measures the mode's noise, which is taken as no less than the root-mean-square asymmetry divided by the mode's mean mass, weighted by the squared displacements. For the lowest mode its size is 2.18e-06 eV/Å²/amu, which is worth 521.47 × √2.18e-06 = 0.8 cm⁻¹. A mode whose frequency is under its own noise can't be told from zero.

Each site's own block of Φ gives the springs that hold it when all other atoms stand still, and the frequencies at which it would rattle alone:

| Site | Atoms | Principal springs (eV/Å²) | Lone frequencies (cm⁻¹) |
| --- | --- | --- | --- |
| Sb1 | 1 | 4.57 5.53 6.21 | 101 111 118 |
| Sb2 | 1 | 4.66 5.52 6.15 | 102 111 117 |
| Sb3 | 1 | 4.70 5.52 6.22 | 102 111 118 |
| Sb4 | 1 | 4.69 5.34 6.12 | 102 109 117 |
| Sb5 | 1 | 2.15 2.64 3.80 | 69 77 92 |
| Sb6 | 1 | 5.06 5.63 6.36 | 106 112 119 |
| Sb7 | 1 | 4.68 5.54 6.14 | 102 111 117 |
| Sb8 | 1 | 4.71 5.57 6.19 | 103 112 118 |
| Sb9 | 1 | 4.79 5.35 6.21 | 103 109 118 |
| Sb10 | 1 | 4.38 5.34 6.16 | 99 109 117 |
| Sb11 | 1 | 4.21 5.48 5.83 | 97 111 114 |
| Sb12 | 1 | 4.59 5.42 6.19 | 101 110 118 |
| Sb13 | 1 | 4.56 5.54 6.05 | 101 111 116 |
| Sb14 | 1 | 4.69 5.49 6.20 | 102 111 118 |
| Sb15 | 1 | 4.69 5.43 6.31 | 102 110 119 |
| Sb16 | 1 | 4.85 5.52 6.13 | 104 111 117 |
| Sb17 | 1 | 4.78 5.25 6.27 | 103 108 118 |
| Sb18 | 1 | 4.77 5.59 6.24 | 103 112 118 |
| Sb19 | 1 | 4.75 5.58 6.18 | 103 112 118 |
| Sb20 | 1 | 5.03 5.16 6.41 | 106 107 120 |
| Sb21 | 1 | 4.59 5.53 6.17 | 101 111 117 |
| Sb22 | 1 | 4.76 5.75 6.20 | 103 113 118 |
| Sb23 | 1 | 4.69 5.50 6.19 | 102 111 118 |
| Sb24 | 1 | 4.70 5.54 6.19 | 102 111 118 |
| Sb25 | 1 | 4.61 5.61 6.12 | 101 112 117 |
| Sb26 | 1 | 4.63 5.71 6.23 | 102 113 118 |
| Sb27 | 1 | 4.47 5.67 5.88 | 100 113 115 |
| Sb28 | 1 | 4.71 5.55 6.23 | 103 111 118 |
| Sb29 | 1 | 4.70 5.61 6.18 | 102 112 118 |
| Sb30 | 1 | 4.29 5.37 6.08 | 98 109 116 |
| Sb31 | 1 | 4.47 5.52 5.64 | 100 111 112 |
| Sb32 | 1 | 4.24 5.61 6.13 | 97 112 117 |
| Sb33 | 1 | 4.17 5.51 5.56 | 97 111 111 |
| Sb34 | 1 | 4.80 5.36 6.21 | 104 109 118 |
| Sb35 | 1 | 4.30 5.12 5.90 | 98 107 115 |
| Sb36 | 1 | 4.63 5.57 6.04 | 102 112 116 |
| Sb37 | 1 | 4.44 5.53 5.83 | 100 111 114 |
| Sb38 | 1 | 4.44 5.18 5.64 | 100 108 112 |
| Sb39 | 1 | 4.65 5.64 6.06 | 102 112 116 |
| Tl1 | 1 | 1.19 2.13 3.00 | 40 53 63 |
| Tl2 | 1 | 1.44 1.79 2.28 | 44 49 55 |
| Tl3 | 1 | 1.80 2.02 3.04 | 49 52 64 |
| Tl4 | 1 | 1.03 1.40 2.21 | 37 43 54 |
| Tl5 | 1 | 1.35 2.27 2.47 | 42 55 57 |
| Tl6 | 1 | 1.02 1.06 1.44 | 37 38 44 |
| Tl7 | 1 | 1.48 1.69 2.57 | 44 47 58 |
| Tl8 | 1 | 1.47 1.93 2.44 | 44 51 57 |
| Tl9 | 1 | 1.09 1.51 2.04 | 38 45 52 |
| Tl10 | 1 | 1.12 2.44 2.47 | 39 57 57 |
| Tl11 | 1 | 1.12 1.29 1.91 | 39 41 50 |
| Tl12 | 1 | 1.66 2.03 3.54 | 47 52 69 |
| Bi1 | 1 | 4.82 5.63 6.27 | 79 86 90 |
| Bi2 | 1 | 1.64 2.95 3.44 | 46 62 67 |
| Bi3 | 1 | 4.79 5.62 6.24 | 79 86 90 |
| Bi4 | 1 | 4.25 4.32 5.37 | 74 75 84 |
| Bi5 | 1 | 2.25 3.63 4.57 | 54 69 77 |
| Bi6 | 1 | 1.75 3.43 4.48 | 48 67 76 |
| Bi7 | 1 | 2.16 2.61 2.93 | 53 58 62 |
| Bi8 | 1 | 1.75 2.17 3.40 | 48 53 67 |
| Bi9 | 1 | 4.67 4.76 6.46 | 78 79 92 |

#### The modes

Dividing Φ by the square roots of the two masses gives the dynamical matrix, whose eigenvalues are the squared frequencies. Three are the crystal's rigid translations, which leaves 177 optical modes. The matrix was first split by the point group's representations, so that each mode has a label however close two frequencies lie. By symmetry the optical modes are 177A, allowed in both Raman and infrared spectra.

For the highest mode the eigenvalue is 0.1078 eV/Å²/amu, and 521.47 × √0.1078 = 171.2 cm⁻¹. The number of atoms that take part is the inverse of the sum of the squares of their shares of the kinetic energy.

| Mode | cm⁻¹ | THz | Symmetry | Allowed in | Atoms taking part | Kinetic energy and motion |
| --- | --- | --- | --- | --- | --- | --- |
| 1 | 9.4 | 0.28 | A | Raman and infrared | 7.0 | Tl 69%, Bi 22% |
| 2 | 10.4 | 0.31 | A | Raman and infrared | 34.2 | Tl 39%, Sb 39%, Bi 22% |
| 3 | 10.7 | 0.32 | A | Raman and infrared | 21.8 | Tl 46%, Bi 28%, Sb 26% |
| 4 | 12.2 | 0.36 | A | Raman and infrared | 29.5 | Sb 41%, Bi 31%, Tl 27% |
| 5 | 13.3 | 0.40 | A | Raman and infrared | 38.3 | Sb 43%, Tl 34%, Bi 23% |
| 6 | 14.2 | 0.43 | A | Raman and infrared | 14.0 | Tl 58%, Bi 30% |
| 7 | 16.6 | 0.50 | A | Raman and infrared | 35.5 | Sb 43%, Tl 34%, Bi 23% |
| 8 | 18.3 | 0.55 | A | Raman and infrared | 41.1 | Sb 62%, Bi 21%, Tl 17% |
| 9 | 19.3 | 0.58 | A | Raman and infrared | 31.3 | Sb 37%, Bi 33%, Tl 30% |
| 10 | 20.0 | 0.60 | A | Raman and infrared | 11.7 | Tl 61%, Bi 33% |
| 11 | 20.6 | 0.62 | A | Raman and infrared | 31.4 | Sb 45%, Bi 28%, Tl 27% |
| 12 | 22.9 | 0.69 | A | Raman and infrared | 16.3 | Tl 57%, Bi 24%, Sb 19% |
| 13 | 23.5 | 0.71 | A | Raman and infrared | 8.3 | Tl 61%, Bi 32% |
| 14 | 23.9 | 0.72 | A | Raman and infrared | 7.8 | Tl 71% |
| 15 | 24.5 | 0.73 | A | Raman and infrared | 15.3 | Tl 58%, Bi 31% |
| 16 | 27.6 | 0.83 | A | Raman and infrared | 36.9 | Sb 60%, Bi 21%, Tl 20% |
| 17 | 27.7 | 0.83 | A | Raman and infrared | 33.3 | Sb 43%, Bi 30%, Tl 28% |
| 18 | 28.0 | 0.84 | A | Raman and infrared | 9.8 | Tl 55%, Bi 30%, Sb 15% |
| 19 | 30.0 | 0.90 | A | Raman and infrared | 16.3 | Tl 60%, Bi 24%, Sb 17% |
| 20 | 30.6 | 0.92 | A | Raman and infrared | 16.0 | Tl 58%, Sb 26%, Bi 16% |
| 21 | 31.5 | 0.94 | A | Raman and infrared | 12.7 | Tl 70%, Bi 21% |
| 22 | 31.8 | 0.95 | A | Raman and infrared | 17.3 | Tl 65%, Bi 24% |
| 23 | 32.9 | 0.99 | A | Raman and infrared | 13.7 | Tl 56%, Sb 23%, Bi 21% |
| 24 | 34.3 | 1.03 | A | Raman and infrared | 19.5 | Sb 47%, Tl 28%, Bi 25% |
| 25 | 34.8 | 1.04 | A | Raman and infrared | 20.8 | Sb 57%, Bi 34% |
| 26 | 35.0 | 1.05 | A | Raman and infrared | 34.5 | Sb 44%, Tl 31%, Bi 25% |
| 27 | 36.4 | 1.09 | A | Raman and infrared | 20.3 | Tl 47%, Sb 31%, Bi 22% |
| 28 | 37.8 | 1.13 | A | Raman and infrared | 19.6 | Tl 46%, Sb 32%, Bi 22% |
| 29 | 38.6 | 1.16 | A | Raman and infrared | 19.4 | Tl 62%, Sb 24% |
| 30 | 38.8 | 1.16 | A | Raman and infrared | 5.6 | Tl 67%, Bi 19% |
| 31 | 39.2 | 1.18 | A | Raman and infrared | 25.4 | Sb 40%, Tl 34%, Bi 26% |
| 32 | 39.3 | 1.18 | A | Raman and infrared | 14.7 | Sb 42%, Bi 34%, Tl 24% |
| 33 | 39.9 | 1.20 | A | Raman and infrared | 13.9 | Tl 56%, Sb 25%, Bi 19% |
| 34 | 40.5 | 1.22 | A | Raman and infrared | 12.3 | Tl 56%, Sb 25%, Bi 19% |
| 35 | 40.8 | 1.22 | A | Raman and infrared | 17.9 | Sb 55%, Bi 27%, Tl 18% |
| 36 | 41.0 | 1.23 | A | Raman and infrared | 20.0 | Tl 37%, Sb 36%, Bi 28% |
| 37 | 42.1 | 1.26 | A | Raman and infrared | 29.5 | Sb 65%, Tl 18%, Bi 17% |
| 38 | 42.5 | 1.27 | A | Raman and infrared | 12.3 | Tl 59%, Sb 32% |
| 39 | 42.6 | 1.28 | A | Raman and infrared | 18.1 | Sb 50%, Tl 33%, Bi 17% |
| 40 | 43.4 | 1.30 | A | Raman and infrared | 24.9 | Sb 65%, Tl 20%, Bi 15% |
| 41 | 43.6 | 1.31 | A | Raman and infrared | 21.4 | Sb 40%, Bi 31%, Tl 29% |
| 42 | 43.8 | 1.31 | A | Raman and infrared | 19.0 | Sb 82% |
| 43 | 44.7 | 1.34 | A | Raman and infrared | 33.1 | Sb 64%, Bi 20%, Tl 16% |
| 44 | 44.8 | 1.34 | A | Raman and infrared | 28.3 | Sb 78% |
| 45 | 45.1 | 1.35 | A | Raman and infrared | 23.0 | Sb 49%, Tl 39% |
| 46 | 45.8 | 1.37 | A | Raman and infrared | 16.3 | Tl 54%, Sb 32% |
| 47 | 46.3 | 1.39 | A | Raman and infrared | 19.8 | Sb 86% |
| 48 | 46.6 | 1.40 | A | Raman and infrared | 16.8 | Sb 47%, Tl 42% |
| 49 | 47.9 | 1.43 | A | Raman and infrared | 32.3 | Sb 48%, Tl 39% |
| 50 | 47.9 | 1.44 | A | Raman and infrared | 30.5 | Sb 43%, Tl 43% |
| 51 | 48.9 | 1.46 | A | Raman and infrared | 32.6 | Sb 66%, Bi 17%, Tl 17% |
| 52 | 49.1 | 1.47 | A | Raman and infrared | 26.5 | Sb 67%, Tl 24% |
| 53 | 49.3 | 1.48 | A | Raman and infrared | 32.4 | Sb 63%, Tl 21%, Bi 16% |
| 54 | 49.4 | 1.48 | A | Raman and infrared | 26.1 | Sb 51%, Tl 35% |
| 55 | 50.5 | 1.51 | A | Raman and infrared | 20.2 | Sb 78%, Bi 18% |
| 56 | 51.4 | 1.54 | A | Raman and infrared | 17.1 | Tl 57%, Sb 30% |
| 57 | 51.7 | 1.55 | A | Raman and infrared | 32.5 | Sb 60%, Tl 21%, Bi 19% |
| 58 | 51.8 | 1.55 | A | Raman and infrared | 30.1 | Sb 54%, Tl 34% |
| 59 | 51.9 | 1.56 | A | Raman and infrared | 13.6 | Sb 50%, Tl 39% |
| 60 | 52.3 | 1.57 | A | Raman and infrared | 35.5 | Sb 59%, Tl 26% |
| 61 | 52.6 | 1.58 | A | Raman and infrared | 15.1 | Sb 51%, Tl 39% |
| 62 | 52.8 | 1.58 | A | Raman and infrared | 33.0 | Sb 71%, Bi 16% |
| 63 | 54.5 | 1.63 | A | Raman and infrared | 21.6 | Sb 92% |
| 64 | 54.9 | 1.65 | A | Raman and infrared | 33.0 | Sb 59%, Tl 27% |
| 65 | 55.6 | 1.67 | A | Raman and infrared | 32.3 | Sb 63%, Tl 23% |
| 66 | 55.9 | 1.68 | A | Raman and infrared | 31.6 | Sb 53%, Tl 31%, Bi 16% |
| 67 | 56.0 | 1.68 | A | Raman and infrared | 17.4 | Sb 51%, Tl 37% |
| 68 | 56.9 | 1.71 | A | Raman and infrared | 34.1 | Sb 58%, Tl 25%, Bi 17% |
| 69 | 57.0 | 1.71 | A | Raman and infrared | 26.0 | Sb 73% |
| 70 | 57.5 | 1.72 | A | Raman and infrared | 24.7 | Sb 79% |
| 71 | 57.8 | 1.73 | A | Raman and infrared | 25.5 | Sb 53%, Tl 27%, Bi 19% |
| 72 | 58.0 | 1.74 | A | Raman and infrared | 21.8 | Sb 77% |
| 73 | 58.2 | 1.74 | A | Raman and infrared | 26.8 | Sb 67%, Tl 18% |
| 74 | 59.5 | 1.78 | A | Raman and infrared | 21.4 | Sb 49%, Tl 28%, Bi 22% |
| 75 | 60.6 | 1.82 | A | Raman and infrared | 23.0 | Sb 86% |
| 76 | 60.8 | 1.82 | A | Raman and infrared | 28.2 | Sb 75%, Tl 15% |
| 77 | 60.9 | 1.83 | A | Raman and infrared | 3.6 | Tl 57%, Bi 36% |
| 78 | 61.4 | 1.84 | A | Raman and infrared | 13.9 | Sb 86% |
| 79 | 61.9 | 1.86 | A | Raman and infrared | 22.6 | Sb 81% |
| 80 | 62.1 | 1.86 | A | Raman and infrared | 22.3 | Sb 51%, Tl 27%, Bi 22% |
| 81 | 62.7 | 1.88 | A | Raman and infrared | 15.4 | Tl 43%, Sb 31%, Bi 26% |
| 82 | 63.2 | 1.89 | A | Raman and infrared | 17.5 | Sb 91% |
| 83 | 64.1 | 1.92 | A | Raman and infrared | 32.4 | Sb 62%, Tl 23% |
| 84 | 64.8 | 1.94 | A | Raman and infrared | 22.6 | Sb 94% |
| 85 | 64.9 | 1.95 | A | Raman and infrared | 36.2 | Sb 66%, Bi 20% |
| 86 | 65.2 | 1.95 | A | Raman and infrared | 12.7 | Sb 97% |
| 87 | 65.7 | 1.97 | A | Raman and infrared | 19.9 | Tl 49%, Sb 36%, Bi 16% |
| 88 | 67.3 | 2.02 | A | Raman and infrared | 22.6 | Sb 49%, Tl 29%, Bi 22% |
| 89 | 68.2 | 2.04 | A | Raman and infrared | 23.8 | Tl 40%, Sb 32%, Bi 28% |
| 90 | 68.7 | 2.06 | A | Raman and infrared | 32.7 | Sb 61%, Tl 24%, Bi 15% |
| 91 | 70.1 | 2.10 | A | Raman and infrared | 32.5 | Sb 74%, Tl 19%; stretches Sb–Sb |
| 92 | 71.4 | 2.14 | A | Raman and infrared | 29.4 | Sb 56%, Bi 23%, Tl 21% |
| 93 | 71.9 | 2.16 | A | Raman and infrared | 28.9 | Sb 55%, Tl 28%, Bi 17% |
| 94 | 74.0 | 2.22 | A | Raman and infrared | 14.4 | Tl 45%, Sb 38%, Bi 17% |
| 95 | 75.5 | 2.26 | A | Raman and infrared | 26.3 | Sb 60%, Tl 23%, Bi 17% |
| 96 | 76.0 | 2.28 | A | Raman and infrared | 3.8 | Bi 59%, Tl 40% |
| 97 | 76.4 | 2.29 | A | Raman and infrared | 18.1 | Tl 48%, Sb 31%, Bi 20% |
| 98 | 77.3 | 2.32 | A | Raman and infrared | 33.9 | Sb 58%, Tl 24%, Bi 18% |
| 99 | 77.7 | 2.33 | A | Raman and infrared | 6.7 | Tl 56%, Bi 26%, Sb 17% |
| 100 | 79.4 | 2.38 | A | Raman and infrared | 28.1 | Sb 56%, Bi 24%, Tl 20% |
| 101 | 79.7 | 2.39 | A | Raman and infrared | 3.3 | Bi 59%, Tl 40% |
| 102 | 81.4 | 2.44 | A | Raman and infrared | 20.9 | Sb 61%, Tl 29% |
| 103 | 82.3 | 2.47 | A | Raman and infrared | 15.1 | Sb 78% |
| 104 | 84.1 | 2.52 | A | Raman and infrared | 15.8 | Sb 81% |
| 105 | 84.4 | 2.53 | A | Raman and infrared | 25.8 | Sb 86% |
| 106 | 84.7 | 2.54 | A | Raman and infrared | 9.0 | Sb 80% |
| 107 | 85.3 | 2.56 | A | Raman and infrared | 16.6 | Sb 78% |
| 108 | 86.8 | 2.60 | A | Raman and infrared | 2.2 | Sb 66%, Tl 23% |
| 109 | 88.0 | 2.64 | A | Raman and infrared | 15.6 | Sb 96%; stretches Sb–Sb |
| 110 | 88.4 | 2.65 | A | Raman and infrared | 14.8 | Sb 97%; stretches Sb–Sb |
| 111 | 89.6 | 2.68 | A | Raman and infrared | 4.9 | Tl 51%, Bi 41% |
| 112 | 91.4 | 2.74 | A | Raman and infrared | 2.5 | Bi 90% |
| 113 | 103.6 | 3.11 | A | Raman and infrared | 1.8 | Sb 74%; stretches Bi–Sb |
| 114 | 105.3 | 3.16 | A | Raman and infrared | 2.3 | Bi 94% |
| 115 | 111.9 | 3.36 | A | Raman and infrared | 20.4 | Sb 85%, Bi 15%; stretches Sb–Sb |
| 116 | 114.2 | 3.42 | A | Raman and infrared | 23.0 | Sb 85%, Bi 15%; stretches Sb–Sb |
| 117 | 114.6 | 3.43 | A | Raman and infrared | 6.3 | Sb 79%, Bi 21%; stretches Sb–Sb and Bi–Sb |
| 118 | 117.7 | 3.53 | A | Raman and infrared | 18.8 | Sb 90%; stretches Sb–Sb |
| 119 | 118.2 | 3.54 | A | Raman and infrared | 6.8 | Sb 79%, Bi 21%; stretches Sb–Sb and Bi–Sb |
| 120 | 119.5 | 3.58 | A | Raman and infrared | 22.3 | Sb 90%; stretches Sb–Sb |
| 121 | 120.5 | 3.61 | A | Raman and infrared | 12.9 | Sb 91%; stretches Sb–Sb |
| 122 | 121.4 | 3.64 | A | Raman and infrared | 8.7 | Sb 78%, Bi 22%; stretches Bi–Sb and Sb–Sb |
| 123 | 122.1 | 3.66 | A | Raman and infrared | 13.1 | Sb 97%; stretches Sb–Sb |
| 124 | 123.5 | 3.70 | A | Raman and infrared | 9.7 | Sb 86%; stretches Sb–Sb |
| 125 | 125.6 | 3.77 | A | Raman and infrared | 19.2 | Sb 94%; stretches Sb–Sb |
| 126 | 126.0 | 3.78 | A | Raman and infrared | 10.2 | Sb 81%, Bi 19%; stretches Sb–Sb and Bi–Sb |
| 127 | 127.8 | 3.83 | A | Raman and infrared | 12.4 | Sb 84%, Bi 16%; stretches Sb–Sb and Bi–Sb |
| 128 | 128.4 | 3.85 | A | Raman and infrared | 17.0 | Sb 87%; stretches Sb–Sb |
| 129 | 130.2 | 3.90 | A | Raman and infrared | 15.0 | Sb 93%; stretches Sb–Sb |
| 130 | 130.6 | 3.92 | A | Raman and infrared | 9.3 | Sb 83%, Bi 17%; stretches Sb–Sb and Bi–Sb |
| 131 | 131.9 | 3.95 | A | Raman and infrared | 20.6 | Sb 95%; stretches Sb–Sb |
| 132 | 132.7 | 3.98 | A | Raman and infrared | 17.0 | Sb 94%; stretches Sb–Sb |
| 133 | 133.0 | 3.99 | A | Raman and infrared | 16.3 | Sb 100%; stretches Sb–Sb |
| 134 | 133.5 | 4.00 | A | Raman and infrared | 19.7 | Sb 91%; stretches Sb–Sb |
| 135 | 135.2 | 4.05 | A | Raman and infrared | 21.4 | Sb 87%; stretches Sb–Sb |
| 136 | 135.3 | 4.06 | A | Raman and infrared | 21.9 | Sb 90%; stretches Sb–Sb |
| 137 | 136.0 | 4.08 | A | Raman and infrared | 10.4 | Sb 90%; stretches Sb–Sb |
| 138 | 136.2 | 4.08 | A | Raman and infrared | 17.5 | Sb 90%; stretches Sb–Sb |
| 139 | 137.1 | 4.11 | A | Raman and infrared | 9.4 | Sb 94%; stretches Sb–Sb |
| 140 | 137.8 | 4.13 | A | Raman and infrared | 12.9 | Sb 96%; stretches Sb–Sb |
| 141 | 137.9 | 4.13 | A | Raman and infrared | 11.8 | Sb 98%; stretches Sb–Sb |
| 142 | 138.3 | 4.15 | A | Raman and infrared | 17.9 | Sb 98%; stretches Sb–Sb |
| 143 | 138.4 | 4.15 | A | Raman and infrared | 22.3 | Sb 96%; stretches Sb–Sb |
| 144 | 140.2 | 4.20 | A | Raman and infrared | 15.5 | Sb 93%; stretches Sb–Sb |
| 145 | 140.5 | 4.21 | A | Raman and infrared | 23.5 | Sb 93%; stretches Sb–Sb |
| 146 | 141.3 | 4.24 | A | Raman and infrared | 14.2 | Sb 99%; stretches Sb–Sb |
| 147 | 141.5 | 4.24 | A | Raman and infrared | 27.0 | Sb 94%; stretches Sb–Sb |
| 148 | 142.3 | 4.27 | A | Raman and infrared | 21.3 | Sb 98%; stretches Sb–Sb |
| 149 | 142.6 | 4.27 | A | Raman and infrared | 11.6 | Sb 99%; stretches Sb–Sb |
| 150 | 142.7 | 4.28 | A | Raman and infrared | 19.6 | Sb 99%; stretches Sb–Sb |
| 151 | 143.3 | 4.29 | A | Raman and infrared | 13.6 | Sb 100%; stretches Sb–Sb |
| 152 | 143.6 | 4.31 | A | Raman and infrared | 23.0 | Sb 96%; stretches Sb–Sb |
| 153 | 143.7 | 4.31 | A | Raman and infrared | 25.1 | Sb 98%; stretches Sb–Sb |
| 154 | 145.4 | 4.36 | A | Raman and infrared | 24.8 | Sb 99%; stretches Sb–Sb |
| 155 | 146.0 | 4.38 | A | Raman and infrared | 19.1 | Sb 96%; stretches Sb–Sb |
| 156 | 147.0 | 4.41 | A | Raman and infrared | 21.3 | Sb 98%; stretches Sb–Sb |
| 157 | 147.5 | 4.42 | A | Raman and infrared | 14.9 | Sb 98%; stretches Sb–Sb |
| 158 | 147.6 | 4.42 | A | Raman and infrared | 20.2 | Sb 99%; stretches Sb–Sb |
| 159 | 148.8 | 4.46 | A | Raman and infrared | 11.4 | Sb 98%; stretches Sb–Sb |
| 160 | 149.8 | 4.49 | A | Raman and infrared | 22.6 | Sb 97%; stretches Sb–Sb |
| 161 | 150.6 | 4.52 | A | Raman and infrared | 22.9 | Sb 97%; stretches Sb–Sb |
| 162 | 150.8 | 4.52 | A | Raman and infrared | 18.6 | Sb 100%; stretches Sb–Sb |
| 163 | 151.6 | 4.54 | A | Raman and infrared | 20.6 | Sb 99%; stretches Sb–Sb |
| 164 | 152.2 | 4.56 | A | Raman and infrared | 23.5 | Sb 98%; stretches Sb–Sb |
| 165 | 153.7 | 4.61 | A | Raman and infrared | 24.2 | Sb 98%; stretches Sb–Sb |
| 166 | 155.7 | 4.67 | A | Raman and infrared | 22.8 | Sb 99%; stretches Sb–Sb |
| 167 | 156.2 | 4.68 | A | Raman and infrared | 17.7 | Sb 99%; stretches Sb–Sb |
| 168 | 156.9 | 4.70 | A | Raman and infrared | 23.5 | Sb 99%; stretches Sb–Sb |
| 169 | 157.3 | 4.71 | A | Raman and infrared | 18.8 | Sb 98%; stretches Sb–Sb |
| 170 | 158.1 | 4.74 | A | Raman and infrared | 25.1 | Sb 99%; stretches Sb–Sb |
| 171 | 160.0 | 4.80 | A | Raman and infrared | 15.9 | Sb 99%; stretches Sb–Sb |
| 172 | 160.1 | 4.80 | A | Raman and infrared | 14.3 | Sb 100%; stretches Sb–Sb |
| 173 | 161.9 | 4.85 | A | Raman and infrared | 12.5 | Sb 96%; stretches Sb–Sb |
| 174 | 165.2 | 4.95 | A | Raman and infrared | 20.5 | Sb 97%; stretches Sb–Sb |
| 175 | 168.4 | 5.05 | A | Raman and infrared | 11.2 | Sb 98%; stretches Sb–Sb |
| 176 | 169.8 | 5.09 | A | Raman and infrared | 15.7 | Sb 99%; stretches Sb–Sb |
| 177 | 171.2 | 5.13 | A | Raman and infrared | 15.1 | Sb 100%; stretches Sb–Sb |

The eigenvectors of the lowest and highest modes follow, weighted by mass and of unit length, with one partner of any degenerate set:

| Atom | 9 cm⁻¹ (A) | 10 cm⁻¹ (A) | 11 cm⁻¹ (A) | 170 cm⁻¹ (A) | 171 cm⁻¹ (A) |
| --- | --- | --- | --- | --- | --- |
| Sb1 | 0.041 -0.004 0.009 | 0.016 0.115 -0.001 | 0.096 -0.018 -0.010 | 0.000 0.002 -0.219 | -0.003 0.000 -0.248 |
| Sb2 | 0.049 -0.004 0.020 | 0.009 0.056 0.000 | 0.053 -0.009 -0.005 | 0.000 0.000 0.079 | -0.001 0.000 0.064 |
| Sb3 | 0.033 -0.004 0.006 | 0.017 0.123 -0.002 | 0.100 -0.019 -0.013 | 0.004 0.000 -0.064 | 0.010 -0.002 0.288 |
| Sb4 | 0.026 -0.004 -0.006 | 0.016 0.117 -0.002 | 0.094 -0.018 -0.012 | -0.003 0.000 0.294 | -0.001 -0.001 -0.134 |
| Sb5 | -0.015 0.012 0.155 | -0.007 -0.172 -0.001 | -0.059 0.024 -0.036 | 0.000 0.000 -0.003 | 0.000 0.000 0.001 |
| Sb6 | 0.047 -0.004 0.020 | 0.013 0.091 0.000 | 0.080 -0.014 -0.006 | -0.008 0.000 -0.056 | -0.003 0.000 -0.034 |
| Sb7 | 0.041 -0.004 0.010 | 0.016 0.116 -0.001 | 0.097 -0.018 -0.010 | 0.003 -0.002 0.206 | 0.010 -0.001 0.265 |
| Sb8 | 0.031 -0.005 0.005 | 0.017 0.123 -0.002 | 0.101 -0.019 -0.013 | -0.002 -0.001 0.096 | -0.006 0.001 -0.280 |
| Sb9 | 0.019 -0.005 0.000 | 0.016 0.121 -0.003 | 0.095 -0.018 -0.013 | 0.006 0.001 -0.300 | -0.002 0.001 0.116 |
| Sb10 | 0.006 -0.002 -0.023 | 0.013 0.089 0.000 | 0.076 -0.013 0.003 | 0.008 0.000 0.126 | -0.003 -0.001 -0.002 |
| Sb11 | 0.026 -0.002 0.033 | 0.003 0.018 -0.001 | 0.024 -0.003 -0.015 | 0.005 0.000 0.042 | 0.004 0.000 0.026 |
| Sb12 | 0.042 -0.004 0.012 | 0.016 0.115 -0.001 | 0.095 -0.018 -0.011 | -0.001 0.002 -0.222 | -0.003 0.001 -0.254 |
| Sb13 | 0.045 -0.003 0.027 | 0.008 0.054 0.000 | 0.052 -0.009 -0.005 | 0.008 -0.001 0.076 | 0.005 -0.001 0.062 |
| Sb14 | 0.035 -0.003 0.002 | 0.017 0.123 -0.002 | 0.100 -0.019 -0.012 | -0.009 0.000 -0.060 | 0.009 -0.002 0.284 |
| Sb15 | 0.020 -0.004 0.002 | 0.016 0.121 -0.002 | 0.094 -0.018 -0.015 | 0.001 -0.001 0.296 | -0.001 -0.001 -0.138 |
| Sb16 | 0.047 -0.003 0.018 | 0.013 0.092 0.000 | 0.079 -0.015 -0.008 | -0.004 0.000 -0.048 | -0.002 -0.001 -0.031 |
| Sb17 | 0.038 -0.004 0.010 | 0.016 0.115 -0.001 | 0.097 -0.018 -0.010 | -0.007 -0.002 0.211 | -0.008 -0.001 0.269 |
| Sb18 | 0.034 -0.004 0.002 | 0.017 0.122 -0.002 | 0.100 -0.019 -0.012 | 0.001 -0.001 0.093 | -0.015 0.002 -0.280 |
| Sb19 | 0.027 -0.004 -0.010 | 0.016 0.113 -0.002 | 0.093 -0.018 -0.014 | -0.008 0.000 -0.306 | 0.007 0.001 0.116 |
| Sb20 | -0.002 -0.004 0.007 | 0.014 0.128 -0.003 | 0.084 -0.019 -0.017 | 0.017 -0.001 0.110 | -0.002 0.000 0.001 |
| Sb21 | 0.040 -0.003 0.013 | 0.016 0.115 -0.001 | 0.096 -0.019 -0.010 | -0.009 0.002 -0.212 | -0.019 0.001 -0.241 |
| Sb22 | 0.047 -0.004 0.021 | 0.012 0.088 0.000 | 0.077 -0.014 -0.005 | 0.001 0.000 0.057 | 0.004 0.000 0.020 |
| Sb23 | 0.043 -0.002 0.027 | 0.009 0.056 0.001 | 0.052 -0.010 -0.001 | 0.000 0.000 0.076 | 0.002 0.000 0.060 |
| Sb24 | 0.034 -0.004 0.002 | 0.017 0.122 -0.002 | 0.100 -0.019 -0.012 | -0.002 0.000 -0.059 | 0.003 -0.001 0.287 |
| Sb25 | 0.028 -0.003 -0.012 | 0.016 0.115 -0.003 | 0.094 -0.018 -0.013 | 0.018 0.000 0.303 | -0.009 -0.001 -0.137 |
| Sb26 | 0.047 -0.004 0.022 | 0.013 0.092 0.000 | 0.078 -0.014 -0.006 | 0.004 0.000 -0.064 | -0.003 0.000 -0.035 |
| Sb27 | 0.040 -0.004 0.014 | 0.016 0.117 -0.001 | 0.096 -0.019 -0.011 | 0.016 -0.002 0.202 | 0.023 -0.001 0.258 |
| Sb28 | 0.033 -0.005 0.002 | 0.017 0.122 -0.002 | 0.100 -0.018 -0.012 | 0.005 0.000 0.093 | -0.003 0.001 -0.278 |
| Sb29 | 0.023 -0.004 -0.007 | 0.016 0.115 -0.002 | 0.093 -0.018 -0.012 | -0.014 0.001 -0.308 | 0.006 0.001 0.117 |
| Sb30 | 0.028 -0.002 -0.027 | 0.014 0.071 -0.004 | 0.074 -0.010 -0.017 | -0.011 0.001 0.120 | 0.000 0.000 0.001 |
| Sb31 | 0.052 -0.003 0.005 | 0.006 0.021 -0.001 | 0.029 -0.002 -0.002 | 0.005 0.000 0.048 | 0.002 0.000 0.029 |
| Sb32 | 0.046 -0.003 0.001 | 0.004 0.017 -0.002 | 0.019 -0.002 -0.008 | -0.002 0.000 -0.046 | -0.002 0.000 -0.028 |
| Sb33 | 0.016 -0.002 -0.015 | 0.013 0.100 -0.001 | 0.073 -0.015 -0.001 | -0.013 0.000 -0.144 | 0.003 0.000 0.011 |
| Sb34 | 0.049 -0.004 0.021 | 0.009 0.059 0.000 | 0.056 -0.010 -0.004 | 0.003 0.000 -0.069 | 0.001 0.000 -0.057 |
| Sb35 | 0.039 -0.002 0.044 | 0.006 0.014 0.002 | 0.035 -0.003 -0.001 | 0.002 0.000 -0.033 | 0.001 0.000 -0.020 |
| Sb36 | 0.043 -0.004 0.025 | 0.009 0.058 0.000 | 0.056 -0.009 -0.003 | -0.006 0.000 -0.066 | -0.003 0.000 -0.055 |
| Sb37 | 0.036 -0.002 0.045 | 0.003 0.017 0.003 | 0.016 -0.003 0.012 | -0.011 0.000 -0.033 | -0.005 0.000 -0.019 |
| Sb38 | 0.011 -0.001 -0.039 | 0.015 0.070 -0.003 | 0.084 -0.011 -0.009 | -0.004 0.000 -0.146 | 0.003 0.000 0.011 |
| Sb39 | 0.044 -0.002 0.029 | 0.008 0.059 0.001 | 0.051 -0.010 -0.003 | -0.004 0.000 -0.069 | -0.004 0.000 -0.055 |
| Tl1 | 0.003 0.001 0.050 | -0.023 -0.082 0.005 | -0.151 0.015 0.014 | -0.001 0.000 -0.002 | -0.001 0.000 -0.001 |
| Tl2 | -0.034 -0.001 0.109 | -0.049 -0.120 0.005 | -0.302 0.020 -0.003 | 0.000 0.000 0.000 | 0.000 0.000 0.000 |
| Tl3 | -0.265 0.013 -0.165 | 0.006 -0.243 -0.008 | 0.098 0.038 0.003 | -0.002 0.000 0.004 | 0.000 0.000 -0.002 |
| Tl4 | -0.034 -0.008 -0.166 | -0.043 -0.144 -0.002 | -0.267 0.026 0.038 | 0.000 0.000 0.000 | 0.000 0.000 0.000 |
| Tl5 | 0.083 0.001 0.136 | -0.022 -0.105 -0.002 | -0.169 0.017 -0.070 | 0.001 0.000 -0.001 | 0.000 0.000 -0.001 |
| Tl6 | -0.076 0.015 0.037 | -0.033 -0.223 -0.010 | -0.192 0.033 -0.059 | 0.000 0.000 0.000 | 0.000 0.000 0.000 |
| Tl7 | -0.157 0.017 0.146 | 0.007 -0.217 0.003 | 0.065 0.031 -0.010 | 0.002 0.000 0.007 | 0.000 0.000 -0.002 |
| Tl8 | -0.266 0.012 -0.113 | -0.022 -0.220 -0.004 | -0.082 0.031 0.030 | 0.000 0.000 0.000 | 0.000 0.000 0.000 |
| Tl9 | 0.081 0.017 0.012 | -0.008 -0.202 0.006 | -0.069 0.028 0.019 | 0.001 0.000 0.003 | 0.000 0.000 -0.001 |
| Tl10 | -0.453 0.011 -0.339 | -0.035 -0.194 0.019 | -0.108 0.030 0.182 | 0.000 0.000 0.001 | 0.000 0.000 0.000 |
| Tl11 | 0.018 0.000 -0.060 | -0.029 -0.115 0.000 | -0.209 0.019 0.030 | 0.000 0.000 -0.001 | 0.000 0.000 -0.001 |
| Tl12 | -0.136 0.006 0.184 | -0.051 -0.168 0.012 | -0.278 0.026 -0.001 | 0.000 0.000 0.000 | 0.000 0.000 0.000 |
| Bi1 | 0.061 -0.004 0.026 | 0.017 0.117 0.000 | 0.102 -0.019 -0.009 | 0.001 0.000 0.025 | 0.000 0.000 0.008 |
| Bi2 | 0.126 0.000 0.179 | -0.036 -0.129 0.002 | -0.282 0.021 -0.061 | 0.000 0.000 0.000 | 0.000 0.000 0.000 |
| Bi3 | 0.064 -0.004 0.025 | 0.017 0.119 0.000 | 0.102 -0.020 -0.010 | 0.004 0.000 0.023 | 0.003 0.000 0.007 |
| Bi4 | 0.055 -0.004 0.070 | 0.006 0.025 0.006 | 0.034 -0.004 0.024 | 0.001 0.000 0.023 | 0.000 0.000 0.014 |
| Bi5 | -0.029 0.000 -0.118 | -0.031 -0.157 -0.002 | -0.197 0.026 0.044 | 0.000 0.000 0.001 | 0.000 0.000 0.000 |
| Bi6 | 0.005 -0.003 -0.129 | -0.043 -0.154 -0.002 | -0.275 0.026 0.052 | 0.001 0.000 0.000 | 0.000 0.000 0.000 |
| Bi7 | -0.140 0.013 -0.310 | -0.010 -0.188 0.015 | -0.017 0.028 0.152 | 0.000 0.000 -0.001 | 0.000 0.000 0.000 |
| Bi8 | 0.080 0.012 0.040 | -0.003 -0.244 -0.007 | -0.079 0.039 -0.061 | 0.000 0.000 0.000 | 0.000 0.000 0.000 |
| Bi9 | 0.015 -0.005 0.027 | 0.018 0.171 -0.005 | 0.099 -0.026 -0.034 | 0.002 0.000 -0.080 | -0.001 0.000 0.008 |

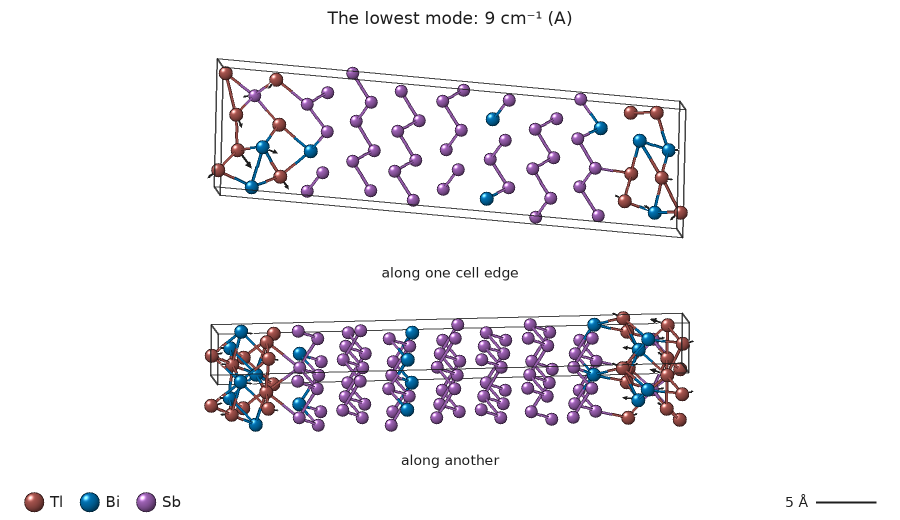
The lowest mode of ordering F2-48 (P1), at 9 cm⁻¹ (A). Its kinetic energy and motion: Tl 69%, Bi 22%. The arrows give the atoms' displacements, much enlarged and seen along two edges of the cell. Those under 15% of the largest are left out.

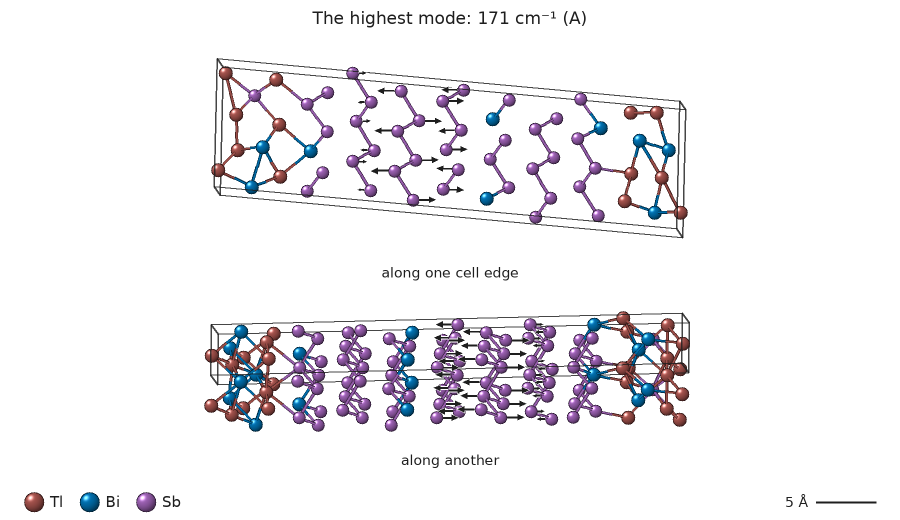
The highest mode of ordering F2-48 (P1), at 171 cm⁻¹ (A). Its kinetic energy and motion: Sb 100%; stretches Sb–Sb. The arrows give the atoms' displacements, much enlarged and seen along two edges of the cell. Those under 15% of the largest are left out.

#### Convergence and error bars

To test the settings, a mode was frozen in, by 0.03 Å for the atom that moves most, in both senses. The table has its normal coordinate Q in Å √amu, and the returned forces projected on it, in eV/(Å √amu). The frequency is 521.47 times the root of (F₋ − F₊)/2Q.

| Mode | k-mesh | Cutoff (eV) | Q | F₊ | F₋ | cm⁻¹ |
| --- | --- | --- | --- | --- | --- | --- |
| 9 cm⁻¹ (A) | 8×3×1 | 500 | 0.75786 | -0.000255 | 0.000235 | 9.38 |
| 9 cm⁻¹ (A) | 12×5×2 | 500 | 0.75786 | -0.000917 | -0.000374 | 9.87 |
| 9 cm⁻¹ (A) | 8×3×1 | 650 | 0.75786 | -0.000252 | 0.000237 | 9.37 |
| 171 cm⁻¹ (A) | 8×3×1 | 500 | 1.14795 | -0.123621 | 0.123308 | 171.02 |
| 171 cm⁻¹ (A) | 12×5×2 | 500 | 1.14795 | -0.123488 | 0.122847 | 170.81 |
| 171 cm⁻¹ (A) | 8×3×1 | 650 | 1.14795 | -0.123604 | 0.123268 | 171.00 |

So the mode at 9 cm⁻¹ (A) moves by 0.49 for the finer mesh, 0.01 for the higher cutoff, 0.01 for freezing the mode in place of single atoms and 0.03 for the noise in the force constants, which add in quadrature to ±0.5 cm⁻¹.

So the mode at 171 cm⁻¹ (A) moves by 0.21 for the finer mesh, 0.02 for the higher cutoff, 0.20 for freezing the mode in place of single atoms and 0.00 for the noise in the force constants, which add in quadrature to ±0.3 cm⁻¹.

The error bars are numerical, and rounded up. They leave out the functional's own error, which is usually the larger, and all effects of temperature.

#### Against the learned potential

The search kept no frequencies for this cell, so they can't be compared.

```
Our DFT code, r²SCAN+rVV10, a relaxation of the cell and the atoms: 60 atoms (P1 at rest), 8×3×1 k-points, 500 eV, 3.2 min on one NVIDIA H100 GPU
Our DFT code, r²SCAN+rVV10, the forces and stress at rest: 60 atoms (P1 at rest), 8×3×1 k-points, 500 eV, 17 s on one NVIDIA H100 GPU
Our DFT code, r²SCAN+rVV10, the forces of a displaced cell: 60 atoms (P1 at rest), 8×3×1 k-points, 500 eV, 15 s (median of 360 runs) on one NVIDIA H100 GPU
Our DFT code, r²SCAN+rVV10, the forces of a frozen mode: 60 atoms (P1 at rest), 8×3×1 k-points, 500 eV, 15 s (median of 4 runs) on one NVIDIA H100 GPU
Our DFT code, r²SCAN+rVV10, the forces of a frozen mode: 60 atoms (P1 at rest), 12×5×2 k-points, 500 eV, 53 s (median of 4 runs) on one NVIDIA H100 GPU
Our DFT code, r²SCAN+rVV10, the forces of a frozen mode: 60 atoms (P1 at rest), 8×3×1 k-points, 650 eV, 22 s (median of 4 runs) on one NVIDIA H100 GPU
Our DFT code, r²SCAN+rVV10, a relaxation of the cell and the atoms: 60 atoms (P1 at rest), 8×3×1 k-points, 500 eV, 42 s on one NVIDIA H100 GPU
Our DFT code, r²SCAN+rVV10, the forces and stress at rest: 60 atoms (P1 at rest), 8×3×1 k-points, 500 eV, 10 s on one NVIDIA H100 GPU
Our DFT code, r²SCAN+rVV10, the forces of a displaced cell: 60 atoms (P1 at rest), 8×3×1 k-points, 500 eV, 9 s (median of 360 runs) on one NVIDIA H100 GPU
Our DFT code, r²SCAN+rVV10, the forces of a frozen mode: 60 atoms (P1 at rest), 8×3×1 k-points, 500 eV, 9 s (median of 4 runs) on one NVIDIA H100 GPU
Our DFT code, r²SCAN+rVV10, the forces of a frozen mode: 60 atoms (P1 at rest), 12×5×2 k-points, 500 eV, 32 s (median of 4 runs) on one NVIDIA H100 GPU
Our DFT code, r²SCAN+rVV10, the forces of a frozen mode: 60 atoms (P1 at rest), 8×3×1 k-points, 650 eV, 12 s (median of 4 runs) on one NVIDIA H100 GPU
```

### Limits

Only Γ was calculated, so these modes say nothing of distortions that enlarge the cell. They are harmonic, at 0 K.

### Stability against strain

The relaxed cell was strained in each of the six ways, in both senses, with the atoms held at their fractional places. The stress in GPa, positive in tension, and the forces in eV/Å are from r²SCAN+rVV10 on a mesh of 9×4×1 k-points. Shears are engineering strains, and tensors are listed as xx, yy, zz, yz, xz and xy. Our DFT code returned:

```
strain xx +1%
stress 0.8558 0.3043 0.3519 0.0036 0.1955 0.0016
Sb1 -0.01525 -0.00716 -0.03124
Sb2 -0.02167 -0.00115 -0.03310
Sb3 -0.01519 -0.00309 -0.03753
Sb4 -0.02045 0.00060 -0.02925
Sb5 -0.01988 -0.00351 -0.04668
Sb6 0.01788 0.00227 0.03151
Sb7 0.01470 0.00528 0.02790
Sb8 0.01184 0.00331 0.03447
Sb9 0.01488 -0.00171 0.03306
Sb10 -0.00289 0.00544 0.02966
Sb11 0.01898 0.00103 0.03523
Sb12 -0.01997 0.00094 -0.04359
Sb13 -0.02674 -0.00206 -0.02988
Sb14 -0.01032 0.00123 -0.03504
Sb15 -0.00957 -0.00016 -0.02584
Sb16 0.02219 -0.00224 0.03980
Sb17 0.02031 -0.00114 0.03552
Sb18 0.02986 0.00472 0.04030
Sb19 0.02366 0.00474 0.03450
Sb20 0.00925 -0.00081 0.02630
Sb21 0.03941 -0.00061 0.04063
Sb22 -0.01419 -0.00382 -0.03300
Sb23 -0.03076 -0.00739 -0.03405
Sb24 -0.00702 0.00088 -0.02541
Sb25 -0.02599 -0.00234 -0.03582
Sb26 -0.02021 -0.00426 -0.04368
Sb27 0.01492 0.00673 0.02797
Sb28 0.01849 0.00316 0.03602
Sb29 0.01319 0.00142 0.03268
Sb30 0.01538 0.00017 0.03180
Sb31 0.03512 0.00408 0.05484
Sb32 0.03163 0.00119 0.02513
Sb33 0.01003 0.00018 0.01779
Sb34 -0.01299 -0.00162 -0.03552
Sb35 -0.01722 -0.00076 -0.04565
Sb36 0.01800 0.00566 0.03672
Sb37 -0.02898 -0.00101 -0.02669
Sb38 0.02298 0.00382 0.02386
Sb39 0.01429 -0.00466 0.04297
Tl1 -0.00844 0.00013 0.02186
Tl2 0.02565 0.00626 0.00657
Tl3 0.00631 0.00021 -0.00144
Tl4 0.03366 0.00292 -0.00058
Tl5 -0.01113 0.00542 0.00579
Tl6 0.00022 -0.00075 0.01185
Tl7 -0.00645 -0.00402 -0.02164
Tl8 -0.01375 0.00202 0.00460
Tl9 0.00333 -0.00950 0.02028
Tl10 -0.02591 0.00457 0.02071
Tl11 -0.00727 0.00597 -0.00409
Tl12 -0.00634 0.00018 -0.02065
Bi1 0.00642 0.00330 0.00120
Bi2 -0.00723 0.00038 -0.03488
Bi3 -0.01711 -0.00375 -0.02944
Bi4 0.06629 -0.00352 -0.01751
Bi5 -0.02353 0.00217 -0.01845
Bi6 -0.02633 -0.00900 0.01667
Bi7 -0.01437 -0.00462 -0.02996
Bi8 -0.03567 0.00073 -0.03660
Bi9 -0.03604 -0.00645 -0.04089

strain xx -1%
stress -0.8880 -0.3123 -0.3820 0.0047 -0.1984 0.0021
Sb1 0.02364 -0.00721 0.05206
Sb2 0.02276 -0.00107 0.05439
Sb3 0.02037 -0.00398 0.04729
Sb4 0.02484 -0.00027 0.05906
Sb5 0.01712 -0.00300 0.03721
Sb6 -0.02321 0.00221 -0.04891
Sb7 -0.02134 0.00543 -0.05003
Sb8 -0.02797 0.00295 -0.04981
Sb9 -0.02038 -0.00036 -0.04936
Sb10 -0.01594 0.00427 -0.05402
Sb11 -0.01668 0.00051 -0.06461
Sb12 0.02095 0.00005 0.04963
Sb13 0.00869 -0.00075 0.06275
Sb14 0.02646 0.00116 0.04696
Sb15 0.01043 0.00020 0.04164
Sb16 -0.02983 -0.00145 -0.05824
Sb17 -0.02281 -0.00116 -0.04688
Sb18 -0.02903 0.00478 -0.06106
Sb19 -0.01849 0.00449 -0.05382
Sb20 -0.02085 -0.00030 -0.05836
Sb21 -0.04982 0.00025 -0.06785
Sb22 0.01848 -0.00330 0.04629
Sb23 0.02270 -0.00660 0.05724
Sb24 0.02334 0.00133 0.05339
Sb25 0.02985 -0.00252 0.05723
Sb26 0.01865 -0.00614 0.05091
Sb27 -0.01339 0.00532 -0.05466
Sb28 -0.01940 0.00270 -0.05335
Sb29 -0.01681 0.00231 -0.04842
Sb30 -0.02354 0.00027 -0.05378
Sb31 -0.03433 0.00657 -0.04504
Sb32 -0.03048 0.00141 -0.05009
Sb33 -0.00033 0.00005 -0.05030
Sb34 0.00049 -0.00177 0.06071
Sb35 0.02851 -0.00128 0.06934
Sb36 -0.03298 0.00612 -0.05024
Sb37 0.05544 -0.00119 0.05726
Sb38 -0.00652 0.00244 -0.04641
Sb39 -0.02303 -0.00371 -0.04792
Tl1 -0.00027 -0.00026 -0.03853
Tl2 -0.03182 0.00823 0.00389
Tl3 0.02915 -0.00162 -0.01266
Tl4 -0.02664 0.00257 0.00644
Tl5 0.00784 0.00709 0.03082
Tl6 0.01875 -0.00176 0.00725
Tl7 0.00636 -0.00357 0.02330
Tl8 -0.02801 -0.00273 0.01146
Tl9 -0.00675 -0.00954 -0.01581
Tl10 0.01089 0.00432 -0.01074
Tl11 -0.02098 0.00703 0.02139
Tl12 0.01278 -0.00014 -0.00502
Bi1 0.01902 0.00490 -0.01702
Bi2 0.02277 0.00050 0.04495
Bi3 0.01680 -0.00386 0.05087
Bi4 -0.04683 -0.00328 0.00490
Bi5 0.03257 0.00555 0.01363
Bi6 0.01458 -0.01069 -0.01641
Bi7 0.01891 -0.00403 0.06050
Bi8 0.03148 0.00084 0.03662
Bi9 0.04388 -0.00827 0.06000

strain yy +1%
stress 0.3133 0.8136 0.3589 0.0046 -0.1651 0.0018
Sb1 0.01506 -0.00655 -0.03195
Sb2 0.01668 -0.00106 -0.03595
Sb3 0.01374 -0.00333 -0.03961
Sb4 0.01863 0.00034 -0.02915
Sb5 0.01555 -0.00296 -0.05316
Sb6 -0.01902 0.00213 0.03797
Sb7 -0.01805 0.00504 0.03427
Sb8 -0.02184 0.00222 0.03760
Sb9 -0.01497 -0.00046 0.03912
Sb10 -0.02500 0.00392 0.04395
Sb11 -0.03216 0.00068 0.03986
Sb12 0.01594 0.00061 -0.04086
Sb13 0.00693 -0.00062 -0.02679
Sb14 0.01818 0.00091 -0.03635
Sb15 -0.03478 -0.00231 -0.04998
Sb16 -0.01839 -0.00130 0.03489
Sb17 -0.01645 -0.00114 0.03417
Sb18 -0.01607 0.00423 0.03473
Sb19 -0.01130 0.00368 0.03184
Sb20 -0.02609 -0.00011 0.03243
Sb21 -0.02255 0.00027 0.04242
Sb22 0.01668 -0.00279 -0.03706
Sb23 0.01321 -0.00603 -0.03348
Sb24 0.02255 0.00069 -0.03300
Sb25 0.01866 -0.00239 -0.03575
Sb26 0.01438 -0.00467 -0.03924
Sb27 -0.01669 0.00517 0.03229
Sb28 -0.01437 0.00226 0.03487
Sb29 -0.01789 0.00183 0.03868
Sb30 -0.01915 0.00029 0.03622
Sb31 -0.01020 0.00541 0.05089
Sb32 -0.04108 0.00146 0.04635
Sb33 -0.00318 -0.00021 -0.01292
Sb34 0.01855 -0.00245 -0.03376
Sb35 0.03262 -0.00094 -0.04645
Sb36 -0.02247 0.00612 0.03609
Sb37 0.04996 -0.00113 -0.04745
Sb38 -0.01422 0.00182 0.03452
Sb39 -0.01969 -0.00369 0.03946
Tl1 -0.01301 0.00064 -0.05797
Tl2 0.01215 0.00714 0.02087
Tl3 0.01606 -0.00171 0.01850
Tl4 0.01322 0.00226 -0.00875
Tl5 0.01060 0.00593 0.01803
Tl6 -0.00376 -0.00142 0.03986
Tl7 0.02558 -0.00293 -0.01423
Tl8 -0.04401 -0.00231 -0.00879
Tl9 -0.00999 -0.00888 -0.00886
Tl10 -0.01709 0.00421 0.01374
Tl11 -0.00977 0.00713 -0.00014
Tl12 0.00290 0.00068 -0.00975
Bi1 0.01280 0.00423 -0.00700
Bi2 0.02354 0.00022 -0.03794
Bi3 0.01637 -0.00345 -0.03325
Bi4 0.05627 -0.00257 0.03297
Bi5 -0.00238 0.00570 0.00038
Bi6 -0.00529 -0.01008 0.04783
Bi7 0.02447 -0.00366 -0.03312
Bi8 0.01198 0.00121 -0.04991
Bi9 0.02764 -0.00729 -0.05212

strain yy -1%
stress -0.3024 -0.8611 -0.3890 0.0036 0.2075 0.0021
Sb1 -0.01504 -0.00790 0.05310
Sb2 -0.02335 -0.00130 0.05756
Sb3 -0.01605 -0.00374 0.04991
Sb4 -0.02179 -0.00018 0.05859
Sb5 -0.02404 -0.00369 0.04476
Sb6 0.02129 0.00247 -0.05640
Sb7 0.01923 0.00586 -0.05746
Sb8 0.01343 0.00425 -0.05233
Sb9 0.01627 -0.00149 -0.05488
Sb10 0.01406 0.00580 -0.06841
Sb11 0.04039 0.00056 -0.06941
Sb12 -0.02172 0.00029 0.04675
Sb13 -0.03222 -0.00226 0.05992
Sb14 -0.00969 0.00116 0.04797
Sb15 0.03707 0.00221 0.06691
Sb16 0.01811 -0.00245 -0.05268
Sb17 0.02152 -0.00108 -0.04567
Sb18 0.02421 0.00537 -0.05475
Sb19 0.02386 0.00564 -0.05067
Sb20 0.02043 -0.00066 -0.06472
Sb21 0.02076 -0.00048 -0.06861
Sb22 -0.01954 -0.00456 0.05119
Sb23 -0.02907 -0.00823 0.05709
Sb24 -0.01371 0.00145 0.06177
Sb25 -0.02205 -0.00271 0.05649
Sb26 -0.02374 -0.00572 0.04626
Sb27 0.02563 0.00711 -0.05983
Sb28 0.02091 0.00382 -0.05193
Sb29 0.02123 0.00207 -0.05536
Sb30 0.01847 0.00038 -0.05797
Sb31 0.01757 0.00529 -0.04209
Sb32 0.05376 0.00124 -0.07362
Sb33 0.01328 0.00095 -0.01520
Sb34 -0.03689 -0.00084 0.05828
Sb35 -0.02888 -0.00080 0.06992
Sb36 0.01564 0.00567 -0.04963
Sb37 -0.03344 -0.00149 0.07992
Sb38 0.03893 0.00457 -0.05867
Sb39 0.01859 -0.00473 -0.04492
Tl1 0.00564 -0.00061 0.04422
Tl2 -0.01875 0.00700 -0.01149
Tl3 0.01430 0.00031 -0.03436
Tl4 -0.00447 0.00329 0.01500
Tl5 -0.01418 0.00651 0.01911
Tl6 0.02419 -0.00089 -0.02294
Tl7 -0.02805 -0.00490 0.01383
Tl8 0.00554 0.00202 0.02510
Tl9 0.00808 -0.01014 0.01633
Tl10 0.00308 0.00466 -0.00334
Tl11 -0.01836 0.00566 0.01862
Tl12 0.00067 -0.00052 -0.01740
Bi1 0.01420 0.00399 -0.00821
Bi2 -0.01509 0.00060 0.04837
Bi3 -0.02431 -0.00428 0.05492
Bi4 -0.03683 -0.00415 -0.05315
Bi5 0.00924 0.00157 -0.00604
Bi6 -0.00673 -0.00973 -0.04599
Bi7 -0.02795 -0.00517 0.06398
Bi8 -0.02400 0.00021 0.05062
Bi9 -0.02964 -0.00723 0.07167

strain zz +1%
stress 0.3713 0.3644 0.5776 0.0043 0.0162 0.0014
Sb1 -0.00168 -0.00781 -0.05895
Sb2 -0.00629 -0.00175 -0.07187
Sb3 -0.00325 -0.00363 -0.06279
Sb4 -0.00428 -0.00079 -0.06821
Sb5 -0.00277 -0.00356 -0.08300
Sb6 0.00280 0.00273 0.06875
Sb7 -0.00378 0.00593 0.06242
Sb8 -0.00273 0.00429 0.07192
Sb9 -0.00512 -0.00028 0.06596
Sb10 -0.00562 0.00501 0.06275
Sb11 0.00329 0.00099 0.08062
Sb12 -0.00271 -0.00043 -0.06993
Sb13 -0.01257 -0.00159 -0.05495
Sb14 0.00187 0.00080 -0.06586
Sb15 -0.01977 0.00054 -0.07563
Sb16 -0.00052 -0.00135 0.06832
Sb17 0.00714 -0.00028 0.07096
Sb18 0.00319 0.00491 0.06428
Sb19 0.01078 0.00476 0.06097
Sb20 0.00068 -0.00071 0.05538
Sb21 -0.00073 0.00005 0.08249
Sb22 -0.00131 -0.00439 -0.06959
Sb23 -0.01115 -0.00738 -0.06993
Sb24 0.00250 0.00091 -0.06106
Sb25 -0.00320 -0.00336 -0.07181
Sb26 -0.00396 -0.00555 -0.06074
Sb27 0.00564 0.00624 0.06016
Sb28 0.00458 0.00363 0.07197
Sb29 0.00174 0.00278 0.06546
Sb30 0.00133 0.00069 0.07013
Sb31 0.00248 0.00558 0.08162
Sb32 0.00637 0.00110 0.05982
Sb33 -0.00501 0.00054 -0.00057
Sb34 -0.01822 -0.00133 -0.06961
Sb35 0.00581 -0.00070 -0.07149
Sb36 -0.00175 0.00580 0.07113
Sb37 -0.00260 -0.00130 -0.04892
Sb38 0.01244 0.00341 0.06938
Sb39 -0.00012 -0.00387 0.07470
Tl1 -0.01538 -0.00029 -0.01821
Tl2 0.02865 0.00727 0.01048
Tl3 0.02341 -0.00059 0.01125
Tl4 0.01926 0.00257 -0.00080
Tl5 -0.00452 0.00588 0.00688
Tl6 -0.00635 -0.00133 0.03071
Tl7 -0.00466 -0.00439 -0.01260
Tl8 -0.02792 -0.00055 0.01738
Tl9 -0.00778 -0.00880 0.00750
Tl10 -0.01268 0.00394 0.01958
Tl11 -0.01443 0.00627 -0.02102
Tl12 0.01458 -0.00007 0.01632
Bi1 0.01672 0.00470 -0.01144
Bi2 0.00820 -0.00006 -0.07126
Bi3 -0.00094 -0.00412 -0.06322
Bi4 0.04893 -0.00398 0.04879
Bi5 0.00714 0.00322 -0.03490
Bi6 -0.02581 -0.00890 0.00932
Bi7 0.00054 -0.00471 -0.07188
Bi8 -0.00571 0.00061 -0.08797
Bi9 0.00526 -0.00729 -0.08917

strain zz -1%
stress -0.3612 -0.3840 -0.6122 0.0038 0.0101 0.0026
Sb1 0.00426 -0.00663 0.07579
Sb2 0.00197 -0.00059 0.08913
Sb3 0.00233 -0.00341 0.06808
Sb4 0.00323 0.00124 0.09384
Sb5 -0.00605 -0.00306 0.07028
Sb6 -0.00207 0.00183 -0.08221
Sb7 0.00337 0.00481 -0.08111
Sb8 -0.00795 0.00215 -0.08319
Sb9 0.00527 -0.00192 -0.07754
Sb10 -0.00806 0.00483 -0.08414
Sb11 0.00272 0.00053 -0.10777
Sb12 -0.00190 0.00148 0.07226
Sb13 -0.01096 -0.00138 0.08397
Sb14 0.00862 0.00164 0.07359
Sb15 0.01947 -0.00033 0.09099
Sb16 -0.00148 -0.00240 -0.08234
Sb17 -0.00316 -0.00200 -0.07905
Sb18 0.00357 0.00456 -0.08031
Sb19 0.00058 0.00464 -0.07643
Sb20 -0.00760 -0.00044 -0.08352
Sb21 -0.00304 -0.00039 -0.10596
Sb22 -0.00075 -0.00287 0.07948
Sb23 -0.00335 -0.00676 0.08913
Sb24 0.00793 0.00132 0.08504
Sb25 0.00096 -0.00162 0.08924
Sb26 -0.00359 -0.00495 0.06417
Sb27 0.00165 0.00595 -0.08312
Sb28 0.00003 0.00234 -0.08553
Sb29 0.00040 0.00094 -0.07733
Sb30 -0.00349 -0.00019 -0.08831
Sb31 0.00496 0.00526 -0.06868
Sb32 0.00347 0.00157 -0.08054
Sb33 0.01401 -0.00026 -0.03277
Sb34 0.00303 -0.00223 0.09165
Sb35 -0.00052 -0.00127 0.09178
Sb36 -0.00697 0.00607 -0.08090
Sb37 0.02212 -0.00092 0.07570
Sb38 0.01071 0.00295 -0.08905
Sb39 -0.00293 -0.00469 -0.07651
Tl1 0.00838 0.00043 0.00358
Tl2 -0.03550 0.00714 0.00367
Tl3 0.00791 -0.00082 -0.02583
Tl4 -0.01185 0.00301 0.00471
Tl5 0.00157 0.00672 0.03017
Tl6 0.02796 -0.00072 -0.01257
Tl7 0.00407 -0.00333 0.01126
Tl8 -0.01061 0.00044 -0.00460
Tl9 0.00671 -0.01047 -0.00063
Tl10 -0.00346 0.00493 -0.00830
Tl11 -0.01326 0.00673 0.03913
Tl12 -0.01159 -0.00001 -0.04814
Bi1 0.00990 0.00335 -0.00470
Bi2 0.00162 0.00093 0.07765
Bi3 -0.00533 -0.00359 0.08074
Bi4 -0.02884 -0.00315 -0.06580
Bi5 -0.00208 0.00402 0.03357
Bi6 0.01571 -0.01071 -0.00222
Bi7 -0.00106 -0.00417 0.09957
Bi8 -0.00590 0.00099 0.08451
Bi9 -0.00515 -0.00754 0.10642

strain yz +2%
stress 0.0062 -0.0389 -0.0307 0.8944 0.0284 -0.3696
Sb1 -0.00159 -0.09820 0.01216
Sb2 -0.00460 -0.10664 0.01177
Sb3 -0.00248 -0.09043 0.00501
Sb4 -0.00275 -0.10631 0.01561
Sb5 -0.00563 -0.10952 -0.00279
Sb6 0.00252 0.10616 -0.00918
Sb7 0.00295 0.11127 -0.01269
Sb8 -0.00274 0.10670 -0.00893
Sb9 0.00132 0.10135 -0.00864
Sb10 -0.00461 0.10617 -0.01366
Sb11 0.00535 0.14673 -0.01653
Sb12 -0.00424 -0.09567 0.00451
Sb13 -0.01400 -0.09360 0.01808
Sb14 0.00321 -0.08644 0.00621
Sb15 0.00663 -0.09621 0.01429
Sb16 0.00131 0.09783 -0.01058
Sb17 0.00374 0.09954 -0.00705
Sb18 0.00646 0.10246 -0.01217
Sb19 0.00809 0.09471 -0.01146
Sb20 -0.00255 0.08756 -0.01710
Sb21 0.00230 0.13495 -0.01661
Sb22 -0.00339 -0.10475 0.00889
Sb23 -0.00985 -0.10884 0.01361
Sb24 0.00421 -0.09923 0.01499
Sb25 -0.00304 -0.10630 0.01279
Sb26 -0.00630 -0.08934 0.00492
Sb27 0.00619 0.10197 -0.01551
Sb28 0.00462 0.10593 -0.01083
Sb29 0.00302 0.09673 -0.01014
Sb30 0.00096 0.10040 -0.01219
Sb31 0.00645 0.09187 0.00177
Sb32 0.00901 0.16264 -0.01870
Sb33 0.00841 -0.03540 -0.01527
Sb34 -0.00895 -0.09136 0.01405
Sb35 0.00048 -0.14126 0.01485
Sb36 -0.00230 0.10666 -0.00847
Sb37 0.00472 -0.16219 0.01989
Sb38 0.01385 0.12261 -0.01283
Sb39 0.00015 0.10380 -0.00327
Tl1 -0.00425 -0.07260 -0.00173
Tl2 -0.00319 0.06650 0.00290
Tl3 0.01575 0.03992 -0.00939
Tl4 0.00448 -0.02206 0.00249
Tl5 -0.00326 0.00312 0.01800
Tl6 0.01066 0.05446 0.00661
Tl7 -0.00243 -0.02260 0.00047
Tl8 -0.01941 -0.04014 0.00953
Tl9 -0.00003 -0.03692 0.00402
Tl10 -0.00780 0.02372 0.00538
Tl11 -0.01498 -0.01643 0.00988
Tl12 0.00386 -0.02127 -0.01241
Bi1 0.00939 -0.03587 -0.00328
Bi2 0.00210 -0.11127 0.00694
Bi3 -0.00587 -0.11232 0.01303
Bi4 0.00706 0.13215 -0.01619
Bi5 0.00628 0.05177 -0.00387
Bi6 -0.01063 0.04431 -0.00480
Bi7 -0.00302 -0.12890 0.01692
Bi8 -0.00830 -0.11703 0.00332
Bi9 -0.00333 -0.14486 0.01340

strain yz -2%
stress 0.0084 -0.0404 -0.0324 -0.8857 0.0276 0.3735
Sb1 0.00142 0.08337 0.00984
Sb2 -0.00254 0.10412 0.01126
Sb3 -0.00106 0.08286 0.00523
Sb4 -0.00110 0.10613 0.01533
Sb5 -0.00553 0.10271 -0.00462
Sb6 0.00094 -0.10150 -0.00981
Sb7 -0.00022 -0.10016 -0.01116
Sb8 -0.00541 -0.09974 -0.00712
Sb9 0.00146 -0.10291 -0.00816
Sb10 -0.00616 -0.09639 -0.01344
Sb11 0.00562 -0.14509 -0.01834
Sb12 -0.00272 0.09611 0.00319
Sb13 -0.01202 0.09038 0.01590
Sb14 0.00472 0.08797 0.00675
Sb15 0.00126 0.09583 0.01378
Sb16 0.00061 -0.10127 -0.00956
Sb17 0.00190 -0.10120 -0.00590
Sb18 0.00380 -0.09274 -0.01012
Sb19 0.00523 -0.08509 -0.00948
Sb20 -0.00342 -0.08808 -0.01656
Sb21 -0.00043 -0.13491 -0.01610
Sb22 -0.00034 0.09719 0.00566
Sb23 -0.00683 0.09447 0.01118
Sb24 0.00382 0.10132 0.01509
Sb25 -0.00129 0.10087 0.01124
Sb26 -0.00383 0.07856 0.00339
Sb27 0.00292 -0.08954 -0.01296
Sb28 0.00233 -0.09970 -0.00857
Sb29 0.00115 -0.09243 -0.00774
Sb30 -0.00040 -0.09949 -0.01194
Sb31 0.00570 -0.08048 0.00428
Sb32 0.00869 -0.15973 -0.01549
Sb33 0.00561 0.03548 -0.01628
Sb34 -0.00801 0.08763 0.01251
Sb35 0.00072 0.13974 0.01361
Sb36 -0.00338 -0.09446 -0.00635
Sb37 0.00347 0.15904 0.01995
Sb38 0.01176 -0.11560 -0.01266
Sb39 -0.00020 -0.11211 -0.00475
Tl1 -0.00280 0.07266 -0.00331
Tl2 -0.00226 -0.05228 0.00409
Tl3 0.01743 -0.04195 -0.01044
Tl4 0.00389 0.02745 0.00462
Tl5 -0.00114 0.00942 0.01987
Tl6 0.01084 -0.05653 0.00544
Tl7 -0.00017 0.01511 -0.00032
Tl8 -0.01819 0.03985 0.01022
Tl9 -0.00200 0.01787 0.00497
Tl10 -0.00740 -0.01481 0.00625
Tl11 -0.01500 0.02953 0.01034
Tl12 0.00210 0.02155 -0.01384
Bi1 0.00950 0.04453 -0.00644
Bi2 0.00409 0.11179 0.00539
Bi3 -0.00343 0.10442 0.01137
Bi4 0.01178 -0.13904 -0.01471
Bi5 0.00471 -0.04398 -0.00314
Bi6 -0.00837 -0.06432 -0.00353
Bi7 -0.00257 0.11961 0.01557
Bi8 -0.00752 0.11816 0.00277
Bi9 -0.00171 0.12982 0.01382

strain xz +2%
stress 0.3718 -0.3796 -0.0236 0.0045 0.8496 0.0023
Sb1 -0.08915 -0.00786 0.00282
Sb2 -0.10868 -0.00174 0.00905
Sb3 -0.09000 -0.00342 0.00290
Sb4 -0.10905 -0.00031 0.01293
Sb5 -0.10582 -0.00399 0.00457
Sb6 0.10511 0.00285 -0.01182
Sb7 0.09738 0.00615 -0.02012
Sb8 0.09805 0.00456 -0.00829
Sb9 0.09717 -0.00163 -0.01624
Sb10 0.08641 0.00510 -0.02546
Sb11 0.13382 0.00036 -0.01836
Sb12 -0.10198 -0.00049 0.00154
Sb13 -0.10776 -0.00220 0.01334
Sb14 -0.08605 0.00076 0.00439
Sb15 -0.01399 -0.00050 0.01538
Sb16 0.10115 -0.00160 -0.00077
Sb17 0.11122 0.00025 0.00175
Sb18 0.10412 0.00586 0.00023
Sb19 0.10602 0.00587 -0.00296
Sb20 0.09109 -0.00042 -0.00791
Sb21 0.14305 -0.00093 -0.01080
Sb22 -0.09702 -0.00525 0.01080
Sb23 -0.11752 -0.00769 0.00494
Sb24 -0.08996 0.00125 0.02074
Sb25 -0.11255 -0.00319 0.00594
Sb26 -0.09547 -0.00469 -0.00106
Sb27 0.09882 0.00680 -0.02058
Sb28 0.10327 0.00387 -0.00506
Sb29 0.09406 0.00259 -0.01439
Sb30 0.09920 0.00083 -0.00911
Sb31 0.08902 0.00365 0.01836
Sb32 0.14637 0.00135 -0.04249
Sb33 -0.01585 -0.00104 0.00880
Sb34 -0.11252 -0.00155 -0.00146
Sb35 -0.12618 0.00048 0.02716
Sb36 0.10078 0.00606 -0.00026
Sb37 -0.11971 -0.00150 0.00622
Sb38 0.12879 0.00369 -0.02703
Sb39 0.10481 -0.00492 -0.00590
Tl1 0.03620 -0.00143 -0.04158
Tl2 -0.00104 0.00655 0.03029
Tl3 -0.00030 0.00009 0.01603
Tl4 0.00682 0.00270 0.02304
Tl5 0.00888 0.00499 0.00429
Tl6 -0.00398 -0.00178 -0.03658
Tl7 -0.03443 -0.00463 -0.03810
Tl8 -0.04857 0.00120 -0.01572
Tl9 0.05254 -0.00879 -0.00010
Tl10 0.02244 0.00397 0.00460
Tl11 -0.00922 0.00733 0.00660
Tl12 -0.00979 -0.00064 0.01585
Bi1 -0.01164 0.00538 -0.01688
Bi2 -0.09731 -0.00077 0.01350
Bi3 -0.10528 -0.00526 0.01578
Bi4 -0.03318 -0.00251 0.05380
Bi5 0.00826 0.00454 0.01116
Bi6 0.04038 -0.01025 -0.02367
Bi7 -0.11910 -0.00441 0.03032
Bi8 -0.10041 0.00129 0.01332
Bi9 -0.14174 -0.00499 0.01229

strain xz -2%
stress -0.4189 0.3656 -0.0355 0.0034 -0.8558 0.0019
Sb1 0.09178 -0.00630 0.01812
Sb2 0.10583 -0.00030 0.01399
Sb3 0.09323 -0.00347 0.00665
Sb4 0.11075 0.00036 0.01709
Sb5 0.09966 -0.00278 -0.01228
Sb6 -0.10681 0.00148 -0.00705
Sb7 -0.09856 0.00436 -0.00281
Sb8 -0.11064 0.00222 -0.00693
Sb9 -0.09896 -0.00033 0.00215
Sb10 -0.10211 0.00491 -0.00151
Sb11 -0.13338 0.00118 -0.01818
Sb12 0.09891 0.00128 0.00596
Sb13 0.08653 -0.00066 0.01992
Sb14 0.09872 0.00163 0.00686
Sb15 0.00600 0.00113 0.00579
Sb16 -0.10507 -0.00216 -0.01904
Sb17 -0.10933 -0.00213 -0.01474
Sb18 -0.09874 0.00333 -0.02251
Sb19 -0.09653 0.00308 -0.01832
Sb20 -0.10128 -0.00075 -0.02534
Sb21 -0.15545 -0.00017 -0.02069
Sb22 0.09756 -0.00213 0.00266
Sb23 0.10684 -0.00640 0.01990
Sb24 0.10244 0.00115 0.00785
Sb25 0.11381 -0.00178 0.01763
Sb26 0.08917 -0.00531 0.00978
Sb27 -0.09461 0.00537 -0.00665
Sb28 -0.10013 0.00202 -0.01320
Sb29 -0.09440 0.00118 -0.00240
Sb30 -0.10308 -0.00024 -0.01411
Sb31 -0.08545 0.00659 -0.01020
Sb32 -0.14174 0.00120 0.01731
Sb33 0.02263 0.00126 -0.04132
Sb34 0.10266 -0.00159 0.02780
Sb35 0.13597 -0.00228 0.00157
Sb36 -0.11353 0.00542 -0.01312
Sb37 0.14518 -0.00086 0.02516
Sb38 -0.10968 0.00279 0.00103
Sb39 -0.11004 -0.00385 -0.00051
Tl1 -0.03575 0.00131 0.03080
Tl2 -0.01072 0.00705 -0.01890
Tl3 0.02740 -0.00161 -0.02592
Tl4 -0.00686 0.00307 -0.02446
Tl5 -0.01443 0.00734 0.03495
Tl6 0.02674 -0.00063 0.05344
Tl7 0.03803 -0.00360 0.03915
Tl8 0.01138 0.00002 0.03088
Tl9 -0.05480 -0.00992 0.00021
Tl10 -0.03701 0.00532 0.00617
Tl11 -0.01653 0.00605 0.01050
Tl12 0.01174 0.00082 -0.04103
Bi1 0.04482 0.00276 0.00774
Bi2 0.10864 0.00138 -0.00276
Bi3 0.09894 -0.00220 0.00752
Bi4 0.05189 -0.00493 -0.06891
Bi5 -0.00264 0.00186 -0.01473
Bi6 -0.04517 -0.00911 0.01388
Bi7 0.12006 -0.00451 0.00296
Bi8 0.09533 0.00022 -0.01367
Bi9 0.15083 -0.00911 0.01589

strain xy +2%
stress 0.0038 -0.0221 -0.0108 -0.3665 0.0274 0.5491
Sb1 -0.00311 0.02078 0.00641
Sb2 -0.00738 0.03531 0.00862
Sb3 -0.00423 0.02887 0.00167
Sb4 -0.00401 0.03680 0.01278
Sb5 -0.00773 0.03703 -0.00624
Sb6 0.00504 -0.03487 -0.00725
Sb7 0.00396 -0.03018 -0.00812
Sb8 -0.00162 -0.03241 -0.00443
Sb9 0.00417 -0.03692 -0.00488
Sb10 -0.00167 -0.04701 -0.00964
Sb11 0.00747 -0.06343 -0.01382
Sb12 -0.00595 0.03184 -0.00030
Sb13 -0.01674 0.03015 0.01370
Sb14 0.00050 0.03002 0.00124
Sb15 0.00266 -0.05771 0.00984
Sb16 0.00298 -0.03563 -0.00672
Sb17 0.00616 -0.03397 -0.00282
Sb18 0.00726 -0.02834 -0.00750
Sb19 0.01220 -0.02844 -0.00726
Sb20 -0.00059 -0.03421 -0.01028
Sb21 0.00119 -0.06166 -0.01053
Sb22 -0.00412 0.03275 0.00361
Sb23 -0.01097 0.02525 0.00872
Sb24 -0.00022 0.04166 0.01238
Sb25 -0.00493 0.03069 0.00814
Sb26 -0.00771 0.02649 0.00144
Sb27 0.00715 -0.03423 -0.01148
Sb28 0.00601 -0.03075 -0.00550
Sb29 0.00392 -0.03698 -0.00492
Sb30 0.00190 -0.03211 -0.00861
Sb31 0.00731 -0.01764 0.00738
Sb32 0.00826 -0.09059 -0.01019
Sb33 0.00596 -0.01017 -0.00961
Sb34 -0.01148 0.04361 0.00764
Sb35 0.00005 0.06427 0.00971
Sb36 -0.00090 -0.02488 -0.00312
Sb37 0.00483 0.08560 0.01265
Sb38 0.01553 -0.04448 -0.01021
Sb39 0.00428 -0.05393 -0.00070
Tl1 -0.00427 -0.01423 -0.00753
Tl2 -0.00680 0.03547 0.00325
Tl3 0.01533 0.01581 -0.00842
Tl4 0.00139 0.00423 0.00767
Tl5 -0.00498 0.01638 0.01981
Tl6 0.01357 -0.02899 0.00622
Tl7 -0.00120 0.05559 0.00209
Tl8 -0.01546 -0.04467 0.01078
Tl9 0.00206 -0.02857 0.00414
Tl10 -0.00609 -0.01875 0.00479
Tl11 -0.01249 0.02140 0.00643
Tl12 0.00082 0.00224 -0.01381
Bi1 0.01351 0.00731 -0.00673
Bi2 0.00116 0.04771 0.00325
Bi3 -0.00764 0.04120 0.00964
Bi4 0.00567 0.05323 -0.01324
Bi5 0.00363 -0.01500 -0.00897
Bi6 -0.00508 -0.00509 0.00204
Bi7 -0.00457 0.05625 0.01273
Bi8 -0.00900 0.04571 -0.00302
Bi9 -0.00499 0.05221 0.00714

strain xy -2%
stress 0.0056 -0.0227 -0.0082 0.3746 0.0263 -0.5468
Sb1 -0.00627 -0.03478 0.01031
Sb2 -0.00787 -0.03731 0.01011
Sb3 -0.00503 -0.03657 0.00371
Sb4 -0.00692 -0.03709 0.01302
Sb5 -0.01093 -0.04374 -0.00692
Sb6 0.00455 0.03905 -0.00793
Sb7 0.00765 0.04051 -0.01035
Sb8 0.00128 0.03922 -0.00660
Sb9 0.00682 0.03533 -0.00517
Sb10 -0.00119 0.05605 -0.01120
Sb11 0.00608 0.06408 -0.01326
Sb12 -0.01001 -0.03098 0.00350
Sb13 -0.01686 -0.03308 0.01521
Sb14 0.00041 -0.02799 0.00415
Sb15 0.00141 0.05694 0.00419
Sb16 0.00499 0.03246 -0.00888
Sb17 0.00954 0.03177 -0.00533
Sb18 0.00954 0.03771 -0.01038
Sb19 0.01205 0.03753 -0.00828
Sb20 0.00260 0.03340 -0.01366
Sb21 -0.00028 0.06137 -0.00996
Sb22 -0.00864 -0.04027 0.00557
Sb23 -0.01302 -0.03979 0.01129
Sb24 0.00015 -0.03872 0.01210
Sb25 -0.00760 -0.03569 0.01043
Sb26 -0.01199 -0.03696 0.00171
Sb27 0.01050 0.04655 -0.01245
Sb28 0.00941 0.03699 -0.00804
Sb29 0.00915 0.04105 -0.00733
Sb30 0.00569 0.03263 -0.00977
Sb31 0.00875 0.02815 0.00726
Sb32 0.00837 0.09379 -0.01706
Sb33 0.00642 0.01105 -0.00809
Sb34 -0.01131 -0.04720 0.01327
Sb35 -0.00216 -0.06581 0.00870
Sb36 0.00177 0.03715 -0.00483
Sb37 0.00189 -0.08846 0.01349
Sb38 0.01614 0.05117 -0.01027
Sb39 0.00217 0.04514 -0.00013
Tl1 -0.00162 0.01357 -0.00403
Tl2 -0.00592 -0.02229 0.00369
Tl3 0.01419 -0.01651 -0.00651
Tl4 0.00150 0.00233 0.00371
Tl5 -0.00176 -0.00475 0.01532
Tl6 0.01040 0.02562 0.00717
Tl7 -0.00388 -0.06422 0.00002
Tl8 -0.01840 0.04498 0.01100
Tl9 -0.00318 0.01095 0.00385
Tl10 -0.00513 0.02915 0.00445
Tl11 -0.01324 -0.00900 0.00602
Tl12 0.00186 -0.00144 -0.01443
Bi1 0.01549 0.00107 -0.00604
Bi2 -0.00178 -0.04692 0.00491
Bi3 -0.01045 -0.04875 0.00903
Bi4 0.01005 -0.05896 -0.00796
Bi5 0.00412 0.02063 -0.00646
Bi6 -0.00436 -0.01499 0.00221
Bi7 -0.00402 -0.06506 0.01539
Bi8 -0.00718 -0.04477 -0.00106
Bi9 -0.00391 -0.06528 0.00759
```

With the atoms' shifts, the elastic constants in GPa are:

```
68.2  29.3  23.7   0.7   7.2  -0.4
29.3  64.4  22.4   1.5  -6.1  -0.8
23.7  22.4  33.8   1.2   1.0  -0.7
 0.7   1.5   1.2   0.2   0.0   1.7
 7.2  -6.1   1.0   0.0  13.2   0.1
-0.4  -0.8  -0.7   1.7   0.1  14.1
```

So the strained cells of ordering F2-184, with the atoms' shifts from these force constants, give a lowest elastic eigenvalue of -0.2 GPa, against a highest of 109.7, with shear constants doubled; that eigenvalue has no error bar and is sensitive to the lowest modes, so stability against strain is undecided.

```
Our DFT code, r²SCAN+rVV10, the stress and forces of a strained cell: 60 atoms (P1 at rest), 9×4×1 k-points, 500 eV, 21 s (median of 12 runs) on one NVIDIA H100 GPU
```

